# Simulated properties of Mn2Zn3Cu2Ni2Cl18, polymorph F2 (part 4 of 6)

The nominal charges in Mn2Zn3Cu2Ni2Cl18 are Mn +2, Zn +2, Cu +2, Ni +2 and Cl -1. A structure search gave the polymorphs and their orderings their names. “The learned potential” is the interatomic potential of that search. Our DFT code, like VASP, is a plane-wave DFT code. These logs supplement a report on the compound, whose other calculations supply the inputs that aren't derived here.

S469, an ordered state of polymorph F2, as relaxed in r²SCAN+rVV10 with no U, in fractional coordinates:
P1; a 6.228, b 12.157, c 15.694, α 75.9, β 84.2, γ 79.0
Mn 0.499 0.994 0.496
Mn 0.943 0.109 0.553
Mn 0.833 0.336 0.666
Mn 0.279 0.450 0.723
Zn 0.056 0.897 0.948
Zn 0.723 0.566 0.781
Zn 0.168 0.676 0.837
Zn 0.612 0.767 0.383
Zn 0.056 0.878 0.439
Zn 0.500 0.011 0.003
Cu 0.943 0.119 0.058
Cu 0.388 0.226 0.112
Cu 0.833 0.332 0.166
Cu 0.278 0.439 0.219
Ni 0.612 0.788 0.893
Ni 0.388 0.222 0.609
Ni 0.723 0.546 0.273
Ni 0.167 0.657 0.328
Cl 0.929 0.866 0.817
Cl 0.735 0.798 0.517
Cl 0.389 0.974 0.871
Cl 0.493 0.757 0.761
Cl 0.295 0.711 0.970
Cl 0.171 0.910 0.575
Cl 0.303 0.204 0.978
Cl 0.079 0.143 0.689
Cl 0.697 0.302 0.530
Cl 0.839 0.090 0.928
Cl 0.610 0.034 0.634
Cl 0.505 0.252 0.743
Cl 0.606 0.534 0.645
Cl 0.401 0.487 0.860
Cl 0.044 0.646 0.702
Cl 0.166 0.411 0.585
Cl 0.947 0.374 0.805
Cl 0.841 0.602 0.915
Cl 0.940 0.842 0.305
Cl 0.726 0.820 0.025
Cl 0.377 0.956 0.359
Cl 0.489 0.731 0.251
Cl 0.285 0.687 0.459
Cl 0.157 0.936 0.082
Cl 0.271 0.193 0.476
Cl 0.020 0.146 0.190
Cl 0.757 0.305 0.033
Cl 0.830 0.070 0.414
Cl 0.582 0.040 0.140
Cl 0.464 0.253 0.245
Cl 0.640 0.517 0.138
Cl 0.394 0.472 0.345
Cl 0.053 0.619 0.199
Cl 0.201 0.412 0.087
Cl 0.918 0.357 0.298
Cl 0.847 0.578 0.402
Mn has 6 Cl at 2.51–2.53 Å; Zn has 6 Cl at 2.38–2.57 Å; Cu has 6 Cl at 2.29–2.73 Å; Ni has 6 Cl at 2.34–2.46 Å.
By those neighbours, the Mn polyhedra share edges with one another and form chains; the Zn polyhedra share edges with one another and form chains; the Cu polyhedra share edges with one another and form chains; the Ni polyhedra share edges with one another and form isolated groups and chains. All the bonds between cations and anions together form sheets.

S1056, one ordering of polymorph F2, as relaxed in r²SCAN+rVV10 with no U, in fractional coordinates:
P1; a 10.472, b 10.830, c 12.202, α 107.6, β 106.8, γ 108.6
Mn 0.167 0.330 0.660
Mn 0.166 0.668 0.842
Mn 0.506 0.672 0.833
Mn 0.826 0.326 0.669
Zn 0.504 0.007 0.004
Zn 0.492 0.986 0.504
Zn 0.840 0.011 0.997
Zn 0.834 0.334 0.168
Zn 0.833 0.657 0.338
Zn 0.828 0.991 0.497
Cu 0.172 0.015 0.003
Cu 0.161 0.985 0.499
Cu 0.497 0.327 0.665
Cu 0.836 0.670 0.837
Ni 0.172 0.341 0.166
Ni 0.162 0.658 0.335
Ni 0.499 0.338 0.167
Ni 0.498 0.663 0.333
Cl 0.096 0.101 0.160
Cl 0.270 0.260 0.509
Cl 0.087 0.419 0.325
Cl 0.248 0.583 0.671
Cl 0.073 0.725 0.490
Cl 0.248 0.922 0.849
Cl 0.084 0.076 0.654
Cl 0.263 0.273 0.014
Cl 0.084 0.415 0.831
Cl 0.251 0.581 0.179
Cl 0.063 0.738 0.994
Cl 0.237 0.897 0.341
Cl 0.408 0.095 0.159
Cl 0.567 0.232 0.505
Cl 0.418 0.426 0.325
Cl 0.609 0.601 0.681
Cl 0.410 0.741 0.489
Cl 0.587 0.925 0.841
Cl 0.392 0.058 0.652
Cl 0.581 0.249 0.009
Cl 0.425 0.418 0.825
Cl 0.586 0.580 0.178
Cl 0.426 0.765 0.004
Cl 0.576 0.901 0.338
Cl 0.755 0.089 0.161
Cl 0.906 0.233 0.498
Cl 0.739 0.409 0.325
Cl 0.907 0.579 0.677
Cl 0.744 0.749 0.493
Cl 0.940 0.938 0.849
Cl 0.745 0.073 0.660
Cl 0.924 0.255 0.009
Cl 0.723 0.396 0.821
Cl 0.918 0.575 0.175
Cl 0.765 0.765 0.997
Cl 0.927 0.911 0.344
Mn has 6 Cl at 2.45–2.57 Å; Zn has 6 Cl at 2.36–2.58 Å; Cu has 5 or 6 Cl at 2.29–2.75 Å (uncounted ones from 2.78); Ni has 6 Cl at 2.34–2.46 Å.
By those neighbours, the Mn polyhedra share edges with one another and form isolated groups; the Zn polyhedra share edges with one another and form isolated groups; the Cu polyhedra share corners and edges with one another and form isolated groups; the Ni polyhedra share edges with one another and form isolated groups. All the bonds between cations and anions together form sheets.

F2-932, an ordering of polymorph F2, as relaxed in r²SCAN+rVV10 with no U, in fractional coordinates:
P1; a 7.104, b 9.307, c 17.865, α 99.4, β 98.0, γ 99.8
Mn 0.671 0.669 0.999
Mn 0.669 0.842 0.830
Mn 0.336 0.166 0.166
Mn 0.672 0.500 0.168
Zn 0.678 0.333 0.333
Zn 0.993 0.505 0.504
Zn 0.991 0.836 0.170
Zn 0.996 0.334 0.666
Zn 0.347 0.501 0.829
Zn 0.671 0.163 0.497
Cu 0.342 0.002 0.335
Cu 0.338 0.333 0.993
Cu 0.000 0.005 0.002
Cu 0.323 0.835 0.503
Ni 0.004 0.673 0.339
Ni 0.009 0.171 0.831
Ni 0.326 0.669 0.666
Ni 0.664 0.002 0.665
Cl 0.087 0.905 0.424
Cl 0.920 0.587 0.089
Cl 0.927 0.430 0.259
Cl 0.105 0.077 0.256
Cl 0.070 0.231 0.081
Cl 0.918 0.259 0.423
Cl 0.427 0.242 0.410
Cl 0.226 0.914 0.084
Cl 0.241 0.762 0.261
Cl 0.428 0.420 0.249
Cl 0.412 0.565 0.074
Cl 0.243 0.599 0.425
Cl 0.761 0.581 0.413
Cl 0.565 0.252 0.076
Cl 0.601 0.098 0.248
Cl 0.767 0.751 0.254
Cl 0.745 0.909 0.089
Cl 0.578 0.929 0.411
Cl 0.107 0.412 0.912
Cl 0.898 0.080 0.587
Cl 0.911 0.931 0.749
Cl 0.099 0.583 0.747
Cl 0.074 0.738 0.589
Cl 0.928 0.774 0.923
Cl 0.425 0.754 0.910
Cl 0.239 0.424 0.588
Cl 0.237 0.252 0.750
Cl 0.423 0.919 0.740
Cl 0.422 0.072 0.578
Cl 0.259 0.105 0.914
Cl 0.785 0.094 0.915
Cl 0.555 0.758 0.585
Cl 0.573 0.591 0.745
Cl 0.762 0.243 0.747
Cl 0.748 0.407 0.581
Cl 0.599 0.431 0.909
Mn has 6 Cl at 2.45–2.58 Å; Zn has 6 Cl at 2.37–2.55 Å; Cu has 5 or 6 Cl at 2.27–2.74 Å (uncounted ones from 2.76); Ni has 6 Cl at 2.35–2.45 Å.
By those neighbours, the Mn polyhedra share edges with one another and form isolated groups; the Zn polyhedra share edges with one another and form isolated groups; the Cu polyhedra share corners and edges with one another and form isolated groups; the Ni polyhedra share edges with one another and form isolated groups. All the bonds between cations and anions together form sheets.

A calculation below may use another cell or other axes, or relax the structure again.

## The vibrations under pressure: polymorph F2 of Mn2Zn3Cu2Ni2Cl18

### Ordering S1056 (P1)

It stands for 18% of the polymorph at 300 K. Its modes are its own, so what follows isn't averaged with other orderings.

The modes are from r²SCAN+rVV10 with a Hubbard U of 3.21 eV on Cu, 2.66 eV on Mn and 4.2 eV on Ni, in our DFT code. The log of the vibrations tells of the spins and the U.

Pressure shortens bonds and usually raises their frequencies, and a mode that falls instead may point to a coming distortion. The elastic constants and the atoms' shifts under strain, from strained cells, gave the cell and the atoms for a small pressure of each sign. Each of those cells then had its force constants calculated as the relaxed one had, by displacements of 0.015 Å in r²SCAN+rVV10 with a Hubbard U of 3.21 eV on Cu, 2.66 eV on Mn and 4.2 eV on Ni, in our DFT code.

### The squeezed cell

Its vectors, as rows in Å, are:

```
10.5156  -0.0036  -0.0072
-3.4721  10.2482   0.0411
-3.5474  -5.0289  10.4881
```

It returned this stress in GPa, positive in tension:

```
-0.2654   0.0008  -0.0001
 0.0008  -0.2702   0.0036
-0.0001   0.0036  -0.2740
```

So its pressure is +0.2672 GPa from the relaxed cell's 0.0026, at a volume -1.20% from it. The largest force left on an atom is 3.3 meV/Å. Its displaced cells returned these forces in eV/Å, with the shifts in Å:

```
at rest
Cl1 -0.00017 0.00148 -0.00081
Cl2 0.00013 -0.00025 0.00071
Cl3 -0.00015 0.00082 -0.00084
Cl4 -0.00013 -0.00065 0.00176
Cl5 -0.00040 0.00046 -0.00225
Cl6 -0.00068 -0.00017 0.00124
Cl7 0.00031 0.00003 -0.00140
Cl8 0.00017 -0.00081 0.00212
Cl9 0.00034 0.00087 -0.00211
Cl10 0.00000 -0.00118 0.00054
Cl11 -0.00004 0.00059 -0.00081
Cl12 -0.00017 -0.00147 0.00085
Cl13 -0.00093 0.00094 -0.00084
Cl14 -0.00003 -0.00150 0.00096
Cl15 0.00035 0.00156 -0.00022
Cl16 -0.00111 -0.00013 0.00143
Cl17 0.00033 -0.00012 -0.00112
Cl18 -0.00063 -0.00052 0.00173
Cl19 -0.00026 0.00028 -0.00204
Cl20 0.00007 -0.00076 0.00147
Cl21 -0.00012 0.00077 -0.00106
Cl22 0.00005 -0.00149 0.00038
Cl23 -0.00034 0.00156 -0.00073
Cl24 0.00013 -0.00119 0.00049
Cl25 -0.00008 0.00111 -0.00049
Cl26 0.00033 -0.00163 0.00060
Cl27 0.00005 0.00105 -0.00101
Cl28 0.00012 -0.00030 0.00075
Cl29 -0.00011 0.00058 -0.00102
Cl30 -0.00026 -0.00033 0.00202
Cl31 0.00056 0.00021 -0.00195
Cl32 -0.00041 -0.00029 0.00150
Cl33 0.00103 0.00002 -0.00157
Cl34 -0.00031 -0.00114 0.00119
Cl35 0.00002 0.00151 -0.00089
Cl36 0.00038 -0.00120 0.00106
Mn1 -0.00060 0.00045 0.00139
Mn2 0.00043 -0.00075 -0.00138
Mn3 0.00128 -0.00052 -0.00121
Mn4 -0.00076 0.00043 0.00132
Ni1 -0.00024 -0.00070 -0.00071
Ni2 -0.00030 0.00061 -0.00017
Ni3 -0.00002 0.00000 -0.00133
Ni4 -0.00069 -0.00056 0.00060
Cu1 0.00080 -0.00056 -0.00089
Cu2 0.00020 0.00067 0.00098
Cu3 0.00039 0.00007 0.00070
Cu4 -0.00061 -0.00053 -0.00019
Zn1 0.00095 -0.00026 -0.00092
Zn2 -0.00069 0.00252 0.00203
Zn3 0.00085 -0.00099 -0.00128
Zn4 0.00024 0.00046 -0.00017
Zn5 0.00154 0.00004 0.00055
Zn6 -0.00081 0.00091 0.00109

Cl1 moved by 0.01500 -0.00001 -0.00001
Cl1 -0.07601 0.00196 0.00456
Cl2 -0.00036 -0.00020 0.00058
Cl3 0.00185 -0.00429 -0.00351
Cl4 0.00000 -0.00060 0.00168
Cl5 -0.00021 0.00025 -0.00252
Cl6 -0.00385 0.00055 0.00272
Cl7 0.00034 0.00002 -0.00155
Cl8 0.00372 0.01042 -0.00063
Cl9 0.00028 0.00076 -0.00234
Cl10 -0.00146 -0.00133 0.00059
Cl11 0.00029 -0.00398 -0.00305
Cl12 -0.00003 -0.00220 0.00122
Cl13 0.02093 0.00162 0.00142
Cl14 -0.00021 -0.00151 0.00112
Cl15 0.00173 0.00604 0.00204
Cl16 -0.00131 -0.00037 0.00163
Cl17 0.00011 -0.00017 -0.00110
Cl18 -0.00119 -0.00041 0.00191
Cl19 -0.00027 0.00030 -0.00205
Cl20 0.00138 -0.00067 0.00148
Cl21 0.00012 0.00098 -0.00108
Cl22 0.00049 -0.00108 0.00067
Cl23 0.00028 0.00153 -0.00079
Cl24 0.00016 -0.00112 0.00054
Cl25 0.01424 0.00061 -0.00113
Cl26 0.00037 -0.00159 0.00042
Cl27 0.00087 0.00109 -0.00097
Cl28 0.00013 -0.00041 0.00048
Cl29 0.00013 0.00085 -0.00095
Cl30 -0.01197 -0.00115 0.00287
Cl31 0.00046 0.00032 -0.00198
Cl32 0.00479 -0.01211 0.00631
Cl33 0.00100 0.00002 -0.00127
Cl34 0.00007 -0.00144 0.00093
Cl35 0.00168 0.00737 0.00330
Cl36 0.00081 -0.00045 0.00051
Mn1 -0.00063 0.00028 0.00178
Mn2 -0.00027 -0.00077 -0.00086
Mn3 0.00050 -0.00073 -0.00200
Mn4 -0.00075 0.00068 0.00125
Ni1 0.01013 -0.00017 -0.00088
Ni2 0.00016 0.00200 -0.00013
Ni3 -0.00211 -0.00194 -0.00238
Ni4 -0.00025 -0.00147 0.00061
Cu1 0.02701 -0.00183 -0.01793
Cu2 0.00041 0.00067 0.00117
Cu3 0.00059 0.00006 0.00059
Cu4 0.00099 0.00029 -0.00032
Zn1 -0.00324 -0.00027 -0.00072
Zn2 -0.00072 0.00270 0.00195
Zn3 0.01137 -0.00161 0.00309
Zn4 -0.00241 0.00221 0.00086
Zn5 0.00085 -0.00031 0.00059
Zn6 -0.00099 0.00057 0.00133

Cl1 moved by -0.01500 0.00001 0.00001
Cl1 0.07488 0.00096 -0.00349
Cl2 0.00062 -0.00029 0.00080
Cl3 -0.00214 0.00602 0.00185
Cl4 -0.00025 -0.00069 0.00183
Cl5 -0.00059 0.00066 -0.00198
Cl6 0.00261 -0.00094 -0.00037
Cl7 0.00028 0.00004 -0.00125
Cl8 -0.00342 -0.01213 0.00482
Cl9 0.00040 0.00097 -0.00186
Cl10 0.00147 -0.00104 0.00048
Cl11 -0.00038 0.00523 0.00147
Cl12 -0.00030 -0.00076 0.00049
Cl13 -0.02214 0.00028 -0.00308
Cl14 0.00015 -0.00149 0.00078
Cl15 -0.00104 -0.00288 -0.00247
Cl16 -0.00091 0.00010 0.00122
Cl17 0.00056 -0.00007 -0.00114
Cl18 -0.00004 -0.00063 0.00157
Cl19 -0.00024 0.00027 -0.00205
Cl20 -0.00125 -0.00082 0.00146
Cl21 -0.00036 0.00056 -0.00104
Cl22 -0.00040 -0.00191 0.00008
Cl23 -0.00096 0.00157 -0.00069
Cl24 0.00009 -0.00127 0.00044
Cl25 -0.01483 0.00163 0.00017
Cl26 0.00030 -0.00167 0.00078
Cl27 -0.00078 0.00102 -0.00105
Cl28 0.00012 -0.00019 0.00101
Cl29 -0.00036 0.00030 -0.00109
Cl30 0.01135 0.00049 0.00128
Cl31 0.00066 0.00010 -0.00192
Cl32 -0.00561 0.01173 -0.00338
Cl33 0.00108 0.00003 -0.00187
Cl34 -0.00069 -0.00085 0.00146
Cl35 -0.00165 -0.00443 -0.00511
Cl36 -0.00007 -0.00198 0.00162
Mn1 -0.00057 0.00061 0.00100
Mn2 0.00114 -0.00068 -0.00190
Mn3 0.00206 -0.00030 -0.00041
Mn4 -0.00078 0.00017 0.00138
Ni1 -0.01068 -0.00132 -0.00053
Ni2 -0.00077 -0.00079 -0.00019
Ni3 0.00212 0.00191 -0.00026
Ni4 -0.00112 0.00038 0.00060
Cu1 -0.02391 0.00070 0.01459
Cu2 0.00000 0.00066 0.00078
Cu3 0.00021 0.00008 0.00082
Cu4 -0.00224 -0.00133 -0.00007
Zn1 0.00512 -0.00026 -0.00107
Zn2 -0.00066 0.00234 0.00211
Zn3 -0.01051 -0.00043 -0.00674
Zn4 0.00288 -0.00134 -0.00121
Zn5 0.00225 0.00040 0.00052
Zn6 -0.00063 0.00125 0.00085

Cl1 moved by -0.00481 0.01421 0.00006
Cl1 0.02455 -0.06816 0.00410
Cl2 0.00030 -0.00030 0.00071
Cl3 -0.00589 0.00681 0.00411
Cl4 -0.00009 -0.00058 0.00198
Cl5 -0.00074 0.00091 -0.00191
Cl6 0.00005 -0.00192 0.00067
Cl7 0.00031 0.00006 -0.00137
Cl8 0.00692 0.00303 -0.00280
Cl9 0.00017 0.00136 -0.00199
Cl10 0.00035 0.00060 0.00134
Cl11 -0.00220 0.00671 0.00310
Cl12 -0.00088 0.00014 0.00017
Cl13 -0.00945 -0.00112 -0.00230
Cl14 0.00000 -0.00146 0.00096
Cl15 0.00466 0.00501 0.00308
Cl16 -0.00079 0.00018 0.00190
Cl17 0.00028 0.00032 -0.00085
Cl18 -0.00034 -0.00106 0.00156
Cl19 -0.00033 0.00030 -0.00200
Cl20 -0.00038 -0.00146 0.00147
Cl21 0.00010 0.00119 -0.00099
Cl22 0.00028 -0.00128 0.00040
Cl23 -0.00050 0.00165 -0.00076
Cl24 0.00017 -0.00086 0.00060
Cl25 -0.00378 -0.00023 -0.00047
Cl26 0.00032 -0.00164 0.00070
Cl27 -0.00012 0.00086 -0.00108
Cl28 -0.00006 0.00002 0.00118
Cl29 0.00013 0.00094 -0.00078
Cl30 0.00379 -0.00233 0.00435
Cl31 0.00061 0.00024 -0.00187
Cl32 -0.01092 0.01034 -0.00644
Cl33 0.00096 0.00044 -0.00161
Cl34 -0.00075 -0.00055 0.00136
Cl35 0.00326 0.00555 0.00258
Cl36 0.00082 -0.00050 0.00068
Mn1 -0.00077 0.00043 0.00133
Mn2 0.00178 -0.00104 -0.00244
Mn3 0.00016 -0.00049 -0.00216
Mn4 -0.00058 -0.00012 0.00138
Ni1 -0.00379 0.02759 -0.00305
Ni2 0.00002 -0.00145 -0.00076
Ni3 -0.00125 0.00164 -0.00139
Ni4 -0.00119 -0.00167 0.00005
Cu1 -0.00375 0.00641 0.00197
Cu2 0.00012 0.00040 0.00117
Cu3 0.00031 -0.00008 0.00069
Cu4 -0.00107 -0.00157 -0.00201
Zn1 0.00273 0.00034 -0.00112
Zn2 -0.00031 0.00210 0.00211
Zn3 -0.00691 0.00313 -0.00581
Zn4 0.00313 0.00061 -0.00102
Zn5 0.00170 -0.00037 0.00021
Zn6 -0.00110 0.00089 0.00110

Cl1 moved by 0.00481 -0.01421 -0.00006
Cl1 -0.02479 0.06793 -0.00561
Cl2 -0.00004 -0.00020 0.00069
Cl3 0.00545 -0.00502 -0.00566
Cl4 -0.00016 -0.00072 0.00154
Cl5 -0.00007 0.00000 -0.00259
Cl6 -0.00131 0.00157 0.00174
Cl7 0.00031 0.00000 -0.00143
Cl8 -0.00652 -0.00469 0.00698
Cl9 0.00051 0.00037 -0.00223
Cl10 -0.00034 -0.00296 -0.00026
Cl11 0.00218 -0.00564 -0.00481
Cl12 0.00058 -0.00315 0.00158
Cl13 0.00758 0.00305 0.00060
Cl14 -0.00007 -0.00155 0.00095
Cl15 -0.00391 -0.00189 -0.00349
Cl16 -0.00143 -0.00044 0.00096
Cl17 0.00039 -0.00057 -0.00139
Cl18 -0.00091 0.00002 0.00191
Cl19 -0.00020 0.00026 -0.00209
Cl20 0.00053 -0.00005 0.00146
Cl21 -0.00034 0.00036 -0.00113
Cl22 -0.00018 -0.00170 0.00037
Cl23 -0.00017 0.00147 -0.00071
Cl24 0.00008 -0.00152 0.00038
Cl25 0.00364 0.00244 -0.00054
Cl26 0.00035 -0.00162 0.00049
Cl27 0.00022 0.00123 -0.00094
Cl28 0.00030 -0.00061 0.00031
Cl29 -0.00036 0.00021 -0.00126
Cl30 -0.00432 0.00168 -0.00013
Cl31 0.00051 0.00018 -0.00202
Cl32 0.00987 -0.01068 0.00922
Cl33 0.00111 -0.00039 -0.00152
Cl34 0.00013 -0.00174 0.00102
Cl35 -0.00328 -0.00252 -0.00439
Cl36 -0.00007 -0.00191 0.00144
Mn1 -0.00043 0.00046 0.00145
Mn2 -0.00093 -0.00044 -0.00031
Mn3 0.00238 -0.00055 -0.00027
Mn4 -0.00094 0.00097 0.00126
Ni1 0.00329 -0.02595 0.00165
Ni2 -0.00063 0.00266 0.00044
Ni3 0.00122 -0.00164 -0.00126
Ni4 -0.00019 0.00056 0.00114
Cu1 0.00541 -0.00750 -0.00373
Cu2 0.00030 0.00094 0.00078
Cu3 0.00047 0.00022 0.00072
Cu4 -0.00015 0.00050 0.00162
Zn1 -0.00085 -0.00087 -0.00073
Zn2 -0.00108 0.00295 0.00195
Zn3 0.00863 -0.00522 0.00322
Zn4 -0.00266 0.00032 0.00068
Zn5 0.00139 0.00046 0.00090
Zn6 -0.00052 0.00093 0.00109

Cl1 moved by -0.00438 -0.00620 0.01294
Cl1 0.02418 0.03674 -0.08142
Cl2 0.00059 -0.00033 0.00395
Cl3 -0.00181 0.00518 -0.00025
Cl4 -0.00023 -0.00069 0.00190
Cl5 -0.00068 0.00052 -0.00208
Cl6 0.00195 -0.00047 -0.00176
Cl7 0.00012 -0.00001 -0.00106
Cl8 -0.00709 -0.01491 0.00564
Cl9 0.00031 0.00072 -0.00184
Cl10 0.00053 -0.00103 -0.00075
Cl11 -0.00018 0.00332 -0.00044
Cl12 0.00042 -0.00245 0.00143
Cl13 -0.00924 0.00112 -0.00590
Cl14 0.00018 -0.00149 0.00087
Cl15 0.00084 0.00275 -0.00102
Cl16 -0.00088 0.00012 0.00139
Cl17 0.00061 -0.00013 -0.00103
Cl18 -0.00058 -0.00041 0.00127
Cl19 -0.00019 0.00030 -0.00192
Cl20 -0.00035 -0.00038 0.00133
Cl21 -0.00032 0.00070 -0.00066
Cl22 -0.00016 -0.00179 -0.00008
Cl23 -0.00056 0.00143 -0.00079
Cl24 0.00012 -0.00119 0.00048
Cl25 -0.00467 0.00183 -0.00189
Cl26 0.00022 -0.00164 0.00080
Cl27 -0.00045 0.00093 -0.00114
Cl28 -0.00005 -0.00006 0.00091
Cl29 -0.00025 0.00042 -0.00074
Cl30 0.00231 0.00232 0.02351
Cl31 0.00068 0.00012 -0.00171
Cl32 0.00583 -0.00737 0.00365
Cl33 0.00137 -0.00001 -0.00142
Cl34 -0.00045 -0.00126 0.00081
Cl35 0.00003 0.00138 -0.00262
Cl36 -0.00043 -0.00258 0.00196
Mn1 0.00000 0.00063 0.00055
Mn2 0.00073 -0.00032 -0.00137
Mn3 0.00145 -0.00052 -0.00089
Mn4 -0.00090 0.00036 0.00089
Ni1 -0.00337 -0.01997 0.00770
Ni2 -0.00060 -0.00010 0.00028
Ni3 0.00114 0.00061 0.00062
Ni4 -0.00085 -0.00089 0.00090
Cu1 -0.02397 -0.00157 0.03350
Cu2 0.00032 0.00100 0.00015
Cu3 -0.00046 -0.00011 0.00022
Cu4 -0.00131 -0.00208 0.00014
Zn1 0.00250 -0.00048 -0.00051
Zn2 -0.00130 0.00235 0.00158
Zn3 0.01242 -0.00188 0.01427
Zn4 0.00073 -0.00058 0.00140
Zn5 0.00202 0.00070 0.00083
Zn6 -0.00028 0.00113 0.00040

Cl1 moved by 0.00438 0.00620 -0.01294
Cl1 -0.02629 -0.03404 0.08216
Cl2 -0.00030 -0.00016 -0.00241
Cl3 0.00153 -0.00350 -0.00148
Cl4 -0.00003 -0.00060 0.00163
Cl5 -0.00013 0.00038 -0.00242
Cl6 -0.00321 0.00007 0.00421
Cl7 0.00049 0.00007 -0.00174
Cl8 0.00759 0.01350 -0.00152
Cl9 0.00036 0.00101 -0.00236
Cl10 -0.00053 -0.00134 0.00182
Cl11 0.00008 -0.00206 -0.00115
Cl12 -0.00074 -0.00053 0.00029
Cl13 0.00739 0.00078 0.00432
Cl14 -0.00024 -0.00152 0.00104
Cl15 -0.00017 0.00034 0.00054
Cl16 -0.00134 -0.00038 0.00147
Cl17 0.00006 -0.00011 -0.00121
Cl18 -0.00066 -0.00063 0.00220
Cl19 -0.00033 0.00026 -0.00217
Cl20 0.00049 -0.00112 0.00161
Cl21 0.00008 0.00085 -0.00145
Cl22 0.00025 -0.00119 0.00084
Cl23 -0.00011 0.00168 -0.00068
Cl24 0.00013 -0.00120 0.00050
Cl25 0.00454 0.00040 0.00085
Cl26 0.00045 -0.00161 0.00040
Cl27 0.00054 0.00116 -0.00088
Cl28 0.00029 -0.00053 0.00059
Cl29 0.00001 0.00072 -0.00130
Cl30 -0.00288 -0.00306 -0.02001
Cl31 0.00045 0.00030 -0.00218
Cl32 -0.00671 0.00683 -0.00066
Cl33 0.00071 0.00006 -0.00171
Cl34 -0.00018 -0.00103 0.00156
Cl35 0.00003 0.00170 0.00086
Cl36 0.00115 0.00010 0.00019
Mn1 -0.00118 0.00026 0.00221
Mn2 0.00013 -0.00114 -0.00139
Mn3 0.00110 -0.00052 -0.00154
Mn4 -0.00064 0.00049 0.00173
Ni1 0.00286 0.01897 -0.00893
Ni2 -0.00001 0.00132 -0.00059
Ni3 -0.00115 -0.00063 -0.00325
Ni4 -0.00051 -0.00021 0.00030
Cu1 0.02757 0.00026 -0.03726
Cu2 0.00009 0.00035 0.00178
Cu3 0.00122 0.00025 0.00117
Cu4 0.00008 0.00101 -0.00054
Zn1 -0.00063 -0.00005 -0.00133
Zn2 -0.00010 0.00270 0.00247
Zn3 -0.01109 -0.00026 -0.01691
Zn4 -0.00027 0.00150 -0.00171
Zn5 0.00107 -0.00059 0.00029
Zn6 -0.00133 0.00068 0.00178

Cl2 moved by 0.01500 -0.00001 -0.00001
Cl1 -0.00066 0.00149 -0.00044
Cl2 -0.09859 0.00214 -0.00371
Cl3 0.00066 -0.00063 0.00029
Cl4 0.00194 -0.00603 -0.00247
Cl5 -0.00055 0.00064 -0.00203
Cl6 -0.00058 -0.00032 0.00088
Cl7 0.00363 0.00759 -0.00375
Cl8 0.00004 -0.00094 0.00204
Cl9 0.00141 0.00064 -0.00289
Cl10 -0.00008 -0.00128 0.00048
Cl11 0.00032 0.00073 -0.00080
Cl12 0.00014 -0.00365 -0.00021
Cl13 -0.00112 0.00090 -0.00102
Cl14 0.02440 -0.00501 -0.00171
Cl15 0.00114 0.00317 -0.00134
Cl16 0.00017 0.00325 0.00393
Cl17 0.00037 -0.00027 -0.00122
Cl18 -0.00081 -0.00056 0.00181
Cl19 0.00119 -0.00609 -0.00001
Cl20 0.00008 -0.00086 0.00154
Cl21 -0.00973 0.00163 -0.00140
Cl22 0.00028 -0.00128 0.00051
Cl23 -0.00056 0.00167 -0.00103
Cl24 0.00070 -0.00129 0.00042
Cl25 -0.00007 0.00109 -0.00030
Cl26 0.00967 -0.00044 0.00121
Cl27 0.00020 0.00108 -0.00094
Cl28 0.00093 -0.00001 0.00064
Cl29 0.00027 0.00087 -0.00085
Cl30 0.00002 -0.00012 0.00204
Cl31 0.00176 -0.00011 -0.00202
Cl32 -0.00036 -0.00038 0.00171
Cl33 0.00115 0.00047 -0.00049
Cl34 -0.00029 -0.00124 0.00153
Cl35 -0.00021 0.00183 -0.00058
Cl36 0.00136 0.00126 0.00237
Mn1 0.02691 0.00201 -0.01802
Mn2 -0.00103 -0.00050 -0.00030
Mn3 0.00327 -0.00126 -0.00074
Mn4 -0.00512 0.00037 0.00123
Ni1 0.00017 -0.00060 -0.00087
Ni2 -0.00005 0.00157 -0.00027
Ni3 -0.00009 -0.00004 -0.00123
Ni4 -0.00077 -0.00083 0.00042
Cu1 0.00110 -0.00070 -0.00075
Cu2 0.00320 0.00025 0.00091
Cu3 0.03705 -0.00163 0.02808
Cu4 -0.00126 -0.00139 -0.00069
Zn1 0.00091 -0.00001 -0.00087
Zn2 -0.00163 0.00505 0.00251
Zn3 0.00080 -0.00120 -0.00141
Zn4 -0.00024 0.00062 -0.00068
Zn5 0.00148 -0.00089 0.00020
Zn6 -0.00295 -0.00078 0.00034

Cl2 moved by -0.01500 0.00001 0.00001
Cl1 0.00032 0.00147 -0.00115
Cl2 0.09801 -0.00235 0.00124
Cl3 -0.00098 0.00232 -0.00199
Cl4 -0.00221 0.00481 0.00605
Cl5 -0.00026 0.00028 -0.00246
Cl6 -0.00078 -0.00003 0.00161
Cl7 -0.00301 -0.00762 0.00098
Cl8 0.00031 -0.00069 0.00219
Cl9 -0.00072 0.00110 -0.00134
Cl10 0.00007 -0.00107 0.00060
Cl11 -0.00041 0.00045 -0.00081
Cl12 -0.00049 0.00071 0.00192
Cl13 -0.00074 0.00098 -0.00065
Cl14 -0.02374 0.00194 0.00365
Cl15 -0.00043 -0.00002 0.00089
Cl16 -0.00240 -0.00348 -0.00107
Cl17 0.00029 0.00004 -0.00101
Cl18 -0.00045 -0.00048 0.00166
Cl19 -0.00176 0.00665 -0.00408
Cl20 0.00006 -0.00066 0.00139
Cl21 0.00948 -0.00009 -0.00086
Cl22 -0.00018 -0.00169 0.00025
Cl23 -0.00012 0.00145 -0.00043
Cl24 -0.00046 -0.00110 0.00056
Cl25 -0.00009 0.00113 -0.00069
Cl26 -0.00924 -0.00284 -0.00002
Cl27 -0.00011 0.00102 -0.00109
Cl28 -0.00068 -0.00058 0.00086
Cl29 -0.00050 0.00028 -0.00120
Cl30 -0.00054 -0.00055 0.00200
Cl31 -0.00064 0.00052 -0.00188
Cl32 -0.00046 -0.00021 0.00128
Cl33 0.00098 -0.00042 -0.00252
Cl34 -0.00034 -0.00104 0.00086
Cl35 0.00025 0.00119 -0.00120
Cl36 -0.00058 -0.00370 -0.00026
Mn1 -0.02963 -0.00118 0.02247
Mn2 0.00188 -0.00099 -0.00246
Mn3 -0.00072 0.00024 -0.00169
Mn4 0.00361 0.00048 0.00140
Ni1 -0.00066 -0.00080 -0.00054
Ni2 -0.00055 -0.00037 -0.00007
Ni3 0.00004 0.00003 -0.00144
Ni4 -0.00060 -0.00028 0.00077
Cu1 0.00051 -0.00043 -0.00105
Cu2 -0.00281 0.00105 0.00104
Cu3 -0.03438 0.00163 -0.02449
Cu4 0.00004 0.00032 0.00031
Zn1 0.00099 -0.00052 -0.00097
Zn2 0.00028 -0.00002 0.00155
Zn3 0.00090 -0.00079 -0.00116
Zn4 0.00072 0.00029 0.00035
Zn5 0.00161 0.00097 0.00090
Zn6 0.00132 0.00262 0.00185

Cl2 moved by -0.00481 0.01421 0.00006
Cl1 0.00003 0.00144 -0.00101
Cl2 0.03368 -0.03640 0.01066
Cl3 -0.00151 0.00264 -0.00225
Cl4 -0.00452 0.00516 0.00726
Cl5 -0.00037 0.00125 -0.00214
Cl6 -0.00086 0.00021 0.00146
Cl7 0.00704 0.00309 -0.00588
Cl8 0.00018 -0.00070 0.00204
Cl9 -0.00017 0.00055 -0.00183
Cl10 -0.00022 -0.00071 0.00073
Cl11 -0.00002 0.00056 -0.00060
Cl12 -0.00460 0.00388 0.00487
Cl13 -0.00085 0.00095 -0.00076
Cl14 -0.00864 -0.00265 0.00144
Cl15 0.00157 0.00317 -0.00158
Cl16 0.00115 0.00207 0.00396
Cl17 -0.00002 0.00041 -0.00101
Cl18 -0.00068 -0.00008 0.00172
Cl19 -0.00689 0.01052 -0.00748
Cl20 0.00010 -0.00071 0.00146
Cl21 0.00282 -0.00154 0.00004
Cl22 0.00023 -0.00115 0.00049
Cl23 -0.00030 0.00173 -0.00025
Cl24 -0.00012 -0.00121 0.00043
Cl25 -0.00010 0.00114 -0.00050
Cl26 -0.00269 -0.00319 0.00029
Cl27 0.00007 0.00121 -0.00098
Cl28 -0.00008 -0.00047 0.00065
Cl29 0.00007 0.00096 -0.00090
Cl30 -0.00013 -0.00009 0.00188
Cl31 0.00040 -0.00012 -0.00189
Cl32 -0.00039 -0.00026 0.00144
Cl33 0.00157 -0.00200 -0.00165
Cl34 -0.00034 -0.00069 0.00128
Cl35 -0.00006 0.00167 -0.00066
Cl36 0.00277 0.00116 0.00291
Mn1 -0.00548 0.00245 0.00507
Mn2 0.00189 -0.00089 -0.00286
Mn3 0.00052 -0.00100 -0.00312
Mn4 0.00023 0.00108 0.00161
Ni1 -0.00032 -0.00106 -0.00033
Ni2 -0.00037 -0.00134 -0.00031
Ni3 -0.00033 0.00004 -0.00110
Ni4 -0.00055 -0.00107 0.00032
Cu1 0.00062 -0.00057 -0.00084
Cu2 -0.00081 0.00073 0.00055
Cu3 -0.01570 0.00802 -0.01191
Cu4 -0.00127 -0.00008 -0.00100
Zn1 0.00102 -0.00064 -0.00088
Zn2 0.00164 0.00237 0.00155
Zn3 0.00088 -0.00111 -0.00116
Zn4 0.00064 0.00020 0.00012
Zn5 0.00132 -0.00078 0.00026
Zn6 -0.00205 0.00185 0.00044

Cl2 moved by 0.00481 -0.01421 -0.00006
Cl1 -0.00037 0.00153 -0.00061
Cl2 -0.03360 0.03663 -0.00932
Cl3 0.00115 -0.00094 0.00051
Cl4 0.00415 -0.00633 -0.00360
Cl5 -0.00044 -0.00032 -0.00236
Cl6 -0.00050 -0.00056 0.00103
Cl7 -0.00657 -0.00303 0.00320
Cl8 0.00016 -0.00093 0.00220
Cl9 0.00085 0.00119 -0.00239
Cl10 0.00022 -0.00166 0.00035
Cl11 -0.00007 0.00061 -0.00102
Cl12 0.00443 -0.00698 -0.00333
Cl13 -0.00100 0.00093 -0.00091
Cl14 0.00857 -0.00028 0.00050
Cl15 -0.00083 -0.00003 0.00111
Cl16 -0.00334 -0.00234 -0.00108
Cl17 0.00069 -0.00065 -0.00122
Cl18 -0.00058 -0.00096 0.00174
Cl19 0.00653 -0.01025 0.00359
Cl20 0.00004 -0.00080 0.00148
Cl21 -0.00304 0.00305 -0.00232
Cl22 -0.00012 -0.00182 0.00028
Cl23 -0.00037 0.00138 -0.00121
Cl24 0.00038 -0.00117 0.00055
Cl25 -0.00006 0.00109 -0.00049
Cl26 0.00336 -0.00007 0.00091
Cl27 0.00003 0.00089 -0.00104
Cl28 0.00033 -0.00013 0.00084
Cl29 -0.00029 0.00020 -0.00114
Cl30 -0.00039 -0.00058 0.00216
Cl31 0.00071 0.00055 -0.00201
Cl32 -0.00043 -0.00032 0.00156
Cl33 0.00052 0.00207 -0.00145
Cl34 -0.00030 -0.00159 0.00110
Cl35 0.00009 0.00135 -0.00111
Cl36 -0.00203 -0.00359 -0.00081
Mn1 0.00436 -0.00167 -0.00234
Mn2 -0.00103 -0.00059 0.00009
Mn3 0.00202 0.00000 0.00069
Mn4 -0.00174 -0.00022 0.00104
Ni1 -0.00016 -0.00034 -0.00108
Ni2 -0.00023 0.00257 -0.00003
Ni3 0.00028 -0.00005 -0.00156
Ni4 -0.00083 -0.00005 0.00087
Cu1 0.00098 -0.00056 -0.00095
Cu2 0.00117 0.00004 0.00139
Cu3 0.01652 -0.00771 0.01335
Cu4 0.00004 -0.00096 0.00062
Zn1 0.00088 0.00011 -0.00096
Zn2 -0.00304 0.00264 0.00250
Zn3 0.00083 -0.00088 -0.00140
Zn4 -0.00016 0.00071 -0.00045
Zn5 0.00177 0.00086 0.00084
Zn6 0.00043 -0.00003 0.00176

Cl2 moved by -0.00438 -0.00620 0.01294
Cl1 -0.00014 0.00146 0.00220
Cl2 0.02633 0.02339 -0.09148
Cl3 0.00097 -0.00052 0.00029
Cl4 -0.00119 0.00250 0.00259
Cl5 -0.00028 0.00029 -0.00261
Cl6 -0.00083 -0.00010 0.00145
Cl7 -0.00576 -0.00867 0.00123
Cl8 0.00007 -0.00093 0.00251
Cl9 0.00001 0.00116 -0.00186
Cl10 -0.00006 -0.00128 0.00067
Cl11 -0.00021 0.00073 -0.00071
Cl12 -0.00033 0.00004 0.00068
Cl13 -0.00104 0.00099 -0.00080
Cl14 -0.00573 -0.00024 -0.00272
Cl15 -0.00149 -0.00138 0.00193
Cl16 -0.00117 -0.00004 0.00046
Cl17 0.00033 -0.00028 -0.00141
Cl18 -0.00047 -0.00045 0.00187
Cl19 0.00369 -0.00587 -0.00033
Cl20 0.00008 -0.00081 0.00165
Cl21 0.00228 0.00360 0.01771
Cl22 -0.00015 -0.00176 0.00074
Cl23 -0.00046 0.00187 -0.00053
Cl24 0.00002 -0.00130 0.00045
Cl25 0.00006 0.00120 -0.00035
Cl26 -0.00172 -0.00157 -0.00069
Cl27 0.00006 0.00100 -0.00102
Cl28 -0.00009 -0.00027 0.00071
Cl29 -0.00029 0.00034 -0.00136
Cl30 -0.00036 -0.00036 0.00243
Cl31 0.00017 0.00042 -0.00216
Cl32 -0.00034 -0.00032 0.00175
Cl33 0.00175 0.00085 -0.00319
Cl34 -0.00008 -0.00130 0.00127
Cl35 0.00031 0.00178 -0.00084
Cl36 0.00064 -0.00068 0.00052
Mn1 -0.03699 -0.00169 0.03261
Mn2 0.00097 -0.00113 -0.00166
Mn3 0.00062 -0.00245 -0.00089
Mn4 -0.00009 0.00038 0.00229
Ni1 -0.00027 -0.00029 -0.00171
Ni2 -0.00048 0.00060 0.00018
Ni3 0.00056 -0.00003 -0.00208
Ni4 -0.00054 0.00025 0.00089
Cu1 0.00144 -0.00056 -0.00145
Cu2 -0.00093 -0.00542 0.00274
Cu3 0.01951 -0.00398 0.03532
Cu4 -0.00034 -0.00072 0.00010
Zn1 0.00098 -0.00043 -0.00135
Zn2 -0.00071 0.00196 0.00307
Zn3 0.00037 -0.00125 -0.00191
Zn4 -0.00034 0.00030 -0.00075
Zn5 0.00145 -0.00011 0.00081
Zn6 0.00020 0.00105 0.00274

Cl2 moved by 0.00438 0.00620 -0.01294
Cl1 -0.00021 0.00150 -0.00395
Cl2 -0.02482 -0.02400 0.09072
Cl3 -0.00131 0.00221 -0.00201
Cl4 0.00095 -0.00382 0.00090
Cl5 -0.00052 0.00063 -0.00188
Cl6 -0.00052 -0.00025 0.00103
Cl7 0.00623 0.00854 -0.00397
Cl8 0.00028 -0.00070 0.00172
Cl9 0.00071 0.00057 -0.00238
Cl10 0.00005 -0.00107 0.00040
Cl11 0.00012 0.00044 -0.00091
Cl12 -0.00003 -0.00297 0.00105
Cl13 -0.00080 0.00089 -0.00087
Cl14 0.00557 -0.00278 0.00470
Cl15 0.00227 0.00464 -0.00245
Cl16 -0.00107 -0.00026 0.00238
Cl17 0.00033 0.00005 -0.00082
Cl18 -0.00079 -0.00060 0.00159
Cl19 -0.00418 0.00637 -0.00375
Cl20 0.00007 -0.00071 0.00128
Cl21 -0.00245 -0.00198 -0.01940
Cl22 0.00026 -0.00121 0.00002
Cl23 -0.00022 0.00125 -0.00094
Cl24 0.00024 -0.00107 0.00053
Cl25 -0.00023 0.00103 -0.00064
Cl26 0.00244 -0.00167 0.00190
Cl27 0.00004 0.00109 -0.00100
Cl28 0.00034 -0.00033 0.00078
Cl29 0.00006 0.00082 -0.00068
Cl30 -0.00016 -0.00031 0.00160
Cl31 0.00095 -0.00001 -0.00174
Cl32 -0.00048 -0.00026 0.00124
Cl33 0.00039 -0.00080 0.00008
Cl34 -0.00055 -0.00098 0.00111
Cl35 -0.00028 0.00124 -0.00094
Cl36 0.00014 -0.00171 0.00162
Mn1 0.03361 0.00277 -0.02841
Mn2 -0.00013 -0.00035 -0.00109
Mn3 0.00195 0.00143 -0.00152
Mn4 -0.00146 0.00047 0.00037
Ni1 -0.00021 -0.00113 0.00031
Ni2 -0.00013 0.00059 -0.00052
Ni3 -0.00062 0.00003 -0.00058
Ni4 -0.00083 -0.00138 0.00029
Cu1 0.00015 -0.00057 -0.00033
Cu2 0.00135 0.00657 -0.00088
Cu3 -0.01787 0.00429 -0.03347
Cu4 -0.00089 -0.00033 -0.00048
Zn1 0.00092 -0.00009 -0.00048
Zn2 -0.00066 0.00308 0.00098
Zn3 0.00136 -0.00073 -0.00065
Zn4 0.00082 0.00061 0.00041
Zn5 0.00163 0.00018 0.00029
Zn6 -0.00183 0.00074 -0.00055

Cl3 moved by 0.01500 -0.00001 -0.00001
Cl1 0.00182 -0.00385 -0.00463
Cl2 0.00096 -0.00139 0.00178
Cl3 -0.07824 0.00296 0.00268
Cl4 -0.00044 -0.00064 0.00160
Cl5 0.00212 -0.00519 -0.00574
Cl6 -0.00050 -0.00025 0.00117
Cl7 0.00037 -0.00020 -0.00164
Cl8 0.00133 -0.00121 0.00058
Cl9 0.00029 0.00086 -0.00227
Cl10 0.00390 0.00888 -0.00341
Cl11 -0.00015 0.00029 -0.00100
Cl12 -0.00167 -0.00156 0.00088
Cl13 -0.00025 0.00089 -0.00070
Cl14 0.00003 -0.00152 0.00094
Cl15 0.01416 0.00258 -0.00029
Cl16 -0.00108 -0.00013 0.00156
Cl17 0.00199 0.00476 0.00124
Cl18 -0.00066 -0.00051 0.00220
Cl19 -0.00047 0.00021 -0.00198
Cl20 0.00007 -0.00070 0.00135
Cl21 -0.00014 0.00084 -0.00103
Cl22 0.00128 -0.00146 0.00045
Cl23 0.00003 0.00202 -0.00055
Cl24 0.00054 -0.00078 0.00062
Cl25 0.00211 0.00736 0.00386
Cl26 0.00084 -0.00061 -0.00008
Cl27 0.01299 0.00029 -0.00154
Cl28 0.00015 -0.00030 0.00059
Cl29 0.00056 0.00053 -0.00098
Cl30 -0.00056 -0.00038 0.00176
Cl31 0.00089 0.00052 -0.00178
Cl32 -0.00671 -0.00030 0.00405
Cl33 0.00111 0.00008 -0.00145
Cl34 0.00462 -0.01333 0.00550
Cl35 -0.00023 0.00135 -0.00062
Cl36 0.00057 -0.00155 0.00078
Mn1 -0.00022 0.00052 0.00153
Mn2 0.00046 -0.00087 -0.00122
Mn3 0.00128 -0.00072 -0.00147
Mn4 -0.00083 0.00024 0.00155
Ni1 0.02011 0.00129 -0.01369
Ni2 0.01002 -0.00099 0.00014
Ni3 -0.00339 0.00005 -0.00179
Ni4 -0.00269 -0.00218 -0.00011
Cu1 -0.00015 -0.00009 -0.00012
Cu2 0.00059 0.00190 0.00107
Cu3 0.00001 0.00006 0.00044
Cu4 -0.00061 -0.00029 -0.00029
Zn1 -0.00045 -0.00050 -0.00190
Zn2 -0.00036 0.00134 0.00200
Zn3 0.00288 -0.00092 -0.00148
Zn4 0.01399 0.00010 0.00861
Zn5 -0.00096 0.00194 0.00170
Zn6 -0.00130 0.00056 0.00115

Cl3 moved by -0.01500 0.00001 0.00001
Cl1 -0.00217 0.00676 0.00298
Cl2 -0.00068 0.00086 -0.00035
Cl3 0.07761 -0.00142 -0.00162
Cl4 0.00019 -0.00065 0.00189
Cl5 -0.00291 0.00621 0.00129
Cl6 -0.00086 -0.00009 0.00132
Cl7 0.00024 0.00027 -0.00115
Cl8 -0.00100 -0.00043 0.00362
Cl9 0.00039 0.00088 -0.00194
Cl10 -0.00393 -0.01115 0.00444
Cl11 0.00007 0.00089 -0.00062
Cl12 0.00135 -0.00138 0.00081
Cl13 -0.00161 0.00098 -0.00098
Cl14 -0.00010 -0.00149 0.00097
Cl15 -0.01304 0.00057 -0.00016
Cl16 -0.00115 -0.00014 0.00129
Cl17 -0.00134 -0.00494 -0.00346
Cl18 -0.00060 -0.00053 0.00126
Cl19 -0.00006 0.00034 -0.00211
Cl20 0.00011 -0.00082 0.00160
Cl21 -0.00010 0.00071 -0.00110
Cl22 -0.00119 -0.00151 0.00030
Cl23 -0.00070 0.00110 -0.00092
Cl24 -0.00029 -0.00161 0.00035
Cl25 -0.00228 -0.00522 -0.00489
Cl26 -0.00018 -0.00267 0.00129
Cl27 -0.01327 0.00183 -0.00046
Cl28 0.00010 -0.00029 0.00090
Cl29 -0.00079 0.00063 -0.00107
Cl30 0.00004 -0.00028 0.00227
Cl31 0.00023 -0.00011 -0.00211
Cl32 0.00589 -0.00027 -0.00090
Cl33 0.00096 -0.00004 -0.00168
Cl34 -0.00525 0.01123 -0.00319
Cl35 0.00027 0.00167 -0.00115
Cl36 0.00019 -0.00086 0.00133
Mn1 -0.00098 0.00037 0.00126
Mn2 0.00038 -0.00062 -0.00153
Mn3 0.00128 -0.00032 -0.00096
Mn4 -0.00069 0.00061 0.00109
Ni1 -0.01921 -0.00265 0.01079
Ni2 -0.01062 0.00209 -0.00050
Ni3 0.00334 -0.00006 -0.00081
Ni4 0.00134 0.00105 0.00130
Cu1 0.00176 -0.00104 -0.00166
Cu2 -0.00019 -0.00056 0.00089
Cu3 0.00078 0.00009 0.00096
Cu4 -0.00062 -0.00077 -0.00010
Zn1 0.00235 -0.00003 0.00007
Zn2 -0.00101 0.00371 0.00206
Zn3 -0.00117 -0.00108 -0.00108
Zn4 -0.01461 0.00077 -0.01025
Zn5 0.00403 -0.00189 -0.00060
Zn6 -0.00032 0.00126 0.00104

Cl3 moved by -0.00481 0.01421 0.00006
Cl1 -0.00562 0.00737 0.00548
Cl2 -0.00149 0.00140 -0.00094
Cl3 0.02695 -0.07884 0.00414
Cl4 -0.00002 -0.00074 0.00171
Cl5 -0.00744 0.00702 0.00375
Cl6 -0.00074 -0.00016 0.00131
Cl7 0.00003 0.00057 -0.00117
Cl8 -0.00053 -0.00222 0.00266
Cl9 0.00035 0.00090 -0.00216
Cl10 0.00818 0.00313 -0.00557
Cl11 -0.00010 0.00113 -0.00071
Cl12 0.00019 0.00036 0.00182
Cl13 -0.00123 0.00085 -0.00107
Cl14 0.00001 -0.00118 0.00115
Cl15 -0.00429 0.00001 -0.00046
Cl16 -0.00113 -0.00011 0.00150
Cl17 0.00461 0.00319 0.00211
Cl18 -0.00061 -0.00034 0.00222
Cl19 -0.00024 0.00074 -0.00175
Cl20 0.00021 -0.00140 0.00145
Cl21 -0.00007 0.00080 -0.00108
Cl22 -0.00042 -0.00201 0.00037
Cl23 -0.00009 0.00218 -0.00053
Cl24 0.00040 -0.00083 0.00052
Cl25 0.00366 0.00504 0.00345
Cl26 0.00108 -0.00037 -0.00018
Cl27 -0.00323 -0.00024 -0.00099
Cl28 0.00011 -0.00031 0.00085
Cl29 -0.00035 0.00056 -0.00107
Cl30 0.00008 -0.00012 0.00245
Cl31 0.00086 0.00067 -0.00174
Cl32 0.00132 -0.00231 0.00305
Cl33 0.00093 0.00002 -0.00163
Cl34 -0.01063 0.00981 -0.00653
Cl35 -0.00002 0.00208 -0.00080
Cl36 -0.00002 -0.00060 0.00117
Mn1 -0.00067 -0.00002 0.00192
Mn2 0.00014 -0.00083 -0.00142
Mn3 0.00141 -0.00067 -0.00129
Mn4 -0.00108 0.00042 0.00148
Ni1 -0.00259 0.00721 0.00069
Ni2 -0.00448 0.03482 -0.00204
Ni3 0.00106 0.00066 -0.00118
Ni4 -0.00181 0.00052 0.00044
Cu1 0.00225 -0.00041 -0.00227
Cu2 0.00058 -0.00104 0.00037
Cu3 0.00095 -0.00001 0.00101
Cu4 -0.00049 -0.00090 -0.00025
Zn1 -0.00008 -0.00005 -0.00220
Zn2 -0.00135 0.00119 0.00136
Zn3 0.00061 -0.00195 -0.00318
Zn4 -0.00907 0.00469 -0.00679
Zn5 0.00451 0.00022 -0.00016
Zn6 -0.00056 0.00008 0.00074

Cl3 moved by 0.00481 -0.01421 -0.00006
Cl1 0.00543 -0.00454 -0.00728
Cl2 0.00182 -0.00196 0.00242
Cl3 -0.02715 0.07699 -0.00580
Cl4 -0.00024 -0.00055 0.00181
Cl5 0.00649 -0.00595 -0.00810
Cl6 -0.00062 -0.00019 0.00118
Cl7 0.00058 -0.00051 -0.00163
Cl8 0.00087 0.00060 0.00157
Cl9 0.00032 0.00084 -0.00205
Cl10 -0.00812 -0.00549 0.00660
Cl11 0.00001 0.00003 -0.00091
Cl12 -0.00050 -0.00330 -0.00012
Cl13 -0.00061 0.00103 -0.00060
Cl14 -0.00007 -0.00183 0.00076
Cl15 0.00500 0.00314 0.00002
Cl16 -0.00109 -0.00016 0.00136
Cl17 -0.00390 -0.00344 -0.00432
Cl18 -0.00065 -0.00070 0.00125
Cl19 -0.00029 -0.00019 -0.00234
Cl20 -0.00007 -0.00011 0.00148
Cl21 -0.00016 0.00075 -0.00105
Cl22 0.00052 -0.00097 0.00039
Cl23 -0.00059 0.00094 -0.00093
Cl24 -0.00015 -0.00156 0.00045
Cl25 -0.00388 -0.00280 -0.00448
Cl26 -0.00043 -0.00290 0.00139
Cl27 0.00335 0.00233 -0.00104
Cl28 0.00013 -0.00028 0.00064
Cl29 0.00012 0.00059 -0.00098
Cl30 -0.00061 -0.00055 0.00159
Cl31 0.00025 -0.00026 -0.00216
Cl32 -0.00216 0.00175 0.00010
Cl33 0.00114 0.00003 -0.00150
Cl34 0.00978 -0.01184 0.00869
Cl35 0.00006 0.00094 -0.00098
Cl36 0.00079 -0.00181 0.00094
Mn1 -0.00052 0.00092 0.00086
Mn2 0.00071 -0.00066 -0.00134
Mn3 0.00113 -0.00038 -0.00114
Mn4 -0.00045 0.00044 0.00116
Ni1 0.00217 -0.00861 -0.00209
Ni2 0.00383 -0.03019 0.00179
Ni3 -0.00111 -0.00067 -0.00149
Ni4 0.00045 -0.00163 0.00075
Cu1 -0.00065 -0.00074 0.00049
Cu2 -0.00017 0.00238 0.00158
Cu3 -0.00017 0.00015 0.00039
Cu4 -0.00073 -0.00016 -0.00013
Zn1 0.00197 -0.00049 0.00036
Zn2 -0.00004 0.00387 0.00270
Zn3 0.00112 -0.00007 0.00061
Zn4 0.00954 -0.00391 0.00643
Zn5 -0.00143 -0.00011 0.00126
Zn6 -0.00106 0.00174 0.00145

Cl3 moved by -0.00438 -0.00620 0.01294
Cl1 -0.00095 0.00485 -0.00034
Cl2 0.00151 -0.00144 0.00204
Cl3 0.02269 0.03914 -0.08274
Cl4 -0.00016 -0.00063 0.00595
Cl5 -0.00271 0.00538 -0.00126
Cl6 -0.00084 0.00001 0.00144
Cl7 0.00015 0.00008 -0.00117
Cl8 -0.00132 0.00012 0.00195
Cl9 0.00016 0.00069 -0.00166
Cl10 -0.00850 -0.01393 0.00562
Cl11 -0.00005 0.00062 -0.00056
Cl12 0.00037 -0.00143 -0.00055
Cl13 -0.00113 0.00097 -0.00090
Cl14 0.00000 -0.00161 0.00091
Cl15 -0.00324 0.00161 -0.00209
Cl16 -0.00100 -0.00008 0.00152
Cl17 0.00071 0.00112 -0.00184
Cl18 -0.00024 -0.00013 0.00176
Cl19 -0.00016 0.00024 -0.00199
Cl20 -0.00010 -0.00061 0.00103
Cl21 -0.00011 0.00074 -0.00084
Cl22 -0.00016 -0.00125 0.00012
Cl23 -0.00047 0.00139 -0.00035
Cl24 -0.00001 -0.00144 0.00013
Cl25 -0.00015 0.00127 -0.00221
Cl26 -0.00084 -0.00369 0.00184
Cl27 -0.00378 0.00183 -0.00222
Cl28 -0.00003 -0.00023 0.00097
Cl29 -0.00047 0.00063 -0.00114
Cl30 -0.00064 0.00004 0.00219
Cl31 0.00041 0.00002 -0.00147
Cl32 -0.00004 0.00270 0.01945
Cl33 0.00123 0.00002 -0.00130
Cl34 0.00609 -0.00868 0.00332
Cl35 0.00018 0.00149 -0.00079
Cl36 0.00039 -0.00127 0.00075
Mn1 -0.00058 0.00113 0.00026
Mn2 0.00111 -0.00064 -0.00226
Mn3 0.00059 -0.00082 -0.00192
Mn4 -0.00036 0.00060 0.00047
Ni1 -0.02099 -0.00575 0.02765
Ni2 -0.00261 -0.01906 0.00770
Ni3 0.00112 -0.00018 -0.00005
Ni4 0.00023 -0.00041 0.00234
Cu1 0.00121 -0.00103 -0.00093
Cu2 0.00002 0.00002 0.00126
Cu3 -0.00017 -0.00021 0.00010
Cu4 -0.00062 -0.00072 -0.00064
Zn1 0.00129 -0.00038 -0.00047
Zn2 -0.00082 0.00224 0.00224
Zn3 0.00016 -0.00337 -0.00082
Zn4 0.01233 -0.00068 0.01593
Zn5 0.00181 -0.00099 0.00235
Zn6 -0.00052 0.00171 0.00127

Cl3 moved by 0.00438 0.00620 -0.01294
Cl1 0.00057 -0.00186 -0.00123
Cl2 -0.00120 0.00091 -0.00059
Cl3 -0.02461 -0.03792 0.08307
Cl4 -0.00009 -0.00065 -0.00224
Cl5 0.00193 -0.00443 -0.00328
Cl6 -0.00051 -0.00035 0.00105
Cl7 0.00046 -0.00002 -0.00162
Cl8 0.00167 -0.00178 0.00231
Cl9 0.00051 0.00105 -0.00255
Cl10 0.00872 0.01189 -0.00468
Cl11 -0.00004 0.00055 -0.00105
Cl12 -0.00069 -0.00152 0.00224
Cl13 -0.00072 0.00092 -0.00077
Cl14 -0.00007 -0.00140 0.00100
Cl15 0.00390 0.00151 0.00167
Cl16 -0.00122 -0.00018 0.00134
Cl17 -0.00008 -0.00138 -0.00043
Cl18 -0.00102 -0.00091 0.00171
Cl19 -0.00037 0.00031 -0.00210
Cl20 0.00024 -0.00091 0.00191
Cl21 -0.00013 0.00080 -0.00128
Cl22 0.00026 -0.00173 0.00064
Cl23 -0.00021 0.00173 -0.00110
Cl24 0.00026 -0.00095 0.00084
Cl25 0.00000 0.00102 0.00125
Cl26 0.00146 0.00034 -0.00060
Cl27 0.00390 0.00028 0.00015
Cl28 0.00027 -0.00035 0.00053
Cl29 0.00024 0.00052 -0.00091
Cl30 0.00013 -0.00070 0.00185
Cl31 0.00070 0.00039 -0.00242
Cl32 -0.00079 -0.00337 -0.01692
Cl33 0.00085 0.00003 -0.00182
Cl34 -0.00679 0.00646 -0.00094
Cl35 -0.00014 0.00153 -0.00098
Cl36 0.00038 -0.00114 0.00135
Mn1 -0.00062 -0.00022 0.00250
Mn2 -0.00024 -0.00086 -0.00052
Mn3 0.00193 -0.00022 -0.00053
Mn4 -0.00114 0.00026 0.00216
Ni1 0.02242 0.00428 -0.03080
Ni2 0.00199 0.02063 -0.00785
Ni3 -0.00116 0.00018 -0.00261
Ni4 -0.00159 -0.00069 -0.00114
Cu1 0.00040 -0.00010 -0.00087
Cu2 0.00038 0.00133 0.00070
Cu3 0.00094 0.00035 0.00130
Cu4 -0.00061 -0.00033 0.00024
Zn1 0.00061 -0.00016 -0.00138
Zn2 -0.00055 0.00281 0.00183
Zn3 0.00154 0.00136 -0.00177
Zn4 -0.01224 0.00144 -0.01632
Zn5 0.00126 0.00109 -0.00122
Zn6 -0.00110 0.00014 0.00093

Cl4 moved by 0.01500 -0.00001 -0.00001
Cl1 -0.00004 0.00156 -0.00085
Cl2 0.00220 -0.00414 -0.00170
Cl3 -0.00047 0.00083 -0.00098
Cl4 -0.07015 0.00113 -0.00144
Cl5 0.00106 -0.00210 -0.00010
Cl6 0.00070 -0.00415 -0.00182
Cl7 -0.00007 -0.00005 -0.00135
Cl8 0.00009 -0.00101 0.00183
Cl9 0.00347 0.00910 -0.00516
Cl10 -0.00004 -0.00118 0.00035
Cl11 0.00104 0.00041 -0.00095
Cl12 -0.00023 -0.00167 0.00070
Cl13 -0.00114 0.00088 -0.00111
Cl14 0.00060 -0.00154 0.00094
Cl15 0.00031 0.00155 -0.00033
Cl16 0.00849 -0.00026 0.00205
Cl17 0.00122 0.00149 -0.00233
Cl18 0.00069 0.00372 0.00481
Cl19 -0.00020 -0.00006 -0.00220
Cl20 -0.00010 -0.00088 0.00170
Cl21 0.00369 -0.00744 0.00170
Cl22 0.00006 -0.00154 0.00046
Cl23 -0.00536 0.00154 -0.00046
Cl24 0.00047 -0.00089 0.00056
Cl25 -0.00015 0.00117 -0.00002
Cl26 0.00136 0.00128 0.00219
Cl27 0.00001 0.00103 -0.00086
Cl28 0.01117 0.00042 0.00049
Cl29 0.00003 0.00060 -0.00097
Cl30 0.00046 -0.00038 0.00205
Cl31 0.00101 0.00059 -0.00181
Cl32 -0.00007 0.00008 0.00155
Cl33 0.00214 0.00028 -0.00151
Cl34 -0.00035 -0.00109 0.00133
Cl35 0.00095 0.00191 -0.00039
Cl36 0.00029 -0.00135 0.00116
Mn1 0.00472 -0.00036 0.00132
Mn2 0.01652 0.00059 -0.01617
Mn3 0.02148 -0.00102 0.01647
Mn4 -0.00327 -0.00133 0.00038
Ni1 -0.00021 -0.00085 -0.00050
Ni2 0.00014 0.00067 -0.00009
Ni3 0.00004 0.00029 -0.00134
Ni4 -0.00080 -0.00064 0.00082
Cu1 -0.00011 -0.00035 -0.00025
Cu2 0.00063 0.00182 0.00106
Cu3 -0.00176 0.00121 0.00145
Cu4 -0.00259 -0.00047 -0.00033
Zn1 0.00287 -0.00013 -0.00113
Zn2 -0.00106 0.00219 0.00203
Zn3 -0.00039 -0.00172 -0.00210
Zn4 0.00023 0.00027 -0.00036
Zn5 0.00107 0.00012 0.00014
Zn6 -0.00069 -0.00014 0.00105

Cl4 moved by -0.01500 0.00001 0.00001
Cl1 -0.00030 0.00141 -0.00077
Cl2 -0.00195 0.00360 0.00309
Cl3 0.00016 0.00081 -0.00068
Cl4 0.06977 -0.00255 0.00229
Cl5 -0.00188 0.00306 -0.00444
Cl6 -0.00206 0.00383 0.00433
Cl7 0.00068 0.00014 -0.00144
Cl8 0.00025 -0.00061 0.00241
Cl9 -0.00276 -0.00744 0.00097
Cl10 0.00003 -0.00118 0.00073
Cl11 -0.00110 0.00077 -0.00068
Cl12 -0.00010 -0.00127 0.00100
Cl13 -0.00071 0.00100 -0.00056
Cl14 -0.00067 -0.00147 0.00097
Cl15 0.00039 0.00157 -0.00011
Cl16 -0.01050 -0.00001 0.00082
Cl17 -0.00055 -0.00170 0.00007
Cl18 -0.00195 -0.00472 -0.00132
Cl19 -0.00034 0.00062 -0.00189
Cl20 0.00024 -0.00064 0.00124
Cl21 -0.00394 0.00890 -0.00379
Cl22 0.00004 -0.00143 0.00030
Cl23 0.00467 0.00157 -0.00110
Cl24 -0.00022 -0.00149 0.00041
Cl25 -0.00002 0.00105 -0.00096
Cl26 -0.00067 -0.00455 -0.00100
Cl27 0.00008 0.00106 -0.00117
Cl28 -0.01122 -0.00103 0.00102
Cl29 -0.00026 0.00056 -0.00108
Cl30 -0.00097 -0.00028 0.00199
Cl31 0.00011 -0.00017 -0.00209
Cl32 -0.00075 -0.00066 0.00145
Cl33 -0.00007 -0.00025 -0.00163
Cl34 -0.00027 -0.00120 0.00105
Cl35 -0.00093 0.00112 -0.00139
Cl36 0.00047 -0.00105 0.00095
Mn1 -0.00593 0.00135 0.00149
Mn2 -0.01660 -0.00206 0.01471
Mn3 -0.01779 0.00006 -0.01747
Mn4 0.00173 0.00221 0.00227
Ni1 -0.00027 -0.00056 -0.00092
Ni2 -0.00075 0.00055 -0.00025
Ni3 -0.00009 -0.00030 -0.00133
Ni4 -0.00057 -0.00047 0.00037
Cu1 0.00172 -0.00078 -0.00154
Cu2 -0.00021 -0.00049 0.00089
Cu3 0.00256 -0.00105 -0.00004
Cu4 0.00136 -0.00058 -0.00010
Zn1 -0.00098 -0.00038 -0.00071
Zn2 -0.00032 0.00285 0.00203
Zn3 0.00210 -0.00028 -0.00047
Zn4 0.00024 0.00064 0.00002
Zn5 0.00201 -0.00003 0.00096
Zn6 -0.00094 0.00195 0.00113

Cl4 moved by -0.00481 0.01421 0.00006
Cl1 -0.00017 0.00154 -0.00079
Cl2 -0.00561 0.00494 0.00507
Cl3 -0.00005 0.00073 -0.00081
Cl4 0.02405 -0.06385 0.01108
Cl5 -0.00362 0.00431 -0.00596
Cl6 -0.00432 0.00456 0.00586
Cl7 0.00018 0.00180 -0.00074
Cl8 0.00007 -0.00025 0.00223
Cl9 0.00712 0.00365 -0.00719
Cl10 0.00000 -0.00115 0.00046
Cl11 -0.00060 0.00026 -0.00071
Cl12 -0.00025 -0.00094 0.00093
Cl13 -0.00069 0.00121 -0.00038
Cl14 -0.00032 -0.00138 0.00095
Cl15 0.00036 0.00153 -0.00016
Cl16 -0.00322 -0.00119 0.00107
Cl17 0.00151 0.00137 -0.00236
Cl18 0.00211 0.00198 0.00458
Cl19 -0.00057 0.00084 -0.00203
Cl20 0.00004 -0.00021 0.00157
Cl21 -0.00853 0.00783 -0.00685
Cl22 0.00011 -0.00143 0.00037
Cl23 0.00120 0.00019 0.00163
Cl24 0.00042 -0.00067 0.00071
Cl25 -0.00005 0.00134 -0.00007
Cl26 0.00364 0.00128 0.00305
Cl27 0.00001 0.00100 -0.00100
Cl28 -0.00390 -0.00190 0.00059
Cl29 -0.00018 0.00082 -0.00091
Cl30 -0.00056 -0.00035 0.00184
Cl31 0.00084 0.00072 -0.00191
Cl32 -0.00019 0.00021 0.00158
Cl33 0.00037 -0.00053 -0.00170
Cl34 -0.00025 -0.00115 0.00095
Cl35 0.00009 0.00108 -0.00091
Cl36 0.00028 -0.00045 0.00127
Mn1 -0.00254 0.02862 0.00097
Mn2 -0.00040 0.00296 0.00048
Mn3 -0.00925 0.00357 -0.00937
Mn4 -0.00199 0.00158 0.00102
Ni1 -0.00043 -0.00072 -0.00070
Ni2 -0.00053 0.00032 0.00046
Ni3 0.00009 -0.00045 -0.00136
Ni4 -0.00109 -0.00046 0.00090
Cu1 0.00224 -0.00070 -0.00212
Cu2 0.00050 -0.00130 0.00041
Cu3 0.00290 0.00004 0.00030
Cu4 -0.00004 0.00008 -0.00019
Zn1 0.00046 -0.00143 -0.00284
Zn2 -0.00058 0.00150 0.00167
Zn3 -0.00001 -0.00093 -0.00246
Zn4 0.00025 0.00033 -0.00015
Zn5 0.00235 -0.00017 0.00116
Zn6 -0.00126 -0.00060 0.00054

Cl4 moved by 0.00481 -0.01421 -0.00006
Cl1 -0.00017 0.00142 -0.00083
Cl2 0.00601 -0.00556 -0.00377
Cl3 -0.00026 0.00092 -0.00086
Cl4 -0.02428 0.06525 -0.00737
Cl5 0.00270 -0.00328 0.00132
Cl6 0.00287 -0.00482 -0.00326
Cl7 0.00043 -0.00173 -0.00206
Cl8 0.00028 -0.00137 0.00200
Cl9 -0.00652 -0.00190 0.00303
Cl10 -0.00001 -0.00121 0.00062
Cl11 0.00052 0.00091 -0.00092
Cl12 -0.00008 -0.00200 0.00077
Cl13 -0.00115 0.00067 -0.00129
Cl14 0.00025 -0.00162 0.00097
Cl15 0.00034 0.00159 -0.00027
Cl16 0.00097 0.00093 0.00178
Cl17 -0.00081 -0.00159 0.00011
Cl18 -0.00333 -0.00303 -0.00108
Cl19 0.00004 -0.00029 -0.00206
Cl20 0.00011 -0.00131 0.00136
Cl21 0.00848 -0.00644 0.00489
Cl22 -0.00001 -0.00154 0.00040
Cl23 -0.00187 0.00289 -0.00320
Cl24 -0.00017 -0.00172 0.00027
Cl25 -0.00011 0.00088 -0.00092
Cl26 -0.00301 -0.00456 -0.00188
Cl27 0.00008 0.00109 -0.00102
Cl28 0.00415 0.00130 0.00091
Cl29 -0.00005 0.00034 -0.00113
Cl30 0.00003 -0.00033 0.00219
Cl31 0.00028 -0.00031 -0.00199
Cl32 -0.00063 -0.00080 0.00141
Cl33 0.00170 0.00058 -0.00143
Cl34 -0.00037 -0.00113 0.00142
Cl35 -0.00007 0.00194 -0.00087
Cl36 0.00048 -0.00195 0.00084
Mn1 0.00129 -0.03041 0.00170
Mn2 0.00125 -0.00452 -0.00326
Mn3 0.01176 -0.00448 0.00692
Mn4 0.00047 -0.00073 0.00161
Ni1 -0.00006 -0.00069 -0.00071
Ni2 -0.00008 0.00089 -0.00079
Ni3 -0.00013 0.00044 -0.00131
Ni4 -0.00028 -0.00065 0.00029
Cu1 -0.00062 -0.00042 0.00032
Cu2 -0.00009 0.00264 0.00154
Cu3 -0.00212 0.00010 0.00111
Cu4 -0.00119 -0.00113 -0.00019
Zn1 0.00142 0.00093 0.00100
Zn2 -0.00080 0.00355 0.00239
Zn3 0.00172 -0.00105 -0.00011
Zn4 0.00022 0.00058 -0.00018
Zn5 0.00075 0.00026 -0.00005
Zn6 -0.00036 0.00242 0.00165

Cl4 moved by -0.00438 -0.00620 0.01294
Cl1 -0.00029 0.00160 -0.00061
Cl2 -0.00192 0.00282 0.00120
Cl3 -0.00019 0.00076 0.00314
Cl4 0.01857 0.03488 -0.07447
Cl5 0.00219 -0.00247 0.00037
Cl6 -0.00149 0.00242 0.00192
Cl7 0.00057 -0.00016 -0.00183
Cl8 0.00009 -0.00077 0.00244
Cl9 -0.00671 -0.00960 0.00132
Cl10 -0.00015 -0.00130 0.00096
Cl11 -0.00092 0.00084 -0.00076
Cl12 -0.00033 -0.00157 0.00108
Cl13 -0.00115 0.00130 -0.00066
Cl14 -0.00030 -0.00154 0.00087
Cl15 0.00026 0.00163 -0.00003
Cl16 -0.00377 0.00026 0.00018
Cl17 -0.00154 -0.00294 0.00091
Cl18 -0.00071 -0.00046 0.00038
Cl19 -0.00025 0.00015 -0.00231
Cl20 0.00021 -0.00074 0.00160
Cl21 0.00479 -0.00381 -0.00001
Cl22 0.00006 -0.00151 0.00060
Cl23 0.00138 0.00468 0.01056
Cl24 -0.00013 -0.00149 0.00099
Cl25 0.00030 0.00157 -0.00040
Cl26 0.00082 -0.00082 -0.00011
Cl27 0.00023 0.00117 -0.00083
Cl28 -0.00344 -0.00023 -0.00072
Cl29 0.00000 0.00049 -0.00104
Cl30 -0.00046 -0.00026 0.00199
Cl31 0.00040 -0.00008 -0.00235
Cl32 -0.00059 -0.00040 0.00209
Cl33 0.00076 0.00008 -0.00178
Cl34 -0.00023 -0.00118 0.00159
Cl35 0.00015 0.00161 -0.00099
Cl36 0.00056 -0.00148 0.00113
Mn1 -0.00183 -0.01952 0.00463
Mn2 -0.02446 -0.00263 0.02830
Mn3 0.01667 -0.00107 0.01789
Mn4 0.00048 0.00072 0.00351
Ni1 0.00053 -0.00071 -0.00156
Ni2 -0.00021 0.00120 -0.00132
Ni3 -0.00009 -0.00023 -0.00184
Ni4 -0.00005 -0.00058 -0.00023
Cu1 0.00122 -0.00074 -0.00108
Cu2 0.00003 0.00068 0.00128
Cu3 0.00073 -0.00036 0.00240
Cu4 -0.00005 -0.00067 0.00095
Zn1 0.00027 -0.00249 -0.00060
Zn2 -0.00035 0.00352 0.00229
Zn3 0.00115 -0.00115 -0.00100
Zn4 -0.00047 0.00004 -0.00110
Zn5 0.00064 -0.00017 -0.00029
Zn6 -0.00100 0.00070 0.00134

Cl4 moved by 0.00438 0.00620 -0.01294
Cl1 -0.00005 0.00136 -0.00102
Cl2 0.00216 -0.00334 0.00024
Cl3 -0.00013 0.00089 -0.00499
Cl4 -0.01745 -0.03618 0.07658
Cl5 -0.00308 0.00346 -0.00492
Cl6 0.00014 -0.00278 0.00055
Cl7 0.00004 0.00024 -0.00096
Cl8 0.00025 -0.00086 0.00179
Cl9 0.00723 0.01108 -0.00545
Cl10 0.00015 -0.00106 0.00012
Cl11 0.00086 0.00033 -0.00088
Cl12 0.00000 -0.00137 0.00061
Cl13 -0.00070 0.00059 -0.00102
Cl14 0.00023 -0.00146 0.00105
Cl15 0.00045 0.00148 -0.00041
Cl16 0.00152 -0.00053 0.00271
Cl17 0.00228 0.00283 -0.00323
Cl18 -0.00056 -0.00062 0.00307
Cl19 -0.00028 0.00041 -0.00178
Cl20 -0.00007 -0.00077 0.00133
Cl21 -0.00499 0.00534 -0.00212
Cl22 0.00004 -0.00146 0.00016
Cl23 -0.00201 -0.00150 -0.01178
Cl24 0.00039 -0.00089 -0.00002
Cl25 -0.00047 0.00065 -0.00059
Cl26 -0.00012 -0.00241 0.00133
Cl27 -0.00014 0.00092 -0.00120
Cl28 0.00370 -0.00035 0.00220
Cl29 -0.00023 0.00067 -0.00100
Cl30 -0.00006 -0.00041 0.00204
Cl31 0.00072 0.00051 -0.00154
Cl32 -0.00023 -0.00020 0.00089
Cl33 0.00130 -0.00003 -0.00135
Cl34 -0.00040 -0.00111 0.00078
Cl35 -0.00013 0.00140 -0.00079
Cl36 0.00019 -0.00091 0.00098
Mn1 0.00068 0.02010 -0.00208
Mn2 0.02357 0.00136 -0.02954
Mn3 -0.01372 0.00021 -0.02027
Mn4 -0.00200 0.00013 -0.00086
Ni1 -0.00103 -0.00069 0.00016
Ni2 -0.00039 0.00000 0.00100
Ni3 0.00004 0.00022 -0.00081
Ni4 -0.00133 -0.00053 0.00143
Cu1 0.00039 -0.00038 -0.00070
Cu2 0.00038 0.00064 0.00066
Cu3 0.00008 0.00050 -0.00101
Cu4 -0.00118 -0.00038 -0.00133
Zn1 0.00163 0.00197 -0.00122
Zn2 -0.00103 0.00150 0.00176
Zn3 0.00056 -0.00082 -0.00156
Zn4 0.00096 0.00087 0.00077
Zn5 0.00246 0.00025 0.00140
Zn6 -0.00063 0.00110 0.00084

Cl5 moved by 0.01500 -0.00001 -0.00001
Cl1 0.00002 0.00119 -0.00121
Cl2 -0.00001 -0.00027 0.00079
Cl3 0.00236 -0.00570 -0.00582
Cl4 0.00135 -0.00352 0.00397
Cl5 -0.08828 0.00055 -0.00609
Cl6 -0.00093 -0.00011 0.00117
Cl7 0.00107 -0.00293 -0.00304
Cl8 0.00058 -0.00092 0.00205
Cl9 0.00021 0.00071 -0.00230
Cl10 0.00121 -0.00150 -0.00087
Cl11 -0.00020 0.00052 -0.00098
Cl12 0.00333 0.00694 -0.00248
Cl13 -0.00059 0.00127 -0.00058
Cl14 0.00038 -0.00116 0.00105
Cl15 0.00108 0.00153 -0.00014
Cl16 -0.00086 -0.00001 0.00147
Cl17 0.01310 0.00123 -0.00108
Cl18 -0.00062 -0.00049 0.00189
Cl19 0.00138 0.00458 0.00040
Cl20 0.00005 -0.00072 0.00194
Cl21 -0.00012 0.00067 -0.00093
Cl22 -0.00055 -0.00150 -0.00006
Cl23 -0.00037 0.00168 -0.00062
Cl24 0.00143 -0.00125 0.00063
Cl25 -0.00041 0.00102 -0.00026
Cl26 0.00048 -0.00192 0.00033
Cl27 0.00305 0.00861 0.00463
Cl28 0.00118 0.00108 -0.00061
Cl29 0.01627 -0.00167 -0.00204
Cl30 -0.00029 -0.00040 0.00187
Cl31 0.00129 0.00007 -0.00201
Cl32 -0.00062 -0.00033 0.00110
Cl33 0.00129 0.00030 -0.00151
Cl34 -0.00721 -0.00093 0.00394
Cl35 0.00003 0.00151 -0.00080
Cl36 0.00304 -0.01100 0.00389
Mn1 -0.00019 0.00182 0.00159
Mn2 0.00112 -0.00081 -0.00139
Mn3 0.00065 -0.00055 -0.00161
Mn4 -0.00100 0.00010 0.00141
Ni1 -0.00152 -0.00021 0.00023
Ni2 0.02448 0.00251 -0.01685
Ni3 -0.00142 0.00013 -0.00232
Ni4 -0.00432 -0.00073 -0.00028
Cu1 0.00073 -0.00056 -0.00076
Cu2 0.00358 0.00014 0.00157
Cu3 0.00028 -0.00073 0.00060
Cu4 -0.00080 -0.00053 0.00009
Zn1 0.00105 -0.00057 -0.00117
Zn2 -0.00276 0.00059 0.00112
Zn3 0.00084 -0.00068 -0.00129
Zn4 0.00293 0.00045 -0.00023
Zn5 0.02581 -0.00088 0.01978
Zn6 -0.00261 0.00338 0.00186

Cl5 moved by -0.01500 0.00001 0.00001
Cl1 -0.00037 0.00177 -0.00042
Cl2 0.00028 -0.00024 0.00062
Cl3 -0.00267 0.00728 0.00409
Cl4 -0.00159 0.00217 -0.00040
Cl5 0.08750 0.00025 0.00508
Cl6 -0.00042 -0.00023 0.00129
Cl7 -0.00043 0.00301 0.00024
Cl8 -0.00024 -0.00071 0.00218
Cl9 0.00046 0.00103 -0.00191
Cl10 -0.00124 -0.00086 0.00191
Cl11 0.00012 0.00065 -0.00064
Cl12 -0.00369 -0.00981 0.00415
Cl13 -0.00126 0.00062 -0.00109
Cl14 -0.00045 -0.00185 0.00086
Cl15 -0.00038 0.00159 -0.00030
Cl16 -0.00136 -0.00025 0.00139
Cl17 -0.01207 -0.00144 -0.00117
Cl18 -0.00065 -0.00055 0.00158
Cl19 -0.00193 -0.00397 -0.00446
Cl20 0.00009 -0.00079 0.00099
Cl21 -0.00011 0.00087 -0.00120
Cl22 0.00069 -0.00147 0.00084
Cl23 -0.00031 0.00145 -0.00085
Cl24 -0.00118 -0.00112 0.00034
Cl25 0.00024 0.00120 -0.00073
Cl26 0.00019 -0.00134 0.00086
Cl27 -0.00296 -0.00662 -0.00671
Cl28 -0.00095 -0.00171 0.00213
Cl29 -0.01697 0.00288 0.00003
Cl30 -0.00023 -0.00027 0.00217
Cl31 -0.00017 0.00036 -0.00188
Cl32 -0.00021 -0.00026 0.00190
Cl33 0.00078 -0.00026 -0.00162
Cl34 0.00657 -0.00134 -0.00139
Cl35 0.00001 0.00152 -0.00097
Cl36 -0.00225 0.00869 -0.00181
Mn1 -0.00101 -0.00092 0.00120
Mn2 -0.00026 -0.00070 -0.00136
Mn3 0.00190 -0.00049 -0.00082
Mn4 -0.00052 0.00076 0.00123
Ni1 0.00104 -0.00119 -0.00164
Ni2 -0.02347 -0.00120 0.01480
Ni3 0.00137 -0.00014 -0.00034
Ni4 0.00295 -0.00037 0.00154
Cu1 0.00087 -0.00056 -0.00103
Cu2 -0.00317 0.00118 0.00037
Cu3 0.00051 0.00088 0.00081
Cu4 -0.00043 -0.00052 -0.00048
Zn1 0.00085 0.00004 -0.00066
Zn2 0.00140 0.00444 0.00294
Zn3 0.00087 -0.00131 -0.00128
Zn4 -0.00246 0.00043 -0.00011
Zn5 -0.02425 0.00103 -0.02059
Zn6 0.00096 -0.00160 0.00033

Cl5 moved by -0.00481 0.01421 0.00006
Cl1 -0.00042 0.00197 -0.00049
Cl2 0.00035 0.00059 0.00095
Cl3 -0.00628 0.00748 0.00644
Cl4 -0.00298 0.00318 -0.00151
Cl5 0.02785 -0.05711 0.00689
Cl6 -0.00057 -0.00017 0.00130
Cl7 -0.00538 0.00641 0.00349
Cl8 0.00010 -0.00085 0.00238
Cl9 0.00018 0.00142 -0.00182
Cl10 -0.00077 -0.00258 0.00116
Cl11 -0.00012 0.00067 -0.00088
Cl12 0.00935 0.00319 -0.00643
Cl13 -0.00073 0.00130 -0.00072
Cl14 0.00012 -0.00109 0.00101
Cl15 0.00019 0.00142 -0.00031
Cl16 -0.00118 -0.00005 0.00148
Cl17 -0.00373 -0.00183 -0.00125
Cl18 -0.00067 -0.00053 0.00178
Cl19 0.00396 0.00441 0.00137
Cl20 0.00003 -0.00058 0.00181
Cl21 -0.00029 0.00135 -0.00093
Cl22 0.00041 -0.00202 0.00047
Cl23 -0.00032 0.00156 -0.00085
Cl24 -0.00010 -0.00161 0.00053
Cl25 -0.00011 0.00165 -0.00038
Cl26 -0.00006 -0.00084 0.00073
Cl27 0.00416 0.00479 0.00319
Cl28 0.00114 0.00062 -0.00026
Cl29 -0.00545 -0.00031 -0.00081
Cl30 -0.00023 -0.00034 0.00217
Cl31 0.00025 0.00021 -0.00202
Cl32 -0.00032 -0.00016 0.00199
Cl33 0.00120 0.00035 -0.00139
Cl34 0.00177 -0.00356 0.00142
Cl35 0.00001 0.00154 -0.00092
Cl36 -0.00765 0.01048 -0.00538
Mn1 -0.00062 -0.00229 0.00103
Mn2 0.00007 -0.00108 -0.00083
Mn3 0.00193 -0.00064 -0.00073
Mn4 -0.00067 -0.00020 0.00103
Ni1 0.00136 -0.00055 -0.00221
Ni2 -0.00371 0.00885 0.00155
Ni3 -0.00097 0.00040 -0.00236
Ni4 0.00043 0.00011 0.00099
Cu1 0.00063 -0.00058 -0.00103
Cu2 -0.00187 0.01061 0.00068
Cu3 0.00026 -0.00062 0.00037
Cu4 -0.00089 -0.00046 0.00005
Zn1 0.00097 -0.00041 -0.00098
Zn2 -0.00202 0.00368 0.00146
Zn3 0.00098 -0.00144 -0.00142
Zn4 -0.00028 -0.00015 -0.00239
Zn5 -0.01128 0.00316 -0.01002
Zn6 0.00194 0.00063 0.00059

Cl5 moved by 0.00481 -0.01421 -0.00006
Cl1 0.00008 0.00099 -0.00113
Cl2 -0.00008 -0.00110 0.00045
Cl3 0.00614 -0.00598 -0.00832
Cl4 0.00284 -0.00459 0.00517
Cl5 -0.02875 0.05665 -0.01130
Cl6 -0.00079 -0.00018 0.00119
Cl7 0.00578 -0.00616 -0.00611
Cl8 0.00024 -0.00077 0.00185
Cl9 0.00048 0.00033 -0.00239
Cl10 0.00076 0.00023 -0.00009
Cl11 0.00003 0.00050 -0.00074
Cl12 -0.00947 -0.00609 0.00797
Cl13 -0.00112 0.00059 -0.00095
Cl14 -0.00019 -0.00192 0.00090
Cl15 0.00052 0.00170 -0.00012
Cl16 -0.00104 -0.00021 0.00137
Cl17 0.00439 0.00160 -0.00099
Cl18 -0.00059 -0.00051 0.00168
Cl19 -0.00447 -0.00383 -0.00543
Cl20 0.00011 -0.00092 0.00113
Cl21 0.00006 0.00020 -0.00120
Cl22 -0.00031 -0.00096 0.00029
Cl23 -0.00035 0.00156 -0.00061
Cl24 0.00036 -0.00078 0.00045
Cl25 -0.00006 0.00058 -0.00061
Cl26 0.00072 -0.00241 0.00046
Cl27 -0.00411 -0.00266 -0.00524
Cl28 -0.00091 -0.00121 0.00176
Cl29 0.00521 0.00143 -0.00125
Cl30 -0.00029 -0.00033 0.00186
Cl31 0.00087 0.00021 -0.00188
Cl32 -0.00051 -0.00042 0.00101
Cl33 0.00087 -0.00031 -0.00175
Cl34 -0.00242 0.00129 0.00113
Cl35 0.00003 0.00148 -0.00085
Cl36 0.00823 -0.01260 0.00729
Mn1 -0.00060 0.00316 0.00177
Mn2 0.00079 -0.00042 -0.00193
Mn3 0.00061 -0.00040 -0.00170
Mn4 -0.00084 0.00105 0.00161
Ni1 -0.00185 -0.00087 0.00080
Ni2 0.00315 -0.00759 -0.00185
Ni3 0.00091 -0.00042 -0.00031
Ni4 -0.00181 -0.00122 0.00020
Cu1 0.00098 -0.00054 -0.00076
Cu2 0.00232 -0.00797 0.00130
Cu3 0.00053 0.00078 0.00104
Cu4 -0.00034 -0.00059 -0.00044
Zn1 0.00092 -0.00012 -0.00086
Zn2 0.00065 0.00136 0.00258
Zn3 0.00073 -0.00054 -0.00115
Zn4 0.00077 0.00102 0.00204
Zn5 0.01434 -0.00328 0.01107
Zn6 -0.00355 0.00120 0.00162

Cl5 moved by -0.00438 -0.00620 0.01294
Cl1 -0.00038 0.00163 -0.00057
Cl2 0.00029 -0.00045 0.00033
Cl3 -0.00158 0.00507 0.00018
Cl4 0.00242 -0.00385 0.00430
Cl5 0.01944 0.03215 -0.08956
Cl6 -0.00084 0.00003 0.00356
Cl7 -0.00017 0.00197 -0.00142
Cl8 -0.00005 -0.00062 0.00230
Cl9 0.00019 0.00070 -0.00189
Cl10 -0.00158 -0.00042 0.00025
Cl11 -0.00003 0.00043 -0.00031
Cl12 -0.00801 -0.01212 0.00558
Cl13 -0.00094 0.00093 -0.00051
Cl14 -0.00012 -0.00175 0.00057
Cl15 0.00008 0.00156 -0.00034
Cl16 -0.00115 -0.00022 0.00138
Cl17 -0.00304 -0.00014 -0.00305
Cl18 -0.00049 -0.00036 0.00193
Cl19 0.00004 0.00096 -0.00304
Cl20 0.00047 -0.00030 0.00155
Cl21 0.00020 0.00054 -0.00093
Cl22 -0.00018 -0.00138 -0.00030
Cl23 -0.00025 0.00155 -0.00039
Cl24 -0.00033 -0.00095 0.00023
Cl25 0.00013 0.00117 -0.00037
Cl26 0.00031 -0.00187 0.00019
Cl27 0.00032 0.00157 -0.00282
Cl28 -0.00204 -0.00263 0.00306
Cl29 -0.00460 0.00176 -0.00248
Cl30 -0.00045 -0.00023 0.00217
Cl31 0.00032 0.00024 -0.00196
Cl32 -0.00069 0.00029 0.00181
Cl33 0.00089 -0.00034 -0.00125
Cl34 -0.00089 0.00171 0.02075
Cl35 0.00002 0.00149 -0.00068
Cl36 0.00544 -0.00821 0.00287
Mn1 -0.00074 0.00071 0.00179
Mn2 0.00059 -0.00016 -0.00282
Mn3 0.00057 -0.00075 -0.00201
Mn4 -0.00053 0.00126 0.00150
Ni1 0.00037 -0.00118 -0.00089
Ni2 -0.02524 -0.00478 0.03341
Ni3 0.00025 -0.00019 -0.00099
Ni4 0.00065 -0.00050 0.00206
Cu1 0.00150 -0.00065 -0.00154
Cu2 -0.00006 -0.00941 0.00275
Cu3 0.00018 -0.00002 0.00097
Cu4 0.00002 -0.00058 -0.00122
Zn1 0.00035 -0.00066 -0.00160
Zn2 0.00033 0.00276 0.00395
Zn3 0.00092 -0.00138 -0.00184
Zn4 -0.00067 -0.00238 0.00020
Zn5 0.01965 -0.00174 0.02262
Zn6 -0.00089 -0.00020 0.00251

Cl5 moved by 0.00438 0.00620 -0.01294
Cl1 0.00003 0.00135 -0.00104
Cl2 -0.00002 -0.00006 0.00107
Cl3 0.00123 -0.00340 -0.00182
Cl4 -0.00260 0.00247 -0.00072
Cl5 -0.02201 -0.03136 0.08747
Cl6 -0.00053 -0.00037 -0.00097
Cl7 0.00081 -0.00191 -0.00142
Cl8 0.00039 -0.00101 0.00194
Cl9 0.00049 0.00103 -0.00232
Cl10 0.00158 -0.00196 0.00086
Cl11 -0.00005 0.00074 -0.00130
Cl12 0.00788 0.00944 -0.00402
Cl13 -0.00091 0.00096 -0.00116
Cl14 0.00005 -0.00126 0.00134
Cl15 0.00063 0.00157 -0.00009
Cl16 -0.00108 -0.00004 0.00147
Cl17 0.00366 -0.00011 0.00084
Cl18 -0.00077 -0.00068 0.00154
Cl19 -0.00060 -0.00044 -0.00109
Cl20 -0.00033 -0.00121 0.00139
Cl21 -0.00042 0.00100 -0.00120
Cl22 0.00029 -0.00159 0.00106
Cl23 -0.00043 0.00157 -0.00107
Cl24 0.00059 -0.00144 0.00075
Cl25 -0.00029 0.00106 -0.00062
Cl26 0.00036 -0.00139 0.00100
Cl27 -0.00019 0.00061 0.00084
Cl28 0.00220 0.00194 -0.00148
Cl29 0.00444 -0.00061 0.00038
Cl30 -0.00007 -0.00043 0.00186
Cl31 0.00080 0.00017 -0.00194
Cl32 -0.00013 -0.00087 0.00120
Cl33 0.00117 0.00037 -0.00188
Cl34 0.00027 -0.00405 -0.01888
Cl35 0.00002 0.00154 -0.00109
Cl36 -0.00474 0.00587 -0.00076
Mn1 -0.00046 0.00021 0.00101
Mn2 0.00026 -0.00132 0.00004
Mn3 0.00196 -0.00029 -0.00044
Mn4 -0.00099 -0.00038 0.00115
Ni1 -0.00084 -0.00023 -0.00054
Ni2 0.02687 0.00595 -0.03576
Ni3 -0.00031 0.00017 -0.00169
Ni4 -0.00202 -0.00061 -0.00088
Cu1 0.00013 -0.00048 -0.00026
Cu2 0.00043 0.01095 -0.00064
Cu3 0.00061 0.00018 0.00045
Cu4 -0.00123 -0.00048 0.00081
Zn1 0.00153 0.00012 -0.00025
Zn2 -0.00170 0.00230 0.00011
Zn3 0.00079 -0.00061 -0.00074
Zn4 0.00115 0.00328 -0.00056
Zn5 -0.01714 0.00166 -0.02162
Zn6 -0.00075 0.00204 -0.00030

Cl6 moved by 0.01500 -0.00001 -0.00001
Cl1 -0.00346 0.00112 0.00097
Cl2 0.00023 -0.00040 0.00049
Cl3 0.00003 0.00083 -0.00098
Cl4 0.00124 -0.00399 -0.00032
Cl5 -0.00066 0.00048 -0.00249
Cl6 -0.07418 0.00167 0.00350
Cl7 0.00093 -0.00144 -0.00025
Cl8 0.00111 -0.00652 -0.00097
Cl9 -0.00004 0.00059 -0.00206
Cl10 0.00008 -0.00145 0.00027
Cl11 0.00328 0.00889 -0.00268
Cl12 -0.00015 -0.00146 0.00066
Cl13 -0.01205 0.00110 -0.00052
Cl14 0.00025 -0.00119 0.00096
Cl15 0.00021 0.00147 -0.00048
Cl16 -0.00021 -0.00003 0.00145
Cl17 0.00036 -0.00013 -0.00126
Cl18 0.01362 -0.00107 0.00102
Cl19 0.00085 0.00189 -0.00372
Cl20 0.00272 0.00594 0.00641
Cl21 0.00018 0.00045 -0.00135
Cl22 -0.00013 -0.00177 0.00056
Cl23 0.00465 -0.00940 0.00359
Cl24 0.00010 -0.00118 0.00064
Cl25 -0.00053 0.00123 -0.00035
Cl26 0.00023 -0.00172 0.00068
Cl27 -0.00025 0.00080 -0.00066
Cl28 0.00109 0.00256 0.00242
Cl29 -0.00015 0.00052 -0.00085
Cl30 0.02084 0.00023 0.00447
Cl31 0.00080 0.00027 -0.00179
Cl32 0.00045 -0.00041 0.00139
Cl33 0.00137 0.00028 -0.00149
Cl34 0.00006 -0.00076 0.00130
Cl35 0.00132 0.00160 -0.00101
Cl36 0.00032 -0.00119 0.00112
Mn1 -0.00031 0.00185 0.00150
Mn2 0.00526 -0.00022 -0.00105
Mn3 -0.00161 0.00131 -0.00002
Mn4 -0.00064 -0.00044 0.00125
Ni1 -0.00109 -0.00078 -0.00008
Ni2 -0.00039 0.00055 0.00005
Ni3 0.00208 0.00081 -0.00124
Ni4 -0.00074 -0.00022 0.00056
Cu1 0.02571 -0.00015 -0.01744
Cu2 0.00064 0.00060 0.00113
Cu3 0.00001 -0.00030 0.00081
Cu4 -0.00265 -0.00225 -0.00105
Zn1 0.01434 -0.00104 0.00571
Zn2 -0.00095 0.00229 0.00228
Zn3 -0.00375 -0.00112 -0.00097
Zn4 -0.00108 0.00020 -0.00129
Zn5 0.00172 0.00002 0.00040
Zn6 -0.00106 0.00107 0.00080

Cl6 moved by -0.01500 0.00001 0.00001
Cl1 0.00301 0.00188 -0.00246
Cl2 0.00004 -0.00010 0.00093
Cl3 -0.00033 0.00083 -0.00071
Cl4 -0.00152 0.00265 0.00383
Cl5 -0.00015 0.00042 -0.00198
Cl6 0.07354 -0.00233 -0.00382
Cl7 -0.00032 0.00153 -0.00257
Cl8 -0.00075 0.00483 0.00516
Cl9 0.00071 0.00116 -0.00214
Cl10 -0.00008 -0.00090 0.00080
Cl11 -0.00334 -0.00767 0.00111
Cl12 -0.00020 -0.00149 0.00105
Cl13 0.01028 0.00079 -0.00129
Cl14 -0.00031 -0.00181 0.00094
Cl15 0.00049 0.00165 0.00004
Cl16 -0.00200 -0.00024 0.00141
Cl17 0.00030 -0.00011 -0.00098
Cl18 -0.01447 0.00001 0.00241
Cl19 -0.00136 -0.00128 -0.00041
Cl20 -0.00256 -0.00734 -0.00342
Cl21 -0.00042 0.00110 -0.00077
Cl22 0.00023 -0.00121 0.00021
Cl23 -0.00532 0.01234 -0.00500
Cl24 0.00015 -0.00121 0.00034
Cl25 0.00033 0.00100 -0.00066
Cl26 0.00044 -0.00154 0.00052
Cl27 0.00034 0.00129 -0.00136
Cl28 -0.00083 -0.00317 -0.00093
Cl29 -0.00008 0.00062 -0.00119
Cl30 -0.02196 -0.00088 -0.00044
Cl31 0.00032 0.00015 -0.00211
Cl32 -0.00127 -0.00015 0.00161
Cl33 0.00070 -0.00023 -0.00164
Cl34 -0.00068 -0.00152 0.00108
Cl35 -0.00128 0.00141 -0.00076
Cl36 0.00044 -0.00122 0.00100
Mn1 -0.00088 -0.00096 0.00128
Mn2 -0.00436 -0.00111 -0.00169
Mn3 0.00416 -0.00231 -0.00240
Mn4 -0.00089 0.00127 0.00137
Ni1 0.00058 -0.00067 -0.00132
Ni2 -0.00021 0.00066 -0.00037
Ni3 -0.00209 -0.00082 -0.00141
Ni4 -0.00063 -0.00089 0.00063
Cu1 -0.02570 -0.00081 0.01724
Cu2 -0.00023 0.00074 0.00082
Cu3 0.00078 0.00044 0.00059
Cu4 0.00138 0.00120 0.00066
Zn1 -0.01139 0.00058 -0.00635
Zn2 -0.00043 0.00276 0.00179
Zn3 0.00547 -0.00087 -0.00162
Zn4 0.00156 0.00070 0.00094
Zn5 0.00136 0.00007 0.00070
Zn6 -0.00057 0.00074 0.00138

Cl6 moved by -0.00481 0.01421 0.00006
Cl1 0.00153 0.00010 -0.00211
Cl2 -0.00003 0.00014 0.00098
Cl3 -0.00029 0.00082 -0.00063
Cl4 -0.00431 0.00378 0.00559
Cl5 -0.00027 0.00047 -0.00191
Cl6 0.02495 -0.06479 0.00515
Cl7 -0.00132 0.00252 -0.00346
Cl8 -0.00300 0.00647 0.00690
Cl9 0.00037 0.00270 -0.00154
Cl10 -0.00025 -0.00065 0.00083
Cl11 0.00613 0.00348 -0.00458
Cl12 -0.00018 -0.00144 0.00089
Cl13 0.00358 -0.00135 0.00258
Cl14 0.00000 -0.00119 0.00120
Cl15 0.00028 0.00182 0.00028
Cl16 -0.00117 -0.00027 0.00148
Cl17 0.00031 -0.00012 -0.00099
Cl18 -0.00444 -0.00171 0.00169
Cl19 0.00075 0.00116 -0.00305
Cl20 0.00391 0.00302 0.00508
Cl21 -0.00047 0.00134 -0.00092
Cl22 0.00007 -0.00082 0.00054
Cl23 -0.01055 0.01089 -0.00822
Cl24 0.00015 -0.00112 0.00040
Cl25 0.00021 0.00037 -0.00068
Cl26 0.00025 -0.00110 0.00081
Cl27 0.00024 0.00140 -0.00053
Cl28 0.00350 0.00232 0.00311
Cl29 -0.00013 0.00063 -0.00102
Cl30 -0.00987 -0.00243 -0.00008
Cl31 0.00049 0.00047 -0.00200
Cl32 -0.00063 -0.00022 0.00157
Cl33 0.00123 0.00034 -0.00155
Cl34 -0.00007 -0.00060 0.00143
Cl35 -0.00044 0.00074 -0.00082
Cl36 0.00042 -0.00117 0.00100
Mn1 -0.00024 -0.00186 0.00081
Mn2 -0.00199 0.02575 -0.00204
Mn3 0.00416 -0.00056 -0.00217
Mn4 -0.00124 -0.00082 0.00071
Ni1 0.00126 -0.00053 -0.00210
Ni2 -0.00035 0.00060 -0.00039
Ni3 -0.00071 -0.00140 -0.00344
Ni4 -0.00049 -0.00109 0.00047
Cu1 -0.00498 0.00470 0.00411
Cu2 -0.00004 0.00059 0.00121
Cu3 0.00053 -0.00022 0.00043
Cu4 -0.00172 0.00098 -0.00049
Zn1 -0.00736 0.00441 -0.00528
Zn2 -0.00090 0.00258 0.00219
Zn3 0.00295 -0.00015 -0.00186
Zn4 -0.00087 0.00064 -0.00136
Zn5 0.00136 -0.00026 0.00033
Zn6 -0.00034 0.00063 0.00149

Cl6 moved by 0.00481 -0.01421 -0.00006
Cl1 -0.00197 0.00285 0.00057
Cl2 0.00030 -0.00064 0.00044
Cl3 -0.00002 0.00084 -0.00105
Cl4 0.00415 -0.00517 -0.00216
Cl5 -0.00054 0.00044 -0.00259
Cl6 -0.02621 0.06703 -0.00279
Cl7 0.00187 -0.00237 0.00057
Cl8 0.00326 -0.00803 -0.00257
Cl9 0.00030 -0.00094 -0.00267
Cl10 0.00024 -0.00171 0.00025
Cl11 -0.00628 -0.00228 0.00302
Cl12 -0.00015 -0.00150 0.00082
Cl13 -0.00538 0.00320 -0.00445
Cl14 -0.00007 -0.00182 0.00071
Cl15 0.00043 0.00130 -0.00072
Cl16 -0.00106 0.00001 0.00137
Cl17 0.00035 -0.00011 -0.00124
Cl18 0.00315 0.00069 0.00178
Cl19 -0.00126 -0.00061 -0.00105
Cl20 -0.00372 -0.00454 -0.00211
Cl21 0.00024 0.00021 -0.00120
Cl22 0.00003 -0.00216 0.00022
Cl23 0.01011 -0.00797 0.00697
Cl24 0.00010 -0.00127 0.00058
Cl25 -0.00038 0.00186 -0.00031
Cl26 0.00041 -0.00215 0.00038
Cl27 -0.00015 0.00069 -0.00150
Cl28 -0.00328 -0.00293 -0.00164
Cl29 -0.00010 0.00052 -0.00103
Cl30 0.00935 0.00173 0.00413
Cl31 0.00063 -0.00006 -0.00190
Cl32 -0.00019 -0.00037 0.00142
Cl33 0.00084 -0.00030 -0.00159
Cl34 -0.00056 -0.00169 0.00094
Cl35 0.00048 0.00229 -0.00096
Cl36 0.00034 -0.00124 0.00111
Mn1 -0.00096 0.00276 0.00197
Mn2 0.00279 -0.02976 -0.00081
Mn3 -0.00161 -0.00049 -0.00025
Mn4 -0.00028 0.00167 0.00193
Ni1 -0.00174 -0.00089 0.00069
Ni2 -0.00026 0.00061 0.00006
Ni3 0.00067 0.00141 0.00078
Ni4 -0.00088 -0.00002 0.00072
Cu1 0.00643 -0.00580 -0.00586
Cu2 0.00044 0.00075 0.00073
Cu3 0.00025 0.00037 0.00098
Cu4 0.00047 -0.00203 0.00010
Zn1 0.00929 -0.00484 0.00350
Zn2 -0.00048 0.00246 0.00187
Zn3 -0.00122 -0.00184 -0.00068
Zn4 0.00135 0.00027 0.00102
Zn5 0.00173 0.00035 0.00078
Zn6 -0.00127 0.00119 0.00070

Cl6 moved by -0.00438 -0.00620 0.01294
Cl1 0.00176 0.00225 -0.00350
Cl2 -0.00015 -0.00026 0.00083
Cl3 -0.00024 0.00086 -0.00069
Cl4 -0.00154 0.00208 0.00233
Cl5 -0.00040 0.00046 -0.00007
Cl6 0.02397 0.03257 -0.07765
Cl7 0.00171 -0.00187 0.00015
Cl8 -0.00026 0.00231 0.00283
Cl9 0.00052 0.00082 -0.00248
Cl10 -0.00014 -0.00116 0.00074
Cl11 -0.00633 -0.00919 0.00131
Cl12 -0.00030 -0.00150 0.00120
Cl13 0.00100 0.00468 0.02093
Cl14 -0.00026 -0.00182 0.00129
Cl15 0.00020 0.00184 -0.00008
Cl16 -0.00156 -0.00025 0.00127
Cl17 0.00018 -0.00007 -0.00093
Cl18 -0.00527 0.00011 0.00069
Cl19 -0.00241 -0.00226 0.00049
Cl20 -0.00018 -0.00099 -0.00030
Cl21 -0.00024 0.00069 -0.00132
Cl22 0.00024 -0.00142 0.00053
Cl23 0.00552 -0.00445 0.00100
Cl24 0.00016 -0.00122 0.00064
Cl25 -0.00018 0.00127 -0.00097
Cl26 0.00064 -0.00175 0.00070
Cl27 0.00043 0.00133 -0.00103
Cl28 0.00090 0.00038 0.00013
Cl29 0.00002 0.00067 -0.00096
Cl30 -0.00764 -0.00047 -0.00285
Cl31 0.00049 0.00023 -0.00200
Cl32 -0.00072 -0.00038 0.00143
Cl33 0.00093 -0.00009 -0.00179
Cl34 -0.00046 -0.00131 0.00158
Cl35 -0.00043 0.00185 -0.00094
Cl36 0.00050 -0.00115 0.00126
Mn1 -0.00071 0.00002 0.00171
Mn2 -0.00050 -0.02073 0.00102
Mn3 0.00187 -0.00153 0.00027
Mn4 -0.00089 0.00027 0.00156
Ni1 0.00004 -0.00045 -0.00064
Ni2 0.00024 0.00064 -0.00079
Ni3 -0.00090 -0.00173 -0.00098
Ni4 -0.00061 -0.00073 0.00019
Cu1 -0.02587 -0.00141 0.03598
Cu2 0.00019 0.00106 0.00009
Cu3 0.00073 0.00063 0.00085
Cu4 0.00026 -0.00007 0.00164
Zn1 0.01311 -0.00107 0.01407
Zn2 0.00007 0.00266 0.00127
Zn3 0.00253 -0.00121 -0.00079
Zn4 0.00056 0.00047 0.00028
Zn5 0.00088 -0.00025 -0.00012
Zn6 -0.00149 0.00063 0.00060

Cl6 moved by 0.00438 0.00620 -0.01294
Cl1 -0.00219 0.00076 0.00192
Cl2 0.00041 -0.00023 0.00058
Cl3 -0.00007 0.00079 -0.00100
Cl4 0.00126 -0.00339 0.00122
Cl5 -0.00040 0.00045 -0.00453
Cl6 -0.02370 -0.03319 0.07816
Cl7 -0.00114 0.00200 -0.00300
Cl8 0.00063 -0.00401 0.00137
Cl9 0.00015 0.00095 -0.00171
Cl10 0.00013 -0.00120 0.00033
Cl11 0.00611 0.01019 -0.00287
Cl12 -0.00004 -0.00145 0.00050
Cl13 -0.00281 -0.00268 -0.02208
Cl14 0.00020 -0.00118 0.00062
Cl15 0.00050 0.00128 -0.00036
Cl16 -0.00066 -0.00001 0.00158
Cl17 0.00049 -0.00017 -0.00131
Cl18 0.00398 -0.00115 0.00282
Cl19 0.00199 0.00294 -0.00469
Cl20 0.00030 -0.00058 0.00321
Cl21 0.00000 0.00086 -0.00080
Cl22 -0.00014 -0.00156 0.00023
Cl23 -0.00615 0.00754 -0.00248
Cl24 0.00009 -0.00117 0.00033
Cl25 0.00000 0.00095 -0.00003
Cl26 0.00002 -0.00150 0.00049
Cl27 -0.00034 0.00076 -0.00101
Cl28 -0.00063 -0.00096 0.00139
Cl29 -0.00026 0.00048 -0.00109
Cl30 0.00715 -0.00020 0.00680
Cl31 0.00063 0.00019 -0.00189
Cl32 -0.00011 -0.00020 0.00156
Cl33 0.00114 0.00014 -0.00134
Cl34 -0.00017 -0.00098 0.00079
Cl35 0.00046 0.00117 -0.00084
Cl36 0.00026 -0.00126 0.00085
Mn1 -0.00048 0.00084 0.00107
Mn2 0.00142 0.01898 -0.00404
Mn3 0.00070 0.00049 -0.00272
Mn4 -0.00064 0.00057 0.00107
Ni1 -0.00054 -0.00098 -0.00075
Ni2 -0.00086 0.00057 0.00047
Ni3 0.00085 0.00174 -0.00166
Ni4 -0.00076 -0.00038 0.00101
Cu1 0.02552 0.00069 -0.03594
Cu2 0.00022 0.00027 0.00188
Cu3 0.00006 -0.00050 0.00055
Cu4 -0.00151 -0.00098 -0.00203
Zn1 -0.01087 0.00069 -0.01589
Zn2 -0.00147 0.00239 0.00280
Zn3 -0.00079 -0.00077 -0.00177
Zn4 -0.00007 0.00045 -0.00061
Zn5 0.00222 0.00034 0.00124
Zn6 -0.00012 0.00118 0.00160

Cl7 moved by 0.01500 -0.00001 -0.00001
Cl1 -0.00014 0.00150 -0.00101
Cl2 0.00344 0.00805 -0.00115
Cl3 -0.00009 0.00055 -0.00113
Cl4 -0.00050 -0.00092 0.00181
Cl5 0.00034 -0.00513 -0.00524
Cl6 -0.00005 -0.00166 0.00241
Cl7 -0.07278 0.00227 0.00405
Cl8 -0.00005 -0.00075 0.00190
Cl9 0.00171 -0.00241 -0.00416
Cl10 0.00026 -0.00121 0.00046
Cl11 0.00005 0.00044 -0.00103
Cl12 -0.00311 -0.00172 0.00232
Cl13 -0.00098 0.00098 -0.00078
Cl14 0.00126 -0.00143 0.00083
Cl15 0.00064 0.00190 -0.00011
Cl16 -0.00077 0.00012 0.00151
Cl17 0.00110 -0.00025 -0.00121
Cl18 -0.00039 -0.00046 0.00189
Cl19 0.02112 0.00062 0.00022
Cl20 0.00006 -0.00081 0.00164
Cl21 0.00084 0.00366 0.00063
Cl22 -0.00005 -0.00167 0.00078
Cl23 -0.00044 0.00147 -0.00065
Cl24 -0.00033 -0.00106 0.00062
Cl25 -0.00012 0.00115 -0.00036
Cl26 0.00518 -0.01203 0.00478
Cl27 -0.00022 0.00078 -0.00079
Cl28 0.00042 -0.00062 0.00046
Cl29 0.00218 0.00675 0.00367
Cl30 0.00085 0.00125 0.00037
Cl31 0.01443 -0.00032 -0.00262
Cl32 -0.00034 -0.00031 0.00133
Cl33 0.00192 0.00012 -0.00155
Cl34 -0.00037 -0.00126 0.00083
Cl35 0.00029 0.00183 -0.00086
Cl36 -0.01086 -0.00112 0.00187
Mn1 0.00418 0.00078 0.00167
Mn2 0.00071 0.00065 -0.00127
Mn3 0.00140 -0.00137 -0.00128
Mn4 -0.00360 0.00223 0.00247
Ni1 -0.00034 -0.00078 -0.00049
Ni2 -0.00117 0.00064 0.00043
Ni3 0.00013 -0.00010 -0.00148
Ni4 -0.00179 -0.00064 -0.00025
Cu1 0.00123 -0.00066 -0.00073
Cu2 0.02629 0.00076 -0.01690
Cu3 -0.00162 -0.00159 -0.00017
Cu4 -0.00099 -0.00090 -0.00009
Zn1 0.00072 -0.00010 -0.00120
Zn2 -0.00528 0.00239 0.00229
Zn3 0.00059 -0.00122 -0.00104
Zn4 0.00021 0.00084 -0.00022
Zn5 0.00397 0.00076 0.00052
Zn6 0.01086 0.00004 0.00605

Cl7 moved by -0.01500 0.00001 0.00001
Cl1 -0.00020 0.00148 -0.00061
Cl2 -0.00320 -0.00858 0.00253
Cl3 -0.00021 0.00109 -0.00055
Cl4 0.00025 -0.00039 0.00170
Cl5 -0.00116 0.00611 0.00078
Cl6 -0.00130 0.00129 0.00009
Cl7 0.07267 -0.00192 -0.00409
Cl8 0.00039 -0.00086 0.00232
Cl9 -0.00102 0.00420 -0.00004
Cl10 -0.00026 -0.00116 0.00062
Cl11 -0.00014 0.00073 -0.00059
Cl12 0.00288 -0.00125 -0.00074
Cl13 -0.00087 0.00091 -0.00090
Cl14 -0.00133 -0.00155 0.00107
Cl15 0.00006 0.00122 -0.00033
Cl16 -0.00146 -0.00039 0.00134
Cl17 -0.00044 -0.00001 -0.00103
Cl18 -0.00087 -0.00058 0.00157
Cl19 -0.02105 -0.00009 -0.00430
Cl20 0.00008 -0.00070 0.00130
Cl21 -0.00109 -0.00208 -0.00275
Cl22 0.00015 -0.00131 -0.00001
Cl23 -0.00024 0.00165 -0.00082
Cl24 0.00061 -0.00132 0.00038
Cl25 -0.00004 0.00108 -0.00063
Cl26 -0.00451 0.00895 -0.00364
Cl27 0.00032 0.00131 -0.00123
Cl28 -0.00017 0.00003 0.00103
Cl29 -0.00242 -0.00571 -0.00577
Cl30 -0.00139 -0.00196 0.00370
Cl31 -0.01371 0.00076 -0.00125
Cl32 -0.00047 -0.00028 0.00167
Cl33 0.00014 -0.00007 -0.00159
Cl34 -0.00026 -0.00103 0.00156
Cl35 -0.00026 0.00119 -0.00091
Cl36 0.01154 -0.00128 0.00037
Mn1 -0.00543 -0.00004 0.00112
Mn2 0.00013 -0.00214 -0.00146
Mn3 0.00116 0.00035 -0.00113
Mn4 0.00208 -0.00141 0.00016
Ni1 -0.00015 -0.00062 -0.00093
Ni2 0.00059 0.00061 -0.00078
Ni3 -0.00018 0.00009 -0.00119
Ni4 0.00042 -0.00047 0.00145
Cu1 0.00037 -0.00048 -0.00106
Cu2 -0.02429 0.00043 0.01727
Cu3 0.00245 0.00174 0.00159
Cu4 -0.00024 -0.00015 -0.00029
Zn1 0.00118 -0.00043 -0.00063
Zn2 0.00390 0.00265 0.00180
Zn3 0.00113 -0.00077 -0.00153
Zn4 0.00026 0.00006 -0.00013
Zn5 -0.00092 -0.00066 0.00057
Zn6 -0.01349 0.00172 -0.00504

Cl7 moved by -0.00481 0.01421 0.00006
Cl1 -0.00019 0.00151 -0.00078
Cl2 0.00629 0.00256 -0.00310
Cl3 -0.00040 0.00137 -0.00054
Cl4 -0.00009 0.00117 0.00232
Cl5 -0.00341 0.00756 0.00241
Cl6 -0.00225 0.00222 -0.00073
Cl7 0.02557 -0.06680 0.00326
Cl8 0.00028 -0.00083 0.00242
Cl9 -0.00394 0.00540 0.00182
Cl10 -0.00005 -0.00118 0.00079
Cl11 -0.00020 0.00098 -0.00053
Cl12 0.00130 -0.00290 -0.00027
Cl13 -0.00089 0.00096 -0.00090
Cl14 -0.00049 -0.00228 0.00102
Cl15 0.00054 0.00197 -0.00002
Cl16 -0.00091 0.00019 0.00144
Cl17 0.00009 -0.00004 -0.00108
Cl18 -0.00070 -0.00025 0.00168
Cl19 -0.00962 -0.00163 -0.00396
Cl20 0.00006 -0.00072 0.00147
Cl21 0.00330 0.00344 0.00132
Cl22 0.00013 -0.00115 0.00075
Cl23 -0.00043 0.00210 -0.00052
Cl24 0.00039 -0.00184 0.00029
Cl25 -0.00005 0.00117 -0.00056
Cl26 -0.00994 0.00764 -0.00699
Cl27 0.00009 0.00175 -0.00088
Cl28 -0.00023 0.00027 0.00088
Cl29 0.00349 0.00405 0.00232
Cl30 0.00076 0.00057 0.00100
Cl31 -0.00321 -0.00100 -0.00199
Cl32 -0.00043 -0.00030 0.00163
Cl33 0.00099 -0.00011 -0.00151
Cl34 -0.00037 -0.00085 0.00176
Cl35 0.00007 0.00184 -0.00066
Cl36 0.00469 -0.00370 0.00422
Mn1 -0.00292 0.02963 0.00086
Mn2 0.00079 -0.00306 -0.00196
Mn3 0.00080 -0.00177 -0.00182
Mn4 0.00210 0.00041 0.00038
Ni1 -0.00028 -0.00074 -0.00093
Ni2 0.00117 0.00071 -0.00155
Ni3 -0.00015 -0.00019 -0.00147
Ni4 -0.00162 -0.00029 -0.00046
Cu1 0.00057 -0.00063 -0.00064
Cu2 -0.00489 0.00619 0.00546
Cu3 -0.00069 0.00153 0.00044
Cu4 -0.00049 -0.00083 -0.00046
Zn1 0.00142 -0.00053 -0.00052
Zn2 0.00137 0.00337 0.00153
Zn3 0.00063 -0.00094 -0.00112
Zn4 0.00041 -0.00015 -0.00029
Zn5 0.00072 -0.00144 -0.00175
Zn6 -0.00914 0.00560 -0.00341

Cl7 moved by 0.00481 -0.01421 -0.00006
Cl1 -0.00015 0.00146 -0.00084
Cl2 -0.00597 -0.00309 0.00446
Cl3 0.00009 0.00027 -0.00114
Cl4 -0.00016 -0.00247 0.00120
Cl5 0.00270 -0.00672 -0.00700
Cl6 0.00095 -0.00266 0.00331
Cl7 -0.02505 0.06426 -0.00596
Cl8 0.00006 -0.00081 0.00182
Cl9 0.00453 -0.00355 -0.00595
Cl10 0.00005 -0.00119 0.00029
Cl11 0.00011 0.00020 -0.00109
Cl12 -0.00154 -0.00002 0.00189
Cl13 -0.00096 0.00093 -0.00078
Cl14 0.00042 -0.00073 0.00090
Cl15 0.00017 0.00116 -0.00041
Cl16 -0.00131 -0.00046 0.00141
Cl17 0.00058 -0.00020 -0.00116
Cl18 -0.00056 -0.00079 0.00178
Cl19 0.00908 0.00222 -0.00014
Cl20 0.00008 -0.00080 0.00147
Cl21 -0.00351 -0.00187 -0.00343
Cl22 -0.00003 -0.00182 0.00001
Cl23 -0.00025 0.00102 -0.00094
Cl24 -0.00013 -0.00055 0.00068
Cl25 -0.00011 0.00105 -0.00043
Cl26 0.01038 -0.01069 0.00797
Cl27 0.00000 0.00036 -0.00114
Cl28 0.00047 -0.00086 0.00061
Cl29 -0.00376 -0.00288 -0.00440
Cl30 -0.00129 -0.00124 0.00304
Cl31 0.00436 0.00140 -0.00192
Cl32 -0.00039 -0.00029 0.00137
Cl33 0.00108 0.00015 -0.00162
Cl34 -0.00026 -0.00144 0.00062
Cl35 -0.00003 0.00119 -0.00111
Cl36 -0.00397 0.00133 -0.00189
Mn1 0.00178 -0.02620 0.00202
Mn2 0.00006 0.00157 -0.00079
Mn3 0.00175 0.00074 -0.00061
Mn4 -0.00361 0.00046 0.00225
Ni1 -0.00020 -0.00066 -0.00049
Ni2 -0.00177 0.00052 0.00122
Ni3 0.00010 0.00018 -0.00119
Ni4 0.00024 -0.00083 0.00164
Cu1 0.00105 -0.00049 -0.00114
Cu2 0.00544 -0.00487 -0.00354
Cu3 0.00150 -0.00138 0.00098
Cu4 -0.00073 -0.00022 0.00008
Zn1 0.00047 0.00000 -0.00131
Zn2 -0.00277 0.00167 0.00251
Zn3 0.00108 -0.00105 -0.00145
Zn4 0.00007 0.00106 -0.00005
Zn5 0.00237 0.00151 0.00284
Zn6 0.00748 -0.00388 0.00554

Cl7 moved by -0.00438 -0.00620 0.01294
Cl1 -0.00031 0.00146 -0.00045
Cl2 -0.00596 -0.00982 0.00271
Cl3 -0.00029 0.00084 -0.00062
Cl4 0.00006 -0.00072 0.00136
Cl5 -0.00082 0.00369 -0.00160
Cl6 0.00077 -0.00214 0.00284
Cl7 0.02332 0.03353 -0.07894
Cl8 0.00012 -0.00084 0.00431
Cl9 -0.00104 0.00361 -0.00157
Cl10 -0.00014 -0.00113 0.00066
Cl11 -0.00033 0.00056 -0.00068
Cl12 0.00176 -0.00087 -0.00179
Cl13 -0.00082 0.00100 -0.00065
Cl14 -0.00048 -0.00115 0.00090
Cl15 0.00026 0.00143 0.00012
Cl16 -0.00123 -0.00025 0.00119
Cl17 0.00007 -0.00021 -0.00119
Cl18 -0.00071 -0.00050 0.00167
Cl19 -0.00760 0.00027 -0.00676
Cl20 0.00021 -0.00067 0.00153
Cl21 0.00063 0.00143 -0.00171
Cl22 0.00035 -0.00120 0.00038
Cl23 -0.00002 0.00143 -0.00063
Cl24 0.00006 -0.00106 0.00003
Cl25 -0.00003 0.00104 -0.00033
Cl26 0.00599 -0.00738 0.00232
Cl27 0.00031 0.00101 -0.00086
Cl28 -0.00001 -0.00038 0.00049
Cl29 -0.00025 0.00046 -0.00272
Cl30 -0.00253 -0.00303 0.00469
Cl31 -0.00398 0.00082 -0.00309
Cl32 -0.00059 -0.00023 0.00172
Cl33 0.00058 -0.00010 -0.00172
Cl34 -0.00051 -0.00080 0.00140
Cl35 -0.00022 0.00118 -0.00055
Cl36 0.00215 0.00214 0.02297
Mn1 -0.00164 -0.01932 0.00406
Mn2 0.00030 -0.00114 -0.00105
Mn3 0.00116 -0.00066 -0.00095
Mn4 -0.00017 -0.00056 0.00280
Ni1 0.00030 -0.00066 -0.00135
Ni2 0.00001 0.00082 -0.00013
Ni3 -0.00061 -0.00025 -0.00186
Ni4 -0.00037 -0.00060 0.00097
Cu1 0.00080 -0.00015 -0.00182
Cu2 -0.02420 -0.00076 0.03592
Cu3 0.00130 0.00051 0.00255
Cu4 -0.00027 0.00006 -0.00004
Zn1 0.00025 -0.00053 -0.00143
Zn2 0.00096 0.00231 0.00254
Zn3 0.00164 -0.00085 -0.00206
Zn4 0.00027 0.00027 -0.00064
Zn5 0.00060 -0.00174 0.00099
Zn6 0.01089 -0.00018 0.01605

Cl7 moved by 0.00438 0.00620 -0.01294
Cl1 -0.00004 0.00151 -0.00117
Cl2 0.00635 0.00949 -0.00137
Cl3 -0.00003 0.00081 -0.00106
Cl4 -0.00031 -0.00059 0.00214
Cl5 -0.00001 -0.00271 -0.00287
Cl6 -0.00209 0.00173 -0.00031
Cl7 -0.02432 -0.03322 0.07817
Cl8 0.00022 -0.00079 0.00002
Cl9 0.00174 -0.00186 -0.00268
Cl10 0.00013 -0.00123 0.00042
Cl11 0.00024 0.00060 -0.00094
Cl12 -0.00201 -0.00211 0.00346
Cl13 -0.00102 0.00089 -0.00103
Cl14 0.00042 -0.00185 0.00101
Cl15 0.00045 0.00170 -0.00055
Cl16 -0.00100 -0.00002 0.00166
Cl17 0.00060 -0.00003 -0.00105
Cl18 -0.00055 -0.00054 0.00180
Cl19 0.00705 0.00029 0.00276
Cl20 -0.00006 -0.00085 0.00141
Cl21 -0.00089 0.00010 -0.00044
Cl22 -0.00025 -0.00177 0.00039
Cl23 -0.00065 0.00169 -0.00083
Cl24 0.00021 -0.00132 0.00095
Cl25 -0.00013 0.00118 -0.00066
Cl26 -0.00537 0.00416 -0.00112
Cl27 -0.00021 0.00109 -0.00116
Cl28 0.00025 -0.00021 0.00099
Cl29 0.00005 0.00076 0.00070
Cl30 0.00191 0.00223 -0.00054
Cl31 0.00513 -0.00040 -0.00085
Cl32 -0.00024 -0.00035 0.00128
Cl33 0.00149 0.00014 -0.00142
Cl34 -0.00011 -0.00149 0.00098
Cl35 0.00025 0.00183 -0.00122
Cl36 -0.00144 -0.00466 -0.02142
Mn1 0.00037 0.02047 -0.00101
Mn2 0.00054 -0.00033 -0.00169
Mn3 0.00141 -0.00036 -0.00146
Mn4 -0.00137 0.00142 -0.00015
Ni1 -0.00077 -0.00075 -0.00007
Ni2 -0.00060 0.00041 -0.00022
Ni3 0.00055 0.00024 -0.00082
Ni4 -0.00100 -0.00052 0.00021
Cu1 0.00081 -0.00097 0.00001
Cu2 0.02658 0.00173 -0.03581
Cu3 -0.00050 -0.00037 -0.00113
Cu4 -0.00096 -0.00109 -0.00033
Zn1 0.00163 0.00000 -0.00042
Zn2 -0.00237 0.00273 0.00151
Zn3 0.00009 -0.00114 -0.00053
Zn4 0.00020 0.00064 0.00029
Zn5 0.00248 0.00181 0.00008
Zn6 -0.01286 0.00185 -0.01390

Cl8 moved by 0.01500 -0.00001 -0.00001
Cl1 0.00342 0.00977 -0.00410
Cl2 0.00000 -0.00028 0.00052
Cl3 0.00102 0.00048 -0.00233
Cl4 -0.00020 -0.00078 0.00158
Cl5 0.00001 0.00052 -0.00233
Cl6 0.00024 -0.00317 -0.00039
Cl7 0.00008 0.00007 -0.00150
Cl8 -0.09351 -0.00063 -0.00373
Cl9 0.00175 -0.00178 -0.00007
Cl10 0.00263 -0.00754 -0.00418
Cl11 -0.00018 0.00057 -0.00070
Cl12 0.00002 -0.00173 0.00049
Cl13 0.00181 -0.00743 0.00205
Cl14 -0.00005 -0.00153 0.00105
Cl15 -0.00574 0.00162 -0.00039
Cl16 -0.00090 0.00015 0.00146
Cl17 0.00009 -0.00018 -0.00141
Cl18 0.00000 -0.00054 0.00170
Cl19 -0.00028 0.00021 -0.00218
Cl20 0.01449 -0.00253 0.00151
Cl21 0.00098 0.00217 -0.00243
Cl22 0.00283 0.00508 0.00535
Cl23 -0.00019 0.00131 -0.00093
Cl24 -0.00013 -0.00128 0.00064
Cl25 0.00121 0.00106 -0.00047
Cl26 0.00032 -0.00158 0.00072
Cl27 0.00119 0.00140 0.00067
Cl28 0.00007 -0.00039 0.00094
Cl29 -0.00036 0.00067 -0.00059
Cl30 0.00122 0.00362 0.00430
Cl31 0.00055 0.00023 -0.00180
Cl32 0.01222 0.00106 0.00158
Cl33 0.00125 0.00010 -0.00149
Cl34 0.00064 -0.00113 0.00117
Cl35 0.00039 0.00184 -0.00080
Cl36 0.00070 -0.00087 0.00123
Mn1 -0.00003 0.00035 0.00142
Mn2 0.00077 0.00053 -0.00126
Mn3 0.00104 -0.00090 -0.00116
Mn4 -0.00127 0.00046 0.00090
Ni1 0.02559 0.00124 -0.01824
Ni2 -0.00156 0.00107 0.00073
Ni3 0.03042 -0.00209 0.02089
Ni4 0.00149 -0.00045 0.00062
Cu1 0.00367 -0.00027 -0.00054
Cu2 0.00012 0.00063 0.00116
Cu3 0.00021 0.00007 0.00097
Cu4 -0.00064 -0.00123 -0.00032
Zn1 -0.00079 0.00171 -0.00021
Zn2 -0.00071 0.00285 0.00206
Zn3 -0.00103 -0.00288 -0.00218
Zn4 -0.00435 0.00036 -0.00032
Zn5 0.00011 -0.00071 -0.00056
Zn6 -0.00067 0.00068 0.00094

Cl8 moved by -0.01500 0.00001 0.00001
Cl1 -0.00373 -0.00687 0.00251
Cl2 0.00027 -0.00021 0.00089
Cl3 -0.00131 0.00117 0.00068
Cl4 -0.00005 -0.00051 0.00195
Cl5 -0.00081 0.00039 -0.00216
Cl6 -0.00162 0.00280 0.00288
Cl7 0.00053 -0.00001 -0.00128
Cl8 0.09376 -0.00085 0.00429
Cl9 -0.00109 0.00358 -0.00419
Cl10 -0.00264 0.00526 0.00530
Cl11 0.00009 0.00061 -0.00092
Cl12 -0.00035 -0.00121 0.00121
Cl13 -0.00370 0.00925 -0.00370
Cl14 -0.00002 -0.00147 0.00086
Cl15 0.00645 0.00149 -0.00024
Cl16 -0.00133 -0.00041 0.00139
Cl17 0.00058 -0.00006 -0.00083
Cl18 -0.00126 -0.00051 0.00176
Cl19 -0.00025 0.00034 -0.00191
Cl20 -0.01393 0.00097 0.00144
Cl21 -0.00120 -0.00059 0.00027
Cl22 -0.00273 -0.00798 -0.00454
Cl23 -0.00049 0.00182 -0.00054
Cl24 0.00038 -0.00111 0.00034
Cl25 -0.00137 0.00115 -0.00051
Cl26 0.00035 -0.00168 0.00048
Cl27 -0.00112 0.00069 -0.00266
Cl28 0.00017 -0.00020 0.00055
Cl29 0.00013 0.00049 -0.00145
Cl30 -0.00172 -0.00434 -0.00029
Cl31 0.00058 0.00019 -0.00209
Cl32 -0.01342 -0.00168 0.00143
Cl33 0.00081 -0.00005 -0.00165
Cl34 -0.00127 -0.00115 0.00122
Cl35 -0.00035 0.00119 -0.00098
Cl36 0.00006 -0.00154 0.00089
Mn1 -0.00118 0.00055 0.00137
Mn2 0.00008 -0.00203 -0.00150
Mn3 0.00151 -0.00014 -0.00127
Mn4 -0.00025 0.00039 0.00175
Ni1 -0.02777 -0.00274 0.01864
Ni2 0.00096 0.00014 -0.00107
Ni3 -0.02871 0.00197 -0.02162
Ni4 -0.00287 -0.00064 0.00057
Cu1 -0.00206 -0.00080 -0.00125
Cu2 0.00030 0.00071 0.00079
Cu3 0.00058 0.00008 0.00044
Cu4 -0.00059 0.00018 -0.00006
Zn1 0.00271 -0.00222 -0.00162
Zn2 -0.00067 0.00219 0.00200
Zn3 0.00272 0.00091 -0.00038
Zn4 0.00482 0.00055 -0.00007
Zn5 0.00298 0.00079 0.00166
Zn6 -0.00096 0.00114 0.00125

Cl8 moved by -0.00481 0.01421 0.00006
Cl1 0.00924 0.00627 -0.00805
Cl2 0.00006 -0.00016 0.00064
Cl3 -0.00090 -0.00060 -0.00018
Cl4 -0.00029 -0.00011 0.00204
Cl5 -0.00064 0.00036 -0.00208
Cl6 -0.00626 0.00611 0.00593
Cl7 0.00043 0.00003 -0.00136
Cl8 0.03029 -0.06166 0.01075
Cl9 -0.00248 0.00458 -0.00533
Cl10 -0.00631 0.00573 0.00798
Cl11 0.00013 0.00142 -0.00060
Cl12 -0.00045 -0.00100 0.00119
Cl13 -0.00977 0.01150 -0.00828
Cl14 -0.00004 -0.00147 0.00091
Cl15 0.00229 -0.00032 0.00064
Cl16 -0.00093 0.00020 0.00162
Cl17 0.00039 0.00003 -0.00065
Cl18 -0.00092 -0.00057 0.00166
Cl19 -0.00025 0.00027 -0.00189
Cl20 -0.00453 -0.00157 0.00126
Cl21 0.00091 0.00170 -0.00208
Cl22 0.00487 0.00155 0.00510
Cl23 -0.00069 0.00226 -0.00065
Cl24 0.00015 -0.00077 0.00057
Cl25 -0.00028 0.00064 -0.00042
Cl26 0.00035 -0.00163 0.00048
Cl27 0.00012 -0.00059 -0.00135
Cl28 -0.00002 0.00026 0.00085
Cl29 -0.00011 0.00071 -0.00061
Cl30 0.00387 0.00365 0.00533
Cl31 0.00053 0.00020 -0.00191
Cl32 -0.00462 -0.00207 0.00138
Cl33 0.00097 0.00012 -0.00153
Cl34 -0.00048 -0.00126 0.00114
Cl35 0.00016 0.00191 -0.00080
Cl36 0.00058 -0.00079 0.00114
Mn1 -0.00096 0.00013 0.00192
Mn2 0.00042 -0.00340 -0.00171
Mn3 0.00135 -0.00108 -0.00150
Mn4 -0.00013 0.00030 0.00181
Ni1 -0.00443 0.00745 0.00162
Ni2 0.00136 0.00077 -0.00166
Ni3 -0.01423 0.00853 -0.01217
Ni4 -0.00136 -0.00115 -0.00116
Cu1 -0.00067 0.00957 -0.00059
Cu2 0.00007 0.00069 0.00086
Cu3 0.00015 0.00013 0.00095
Cu4 -0.00075 -0.00125 -0.00051
Zn1 0.00348 -0.00035 -0.00126
Zn2 -0.00057 0.00206 0.00190
Zn3 -0.00056 0.00020 -0.00182
Zn4 0.00163 0.00118 -0.00001
Zn5 0.00062 0.00051 -0.00053
Zn6 -0.00082 0.00077 0.00105

Cl8 moved by 0.00481 -0.01421 -0.00006
Cl1 -0.00981 -0.00335 0.00660
Cl2 0.00021 -0.00034 0.00077
Cl3 0.00060 0.00225 -0.00150
Cl4 0.00004 -0.00119 0.00148
Cl5 -0.00017 0.00055 -0.00242
Cl6 0.00511 -0.00665 -0.00362
Cl7 0.00018 0.00004 -0.00144
Cl8 -0.02993 0.06158 -0.00669
Cl9 0.00305 -0.00273 0.00099
Cl10 0.00614 -0.00793 -0.00671
Cl11 -0.00022 -0.00023 -0.00101
Cl12 0.00012 -0.00194 0.00051
Cl13 0.00814 -0.00991 0.00685
Cl14 -0.00003 -0.00153 0.00100
Cl15 -0.00158 0.00342 -0.00122
Cl16 -0.00129 -0.00046 0.00124
Cl17 0.00028 -0.00027 -0.00158
Cl18 -0.00034 -0.00047 0.00181
Cl19 -0.00028 0.00029 -0.00219
Cl20 0.00468 0.00008 0.00169
Cl21 -0.00113 -0.00014 -0.00006
Cl22 -0.00473 -0.00454 -0.00431
Cl23 0.00002 0.00086 -0.00081
Cl24 0.00011 -0.00162 0.00040
Cl25 0.00011 0.00159 -0.00057
Cl26 0.00032 -0.00163 0.00071
Cl27 -0.00005 0.00271 -0.00067
Cl28 0.00026 -0.00085 0.00064
Cl29 -0.00013 0.00044 -0.00143
Cl30 -0.00439 -0.00433 -0.00132
Cl31 0.00059 0.00021 -0.00199
Cl32 0.00381 0.00148 0.00163
Cl33 0.00110 -0.00007 -0.00160
Cl34 -0.00015 -0.00103 0.00124
Cl35 -0.00012 0.00111 -0.00097
Cl36 0.00018 -0.00162 0.00097
Mn1 -0.00025 0.00076 0.00087
Mn2 0.00044 0.00193 -0.00106
Mn3 0.00119 0.00005 -0.00093
Mn4 -0.00138 0.00056 0.00084
Ni1 0.00391 -0.00892 -0.00306
Ni2 -0.00195 0.00046 0.00132
Ni3 0.01428 -0.00841 0.00959
Ni4 -0.00003 0.00007 0.00235
Cu1 0.00222 -0.01212 -0.00125
Cu2 0.00033 0.00065 0.00109
Cu3 0.00064 0.00001 0.00046
Cu4 -0.00048 0.00019 0.00013
Zn1 -0.00159 -0.00020 -0.00060
Zn2 -0.00081 0.00298 0.00216
Zn3 0.00226 -0.00219 -0.00072
Zn4 -0.00115 -0.00027 -0.00034
Zn5 0.00247 -0.00040 0.00163
Zn6 -0.00079 0.00105 0.00114

Cl8 moved by -0.00438 -0.00620 0.01294
Cl1 -0.00833 -0.00961 0.00416
Cl2 0.00016 -0.00037 0.00114
Cl3 -0.00164 0.00166 -0.00109
Cl4 -0.00027 -0.00080 0.00197
Cl5 -0.00054 0.00069 -0.00202
Cl6 -0.00126 0.00175 0.00136
Cl7 0.00017 0.00021 0.00077
Cl8 0.02485 0.03324 -0.09025
Cl9 0.00269 -0.00206 0.00025
Cl10 -0.00124 0.00299 0.00163
Cl11 0.00012 0.00041 -0.00114
Cl12 -0.00033 -0.00134 0.00107
Cl13 0.00457 -0.00547 0.00175
Cl14 -0.00004 -0.00150 0.00115
Cl15 0.00210 0.00391 0.01845
Cl16 -0.00126 -0.00047 0.00169
Cl17 0.00020 0.00027 -0.00091
Cl18 -0.00083 -0.00055 0.00169
Cl19 -0.00043 0.00038 -0.00190
Cl20 -0.00454 0.00015 -0.00075
Cl21 -0.00218 -0.00143 0.00112
Cl22 -0.00033 -0.00111 -0.00148
Cl23 -0.00040 0.00137 -0.00109
Cl24 0.00028 -0.00103 0.00063
Cl25 -0.00055 0.00137 -0.00080
Cl26 0.00042 -0.00163 0.00093
Cl27 0.00091 0.00174 -0.00221
Cl28 0.00041 -0.00051 0.00089
Cl29 0.00024 0.00092 -0.00103
Cl30 0.00005 0.00035 0.00107
Cl31 0.00068 0.00035 -0.00177
Cl32 -0.00373 -0.00030 -0.00051
Cl33 0.00100 -0.00004 -0.00163
Cl34 -0.00063 -0.00109 0.00103
Cl35 -0.00005 0.00126 -0.00128
Cl36 0.00032 -0.00125 0.00139
Mn1 -0.00047 0.00101 0.00005
Mn2 0.00029 -0.00053 -0.00101
Mn3 0.00148 0.00027 -0.00103
Mn4 -0.00142 0.00020 0.00058
Ni1 -0.02977 -0.00619 0.03560
Ni2 0.00017 0.00010 -0.00036
Ni3 0.01473 -0.00425 0.02538
Ni4 -0.00138 -0.00250 0.00081
Cu1 0.00032 -0.01151 0.00026
Cu2 0.00086 0.00056 0.00035
Cu3 0.00100 -0.00001 -0.00021
Cu4 -0.00080 -0.00063 0.00007
Zn1 0.00105 -0.00110 0.00035
Zn2 -0.00061 0.00220 0.00150
Zn3 0.00183 -0.00075 0.00061
Zn4 0.00163 0.00042 0.00142
Zn5 0.00188 -0.00030 0.00093
Zn6 -0.00139 0.00057 0.00042

Cl8 moved by 0.00438 0.00620 -0.01294
Cl1 0.00778 0.01230 -0.00564
Cl2 0.00010 -0.00013 0.00026
Cl3 0.00133 0.00001 -0.00062
Cl4 0.00002 -0.00048 0.00155
Cl5 -0.00027 0.00022 -0.00248
Cl6 -0.00013 -0.00209 0.00117
Cl7 0.00044 -0.00016 -0.00366
Cl8 -0.02270 -0.03470 0.09190
Cl9 -0.00209 0.00389 -0.00453
Cl10 0.00127 -0.00537 -0.00061
Cl11 -0.00021 0.00078 -0.00047
Cl12 0.00001 -0.00160 0.00062
Cl13 -0.00633 0.00729 -0.00340
Cl14 -0.00003 -0.00150 0.00075
Cl15 -0.00136 -0.00073 -0.01838
Cl16 -0.00096 0.00022 0.00116
Cl17 0.00047 -0.00051 -0.00133
Cl18 -0.00043 -0.00049 0.00178
Cl19 -0.00009 0.00018 -0.00219
Cl20 0.00464 -0.00167 0.00371
Cl21 0.00204 0.00309 -0.00334
Cl22 0.00039 -0.00194 0.00220
Cl23 -0.00027 0.00177 -0.00037
Cl24 -0.00003 -0.00136 0.00034
Cl25 0.00038 0.00086 -0.00019
Cl26 0.00024 -0.00162 0.00026
Cl27 -0.00081 0.00037 0.00016
Cl28 -0.00017 -0.00007 0.00060
Cl29 -0.00047 0.00023 -0.00102
Cl30 -0.00053 -0.00098 0.00300
Cl31 0.00043 0.00006 -0.00213
Cl32 0.00298 -0.00028 0.00348
Cl33 0.00107 0.00009 -0.00150
Cl34 0.00001 -0.00120 0.00135
Cl35 0.00009 0.00177 -0.00049
Cl36 0.00043 -0.00116 0.00070
Mn1 -0.00074 -0.00014 0.00277
Mn2 0.00056 -0.00099 -0.00175
Mn3 0.00107 -0.00134 -0.00141
Mn4 -0.00009 0.00066 0.00208
Ni1 0.02696 0.00484 -0.03494
Ni2 -0.00079 0.00112 0.00004
Ni3 -0.01424 0.00436 -0.02777
Ni4 0.00001 0.00141 0.00040
Cu1 0.00133 0.01017 -0.00222
Cu2 -0.00047 0.00079 0.00161
Cu3 -0.00023 0.00017 0.00164
Cu4 -0.00044 -0.00043 -0.00046
Zn1 0.00087 0.00057 -0.00221
Zn2 -0.00077 0.00285 0.00258
Zn3 -0.00014 -0.00126 -0.00319
Zn4 -0.00116 0.00050 -0.00177
Zn5 0.00122 0.00040 0.00018
Zn6 -0.00022 0.00126 0.00179

Cl9 moved by 0.01500 -0.00001 -0.00001
Cl1 -0.00023 0.00128 -0.00096
Cl2 0.00118 -0.00042 0.00058
Cl3 -0.00021 0.00082 -0.00107
Cl4 0.00297 0.00766 -0.00131
Cl5 -0.00053 0.00026 -0.00256
Cl6 -0.00106 -0.00027 0.00128
Cl7 0.00167 -0.00398 -0.00448
Cl8 0.00160 -0.00328 0.00421
Cl9 -0.06946 0.00257 -0.00234
Cl10 -0.00030 -0.00117 0.00043
Cl11 0.00202 -0.00325 -0.00319
Cl12 -0.00002 -0.00139 0.00080
Cl13 -0.00101 0.00083 -0.00074
Cl14 0.00092 -0.00111 0.00149
Cl15 0.00033 0.00160 -0.00012
Cl16 0.00000 0.00015 0.00150
Cl17 0.00064 0.00023 -0.00105
Cl18 -0.00019 -0.00014 0.00188
Cl19 0.00044 0.00021 -0.00203
Cl20 0.00022 -0.00074 0.00152
Cl21 0.01127 0.00151 -0.00134
Cl22 0.00005 -0.00150 0.00052
Cl23 0.00063 0.00446 0.00084
Cl24 0.00007 -0.00113 0.00095
Cl25 0.00029 0.00144 -0.00042
Cl26 -0.00466 -0.00165 0.00098
Cl27 0.00004 0.00102 -0.00090
Cl28 0.00394 -0.00840 0.00348
Cl29 -0.00035 0.00048 -0.00078
Cl30 -0.00019 -0.00067 0.00186
Cl31 0.00188 0.00438 0.00111
Cl32 0.00055 0.00144 0.00020
Cl33 0.01041 -0.00008 -0.00096
Cl34 -0.00031 -0.00115 0.00103
Cl35 0.00066 0.00149 -0.00090
Cl36 0.00016 -0.00125 0.00078
Mn1 0.01646 0.00173 -0.01477
Mn2 0.00574 -0.00166 -0.00148
Mn3 -0.00121 -0.00230 -0.00217
Mn4 0.01818 -0.00016 0.01740
Ni1 0.00019 -0.00064 -0.00062
Ni2 -0.00027 0.00046 0.00004
Ni3 -0.00044 -0.00001 -0.00163
Ni4 -0.00068 -0.00071 0.00044
Cu1 0.00121 0.00057 -0.00082
Cu2 -0.00072 0.00088 0.00163
Cu3 -0.00159 0.00014 0.00061
Cu4 -0.00279 0.00059 0.00054
Zn1 0.00107 -0.00129 -0.00096
Zn2 -0.00193 0.00180 0.00122
Zn3 0.00049 -0.00134 -0.00129
Zn4 0.00008 0.00032 0.00012
Zn5 0.00164 0.00035 0.00054
Zn6 0.00110 0.00101 0.00090

Cl9 moved by -0.01500 0.00001 0.00001
Cl1 -0.00011 0.00168 -0.00066
Cl2 -0.00095 -0.00008 0.00084
Cl3 -0.00010 0.00083 -0.00062
Cl4 -0.00326 -0.00888 0.00480
Cl5 -0.00028 0.00066 -0.00194
Cl6 -0.00030 -0.00009 0.00120
Cl7 -0.00106 0.00401 0.00166
Cl8 -0.00124 0.00160 0.00006
Cl9 0.07026 -0.00069 0.00079
Cl10 0.00029 -0.00119 0.00063
Cl11 -0.00210 0.00447 0.00159
Cl12 -0.00031 -0.00155 0.00090
Cl13 -0.00084 0.00105 -0.00094
Cl14 -0.00097 -0.00190 0.00044
Cl15 0.00038 0.00152 -0.00032
Cl16 -0.00222 -0.00040 0.00136
Cl17 0.00003 -0.00047 -0.00119
Cl18 -0.00108 -0.00090 0.00159
Cl19 -0.00097 0.00034 -0.00207
Cl20 -0.00008 -0.00077 0.00142
Cl21 -0.01121 0.00006 -0.00081
Cl22 0.00005 -0.00148 0.00024
Cl23 -0.00133 -0.00132 -0.00231
Cl24 0.00019 -0.00126 0.00002
Cl25 -0.00046 0.00078 -0.00057
Cl26 0.00533 -0.00158 0.00030
Cl27 0.00005 0.00107 -0.00113
Cl28 -0.00368 0.00790 -0.00203
Cl29 0.00012 0.00067 -0.00127
Cl30 -0.00033 0.00000 0.00217
Cl31 -0.00076 -0.00400 -0.00503
Cl32 -0.00138 -0.00207 0.00282
Cl33 -0.00856 0.00014 -0.00219
Cl34 -0.00032 -0.00114 0.00135
Cl35 -0.00062 0.00154 -0.00087
Cl36 0.00059 -0.00116 0.00133
Mn1 -0.01673 -0.00086 0.01626
Mn2 -0.00488 0.00007 -0.00129
Mn3 0.00378 0.00124 -0.00027
Mn4 -0.02084 0.00094 -0.01619
Ni1 -0.00068 -0.00078 -0.00079
Ni2 -0.00034 0.00075 -0.00037
Ni3 0.00040 0.00000 -0.00103
Ni4 -0.00068 -0.00040 0.00075
Cu1 0.00039 -0.00170 -0.00097
Cu2 0.00113 0.00046 0.00032
Cu3 0.00238 0.00001 0.00085
Cu4 0.00154 -0.00165 -0.00094
Zn1 0.00083 0.00077 -0.00088
Zn2 0.00055 0.00325 0.00285
Zn3 0.00122 -0.00065 -0.00128
Zn4 0.00039 0.00060 -0.00046
Zn5 0.00145 -0.00026 0.00057
Zn6 -0.00273 0.00079 0.00130

Cl9 moved by -0.00481 0.01421 0.00006
Cl1 -0.00025 0.00201 -0.00073
Cl2 -0.00044 -0.00058 0.00081
Cl3 -0.00015 0.00085 -0.00096
Cl4 0.00673 0.00212 -0.00338
Cl5 -0.00051 0.00102 -0.00214
Cl6 -0.00082 0.00158 0.00189
Cl7 -0.00322 0.00469 0.00311
Cl8 -0.00276 0.00271 -0.00126
Cl9 0.02426 -0.06527 0.00695
Cl10 0.00009 -0.00127 0.00056
Cl11 -0.00590 0.00589 0.00367
Cl12 -0.00019 -0.00141 0.00089
Cl13 -0.00100 0.00158 -0.00063
Cl14 0.00006 -0.00193 0.00093
Cl15 0.00037 0.00157 -0.00036
Cl16 -0.00178 -0.00070 0.00129
Cl17 0.00053 0.00037 -0.00102
Cl18 -0.00035 0.00000 0.00178
Cl19 -0.00054 0.00029 -0.00221
Cl20 0.00009 -0.00051 0.00158
Cl21 -0.00417 -0.00083 -0.00123
Cl22 0.00005 -0.00151 0.00041
Cl23 0.00298 0.00450 0.00172
Cl24 0.00015 -0.00098 0.00090
Cl25 0.00026 0.00172 -0.00026
Cl26 0.00186 -0.00296 0.00302
Cl27 0.00000 0.00108 -0.00105
Cl28 -0.00844 0.00690 -0.00521
Cl29 -0.00014 0.00111 -0.00093
Cl30 -0.00057 0.00022 0.00202
Cl31 0.00325 0.00269 0.00085
Cl32 0.00087 0.00137 0.00013
Cl33 -0.00104 -0.00104 -0.00192
Cl34 -0.00030 -0.00119 0.00124
Cl35 -0.00028 0.00163 -0.00089
Cl36 0.00058 -0.00092 0.00151
Mn1 -0.00143 0.00422 0.00330
Mn2 -0.00148 0.03042 -0.00168
Mn3 0.00005 0.00065 -0.00150
Mn4 -0.01122 0.00440 -0.00676
Ni1 -0.00043 -0.00098 -0.00007
Ni2 -0.00049 0.00059 -0.00016
Ni3 0.00069 -0.00009 -0.00086
Ni4 -0.00067 -0.00064 0.00060
Cu1 0.00111 -0.00252 -0.00145
Cu2 0.00163 0.00056 -0.00024
Cu3 0.00097 0.00068 0.00070
Cu4 0.00190 -0.00055 -0.00059
Zn1 0.00047 -0.00177 -0.00146
Zn2 -0.00156 0.00257 0.00086
Zn3 0.00098 -0.00204 -0.00166
Zn4 -0.00022 0.00046 0.00018
Zn5 0.00167 -0.00046 0.00054
Zn6 -0.00129 -0.00027 -0.00082

Cl9 moved by 0.00481 -0.01421 -0.00006
Cl1 -0.00009 0.00096 -0.00089
Cl2 0.00069 0.00009 0.00061
Cl3 -0.00016 0.00080 -0.00072
Cl4 -0.00691 -0.00342 0.00684
Cl5 -0.00029 -0.00011 -0.00236
Cl6 -0.00053 -0.00194 0.00059
Cl7 0.00392 -0.00470 -0.00602
Cl8 0.00321 -0.00445 0.00562
Cl9 -0.02360 0.06430 -0.01135
Cl10 -0.00010 -0.00109 0.00051
Cl11 0.00568 -0.00460 -0.00517
Cl12 -0.00014 -0.00152 0.00081
Cl13 -0.00085 0.00030 -0.00105
Cl14 -0.00012 -0.00107 0.00099
Cl15 0.00033 0.00155 -0.00007
Cl16 -0.00045 0.00043 0.00157
Cl17 0.00013 -0.00061 -0.00121
Cl18 -0.00091 -0.00104 0.00169
Cl19 0.00002 0.00027 -0.00188
Cl20 0.00005 -0.00100 0.00135
Cl21 0.00393 0.00239 -0.00091
Cl22 0.00005 -0.00146 0.00035
Cl23 -0.00362 -0.00135 -0.00316
Cl24 0.00010 -0.00140 0.00008
Cl25 -0.00042 0.00050 -0.00072
Cl26 -0.00120 -0.00026 -0.00173
Cl27 0.00010 0.00102 -0.00097
Cl28 0.00850 -0.00733 0.00653
Cl29 -0.00009 0.00004 -0.00112
Cl30 0.00006 -0.00089 0.00201
Cl31 -0.00217 -0.00226 -0.00478
Cl32 -0.00172 -0.00197 0.00289
Cl33 0.00314 0.00107 -0.00122
Cl34 -0.00033 -0.00110 0.00114
Cl35 0.00032 0.00140 -0.00088
Cl36 0.00017 -0.00148 0.00059
Mn1 0.00023 -0.00327 -0.00048
Mn2 0.00238 -0.02921 -0.00096
Mn3 0.00251 -0.00167 -0.00092
Mn4 0.00973 -0.00367 0.00942
Ni1 -0.00005 -0.00042 -0.00134
Ni2 -0.00012 0.00062 -0.00017
Ni3 -0.00075 0.00007 -0.00181
Ni4 -0.00070 -0.00047 0.00059
Cu1 0.00049 0.00139 -0.00034
Cu2 -0.00124 0.00077 0.00220
Cu3 -0.00018 -0.00053 0.00070
Cu4 -0.00313 -0.00049 0.00021
Zn1 0.00142 0.00125 -0.00038
Zn2 0.00017 0.00246 0.00320
Zn3 0.00073 0.00005 -0.00091
Zn4 0.00069 0.00045 -0.00053
Zn5 0.00141 0.00055 0.00056
Zn6 -0.00032 0.00205 0.00301

Cl9 moved by -0.00438 -0.00620 0.01294
Cl1 -0.00032 0.00138 -0.00057
Cl2 -0.00077 0.00000 0.00077
Cl3 -0.00028 0.00071 -0.00034
Cl4 -0.00702 -0.01086 0.00510
Cl5 -0.00047 0.00050 -0.00190
Cl6 -0.00042 -0.00039 0.00081
Cl7 -0.00050 0.00265 -0.00070
Cl8 0.00268 -0.00364 0.00465
Cl9 0.01798 0.03662 -0.07679
Cl10 0.00001 -0.00125 0.00446
Cl11 -0.00207 0.00368 -0.00036
Cl12 -0.00029 -0.00135 0.00106
Cl13 -0.00077 0.00074 -0.00077
Cl14 0.00011 -0.00139 0.00086
Cl15 0.00045 0.00155 0.00009
Cl16 -0.00138 -0.00008 0.00121
Cl17 0.00019 -0.00022 -0.00061
Cl18 -0.00080 -0.00083 0.00132
Cl19 -0.00046 0.00035 -0.00207
Cl20 0.00008 -0.00085 0.00145
Cl21 -0.00371 0.00082 -0.00251
Cl22 0.00017 -0.00137 0.00053
Cl23 0.00011 0.00233 -0.00147
Cl24 0.00047 -0.00076 0.00056
Cl25 -0.00038 0.00070 0.00003
Cl26 0.00205 0.00140 0.01165
Cl27 0.00016 0.00098 -0.00076
Cl28 0.00497 -0.00483 0.00181
Cl29 0.00011 0.00060 -0.00087
Cl30 -0.00024 -0.00046 0.00175
Cl31 0.00051 0.00033 -0.00326
Cl32 -0.00255 -0.00356 0.00380
Cl33 -0.00159 0.00041 -0.00285
Cl34 -0.00045 -0.00106 0.00145
Cl35 -0.00024 0.00147 -0.00098
Cl36 0.00013 -0.00083 0.00126
Mn1 -0.02379 -0.00163 0.02963
Mn2 -0.00085 -0.02054 0.00209
Mn3 0.00252 -0.00022 0.00097
Mn4 0.01414 -0.00029 0.02029
Ni1 -0.00019 -0.00011 -0.00190
Ni2 0.00044 0.00058 -0.00103
Ni3 -0.00081 -0.00030 -0.00204
Ni4 -0.00136 -0.00095 -0.00012
Cu1 0.00062 -0.00053 -0.00058
Cu2 0.00062 0.00048 0.00078
Cu3 0.00096 -0.00007 0.00184
Cu4 -0.00029 -0.00095 0.00152
Zn1 0.00079 -0.00046 -0.00065
Zn2 -0.00039 0.00236 0.00229
Zn3 0.00118 0.00008 -0.00099
Zn4 0.00097 0.00056 -0.00119
Zn5 0.00146 -0.00018 -0.00007
Zn6 -0.00148 -0.00135 0.00137

Cl9 moved by 0.00438 0.00620 -0.01294
Cl1 -0.00003 0.00159 -0.00105
Cl2 0.00101 -0.00050 0.00065
Cl3 -0.00003 0.00094 -0.00133
Cl4 0.00693 0.00982 -0.00167
Cl5 -0.00034 0.00041 -0.00259
Cl6 -0.00094 0.00002 0.00166
Cl7 0.00111 -0.00257 -0.00208
Cl8 -0.00227 0.00194 -0.00036
Cl9 -0.01867 -0.03486 0.07399
Cl10 -0.00001 -0.00111 -0.00322
Cl11 0.00201 -0.00249 -0.00129
Cl12 -0.00004 -0.00159 0.00064
Cl13 -0.00108 0.00113 -0.00090
Cl14 -0.00017 -0.00161 0.00106
Cl15 0.00026 0.00157 -0.00052
Cl16 -0.00084 -0.00019 0.00164
Cl17 0.00048 -0.00001 -0.00162
Cl18 -0.00046 -0.00022 0.00214
Cl19 -0.00007 0.00021 -0.00202
Cl20 0.00006 -0.00067 0.00148
Cl21 0.00346 0.00072 0.00039
Cl22 -0.00007 -0.00160 0.00024
Cl23 -0.00081 0.00077 -0.00002
Cl24 -0.00021 -0.00162 0.00042
Cl25 0.00021 0.00151 -0.00102
Cl26 -0.00142 -0.00471 -0.01070
Cl27 -0.00006 0.00112 -0.00127
Cl28 -0.00475 0.00426 -0.00031
Cl29 -0.00034 0.00056 -0.00117
Cl30 -0.00028 -0.00021 0.00228
Cl31 0.00063 0.00013 -0.00062
Cl32 0.00164 0.00284 -0.00072
Cl33 0.00369 -0.00036 -0.00032
Cl34 -0.00018 -0.00122 0.00093
Cl35 0.00028 0.00155 -0.00080
Cl36 0.00063 -0.00158 0.00086
Mn1 0.02434 0.00230 -0.02836
Mn2 0.00165 0.01936 -0.00460
Mn3 0.00004 -0.00080 -0.00340
Mn4 -0.01606 0.00098 -0.01770
Ni1 -0.00029 -0.00128 0.00047
Ni2 -0.00103 0.00062 0.00069
Ni3 0.00075 0.00029 -0.00063
Ni4 -0.00003 -0.00017 0.00130
Cu1 0.00099 -0.00058 -0.00120
Cu2 -0.00021 0.00085 0.00116
Cu3 -0.00017 0.00022 -0.00043
Cu4 -0.00096 -0.00010 -0.00189
Zn1 0.00111 -0.00006 -0.00118
Zn2 -0.00099 0.00267 0.00176
Zn3 0.00053 -0.00204 -0.00157
Zn4 -0.00047 0.00035 0.00084
Zn5 0.00163 0.00026 0.00116
Zn6 -0.00014 0.00316 0.00081

Cl10 moved by 0.01500 -0.00001 -0.00001
Cl1 -0.00164 0.00135 -0.00074
Cl2 0.00006 -0.00051 0.00049
Cl3 0.00377 0.01073 -0.00470
Cl4 -0.00016 -0.00065 0.00157
Cl5 0.00083 0.00007 -0.00384
Cl6 -0.00060 -0.00041 0.00100
Cl7 0.00056 0.00007 -0.00145
Cl8 0.00281 -0.00654 -0.00119
Cl9 0.00004 0.00087 -0.00219
Cl10 -0.08308 0.00014 -0.00059
Cl11 0.00071 -0.00043 0.00016
Cl12 0.00187 -0.00665 -0.00280
Cl13 -0.00078 0.00061 -0.00105
Cl14 -0.00028 -0.00162 0.00116
Cl15 0.00493 -0.00847 0.00393
Cl16 -0.00107 -0.00009 0.00154
Cl17 -0.00547 -0.00028 -0.00105
Cl18 -0.00032 -0.00023 0.00184
Cl19 -0.00051 0.00022 -0.00229
Cl20 0.00071 -0.00072 0.00145
Cl21 -0.00009 0.00076 -0.00121
Cl22 0.01175 -0.00227 0.00059
Cl23 0.00020 0.00263 -0.00143
Cl24 0.00190 0.00431 0.00422
Cl25 0.00036 0.00147 -0.00036
Cl26 0.00065 -0.00121 0.00072
Cl27 0.00124 0.00111 -0.00104
Cl28 0.00011 -0.00027 0.00079
Cl29 0.00109 0.00123 0.00043
Cl30 -0.00046 -0.00040 0.00212
Cl31 0.00043 0.00028 -0.00151
Cl32 0.00106 0.00418 0.00378
Cl33 0.00104 0.00002 -0.00144
Cl34 0.01285 -0.00013 0.00119
Cl35 0.00007 0.00147 -0.00089
Cl36 0.00118 -0.00119 0.00112
Mn1 -0.00060 0.00026 0.00158
Mn2 0.00074 -0.00069 -0.00121
Mn3 0.00121 -0.00068 -0.00098
Mn4 -0.00073 0.00025 0.00114
Ni1 0.00953 -0.00112 -0.00071
Ni2 0.01940 0.00262 -0.01244
Ni3 -0.00199 0.00144 -0.00056
Ni4 0.02058 -0.00189 0.01432
Cu1 0.00114 0.00061 -0.00084
Cu2 -0.00079 0.00111 0.00171
Cu3 0.00041 0.00031 0.00067
Cu4 -0.00092 -0.00050 -0.00046
Zn1 0.00048 -0.00059 -0.00086
Zn2 0.00126 0.00268 0.00186
Zn3 0.00118 -0.00207 -0.00131
Zn4 -0.00191 -0.00133 -0.00104
Zn5 -0.00272 0.00007 0.00057
Zn6 -0.00205 0.00003 0.00024

Cl10 moved by -0.01500 0.00001 0.00001
Cl1 0.00129 0.00161 -0.00086
Cl2 0.00021 0.00001 0.00092
Cl3 -0.00406 -0.00917 0.00307
Cl4 -0.00009 -0.00064 0.00195
Cl5 -0.00162 0.00085 -0.00063
Cl6 -0.00076 0.00006 0.00148
Cl7 0.00005 0.00000 -0.00135
Cl8 -0.00247 0.00481 0.00538
Cl9 0.00063 0.00087 -0.00200
Cl10 0.08310 -0.00243 -0.00132
Cl11 -0.00082 0.00163 -0.00180
Cl12 -0.00220 0.00377 0.00452
Cl13 -0.00107 0.00127 -0.00062
Cl14 0.00021 -0.00139 0.00076
Cl15 -0.00423 0.01149 -0.00430
Cl16 -0.00115 -0.00017 0.00131
Cl17 0.00613 0.00003 -0.00137
Cl18 -0.00094 -0.00082 0.00162
Cl19 -0.00002 0.00034 -0.00180
Cl20 -0.00057 -0.00080 0.00148
Cl21 -0.00015 0.00079 -0.00092
Cl22 -0.01132 -0.00072 0.00019
Cl23 -0.00087 0.00052 -0.00005
Cl24 -0.00165 -0.00664 -0.00322
Cl25 -0.00052 0.00076 -0.00063
Cl26 0.00002 -0.00204 0.00048
Cl27 -0.00114 0.00099 -0.00098
Cl28 0.00014 -0.00032 0.00070
Cl29 -0.00133 -0.00007 -0.00245
Cl30 -0.00006 -0.00027 0.00191
Cl31 0.00069 0.00014 -0.00239
Cl32 -0.00187 -0.00483 -0.00080
Cl33 0.00103 0.00003 -0.00169
Cl34 -0.01388 -0.00218 0.00120
Cl35 -0.00003 0.00156 -0.00089
Cl36 -0.00042 -0.00121 0.00100
Mn1 -0.00059 0.00063 0.00121
Mn2 0.00011 -0.00080 -0.00154
Mn3 0.00134 -0.00036 -0.00144
Mn4 -0.00080 0.00061 0.00150
Ni1 -0.01001 -0.00015 -0.00068
Ni2 -0.02141 -0.00145 0.01361
Ni3 0.00196 -0.00143 -0.00210
Ni4 -0.02050 0.00079 -0.01163
Cu1 0.00047 -0.00174 -0.00096
Cu2 0.00119 0.00022 0.00023
Cu3 0.00038 -0.00016 0.00074
Cu4 -0.00030 -0.00055 0.00008
Zn1 0.00141 0.00006 -0.00098
Zn2 -0.00264 0.00238 0.00219
Zn3 0.00053 0.00008 -0.00126
Zn4 0.00237 0.00226 0.00070
Zn5 0.00581 0.00002 0.00049
Zn6 0.00043 0.00178 0.00194

Cl10 moved by -0.00481 0.01421 0.00006
Cl1 0.00015 0.00326 0.00012
Cl2 0.00006 0.00028 0.00084
Cl3 0.00802 0.00516 -0.00690
Cl4 -0.00012 -0.00061 0.00170
Cl5 -0.00111 -0.00094 -0.00171
Cl6 -0.00097 0.00034 0.00147
Cl7 0.00020 0.00002 -0.00134
Cl8 -0.00667 0.00570 0.00793
Cl9 0.00044 0.00079 -0.00217
Cl10 0.02777 -0.07936 0.00541
Cl11 -0.00161 0.00217 -0.00239
Cl12 -0.00571 0.00447 0.00718
Cl13 -0.00126 0.00141 -0.00076
Cl14 -0.00003 -0.00101 0.00104
Cl15 -0.01024 0.01123 -0.00860
Cl16 -0.00120 -0.00014 0.00137
Cl17 0.00207 -0.00187 0.00068
Cl18 -0.00034 -0.00007 0.00194
Cl19 0.00005 0.00049 -0.00162
Cl20 -0.00023 -0.00081 0.00143
Cl21 -0.00013 0.00077 -0.00097
Cl22 -0.00292 -0.00242 0.00010
Cl23 0.00045 0.00286 -0.00154
Cl24 0.00439 0.00207 0.00473
Cl25 0.00020 0.00159 -0.00042
Cl26 0.00054 -0.00107 0.00075
Cl27 -0.00039 0.00048 -0.00101
Cl28 0.00017 -0.00028 0.00073
Cl29 0.00009 -0.00100 -0.00120
Cl30 -0.00023 0.00012 0.00229
Cl31 0.00060 0.00035 -0.00153
Cl32 0.00361 0.00266 0.00446
Cl33 0.00102 0.00004 -0.00150
Cl34 -0.00491 -0.00287 0.00094
Cl35 0.00006 0.00183 -0.00071
Cl36 0.00003 -0.00127 0.00085
Mn1 -0.00082 0.00037 0.00137
Mn2 0.00035 -0.00119 -0.00087
Mn3 0.00099 -0.00054 -0.00106
Mn4 -0.00065 0.00032 0.00127
Ni1 -0.00365 0.02991 -0.00217
Ni2 -0.00292 0.00842 0.00140
Ni3 0.00232 0.00007 -0.00177
Ni4 -0.01105 0.00852 -0.00600
Cu1 0.00116 -0.00222 -0.00145
Cu2 0.00165 0.00082 -0.00038
Cu3 0.00048 -0.00028 0.00063
Cu4 -0.00010 -0.00062 0.00010
Zn1 0.00116 -0.00105 -0.00128
Zn2 -0.00116 0.00160 0.00036
Zn3 0.00025 -0.00228 -0.00194
Zn4 -0.00102 0.00174 -0.00033
Zn5 0.00283 0.00082 0.00064
Zn6 -0.00167 0.00118 -0.00007

Cl10 moved by 0.00481 -0.01421 -0.00006
Cl1 -0.00051 -0.00028 -0.00174
Cl2 0.00020 -0.00077 0.00058
Cl3 -0.00840 -0.00351 0.00528
Cl4 -0.00014 -0.00068 0.00182
Cl5 0.00030 0.00184 -0.00278
Cl6 -0.00039 -0.00069 0.00102
Cl7 0.00041 0.00004 -0.00146
Cl8 0.00717 -0.00749 -0.00384
Cl9 0.00024 0.00096 -0.00204
Cl10 -0.02792 0.08052 -0.00436
Cl11 0.00146 -0.00094 0.00070
Cl12 0.00523 -0.00728 -0.00531
Cl13 -0.00060 0.00047 -0.00090
Cl14 -0.00004 -0.00200 0.00087
Cl15 0.01120 -0.00836 0.00841
Cl16 -0.00103 -0.00013 0.00148
Cl17 -0.00140 0.00161 -0.00306
Cl18 -0.00092 -0.00097 0.00152
Cl19 -0.00057 0.00007 -0.00247
Cl20 0.00037 -0.00071 0.00151
Cl21 -0.00010 0.00078 -0.00116
Cl22 0.00300 -0.00054 0.00067
Cl23 -0.00110 0.00028 0.00005
Cl24 -0.00407 -0.00445 -0.00371
Cl25 -0.00036 0.00064 -0.00057
Cl26 0.00013 -0.00218 0.00045
Cl27 0.00048 0.00162 -0.00102
Cl28 0.00008 -0.00031 0.00076
Cl29 -0.00033 0.00216 -0.00084
Cl30 -0.00029 -0.00078 0.00175
Cl31 0.00052 0.00006 -0.00236
Cl32 -0.00446 -0.00323 -0.00149
Cl33 0.00105 0.00000 -0.00164
Cl34 0.00428 0.00057 0.00145
Cl35 -0.00002 0.00120 -0.00107
Cl36 0.00072 -0.00114 0.00125
Mn1 -0.00039 0.00052 0.00142
Mn2 0.00050 -0.00031 -0.00187
Mn3 0.00156 -0.00050 -0.00137
Mn4 -0.00086 0.00054 0.00138
Ni1 0.00321 -0.03472 0.00066
Ni2 0.00225 -0.00721 -0.00173
Ni3 -0.00235 -0.00009 -0.00089
Ni4 0.00971 -0.00958 0.00719
Cu1 0.00045 0.00108 -0.00034
Cu2 -0.00123 0.00054 0.00231
Cu3 0.00031 0.00043 0.00078
Cu4 -0.00112 -0.00042 -0.00048
Zn1 0.00074 0.00052 -0.00056
Zn2 -0.00023 0.00347 0.00370
Zn3 0.00146 0.00028 -0.00063
Zn4 0.00148 -0.00083 -0.00002
Zn5 0.00026 -0.00072 0.00046
Zn6 0.00005 0.00065 0.00225

Cl10 moved by -0.00438 -0.00620 0.01294
Cl1 0.00036 0.00152 -0.00216
Cl2 0.00014 -0.00021 0.00093
Cl3 -0.00894 -0.01224 0.00437
Cl4 -0.00028 -0.00079 0.00216
Cl5 -0.00183 0.00141 -0.00243
Cl6 -0.00082 -0.00011 0.00146
Cl7 0.00018 0.00023 -0.00120
Cl8 -0.00205 0.00405 0.00327
Cl9 0.00033 0.00088 0.00169
Cl10 0.02477 0.03824 -0.08568
Cl11 0.00120 -0.00047 0.00040
Cl12 -0.00084 0.00179 0.00130
Cl13 -0.00096 0.00093 -0.00106
Cl14 0.00010 -0.00150 0.00104
Cl15 0.00675 -0.00503 0.00266
Cl16 -0.00095 -0.00014 0.00165
Cl17 0.00244 0.00259 0.01727
Cl18 -0.00077 -0.00068 0.00215
Cl19 -0.00057 0.00057 -0.00190
Cl20 -0.00010 -0.00076 0.00136
Cl21 -0.00024 0.00083 -0.00089
Cl22 -0.00377 -0.00096 -0.00138
Cl23 -0.00147 -0.00042 0.00046
Cl24 -0.00036 -0.00123 -0.00133
Cl25 -0.00024 0.00085 -0.00089
Cl26 0.00019 -0.00180 0.00095
Cl27 -0.00033 0.00127 -0.00129
Cl28 0.00013 -0.00032 0.00096
Cl29 0.00044 0.00123 -0.00210
Cl30 -0.00015 -0.00036 0.00207
Cl31 0.00088 0.00057 -0.00193
Cl32 0.00006 0.00094 0.00078
Cl33 0.00114 0.00006 -0.00149
Cl34 -0.00370 -0.00102 -0.00075
Cl35 0.00005 0.00144 -0.00094
Cl36 0.00020 -0.00114 0.00097
Mn1 0.00002 0.00053 0.00059
Mn2 0.00043 -0.00013 -0.00242
Mn3 0.00165 -0.00040 -0.00197
Mn4 -0.00137 0.00016 0.00069
Ni1 -0.00286 -0.02039 0.00657
Ni2 -0.02332 -0.00441 0.02916
Ni3 0.00033 -0.00067 0.00002
Ni4 0.00941 -0.00392 0.02123
Cu1 0.00062 -0.00124 -0.00066
Cu2 0.00052 0.00020 0.00092
Cu3 0.00037 -0.00009 0.00031
Cu4 -0.00112 -0.00078 -0.00074
Zn1 0.00124 0.00047 -0.00076
Zn2 -0.00130 0.00055 0.00245
Zn3 0.00073 -0.00128 -0.00108
Zn4 0.00125 0.00061 0.00181
Zn5 0.00279 -0.00013 0.00191
Zn6 -0.00042 0.00070 0.00153

Cl10 moved by 0.00438 0.00620 -0.01294
Cl1 -0.00071 0.00145 0.00054
Cl2 0.00012 -0.00029 0.00048
Cl3 0.00840 0.01356 -0.00590
Cl4 0.00003 -0.00050 0.00135
Cl5 0.00102 -0.00047 -0.00209
Cl6 -0.00054 -0.00023 0.00102
Cl7 0.00044 -0.00017 -0.00160
Cl8 0.00237 -0.00571 0.00101
Cl9 0.00034 0.00085 -0.00607
Cl10 -0.02320 -0.04019 0.08468
Cl11 -0.00133 0.00168 -0.00205
Cl12 0.00055 -0.00476 0.00035
Cl13 -0.00089 0.00095 -0.00061
Cl14 -0.00017 -0.00151 0.00087
Cl15 -0.00596 0.00810 -0.00308
Cl16 -0.00128 -0.00013 0.00119
Cl17 -0.00173 -0.00275 -0.01901
Cl18 -0.00048 -0.00035 0.00132
Cl19 0.00003 -0.00001 -0.00219
Cl20 0.00024 -0.00075 0.00157
Cl21 0.00001 0.00071 -0.00125
Cl22 0.00385 -0.00203 0.00216
Cl23 0.00085 0.00364 -0.00198
Cl24 0.00059 -0.00120 0.00229
Cl25 0.00008 0.00138 -0.00010
Cl26 0.00047 -0.00146 0.00023
Cl27 0.00042 0.00084 -0.00073
Cl28 0.00011 -0.00027 0.00053
Cl29 -0.00067 -0.00007 0.00005
Cl30 -0.00036 -0.00030 0.00197
Cl31 0.00023 -0.00015 -0.00197
Cl32 -0.00085 -0.00151 0.00226
Cl33 0.00093 -0.00002 -0.00165
Cl34 0.00313 -0.00126 0.00311
Cl35 -0.00001 0.00159 -0.00083
Cl36 0.00057 -0.00127 0.00114
Mn1 -0.00125 0.00037 0.00222
Mn2 0.00042 -0.00138 -0.00031
Mn3 0.00089 -0.00063 -0.00044
Mn4 -0.00013 0.00070 0.00197
Ni1 0.00239 0.01863 -0.00817
Ni2 0.02081 0.00569 -0.02778
Ni3 -0.00036 0.00066 -0.00270
Ni4 -0.01043 0.00293 -0.01988
Cu1 0.00099 0.00011 -0.00114
Cu2 -0.00011 0.00114 0.00104
Cu3 0.00042 0.00024 0.00110
Cu4 -0.00009 -0.00027 0.00037
Zn1 0.00066 -0.00103 -0.00108
Zn2 -0.00007 0.00451 0.00162
Zn3 0.00097 -0.00071 -0.00150
Zn4 -0.00079 0.00029 -0.00216
Zn5 0.00029 0.00022 -0.00081
Zn6 -0.00120 0.00113 0.00067

Cl11 moved by 0.01500 -0.00001 -0.00001
Cl1 0.00017 -0.00072 -0.00190
Cl2 0.00050 -0.00010 0.00071
Cl3 -0.00026 0.00073 -0.00093
Cl4 0.00094 -0.00087 0.00099
Cl5 -0.00056 0.00032 -0.00236
Cl6 0.00262 0.00756 -0.00118
Cl7 0.00040 -0.00010 -0.00176
Cl8 0.00004 -0.00068 0.00233
Cl9 0.00241 -0.00457 -0.00639
Cl10 0.00077 -0.00257 0.00162
Cl11 -0.09790 0.00269 -0.00035
Cl12 -0.00067 -0.00146 0.00121
Cl13 -0.00012 0.00319 0.00031
Cl14 -0.00026 -0.00118 0.00127
Cl15 0.00036 0.00147 0.00006
Cl16 -0.00110 0.00030 0.00236
Cl17 0.00039 -0.00022 -0.00094
Cl18 0.00057 -0.00083 0.00166
Cl19 0.00001 0.00049 -0.00202
Cl20 0.00046 -0.00046 0.00168
Cl21 0.00069 0.00106 -0.00117
Cl22 0.00021 -0.00142 0.00047
Cl23 0.00940 0.00278 -0.00015
Cl24 0.00012 -0.00120 0.00068
Cl25 0.00055 0.00099 -0.00057
Cl26 0.00011 -0.00151 0.00029
Cl27 0.00031 0.00125 -0.00092
Cl28 -0.00950 0.00057 0.00065
Cl29 -0.00011 0.00050 -0.00092
Cl30 0.00124 -0.00679 0.00409
Cl31 0.00038 0.00018 -0.00187
Cl32 -0.00035 -0.00046 0.00138
Cl33 0.00229 0.00332 0.00088
Cl34 0.00058 0.00063 -0.00008
Cl35 0.02377 -0.00182 -0.00355
Cl36 0.00020 -0.00123 0.00086
Mn1 -0.00206 0.00069 0.00248
Mn2 0.02978 0.00074 -0.02281
Mn3 -0.00313 -0.00055 -0.00129
Mn4 0.00125 -0.00034 0.00180
Ni1 0.00002 0.00027 -0.00081
Ni2 0.00013 0.00073 -0.00033
Ni3 -0.00004 -0.00083 -0.00159
Ni4 -0.00111 -0.00046 0.00017
Cu1 0.00382 -0.00103 -0.00098
Cu2 0.00050 0.00052 0.00112
Cu3 -0.00026 -0.00077 0.00020
Cu4 0.03384 -0.00194 0.02470
Zn1 -0.00119 -0.00201 -0.00168
Zn2 -0.00074 0.00231 0.00189
Zn3 -0.00014 0.00155 -0.00079
Zn4 0.00009 0.00013 -0.00032
Zn5 0.00143 -0.00001 0.00069
Zn6 -0.00086 0.00114 0.00114

Cl11 moved by -0.01500 0.00001 0.00001
Cl1 -0.00050 0.00369 0.00027
Cl2 -0.00024 -0.00040 0.00070
Cl3 -0.00004 0.00092 -0.00075
Cl4 -0.00120 -0.00042 0.00255
Cl5 -0.00024 0.00059 -0.00214
Cl6 -0.00399 -0.00781 0.00364
Cl7 0.00021 0.00017 -0.00104
Cl8 0.00031 -0.00095 0.00191
Cl9 -0.00172 0.00624 0.00213
Cl10 -0.00076 0.00017 -0.00052
Cl11 0.09864 -0.00178 0.00262
Cl12 0.00033 -0.00148 0.00046
Cl13 -0.00174 -0.00128 -0.00199
Cl14 0.00020 -0.00183 0.00064
Cl15 0.00034 0.00165 -0.00050
Cl16 -0.00119 -0.00058 0.00037
Cl17 0.00027 -0.00002 -0.00130
Cl18 -0.00182 -0.00020 0.00181
Cl19 -0.00054 0.00007 -0.00207
Cl20 -0.00032 -0.00105 0.00125
Cl21 -0.00093 0.00049 -0.00096
Cl22 -0.00010 -0.00156 0.00030
Cl23 -0.00983 0.00037 -0.00132
Cl24 0.00013 -0.00119 0.00030
Cl25 -0.00071 0.00124 -0.00042
Cl26 0.00056 -0.00174 0.00090
Cl27 -0.00022 0.00084 -0.00110
Cl28 0.00976 -0.00115 0.00098
Cl29 -0.00012 0.00065 -0.00113
Cl30 -0.00172 0.00612 -0.00005
Cl31 0.00074 0.00024 -0.00203
Cl32 -0.00046 -0.00013 0.00161
Cl33 -0.00021 -0.00330 -0.00403
Cl34 -0.00121 -0.00294 0.00247
Cl35 -0.02446 0.00491 0.00175
Cl36 0.00056 -0.00118 0.00124
Mn1 0.00086 0.00020 0.00032
Mn2 -0.02741 -0.00218 0.01838
Mn3 0.00568 -0.00048 -0.00112
Mn4 -0.00276 0.00118 0.00085
Ni1 -0.00050 -0.00166 -0.00059
Ni2 -0.00072 0.00048 0.00000
Ni3 -0.00001 0.00082 -0.00107
Ni4 -0.00027 -0.00066 0.00102
Cu1 -0.00219 -0.00006 -0.00081
Cu2 -0.00009 0.00082 0.00084
Cu3 0.00105 0.00094 0.00121
Cu4 -0.03693 0.00102 -0.02726
Zn1 0.00309 0.00146 -0.00017
Zn2 -0.00063 0.00273 0.00217
Zn3 0.00182 -0.00353 -0.00178
Zn4 0.00038 0.00078 -0.00002
Zn5 0.00165 0.00010 0.00041
Zn6 -0.00077 0.00068 0.00105

Cl11 moved by -0.00481 0.01421 0.00006
Cl1 -0.00473 0.00697 0.00335
Cl2 0.00015 -0.00027 0.00091
Cl3 -0.00041 0.00131 -0.00065
Cl4 -0.00064 -0.00095 0.00205
Cl5 -0.00041 0.00056 -0.00237
Cl6 0.00617 0.00291 -0.00336
Cl7 0.00014 0.00042 -0.00119
Cl8 0.00020 -0.00004 0.00223
Cl9 -0.00392 0.00655 0.00326
Cl10 -0.00120 0.00046 -0.00070
Cl11 0.03368 -0.03570 0.00906
Cl12 0.00003 -0.00152 0.00065
Cl13 0.00128 0.00319 0.00085
Cl14 -0.00010 -0.00134 0.00118
Cl15 0.00034 0.00194 -0.00012
Cl16 -0.00058 -0.00216 0.00132
Cl17 0.00034 -0.00009 -0.00115
Cl18 -0.00079 -0.00086 0.00179
Cl19 -0.00013 0.00052 -0.00218
Cl20 0.00025 -0.00037 0.00161
Cl21 -0.00033 0.00061 -0.00115
Cl22 0.00011 -0.00133 0.00042
Cl23 -0.00342 0.00000 -0.00104
Cl24 0.00011 -0.00115 0.00048
Cl25 -0.00035 0.00106 -0.00056
Cl26 0.00037 -0.00145 0.00108
Cl27 0.00028 0.00143 -0.00091
Cl28 0.00306 -0.00257 0.00202
Cl29 -0.00014 0.00062 -0.00103
Cl30 -0.00712 0.01021 -0.00371
Cl31 0.00051 0.00065 -0.00196
Cl32 -0.00077 0.00027 0.00161
Cl33 0.00319 0.00219 0.00087
Cl34 0.00104 0.00069 -0.00033
Cl35 -0.00855 0.00027 -0.00045
Cl36 0.00045 -0.00120 0.00113
Mn1 0.00086 0.00028 -0.00008
Mn2 -0.00480 0.00133 0.00260
Mn3 0.00228 0.00012 -0.00092
Mn4 -0.00151 -0.00009 -0.00058
Ni1 -0.00030 -0.00264 -0.00085
Ni2 -0.00036 0.00026 0.00021
Ni3 -0.00019 -0.00066 -0.00156
Ni4 -0.00031 -0.00074 0.00082
Cu1 -0.00012 -0.00045 -0.00128
Cu2 0.00002 0.00068 0.00102
Cu3 -0.00025 0.00050 -0.00010
Cu4 -0.01651 0.00724 -0.01256
Zn1 -0.00027 0.00068 -0.00157
Zn2 -0.00067 0.00241 0.00215
Zn3 0.00320 -0.00112 -0.00178
Zn4 0.00038 -0.00018 -0.00045
Zn5 0.00118 0.00003 0.00083
Zn6 -0.00074 0.00053 0.00112

Cl11 moved by 0.00481 -0.01421 -0.00006
Cl1 0.00423 -0.00384 -0.00481
Cl2 0.00011 -0.00022 0.00050
Cl3 0.00009 0.00035 -0.00103
Cl4 0.00039 -0.00033 0.00148
Cl5 -0.00040 0.00035 -0.00212
Cl6 -0.00738 -0.00325 0.00574
Cl7 0.00048 -0.00036 -0.00161
Cl8 0.00015 -0.00160 0.00200
Cl9 0.00473 -0.00492 -0.00761
Cl10 0.00124 -0.00287 0.00183
Cl11 -0.03358 0.03617 -0.01060
Cl12 -0.00036 -0.00142 0.00104
Cl13 -0.00311 -0.00129 -0.00252
Cl14 0.00004 -0.00166 0.00073
Cl15 0.00037 0.00118 -0.00031
Cl16 -0.00166 0.00188 0.00150
Cl17 0.00032 -0.00015 -0.00108
Cl18 -0.00046 -0.00019 0.00168
Cl19 -0.00039 0.00004 -0.00191
Cl20 -0.00011 -0.00114 0.00133
Cl21 0.00010 0.00095 -0.00097
Cl22 0.00000 -0.00165 0.00034
Cl23 0.00274 0.00313 -0.00044
Cl24 0.00014 -0.00123 0.00049
Cl25 0.00018 0.00116 -0.00043
Cl26 0.00030 -0.00180 0.00011
Cl27 -0.00019 0.00066 -0.00111
Cl28 -0.00283 0.00201 -0.00037
Cl29 -0.00009 0.00053 -0.00101
Cl30 0.00642 -0.01059 0.00755
Cl31 0.00061 -0.00023 -0.00194
Cl32 -0.00006 -0.00085 0.00138
Cl33 -0.00115 -0.00214 -0.00402
Cl34 -0.00170 -0.00299 0.00274
Cl35 0.00859 0.00269 -0.00135
Cl36 0.00030 -0.00121 0.00097
Mn1 -0.00207 0.00060 0.00288
Mn2 0.00557 -0.00270 -0.00529
Mn3 0.00026 -0.00116 -0.00151
Mn4 0.00001 0.00091 0.00323
Ni1 -0.00019 0.00121 -0.00056
Ni2 -0.00024 0.00095 -0.00055
Ni3 0.00014 0.00066 -0.00110
Ni4 -0.00106 -0.00037 0.00037
Cu1 0.00178 -0.00015 -0.00049
Cu2 0.00039 0.00066 0.00093
Cu3 0.00103 -0.00036 0.00150
Cu4 0.01525 -0.00846 0.01215
Zn1 0.00217 -0.00120 -0.00028
Zn2 -0.00072 0.00263 0.00191
Zn3 -0.00148 -0.00083 -0.00077
Zn4 0.00011 0.00110 0.00011
Zn5 0.00191 0.00006 0.00026
Zn6 -0.00088 0.00128 0.00107

Cl11 moved by -0.00438 -0.00620 0.01294
Cl1 -0.00030 0.00301 -0.00103
Cl2 -0.00003 -0.00011 0.00081
Cl3 -0.00016 0.00069 -0.00067
Cl4 -0.00050 -0.00035 0.00203
Cl5 -0.00048 0.00035 -0.00176
Cl6 -0.00664 -0.00876 0.00385
Cl7 0.00015 0.00011 -0.00118
Cl8 0.00032 -0.00100 0.00177
Cl9 -0.00073 0.00404 -0.00126
Cl10 0.00106 -0.00246 0.00161
Cl11 0.02575 0.02424 -0.09114
Cl12 -0.00013 -0.00149 0.00402
Cl13 -0.00075 0.00137 -0.00137
Cl14 0.00025 -0.00123 0.00102
Cl15 0.00056 0.00144 -0.00015
Cl16 -0.00051 0.00067 -0.00023
Cl17 0.00042 -0.00015 -0.00090
Cl18 -0.00101 -0.00031 0.00153
Cl19 -0.00036 0.00025 -0.00162
Cl20 -0.00012 -0.00106 0.00111
Cl21 -0.00033 0.00080 -0.00110
Cl22 -0.00003 -0.00152 0.00038
Cl23 -0.00245 0.00161 -0.00206
Cl24 0.00026 -0.00110 0.00062
Cl25 -0.00020 0.00104 -0.00052
Cl26 0.00021 -0.00132 0.00081
Cl27 -0.00028 0.00064 -0.00058
Cl28 0.00247 0.00246 0.01901
Cl29 -0.00004 0.00051 -0.00084
Cl30 0.00367 -0.00646 0.00377
Cl31 0.00072 0.00029 -0.00181
Cl32 -0.00040 -0.00050 0.00118
Cl33 0.00100 0.00014 -0.00249
Cl34 -0.00252 -0.00466 0.00374
Cl35 -0.00554 0.00278 -0.00465
Cl36 0.00024 -0.00115 0.00111
Mn1 -0.00004 0.00005 0.00110
Mn2 -0.03413 -0.00289 0.02880
Mn3 0.00197 -0.00057 -0.00027
Mn4 -0.00143 -0.00152 0.00161
Ni1 -0.00044 -0.00071 -0.00035
Ni2 -0.00037 0.00102 -0.00118
Ni3 -0.00007 -0.00014 -0.00109
Ni4 -0.00120 -0.00075 0.00010
Cu1 -0.00036 -0.00620 0.00100
Cu2 0.00086 0.00065 0.00042
Cu3 0.00066 -0.00011 0.00099
Cu4 0.01747 -0.00462 0.03372
Zn1 0.00196 -0.00010 0.00070
Zn2 -0.00119 0.00226 0.00139
Zn3 0.00085 -0.00153 -0.00025
Zn4 0.00045 0.00151 0.00008
Zn5 0.00225 0.00012 -0.00042
Zn6 -0.00078 0.00073 0.00065

Cl11 moved by 0.00438 0.00620 -0.01294
Cl1 -0.00002 -0.00005 -0.00062
Cl2 0.00029 -0.00039 0.00061
Cl3 -0.00015 0.00096 -0.00101
Cl4 0.00020 -0.00093 0.00151
Cl5 -0.00033 0.00056 -0.00273
Cl6 0.00542 0.00860 -0.00143
Cl7 0.00046 -0.00004 -0.00162
Cl8 0.00003 -0.00063 0.00246
Cl9 0.00140 -0.00227 -0.00293
Cl10 -0.00104 0.00006 -0.00051
Cl11 -0.02710 -0.02294 0.09168
Cl12 -0.00019 -0.00145 -0.00221
Cl13 -0.00112 0.00050 -0.00033
Cl14 -0.00032 -0.00177 0.00090
Cl15 0.00015 0.00168 -0.00029
Cl16 -0.00178 -0.00094 0.00306
Cl17 0.00025 -0.00009 -0.00134
Cl18 -0.00025 -0.00073 0.00193
Cl19 -0.00016 0.00031 -0.00246
Cl20 0.00026 -0.00046 0.00182
Cl21 0.00009 0.00075 -0.00102
Cl22 0.00013 -0.00146 0.00039
Cl23 0.00172 0.00150 0.00057
Cl24 0.00000 -0.00128 0.00036
Cl25 0.00004 0.00117 -0.00047
Cl26 0.00046 -0.00193 0.00039
Cl27 0.00037 0.00145 -0.00144
Cl28 -0.00230 -0.00311 -0.01796
Cl29 -0.00019 0.00064 -0.00120
Cl30 -0.00423 0.00586 0.00027
Cl31 0.00040 0.00013 -0.00209
Cl32 -0.00042 -0.00009 0.00181
Cl33 0.00109 -0.00006 -0.00063
Cl34 0.00181 0.00223 -0.00126
Cl35 0.00567 0.00026 0.00281
Cl36 0.00052 -0.00125 0.00100
Mn1 -0.00115 0.00083 0.00168
Mn2 0.03717 0.00120 -0.03299
Mn3 0.00061 -0.00047 -0.00217
Mn4 -0.00010 0.00237 0.00101
Ni1 -0.00005 -0.00069 -0.00105
Ni2 -0.00024 0.00020 0.00084
Ni3 0.00003 0.00014 -0.00156
Ni4 -0.00018 -0.00036 0.00108
Cu1 0.00196 0.00525 -0.00270
Cu2 -0.00044 0.00069 0.00153
Cu3 0.00014 0.00027 0.00042
Cu4 -0.01954 0.00341 -0.03453
Zn1 -0.00006 -0.00041 -0.00254
Zn2 -0.00020 0.00278 0.00266
Zn3 0.00085 -0.00045 -0.00231
Zn4 0.00002 -0.00056 -0.00041
Zn5 0.00086 -0.00004 0.00150
Zn6 -0.00084 0.00108 0.00153

Cl12 moved by 0.01500 -0.00001 -0.00001
Cl1 -0.00004 0.00077 -0.00045
Cl2 0.00045 -0.00494 -0.00161
Cl3 -0.00166 0.00068 -0.00080
Cl4 -0.00019 -0.00075 0.00150
Cl5 0.00313 0.01162 -0.00490
Cl6 -0.00065 -0.00018 0.00109
Cl7 -0.00274 0.00053 0.00007
Cl8 0.00035 -0.00105 0.00187
Cl9 0.00048 0.00090 -0.00219
Cl10 0.00203 -0.00630 -0.00202
Cl11 -0.00054 0.00062 -0.00091
Cl12 -0.07493 -0.00081 0.00313
Cl13 -0.00057 0.00161 -0.00132
Cl14 0.00165 0.00465 0.00529
Cl15 0.00063 0.00121 -0.00046
Cl16 -0.00116 -0.00012 0.00172
Cl17 0.00548 -0.01204 0.00368
Cl18 -0.00073 -0.00041 0.00169
Cl19 -0.01159 -0.00032 -0.00119
Cl20 0.00038 -0.00047 0.00157
Cl21 -0.00012 0.00066 -0.00134
Cl22 0.00078 -0.00143 0.00035
Cl23 -0.00032 0.00161 -0.00093
Cl24 0.01474 -0.00173 -0.00021
Cl25 -0.00002 0.00110 -0.00045
Cl26 0.00097 -0.00168 0.00053
Cl27 0.00053 0.00141 -0.00078
Cl28 0.00037 -0.00008 0.00073
Cl29 0.00122 0.00068 -0.00102
Cl30 -0.00027 -0.00031 0.00202
Cl31 -0.00002 0.00032 -0.00181
Cl32 -0.00065 -0.00030 0.00153
Cl33 0.00084 -0.00020 -0.00136
Cl34 0.00118 0.00365 0.00379
Cl35 -0.00015 0.00150 -0.00073
Cl36 0.02112 -0.00078 0.00307
Mn1 -0.00131 0.00043 0.00194
Mn2 0.00040 -0.00090 -0.00097
Mn3 0.00131 -0.00026 -0.00125
Mn4 -0.00159 0.00021 0.00051
Ni1 0.00025 0.00068 -0.00066
Ni2 0.01017 0.00112 -0.00043
Ni3 -0.00059 -0.00023 -0.00128
Ni4 -0.00296 0.00102 0.00140
Cu1 0.00101 -0.00055 -0.00070
Cu2 0.02452 -0.00027 -0.01413
Cu3 0.00205 0.00083 0.00060
Cu4 -0.00044 -0.00054 -0.00030
Zn1 0.00080 -0.00060 -0.00068
Zn2 0.01088 0.00195 0.00777
Zn3 0.00081 -0.00083 -0.00135
Zn4 0.00061 -0.00060 -0.00018
Zn5 -0.00088 -0.00188 -0.00064
Zn6 -0.00501 0.00078 0.00122

Cl12 moved by -0.01500 0.00001 0.00001
Cl1 -0.00031 0.00221 -0.00118
Cl2 -0.00018 0.00437 0.00299
Cl3 0.00135 0.00097 -0.00087
Cl4 -0.00007 -0.00054 0.00202
Cl5 -0.00389 -0.01065 0.00046
Cl6 -0.00071 -0.00017 0.00139
Cl7 0.00325 -0.00043 -0.00274
Cl8 -0.00001 -0.00058 0.00237
Cl9 0.00019 0.00085 -0.00202
Cl10 -0.00205 0.00385 0.00307
Cl11 0.00045 0.00055 -0.00067
Cl12 0.07534 -0.00209 -0.00410
Cl13 -0.00127 0.00030 -0.00037
Cl14 -0.00172 -0.00756 -0.00334
Cl15 0.00007 0.00191 0.00002
Cl16 -0.00106 -0.00014 0.00113
Cl17 -0.00480 0.01160 -0.00584
Cl18 -0.00053 -0.00064 0.00177
Cl19 0.01116 0.00087 -0.00302
Cl20 -0.00024 -0.00104 0.00137
Cl21 -0.00011 0.00089 -0.00078
Cl22 -0.00067 -0.00155 0.00042
Cl23 -0.00036 0.00151 -0.00054
Cl24 -0.01406 -0.00068 0.00116
Cl25 -0.00014 0.00113 -0.00054
Cl26 -0.00030 -0.00155 0.00067
Cl27 -0.00042 0.00069 -0.00124
Cl28 -0.00012 -0.00050 0.00076
Cl29 -0.00144 0.00045 -0.00103
Cl30 -0.00026 -0.00036 0.00202
Cl31 0.00111 0.00010 -0.00210
Cl32 -0.00017 -0.00028 0.00147
Cl33 0.00123 0.00025 -0.00178
Cl34 -0.00179 -0.00598 -0.00142
Cl35 0.00019 0.00152 -0.00104
Cl36 -0.02097 -0.00163 -0.00096
Mn1 0.00009 0.00041 0.00086
Mn2 0.00046 -0.00059 -0.00177
Mn3 0.00125 -0.00077 -0.00117
Mn4 0.00007 0.00063 0.00212
Ni1 -0.00072 -0.00209 -0.00077
Ni2 -0.01071 0.00017 0.00010
Ni3 0.00054 0.00022 -0.00139
Ni4 0.00159 -0.00209 -0.00020
Cu1 0.00060 -0.00057 -0.00109
Cu2 -0.02559 0.00164 0.01762
Cu3 -0.00124 -0.00068 0.00081
Cu4 -0.00080 -0.00051 -0.00008
Zn1 0.00110 0.00007 -0.00115
Zn2 -0.01139 0.00314 -0.00261
Zn3 0.00090 -0.00116 -0.00122
Zn4 -0.00014 0.00150 -0.00017
Zn5 0.00390 0.00198 0.00171
Zn6 0.00339 0.00104 0.00092

Cl12 moved by -0.00481 0.01421 0.00006
Cl1 -0.00091 0.00316 -0.00155
Cl2 -0.00207 0.00603 0.00471
Cl3 0.00024 0.00267 0.00002
Cl4 -0.00030 -0.00015 0.00189
Cl5 0.00636 0.00422 -0.00699
Cl6 -0.00068 -0.00014 0.00128
Cl7 0.00101 -0.00164 -0.00194
Cl8 -0.00013 -0.00035 0.00245
Cl9 0.00037 0.00094 -0.00189
Cl10 -0.00554 0.00459 0.00523
Cl11 0.00013 0.00053 -0.00080
Cl12 0.02448 -0.06847 0.00519
Cl13 -0.00053 0.00161 -0.00117
Cl14 0.00332 0.00258 0.00455
Cl15 -0.00002 0.00203 -0.00008
Cl16 -0.00118 0.00028 0.00140
Cl17 -0.00982 0.01020 -0.00874
Cl18 -0.00058 -0.00050 0.00181
Cl19 0.00383 -0.00186 0.00001
Cl20 0.00029 -0.00034 0.00172
Cl21 -0.00029 0.00109 -0.00063
Cl22 -0.00019 -0.00163 0.00034
Cl23 -0.00036 0.00155 -0.00063
Cl24 -0.00366 -0.00235 0.00054
Cl25 -0.00003 0.00142 -0.00039
Cl26 0.00017 -0.00152 0.00058
Cl27 0.00035 0.00144 -0.00099
Cl28 0.00034 0.00013 0.00081
Cl29 -0.00058 -0.00015 -0.00102
Cl30 -0.00032 -0.00032 0.00207
Cl31 0.00085 -0.00034 -0.00212
Cl32 -0.00048 0.00019 0.00181
Cl33 0.00136 0.00032 -0.00110
Cl34 0.00425 0.00249 0.00467
Cl35 0.00005 0.00155 -0.00088
Cl36 -0.00820 -0.00335 -0.00031
Mn1 0.00075 0.00015 0.00032
Mn2 0.00026 -0.00077 -0.00144
Mn3 0.00145 -0.00105 -0.00117
Mn4 -0.00186 0.00046 0.00037
Ni1 0.00008 -0.00276 -0.00132
Ni2 -0.00382 0.02637 -0.00253
Ni3 0.00010 -0.00041 -0.00166
Ni4 0.00189 -0.00051 -0.00013
Cu1 0.00070 -0.00085 -0.00069
Cu2 -0.00452 0.00753 0.00395
Cu3 -0.00008 -0.00093 -0.00113
Cu4 -0.00070 -0.00067 -0.00021
Zn1 0.00069 -0.00030 -0.00090
Zn2 -0.00847 0.00674 -0.00250
Zn3 0.00122 -0.00142 -0.00119
Zn4 -0.00038 -0.00088 -0.00089
Zn5 0.00013 0.00181 0.00042
Zn6 0.00101 0.00156 0.00087

Cl12 moved by 0.00481 -0.01421 -0.00006
Cl1 0.00054 -0.00013 -0.00012
Cl2 0.00226 -0.00642 -0.00320
Cl3 -0.00056 -0.00102 -0.00171
Cl4 0.00005 -0.00114 0.00163
Cl5 -0.00722 -0.00328 0.00255
Cl6 -0.00068 -0.00021 0.00120
Cl7 -0.00048 0.00170 -0.00078
Cl8 0.00048 -0.00127 0.00179
Cl9 0.00031 0.00080 -0.00233
Cl10 0.00566 -0.00708 -0.00428
Cl11 -0.00022 0.00065 -0.00081
Cl12 -0.02492 0.06877 -0.00359
Cl13 -0.00131 0.00028 -0.00051
Cl14 -0.00333 -0.00558 -0.00259
Cl15 0.00072 0.00109 -0.00035
Cl16 -0.00104 -0.00055 0.00146
Cl17 0.01072 -0.01069 0.00672
Cl18 -0.00068 -0.00054 0.00165
Cl19 -0.00433 0.00240 -0.00429
Cl20 -0.00015 -0.00117 0.00121
Cl21 0.00006 0.00046 -0.00150
Cl22 0.00029 -0.00135 0.00043
Cl23 -0.00032 0.00157 -0.00084
Cl24 0.00389 -0.00001 0.00045
Cl25 -0.00013 0.00081 -0.00060
Cl26 0.00049 -0.00173 0.00061
Cl27 -0.00025 0.00066 -0.00103
Cl28 -0.00009 -0.00072 0.00068
Cl29 0.00035 0.00130 -0.00103
Cl30 -0.00020 -0.00036 0.00197
Cl31 0.00027 0.00075 -0.00177
Cl32 -0.00034 -0.00077 0.00118
Cl33 0.00071 -0.00028 -0.00204
Cl34 -0.00493 -0.00478 -0.00232
Cl35 -0.00002 0.00147 -0.00090
Cl36 0.00897 0.00091 0.00244
Mn1 -0.00195 0.00073 0.00247
Mn2 0.00058 -0.00072 -0.00131
Mn3 0.00110 0.00002 -0.00126
Mn4 0.00035 0.00040 0.00228
Ni1 -0.00056 0.00135 -0.00010
Ni2 0.00325 -0.02825 0.00219
Ni3 -0.00015 0.00040 -0.00101
Ni4 -0.00326 -0.00061 0.00132
Cu1 0.00090 -0.00028 -0.00109
Cu2 0.00487 -0.00622 -0.00202
Cu3 0.00086 0.00110 0.00254
Cu4 -0.00053 -0.00038 -0.00017
Zn1 0.00120 -0.00023 -0.00093
Zn2 0.00708 -0.00160 0.00658
Zn3 0.00050 -0.00057 -0.00138
Zn4 0.00086 0.00178 0.00055
Zn5 0.00294 -0.00172 0.00067
Zn6 -0.00262 0.00026 0.00133

Cl12 moved by -0.00438 -0.00620 0.01294
Cl1 0.00039 0.00056 -0.00025
Cl2 0.00003 0.00243 0.00110
Cl3 0.00035 0.00099 -0.00218
Cl4 -0.00015 -0.00078 0.00202
Cl5 -0.00783 -0.01364 0.00128
Cl6 -0.00086 -0.00021 0.00157
Cl7 0.00255 0.00005 -0.00417
Cl8 -0.00009 -0.00071 0.00230
Cl9 0.00022 0.00085 -0.00197
Cl10 -0.00161 0.00307 0.00121
Cl11 0.00041 0.00051 0.00235
Cl12 0.02543 0.03369 -0.08198
Cl13 -0.00156 -0.00020 -0.00011
Cl14 -0.00005 -0.00173 -0.00084
Cl15 0.00023 0.00153 -0.00052
Cl16 -0.00078 -0.00017 0.00156
Cl17 0.00644 -0.00712 0.00104
Cl18 -0.00052 -0.00061 0.00196
Cl19 0.00198 0.00285 0.02015
Cl20 0.00001 -0.00085 0.00176
Cl21 -0.00028 0.00101 -0.00089
Cl22 -0.00018 -0.00162 0.00028
Cl23 -0.00045 0.00154 -0.00053
Cl24 -0.00444 -0.00054 -0.00080
Cl25 -0.00008 0.00109 -0.00052
Cl26 0.00009 -0.00172 0.00054
Cl27 -0.00016 0.00079 -0.00150
Cl28 -0.00008 -0.00038 0.00114
Cl29 -0.00070 0.00092 -0.00116
Cl30 -0.00019 -0.00032 0.00214
Cl31 0.00055 0.00031 -0.00242
Cl32 -0.00015 -0.00029 0.00159
Cl33 0.00125 0.00025 -0.00162
Cl34 0.00038 0.00019 0.00028
Cl35 0.00023 0.00152 -0.00097
Cl36 -0.00762 -0.00092 -0.00389
Mn1 -0.00031 0.00077 0.00140
Mn2 0.00100 -0.00057 -0.00219
Mn3 0.00115 -0.00058 -0.00163
Mn4 -0.00055 0.00043 0.00165
Ni1 -0.00053 -0.00140 -0.00030
Ni2 -0.00343 -0.01919 0.00810
Ni3 0.00034 0.00050 -0.00108
Ni4 -0.00027 -0.00148 0.00194
Cu1 0.00092 -0.00025 -0.00169
Cu2 -0.02605 -0.00042 0.03667
Cu3 -0.00032 -0.00140 0.00104
Cu4 -0.00144 -0.00069 -0.00065
Zn1 0.00144 -0.00004 -0.00158
Zn2 0.01133 0.00172 0.01761
Zn3 0.00026 -0.00116 -0.00171
Zn4 0.00005 0.00005 0.00015
Zn5 0.00283 0.00063 0.00278
Zn6 0.00079 0.00075 0.00156

Cl12 moved by 0.00438 0.00620 -0.01294
Cl1 -0.00075 0.00245 -0.00140
Cl2 0.00024 -0.00300 0.00028
Cl3 -0.00066 0.00068 0.00051
Cl4 -0.00010 -0.00051 0.00149
Cl5 0.00687 0.01433 -0.00565
Cl6 -0.00050 -0.00013 0.00091
Cl7 -0.00203 0.00007 0.00140
Cl8 0.00043 -0.00091 0.00194
Cl9 0.00045 0.00089 -0.00225
Cl10 0.00158 -0.00545 -0.00009
Cl11 -0.00052 0.00066 -0.00412
Cl12 -0.02403 -0.03638 0.08135
Cl13 -0.00026 0.00215 -0.00160
Cl14 -0.00004 -0.00134 0.00273
Cl15 0.00047 0.00160 0.00009
Cl16 -0.00145 -0.00009 0.00128
Cl17 -0.00571 0.00683 -0.00328
Cl18 -0.00074 -0.00043 0.00150
Cl19 -0.00247 -0.00222 -0.02369
Cl20 0.00014 -0.00066 0.00117
Cl21 0.00005 0.00054 -0.00124
Cl22 0.00028 -0.00135 0.00049
Cl23 -0.00022 0.00158 -0.00094
Cl24 0.00466 -0.00185 0.00183
Cl25 -0.00008 0.00114 -0.00047
Cl26 0.00057 -0.00152 0.00065
Cl27 0.00026 0.00131 -0.00052
Cl28 0.00033 -0.00022 0.00034
Cl29 0.00047 0.00022 -0.00089
Cl30 -0.00033 -0.00035 0.00189
Cl31 0.00056 0.00010 -0.00148
Cl32 -0.00067 -0.00029 0.00141
Cl33 0.00081 -0.00021 -0.00152
Cl34 -0.00097 -0.00244 0.00215
Cl35 -0.00020 0.00151 -0.00080
Cl36 0.00838 -0.00150 0.00591
Mn1 -0.00090 0.00010 0.00140
Mn2 -0.00018 -0.00092 -0.00054
Mn3 0.00142 -0.00045 -0.00078
Mn4 -0.00097 0.00043 0.00100
Ni1 0.00006 -0.00001 -0.00113
Ni2 0.00285 0.02000 -0.00860
Ni3 -0.00039 -0.00053 -0.00159
Ni4 -0.00108 0.00036 -0.00077
Cu1 0.00069 -0.00088 -0.00008
Cu2 0.02450 0.00196 -0.03280
Cu3 0.00112 0.00156 0.00039
Cu4 0.00024 -0.00035 0.00028
Zn1 0.00044 -0.00049 -0.00025
Zn2 -0.01232 0.00347 -0.01348
Zn3 0.00146 -0.00083 -0.00084
Zn4 0.00042 0.00085 -0.00051
Zn5 0.00022 -0.00053 -0.00170
Zn6 -0.00239 0.00107 0.00063

Cl13 moved by 0.01500 -0.00001 -0.00001
Cl1 0.02110 -0.00019 -0.00400
Cl2 -0.00006 -0.00023 0.00051
Cl3 0.00053 0.00073 -0.00089
Cl4 -0.00035 -0.00048 0.00151
Cl5 -0.00007 0.00078 -0.00200
Cl6 -0.01186 0.00080 0.00020
Cl7 0.00025 0.00005 -0.00129
Cl8 0.00295 -0.00936 0.00526
Cl9 0.00026 0.00076 -0.00200
Cl10 0.00015 -0.00148 0.00040
Cl11 0.00077 0.00318 0.00093
Cl12 0.00018 -0.00094 0.00047
Cl13 -0.08011 0.00078 -0.00624
Cl14 -0.00055 -0.00151 0.00112
Cl15 0.00139 -0.00252 -0.00205
Cl16 -0.00091 0.00005 0.00140
Cl17 0.00039 -0.00032 -0.00120
Cl18 -0.00101 -0.00058 0.00159
Cl19 -0.00039 0.00014 -0.00208
Cl20 0.00565 0.01196 -0.00328
Cl21 -0.00004 0.00067 -0.00143
Cl22 -0.00119 -0.00136 0.00057
Cl23 0.00190 -0.00473 -0.00511
Cl24 0.00040 -0.00202 0.00104
Cl25 0.01241 0.00179 0.00000
Cl26 0.00033 -0.00168 0.00076
Cl27 0.00215 0.00598 0.00178
Cl28 -0.00003 -0.00011 0.00100
Cl29 -0.00021 0.00058 -0.00079
Cl30 -0.00138 -0.00013 0.00200
Cl31 0.00063 0.00010 -0.00174
Cl32 0.00087 -0.00057 0.00141
Cl33 0.00126 0.00030 -0.00173
Cl34 0.00014 -0.00077 0.00143
Cl35 0.00072 0.00182 -0.00099
Cl36 0.00049 -0.00112 0.00113
Mn1 -0.00063 0.00060 0.00143
Mn2 0.00214 -0.00141 -0.00092
Mn3 0.00002 -0.00062 -0.00018
Mn4 -0.00087 0.00035 0.00120
Ni1 -0.00168 0.00155 -0.00010
Ni2 -0.00069 0.00051 -0.00028
Ni3 0.00973 0.00013 -0.00174
Ni4 -0.00024 0.00060 0.00040
Cu1 0.02789 -0.00153 0.01722
Cu2 0.00022 0.00046 0.00102
Cu3 0.00074 -0.00010 0.00097
Cu4 -0.00103 -0.00124 -0.00054
Zn1 0.01373 0.00015 -0.00659
Zn2 -0.00045 0.00269 0.00186
Zn3 -0.00374 -0.00105 -0.00108
Zn4 -0.00251 -0.00122 -0.00130
Zn5 0.00170 -0.00133 0.00023
Zn6 -0.00109 0.00109 0.00073

Cl13 moved by -0.01500 0.00001 0.00001
Cl1 -0.02198 0.00318 0.00233
Cl2 0.00032 -0.00026 0.00090
Cl3 -0.00083 0.00092 -0.00079
Cl4 0.00009 -0.00081 0.00201
Cl5 -0.00074 0.00014 -0.00249
Cl6 0.01047 -0.00111 0.00246
Cl7 0.00037 0.00002 -0.00150
Cl8 -0.00256 0.00771 -0.00105
Cl9 0.00042 0.00098 -0.00221
Cl10 -0.00015 -0.00089 0.00067
Cl11 -0.00085 -0.00200 -0.00254
Cl12 -0.00052 -0.00201 0.00123
Cl13 0.07919 0.00095 0.00755
Cl14 0.00048 -0.00150 0.00076
Cl15 -0.00067 0.00568 0.00162
Cl16 -0.00131 -0.00032 0.00145
Cl17 0.00028 0.00008 -0.00104
Cl18 -0.00029 -0.00046 0.00189
Cl19 -0.00014 0.00042 -0.00200
Cl20 -0.00550 -0.01326 0.00614
Cl21 -0.00020 0.00088 -0.00069
Cl22 0.00128 -0.00163 0.00018
Cl23 -0.00256 0.00775 0.00359
Cl24 -0.00015 -0.00039 -0.00005
Cl25 -0.01221 0.00046 -0.00097
Cl26 0.00033 -0.00157 0.00043
Cl27 -0.00206 -0.00379 -0.00377
Cl28 0.00028 -0.00049 0.00049
Cl29 -0.00002 0.00058 -0.00126
Cl30 0.00072 -0.00057 0.00188
Cl31 0.00049 0.00032 -0.00215
Cl32 -0.00168 0.00000 0.00159
Cl33 0.00081 -0.00025 -0.00141
Cl34 -0.00077 -0.00151 0.00095
Cl35 -0.00069 0.00119 -0.00078
Cl36 0.00027 -0.00128 0.00098
Mn1 -0.00057 0.00029 0.00135
Mn2 -0.00128 -0.00009 -0.00183
Mn3 0.00254 -0.00042 -0.00224
Mn4 -0.00065 0.00050 0.00144
Ni1 0.00116 -0.00295 -0.00130
Ni2 0.00008 0.00071 -0.00005
Ni3 -0.00973 -0.00018 -0.00094
Ni4 -0.00112 -0.00169 0.00080
Cu1 -0.02796 0.00043 -0.02077
Cu2 0.00018 0.00087 0.00093
Cu3 0.00005 0.00025 0.00045
Cu4 -0.00021 0.00022 0.00015
Zn1 -0.01080 -0.00073 0.00364
Zn2 -0.00092 0.00235 0.00220
Zn3 0.00545 -0.00095 -0.00148
Zn4 0.00298 0.00210 0.00095
Zn5 0.00139 0.00142 0.00088
Zn6 -0.00054 0.00072 0.00145

Cl13 moved by -0.00481 0.01421 0.00006
Cl1 -0.00642 0.00013 -0.00033
Cl2 0.00015 -0.00026 0.00081
Cl3 -0.00041 0.00075 -0.00087
Cl4 -0.00011 -0.00044 0.00233
Cl5 -0.00020 0.00081 -0.00202
Cl6 0.00304 -0.00268 0.00480
Cl7 0.00036 0.00005 -0.00135
Cl8 -0.00870 0.01009 -0.00481
Cl9 0.00026 0.00151 -0.00210
Cl10 -0.00037 -0.00072 0.00064
Cl11 0.00180 0.00271 0.00123
Cl12 0.00033 -0.00077 0.00032
Cl13 0.02447 -0.06064 0.00790
Cl14 0.00015 -0.00159 0.00067
Cl15 -0.00434 0.00771 0.00417
Cl16 -0.00107 -0.00015 0.00162
Cl17 0.00008 0.00039 -0.00087
Cl18 -0.00054 -0.00107 0.00165
Cl19 -0.00032 0.00039 -0.00204
Cl20 0.00719 0.00208 -0.00323
Cl21 -0.00028 0.00124 -0.00082
Cl22 0.00056 0.00028 0.00121
Cl23 -0.00524 0.00936 0.00535
Cl24 -0.00062 0.00018 -0.00017
Cl25 -0.00473 -0.00050 -0.00077
Cl26 0.00034 -0.00163 0.00062
Cl27 0.00426 0.00349 0.00207
Cl28 0.00010 -0.00007 0.00102
Cl29 -0.00014 0.00105 -0.00076
Cl30 0.00064 -0.00217 0.00212
Cl31 0.00057 0.00025 -0.00194
Cl32 -0.00072 -0.00083 0.00151
Cl33 0.00115 0.00029 -0.00164
Cl34 -0.00006 -0.00080 0.00124
Cl35 -0.00020 0.00142 -0.00095
Cl36 0.00049 -0.00098 0.00119
Mn1 -0.00055 0.00003 0.00140
Mn2 -0.00046 -0.00169 -0.00342
Mn3 0.00288 -0.00058 -0.00282
Mn4 -0.00070 0.00028 0.00136
Ni1 0.00217 -0.00062 -0.00138
Ni2 -0.00014 0.00014 -0.00046
Ni3 -0.00281 0.02091 -0.00354
Ni4 -0.00049 -0.00263 0.00017
Cu1 -0.01221 0.00792 -0.00945
Cu2 -0.00008 0.00069 0.00107
Cu3 0.00022 0.00008 0.00070
Cu4 -0.00129 -0.00028 -0.00102
Zn1 0.00137 0.00372 -0.00228
Zn2 -0.00074 0.00207 0.00237
Zn3 0.00189 -0.00028 -0.00129
Zn4 -0.00093 0.00171 -0.00036
Zn5 0.00091 -0.00092 -0.00012
Zn6 -0.00049 0.00058 0.00127

Cl13 moved by 0.00481 -0.01421 -0.00006
Cl1 0.00611 0.00279 -0.00133
Cl2 0.00011 -0.00024 0.00060
Cl3 0.00011 0.00090 -0.00082
Cl4 -0.00014 -0.00084 0.00118
Cl5 -0.00060 0.00010 -0.00248
Cl6 -0.00442 0.00238 -0.00214
Cl7 0.00026 0.00001 -0.00145
Cl8 0.00885 -0.01145 0.00885
Cl9 0.00041 0.00023 -0.00211
Cl10 0.00036 -0.00164 0.00044
Cl11 -0.00193 -0.00154 -0.00288
Cl12 -0.00068 -0.00218 0.00139
Cl13 -0.02638 0.05997 -0.00949
Cl14 -0.00022 -0.00141 0.00123
Cl15 0.00493 -0.00445 -0.00449
Cl16 -0.00115 -0.00012 0.00124
Cl17 0.00058 -0.00063 -0.00136
Cl18 -0.00072 0.00004 0.00181
Cl19 -0.00021 0.00016 -0.00205
Cl20 -0.00700 -0.00365 0.00612
Cl21 0.00005 0.00030 -0.00132
Cl22 -0.00044 -0.00326 -0.00044
Cl23 0.00471 -0.00642 -0.00699
Cl24 0.00091 -0.00261 0.00119
Cl25 0.00458 0.00274 -0.00022
Cl26 0.00033 -0.00162 0.00057
Cl27 -0.00414 -0.00141 -0.00407
Cl28 0.00015 -0.00052 0.00047
Cl29 -0.00008 0.00010 -0.00128
Cl30 -0.00119 0.00147 0.00188
Cl31 0.00055 0.00017 -0.00196
Cl32 -0.00010 0.00025 0.00149
Cl33 0.00092 -0.00025 -0.00149
Cl34 -0.00056 -0.00148 0.00113
Cl35 0.00024 0.00161 -0.00082
Cl36 0.00027 -0.00142 0.00092
Mn1 -0.00066 0.00086 0.00139
Mn2 0.00133 0.00016 0.00068
Mn3 -0.00034 -0.00047 0.00041
Mn4 -0.00082 0.00058 0.00127
Ni1 -0.00266 -0.00076 -0.00003
Ni2 -0.00046 0.00107 0.00013
Ni3 0.00282 -0.01844 0.00089
Ni4 -0.00088 0.00153 0.00103
Cu1 0.01384 -0.00910 0.00771
Cu2 0.00049 0.00065 0.00088
Cu3 0.00058 0.00007 0.00070
Cu4 0.00006 -0.00078 0.00064
Zn1 0.00060 -0.00420 0.00040
Zn2 -0.00063 0.00298 0.00168
Zn3 -0.00019 -0.00171 -0.00129
Zn4 0.00142 -0.00080 0.00003
Zn5 0.00217 0.00101 0.00123
Zn6 -0.00114 0.00124 0.00091

Cl13 moved by -0.00438 -0.00620 0.01294
Cl1 -0.00476 0.00216 -0.00446
Cl2 0.00004 -0.00024 0.00073
Cl3 -0.00021 0.00073 -0.00092
Cl4 -0.00028 -0.00047 0.00188
Cl5 -0.00042 0.00035 -0.00197
Cl6 0.00279 0.00370 0.02314
Cl7 0.00036 -0.00002 -0.00128
Cl8 0.00527 -0.00787 0.00425
Cl9 0.00050 0.00086 -0.00195
Cl10 -0.00009 -0.00126 0.00027
Cl11 -0.00021 0.00043 -0.00175
Cl12 -0.00096 -0.00248 0.00166
Cl13 0.01590 0.03337 -0.08169
Cl14 -0.00013 -0.00162 0.00464
Cl15 -0.00065 0.00497 0.00020
Cl16 -0.00120 -0.00009 0.00150
Cl17 0.00015 -0.00005 -0.00100
Cl18 -0.00028 -0.00034 0.00132
Cl19 -0.00032 0.00020 -0.00180
Cl20 -0.00934 -0.01519 0.00619
Cl21 -0.00025 0.00075 -0.00086
Cl22 0.00043 -0.00145 -0.00082
Cl23 -0.00125 0.00483 -0.00010
Cl24 0.00074 -0.00201 0.00104
Cl25 -0.00314 0.00147 -0.00174
Cl26 0.00044 -0.00157 0.00070
Cl27 0.00058 0.00242 -0.00189
Cl28 0.00041 -0.00008 0.00078
Cl29 0.00011 0.00053 -0.00098
Cl30 -0.00015 0.00034 0.00002
Cl31 0.00061 0.00024 -0.00176
Cl32 -0.00084 0.00005 0.00134
Cl33 0.00092 -0.00015 -0.00106
Cl34 -0.00048 -0.00137 0.00077
Cl35 -0.00014 0.00144 -0.00092
Cl36 0.00039 -0.00124 0.00099
Mn1 -0.00058 0.00037 0.00100
Mn2 -0.00009 -0.00241 -0.00076
Mn3 0.00168 -0.00051 -0.00132
Mn4 -0.00119 0.00018 0.00072
Ni1 -0.00007 -0.00115 0.00045
Ni2 -0.00002 0.00105 0.00007
Ni3 -0.00329 -0.01557 0.00640
Ni4 -0.00094 -0.00096 0.00100
Cu1 0.01289 -0.00374 0.02714
Cu2 0.00057 0.00074 0.00049
Cu3 0.00100 0.00008 0.00009
Cu4 -0.00041 -0.00051 0.00015
Zn1 -0.01672 -0.00144 0.01596
Zn2 -0.00055 0.00292 0.00127
Zn3 0.00162 -0.00120 -0.00061
Zn4 0.00144 0.00038 0.00198
Zn5 0.00139 -0.00031 0.00087
Zn6 -0.00130 0.00076 0.00067

Cl13 moved by 0.00438 0.00620 -0.01294
Cl1 0.00447 0.00083 0.00278
Cl2 0.00022 -0.00026 0.00068
Cl3 -0.00009 0.00092 -0.00077
Cl4 0.00002 -0.00082 0.00165
Cl5 -0.00039 0.00056 -0.00253
Cl6 -0.00429 -0.00416 -0.02122
Cl7 0.00025 0.00009 -0.00152
Cl8 -0.00498 0.00630 -0.00001
Cl9 0.00018 0.00088 -0.00226
Cl10 0.00008 -0.00111 0.00081
Cl11 0.00013 0.00077 0.00013
Cl12 0.00059 -0.00052 0.00008
Cl13 -0.01868 -0.03180 0.08179
Cl14 0.00006 -0.00139 -0.00256
Cl15 0.00138 -0.00183 -0.00067
Cl16 -0.00102 -0.00017 0.00135
Cl17 0.00051 -0.00019 -0.00124
Cl18 -0.00102 -0.00069 0.00217
Cl19 -0.00022 0.00036 -0.00228
Cl20 0.00974 0.01405 -0.00338
Cl21 0.00000 0.00080 -0.00126
Cl22 -0.00033 -0.00154 0.00158
Cl23 0.00056 -0.00168 -0.00134
Cl24 -0.00047 -0.00040 -0.00005
Cl25 0.00294 0.00075 0.00074
Cl26 0.00023 -0.00168 0.00050
Cl27 -0.00052 -0.00034 -0.00017
Cl28 -0.00016 -0.00051 0.00072
Cl29 -0.00034 0.00061 -0.00107
Cl30 -0.00043 -0.00102 0.00399
Cl31 0.00051 0.00018 -0.00213
Cl32 0.00002 -0.00064 0.00166
Cl33 0.00115 0.00020 -0.00207
Cl34 -0.00015 -0.00091 0.00161
Cl35 0.00017 0.00159 -0.00086
Cl36 0.00037 -0.00117 0.00112
Mn1 -0.00062 0.00051 0.00178
Mn2 0.00092 0.00090 -0.00201
Mn3 0.00088 -0.00054 -0.00112
Mn4 -0.00035 0.00068 0.00191
Ni1 -0.00043 -0.00026 -0.00184
Ni2 -0.00059 0.00018 -0.00040
Ni3 0.00324 0.01596 -0.00892
Ni4 -0.00043 -0.00013 0.00020
Cu1 -0.01179 0.00246 -0.02920
Cu2 -0.00015 0.00060 0.00145
Cu3 -0.00019 0.00006 0.00131
Cu4 -0.00081 -0.00054 -0.00054
Zn1 0.02009 0.00067 -0.01881
Zn2 -0.00083 0.00214 0.00278
Zn3 0.00011 -0.00079 -0.00195
Zn4 -0.00096 0.00055 -0.00231
Zn5 0.00171 0.00040 0.00024
Zn6 -0.00033 0.00106 0.00151

Cl14 moved by 0.01500 -0.00001 -0.00001
Cl1 -0.00035 0.00146 -0.00064
Cl2 0.02383 -0.00116 0.00185
Cl3 -0.00009 0.00089 -0.00075
Cl4 0.00051 -0.00073 0.00163
Cl5 0.00002 0.00076 -0.00205
Cl6 -0.00040 -0.00004 0.00113
Cl7 0.00161 -0.00002 -0.00151
Cl8 0.00016 -0.00082 0.00210
Cl9 0.00128 0.00128 -0.00143
Cl10 -0.00025 -0.00126 0.00058
Cl11 -0.00027 0.00044 -0.00063
Cl12 0.00153 0.00258 0.00337
Cl13 -0.00144 0.00096 -0.00110
Cl14 -0.08051 -0.00146 -0.00526
Cl15 0.00061 0.00074 0.00017
Cl16 -0.00083 -0.00470 -0.00087
Cl17 -0.00029 -0.00023 -0.00103
Cl18 -0.00066 -0.00071 0.00147
Cl19 0.00401 0.01054 -0.00491
Cl20 0.00007 -0.00073 0.00126
Cl21 -0.00240 0.00075 0.00018
Cl22 0.00018 -0.00167 0.00012
Cl23 -0.00015 0.00161 -0.00088
Cl24 0.00242 -0.00572 -0.00225
Cl25 -0.00003 0.00114 -0.00071
Cl26 0.01182 -0.00226 0.00003
Cl27 0.00072 0.00209 -0.00175
Cl28 0.00082 0.00358 0.00374
Cl29 0.00027 0.00026 -0.00121
Cl30 -0.00034 -0.00036 0.00226
Cl31 0.00527 -0.00841 0.00233
Cl32 -0.00049 -0.00021 0.00154
Cl33 -0.00840 -0.00019 -0.00230
Cl34 -0.00004 -0.00081 0.00121
Cl35 0.00002 0.00130 -0.00118
Cl36 0.00117 -0.00121 0.00112
Mn1 -0.00442 0.00021 0.00198
Mn2 -0.00022 -0.00133 -0.00197
Mn3 0.00048 -0.00032 -0.00056
Mn4 0.01942 0.00054 0.01709
Ni1 -0.00030 -0.00055 -0.00082
Ni2 0.00015 -0.00032 -0.00015
Ni3 0.00019 -0.00004 -0.00109
Ni4 -0.00020 0.00092 0.00055
Cu1 0.00103 -0.00051 -0.00092
Cu2 -0.00204 -0.00060 0.00001
Cu3 0.02173 -0.00064 -0.01216
Cu4 0.00103 0.00018 -0.00013
Zn1 0.00092 -0.00046 -0.00053
Zn2 0.00480 0.00356 0.00177
Zn3 0.00086 -0.00066 -0.00127
Zn4 0.00003 0.00012 0.00012
Zn5 0.00089 -0.00044 0.00060
Zn6 -0.00372 0.00263 0.00187

Cl14 moved by -0.01500 0.00001 0.00001
Cl1 0.00001 0.00151 -0.00099
Cl2 -0.02432 0.00072 -0.00043
Cl3 -0.00022 0.00076 -0.00094
Cl4 -0.00077 -0.00055 0.00190
Cl5 -0.00082 0.00015 -0.00244
Cl6 -0.00096 -0.00031 0.00135
Cl7 -0.00098 0.00007 -0.00129
Cl8 0.00018 -0.00080 0.00214
Cl9 -0.00061 0.00046 -0.00279
Cl10 0.00024 -0.00109 0.00051
Cl11 0.00018 0.00074 -0.00099
Cl12 -0.00184 -0.00555 -0.00167
Cl13 -0.00041 0.00092 -0.00055
Cl14 0.08110 -0.00172 0.00441
Cl15 0.00009 0.00239 -0.00062
Cl16 -0.00139 0.00439 0.00370
Cl17 0.00095 -0.00001 -0.00120
Cl18 -0.00061 -0.00033 0.00199
Cl19 -0.00450 -0.00998 0.00085
Cl20 0.00007 -0.00079 0.00167
Cl21 0.00208 0.00083 -0.00221
Cl22 -0.00008 -0.00131 0.00066
Cl23 -0.00053 0.00152 -0.00058
Cl24 -0.00218 0.00328 0.00321
Cl25 -0.00013 0.00108 -0.00028
Cl26 -0.01082 -0.00102 0.00116
Cl27 -0.00061 0.00003 -0.00029
Cl28 -0.00057 -0.00413 -0.00222
Cl29 -0.00050 0.00090 -0.00083
Cl30 -0.00018 -0.00031 0.00177
Cl31 -0.00417 0.00871 -0.00618
Cl32 -0.00033 -0.00038 0.00146
Cl33 0.01057 0.00022 -0.00093
Cl34 -0.00058 -0.00147 0.00117
Cl35 0.00002 0.00173 -0.00059
Cl36 -0.00040 -0.00120 0.00099
Mn1 0.00322 0.00069 0.00079
Mn2 0.00108 -0.00017 -0.00080
Mn3 0.00206 -0.00075 -0.00186
Mn4 -0.01997 0.00042 -0.01314
Ni1 -0.00019 -0.00085 -0.00059
Ni2 -0.00075 0.00151 -0.00019
Ni3 -0.00023 0.00004 -0.00157
Ni4 -0.00116 -0.00203 0.00063
Cu1 0.00057 -0.00062 -0.00087
Cu2 0.00241 0.00194 0.00193
Cu3 -0.02224 0.00092 0.01496
Cu4 -0.00224 -0.00124 -0.00025
Zn1 0.00099 -0.00007 -0.00130
Zn2 -0.00614 0.00152 0.00230
Zn3 0.00085 -0.00133 -0.00130
Zn4 0.00044 0.00079 -0.00046
Zn5 0.00220 0.00052 0.00050
Zn6 0.00210 -0.00078 0.00032

Cl14 moved by -0.00481 0.01421 0.00006
Cl1 -0.00013 0.00154 -0.00084
Cl2 -0.01090 -0.00227 -0.00049
Cl3 -0.00019 0.00112 -0.00084
Cl4 -0.00037 -0.00051 0.00180
Cl5 -0.00021 0.00088 -0.00222
Cl6 -0.00048 0.00020 0.00123
Cl7 -0.00005 -0.00071 -0.00132
Cl8 0.00015 -0.00078 0.00213
Cl9 0.00040 0.00043 -0.00224
Cl10 -0.00004 -0.00069 0.00071
Cl11 0.00034 0.00090 -0.00034
Cl12 0.00505 0.00324 0.00465
Cl13 -0.00076 0.00085 -0.00090
Cl14 0.02606 -0.05485 0.00938
Cl15 -0.00059 0.00346 -0.00124
Cl16 -0.00290 0.00592 0.00532
Cl17 0.00046 -0.00005 -0.00095
Cl18 -0.00083 -0.00002 0.00187
Cl19 0.00858 0.00463 -0.00826
Cl20 0.00006 -0.00075 0.00147
Cl21 0.00050 -0.00058 -0.00172
Cl22 -0.00021 -0.00088 0.00070
Cl23 -0.00035 0.00168 -0.00043
Cl24 -0.00626 0.00525 0.00579
Cl25 -0.00010 0.00110 -0.00040
Cl26 -0.00259 -0.00318 0.00036
Cl27 0.00072 0.00200 -0.00167
Cl28 0.00242 0.00228 0.00320
Cl29 -0.00051 0.00141 -0.00085
Cl30 -0.00033 0.00012 0.00191
Cl31 -0.01079 0.00863 -0.01024
Cl32 -0.00040 -0.00030 0.00149
Cl33 0.00485 -0.00186 0.00132
Cl34 -0.00006 -0.00061 0.00147
Cl35 -0.00018 0.00195 -0.00037
Cl36 0.00045 -0.00122 0.00106
Mn1 0.00129 0.00138 0.00101
Mn2 -0.00059 -0.00084 -0.00233
Mn3 0.00276 -0.00096 -0.00248
Mn4 -0.01021 0.00403 -0.00514
Ni1 0.00016 -0.00099 -0.00045
Ni2 -0.00038 -0.00077 -0.00045
Ni3 -0.00015 -0.00035 -0.00096
Ni4 -0.00082 -0.00304 0.00030
Cu1 0.00071 -0.00068 -0.00085
Cu2 -0.00110 0.00196 0.00071
Cu3 -0.00389 0.00691 0.00303
Cu4 -0.00135 -0.00173 -0.00213
Zn1 0.00083 -0.00023 -0.00092
Zn2 -0.00304 0.01785 0.00093
Zn3 0.00101 -0.00160 -0.00119
Zn4 -0.00006 0.00042 -0.00002
Zn5 0.00170 -0.00073 0.00015
Zn6 0.00227 0.00104 0.00026

Cl14 moved by 0.00481 -0.01421 -0.00006
Cl1 -0.00022 0.00143 -0.00079
Cl2 0.01115 0.00173 0.00192
Cl3 -0.00012 0.00053 -0.00085
Cl4 0.00011 -0.00078 0.00172
Cl5 -0.00060 0.00003 -0.00227
Cl6 -0.00088 -0.00055 0.00126
Cl7 0.00067 0.00077 -0.00148
Cl8 0.00019 -0.00084 0.00211
Cl9 0.00026 0.00131 -0.00199
Cl10 0.00002 -0.00166 0.00037
Cl11 -0.00043 0.00027 -0.00128
Cl12 -0.00547 -0.00623 -0.00301
Cl13 -0.00109 0.00104 -0.00076
Cl14 -0.02596 0.05434 -0.00764
Cl15 0.00125 -0.00027 0.00075
Cl16 0.00063 -0.00612 -0.00240
Cl17 0.00020 -0.00014 -0.00127
Cl18 -0.00044 -0.00102 0.00159
Cl19 -0.00924 -0.00406 0.00429
Cl20 0.00009 -0.00076 0.00146
Cl21 -0.00081 0.00212 -0.00034
Cl22 0.00031 -0.00210 0.00007
Cl23 -0.00033 0.00145 -0.00104
Cl24 0.00669 -0.00779 -0.00497
Cl25 -0.00006 0.00113 -0.00059
Cl26 0.00324 -0.00004 0.00085
Cl27 -0.00061 0.00010 -0.00036
Cl28 -0.00214 -0.00287 -0.00168
Cl29 0.00028 -0.00026 -0.00119
Cl30 -0.00019 -0.00079 0.00212
Cl31 0.01220 -0.00841 0.00660
Cl32 -0.00042 -0.00029 0.00151
Cl33 -0.00275 0.00189 -0.00461
Cl34 -0.00057 -0.00167 0.00091
Cl35 0.00022 0.00107 -0.00140
Cl36 0.00032 -0.00119 0.00105
Mn1 -0.00248 -0.00050 0.00179
Mn2 0.00144 -0.00065 -0.00042
Mn3 -0.00021 -0.00009 0.00006
Mn4 0.00860 -0.00309 0.00774
Ni1 -0.00064 -0.00041 -0.00096
Ni2 -0.00023 0.00198 0.00011
Ni3 0.00010 0.00034 -0.00170
Ni4 -0.00054 0.00194 0.00087
Cu1 0.00090 -0.00045 -0.00094
Cu2 0.00149 -0.00062 0.00123
Cu3 0.00453 -0.00677 -0.00154
Cu4 0.00012 0.00070 0.00175
Zn1 0.00106 -0.00030 -0.00092
Zn2 0.00163 -0.01513 0.00313
Zn3 0.00070 -0.00039 -0.00137
Zn4 0.00054 0.00049 -0.00032
Zn5 0.00138 0.00082 0.00095
Zn6 -0.00391 0.00076 0.00194

Cl14 moved by -0.00438 -0.00620 0.01294
Cl1 0.00003 0.00153 -0.00089
Cl2 -0.00774 0.00070 -0.00396
Cl3 -0.00018 0.00084 -0.00086
Cl4 -0.00031 -0.00068 0.00170
Cl5 -0.00059 0.00022 -0.00266
Cl6 -0.00088 -0.00018 0.00174
Cl7 -0.00020 0.00039 -0.00146
Cl8 0.00027 -0.00083 0.00234
Cl9 0.00034 0.00100 -0.00224
Cl10 0.00029 -0.00121 0.00065
Cl11 0.00016 0.00080 -0.00080
Cl12 0.00056 -0.00076 -0.00025
Cl13 -0.00063 0.00076 0.00278
Cl14 0.02004 0.02893 -0.07627
Cl15 0.00108 0.00046 0.00052
Cl16 -0.00123 0.00257 0.00204
Cl17 0.00064 -0.00001 -0.00157
Cl18 -0.00067 -0.00054 0.00200
Cl19 -0.00929 -0.01275 0.00207
Cl20 -0.00006 -0.00088 0.00187
Cl21 0.00155 0.00118 -0.00332
Cl22 -0.00014 -0.00147 0.00055
Cl23 -0.00045 0.00160 -0.00052
Cl24 -0.00172 0.00231 0.00105
Cl25 -0.00023 0.00113 -0.00022
Cl26 -0.00360 -0.00093 -0.00071
Cl27 -0.00113 -0.00069 0.00020
Cl28 0.00015 -0.00049 -0.00061
Cl29 -0.00028 0.00043 -0.00144
Cl30 0.00006 -0.00034 0.00219
Cl31 0.00685 -0.00498 0.00009
Cl32 -0.00031 -0.00040 0.00172
Cl33 0.00338 0.00221 0.01625
Cl34 -0.00050 -0.00139 0.00151
Cl35 -0.00014 0.00179 -0.00067
Cl36 -0.00010 -0.00127 0.00092
Mn1 0.00069 0.00024 0.00185
Mn2 0.00056 -0.00087 -0.00117
Mn3 0.00161 -0.00032 -0.00131
Mn4 0.01542 0.00048 0.01899
Ni1 -0.00077 -0.00090 -0.00116
Ni2 -0.00048 0.00039 0.00006
Ni3 0.00001 0.00045 -0.00228
Ni4 -0.00095 -0.00120 0.00104
Cu1 -0.00006 -0.00085 -0.00144
Cu2 0.00140 0.00086 0.00319
Cu3 -0.02393 -0.00070 0.03316
Cu4 -0.00128 -0.00185 -0.00006
Zn1 0.00156 -0.00015 -0.00184
Zn2 -0.00217 -0.01508 0.00627
Zn3 0.00075 -0.00112 -0.00179
Zn4 0.00083 0.00064 -0.00101
Zn5 0.00197 0.00091 0.00083
Zn6 -0.00016 -0.00001 0.00297

Cl14 moved by 0.00438 0.00620 -0.01294
Cl1 -0.00038 0.00144 -0.00073
Cl2 0.00805 -0.00119 0.00529
Cl3 -0.00012 0.00081 -0.00083
Cl4 0.00006 -0.00061 0.00182
Cl5 -0.00022 0.00070 -0.00183
Cl6 -0.00048 -0.00018 0.00073
Cl7 0.00081 -0.00033 -0.00133
Cl8 0.00007 -0.00079 0.00189
Cl9 0.00031 0.00073 -0.00198
Cl10 -0.00030 -0.00113 0.00043
Cl11 -0.00025 0.00036 -0.00082
Cl12 -0.00085 -0.00214 0.00199
Cl13 -0.00124 0.00113 -0.00462
Cl14 -0.01859 -0.03188 0.07629
Cl15 -0.00040 0.00270 -0.00098
Cl16 -0.00099 -0.00289 0.00079
Cl17 0.00003 -0.00022 -0.00065
Cl18 -0.00059 -0.00050 0.00146
Cl19 0.00857 0.01306 -0.00604
Cl20 0.00021 -0.00063 0.00105
Cl21 -0.00185 0.00041 0.00123
Cl22 0.00024 -0.00149 0.00022
Cl23 -0.00022 0.00152 -0.00095
Cl24 0.00193 -0.00471 -0.00002
Cl25 0.00007 0.00109 -0.00077
Cl26 0.00425 -0.00234 0.00194
Cl27 0.00128 0.00287 -0.00228
Cl28 0.00008 -0.00014 0.00209
Cl29 0.00005 0.00073 -0.00059
Cl30 -0.00059 -0.00033 0.00183
Cl31 -0.00568 0.00537 -0.00399
Cl32 -0.00051 -0.00019 0.00127
Cl33 -0.00125 -0.00210 -0.01897
Cl34 -0.00012 -0.00088 0.00086
Cl35 0.00018 0.00123 -0.00111
Cl36 0.00087 -0.00113 0.00120
Mn1 -0.00187 0.00065 0.00094
Mn2 0.00029 -0.00061 -0.00158
Mn3 0.00093 -0.00073 -0.00110
Mn4 -0.01659 0.00054 -0.01636
Ni1 0.00030 -0.00051 -0.00024
Ni2 -0.00012 0.00081 -0.00040
Ni3 -0.00005 -0.00047 -0.00037
Ni4 -0.00041 0.00007 0.00014
Cu1 0.00169 -0.00027 -0.00034
Cu2 -0.00101 0.00048 -0.00124
Cu3 0.02290 0.00118 -0.02998
Cu4 0.00006 0.00081 -0.00030
Zn1 0.00032 -0.00038 0.00002
Zn2 0.00085 0.01971 -0.00244
Zn3 0.00097 -0.00087 -0.00076
Zn4 -0.00037 0.00027 0.00068
Zn5 0.00112 -0.00085 0.00026
Zn6 -0.00144 0.00182 -0.00079

Cl15 moved by 0.01500 -0.00001 -0.00001
Cl1 0.00122 0.00644 0.00262
Cl2 0.00091 0.00127 -0.00046
Cl3 0.01324 0.00053 -0.00054
Cl4 -0.00016 -0.00065 0.00164
Cl5 0.00033 0.00054 -0.00228
Cl6 -0.00082 -0.00030 0.00096
Cl7 0.00059 0.00033 -0.00127
Cl8 -0.00592 -0.00084 0.00213
Cl9 0.00031 0.00088 -0.00200
Cl10 0.00458 -0.01091 0.00474
Cl11 -0.00004 0.00057 -0.00057
Cl12 0.00012 -0.00177 0.00066
Cl13 0.00010 -0.00362 -0.00385
Cl14 0.00023 -0.00240 0.00148
Cl15 -0.08427 0.00132 0.00379
Cl16 -0.00131 -0.00011 0.00166
Cl17 0.00242 -0.00540 -0.00377
Cl18 -0.00037 -0.00051 0.00167
Cl19 -0.00008 0.00001 -0.00228
Cl20 0.00105 -0.00153 -0.00010
Cl21 -0.00011 0.00074 -0.00122
Cl22 0.00467 0.00841 -0.00395
Cl23 -0.00030 0.00138 -0.00097
Cl24 -0.00142 -0.00128 0.00052
Cl25 0.00072 0.00108 -0.00056
Cl26 0.00039 -0.00166 0.00065
Cl27 0.01494 0.00131 -0.00141
Cl28 0.00006 -0.00030 0.00085
Cl29 0.00158 0.00544 0.00142
Cl30 -0.00040 -0.00028 0.00230
Cl31 0.00034 0.00016 -0.00183
Cl32 0.00066 0.00040 0.00299
Cl33 0.00108 0.00004 -0.00152
Cl34 0.00085 -0.00110 0.00118
Cl35 0.00027 0.00181 -0.00081
Cl36 0.00078 -0.00091 0.00119
Mn1 -0.00064 0.00026 0.00156
Mn2 0.00045 -0.00042 -0.00143
Mn3 0.00134 -0.00067 -0.00099
Mn4 -0.00099 0.00058 0.00106
Ni1 0.01826 -0.00214 0.01071
Ni2 -0.00231 0.00195 0.00056
Ni3 0.02186 0.00120 -0.01610
Ni4 0.00915 -0.00057 0.00062
Cu1 0.00246 -0.00046 -0.00096
Cu2 -0.00025 0.00050 0.00103
Cu3 0.00064 0.00016 0.00079
Cu4 -0.00069 -0.00063 -0.00037
Zn1 0.00006 0.00051 -0.00028
Zn2 -0.00034 0.00399 0.00205
Zn3 0.00002 -0.00184 -0.00196
Zn4 -0.00408 0.00035 -0.00001
Zn5 -0.00068 -0.00165 -0.00040
Zn6 -0.00052 -0.00022 0.00110

Cl15 moved by -0.01500 0.00001 0.00001
Cl1 -0.00156 -0.00352 -0.00426
Cl2 -0.00066 -0.00180 0.00189
Cl3 -0.01396 0.00113 -0.00117
Cl4 -0.00009 -0.00064 0.00189
Cl5 -0.00113 0.00039 -0.00221
Cl6 -0.00054 -0.00005 0.00152
Cl7 0.00002 -0.00026 -0.00152
Cl8 0.00626 -0.00079 0.00229
Cl9 0.00036 0.00086 -0.00221
Cl10 -0.00458 0.00865 -0.00372
Cl11 -0.00006 0.00060 -0.00105
Cl12 -0.00044 -0.00118 0.00103
Cl13 -0.00196 0.00546 0.00216
Cl14 -0.00029 -0.00063 0.00044
Cl15 0.08491 0.00185 -0.00129
Cl16 -0.00091 -0.00015 0.00117
Cl17 -0.00175 0.00524 0.00157
Cl18 -0.00089 -0.00053 0.00180
Cl19 -0.00046 0.00055 -0.00181
Cl20 -0.00093 0.00001 0.00300
Cl21 -0.00012 0.00081 -0.00091
Cl22 -0.00458 -0.01128 0.00464
Cl23 -0.00038 0.00175 -0.00050
Cl24 0.00168 -0.00111 0.00045
Cl25 -0.00088 0.00113 -0.00044
Cl26 0.00028 -0.00160 0.00055
Cl27 -0.01440 0.00078 -0.00064
Cl28 0.00018 -0.00029 0.00065
Cl29 -0.00182 -0.00422 -0.00344
Cl30 -0.00012 -0.00039 0.00173
Cl31 0.00078 0.00026 -0.00207
Cl32 -0.00147 -0.00100 -0.00002
Cl33 0.00099 0.00001 -0.00161
Cl34 -0.00148 -0.00118 0.00120
Cl35 -0.00023 0.00122 -0.00097
Cl36 -0.00002 -0.00149 0.00093
Mn1 -0.00056 0.00064 0.00123
Mn2 0.00041 -0.00108 -0.00133
Mn3 0.00121 -0.00037 -0.00143
Mn4 -0.00054 0.00028 0.00158
Ni1 -0.02005 0.00071 -0.01355
Ni2 0.00169 -0.00075 -0.00090
Ni3 -0.02055 -0.00126 0.01192
Ni4 -0.01053 -0.00070 0.00054
Cu1 -0.00085 -0.00068 -0.00082
Cu2 0.00066 0.00084 0.00092
Cu3 0.00015 -0.00001 0.00061
Cu4 -0.00053 -0.00042 -0.00002
Zn1 0.00185 -0.00103 -0.00156
Zn2 -0.00104 0.00105 0.00202
Zn3 0.00168 -0.00014 -0.00060
Zn4 0.00456 0.00056 -0.00028
Zn5 0.00379 0.00172 0.00151
Zn6 -0.00110 0.00204 0.00110

Cl15 moved by -0.00481 0.01421 0.00006
Cl1 0.00359 0.00476 0.00317
Cl2 0.00137 0.00136 -0.00068
Cl3 -0.00356 -0.00032 -0.00117
Cl4 -0.00012 -0.00068 0.00187
Cl5 -0.00066 0.00029 -0.00232
Cl6 -0.00072 0.00010 0.00172
Cl7 0.00053 0.00045 -0.00123
Cl8 0.00219 -0.00267 0.00397
Cl9 0.00039 0.00088 -0.00212
Cl10 -0.01104 0.00868 -0.00817
Cl11 -0.00013 0.00094 -0.00087
Cl12 -0.00058 -0.00102 0.00093
Cl13 -0.00508 0.00708 0.00476
Cl14 -0.00088 0.00034 0.00010
Cl15 0.02723 -0.08350 0.00522
Cl16 -0.00104 -0.00015 0.00138
Cl17 -0.00569 0.00652 0.00407
Cl18 -0.00068 -0.00049 0.00185
Cl19 -0.00056 0.00084 -0.00175
Cl20 -0.00095 -0.00179 0.00229
Cl21 -0.00011 0.00080 -0.00110
Cl22 0.00829 0.00206 -0.00566
Cl23 -0.00057 0.00220 -0.00049
Cl24 0.00056 0.00062 0.00138
Cl25 -0.00029 0.00119 -0.00046
Cl26 0.00043 -0.00130 0.00073
Cl27 -0.00598 -0.00049 -0.00112
Cl28 0.00012 -0.00027 0.00080
Cl29 0.00426 0.00363 0.00216
Cl30 -0.00006 -0.00017 0.00240
Cl31 0.00050 0.00072 -0.00162
Cl32 -0.00013 -0.00181 0.00129
Cl33 0.00095 0.00004 -0.00156
Cl34 -0.00065 -0.00181 0.00120
Cl35 0.00020 0.00196 -0.00075
Cl36 0.00065 -0.00089 0.00107
Mn1 -0.00105 0.00042 0.00154
Mn2 0.00050 -0.00128 -0.00140
Mn3 0.00111 -0.00051 -0.00132
Mn4 -0.00034 0.00009 0.00148
Ni1 -0.01017 0.00812 -0.00701
Ni2 0.00204 0.00086 -0.00067
Ni3 -0.00315 0.00787 0.00079
Ni4 -0.00389 0.03724 -0.00120
Cu1 0.00022 -0.00128 -0.00248
Cu2 0.00032 0.00023 0.00068
Cu3 0.00038 -0.00022 0.00106
Cu4 -0.00051 -0.00065 -0.00022
Zn1 0.00256 -0.00071 -0.00226
Zn2 -0.00024 0.00004 0.00136
Zn3 -0.00020 -0.00077 -0.00229
Zn4 0.00171 0.00113 -0.00027
Zn5 0.00037 0.00162 0.00054
Zn6 -0.00145 -0.00031 0.00041

Cl15 moved by 0.00481 -0.01421 -0.00006
Cl1 -0.00400 -0.00181 -0.00483
Cl2 -0.00114 -0.00187 0.00212
Cl3 0.00327 0.00196 -0.00052
Cl4 -0.00013 -0.00061 0.00166
Cl5 -0.00014 0.00064 -0.00217
Cl6 -0.00064 -0.00044 0.00076
Cl7 0.00008 -0.00039 -0.00157
Cl8 -0.00185 0.00103 0.00041
Cl9 0.00029 0.00085 -0.00209
Cl10 0.01078 -0.01079 0.00900
Cl11 0.00004 0.00023 -0.00074
Cl12 0.00026 -0.00192 0.00076
Cl13 0.00335 -0.00536 -0.00659
Cl14 0.00085 -0.00342 0.00187
Cl15 -0.02650 0.08298 -0.00551
Cl16 -0.00118 -0.00011 0.00147
Cl17 0.00622 -0.00660 -0.00616
Cl18 -0.00058 -0.00055 0.00161
Cl19 0.00002 -0.00028 -0.00233
Cl20 0.00109 0.00028 0.00064
Cl21 -0.00013 0.00075 -0.00102
Cl22 -0.00813 -0.00504 0.00637
Cl23 -0.00010 0.00091 -0.00098
Cl24 -0.00029 -0.00301 -0.00041
Cl25 0.00013 0.00103 -0.00053
Cl26 0.00024 -0.00195 0.00046
Cl27 0.00609 0.00262 -0.00092
Cl28 0.00012 -0.00032 0.00069
Cl29 -0.00445 -0.00249 -0.00418
Cl30 -0.00045 -0.00049 0.00164
Cl31 0.00062 -0.00030 -0.00228
Cl32 -0.00068 0.00121 0.00171
Cl33 0.00112 0.00001 -0.00157
Cl34 0.00003 -0.00048 0.00118
Cl35 -0.00016 0.00107 -0.00102
Cl36 0.00011 -0.00152 0.00104
Mn1 -0.00015 0.00048 0.00124
Mn2 0.00035 -0.00021 -0.00136
Mn3 0.00144 -0.00053 -0.00112
Mn4 -0.00119 0.00076 0.00116
Ni1 0.00968 -0.00958 0.00561
Ni2 -0.00265 0.00037 0.00034
Ni3 0.00321 -0.00787 -0.00350
Ni4 0.00256 -0.03476 0.00242
Cu1 0.00140 0.00013 0.00070
Cu2 0.00010 0.00111 0.00127
Cu3 0.00041 0.00038 0.00034
Cu4 -0.00072 -0.00041 -0.00017
Zn1 -0.00068 0.00017 0.00043
Zn2 -0.00114 0.00501 0.00271
Zn3 0.00191 -0.00123 -0.00027
Zn4 -0.00124 -0.00022 -0.00007
Zn5 0.00273 -0.00154 0.00057
Zn6 -0.00018 0.00214 0.00178

Cl15 moved by -0.00438 -0.00620 0.01294
Cl1 -0.00047 0.00158 -0.00240
Cl2 -0.00176 -0.00324 0.00299
Cl3 -0.00458 0.00124 -0.00287
Cl4 -0.00021 -0.00061 0.00194
Cl5 -0.00053 0.00044 -0.00234
Cl6 -0.00082 0.00014 0.00140
Cl7 0.00017 -0.00008 -0.00106
Cl8 0.00186 0.00073 0.01993
Cl9 0.00041 0.00075 -0.00186
Cl10 0.00630 -0.00774 0.00339
Cl11 0.00023 0.00061 -0.00065
Cl12 -0.00031 -0.00149 0.00053
Cl13 -0.00112 0.00361 -0.00046
Cl14 0.00058 -0.00276 0.00162
Cl15 0.02654 0.04379 -0.08403
Cl16 -0.00073 -0.00014 0.00393
Cl17 -0.00136 0.00450 -0.00034
Cl18 -0.00077 -0.00032 0.00194
Cl19 -0.00063 0.00037 -0.00180
Cl20 -0.00111 0.00034 0.00129
Cl21 -0.00030 0.00075 -0.00068
Cl22 -0.00908 -0.01369 0.00565
Cl23 -0.00040 0.00151 -0.00056
Cl24 0.00065 -0.00111 -0.00091
Cl25 -0.00032 0.00115 -0.00068
Cl26 0.00032 -0.00167 0.00058
Cl27 -0.00358 0.00144 -0.00309
Cl28 0.00025 -0.00029 0.00077
Cl29 0.00037 0.00188 -0.00186
Cl30 -0.00008 -0.00009 0.00198
Cl31 0.00083 0.00025 -0.00180
Cl32 0.00016 0.00035 0.00050
Cl33 0.00111 0.00000 -0.00139
Cl34 -0.00074 -0.00085 0.00091
Cl35 -0.00015 0.00144 -0.00058
Cl36 0.00030 -0.00135 0.00073
Mn1 0.00000 0.00055 0.00058
Mn2 0.00032 -0.00084 -0.00177
Mn3 0.00176 -0.00047 -0.00192
Mn4 -0.00125 0.00032 0.00086
Ni1 0.00925 -0.00400 0.01932
Ni2 0.00005 -0.00005 0.00115
Ni3 -0.02201 -0.00388 0.02731
Ni4 -0.00345 -0.02241 0.00850
Cu1 0.00027 -0.00207 -0.00064
Cu2 0.00053 0.00110 0.00114
Cu3 0.00037 0.00039 -0.00024
Cu4 -0.00127 -0.00070 -0.00066
Zn1 0.00122 -0.00085 -0.00092
Zn2 -0.00091 0.00184 0.00233
Zn3 0.00110 -0.00126 -0.00098
Zn4 0.00144 0.00035 0.00129
Zn5 0.00244 0.00007 0.00257
Zn6 -0.00091 0.00051 0.00135

Cl15 moved by 0.00438 0.00620 -0.01294
Cl1 0.00014 0.00144 0.00080
Cl2 0.00194 0.00261 -0.00149
Cl3 0.00429 0.00043 0.00115
Cl4 -0.00005 -0.00068 0.00159
Cl5 -0.00027 0.00048 -0.00216
Cl6 -0.00053 -0.00049 0.00109
Cl7 0.00043 0.00013 -0.00174
Cl8 -0.00154 -0.00242 -0.01618
Cl9 0.00026 0.00098 -0.00235
Cl10 -0.00638 0.00543 -0.00233
Cl11 -0.00031 0.00057 -0.00097
Cl12 -0.00002 -0.00145 0.00115
Cl13 -0.00076 -0.00170 -0.00117
Cl14 -0.00063 -0.00029 0.00032
Cl15 -0.02734 -0.04100 0.08574
Cl16 -0.00147 -0.00012 -0.00098
Cl17 0.00205 -0.00472 -0.00194
Cl18 -0.00049 -0.00072 0.00153
Cl19 0.00010 0.00018 -0.00229
Cl20 0.00124 -0.00188 0.00167
Cl21 0.00006 0.00080 -0.00144
Cl22 0.00943 0.01105 -0.00506
Cl23 -0.00028 0.00161 -0.00090
Cl24 -0.00040 -0.00129 0.00189
Cl25 0.00016 0.00108 -0.00031
Cl26 0.00035 -0.00158 0.00061
Cl27 0.00361 0.00067 0.00108
Cl28 0.00000 -0.00030 0.00073
Cl29 -0.00063 -0.00075 -0.00023
Cl30 -0.00043 -0.00058 0.00206
Cl31 0.00029 0.00017 -0.00210
Cl32 -0.00098 -0.00095 0.00251
Cl33 0.00096 0.00005 -0.00174
Cl34 0.00012 -0.00144 0.00147
Cl35 0.00019 0.00159 -0.00118
Cl36 0.00046 -0.00106 0.00137
Mn1 -0.00119 0.00034 0.00219
Mn2 0.00052 -0.00065 -0.00099
Mn3 0.00081 -0.00057 -0.00052
Mn4 -0.00029 0.00054 0.00177
Ni1 -0.01011 0.00248 -0.02091
Ni2 -0.00067 0.00127 -0.00147
Ni3 0.02384 0.00370 -0.03170
Ni4 0.00205 0.02172 -0.00712
Cu1 0.00133 0.00093 -0.00117
Cu2 -0.00012 0.00026 0.00082
Cu3 0.00042 -0.00023 0.00163
Cu4 0.00002 -0.00035 0.00027
Zn1 0.00069 0.00032 -0.00092
Zn2 -0.00048 0.00322 0.00174
Zn3 0.00060 -0.00074 -0.00159
Zn4 -0.00096 0.00056 -0.00162
Zn5 0.00067 0.00003 -0.00146
Zn6 -0.00071 0.00132 0.00085

Cl16 moved by 0.01500 -0.00001 -0.00001
Cl1 -0.00037 0.00176 -0.00048
Cl2 0.00142 0.00253 0.00241
Cl3 -0.00012 0.00081 -0.00071
Cl4 0.00925 0.00035 0.00238
Cl5 -0.00016 0.00047 -0.00220
Cl6 0.00022 0.00007 0.00114
Cl7 0.00065 0.00036 -0.00126
Cl8 0.00039 -0.00055 0.00214
Cl9 0.00144 0.00054 -0.00220
Cl10 0.00004 -0.00125 0.00071
Cl11 0.00004 0.00117 0.00028
Cl12 -0.00022 -0.00156 0.00118
Cl13 -0.00073 0.00105 -0.00082
Cl14 0.00024 -0.00327 0.00006
Cl15 0.00016 0.00156 0.00015
Cl16 -0.10012 -0.00019 -0.00384
Cl17 0.00127 -0.00158 0.00015
Cl18 0.00138 -0.00553 -0.00233
Cl19 -0.00035 0.00045 -0.00183
Cl20 0.00020 -0.00096 0.00105
Cl21 0.00341 0.00865 -0.00370
Cl22 -0.00006 -0.00155 0.00023
Cl23 0.00076 0.00129 -0.00152
Cl24 0.00000 -0.00130 0.00037
Cl25 -0.00039 0.00130 -0.00092
Cl26 0.00088 -0.00174 0.00055
Cl27 0.00000 0.00108 -0.00118
Cl28 0.02485 -0.00343 -0.00185
Cl29 0.00093 0.00263 -0.00260
Cl30 0.00127 0.00350 0.00468
Cl31 0.00059 -0.00004 -0.00207
Cl32 -0.00063 -0.00036 0.00153
Cl33 0.00254 -0.00643 0.00031
Cl34 -0.00030 -0.00121 0.00128
Cl35 -0.00956 0.00224 -0.00111
Cl36 0.00061 -0.00100 0.00110
Mn1 -0.00266 -0.00109 0.00058
Mn2 -0.00389 -0.00080 -0.00149
Mn3 0.02772 0.00105 -0.02017
Mn4 -0.00166 0.00289 0.00195
Ni1 -0.00032 -0.00090 -0.00082
Ni2 -0.00078 0.00066 -0.00056
Ni3 0.00016 -0.00022 -0.00115
Ni4 -0.00027 -0.00039 0.00043
Cu1 0.00012 -0.00134 -0.00132
Cu2 0.00016 0.00000 0.00072
Cu3 0.00328 -0.00014 0.00072
Cu4 0.03608 -0.00247 0.02703
Zn1 -0.00051 -0.00007 0.00015
Zn2 -0.00046 0.00353 0.00192
Zn3 0.00279 -0.00178 -0.00073
Zn4 0.00018 0.00069 -0.00004
Zn5 0.00144 -0.00004 0.00073
Zn6 -0.00094 0.00056 0.00095

Cl16 moved by -0.01500 0.00001 0.00001
Cl1 0.00003 0.00121 -0.00114
Cl2 -0.00114 -0.00306 -0.00101
Cl3 -0.00019 0.00083 -0.00098
Cl4 -0.00975 -0.00166 0.00113
Cl5 -0.00065 0.00045 -0.00230
Cl6 -0.00158 -0.00042 0.00134
Cl7 -0.00004 -0.00029 -0.00154
Cl8 -0.00004 -0.00107 0.00209
Cl9 -0.00077 0.00119 -0.00202
Cl10 -0.00005 -0.00111 0.00037
Cl11 -0.00005 0.00001 -0.00178
Cl12 -0.00012 -0.00138 0.00053
Cl13 -0.00112 0.00084 -0.00085
Cl14 -0.00032 0.00027 0.00185
Cl15 0.00056 0.00156 -0.00057
Cl16 0.09701 0.00013 0.00288
Cl17 -0.00063 0.00138 -0.00241
Cl18 -0.00265 0.00455 0.00584
Cl19 -0.00018 0.00012 -0.00226
Cl20 -0.00006 -0.00055 0.00189
Cl21 -0.00363 -0.00720 0.00160
Cl22 0.00016 -0.00142 0.00054
Cl23 -0.00143 0.00183 0.00004
Cl24 0.00025 -0.00109 0.00061
Cl25 0.00023 0.00092 -0.00007
Cl26 -0.00021 -0.00151 0.00064
Cl27 0.00009 0.00101 -0.00084
Cl28 -0.02387 0.00278 0.00336
Cl29 -0.00116 -0.00145 0.00054
Cl30 -0.00180 -0.00415 -0.00063
Cl31 0.00053 0.00046 -0.00183
Cl32 -0.00019 -0.00023 0.00147
Cl33 -0.00051 0.00648 -0.00345
Cl34 -0.00033 -0.00107 0.00110
Cl35 0.00958 0.00077 -0.00080
Cl36 0.00015 -0.00141 0.00101
Mn1 0.00145 0.00200 0.00222
Mn2 0.00475 -0.00069 -0.00128
Mn3 -0.02661 -0.00212 0.01936
Mn4 0.00017 -0.00204 0.00069
Ni1 -0.00017 -0.00050 -0.00060
Ni2 0.00018 0.00055 0.00023
Ni3 -0.00020 0.00021 -0.00152
Ni4 -0.00111 -0.00072 0.00076
Cu1 0.00149 0.00019 -0.00047
Cu2 0.00025 0.00134 0.00123
Cu3 -0.00251 0.00026 0.00069
Cu4 -0.03547 0.00131 -0.02524
Zn1 0.00241 -0.00046 -0.00199
Zn2 -0.00092 0.00150 0.00214
Zn3 -0.00110 -0.00019 -0.00185
Zn4 0.00030 0.00022 -0.00030
Zn5 0.00165 0.00013 0.00037
Zn6 -0.00068 0.00126 0.00124

Cl16 moved by -0.00481 0.01421 0.00006
Cl1 -0.00033 0.00162 -0.00061
Cl2 0.00291 0.00214 0.00293
Cl3 -0.00016 0.00085 -0.00082
Cl4 -0.00329 -0.00207 0.00143
Cl5 -0.00037 0.00057 -0.00227
Cl6 -0.00087 -0.00036 0.00112
Cl7 0.00044 0.00033 -0.00129
Cl8 0.00037 -0.00047 0.00203
Cl9 0.00024 0.00050 -0.00217
Cl10 0.00002 -0.00114 0.00050
Cl11 0.00037 -0.00147 -0.00100
Cl12 -0.00015 -0.00102 0.00090
Cl13 -0.00081 0.00095 -0.00072
Cl14 -0.00435 0.00355 0.00490
Cl15 0.00044 0.00155 -0.00033
Cl16 0.03027 -0.03798 0.01151
Cl17 -0.00107 0.00159 -0.00261
Cl18 -0.00504 0.00493 0.00712
Cl19 -0.00009 0.00083 -0.00197
Cl20 -0.00021 -0.00011 0.00181
Cl21 0.00722 0.00395 -0.00630
Cl22 0.00002 -0.00142 0.00022
Cl23 -0.00085 0.00121 -0.00044
Cl24 -0.00016 -0.00064 0.00070
Cl25 0.00000 0.00126 0.00008
Cl26 0.00010 -0.00156 0.00067
Cl27 0.00005 0.00103 -0.00095
Cl28 -0.00816 -0.00145 0.00106
Cl29 0.00149 0.00252 -0.00288
Cl30 0.00246 0.00226 0.00489
Cl31 0.00018 0.00075 -0.00194
Cl32 -0.00041 0.00018 0.00159
Cl33 -0.00543 0.01083 -0.00689
Cl34 -0.00035 -0.00109 0.00116
Cl35 0.00288 -0.00069 0.00059
Cl36 0.00059 -0.00086 0.00112
Mn1 -0.00193 0.00134 0.00074
Mn2 0.00140 -0.00003 -0.00117
Mn3 -0.00345 0.00174 0.00245
Mn4 0.00155 0.00040 0.00088
Ni1 -0.00025 -0.00080 -0.00067
Ni2 0.00008 0.00045 0.00012
Ni3 -0.00012 -0.00003 -0.00133
Ni4 -0.00078 -0.00087 0.00102
Cu1 0.00004 -0.00016 -0.00174
Cu2 -0.00003 0.00013 0.00075
Cu3 -0.00110 0.00110 0.00029
Cu4 -0.01623 0.00714 -0.01213
Zn1 0.00254 -0.00035 -0.00256
Zn2 -0.00063 0.00008 0.00195
Zn3 0.00009 -0.00159 -0.00322
Zn4 0.00034 0.00003 -0.00025
Zn5 0.00122 0.00012 0.00090
Zn6 -0.00066 0.00021 0.00087

Cl16 moved by 0.00481 -0.01421 -0.00006
Cl1 -0.00001 0.00134 -0.00101
Cl2 -0.00266 -0.00265 -0.00153
Cl3 -0.00015 0.00080 -0.00086
Cl4 0.00304 0.00078 0.00211
Cl5 -0.00044 0.00035 -0.00223
Cl6 -0.00049 0.00001 0.00136
Cl7 0.00018 -0.00027 -0.00151
Cl8 -0.00003 -0.00115 0.00221
Cl9 0.00043 0.00125 -0.00205
Cl10 -0.00003 -0.00121 0.00058
Cl11 -0.00044 0.00266 -0.00058
Cl12 -0.00019 -0.00192 0.00080
Cl13 -0.00104 0.00093 -0.00095
Cl14 0.00444 -0.00671 -0.00314
Cl15 0.00027 0.00158 -0.00010
Cl16 -0.03262 0.03852 -0.00872
Cl17 0.00169 -0.00177 0.00033
Cl18 0.00366 -0.00587 -0.00352
Cl19 -0.00044 -0.00025 -0.00211
Cl20 0.00035 -0.00140 0.00113
Cl21 -0.00763 -0.00241 0.00430
Cl22 0.00008 -0.00156 0.00055
Cl23 0.00017 0.00190 -0.00103
Cl24 0.00042 -0.00175 0.00028
Cl25 -0.00015 0.00096 -0.00106
Cl26 0.00057 -0.00169 0.00052
Cl27 0.00004 0.00107 -0.00108
Cl28 0.00839 0.00093 0.00046
Cl29 -0.00168 -0.00134 0.00080
Cl30 -0.00294 -0.00294 -0.00082
Cl31 0.00094 -0.00034 -0.00196
Cl32 -0.00041 -0.00077 0.00141
Cl33 0.00767 -0.01109 0.00396
Cl34 -0.00028 -0.00119 0.00121
Cl35 -0.00282 0.00368 -0.00252
Cl36 0.00017 -0.00155 0.00099
Mn1 0.00073 -0.00045 0.00207
Mn2 -0.00053 -0.00146 -0.00158
Mn3 0.00607 -0.00290 -0.00493
Mn4 -0.00308 0.00042 0.00175
Ni1 -0.00023 -0.00061 -0.00074
Ni2 -0.00068 0.00076 -0.00045
Ni3 0.00007 0.00002 -0.00133
Ni4 -0.00059 -0.00024 0.00017
Cu1 0.00157 -0.00096 -0.00005
Cu2 0.00044 0.00120 0.00120
Cu3 0.00185 -0.00159 0.00109
Cu4 0.01501 -0.00802 0.01175
Zn1 -0.00063 -0.00016 0.00072
Zn2 -0.00074 0.00499 0.00210
Zn3 0.00160 -0.00036 0.00065
Zn4 0.00013 0.00088 -0.00009
Zn5 0.00186 -0.00004 0.00020
Zn6 -0.00098 0.00161 0.00132

Cl16 moved by -0.00438 -0.00620 0.01294
Cl1 0.00016 0.00179 -0.00079
Cl2 0.00054 0.00054 0.00023
Cl3 -0.00005 0.00092 -0.00073
Cl4 -0.00228 -0.00059 0.00050
Cl5 -0.00049 0.00047 -0.00227
Cl6 -0.00096 -0.00014 0.00122
Cl7 0.00017 -0.00020 -0.00170
Cl8 0.00003 -0.00089 0.00251
Cl9 -0.00004 0.00107 -0.00230
Cl10 0.00007 -0.00117 0.00074
Cl11 0.00065 0.00146 -0.00240
Cl12 0.00010 -0.00156 0.00094
Cl13 -0.00108 0.00105 -0.00075
Cl14 -0.00022 -0.00013 0.00092
Cl15 0.00061 0.00159 0.00216
Cl16 0.02538 0.02514 -0.09009
Cl17 0.00153 -0.00153 0.00008
Cl18 -0.00163 0.00247 0.00247
Cl19 -0.00007 0.00016 -0.00233
Cl20 -0.00006 -0.00072 0.00171
Cl21 -0.00638 -0.00852 0.00189
Cl22 0.00001 -0.00151 0.00084
Cl23 -0.00071 0.00190 -0.00047
Cl24 0.00010 -0.00133 0.00070
Cl25 -0.00022 0.00143 -0.00027
Cl26 0.00020 -0.00169 0.00053
Cl27 -0.00006 0.00113 -0.00084
Cl28 -0.00582 0.00073 -0.00294
Cl29 -0.00269 -0.00328 0.00199
Cl30 -0.00026 -0.00018 0.00093
Cl31 0.00057 0.00006 -0.00224
Cl32 -0.00021 -0.00028 0.00162
Cl33 0.00487 -0.00642 -0.00003
Cl34 -0.00024 -0.00117 0.00136
Cl35 0.00236 0.00461 0.01750
Cl36 0.00005 -0.00160 0.00142
Mn1 0.00024 0.00056 0.00306
Mn2 0.00114 -0.00080 -0.00041
Mn3 -0.03409 -0.00246 0.02954
Mn4 -0.00072 -0.00019 0.00233
Ni1 -0.00068 -0.00097 -0.00123
Ni2 -0.00081 0.00040 -0.00064
Ni3 0.00044 -0.00003 -0.00194
Ni4 -0.00079 -0.00017 -0.00042
Cu1 0.00111 -0.00072 -0.00061
Cu2 0.00009 0.00052 0.00119
Cu3 -0.00055 -0.00683 0.00242
Cu4 0.01808 -0.00419 0.03414
Zn1 0.00150 -0.00058 -0.00111
Zn2 -0.00089 0.00257 0.00234
Zn3 0.00017 -0.00289 -0.00099
Zn4 0.00018 0.00023 -0.00062
Zn5 0.00229 -0.00002 -0.00037
Zn6 -0.00062 0.00197 0.00130

Cl16 moved by 0.00438 0.00620 -0.01294
Cl1 -0.00051 0.00118 -0.00083
Cl2 -0.00025 -0.00101 0.00121
Cl3 -0.00026 0.00073 -0.00096
Cl4 0.00208 -0.00069 0.00304
Cl5 -0.00031 0.00045 -0.00223
Cl6 -0.00039 -0.00021 0.00127
Cl7 0.00044 0.00027 -0.00110
Cl8 0.00032 -0.00074 0.00172
Cl9 0.00072 0.00067 -0.00192
Cl10 -0.00008 -0.00118 0.00033
Cl11 -0.00067 -0.00028 0.00081
Cl12 -0.00043 -0.00137 0.00076
Cl13 -0.00077 0.00083 -0.00093
Cl14 0.00013 -0.00287 0.00102
Cl15 0.00008 0.00153 -0.00271
Cl16 -0.02639 -0.02556 0.09083
Cl17 -0.00090 0.00133 -0.00234
Cl18 0.00038 -0.00354 0.00097
Cl19 -0.00046 0.00041 -0.00175
Cl20 0.00020 -0.00080 0.00122
Cl21 0.00599 0.00985 -0.00395
Cl22 0.00010 -0.00147 -0.00008
Cl23 0.00008 0.00122 -0.00102
Cl24 0.00015 -0.00105 0.00027
Cl25 0.00006 0.00079 -0.00072
Cl26 0.00047 -0.00156 0.00067
Cl27 0.00016 0.00096 -0.00119
Cl28 0.00598 -0.00134 0.00450
Cl29 0.00257 0.00461 -0.00415
Cl30 -0.00028 -0.00053 0.00309
Cl31 0.00055 0.00036 -0.00165
Cl32 -0.00062 -0.00031 0.00138
Cl33 -0.00277 0.00640 -0.00310
Cl34 -0.00038 -0.00111 0.00102
Cl35 -0.00226 -0.00151 -0.01885
Cl36 0.00073 -0.00079 0.00069
Mn1 -0.00146 0.00031 -0.00028
Mn2 -0.00031 -0.00069 -0.00233
Mn3 0.03451 0.00163 -0.03056
Mn4 -0.00078 0.00104 0.00031
Ni1 0.00021 -0.00043 -0.00017
Ni2 0.00021 0.00081 0.00032
Ni3 -0.00050 0.00003 -0.00071
Ni4 -0.00057 -0.00095 0.00162
Cu1 0.00050 -0.00042 -0.00117
Cu2 0.00031 0.00082 0.00076
Cu3 0.00135 0.00680 -0.00112
Cu4 -0.01847 0.00331 -0.03409
Zn1 0.00039 0.00007 -0.00072
Zn2 -0.00049 0.00246 0.00172
Zn3 0.00155 0.00091 -0.00156
Zn4 0.00029 0.00069 0.00029
Zn5 0.00078 0.00011 0.00149
Zn6 -0.00100 -0.00019 0.00089

Cl17 moved by 0.01500 -0.00001 -0.00001
Cl1 -0.00039 0.00135 -0.00063
Cl2 0.00017 -0.00061 0.00055
Cl3 0.00151 0.00584 0.00258
Cl4 0.00075 0.00087 0.00059
Cl5 0.01201 0.00043 -0.00190
Cl6 -0.00065 -0.00018 0.00107
Cl7 0.00108 0.00003 -0.00145
Cl8 -0.00007 -0.00084 0.00186
Cl9 0.00064 0.00118 -0.00202
Cl10 -0.00580 -0.00131 0.00101
Cl11 0.00002 0.00062 -0.00068
Cl12 0.00498 -0.01053 0.00524
Cl13 -0.00087 0.00070 -0.00114
Cl14 -0.00065 -0.00158 0.00106
Cl15 0.00244 -0.00404 -0.00418
Cl16 -0.00015 -0.00129 0.00262
Cl17 -0.08181 0.00065 0.00205
Cl18 -0.00090 -0.00052 0.00166
Cl19 0.00312 -0.00487 -0.00554
Cl20 0.00035 -0.00071 0.00138
Cl21 -0.00002 0.00052 -0.00130
Cl22 0.00125 -0.00204 -0.00116
Cl23 -0.00036 0.00157 -0.00098
Cl24 0.00448 0.00791 -0.00397
Cl25 0.00022 0.00148 -0.00038
Cl26 0.00080 -0.00121 0.00075
Cl27 0.00089 0.00115 -0.00098
Cl28 0.00023 -0.00026 0.00076
Cl29 0.01325 0.00139 -0.00124
Cl30 -0.00022 -0.00033 0.00215
Cl31 0.00303 0.00484 0.00117
Cl32 -0.00061 -0.00023 0.00186
Cl33 0.00084 -0.00005 -0.00145
Cl34 0.00083 -0.00043 0.00265
Cl35 -0.00004 0.00152 -0.00082
Cl36 0.00164 -0.00107 0.00113
Mn1 -0.00106 0.00019 0.00140
Mn2 0.00034 -0.00090 -0.00110
Mn3 0.00161 -0.00042 -0.00103
Mn4 -0.00044 -0.00075 0.00123
Ni1 0.00149 -0.00058 -0.00068
Ni2 0.01898 -0.00112 0.01142
Ni3 -0.00106 0.00054 -0.00050
Ni4 0.02102 0.00159 -0.01362
Cu1 0.00081 -0.00033 -0.00090
Cu2 -0.00209 0.00190 0.00161
Cu3 0.00079 0.00125 0.00076
Cu4 -0.00096 -0.00054 -0.00049
Zn1 0.00093 -0.00049 -0.00072
Zn2 0.00402 0.00191 0.00203
Zn3 0.00091 -0.00112 -0.00143
Zn4 -0.00081 -0.00045 -0.00103
Zn5 -0.00290 0.00016 0.00046
Zn6 -0.00355 -0.00088 0.00030

Cl17 moved by -0.01500 0.00001 0.00001
Cl1 0.00005 0.00161 -0.00099
Cl2 0.00009 0.00011 0.00086
Cl3 -0.00182 -0.00424 -0.00429
Cl4 -0.00102 -0.00219 0.00296
Cl5 -0.01317 0.00048 -0.00262
Cl6 -0.00071 -0.00016 0.00142
Cl7 -0.00047 0.00003 -0.00135
Cl8 0.00042 -0.00079 0.00237
Cl9 0.00003 0.00055 -0.00219
Cl10 0.00580 -0.00104 0.00025
Cl11 -0.00010 0.00056 -0.00094
Cl12 -0.00530 0.00770 -0.00359
Cl13 -0.00098 0.00118 -0.00053
Cl14 0.00059 -0.00143 0.00085
Cl15 -0.00173 0.00710 0.00371
Cl16 -0.00205 0.00099 0.00026
Cl17 0.08246 -0.00085 -0.00134
Cl18 -0.00036 -0.00052 0.00178
Cl19 -0.00364 0.00550 0.00149
Cl20 -0.00021 -0.00081 0.00155
Cl21 -0.00022 0.00103 -0.00082
Cl22 -0.00116 -0.00094 0.00189
Cl23 -0.00032 0.00155 -0.00049
Cl24 -0.00426 -0.01020 0.00490
Cl25 -0.00038 0.00074 -0.00061
Cl26 -0.00013 -0.00205 0.00044
Cl27 -0.00079 0.00094 -0.00105
Cl28 0.00002 -0.00033 0.00074
Cl29 -0.01308 -0.00021 -0.00082
Cl30 -0.00029 -0.00034 0.00188
Cl31 -0.00193 -0.00438 -0.00504
Cl32 -0.00021 -0.00036 0.00114
Cl33 0.00123 0.00010 -0.00168
Cl34 -0.00144 -0.00186 -0.00029
Cl35 0.00007 0.00150 -0.00095
Cl36 -0.00087 -0.00133 0.00098
Mn1 -0.00014 0.00070 0.00140
Mn2 0.00052 -0.00060 -0.00167
Mn3 0.00095 -0.00062 -0.00140
Mn4 -0.00108 0.00161 0.00142
Ni1 -0.00197 -0.00084 -0.00072
Ni2 -0.02101 0.00228 -0.01322
Ni3 0.00102 -0.00055 -0.00216
Ni4 -0.02097 -0.00270 0.01330
Cu1 0.00079 -0.00080 -0.00089
Cu2 0.00248 -0.00058 0.00034
Cu3 0.00000 -0.00110 0.00065
Cu4 -0.00027 -0.00052 0.00011
Zn1 0.00096 -0.00004 -0.00111
Zn2 -0.00539 0.00300 0.00201
Zn3 0.00081 -0.00087 -0.00114
Zn4 0.00128 0.00137 0.00069
Zn5 0.00599 -0.00008 0.00069
Zn6 0.00194 0.00268 0.00189

Cl17 moved by -0.00481 0.01421 0.00006
Cl1 -0.00015 0.00196 -0.00069
Cl2 -0.00003 0.00035 0.00075
Cl3 0.00389 0.00407 0.00330
Cl4 0.00108 0.00085 0.00046
Cl5 -0.00316 -0.00082 -0.00258
Cl6 -0.00070 -0.00018 0.00135
Cl7 -0.00006 0.00007 -0.00150
Cl8 0.00019 -0.00068 0.00266
Cl9 0.00057 0.00137 -0.00185
Cl10 0.00171 -0.00292 0.00260
Cl11 -0.00016 0.00057 -0.00092
Cl12 -0.01317 0.00824 -0.00897
Cl13 -0.00113 0.00146 -0.00052
Cl14 0.00006 -0.00150 0.00100
Cl15 -0.00528 0.00812 0.00664
Cl16 -0.00278 0.00141 -0.00038
Cl17 0.02740 -0.07872 0.00404
Cl18 -0.00053 -0.00057 0.00177
Cl19 -0.00853 0.00776 0.00450
Cl20 -0.00011 -0.00074 0.00166
Cl21 -0.00034 0.00135 -0.00082
Cl22 -0.00095 -0.00272 0.00109
Cl23 -0.00035 0.00162 -0.00088
Cl24 0.01051 0.00331 -0.00722
Cl25 0.00014 0.00163 -0.00039
Cl26 0.00050 -0.00099 0.00068
Cl27 -0.00021 0.00102 -0.00102
Cl28 0.00010 -0.00005 0.00084
Cl29 -0.00474 -0.00132 -0.00127
Cl30 -0.00029 -0.00033 0.00210
Cl31 0.00573 0.00444 0.00185
Cl32 -0.00032 -0.00012 0.00194
Cl33 0.00103 0.00047 -0.00140
Cl34 0.00000 -0.00275 0.00103
Cl35 0.00011 0.00152 -0.00097
Cl36 -0.00031 -0.00193 0.00101
Mn1 -0.00049 -0.00056 0.00108
Mn2 0.00015 -0.00074 -0.00108
Mn3 0.00117 -0.00093 -0.00057
Mn4 -0.00083 -0.00103 0.00100
Ni1 -0.00081 -0.00165 -0.00260
Ni2 -0.01138 0.01005 -0.00715
Ni3 0.00162 -0.00006 -0.00292
Ni4 -0.00252 0.00812 0.00161
Cu1 0.00086 -0.00092 -0.00104
Cu2 0.00267 0.00085 0.00049
Cu3 0.00035 -0.00181 0.00042
Cu4 -0.00007 -0.00052 0.00024
Zn1 0.00082 -0.00033 -0.00101
Zn2 -0.00225 0.03156 0.00298
Zn3 0.00091 -0.00115 -0.00136
Zn4 -0.00076 0.00066 -0.00135
Zn5 0.00281 0.00093 0.00061
Zn6 -0.00195 0.00225 0.00075

Cl17 moved by 0.00481 -0.01421 -0.00006
Cl1 -0.00020 0.00101 -0.00093
Cl2 0.00029 -0.00084 0.00066
Cl3 -0.00426 -0.00243 -0.00502
Cl4 -0.00136 -0.00215 0.00308
Cl5 0.00239 0.00172 -0.00193
Cl6 -0.00066 -0.00017 0.00113
Cl7 0.00067 -0.00001 -0.00130
Cl8 0.00015 -0.00096 0.00157
Cl9 0.00011 0.00037 -0.00237
Cl10 -0.00173 0.00057 -0.00137
Cl11 0.00007 0.00060 -0.00070
Cl12 0.01250 -0.01093 0.01035
Cl13 -0.00072 0.00041 -0.00116
Cl14 -0.00012 -0.00156 0.00090
Cl15 0.00615 -0.00515 -0.00726
Cl16 0.00063 -0.00173 0.00331
Cl17 -0.02669 0.07543 -0.00619
Cl18 -0.00073 -0.00048 0.00169
Cl19 0.00779 -0.00703 -0.00840
Cl20 0.00026 -0.00078 0.00128
Cl21 0.00010 0.00020 -0.00131
Cl22 0.00104 -0.00024 -0.00034
Cl23 -0.00032 0.00150 -0.00059
Cl24 -0.01012 -0.00567 0.00808
Cl25 -0.00030 0.00059 -0.00059
Cl26 0.00016 -0.00226 0.00051
Cl27 0.00030 0.00109 -0.00100
Cl28 0.00015 -0.00054 0.00064
Cl29 0.00451 0.00249 -0.00079
Cl30 -0.00023 -0.00034 0.00193
Cl31 -0.00455 -0.00400 -0.00570
Cl32 -0.00049 -0.00047 0.00106
Cl33 0.00104 -0.00043 -0.00174
Cl34 -0.00061 0.00045 0.00135
Cl35 -0.00007 0.00151 -0.00081
Cl36 0.00108 -0.00048 0.00110
Mn1 -0.00071 0.00145 0.00171
Mn2 0.00071 -0.00075 -0.00168
Mn3 0.00138 -0.00010 -0.00186
Mn4 -0.00069 0.00189 0.00165
Ni1 0.00034 0.00022 0.00119
Ni2 0.01072 -0.00889 0.00679
Ni3 -0.00168 0.00004 0.00027
Ni4 0.00125 -0.00923 -0.00045
Cu1 0.00074 -0.00021 -0.00074
Cu2 -0.00226 0.00050 0.00146
Cu3 0.00043 0.00196 0.00100
Cu4 -0.00116 -0.00054 -0.00063
Zn1 0.00108 -0.00020 -0.00083
Zn2 0.00096 -0.02356 0.00125
Zn3 0.00080 -0.00084 -0.00121
Zn4 0.00124 0.00024 0.00101
Zn5 0.00027 -0.00084 0.00049
Zn6 0.00034 -0.00044 0.00144

Cl17 moved by -0.00438 -0.00620 0.01294
Cl1 -0.00007 0.00159 -0.00072
Cl2 0.00009 -0.00029 0.00046
Cl3 -0.00061 0.00087 -0.00242
Cl4 -0.00212 -0.00351 0.00390
Cl5 -0.00458 0.00094 -0.00426
Cl6 -0.00081 -0.00010 0.00146
Cl7 0.00005 0.00002 -0.00143
Cl8 0.00002 -0.00053 0.00228
Cl9 0.00016 0.00062 -0.00168
Cl10 0.00188 0.00129 0.01829
Cl11 0.00014 0.00060 -0.00053
Cl12 0.00729 -0.00736 0.00399
Cl13 -0.00093 0.00101 -0.00065
Cl14 0.00027 -0.00132 0.00053
Cl15 -0.00038 0.00496 0.00035
Cl16 0.00035 -0.00131 0.00286
Cl17 0.02464 0.03856 -0.08322
Cl18 -0.00060 -0.00042 0.00490
Cl19 -0.00311 0.00415 -0.00110
Cl20 -0.00006 -0.00054 0.00169
Cl21 -0.00029 0.00080 -0.00083
Cl22 -0.00119 -0.00052 0.00018
Cl23 -0.00047 0.00140 -0.00025
Cl24 -0.00993 -0.01289 0.00645
Cl25 -0.00022 0.00097 0.00000
Cl26 0.00018 -0.00197 0.00013
Cl27 -0.00022 0.00108 -0.00118
Cl28 0.00015 -0.00034 0.00070
Cl29 -0.00358 0.00077 -0.00283
Cl30 -0.00015 -0.00027 0.00212
Cl31 0.00121 0.00107 -0.00299
Cl32 -0.00011 0.00003 0.00154
Cl33 0.00113 -0.00005 -0.00152
Cl34 0.00028 -0.00044 0.00017
Cl35 0.00002 0.00149 -0.00064
Cl36 0.00006 -0.00098 0.00079
Mn1 -0.00030 0.00118 0.00161
Mn2 0.00088 -0.00065 -0.00229
Mn3 0.00125 0.00005 -0.00237
Mn4 -0.00099 0.00026 0.00150
Ni1 -0.00078 -0.00240 -0.00038
Ni2 0.00928 -0.00298 0.02006
Ni3 0.00031 -0.00051 -0.00143
Ni4 -0.02254 -0.00590 0.02885
Cu1 0.00081 -0.00080 -0.00131
Cu2 0.00060 0.00006 0.00277
Cu3 0.00026 -0.00037 0.00091
Cu4 -0.00116 -0.00083 -0.00082
Zn1 0.00159 -0.00018 -0.00178
Zn2 -0.00180 -0.01613 0.00453
Zn3 0.00020 -0.00131 -0.00203
Zn4 0.00057 0.00024 0.00020
Zn5 0.00286 -0.00021 0.00194
Zn6 0.00043 0.00110 0.00350

Cl17 moved by 0.00438 0.00620 -0.01294
Cl1 -0.00028 0.00138 -0.00089
Cl2 0.00017 -0.00022 0.00095
Cl3 0.00032 0.00084 0.00076
Cl4 0.00178 0.00209 -0.00029
Cl5 0.00379 0.00000 -0.00027
Cl6 -0.00055 -0.00025 0.00103
Cl7 0.00056 0.00003 -0.00137
Cl8 0.00032 -0.00110 0.00196
Cl9 0.00051 0.00111 -0.00253
Cl10 -0.00193 -0.00372 -0.01770
Cl11 -0.00022 0.00057 -0.00108
Cl12 -0.00770 0.00446 -0.00231
Cl13 -0.00092 0.00087 -0.00102
Cl14 -0.00034 -0.00170 0.00137
Cl15 0.00105 -0.00181 -0.00075
Cl16 -0.00253 0.00101 0.00003
Cl17 -0.02553 -0.03902 0.08301
Cl18 -0.00065 -0.00061 -0.00131
Cl19 0.00262 -0.00358 -0.00304
Cl20 0.00020 -0.00097 0.00125
Cl21 0.00005 0.00074 -0.00130
Cl22 0.00129 -0.00248 0.00061
Cl23 -0.00021 0.00172 -0.00121
Cl24 0.01044 0.01080 -0.00564
Cl25 0.00005 0.00126 -0.00098
Cl26 0.00048 -0.00129 0.00106
Cl27 0.00031 0.00103 -0.00085
Cl28 0.00009 -0.00026 0.00079
Cl29 0.00329 0.00038 0.00081
Cl30 -0.00036 -0.00040 0.00192
Cl31 -0.00013 -0.00068 -0.00095
Cl32 -0.00070 -0.00061 0.00146
Cl33 0.00093 0.00009 -0.00161
Cl34 -0.00091 -0.00184 0.00223
Cl35 0.00002 0.00153 -0.00112
Cl36 0.00071 -0.00142 0.00132
Mn1 -0.00090 -0.00026 0.00119
Mn2 -0.00001 -0.00085 -0.00049
Mn3 0.00130 -0.00107 -0.00008
Mn4 -0.00053 0.00060 0.00115
Ni1 0.00029 0.00098 -0.00105
Ni2 -0.01023 0.00406 -0.02053
Ni3 -0.00034 0.00050 -0.00124
Ni4 0.02309 0.00468 -0.02938
Cu1 0.00080 -0.00034 -0.00049
Cu2 -0.00021 0.00129 -0.00081
Cu3 0.00052 0.00053 0.00051
Cu4 -0.00008 -0.00023 0.00042
Zn1 0.00033 -0.00036 -0.00007
Zn2 0.00035 0.02148 -0.00020
Zn3 0.00148 -0.00069 -0.00056
Zn4 -0.00009 0.00066 -0.00055
Zn5 0.00023 0.00030 -0.00083
Zn6 -0.00205 0.00073 -0.00131

Cl18 moved by 0.01500 -0.00001 -0.00001
Cl1 -0.00077 0.00159 -0.00091
Cl2 -0.00005 -0.00036 0.00077
Cl3 -0.00018 0.00083 -0.00040
Cl4 0.00121 0.00265 0.00371
Cl5 -0.00039 0.00042 -0.00210
Cl6 0.01318 0.00057 0.00099
Cl7 0.00055 0.00004 -0.00141
Cl8 0.00081 -0.00090 0.00206
Cl9 0.00079 0.00131 -0.00194
Cl10 0.00031 -0.00077 0.00068
Cl11 0.00115 0.00081 -0.00074
Cl12 -0.00026 -0.00145 0.00096
Cl13 -0.00126 0.00091 -0.00055
Cl14 -0.00006 -0.00172 0.00080
Cl15 0.00061 0.00159 -0.00028
Cl16 0.00090 -0.00407 -0.00094
Cl17 0.00007 -0.00010 -0.00116
Cl18 -0.06678 0.00033 0.00177
Cl19 0.00103 -0.00130 -0.00035
Cl20 0.00265 -0.00765 -0.00375
Cl21 -0.00052 0.00066 -0.00097
Cl22 0.00010 -0.00172 -0.00002
Cl23 0.00363 0.01173 -0.00468
Cl24 0.00011 -0.00123 0.00018
Cl25 -0.00719 0.00108 -0.00002
Cl26 0.00067 -0.00132 0.00064
Cl27 -0.00010 0.00109 -0.00142
Cl28 0.00083 -0.00030 0.00074
Cl29 -0.00009 0.00058 -0.00119
Cl30 0.01330 -0.00040 0.00248
Cl31 0.00180 0.00222 -0.00371
Cl32 0.00195 0.00599 0.00623
Cl33 0.00106 -0.00036 -0.00173
Cl34 -0.00064 -0.00128 0.00142
Cl35 0.00458 -0.00882 0.00287
Cl36 0.00045 -0.00116 0.00117
Mn1 -0.00046 -0.00055 0.00126
Mn2 -0.00236 -0.00260 -0.00246
Mn3 0.00649 -0.00100 -0.00129
Mn4 -0.00114 0.00009 0.00132
Ni1 -0.00143 -0.00094 -0.00159
Ni2 -0.00027 0.00044 -0.00035
Ni3 -0.00129 -0.00007 -0.00033
Ni4 -0.00074 -0.00073 0.00083
Cu1 -0.00186 -0.00040 -0.00108
Cu2 -0.00024 0.00060 0.00069
Cu3 0.00086 0.00118 0.00078
Cu4 -0.00286 0.00078 0.00069
Zn1 0.01377 0.00071 -0.00952
Zn2 -0.00020 0.00265 0.00221
Zn3 0.01505 -0.00134 0.00782
Zn4 0.00271 0.00057 -0.00018
Zn5 0.00162 0.00031 0.00058
Zn6 -0.00108 0.00080 0.00146

Cl18 moved by -0.01500 0.00001 0.00001
Cl1 0.00038 0.00138 -0.00072
Cl2 0.00031 -0.00013 0.00064
Cl3 -0.00013 0.00082 -0.00128
Cl4 -0.00144 -0.00397 -0.00019
Cl5 -0.00042 0.00049 -0.00240
Cl6 -0.01492 -0.00094 0.00149
Cl7 0.00007 0.00003 -0.00139
Cl8 -0.00046 -0.00072 0.00219
Cl9 -0.00011 0.00043 -0.00228
Cl10 -0.00031 -0.00159 0.00041
Cl11 -0.00124 0.00035 -0.00088
Cl12 -0.00006 -0.00149 0.00074
Cl13 -0.00054 0.00097 -0.00113
Cl14 -0.00001 -0.00129 0.00111
Cl15 0.00009 0.00153 -0.00015
Cl16 -0.00313 0.00374 0.00377
Cl17 0.00060 -0.00014 -0.00105
Cl18 0.06543 -0.00152 -0.00088
Cl19 -0.00157 0.00190 -0.00377
Cl20 -0.00252 0.00623 0.00674
Cl21 0.00029 0.00090 -0.00115
Cl22 0.00000 -0.00125 0.00079
Cl23 -0.00428 -0.00873 0.00325
Cl24 0.00015 -0.00116 0.00080
Cl25 0.00702 0.00112 -0.00110
Cl26 0.00000 -0.00193 0.00055
Cl27 0.00020 0.00101 -0.00061
Cl28 -0.00058 -0.00029 0.00075
Cl29 -0.00014 0.00057 -0.00085
Cl30 -0.01347 -0.00027 0.00155
Cl31 -0.00067 -0.00176 -0.00022
Cl32 -0.00276 -0.00649 -0.00318
Cl33 0.00101 0.00041 -0.00141
Cl34 0.00002 -0.00100 0.00097
Cl35 -0.00455 0.01170 -0.00459
Cl36 0.00031 -0.00125 0.00094
Mn1 -0.00074 0.00143 0.00152
Mn2 0.00319 0.00113 -0.00030
Mn3 -0.00394 0.00009 -0.00112
Mn4 -0.00038 0.00077 0.00132
Ni1 0.00095 -0.00047 0.00017
Ni2 -0.00035 0.00077 0.00002
Ni3 0.00125 0.00006 -0.00234
Ni4 -0.00062 -0.00038 0.00035
Cu1 0.00347 -0.00074 -0.00079
Cu2 0.00065 0.00074 0.00126
Cu3 -0.00006 -0.00104 0.00062
Cu4 0.00164 -0.00181 -0.00107
Zn1 -0.01294 -0.00121 0.00903
Zn2 -0.00118 0.00240 0.00185
Zn3 -0.01217 -0.00058 -0.00903
Zn4 -0.00224 0.00037 -0.00017
Zn5 0.00147 -0.00022 0.00052
Zn6 -0.00054 0.00101 0.00074

Cl18 moved by -0.00481 0.01421 0.00006
Cl1 0.00012 0.00094 -0.00087
Cl2 0.00015 0.00022 0.00096
Cl3 -0.00014 0.00100 -0.00047
Cl4 0.00344 0.00215 0.00442
Cl5 -0.00038 0.00047 -0.00211
Cl6 -0.00570 -0.00179 0.00118
Cl7 0.00028 0.00032 -0.00121
Cl8 -0.00005 -0.00084 0.00207
Cl9 0.00056 0.00137 -0.00207
Cl10 0.00018 -0.00077 0.00067
Cl11 -0.00072 0.00008 -0.00091
Cl12 -0.00002 -0.00142 0.00079
Cl13 -0.00087 0.00038 -0.00103
Cl14 -0.00021 -0.00100 0.00113
Cl15 0.00028 0.00159 0.00004
Cl16 -0.00648 0.00485 0.00563
Cl17 0.00042 -0.00017 -0.00100
Cl18 0.02145 -0.06853 0.00841
Cl19 -0.00258 0.00235 -0.00447
Cl20 -0.00570 0.00752 0.00891
Cl21 -0.00015 0.00253 -0.00047
Cl22 -0.00022 -0.00089 0.00072
Cl23 0.00657 0.00442 -0.00588
Cl24 0.00007 -0.00113 0.00036
Cl25 0.00209 -0.00126 0.00203
Cl26 0.00055 -0.00114 0.00084
Cl27 0.00008 0.00124 -0.00037
Cl28 -0.00018 -0.00019 0.00074
Cl29 -0.00011 0.00054 -0.00093
Cl30 -0.00344 -0.00150 0.00180
Cl31 0.00206 0.00173 -0.00357
Cl32 0.00328 0.00336 0.00524
Cl33 0.00079 0.00061 -0.00154
Cl34 -0.00027 -0.00054 0.00142
Cl35 -0.00929 0.01035 -0.00753
Cl36 0.00024 -0.00123 0.00102
Mn1 -0.00109 -0.00094 0.00079
Mn2 -0.00067 0.00038 -0.00169
Mn3 -0.00054 0.02747 -0.00170
Mn4 -0.00060 -0.00048 0.00103
Ni1 -0.00123 -0.00041 -0.00181
Ni2 -0.00031 0.00047 -0.00029
Ni3 0.00186 0.00025 -0.00306
Ni4 -0.00077 -0.00062 0.00045
Cu1 0.00162 -0.00004 -0.00098
Cu2 0.00082 0.00073 0.00134
Cu3 0.00067 -0.00161 0.00015
Cu4 0.00187 -0.00062 -0.00088
Zn1 0.00146 0.00400 -0.00155
Zn2 -0.00077 0.00215 0.00260
Zn3 -0.00830 0.00363 -0.00741
Zn4 -0.00060 -0.00053 -0.00266
Zn5 0.00162 -0.00043 0.00032
Zn6 -0.00115 0.00097 0.00145

Cl18 moved by 0.00481 -0.01421 -0.00006
Cl1 -0.00046 0.00202 -0.00075
Cl2 0.00011 -0.00071 0.00045
Cl3 -0.00018 0.00064 -0.00122
Cl4 -0.00373 -0.00345 -0.00092
Cl5 -0.00043 0.00045 -0.00239
Cl6 0.00435 0.00144 0.00131
Cl7 0.00033 -0.00025 -0.00158
Cl8 0.00039 -0.00079 0.00216
Cl9 0.00012 0.00037 -0.00215
Cl10 -0.00018 -0.00159 0.00041
Cl11 0.00064 0.00109 -0.00071
Cl12 -0.00030 -0.00152 0.00091
Cl13 -0.00098 0.00150 -0.00064
Cl14 0.00014 -0.00201 0.00078
Cl15 0.00043 0.00153 -0.00048
Cl16 0.00438 -0.00523 -0.00288
Cl17 0.00025 -0.00007 -0.00123
Cl18 -0.02268 0.07009 -0.00496
Cl19 0.00197 -0.00174 0.00029
Cl20 0.00570 -0.00887 -0.00579
Cl21 -0.00009 -0.00097 -0.00165
Cl22 0.00032 -0.00208 0.00005
Cl23 -0.00732 -0.00126 0.00447
Cl24 0.00019 -0.00126 0.00062
Cl25 -0.00224 0.00345 -0.00320
Cl26 0.00012 -0.00211 0.00034
Cl27 0.00002 0.00085 -0.00166
Cl28 0.00043 -0.00040 0.00075
Cl29 -0.00012 0.00061 -0.00112
Cl30 0.00288 0.00085 0.00224
Cl31 -0.00091 -0.00130 -0.00035
Cl32 -0.00405 -0.00397 -0.00221
Cl33 0.00128 -0.00057 -0.00159
Cl34 -0.00035 -0.00175 0.00096
Cl35 0.00953 -0.00751 0.00595
Cl36 0.00052 -0.00118 0.00109
Mn1 -0.00011 0.00183 0.00200
Mn2 0.00151 -0.00187 -0.00107
Mn3 0.00304 -0.03112 -0.00083
Mn4 -0.00093 0.00134 0.00162
Ni1 0.00075 -0.00099 0.00040
Ni2 -0.00029 0.00075 -0.00004
Ni3 -0.00189 -0.00024 0.00038
Ni4 -0.00060 -0.00049 0.00074
Cu1 -0.00001 -0.00109 -0.00080
Cu2 -0.00040 0.00062 0.00061
Cu3 0.00013 0.00176 0.00126
Cu4 -0.00311 -0.00044 0.00049
Zn1 0.00037 -0.00459 -0.00027
Zn2 -0.00061 0.00289 0.00146
Zn3 0.01006 -0.00550 0.00489
Zn4 0.00106 0.00148 0.00232
Zn5 0.00147 0.00052 0.00078
Zn6 -0.00048 0.00084 0.00074

Cl18 moved by -0.00438 -0.00620 0.01294
Cl1 0.00010 0.00156 -0.00122
Cl2 0.00026 -0.00039 0.00073
Cl3 0.00025 0.00132 -0.00076
Cl4 0.00040 0.00019 0.00098
Cl5 -0.00029 0.00056 -0.00209
Cl6 -0.00514 -0.00003 -0.00001
Cl7 0.00035 -0.00009 -0.00149
Cl8 -0.00003 -0.00085 0.00207
Cl9 0.00017 0.00054 -0.00253
Cl10 -0.00012 -0.00132 0.00097
Cl11 -0.00033 0.00074 -0.00101
Cl12 -0.00022 -0.00144 0.00108
Cl13 -0.00091 0.00108 -0.00141
Cl14 -0.00017 -0.00158 0.00116
Cl15 0.00022 0.00162 -0.00007
Cl16 -0.00315 0.00300 0.00191
Cl17 0.00036 -0.00010 0.00189
Cl18 0.02006 0.03613 -0.07644
Cl19 0.00168 -0.00124 -0.00020
Cl20 -0.00160 0.00353 0.00271
Cl21 0.00014 0.00054 -0.00152
Cl22 -0.00008 -0.00143 0.00070
Cl23 -0.00862 -0.01106 0.00373
Cl24 0.00000 -0.00129 0.00107
Cl25 0.00231 0.00464 0.01958
Cl26 0.00006 -0.00212 0.00128
Cl27 -0.00027 0.00150 -0.00073
Cl28 -0.00016 -0.00033 0.00067
Cl29 -0.00024 0.00069 -0.00074
Cl30 -0.00401 0.00018 0.00089
Cl31 -0.00208 -0.00322 0.00101
Cl32 -0.00031 -0.00025 -0.00026
Cl33 0.00102 -0.00009 -0.00184
Cl34 -0.00008 -0.00113 0.00134
Cl35 0.00572 -0.00418 0.00065
Cl36 0.00061 -0.00118 0.00132
Mn1 -0.00081 0.00035 0.00161
Mn2 0.00187 -0.00057 0.00102
Mn3 -0.00001 -0.02047 0.00178
Mn4 -0.00038 0.00135 0.00151
Ni1 -0.00002 -0.00072 -0.00034
Ni2 -0.00087 0.00015 -0.00084
Ni3 0.00056 0.00006 -0.00150
Ni4 -0.00005 -0.00048 -0.00024
Cu1 0.00157 -0.00070 0.00015
Cu2 -0.00052 0.00031 0.00032
Cu3 0.00017 -0.00016 0.00101
Cu4 -0.00037 -0.00114 0.00158
Zn1 -0.02050 -0.00215 0.02390
Zn2 -0.00073 0.00315 0.00072
Zn3 0.01340 -0.00191 0.01575
Zn4 -0.00055 -0.00237 0.00029
Zn5 0.00149 -0.00033 -0.00007
Zn6 -0.00015 0.00110 -0.00006

Cl18 moved by 0.00438 0.00620 -0.01294
Cl1 -0.00044 0.00140 -0.00041
Cl2 0.00000 -0.00010 0.00068
Cl3 -0.00056 0.00033 -0.00092
Cl4 -0.00063 -0.00146 0.00257
Cl5 -0.00052 0.00036 -0.00241
Cl6 0.00380 -0.00031 0.00249
Cl7 0.00026 0.00016 -0.00130
Cl8 0.00038 -0.00078 0.00217
Cl9 0.00050 0.00120 -0.00169
Cl10 0.00011 -0.00105 0.00010
Cl11 0.00024 0.00043 -0.00061
Cl12 -0.00011 -0.00150 0.00062
Cl13 -0.00091 0.00080 -0.00028
Cl14 0.00010 -0.00142 0.00074
Cl15 0.00049 0.00149 -0.00037
Cl16 0.00090 -0.00327 0.00098
Cl17 0.00030 -0.00015 -0.00426
Cl18 -0.01998 -0.03711 0.07821
Cl19 -0.00226 0.00184 -0.00393
Cl20 0.00175 -0.00505 0.00020
Cl21 -0.00038 0.00102 -0.00060
Cl22 0.00018 -0.00155 0.00006
Cl23 0.00775 0.01385 -0.00508
Cl24 0.00025 -0.00110 -0.00011
Cl25 -0.00238 -0.00234 -0.02006
Cl26 0.00062 -0.00112 -0.00009
Cl27 0.00036 0.00060 -0.00130
Cl28 0.00040 -0.00026 0.00082
Cl29 0.00001 0.00046 -0.00130
Cl30 0.00345 -0.00086 0.00319
Cl31 0.00331 0.00379 -0.00502
Cl32 -0.00053 -0.00040 0.00323
Cl33 0.00104 0.00014 -0.00129
Cl34 -0.00055 -0.00116 0.00103
Cl35 -0.00564 0.00719 -0.00243
Cl36 0.00014 -0.00123 0.00078
Mn1 -0.00040 0.00053 0.00117
Mn2 -0.00102 -0.00094 -0.00377
Mn3 0.00261 0.01914 -0.00445
Mn4 -0.00113 -0.00052 0.00112
Ni1 -0.00046 -0.00068 -0.00106
Ni2 0.00029 0.00107 0.00053
Ni3 -0.00061 -0.00006 -0.00115
Ni4 -0.00134 -0.00062 0.00144
Cu1 0.00003 -0.00043 -0.00194
Cu2 0.00094 0.00103 0.00165
Cu3 0.00063 0.00030 0.00038
Cu4 -0.00084 0.00008 -0.00198
Zn1 0.02063 0.00186 -0.02429
Zn2 -0.00064 0.00188 0.00335
Zn3 -0.01130 0.00009 -0.01824
Zn4 0.00103 0.00328 -0.00061
Zn5 0.00160 0.00042 0.00118
Zn6 -0.00149 0.00072 0.00227

Cl19 moved by 0.01500 -0.00001 -0.00001
Cl1 -0.00018 0.00141 -0.00076
Cl2 0.00162 -0.00686 0.00260
Cl3 -0.00036 0.00078 -0.00081
Cl4 -0.00006 -0.00095 0.00166
Cl5 0.00126 0.00546 0.00108
Cl6 0.00042 0.00125 -0.00023
Cl7 0.02113 -0.00268 -0.00409
Cl8 0.00016 -0.00080 0.00192
Cl9 0.00104 0.00081 -0.00212
Cl10 -0.00025 -0.00093 0.00023
Cl11 0.00023 0.00081 -0.00072
Cl12 -0.01156 -0.00101 -0.00013
Cl13 -0.00105 0.00084 -0.00099
Cl14 0.00422 0.00944 -0.00277
Cl15 0.00054 0.00132 -0.00069
Cl16 -0.00120 0.00002 0.00170
Cl17 0.00372 -0.00764 -0.00691
Cl18 0.00068 -0.00252 0.00353
Cl19 -0.09041 -0.00108 -0.00666
Cl20 -0.00016 -0.00075 0.00165
Cl21 0.00058 -0.00160 -0.00239
Cl22 0.00029 -0.00125 0.00032
Cl23 -0.00043 0.00143 -0.00081
Cl24 -0.00050 -0.00116 0.00047
Cl25 -0.00010 0.00107 -0.00029
Cl26 0.00157 -0.00193 0.00052
Cl27 0.00031 0.00142 -0.00092
Cl28 0.00047 0.00011 0.00091
Cl29 0.00074 0.00086 -0.00107
Cl30 0.00007 -0.00024 0.00209
Cl31 0.01407 0.00149 -0.00118
Cl32 -0.00039 -0.00031 0.00165
Cl33 0.00253 0.00337 0.00056
Cl34 -0.00048 -0.00095 0.00149
Cl35 -0.00006 0.00140 -0.00058
Cl36 -0.00037 -0.00043 0.00140
Mn1 -0.00181 0.00292 0.00193
Mn2 0.00020 -0.00107 -0.00151
Mn3 0.00161 0.00060 -0.00130
Mn4 -0.00292 -0.00141 0.00028
Ni1 -0.00032 -0.00055 -0.00053
Ni2 0.00160 -0.00015 0.00023
Ni3 0.00006 -0.00015 -0.00104
Ni4 -0.00208 -0.00093 0.00168
Cu1 0.00060 -0.00054 -0.00072
Cu2 0.03417 0.00007 0.02416
Cu3 0.00347 0.00004 0.00046
Cu4 -0.00070 -0.00129 -0.00050
Zn1 0.00152 -0.00011 -0.00107
Zn2 0.02077 0.00315 -0.01108
Zn3 0.00027 -0.00090 -0.00171
Zn4 0.00027 0.00028 -0.00030
Zn5 0.00072 -0.00104 -0.00005
Zn6 -0.00556 0.00085 0.00145

Cl19 moved by -0.01500 0.00001 0.00001
Cl1 -0.00016 0.00156 -0.00086
Cl2 -0.00133 0.00633 -0.00120
Cl3 0.00005 0.00087 -0.00087
Cl4 -0.00020 -0.00035 0.00186
Cl5 -0.00205 -0.00454 -0.00558
Cl6 -0.00179 -0.00164 0.00274
Cl7 -0.02104 0.00276 0.00123
Cl8 0.00018 -0.00082 0.00231
Cl9 -0.00036 0.00093 -0.00209
Cl10 0.00024 -0.00142 0.00085
Cl11 -0.00032 0.00036 -0.00089
Cl12 0.01119 -0.00192 0.00201
Cl13 -0.00080 0.00105 -0.00069
Cl14 -0.00430 -0.01230 0.00463
Cl15 0.00016 0.00180 0.00025
Cl16 -0.00103 -0.00029 0.00116
Cl17 -0.00304 0.00727 0.00461
Cl18 -0.00192 0.00142 -0.00002
Cl19 0.09063 0.00158 0.00631
Cl20 0.00030 -0.00076 0.00127
Cl21 -0.00079 0.00316 0.00026
Cl22 -0.00019 -0.00174 0.00044
Cl23 -0.00025 0.00169 -0.00066
Cl24 0.00071 -0.00122 0.00052
Cl25 -0.00007 0.00116 -0.00070
Cl26 -0.00090 -0.00131 0.00067
Cl27 -0.00021 0.00067 -0.00111
Cl28 -0.00022 -0.00070 0.00058
Cl29 -0.00097 0.00028 -0.00098
Cl30 -0.00058 -0.00043 0.00194
Cl31 -0.01257 -0.00104 -0.00268
Cl32 -0.00043 -0.00028 0.00136
Cl33 -0.00047 -0.00327 -0.00368
Cl34 -0.00014 -0.00133 0.00090
Cl35 0.00010 0.00162 -0.00119
Cl36 0.00098 -0.00200 0.00055
Mn1 0.00057 -0.00202 0.00087
Mn2 0.00064 -0.00042 -0.00124
Mn3 0.00095 -0.00161 -0.00111
Mn4 0.00140 0.00224 0.00236
Ni1 -0.00017 -0.00085 -0.00088
Ni2 -0.00218 0.00134 -0.00056
Ni3 -0.00011 0.00014 -0.00162
Ni4 0.00072 -0.00018 -0.00048
Cu1 0.00101 -0.00059 -0.00107
Cu2 -0.03569 0.00130 -0.02433
Cu3 -0.00265 0.00010 0.00095
Cu4 -0.00054 0.00024 0.00012
Zn1 0.00039 -0.00043 -0.00076
Zn2 -0.02069 0.00190 0.01356
Zn3 0.00143 -0.00109 -0.00086
Zn4 0.00021 0.00063 -0.00004
Zn5 0.00235 0.00117 0.00114
Zn6 0.00394 0.00096 0.00076

Cl19 moved by -0.00481 0.01421 0.00006
Cl1 -0.00015 0.00153 -0.00079
Cl2 -0.00645 0.01035 -0.00475
Cl3 -0.00015 0.00129 -0.00070
Cl4 -0.00047 -0.00009 0.00176
Cl5 0.00310 0.00434 0.00142
Cl6 0.00045 0.00076 0.00006
Cl7 -0.00611 -0.00093 -0.00135
Cl8 0.00011 -0.00084 0.00226
Cl9 0.00005 0.00087 -0.00206
Cl10 0.00001 -0.00106 0.00103
Cl11 0.00007 0.00082 -0.00065
Cl12 0.00292 -0.00392 0.00286
Cl13 -0.00102 0.00104 -0.00089
Cl14 0.00840 0.00264 -0.00514
Cl15 0.00004 0.00211 0.00018
Cl16 -0.00092 0.00040 0.00153
Cl17 -0.00559 0.00792 0.00598
Cl18 -0.00252 0.00161 -0.00026
Cl19 0.02744 -0.04574 0.00582
Cl20 0.00017 -0.00075 0.00150
Cl21 -0.00513 0.00635 0.00356
Cl22 -0.00013 -0.00157 0.00059
Cl23 -0.00054 0.00200 -0.00052
Cl24 0.00027 -0.00182 0.00039
Cl25 -0.00002 0.00118 -0.00056
Cl26 0.00023 -0.00210 0.00055
Cl27 0.00032 0.00154 -0.00087
Cl28 0.00023 -0.00001 0.00082
Cl29 -0.00030 0.00043 -0.00099
Cl30 -0.00028 -0.00023 0.00203
Cl31 -0.00382 -0.00141 -0.00220
Cl32 -0.00042 -0.00027 0.00154
Cl33 0.00417 0.00275 0.00101
Cl34 -0.00024 -0.00101 0.00157
Cl35 0.00003 0.00199 -0.00079
Cl36 0.00093 -0.00322 0.00096
Mn1 0.00178 0.00054 0.00102
Mn2 0.00057 -0.00121 -0.00153
Mn3 0.00127 -0.00278 -0.00135
Mn4 -0.00212 0.00145 0.00061
Ni1 -0.00010 -0.00110 -0.00089
Ni2 -0.00105 0.00008 -0.00216
Ni3 -0.00010 0.00000 -0.00149
Ni4 0.00109 -0.00011 -0.00103
Cu1 0.00064 -0.00040 -0.00072
Cu2 -0.01424 0.00699 -0.00913
Cu3 -0.00090 0.00426 0.00024
Cu4 -0.00080 -0.00105 -0.00041
Zn1 0.00076 -0.00058 -0.00060
Zn2 -0.00360 0.00597 0.00342
Zn3 0.00123 -0.00120 -0.00095
Zn4 0.00018 0.00026 -0.00028
Zn5 0.00053 0.00034 -0.00061
Zn6 0.00020 0.00161 0.00099

Cl19 moved by 0.00481 -0.01421 -0.00006
Cl1 -0.00019 0.00144 -0.00083
Cl2 0.00655 -0.01056 0.00597
Cl3 -0.00016 0.00036 -0.00099
Cl4 0.00021 -0.00119 0.00176
Cl5 -0.00396 -0.00343 -0.00597
Cl6 -0.00183 -0.00111 0.00244
Cl7 0.00674 0.00095 -0.00149
Cl8 0.00023 -0.00078 0.00198
Cl9 0.00062 0.00086 -0.00216
Cl10 -0.00003 -0.00129 0.00005
Cl11 -0.00016 0.00035 -0.00097
Cl12 -0.00326 0.00101 -0.00096
Cl13 -0.00083 0.00084 -0.00079
Cl14 -0.00828 -0.00566 0.00690
Cl15 0.00067 0.00100 -0.00062
Cl16 -0.00129 -0.00069 0.00131
Cl17 0.00641 -0.00832 -0.00839
Cl18 0.00133 -0.00271 0.00380
Cl19 -0.02804 0.04538 -0.00980
Cl20 -0.00002 -0.00077 0.00143
Cl21 0.00472 -0.00463 -0.00552
Cl22 0.00023 -0.00140 0.00018
Cl23 -0.00014 0.00113 -0.00094
Cl24 -0.00002 -0.00056 0.00058
Cl25 -0.00015 0.00105 -0.00043
Cl26 0.00044 -0.00116 0.00064
Cl27 -0.00022 0.00055 -0.00116
Cl28 0.00001 -0.00058 0.00068
Cl29 0.00007 0.00072 -0.00104
Cl30 -0.00024 -0.00044 0.00200
Cl31 0.00493 0.00183 -0.00170
Cl32 -0.00039 -0.00031 0.00146
Cl33 -0.00209 -0.00269 -0.00412
Cl34 -0.00038 -0.00127 0.00081
Cl35 0.00002 0.00103 -0.00099
Cl36 -0.00020 0.00080 0.00110
Mn1 -0.00297 0.00037 0.00179
Mn2 0.00029 -0.00028 -0.00122
Mn3 0.00127 0.00171 -0.00107
Mn4 0.00061 -0.00059 0.00202
Ni1 -0.00038 -0.00031 -0.00052
Ni2 0.00046 0.00110 0.00183
Ni3 0.00006 0.00000 -0.00117
Ni4 -0.00247 -0.00101 0.00223
Cu1 0.00098 -0.00072 -0.00107
Cu2 0.01465 -0.00580 0.01113
Cu3 0.00173 -0.00330 0.00121
Cu4 -0.00043 0.00001 0.00003
Zn1 0.00114 0.00006 -0.00123
Zn2 0.00226 -0.00078 0.00062
Zn3 0.00048 -0.00079 -0.00162
Zn4 0.00029 0.00065 -0.00006
Zn5 0.00255 -0.00025 0.00171
Zn6 -0.00183 0.00020 0.00119

Cl19 moved by -0.00438 -0.00620 0.01294
Cl1 -0.00017 0.00154 -0.00069
Cl2 0.00406 -0.00639 0.00239
Cl3 -0.00001 0.00093 -0.00071
Cl4 -0.00014 -0.00079 0.00148
Cl5 -0.00054 0.00044 -0.00373
Cl6 -0.00313 -0.00267 0.00390
Cl7 -0.00401 0.00056 -0.00492
Cl8 0.00008 -0.00071 0.00229
Cl9 0.00018 0.00075 -0.00221
Cl10 -0.00012 -0.00101 0.00069
Cl11 -0.00020 0.00026 -0.00055
Cl12 0.00414 0.00151 0.02344
Cl13 -0.00086 0.00093 -0.00052
Cl14 -0.00791 -0.01441 0.00520
Cl15 0.00020 0.00162 0.00008
Cl16 -0.00097 -0.00031 0.00110
Cl17 -0.00155 0.00441 0.00052
Cl18 0.00115 -0.00232 0.00344
Cl19 0.02040 0.02633 -0.09009
Cl20 0.00027 -0.00065 0.00363
Cl21 -0.00052 0.00246 -0.00096
Cl22 -0.00002 -0.00145 0.00051
Cl23 -0.00042 0.00144 -0.00061
Cl24 0.00065 -0.00109 -0.00007
Cl25 -0.00002 0.00114 -0.00023
Cl26 -0.00007 -0.00131 0.00047
Cl27 -0.00012 0.00088 -0.00068
Cl28 0.00005 -0.00056 0.00040
Cl29 -0.00039 0.00048 -0.00111
Cl30 -0.00032 -0.00039 0.00187
Cl31 -0.00291 0.00030 -0.00320
Cl32 -0.00029 -0.00017 0.00165
Cl33 0.00130 0.00076 -0.00230
Cl34 0.00002 -0.00082 0.00116
Cl35 0.00026 0.00132 -0.00082
Cl36 0.00064 -0.00046 -0.00089
Mn1 -0.00051 -0.00009 0.00248
Mn2 0.00067 0.00006 -0.00119
Mn3 0.00110 -0.00047 -0.00086
Mn4 0.00030 0.00051 0.00323
Ni1 -0.00029 -0.00090 -0.00113
Ni2 -0.00091 -0.00109 0.00009
Ni3 0.00046 -0.00005 -0.00196
Ni4 -0.00017 -0.00041 0.00038
Cu1 0.00149 -0.00081 -0.00159
Cu2 0.01478 -0.00208 0.03366
Cu3 -0.00079 -0.00745 0.00264
Cu4 -0.00078 -0.00063 0.00007
Zn1 0.00096 0.00018 -0.00192
Zn2 -0.02699 0.00084 0.02609
Zn3 0.00027 -0.00118 -0.00187
Zn4 -0.00025 0.00011 -0.00082
Zn5 0.00190 0.00010 0.00103
Zn6 0.00006 0.00080 0.00177

Cl19 moved by 0.00438 0.00620 -0.01294
Cl1 -0.00017 0.00143 -0.00093
Cl2 -0.00385 0.00596 -0.00099
Cl3 -0.00029 0.00073 -0.00097
Cl4 -0.00011 -0.00051 0.00204
Cl5 -0.00023 0.00053 -0.00075
Cl6 0.00167 0.00220 -0.00130
Cl7 0.00469 -0.00048 0.00207
Cl8 0.00026 -0.00091 0.00195
Cl9 0.00050 0.00099 -0.00201
Cl10 0.00011 -0.00134 0.00040
Cl11 0.00010 0.00090 -0.00107
Cl12 -0.00461 -0.00454 -0.02233
Cl13 -0.00098 0.00095 -0.00115
Cl14 0.00804 0.01174 -0.00339
Cl15 0.00050 0.00151 -0.00051
Cl16 -0.00125 0.00004 0.00175
Cl17 0.00220 -0.00463 -0.00272
Cl18 -0.00236 0.00123 0.00007
Cl19 -0.02225 -0.02573 0.08821
Cl20 -0.00012 -0.00086 -0.00060
Cl21 0.00031 -0.00092 -0.00120
Cl22 0.00012 -0.00152 0.00026
Cl23 -0.00026 0.00167 -0.00085
Cl24 -0.00045 -0.00129 0.00107
Cl25 -0.00014 0.00109 -0.00075
Cl26 0.00074 -0.00195 0.00072
Cl27 0.00022 0.00122 -0.00134
Cl28 0.00020 -0.00004 0.00109
Cl29 0.00015 0.00067 -0.00093
Cl30 -0.00020 -0.00029 0.00216
Cl31 0.00397 0.00011 -0.00070
Cl32 -0.00053 -0.00042 0.00135
Cl33 0.00074 -0.00074 -0.00086
Cl34 -0.00064 -0.00146 0.00122
Cl35 -0.00022 0.00170 -0.00095
Cl36 0.00005 -0.00196 0.00297
Mn1 -0.00070 0.00098 0.00032
Mn2 0.00018 -0.00152 -0.00156
Mn3 0.00145 -0.00055 -0.00156
Mn4 -0.00182 0.00037 -0.00059
Ni1 -0.00020 -0.00051 -0.00029
Ni2 0.00029 0.00228 -0.00044
Ni3 -0.00049 0.00004 -0.00071
Ni4 -0.00119 -0.00072 0.00079
Cu1 0.00014 -0.00033 -0.00022
Cu2 -0.01499 0.00323 -0.03205
Cu3 0.00158 0.00778 -0.00111
Cu4 -0.00044 -0.00042 -0.00045
Zn1 0.00094 -0.00070 0.00007
Zn2 0.02767 0.00397 -0.02345
Zn3 0.00143 -0.00081 -0.00070
Zn4 0.00071 0.00080 0.00046
Zn5 0.00119 0.00000 0.00007
Zn6 -0.00165 0.00101 0.00041

Cl20 moved by 0.01500 -0.00001 -0.00001
Cl1 0.00115 0.00144 -0.00087
Cl2 0.00014 -0.00021 0.00073
Cl3 -0.00019 0.00096 -0.00098
Cl4 -0.00030 -0.00074 0.00183
Cl5 -0.00043 0.00040 -0.00181
Cl6 0.00197 0.00470 0.00420
Cl7 0.00030 0.00002 -0.00126
Cl8 0.01418 -0.00085 0.00160
Cl9 0.00049 0.00094 -0.00201
Cl10 0.00064 -0.00128 0.00052
Cl11 0.00034 0.00091 -0.00075
Cl12 0.00014 -0.00114 0.00104
Cl13 0.00466 0.01029 -0.00548
Cl14 -0.00004 -0.00152 0.00079
Cl15 0.00135 0.00083 -0.00158
Cl16 -0.00098 -0.00038 0.00120
Cl17 0.00061 -0.00022 -0.00122
Cl18 0.00194 -0.00568 -0.00181
Cl19 -0.00049 0.00030 -0.00188
Cl20 -0.07684 -0.00004 0.00409
Cl21 0.00043 -0.00073 -0.00010
Cl22 0.00105 -0.00586 -0.00260
Cl23 -0.00102 0.00139 -0.00076
Cl24 0.00017 -0.00147 0.00023
Cl25 0.00530 -0.01021 0.00438
Cl26 0.00034 -0.00164 0.00078
Cl27 -0.00657 0.00132 0.00087
Cl28 0.00039 0.00000 0.00086
Cl29 -0.00025 0.00049 -0.00133
Cl30 0.00061 -0.00037 0.00203
Cl31 0.00054 0.00021 -0.00211
Cl32 0.01400 -0.00084 0.00091
Cl33 0.00203 0.00196 -0.00323
Cl34 0.00193 0.00505 0.00564
Cl35 0.00039 0.00119 -0.00116
Cl36 0.00025 -0.00128 0.00132
Mn1 -0.00096 0.00056 0.00108
Mn2 0.00065 -0.00198 -0.00140
Mn3 0.00166 0.00111 -0.00111
Mn4 -0.00081 0.00024 0.00149
Ni1 -0.00378 -0.00091 -0.00105
Ni2 -0.00137 0.00051 -0.00096
Ni3 0.01960 0.00149 -0.01321
Ni4 -0.00163 0.00011 0.00130
Cu1 -0.00168 -0.00195 -0.00161
Cu2 0.00016 0.00051 0.00075
Cu3 0.00079 0.00019 0.00078
Cu4 -0.00104 -0.00080 -0.00008
Zn1 0.00626 -0.00127 -0.00049
Zn2 -0.00060 0.00241 0.00217
Zn3 -0.00219 0.00091 -0.00023
Zn4 0.01390 -0.00045 0.00912
Zn5 0.00360 0.00008 0.00040
Zn6 -0.00081 0.00130 0.00102

Cl20 moved by -0.01500 0.00001 0.00001
Cl1 -0.00149 0.00151 -0.00075
Cl2 0.00012 -0.00029 0.00068
Cl3 -0.00015 0.00068 -0.00071
Cl4 0.00004 -0.00055 0.00170
Cl5 -0.00038 0.00051 -0.00268
Cl6 -0.00331 -0.00510 -0.00174
Cl7 0.00032 0.00005 -0.00154
Cl8 -0.01425 -0.00076 0.00267
Cl9 0.00019 0.00080 -0.00221
Cl10 -0.00064 -0.00108 0.00057
Cl11 -0.00043 0.00027 -0.00087
Cl12 -0.00047 -0.00180 0.00067
Cl13 -0.00649 -0.00851 0.00385
Cl14 -0.00003 -0.00149 0.00112
Cl15 -0.00063 0.00230 0.00118
Cl16 -0.00124 0.00012 0.00166
Cl17 0.00005 -0.00002 -0.00101
Cl18 -0.00323 0.00458 0.00525
Cl19 -0.00004 0.00026 -0.00219
Cl20 0.07735 -0.00158 -0.00383
Cl21 -0.00067 0.00231 -0.00205
Cl22 -0.00094 0.00292 0.00338
Cl23 0.00034 0.00173 -0.00071
Cl24 0.00008 -0.00091 0.00075
Cl25 -0.00548 0.01227 -0.00531
Cl26 0.00033 -0.00162 0.00041
Cl27 0.00667 0.00076 -0.00304
Cl28 -0.00015 -0.00059 0.00063
Cl29 0.00003 0.00066 -0.00071
Cl30 -0.00113 -0.00030 0.00200
Cl31 0.00058 0.00021 -0.00179
Cl32 -0.01440 0.00024 0.00206
Cl33 0.00005 -0.00187 0.00006
Cl34 -0.00254 -0.00725 -0.00321
Cl35 -0.00036 0.00184 -0.00061
Cl36 0.00052 -0.00112 0.00079
Mn1 -0.00024 0.00034 0.00171
Mn2 0.00020 0.00048 -0.00136
Mn3 0.00089 -0.00215 -0.00132
Mn4 -0.00071 0.00062 0.00116
Ni1 0.00329 -0.00050 -0.00042
Ni2 0.00077 0.00071 0.00062
Ni3 -0.02106 -0.00140 0.01205
Ni4 0.00025 -0.00122 -0.00011
Cu1 0.00327 0.00083 -0.00018
Cu2 0.00024 0.00083 0.00120
Cu3 0.00000 -0.00004 0.00063
Cu4 -0.00019 -0.00026 -0.00031
Zn1 -0.00436 0.00086 -0.00132
Zn2 -0.00077 0.00263 0.00189
Zn3 0.00391 -0.00287 -0.00233
Zn4 -0.01241 0.00142 -0.00822
Zn5 -0.00051 0.00003 0.00069
Zn6 -0.00081 0.00051 0.00117

Cl20 moved by -0.00481 0.01421 0.00006
Cl1 -0.00052 0.00081 -0.00069
Cl2 0.00003 -0.00025 0.00061
Cl3 -0.00009 0.00015 -0.00092
Cl4 -0.00019 -0.00010 0.00196
Cl5 -0.00037 0.00065 -0.00180
Cl6 0.00475 0.00415 0.00500
Cl7 0.00026 0.00006 -0.00135
Cl8 -0.00605 -0.00219 0.00206
Cl9 0.00031 0.00110 -0.00211
Cl10 -0.00017 -0.00118 0.00054
Cl11 0.00011 0.00096 -0.00083
Cl12 0.00001 -0.00107 0.00102
Cl13 0.00914 0.00484 -0.00798
Cl14 0.00000 -0.00148 0.00088
Cl15 -0.00070 0.00051 0.00058
Cl16 -0.00134 0.00052 0.00176
Cl17 0.00029 -0.00005 -0.00082
Cl18 -0.00795 0.00701 0.00813
Cl19 -0.00019 0.00028 -0.00196
Cl20 0.02554 -0.07511 0.00832
Cl21 -0.00154 0.00350 -0.00296
Cl22 -0.00434 0.00432 0.00606
Cl23 -0.00010 0.00167 -0.00064
Cl24 -0.00008 -0.00060 0.00077
Cl25 -0.01280 0.01184 -0.00972
Cl26 0.00036 -0.00159 0.00043
Cl27 0.00214 -0.00121 0.00100
Cl28 0.00030 0.00016 0.00094
Cl29 -0.00011 0.00087 -0.00045
Cl30 -0.00025 -0.00037 0.00197
Cl31 0.00059 0.00017 -0.00180
Cl32 -0.00406 -0.00192 0.00144
Cl33 0.00256 0.00179 -0.00334
Cl34 0.00350 0.00270 0.00517
Cl35 -0.00043 0.00237 -0.00067
Cl36 0.00034 -0.00067 0.00113
Mn1 -0.00001 0.00023 0.00182
Mn2 0.00025 -0.00216 -0.00171
Mn3 0.00122 -0.00344 -0.00158
Mn4 -0.00127 0.00048 0.00164
Ni1 0.00118 0.00018 -0.00077
Ni2 -0.00135 0.00096 -0.00134
Ni3 -0.00206 0.00845 0.00009
Ni4 0.00089 -0.00082 -0.00088
Cu1 -0.00023 0.00073 -0.00118
Cu2 0.00032 0.00056 0.00090
Cu3 0.00026 -0.00022 0.00125
Cu4 -0.00041 -0.00118 -0.00052
Zn1 -0.00176 0.02690 -0.00150
Zn2 -0.00092 0.00247 0.00184
Zn3 0.00404 -0.00077 -0.00216
Zn4 -0.00949 0.00570 -0.00682
Zn5 0.00106 -0.00103 -0.00181
Zn6 -0.00069 0.00030 0.00100

Cl20 moved by 0.00481 -0.01421 -0.00006
Cl1 0.00018 0.00215 -0.00093
Cl2 0.00023 -0.00025 0.00079
Cl3 -0.00022 0.00150 -0.00076
Cl4 -0.00007 -0.00118 0.00156
Cl5 -0.00044 0.00026 -0.00270
Cl6 -0.00618 -0.00453 -0.00257
Cl7 0.00035 0.00000 -0.00145
Cl8 0.00638 0.00054 0.00218
Cl9 0.00037 0.00064 -0.00210
Cl10 0.00016 -0.00118 0.00054
Cl11 -0.00020 0.00021 -0.00079
Cl12 -0.00033 -0.00187 0.00067
Cl13 -0.01112 -0.00297 0.00640
Cl14 -0.00006 -0.00152 0.00103
Cl15 0.00141 0.00260 -0.00101
Cl16 -0.00087 -0.00079 0.00110
Cl17 0.00037 -0.00018 -0.00142
Cl18 0.00689 -0.00823 -0.00485
Cl19 -0.00034 0.00028 -0.00212
Cl20 -0.02536 0.07670 -0.00552
Cl21 0.00124 -0.00186 0.00075
Cl22 0.00432 -0.00716 -0.00515
Cl23 -0.00059 0.00151 -0.00082
Cl24 0.00033 -0.00178 0.00020
Cl25 0.01296 -0.00986 0.00903
Cl26 0.00031 -0.00166 0.00076
Cl27 -0.00202 0.00328 -0.00319
Cl28 -0.00006 -0.00075 0.00055
Cl29 -0.00012 0.00028 -0.00159
Cl30 -0.00026 -0.00030 0.00207
Cl31 0.00053 0.00024 -0.00210
Cl32 0.00321 0.00136 0.00157
Cl33 -0.00046 -0.00174 0.00018
Cl34 -0.00407 -0.00501 -0.00275
Cl35 0.00047 0.00065 -0.00110
Cl36 0.00042 -0.00174 0.00099
Mn1 -0.00118 0.00066 0.00097
Mn2 0.00059 0.00066 -0.00106
Mn3 0.00135 0.00241 -0.00086
Mn4 -0.00025 0.00038 0.00100
Ni1 -0.00166 -0.00159 -0.00064
Ni2 0.00075 0.00026 0.00101
Ni3 0.00184 -0.00845 -0.00266
Ni4 -0.00225 -0.00028 0.00206
Cu1 0.00183 -0.00185 -0.00062
Cu2 0.00009 0.00078 0.00106
Cu3 0.00052 0.00037 0.00017
Cu4 -0.00082 0.00013 0.00013
Zn1 0.00357 -0.03047 -0.00041
Zn2 -0.00046 0.00257 0.00222
Zn3 -0.00235 -0.00123 -0.00041
Zn4 0.01000 -0.00469 0.00652
Zn5 0.00201 0.00115 0.00291
Zn6 -0.00094 0.00151 0.00119

Cl20 moved by -0.00438 -0.00620 0.01294
Cl1 -0.00058 0.00180 -0.00097
Cl2 0.00023 -0.00025 0.00094
Cl3 -0.00029 0.00101 -0.00125
Cl4 0.00017 -0.00068 0.00193
Cl5 0.00000 0.00084 -0.00220
Cl6 0.00007 0.00054 0.00027
Cl7 0.00047 0.00007 -0.00135
Cl8 -0.00319 -0.00038 0.00006
Cl9 0.00033 0.00086 -0.00209
Cl10 -0.00022 -0.00118 0.00042
Cl11 -0.00010 0.00047 -0.00103
Cl12 -0.00029 -0.00153 0.00114
Cl13 -0.01197 -0.01062 0.00511
Cl14 -0.00022 -0.00156 0.00138
Cl15 -0.00096 0.00264 -0.00048
Cl16 -0.00143 -0.00012 0.00159
Cl17 0.00016 0.00005 -0.00094
Cl18 -0.00305 0.00353 0.00265
Cl19 -0.00004 0.00035 0.00002
Cl20 0.02636 0.03987 -0.08032
Cl21 0.00095 -0.00104 0.00022
Cl22 -0.00028 0.00105 0.00045
Cl23 -0.00013 0.00178 -0.00117
Cl24 0.00004 -0.00116 0.00066
Cl25 0.00755 -0.00600 0.00203
Cl26 0.00038 -0.00175 0.00086
Cl27 -0.00002 0.00397 0.01783
Cl28 -0.00013 -0.00052 0.00119
Cl29 -0.00029 0.00101 -0.00084
Cl30 -0.00066 -0.00028 0.00194
Cl31 0.00041 0.00026 -0.00168
Cl32 -0.00449 0.00046 0.00019
Cl33 -0.00131 -0.00351 0.00139
Cl34 -0.00037 -0.00100 -0.00045
Cl35 -0.00007 0.00136 -0.00133
Cl36 0.00067 -0.00119 0.00120
Mn1 -0.00117 0.00029 0.00083
Mn2 0.00022 -0.00093 -0.00121
Mn3 0.00119 -0.00107 -0.00092
Mn4 -0.00009 0.00057 0.00040
Ni1 0.00088 -0.00088 0.00055
Ni2 -0.00004 0.00044 0.00022
Ni3 -0.02322 -0.00381 0.02911
Ni4 -0.00036 -0.00099 0.00059
Cu1 0.00173 -0.00057 0.00122
Cu2 -0.00045 0.00043 0.00052
Cu3 0.00037 0.00036 -0.00036
Cu4 -0.00029 0.00002 -0.00003
Zn1 0.00014 -0.02126 0.00227
Zn2 -0.00021 0.00257 0.00130
Zn3 0.00135 -0.00200 0.00078
Zn4 0.01226 -0.00077 0.01573
Zn5 0.00082 -0.00231 0.00106
Zn6 -0.00087 0.00074 0.00063

Cl20 moved by 0.00438 0.00620 -0.01294
Cl1 0.00023 0.00117 -0.00065
Cl2 0.00003 -0.00024 0.00046
Cl3 -0.00003 0.00064 -0.00044
Cl4 -0.00043 -0.00061 0.00160
Cl5 -0.00081 0.00007 -0.00230
Cl6 -0.00138 -0.00085 0.00226
Cl7 0.00013 -0.00001 -0.00145
Cl8 0.00359 -0.00125 0.00416
Cl9 0.00034 0.00088 -0.00212
Cl10 0.00021 -0.00119 0.00066
Cl11 0.00001 0.00070 -0.00058
Cl12 -0.00004 -0.00142 0.00055
Cl13 0.00984 0.01220 -0.00662
Cl14 0.00016 -0.00145 0.00053
Cl15 0.00166 0.00050 0.00002
Cl16 -0.00080 -0.00014 0.00126
Cl17 0.00051 -0.00029 -0.00130
Cl18 0.00176 -0.00458 0.00086
Cl19 -0.00050 0.00021 -0.00420
Cl20 -0.02475 -0.04126 0.08144
Cl21 -0.00122 0.00265 -0.00239
Cl22 0.00041 -0.00405 0.00027
Cl23 -0.00055 0.00136 -0.00029
Cl24 0.00022 -0.00122 0.00031
Cl25 -0.00763 0.00817 -0.00302
Cl26 0.00029 -0.00150 0.00033
Cl27 0.00012 -0.00180 -0.01937
Cl28 0.00039 -0.00006 0.00030
Cl29 0.00006 0.00014 -0.00121
Cl30 0.00015 -0.00038 0.00209
Cl31 0.00071 0.00016 -0.00222
Cl32 0.00364 -0.00106 0.00285
Cl33 0.00348 0.00373 -0.00464
Cl34 -0.00028 -0.00134 0.00281
Cl35 0.00011 0.00167 -0.00044
Cl36 0.00008 -0.00122 0.00091
Mn1 -0.00002 0.00060 0.00198
Mn2 0.00062 -0.00057 -0.00155
Mn3 0.00136 0.00001 -0.00152
Mn4 -0.00145 0.00029 0.00226
Ni1 -0.00137 -0.00053 -0.00196
Ni2 -0.00056 0.00078 -0.00055
Ni3 0.02136 0.00403 -0.03018
Ni4 -0.00102 -0.00011 0.00061
Cu1 -0.00014 -0.00057 -0.00301
Cu2 0.00088 0.00092 0.00144
Cu3 0.00043 -0.00022 0.00179
Cu4 -0.00094 -0.00110 -0.00036
Zn1 0.00182 0.02035 -0.00439
Zn2 -0.00119 0.00248 0.00278
Zn3 0.00037 0.00000 -0.00336
Zn4 -0.01140 0.00183 -0.01601
Zn5 0.00227 0.00241 0.00006
Zn6 -0.00075 0.00108 0.00157

Cl21 moved by 0.01500 -0.00001 -0.00001
Cl1 0.00007 0.00179 -0.00081
Cl2 -0.00952 -0.00040 0.00016
Cl3 -0.00017 0.00086 -0.00082
Cl4 0.00369 -0.00829 0.00501
Cl5 -0.00041 0.00026 -0.00198
Cl6 -0.00038 -0.00045 0.00107
Cl7 0.00127 0.00391 0.00167
Cl8 0.00126 0.00063 0.00076
Cl9 0.01141 0.00041 -0.00268
Cl10 0.00002 -0.00118 0.00040
Cl11 0.00076 0.00063 -0.00076
Cl12 -0.00017 -0.00165 0.00058
Cl13 -0.00085 0.00080 -0.00103
Cl14 -0.00224 -0.00159 0.00209
Cl15 0.00036 0.00157 -0.00042
Cl16 0.00240 0.00891 -0.00023
Cl17 0.00043 -0.00032 -0.00138
Cl18 -0.00103 -0.00070 0.00181
Cl19 0.00041 -0.00466 -0.00466
Cl20 0.00062 -0.00205 0.00230
Cl21 -0.07838 0.00249 -0.00332
Cl22 -0.00023 -0.00144 -0.00008
Cl23 0.00088 -0.00129 -0.00236
Cl24 0.00027 -0.00117 0.00038
Cl25 -0.00027 0.00101 -0.00041
Cl26 0.00128 -0.00121 0.00129
Cl27 -0.00001 0.00109 -0.00100
Cl28 0.00128 -0.00029 0.00062
Cl29 0.00019 0.00083 -0.00113
Cl30 0.00010 -0.00010 0.00216
Cl31 0.00127 0.00013 -0.00208
Cl32 -0.00030 -0.00028 0.00158
Cl33 0.02566 -0.00055 -0.00042
Cl34 -0.00040 -0.00117 0.00133
Cl35 0.00073 0.00419 0.00067
Cl36 0.00017 -0.00132 0.00128
Mn1 0.01777 -0.00041 0.01492
Mn2 -0.00218 0.00086 -0.00051
Mn3 0.00608 -0.00017 -0.00115
Mn4 -0.00457 0.00033 0.00196
Ni1 -0.00049 -0.00086 -0.00039
Ni2 -0.00036 0.00092 -0.00017
Ni3 0.00029 -0.00014 -0.00109
Ni4 -0.00077 -0.00068 0.00091
Cu1 0.00039 -0.00098 -0.00086
Cu2 0.00198 0.00129 0.00105
Cu3 0.02343 -0.00084 -0.01412
Cu4 -0.00257 -0.00191 -0.00126
Zn1 0.00125 0.00112 -0.00093
Zn2 -0.00167 0.00293 0.00274
Zn3 0.00110 -0.00185 -0.00132
Zn4 0.00009 0.00063 -0.00036
Zn5 0.00168 0.00004 0.00055
Zn6 -0.00161 0.00030 0.00049

Cl21 moved by -0.01500 0.00001 0.00001
Cl1 -0.00041 0.00117 -0.00081
Cl2 0.00969 -0.00009 0.00135
Cl3 -0.00013 0.00079 -0.00087
Cl4 -0.00394 0.00711 -0.00153
Cl5 -0.00040 0.00065 -0.00251
Cl6 -0.00098 0.00010 0.00142
Cl7 -0.00066 -0.00390 -0.00450
Cl8 -0.00093 -0.00228 0.00351
Cl9 -0.01106 0.00134 -0.00153
Cl10 -0.00003 -0.00117 0.00068
Cl11 -0.00086 0.00054 -0.00086
Cl12 -0.00017 -0.00129 0.00113
Cl13 -0.00100 0.00109 -0.00065
Cl14 0.00224 -0.00145 -0.00028
Cl15 0.00035 0.00155 -0.00002
Cl16 -0.00464 -0.00918 0.00305
Cl17 0.00023 0.00008 -0.00085
Cl18 -0.00022 -0.00036 0.00165
Cl19 -0.00095 0.00526 0.00060
Cl20 -0.00048 0.00052 0.00064
Cl21 0.07740 -0.00065 0.00394
Cl22 0.00034 -0.00153 0.00083
Cl23 -0.00154 0.00444 0.00090
Cl24 -0.00002 -0.00122 0.00060
Cl25 0.00011 0.00121 -0.00058
Cl26 -0.00060 -0.00205 -0.00009
Cl27 0.00011 0.00101 -0.00103
Cl28 -0.00104 -0.00029 0.00087
Cl29 -0.00042 0.00031 -0.00091
Cl30 -0.00062 -0.00058 0.00187
Cl31 -0.00015 0.00028 -0.00181
Cl32 -0.00052 -0.00031 0.00142
Cl33 -0.02283 0.00055 -0.00272
Cl34 -0.00022 -0.00111 0.00104
Cl35 -0.00071 -0.00115 -0.00244
Cl36 0.00059 -0.00109 0.00082
Mn1 -0.01994 0.00124 -0.01340
Mn2 0.00303 -0.00238 -0.00225
Mn3 -0.00357 -0.00101 -0.00128
Mn4 0.00306 0.00052 0.00071
Ni1 0.00000 -0.00054 -0.00102
Ni2 -0.00025 0.00029 -0.00016
Ni3 -0.00034 0.00013 -0.00157
Ni4 -0.00060 -0.00043 0.00028
Cu1 0.00123 -0.00014 -0.00093
Cu2 -0.00159 0.00006 0.00089
Cu3 -0.02130 0.00087 0.01411
Cu4 0.00137 0.00086 0.00089
Zn1 0.00064 -0.00165 -0.00090
Zn2 0.00031 0.00215 0.00131
Zn3 0.00061 -0.00012 -0.00124
Zn4 0.00039 0.00028 0.00002
Zn5 0.00141 0.00004 0.00056
Zn6 -0.00001 0.00153 0.00170

Cl21 moved by -0.00481 0.01421 0.00006
Cl1 -0.00005 0.00186 -0.00059
Cl2 0.00402 -0.00222 0.00342
Cl3 -0.00009 0.00086 -0.00084
Cl4 -0.00918 0.00642 -0.00484
Cl5 -0.00050 0.00106 -0.00236
Cl6 -0.00109 0.00038 0.00132
Cl7 0.00271 0.00235 0.00096
Cl8 0.00111 0.00008 0.00118
Cl9 -0.00257 -0.00036 -0.00230
Cl10 -0.00003 -0.00119 0.00064
Cl11 -0.00004 0.00049 -0.00075
Cl12 -0.00028 -0.00114 0.00130
Cl13 -0.00105 0.00142 -0.00062
Cl14 0.00069 -0.00284 0.00029
Cl15 0.00032 0.00157 -0.00019
Cl16 0.00529 0.00267 -0.00287
Cl17 0.00006 0.00044 -0.00085
Cl18 -0.00061 0.00124 0.00222
Cl19 -0.00270 0.00656 0.00211
Cl20 -0.00151 0.00180 -0.00022
Cl21 0.02623 -0.06196 0.00772
Cl22 0.00019 -0.00155 0.00058
Cl23 -0.00412 0.00574 0.00256
Cl24 0.00011 -0.00112 0.00064
Cl25 -0.00019 0.00177 -0.00025
Cl26 0.00040 -0.00204 0.00050
Cl27 0.00008 0.00106 -0.00106
Cl28 -0.00024 -0.00098 0.00078
Cl29 0.00007 0.00104 -0.00088
Cl30 0.00001 0.00000 0.00200
Cl31 0.00033 0.00033 -0.00189
Cl32 -0.00042 -0.00003 0.00155
Cl33 -0.00974 -0.00194 -0.00286
Cl34 -0.00031 -0.00112 0.00115
Cl35 0.00351 0.00452 0.00150
Cl36 0.00064 -0.00085 0.00144
Mn1 -0.01011 0.00434 -0.00512
Mn2 0.00316 -0.00066 -0.00214
Mn3 -0.00163 0.02866 -0.00151
Mn4 0.00099 0.00119 0.00089
Ni1 -0.00049 -0.00067 -0.00061
Ni2 -0.00018 0.00013 -0.00018
Ni3 -0.00019 -0.00019 -0.00102
Ni4 -0.00072 -0.00049 0.00048
Cu1 0.00089 -0.00094 -0.00117
Cu2 -0.00056 -0.00050 -0.00074
Cu3 -0.00349 0.00631 0.00283
Cu4 -0.00175 0.00080 -0.00034
Zn1 0.00130 -0.00281 -0.00145
Zn2 0.00099 0.00210 0.00062
Zn3 0.00039 -0.00239 -0.00184
Zn4 0.00069 0.00011 0.00016
Zn5 0.00145 -0.00023 0.00051
Zn6 -0.00181 0.00091 0.00014

Cl21 moved by 0.00481 -0.01421 -0.00006
Cl1 -0.00029 0.00110 -0.00103
Cl2 -0.00377 0.00173 -0.00184
Cl3 -0.00022 0.00079 -0.00085
Cl4 0.00873 -0.00755 0.00818
Cl5 -0.00031 -0.00015 -0.00214
Cl6 -0.00027 -0.00072 0.00116
Cl7 -0.00213 -0.00228 -0.00379
Cl8 -0.00078 -0.00171 0.00306
Cl9 0.00327 0.00208 -0.00193
Cl10 0.00002 -0.00117 0.00044
Cl11 -0.00005 0.00068 -0.00087
Cl12 -0.00006 -0.00180 0.00041
Cl13 -0.00081 0.00046 -0.00105
Cl14 -0.00068 -0.00015 0.00155
Cl15 0.00039 0.00155 -0.00025
Cl16 -0.00745 -0.00297 0.00566
Cl17 0.00060 -0.00068 -0.00139
Cl18 -0.00065 -0.00230 0.00124
Cl19 0.00224 -0.00608 -0.00629
Cl20 0.00172 -0.00341 0.00323
Cl21 -0.02666 0.06090 -0.00981
Cl22 -0.00008 -0.00143 0.00018
Cl23 0.00338 -0.00253 -0.00396
Cl24 0.00015 -0.00126 0.00034
Cl25 0.00003 0.00045 -0.00074
Cl26 0.00028 -0.00121 0.00070
Cl27 0.00001 0.00104 -0.00096
Cl28 0.00049 0.00038 0.00072
Cl29 -0.00030 0.00011 -0.00116
Cl30 -0.00053 -0.00067 0.00203
Cl31 0.00079 0.00008 -0.00200
Cl32 -0.00040 -0.00055 0.00144
Cl33 0.01180 0.00204 -0.00029
Cl34 -0.00032 -0.00117 0.00123
Cl35 -0.00344 -0.00147 -0.00325
Cl36 0.00012 -0.00155 0.00067
Mn1 0.00897 -0.00356 0.00793
Mn2 -0.00230 -0.00082 -0.00062
Mn3 0.00419 -0.02709 -0.00082
Mn4 -0.00253 -0.00034 0.00173
Ni1 0.00000 -0.00073 -0.00080
Ni2 -0.00043 0.00108 -0.00015
Ni3 0.00015 0.00018 -0.00164
Ni4 -0.00064 -0.00062 0.00071
Cu1 0.00072 -0.00019 -0.00062
Cu2 0.00098 0.00182 0.00269
Cu3 0.00440 -0.00616 -0.00146
Cu4 0.00053 -0.00184 -0.00003
Zn1 0.00059 0.00227 -0.00038
Zn2 -0.00238 0.00296 0.00344
Zn3 0.00132 0.00040 -0.00072
Zn4 -0.00022 0.00079 -0.00050
Zn5 0.00163 0.00032 0.00058
Zn6 0.00018 0.00090 0.00205

Cl21 moved by -0.00438 -0.00620 0.01294
Cl1 -0.00034 0.00123 -0.00048
Cl2 0.00233 0.00158 0.01855
Cl3 -0.00015 0.00079 -0.00062
Cl4 0.00449 -0.00491 0.00288
Cl5 -0.00024 0.00044 -0.00206
Cl6 -0.00089 -0.00026 0.00095
Cl7 0.00030 0.00001 -0.00263
Cl8 -0.00192 -0.00320 0.00437
Cl9 -0.00346 0.00139 -0.00343
Cl10 -0.00013 -0.00112 0.00072
Cl11 -0.00049 0.00049 -0.00099
Cl12 -0.00036 -0.00123 0.00102
Cl13 -0.00123 0.00091 -0.00070
Cl14 0.00170 -0.00117 -0.00136
Cl15 0.00023 0.00147 0.00016
Cl16 -0.00764 -0.01078 0.00342
Cl17 0.00020 -0.00012 -0.00088
Cl18 -0.00038 -0.00067 0.00131
Cl19 -0.00063 0.00343 -0.00120
Cl20 0.00141 -0.00278 0.00280
Cl21 0.01805 0.03419 -0.07395
Cl22 -0.00001 -0.00162 0.00362
Cl23 -0.00153 0.00403 -0.00037
Cl24 0.00006 -0.00112 0.00068
Cl25 0.00034 0.00098 -0.00033
Cl26 0.00037 -0.00148 0.00047
Cl27 0.00018 0.00102 -0.00073
Cl28 -0.00032 0.00000 0.00070
Cl29 -0.00028 0.00047 -0.00047
Cl30 -0.00038 -0.00047 0.00171
Cl31 0.00036 0.00018 -0.00199
Cl32 -0.00042 -0.00031 0.00145
Cl33 -0.00700 0.00068 -0.00613
Cl34 -0.00016 -0.00106 0.00126
Cl35 0.00080 0.00220 -0.00161
Cl36 0.00060 -0.00098 0.00107
Mn1 0.01481 -0.00023 0.01871
Mn2 0.00108 -0.00162 0.00002
Mn3 0.00042 -0.02047 0.00188
Mn4 0.00054 0.00022 0.00173
Ni1 0.00045 -0.00069 -0.00149
Ni2 -0.00025 0.00045 -0.00060
Ni3 -0.00001 0.00057 -0.00234
Ni4 -0.00003 -0.00054 -0.00016
Cu1 0.00119 0.00013 -0.00072
Cu2 -0.00051 -0.00056 0.00104
Cu3 -0.02253 -0.00085 0.03224
Cu4 0.00038 -0.00023 0.00184
Zn1 0.00078 -0.00059 -0.00049
Zn2 -0.00022 0.00258 0.00187
Zn3 0.00070 -0.00115 -0.00099
Zn4 -0.00044 0.00020 -0.00076
Zn5 0.00083 -0.00024 -0.00028
Zn6 -0.00066 0.00080 0.00130

Cl21 moved by 0.00438 0.00620 -0.01294
Cl1 0.00000 0.00172 -0.00114
Cl2 -0.00213 -0.00213 -0.01757
Cl3 -0.00016 0.00086 -0.00106
Cl4 -0.00478 0.00364 0.00066
Cl5 -0.00056 0.00047 -0.00243
Cl6 -0.00047 -0.00010 0.00153
Cl7 0.00033 0.00010 -0.00015
Cl8 0.00218 0.00148 -0.00005
Cl9 0.00416 0.00035 -0.00083
Cl10 0.00012 -0.00123 0.00036
Cl11 0.00040 0.00068 -0.00064
Cl12 0.00002 -0.00172 0.00069
Cl13 -0.00063 0.00097 -0.00098
Cl14 -0.00171 -0.00187 0.00324
Cl15 0.00047 0.00165 -0.00059
Cl16 0.00555 0.01071 -0.00064
Cl17 0.00046 -0.00011 -0.00135
Cl18 -0.00087 -0.00040 0.00214
Cl19 0.00009 -0.00283 -0.00287
Cl20 -0.00122 0.00120 0.00017
Cl21 -0.01977 -0.03248 0.07369
Cl22 0.00012 -0.00136 -0.00272
Cl23 0.00088 -0.00090 -0.00113
Cl24 0.00020 -0.00127 0.00030
Cl25 -0.00049 0.00123 -0.00066
Cl26 0.00032 -0.00176 0.00073
Cl27 -0.00008 0.00108 -0.00128
Cl28 0.00057 -0.00059 0.00080
Cl29 0.00005 0.00068 -0.00155
Cl30 -0.00014 -0.00020 0.00233
Cl31 0.00077 0.00024 -0.00191
Cl32 -0.00039 -0.00028 0.00154
Cl33 0.00902 -0.00064 0.00309
Cl34 -0.00046 -0.00122 0.00112
Cl35 -0.00080 0.00081 -0.00020
Cl36 0.00016 -0.00143 0.00104
Mn1 -0.01638 0.00097 -0.01594
Mn2 -0.00025 0.00014 -0.00276
Mn3 0.00206 0.01971 -0.00405
Mn4 -0.00209 0.00063 0.00091
Ni1 -0.00092 -0.00072 0.00006
Ni2 -0.00036 0.00076 0.00026
Ni3 -0.00004 -0.00057 -0.00034
Ni4 -0.00132 -0.00058 0.00134
Cu1 0.00042 -0.00124 -0.00106
Cu2 0.00091 0.00189 0.00089
Cu3 0.02521 0.00068 -0.03268
Cu4 -0.00159 -0.00082 -0.00222
Zn1 0.00111 0.00009 -0.00133
Zn2 -0.00114 0.00249 0.00218
Zn3 0.00101 -0.00083 -0.00157
Zn4 0.00089 0.00072 0.00040
Zn5 0.00224 0.00031 0.00136
Zn6 -0.00098 0.00100 0.00088

Cl22 moved by 0.01500 -0.00001 -0.00001
Cl1 0.00027 0.00188 -0.00070
Cl2 0.00037 0.00002 0.00068
Cl3 0.00108 0.00074 -0.00070
Cl4 -0.00011 -0.00058 0.00181
Cl5 -0.00105 0.00063 -0.00266
Cl6 -0.00086 -0.00021 0.00138
Cl7 0.00021 0.00008 -0.00106
Cl8 0.00296 0.00513 0.00549
Cl9 0.00034 0.00087 -0.00197
Cl10 0.01137 -0.00041 0.00041
Cl11 0.00011 0.00070 -0.00079
Cl12 0.00057 -0.00147 0.00082
Cl13 -0.00216 0.00105 -0.00075
Cl14 0.00010 -0.00173 0.00067
Cl15 0.00498 0.01177 -0.00443
Cl16 -0.00122 -0.00020 0.00130
Cl17 0.00155 -0.00075 -0.00243
Cl18 -0.00058 -0.00078 0.00147
Cl19 -0.00002 0.00017 -0.00209
Cl20 0.00105 -0.00501 -0.00063
Cl21 -0.00041 0.00082 -0.00120
Cl22 -0.07726 -0.00186 -0.00091
Cl23 0.00011 0.00030 -0.00001
Cl24 0.00184 -0.00647 -0.00314
Cl25 0.00020 0.00077 -0.00075
Cl26 0.00016 -0.00186 0.00080
Cl27 0.00363 -0.01061 0.00268
Cl28 0.00010 -0.00028 0.00086
Cl29 -0.00693 0.00106 0.00134
Cl30 -0.00004 -0.00004 0.00209
Cl31 0.00030 0.00019 -0.00234
Cl32 0.00033 -0.00049 0.00146
Cl33 0.00096 0.00001 -0.00167
Cl34 0.01706 -0.00273 -0.00008
Cl35 0.00048 0.00223 -0.00144
Cl36 0.00244 0.00406 0.00467
Mn1 -0.00064 0.00025 0.00118
Mn2 0.00002 -0.00068 -0.00163
Mn3 0.00166 -0.00046 -0.00120
Mn4 -0.00078 0.00071 0.00123
Ni1 -0.00244 -0.00217 -0.00145
Ni2 -0.00374 0.00047 -0.00111
Ni3 0.01024 -0.00035 -0.00111
Ni4 0.01741 0.00099 -0.00976
Cu1 0.00092 -0.00170 -0.00096
Cu2 -0.00076 0.00064 0.00031
Cu3 0.00050 -0.00002 0.00090
Cu4 -0.00059 -0.00068 -0.00003
Zn1 0.00144 0.00129 -0.00086
Zn2 -0.00191 0.00326 0.00295
Zn3 0.00038 -0.00121 -0.00125
Zn4 -0.00198 0.00281 0.00086
Zn5 0.01714 -0.00109 0.01248
Zn6 0.00121 0.00093 0.00129

Cl22 moved by -0.01500 0.00001 0.00001
Cl1 -0.00062 0.00109 -0.00091
Cl2 -0.00010 -0.00051 0.00074
Cl3 -0.00139 0.00090 -0.00097
Cl4 -0.00014 -0.00071 0.00171
Cl5 0.00020 0.00029 -0.00185
Cl6 -0.00050 -0.00014 0.00110
Cl7 0.00040 -0.00002 -0.00174
Cl8 -0.00260 -0.00686 -0.00130
Cl9 0.00034 0.00087 -0.00225
Cl10 -0.01171 -0.00198 0.00069
Cl11 -0.00020 0.00048 -0.00083
Cl12 -0.00089 -0.00146 0.00087
Cl13 0.00031 0.00083 -0.00091
Cl14 -0.00017 -0.00127 0.00124
Cl15 -0.00427 -0.00875 0.00405
Cl16 -0.00100 -0.00006 0.00155
Cl17 -0.00086 0.00052 0.00023
Cl18 -0.00068 -0.00026 0.00199
Cl19 -0.00051 0.00039 -0.00199
Cl20 -0.00093 0.00345 0.00355
Cl21 0.00017 0.00073 -0.00090
Cl22 0.07757 -0.00096 -0.00106
Cl23 -0.00079 0.00285 -0.00147
Cl24 -0.00159 0.00414 0.00414
Cl25 -0.00036 0.00146 -0.00024
Cl26 0.00051 -0.00139 0.00039
Cl27 -0.00356 0.01258 -0.00465
Cl28 0.00015 -0.00031 0.00063
Cl29 0.00672 0.00007 -0.00355
Cl30 -0.00048 -0.00063 0.00195
Cl31 0.00083 0.00023 -0.00156
Cl32 -0.00115 -0.00011 0.00154
Cl33 0.00111 0.00003 -0.00146
Cl34 -0.01717 0.00041 0.00242
Cl35 -0.00044 0.00081 -0.00035
Cl36 -0.00166 -0.00640 -0.00252
Mn1 -0.00057 0.00065 0.00160
Mn2 0.00083 -0.00082 -0.00112
Mn3 0.00088 -0.00057 -0.00122
Mn4 -0.00074 0.00014 0.00141
Ni1 0.00194 0.00077 0.00004
Ni2 0.00314 0.00074 0.00072
Ni3 -0.01029 0.00042 -0.00153
Ni4 -0.02021 -0.00208 0.01240
Cu1 0.00069 0.00057 -0.00083
Cu2 0.00117 0.00071 0.00163
Cu3 0.00030 0.00016 0.00051
Cu4 -0.00064 -0.00037 -0.00035
Zn1 0.00046 -0.00183 -0.00098
Zn2 0.00053 0.00178 0.00110
Zn3 0.00132 -0.00078 -0.00132
Zn4 0.00247 -0.00186 -0.00119
Zn5 -0.01298 0.00114 -0.01002
Zn6 -0.00283 0.00091 0.00089

Cl22 moved by -0.00481 0.01421 0.00006
Cl1 0.00008 0.00171 -0.00087
Cl2 0.00025 0.00007 0.00067
Cl3 -0.00053 0.00034 -0.00086
Cl4 -0.00018 -0.00063 0.00172
Cl5 -0.00022 -0.00013 -0.00226
Cl6 -0.00089 0.00042 0.00146
Cl7 0.00016 0.00029 -0.00112
Cl8 0.00547 0.00241 0.00603
Cl9 0.00033 0.00084 -0.00204
Cl10 -0.00444 -0.00263 0.00035
Cl11 -0.00003 0.00074 -0.00073
Cl12 -0.00034 -0.00159 0.00067
Cl13 -0.00041 0.00272 0.00009
Cl14 -0.00025 -0.00087 0.00127
Cl15 0.00815 0.00499 -0.00603
Cl16 -0.00114 -0.00006 0.00145
Cl17 -0.00058 -0.00134 -0.00047
Cl18 -0.00087 0.00008 0.00205
Cl19 -0.00011 0.00030 -0.00191
Cl20 -0.00436 0.00487 0.00556
Cl21 0.00002 0.00071 -0.00115
Cl22 0.02449 -0.07156 0.00675
Cl23 -0.00169 0.00399 -0.00207
Cl24 -0.00509 0.00519 0.00674
Cl25 -0.00057 0.00186 -0.00030
Cl26 0.00029 -0.00091 0.00066
Cl27 -0.00937 0.01266 -0.00819
Cl28 0.00017 -0.00027 0.00071
Cl29 0.00198 -0.00166 0.00073
Cl30 0.00001 0.00004 0.00219
Cl31 0.00068 0.00041 -0.00134
Cl32 -0.00052 -0.00032 0.00147
Cl33 0.00107 0.00001 -0.00143
Cl34 -0.00532 -0.00240 0.00141
Cl35 0.00064 0.00235 -0.00149
Cl36 0.00363 0.00156 0.00431
Mn1 -0.00051 0.00025 0.00137
Mn2 0.00094 -0.00102 -0.00104
Mn3 0.00110 -0.00094 -0.00067
Mn4 -0.00072 -0.00009 0.00128
Ni1 -0.00129 0.00043 -0.00068
Ni2 0.00094 0.00132 0.00010
Ni3 -0.00339 0.02583 -0.00331
Ni4 -0.00282 0.00776 0.00170
Cu1 0.00027 -0.00135 -0.00143
Cu2 -0.00072 0.00116 0.00005
Cu3 0.00023 0.00005 0.00064
Cu4 -0.00098 -0.00051 -0.00003
Zn1 0.00129 -0.00296 -0.00153
Zn2 0.00087 0.00224 0.00042
Zn3 0.00095 -0.00167 -0.00166
Zn4 0.00318 0.00044 -0.00114
Zn5 -0.00843 0.00502 -0.00710
Zn6 -0.00143 -0.00017 -0.00095

Cl22 moved by 0.00481 -0.01421 -0.00006
Cl1 -0.00042 0.00126 -0.00074
Cl2 0.00001 -0.00056 0.00073
Cl3 0.00022 0.00131 -0.00082
Cl4 -0.00007 -0.00066 0.00180
Cl5 -0.00059 0.00105 -0.00223
Cl6 -0.00048 -0.00076 0.00102
Cl7 0.00044 -0.00023 -0.00168
Cl8 -0.00516 -0.00403 -0.00182
Cl9 0.00035 0.00089 -0.00218
Cl10 0.00443 0.00025 0.00074
Cl11 -0.00006 0.00044 -0.00088
Cl12 0.00001 -0.00135 0.00103
Cl13 -0.00146 -0.00083 -0.00177
Cl14 0.00018 -0.00212 0.00065
Cl15 -0.00749 -0.00185 0.00563
Cl16 -0.00108 -0.00020 0.00140
Cl17 0.00125 0.00108 -0.00176
Cl18 -0.00039 -0.00113 0.00141
Cl19 -0.00042 0.00025 -0.00218
Cl20 0.00460 -0.00652 -0.00273
Cl21 -0.00025 0.00083 -0.00097
Cl22 -0.02427 0.07161 -0.00612
Cl23 0.00095 -0.00079 0.00054
Cl24 0.00519 -0.00743 -0.00559
Cl25 0.00041 0.00036 -0.00069
Cl26 0.00038 -0.00235 0.00053
Cl27 0.00968 -0.01083 0.00639
Cl28 0.00007 -0.00032 0.00079
Cl29 -0.00218 0.00278 -0.00294
Cl30 -0.00053 -0.00070 0.00184
Cl31 0.00044 0.00000 -0.00255
Cl32 -0.00029 -0.00027 0.00153
Cl33 0.00100 0.00004 -0.00171
Cl34 0.00469 0.00015 0.00098
Cl35 -0.00058 0.00069 -0.00029
Cl36 -0.00282 -0.00399 -0.00218
Mn1 -0.00069 0.00065 0.00142
Mn2 -0.00007 -0.00047 -0.00170
Mn3 0.00144 -0.00010 -0.00175
Mn4 -0.00080 0.00094 0.00137
Ni1 0.00079 -0.00184 -0.00073
Ni2 -0.00154 -0.00011 -0.00043
Ni3 0.00324 -0.02884 0.00057
Ni4 0.00133 -0.00886 -0.00047
Cu1 0.00134 0.00021 -0.00036
Cu2 0.00114 0.00019 0.00190
Cu3 0.00056 0.00010 0.00077
Cu4 -0.00025 -0.00055 -0.00035
Zn1 0.00060 0.00243 -0.00031
Zn2 -0.00223 0.00281 0.00362
Zn3 0.00075 -0.00033 -0.00091
Zn4 -0.00270 0.00045 0.00080
Zn5 0.01156 -0.00480 0.00826
Zn6 -0.00021 0.00202 0.00314

Cl22 moved by -0.00438 -0.00620 0.01294
Cl1 -0.00022 0.00132 -0.00115
Cl2 0.00009 -0.00037 0.00119
Cl3 -0.00046 0.00109 -0.00112
Cl4 -0.00004 -0.00067 0.00201
Cl5 -0.00061 0.00059 -0.00291
Cl6 -0.00036 -0.00022 0.00139
Cl7 0.00075 0.00035 -0.00134
Cl8 0.00094 0.00093 0.00132
Cl9 0.00046 0.00095 -0.00198
Cl10 -0.00285 -0.00109 -0.00113
Cl11 -0.00005 0.00053 -0.00080
Cl12 -0.00043 -0.00146 0.00080
Cl13 -0.00045 0.00093 -0.00203
Cl14 -0.00023 -0.00147 0.00112
Cl15 -0.00890 -0.01127 0.00511
Cl16 -0.00119 -0.00033 0.00178
Cl17 -0.00111 0.00090 -0.00140
Cl18 -0.00090 -0.00048 0.00199
Cl19 -0.00049 0.00048 -0.00189
Cl20 -0.00099 0.00281 0.00182
Cl21 -0.00044 0.00082 0.00203
Cl22 0.02357 0.03633 -0.08197
Cl23 0.00062 -0.00012 0.00019
Cl24 -0.00050 0.00183 0.00068
Cl25 -0.00017 0.00096 -0.00094
Cl26 0.00054 -0.00167 0.00075
Cl27 0.00607 -0.00704 0.00091
Cl28 0.00013 -0.00033 0.00094
Cl29 -0.00088 0.00430 0.01831
Cl30 -0.00037 -0.00048 0.00233
Cl31 0.00025 0.00070 -0.00171
Cl32 -0.00070 -0.00021 0.00143
Cl33 0.00090 0.00004 -0.00148
Cl34 -0.00497 -0.00010 -0.00049
Cl35 -0.00092 0.00023 0.00011
Cl36 0.00034 -0.00089 -0.00036
Mn1 -0.00114 0.00019 0.00074
Mn2 -0.00007 -0.00091 -0.00192
Mn3 0.00141 0.00005 -0.00230
Mn4 -0.00067 0.00021 0.00084
Ni1 0.00059 -0.00060 0.00111
Ni2 0.00088 0.00055 0.00124
Ni3 -0.00296 -0.01865 0.00639
Ni4 -0.02187 -0.00484 0.02898
Cu1 0.00061 -0.00095 -0.00067
Cu2 0.00044 0.00048 0.00130
Cu3 0.00110 0.00009 0.00001
Cu4 -0.00023 -0.00045 -0.00092
Zn1 0.00076 -0.00062 -0.00053
Zn2 -0.00012 0.00196 0.00200
Zn3 0.00112 -0.00043 -0.00113
Zn4 0.00027 -0.00067 0.00147
Zn5 0.01497 -0.00179 0.01828
Zn6 -0.00152 -0.00151 0.00163

Cl22 moved by 0.00438 0.00620 -0.01294
Cl1 -0.00013 0.00165 -0.00046
Cl2 0.00017 -0.00013 0.00021
Cl3 0.00015 0.00057 -0.00056
Cl4 -0.00022 -0.00062 0.00151
Cl5 -0.00020 0.00032 -0.00159
Cl6 -0.00100 -0.00012 0.00110
Cl7 -0.00014 -0.00029 -0.00146
Cl8 -0.00056 -0.00255 0.00297
Cl9 0.00021 0.00079 -0.00224
Cl10 0.00289 -0.00128 0.00219
Cl11 -0.00004 0.00064 -0.00081
Cl12 0.00011 -0.00148 0.00089
Cl13 -0.00140 0.00096 0.00037
Cl14 0.00016 -0.00154 0.00078
Cl15 0.00936 0.01408 -0.00539
Cl16 -0.00103 0.00007 0.00106
Cl17 0.00178 -0.00112 -0.00085
Cl18 -0.00036 -0.00055 0.00147
Cl19 -0.00004 0.00007 -0.00220
Cl20 0.00111 -0.00434 0.00115
Cl21 0.00022 0.00072 -0.00431
Cl22 -0.02203 -0.03893 0.08070
Cl23 -0.00133 0.00329 -0.00168
Cl24 0.00078 -0.00425 0.00026
Cl25 0.00001 0.00127 -0.00004
Cl26 0.00013 -0.00159 0.00043
Cl27 -0.00591 0.00908 -0.00293
Cl28 0.00012 -0.00025 0.00054
Cl29 0.00065 -0.00305 -0.01988
Cl30 -0.00013 -0.00018 0.00171
Cl31 0.00087 -0.00029 -0.00220
Cl32 -0.00012 -0.00038 0.00157
Cl33 0.00117 0.00000 -0.00165
Cl34 0.00430 -0.00219 0.00294
Cl35 0.00100 0.00286 -0.00193
Cl36 0.00041 -0.00158 0.00245
Mn1 -0.00004 0.00071 0.00207
Mn2 0.00094 -0.00059 -0.00082
Mn3 0.00114 -0.00110 -0.00011
Mn4 -0.00085 0.00065 0.00181
Ni1 -0.00109 -0.00082 -0.00253
Ni2 -0.00148 0.00067 -0.00157
Ni3 0.00291 0.01827 -0.00923
Ni4 0.01871 0.00386 -0.02624
Cu1 0.00099 -0.00019 -0.00113
Cu2 -0.00003 0.00087 0.00066
Cu3 -0.00034 0.00006 0.00141
Cu4 -0.00101 -0.00060 0.00054
Zn1 0.00115 0.00007 -0.00132
Zn2 -0.00126 0.00310 0.00207
Zn3 0.00059 -0.00158 -0.00144
Zn4 0.00022 0.00157 -0.00183
Zn5 -0.01139 0.00202 -0.01706
Zn6 -0.00010 0.00334 0.00058

Cl23 moved by 0.01500 -0.00001 -0.00001
Cl1 0.00045 0.00152 -0.00085
Cl2 -0.00009 -0.00029 0.00047
Cl3 0.00021 0.00121 -0.00068
Cl4 -0.00514 -0.00072 0.00202
Cl5 -0.00043 0.00046 -0.00215
Cl6 0.00432 -0.00935 0.00525
Cl7 0.00020 -0.00010 -0.00113
Cl8 0.00032 -0.00114 0.00194
Cl9 0.00132 0.00466 0.00057
Cl10 0.00053 -0.00019 -0.00014
Cl11 0.00946 0.00059 0.00001
Cl12 -0.00014 -0.00148 0.00072
Cl13 0.00132 -0.00353 -0.00328
Cl14 0.00016 -0.00145 0.00091
Cl15 0.00040 0.00132 -0.00039
Cl16 -0.00003 -0.00030 0.00127
Cl17 0.00032 -0.00014 -0.00129
Cl18 0.00330 0.00821 -0.00226
Cl19 -0.00035 0.00004 -0.00228
Cl20 -0.00061 -0.00073 0.00149
Cl21 0.00109 -0.00278 -0.00376
Cl22 0.00051 -0.00274 0.00108
Cl23 -0.07025 0.00015 -0.00378
Cl24 -0.00047 -0.00119 0.00027
Cl25 0.00244 0.00648 0.00273
Cl26 0.00029 -0.00158 0.00094
Cl27 -0.00019 0.00103 -0.00088
Cl28 0.00107 0.00009 0.00128
Cl29 -0.00012 0.00062 -0.00095
Cl30 0.00098 -0.00002 0.00211
Cl31 0.00089 0.00055 -0.00200
Cl32 0.00010 0.00008 0.00160
Cl33 0.00158 -0.00003 -0.00157
Cl34 -0.00025 -0.00110 0.00125
Cl35 0.01136 0.00226 -0.00127
Cl36 0.00038 -0.00122 0.00118
Mn1 0.00104 0.00059 0.00125
Mn2 0.01925 -0.00033 0.01474
Mn3 0.01677 -0.00037 -0.01569
Mn4 -0.00178 -0.00036 0.00054
Ni1 -0.00070 -0.00096 -0.00071
Ni2 -0.00033 0.00044 0.00001
Ni3 0.00060 0.00147 -0.00128
Ni4 -0.00041 -0.00046 0.00069
Cu1 -0.00160 0.00053 -0.00015
Cu2 0.00023 0.00090 0.00095
Cu3 -0.00041 0.00032 0.00146
Cu4 -0.00258 -0.00034 -0.00032
Zn1 0.00664 -0.00023 -0.00110
Zn2 -0.00060 0.00236 0.00225
Zn3 -0.00196 -0.00273 -0.00209
Zn4 0.00053 -0.00102 -0.00023
Zn5 0.00127 0.00015 0.00028
Zn6 -0.00085 0.00085 0.00099

Cl23 moved by -0.01500 0.00001 0.00001
Cl1 -0.00079 0.00145 -0.00077
Cl2 0.00035 -0.00021 0.00094
Cl3 -0.00052 0.00044 -0.00100
Cl4 0.00489 -0.00055 0.00159
Cl5 -0.00038 0.00045 -0.00234
Cl6 -0.00565 0.00911 -0.00281
Cl7 0.00041 0.00016 -0.00167
Cl8 0.00002 -0.00050 0.00230
Cl9 -0.00065 -0.00295 -0.00481
Cl10 -0.00054 -0.00219 0.00123
Cl11 -0.00976 0.00058 -0.00165
Cl12 -0.00019 -0.00146 0.00098
Cl13 -0.00314 0.00545 0.00162
Cl14 -0.00022 -0.00156 0.00100
Cl15 0.00031 0.00180 -0.00005
Cl16 -0.00222 0.00003 0.00160
Cl17 0.00035 -0.00010 -0.00095
Cl18 -0.00461 -0.00917 0.00570
Cl19 -0.00018 0.00052 -0.00181
Cl20 0.00075 -0.00079 0.00144
Cl21 -0.00132 0.00431 0.00161
Cl22 -0.00040 -0.00026 -0.00030
Cl23 0.06973 0.00303 0.00491
Cl24 0.00073 -0.00119 0.00067
Cl25 -0.00263 -0.00421 -0.00370
Cl26 0.00038 -0.00168 0.00025
Cl27 0.00029 0.00107 -0.00115
Cl28 -0.00080 -0.00068 0.00023
Cl29 -0.00011 0.00054 -0.00109
Cl30 -0.00150 -0.00063 0.00192
Cl31 0.00023 -0.00013 -0.00190
Cl32 -0.00093 -0.00068 0.00140
Cl33 0.00049 0.00007 -0.00157
Cl34 -0.00038 -0.00119 0.00113
Cl35 -0.01103 0.00079 -0.00052
Cl36 0.00038 -0.00118 0.00093
Mn1 -0.00224 0.00029 0.00155
Mn2 -0.01948 -0.00130 -0.01889
Mn3 -0.01334 -0.00074 0.01204
Mn4 0.00026 0.00123 0.00211
Ni1 0.00022 -0.00044 -0.00070
Ni2 -0.00027 0.00077 -0.00034
Ni3 -0.00065 -0.00147 -0.00138
Ni4 -0.00096 -0.00066 0.00050
Cu1 0.00319 -0.00167 -0.00165
Cu2 0.00018 0.00044 0.00101
Cu3 0.00120 -0.00017 -0.00005
Cu4 0.00135 -0.00071 -0.00001
Zn1 -0.00474 -0.00031 -0.00075
Zn2 -0.00079 0.00269 0.00181
Zn3 0.00369 0.00072 -0.00048
Zn4 -0.00006 0.00195 -0.00011
Zn5 0.00182 -0.00006 0.00082
Zn6 -0.00077 0.00096 0.00120

Cl23 moved by -0.00481 0.01421 0.00006
Cl1 -0.00039 0.00156 -0.00090
Cl2 0.00030 -0.00002 0.00125
Cl3 0.00017 0.00147 -0.00056
Cl4 0.00146 -0.00196 0.00453
Cl5 -0.00028 0.00049 -0.00223
Cl6 -0.01271 0.00883 -0.00739
Cl7 0.00025 0.00058 -0.00141
Cl8 -0.00012 -0.00009 0.00217
Cl9 0.00275 0.00350 0.00064
Cl10 0.00081 0.00012 -0.00034
Cl11 -0.00197 -0.00060 -0.00120
Cl12 -0.00013 -0.00146 0.00089
Cl13 -0.00766 0.00836 0.00443
Cl14 -0.00006 -0.00139 0.00109
Cl15 0.00016 0.00223 0.00000
Cl16 -0.00173 -0.00051 0.00156
Cl17 0.00035 -0.00005 -0.00120
Cl18 0.00782 0.00281 -0.00449
Cl19 -0.00036 0.00075 -0.00195
Cl20 0.00013 -0.00077 0.00164
Cl21 -0.00318 0.00509 0.00309
Cl22 -0.00127 0.00085 -0.00113
Cl23 0.02070 -0.05702 0.00782
Cl24 0.00033 -0.00139 0.00003
Cl25 0.00644 0.00648 0.00404
Cl26 0.00040 -0.00136 0.00104
Cl27 -0.00008 0.00175 -0.00081
Cl28 0.00021 -0.00070 0.00074
Cl29 -0.00013 0.00059 -0.00119
Cl30 -0.00098 -0.00102 0.00197
Cl31 0.00074 0.00067 -0.00210
Cl32 -0.00013 0.00041 0.00156
Cl33 0.00075 0.00008 -0.00166
Cl34 -0.00035 -0.00090 0.00126
Cl35 -0.00422 -0.00049 -0.00104
Cl36 0.00033 -0.00123 0.00105
Mn1 -0.00100 -0.00082 -0.00060
Mn2 -0.00940 0.00298 -0.00887
Mn3 0.00072 0.00369 0.00042
Mn4 -0.00157 0.00034 0.00019
Ni1 -0.00019 -0.00165 -0.00107
Ni2 -0.00071 0.00054 0.00013
Ni3 -0.00025 -0.00274 -0.00168
Ni4 -0.00081 -0.00107 0.00130
Cu1 0.00358 -0.00065 -0.00160
Cu2 0.00025 0.00034 0.00105
Cu3 0.00172 -0.00004 -0.00070
Cu4 -0.00004 0.00011 -0.00028
Zn1 -0.00078 0.02140 -0.00195
Zn2 -0.00093 0.00243 0.00225
Zn3 -0.00060 0.00035 -0.00154
Zn4 0.00013 -0.00141 -0.00056
Zn5 0.00213 -0.00028 0.00102
Zn6 -0.00066 0.00080 0.00130

Cl23 moved by 0.00481 -0.01421 -0.00006
Cl1 0.00004 0.00141 -0.00073
Cl2 -0.00005 -0.00047 0.00015
Cl3 -0.00048 0.00018 -0.00112
Cl4 -0.00173 0.00070 -0.00090
Cl5 -0.00052 0.00042 -0.00227
Cl6 0.01106 -0.00899 0.00960
Cl7 0.00036 -0.00052 -0.00139
Cl8 0.00046 -0.00153 0.00207
Cl9 -0.00211 -0.00175 -0.00489
Cl10 -0.00084 -0.00249 0.00144
Cl11 0.00191 0.00176 -0.00042
Cl12 -0.00020 -0.00148 0.00082
Cl13 0.00562 -0.00630 -0.00594
Cl14 -0.00001 -0.00161 0.00082
Cl15 0.00054 0.00090 -0.00044
Cl16 -0.00050 0.00025 0.00130
Cl17 0.00032 -0.00019 -0.00103
Cl18 -0.00897 -0.00386 0.00786
Cl19 -0.00017 -0.00020 -0.00214
Cl20 0.00001 -0.00080 0.00128
Cl21 0.00302 -0.00361 -0.00531
Cl22 0.00143 -0.00391 0.00196
Cl23 -0.02142 0.05741 -0.00925
Cl24 -0.00008 -0.00100 0.00093
Cl25 -0.00650 -0.00421 -0.00496
Cl26 0.00027 -0.00189 0.00015
Cl27 0.00019 0.00035 -0.00121
Cl28 0.00004 0.00012 0.00076
Cl29 -0.00010 0.00057 -0.00085
Cl30 0.00046 0.00034 0.00206
Cl31 0.00038 -0.00026 -0.00180
Cl32 -0.00070 -0.00100 0.00144
Cl33 0.00132 -0.00003 -0.00147
Cl34 -0.00028 -0.00139 0.00112
Cl35 0.00425 0.00352 -0.00074
Cl36 0.00044 -0.00118 0.00106
Mn1 -0.00019 0.00168 0.00340
Mn2 0.01032 -0.00458 0.00617
Mn3 0.00187 -0.00467 -0.00286
Mn4 0.00004 0.00051 0.00245
Ni1 -0.00029 0.00025 -0.00034
Ni2 0.00011 0.00068 -0.00047
Ni3 0.00019 0.00272 -0.00096
Ni4 -0.00056 -0.00004 -0.00011
Cu1 -0.00196 -0.00046 -0.00019
Cu2 0.00016 0.00100 0.00090
Cu3 -0.00094 0.00018 0.00212
Cu4 -0.00119 -0.00116 -0.00011
Zn1 0.00279 -0.01936 0.00009
Zn2 -0.00045 0.00262 0.00181
Zn3 0.00232 -0.00234 -0.00102
Zn4 0.00035 0.00232 0.00023
Zn5 0.00094 0.00037 0.00007
Zn6 -0.00097 0.00101 0.00089

Cl23 moved by -0.00438 -0.00620 0.01294
Cl1 -0.00039 0.00140 -0.00085
Cl2 -0.00011 0.00002 0.00085
Cl3 -0.00030 0.00061 -0.00049
Cl4 0.00161 0.00219 0.01272
Cl5 -0.00034 0.00036 -0.00196
Cl6 0.00604 -0.00573 0.00349
Cl7 0.00045 0.00006 -0.00128
Cl8 0.00006 -0.00097 0.00176
Cl9 0.00022 0.00078 -0.00345
Cl10 -0.00121 -0.00315 0.00183
Cl11 -0.00283 0.00100 -0.00221
Cl12 -0.00036 -0.00143 0.00106
Cl13 -0.00272 0.00403 -0.00062
Cl14 -0.00024 -0.00134 0.00120
Cl15 0.00022 0.00153 -0.00007
Cl16 -0.00200 0.00015 0.00151
Cl17 0.00012 -0.00035 -0.00069
Cl18 -0.00933 -0.01148 0.00652
Cl19 -0.00025 0.00034 -0.00180
Cl20 0.00031 -0.00071 0.00096
Cl21 -0.00070 0.00291 -0.00063
Cl22 0.00109 -0.00299 0.00145
Cl23 0.01627 0.03387 -0.07624
Cl24 0.00015 -0.00154 0.00703
Cl25 0.00034 0.00187 -0.00194
Cl26 0.00063 -0.00126 0.00073
Cl27 0.00032 0.00088 -0.00088
Cl28 0.00029 -0.00017 0.00065
Cl29 0.00006 0.00046 -0.00070
Cl30 -0.00053 -0.00022 0.00183
Cl31 0.00038 0.00011 -0.00104
Cl32 -0.00057 -0.00059 0.00101
Cl33 0.00088 0.00008 -0.00158
Cl34 -0.00025 -0.00122 0.00120
Cl35 -0.00349 0.00170 -0.00230
Cl36 0.00057 -0.00114 0.00120
Mn1 -0.00118 -0.00151 0.00169
Mn2 0.01513 -0.00084 0.01742
Mn3 -0.02008 -0.00140 0.02497
Mn4 -0.00047 0.00027 0.00157
Ni1 0.00006 0.00004 -0.00040
Ni2 0.00028 0.00066 -0.00093
Ni3 -0.00027 -0.00025 -0.00091
Ni4 -0.00061 0.00018 -0.00047
Cu1 0.00106 -0.00093 0.00091
Cu2 0.00018 0.00057 0.00046
Cu3 0.00073 -0.00015 0.00054
Cu4 -0.00003 -0.00078 0.00097
Zn1 -0.00082 -0.01846 0.00376
Zn2 0.00025 0.00258 0.00087
Zn3 0.00229 -0.00070 0.00125
Zn4 0.00004 0.00022 0.00011
Zn5 0.00079 -0.00011 -0.00015
Zn6 -0.00175 0.00055 0.00007

Cl23 moved by 0.00438 0.00620 -0.01294
Cl1 0.00005 0.00157 -0.00078
Cl2 0.00037 -0.00052 0.00056
Cl3 -0.00002 0.00103 -0.00120
Cl4 -0.00190 -0.00354 -0.00944
Cl5 -0.00046 0.00055 -0.00253
Cl6 -0.00745 0.00542 -0.00101
Cl7 0.00016 0.00000 -0.00151
Cl8 0.00028 -0.00066 0.00247
Cl9 0.00047 0.00100 -0.00076
Cl10 0.00116 0.00071 -0.00070
Cl11 0.00277 0.00018 0.00056
Cl12 0.00003 -0.00151 0.00064
Cl13 0.00091 -0.00215 -0.00110
Cl14 0.00017 -0.00166 0.00072
Cl15 0.00049 0.00159 -0.00037
Cl16 -0.00024 -0.00041 0.00136
Cl17 0.00054 0.00011 -0.00154
Cl18 0.00828 0.01072 -0.00318
Cl19 -0.00028 0.00021 -0.00228
Cl20 -0.00017 -0.00082 0.00196
Cl21 0.00045 -0.00134 -0.00149
Cl22 -0.00096 -0.00003 -0.00066
Cl23 -0.01820 -0.03092 0.07605
Cl24 0.00011 -0.00085 -0.00579
Cl25 -0.00056 0.00030 0.00091
Cl26 0.00004 -0.00199 0.00047
Cl27 -0.00022 0.00121 -0.00115
Cl28 -0.00002 -0.00041 0.00085
Cl29 -0.00029 0.00069 -0.00134
Cl30 0.00002 -0.00045 0.00221
Cl31 0.00075 0.00032 -0.00284
Cl32 -0.00026 -0.00001 0.00198
Cl33 0.00118 -0.00003 -0.00155
Cl34 -0.00038 -0.00107 0.00118
Cl35 0.00351 0.00132 0.00053
Cl36 0.00019 -0.00126 0.00091
Mn1 -0.00002 0.00240 0.00109
Mn2 -0.01463 -0.00083 -0.02020
Mn3 0.02421 0.00007 -0.02876
Mn4 -0.00105 0.00057 0.00107
Ni1 -0.00055 -0.00142 -0.00100
Ni2 -0.00087 0.00054 0.00058
Ni3 0.00022 0.00027 -0.00175
Ni4 -0.00077 -0.00127 0.00164
Cu1 0.00053 -0.00019 -0.00269
Cu2 0.00023 0.00077 0.00149
Cu3 0.00006 0.00029 0.00086
Cu4 -0.00119 -0.00027 -0.00135
Zn1 0.00266 0.01842 -0.00536
Zn2 -0.00160 0.00245 0.00318
Zn3 -0.00058 -0.00127 -0.00382
Zn4 0.00044 0.00070 -0.00045
Zn5 0.00228 0.00020 0.00124
Zn6 0.00009 0.00126 0.00210

Cl24 moved by 0.01500 -0.00001 -0.00001
Cl1 -0.00013 0.00154 -0.00077
Cl2 0.00071 -0.00031 0.00074
Cl3 0.00026 0.00125 -0.00065
Cl4 0.00022 -0.00022 0.00178
Cl5 0.00090 0.00065 -0.00225
Cl6 -0.00070 -0.00016 0.00128
Cl7 -0.00019 0.00015 -0.00160
Cl8 -0.00008 -0.00088 0.00218
Cl9 0.00028 0.00087 -0.00173
Cl10 0.00178 0.00384 0.00300
Cl11 -0.00005 0.00057 -0.00067
Cl12 0.01403 -0.00059 0.00086
Cl13 -0.00065 0.00023 -0.00039
Cl14 0.00226 -0.00751 -0.00326
Cl15 -0.00120 0.00149 -0.00017
Cl16 -0.00124 -0.00048 0.00119
Cl17 0.00471 0.01220 -0.00547
Cl18 -0.00065 -0.00059 0.00155
Cl19 -0.00084 0.00022 -0.00164
Cl20 0.00011 -0.00096 0.00128
Cl21 0.00003 0.00080 -0.00109
Cl22 0.00176 -0.00636 -0.00212
Cl23 -0.00094 0.00157 -0.00089
Cl24 -0.06544 -0.00214 -0.00562
Cl25 0.00040 0.00194 -0.00112
Cl26 0.00254 0.00528 0.00515
Cl27 0.00035 0.00077 -0.00126
Cl28 -0.00006 -0.00046 0.00104
Cl29 0.00510 -0.01236 0.00378
Cl30 -0.00029 -0.00028 0.00209
Cl31 -0.00636 0.00005 -0.00185
Cl32 -0.00015 0.00002 0.00160
Cl33 0.00076 0.00001 -0.00183
Cl34 0.00037 -0.00112 0.00124
Cl35 0.00006 0.00149 -0.00103
Cl36 0.01319 -0.00185 0.00141
Mn1 -0.00196 0.00005 0.00037
Mn2 0.00039 -0.00082 -0.00156
Mn3 0.00134 -0.00066 -0.00096
Mn4 0.00137 0.00063 0.00111
Ni1 0.00014 -0.00181 -0.00074
Ni2 -0.00249 -0.00099 -0.00104
Ni3 0.00057 0.00138 -0.00131
Ni4 0.01035 -0.00068 0.00062
Cu1 0.00060 -0.00050 -0.00108
Cu2 -0.00240 0.00065 0.00097
Cu3 -0.00059 0.00012 0.00168
Cu4 -0.00058 -0.00029 -0.00025
Zn1 0.00122 -0.00014 -0.00079
Zn2 0.00831 0.00314 -0.00322
Zn3 0.00074 -0.00119 -0.00110
Zn4 -0.00036 0.00006 -0.00013
Zn5 -0.00120 0.00163 0.00174
Zn6 0.01369 0.00074 0.01093

Cl24 moved by -0.01500 0.00001 0.00001
Cl1 -0.00021 0.00143 -0.00085
Cl2 -0.00045 -0.00018 0.00067
Cl3 -0.00057 0.00040 -0.00103
Cl4 -0.00047 -0.00107 0.00175
Cl5 -0.00171 0.00026 -0.00225
Cl6 -0.00066 -0.00019 0.00120
Cl7 0.00075 -0.00009 -0.00121
Cl8 0.00043 -0.00076 0.00206
Cl9 0.00040 0.00086 -0.00248
Cl10 -0.00177 -0.00627 -0.00194
Cl11 -0.00004 0.00061 -0.00095
Cl12 -0.01476 -0.00238 0.00082
Cl13 -0.00120 0.00166 -0.00129
Cl14 -0.00234 0.00458 0.00521
Cl15 0.00190 0.00165 -0.00026
Cl16 -0.00098 0.00022 0.00167
Cl17 -0.00403 -0.01259 0.00329
Cl18 -0.00061 -0.00045 0.00192
Cl19 0.00036 0.00033 -0.00245
Cl20 0.00003 -0.00056 0.00165
Cl21 -0.00026 0.00075 -0.00104
Cl22 -0.00167 0.00333 0.00286
Cl23 0.00026 0.00154 -0.00053
Cl24 0.06553 -0.00013 0.00418
Cl25 -0.00056 0.00031 0.00011
Cl26 -0.00187 -0.00846 -0.00392
Cl27 -0.00026 0.00133 -0.00076
Cl28 0.00031 -0.00013 0.00045
Cl29 -0.00534 0.01334 -0.00575
Cl30 -0.00023 -0.00039 0.00194
Cl31 0.00748 0.00035 -0.00219
Cl32 -0.00067 -0.00061 0.00139
Cl33 0.00132 0.00003 -0.00130
Cl34 -0.00100 -0.00118 0.00114
Cl35 -0.00002 0.00153 -0.00074
Cl36 -0.01209 -0.00057 0.00069
Mn1 0.00076 0.00084 0.00241
Mn2 0.00045 -0.00067 -0.00120
Mn3 0.00123 -0.00037 -0.00148
Mn4 -0.00289 0.00025 0.00153
Ni1 -0.00063 0.00040 -0.00068
Ni2 0.00187 0.00223 0.00071
Ni3 -0.00061 -0.00140 -0.00136
Ni4 -0.01172 -0.00036 0.00060
Cu1 0.00100 -0.00063 -0.00071
Cu2 0.00280 0.00068 0.00089
Cu3 0.00138 0.00003 -0.00028
Cu4 -0.00065 -0.00076 -0.00013
Zn1 0.00068 -0.00038 -0.00104
Zn2 -0.01060 0.00193 0.00841
Zn3 0.00097 -0.00080 -0.00146
Zn4 0.00084 0.00085 -0.00021
Zn5 0.00430 -0.00152 -0.00063
Zn6 -0.01418 0.00115 -0.00738

Cl24 moved by -0.00481 0.01421 0.00006
Cl1 -0.00012 0.00182 -0.00063
Cl2 -0.00015 -0.00028 0.00051
Cl3 0.00011 0.00119 -0.00080
Cl4 0.00004 -0.00016 0.00182
Cl5 -0.00088 -0.00004 -0.00221
Cl6 -0.00066 -0.00010 0.00125
Cl7 0.00058 -0.00061 -0.00144
Cl8 0.00017 -0.00039 0.00245
Cl9 0.00042 0.00109 -0.00162
Cl10 0.00461 0.00223 0.00388
Cl11 -0.00005 0.00063 -0.00074
Cl12 -0.00529 -0.00311 0.00075
Cl13 -0.00180 0.00232 -0.00160
Cl14 -0.00511 0.00559 0.00724
Cl15 0.00076 0.00337 0.00069
Cl16 -0.00117 0.00051 0.00157
Cl17 0.00746 0.00331 -0.00623
Cl18 -0.00066 -0.00044 0.00170
Cl19 -0.00004 -0.00033 -0.00236
Cl20 -0.00021 -0.00020 0.00171
Cl21 -0.00014 0.00084 -0.00093
Cl22 -0.00546 0.00461 0.00497
Cl23 -0.00015 0.00136 -0.00111
Cl24 0.02009 -0.07230 0.00893
Cl25 0.00054 0.00214 -0.00117
Cl26 0.00423 0.00271 0.00461
Cl27 -0.00042 0.00174 -0.00089
Cl28 0.00009 0.00032 0.00080
Cl29 -0.01069 0.01168 -0.00912
Cl30 -0.00026 -0.00029 0.00207
Cl31 0.00275 -0.00193 0.00078
Cl32 -0.00010 0.00016 0.00172
Cl33 0.00127 0.00022 -0.00101
Cl34 -0.00051 -0.00117 0.00117
Cl35 0.00004 0.00153 -0.00080
Cl36 -0.00296 -0.00238 0.00089
Mn1 -0.00155 0.00058 0.00020
Mn2 0.00058 -0.00093 -0.00137
Mn3 0.00104 -0.00063 -0.00118
Mn4 -0.00123 -0.00064 -0.00079
Ni1 -0.00080 -0.00188 -0.00130
Ni2 -0.00152 0.00165 -0.00037
Ni3 0.00022 -0.00225 -0.00195
Ni4 -0.00458 0.02848 -0.00179
Cu1 0.00122 -0.00078 -0.00076
Cu2 0.00102 0.00126 0.00089
Cu3 0.00201 0.00023 -0.00098
Cu4 -0.00057 -0.00092 -0.00023
Zn1 0.00099 -0.00080 -0.00044
Zn2 0.00106 0.00690 0.00031
Zn3 0.00047 -0.00107 -0.00112
Zn4 0.00043 -0.00030 -0.00054
Zn5 0.00462 0.00002 -0.00037
Zn6 -0.00974 0.00542 -0.00501

Cl24 moved by 0.00481 -0.01421 -0.00006
Cl1 -0.00023 0.00115 -0.00099
Cl2 0.00040 -0.00022 0.00089
Cl3 -0.00042 0.00047 -0.00088
Cl4 -0.00030 -0.00113 0.00170
Cl5 0.00007 0.00095 -0.00229
Cl6 -0.00070 -0.00025 0.00124
Cl7 0.00003 0.00067 -0.00136
Cl8 0.00017 -0.00123 0.00179
Cl9 0.00025 0.00064 -0.00260
Cl10 -0.00466 -0.00458 -0.00283
Cl11 -0.00004 0.00054 -0.00088
Cl12 0.00495 0.00015 0.00096
Cl13 -0.00009 -0.00040 -0.00011
Cl14 0.00491 -0.00845 -0.00517
Cl15 -0.00008 -0.00025 -0.00113
Cl16 -0.00105 -0.00076 0.00128
Cl17 -0.00685 -0.00351 0.00404
Cl18 -0.00060 -0.00059 0.00176
Cl19 -0.00048 0.00087 -0.00173
Cl20 0.00035 -0.00132 0.00123
Cl21 -0.00009 0.00071 -0.00120
Cl22 0.00570 -0.00772 -0.00432
Cl23 -0.00053 0.00176 -0.00034
Cl24 -0.01995 0.07328 -0.00805
Cl25 -0.00068 0.00009 0.00017
Cl26 -0.00350 -0.00598 -0.00338
Cl27 0.00052 0.00036 -0.00114
Cl28 0.00016 -0.00091 0.00069
Cl29 0.01068 -0.01078 0.00731
Cl30 -0.00026 -0.00038 0.00196
Cl31 -0.00162 0.00231 -0.00483
Cl32 -0.00071 -0.00074 0.00128
Cl33 0.00081 -0.00018 -0.00212
Cl34 -0.00012 -0.00111 0.00122
Cl35 0.00000 0.00150 -0.00097
Cl36 0.00370 -0.00001 0.00122
Mn1 0.00035 0.00032 0.00259
Mn2 0.00028 -0.00055 -0.00137
Mn3 0.00151 -0.00041 -0.00125
Mn4 -0.00031 0.00152 0.00343
Ni1 0.00032 0.00046 -0.00011
Ni2 0.00091 -0.00043 0.00003
Ni3 -0.00027 0.00224 -0.00072
Ni4 0.00321 -0.03289 0.00296
Cu1 0.00039 -0.00034 -0.00103
Cu2 -0.00061 0.00008 0.00106
Cu3 -0.00120 -0.00006 0.00237
Cu4 -0.00066 -0.00013 -0.00015
Zn1 0.00090 0.00027 -0.00139
Zn2 -0.00247 -0.00188 0.00374
Zn3 0.00124 -0.00092 -0.00144
Zn4 0.00004 0.00121 0.00019
Zn5 -0.00153 0.00005 0.00147
Zn6 0.00812 -0.00349 0.00721

Cl24 moved by -0.00438 -0.00620 0.01294
Cl1 -0.00017 0.00142 -0.00084
Cl2 -0.00006 -0.00028 0.00068
Cl3 -0.00033 0.00056 -0.00121
Cl4 -0.00028 -0.00082 0.00235
Cl5 -0.00064 0.00067 -0.00245
Cl6 -0.00055 -0.00025 0.00140
Cl7 0.00049 0.00012 -0.00179
Cl8 0.00041 -0.00085 0.00220
Cl9 0.00073 0.00128 -0.00203
Cl10 0.00044 0.00010 -0.00033
Cl11 0.00012 0.00062 -0.00070
Cl12 -0.00473 -0.00129 -0.00071
Cl13 -0.00021 0.00021 -0.00023
Cl14 -0.00119 0.00213 0.00177
Cl15 0.00087 0.00164 -0.00162
Cl16 -0.00113 -0.00010 0.00172
Cl17 -0.00863 -0.01545 0.00387
Cl18 -0.00088 -0.00073 0.00222
Cl19 -0.00010 0.00047 -0.00271
Cl20 -0.00005 -0.00073 0.00163
Cl21 -0.00027 0.00084 -0.00091
Cl22 -0.00141 0.00246 0.00078
Cl23 -0.00034 0.00116 0.00550
Cl24 0.01596 0.03784 -0.07815
Cl25 -0.00107 -0.00046 0.00057
Cl26 0.00015 -0.00195 -0.00139
Cl27 -0.00002 0.00093 -0.00139
Cl28 0.00029 -0.00025 0.00089
Cl29 0.00668 -0.00717 0.00130
Cl30 -0.00008 -0.00038 0.00226
Cl31 0.00306 0.00384 0.01770
Cl32 -0.00059 -0.00055 0.00196
Cl33 0.00068 0.00032 -0.00143
Cl34 -0.00066 -0.00110 0.00107
Cl35 -0.00018 0.00154 -0.00066
Cl36 -0.00318 -0.00052 -0.00018
Mn1 -0.00032 0.00048 0.00184
Mn2 -0.00040 -0.00112 -0.00225
Mn3 0.00210 -0.00038 -0.00227
Mn4 -0.00144 -0.00206 0.00193
Ni1 -0.00037 -0.00101 -0.00045
Ni2 0.00084 0.00062 0.00182
Ni3 -0.00038 -0.00061 -0.00093
Ni4 -0.00377 -0.02152 0.00918
Cu1 0.00021 -0.00076 -0.00135
Cu2 0.00098 0.00051 0.00197
Cu3 0.00082 0.00009 0.00064
Cu4 -0.00062 -0.00066 -0.00070
Zn1 0.00101 0.00053 -0.00193
Zn2 -0.01756 0.00084 0.02258
Zn3 0.00133 -0.00074 -0.00215
Zn4 0.00066 0.00119 0.00002
Zn5 0.00171 -0.00077 0.00231
Zn6 0.01204 0.00009 0.01863

Cl24 moved by 0.00438 0.00620 -0.01294
Cl1 -0.00017 0.00154 -0.00077
Cl2 0.00032 -0.00022 0.00073
Cl3 0.00002 0.00110 -0.00046
Cl4 0.00003 -0.00047 0.00115
Cl5 -0.00017 0.00025 -0.00205
Cl6 -0.00081 -0.00009 0.00108
Cl7 0.00012 -0.00006 -0.00100
Cl8 -0.00007 -0.00078 0.00204
Cl9 -0.00006 0.00046 -0.00219
Cl10 -0.00041 -0.00243 0.00145
Cl11 -0.00021 0.00055 -0.00092
Cl12 0.00441 -0.00164 0.00239
Cl13 -0.00166 0.00170 -0.00146
Cl14 0.00113 -0.00516 0.00012
Cl15 -0.00016 0.00150 0.00119
Cl16 -0.00109 -0.00016 0.00113
Cl17 0.00907 0.01480 -0.00597
Cl18 -0.00038 -0.00031 0.00123
Cl19 -0.00039 0.00008 -0.00140
Cl20 0.00019 -0.00078 0.00131
Cl21 0.00003 0.00071 -0.00122
Cl22 0.00148 -0.00544 0.00002
Cl23 -0.00035 0.00197 -0.00724
Cl24 -0.01457 -0.03977 0.07760
Cl25 0.00095 0.00276 -0.00160
Cl26 0.00050 -0.00137 0.00256
Cl27 0.00011 0.00118 -0.00063
Cl28 -0.00005 -0.00034 0.00060
Cl29 -0.00683 0.00827 -0.00334
Cl30 -0.00044 -0.00029 0.00178
Cl31 -0.00185 -0.00333 -0.02110
Cl32 -0.00022 -0.00003 0.00104
Cl33 0.00139 -0.00028 -0.00171
Cl34 0.00003 -0.00118 0.00131
Cl35 0.00022 0.00148 -0.00112
Cl36 0.00390 -0.00189 0.00233
Mn1 -0.00089 0.00043 0.00096
Mn2 0.00128 -0.00036 -0.00049
Mn3 0.00043 -0.00065 -0.00014
Mn4 -0.00007 0.00291 0.00074
Ni1 -0.00012 -0.00040 -0.00097
Ni2 -0.00145 0.00057 -0.00215
Ni3 0.00034 0.00059 -0.00174
Ni4 0.00241 0.01995 -0.00817
Cu1 0.00141 -0.00037 -0.00043
Cu2 -0.00057 0.00082 -0.00002
Cu3 -0.00004 0.00007 0.00079
Cu4 -0.00061 -0.00040 0.00033
Zn1 0.00089 -0.00108 0.00011
Zn2 0.01467 0.00439 -0.01727
Zn3 0.00036 -0.00125 -0.00041
Zn4 -0.00018 -0.00030 -0.00037
Zn5 0.00140 0.00084 -0.00123
Zn6 -0.01326 0.00189 -0.01636

Cl25 moved by 0.01500 -0.00001 -0.00001
Cl1 0.01457 0.00250 -0.00075
Cl2 0.00014 -0.00027 0.00087
Cl3 0.00203 0.00555 0.00208
Cl4 -0.00019 -0.00064 0.00219
Cl5 -0.00073 0.00032 -0.00218
Cl6 -0.00109 0.00000 0.00108
Cl7 0.00027 0.00005 -0.00135
Cl8 0.00146 -0.00058 0.00213
Cl9 0.00071 0.00135 -0.00210
Cl10 0.00043 -0.00073 0.00071
Cl11 0.00059 0.00052 -0.00077
Cl12 -0.00011 -0.00140 0.00091
Cl13 0.01122 0.00020 -0.00055
Cl14 0.00002 -0.00151 0.00079
Cl15 0.00116 0.00162 -0.00020
Cl16 -0.00143 -0.00016 0.00114
Cl17 0.00064 0.00022 -0.00101
Cl18 -0.00774 -0.00063 0.00204
Cl19 -0.00028 0.00034 -0.00195
Cl20 0.00547 -0.01247 0.00641
Cl21 -0.00031 0.00059 -0.00074
Cl22 0.00033 -0.00191 0.00017
Cl23 0.00220 0.00918 0.00430
Cl24 0.00061 -0.00039 -0.00012
Cl25 -0.06427 0.00060 -0.00308
Cl26 -0.00023 -0.00162 0.00036
Cl27 0.00266 -0.00399 -0.00432
Cl28 0.00029 -0.00026 0.00070
Cl29 0.00001 0.00025 -0.00126
Cl30 -0.00090 -0.00044 0.00239
Cl31 0.00055 0.00014 -0.00216
Cl32 0.00417 0.01129 -0.00321
Cl33 0.00091 -0.00034 -0.00184
Cl34 -0.00109 -0.00125 0.00128
Cl35 0.00257 -0.00504 -0.00549
Cl36 0.00078 -0.00205 0.00168
Mn1 -0.00063 0.00037 0.00119
Mn2 -0.00105 -0.00118 -0.00247
Mn3 0.00354 -0.00033 -0.00147
Mn4 -0.00071 0.00025 0.00162
Ni1 -0.00277 -0.00239 -0.00159
Ni2 0.00011 -0.00060 -0.00017
Ni3 -0.00275 0.00142 -0.00043
Ni4 -0.00129 -0.00088 0.00063
Cu1 -0.00191 -0.00070 -0.00073
Cu2 -0.00003 0.00072 0.00075
Cu3 0.00044 0.00032 0.00064
Cu4 -0.00167 -0.00049 0.00086
Zn1 0.01433 -0.00136 0.00737
Zn2 -0.00082 0.00230 0.00221
Zn3 0.01156 0.00032 -0.00824
Zn4 0.00648 0.00028 -0.00016
Zn5 0.00225 0.00186 0.00064
Zn6 -0.00050 0.00105 0.00123

Cl25 moved by -0.01500 0.00001 0.00001
Cl1 -0.01450 0.00050 -0.00086
Cl2 0.00012 -0.00023 0.00054
Cl3 -0.00236 -0.00386 -0.00375
Cl4 -0.00006 -0.00065 0.00133
Cl5 -0.00008 0.00059 -0.00232
Cl6 -0.00023 -0.00034 0.00142
Cl7 0.00034 0.00001 -0.00145
Cl8 -0.00112 -0.00104 0.00211
Cl9 -0.00004 0.00038 -0.00213
Cl10 -0.00044 -0.00163 0.00037
Cl11 -0.00068 0.00065 -0.00085
Cl12 -0.00023 -0.00154 0.00080
Cl13 -0.01340 0.00170 -0.00112
Cl14 -0.00008 -0.00150 0.00112
Cl15 -0.00045 0.00151 -0.00023
Cl16 -0.00080 -0.00011 0.00171
Cl17 0.00003 -0.00046 -0.00122
Cl18 0.00648 -0.00038 0.00156
Cl19 -0.00025 0.00022 -0.00214
Cl20 -0.00531 0.01111 -0.00353
Cl21 0.00008 0.00096 -0.00139
Cl22 -0.00023 -0.00107 0.00059
Cl23 -0.00288 -0.00615 -0.00581
Cl24 -0.00036 -0.00201 0.00112
Cl25 0.06424 0.00148 0.00453
Cl26 0.00090 -0.00163 0.00078
Cl27 -0.00254 0.00614 0.00232
Cl28 -0.00004 -0.00033 0.00079
Cl29 -0.00024 0.00090 -0.00078
Cl30 0.00033 -0.00023 0.00165
Cl31 0.00057 0.00028 -0.00173
Cl32 -0.00503 -0.01174 0.00617
Cl33 0.00116 0.00039 -0.00130
Cl34 0.00046 -0.00103 0.00110
Cl35 -0.00252 0.00798 0.00367
Cl36 -0.00001 -0.00037 0.00045
Mn1 -0.00057 0.00052 0.00160
Mn2 0.00190 -0.00031 -0.00028
Mn3 -0.00099 -0.00073 -0.00094
Mn4 -0.00082 0.00061 0.00102
Ni1 0.00230 0.00095 0.00017
Ni2 -0.00071 0.00182 -0.00016
Ni3 0.00268 -0.00145 -0.00224
Ni4 -0.00007 -0.00023 0.00056
Cu1 0.00352 -0.00042 -0.00098
Cu2 0.00044 0.00062 0.00119
Cu3 0.00035 -0.00017 0.00077
Cu4 0.00044 -0.00056 -0.00124
Zn1 -0.01358 0.00079 -0.01056
Zn2 -0.00056 0.00275 0.00184
Zn3 -0.00890 -0.00231 0.00451
Zn4 -0.00600 0.00060 -0.00020
Zn5 0.00083 -0.00177 0.00046
Zn6 -0.00112 0.00075 0.00096

Cl25 moved by -0.00481 0.01421 0.00006
Cl1 -0.00533 -0.00033 -0.00094
Cl2 0.00011 -0.00022 0.00075
Cl3 0.00516 0.00527 0.00325
Cl4 -0.00005 -0.00040 0.00227
Cl5 -0.00038 0.00100 -0.00200
Cl6 -0.00043 -0.00093 0.00117
Cl7 0.00035 0.00009 -0.00145
Cl8 -0.00029 -0.00138 0.00215
Cl9 0.00053 0.00143 -0.00210
Cl10 0.00019 -0.00073 0.00058
Cl11 -0.00036 0.00052 -0.00097
Cl12 -0.00020 -0.00120 0.00095
Cl13 -0.00423 -0.00024 -0.00101
Cl14 -0.00002 -0.00151 0.00104
Cl15 0.00007 0.00162 -0.00016
Cl16 -0.00084 0.00009 0.00203
Cl17 0.00059 0.00041 -0.00088
Cl18 0.00163 -0.00282 0.00452
Cl19 -0.00030 0.00031 -0.00204
Cl20 -0.01245 0.01039 -0.00817
Cl21 -0.00015 0.00146 -0.00104
Cl22 -0.00037 -0.00071 0.00047
Cl23 0.00390 0.00617 0.00358
Cl24 0.00073 -0.00017 -0.00019
Cl25 0.02015 -0.06736 0.00839
Cl26 0.00052 -0.00183 0.00022
Cl27 -0.00725 0.00868 0.00538
Cl28 0.00008 -0.00023 0.00092
Cl29 -0.00038 0.00131 -0.00074
Cl30 -0.00001 -0.00103 0.00170
Cl31 0.00053 0.00031 -0.00200
Cl32 0.00875 0.00388 -0.00519
Cl33 0.00097 0.00070 -0.00141
Cl34 -0.00011 -0.00107 0.00139
Cl35 -0.00537 0.00893 0.00577
Cl36 -0.00065 0.00022 -0.00004
Mn1 -0.00042 0.00028 0.00148
Mn2 -0.00055 -0.00063 -0.00270
Mn3 0.00076 -0.00166 -0.00348
Mn4 -0.00101 0.00030 0.00141
Ni1 -0.00146 0.00034 -0.00110
Ni2 -0.00041 -0.00070 -0.00042
Ni3 0.00285 -0.00003 -0.00224
Ni4 -0.00047 -0.00135 0.00024
Cu1 0.00167 0.00022 -0.00101
Cu2 0.00072 0.00052 0.00126
Cu3 0.00042 -0.00034 0.00069
Cu4 0.00110 -0.00032 -0.00204
Zn1 -0.00902 0.00508 -0.00795
Zn2 -0.00101 0.00242 0.00228
Zn3 0.00318 0.00389 -0.00357
Zn4 -0.00198 0.02401 -0.00092
Zn5 0.00143 -0.00295 0.00017
Zn6 -0.00089 0.00028 0.00172

Cl25 moved by 0.00481 -0.01421 -0.00006
Cl1 0.00498 0.00331 -0.00069
Cl2 0.00015 -0.00028 0.00066
Cl3 -0.00539 -0.00359 -0.00488
Cl4 -0.00020 -0.00089 0.00126
Cl5 -0.00042 -0.00009 -0.00250
Cl6 -0.00093 0.00059 0.00131
Cl7 0.00026 -0.00003 -0.00135
Cl8 0.00063 -0.00025 0.00209
Cl9 0.00014 0.00031 -0.00211
Cl10 -0.00020 -0.00162 0.00049
Cl11 0.00028 0.00065 -0.00064
Cl12 -0.00013 -0.00175 0.00075
Cl13 0.00240 0.00210 -0.00068
Cl14 -0.00005 -0.00150 0.00087
Cl15 0.00063 0.00150 -0.00028
Cl16 -0.00140 -0.00035 0.00082
Cl17 0.00008 -0.00065 -0.00135
Cl18 -0.00290 0.00181 -0.00088
Cl19 -0.00022 0.00025 -0.00205
Cl20 0.01228 -0.01166 0.01081
Cl21 -0.00009 0.00009 -0.00109
Cl22 0.00047 -0.00226 0.00029
Cl23 -0.00464 -0.00302 -0.00509
Cl24 -0.00050 -0.00223 0.00118
Cl25 -0.02018 0.06685 -0.00926
Cl26 0.00015 -0.00142 0.00096
Cl27 0.00715 -0.00641 -0.00722
Cl28 0.00017 -0.00036 0.00057
Cl29 0.00014 -0.00016 -0.00130
Cl30 -0.00051 0.00036 0.00234
Cl31 0.00059 0.00011 -0.00189
Cl32 -0.00945 -0.00448 0.00808
Cl33 0.00110 -0.00066 -0.00173
Cl34 -0.00050 -0.00127 0.00098
Cl35 0.00555 -0.00605 -0.00770
Cl36 0.00146 -0.00268 0.00220
Mn1 -0.00078 0.00061 0.00131
Mn2 0.00139 -0.00087 -0.00006
Mn3 0.00181 0.00059 0.00105
Mn4 -0.00051 0.00056 0.00123
Ni1 0.00099 -0.00175 -0.00030
Ni2 -0.00019 0.00192 0.00009
Ni3 -0.00288 0.00004 -0.00042
Ni4 -0.00089 0.00024 0.00095
Cu1 -0.00006 -0.00135 -0.00078
Cu2 -0.00032 0.00082 0.00068
Cu3 0.00037 0.00049 0.00072
Cu4 -0.00234 -0.00075 0.00167
Zn1 0.01086 -0.00572 0.00605
Zn2 -0.00037 0.00263 0.00177
Zn3 -0.00142 -0.00584 0.00101
Zn4 0.00253 -0.02046 0.00066
Zn5 0.00165 0.00303 0.00095
Zn6 -0.00072 0.00154 0.00046

Cl25 moved by -0.00438 -0.00620 0.01294
Cl1 -0.00477 0.00169 -0.00241
Cl2 0.00031 -0.00020 0.00084
Cl3 0.00035 0.00173 -0.00200
Cl4 0.00027 -0.00023 0.00184
Cl5 -0.00007 0.00045 -0.00211
Cl6 -0.00047 -0.00003 0.00086
Cl7 0.00042 -0.00003 -0.00120
Cl8 -0.00017 -0.00059 0.00184
Cl9 0.00016 0.00065 -0.00145
Cl10 -0.00016 -0.00146 0.00014
Cl11 -0.00024 0.00056 -0.00084
Cl12 -0.00013 -0.00152 0.00082
Cl13 -0.00435 0.00167 -0.00206
Cl14 -0.00025 -0.00147 0.00122
Cl15 0.00008 0.00152 -0.00045
Cl16 -0.00146 0.00018 0.00158
Cl17 0.00019 -0.00038 -0.00068
Cl18 0.00189 0.00296 0.02138
Cl19 -0.00006 0.00024 -0.00177
Cl20 0.00729 -0.00760 0.00399
Cl21 0.00006 0.00080 -0.00090
Cl22 -0.00010 -0.00154 -0.00004
Cl23 -0.00051 0.00132 -0.00287
Cl24 -0.00090 -0.00282 0.00161
Cl25 0.01494 0.03763 -0.07708
Cl26 0.00033 -0.00197 0.00682
Cl27 -0.00200 0.00499 -0.00031
Cl28 -0.00003 -0.00023 0.00093
Cl29 -0.00034 0.00066 -0.00082
Cl30 -0.00018 -0.00005 0.00140
Cl31 0.00030 -0.00001 -0.00139
Cl32 -0.01023 -0.01423 0.00694
Cl33 0.00102 0.00005 -0.00123
Cl34 0.00000 -0.00105 0.00061
Cl35 -0.00130 0.00548 0.00007
Cl36 0.00131 -0.00215 0.00192
Mn1 -0.00146 0.00005 0.00044
Mn2 0.00074 -0.00072 -0.00092
Mn3 0.00055 -0.00304 -0.00059
Mn4 0.00009 0.00059 0.00015
Ni1 0.00106 -0.00063 0.00161
Ni2 -0.00050 0.00033 0.00009
Ni3 0.00025 -0.00076 0.00054
Ni4 -0.00031 0.00014 0.00086
Cu1 0.00161 -0.00072 0.00013
Cu2 -0.00047 0.00040 0.00044
Cu3 0.00038 -0.00007 0.00013
Cu4 -0.00016 -0.00052 -0.00030
Zn1 0.01368 -0.00211 0.01713
Zn2 -0.00020 0.00279 0.00108
Zn3 -0.01554 -0.00397 0.01905
Zn4 -0.00143 -0.01779 0.00413
Zn5 0.00123 -0.00074 0.00093
Zn6 -0.00073 0.00174 -0.00004

Cl25 moved by 0.00438 0.00620 -0.01294
Cl1 0.00441 0.00127 0.00080
Cl2 -0.00004 -0.00029 0.00057
Cl3 -0.00071 -0.00012 0.00028
Cl4 -0.00053 -0.00105 0.00169
Cl5 -0.00073 0.00046 -0.00239
Cl6 -0.00089 -0.00031 0.00162
Cl7 0.00020 0.00009 -0.00159
Cl8 0.00051 -0.00104 0.00240
Cl9 0.00052 0.00110 -0.00275
Cl10 0.00016 -0.00090 0.00094
Cl11 0.00015 0.00061 -0.00078
Cl12 -0.00020 -0.00143 0.00088
Cl13 0.00254 0.00021 0.00035
Cl14 0.00017 -0.00153 0.00069
Cl15 0.00063 0.00159 0.00001
Cl16 -0.00076 -0.00044 0.00128
Cl17 0.00047 0.00013 -0.00155
Cl18 -0.00324 -0.00409 -0.01844
Cl19 -0.00046 0.00032 -0.00232
Cl20 -0.00722 0.00612 -0.00105
Cl21 -0.00029 0.00075 -0.00122
Cl22 0.00021 -0.00144 0.00080
Cl23 -0.00015 0.00188 0.00142
Cl24 0.00112 0.00036 -0.00059
Cl25 -0.01628 -0.03578 0.07767
Cl26 0.00035 -0.00129 -0.00538
Cl27 0.00213 -0.00289 -0.00176
Cl28 0.00027 -0.00035 0.00057
Cl29 0.00011 0.00048 -0.00122
Cl30 -0.00037 -0.00061 0.00266
Cl31 0.00082 0.00042 -0.00249
Cl32 0.00965 0.01402 -0.00407
Cl33 0.00104 -0.00001 -0.00190
Cl34 -0.00063 -0.00125 0.00177
Cl35 0.00132 -0.00244 -0.00182
Cl36 -0.00052 -0.00028 0.00022
Mn1 0.00023 0.00084 0.00234
Mn2 0.00011 -0.00078 -0.00185
Mn3 0.00200 0.00201 -0.00186
Mn4 -0.00159 0.00026 0.00248
Ni1 -0.00155 -0.00076 -0.00303
Ni2 -0.00010 0.00089 -0.00041
Ni3 -0.00032 0.00077 -0.00319
Ni4 -0.00107 -0.00123 0.00034
Cu1 0.00000 -0.00041 -0.00192
Cu2 0.00087 0.00093 0.00151
Cu3 0.00041 0.00022 0.00127
Cu4 -0.00106 -0.00054 -0.00010
Zn1 -0.01220 0.00141 -0.01906
Zn2 -0.00116 0.00225 0.00297
Zn3 0.01884 0.00182 -0.02292
Zn4 0.00186 0.01910 -0.00423
Zn5 0.00185 0.00085 0.00019
Zn6 -0.00090 0.00010 0.00221

Cl26 moved by 0.01500 -0.00001 -0.00001
Cl1 -0.00014 0.00148 -0.00094
Cl2 0.00970 -0.00024 0.00151
Cl3 0.00036 0.00181 -0.00154
Cl4 0.00089 0.00321 0.00450
Cl5 -0.00026 0.00009 -0.00240
Cl6 -0.00078 -0.00029 0.00151
Cl7 0.00514 -0.00911 0.00249
Cl8 0.00016 -0.00080 0.00222
Cl9 -0.00466 0.00078 -0.00188
Cl10 0.00031 -0.00086 0.00064
Cl11 -0.00026 0.00055 -0.00104
Cl12 0.00047 -0.00143 0.00081
Cl13 -0.00092 0.00094 -0.00071
Cl14 0.01113 -0.00075 0.00060
Cl15 0.00041 0.00168 -0.00016
Cl16 -0.00056 -0.00019 0.00142
Cl17 0.00080 0.00022 -0.00097
Cl18 -0.00030 -0.00018 0.00169
Cl19 0.00097 0.00058 -0.00195
Cl20 0.00008 -0.00073 0.00154
Cl21 0.00081 0.00116 -0.00054
Cl22 -0.00013 -0.00160 0.00051
Cl23 -0.00039 0.00162 -0.00038
Cl24 0.00234 0.00360 0.00333
Cl25 -0.00065 0.00112 -0.00068
Cl26 -0.06978 -0.00197 -0.00382
Cl27 0.00059 -0.00036 -0.00012
Cl28 0.00133 -0.00386 -0.00194
Cl29 -0.00080 0.00053 -0.00092
Cl30 -0.00035 -0.00058 0.00178
Cl31 0.00458 0.00895 -0.00596
Cl32 -0.00040 -0.00034 0.00129
Cl33 0.00214 -0.00014 -0.00174
Cl34 -0.00024 -0.00145 0.00097
Cl35 0.00021 0.00157 -0.00093
Cl36 0.00298 -0.00618 -0.00176
Mn1 0.01901 0.00090 0.01858
Mn2 0.00207 -0.00061 -0.00155
Mn3 0.00024 -0.00131 -0.00201
Mn4 0.01410 0.00075 -0.01223
Ni1 -0.00031 -0.00085 -0.00054
Ni2 -0.00076 0.00035 -0.00018
Ni3 -0.00030 0.00005 -0.00158
Ni4 -0.00037 -0.00180 0.00062
Cu1 0.00082 -0.00035 -0.00094
Cu2 -0.00221 0.00176 0.00168
Cu3 -0.00157 0.00027 0.00055
Cu4 -0.00141 -0.00029 0.00056
Zn1 0.00090 -0.00034 -0.00103
Zn2 -0.00352 0.00078 0.00119
Zn3 0.00095 -0.00115 -0.00107
Zn4 0.00058 0.00059 -0.00006
Zn5 0.00217 0.00172 0.00061
Zn6 0.00483 0.00069 0.00100

Cl26 moved by -0.01500 0.00001 0.00001
Cl1 -0.00020 0.00149 -0.00068
Cl2 -0.00922 -0.00025 -0.00008
Cl3 -0.00066 -0.00014 -0.00015
Cl4 -0.00114 -0.00447 -0.00095
Cl5 -0.00054 0.00082 -0.00209
Cl6 -0.00057 -0.00006 0.00097
Cl7 -0.00455 0.00908 -0.00525
Cl8 0.00018 -0.00083 0.00201
Cl9 0.00533 0.00093 -0.00243
Cl10 -0.00032 -0.00150 0.00044
Cl11 0.00018 0.00062 -0.00058
Cl12 -0.00080 -0.00152 0.00089
Cl13 -0.00093 0.00094 -0.00096
Cl14 -0.01150 -0.00228 0.00133
Cl15 0.00030 0.00145 -0.00027
Cl16 -0.00166 -0.00006 0.00144
Cl17 -0.00013 -0.00046 -0.00126
Cl18 -0.00096 -0.00086 0.00178
Cl19 -0.00150 -0.00003 -0.00214
Cl20 0.00006 -0.00079 0.00139
Cl21 -0.00107 0.00039 -0.00160
Cl22 0.00023 -0.00138 0.00026
Cl23 -0.00029 0.00151 -0.00108
Cl24 -0.00206 -0.00602 -0.00237
Cl25 0.00048 0.00110 -0.00027
Cl26 0.07031 -0.00133 0.00243
Cl27 -0.00051 0.00248 -0.00192
Cl28 -0.00109 0.00330 0.00345
Cl29 0.00057 0.00063 -0.00112
Cl30 -0.00017 -0.00009 0.00225
Cl31 -0.00341 -0.00861 0.00210
Cl32 -0.00042 -0.00025 0.00170
Cl33 -0.00004 0.00019 -0.00141
Cl34 -0.00039 -0.00083 0.00141
Cl35 -0.00017 0.00146 -0.00084
Cl36 -0.00224 0.00372 0.00385
Mn1 -0.01914 0.00012 -0.01440
Mn2 -0.00122 -0.00087 -0.00122
Mn3 0.00231 0.00027 -0.00043
Mn4 -0.01650 0.00018 0.01610
Ni1 -0.00017 -0.00056 -0.00087
Ni2 0.00016 0.00086 -0.00015
Ni3 0.00025 -0.00006 -0.00108
Ni4 -0.00100 0.00068 0.00056
Cu1 0.00079 -0.00078 -0.00086
Cu2 0.00263 -0.00040 0.00028
Cu3 0.00237 -0.00012 0.00080
Cu4 0.00018 -0.00077 -0.00095
Zn1 0.00099 -0.00019 -0.00081
Zn2 0.00212 0.00429 0.00288
Zn3 0.00076 -0.00084 -0.00150
Zn4 -0.00011 0.00032 -0.00028
Zn5 0.00092 -0.00164 0.00049
Zn6 -0.00645 0.00114 0.00120

Cl26 moved by -0.00481 0.01421 0.00006
Cl1 -0.00014 0.00149 -0.00077
Cl2 -0.00178 -0.00142 0.00033
Cl3 0.00066 0.00211 -0.00174
Cl4 0.00234 0.00198 0.00456
Cl5 -0.00072 0.00126 -0.00223
Cl6 -0.00073 0.00036 0.00123
Cl7 -0.01103 0.00865 -0.00942
Cl8 0.00022 -0.00080 0.00210
Cl9 0.00192 -0.00049 0.00049
Cl10 0.00029 -0.00059 0.00078
Cl11 0.00014 0.00081 -0.00026
Cl12 -0.00043 -0.00140 0.00078
Cl13 -0.00097 0.00092 -0.00085
Cl14 -0.00425 -0.00352 0.00080
Cl15 0.00031 0.00184 -0.00014
Cl16 -0.00140 -0.00008 0.00133
Cl17 0.00059 0.00054 -0.00103
Cl18 -0.00045 -0.00005 0.00158
Cl19 -0.00095 -0.00039 -0.00209
Cl20 0.00006 -0.00074 0.00131
Cl21 -0.00003 0.00037 -0.00108
Cl22 -0.00012 -0.00080 0.00054
Cl23 -0.00027 0.00183 -0.00030
Cl24 0.00590 0.00380 0.00457
Cl25 0.00011 0.00091 -0.00086
Cl26 0.02249 -0.05853 0.00885
Cl27 -0.00161 0.00371 -0.00294
Cl28 -0.00305 0.00410 0.00501
Cl29 -0.00002 0.00069 -0.00084
Cl30 -0.00036 0.00014 0.00212
Cl31 0.00912 0.00370 -0.00824
Cl32 -0.00043 -0.00021 0.00142
Cl33 0.00044 -0.00036 -0.00144
Cl34 -0.00051 -0.00034 0.00144
Cl35 -0.00001 0.00162 -0.00075
Cl36 -0.00700 0.00657 0.00669
Mn1 -0.01054 0.00432 -0.00621
Mn2 0.00001 -0.00196 -0.00338
Mn3 0.00046 -0.00060 -0.00234
Mn4 -0.00139 0.00454 0.00303
Ni1 -0.00064 -0.00078 -0.00042
Ni2 -0.00026 -0.00035 -0.00053
Ni3 0.00062 -0.00017 -0.00088
Ni4 -0.00066 -0.00205 0.00032
Cu1 0.00087 -0.00087 -0.00082
Cu2 0.00298 0.00061 0.00039
Cu3 0.00097 0.00071 0.00063
Cu4 0.00073 -0.00062 -0.00161
Zn1 0.00108 -0.00037 -0.00070
Zn2 -0.00216 0.00385 0.00169
Zn3 0.00062 -0.00110 -0.00106
Zn4 0.00005 -0.00014 0.00067
Zn5 0.00152 -0.00317 0.00014
Zn6 -0.00258 0.02045 0.00018

Cl26 moved by 0.00481 -0.01421 -0.00006
Cl1 -0.00020 0.00148 -0.00085
Cl2 0.00201 0.00093 0.00109
Cl3 -0.00095 -0.00045 0.00004
Cl4 -0.00256 -0.00327 -0.00101
Cl5 -0.00008 -0.00035 -0.00227
Cl6 -0.00063 -0.00071 0.00126
Cl7 0.01193 -0.00878 0.00688
Cl8 0.00012 -0.00082 0.00214
Cl9 -0.00123 0.00219 -0.00481
Cl10 -0.00030 -0.00177 0.00029
Cl11 -0.00022 0.00036 -0.00136
Cl12 0.00010 -0.00154 0.00093
Cl13 -0.00088 0.00096 -0.00083
Cl14 0.00419 0.00051 0.00112
Cl15 0.00040 0.00128 -0.00029
Cl16 -0.00083 -0.00018 0.00152
Cl17 0.00008 -0.00078 -0.00120
Cl18 -0.00081 -0.00100 0.00188
Cl19 0.00043 0.00095 -0.00199
Cl20 0.00008 -0.00078 0.00162
Cl21 -0.00022 0.00118 -0.00105
Cl22 0.00022 -0.00217 0.00023
Cl23 -0.00041 0.00129 -0.00117
Cl24 -0.00574 -0.00622 -0.00365
Cl25 -0.00027 0.00132 -0.00011
Cl26 -0.02180 0.05803 -0.00765
Cl27 0.00163 -0.00152 0.00084
Cl28 0.00322 -0.00462 -0.00342
Cl29 -0.00021 0.00051 -0.00119
Cl30 -0.00016 -0.00080 0.00192
Cl31 -0.00811 -0.00328 0.00444
Cl32 -0.00039 -0.00038 0.00158
Cl33 0.00164 0.00040 -0.00170
Cl34 -0.00011 -0.00195 0.00094
Cl35 0.00004 0.00140 -0.00103
Cl36 0.00797 -0.00916 -0.00475
Mn1 0.00928 -0.00332 0.00895
Mn2 0.00082 0.00049 0.00062
Mn3 0.00209 -0.00042 -0.00008
Mn4 -0.00016 -0.00374 -0.00039
Ni1 0.00016 -0.00063 -0.00099
Ni2 -0.00035 0.00156 0.00019
Ni3 -0.00065 0.00017 -0.00177
Ni4 -0.00071 0.00094 0.00086
Cu1 0.00074 -0.00026 -0.00097
Cu2 -0.00258 0.00071 0.00156
Cu3 -0.00017 -0.00056 0.00078
Cu4 -0.00194 -0.00042 0.00122
Zn1 0.00081 -0.00016 -0.00113
Zn2 0.00077 0.00119 0.00236
Zn3 0.00108 -0.00089 -0.00150
Zn4 0.00042 0.00105 -0.00101
Zn5 0.00158 0.00327 0.00095
Zn6 0.00085 -0.02123 0.00200

Cl26 moved by -0.00438 -0.00620 0.01294
Cl1 -0.00035 0.00153 -0.00060
Cl2 -0.00260 0.00016 -0.00062
Cl3 -0.00129 -0.00103 0.00041
Cl4 -0.00026 -0.00076 0.00041
Cl5 -0.00055 0.00031 -0.00265
Cl6 -0.00054 -0.00014 0.00136
Cl7 0.00689 -0.00545 0.00076
Cl8 0.00026 -0.00089 0.00242
Cl9 0.00213 0.00374 0.00910
Cl10 -0.00016 -0.00140 0.00087
Cl11 -0.00029 0.00085 -0.00067
Cl12 -0.00038 -0.00155 0.00081
Cl13 -0.00077 0.00102 -0.00071
Cl14 -0.00356 -0.00133 -0.00050
Cl15 0.00039 0.00153 -0.00021
Cl16 -0.00126 -0.00007 0.00141
Cl17 0.00015 -0.00043 -0.00158
Cl18 -0.00082 -0.00064 0.00262
Cl19 -0.00056 0.00038 -0.00224
Cl20 0.00023 -0.00087 0.00177
Cl21 0.00002 0.00089 -0.00117
Cl22 0.00038 -0.00162 0.00054
Cl23 -0.00005 0.00192 -0.00060
Cl24 0.00058 -0.00047 -0.00079
Cl25 -0.00010 0.00078 0.00548
Cl26 0.01882 0.03093 -0.07629
Cl27 0.00127 -0.00073 0.00022
Cl28 -0.00046 0.00188 0.00118
Cl29 0.00019 0.00062 -0.00154
Cl30 -0.00024 -0.00026 0.00226
Cl31 -0.00846 -0.01119 0.00302
Cl32 -0.00063 -0.00053 0.00197
Cl33 0.00016 0.00030 -0.00149
Cl34 -0.00052 -0.00114 0.00142
Cl35 -0.00018 0.00167 -0.00065
Cl36 -0.00172 0.00227 0.00146
Mn1 0.01431 0.00040 0.02009
Mn2 -0.00015 -0.00271 -0.00108
Mn3 0.00157 -0.00066 -0.00097
Mn4 -0.02399 -0.00027 0.02922
Ni1 0.00029 -0.00065 -0.00147
Ni2 0.00000 0.00133 0.00012
Ni3 -0.00069 -0.00025 -0.00194
Ni4 -0.00084 -0.00078 0.00084
Cu1 0.00077 -0.00067 -0.00141
Cu2 0.00050 0.00029 0.00278
Cu3 0.00098 -0.00018 0.00185
Cu4 -0.00028 -0.00075 -0.00035
Zn1 0.00007 -0.00059 -0.00192
Zn2 0.00077 0.00281 0.00458
Zn3 0.00175 -0.00091 -0.00242
Zn4 0.00034 0.00125 -0.00141
Zn5 0.00131 -0.00019 0.00095
Zn6 -0.00241 -0.01774 0.00536

Cl26 moved by 0.00438 0.00620 -0.01294
Cl1 0.00001 0.00144 -0.00102
Cl2 0.00284 -0.00067 0.00206
Cl3 0.00103 0.00276 -0.00214
Cl4 0.00000 -0.00057 0.00310
Cl5 -0.00026 0.00061 -0.00184
Cl6 -0.00082 -0.00021 0.00112
Cl7 -0.00622 0.00549 -0.00356
Cl8 0.00008 -0.00073 0.00181
Cl9 -0.00141 -0.00194 -0.01307
Cl10 0.00016 -0.00095 0.00021
Cl11 0.00020 0.00032 -0.00096
Cl12 0.00005 -0.00138 0.00089
Cl13 -0.00109 0.00086 -0.00097
Cl14 0.00351 -0.00167 0.00240
Cl15 0.00031 0.00160 -0.00023
Cl16 -0.00096 -0.00020 0.00144
Cl17 0.00051 0.00019 -0.00065
Cl18 -0.00045 -0.00041 0.00082
Cl19 0.00003 0.00018 -0.00185
Cl20 -0.00009 -0.00064 0.00116
Cl21 -0.00027 0.00065 -0.00097
Cl22 -0.00028 -0.00135 0.00023
Cl23 -0.00063 0.00119 -0.00087
Cl24 -0.00028 -0.00187 0.00181
Cl25 -0.00007 0.00145 -0.00672
Cl26 -0.01687 -0.03401 0.07616
Cl27 -0.00122 0.00288 -0.00228
Cl28 0.00071 -0.00249 0.00029
Cl29 -0.00042 0.00054 -0.00050
Cl30 -0.00027 -0.00041 0.00177
Cl31 0.00938 0.01132 -0.00679
Cl32 -0.00018 -0.00005 0.00103
Cl33 0.00193 -0.00025 -0.00166
Cl34 -0.00011 -0.00113 0.00096
Cl35 0.00022 0.00135 -0.00113
Cl36 0.00244 -0.00467 0.00070
Mn1 -0.01515 0.00066 -0.01727
Mn2 0.00101 0.00123 -0.00166
Mn3 0.00098 -0.00036 -0.00145
Mn4 0.02088 0.00141 -0.02520
Ni1 -0.00079 -0.00076 0.00006
Ni2 -0.00060 -0.00014 -0.00047
Ni3 0.00066 0.00024 -0.00072
Ni4 -0.00054 -0.00034 0.00034
Cu1 0.00083 -0.00045 -0.00037
Cu2 -0.00007 0.00104 -0.00084
Cu3 -0.00019 0.00033 -0.00044
Cu4 -0.00095 -0.00030 -0.00002
Zn1 0.00185 0.00007 0.00010
Zn2 -0.00215 0.00222 -0.00051
Zn3 -0.00007 -0.00107 -0.00013
Zn4 0.00014 -0.00036 0.00109
Zn5 0.00179 0.00025 0.00015
Zn6 0.00085 0.01909 -0.00342

Cl27 moved by 0.01500 -0.00001 -0.00001
Cl1 0.00065 0.00158 -0.00106
Cl2 0.00029 -0.00018 0.00080
Cl3 0.01317 0.00181 -0.00038
Cl4 -0.00016 -0.00070 0.00194
Cl5 0.00259 0.00586 0.00165
Cl6 -0.00098 -0.00007 0.00164
Cl7 0.00004 -0.00001 -0.00121
Cl8 0.00134 -0.00034 0.00371
Cl9 0.00033 0.00082 -0.00201
Cl10 0.00119 -0.00123 0.00048
Cl11 0.00022 0.00093 -0.00094
Cl12 0.00031 -0.00099 0.00100
Cl13 0.00117 0.00604 0.00295
Cl14 0.00063 -0.00058 0.00024
Cl15 0.01480 0.00018 -0.00010
Cl16 -0.00116 -0.00014 0.00128
Cl17 0.00117 -0.00010 -0.00113
Cl18 -0.00078 -0.00054 0.00131
Cl19 -0.00001 0.00065 -0.00198
Cl20 -0.00655 -0.00078 -0.00081
Cl21 -0.00018 0.00079 -0.00093
Cl22 0.00367 -0.01031 0.00429
Cl23 -0.00058 0.00134 -0.00061
Cl24 0.00043 -0.00159 0.00033
Cl25 0.00253 -0.00564 -0.00525
Cl26 0.00089 -0.00317 0.00150
Cl27 -0.07618 -0.00060 -0.00466
Cl28 -0.00020 -0.00025 0.00051
Cl29 0.00160 -0.00346 -0.00339
Cl30 -0.00003 -0.00022 0.00199
Cl31 0.00069 -0.00009 -0.00217
Cl32 -0.00041 -0.00041 0.00162
Cl33 0.00097 -0.00003 -0.00174
Cl34 0.00432 0.00985 -0.00314
Cl35 0.00025 0.00130 -0.00128
Cl36 -0.00015 -0.00120 0.00118
Mn1 -0.00085 0.00061 0.00104
Mn2 0.00049 -0.00087 -0.00149
Mn3 0.00124 -0.00021 -0.00124
Mn4 -0.00045 0.00046 0.00137
Ni1 -0.00382 -0.00072 -0.00032
Ni2 -0.00280 -0.00116 -0.00099
Ni3 0.02086 -0.00254 0.01165
Ni4 -0.00297 0.00112 0.00128
Cu1 -0.00016 -0.00115 -0.00160
Cu2 0.00046 -0.00049 0.00086
Cu3 0.00033 -0.00010 0.00088
Cu4 -0.00058 -0.00074 0.00015
Zn1 0.00314 -0.00001 -0.00070
Zn2 -0.00134 0.00214 0.00200
Zn3 -0.00070 -0.00097 -0.00020
Zn4 0.01444 0.00173 -0.00939
Zn5 0.00710 0.00172 0.00001
Zn6 -0.00025 0.00266 0.00108

Cl27 moved by -0.01500 0.00001 0.00001
Cl1 -0.00100 0.00138 -0.00056
Cl2 -0.00003 -0.00032 0.00061
Cl3 -0.01309 -0.00013 -0.00128
Cl4 -0.00009 -0.00059 0.00159
Cl5 -0.00342 -0.00487 -0.00611
Cl6 -0.00038 -0.00028 0.00085
Cl7 0.00058 0.00007 -0.00159
Cl8 -0.00097 -0.00129 0.00049
Cl9 0.00034 0.00092 -0.00221
Cl10 -0.00119 -0.00111 0.00060
Cl11 -0.00031 0.00025 -0.00069
Cl12 -0.00064 -0.00195 0.00070
Cl13 -0.00303 -0.00421 -0.00466
Cl14 -0.00070 -0.00244 0.00169
Cl15 -0.01454 0.00298 -0.00035
Cl16 -0.00106 -0.00012 0.00158
Cl17 -0.00051 -0.00013 -0.00110
Cl18 -0.00048 -0.00050 0.00216
Cl19 -0.00052 -0.00009 -0.00211
Cl20 0.00670 -0.00071 0.00390
Cl21 -0.00006 0.00076 -0.00120
Cl22 -0.00352 0.00740 -0.00354
Cl23 -0.00010 0.00178 -0.00086
Cl24 -0.00017 -0.00080 0.00065
Cl25 -0.00267 0.00777 0.00421
Cl26 -0.00021 -0.00012 -0.00029
Cl27 0.07669 0.00255 0.00542
Cl28 0.00045 -0.00034 0.00096
Cl29 -0.00181 0.00464 0.00135
Cl30 -0.00048 -0.00045 0.00204
Cl31 0.00043 0.00051 -0.00172
Cl32 -0.00044 -0.00017 0.00139
Cl33 0.00110 0.00008 -0.00139
Cl34 -0.00495 -0.01198 0.00547
Cl35 -0.00021 0.00173 -0.00049
Cl36 0.00091 -0.00121 0.00093
Mn1 -0.00035 0.00028 0.00174
Mn2 0.00037 -0.00063 -0.00126
Mn3 0.00131 -0.00083 -0.00119
Mn4 -0.00107 0.00039 0.00127
Ni1 0.00333 -0.00069 -0.00103
Ni2 0.00221 0.00234 0.00065
Ni3 -0.02236 0.00261 -0.01589
Ni4 0.00158 -0.00225 -0.00009
Cu1 0.00177 0.00003 -0.00019
Cu2 -0.00005 0.00183 0.00109
Cu3 0.00046 0.00025 0.00052
Cu4 -0.00066 -0.00031 -0.00053
Zn1 -0.00124 -0.00054 -0.00113
Zn2 -0.00004 0.00291 0.00206
Zn3 0.00241 -0.00102 -0.00236
Zn4 -0.01288 -0.00082 0.00778
Zn5 -0.00402 -0.00170 0.00107
Zn6 -0.00137 -0.00083 0.00111

Cl27 moved by -0.00481 0.01421 0.00006
Cl1 -0.00040 0.00129 -0.00092
Cl2 0.00011 -0.00010 0.00071
Cl3 -0.00511 -0.00101 -0.00112
Cl4 -0.00013 -0.00068 0.00181
Cl5 0.00590 0.00491 0.00245
Cl6 -0.00081 0.00007 0.00148
Cl7 0.00015 0.00065 -0.00129
Cl8 0.00015 -0.00252 0.00172
Cl9 0.00032 0.00091 -0.00221
Cl10 -0.00033 -0.00172 0.00055
Cl11 0.00007 0.00093 -0.00093
Cl12 0.00003 -0.00112 0.00087
Cl13 0.00303 0.00332 0.00294
Cl14 0.00072 -0.00052 0.00019
Cl15 -0.00410 0.00052 -0.00048
Cl16 -0.00107 -0.00014 0.00157
Cl17 0.00016 -0.00012 -0.00106
Cl18 -0.00055 -0.00031 0.00247
Cl19 0.00001 0.00077 -0.00184
Cl20 0.00247 -0.00288 0.00461
Cl21 -0.00006 0.00079 -0.00112
Cl22 -0.01224 0.00953 -0.00974
Cl23 -0.00028 0.00233 -0.00063
Cl24 -0.00024 -0.00047 0.00059
Cl25 -0.00565 0.00910 0.00648
Cl26 -0.00115 0.00098 -0.00105
Cl27 0.02302 -0.06882 0.00802
Cl28 0.00029 -0.00039 0.00064
Cl29 -0.00526 0.00741 0.00372
Cl30 -0.00014 -0.00040 0.00212
Cl31 0.00027 0.00095 -0.00162
Cl32 -0.00052 -0.00100 0.00137
Cl33 0.00097 0.00013 -0.00157
Cl34 0.00768 0.00246 -0.00448
Cl35 -0.00032 0.00223 -0.00044
Cl36 0.00057 -0.00057 0.00127
Mn1 -0.00008 0.00022 0.00188
Mn2 0.00046 -0.00094 -0.00138
Mn3 0.00129 -0.00108 -0.00131
Mn4 -0.00098 -0.00005 0.00199
Ni1 0.00088 0.00010 -0.00085
Ni2 -0.00154 0.00179 -0.00027
Ni3 -0.01209 0.01000 -0.00957
Ni4 0.00198 -0.00055 -0.00027
Cu1 -0.00006 0.00003 -0.00183
Cu2 0.00001 -0.00042 0.00067
Cu3 0.00007 0.00009 0.00095
Cu4 -0.00070 -0.00053 -0.00027
Zn1 -0.00018 -0.00142 -0.00314
Zn2 -0.00056 0.00174 0.00168
Zn3 0.00279 -0.00086 -0.00321
Zn4 0.00162 0.00506 -0.00196
Zn5 0.00042 0.02247 0.00097
Zn6 -0.00087 -0.00216 0.00082

Cl27 moved by 0.00481 -0.01421 -0.00006
Cl1 0.00006 0.00169 -0.00069
Cl2 0.00015 -0.00039 0.00069
Cl3 0.00479 0.00267 -0.00056
Cl4 -0.00012 -0.00061 0.00171
Cl5 -0.00664 -0.00399 -0.00690
Cl6 -0.00054 -0.00041 0.00101
Cl7 0.00048 -0.00059 -0.00150
Cl8 0.00021 0.00086 0.00251
Cl9 0.00036 0.00083 -0.00200
Cl10 0.00032 -0.00065 0.00053
Cl11 -0.00015 0.00024 -0.00069
Cl12 -0.00036 -0.00182 0.00082
Cl13 -0.00491 -0.00141 -0.00463
Cl14 -0.00080 -0.00249 0.00173
Cl15 0.00481 0.00257 0.00002
Cl16 -0.00116 -0.00012 0.00128
Cl17 0.00050 -0.00011 -0.00118
Cl18 -0.00072 -0.00073 0.00099
Cl19 -0.00054 -0.00022 -0.00225
Cl20 -0.00233 0.00140 -0.00151
Cl21 -0.00018 0.00076 -0.00101
Cl22 0.01201 -0.01222 0.01017
Cl23 -0.00040 0.00080 -0.00084
Cl24 0.00049 -0.00192 0.00038
Cl25 0.00564 -0.00704 -0.00765
Cl26 0.00189 -0.00432 0.00231
Cl27 -0.02295 0.06831 -0.00993
Cl28 -0.00004 -0.00020 0.00085
Cl29 0.00489 -0.00609 -0.00562
Cl30 -0.00038 -0.00027 0.00192
Cl31 0.00084 -0.00053 -0.00227
Cl32 -0.00030 0.00042 0.00162
Cl33 0.00110 -0.00008 -0.00156
Cl34 -0.00821 -0.00477 0.00677
Cl35 0.00036 0.00079 -0.00134
Cl36 0.00020 -0.00187 0.00083
Mn1 -0.00113 0.00067 0.00091
Mn2 0.00039 -0.00056 -0.00137
Mn3 0.00127 0.00005 -0.00112
Mn4 -0.00053 0.00090 0.00065
Ni1 -0.00137 -0.00151 -0.00057
Ni2 0.00095 -0.00058 -0.00005
Ni3 0.01193 -0.01005 0.00684
Ni4 -0.00334 -0.00054 0.00145
Cu1 0.00166 -0.00117 0.00004
Cu2 0.00039 0.00176 0.00129
Cu3 0.00072 0.00006 0.00046
Cu4 -0.00053 -0.00052 -0.00012
Zn1 0.00210 0.00085 0.00131
Zn2 -0.00081 0.00331 0.00238
Zn3 -0.00110 -0.00114 0.00066
Zn4 -0.00109 -0.00410 0.00160
Zn5 0.00286 -0.01989 0.00029
Zn6 -0.00076 0.00397 0.00139

Cl27 moved by -0.00438 -0.00620 0.01294
Cl1 -0.00039 0.00148 -0.00079
Cl2 0.00014 -0.00029 0.00069
Cl3 -0.00414 0.00108 -0.00232
Cl4 0.00002 -0.00056 0.00192
Cl5 0.00043 0.00167 -0.00353
Cl6 -0.00019 0.00022 0.00132
Cl7 0.00069 -0.00005 -0.00122
Cl8 0.00112 -0.00010 0.00099
Cl9 0.00045 0.00087 -0.00182
Cl10 -0.00040 -0.00092 0.00027
Cl11 -0.00013 0.00040 -0.00018
Cl12 -0.00026 -0.00175 0.00039
Cl13 -0.00115 0.00133 -0.00244
Cl14 -0.00131 -0.00319 0.00227
Cl15 -0.00435 0.00242 -0.00247
Cl16 -0.00126 -0.00011 0.00155
Cl17 0.00007 -0.00013 -0.00129
Cl18 -0.00095 -0.00014 0.00199
Cl19 -0.00042 0.00005 -0.00173
Cl20 0.00353 0.00256 0.02123
Cl21 -0.00010 0.00072 -0.00084
Cl22 0.00692 -0.00797 0.00335
Cl23 -0.00014 0.00154 -0.00055
Cl24 -0.00006 -0.00130 0.00008
Cl25 -0.00161 0.00526 0.00052
Cl26 0.00156 -0.00362 0.00177
Cl27 0.01804 0.03851 -0.07870
Cl28 -0.00018 -0.00022 0.00421
Cl29 -0.00154 0.00365 -0.00057
Cl30 -0.00040 -0.00019 0.00218
Cl31 0.00025 0.00023 -0.00168
Cl32 -0.00032 -0.00001 0.00102
Cl33 0.00096 -0.00016 -0.00117
Cl34 -0.00955 -0.01424 0.00598
Cl35 -0.00021 0.00154 -0.00063
Cl36 0.00074 -0.00124 0.00060
Mn1 -0.00123 0.00026 0.00075
Mn2 -0.00015 -0.00107 -0.00217
Mn3 0.00135 -0.00070 -0.00176
Mn4 -0.00058 0.00103 0.00009
Ni1 0.00068 -0.00084 0.00043
Ni2 0.00092 0.00072 0.00212
Ni3 0.01098 -0.00467 0.02222
Ni4 -0.00044 -0.00130 0.00221
Cu1 0.00100 -0.00085 -0.00059
Cu2 -0.00009 0.00040 0.00125
Cu3 0.00087 0.00014 -0.00011
Cu4 0.00017 -0.00049 -0.00106
Zn1 0.00032 -0.00279 -0.00047
Zn2 -0.00029 0.00327 0.00225
Zn3 0.00151 -0.00113 -0.00146
Zn4 -0.01884 -0.00236 0.02035
Zn5 -0.00101 -0.01758 0.00411
Zn6 -0.00104 0.00058 0.00150

Cl27 moved by 0.00438 0.00620 -0.01294
Cl1 0.00005 0.00149 -0.00083
Cl2 0.00012 -0.00021 0.00071
Cl3 0.00381 0.00057 0.00065
Cl4 -0.00027 -0.00073 0.00160
Cl5 -0.00129 -0.00079 -0.00101
Cl6 -0.00117 -0.00056 0.00117
Cl7 -0.00007 0.00010 -0.00157
Cl8 -0.00078 -0.00154 0.00327
Cl9 0.00023 0.00086 -0.00239
Cl10 0.00040 -0.00144 0.00081
Cl11 0.00004 0.00077 -0.00142
Cl12 -0.00007 -0.00120 0.00131
Cl13 -0.00067 0.00061 0.00080
Cl14 0.00119 0.00011 -0.00031
Cl15 0.00509 0.00071 0.00200
Cl16 -0.00097 -0.00015 0.00130
Cl17 0.00059 -0.00012 -0.00094
Cl18 -0.00031 -0.00090 0.00148
Cl19 -0.00012 0.00049 -0.00236
Cl20 -0.00351 -0.00416 -0.01884
Cl21 -0.00013 0.00083 -0.00129
Cl22 -0.00690 0.00504 -0.00260
Cl23 -0.00053 0.00158 -0.00091
Cl24 0.00032 -0.00109 0.00089
Cl25 0.00143 -0.00302 -0.00149
Cl26 -0.00085 0.00030 -0.00055
Cl27 -0.01910 -0.03672 0.07852
Cl28 0.00042 -0.00037 -0.00256
Cl29 0.00134 -0.00250 -0.00152
Cl30 -0.00012 -0.00048 0.00185
Cl31 0.00087 0.00018 -0.00221
Cl32 -0.00053 -0.00058 0.00200
Cl33 0.00111 0.00020 -0.00196
Cl34 0.00916 0.01231 -0.00373
Cl35 0.00024 0.00149 -0.00114
Cl36 0.00003 -0.00118 0.00150
Mn1 0.00002 0.00064 0.00203
Mn2 0.00098 -0.00043 -0.00060
Mn3 0.00121 -0.00034 -0.00068
Mn4 -0.00094 -0.00016 0.00253
Ni1 -0.00115 -0.00056 -0.00183
Ni2 -0.00151 0.00051 -0.00245
Ni3 -0.01153 0.00455 -0.02515
Ni4 -0.00096 0.00020 -0.00101
Cu1 0.00061 -0.00029 -0.00121
Cu2 0.00050 0.00095 0.00071
Cu3 -0.00006 0.00001 0.00151
Cu4 -0.00137 -0.00057 0.00066
Zn1 0.00157 0.00225 -0.00139
Zn2 -0.00110 0.00181 0.00181
Zn3 0.00021 -0.00087 -0.00112
Zn4 0.02101 0.00310 -0.02196
Zn5 0.00407 0.01802 -0.00275
Zn6 -0.00059 0.00127 0.00070

Cl28 moved by 0.01500 -0.00001 -0.00001
Cl1 -0.00016 0.00130 -0.00110
Cl2 0.00094 -0.00019 0.00076
Cl3 -0.00013 0.00082 -0.00101
Cl4 0.01123 -0.00111 0.00119
Cl5 0.00067 0.00192 -0.00367
Cl6 0.00028 0.00374 0.00434
Cl7 0.00060 -0.00024 -0.00158
Cl8 0.00012 -0.00097 0.00235
Cl9 0.00414 -0.00685 0.00116
Cl10 -0.00002 -0.00114 0.00057
Cl11 -0.00963 0.00044 -0.00144
Cl12 0.00008 -0.00116 0.00085
Cl13 -0.00108 0.00087 -0.00060
Cl14 0.00067 0.00113 0.00250
Cl15 0.00029 0.00154 -0.00011
Cl16 0.02287 -0.00060 0.00260
Cl17 0.00044 -0.00011 -0.00104
Cl18 0.00007 -0.00060 0.00160
Cl19 0.00009 0.00051 -0.00190
Cl20 0.00034 -0.00047 0.00139
Cl21 0.00105 0.00078 -0.00119
Cl22 0.00003 -0.00145 0.00040
Cl23 0.00059 0.00196 -0.00005
Cl24 -0.00006 -0.00129 0.00058
Cl25 0.00008 0.00113 -0.00061
Cl26 0.00154 -0.00453 -0.00107
Cl27 -0.00028 0.00111 -0.00143
Cl28 -0.07765 0.00126 -0.00385
Cl29 0.00037 -0.00059 -0.00024
Cl30 0.00042 -0.00534 -0.00063
Cl31 0.00015 0.00005 -0.00187
Cl32 -0.00031 -0.00051 0.00122
Cl33 0.00451 0.00887 -0.00319
Cl34 -0.00028 -0.00112 0.00094
Cl35 -0.00220 0.00140 0.00028
Cl36 0.00049 -0.00135 0.00085
Mn1 -0.00320 0.00206 0.00226
Mn2 0.01974 -0.00156 0.01338
Mn3 -0.00255 -0.00061 -0.00062
Mn4 0.00402 0.00088 0.00140
Ni1 -0.00029 -0.00039 -0.00072
Ni2 -0.00056 0.00045 0.00015
Ni3 0.00013 -0.00003 -0.00135
Ni4 -0.00084 -0.00042 0.00045
Cu1 0.00258 0.00004 -0.00081
Cu2 -0.00022 0.00024 0.00101
Cu3 -0.00156 -0.00133 -0.00036
Cu4 0.02137 -0.00123 -0.01388
Zn1 0.00013 -0.00088 -0.00151
Zn2 -0.00045 0.00167 0.00199
Zn3 -0.00012 -0.00058 -0.00057
Zn4 0.00015 0.00031 0.00023
Zn5 0.00191 -0.00013 0.00086
Zn6 -0.00052 0.00229 0.00108

Cl28 moved by -0.01500 0.00001 0.00001
Cl1 -0.00017 0.00167 -0.00053
Cl2 -0.00067 -0.00030 0.00066
Cl3 -0.00018 0.00083 -0.00068
Cl4 -0.01116 -0.00020 0.00233
Cl5 -0.00146 -0.00098 -0.00086
Cl6 -0.00164 -0.00404 -0.00182
Cl7 0.00001 0.00030 -0.00122
Cl8 0.00022 -0.00064 0.00188
Cl9 -0.00347 0.00847 -0.00534
Cl10 0.00001 -0.00122 0.00052
Cl11 0.00963 0.00073 -0.00028
Cl12 -0.00041 -0.00178 0.00086
Cl13 -0.00077 0.00102 -0.00108
Cl14 -0.00072 -0.00415 -0.00058
Cl15 0.00042 0.00158 -0.00033
Cl16 -0.02586 0.00038 0.00027
Cl17 0.00023 -0.00013 -0.00119
Cl18 -0.00133 -0.00043 0.00186
Cl19 -0.00061 0.00005 -0.00218
Cl20 -0.00020 -0.00103 0.00154
Cl21 -0.00127 0.00076 -0.00095
Cl22 0.00008 -0.00153 0.00037
Cl23 -0.00127 0.00116 -0.00143
Cl24 0.00031 -0.00109 0.00041
Cl25 -0.00025 0.00111 -0.00038
Cl26 -0.00089 0.00125 0.00225
Cl27 0.00037 0.00098 -0.00057
Cl28 0.07865 -0.00214 0.00258
Cl29 -0.00061 0.00176 -0.00181
Cl30 -0.00092 0.00462 0.00464
Cl31 0.00097 0.00039 -0.00202
Cl32 -0.00050 -0.00008 0.00178
Cl33 -0.00242 -0.00882 0.00009
Cl34 -0.00035 -0.00116 0.00144
Cl35 0.00216 0.00166 -0.00195
Cl36 0.00027 -0.00105 0.00126
Mn1 0.00200 -0.00115 0.00053
Mn2 -0.01793 0.00012 -0.01486
Mn3 0.00510 -0.00042 -0.00183
Mn4 -0.00551 0.00013 0.00124
Ni1 -0.00020 -0.00102 -0.00069
Ni2 -0.00005 0.00077 -0.00048
Ni3 -0.00018 0.00003 -0.00132
Ni4 -0.00054 -0.00069 0.00074
Cu1 -0.00096 -0.00118 -0.00097
Cu2 0.00062 0.00109 0.00094
Cu3 0.00232 0.00148 0.00176
Cu4 -0.02394 0.00029 0.01493
Zn1 0.00177 0.00034 -0.00033
Zn2 -0.00094 0.00336 0.00206
Zn3 0.00181 -0.00145 -0.00198
Zn4 0.00033 0.00060 -0.00057
Zn5 0.00118 0.00023 0.00024
Zn6 -0.00110 -0.00047 0.00109

Cl28 moved by -0.00481 0.01421 0.00006
Cl1 -0.00028 0.00182 -0.00036
Cl2 0.00014 -0.00035 0.00078
Cl3 -0.00017 0.00081 -0.00073
Cl4 -0.00304 -0.00186 0.00158
Cl5 0.00058 0.00135 -0.00320
Cl6 0.00176 0.00212 0.00362
Cl7 -0.00009 0.00058 -0.00132
Cl8 0.00010 -0.00024 0.00203
Cl9 -0.00849 0.00775 -0.00850
Cl10 0.00002 -0.00116 0.00052
Cl11 0.00387 -0.00139 0.00173
Cl12 -0.00004 -0.00108 0.00107
Cl13 -0.00070 0.00125 -0.00048
Cl14 0.00339 0.00145 0.00331
Cl15 0.00037 0.00159 -0.00024
Cl16 -0.01187 -0.00219 0.00014
Cl17 0.00033 0.00014 -0.00105
Cl18 -0.00086 -0.00039 0.00178
Cl19 0.00000 0.00062 -0.00205
Cl20 0.00026 -0.00029 0.00160
Cl21 -0.00049 0.00009 -0.00103
Cl22 0.00008 -0.00147 0.00035
Cl23 -0.00028 0.00115 -0.00084
Cl24 0.00002 -0.00060 0.00072
Cl25 -0.00010 0.00119 -0.00034
Cl26 -0.00342 0.00247 0.00389
Cl27 0.00019 0.00095 -0.00080
Cl28 0.02686 -0.06021 0.00899
Cl29 -0.00164 0.00300 -0.00265
Cl30 -0.00281 0.00610 0.00633
Cl31 0.00059 0.00198 -0.00144
Cl32 -0.00069 0.00030 0.00178
Cl33 0.00735 0.00292 -0.00576
Cl34 -0.00037 -0.00112 0.00124
Cl35 0.00064 0.00016 -0.00145
Cl36 0.00022 -0.00068 0.00129
Mn1 0.00212 0.00052 0.00064
Mn2 -0.00912 0.00326 -0.00791
Mn3 0.00304 0.00024 -0.00161
Mn4 -0.00364 0.02694 0.00088
Ni1 -0.00013 -0.00117 -0.00071
Ni2 -0.00054 0.00063 -0.00006
Ni3 -0.00011 -0.00019 -0.00137
Ni4 -0.00026 -0.00076 0.00088
Cu1 0.00003 -0.00172 -0.00260
Cu2 0.00028 0.00029 0.00070
Cu3 -0.00077 0.00140 0.00052
Cu4 -0.00480 0.00569 0.00213
Zn1 -0.00004 -0.00026 -0.00187
Zn2 -0.00116 0.00112 0.00146
Zn3 0.00254 -0.00144 -0.00269
Zn4 0.00019 0.00048 -0.00032
Zn5 0.00137 -0.00016 0.00089
Zn6 -0.00044 -0.00161 0.00056

Cl28 moved by 0.00481 -0.01421 -0.00006
Cl1 -0.00006 0.00115 -0.00126
Cl2 0.00012 -0.00015 0.00064
Cl3 -0.00014 0.00084 -0.00095
Cl4 0.00277 0.00059 0.00195
Cl5 -0.00137 -0.00044 -0.00130
Cl6 -0.00308 -0.00247 -0.00111
Cl7 0.00071 -0.00052 -0.00148
Cl8 0.00025 -0.00139 0.00221
Cl9 0.00937 -0.00617 0.00446
Cl10 -0.00003 -0.00119 0.00056
Cl11 -0.00394 0.00255 -0.00352
Cl12 -0.00029 -0.00186 0.00063
Cl13 -0.00116 0.00063 -0.00120
Cl14 -0.00350 -0.00448 -0.00143
Cl15 0.00034 0.00153 -0.00020
Cl16 0.00966 0.00187 0.00273
Cl17 0.00033 -0.00038 -0.00119
Cl18 -0.00040 -0.00065 0.00168
Cl19 -0.00053 -0.00006 -0.00204
Cl20 -0.00012 -0.00122 0.00133
Cl21 0.00026 0.00146 -0.00110
Cl22 0.00003 -0.00150 0.00041
Cl23 -0.00042 0.00197 -0.00064
Cl24 0.00022 -0.00179 0.00025
Cl25 -0.00006 0.00104 -0.00065
Cl26 0.00416 -0.00582 -0.00276
Cl27 -0.00010 0.00115 -0.00122
Cl28 -0.02643 0.06222 -0.00755
Cl29 0.00134 -0.00176 0.00053
Cl30 0.00222 -0.00668 -0.00221
Cl31 0.00053 -0.00155 -0.00245
Cl32 -0.00013 -0.00088 0.00122
Cl33 -0.00534 -0.00285 0.00269
Cl34 -0.00025 -0.00116 0.00114
Cl35 -0.00068 0.00285 -0.00025
Cl36 0.00055 -0.00173 0.00082
Mn1 -0.00333 0.00036 0.00215
Mn2 0.00991 -0.00464 0.00514
Mn3 -0.00047 -0.00127 -0.00079
Mn4 0.00211 -0.02868 0.00166
Ni1 -0.00036 -0.00024 -0.00070
Ni2 -0.00006 0.00057 -0.00027
Ni3 0.00006 0.00019 -0.00129
Ni4 -0.00110 -0.00035 0.00032
Cu1 0.00157 0.00061 0.00081
Cu2 0.00012 0.00105 0.00125
Cu3 0.00155 -0.00126 0.00088
Cu4 0.00346 -0.00674 -0.00248
Zn1 0.00194 -0.00026 0.00004
Zn2 -0.00021 0.00393 0.00260
Zn3 -0.00083 -0.00056 0.00012
Zn4 0.00028 0.00043 -0.00002
Zn5 0.00171 0.00025 0.00021
Zn6 -0.00118 0.00344 0.00163

Cl28 moved by -0.00438 -0.00620 0.01294
Cl1 -0.00035 0.00173 -0.00065
Cl2 -0.00032 -0.00035 0.00053
Cl3 -0.00029 0.00088 -0.00062
Cl4 -0.00393 -0.00013 0.00047
Cl5 -0.00243 -0.00184 -0.00003
Cl6 -0.00071 -0.00022 0.00000
Cl7 0.00011 -0.00005 -0.00167
Cl8 0.00039 -0.00084 0.00233
Cl9 0.00499 -0.00342 -0.00100
Cl10 0.00003 -0.00120 0.00076
Cl11 0.00231 0.00251 0.01744
Cl12 -0.00034 -0.00172 0.00118
Cl13 -0.00074 0.00116 -0.00084
Cl14 0.00075 -0.00084 0.00027
Cl15 0.00046 0.00164 -0.00017
Cl16 -0.00916 0.00050 -0.00327
Cl17 0.00029 -0.00014 -0.00117
Cl18 -0.00084 -0.00054 0.00169
Cl19 -0.00038 0.00015 -0.00235
Cl20 -0.00003 -0.00087 0.00201
Cl21 -0.00056 0.00106 -0.00112
Cl22 0.00015 -0.00152 0.00062
Cl23 -0.00033 0.00171 -0.00087
Cl24 0.00050 -0.00127 0.00065
Cl25 -0.00019 0.00122 -0.00028
Cl26 -0.00087 0.00086 0.00100
Cl27 -0.00007 0.00089 0.00226
Cl28 0.02017 0.03249 -0.07427
Cl29 0.00111 -0.00122 0.00020
Cl30 -0.00059 0.00278 0.00281
Cl31 0.00080 0.00008 -0.00235
Cl32 -0.00049 -0.00032 0.00173
Cl33 -0.00556 -0.01066 0.00050
Cl34 -0.00047 -0.00129 0.00163
Cl35 0.00163 0.00196 -0.00312
Cl36 0.00006 -0.00123 0.00122
Mn1 0.00007 -0.00043 0.00278
Mn2 0.01616 -0.00131 0.01592
Mn3 0.00263 -0.00072 -0.00078
Mn4 -0.00152 -0.01968 0.00413
Ni1 -0.00023 -0.00088 -0.00113
Ni2 0.00038 0.00063 -0.00095
Ni3 -0.00071 -0.00025 -0.00197
Ni4 -0.00125 -0.00086 0.00011
Cu1 0.00010 -0.00179 -0.00081
Cu2 0.00058 0.00136 0.00114
Cu3 0.00137 0.00038 0.00272
Cu4 -0.02576 -0.00123 0.03353
Zn1 0.00114 -0.00038 -0.00071
Zn2 -0.00084 0.00237 0.00230
Zn3 0.00129 -0.00099 -0.00142
Zn4 0.00092 0.00053 -0.00115
Zn5 0.00154 0.00073 -0.00064
Zn6 -0.00097 0.00054 0.00148

Cl28 moved by 0.00438 0.00620 -0.01294
Cl1 0.00002 0.00123 -0.00098
Cl2 0.00058 -0.00015 0.00088
Cl3 -0.00001 0.00076 -0.00107
Cl4 0.00365 -0.00117 0.00310
Cl5 0.00171 0.00285 -0.00455
Cl6 -0.00067 -0.00017 0.00247
Cl7 0.00051 0.00012 -0.00112
Cl8 -0.00005 -0.00078 0.00190
Cl9 -0.00428 0.00513 -0.00323
Cl10 -0.00004 -0.00115 0.00032
Cl11 -0.00234 -0.00128 -0.01863
Cl12 0.00001 -0.00121 0.00052
Cl13 -0.00111 0.00072 -0.00084
Cl14 -0.00079 -0.00215 0.00167
Cl15 0.00024 0.00148 -0.00027
Cl16 0.00699 -0.00075 0.00604
Cl17 0.00037 -0.00010 -0.00106
Cl18 -0.00042 -0.00050 0.00177
Cl19 -0.00014 0.00042 -0.00174
Cl20 0.00017 -0.00064 0.00091
Cl21 0.00033 0.00048 -0.00101
Cl22 -0.00005 -0.00146 0.00014
Cl23 -0.00037 0.00141 -0.00061
Cl24 -0.00025 -0.00111 0.00033
Cl25 0.00002 0.00100 -0.00072
Cl26 0.00152 -0.00412 0.00023
Cl27 0.00016 0.00120 -0.00441
Cl28 -0.01842 -0.03324 0.07389
Cl29 -0.00138 0.00243 -0.00227
Cl30 0.00009 -0.00350 0.00120
Cl31 0.00031 0.00036 -0.00153
Cl32 -0.00032 -0.00027 0.00126
Cl33 0.00750 0.01052 -0.00356
Cl34 -0.00015 -0.00099 0.00074
Cl35 -0.00165 0.00110 0.00138
Cl36 0.00070 -0.00117 0.00089
Mn1 -0.00126 0.00131 -0.00001
Mn2 -0.01494 -0.00002 -0.01866
Mn3 -0.00005 -0.00031 -0.00164
Mn4 0.00007 0.02026 -0.00175
Ni1 -0.00026 -0.00053 -0.00027
Ni2 -0.00100 0.00059 0.00063
Ni3 0.00068 0.00025 -0.00068
Ni4 -0.00010 -0.00025 0.00109
Cu1 0.00151 0.00067 -0.00096
Cu2 -0.00018 -0.00004 0.00080
Cu3 -0.00059 -0.00023 -0.00131
Cu4 0.02262 0.00050 -0.03205
Zn1 0.00077 -0.00014 -0.00112
Zn2 -0.00054 0.00267 0.00175
Zn3 0.00041 -0.00102 -0.00113
Zn4 -0.00047 0.00038 0.00083
Zn5 0.00155 -0.00066 0.00176
Zn6 -0.00065 0.00125 0.00070

Cl29 moved by 0.01500 -0.00001 -0.00001
Cl1 0.00007 0.00183 -0.00072
Cl2 0.00052 0.00007 0.00079
Cl3 0.00052 0.00080 -0.00103
Cl4 0.00002 -0.00067 0.00194
Cl5 0.01646 0.00045 -0.00185
Cl6 -0.00072 -0.00020 0.00138
Cl7 0.00259 0.00465 0.00142
Cl8 -0.00007 -0.00089 0.00242
Cl9 0.00011 0.00076 -0.00198
Cl10 0.00122 -0.00055 0.00188
Cl11 -0.00004 0.00056 -0.00074
Cl12 0.00117 -0.00150 0.00061
Cl13 -0.00103 0.00087 -0.00064
Cl14 0.00035 -0.00179 0.00076
Cl15 0.00206 0.00669 0.00339
Cl16 -0.00007 0.00188 -0.00027
Cl17 0.01330 -0.00054 -0.00087
Cl18 -0.00061 -0.00051 0.00160
Cl19 0.00059 0.00038 -0.00202
Cl20 -0.00007 -0.00080 0.00120
Cl21 0.00018 0.00107 -0.00100
Cl22 -0.00678 -0.00158 -0.00280
Cl23 -0.00035 0.00154 -0.00054
Cl24 0.00536 -0.01067 0.00549
Cl25 0.00004 0.00088 -0.00083
Cl26 -0.00035 -0.00176 0.00066
Cl27 0.00175 -0.00375 -0.00441
Cl28 0.00062 -0.00172 0.00169
Cl29 -0.07895 0.00104 0.00140
Cl30 -0.00050 -0.00031 0.00213
Cl31 0.00347 -0.00530 -0.00562
Cl32 -0.00018 -0.00017 0.00147
Cl33 0.00124 -0.00023 -0.00174
Cl34 -0.00054 -0.00127 0.00126
Cl35 0.00006 0.00149 -0.00108
Cl36 0.00582 0.00941 -0.00322
Mn1 -0.00030 -0.00066 0.00132
Mn2 0.00023 -0.00054 -0.00177
Mn3 0.00110 -0.00074 -0.00105
Mn4 -0.00039 0.00208 0.00132
Ni1 -0.00110 -0.00138 -0.00147
Ni2 -0.00388 0.00049 0.00078
Ni3 0.00161 0.00024 -0.00149
Ni4 0.01748 -0.00255 0.01122
Cu1 0.00084 -0.00064 -0.00102
Cu2 -0.00222 -0.00102 0.00020
Cu3 -0.00013 -0.00029 0.00075
Cu4 -0.00027 -0.00044 -0.00010
Zn1 0.00091 0.00008 -0.00094
Zn2 -0.00376 0.00408 0.00289
Zn3 0.00089 -0.00126 -0.00108
Zn4 -0.00092 0.00065 0.00076
Zn5 0.01817 -0.00029 -0.01143
Zn6 0.00444 0.00201 0.00104

Cl29 moved by -0.01500 0.00001 0.00001
Cl1 -0.00041 0.00114 -0.00091
Cl2 -0.00025 -0.00057 0.00062
Cl3 -0.00083 0.00085 -0.00065
Cl4 -0.00027 -0.00063 0.00159
Cl5 -0.01679 0.00045 -0.00262
Cl6 -0.00064 -0.00015 0.00111
Cl7 -0.00200 -0.00453 -0.00419
Cl8 0.00042 -0.00074 0.00182
Cl9 0.00057 0.00098 -0.00224
Cl10 -0.00121 -0.00181 -0.00083
Cl11 -0.00005 0.00061 -0.00088
Cl12 -0.00149 -0.00143 0.00109
Cl13 -0.00083 0.00101 -0.00103
Cl14 -0.00042 -0.00122 0.00115
Cl15 -0.00135 -0.00362 -0.00386
Cl16 -0.00216 -0.00219 0.00316
Cl17 -0.01303 0.00031 -0.00139
Cl18 -0.00065 -0.00053 0.00186
Cl19 -0.00112 0.00018 -0.00207
Cl20 0.00021 -0.00072 0.00173
Cl21 -0.00042 0.00047 -0.00112
Cl22 0.00688 -0.00137 0.00372
Cl23 -0.00033 0.00158 -0.00092
Cl24 -0.00508 0.00839 -0.00457
Cl25 -0.00021 0.00134 -0.00016
Cl26 0.00102 -0.00150 0.00053
Cl27 -0.00165 0.00579 0.00236
Cl28 -0.00037 0.00110 -0.00018
Cl29 0.07882 0.00024 -0.00069
Cl30 -0.00002 -0.00035 0.00188
Cl31 -0.00233 0.00577 0.00175
Cl32 -0.00064 -0.00042 0.00152
Cl33 0.00083 0.00027 -0.00140
Cl34 -0.00012 -0.00101 0.00113
Cl35 -0.00002 0.00154 -0.00069
Cl36 -0.00507 -0.01166 0.00528
Mn1 -0.00090 0.00156 0.00147
Mn2 0.00062 -0.00095 -0.00099
Mn3 0.00145 -0.00029 -0.00138
Mn4 -0.00114 -0.00122 0.00133
Ni1 0.00061 -0.00003 0.00006
Ni2 0.00328 0.00072 -0.00105
Ni3 -0.00166 -0.00026 -0.00116
Ni4 -0.02019 0.00139 -0.01146
Cu1 0.00077 -0.00049 -0.00076
Cu2 0.00263 0.00233 0.00175
Cu3 0.00092 0.00044 0.00066
Cu4 -0.00096 -0.00062 -0.00029
Zn1 0.00099 -0.00061 -0.00090
Zn2 0.00236 0.00094 0.00117
Zn3 0.00081 -0.00072 -0.00149
Zn4 0.00140 0.00026 -0.00109
Zn5 -0.01393 0.00023 0.01113
Zn6 -0.00607 -0.00030 0.00113

Cl29 moved by -0.00481 0.01421 0.00006
Cl1 0.00001 0.00183 -0.00069
Cl2 0.00028 0.00012 0.00074
Cl3 -0.00042 0.00080 -0.00075
Cl4 -0.00015 -0.00039 0.00173
Cl5 -0.00788 -0.00113 -0.00258
Cl6 -0.00071 -0.00013 0.00131
Cl7 0.00552 0.00404 0.00218
Cl8 0.00034 -0.00063 0.00251
Cl9 0.00033 0.00141 -0.00192
Cl10 0.00023 -0.00276 0.00036
Cl11 -0.00012 0.00061 -0.00091
Cl12 -0.00048 -0.00215 0.00102
Cl13 -0.00089 0.00144 -0.00072
Cl14 -0.00046 -0.00068 0.00110
Cl15 0.00437 0.00451 0.00380
Cl16 0.00046 0.00179 -0.00044
Cl17 -0.00312 -0.00164 -0.00154
Cl18 -0.00064 -0.00056 0.00189
Cl19 -0.00026 0.00020 -0.00209
Cl20 0.00004 -0.00048 0.00212
Cl21 0.00003 0.00122 -0.00085
Cl22 0.00272 -0.00350 0.00479
Cl23 -0.00030 0.00159 -0.00090
Cl24 -0.01388 0.00911 -0.01046
Cl25 -0.00042 0.00181 -0.00009
Cl26 0.00051 -0.00154 0.00063
Cl27 -0.00428 0.00795 0.00469
Cl28 -0.00111 0.00212 -0.00093
Cl29 0.02556 -0.07534 0.00603
Cl30 -0.00016 -0.00034 0.00211
Cl31 -0.00752 0.00858 0.00505
Cl32 -0.00036 -0.00030 0.00172
Cl33 0.00074 0.00069 -0.00126
Cl34 -0.00041 -0.00168 0.00113
Cl35 0.00002 0.00154 -0.00095
Cl36 0.00941 0.00241 -0.00489
Mn1 -0.00076 -0.00096 0.00107
Mn2 0.00092 -0.00100 -0.00095
Mn3 0.00084 -0.00045 -0.00090
Mn4 -0.00085 -0.00254 0.00104
Ni1 -0.00125 -0.00038 -0.00178
Ni2 0.00096 0.00144 -0.00069
Ni3 -0.00080 -0.00115 -0.00336
Ni4 -0.01145 0.00940 -0.00577
Cu1 0.00081 -0.00071 -0.00101
Cu2 -0.00095 0.00208 0.00059
Cu3 0.00062 -0.00055 0.00039
Cu4 -0.00073 -0.00081 0.00034
Zn1 0.00108 -0.00088 -0.00108
Zn2 0.00238 0.00286 0.00139
Zn3 0.00072 -0.00096 -0.00149
Zn4 0.00216 0.00040 -0.00200
Zn5 0.00119 0.00461 0.00079
Zn6 -0.00188 0.02905 0.00050

Cl29 moved by 0.00481 -0.01421 -0.00006
Cl1 -0.00036 0.00114 -0.00092
Cl2 -0.00002 -0.00062 0.00067
Cl3 0.00011 0.00085 -0.00093
Cl4 -0.00010 -0.00090 0.00179
Cl5 0.00710 0.00207 -0.00192
Cl6 -0.00065 -0.00022 0.00118
Cl7 -0.00485 -0.00395 -0.00493
Cl8 0.00001 -0.00100 0.00172
Cl9 0.00035 0.00033 -0.00230
Cl10 -0.00023 0.00038 0.00072
Cl11 0.00003 0.00056 -0.00070
Cl12 0.00015 -0.00079 0.00068
Cl13 -0.00096 0.00045 -0.00096
Cl14 0.00039 -0.00233 0.00081
Cl15 -0.00372 -0.00139 -0.00427
Cl16 -0.00272 -0.00207 0.00332
Cl17 0.00381 0.00138 -0.00071
Cl18 -0.00063 -0.00048 0.00158
Cl19 -0.00027 0.00036 -0.00201
Cl20 0.00010 -0.00103 0.00080
Cl21 -0.00027 0.00032 -0.00127
Cl22 -0.00262 0.00056 -0.00387
Cl23 -0.00038 0.00153 -0.00057
Cl24 0.01378 -0.01124 0.01110
Cl25 0.00027 0.00040 -0.00090
Cl26 0.00016 -0.00177 0.00055
Cl27 0.00449 -0.00601 -0.00687
Cl28 0.00142 -0.00279 0.00250
Cl29 -0.02577 0.07343 -0.00791
Cl30 -0.00035 -0.00033 0.00193
Cl31 0.00843 -0.00796 -0.00874
Cl32 -0.00046 -0.00029 0.00129
Cl33 0.00132 -0.00064 -0.00187
Cl34 -0.00022 -0.00060 0.00125
Cl35 0.00001 0.00148 -0.00083
Cl36 -0.00854 -0.00483 0.00692
Mn1 -0.00044 0.00186 0.00173
Mn2 -0.00008 -0.00050 -0.00181
Mn3 0.00171 -0.00059 -0.00153
Mn4 -0.00069 0.00339 0.00162
Ni1 0.00077 -0.00104 0.00037
Ni2 -0.00157 -0.00023 0.00036
Ni3 0.00077 0.00111 0.00071
Ni4 0.01004 -0.01055 0.00694
Cu1 0.00080 -0.00042 -0.00078
Cu2 0.00137 -0.00074 0.00136
Cu3 0.00018 0.00070 0.00102
Cu4 -0.00049 -0.00024 -0.00073
Zn1 0.00081 0.00036 -0.00076
Zn2 -0.00375 0.00220 0.00267
Zn3 0.00099 -0.00103 -0.00108
Zn4 -0.00171 0.00051 0.00167
Zn5 0.00201 -0.00445 0.00021
Zn6 0.00041 -0.02433 0.00173

Cl29 moved by -0.00438 -0.00620 0.01294
Cl1 -0.00030 0.00143 -0.00048
Cl2 0.00005 -0.00039 0.00044
Cl3 -0.00029 0.00082 -0.00091
Cl4 -0.00013 -0.00063 0.00175
Cl5 -0.00522 0.00106 -0.00404
Cl6 -0.00050 -0.00013 0.00129
Cl7 0.00111 0.00073 -0.00238
Cl8 0.00058 -0.00037 0.00218
Cl9 0.00066 0.00083 -0.00195
Cl10 0.00061 -0.00051 -0.00049
Cl11 0.00008 0.00060 -0.00057
Cl12 -0.00059 -0.00115 0.00075
Cl13 -0.00069 0.00106 -0.00070
Cl14 -0.00017 -0.00164 0.00054
Cl15 -0.00004 0.00167 -0.00191
Cl16 -0.00367 -0.00409 0.00464
Cl17 -0.00401 0.00046 -0.00308
Cl18 -0.00079 -0.00047 0.00197
Cl19 -0.00067 0.00028 -0.00213
Cl20 -0.00012 -0.00044 0.00160
Cl21 -0.00041 0.00054 -0.00062
Cl22 0.00391 0.00171 0.02057
Cl23 -0.00029 0.00142 -0.00047
Cl24 0.00798 -0.00759 0.00381
Cl25 -0.00019 0.00109 -0.00030
Cl26 0.00064 -0.00144 0.00014
Cl27 -0.00082 0.00364 -0.00057
Cl28 0.00116 -0.00202 0.00199
Cl29 0.02302 0.03979 -0.08061
Cl30 0.00004 -0.00024 0.00421
Cl31 -0.00183 0.00445 -0.00104
Cl32 -0.00052 -0.00019 0.00167
Cl33 0.00070 0.00002 -0.00143
Cl34 -0.00011 -0.00091 0.00066
Cl35 -0.00018 0.00147 -0.00047
Cl36 -0.00982 -0.01357 0.00584
Mn1 -0.00082 0.00027 0.00158
Mn2 -0.00021 -0.00091 -0.00195
Mn3 0.00202 -0.00038 -0.00214
Mn4 -0.00089 -0.00012 0.00162
Ni1 -0.00008 -0.00092 -0.00031
Ni2 0.00051 0.00040 0.00075
Ni3 -0.00043 -0.00216 -0.00082
Ni4 0.00904 -0.00419 0.02217
Cu1 0.00013 -0.00088 -0.00139
Cu2 0.00128 0.00066 0.00319
Cu3 0.00081 0.00069 0.00089
Cu4 -0.00064 -0.00025 -0.00127
Zn1 0.00091 -0.00039 -0.00140
Zn2 0.00001 0.00175 0.00396
Zn3 0.00135 -0.00092 -0.00204
Zn4 0.00065 0.00034 -0.00022
Zn5 -0.02002 -0.00034 0.02278
Zn6 -0.00275 -0.01995 0.00475

Cl29 moved by 0.00438 0.00620 -0.01294
Cl1 -0.00004 0.00155 -0.00113
Cl2 0.00021 -0.00011 0.00097
Cl3 -0.00002 0.00084 -0.00077
Cl4 -0.00012 -0.00066 0.00177
Cl5 0.00438 -0.00015 -0.00045
Cl6 -0.00085 -0.00022 0.00119
Cl7 -0.00054 -0.00070 -0.00045
Cl8 -0.00023 -0.00127 0.00206
Cl9 0.00003 0.00090 -0.00227
Cl10 -0.00062 -0.00185 0.00159
Cl11 -0.00016 0.00057 -0.00104
Cl12 0.00027 -0.00179 0.00095
Cl13 -0.00116 0.00082 -0.00096
Cl14 0.00011 -0.00137 0.00136
Cl15 0.00077 0.00150 0.00150
Cl16 0.00134 0.00365 -0.00166
Cl17 0.00470 -0.00068 0.00081
Cl18 -0.00048 -0.00057 0.00150
Cl19 0.00014 0.00027 -0.00196
Cl20 0.00026 -0.00108 0.00134
Cl21 0.00017 0.00100 -0.00150
Cl22 -0.00392 -0.00478 -0.02036
Cl23 -0.00038 0.00170 -0.00100
Cl24 -0.00782 0.00526 -0.00285
Cl25 0.00002 0.00114 -0.00068
Cl26 0.00003 -0.00182 0.00104
Cl27 0.00091 -0.00151 -0.00143
Cl28 -0.00088 0.00137 -0.00046
Cl29 -0.02441 -0.03871 0.08018
Cl30 -0.00054 -0.00042 -0.00009
Cl31 0.00299 -0.00402 -0.00291
Cl32 -0.00030 -0.00039 0.00133
Cl33 0.00137 0.00001 -0.00171
Cl34 -0.00055 -0.00137 0.00174
Cl35 0.00022 0.00155 -0.00130
Cl36 0.01084 0.01150 -0.00385
Mn1 -0.00037 0.00063 0.00121
Mn2 0.00105 -0.00058 -0.00082
Mn3 0.00056 -0.00066 -0.00031
Mn4 -0.00063 0.00099 0.00103
Ni1 -0.00040 -0.00050 -0.00111
Ni2 -0.00110 0.00082 -0.00107
Ni3 0.00038 0.00215 -0.00186
Ni4 -0.01081 0.00294 -0.02117
Cu1 0.00146 -0.00025 -0.00040
Cu2 -0.00087 0.00070 -0.00124
Cu3 -0.00002 -0.00052 0.00053
Cu4 -0.00060 -0.00080 0.00087
Zn1 0.00099 -0.00014 -0.00045
Zn2 -0.00141 0.00330 0.00012
Zn3 0.00038 -0.00108 -0.00054
Zn4 -0.00017 0.00055 -0.00013
Zn5 0.02477 0.00006 -0.02288
Zn6 0.00108 0.02220 -0.00228

Cl30 moved by 0.01500 -0.00001 -0.00001
Cl1 -0.01181 0.00181 -0.00171
Cl2 0.00041 -0.00001 0.00080
Cl3 -0.00045 0.00108 -0.00127
Cl4 0.00058 -0.00072 0.00174
Cl5 -0.00043 0.00047 -0.00247
Cl6 0.02098 -0.00306 -0.00144
Cl7 0.00144 0.00152 -0.00291
Cl8 0.00163 0.00403 0.00528
Cl9 0.00041 0.00057 -0.00220
Cl10 -0.00020 -0.00122 0.00057
Cl11 0.00142 -0.00605 0.00109
Cl12 -0.00018 -0.00154 0.00090
Cl13 -0.00189 0.00157 -0.00065
Cl14 -0.00012 -0.00160 0.00126
Cl15 0.00021 0.00171 0.00001
Cl16 0.00042 0.00320 0.00356
Cl17 0.00037 -0.00014 -0.00100
Cl18 0.01257 0.00066 0.00249
Cl19 0.00006 0.00037 -0.00197
Cl20 0.00094 -0.00045 0.00144
Cl21 0.00024 0.00118 -0.00089
Cl22 0.00027 -0.00113 0.00050
Cl23 0.00090 0.00122 -0.00080
Cl24 0.00010 -0.00121 0.00068
Cl25 -0.00067 0.00117 -0.00057
Cl26 0.00025 -0.00176 0.00052
Cl27 0.00027 0.00125 -0.00100
Cl28 0.00078 -0.00273 -0.00058
Cl29 -0.00035 0.00059 -0.00075
Cl30 -0.09104 -0.00149 -0.00583
Cl31 0.00180 -0.00168 -0.00024
Cl32 0.00312 -0.00809 -0.00449
Cl33 0.00095 0.00018 -0.00129
Cl34 -0.00001 -0.00146 0.00060
Cl35 0.00428 0.01236 -0.00456
Cl36 0.00024 -0.00134 0.00091
Mn1 -0.00082 0.00012 0.00125
Mn2 -0.00075 0.00176 -0.00083
Mn3 -0.00092 -0.00232 -0.00225
Mn4 -0.00043 0.00152 0.00121
Ni1 0.00167 -0.00154 -0.00034
Ni2 -0.00038 0.00076 0.00001
Ni3 -0.00055 -0.00072 -0.00170
Ni4 -0.00066 -0.00072 0.00050
Cu1 0.03668 -0.00057 0.02434
Cu2 -0.00001 0.00068 0.00114
Cu3 0.00031 -0.00071 0.00039
Cu4 0.00243 -0.00064 -0.00045
Zn1 -0.00380 -0.00033 -0.00066
Zn2 -0.00126 0.00261 0.00161
Zn3 0.02109 -0.00031 -0.01302
Zn4 -0.00145 0.00022 0.00126
Zn5 0.00160 -0.00016 0.00087
Zn6 -0.00025 0.00106 0.00095

Cl30 moved by -0.01500 0.00001 0.00001
Cl1 0.01152 0.00115 -0.00011
Cl2 -0.00015 -0.00048 0.00061
Cl3 0.00015 0.00056 -0.00042
Cl4 -0.00085 -0.00058 0.00178
Cl5 -0.00037 0.00043 -0.00203
Cl6 -0.02182 0.00271 0.00399
Cl7 -0.00081 -0.00142 0.00008
Cl8 -0.00131 -0.00567 -0.00105
Cl9 0.00027 0.00118 -0.00201
Cl10 0.00020 -0.00114 0.00051
Cl11 -0.00154 0.00726 -0.00269
Cl12 -0.00016 -0.00140 0.00081
Cl13 0.00021 0.00034 -0.00085
Cl14 0.00005 -0.00140 0.00065
Cl15 0.00049 0.00141 -0.00045
Cl16 -0.00264 -0.00352 -0.00072
Cl17 0.00030 -0.00010 -0.00124
Cl18 -0.01421 -0.00173 0.00094
Cl19 -0.00059 0.00019 -0.00212
Cl20 -0.00080 -0.00105 0.00150
Cl21 -0.00048 0.00037 -0.00124
Cl22 -0.00017 -0.00185 0.00028
Cl23 -0.00158 0.00189 -0.00067
Cl24 0.00015 -0.00118 0.00030
Cl25 0.00056 0.00105 -0.00044
Cl26 0.00042 -0.00149 0.00067
Cl27 -0.00017 0.00085 -0.00103
Cl28 -0.00056 0.00213 0.00208
Cl29 0.00013 0.00056 -0.00127
Cl30 0.08977 0.00083 0.00612
Cl31 -0.00070 0.00215 -0.00370
Cl32 -0.00395 0.00764 0.00756
Cl33 0.00112 -0.00013 -0.00184
Cl34 -0.00061 -0.00082 0.00178
Cl35 -0.00423 -0.00949 0.00283
Cl36 0.00051 -0.00107 0.00120
Mn1 -0.00037 0.00077 0.00154
Mn2 0.00164 -0.00326 -0.00193
Mn3 0.00347 0.00132 -0.00018
Mn4 -0.00110 -0.00068 0.00142
Ni1 -0.00218 0.00016 -0.00107
Ni2 -0.00022 0.00046 -0.00034
Ni3 0.00052 0.00066 -0.00096
Ni4 -0.00071 -0.00039 0.00070
Cu1 -0.03316 -0.00057 -0.02403
Cu2 0.00042 0.00066 0.00081
Cu3 0.00049 0.00086 0.00102
Cu4 -0.00369 -0.00041 0.00007
Zn1 0.00569 -0.00020 -0.00119
Zn2 -0.00011 0.00244 0.00245
Zn3 -0.02085 -0.00169 0.01204
Zn4 0.00192 0.00069 -0.00161
Zn5 0.00149 0.00025 0.00023
Zn6 -0.00139 0.00076 0.00124

Cl30 moved by -0.00481 0.01421 0.00006
Cl1 0.00281 -0.00090 0.00104
Cl2 0.00025 -0.00001 0.00087
Cl3 -0.00010 0.00094 -0.00022
Cl4 -0.00040 -0.00065 0.00182
Cl5 -0.00046 0.00043 -0.00210
Cl6 -0.00702 -0.00112 0.00123
Cl7 0.00147 0.00098 -0.00261
Cl8 0.00351 0.00290 0.00566
Cl9 0.00000 0.00141 -0.00211
Cl10 0.00000 -0.00074 0.00068
Cl11 -0.00654 0.01091 -0.00615
Cl12 -0.00014 -0.00142 0.00087
Cl13 -0.00036 -0.00100 -0.00088
Cl14 -0.00004 -0.00102 0.00106
Cl15 0.00045 0.00168 0.00008
Cl16 0.00202 0.00262 0.00399
Cl17 0.00033 -0.00010 -0.00108
Cl18 -0.00499 -0.00211 0.00146
Cl19 -0.00028 0.00038 -0.00203
Cl20 -0.00024 -0.00090 0.00150
Cl21 0.00000 0.00106 -0.00099
Cl22 0.00026 -0.00114 0.00050
Cl23 -0.00045 0.00109 -0.00078
Cl24 0.00018 -0.00113 0.00042
Cl25 0.00001 0.00036 -0.00055
Cl26 0.00013 -0.00120 0.00081
Cl27 0.00009 0.00095 -0.00084
Cl28 -0.00473 0.00519 0.00524
Cl29 -0.00002 0.00058 -0.00099
Cl30 0.02766 -0.04587 0.00900
Cl31 -0.00135 0.00236 -0.00396
Cl32 -0.00688 0.00848 0.00917
Cl33 0.00122 0.00062 -0.00144
Cl34 -0.00072 -0.00037 0.00170
Cl35 0.00819 0.00569 -0.00677
Cl36 0.00028 -0.00108 0.00102
Mn1 -0.00047 -0.00001 0.00123
Mn2 0.00280 -0.00065 -0.00179
Mn3 -0.00009 0.00050 -0.00191
Mn4 -0.00075 -0.00178 0.00117
Ni1 -0.00104 -0.00121 -0.00270
Ni2 -0.00018 0.00020 -0.00036
Ni3 -0.00099 0.00038 -0.00240
Ni4 -0.00073 -0.00069 0.00049
Cu1 -0.01314 0.00568 -0.01056
Cu2 0.00003 0.00081 0.00115
Cu3 0.00020 -0.00047 0.00047
Cu4 -0.00192 0.00305 -0.00072
Zn1 0.00195 0.00044 -0.00103
Zn2 -0.00033 0.00232 0.00236
Zn3 -0.00228 0.00221 0.00038
Zn4 0.00228 0.00071 -0.00215
Zn5 0.00149 0.00004 0.00036
Zn6 -0.00098 0.00059 0.00139

Cl30 moved by 0.00481 -0.01421 -0.00006
Cl1 -0.00314 0.00384 -0.00286
Cl2 0.00002 -0.00049 0.00054
Cl3 -0.00020 0.00071 -0.00146
Cl4 0.00015 -0.00064 0.00171
Cl5 -0.00035 0.00049 -0.00240
Cl6 0.00564 0.00083 0.00129
Cl7 -0.00084 -0.00091 -0.00020
Cl8 -0.00311 -0.00452 -0.00137
Cl9 0.00068 0.00032 -0.00211
Cl10 -0.00001 -0.00162 0.00039
Cl11 0.00662 -0.01002 0.00472
Cl12 -0.00019 -0.00152 0.00083
Cl13 -0.00145 0.00290 -0.00075
Cl14 -0.00004 -0.00198 0.00085
Cl15 0.00026 0.00143 -0.00052
Cl16 -0.00426 -0.00289 -0.00115
Cl17 0.00034 -0.00014 -0.00116
Cl18 0.00373 0.00106 0.00201
Cl19 -0.00025 0.00017 -0.00206
Cl20 0.00038 -0.00062 0.00143
Cl21 -0.00023 0.00049 -0.00114
Cl22 -0.00016 -0.00184 0.00026
Cl23 -0.00023 0.00204 -0.00070
Cl24 0.00007 -0.00126 0.00056
Cl25 -0.00018 0.00186 -0.00043
Cl26 0.00054 -0.00207 0.00038
Cl27 0.00001 0.00114 -0.00119
Cl28 0.00515 -0.00595 -0.00392
Cl29 -0.00021 0.00058 -0.00106
Cl30 -0.02808 0.04615 -0.00506
Cl31 0.00240 -0.00188 -0.00001
Cl32 0.00589 -0.00889 -0.00598
Cl33 0.00084 -0.00055 -0.00168
Cl34 0.00009 -0.00190 0.00069
Cl35 -0.00834 -0.00265 0.00514
Cl36 0.00049 -0.00133 0.00110
Mn1 -0.00074 0.00090 0.00156
Mn2 -0.00196 -0.00087 -0.00098
Mn3 0.00264 -0.00154 -0.00051
Mn4 -0.00076 0.00267 0.00146
Ni1 0.00054 -0.00017 0.00128
Ni2 -0.00043 0.00101 0.00003
Ni3 0.00095 -0.00038 -0.00027
Ni4 -0.00064 -0.00042 0.00070
Cu1 0.01472 -0.00666 0.00869
Cu2 0.00038 0.00052 0.00080
Cu3 0.00059 0.00061 0.00093
Cu4 0.00064 -0.00493 0.00031
Zn1 -0.00005 -0.00096 -0.00079
Zn2 -0.00104 0.00273 0.00170
Zn3 0.00395 -0.00434 -0.00293
Zn4 -0.00180 0.00021 0.00180
Zn5 0.00160 0.00004 0.00075
Zn6 -0.00064 0.00122 0.00079

Cl30 moved by -0.00438 -0.00620 0.01294
Cl1 0.00434 0.00462 0.02205
Cl2 -0.00002 -0.00057 0.00096
Cl3 -0.00026 0.00097 -0.00069
Cl4 -0.00029 -0.00076 0.00166
Cl5 -0.00050 0.00056 -0.00206
Cl6 -0.00507 0.00031 -0.00223
Cl7 -0.00207 -0.00238 0.00117
Cl8 0.00006 -0.00085 0.00069
Cl9 0.00032 0.00073 -0.00240
Cl10 0.00017 -0.00108 0.00067
Cl11 0.00400 -0.00567 0.00094
Cl12 -0.00017 -0.00142 0.00097
Cl13 -0.00062 0.00167 -0.00275
Cl14 0.00021 -0.00169 0.00102
Cl15 0.00061 0.00187 -0.00020
Cl16 -0.00084 0.00060 0.00071
Cl17 0.00044 0.00000 -0.00099
Cl18 -0.00408 -0.00040 0.00048
Cl19 -0.00033 0.00023 -0.00219
Cl20 -0.00015 -0.00087 0.00137
Cl21 -0.00020 0.00051 -0.00142
Cl22 -0.00007 -0.00162 0.00070
Cl23 -0.00074 0.00190 -0.00086
Cl24 0.00018 -0.00115 0.00073
Cl25 0.00049 0.00123 -0.00107
Cl26 0.00025 -0.00174 0.00072
Cl27 -0.00009 0.00108 -0.00090
Cl28 -0.00030 0.00144 0.00087
Cl29 0.00005 0.00067 0.00105
Cl30 0.02208 0.02522 -0.08802
Cl31 0.00225 -0.00150 -0.00033
Cl32 -0.00232 0.00442 0.00314
Cl33 0.00117 -0.00016 -0.00190
Cl34 -0.00046 -0.00110 0.00151
Cl35 -0.00803 -0.01178 0.00344
Cl36 0.00043 -0.00122 0.00138
Mn1 -0.00036 0.00123 0.00159
Mn2 0.00051 -0.00129 -0.00029
Mn3 0.00235 -0.00046 0.00070
Mn4 -0.00094 0.00045 0.00168
Ni1 -0.00085 -0.00236 -0.00043
Ni2 -0.00037 0.00041 -0.00059
Ni3 0.00032 0.00002 -0.00089
Ni4 -0.00113 -0.00088 0.00009
Cu1 0.01581 -0.00276 0.03192
Cu2 0.00088 0.00045 0.00029
Cu3 0.00023 -0.00003 0.00098
Cu4 -0.00182 -0.00835 0.00165
Zn1 0.00181 -0.00036 -0.00024
Zn2 -0.00125 0.00233 0.00145
Zn3 -0.02779 -0.00244 0.02448
Zn4 0.00089 0.00059 -0.00048
Zn5 0.00206 0.00003 -0.00022
Zn6 -0.00081 0.00134 0.00011

Cl30 moved by 0.00438 0.00620 -0.01294
Cl1 -0.00454 -0.00155 -0.02309
Cl2 0.00029 0.00009 0.00045
Cl3 -0.00004 0.00067 -0.00100
Cl4 0.00004 -0.00052 0.00187
Cl5 -0.00031 0.00035 -0.00244
Cl6 0.00364 -0.00066 0.00477
Cl7 0.00279 0.00257 -0.00407
Cl8 0.00025 -0.00082 0.00353
Cl9 0.00035 0.00102 -0.00182
Cl10 -0.00018 -0.00128 0.00040
Cl11 -0.00404 0.00678 -0.00255
Cl12 -0.00016 -0.00153 0.00073
Cl13 -0.00116 0.00022 0.00110
Cl14 -0.00028 -0.00131 0.00089
Cl15 0.00009 0.00125 -0.00024
Cl16 -0.00136 -0.00084 0.00217
Cl17 0.00023 -0.00024 -0.00124
Cl18 0.00287 -0.00063 0.00300
Cl19 -0.00019 0.00033 -0.00189
Cl20 0.00031 -0.00065 0.00156
Cl21 -0.00004 0.00104 -0.00071
Cl22 0.00018 -0.00136 0.00006
Cl23 0.00007 0.00122 -0.00061
Cl24 0.00008 -0.00124 0.00024
Cl25 -0.00060 0.00099 0.00005
Cl26 0.00041 -0.00151 0.00047
Cl27 0.00019 0.00101 -0.00113
Cl28 0.00052 -0.00202 0.00065
Cl29 -0.00029 0.00047 -0.00318
Cl30 -0.02124 -0.02595 0.08984
Cl31 -0.00118 0.00197 -0.00361
Cl32 0.00152 -0.00502 -0.00018
Cl33 0.00090 0.00021 -0.00123
Cl34 -0.00016 -0.00119 0.00086
Cl35 0.00787 0.01447 -0.00511
Cl36 0.00033 -0.00118 0.00072
Mn1 -0.00084 -0.00036 0.00119
Mn2 0.00035 -0.00021 -0.00248
Mn3 0.00019 -0.00060 -0.00313
Mn4 -0.00058 0.00039 0.00095
Ni1 0.00038 0.00097 -0.00096
Ni2 -0.00023 0.00081 0.00026
Ni3 -0.00037 -0.00003 -0.00177
Ni4 -0.00022 -0.00023 0.00111
Cu1 -0.01359 0.00182 -0.03339
Cu2 -0.00050 0.00090 0.00167
Cu3 0.00056 0.00017 0.00043
Cu4 0.00060 0.00711 -0.00215
Zn1 0.00005 -0.00016 -0.00159
Zn2 -0.00012 0.00272 0.00262
Zn3 0.02742 0.00069 -0.02562
Zn4 -0.00043 0.00034 0.00016
Zn5 0.00101 0.00007 0.00133
Zn6 -0.00082 0.00047 0.00210

Cl31 moved by 0.01500 -0.00001 -0.00001
Cl1 -0.00027 0.00150 -0.00070
Cl2 0.00133 0.00000 0.00078
Cl3 0.00018 0.00126 -0.00069
Cl4 0.00032 -0.00020 0.00194
Cl5 0.00032 0.00038 -0.00232
Cl6 -0.00044 -0.00017 0.00124
Cl7 0.01457 0.00082 -0.00155
Cl8 0.00016 -0.00085 0.00224
Cl9 0.00165 0.00418 -0.00014
Cl10 -0.00013 -0.00118 0.00087
Cl11 -0.00023 0.00047 -0.00074
Cl12 -0.00071 -0.00135 0.00071
Cl13 -0.00085 0.00098 -0.00073
Cl14 0.00469 -0.01198 0.00473
Cl15 0.00014 0.00143 -0.00005
Cl16 -0.00108 -0.00052 0.00127
Cl17 0.00281 0.00609 0.00347
Cl18 0.00060 0.00145 0.00000
Cl19 0.01288 0.00017 -0.00157
Cl20 0.00005 -0.00074 0.00130
Cl21 0.00059 0.00077 -0.00106
Cl22 -0.00021 -0.00145 -0.00005
Cl23 -0.00001 0.00186 -0.00069
Cl24 -0.00679 -0.00122 0.00102
Cl25 -0.00009 0.00108 -0.00081
Cl26 0.00432 0.00890 -0.00339
Cl27 0.00017 0.00079 -0.00145
Cl28 -0.00028 -0.00041 0.00084
Cl29 0.00279 -0.00689 -0.00642
Cl30 0.00101 -0.00191 0.00370
Cl31 -0.06555 0.00155 -0.00030
Cl32 -0.00071 -0.00028 0.00147
Cl33 0.00306 -0.00386 -0.00394
Cl34 -0.00013 -0.00112 0.00116
Cl35 -0.00001 0.00130 -0.00103
Cl36 0.00003 -0.00121 0.00138
Mn1 -0.00339 -0.00143 0.00030
Mn2 0.00057 -0.00174 -0.00151
Mn3 0.00089 -0.00086 -0.00122
Mn4 0.00446 -0.00030 0.00124
Ni1 -0.00019 -0.00084 -0.00088
Ni2 -0.00144 0.00037 -0.00103
Ni3 0.00004 0.00024 -0.00130
Ni4 0.00136 -0.00049 0.00060
Cu1 0.00037 -0.00062 -0.00118
Cu2 -0.00247 0.00080 0.00087
Cu3 -0.00188 0.00137 0.00160
Cu4 -0.00015 0.00058 -0.00012
Zn1 0.00068 -0.00038 -0.00055
Zn2 0.01289 0.00217 0.01029
Zn3 0.00134 -0.00087 -0.00110
Zn4 0.00018 0.00023 0.00012
Zn5 0.00004 0.00012 0.00185
Zn6 0.01254 0.00203 -0.00842

Cl31 moved by -0.01500 0.00001 0.00001
Cl1 -0.00007 0.00147 -0.00092
Cl2 -0.00107 -0.00049 0.00063
Cl3 -0.00048 0.00039 -0.00100
Cl4 -0.00058 -0.00109 0.00158
Cl5 -0.00113 0.00053 -0.00218
Cl6 -0.00092 -0.00018 0.00125
Cl7 -0.01357 -0.00073 -0.00124
Cl8 0.00019 -0.00077 0.00200
Cl9 -0.00099 -0.00241 -0.00406
Cl10 0.00013 -0.00117 0.00021
Cl11 0.00014 0.00070 -0.00088
Cl12 0.00042 -0.00159 0.00100
Cl13 -0.00100 0.00091 -0.00094
Cl14 -0.00475 0.00912 -0.00287
Cl15 0.00057 0.00170 -0.00039
Cl16 -0.00114 0.00026 0.00159
Cl17 -0.00215 -0.00640 -0.00575
Cl18 -0.00187 -0.00254 0.00350
Cl19 -0.01376 0.00039 -0.00250
Cl20 0.00010 -0.00078 0.00164
Cl21 -0.00082 0.00078 -0.00106
Cl22 0.00031 -0.00153 0.00081
Cl23 -0.00067 0.00126 -0.00077
Cl24 0.00705 -0.00114 0.00008
Cl25 -0.00007 0.00114 -0.00017
Cl26 -0.00368 -0.01203 0.00455
Cl27 -0.00008 0.00130 -0.00058
Cl28 0.00053 -0.00019 0.00065
Cl29 -0.00301 0.00795 0.00433
Cl30 -0.00150 0.00120 0.00037
Cl31 0.06681 -0.00098 -0.00103
Cl32 -0.00011 -0.00030 0.00149
Cl33 -0.00098 0.00396 0.00083
Cl34 -0.00050 -0.00117 0.00121
Cl35 0.00005 0.00173 -0.00074
Cl36 0.00068 -0.00119 0.00074
Mn1 0.00221 0.00230 0.00249
Mn2 0.00028 0.00026 -0.00124
Mn3 0.00166 -0.00018 -0.00121
Mn4 -0.00597 0.00103 0.00138
Ni1 -0.00028 -0.00057 -0.00052
Ni2 0.00084 0.00084 0.00070
Ni3 -0.00009 -0.00025 -0.00136
Ni4 -0.00273 -0.00064 0.00060
Cu1 0.00123 -0.00051 -0.00061
Cu2 0.00287 0.00054 0.00117
Cu3 0.00266 -0.00124 -0.00020
Cu4 -0.00108 -0.00163 -0.00026
Zn1 0.00122 -0.00014 -0.00129
Zn2 -0.01546 0.00280 -0.00762
Zn3 0.00037 -0.00113 -0.00147
Zn4 0.00029 0.00069 -0.00045
Zn5 0.00305 -0.00004 -0.00074
Zn6 -0.01313 -0.00024 0.00930

Cl31 moved by -0.00481 0.01421 0.00006
Cl1 -0.00004 0.00155 -0.00087
Cl2 -0.00056 -0.00076 0.00061
Cl3 0.00004 0.00125 -0.00071
Cl4 0.00009 -0.00015 0.00180
Cl5 -0.00077 0.00044 -0.00226
Cl6 -0.00069 0.00011 0.00142
Cl7 -0.00473 -0.00159 -0.00152
Cl8 0.00019 -0.00080 0.00225
Cl9 0.00392 0.00364 0.00056
Cl10 0.00011 -0.00100 0.00094
Cl11 -0.00001 0.00105 -0.00055
Cl12 0.00012 -0.00202 0.00080
Cl13 -0.00105 0.00094 -0.00087
Cl14 -0.00975 0.00774 -0.00601
Cl15 0.00037 0.00210 -0.00001
Cl16 -0.00136 0.00046 0.00146
Cl17 0.00390 0.00359 0.00256
Cl18 0.00084 0.00099 0.00014
Cl19 -0.00332 -0.00091 -0.00227
Cl20 0.00008 -0.00080 0.00156
Cl21 -0.00042 0.00088 -0.00108
Cl22 0.00011 -0.00130 0.00115
Cl23 -0.00012 0.00203 -0.00047
Cl24 0.00220 -0.00333 0.00336
Cl25 -0.00014 0.00120 -0.00061
Cl26 0.00739 0.00130 -0.00467
Cl27 -0.00027 0.00177 -0.00063
Cl28 0.00009 0.00144 0.00132
Cl29 -0.00621 0.00935 0.00659
Cl30 -0.00243 0.00164 -0.00026
Cl31 0.02295 -0.07210 0.00454
Cl32 -0.00031 -0.00035 0.00159
Cl33 -0.00447 0.00509 0.00277
Cl34 -0.00024 -0.00111 0.00137
Cl35 -0.00016 0.00201 -0.00072
Cl36 0.00041 -0.00186 0.00087
Mn1 -0.00169 0.00158 0.00108
Mn2 -0.00008 -0.00211 -0.00199
Mn3 0.00145 -0.00142 -0.00152
Mn4 -0.00259 0.03194 0.00109
Ni1 -0.00027 -0.00088 -0.00085
Ni2 -0.00136 0.00090 -0.00127
Ni3 0.00006 -0.00047 -0.00153
Ni4 -0.00139 -0.00149 -0.00161
Cu1 0.00138 -0.00052 -0.00054
Cu2 0.00101 0.00122 0.00087
Cu3 0.00290 -0.00001 0.00001
Cu4 -0.00035 -0.00219 -0.00074
Zn1 0.00060 -0.00019 -0.00056
Zn2 -0.01002 0.00693 -0.00433
Zn3 0.00079 -0.00136 -0.00073
Zn4 0.00015 0.00040 -0.00033
Zn5 0.00375 0.00002 -0.00150
Zn6 -0.00011 0.00515 0.00035

Cl31 moved by 0.00481 -0.01421 -0.00006
Cl1 -0.00031 0.00142 -0.00075
Cl2 0.00082 0.00026 0.00080
Cl3 -0.00035 0.00040 -0.00097
Cl4 -0.00035 -0.00114 0.00172
Cl5 -0.00003 0.00048 -0.00223
Cl6 -0.00066 -0.00046 0.00107
Cl7 0.00533 0.00166 -0.00129
Cl8 0.00015 -0.00083 0.00199
Cl9 -0.00320 -0.00189 -0.00475
Cl10 -0.00011 -0.00135 0.00015
Cl11 -0.00007 0.00012 -0.00107
Cl12 -0.00045 -0.00092 0.00090
Cl13 -0.00080 0.00095 -0.00080
Cl14 0.00947 -0.01056 0.00772
Cl15 0.00033 0.00103 -0.00043
Cl16 -0.00086 -0.00072 0.00140
Cl17 -0.00328 -0.00380 -0.00483
Cl18 -0.00213 -0.00204 0.00335
Cl19 0.00283 0.00145 -0.00182
Cl20 0.00007 -0.00071 0.00137
Cl21 0.00018 0.00067 -0.00106
Cl22 -0.00002 -0.00167 -0.00039
Cl23 -0.00055 0.00108 -0.00099
Cl24 -0.00196 0.00098 -0.00220
Cl25 -0.00002 0.00102 -0.00038
Cl26 -0.00665 -0.00459 0.00580
Cl27 0.00037 0.00032 -0.00140
Cl28 0.00015 -0.00205 0.00016
Cl29 0.00614 -0.00839 -0.00884
Cl30 0.00199 -0.00237 0.00438
Cl31 -0.02186 0.06988 -0.00842
Cl32 -0.00051 -0.00024 0.00140
Cl33 0.00641 -0.00492 -0.00579
Cl34 -0.00038 -0.00118 0.00101
Cl35 0.00019 0.00102 -0.00106
Cl36 0.00035 -0.00054 0.00124
Mn1 0.00050 -0.00069 0.00172
Mn2 0.00092 0.00062 -0.00077
Mn3 0.00111 0.00039 -0.00091
Mn4 0.00112 -0.02843 0.00167
Ni1 -0.00022 -0.00053 -0.00057
Ni2 0.00075 0.00031 0.00094
Ni3 -0.00011 0.00046 -0.00113
Ni4 0.00003 0.00034 0.00280
Cu1 0.00022 -0.00062 -0.00126
Cu2 -0.00060 0.00012 0.00108
Cu3 -0.00210 0.00017 0.00140
Cu4 -0.00088 0.00113 0.00036
Zn1 0.00129 -0.00033 -0.00128
Zn2 0.00861 -0.00200 0.00835
Zn3 0.00092 -0.00062 -0.00183
Zn4 0.00033 0.00051 -0.00001
Zn5 -0.00069 0.00005 0.00262
Zn6 -0.00145 -0.00328 0.00183

Cl31 moved by -0.00438 -0.00620 0.01294
Cl1 -0.00022 0.00151 -0.00057
Cl2 -0.00014 -0.00009 0.00050
Cl3 -0.00024 0.00069 -0.00032
Cl4 -0.00030 -0.00098 0.00134
Cl5 -0.00061 0.00042 -0.00229
Cl6 -0.00064 -0.00030 0.00116
Cl7 -0.00417 0.00018 -0.00270
Cl8 0.00029 -0.00072 0.00227
Cl9 0.00085 0.00169 -0.00290
Cl10 0.00039 -0.00075 0.00062
Cl11 0.00009 0.00044 -0.00078
Cl12 0.00008 -0.00139 0.00045
Cl13 -0.00072 0.00100 -0.00059
Cl14 0.00578 -0.00737 0.00252
Cl15 0.00054 0.00172 -0.00004
Cl16 -0.00112 -0.00025 0.00114
Cl17 0.00039 -0.00005 -0.00274
Cl18 -0.00338 -0.00411 0.00481
Cl19 -0.00400 0.00083 -0.00320
Cl20 -0.00006 -0.00065 0.00177
Cl21 -0.00041 0.00074 -0.00114
Cl22 -0.00020 -0.00115 0.00058
Cl23 -0.00062 0.00106 -0.00005
Cl24 0.00233 0.00225 0.01952
Cl25 -0.00024 0.00097 0.00013
Cl26 -0.00784 -0.01423 0.00493
Cl27 -0.00006 0.00107 -0.00067
Cl28 0.00038 -0.00054 0.00028
Cl29 -0.00185 0.00512 0.00030
Cl30 0.00169 -0.00185 0.00386
Cl31 0.01898 0.03692 -0.07758
Cl32 -0.00035 -0.00028 0.00484
Cl33 -0.00101 0.00320 -0.00110
Cl34 -0.00048 -0.00105 0.00137
Cl35 -0.00011 0.00143 -0.00068
Cl36 0.00035 -0.00104 0.00048
Mn1 0.00085 0.00062 0.00380
Mn2 0.00023 -0.00084 -0.00115
Mn3 0.00164 0.00043 -0.00101
Mn4 -0.00204 -0.01947 0.00443
Ni1 -0.00091 -0.00118 -0.00143
Ni2 -0.00011 0.00058 0.00019
Ni3 -0.00006 -0.00032 -0.00189
Ni4 -0.00133 -0.00294 0.00099
Cu1 0.00008 -0.00093 -0.00156
Cu2 0.00098 0.00052 0.00203
Cu3 0.00063 -0.00054 0.00252
Cu4 -0.00084 -0.00076 0.00013
Zn1 0.00165 -0.00009 -0.00209
Zn2 0.01172 0.00152 0.01918
Zn3 0.00079 -0.00034 -0.00259
Zn4 0.00095 0.00057 -0.00127
Zn5 0.00228 0.00008 0.00027
Zn6 -0.01989 -0.00137 0.02398

Cl31 moved by 0.00438 0.00620 -0.01294
Cl1 -0.00013 0.00146 -0.00105
Cl2 0.00041 -0.00041 0.00091
Cl3 -0.00007 0.00096 -0.00135
Cl4 0.00005 -0.00031 0.00218
Cl5 -0.00019 0.00050 -0.00221
Cl6 -0.00072 -0.00005 0.00132
Cl7 0.00477 -0.00013 -0.00008
Cl8 0.00005 -0.00090 0.00196
Cl9 -0.00020 0.00003 -0.00135
Cl10 -0.00039 -0.00161 0.00047
Cl11 -0.00018 0.00072 -0.00084
Cl12 -0.00041 -0.00154 0.00125
Cl13 -0.00112 0.00089 -0.00108
Cl14 -0.00590 0.00438 -0.00060
Cl15 0.00017 0.00141 -0.00039
Cl16 -0.00110 -0.00002 0.00171
Cl17 0.00030 -0.00012 0.00053
Cl18 0.00200 0.00291 -0.00123
Cl19 0.00352 -0.00027 -0.00093
Cl20 0.00020 -0.00085 0.00117
Cl21 0.00017 0.00080 -0.00099
Cl22 0.00030 -0.00183 0.00019
Cl23 -0.00006 0.00205 -0.00142
Cl24 -0.00216 -0.00473 -0.01904
Cl25 0.00007 0.00126 -0.00111
Cl26 0.00871 0.01132 -0.00386
Cl27 0.00015 0.00103 -0.00135
Cl28 -0.00013 -0.00007 0.00120
Cl29 0.00161 -0.00395 -0.00232
Cl30 -0.00215 0.00115 0.00021
Cl31 -0.01917 -0.03657 0.07532
Cl32 -0.00046 -0.00031 -0.00170
Cl33 0.00311 -0.00314 -0.00207
Cl34 -0.00015 -0.00122 0.00101
Cl35 0.00015 0.00158 -0.00109
Cl36 0.00038 -0.00136 0.00166
Mn1 -0.00206 0.00029 -0.00102
Mn2 0.00063 -0.00064 -0.00159
Mn3 0.00090 -0.00143 -0.00141
Mn4 0.00047 0.02061 -0.00154
Ni1 0.00040 -0.00023 0.00000
Ni2 -0.00050 0.00062 -0.00053
Ni3 0.00001 0.00031 -0.00078
Ni4 -0.00005 0.00183 0.00018
Cu1 0.00151 -0.00021 -0.00024
Cu2 -0.00057 0.00082 -0.00007
Cu3 0.00014 0.00071 -0.00109
Cu4 -0.00039 -0.00028 -0.00051
Zn1 0.00027 -0.00045 0.00023
Zn2 -0.01349 0.00336 -0.01519
Zn3 0.00091 -0.00164 0.00001
Zn4 -0.00045 0.00033 0.00091
Zn5 0.00081 0.00000 0.00081
Zn6 0.02000 0.00296 -0.02322

Cl32 moved by 0.01500 -0.00001 -0.00001
Cl1 0.00502 -0.00780 0.00382
Cl2 0.00018 -0.00022 0.00082
Cl3 -0.00646 0.00052 -0.00276
Cl4 0.00021 -0.00030 0.00182
Cl5 -0.00061 0.00049 -0.00263
Cl6 0.00018 -0.00012 0.00120
Cl7 0.00037 0.00003 -0.00158
Cl8 0.01317 -0.00092 0.00253
Cl9 0.00131 0.00259 -0.00341
Cl10 0.00146 0.00359 0.00385
Cl11 0.00001 0.00023 -0.00095
Cl12 -0.00041 -0.00162 0.00100
Cl13 0.00035 0.00104 -0.00085
Cl14 -0.00011 -0.00152 0.00103
Cl15 0.00141 0.00221 0.00113
Cl16 -0.00133 -0.00021 0.00155
Cl17 0.00014 -0.00010 -0.00083
Cl18 0.00173 0.00410 0.00488
Cl19 -0.00024 0.00027 -0.00190
Cl20 0.01406 0.00020 0.00201
Cl21 -0.00001 0.00080 -0.00103
Cl22 0.00079 -0.00136 0.00036
Cl23 0.00018 0.00204 -0.00051
Cl24 0.00039 -0.00078 0.00056
Cl25 0.00454 0.01223 -0.00507
Cl26 0.00034 -0.00164 0.00033
Cl27 0.00008 0.00093 -0.00094
Cl28 0.00022 -0.00056 0.00055
Cl29 0.00012 0.00071 -0.00101
Cl30 0.00327 -0.00590 -0.00169
Cl31 0.00026 0.00021 -0.00197
Cl32 -0.07636 0.00029 0.00035
Cl33 0.00196 -0.00114 -0.00036
Cl34 0.00246 -0.00806 -0.00375
Cl35 -0.00066 0.00144 -0.00072
Cl36 0.00050 -0.00145 0.00066
Mn1 -0.00077 0.00026 0.00171
Mn2 -0.00012 -0.00109 -0.00143
Mn3 0.00163 -0.00172 -0.00135
Mn4 -0.00040 0.00054 0.00153
Ni1 0.01940 -0.00236 0.01118
Ni2 0.00150 0.00076 -0.00013
Ni3 -0.00347 0.00021 -0.00092
Ni4 -0.00153 -0.00129 -0.00014
Cu1 -0.00163 0.00074 -0.00027
Cu2 0.00020 0.00090 0.00101
Cu3 0.00010 0.00009 0.00039
Cu4 -0.00015 0.00072 -0.00020
Zn1 -0.00203 -0.00236 -0.00190
Zn2 -0.00058 0.00246 0.00192
Zn3 0.00605 -0.00054 -0.00148
Zn4 0.01404 0.00177 -0.00946
Zn5 0.00012 0.00010 0.00171
Zn6 -0.00087 0.00057 0.00136

Cl32 moved by -0.01500 0.00001 0.00001
Cl1 -0.00538 0.01067 -0.00539
Cl2 0.00008 -0.00028 0.00059
Cl3 0.00614 0.00111 0.00093
Cl4 -0.00046 -0.00099 0.00169
Cl5 -0.00020 0.00042 -0.00186
Cl6 -0.00154 -0.00023 0.00128
Cl7 0.00024 0.00003 -0.00122
Cl8 -0.01246 -0.00070 0.00174
Cl9 -0.00062 -0.00081 -0.00084
Cl10 -0.00147 -0.00590 -0.00275
Cl11 -0.00010 0.00094 -0.00067
Cl12 0.00008 -0.00132 0.00070
Cl13 -0.00221 0.00083 -0.00082
Cl14 0.00005 -0.00149 0.00088
Cl15 -0.00072 0.00091 -0.00153
Cl16 -0.00089 -0.00005 0.00130
Cl17 0.00053 -0.00014 -0.00140
Cl18 -0.00297 -0.00519 -0.00144
Cl19 -0.00028 0.00029 -0.00219
Cl20 -0.01434 -0.00174 0.00090
Cl21 -0.00023 0.00075 -0.00110
Cl22 -0.00069 -0.00161 0.00041
Cl23 -0.00085 0.00109 -0.00096
Cl24 -0.00014 -0.00160 0.00042
Cl25 -0.00467 -0.01015 0.00413
Cl26 0.00033 -0.00161 0.00086
Cl27 0.00005 0.00116 -0.00109
Cl28 0.00003 -0.00003 0.00094
Cl29 -0.00034 0.00044 -0.00104
Cl30 -0.00380 0.00516 0.00569
Cl31 0.00086 0.00020 -0.00190
Cl32 0.07526 -0.00091 -0.00003
Cl33 0.00009 0.00122 -0.00280
Cl34 -0.00310 0.00587 0.00618
Cl35 0.00069 0.00158 -0.00105
Cl36 0.00026 -0.00095 0.00146
Mn1 -0.00044 0.00063 0.00108
Mn2 0.00097 -0.00040 -0.00132
Mn3 0.00093 0.00068 -0.00108
Mn4 -0.00112 0.00032 0.00112
Ni1 -0.01849 0.00101 -0.01115
Ni2 -0.00211 0.00047 -0.00021
Ni3 0.00343 -0.00021 -0.00180
Ni4 0.00016 0.00018 0.00132
Cu1 0.00326 -0.00186 -0.00152
Cu2 0.00021 0.00043 0.00094
Cu3 0.00069 0.00006 0.00102
Cu4 -0.00108 -0.00178 -0.00019
Zn1 0.00392 0.00186 0.00006
Zn2 -0.00081 0.00259 0.00214
Zn3 -0.00435 -0.00134 -0.00105
Zn4 -0.01462 -0.00084 0.01043
Zn5 0.00296 -0.00001 -0.00062
Zn6 -0.00075 0.00125 0.00082

Cl32 moved by -0.00481 0.01421 0.00006
Cl1 -0.01294 0.01102 -0.01052
Cl2 0.00003 -0.00026 0.00061
Cl3 0.00186 -0.00113 0.00210
Cl4 0.00012 -0.00013 0.00205
Cl5 -0.00037 0.00057 -0.00144
Cl6 -0.00108 -0.00016 0.00113
Cl7 0.00027 0.00003 -0.00128
Cl8 -0.00266 -0.00211 0.00178
Cl9 0.00170 0.00256 -0.00358
Cl10 0.00383 0.00168 0.00439
Cl11 -0.00022 0.00121 -0.00080
Cl12 -0.00009 -0.00094 0.00103
Cl13 -0.00160 0.00028 -0.00085
Cl14 0.00007 -0.00147 0.00085
Cl15 0.00067 0.00008 -0.00033
Cl16 -0.00110 0.00035 0.00160
Cl17 0.00046 0.00007 -0.00074
Cl18 0.00452 0.00365 0.00549
Cl19 -0.00028 0.00030 -0.00195
Cl20 -0.00500 -0.00289 0.00108
Cl21 -0.00014 0.00103 -0.00096
Cl22 -0.00037 -0.00162 0.00037
Cl23 -0.00014 0.00224 -0.00061
Cl24 0.00034 -0.00078 0.00055
Cl25 0.00926 0.00540 -0.00699
Cl26 0.00029 -0.00155 0.00044
Cl27 -0.00007 0.00034 -0.00112
Cl28 -0.00011 0.00031 0.00097
Cl29 -0.00007 0.00057 -0.00086
Cl30 -0.00875 0.00750 0.00872
Cl31 0.00067 0.00016 -0.00193
Cl32 0.02442 -0.07397 0.00773
Cl33 -0.00072 0.00167 -0.00348
Cl34 -0.00648 0.00757 0.00897
Cl35 0.00007 0.00170 -0.00080
Cl36 0.00008 -0.00053 0.00147
Mn1 -0.00088 0.00046 0.00171
Mn2 0.00054 -0.00178 -0.00170
Mn3 0.00118 -0.00203 -0.00158
Mn4 -0.00086 -0.00001 0.00202
Ni1 -0.01093 0.00890 -0.00726
Ni2 -0.00119 -0.00034 -0.00230
Ni3 0.00087 0.00080 -0.00155
Ni4 -0.00165 -0.00029 -0.00046
Cu1 0.00337 -0.00035 -0.00135
Cu2 0.00028 0.00028 0.00077
Cu3 0.00093 0.00007 0.00116
Cu4 -0.00064 -0.00251 -0.00046
Zn1 -0.00036 0.00122 -0.00136
Zn2 -0.00070 0.00234 0.00194
Zn3 -0.00029 0.02452 -0.00102
Zn4 0.00107 0.00487 -0.00107
Zn5 0.00370 0.00025 -0.00156
Zn6 -0.00088 0.00087 0.00099

Cl32 moved by 0.00481 -0.01421 -0.00006
Cl1 0.01294 -0.00830 0.00922
Cl2 0.00023 -0.00024 0.00080
Cl3 -0.00217 0.00276 -0.00394
Cl4 -0.00037 -0.00116 0.00147
Cl5 -0.00043 0.00035 -0.00305
Cl6 -0.00028 -0.00019 0.00136
Cl7 0.00034 0.00004 -0.00152
Cl8 0.00297 0.00049 0.00247
Cl9 -0.00099 -0.00081 -0.00066
Cl10 -0.00379 -0.00405 -0.00328
Cl11 0.00013 -0.00004 -0.00082
Cl12 -0.00023 -0.00200 0.00067
Cl13 -0.00025 0.00161 -0.00082
Cl14 -0.00014 -0.00153 0.00106
Cl15 0.00003 0.00306 -0.00011
Cl16 -0.00112 -0.00061 0.00125
Cl17 0.00020 -0.00031 -0.00149
Cl18 -0.00583 -0.00472 -0.00207
Cl19 -0.00025 0.00026 -0.00214
Cl20 0.00514 0.00136 0.00186
Cl21 -0.00010 0.00052 -0.00117
Cl22 0.00047 -0.00136 0.00038
Cl23 -0.00053 0.00089 -0.00086
Cl24 -0.00009 -0.00161 0.00043
Cl25 -0.00955 -0.00317 0.00610
Cl26 0.00038 -0.00170 0.00075
Cl27 0.00017 0.00176 -0.00090
Cl28 0.00036 -0.00090 0.00053
Cl29 -0.00015 0.00059 -0.00118
Cl30 0.00846 -0.00836 -0.00489
Cl31 0.00045 0.00026 -0.00197
Cl32 -0.02532 0.07644 -0.00477
Cl33 0.00273 -0.00157 0.00028
Cl34 0.00569 -0.00968 -0.00639
Cl35 -0.00003 0.00138 -0.00096
Cl36 0.00068 -0.00187 0.00064
Mn1 -0.00032 0.00043 0.00108
Mn2 0.00031 0.00029 -0.00106
Mn3 0.00136 0.00099 -0.00086
Mn4 -0.00067 0.00086 0.00062
Ni1 0.01050 -0.01026 0.00586
Ni2 0.00057 0.00158 0.00196
Ni3 -0.00091 -0.00080 -0.00111
Ni4 0.00028 -0.00081 0.00165
Cu1 -0.00177 -0.00079 -0.00044
Cu2 0.00013 0.00105 0.00118
Cu3 -0.00013 0.00009 0.00025
Cu4 -0.00057 0.00146 0.00007
Zn1 0.00225 -0.00174 -0.00049
Zn2 -0.00067 0.00271 0.00213
Zn3 0.00188 -0.02944 -0.00169
Zn4 -0.00063 -0.00402 0.00075
Zn5 -0.00059 -0.00015 0.00264
Zn6 -0.00074 0.00095 0.00120

Cl32 moved by -0.00438 -0.00620 0.01294
Cl1 0.00746 -0.00449 0.00234
Cl2 0.00034 -0.00025 0.00102
Cl3 0.00390 0.00384 0.01880
Cl4 -0.00033 -0.00092 0.00227
Cl5 -0.00067 0.00073 -0.00209
Cl6 -0.00097 -0.00016 0.00123
Cl7 0.00015 0.00010 -0.00117
Cl8 -0.00409 -0.00030 0.00009
Cl9 -0.00175 -0.00218 0.00013
Cl10 -0.00033 -0.00113 -0.00102
Cl11 -0.00009 0.00055 -0.00106
Cl12 -0.00006 -0.00134 0.00095
Cl13 -0.00126 0.00117 -0.00102
Cl14 -0.00001 -0.00150 0.00120
Cl15 0.00105 0.00218 -0.00120
Cl16 -0.00099 -0.00021 0.00147
Cl17 0.00067 0.00029 -0.00102
Cl18 0.00018 0.00043 0.00065
Cl19 -0.00014 0.00035 -0.00192
Cl20 -0.00433 -0.00046 -0.00021
Cl21 -0.00008 0.00073 -0.00111
Cl22 -0.00012 -0.00152 0.00029
Cl23 -0.00056 0.00115 -0.00130
Cl24 0.00001 -0.00133 0.00103
Cl25 -0.01036 -0.01321 0.00500
Cl26 0.00017 -0.00179 0.00112
Cl27 0.00021 0.00133 -0.00150
Cl28 -0.00006 -0.00027 0.00097
Cl29 -0.00025 0.00071 -0.00085
Cl30 -0.00325 0.00372 0.00303
Cl31 0.00063 0.00030 0.00130
Cl32 0.02222 0.03845 -0.07915
Cl33 0.00251 -0.00115 -0.00014
Cl34 -0.00181 0.00314 0.00228
Cl35 0.00040 0.00166 -0.00138
Cl36 0.00035 -0.00115 0.00131
Mn1 -0.00010 0.00061 0.00041
Mn2 0.00084 0.00004 -0.00113
Mn3 0.00099 -0.00069 -0.00099
Mn4 -0.00077 0.00101 0.00009
Ni1 0.00965 -0.00411 0.02074
Ni2 -0.00076 -0.00143 0.00023
Ni3 0.00082 -0.00026 -0.00039
Ni4 -0.00049 -0.00070 0.00095
Cu1 0.00129 -0.00124 0.00093
Cu2 0.00020 0.00045 0.00051
Cu3 -0.00023 -0.00024 0.00003
Cu4 -0.00081 -0.00101 0.00006
Zn1 0.00247 -0.00015 0.00181
Zn2 -0.00137 0.00211 0.00121
Zn3 -0.00083 -0.02090 0.00159
Zn4 -0.02160 -0.00195 0.02314
Zn5 0.00212 -0.00007 0.00038
Zn6 -0.00014 0.00108 0.00013

Cl32 moved by 0.00438 0.00620 -0.01294
Cl1 -0.00772 0.00742 -0.00395
Cl2 -0.00008 -0.00025 0.00039
Cl3 -0.00409 -0.00210 -0.01995
Cl4 0.00008 -0.00036 0.00126
Cl5 -0.00013 0.00019 -0.00241
Cl6 -0.00039 -0.00018 0.00126
Cl7 0.00046 -0.00004 -0.00163
Cl8 0.00440 -0.00135 0.00418
Cl9 0.00252 0.00406 -0.00444
Cl10 0.00031 -0.00128 0.00208
Cl11 0.00000 0.00063 -0.00055
Cl12 -0.00027 -0.00160 0.00075
Cl13 -0.00059 0.00071 -0.00065
Cl14 -0.00006 -0.00150 0.00070
Cl15 -0.00034 0.00094 0.00075
Cl16 -0.00123 -0.00004 0.00139
Cl17 -0.00001 -0.00053 -0.00122
Cl18 -0.00140 -0.00144 0.00285
Cl19 -0.00039 0.00020 -0.00217
Cl20 0.00450 -0.00104 0.00313
Cl21 -0.00015 0.00083 -0.00102
Cl22 0.00022 -0.00146 0.00047
Cl23 -0.00012 0.00198 -0.00017
Cl24 0.00024 -0.00107 -0.00007
Cl25 0.00995 0.01506 -0.00586
Cl26 0.00050 -0.00146 0.00007
Cl27 -0.00008 0.00077 -0.00055
Cl28 0.00030 -0.00031 0.00052
Cl29 0.00003 0.00044 -0.00120
Cl30 0.00269 -0.00440 0.00106
Cl31 0.00048 0.00011 -0.00533
Cl32 -0.02177 -0.03880 0.08040
Cl33 -0.00048 0.00123 -0.00303
Cl34 0.00120 -0.00544 0.00007
Cl35 -0.00036 0.00137 -0.00038
Cl36 0.00041 -0.00126 0.00080
Mn1 -0.00113 0.00029 0.00240
Mn2 0.00002 -0.00157 -0.00163
Mn3 0.00156 -0.00036 -0.00144
Mn4 -0.00074 -0.00017 0.00258
Ni1 -0.00976 0.00285 -0.02198
Ni2 0.00017 0.00265 -0.00054
Ni3 -0.00088 0.00026 -0.00228
Ni4 -0.00088 -0.00040 0.00025
Cu1 0.00034 0.00011 -0.00274
Cu2 0.00021 0.00089 0.00145
Cu3 0.00103 0.00039 0.00139
Cu4 -0.00042 -0.00006 -0.00045
Zn1 -0.00057 -0.00040 -0.00364
Zn2 0.00001 0.00294 0.00287
Zn3 0.00259 0.01856 -0.00443
Zn4 0.02034 0.00307 -0.02212
Zn5 0.00096 0.00017 0.00074
Zn6 -0.00150 0.00074 0.00207

Cl33 moved by 0.01500 -0.00001 -0.00001
Cl1 -0.00021 0.00138 -0.00049
Cl2 0.00018 0.00033 0.00174
Cl3 -0.00008 0.00074 -0.00064
Cl4 0.00098 -0.00097 0.00167
Cl5 -0.00015 0.00072 -0.00220
Cl6 -0.00034 0.00015 0.00139
Cl7 0.00120 0.00029 -0.00150
Cl8 0.00039 -0.00080 0.00216
Cl9 0.00994 0.00189 -0.00148
Cl10 0.00000 -0.00119 0.00066
Cl11 0.00120 0.00331 0.00087
Cl12 -0.00036 -0.00120 0.00118
Cl13 -0.00070 0.00114 -0.00080
Cl14 -0.00951 -0.00070 0.00086
Cl15 0.00040 0.00149 -0.00015
Cl16 0.00044 -0.00654 0.00330
Cl17 0.00014 -0.00019 -0.00110
Cl18 -0.00060 -0.00077 0.00161
Cl19 0.00124 0.00406 0.00060
Cl20 0.00106 0.00117 -0.00004
Cl21 0.02375 -0.00235 -0.00367
Cl22 -0.00002 -0.00147 0.00021
Cl23 0.00021 0.00145 -0.00078
Cl24 -0.00015 -0.00104 0.00006
Cl25 -0.00021 0.00100 -0.00060
Cl26 0.00142 -0.00189 -0.00018
Cl27 -0.00002 0.00095 -0.00117
Cl28 0.00358 0.00764 -0.00188
Cl29 0.00009 0.00034 -0.00145
Cl30 -0.00034 -0.00017 0.00223
Cl31 0.00259 -0.00487 -0.00610
Cl32 0.00053 -0.00182 0.00284
Cl33 -0.09745 0.00011 -0.00325
Cl34 -0.00053 -0.00116 0.00161
Cl35 0.00029 -0.00026 -0.00177
Cl36 0.00061 -0.00107 0.00107
Mn1 -0.00494 0.00039 0.00132
Mn2 -0.00162 -0.00231 -0.00220
Mn3 0.00036 0.00195 -0.00059
Mn4 0.02726 0.00212 -0.01940
Ni1 -0.00072 -0.00065 -0.00111
Ni2 -0.00038 0.00041 -0.00026
Ni3 -0.00012 -0.00004 -0.00119
Ni4 -0.00077 -0.00033 0.00071
Cu1 0.00075 -0.00122 -0.00115
Cu2 -0.00048 -0.00013 0.00055
Cu3 0.03553 -0.00187 0.02604
Cu4 0.00228 -0.00074 -0.00022
Zn1 0.00083 -0.00062 -0.00106
Zn2 0.00127 0.00173 0.00260
Zn3 0.00109 0.00003 -0.00139
Zn4 0.00071 0.00065 -0.00036
Zn5 0.00169 -0.00017 0.00077
Zn6 -0.00228 0.00111 0.00217

Cl33 moved by -0.01500 0.00001 0.00001
Cl1 -0.00013 0.00158 -0.00114
Cl2 0.00001 -0.00083 -0.00045
Cl3 -0.00023 0.00091 -0.00104
Cl4 -0.00123 -0.00031 0.00185
Cl5 -0.00066 0.00019 -0.00230
Cl6 -0.00102 -0.00049 0.00110
Cl7 -0.00059 -0.00023 -0.00130
Cl8 -0.00005 -0.00082 0.00208
Cl9 -0.00903 -0.00013 -0.00273
Cl10 -0.00001 -0.00117 0.00042
Cl11 -0.00130 -0.00211 -0.00248
Cl12 0.00003 -0.00175 0.00053
Cl13 -0.00115 0.00075 -0.00087
Cl14 0.00945 -0.00230 0.00118
Cl15 0.00031 0.00163 -0.00029
Cl16 -0.00262 0.00627 -0.00045
Cl17 0.00053 -0.00005 -0.00113
Cl18 -0.00066 -0.00028 0.00185
Cl19 -0.00176 -0.00353 -0.00470
Cl20 -0.00092 -0.00271 0.00299
Cl21 -0.02473 0.00395 0.00152
Cl22 0.00013 -0.00150 0.00055
Cl23 -0.00088 0.00167 -0.00069
Cl24 0.00041 -0.00134 0.00092
Cl25 0.00004 0.00122 -0.00039
Cl26 -0.00076 -0.00136 0.00139
Cl27 0.00011 0.00114 -0.00086
Cl28 -0.00335 -0.00813 0.00334
Cl29 -0.00032 0.00081 -0.00059
Cl30 -0.00018 -0.00051 0.00180
Cl31 -0.00145 0.00522 0.00216
Cl32 -0.00134 0.00119 0.00019
Cl33 0.10041 -0.00028 0.00396
Cl34 -0.00010 -0.00112 0.00075
Cl35 -0.00023 0.00328 -0.00001
Cl36 0.00015 -0.00134 0.00104
Mn1 0.00373 0.00050 0.00149
Mn2 0.00248 0.00079 -0.00056
Mn3 0.00216 -0.00298 -0.00184
Mn4 -0.02733 -0.00122 0.02042
Ni1 0.00023 -0.00076 -0.00030
Ni2 -0.00021 0.00080 -0.00007
Ni3 0.00007 0.00003 -0.00147
Ni4 -0.00060 -0.00078 0.00048
Cu1 0.00085 0.00009 -0.00064
Cu2 0.00089 0.00149 0.00140
Cu3 -0.03658 0.00214 -0.02682
Cu4 -0.00348 -0.00027 -0.00017
Zn1 0.00107 0.00009 -0.00078
Zn2 -0.00263 0.00331 0.00147
Zn3 0.00062 -0.00200 -0.00117
Zn4 -0.00023 0.00026 0.00002
Zn5 0.00139 0.00026 0.00034
Zn6 0.00065 0.00071 0.00003

Cl33 moved by -0.00481 0.01421 0.00006
Cl1 -0.00016 0.00193 -0.00076
Cl2 0.00052 -0.00233 0.00047
Cl3 -0.00012 0.00087 -0.00089
Cl4 -0.00023 -0.00102 0.00171
Cl5 -0.00022 0.00079 -0.00236
Cl6 -0.00055 0.00012 0.00134
Cl7 0.00011 -0.00015 -0.00151
Cl8 0.00017 -0.00069 0.00212
Cl9 -0.00281 -0.00054 -0.00245
Cl10 -0.00001 -0.00116 0.00056
Cl11 0.00271 0.00295 0.00138
Cl12 -0.00031 -0.00133 0.00104
Cl13 -0.00074 0.00124 -0.00078
Cl14 0.00280 -0.00368 0.00253
Cl15 0.00035 0.00160 -0.00026
Cl16 -0.00779 0.01097 -0.00411
Cl17 0.00033 0.00033 -0.00102
Cl18 -0.00101 0.00003 0.00174
Cl19 0.00239 0.00285 0.00079
Cl20 0.00154 0.00099 -0.00024
Cl21 -0.00840 -0.00041 -0.00076
Cl22 0.00006 -0.00151 0.00045
Cl23 -0.00056 0.00163 -0.00066
Cl24 0.00020 -0.00105 0.00104
Cl25 -0.00039 0.00171 -0.00027
Cl26 -0.00018 -0.00198 0.00089
Cl27 0.00001 0.00117 -0.00113
Cl28 0.00746 0.00291 -0.00452
Cl29 -0.00041 0.00124 -0.00068
Cl30 -0.00008 0.00024 0.00210
Cl31 -0.00373 0.00552 0.00333
Cl32 -0.00180 0.00140 0.00002
Cl33 0.03300 -0.03834 0.00872
Cl34 -0.00023 -0.00116 0.00105
Cl35 -0.00439 0.00667 0.00314
Cl36 0.00050 -0.00119 0.00118
Mn1 0.00037 0.00115 0.00160
Mn2 -0.00089 0.00015 -0.00203
Mn3 0.00358 -0.00054 -0.00166
Mn4 -0.00556 0.00273 0.00503
Ni1 0.00013 -0.00085 -0.00042
Ni2 -0.00030 0.00052 -0.00013
Ni3 -0.00030 0.00013 -0.00105
Ni4 -0.00059 -0.00090 0.00054
Cu1 0.00057 -0.00110 -0.00112
Cu2 -0.00057 0.00109 0.00014
Cu3 -0.01542 0.00770 -0.01149
Cu4 -0.00200 0.00095 -0.00056
Zn1 0.00110 -0.00095 -0.00112
Zn2 -0.00144 0.00192 0.00010
Zn3 0.00091 -0.00344 -0.00137
Zn4 0.00014 0.00007 0.00030
Zn5 0.00147 -0.00006 0.00058
Zn6 0.00075 0.00081 -0.00052

Cl33 moved by 0.00481 -0.01421 -0.00006
Cl1 -0.00018 0.00103 -0.00087
Cl2 -0.00028 0.00182 0.00090
Cl3 -0.00019 0.00078 -0.00079
Cl4 -0.00002 -0.00028 0.00182
Cl5 -0.00058 0.00012 -0.00213
Cl6 -0.00081 -0.00047 0.00114
Cl7 0.00051 0.00022 -0.00128
Cl8 0.00017 -0.00093 0.00212
Cl9 0.00348 0.00228 -0.00177
Cl10 0.00000 -0.00120 0.00052
Cl11 -0.00279 -0.00177 -0.00299
Cl12 -0.00001 -0.00160 0.00066
Cl13 -0.00112 0.00064 -0.00090
Cl14 -0.00289 0.00070 -0.00046
Cl15 0.00036 0.00152 -0.00018
Cl16 0.00540 -0.01092 0.00677
Cl17 0.00034 -0.00057 -0.00121
Cl18 -0.00026 -0.00106 0.00172
Cl19 -0.00296 -0.00228 -0.00491
Cl20 -0.00143 -0.00252 0.00321
Cl21 0.00818 0.00189 -0.00141
Cl22 0.00004 -0.00147 0.00032
Cl23 -0.00012 0.00149 -0.00081
Cl24 0.00004 -0.00133 -0.00007
Cl25 0.00022 0.00052 -0.00071
Cl26 0.00084 -0.00127 0.00031
Cl27 0.00008 0.00093 -0.00089
Cl28 -0.00705 -0.00349 0.00588
Cl29 0.00019 -0.00009 -0.00137
Cl30 -0.00043 -0.00093 0.00193
Cl31 0.00498 -0.00521 -0.00736
Cl32 0.00103 -0.00204 0.00303
Cl33 -0.03080 0.03760 -0.01178
Cl34 -0.00040 -0.00113 0.00133
Cl35 0.00427 -0.00349 -0.00476
Cl36 0.00026 -0.00121 0.00093
Mn1 -0.00159 -0.00026 0.00118
Mn2 0.00174 -0.00164 -0.00074
Mn3 -0.00102 -0.00047 -0.00075
Mn4 0.00396 -0.00175 -0.00233
Ni1 -0.00062 -0.00056 -0.00099
Ni2 -0.00031 0.00069 -0.00021
Ni3 0.00026 -0.00013 -0.00161
Ni4 -0.00078 -0.00021 0.00065
Cu1 0.00104 -0.00002 -0.00066
Cu2 0.00097 0.00024 0.00181
Cu3 0.01619 -0.00772 0.01289
Cu4 0.00082 -0.00137 0.00021
Zn1 0.00081 0.00042 -0.00072
Zn2 0.00007 0.00309 0.00397
Zn3 0.00079 0.00142 -0.00119
Zn4 0.00034 0.00084 -0.00063
Zn5 0.00162 0.00015 0.00052
Zn6 -0.00238 0.00099 0.00272

Cl33 moved by -0.00438 -0.00620 0.01294
Cl1 0.00010 0.00137 -0.00072
Cl2 0.00076 0.00062 -0.00093
Cl3 -0.00010 0.00082 -0.00063
Cl4 -0.00051 -0.00045 0.00158
Cl5 -0.00055 0.00037 -0.00180
Cl6 -0.00082 -0.00040 0.00095
Cl7 0.00002 0.00006 -0.00142
Cl8 0.00015 -0.00081 0.00209
Cl9 -0.00188 0.00091 -0.00339
Cl10 0.00010 -0.00108 0.00064
Cl11 0.00033 0.00132 -0.00131
Cl12 0.00017 -0.00116 0.00088
Cl13 -0.00125 0.00060 -0.00048
Cl14 0.00220 0.00151 0.01877
Cl15 0.00037 0.00159 -0.00003
Cl16 0.00271 -0.00651 0.00297
Cl17 0.00052 -0.00010 -0.00099
Cl18 -0.00062 -0.00068 0.00144
Cl19 -0.00024 0.00049 -0.00311
Cl20 -0.00248 -0.00454 0.00447
Cl21 -0.00592 0.00183 -0.00479
Cl22 -0.00001 -0.00139 0.00053
Cl23 -0.00048 0.00149 -0.00081
Cl24 -0.00001 -0.00089 0.00070
Cl25 -0.00012 0.00096 -0.00026
Cl26 -0.00008 -0.00129 0.00089
Cl27 -0.00006 0.00098 -0.00057
Cl28 -0.00589 -0.00933 0.00359
Cl29 -0.00022 0.00062 -0.00078
Cl30 -0.00006 -0.00048 0.00172
Cl31 -0.00047 0.00326 -0.00116
Cl32 0.00088 -0.00178 0.00275
Cl33 0.02606 0.02521 -0.09118
Cl34 -0.00006 -0.00111 0.00378
Cl35 -0.00013 0.00288 -0.00096
Cl36 0.00020 -0.00109 0.00116
Mn1 0.00015 0.00039 0.00234
Mn2 0.00128 -0.00061 0.00028
Mn3 0.00129 -0.00113 -0.00020
Mn4 -0.03416 -0.00181 0.03081
Ni1 -0.00075 -0.00092 -0.00120
Ni2 -0.00077 0.00034 -0.00070
Ni3 0.00064 -0.00018 -0.00212
Ni4 -0.00075 -0.00079 0.00020
Cu1 0.00069 -0.00070 -0.00068
Cu2 0.00052 0.00052 0.00126
Cu3 0.01850 -0.00392 0.03492
Cu4 -0.00160 -0.00710 0.00163
Zn1 0.00114 0.00081 -0.00072
Zn2 -0.00140 0.00060 0.00231
Zn3 0.00066 -0.00090 -0.00098
Zn4 0.00014 0.00091 -0.00136
Zn5 0.00207 0.00006 -0.00024
Zn6 -0.00024 0.00059 0.00088

Cl33 moved by 0.00438 0.00620 -0.01294
Cl1 -0.00044 0.00159 -0.00090
Cl2 -0.00056 -0.00112 0.00231
Cl3 -0.00021 0.00083 -0.00105
Cl4 0.00025 -0.00084 0.00195
Cl5 -0.00026 0.00054 -0.00269
Cl6 -0.00054 0.00005 0.00154
Cl7 0.00059 0.00001 -0.00137
Cl8 0.00020 -0.00081 0.00215
Cl9 0.00250 0.00082 -0.00084
Cl10 -0.00011 -0.00127 0.00044
Cl11 -0.00044 -0.00017 -0.00034
Cl12 -0.00050 -0.00178 0.00083
Cl13 -0.00061 0.00127 -0.00119
Cl14 -0.00234 -0.00458 -0.01728
Cl15 0.00034 0.00153 -0.00040
Cl16 -0.00497 0.00631 -0.00011
Cl17 0.00015 -0.00014 -0.00124
Cl18 -0.00064 -0.00037 0.00202
Cl19 -0.00027 0.00010 -0.00096
Cl20 0.00251 0.00285 -0.00142
Cl21 0.00578 -0.00026 0.00260
Cl22 0.00011 -0.00159 0.00024
Cl23 -0.00020 0.00162 -0.00067
Cl24 0.00027 -0.00149 0.00028
Cl25 -0.00004 0.00125 -0.00073
Cl26 0.00071 -0.00196 0.00033
Cl27 0.00016 0.00111 -0.00145
Cl28 0.00628 0.00895 -0.00216
Cl29 -0.00001 0.00054 -0.00125
Cl30 -0.00045 -0.00020 0.00231
Cl31 0.00158 -0.00281 -0.00271
Cl32 -0.00166 0.00114 0.00027
Cl33 -0.02520 -0.02503 0.09017
Cl34 -0.00055 -0.00117 -0.00130
Cl35 0.00019 0.00014 -0.00084
Cl36 0.00056 -0.00132 0.00095
Mn1 -0.00132 0.00050 0.00043
Mn2 -0.00042 -0.00086 -0.00304
Mn3 0.00124 0.00010 -0.00222
Mn4 0.03478 0.00247 -0.02959
Ni1 0.00026 -0.00049 -0.00022
Ni2 0.00015 0.00087 0.00036
Ni3 -0.00067 0.00016 -0.00056
Ni4 -0.00062 -0.00033 0.00098
Cu1 0.00092 -0.00042 -0.00110
Cu2 -0.00011 0.00082 0.00069
Cu3 -0.01856 0.00390 -0.03395
Cu4 0.00036 0.00622 -0.00191
Zn1 0.00076 -0.00130 -0.00111
Zn2 0.00001 0.00443 0.00174
Zn3 0.00105 -0.00106 -0.00158
Zn4 0.00033 0.00001 0.00101
Zn5 0.00103 0.00003 0.00133
Zn6 -0.00137 0.00122 0.00129

Cl34 moved by 0.01500 -0.00001 -0.00001
Cl1 0.00021 0.00115 -0.00100
Cl2 0.00016 -0.00026 0.00098
Cl3 0.00477 -0.00834 0.00395
Cl4 -0.00017 -0.00059 0.00187
Cl5 -0.00730 0.00035 -0.00540
Cl6 -0.00031 0.00021 0.00138
Cl7 0.00025 -0.00004 -0.00169
Cl8 0.00113 -0.00067 0.00214
Cl9 0.00034 0.00089 -0.00225
Cl10 0.01356 -0.00151 0.00096
Cl11 0.00085 0.00236 -0.00219
Cl12 0.00131 0.00388 0.00470
Cl13 -0.00047 0.00136 -0.00067
Cl14 0.00024 -0.00114 0.00100
Cl15 0.00151 0.00159 -0.00030
Cl16 -0.00110 -0.00016 0.00150
Cl17 0.00146 0.00059 0.00031
Cl18 -0.00096 -0.00059 0.00186
Cl19 -0.00043 0.00030 -0.00171
Cl20 0.00231 0.00396 0.00444
Cl21 -0.00021 0.00075 -0.00094
Cl22 0.01691 -0.00098 0.00103
Cl23 -0.00027 0.00155 -0.00064
Cl24 0.00081 -0.00116 0.00034
Cl25 -0.00086 0.00105 -0.00041
Cl26 0.00041 -0.00181 0.00030
Cl27 0.00469 0.01096 -0.00548
Cl28 0.00016 -0.00034 0.00055
Cl29 -0.00031 0.00040 -0.00092
Cl30 0.00004 -0.00066 0.00178
Cl31 0.00074 0.00034 -0.00201
Cl32 0.00236 -0.00580 -0.00194
Cl33 0.00082 0.00004 -0.00134
Cl34 -0.07549 -0.00255 -0.00119
Cl35 0.00029 0.00052 -0.00031
Cl36 0.00176 -0.00642 -0.00249
Mn1 -0.00060 0.00077 0.00135
Mn2 0.00028 -0.00103 -0.00117
Mn3 0.00113 -0.00031 -0.00152
Mn4 -0.00070 0.00018 0.00163
Ni1 -0.00280 0.00070 0.00002
Ni2 0.01928 -0.00131 0.01194
Ni3 -0.00244 -0.00192 -0.00214
Ni4 -0.00430 -0.00051 0.00135
Cu1 0.00012 -0.00086 -0.00090
Cu2 0.00191 0.00090 0.00083
Cu3 0.00033 0.00002 0.00053
Cu4 -0.00035 -0.00041 -0.00008
Zn1 0.00136 -0.00164 -0.00099
Zn2 -0.00148 0.00161 0.00129
Zn3 0.00130 0.00083 -0.00130
Zn4 0.00545 0.00138 -0.00032
Zn5 0.01411 0.00130 -0.00855
Zn6 -0.00186 0.00108 0.00184

Cl34 moved by -0.01500 0.00001 0.00001
Cl1 -0.00056 0.00182 -0.00062
Cl2 0.00010 -0.00023 0.00043
Cl3 -0.00510 0.00989 -0.00559
Cl4 -0.00009 -0.00070 0.00165
Cl5 0.00649 0.00056 0.00075
Cl6 -0.00105 -0.00056 0.00110
Cl7 0.00036 0.00010 -0.00111
Cl8 -0.00079 -0.00096 0.00209
Cl9 0.00033 0.00085 -0.00196
Cl10 -0.01317 -0.00086 0.00015
Cl11 -0.00093 -0.00115 0.00054
Cl12 -0.00165 -0.00678 -0.00297
Cl13 -0.00138 0.00052 -0.00100
Cl14 -0.00031 -0.00187 0.00091
Cl15 -0.00081 0.00152 -0.00013
Cl16 -0.00112 -0.00010 0.00136
Cl17 -0.00081 -0.00082 -0.00251
Cl18 -0.00030 -0.00045 0.00160
Cl19 -0.00010 0.00026 -0.00237
Cl20 -0.00215 -0.00552 -0.00152
Cl21 -0.00003 0.00080 -0.00119
Cl22 -0.01733 -0.00201 -0.00029
Cl23 -0.00040 0.00158 -0.00083
Cl24 -0.00056 -0.00122 0.00065
Cl25 0.00069 0.00117 -0.00057
Cl26 0.00026 -0.00144 0.00090
Cl27 -0.00458 -0.00900 0.00350
Cl28 0.00009 -0.00025 0.00094
Cl29 0.00011 0.00075 -0.00113
Cl30 -0.00056 0.00000 0.00225
Cl31 0.00038 0.00007 -0.00188
Cl32 -0.00320 0.00515 0.00492
Cl33 0.00125 0.00000 -0.00177
Cl34 0.07458 0.00027 0.00097
Cl35 -0.00025 0.00252 -0.00148
Cl36 -0.00100 0.00407 0.00463
Mn1 -0.00060 0.00012 0.00144
Mn2 0.00057 -0.00046 -0.00157
Mn3 0.00142 -0.00072 -0.00090
Mn4 -0.00082 0.00067 0.00101
Ni1 0.00234 -0.00210 -0.00144
Ni2 -0.01857 0.00255 -0.01084
Ni3 0.00238 0.00195 -0.00052
Ni4 0.00294 -0.00060 -0.00023
Cu1 0.00149 -0.00027 -0.00089
Cu2 -0.00150 0.00045 0.00111
Cu3 0.00046 0.00013 0.00087
Cu4 -0.00088 -0.00064 -0.00030
Zn1 0.00054 0.00110 -0.00085
Zn2 0.00010 0.00343 0.00277
Zn3 0.00041 -0.00282 -0.00127
Zn4 -0.00497 -0.00036 0.00000
Zn5 -0.01196 -0.00119 0.01091
Zn6 0.00023 0.00074 0.00034

Cl34 moved by -0.00481 0.01421 0.00006
Cl1 -0.00058 0.00209 -0.00073
Cl2 0.00003 0.00017 0.00061
Cl3 -0.01318 0.01052 -0.01114
Cl4 -0.00006 -0.00065 0.00171
Cl5 0.00201 -0.00188 0.00083
Cl6 -0.00043 0.00037 0.00146
Cl7 0.00022 0.00031 -0.00084
Cl8 -0.00012 -0.00098 0.00212
Cl9 0.00033 0.00082 -0.00200
Cl10 -0.00333 -0.00245 0.00020
Cl11 0.00137 0.00245 -0.00243
Cl12 0.00397 0.00200 0.00511
Cl13 -0.00072 0.00127 -0.00080
Cl14 0.00019 -0.00098 0.00107
Cl15 0.00002 0.00090 -0.00017
Cl16 -0.00118 -0.00009 0.00136
Cl17 0.00065 -0.00170 -0.00123
Cl18 -0.00066 0.00006 0.00193
Cl19 -0.00003 0.00046 -0.00165
Cl20 0.00517 0.00354 0.00544
Cl21 -0.00012 0.00080 -0.00102
Cl22 -0.00694 -0.00344 -0.00005
Cl23 -0.00032 0.00182 -0.00070
Cl24 -0.00007 -0.00122 0.00057
Cl25 0.00006 0.00122 -0.00041
Cl26 0.00002 -0.00086 0.00093
Cl27 0.00882 0.00497 -0.00718
Cl28 0.00013 -0.00025 0.00066
Cl29 -0.00017 0.00005 -0.00113
Cl30 -0.00066 0.00043 0.00235
Cl31 0.00053 0.00021 -0.00181
Cl32 -0.00781 0.00775 0.00805
Cl33 0.00109 0.00000 -0.00161
Cl34 0.02234 -0.07510 0.00980
Cl35 -0.00086 0.00355 -0.00202
Cl36 -0.00383 0.00612 0.00710
Mn1 -0.00053 -0.00016 0.00137
Mn2 -0.00001 -0.00078 -0.00111
Mn3 0.00172 -0.00084 -0.00089
Mn4 -0.00091 0.00045 0.00123
Ni1 0.00246 -0.00044 -0.00136
Ni2 -0.01116 0.01052 -0.00704
Ni3 -0.00127 0.00152 -0.00166
Ni4 0.00046 0.00011 0.00015
Cu1 0.00098 -0.00112 -0.00116
Cu2 -0.00057 -0.00012 -0.00090
Cu3 0.00053 -0.00007 0.00072
Cu4 -0.00068 -0.00092 0.00035
Zn1 0.00079 -0.00180 -0.00123
Zn2 -0.00188 0.00276 0.00090
Zn3 0.00080 -0.00413 -0.00157
Zn4 -0.00094 0.02733 -0.00055
Zn5 0.00324 0.00462 -0.00111
Zn6 0.00112 0.00082 -0.00053

Cl34 moved by 0.00481 -0.01421 -0.00006
Cl1 0.00023 0.00087 -0.00088
Cl2 0.00024 -0.00067 0.00080
Cl3 0.01322 -0.00912 0.00978
Cl4 -0.00019 -0.00063 0.00181
Cl5 -0.00282 0.00278 -0.00550
Cl6 -0.00092 -0.00072 0.00103
Cl7 0.00040 -0.00025 -0.00195
Cl8 0.00047 -0.00066 0.00212
Cl9 0.00035 0.00092 -0.00222
Cl10 0.00330 0.00011 0.00089
Cl11 -0.00143 -0.00125 0.00078
Cl12 -0.00423 -0.00493 -0.00337
Cl13 -0.00113 0.00062 -0.00087
Cl14 -0.00026 -0.00202 0.00084
Cl15 0.00069 0.00223 -0.00027
Cl16 -0.00104 -0.00017 0.00149
Cl17 0.00001 0.00148 -0.00100
Cl18 -0.00061 -0.00110 0.00154
Cl19 -0.00050 0.00009 -0.00244
Cl20 -0.00509 -0.00508 -0.00256
Cl21 -0.00012 0.00075 -0.00111
Cl22 0.00703 0.00044 0.00081
Cl23 -0.00036 0.00130 -0.00076
Cl24 0.00032 -0.00116 0.00040
Cl25 -0.00023 0.00106 -0.00056
Cl26 0.00065 -0.00239 0.00027
Cl27 -0.00884 -0.00286 0.00524
Cl28 0.00011 -0.00034 0.00083
Cl29 -0.00006 0.00110 -0.00092
Cl30 0.00015 -0.00110 0.00168
Cl31 0.00059 0.00021 -0.00209
Cl32 0.00719 -0.00854 -0.00525
Cl33 0.00098 0.00005 -0.00152
Cl34 -0.02309 0.07591 -0.00751
Cl35 0.00085 -0.00045 0.00019
Cl36 0.00447 -0.00836 -0.00483
Mn1 -0.00067 0.00105 0.00141
Mn2 0.00086 -0.00072 -0.00164
Mn3 0.00084 -0.00020 -0.00153
Mn4 -0.00061 0.00041 0.00141
Ni1 -0.00296 -0.00098 -0.00006
Ni2 0.01061 -0.00926 0.00674
Ni3 0.00121 -0.00152 -0.00101
Ni4 -0.00183 -0.00122 0.00104
Cu1 0.00062 -0.00001 -0.00063
Cu2 0.00096 0.00149 0.00284
Cu3 0.00027 0.00022 0.00069
Cu4 -0.00055 -0.00014 -0.00073
Zn1 0.00110 0.00127 -0.00062
Zn2 0.00051 0.00229 0.00316
Zn3 0.00092 0.00215 -0.00101
Zn4 0.00125 -0.02942 0.00013
Zn5 -0.00018 -0.00457 0.00221
Zn6 -0.00272 0.00101 0.00270

Cl34 moved by -0.00438 -0.00620 0.01294
Cl1 -0.00039 0.00144 -0.00118
Cl2 0.00045 -0.00025 0.00089
Cl3 0.00727 -0.00522 0.00235
Cl4 -0.00001 -0.00084 0.00210
Cl5 0.00390 0.00238 0.01901
Cl6 -0.00085 -0.00032 0.00164
Cl7 0.00005 0.00035 -0.00122
Cl8 -0.00013 -0.00086 0.00192
Cl9 0.00021 0.00088 -0.00188
Cl10 -0.00435 -0.00071 -0.00151
Cl11 -0.00210 -0.00268 0.00171
Cl12 -0.00036 -0.00137 -0.00095
Cl13 -0.00100 0.00074 -0.00122
Cl14 -0.00024 -0.00163 0.00134
Cl15 -0.00001 0.00184 -0.00049
Cl16 -0.00101 -0.00013 0.00162
Cl17 0.00097 0.00056 -0.00215
Cl18 -0.00029 -0.00047 0.00194
Cl19 -0.00004 0.00062 -0.00210
Cl20 0.00071 0.00023 0.00046
Cl21 0.00004 0.00078 -0.00102
Cl22 -0.00536 -0.00102 -0.00188
Cl23 -0.00032 0.00153 -0.00072
Cl24 -0.00004 -0.00120 0.00041
Cl25 0.00027 0.00132 -0.00101
Cl26 0.00025 -0.00172 0.00083
Cl27 -0.00965 -0.01153 0.00424
Cl28 -0.00011 -0.00032 0.00122
Cl29 0.00008 0.00084 -0.00157
Cl30 -0.00072 -0.00024 0.00226
Cl31 0.00048 0.00030 -0.00174
Cl32 -0.00264 0.00405 0.00242
Cl33 0.00147 0.00001 0.00097
Cl34 0.02178 0.04044 -0.08006
Cl35 0.00067 0.00018 -0.00013
Cl36 -0.00033 0.00201 0.00174
Mn1 -0.00071 0.00039 0.00092
Mn2 0.00114 -0.00056 -0.00236
Mn3 0.00065 -0.00068 -0.00178
Mn4 -0.00022 0.00057 0.00045
Ni1 0.00028 -0.00137 0.00099
Ni2 0.00978 -0.00319 0.02200
Ni3 0.00108 0.00009 0.00087
Ni4 0.00017 -0.00070 0.00158
Cu1 0.00129 -0.00004 -0.00068
Cu2 -0.00028 -0.00124 0.00135
Cu3 -0.00034 -0.00018 0.00012
Cu4 -0.00060 -0.00020 -0.00128
Zn1 0.00067 -0.00067 -0.00069
Zn2 -0.00054 0.00230 0.00238
Zn3 0.00069 -0.00181 -0.00100
Zn4 -0.00160 -0.02118 0.00330
Zn5 -0.01971 -0.00239 0.02453
Zn6 -0.00043 0.00081 0.00107

Cl34 moved by 0.00438 0.00620 -0.01294
Cl1 0.00004 0.00153 -0.00044
Cl2 -0.00020 -0.00025 0.00051
Cl3 -0.00750 0.00683 -0.00402
Cl4 -0.00024 -0.00045 0.00142
Cl5 -0.00458 -0.00141 -0.02293
Cl6 -0.00050 -0.00002 0.00085
Cl7 0.00056 -0.00029 -0.00158
Cl8 0.00048 -0.00077 0.00232
Cl9 0.00047 0.00085 -0.00234
Cl10 0.00431 -0.00166 0.00262
Cl11 0.00210 0.00401 -0.00343
Cl12 0.00001 -0.00163 0.00263
Cl13 -0.00085 0.00114 -0.00046
Cl14 0.00017 -0.00138 0.00057
Cl15 0.00072 0.00129 0.00005
Cl16 -0.00122 -0.00013 0.00123
Cl17 -0.00031 -0.00080 -0.00011
Cl18 -0.00098 -0.00057 0.00152
Cl19 -0.00049 -0.00007 -0.00200
Cl20 -0.00052 -0.00171 0.00251
Cl21 -0.00028 0.00077 -0.00110
Cl22 0.00548 -0.00195 0.00263
Cl23 -0.00035 0.00159 -0.00075
Cl24 0.00029 -0.00119 0.00056
Cl25 -0.00043 0.00091 0.00003
Cl26 0.00042 -0.00154 0.00036
Cl27 0.00951 0.01330 -0.00614
Cl28 0.00036 -0.00027 0.00026
Cl29 -0.00027 0.00030 -0.00050
Cl30 0.00021 -0.00042 0.00177
Cl31 0.00065 0.00011 -0.00216
Cl32 0.00178 -0.00465 0.00064
Cl33 0.00058 0.00003 -0.00421
Cl34 -0.02123 -0.04244 0.08055
Cl35 -0.00065 0.00289 -0.00167
Cl36 0.00110 -0.00444 0.00035
Mn1 -0.00048 0.00050 0.00188
Mn2 -0.00031 -0.00093 -0.00038
Mn3 0.00192 -0.00036 -0.00064
Mn4 -0.00132 0.00029 0.00221
Ni1 -0.00075 -0.00004 -0.00241
Ni2 -0.00996 0.00453 -0.02211
Ni3 -0.00113 -0.00011 -0.00352
Ni4 -0.00155 -0.00042 -0.00040
Cu1 0.00032 -0.00111 -0.00111
Cu2 0.00069 0.00258 0.00062
Cu3 0.00115 0.00033 0.00130
Cu4 -0.00062 -0.00086 0.00091
Zn1 0.00122 0.00013 -0.00116
Zn2 -0.00084 0.00276 0.00169
Zn3 0.00102 -0.00021 -0.00157
Zn4 0.00213 0.02167 -0.00393
Zn5 0.02109 0.00269 -0.02202
Zn6 -0.00120 0.00102 0.00113

Cl35 moved by 0.01500 -0.00001 -0.00001
Cl1 0.00148 0.00550 0.00167
Cl2 -0.00010 -0.00041 0.00089
Cl3 -0.00040 0.00069 -0.00081
Cl4 0.00082 -0.00024 0.00244
Cl5 -0.00040 0.00045 -0.00225
Cl6 0.00062 -0.00021 0.00115
Cl7 0.00058 0.00018 -0.00151
Cl8 0.00054 -0.00054 0.00229
Cl9 0.00098 0.00077 -0.00225
Cl10 0.00004 -0.00112 0.00062
Cl11 0.02445 -0.00033 0.00041
Cl12 -0.00034 -0.00149 0.00103
Cl13 -0.00023 0.00094 -0.00078
Cl14 -0.00004 -0.00172 0.00067
Cl15 0.00060 0.00183 -0.00020
Cl16 -0.01073 -0.00036 0.00080
Cl17 0.00028 -0.00004 -0.00110
Cl18 0.00394 -0.00887 0.00581
Cl19 -0.00034 0.00026 -0.00180
Cl20 0.00045 -0.00111 0.00132
Cl21 0.00060 0.00465 0.00196
Cl22 0.00051 -0.00069 -0.00018
Cl23 0.01069 0.00089 -0.00133
Cl24 0.00016 -0.00116 0.00029
Cl25 0.00247 -0.00375 -0.00349
Cl26 0.00053 -0.00159 0.00045
Cl27 0.00027 0.00077 -0.00133
Cl28 -0.00202 -0.00035 0.00184
Cl29 -0.00008 0.00059 -0.00123
Cl30 0.00398 0.00984 -0.00090
Cl31 0.00053 0.00002 -0.00220
Cl32 -0.00108 -0.00047 0.00162
Cl33 0.00129 -0.00443 -0.00380
Cl34 -0.00004 -0.00196 0.00166
Cl35 -0.08176 0.00229 -0.00361
Cl36 -0.00013 -0.00116 0.00075
Mn1 -0.00127 -0.00012 0.00080
Mn2 -0.00339 -0.00099 -0.00076
Mn3 0.02067 -0.00050 0.01331
Mn4 -0.00153 0.00069 0.00195
Ni1 0.00018 -0.00161 -0.00068
Ni2 -0.00038 0.00074 -0.00030
Ni3 -0.00055 -0.00038 -0.00132
Ni4 -0.00084 -0.00082 0.00082
Cu1 -0.00139 -0.00184 -0.00184
Cu2 0.00043 0.00070 0.00094
Cu3 0.00202 0.00080 0.00074
Cu4 0.02266 -0.00140 -0.01504
Zn1 -0.00193 0.00141 -0.00020
Zn2 -0.00069 0.00285 0.00203
Zn3 0.00626 -0.00011 -0.00150
Zn4 0.00067 0.00219 -0.00014
Zn5 0.00177 0.00000 0.00083
Zn6 -0.00085 0.00072 0.00147

Cl35 moved by -0.01500 0.00001 0.00001
Cl1 -0.00185 -0.00251 -0.00329
Cl2 0.00036 -0.00009 0.00052
Cl3 0.00009 0.00095 -0.00088
Cl4 -0.00106 -0.00105 0.00109
Cl5 -0.00041 0.00046 -0.00225
Cl6 -0.00199 -0.00012 0.00134
Cl7 0.00003 -0.00012 -0.00129
Cl8 -0.00020 -0.00109 0.00194
Cl9 -0.00030 0.00096 -0.00197
Cl10 -0.00005 -0.00124 0.00046
Cl11 -0.02379 0.00144 -0.00204
Cl12 0.00000 -0.00145 0.00067
Cl13 -0.00163 0.00094 -0.00091
Cl14 -0.00003 -0.00129 0.00125
Cl15 0.00010 0.00128 -0.00024
Cl16 0.00841 0.00011 0.00216
Cl17 0.00039 -0.00020 -0.00114
Cl18 -0.00519 0.00794 -0.00239
Cl19 -0.00018 0.00030 -0.00229
Cl20 -0.00030 -0.00041 0.00161
Cl21 -0.00084 -0.00315 -0.00412
Cl22 -0.00041 -0.00230 0.00096
Cl23 -0.01169 0.00225 -0.00014
Cl24 0.00009 -0.00123 0.00069
Cl25 -0.00262 0.00604 0.00252
Cl26 0.00014 -0.00167 0.00075
Cl27 -0.00018 0.00132 -0.00070
Cl28 0.00234 -0.00027 -0.00045
Cl29 -0.00015 0.00056 -0.00081
Cl30 -0.00454 -0.01052 0.00490
Cl31 0.00059 0.00040 -0.00169
Cl32 0.00027 -0.00012 0.00137
Cl33 0.00077 0.00452 0.00069
Cl34 -0.00058 -0.00034 0.00073
Cl35 0.08111 0.00090 0.00463
Cl36 0.00089 -0.00124 0.00133
Mn1 0.00006 0.00102 0.00199
Mn2 0.00424 -0.00051 -0.00197
Mn3 -0.01911 -0.00064 -0.01705
Mn4 0.00002 0.00020 0.00068
Ni1 -0.00066 0.00022 -0.00072
Ni2 -0.00022 0.00047 -0.00004
Ni3 0.00051 0.00038 -0.00134
Ni4 -0.00053 -0.00029 0.00037
Cu1 0.00303 0.00071 0.00007
Cu2 -0.00002 0.00064 0.00101
Cu3 -0.00124 -0.00064 0.00067
Cu4 -0.02257 0.00021 0.01324
Zn1 0.00383 -0.00196 -0.00165
Zn2 -0.00069 0.00219 0.00203
Zn3 -0.00459 -0.00191 -0.00108
Zn4 -0.00020 -0.00128 -0.00019
Zn5 0.00131 0.00008 0.00028
Zn6 -0.00078 0.00110 0.00071

Cl35 moved by -0.00481 0.01421 0.00006
Cl1 0.00495 0.00615 0.00298
Cl2 0.00051 0.00007 0.00117
Cl3 -0.00022 0.00138 -0.00068
Cl4 -0.00005 -0.00108 0.00164
Cl5 -0.00041 0.00049 -0.00226
Cl6 -0.00101 -0.00090 0.00132
Cl7 0.00052 0.00041 -0.00142
Cl8 0.00036 -0.00040 0.00212
Cl9 0.00011 0.00101 -0.00207
Cl10 -0.00006 -0.00090 0.00056
Cl11 -0.01098 -0.00139 -0.00202
Cl12 -0.00012 -0.00143 0.00082
Cl13 -0.00085 0.00095 -0.00084
Cl14 -0.00024 -0.00106 0.00147
Cl15 0.00055 0.00201 0.00004
Cl16 0.00264 -0.00200 0.00446
Cl17 0.00036 -0.00014 -0.00114
Cl18 -0.01194 0.00791 -0.00652
Cl19 -0.00034 0.00073 -0.00215
Cl20 -0.00036 0.00011 0.00160
Cl21 0.00217 0.00337 0.00141
Cl22 0.00057 -0.00069 -0.00014
Cl23 -0.00323 0.00000 -0.00096
Cl24 0.00010 -0.00119 0.00059
Cl25 -0.00717 0.00817 0.00541
Cl26 0.00033 -0.00151 0.00090
Cl27 -0.00023 0.00179 -0.00064
Cl28 0.00074 -0.00166 0.00010
Cl29 -0.00015 0.00059 -0.00099
Cl30 0.00878 0.00407 -0.00432
Cl31 0.00037 0.00070 -0.00181
Cl32 -0.00026 -0.00013 0.00165
Cl33 -0.00070 0.00593 0.00222
Cl34 -0.00132 0.00076 0.00007
Cl35 0.02669 -0.05422 0.00692
Cl36 0.00054 -0.00132 0.00102
Mn1 -0.00162 0.00034 0.00044
Mn2 0.00228 0.00019 -0.00177
Mn3 -0.00818 0.00296 -0.00775
Mn4 0.00070 -0.00001 0.00007
Ni1 -0.00030 -0.00206 -0.00098
Ni2 0.00014 0.00035 0.00012
Ni3 0.00012 -0.00065 -0.00167
Ni4 -0.00092 -0.00055 0.00071
Cu1 -0.00050 0.00066 -0.00120
Cu2 0.00011 0.00055 0.00103
Cu3 -0.00031 -0.00114 -0.00122
Cu4 -0.00500 0.00638 0.00230
Zn1 0.00403 -0.00013 -0.00172
Zn2 -0.00052 0.00194 0.00213
Zn3 -0.00133 0.01656 -0.00251
Zn4 0.00023 -0.00257 -0.00054
Zn5 0.00136 -0.00037 0.00097
Zn6 -0.00093 0.00093 0.00110

Cl35 moved by 0.00481 -0.01421 -0.00006
Cl1 -0.00520 -0.00314 -0.00454
Cl2 -0.00024 -0.00056 0.00024
Cl3 -0.00008 0.00026 -0.00101
Cl4 -0.00019 -0.00021 0.00189
Cl5 -0.00039 0.00042 -0.00224
Cl6 -0.00035 0.00056 0.00117
Cl7 0.00010 -0.00035 -0.00138
Cl8 -0.00002 -0.00123 0.00211
Cl9 0.00057 0.00073 -0.00215
Cl10 0.00005 -0.00146 0.00052
Cl11 0.01090 0.00261 0.00038
Cl12 -0.00021 -0.00151 0.00089
Cl13 -0.00100 0.00094 -0.00084
Cl14 0.00017 -0.00194 0.00045
Cl15 0.00015 0.00111 -0.00048
Cl16 -0.00489 0.00175 -0.00145
Cl17 0.00031 -0.00010 -0.00110
Cl18 0.01040 -0.00876 0.00974
Cl19 -0.00019 -0.00017 -0.00194
Cl20 0.00050 -0.00162 0.00133
Cl21 -0.00244 -0.00182 -0.00357
Cl22 -0.00048 -0.00229 0.00091
Cl23 0.00257 0.00310 -0.00052
Cl24 0.00016 -0.00119 0.00039
Cl25 0.00682 -0.00578 -0.00623
Cl26 0.00034 -0.00174 0.00030
Cl27 0.00032 0.00031 -0.00138
Cl28 -0.00042 0.00108 0.00132
Cl29 -0.00008 0.00056 -0.00105
Cl30 -0.00916 -0.00475 0.00824
Cl31 0.00075 -0.00028 -0.00209
Cl32 -0.00056 -0.00051 0.00133
Cl33 0.00282 -0.00596 -0.00543
Cl34 0.00074 -0.00312 0.00237
Cl35 -0.02681 0.05476 -0.00855
Cl36 0.00022 -0.00109 0.00108
Mn1 0.00042 0.00054 0.00235
Mn2 -0.00144 -0.00168 -0.00100
Mn3 0.01082 -0.00408 0.00537
Mn4 -0.00223 0.00087 0.00258
Ni1 -0.00018 0.00065 -0.00042
Ni2 -0.00075 0.00086 -0.00046
Ni3 -0.00016 0.00064 -0.00099
Ni4 -0.00045 -0.00056 0.00048
Cu1 0.00212 -0.00178 -0.00058
Cu2 0.00030 0.00078 0.00091
Cu3 0.00110 0.00127 0.00263
Cu4 0.00391 -0.00741 -0.00276
Zn1 -0.00211 -0.00038 -0.00012
Zn2 -0.00086 0.00311 0.00193
Zn3 0.00307 -0.01624 -0.00006
Zn4 0.00023 0.00347 0.00022
Zn5 0.00173 0.00045 0.00013
Zn6 -0.00069 0.00089 0.00109

Cl35 moved by -0.00438 -0.00620 0.01294
Cl1 0.00051 0.00211 -0.00195
Cl2 0.00033 -0.00002 0.00070
Cl3 0.00022 0.00079 -0.00069
Cl4 -0.00012 -0.00050 0.00163
Cl5 -0.00033 0.00043 -0.00201
Cl6 -0.00121 0.00019 0.00117
Cl7 0.00012 0.00002 -0.00089
Cl8 0.00000 -0.00101 0.00172
Cl9 0.00015 0.00084 -0.00217
Cl10 0.00000 -0.00116 0.00052
Cl11 -0.00800 0.00149 -0.00545
Cl12 0.00002 -0.00143 0.00078
Cl13 -0.00135 0.00085 -0.00097
Cl14 -0.00020 -0.00122 0.00118
Cl15 0.00023 0.00139 0.00006
Cl16 0.00123 0.00206 0.01901
Cl17 0.00040 -0.00020 -0.00088
Cl18 0.00547 -0.00558 0.00372
Cl19 0.00007 0.00027 -0.00186
Cl20 -0.00014 -0.00087 0.00100
Cl21 -0.00009 0.00060 -0.00245
Cl22 -0.00086 -0.00293 0.00140
Cl23 -0.00422 0.00229 -0.00204
Cl24 0.00000 -0.00117 0.00074
Cl25 -0.00206 0.00498 0.00015
Cl26 0.00022 -0.00158 0.00081
Cl27 -0.00027 0.00113 -0.00076
Cl28 0.00181 0.00009 -0.00153
Cl29 -0.00028 0.00044 -0.00063
Cl30 -0.00911 -0.01305 0.00603
Cl31 0.00053 0.00019 -0.00168
Cl32 -0.00004 -0.00018 0.00097
Cl33 0.00093 0.00273 -0.00097
Cl34 0.00054 -0.00250 0.00204
Cl35 0.01911 0.03109 -0.07692
Cl36 0.00069 -0.00138 0.00474
Mn1 -0.00045 0.00032 0.00161
Mn2 0.00172 -0.00095 -0.00093
Mn3 0.01720 -0.00069 0.01649
Mn4 -0.00043 0.00061 0.00122
Ni1 -0.00042 -0.00088 -0.00047
Ni2 -0.00084 0.00038 -0.00063
Ni3 0.00032 0.00069 -0.00104
Ni4 -0.00019 -0.00045 -0.00007
Cu1 0.00203 -0.00035 0.00132
Cu2 -0.00067 0.00041 0.00044
Cu3 -0.00028 -0.00128 0.00084
Cu4 -0.02378 -0.00164 0.03123
Zn1 0.00154 -0.00115 0.00100
Zn2 -0.00080 0.00238 0.00152
Zn3 -0.00067 -0.01795 0.00313
Zn4 0.00002 -0.00024 0.00023
Zn5 0.00161 0.00052 -0.00054
Zn6 -0.00019 0.00104 0.00018

Cl35 moved by 0.00438 0.00620 -0.01294
Cl1 -0.00089 0.00082 0.00029
Cl2 -0.00007 -0.00047 0.00071
Cl3 -0.00052 0.00085 -0.00100
Cl4 -0.00011 -0.00078 0.00190
Cl5 -0.00047 0.00047 -0.00248
Cl6 -0.00015 -0.00054 0.00131
Cl7 0.00050 0.00005 -0.00189
Cl8 0.00034 -0.00062 0.00251
Cl9 0.00053 0.00090 -0.00205
Cl10 -0.00001 -0.00120 0.00056
Cl11 0.00786 -0.00033 0.00391
Cl12 -0.00035 -0.00152 0.00093
Cl13 -0.00050 0.00103 -0.00071
Cl14 0.00013 -0.00179 0.00074
Cl15 0.00047 0.00172 -0.00049
Cl16 -0.00351 -0.00239 -0.01657
Cl17 0.00027 -0.00004 -0.00135
Cl18 -0.00678 0.00456 -0.00025
Cl19 -0.00059 0.00029 -0.00222
Cl20 0.00028 -0.00065 0.00193
Cl21 -0.00014 0.00100 0.00034
Cl22 0.00093 -0.00011 -0.00059
Cl23 0.00356 0.00084 0.00053
Cl24 0.00025 -0.00121 0.00024
Cl25 0.00194 -0.00275 -0.00118
Cl26 0.00045 -0.00167 0.00038
Cl27 0.00037 0.00096 -0.00127
Cl28 -0.00149 -0.00072 0.00299
Cl29 0.00005 0.00070 -0.00140
Cl30 0.00879 0.01263 -0.00211
Cl31 0.00059 0.00023 -0.00221
Cl32 -0.00078 -0.00042 0.00201
Cl33 0.00113 -0.00262 -0.00214
Cl34 -0.00114 0.00017 0.00036
Cl35 -0.02064 -0.02814 0.07709
Cl36 0.00009 -0.00103 -0.00248
Mn1 -0.00075 0.00056 0.00118
Mn2 -0.00089 -0.00055 -0.00182
Mn3 -0.01500 -0.00051 -0.01890
Mn4 -0.00108 0.00026 0.00141
Ni1 -0.00006 -0.00051 -0.00093
Ni2 0.00022 0.00083 0.00029
Ni3 -0.00037 -0.00067 -0.00161
Ni4 -0.00117 -0.00066 0.00125
Cu1 -0.00040 -0.00078 -0.00311
Cu2 0.00105 0.00093 0.00150
Cu3 0.00106 0.00142 0.00055
Cu4 0.02442 0.00026 -0.03342
Zn1 0.00033 0.00063 -0.00282
Zn2 -0.00058 0.00266 0.00252
Zn3 0.00232 0.01638 -0.00547
Zn4 0.00045 0.00118 -0.00055
Zn5 0.00148 -0.00041 0.00162
Zn6 -0.00141 0.00077 0.00200

Cl36 moved by 0.01500 -0.00001 -0.00001
Cl1 0.00027 0.00211 -0.00129
Cl2 0.00110 0.00261 0.00269
Cl3 0.00004 0.00047 -0.00095
Cl4 -0.00022 -0.00078 0.00187
Cl5 0.00222 -0.00704 0.00096
Cl6 -0.00074 -0.00015 0.00137
Cl7 -0.01088 0.00080 -0.00285
Cl8 0.00049 -0.00049 0.00231
Cl9 0.00012 0.00102 -0.00240
Cl10 0.00079 -0.00127 0.00055
Cl11 -0.00022 0.00060 -0.00102
Cl12 0.02114 -0.00341 -0.00220
Cl13 -0.00081 0.00110 -0.00071
Cl14 0.00075 -0.00116 0.00082
Cl15 0.00076 0.00198 0.00002
Cl16 -0.00088 0.00017 0.00126
Cl17 0.00158 -0.00043 -0.00122
Cl18 -0.00056 -0.00065 0.00197
Cl19 -0.00088 0.00066 -0.00168
Cl20 -0.00006 -0.00085 0.00172
Cl21 -0.00033 0.00098 -0.00078
Cl22 0.00210 0.00257 0.00298
Cl23 -0.00034 0.00150 -0.00054
Cl24 0.01259 -0.00044 0.00101
Cl25 0.00031 0.00014 0.00021
Cl26 0.00293 -0.00857 -0.00427
Cl27 -0.00048 0.00106 -0.00077
Cl28 0.00023 -0.00043 0.00035
Cl29 0.00533 0.01182 -0.00569
Cl30 -0.00039 -0.00049 0.00195
Cl31 0.00026 0.00013 -0.00212
Cl32 -0.00029 -0.00057 0.00137
Cl33 0.00126 0.00023 -0.00161
Cl34 0.00106 -0.00507 -0.00105
Cl35 -0.00049 0.00151 -0.00070
Cl36 -0.08025 0.00045 -0.00643
Mn1 0.00127 -0.00014 0.00189
Mn2 0.00037 -0.00056 -0.00134
Mn3 0.00118 -0.00060 -0.00135
Mn4 -0.00218 0.00033 0.00245
Ni1 -0.00070 -0.00089 -0.00085
Ni2 -0.00199 0.00285 0.00039
Ni3 0.00024 -0.00130 -0.00156
Ni4 -0.00329 -0.00211 -0.00033
Cu1 0.00077 -0.00078 -0.00085
Cu2 0.03026 -0.00059 0.02181
Cu3 -0.00005 -0.00073 0.00032
Cu4 -0.00027 -0.00072 0.00009
Zn1 0.00066 -0.00006 -0.00135
Zn2 -0.00549 0.00253 0.00238
Zn3 0.00113 -0.00081 -0.00147
Zn4 0.00071 0.00193 -0.00038
Zn5 0.00695 -0.00035 0.00001
Zn6 0.01291 0.00192 -0.00501

Cl36 moved by -0.01500 0.00001 0.00001
Cl1 -0.00061 0.00087 -0.00034
Cl2 -0.00084 -0.00310 -0.00128
Cl3 -0.00035 0.00119 -0.00073
Cl4 -0.00003 -0.00050 0.00164
Cl5 -0.00308 0.00797 -0.00544
Cl6 -0.00062 -0.00020 0.00111
Cl7 0.01153 -0.00077 -0.00013
Cl8 -0.00015 -0.00114 0.00192
Cl9 0.00056 0.00072 -0.00182
Cl10 -0.00080 -0.00109 0.00053
Cl11 0.00013 0.00057 -0.00059
Cl12 -0.02095 0.00044 0.00395
Cl13 -0.00104 0.00079 -0.00096
Cl14 -0.00081 -0.00183 0.00109
Cl15 -0.00005 0.00114 -0.00046
Cl16 -0.00134 -0.00043 0.00160
Cl17 -0.00093 0.00018 -0.00102
Cl18 -0.00070 -0.00040 0.00150
Cl19 0.00048 -0.00007 -0.00226
Cl20 0.00020 -0.00067 0.00122
Cl21 0.00009 0.00057 -0.00135
Cl22 -0.00199 -0.00560 -0.00224
Cl23 -0.00034 0.00162 -0.00093
Cl24 -0.01270 -0.00197 -0.00007
Cl25 -0.00048 0.00211 -0.00122
Cl26 -0.00228 0.00544 0.00552
Cl27 0.00058 0.00104 -0.00125
Cl28 0.00001 -0.00016 0.00114
Cl29 -0.00556 -0.01086 0.00371
Cl30 -0.00013 -0.00018 0.00208
Cl31 0.00091 0.00029 -0.00179
Cl32 -0.00053 -0.00002 0.00163
Cl33 0.00081 -0.00017 -0.00153
Cl34 -0.00171 0.00276 0.00343
Cl35 0.00053 0.00151 -0.00104
Cl36 0.08016 -0.00269 0.00540
Mn1 -0.00249 0.00104 0.00089
Mn2 0.00048 -0.00093 -0.00141
Mn3 0.00137 -0.00043 -0.00107
Mn4 0.00066 0.00053 0.00018
Ni1 0.00022 -0.00052 -0.00056
Ni2 0.00143 -0.00164 -0.00073
Ni3 -0.00029 0.00130 -0.00110
Ni4 0.00193 0.00102 0.00152
Cu1 0.00084 -0.00034 -0.00094
Cu2 -0.02810 0.00188 -0.01802
Cu3 0.00085 0.00085 0.00109
Cu4 -0.00096 -0.00033 -0.00048
Zn1 0.00124 -0.00046 -0.00048
Zn2 0.00411 0.00252 0.00167
Zn3 0.00057 -0.00118 -0.00110
Zn4 -0.00024 -0.00104 0.00003
Zn5 -0.00391 0.00044 0.00110
Zn6 -0.01568 -0.00007 0.00843

Cl36 moved by -0.00481 0.01421 0.00006
Cl1 0.00042 0.00224 -0.00143
Cl2 0.00219 0.00200 0.00296
Cl3 -0.00054 0.00143 -0.00075
Cl4 -0.00023 0.00010 0.00170
Cl5 -0.01043 0.01111 -0.01000
Cl6 -0.00064 -0.00014 0.00128
Cl7 0.00399 -0.00273 0.00160
Cl8 0.00039 -0.00040 0.00236
Cl9 0.00037 0.00108 -0.00149
Cl10 -0.00024 -0.00121 0.00058
Cl11 -0.00001 0.00058 -0.00069
Cl12 -0.00652 -0.00282 0.00133
Cl13 -0.00089 0.00114 -0.00077
Cl14 -0.00029 -0.00163 0.00091
Cl15 0.00050 0.00184 -0.00016
Cl16 -0.00099 0.00018 0.00130
Cl17 0.00005 -0.00070 -0.00113
Cl18 -0.00061 -0.00049 0.00169
Cl19 0.00071 -0.00158 -0.00189
Cl20 0.00004 -0.00022 0.00162
Cl21 -0.00016 0.00102 -0.00079
Cl22 0.00434 0.00165 0.00371
Cl23 -0.00036 0.00155 -0.00075
Cl24 -0.00453 -0.00283 0.00020
Cl25 -0.00102 0.00263 -0.00147
Cl26 -0.00527 0.00699 0.00749
Cl27 0.00022 0.00171 -0.00080
Cl28 -0.00005 0.00022 0.00102
Cl29 0.00804 0.00395 -0.00649
Cl30 -0.00034 -0.00020 0.00202
Cl31 0.00066 -0.00043 -0.00204
Cl32 -0.00068 0.00038 0.00180
Cl33 0.00109 0.00001 -0.00136
Cl34 -0.00565 0.00559 0.00636
Cl35 0.00022 0.00141 -0.00115
Cl36 0.02757 -0.05130 0.01041
Mn1 -0.00158 -0.00051 -0.00082
Mn2 0.00046 -0.00120 -0.00133
Mn3 0.00136 -0.00066 -0.00109
Mn4 0.00096 0.00042 -0.00046
Ni1 -0.00007 -0.00123 -0.00098
Ni2 0.00230 0.00069 -0.00101
Ni3 -0.00019 -0.00095 -0.00160
Ni4 -0.00175 0.00050 0.00021
Cu1 0.00053 -0.00058 -0.00074
Cu2 -0.01400 0.00955 -0.00877
Cu3 -0.00029 0.00033 -0.00020
Cu4 -0.00081 -0.00053 -0.00016
Zn1 0.00137 -0.00055 -0.00061
Zn2 0.00032 0.00338 0.00206
Zn3 0.00071 -0.00152 -0.00085
Zn4 0.00021 -0.00218 -0.00046
Zn5 -0.00006 0.00780 -0.00037
Zn6 -0.00078 0.00509 0.00005

Cl36 moved by 0.00481 -0.01421 -0.00006
Cl1 -0.00074 0.00074 -0.00021
Cl2 -0.00190 -0.00250 -0.00152
Cl3 0.00023 0.00021 -0.00093
Cl4 -0.00002 -0.00139 0.00183
Cl5 0.00991 -0.01047 0.00577
Cl6 -0.00072 -0.00020 0.00121
Cl7 -0.00336 0.00275 -0.00459
Cl8 -0.00004 -0.00122 0.00188
Cl9 0.00031 0.00065 -0.00273
Cl10 0.00024 -0.00115 0.00050
Cl11 -0.00008 0.00060 -0.00092
Cl12 0.00616 -0.00007 0.00041
Cl13 -0.00097 0.00074 -0.00090
Cl14 0.00022 -0.00138 0.00100
Cl15 0.00021 0.00128 -0.00027
Cl16 -0.00123 -0.00045 0.00155
Cl17 0.00061 0.00047 -0.00110
Cl18 -0.00065 -0.00055 0.00177
Cl19 -0.00122 0.00216 -0.00216
Cl20 0.00010 -0.00129 0.00131
Cl21 -0.00008 0.00052 -0.00134
Cl22 -0.00429 -0.00464 -0.00299
Cl23 -0.00032 0.00158 -0.00072
Cl24 0.00479 0.00044 0.00078
Cl25 0.00082 -0.00036 0.00044
Cl26 0.00578 -0.01006 -0.00613
Cl27 -0.00013 0.00042 -0.00121
Cl28 0.00030 -0.00081 0.00048
Cl29 -0.00838 -0.00277 0.00453
Cl30 -0.00018 -0.00047 0.00202
Cl31 0.00046 0.00084 -0.00185
Cl32 -0.00013 -0.00098 0.00119
Cl33 0.00098 0.00003 -0.00178
Cl34 0.00518 -0.00804 -0.00414
Cl35 -0.00018 0.00161 -0.00062
Cl36 -0.02679 0.05057 -0.00846
Mn1 0.00036 0.00144 0.00360
Mn2 0.00039 -0.00030 -0.00143
Mn3 0.00119 -0.00037 -0.00133
Mn4 -0.00246 0.00045 0.00309
Ni1 -0.00042 -0.00017 -0.00044
Ni2 -0.00292 0.00050 0.00068
Ni3 0.00014 0.00094 -0.00107
Ni4 0.00037 -0.00161 0.00097
Cu1 0.00108 -0.00055 -0.00105
Cu2 0.01444 -0.00814 0.01070
Cu3 0.00109 -0.00017 0.00161
Cu4 -0.00043 -0.00053 -0.00022
Zn1 0.00054 0.00002 -0.00123
Zn2 -0.00168 0.00167 0.00201
Zn3 0.00100 -0.00047 -0.00172
Zn4 0.00027 0.00311 0.00011
Zn5 0.00305 -0.00928 0.00144
Zn6 -0.00093 -0.00334 0.00219

Cl36 moved by -0.00438 -0.00620 0.01294
Cl1 -0.00107 0.00040 0.00012
Cl2 -0.00005 -0.00040 -0.00031
Cl3 -0.00030 0.00075 -0.00120
Cl4 0.00005 -0.00069 0.00196
Cl5 0.00538 -0.00599 0.00009
Cl6 -0.00062 -0.00023 0.00138
Cl7 0.00427 0.00386 0.02199
Cl8 0.00009 -0.00100 0.00238
Cl9 0.00018 0.00105 -0.00197
Cl10 -0.00019 -0.00128 0.00037
Cl11 -0.00014 0.00060 -0.00076
Cl12 -0.00477 -0.00069 -0.00263
Cl13 -0.00092 0.00093 -0.00089
Cl14 -0.00020 -0.00157 0.00092
Cl15 0.00023 0.00131 -0.00061
Cl16 -0.00123 -0.00033 0.00197
Cl17 -0.00002 0.00025 -0.00132
Cl18 -0.00057 -0.00048 0.00195
Cl19 0.00000 0.00101 -0.00399
Cl20 0.00037 -0.00081 0.00158
Cl21 0.00019 0.00100 -0.00103
Cl22 0.00041 -0.00061 -0.00063
Cl23 -0.00022 0.00162 -0.00062
Cl24 -0.00296 -0.00085 -0.00078
Cl25 0.00067 0.00006 0.00023
Cl26 -0.00079 0.00205 0.00139
Cl27 0.00031 0.00100 -0.00150
Cl28 -0.00002 -0.00031 0.00097
Cl29 -0.00985 -0.01259 0.00390
Cl30 -0.00029 -0.00040 0.00229
Cl31 0.00095 0.00044 -0.00238
Cl32 -0.00068 -0.00021 0.00168
Cl33 0.00093 0.00006 -0.00148
Cl34 -0.00163 0.00196 0.00164
Cl35 -0.00010 0.00143 0.00255
Cl36 0.01850 0.02763 -0.08303
Mn1 -0.00116 -0.00126 0.00203
Mn2 0.00047 -0.00082 -0.00182
Mn3 0.00082 -0.00078 -0.00187
Mn4 -0.00031 0.00044 0.00118
Ni1 0.00007 -0.00018 -0.00044
Ni2 -0.00008 0.00013 0.00121
Ni3 -0.00018 -0.00026 -0.00105
Ni4 0.00043 -0.00062 0.00260
Cu1 0.00120 -0.00048 -0.00146
Cu2 0.01360 -0.00282 0.03046
Cu3 0.00060 0.00006 0.00106
Cu4 -0.00001 -0.00052 -0.00087
Zn1 0.00043 -0.00045 -0.00141
Zn2 0.00010 0.00227 0.00276
Zn3 0.00099 -0.00060 -0.00212
Zn4 0.00004 -0.00003 0.00023
Zn5 -0.00060 -0.01216 0.00430
Zn6 -0.02231 -0.00091 0.02098

Cl36 moved by 0.00438 0.00620 -0.01294
Cl1 0.00077 0.00262 -0.00178
Cl2 0.00030 -0.00012 0.00171
Cl3 -0.00001 0.00091 -0.00048
Cl4 -0.00031 -0.00061 0.00156
Cl5 -0.00614 0.00685 -0.00459
Cl6 -0.00074 -0.00012 0.00111
Cl7 -0.00352 -0.00369 -0.02419
Cl8 0.00026 -0.00061 0.00185
Cl9 0.00049 0.00069 -0.00225
Cl10 0.00019 -0.00107 0.00071
Cl11 0.00006 0.00057 -0.00086
Cl12 0.00438 -0.00226 0.00439
Cl13 -0.00093 0.00095 -0.00078
Cl14 0.00014 -0.00144 0.00099
Cl15 0.00048 0.00181 0.00017
Cl16 -0.00100 0.00006 0.00088
Cl17 0.00069 -0.00049 -0.00091
Cl18 -0.00069 -0.00056 0.00151
Cl19 -0.00047 -0.00044 -0.00008
Cl20 -0.00023 -0.00070 0.00135
Cl21 -0.00042 0.00055 -0.00110
Cl22 -0.00027 -0.00234 0.00143
Cl23 -0.00046 0.00149 -0.00085
Cl24 0.00326 -0.00153 0.00176
Cl25 -0.00086 0.00220 -0.00124
Cl26 0.00147 -0.00534 -0.00022
Cl27 -0.00022 0.00110 -0.00051
Cl28 0.00027 -0.00028 0.00052
Cl29 0.00938 0.01341 -0.00583
Cl30 -0.00023 -0.00026 0.00173
Cl31 0.00021 -0.00003 -0.00154
Cl32 -0.00013 -0.00037 0.00131
Cl33 0.00114 -0.00002 -0.00166
Cl34 0.00098 -0.00425 0.00078
Cl35 0.00013 0.00160 -0.00448
Cl36 -0.01672 -0.02986 0.08326
Mn1 -0.00003 0.00217 0.00078
Mn2 0.00038 -0.00067 -0.00092
Mn3 0.00174 -0.00025 -0.00055
Mn4 -0.00123 0.00043 0.00147
Ni1 -0.00055 -0.00124 -0.00098
Ni2 -0.00050 0.00108 -0.00155
Ni3 0.00013 0.00024 -0.00162
Ni4 -0.00181 -0.00051 -0.00141
Cu1 0.00040 -0.00065 -0.00032
Cu2 -0.01265 0.00432 -0.02823
Cu3 0.00018 0.00009 0.00035
Cu4 -0.00124 -0.00053 0.00050
Zn1 0.00148 -0.00007 -0.00042
Zn2 -0.00151 0.00277 0.00130
Zn3 0.00072 -0.00141 -0.00043
Zn4 0.00044 0.00092 -0.00058
Zn5 0.00370 0.01192 -0.00337
Zn6 0.01905 0.00295 -0.01767

Mn1 moved by 0.01500 -0.00001 -0.00001
Cl1 -0.00020 0.00130 -0.00022
Cl2 0.02914 0.00428 -0.02940
Cl3 0.00022 0.00087 -0.00066
Cl4 0.00521 -0.00101 0.00202
Cl5 0.00001 0.00058 -0.00222
Cl6 -0.00039 0.00030 0.00144
Cl7 0.00511 -0.00070 -0.00137
Cl8 0.00075 -0.00099 0.00238
Cl9 0.01646 0.00569 -0.02149
Cl10 -0.00001 -0.00141 0.00116
Cl11 -0.00151 0.00163 -0.00016
Cl12 -0.00086 -0.00028 0.00153
Cl13 -0.00096 0.00099 -0.00080
Cl14 -0.00384 -0.00081 0.00149
Cl15 0.00031 0.00107 0.00022
Cl16 -0.00317 -0.00224 0.00071
Cl17 -0.00013 -0.00015 -0.00094
Cl18 -0.00048 -0.00099 0.00132
Cl19 -0.00145 0.00239 -0.00132
Cl20 -0.00029 -0.00026 0.00092
Cl21 0.01922 -0.00298 0.02224
Cl22 0.00002 -0.00140 -0.00023
Cl23 0.00130 0.00168 -0.00079
Cl24 -0.00124 -0.00265 -0.00034
Cl25 -0.00011 0.00129 -0.00139
Cl26 0.01886 -0.00576 0.02149
Cl27 -0.00020 0.00152 -0.00159
Cl28 -0.00248 0.00169 0.00158
Cl29 0.00018 0.00051 -0.00122
Cl30 -0.00048 -0.00027 0.00225
Cl31 -0.00224 -0.00188 -0.00221
Cl32 -0.00057 -0.00065 0.00187
Cl33 -0.00329 -0.00041 -0.00240
Cl34 -0.00032 -0.00107 0.00109
Cl35 -0.00065 0.00021 -0.00156
Cl36 0.00225 -0.00159 0.00084
Mn1 -0.11426 -0.00246 0.00649
Mn2 0.00033 -0.01156 -0.00353
Mn3 -0.00049 0.01009 0.00074
Mn4 0.02052 0.00054 0.00080
Ni1 -0.00111 0.00041 -0.00155
Ni2 0.00018 -0.00025 -0.00039
Ni3 0.00028 -0.00043 -0.00110
Ni4 -0.00146 0.00096 0.00062
Cu1 0.00117 -0.00096 -0.00124
Cu2 -0.00169 -0.00713 -0.00041
Cu3 0.01499 -0.00069 0.00134
Cu4 0.00257 0.00014 -0.00006
Zn1 0.00138 -0.00103 -0.00055
Zn2 0.00326 0.00167 0.00203
Zn3 0.00007 0.00043 -0.00112
Zn4 0.00075 -0.00038 0.00030
Zn5 0.00170 -0.00038 0.00096
Zn6 -0.00237 0.01251 0.00245

Mn1 moved by -0.01500 0.00001 0.00001
Cl1 -0.00015 0.00167 -0.00139
Cl2 -0.02739 -0.00470 0.02906
Cl3 -0.00053 0.00077 -0.00102
Cl4 -0.00544 -0.00055 0.00154
Cl5 -0.00081 0.00032 -0.00229
Cl6 -0.00097 -0.00065 0.00106
Cl7 -0.00451 0.00103 -0.00147
Cl8 -0.00040 -0.00063 0.00185
Cl9 -0.01673 -0.00395 0.01851
Cl10 0.00000 -0.00095 -0.00008
Cl11 0.00141 -0.00046 -0.00146
Cl12 0.00053 -0.00266 0.00017
Cl13 -0.00089 0.00090 -0.00087
Cl14 0.00380 -0.00220 0.00043
Cl15 0.00039 0.00205 -0.00066
Cl16 0.00094 0.00196 0.00214
Cl17 0.00079 -0.00008 -0.00129
Cl18 -0.00077 -0.00005 0.00215
Cl19 0.00092 -0.00182 -0.00276
Cl20 0.00043 -0.00125 0.00201
Cl21 -0.01849 0.00457 -0.02305
Cl22 0.00008 -0.00157 0.00099
Cl23 -0.00197 0.00143 -0.00067
Cl24 0.00149 0.00027 0.00132
Cl25 -0.00005 0.00093 0.00041
Cl26 -0.01929 0.00241 -0.02164
Cl27 0.00030 0.00057 -0.00043
Cl28 0.00273 -0.00230 -0.00010
Cl29 -0.00042 0.00064 -0.00083
Cl30 -0.00003 -0.00040 0.00178
Cl31 0.00336 0.00232 -0.00167
Cl32 -0.00024 0.00006 0.00112
Cl33 0.00539 0.00046 -0.00075
Cl34 -0.00031 -0.00122 0.00129
Cl35 0.00068 0.00281 -0.00021
Cl36 -0.00150 -0.00081 0.00126
Mn1 0.11280 0.00333 -0.00318
Mn2 0.00057 0.01011 0.00077
Mn3 0.00298 -0.01108 -0.00318
Mn4 -0.02229 0.00031 0.00185
Ni1 0.00062 -0.00181 0.00014
Ni2 -0.00079 0.00145 0.00006
Ni3 -0.00033 0.00042 -0.00157
Ni4 0.00009 -0.00207 0.00058
Cu1 0.00045 -0.00016 -0.00056
Cu2 0.00205 0.00843 0.00238
Cu3 -0.01413 0.00083 0.00007
Cu4 -0.00380 -0.00119 -0.00031
Zn1 0.00052 0.00050 -0.00129
Zn2 -0.00464 0.00337 0.00202
Zn3 0.00164 -0.00242 -0.00145
Zn4 -0.00027 0.00129 -0.00064
Zn5 0.00139 0.00047 0.00015
Zn6 0.00080 -0.01073 -0.00025

Mn1 moved by -0.00481 0.01421 0.00006
Cl1 -0.00032 0.00147 -0.00089
Cl2 -0.00757 0.00093 0.00953
Cl3 -0.00020 0.00037 -0.00035
Cl4 -0.00263 0.03004 -0.00628
Cl5 0.00076 -0.00187 -0.00263
Cl6 0.00056 -0.00219 0.00028
Cl7 -0.00085 0.02711 -0.00969
Cl8 -0.00011 -0.00110 0.00246
Cl9 -0.00377 0.00345 0.00461
Cl10 -0.00017 -0.00124 0.00031
Cl11 0.00066 0.00017 -0.00141
Cl12 0.00008 -0.00215 0.00086
Cl13 -0.00077 0.00056 -0.00106
Cl14 0.00096 -0.00087 0.00090
Cl15 0.00019 0.00163 -0.00035
Cl16 -0.00192 0.00094 0.00149
Cl17 0.00024 -0.00119 -0.00098
Cl18 -0.00162 -0.00207 0.00063
Cl19 0.00245 0.00046 -0.00164
Cl20 0.00029 -0.00110 0.00142
Cl21 -0.00697 0.00572 -0.00747
Cl22 -0.00013 -0.00177 0.00010
Cl23 -0.00072 0.00033 -0.00340
Cl24 0.00018 -0.00073 0.00065
Cl25 -0.00014 0.00087 -0.00076
Cl26 -0.00527 0.00356 -0.00427
Cl27 0.00028 0.00073 -0.00107
Cl28 0.00249 -0.00033 0.00032
Cl29 -0.00126 -0.00116 -0.00235
Cl30 -0.00049 -0.00092 0.00244
Cl31 -0.00030 0.00141 -0.00201
Cl32 -0.00053 -0.00022 0.00147
Cl33 0.00238 0.00086 -0.00104
Cl34 -0.00001 -0.00166 0.00103
Cl35 -0.00031 0.00165 -0.00113
Cl36 -0.00078 -0.00225 -0.00149
Mn1 0.03310 -0.06934 -0.01322
Mn2 -0.00984 0.00463 0.00875
Mn3 0.01255 -0.00173 0.00773
Mn4 -0.00727 -0.00277 -0.00026
Ni1 0.00124 -0.00120 -0.00097
Ni2 -0.00107 0.00213 -0.00010
Ni3 -0.00055 0.00052 -0.00151
Ni4 0.00085 -0.00092 0.00110
Cu1 0.00000 0.00035 -0.00074
Cu2 -0.00791 0.00546 0.00839
Cu3 -0.00396 -0.00229 -0.00064
Cu4 -0.00163 -0.00047 0.00089
Zn1 0.00025 0.00177 -0.00014
Zn2 -0.00260 0.00336 0.00355
Zn3 0.00238 -0.00115 -0.00082
Zn4 -0.00071 0.00108 -0.00058
Zn5 0.00083 0.00224 0.00143
Zn6 0.00967 -0.00111 0.00894

Mn1 moved by 0.00481 -0.01421 -0.00006
Cl1 -0.00002 0.00149 -0.00074
Cl2 0.00768 -0.00132 -0.00800
Cl3 -0.00010 0.00128 -0.00133
Cl4 0.00240 -0.02866 0.00985
Cl5 -0.00157 0.00278 -0.00185
Cl6 -0.00192 0.00184 0.00219
Cl7 0.00144 -0.02960 0.00686
Cl8 0.00045 -0.00052 0.00177
Cl9 0.00453 -0.00175 -0.00890
Cl10 0.00017 -0.00112 0.00078
Cl11 -0.00074 0.00101 -0.00021
Cl12 -0.00039 -0.00080 0.00083
Cl13 -0.00108 0.00132 -0.00063
Cl14 -0.00103 -0.00215 0.00101
Cl15 0.00052 0.00149 -0.00009
Cl16 -0.00031 -0.00119 0.00136
Cl17 0.00042 0.00095 -0.00125
Cl18 0.00035 0.00102 0.00282
Cl19 -0.00300 0.00007 -0.00244
Cl20 -0.00015 -0.00042 0.00151
Cl21 0.00659 -0.00405 0.00521
Cl22 0.00023 -0.00120 0.00067
Cl23 0.00004 0.00280 0.00191
Cl24 0.00007 -0.00166 0.00032
Cl25 -0.00002 0.00136 -0.00023
Cl26 0.00611 -0.00692 0.00563
Cl27 -0.00019 0.00137 -0.00096
Cl28 -0.00222 -0.00024 0.00116
Cl29 0.00104 0.00232 0.00032
Cl30 -0.00002 0.00026 0.00159
Cl31 0.00144 -0.00101 -0.00189
Cl32 -0.00029 -0.00037 0.00153
Cl33 -0.00030 -0.00080 -0.00209
Cl34 -0.00062 -0.00062 0.00136
Cl35 0.00035 0.00138 -0.00065
Cl36 0.00154 -0.00016 0.00363
Mn1 -0.03422 0.07004 0.01588
Mn2 0.01057 -0.00612 -0.01137
Mn3 -0.00990 0.00066 -0.01008
Mn4 0.00581 0.00360 0.00290
Ni1 -0.00173 -0.00021 -0.00044
Ni2 0.00048 -0.00091 -0.00024
Ni3 0.00050 -0.00052 -0.00115
Ni4 -0.00223 -0.00019 0.00008
Cu1 0.00160 -0.00148 -0.00104
Cu2 0.00840 -0.00414 -0.00652
Cu3 0.00469 0.00246 0.00205
Cu4 0.00039 -0.00060 -0.00126
Zn1 0.00165 -0.00228 -0.00168
Zn2 0.00123 0.00171 0.00050
Zn3 -0.00068 -0.00083 -0.00173
Zn4 0.00118 -0.00017 0.00024
Zn5 0.00225 -0.00216 -0.00034
Zn6 -0.01139 0.00298 -0.00682

Mn1 moved by -0.00438 -0.00620 0.01294
Cl1 0.00024 0.00163 -0.00172
Cl2 -0.02523 -0.00537 0.03217
Cl3 -0.00017 0.00152 -0.00196
Cl4 -0.00143 -0.01364 0.00841
Cl5 -0.00092 0.00114 -0.00178
Cl6 -0.00125 0.00000 0.00169
Cl7 -0.00101 -0.01251 0.00453
Cl8 0.00006 -0.00011 0.00073
Cl9 -0.01922 -0.00517 0.02745
Cl10 0.00023 -0.00102 -0.00037
Cl11 0.00122 -0.00071 -0.00130
Cl12 0.00051 -0.00251 0.00031
Cl13 -0.00095 0.00111 -0.00113
Cl14 0.00168 -0.00227 0.00130
Cl15 0.00058 0.00193 -0.00102
Cl16 -0.00058 -0.00054 0.00273
Cl17 0.00057 0.00008 -0.00118
Cl18 -0.00037 -0.00023 0.00229
Cl19 -0.00049 -0.00091 -0.00140
Cl20 -0.00014 -0.00053 0.00120
Cl21 0.00705 -0.00158 0.01251
Cl22 -0.00004 -0.00148 0.00001
Cl23 -0.00102 0.00018 -0.00019
Cl24 -0.00019 -0.00215 0.00026
Cl25 -0.00022 0.00116 -0.00099
Cl26 0.00872 -0.00438 0.01594
Cl27 -0.00025 0.00133 -0.00132
Cl28 0.00097 -0.00158 0.00201
Cl29 0.00019 0.00104 -0.00035
Cl30 -0.00018 -0.00029 0.00180
Cl31 0.00120 -0.00003 0.00000
Cl32 -0.00001 0.00021 0.00063
Cl33 0.00226 0.00001 -0.00042
Cl34 -0.00049 -0.00098 0.00080
Cl35 -0.00006 0.00098 -0.00095
Cl36 0.00051 -0.00245 0.00214
Mn1 0.03768 0.02050 -0.06893
Mn2 0.00310 0.01017 -0.00441
Mn3 -0.00115 0.00331 -0.00559
Mn4 -0.00784 0.00023 -0.01074
Ni1 -0.00147 -0.00129 0.00169
Ni2 -0.00047 0.00019 0.00021
Ni3 0.00067 -0.00003 0.00025
Ni4 -0.00097 -0.00046 0.00094
Cu1 0.00065 -0.00100 -0.00034
Cu2 0.00338 0.00732 -0.00199
Cu3 -0.00385 0.00073 -0.01098
Cu4 -0.00162 -0.00021 -0.00110
Zn1 0.00146 0.00011 -0.00074
Zn2 -0.00142 0.00360 0.00082
Zn3 0.00043 -0.00119 -0.00083
Zn4 0.00083 0.00036 0.00165
Zn5 0.00205 0.00022 0.00051
Zn6 -0.00327 0.00559 -0.00321

Mn1 moved by 0.00438 0.00620 -0.01294
Cl1 -0.00058 0.00134 0.00010
Cl2 0.02748 0.00475 -0.03220
Cl3 -0.00013 0.00011 0.00028
Cl4 0.00112 0.01252 -0.00474
Cl5 0.00012 -0.00023 -0.00272
Cl6 -0.00011 -0.00034 0.00080
Cl7 0.00167 0.01240 -0.00746
Cl8 0.00027 -0.00150 0.00349
Cl9 0.01827 0.00705 -0.03017
Cl10 -0.00024 -0.00134 0.00144
Cl11 -0.00130 0.00188 -0.00032
Cl12 -0.00083 -0.00043 0.00139
Cl13 -0.00091 0.00078 -0.00055
Cl14 -0.00177 -0.00074 0.00062
Cl15 0.00012 0.00119 0.00058
Cl16 -0.00164 0.00028 0.00012
Cl17 0.00009 -0.00032 -0.00106
Cl18 -0.00088 -0.00080 0.00118
Cl19 -0.00005 0.00148 -0.00270
Cl20 0.00028 -0.00099 0.00174
Cl21 -0.00706 0.00321 -0.01465
Cl22 0.00014 -0.00150 0.00076
Cl23 0.00033 0.00294 -0.00128
Cl24 0.00044 -0.00024 0.00072
Cl25 0.00006 0.00107 0.00000
Cl26 -0.00828 0.00102 -0.01474
Cl27 0.00034 0.00077 -0.00071
Cl28 -0.00071 0.00098 -0.00050
Cl29 -0.00042 0.00011 -0.00170
Cl30 -0.00033 -0.00037 0.00224
Cl31 -0.00008 0.00045 -0.00388
Cl32 -0.00080 -0.00080 0.00237
Cl33 -0.00017 0.00004 -0.00269
Cl34 -0.00013 -0.00131 0.00158
Cl35 0.00011 0.00205 -0.00082
Cl36 0.00025 0.00005 -0.00003
Mn1 -0.03925 -0.01966 0.07167
Mn2 -0.00222 -0.01160 0.00162
Mn3 0.00367 -0.00438 0.00313
Mn4 0.00631 0.00063 0.01331
Ni1 0.00099 -0.00011 -0.00310
Ni2 -0.00014 0.00105 -0.00053
Ni3 -0.00070 0.00003 -0.00290
Ni4 -0.00040 -0.00064 0.00026
Cu1 0.00097 -0.00014 -0.00146
Cu2 -0.00300 -0.00600 0.00397
Cu3 0.00466 -0.00059 0.01243
Cu4 0.00038 -0.00085 0.00071
Zn1 0.00044 -0.00064 -0.00110
Zn2 0.00003 0.00144 0.00324
Zn3 0.00127 -0.00081 -0.00174
Zn4 -0.00037 0.00055 -0.00200
Zn5 0.00104 -0.00013 0.00060
Zn6 0.00167 -0.00372 0.00542

Mn2 moved by 0.01500 -0.00001 -0.00001
Cl1 -0.00088 0.00267 -0.00013
Cl2 -0.00132 0.00080 0.00136
Cl3 -0.00012 0.00054 -0.00018
Cl4 0.01691 0.00417 -0.01881
Cl5 0.00029 0.00030 -0.00190
Cl6 0.00414 -0.00122 0.00135
Cl7 0.00059 0.00052 -0.00121
Cl8 0.00052 -0.00071 0.00214
Cl9 0.00564 0.00075 -0.00189
Cl10 0.00031 -0.00115 0.00067
Cl11 0.02780 0.00487 -0.02954
Cl12 -0.00019 -0.00165 0.00143
Cl13 0.00078 0.00057 -0.00102
Cl14 -0.00068 -0.00279 0.00028
Cl15 0.00037 0.00165 -0.00028
Cl16 -0.00545 -0.00057 0.00060
Cl17 0.00024 -0.00045 -0.00079
Cl18 -0.00340 -0.00262 0.00146
Cl19 -0.00049 0.00035 -0.00181
Cl20 0.00030 -0.00085 0.00127
Cl21 -0.00273 0.00278 -0.00021
Cl22 -0.00035 -0.00109 -0.00015
Cl23 0.01958 -0.00232 0.02185
Cl24 0.00010 -0.00104 -0.00042
Cl25 -0.00155 -0.00041 -0.00136
Cl26 0.00198 -0.00149 0.00054
Cl27 0.00011 0.00110 -0.00161
Cl28 0.01848 -0.00407 0.02269
Cl29 -0.00031 0.00104 -0.00159
Cl30 -0.00145 0.00176 0.00271
Cl31 0.00070 -0.00027 -0.00236
Cl32 -0.00096 -0.00036 0.00175
Cl33 -0.00101 -0.00205 -0.00227
Cl34 -0.00045 -0.00165 0.00174
Cl35 -0.00381 0.00218 -0.00034
Cl36 0.00033 -0.00118 0.00110
Mn1 -0.00075 -0.01040 -0.00075
Mn2 -0.11342 -0.00371 0.00319
Mn3 0.02283 -0.00043 -0.00172
Mn4 -0.00246 0.01099 0.00329
Ni1 0.00025 -0.00155 -0.00094
Ni2 -0.00120 0.00171 -0.00101
Ni3 0.00021 -0.00035 -0.00106
Ni4 -0.00022 -0.00131 0.00096
Cu1 -0.00102 -0.00818 -0.00221
Cu2 0.00057 0.00024 0.00063
Cu3 0.00357 0.00074 0.00082
Cu4 0.01392 -0.00127 0.00045
Zn1 -0.00061 0.01137 0.00034
Zn2 -0.00148 0.00393 0.00219
Zn3 0.00483 -0.00188 -0.00132
Zn4 -0.00052 0.00223 -0.00016
Zn5 0.00188 -0.00045 0.00081
Zn6 -0.00038 0.00018 0.00148

Mn2 moved by -0.01500 0.00001 0.00001
Cl1 0.00054 0.00029 -0.00149
Cl2 0.00159 -0.00129 0.00006
Cl3 -0.00019 0.00111 -0.00150
Cl4 -0.01621 -0.00546 0.02109
Cl5 -0.00109 0.00061 -0.00260
Cl6 -0.00549 0.00060 0.00118
Cl7 0.00002 -0.00045 -0.00159
Cl8 -0.00017 -0.00092 0.00211
Cl9 -0.00498 0.00126 -0.00236
Cl10 -0.00032 -0.00121 0.00041
Cl11 -0.02938 -0.00378 0.02968
Cl12 -0.00014 -0.00129 0.00026
Cl13 -0.00263 0.00131 -0.00065
Cl14 0.00062 -0.00021 0.00164
Cl15 0.00033 0.00147 -0.00015
Cl16 0.00319 0.00031 0.00227
Cl17 0.00042 0.00021 -0.00144
Cl18 0.00214 0.00156 0.00200
Cl19 -0.00004 0.00021 -0.00228
Cl20 -0.00015 -0.00065 0.00167
Cl21 0.00249 -0.00121 -0.00191
Cl22 0.00045 -0.00189 0.00091
Cl23 -0.01915 0.00555 -0.02197
Cl24 0.00015 -0.00135 0.00140
Cl25 0.00139 0.00263 0.00037
Cl26 -0.00131 -0.00176 0.00065
Cl27 -0.00001 0.00099 -0.00041
Cl28 -0.01919 0.00344 -0.02250
Cl29 0.00008 0.00011 -0.00045
Cl30 0.00093 -0.00245 0.00131
Cl31 0.00041 0.00068 -0.00154
Cl32 0.00014 -0.00023 0.00124
Cl33 0.00309 0.00211 -0.00086
Cl34 -0.00017 -0.00064 0.00064
Cl35 0.00382 0.00084 -0.00144
Cl36 0.00044 -0.00122 0.00101
Mn1 -0.00051 0.01124 0.00355
Mn2 0.11455 0.00223 -0.00649
Mn3 -0.02003 -0.00060 -0.00072
Mn4 0.00099 -0.01018 -0.00064
Ni1 -0.00073 0.00014 -0.00047
Ni2 0.00060 -0.00050 0.00067
Ni3 -0.00026 0.00034 -0.00161
Ni4 -0.00115 0.00020 0.00023
Cu1 0.00268 0.00708 0.00041
Cu2 -0.00017 0.00110 0.00132
Cu3 -0.00278 -0.00060 0.00057
Cu4 -0.01521 0.00022 -0.00083
Zn1 0.00246 -0.01185 -0.00218
Zn2 0.00010 0.00111 0.00187
Zn3 -0.00311 -0.00010 -0.00123
Zn4 0.00100 -0.00131 -0.00019
Zn5 0.00120 0.00054 0.00029
Zn6 -0.00124 0.00164 0.00072

Mn2 moved by -0.00481 0.01421 0.00006
Cl1 0.00001 0.00079 -0.00074
Cl2 0.00083 -0.00066 0.00011
Cl3 -0.00028 0.00079 -0.00104
Cl4 -0.00428 0.00198 0.00852
Cl5 -0.00068 0.00016 -0.00191
Cl6 -0.00178 0.02932 -0.00704
Cl7 0.00153 -0.00199 -0.00235
Cl8 0.00128 -0.00310 0.00169
Cl9 -0.00219 0.02918 -0.01021
Cl10 -0.00005 -0.00161 0.00099
Cl11 -0.00783 0.00162 0.00813
Cl12 -0.00030 -0.00149 0.00077
Cl13 -0.00210 -0.00007 -0.00337
Cl14 -0.00037 -0.00138 0.00071
Cl15 0.00066 0.00110 -0.00041
Cl16 0.00022 0.00070 0.00196
Cl17 0.00022 -0.00006 -0.00118
Cl18 -0.00152 0.00069 0.00169
Cl19 -0.00050 -0.00032 -0.00163
Cl20 -0.00118 -0.00253 0.00007
Cl21 0.00225 0.00072 -0.00148
Cl22 0.00025 -0.00187 0.00028
Cl23 -0.00611 0.00680 -0.00572
Cl24 0.00006 -0.00145 0.00024
Cl25 -0.00002 0.00159 -0.00033
Cl26 -0.00007 -0.00285 -0.00206
Cl27 -0.00009 0.00080 -0.00132
Cl28 -0.00660 0.00452 -0.00557
Cl29 0.00014 0.00025 -0.00104
Cl30 0.00251 -0.00008 0.00244
Cl31 -0.00043 -0.00132 -0.00305
Cl32 -0.00056 -0.00142 0.00164
Cl33 0.00023 0.00107 -0.00151
Cl34 -0.00053 -0.00110 0.00106
Cl35 0.00101 0.00216 -0.00095
Cl36 0.00057 -0.00160 0.00083
Mn1 -0.01076 0.00581 0.01140
Mn2 0.03412 -0.07036 -0.01596
Mn3 -0.00528 -0.00368 -0.00283
Mn4 0.01043 -0.00074 0.01020
Ni1 -0.00107 0.00079 -0.00064
Ni2 0.00119 0.00009 -0.00042
Ni3 -0.00067 0.00191 -0.00053
Ni4 -0.00158 -0.00002 0.00030
Cu1 -0.00730 0.00437 0.00654
Cu2 -0.00059 0.00158 0.00113
Cu3 -0.00061 0.00013 0.00178
Cu4 -0.00492 -0.00292 -0.00155
Zn1 0.01152 -0.00225 0.00697
Zn2 0.00084 0.00238 0.00249
Zn3 -0.00107 -0.00014 0.00028
Zn4 0.00199 0.00015 0.00044
Zn5 0.00097 0.00065 0.00034
Zn6 -0.00152 0.00291 0.00187

Mn2 moved by 0.00481 -0.01421 -0.00006
Cl1 -0.00036 0.00219 -0.00087
Cl2 -0.00057 0.00016 0.00130
Cl3 -0.00003 0.00086 -0.00065
Cl4 0.00395 -0.00323 -0.00493
Cl5 -0.00013 0.00076 -0.00258
Cl6 0.00045 -0.02713 0.00955
Cl7 -0.00092 0.00206 -0.00044
Cl8 -0.00093 0.00147 0.00253
Cl9 0.00285 -0.03012 0.00594
Cl10 0.00004 -0.00075 0.00008
Cl11 0.00789 -0.00056 -0.00987
Cl12 -0.00003 -0.00146 0.00094
Cl13 0.00025 0.00196 0.00166
Cl14 0.00031 -0.00164 0.00120
Cl15 0.00005 0.00202 -0.00003
Cl16 -0.00245 -0.00097 0.00090
Cl17 0.00045 -0.00018 -0.00105
Cl18 0.00025 -0.00171 0.00178
Cl19 -0.00003 0.00087 -0.00245
Cl20 0.00131 0.00100 0.00285
Cl21 -0.00251 0.00080 -0.00064
Cl22 -0.00014 -0.00111 0.00049
Cl23 0.00527 -0.00357 0.00408
Cl24 0.00019 -0.00093 0.00075
Cl25 -0.00014 0.00065 -0.00065
Cl26 0.00074 -0.00041 0.00328
Cl27 0.00018 0.00129 -0.00071
Cl28 0.00698 -0.00524 0.00719
Cl29 -0.00037 0.00091 -0.00100
Cl30 -0.00301 -0.00056 0.00158
Cl31 0.00156 0.00175 -0.00084
Cl32 -0.00026 0.00083 0.00135
Cl33 0.00185 -0.00104 -0.00163
Cl34 -0.00009 -0.00118 0.00132
Cl35 -0.00098 0.00088 -0.00082
Cl36 0.00019 -0.00081 0.00129
Mn1 0.00969 -0.00493 -0.00874
Mn2 -0.03334 0.06910 0.01335
Mn3 0.00777 0.00267 0.00040
Mn4 -0.01205 0.00164 -0.00764
Ni1 0.00058 -0.00220 -0.00075
Ni2 -0.00179 0.00112 0.00009
Ni3 0.00063 -0.00191 -0.00212
Ni4 0.00021 -0.00109 0.00090
Cu1 0.00883 -0.00548 -0.00825
Cu2 0.00101 -0.00024 0.00081
Cu3 0.00140 0.00003 -0.00038
Cu4 0.00376 0.00185 0.00117
Zn1 -0.00953 0.00167 -0.00873
Zn2 -0.00221 0.00266 0.00156
Zn3 0.00277 -0.00188 -0.00283
Zn4 -0.00151 0.00076 -0.00077
Zn5 0.00211 -0.00056 0.00076
Zn6 -0.00011 -0.00110 0.00031

Mn2 moved by -0.00438 -0.00620 0.01294
Cl1 0.00050 0.00046 -0.00136
Cl2 0.00138 -0.00155 0.00022
Cl3 0.00002 0.00098 -0.00185
Cl4 -0.01800 -0.00683 0.02976
Cl5 -0.00059 0.00115 -0.00373
Cl6 -0.00202 -0.01249 0.00730
Cl7 -0.00027 0.00020 -0.00096
Cl8 -0.00036 -0.00013 0.00258
Cl9 -0.00091 -0.01241 0.00439
Cl10 0.00002 -0.00049 -0.00048
Cl11 -0.02774 -0.00420 0.03250
Cl12 0.00025 -0.00133 -0.00005
Cl13 -0.00076 -0.00019 0.00027
Cl14 -0.00011 -0.00205 0.00089
Cl15 0.00017 0.00170 -0.00053
Cl16 0.00007 -0.00016 0.00255
Cl17 0.00066 0.00035 -0.00188
Cl18 0.00002 -0.00075 0.00365
Cl19 -0.00018 0.00032 -0.00227
Cl20 0.00050 -0.00024 0.00218
Cl21 0.00072 -0.00051 0.00018
Cl22 -0.00008 -0.00127 0.00014
Cl23 0.00843 -0.00098 0.01473
Cl24 0.00001 -0.00120 0.00004
Cl25 -0.00041 0.00005 -0.00078
Cl26 -0.00034 -0.00301 0.00114
Cl27 -0.00002 0.00110 -0.00146
Cl28 0.00704 -0.00274 0.01432
Cl29 -0.00048 0.00080 -0.00131
Cl30 -0.00047 -0.00157 0.00269
Cl31 0.00081 0.00048 -0.00140
Cl32 -0.00016 -0.00008 0.00142
Cl33 0.00157 -0.00037 -0.00026
Cl34 0.00002 -0.00063 0.00022
Cl35 0.00176 0.00077 -0.00056
Cl36 0.00035 -0.00098 0.00072
Mn1 0.00205 0.01129 -0.00161
Mn2 0.03925 0.01931 -0.07205
Mn3 -0.00580 -0.00072 -0.01320
Mn4 -0.00316 0.00429 -0.00303
Ni1 -0.00038 -0.00112 -0.00033
Ni2 -0.00154 0.00001 0.00221
Ni3 0.00040 0.00016 -0.00141
Ni4 -0.00014 -0.00053 0.00210
Cu1 0.00401 0.00590 -0.00391
Cu2 0.00004 0.00028 0.00153
Cu3 -0.00060 0.00040 -0.00020
Cu4 -0.00492 0.00011 -0.01194
Zn1 -0.00156 0.00431 -0.00525
Zn2 -0.00111 0.00235 0.00250
Zn3 0.00012 0.00007 -0.00250
Zn4 -0.00012 0.00050 0.00033
Zn5 0.00233 -0.00013 0.00247
Zn6 -0.00030 0.00130 0.00129

Mn2 moved by 0.00438 0.00620 -0.01294
Cl1 -0.00085 0.00251 -0.00026
Cl2 -0.00112 0.00105 0.00119
Cl3 -0.00033 0.00068 0.00018
Cl4 0.01937 0.00539 -0.02773
Cl5 -0.00021 -0.00024 -0.00075
Cl6 0.00061 0.01231 -0.00468
Cl7 0.00089 -0.00013 -0.00184
Cl8 0.00070 -0.00150 0.00167
Cl9 0.00163 0.01398 -0.00876
Cl10 -0.00004 -0.00186 0.00155
Cl11 0.02565 0.00551 -0.03266
Cl12 -0.00058 -0.00162 0.00175
Cl13 -0.00110 0.00208 -0.00195
Cl14 0.00004 -0.00097 0.00102
Cl15 0.00054 0.00143 0.00009
Cl16 -0.00232 -0.00011 0.00028
Cl17 0.00000 -0.00060 -0.00036
Cl18 -0.00128 -0.00030 -0.00020
Cl19 -0.00035 0.00023 -0.00182
Cl20 -0.00035 -0.00127 0.00076
Cl21 -0.00096 0.00207 -0.00232
Cl22 0.00018 -0.00171 0.00063
Cl23 -0.00888 0.00420 -0.01621
Cl24 0.00024 -0.00119 0.00094
Cl25 0.00026 0.00218 -0.00021
Cl26 0.00101 -0.00023 0.00006
Cl27 0.00012 0.00100 -0.00057
Cl28 -0.00703 0.00208 -0.01282
Cl29 0.00025 0.00035 -0.00073
Cl30 -0.00004 0.00089 0.00136
Cl31 0.00031 -0.00007 -0.00250
Cl32 -0.00066 -0.00050 0.00158
Cl33 0.00050 0.00042 -0.00287
Cl34 -0.00064 -0.00164 0.00217
Cl35 -0.00171 0.00225 -0.00122
Cl36 0.00042 -0.00143 0.00139
Mn1 -0.00328 -0.01045 0.00443
Mn2 -0.03802 -0.02077 0.06932
Mn3 0.00836 -0.00032 0.01085
Mn4 0.00166 -0.00339 0.00570
Ni1 -0.00009 -0.00030 -0.00109
Ni2 0.00094 0.00120 -0.00254
Ni3 -0.00045 -0.00017 -0.00126
Ni4 -0.00121 -0.00058 -0.00091
Cu1 -0.00238 -0.00701 0.00209
Cu2 0.00037 0.00107 0.00043
Cu3 0.00139 -0.00025 0.00161
Cu4 0.00367 -0.00115 0.01151
Zn1 0.00343 -0.00488 0.00339
Zn2 -0.00026 0.00270 0.00156
Zn3 0.00159 -0.00207 -0.00007
Zn4 0.00059 0.00040 -0.00067
Zn5 0.00074 0.00021 -0.00138
Zn6 -0.00132 0.00051 0.00090

Mn3 moved by 0.01500 -0.00001 -0.00001
Cl1 -0.00095 0.00005 -0.00156
Cl2 0.00212 -0.00036 0.00055
Cl3 -0.00016 0.00097 -0.00154
Cl4 0.01894 -0.00519 0.02315
Cl5 -0.00102 0.00094 -0.00303
Cl6 -0.00357 0.00188 0.00193
Cl7 0.00043 -0.00043 -0.00173
Cl8 -0.00006 -0.00081 0.00228
Cl9 -0.00215 -0.00126 -0.00254
Cl10 -0.00007 -0.00150 0.00080
Cl11 -0.00443 0.00016 -0.00172
Cl12 -0.00014 -0.00128 0.00080
Cl13 -0.00218 0.00221 -0.00019
Cl14 -0.00082 -0.00020 0.00170
Cl15 0.00042 0.00141 0.00029
Cl16 0.02676 0.00418 -0.02798
Cl17 0.00066 -0.00012 -0.00103
Cl18 0.00459 -0.00080 0.00194
Cl19 0.00007 0.00039 -0.00208
Cl20 0.00045 -0.00069 0.00153
Cl21 0.00470 -0.00054 -0.00109
Cl22 0.00044 -0.00154 0.00065
Cl23 0.01426 0.00615 -0.01857
Cl24 0.00018 -0.00143 0.00136
Cl25 0.00219 0.00132 -0.00046
Cl26 -0.00070 -0.00283 0.00001
Cl27 0.00001 0.00105 -0.00094
Cl28 -0.00369 0.00026 0.00127
Cl29 -0.00029 0.00005 -0.00048
Cl30 -0.00246 -0.00253 0.00147
Cl31 0.00017 0.00026 -0.00163
Cl32 -0.00006 -0.00027 0.00130
Cl33 0.00013 0.00215 -0.00082
Cl34 -0.00046 -0.00073 0.00060
Cl35 0.02040 -0.00183 0.02355
Cl36 0.00029 -0.00114 0.00052
Mn1 -0.00231 0.01168 0.00341
Mn2 0.02173 -0.00037 -0.00214
Mn3 -0.11134 -0.00223 -0.00015
Mn4 0.00297 -0.00029 0.00133
Ni1 -0.00107 0.00059 -0.00065
Ni2 0.00003 -0.00013 0.00035
Ni3 0.00019 -0.00070 -0.00163
Ni4 -0.00158 0.00061 -0.00016
Cu1 0.00426 0.00004 -0.00083
Cu2 0.00037 0.00018 0.00128
Cu3 -0.00138 -0.00773 -0.00090
Cu4 0.01383 -0.00114 0.00040
Zn1 0.00033 -0.01157 -0.00248
Zn2 -0.00014 0.00150 0.00167
Zn3 -0.00120 0.00979 0.00016
Zn4 0.00065 -0.00024 0.00016
Zn5 0.00219 -0.00041 0.00091
Zn6 -0.00155 0.00246 0.00099

Mn3 moved by -0.01500 0.00001 0.00001
Cl1 0.00061 0.00291 -0.00006
Cl2 -0.00187 -0.00013 0.00085
Cl3 -0.00015 0.00068 -0.00014
Cl4 -0.02034 0.00385 -0.02102
Cl5 0.00022 -0.00003 -0.00146
Cl6 0.00221 -0.00225 0.00055
Cl7 0.00018 0.00049 -0.00108
Cl8 0.00040 -0.00082 0.00195
Cl9 0.00284 0.00302 -0.00167
Cl10 0.00006 -0.00085 0.00028
Cl11 0.00438 0.00101 0.00009
Cl12 -0.00019 -0.00167 0.00090
Cl13 0.00033 -0.00033 -0.00149
Cl14 0.00076 -0.00280 0.00021
Cl15 0.00028 0.00171 -0.00072
Cl16 -0.02756 -0.00439 0.02913
Cl17 0.00000 -0.00012 -0.00120
Cl18 -0.00584 -0.00052 0.00156
Cl19 -0.00059 0.00016 -0.00201
Cl20 -0.00031 -0.00082 0.00141
Cl21 -0.00495 0.00236 -0.00108
Cl22 -0.00034 -0.00144 0.00012
Cl23 -0.01584 -0.00297 0.01827
Cl24 0.00007 -0.00096 -0.00039
Cl25 -0.00235 0.00089 -0.00052
Cl26 0.00137 -0.00042 0.00119
Cl27 0.00008 0.00105 -0.00108
Cl28 0.00397 -0.00085 0.00023
Cl29 0.00006 0.00110 -0.00156
Cl30 0.00194 0.00184 0.00255
Cl31 0.00095 0.00016 -0.00227
Cl32 -0.00076 -0.00031 0.00170
Cl33 0.00194 -0.00209 -0.00230
Cl34 -0.00017 -0.00156 0.00178
Cl35 -0.01938 0.00494 -0.02398
Cl36 0.00047 -0.00126 0.00159
Mn1 0.00116 -0.01083 -0.00062
Mn2 -0.02113 -0.00112 -0.00060
Mn3 0.11365 0.00105 -0.00169
Mn4 -0.00449 0.00114 0.00130
Ni1 0.00058 -0.00200 -0.00077
Ni2 -0.00063 0.00135 -0.00068
Ni3 -0.00023 0.00070 -0.00104
Ni4 0.00021 -0.00172 0.00135
Cu1 -0.00265 -0.00117 -0.00095
Cu2 0.00005 0.00116 0.00068
Cu3 0.00211 0.00785 0.00233
Cu4 -0.01500 0.00008 -0.00078
Zn1 0.00162 0.01109 0.00063
Zn2 -0.00124 0.00354 0.00239
Zn3 0.00285 -0.01173 -0.00274
Zn4 -0.00018 0.00115 -0.00051
Zn5 0.00090 0.00049 0.00019
Zn6 -0.00007 -0.00064 0.00120

Mn3 moved by -0.00481 0.01421 0.00006
Cl1 -0.00013 0.00191 -0.00066
Cl2 -0.00122 -0.00095 -0.00196
Cl3 -0.00034 0.00057 -0.00111
Cl4 -0.00680 0.00458 -0.00419
Cl5 -0.00023 0.00017 -0.00233
Cl6 0.00198 -0.00028 0.00076
Cl7 -0.00055 -0.00135 -0.00246
Cl8 -0.00011 -0.00150 0.00249
Cl9 -0.00053 0.00214 -0.00192
Cl10 -0.00013 -0.00114 0.00050
Cl11 0.00134 0.00135 -0.00028
Cl12 0.00006 -0.00198 0.00066
Cl13 -0.00061 0.00045 -0.00110
Cl14 0.00043 -0.00229 0.00082
Cl15 0.00019 0.00157 -0.00040
Cl16 -0.00847 0.00136 0.01035
Cl17 0.00032 -0.00050 -0.00069
Cl18 -0.00279 0.02997 -0.00626
Cl19 0.00068 -0.00165 -0.00253
Cl20 0.00149 -0.00318 0.00022
Cl21 -0.00126 0.02797 -0.00956
Cl22 -0.00002 -0.00187 0.00074
Cl23 -0.00502 0.00430 0.00653
Cl24 -0.00003 -0.00127 0.00023
Cl25 -0.00063 -0.00001 -0.00374
Cl26 -0.00008 -0.00159 0.00020
Cl27 0.00035 0.00058 -0.00136
Cl28 0.00127 0.00025 0.00068
Cl29 -0.00027 0.00074 -0.00112
Cl30 -0.00128 0.00081 0.00190
Cl31 0.00036 -0.00083 -0.00162
Cl32 -0.00166 -0.00219 0.00008
Cl33 0.00365 0.00009 -0.00132
Cl34 -0.00007 -0.00153 0.00115
Cl35 -0.00633 0.00618 -0.00689
Cl36 0.00033 -0.00139 0.00083
Mn1 0.00994 -0.00094 0.00937
Mn2 -0.00635 -0.00403 -0.00288
Mn3 0.03584 -0.07004 -0.01488
Mn4 -0.00263 0.00118 0.00256
Ni1 0.00134 -0.00103 -0.00018
Ni2 -0.00107 0.00115 -0.00050
Ni3 -0.00097 0.00118 -0.00099
Ni4 0.00075 -0.00119 0.00031
Cu1 -0.00030 -0.00029 0.00037
Cu2 -0.00023 0.00213 0.00162
Cu3 -0.00752 0.00431 0.00893
Cu4 -0.00504 -0.00299 -0.00177
Zn1 -0.00933 0.00529 0.00905
Zn2 -0.00182 0.00446 0.00201
Zn3 0.01222 -0.00274 0.00758
Zn4 -0.00037 0.00270 0.00099
Zn5 0.00086 0.00063 0.00027
Zn6 0.00078 0.00072 0.00149

Mn3 moved by 0.00481 -0.01421 -0.00006
Cl1 -0.00022 0.00107 -0.00096
Cl2 0.00148 0.00045 0.00340
Cl3 0.00003 0.00108 -0.00058
Cl4 0.00669 -0.00600 0.00784
Cl5 -0.00057 0.00074 -0.00217
Cl6 -0.00332 -0.00005 0.00171
Cl7 0.00117 0.00142 -0.00033
Cl8 0.00046 -0.00012 0.00174
Cl9 0.00122 -0.00042 -0.00230
Cl10 0.00013 -0.00122 0.00058
Cl11 -0.00142 -0.00017 -0.00133
Cl12 -0.00040 -0.00096 0.00104
Cl13 -0.00124 0.00145 -0.00057
Cl14 -0.00049 -0.00072 0.00107
Cl15 0.00052 0.00155 -0.00004
Cl16 0.00610 -0.00153 -0.00738
Cl17 0.00034 0.00027 -0.00154
Cl18 0.00158 -0.02841 0.00975
Cl19 -0.00120 0.00221 -0.00154
Cl20 -0.00135 0.00166 0.00269
Cl21 0.00102 -0.02904 0.00739
Cl22 0.00013 -0.00110 0.00001
Cl23 0.00438 -0.00123 -0.00802
Cl24 0.00028 -0.00112 0.00075
Cl25 0.00046 0.00224 0.00271
Cl26 0.00075 -0.00167 0.00099
Cl27 -0.00026 0.00151 -0.00067
Cl28 -0.00102 -0.00085 0.00081
Cl29 0.00005 0.00041 -0.00092
Cl30 0.00076 -0.00146 0.00213
Cl31 0.00076 0.00124 -0.00227
Cl32 0.00083 0.00159 0.00290
Cl33 -0.00161 -0.00006 -0.00181
Cl34 -0.00055 -0.00076 0.00123
Cl35 0.00620 -0.00304 0.00495
Cl36 0.00043 -0.00101 0.00129
Mn1 -0.01124 0.00188 -0.00665
Mn2 0.00726 0.00251 0.00012
Mn3 -0.03316 0.06903 0.01238
Mn4 0.00111 -0.00030 0.00008
Ni1 -0.00183 -0.00038 -0.00122
Ni2 0.00047 0.00006 0.00016
Ni3 0.00091 -0.00119 -0.00166
Ni4 -0.00212 0.00009 0.00088
Cu1 0.00191 -0.00085 -0.00215
Cu2 0.00064 -0.00080 0.00032
Cu3 0.00839 -0.00418 -0.00761
Cu4 0.00374 0.00196 0.00138
Zn1 0.01111 -0.00583 -0.01077
Zn2 0.00045 0.00059 0.00203
Zn3 -0.01041 0.00071 -0.01007
Zn4 0.00085 -0.00178 -0.00131
Zn5 0.00223 -0.00054 0.00084
Zn6 -0.00241 0.00109 0.00069

Mn3 moved by -0.00438 -0.00620 0.01294
Cl1 -0.00054 0.00083 -0.00099
Cl2 0.00028 -0.00149 0.00163
Cl3 -0.00029 0.00073 -0.00126
Cl4 0.00887 -0.00360 0.01770
Cl5 -0.00055 0.00070 -0.00262
Cl6 0.00044 -0.00156 0.00275
Cl7 0.00056 0.00025 -0.00084
Cl8 0.00044 -0.00076 0.00197
Cl9 0.00098 0.00069 -0.00035
Cl10 0.00028 -0.00084 -0.00015
Cl11 0.00119 0.00068 0.00040
Cl12 -0.00031 -0.00130 0.00054
Cl13 0.00038 -0.00056 -0.00136
Cl14 0.00067 -0.00269 0.00030
Cl15 0.00059 0.00160 -0.00100
Cl16 -0.02575 -0.00518 0.03230
Cl17 0.00036 0.00069 -0.00212
Cl18 -0.00202 -0.01355 0.00811
Cl19 -0.00090 0.00091 -0.00156
Cl20 -0.00062 -0.00002 0.00217
Cl21 -0.00162 -0.01143 0.00541
Cl22 -0.00008 -0.00080 -0.00076
Cl23 -0.01748 -0.00415 0.02631
Cl24 0.00039 -0.00095 -0.00072
Cl25 -0.00106 -0.00064 0.00043
Cl26 0.00028 -0.00239 0.00043
Cl27 -0.00009 0.00117 -0.00149
Cl28 0.00179 -0.00097 0.00107
Cl29 0.00017 0.00107 -0.00192
Cl30 0.00024 -0.00083 0.00346
Cl31 0.00081 0.00036 -0.00217
Cl32 -0.00013 0.00016 0.00221
Cl33 0.00081 -0.00115 -0.00092
Cl34 -0.00062 -0.00095 0.00090
Cl35 0.00739 -0.00062 0.01281
Cl36 0.00032 -0.00108 0.00071
Mn1 -0.00277 0.00492 -0.00258
Mn2 -0.00630 -0.00105 -0.01337
Mn3 0.03519 0.01856 -0.06928
Mn4 -0.00155 0.00155 0.00043
Ni1 -0.00064 -0.00064 -0.00035
Ni2 0.00020 0.00066 0.00130
Ni3 0.00003 -0.00015 -0.00098
Ni4 -0.00180 -0.00115 0.00286
Cu1 -0.00026 -0.00032 -0.00183
Cu2 0.00059 0.00074 0.00100
Cu3 0.00347 0.00714 -0.00247
Cu4 -0.00480 -0.00019 -0.01176
Zn1 0.00410 0.01101 -0.00490
Zn2 -0.00082 0.00190 0.00260
Zn3 -0.00171 0.00288 -0.00600
Zn4 0.00066 0.00109 -0.00015
Zn5 0.00221 -0.00004 0.00238
Zn6 -0.00100 0.00077 0.00171

Mn3 moved by 0.00438 0.00620 -0.01294
Cl1 0.00020 0.00214 -0.00063
Cl2 -0.00001 0.00100 -0.00022
Cl3 -0.00002 0.00092 -0.00043
Cl4 -0.00939 0.00221 -0.01419
Cl5 -0.00025 0.00021 -0.00188
Cl6 -0.00179 0.00120 -0.00025
Cl7 0.00005 -0.00020 -0.00196
Cl8 -0.00010 -0.00087 0.00227
Cl9 -0.00030 0.00105 -0.00386
Cl10 -0.00028 -0.00151 0.00124
Cl11 -0.00126 0.00050 -0.00200
Cl12 -0.00001 -0.00164 0.00116
Cl13 -0.00222 0.00244 -0.00032
Cl14 -0.00073 -0.00032 0.00160
Cl15 0.00012 0.00153 0.00057
Cl16 0.02546 0.00477 -0.03088
Cl17 0.00031 -0.00094 -0.00010
Cl18 0.00071 0.01268 -0.00449
Cl19 0.00037 -0.00036 -0.00253
Cl20 0.00076 -0.00149 0.00077
Cl21 0.00144 0.01281 -0.00767
Cl22 0.00018 -0.00217 0.00151
Cl23 0.01535 0.00748 -0.02643
Cl24 -0.00014 -0.00144 0.00169
Cl25 0.00088 0.00285 -0.00142
Cl26 0.00038 -0.00087 0.00076
Cl27 0.00018 0.00094 -0.00054
Cl28 -0.00157 0.00038 0.00043
Cl29 -0.00040 0.00008 -0.00013
Cl30 -0.00076 0.00016 0.00056
Cl31 0.00031 0.00005 -0.00173
Cl32 -0.00068 -0.00074 0.00079
Cl33 0.00125 0.00121 -0.00222
Cl34 -0.00001 -0.00134 0.00148
Cl35 -0.00714 0.00373 -0.01461
Cl36 0.00044 -0.00133 0.00139
Mn1 0.00159 -0.00398 0.00540
Mn2 0.00715 -0.00044 0.01054
Mn3 -0.03309 -0.01968 0.06697
Mn4 0.00002 -0.00069 0.00221
Ni1 0.00015 -0.00078 -0.00107
Ni2 -0.00082 0.00055 -0.00164
Ni3 -0.00007 0.00013 -0.00169
Ni4 0.00043 0.00004 -0.00167
Cu1 0.00186 -0.00082 0.00004
Cu2 -0.00019 0.00060 0.00095
Cu3 -0.00270 -0.00701 0.00391
Cu4 0.00358 -0.00087 0.01142
Zn1 -0.00218 -0.01148 0.00302
Zn2 -0.00057 0.00317 0.00147
Zn3 0.00339 -0.00491 0.00340
Zn4 -0.00018 -0.00017 -0.00020
Zn5 0.00090 0.00013 -0.00126
Zn6 -0.00062 0.00106 0.00049

Mn4 moved by 0.01500 -0.00001 -0.00001
Cl1 -0.00016 0.00168 -0.00086
Cl2 -0.00425 -0.00068 -0.00018
Cl3 -0.00022 0.00047 -0.00058
Cl4 -0.00263 -0.00280 0.00132
Cl5 -0.00064 0.00047 -0.00205
Cl6 -0.00055 -0.00064 0.00092
Cl7 -0.00254 0.00209 -0.00068
Cl8 -0.00033 -0.00032 0.00141
Cl9 0.02042 -0.00364 0.02051
Cl10 0.00003 -0.00105 -0.00011
Cl11 0.00196 0.00046 -0.00095
Cl12 -0.00099 -0.00291 0.00012
Cl13 -0.00104 0.00097 -0.00135
Cl14 0.01918 -0.00489 0.02390
Cl15 0.00013 0.00193 -0.00067
Cl16 -0.00203 0.00199 0.00217
Cl17 0.00065 -0.00009 -0.00126
Cl18 -0.00101 -0.00048 0.00206
Cl19 -0.00242 -0.00188 -0.00258
Cl20 0.00002 -0.00131 0.00197
Cl21 -0.00395 0.00134 -0.00057
Cl22 0.00003 -0.00145 0.00050
Cl23 -0.00136 0.00036 -0.00132
Cl24 0.00226 -0.00095 0.00052
Cl25 -0.00003 0.00086 0.00038
Cl26 0.01608 0.00295 -0.01863
Cl27 0.00036 0.00091 -0.00077
Cl28 0.00490 -0.00186 0.00077
Cl29 0.00026 0.00062 -0.00103
Cl30 0.00008 -0.00021 0.00199
Cl31 0.00577 0.00014 -0.00175
Cl32 -0.00005 -0.00027 0.00161
Cl33 0.02761 0.00432 -0.02939
Cl34 -0.00025 -0.00129 0.00177
Cl35 -0.00076 0.00279 -0.00016
Cl36 -0.00104 0.00012 0.00174
Mn1 0.02093 0.00080 0.00061
Mn2 -0.00133 0.01055 0.00065
Mn3 0.00501 -0.00122 -0.00119
Mn4 -0.11302 -0.00129 0.00250
Ni1 0.00009 -0.00145 -0.00019
Ni2 -0.00115 0.00191 -0.00011
Ni3 0.00055 -0.00044 -0.00106
Ni4 -0.00022 -0.00116 0.00082
Cu1 0.00097 -0.00105 -0.00059
Cu2 0.00370 0.00130 0.00105
Cu3 0.01477 -0.00058 0.00132
Cu4 -0.00234 -0.00826 -0.00181
Zn1 0.00022 0.00131 -0.00103
Zn2 -0.00272 0.01323 0.00343
Zn3 0.00141 -0.00202 -0.00166
Zn4 -0.00076 0.00175 -0.00109
Zn5 0.00182 -0.00069 0.00013
Zn6 -0.00142 -0.01041 -0.00052

Mn4 moved by -0.01500 0.00001 0.00001
Cl1 -0.00019 0.00129 -0.00076
Cl2 0.00448 0.00019 0.00160
Cl3 -0.00009 0.00118 -0.00110
Cl4 0.00237 0.00149 0.00220
Cl5 -0.00016 0.00045 -0.00244
Cl6 -0.00081 0.00029 0.00157
Cl7 0.00315 -0.00201 -0.00211
Cl8 0.00068 -0.00130 0.00282
Cl9 -0.01860 0.00543 -0.02334
Cl10 -0.00004 -0.00130 0.00118
Cl11 -0.00205 0.00070 -0.00066
Cl12 0.00066 -0.00003 0.00158
Cl13 -0.00081 0.00091 -0.00032
Cl14 -0.02022 0.00180 -0.02332
Cl15 0.00058 0.00119 0.00024
Cl16 -0.00020 -0.00227 0.00068
Cl17 0.00001 -0.00015 -0.00098
Cl18 -0.00026 -0.00057 0.00141
Cl19 0.00190 0.00246 -0.00150
Cl20 0.00012 -0.00020 0.00096
Cl21 0.00368 0.00021 -0.00157
Cl22 0.00007 -0.00152 0.00026
Cl23 0.00068 0.00276 -0.00015
Cl24 -0.00200 -0.00142 0.00044
Cl25 -0.00014 0.00137 -0.00137
Cl26 -0.01452 -0.00625 0.01866
Cl27 -0.00026 0.00118 -0.00126
Cl28 -0.00463 0.00100 0.00076
Cl29 -0.00049 0.00053 -0.00102
Cl30 -0.00060 -0.00045 0.00206
Cl31 -0.00466 0.00056 -0.00218
Cl32 -0.00077 -0.00031 0.00139
Cl33 -0.02696 -0.00434 0.02797
Cl34 -0.00037 -0.00100 0.00060
Cl35 0.00079 0.00023 -0.00162
Cl36 0.00180 -0.00252 0.00037
Mn1 -0.02188 0.00010 0.00217
Mn2 0.00212 -0.01199 -0.00341
Mn3 -0.00245 0.00019 -0.00122
Mn4 0.11174 0.00229 -0.00044
Ni1 -0.00058 0.00005 -0.00122
Ni2 0.00055 -0.00070 -0.00022
Ni3 -0.00059 0.00044 -0.00160
Ni4 -0.00115 0.00006 0.00038
Cu1 0.00064 -0.00008 -0.00121
Cu2 -0.00329 0.00003 0.00089
Cu3 -0.01405 0.00073 0.00009
Cu4 0.00116 0.00724 0.00141
Zn1 0.00168 -0.00184 -0.00081
Zn2 0.00140 -0.00823 0.00064
Zn3 0.00031 0.00003 -0.00092
Zn4 0.00123 -0.00084 0.00076
Zn5 0.00126 0.00078 0.00098
Zn6 -0.00026 0.01218 0.00272

Mn4 moved by -0.00481 0.01421 0.00006
Cl1 0.00006 0.00096 -0.00101
Cl2 0.00148 0.00052 0.00123
Cl3 -0.00031 0.00087 -0.00083
Cl4 -0.00101 0.00064 0.00195
Cl5 -0.00064 -0.00028 -0.00186
Cl6 -0.00153 -0.00154 0.00018
Cl7 0.00293 -0.00008 -0.00186
Cl8 0.00037 -0.00109 0.00205
Cl9 -0.00645 0.00623 -0.00814
Cl10 -0.00018 -0.00138 0.00032
Cl11 -0.00141 -0.00011 -0.00351
Cl12 -0.00010 -0.00105 0.00100
Cl13 -0.00096 0.00076 -0.00106
Cl14 -0.00616 0.00308 -0.00474
Cl15 0.00057 0.00116 -0.00028
Cl16 0.00153 -0.00003 0.00167
Cl17 -0.00088 -0.00196 -0.00251
Cl18 -0.00083 -0.00156 0.00205
Cl19 -0.00130 0.00140 -0.00216
Cl20 -0.00009 -0.00059 0.00139
Cl21 0.00102 0.00133 -0.00113
Cl22 0.00033 -0.00192 -0.00001
Cl23 -0.00077 0.00160 -0.00113
Cl24 -0.00038 -0.00229 -0.00266
Cl25 -0.00026 0.00101 -0.00074
Cl26 -0.00437 0.00114 0.00787
Cl27 -0.00002 0.00063 -0.00064
Cl28 -0.00104 0.02944 -0.00764
Cl29 0.00132 -0.00187 -0.00226
Cl30 0.00067 -0.00225 0.00151
Cl31 -0.00176 0.02895 -0.00987
Cl32 -0.00042 -0.00070 0.00194
Cl33 -0.00613 0.00135 0.00718
Cl34 -0.00056 -0.00116 0.00105
Cl35 0.00049 0.00074 -0.00102
Cl36 0.00075 -0.00169 0.00079
Mn1 -0.00740 -0.00280 -0.00009
Mn2 0.01107 -0.00218 0.00667
Mn3 -0.00060 0.00021 0.00002
Mn4 0.03350 -0.06968 -0.01258
Ni1 -0.00102 -0.00016 -0.00102
Ni2 0.00132 0.00028 0.00035
Ni3 -0.00071 0.00053 -0.00153
Ni4 -0.00123 0.00131 0.00155
Cu1 0.00037 0.00089 -0.00025
Cu2 -0.00091 0.00092 0.00222
Cu3 -0.00393 -0.00242 -0.00088
Cu4 -0.00859 0.00374 0.00813
Zn1 0.00255 -0.00045 -0.00052
Zn2 0.01059 0.00088 0.01088
Zn3 -0.00028 0.00097 -0.00127
Zn4 0.00182 -0.00020 -0.00058
Zn5 0.00041 0.00152 0.00090
Zn6 -0.01092 0.00636 0.01091

Mn4 moved by 0.00481 -0.01421 -0.00006
Cl1 -0.00040 0.00201 -0.00062
Cl2 -0.00122 -0.00102 0.00018
Cl3 0.00000 0.00078 -0.00085
Cl4 0.00074 -0.00191 0.00157
Cl5 -0.00017 0.00119 -0.00263
Cl6 0.00017 0.00119 0.00230
Cl7 -0.00234 0.00012 -0.00093
Cl8 -0.00002 -0.00054 0.00219
Cl9 0.00699 -0.00436 0.00380
Cl10 0.00018 -0.00098 0.00077
Cl11 0.00132 0.00129 0.00187
Cl12 -0.00023 -0.00190 0.00070
Cl13 -0.00089 0.00112 -0.00062
Cl14 0.00626 -0.00620 0.00682
Cl15 0.00014 0.00197 -0.00015
Cl16 -0.00373 -0.00021 0.00117
Cl17 0.00156 0.00173 0.00029
Cl18 -0.00043 0.00052 0.00141
Cl19 0.00078 -0.00086 -0.00193
Cl20 0.00023 -0.00093 0.00155
Cl21 -0.00125 0.00023 -0.00100
Cl22 -0.00023 -0.00105 0.00078
Cl23 0.00009 0.00153 -0.00033
Cl24 0.00063 -0.00010 0.00367
Cl25 0.00010 0.00122 -0.00025
Cl26 0.00500 -0.00434 -0.00666
Cl27 0.00011 0.00147 -0.00137
Cl28 0.00129 -0.02741 0.00916
Cl29 -0.00156 0.00302 0.00023
Cl30 -0.00119 0.00158 0.00251
Cl31 0.00284 -0.03118 0.00594
Cl32 -0.00040 0.00011 0.00104
Cl33 0.00836 -0.00140 -0.01043
Cl34 -0.00006 -0.00113 0.00134
Cl35 -0.00047 0.00229 -0.00075
Cl36 0.00002 -0.00073 0.00132
Mn1 0.00614 0.00372 0.00289
Mn2 -0.01012 0.00063 -0.00934
Mn3 0.00315 -0.00127 -0.00244
Mn4 -0.03514 0.07057 0.01529
Ni1 0.00054 -0.00124 -0.00039
Ni2 -0.00193 0.00094 -0.00070
Ni3 0.00066 -0.00054 -0.00113
Ni4 -0.00014 -0.00243 -0.00038
Cu1 0.00124 -0.00201 -0.00153
Cu2 0.00132 0.00043 -0.00028
Cu3 0.00479 0.00255 0.00229
Cu4 0.00728 -0.00477 -0.00842
Zn1 -0.00065 -0.00008 -0.00130
Zn2 -0.01207 0.00421 -0.00690
Zn3 0.00198 -0.00297 -0.00128
Zn4 -0.00134 0.00111 0.00024
Zn5 0.00268 -0.00143 0.00018
Zn6 0.00941 -0.00453 -0.00885

Mn4 moved by -0.00438 -0.00620 0.01294
Cl1 -0.00034 0.00166 -0.00113
Cl2 0.00135 -0.00016 0.00190
Cl3 0.00014 0.00117 -0.00164
Cl4 0.00052 -0.00083 0.00352
Cl5 -0.00012 0.00053 -0.00242
Cl6 -0.00041 0.00005 0.00180
Cl7 0.00138 -0.00132 0.00005
Cl8 -0.00006 -0.00058 0.00174
Cl9 0.00949 -0.00199 0.01375
Cl10 -0.00010 -0.00125 0.00017
Cl11 0.00009 -0.00066 0.00010
Cl12 -0.00053 -0.00214 0.00066
Cl13 -0.00097 0.00102 -0.00115
Cl14 0.00712 -0.00366 0.01469
Cl15 0.00013 0.00165 -0.00049
Cl16 -0.00132 -0.00132 0.00209
Cl17 0.00065 0.00034 -0.00045
Cl18 -0.00038 -0.00035 0.00152
Cl19 0.00023 -0.00023 -0.00060
Cl20 0.00031 -0.00025 0.00057
Cl21 0.00158 0.00009 -0.00076
Cl22 -0.00014 -0.00138 -0.00003
Cl23 -0.00038 0.00080 -0.00089
Cl24 -0.00075 -0.00280 0.00143
Cl25 0.00024 0.00145 -0.00175
Cl26 -0.01571 -0.00757 0.02663
Cl27 -0.00001 0.00191 -0.00218
Cl28 -0.00138 -0.01234 0.00728
Cl29 -0.00091 0.00136 -0.00031
Cl30 -0.00090 0.00029 0.00251
Cl31 -0.00072 -0.01320 0.00417
Cl32 -0.00039 0.00058 0.00040
Cl33 -0.02575 -0.00492 0.03091
Cl34 0.00004 -0.00106 0.00021
Cl35 0.00069 0.00034 -0.00150
Cl36 0.00181 -0.00285 0.00045
Mn1 -0.00735 0.00017 -0.01052
Mn2 -0.00177 0.00368 -0.00538
Mn3 0.00050 0.00060 -0.00210
Mn4 0.03424 0.01985 -0.06720
Ni1 0.00033 -0.00063 0.00079
Ni2 -0.00068 0.00068 0.00021
Ni3 0.00060 0.00003 0.00021
Ni4 -0.00035 -0.00001 0.00057
Cu1 0.00120 -0.00049 -0.00086
Cu2 -0.00086 0.00091 0.00002
Cu3 -0.00383 0.00044 -0.01093
Cu4 0.00246 0.00652 -0.00340
Zn1 0.00074 -0.00042 -0.00032
Zn2 -0.00322 0.00645 -0.00261
Zn3 0.00074 -0.00170 -0.00074
Zn4 -0.00103 -0.00037 0.00265
Zn5 0.00158 -0.00026 0.00110
Zn6 0.00220 0.01216 -0.00271

Mn4 moved by 0.00438 0.00620 -0.01294
Cl1 -0.00001 0.00131 -0.00049
Cl2 -0.00110 -0.00033 -0.00051
Cl3 -0.00045 0.00047 -0.00005
Cl4 -0.00078 -0.00047 0.00000
Cl5 -0.00069 0.00038 -0.00209
Cl6 -0.00094 -0.00039 0.00069
Cl7 -0.00077 0.00140 -0.00287
Cl8 0.00041 -0.00105 0.00250
Cl9 -0.00855 0.00383 -0.01796
Cl10 0.00009 -0.00111 0.00091
Cl11 -0.00019 0.00182 -0.00172
Cl12 0.00020 -0.00081 0.00104
Cl13 -0.00088 0.00087 -0.00053
Cl14 -0.00741 0.00057 -0.01276
Cl15 0.00058 0.00147 0.00005
Cl16 -0.00089 0.00104 0.00077
Cl17 0.00002 -0.00059 -0.00179
Cl18 -0.00088 -0.00068 0.00195
Cl19 -0.00075 0.00079 -0.00348
Cl20 -0.00016 -0.00126 0.00237
Cl21 -0.00180 0.00146 -0.00138
Cl22 0.00024 -0.00160 0.00080
Cl23 -0.00029 0.00233 -0.00058
Cl24 0.00101 0.00042 -0.00046
Cl25 -0.00040 0.00078 0.00077
Cl26 0.01786 0.00412 -0.02681
Cl27 0.00011 0.00017 0.00017
Cl28 0.00157 0.01191 -0.00566
Cl29 0.00068 -0.00021 -0.00174
Cl30 0.00038 -0.00096 0.00153
Cl31 0.00189 0.01345 -0.00822
Cl32 -0.00044 -0.00116 0.00259
Cl33 0.02586 0.00511 -0.03260
Cl34 -0.00067 -0.00123 0.00216
Cl35 -0.00066 0.00269 -0.00026
Cl36 -0.00106 0.00045 0.00166
Mn1 0.00615 0.00071 0.01338
Mn2 0.00259 -0.00523 0.00260
Mn3 0.00205 -0.00164 -0.00033
Mn4 -0.03531 -0.01889 0.06973
Ni1 -0.00079 -0.00077 -0.00220
Ni2 0.00008 0.00054 -0.00053
Ni3 -0.00067 -0.00004 -0.00288
Ni4 -0.00102 -0.00110 0.00063
Cu1 0.00041 -0.00064 -0.00093
Cu2 0.00127 0.00044 0.00193
Cu3 0.00460 -0.00028 0.01229
Cu4 -0.00367 -0.00755 0.00299
Zn1 0.00115 -0.00012 -0.00153
Zn2 0.00187 -0.00136 0.00670
Zn3 0.00098 -0.00031 -0.00184
Zn4 0.00151 0.00128 -0.00299
Zn5 0.00150 0.00036 0.00001
Zn6 -0.00384 -0.01040 0.00494

Ni1 moved by 0.01500 -0.00001 -0.00001
Cl1 0.01023 0.00133 -0.00101
Cl2 0.00055 -0.00019 0.00083
Cl3 0.01882 0.00503 -0.01663
Cl4 -0.00010 -0.00083 0.00258
Cl5 -0.00169 0.00172 -0.00138
Cl6 -0.00151 0.00113 0.00192
Cl7 0.00021 -0.00005 -0.00085
Cl8 0.02771 0.00394 -0.02042
Cl9 0.00077 0.00082 -0.00193
Cl10 0.00976 -0.00158 0.00063
Cl11 0.00022 0.00062 -0.00093
Cl12 0.00032 -0.00097 0.00091
Cl13 -0.00235 0.00302 -0.00011
Cl14 -0.00009 -0.00110 0.00051
Cl15 0.02016 -0.00246 0.01625
Cl16 -0.00118 -0.00017 0.00087
Cl17 0.00206 -0.00014 -0.00116
Cl18 -0.00182 -0.00197 0.00089
Cl19 -0.00034 0.00040 -0.00206
Cl20 -0.00347 -0.00046 0.00172
Cl21 -0.00036 0.00043 -0.00052
Cl22 -0.00214 -0.00333 -0.00027
Cl23 -0.00080 0.00146 -0.00059
Cl24 0.00051 -0.00165 0.00025
Cl25 -0.00261 -0.00103 -0.00087
Cl26 0.00026 -0.00207 0.00098
Cl27 -0.00353 0.00102 -0.00118
Cl28 0.00008 -0.00019 0.00080
Cl29 -0.00097 -0.00078 -0.00178
Cl30 0.00166 -0.00051 0.00187
Cl31 0.00061 0.00020 -0.00269
Cl32 0.01783 -0.00529 0.01607
Cl33 0.00056 0.00026 -0.00220
Cl34 -0.00288 0.00084 0.00187
Cl35 0.00044 0.00160 -0.00092
Cl36 -0.00008 -0.00117 0.00127
Mn1 -0.00147 0.00172 0.00029
Mn2 0.00092 -0.00145 -0.00171
Mn3 0.00045 0.00088 -0.00128
Mn4 -0.00043 -0.00028 0.00174
Ni1 -0.12726 -0.00178 0.00720
Ni2 -0.00065 -0.00936 -0.00249
Ni3 0.01754 -0.00071 -0.00146
Ni4 -0.00196 0.00938 0.00262
Cu1 -0.00020 -0.00960 -0.00254
Cu2 0.00065 -0.00022 0.00069
Cu3 0.00093 -0.00034 0.00099
Cu4 -0.00023 -0.00089 0.00011
Zn1 0.00466 -0.00047 -0.00092
Zn2 -0.00048 0.00203 0.00231
Zn3 -0.00108 0.00986 0.00021
Zn4 0.01760 0.00068 -0.00031
Zn5 0.00564 0.00016 0.00060
Zn6 -0.00148 0.00254 0.00123

Ni1 moved by -0.01500 0.00001 0.00001
Cl1 -0.01059 0.00177 -0.00060
Cl2 -0.00029 -0.00030 0.00058
Cl3 -0.02050 -0.00338 0.01641
Cl4 -0.00015 -0.00046 0.00094
Cl5 0.00088 -0.00080 -0.00312
Cl6 0.00016 -0.00148 0.00056
Cl7 0.00040 0.00011 -0.00195
Cl8 -0.02565 -0.00548 0.02283
Cl9 -0.00010 0.00092 -0.00229
Cl10 -0.00977 -0.00093 0.00043
Cl11 -0.00031 0.00055 -0.00069
Cl12 -0.00065 -0.00197 0.00079
Cl13 0.00049 -0.00112 -0.00156
Cl14 0.00002 -0.00191 0.00140
Cl15 -0.01815 0.00565 -0.01526
Cl16 -0.00104 -0.00010 0.00198
Cl17 -0.00140 -0.00011 -0.00107
Cl18 0.00056 0.00093 0.00257
Cl19 -0.00019 0.00016 -0.00202
Cl20 0.00361 -0.00105 0.00123
Cl21 0.00013 0.00111 -0.00161
Cl22 0.00224 0.00035 0.00103
Cl23 0.00013 0.00166 -0.00088
Cl24 -0.00025 -0.00073 0.00073
Cl25 0.00246 0.00327 -0.00011
Cl26 0.00040 -0.00118 0.00021
Cl27 0.00362 0.00108 -0.00085
Cl28 0.00017 -0.00040 0.00069
Cl29 0.00074 0.00193 -0.00026
Cl30 -0.00218 -0.00015 0.00216
Cl31 0.00051 0.00022 -0.00120
Cl32 -0.02006 0.00463 -0.01449
Cl33 0.00151 -0.00021 -0.00093
Cl34 0.00226 -0.00314 0.00050
Cl35 -0.00040 0.00143 -0.00086
Cl36 0.00084 -0.00123 0.00084
Mn1 0.00026 -0.00083 0.00250
Mn2 -0.00007 -0.00004 -0.00104
Mn3 0.00210 -0.00191 -0.00115
Mn4 -0.00109 0.00114 0.00090
Ni1 0.12650 0.00035 -0.00825
Ni2 0.00005 0.01059 0.00218
Ni3 -0.01734 0.00070 -0.00122
Ni4 0.00058 -0.01049 -0.00141
Cu1 0.00179 0.00846 0.00074
Cu2 -0.00024 0.00156 0.00126
Cu3 -0.00014 0.00049 0.00042
Cu4 -0.00100 -0.00016 -0.00049
Zn1 -0.00276 -0.00006 -0.00093
Zn2 -0.00091 0.00301 0.00175
Zn3 0.00281 -0.01188 -0.00279
Zn4 -0.01732 0.00023 -0.00003
Zn5 -0.00256 -0.00007 0.00051
Zn6 -0.00014 -0.00072 0.00096

Ni1 moved by -0.00481 0.01421 0.00006
Cl1 -0.00293 0.02696 -0.00902
Cl2 0.00009 -0.00059 0.00099
Cl3 -0.00465 0.00798 0.00378
Cl4 -0.00028 -0.00065 0.00140
Cl5 0.00047 0.00037 -0.00274
Cl6 -0.00046 -0.00044 0.00137
Cl7 0.00026 -0.00001 -0.00159
Cl8 -0.00660 0.00652 0.00801
Cl9 0.00027 0.00063 -0.00163
Cl10 -0.00360 0.03286 -0.00553
Cl11 0.00078 -0.00104 -0.00124
Cl12 0.00099 -0.00324 -0.00026
Cl13 0.00166 0.00106 -0.00045
Cl14 0.00012 -0.00187 0.00081
Cl15 -0.00709 0.01125 -0.00517
Cl16 -0.00128 -0.00028 0.00117
Cl17 -0.00011 -0.00101 -0.00336
Cl18 -0.00047 0.00016 0.00201
Cl19 -0.00010 -0.00010 -0.00237
Cl20 0.00101 -0.00004 0.00153
Cl21 -0.00019 0.00086 -0.00128
Cl22 -0.00064 -0.00023 0.00056
Cl23 -0.00044 0.00056 -0.00056
Cl24 -0.00105 -0.00257 -0.00085
Cl25 -0.00085 0.00230 -0.00058
Cl26 0.00022 -0.00160 0.00043
Cl27 0.00118 0.00186 -0.00073
Cl28 0.00044 -0.00069 0.00046
Cl29 -0.00048 0.00112 -0.00118
Cl30 -0.00169 -0.00107 -0.00041
Cl31 0.00042 0.00000 -0.00238
Cl32 -0.00803 0.01030 -0.00332
Cl33 0.00124 -0.00018 -0.00164
Cl34 0.00185 -0.00106 0.00104
Cl35 -0.00098 -0.00016 -0.00216
Cl36 0.00036 -0.00180 0.00123
Mn1 0.00072 -0.00011 0.00140
Mn2 -0.00053 0.00071 -0.00141
Mn3 0.00277 -0.00087 -0.00066
Mn4 -0.00158 0.00095 0.00117
Ni1 0.03947 -0.09443 -0.01246
Ni2 -0.00963 0.00549 0.00876
Ni3 -0.00543 -0.00259 -0.00246
Ni4 0.00920 -0.00179 0.00821
Cu1 -0.00720 0.00331 0.00685
Cu2 -0.00072 0.00153 0.00146
Cu3 -0.00019 0.00057 0.00071
Cu4 -0.00114 0.00080 0.00057
Zn1 -0.00084 0.00035 0.00039
Zn2 -0.00125 0.00447 0.00317
Zn3 0.01090 -0.00317 0.00623
Zn4 -0.00495 -0.00216 -0.00168
Zn5 0.00029 0.00016 0.00152
Zn6 0.00064 0.00062 0.00190

Ni1 moved by 0.00481 -0.01421 -0.00006
Cl1 0.00264 -0.02714 0.00733
Cl2 0.00017 0.00010 0.00041
Cl3 0.00431 -0.00639 -0.00546
Cl4 0.00002 -0.00065 0.00212
Cl5 -0.00128 0.00055 -0.00176
Cl6 -0.00088 0.00009 0.00111
Cl7 0.00035 0.00007 -0.00121
Cl8 0.00687 -0.00808 -0.00371
Cl9 0.00041 0.00111 -0.00258
Cl10 0.00356 -0.03172 0.00680
Cl11 -0.00087 0.00221 -0.00037
Cl12 -0.00132 0.00029 0.00196
Cl13 -0.00352 0.00081 -0.00122
Cl14 -0.00019 -0.00113 0.00110
Cl15 0.00780 -0.00812 0.00473
Cl16 -0.00094 0.00001 0.00169
Cl17 0.00077 0.00077 0.00110
Cl18 -0.00078 -0.00120 0.00146
Cl19 -0.00043 0.00066 -0.00172
Cl20 -0.00087 -0.00148 0.00141
Cl21 -0.00005 0.00069 -0.00084
Cl22 0.00074 -0.00274 0.00020
Cl23 -0.00024 0.00256 -0.00091
Cl24 0.00130 0.00017 0.00183
Cl25 0.00069 -0.00009 -0.00041
Cl26 0.00045 -0.00165 0.00077
Cl27 -0.00109 0.00024 -0.00130
Cl28 -0.00019 0.00010 0.00103
Cl29 0.00025 0.00003 -0.00087
Cl30 0.00117 0.00040 0.00446
Cl31 0.00070 0.00042 -0.00152
Cl32 0.00723 -0.01093 0.00634
Cl33 0.00083 0.00023 -0.00149
Cl34 -0.00246 -0.00122 0.00134
Cl35 0.00102 0.00319 0.00039
Cl36 0.00041 -0.00060 0.00088
Mn1 -0.00192 0.00100 0.00139
Mn2 0.00139 -0.00219 -0.00135
Mn3 -0.00022 -0.00016 -0.00177
Mn4 0.00005 -0.00010 0.00147
Ni1 -0.03988 0.09271 0.01084
Ni2 0.00896 -0.00419 -0.00902
Ni3 0.00536 0.00261 -0.00019
Ni4 -0.01055 0.00069 -0.00701
Cu1 0.00886 -0.00451 -0.00870
Cu2 0.00112 -0.00020 0.00050
Cu3 0.00099 -0.00042 0.00070
Cu4 -0.00009 -0.00185 -0.00096
Zn1 0.00274 -0.00087 -0.00223
Zn2 -0.00013 0.00057 0.00090
Zn3 -0.00924 0.00117 -0.00884
Zn4 0.00545 0.00305 0.00135
Zn5 0.00279 -0.00008 -0.00041
Zn6 -0.00227 0.00120 0.00030

Ni1 moved by -0.00438 -0.00620 0.01294
Cl1 -0.00360 -0.01267 0.01004
Cl2 -0.00018 0.00018 -0.00040
Cl3 -0.01825 -0.00650 0.02974
Cl4 0.00011 -0.00050 0.00079
Cl5 0.00058 -0.00115 -0.00284
Cl6 0.00013 -0.00171 0.00060
Cl7 0.00056 -0.00005 -0.00220
Cl8 -0.02311 -0.00941 0.03617
Cl9 0.00025 0.00160 -0.00326
Cl10 -0.00267 -0.01626 0.00997
Cl11 -0.00061 0.00112 -0.00033
Cl12 -0.00083 -0.00145 0.00148
Cl13 -0.00093 -0.00045 -0.00021
Cl14 -0.00018 -0.00132 0.00082
Cl15 0.00600 -0.00318 0.01788
Cl16 -0.00110 -0.00005 0.00122
Cl17 -0.00021 -0.00145 -0.00061
Cl18 -0.00095 -0.00146 0.00147
Cl19 -0.00015 0.00028 -0.00232
Cl20 0.00092 -0.00135 0.00243
Cl21 0.00029 0.00106 -0.00180
Cl22 0.00065 -0.00145 0.00209
Cl23 -0.00010 0.00171 -0.00074
Cl24 0.00045 -0.00095 0.00117
Cl25 0.00059 0.00089 0.00148
Cl26 0.00056 -0.00114 -0.00007
Cl27 0.00140 0.00068 0.00016
Cl28 0.00000 -0.00018 0.00041
Cl29 -0.00024 -0.00028 -0.00103
Cl30 -0.00014 -0.00164 0.00270
Cl31 0.00045 0.00013 -0.00229
Cl32 0.00424 -0.00563 0.02023
Cl33 0.00080 0.00015 -0.00180
Cl34 0.00049 -0.00243 0.00269
Cl35 0.00029 0.00195 -0.00020
Cl36 0.00046 -0.00124 0.00098
Mn1 -0.00153 -0.00036 0.00379
Mn2 0.00043 -0.00109 -0.00092
Mn3 0.00103 -0.00047 -0.00081
Mn4 -0.00011 0.00036 0.00278
Ni1 0.04364 0.03261 -0.09457
Ni2 0.00192 0.01022 -0.00242
Ni3 -0.00509 0.00055 -0.01205
Ni4 -0.00262 0.00326 -0.00310
Cu1 0.00328 0.00859 -0.00351
Cu2 0.00009 0.00101 0.00126
Cu3 0.00078 0.00014 0.00206
Cu4 -0.00036 -0.00025 -0.00027
Zn1 0.00015 0.00074 -0.00203
Zn2 -0.00036 0.00302 0.00208
Zn3 -0.00125 0.00343 -0.00504
Zn4 -0.00515 0.00037 -0.01238
Zn5 0.00025 0.00104 -0.00062
Zn6 -0.00106 0.00096 0.00136

Ni1 moved by 0.00438 0.00620 -0.01294
Cl1 0.00324 0.01518 -0.01170
Cl2 0.00043 -0.00067 0.00180
Cl3 0.01595 0.00821 -0.02959
Cl4 -0.00036 -0.00080 0.00273
Cl5 -0.00138 0.00206 -0.00166
Cl6 -0.00148 0.00136 0.00188
Cl7 0.00006 0.00012 -0.00060
Cl8 0.02588 0.00776 -0.03404
Cl9 0.00043 0.00013 -0.00094
Cl10 0.00266 0.01428 -0.00881
Cl11 0.00052 0.00006 -0.00129
Cl12 0.00050 -0.00149 0.00022
Cl13 -0.00093 0.00234 -0.00147
Cl14 0.00011 -0.00169 0.00110
Cl15 -0.00493 0.00636 -0.01803
Cl16 -0.00112 -0.00021 0.00164
Cl17 0.00087 0.00121 -0.00163
Cl18 -0.00032 0.00042 0.00199
Cl19 -0.00038 0.00028 -0.00177
Cl20 -0.00077 -0.00016 0.00051
Cl21 -0.00053 0.00049 -0.00033
Cl22 -0.00056 -0.00154 -0.00133
Cl23 -0.00058 0.00141 -0.00073
Cl24 -0.00019 -0.00144 -0.00019
Cl25 -0.00075 0.00134 -0.00246
Cl26 0.00011 -0.00212 0.00126
Cl27 -0.00130 0.00142 -0.00218
Cl28 0.00025 -0.00042 0.00109
Cl29 0.00002 0.00143 -0.00102
Cl30 -0.00037 0.00098 0.00133
Cl31 0.00068 0.00029 -0.00160
Cl32 -0.00538 0.00497 -0.01744
Cl33 0.00127 -0.00010 -0.00133
Cl34 -0.00111 0.00013 -0.00031
Cl35 -0.00025 0.00107 -0.00157
Cl36 0.00030 -0.00116 0.00114
Mn1 0.00033 0.00125 -0.00100
Mn2 0.00042 -0.00039 -0.00184
Mn3 0.00152 -0.00056 -0.00161
Mn4 -0.00142 0.00049 -0.00014
Ni1 -0.04455 -0.03396 0.09333
Ni2 -0.00252 -0.00902 0.00207
Ni3 0.00501 -0.00056 0.00940
Ni4 0.00123 -0.00441 0.00427
Cu1 -0.00167 -0.00970 0.00173
Cu2 0.00032 0.00032 0.00068
Cu3 0.00002 0.00001 -0.00064
Cu4 -0.00087 -0.00080 -0.00011
Zn1 0.00175 -0.00127 0.00019
Zn2 -0.00102 0.00203 0.00198
Zn3 0.00298 -0.00539 0.00249
Zn4 0.00561 0.00055 0.01202
Zn5 0.00283 -0.00095 0.00172
Zn6 -0.00056 0.00086 0.00083

Ni2 moved by 0.01500 -0.00001 -0.00001
Cl1 0.00030 0.00198 -0.00076
Cl2 0.00038 -0.00024 0.00059
Cl3 0.01015 0.00000 -0.00044
Cl4 0.00032 -0.00073 0.00198
Cl5 0.02276 0.00499 -0.02133
Cl6 -0.00077 -0.00025 0.00181
Cl7 -0.00058 0.00129 -0.00074
Cl8 -0.00109 0.00050 0.00288
Cl9 0.00037 0.00068 -0.00133
Cl10 0.02112 0.00307 -0.01687
Cl11 0.00038 0.00066 -0.00070
Cl12 0.01028 -0.00174 0.00063
Cl13 -0.00131 0.00098 -0.00062
Cl14 0.00042 -0.00143 0.00094
Cl15 -0.00165 0.00337 0.00039
Cl16 -0.00159 0.00011 0.00079
Cl17 0.02106 -0.00504 0.01531
Cl18 -0.00059 -0.00052 0.00107
Cl19 0.00162 0.00012 -0.00218
Cl20 -0.00100 -0.00223 0.00070
Cl21 -0.00017 0.00089 -0.00096
Cl22 -0.00339 -0.00134 0.00066
Cl23 -0.00037 0.00111 -0.00029
Cl24 -0.00206 -0.00322 0.00011
Cl25 0.00033 0.00114 -0.00058
Cl26 -0.00013 -0.00174 0.00074
Cl27 -0.00245 -0.00111 -0.00149
Cl28 -0.00013 -0.00064 0.00129
Cl29 -0.00370 0.00070 -0.00124
Cl30 -0.00034 -0.00023 0.00196
Cl31 -0.00058 -0.00129 -0.00283
Cl32 0.00140 -0.00061 0.00142
Cl33 0.00095 0.00000 -0.00214
Cl34 0.01796 -0.00631 0.01585
Cl35 -0.00006 0.00195 -0.00132
Cl36 -0.00132 0.00096 0.00176
Mn1 -0.00011 -0.00021 0.00106
Mn2 -0.00047 0.00053 -0.00251
Mn3 0.00160 -0.00122 -0.00085
Mn4 -0.00161 0.00185 0.00127
Ni1 -0.00060 -0.01064 -0.00303
Ni2 -0.12596 -0.00007 0.00558
Ni3 0.00343 -0.00023 -0.00137
Ni4 0.01586 -0.00042 0.00048
Cu1 0.00128 -0.00149 -0.00117
Cu2 -0.00068 -0.00821 -0.00058
Cu3 0.00082 -0.00033 0.00099
Cu4 -0.00005 -0.00097 0.00012
Zn1 0.00014 0.00135 -0.00089
Zn2 -0.00279 0.01344 0.00359
Zn3 0.00118 -0.00146 -0.00111
Zn4 -0.00142 0.01158 0.00153
Zn5 0.01993 -0.00042 0.00066
Zn6 0.00291 0.00106 0.00119

Ni2 moved by -0.01500 0.00001 0.00001
Cl1 -0.00064 0.00098 -0.00087
Cl2 -0.00012 -0.00026 0.00082
Cl3 -0.01048 0.00181 -0.00123
Cl4 -0.00057 -0.00056 0.00154
Cl5 -0.02518 -0.00416 0.01853
Cl6 -0.00059 -0.00009 0.00067
Cl7 0.00118 -0.00122 -0.00206
Cl8 0.00143 -0.00213 0.00136
Cl9 0.00031 0.00106 -0.00288
Cl10 -0.01969 -0.00542 0.01646
Cl11 -0.00047 0.00051 -0.00091
Cl12 -0.01060 -0.00134 0.00106
Cl13 -0.00054 0.00090 -0.00105
Cl14 -0.00049 -0.00158 0.00098
Cl15 0.00235 -0.00023 -0.00082
Cl16 -0.00063 -0.00037 0.00206
Cl17 -0.01893 0.00488 -0.01608
Cl18 -0.00067 -0.00052 0.00239
Cl19 -0.00216 0.00043 -0.00191
Cl20 0.00114 0.00071 0.00224
Cl21 -0.00006 0.00066 -0.00116
Cl22 0.00349 -0.00163 0.00011
Cl23 -0.00031 0.00201 -0.00117
Cl24 0.00230 0.00082 0.00086
Cl25 -0.00050 0.00109 -0.00041
Cl26 0.00079 -0.00152 0.00045
Cl27 0.00256 0.00322 -0.00053
Cl28 0.00038 0.00005 0.00020
Cl29 0.00346 0.00045 -0.00081
Cl30 -0.00018 -0.00044 0.00207
Cl31 0.00170 0.00171 -0.00107
Cl32 -0.00222 0.00003 0.00158
Cl33 0.00112 0.00005 -0.00099
Cl34 -0.01989 0.00399 -0.01489
Cl35 0.00010 0.00107 -0.00046
Cl36 0.00209 -0.00339 0.00034
Mn1 -0.00109 0.00110 0.00173
Mn2 0.00132 -0.00202 -0.00024
Mn3 0.00095 0.00018 -0.00157
Mn4 0.00009 -0.00100 0.00137
Ni1 0.00010 0.00922 0.00159
Ni2 0.12539 0.00129 -0.00617
Ni3 -0.00348 0.00022 -0.00131
Ni4 -0.01701 -0.00068 0.00071
Cu1 0.00032 0.00036 -0.00061
Cu2 0.00111 0.00957 0.00255
Cu3 -0.00003 0.00047 0.00042
Cu4 -0.00118 -0.00008 -0.00051
Zn1 0.00175 -0.00188 -0.00095
Zn2 0.00140 -0.00837 0.00048
Zn3 0.00054 -0.00052 -0.00146
Zn4 0.00191 -0.01070 -0.00188
Zn5 -0.01706 0.00051 0.00046
Zn6 -0.00453 0.00075 0.00101

Ni2 moved by -0.00481 0.01421 0.00006
Cl1 0.00100 -0.00028 -0.00193
Cl2 0.00097 -0.00190 0.00027
Cl3 -0.00488 0.03138 -0.00796
Cl4 -0.00021 -0.00088 0.00223
Cl5 -0.00636 0.00776 0.00315
Cl6 -0.00070 -0.00017 0.00106
Cl7 0.00059 -0.00027 -0.00133
Cl8 0.00102 -0.00093 0.00161
Cl9 0.00019 0.00087 -0.00246
Cl10 -0.00465 0.00595 0.00514
Cl11 -0.00006 0.00025 -0.00050
Cl12 -0.00308 0.02768 -0.00721
Cl13 -0.00090 0.00043 -0.00070
Cl14 -0.00105 -0.00320 -0.00036
Cl15 0.00227 0.00166 -0.00037
Cl16 -0.00091 -0.00034 0.00136
Cl17 -0.00765 0.01040 -0.00619
Cl18 -0.00080 -0.00071 0.00129
Cl19 -0.00158 -0.00042 -0.00446
Cl20 0.00032 0.00003 0.00165
Cl21 0.00019 0.00037 -0.00135
Cl22 0.00103 -0.00087 0.00052
Cl23 -0.00048 0.00158 -0.00092
Cl24 -0.00070 -0.00002 0.00038
Cl25 -0.00136 -0.00059 -0.00198
Cl26 0.00024 -0.00263 0.00077
Cl27 -0.00081 0.00236 -0.00100
Cl28 0.00005 -0.00021 0.00053
Cl29 0.00093 0.00134 -0.00084
Cl30 -0.00009 -0.00072 0.00170
Cl31 0.00070 0.00091 -0.00165
Cl32 -0.00086 -0.00110 -0.00110
Cl33 0.00087 -0.00012 -0.00181
Cl34 -0.00816 0.00975 -0.00405
Cl35 0.00017 0.00116 -0.00106
Cl36 0.00307 -0.00108 0.00142
Mn1 -0.00156 0.00190 0.00136
Mn2 0.00176 -0.00131 -0.00138
Mn3 0.00047 0.00001 -0.00135
Mn4 0.00075 0.00006 0.00188
Ni1 -0.00955 0.00408 0.00814
Ni2 0.03930 -0.09322 -0.01061
Ni3 -0.00121 0.00029 -0.00026
Ni4 -0.00567 -0.00276 -0.00071
Cu1 -0.00015 0.00029 -0.00041
Cu2 -0.00783 0.00464 0.00869
Cu3 -0.00015 0.00140 0.00147
Cu4 -0.00123 -0.00003 -0.00019
Zn1 0.00243 -0.00074 -0.00009
Zn2 0.00953 0.00034 0.00963
Zn3 0.00029 0.00095 -0.00014
Zn4 0.01103 -0.00187 0.00849
Zn5 -0.00390 -0.00290 -0.00073
Zn6 -0.00264 0.00140 0.00236

Ni2 moved by 0.00481 -0.01421 -0.00006
Cl1 -0.00134 0.00325 0.00031
Cl2 -0.00070 0.00140 0.00114
Cl3 0.00464 -0.03325 0.00612
Cl4 -0.00005 -0.00041 0.00128
Cl5 0.00562 -0.00690 -0.00771
Cl6 -0.00065 -0.00017 0.00142
Cl7 0.00000 0.00034 -0.00146
Cl8 -0.00068 -0.00070 0.00263
Cl9 0.00049 0.00087 -0.00176
Cl10 0.00467 -0.00825 -0.00407
Cl11 -0.00003 0.00092 -0.00111
Cl12 0.00269 -0.02743 0.00898
Cl13 -0.00095 0.00145 -0.00097
Cl14 0.00098 0.00018 0.00226
Cl15 -0.00158 0.00145 -0.00006
Cl16 -0.00131 0.00008 0.00150
Cl17 0.00830 -0.01060 0.00394
Cl18 -0.00046 -0.00033 0.00218
Cl19 0.00105 0.00098 0.00035
Cl20 -0.00017 -0.00155 0.00129
Cl21 -0.00043 0.00118 -0.00078
Cl22 -0.00092 -0.00211 0.00025
Cl23 -0.00019 0.00154 -0.00054
Cl24 0.00095 -0.00236 0.00060
Cl25 0.00120 0.00282 0.00099
Cl26 0.00043 -0.00062 0.00042
Cl27 0.00091 -0.00027 -0.00103
Cl28 0.00019 -0.00038 0.00096
Cl29 -0.00115 -0.00018 -0.00121
Cl30 -0.00043 0.00005 0.00234
Cl31 0.00041 -0.00049 -0.00225
Cl32 0.00004 0.00051 0.00411
Cl33 0.00119 0.00017 -0.00132
Cl34 0.00754 -0.01207 0.00643
Cl35 -0.00014 0.00187 -0.00072
Cl36 -0.00229 -0.00132 0.00069
Mn1 0.00036 -0.00102 0.00143
Mn2 -0.00091 -0.00018 -0.00138
Mn3 0.00208 -0.00105 -0.00108
Mn4 -0.00227 0.00080 0.00077
Ni1 0.00912 -0.00557 -0.00963
Ni2 -0.04000 0.09476 0.01045
Ni3 0.00116 -0.00029 -0.00241
Ni4 0.00428 0.00167 0.00190
Cu1 0.00175 -0.00142 -0.00138
Cu2 0.00819 -0.00323 -0.00667
Cu3 0.00094 -0.00125 -0.00006
Cu4 0.00000 -0.00102 -0.00019
Zn1 -0.00053 0.00021 -0.00175
Zn2 -0.01085 0.00470 -0.00553
Zn3 0.00142 -0.00294 -0.00244
Zn4 -0.01060 0.00278 -0.00886
Zn5 0.00701 0.00296 0.00183
Zn6 0.00102 0.00041 -0.00016

Ni2 moved by -0.00438 -0.00620 0.01294
Cl1 -0.00086 0.00150 -0.00016
Cl2 -0.00043 0.00031 0.00119
Cl3 -0.00225 -0.01476 0.00910
Cl4 -0.00022 0.00010 0.00060
Cl5 -0.02296 -0.00790 0.03352
Cl6 -0.00045 -0.00028 0.00044
Cl7 0.00108 -0.00146 -0.00201
Cl8 0.00112 -0.00242 0.00155
Cl9 0.00057 0.00102 -0.00306
Cl10 -0.01703 -0.00861 0.02836
Cl11 -0.00037 0.00099 -0.00190
Cl12 -0.00363 -0.01544 0.01170
Cl13 -0.00087 0.00085 -0.00093
Cl14 0.00023 -0.00104 0.00166
Cl15 0.00101 0.00049 0.00099
Cl16 -0.00133 0.00000 0.00121
Cl17 0.00599 -0.00537 0.01701
Cl18 -0.00073 -0.00060 0.00139
Cl19 -0.00017 -0.00105 -0.00137
Cl20 -0.00026 -0.00177 0.00125
Cl21 -0.00024 0.00089 -0.00142
Cl22 0.00032 -0.00185 0.00134
Cl23 -0.00011 0.00207 -0.00139
Cl24 0.00067 -0.00128 0.00222
Cl25 0.00029 0.00161 0.00032
Cl26 0.00056 -0.00148 0.00059
Cl27 0.00079 0.00106 0.00107
Cl28 0.00054 0.00001 0.00000
Cl29 0.00177 -0.00002 0.00007
Cl30 -0.00014 -0.00033 0.00175
Cl31 0.00024 -0.00071 -0.00220
Cl32 -0.00096 -0.00173 0.00214
Cl33 0.00105 0.00011 -0.00177
Cl34 0.00460 -0.00676 0.02066
Cl35 -0.00013 0.00171 -0.00102
Cl36 0.00044 -0.00281 0.00184
Mn1 -0.00058 0.00008 0.00185
Mn2 -0.00050 -0.00154 0.00101
Mn3 0.00193 -0.00060 0.00024
Mn4 -0.00101 0.00046 0.00172
Ni1 0.00197 0.00891 -0.00296
Ni2 0.04189 0.03438 -0.09308
Ni3 -0.00105 0.00100 -0.00237
Ni4 -0.00571 -0.00091 -0.00998
Cu1 0.00071 -0.00017 -0.00061
Cu2 0.00274 0.00954 -0.00164
Cu3 0.00064 0.00035 0.00063
Cu4 -0.00025 -0.00046 0.00114
Zn1 0.00063 -0.00013 -0.00068
Zn2 -0.00275 0.00692 -0.00175
Zn3 0.00123 -0.00051 -0.00128
Zn4 -0.00203 0.00502 -0.00467
Zn5 -0.00440 0.00079 -0.01224
Zn6 -0.00163 0.00183 -0.00003

Ni2 moved by 0.00438 0.00620 -0.01294
Cl1 0.00052 0.00147 -0.00146
Cl2 0.00069 -0.00081 0.00022
Cl3 0.00195 0.01601 -0.01086
Cl4 -0.00004 -0.00138 0.00291
Cl5 0.01983 0.00882 -0.03595
Cl6 -0.00091 -0.00007 0.00205
Cl7 -0.00047 0.00153 -0.00079
Cl8 -0.00078 0.00080 0.00269
Cl9 0.00011 0.00072 -0.00116
Cl10 0.01901 0.00619 -0.02906
Cl11 0.00028 0.00017 0.00029
Cl12 0.00331 0.01294 -0.00996
Cl13 -0.00098 0.00103 -0.00075
Cl14 -0.00029 -0.00196 0.00026
Cl15 -0.00030 0.00264 -0.00143
Cl16 -0.00089 -0.00026 0.00165
Cl17 -0.00501 0.00520 -0.01902
Cl18 -0.00053 -0.00044 0.00207
Cl19 -0.00037 0.00161 -0.00272
Cl20 0.00040 0.00026 0.00169
Cl21 0.00000 0.00066 -0.00071
Cl22 -0.00022 -0.00113 -0.00056
Cl23 -0.00057 0.00105 -0.00008
Cl24 -0.00042 -0.00111 -0.00124
Cl25 -0.00046 0.00061 -0.00131
Cl26 0.00010 -0.00178 0.00061
Cl27 -0.00070 0.00104 -0.00309
Cl28 -0.00029 -0.00060 0.00149
Cl29 -0.00200 0.00117 -0.00211
Cl30 -0.00037 -0.00034 0.00228
Cl31 0.00088 0.00113 -0.00170
Cl32 0.00014 0.00115 0.00086
Cl33 0.00101 -0.00006 -0.00137
Cl34 -0.00561 0.00442 -0.01856
Cl35 0.00017 0.00132 -0.00076
Cl36 0.00033 0.00040 0.00027
Mn1 -0.00062 0.00080 0.00093
Mn2 0.00134 0.00005 -0.00377
Mn3 0.00063 -0.00043 -0.00266
Mn4 -0.00051 0.00039 0.00092
Ni1 -0.00246 -0.01030 0.00156
Ni2 -0.04208 -0.03317 0.09257
Ni3 0.00100 -0.00101 -0.00030
Ni4 0.00432 -0.00021 0.01117
Cu1 0.00090 -0.00096 -0.00117
Cu2 -0.00234 -0.00821 0.00359
Cu3 0.00015 -0.00020 0.00078
Cu4 -0.00099 -0.00060 -0.00153
Zn1 0.00126 -0.00039 -0.00115
Zn2 0.00135 -0.00190 0.00579
Zn3 0.00048 -0.00148 -0.00128
Zn4 0.00253 -0.00408 0.00435
Zn5 0.00748 -0.00070 0.01332
Zn6 0.00001 -0.00001 0.00222

Ni3 moved by 0.01500 -0.00001 -0.00001
Cl1 -0.00229 -0.00053 -0.00116
Cl2 0.00007 -0.00059 0.00121
Cl3 -0.00351 0.00083 -0.00066
Cl4 -0.00006 -0.00051 0.00177
Cl5 -0.00180 -0.00100 -0.00310
Cl6 0.00141 -0.00019 0.00092
Cl7 0.00046 -0.00005 -0.00206
Cl8 0.02886 -0.00589 0.02547
Cl9 -0.00008 0.00149 -0.00286
Cl10 -0.00198 0.00061 0.00112
Cl11 -0.00006 0.00041 -0.00096
Cl12 -0.00073 -0.00153 0.00105
Cl13 0.00881 0.00130 -0.00118
Cl14 0.00017 -0.00156 0.00103
Cl15 0.02087 0.00550 -0.01702
Cl16 -0.00093 -0.00017 0.00201
Cl17 -0.00071 0.00127 -0.00043
Cl18 -0.00190 0.00103 0.00272
Cl19 -0.00018 0.00022 -0.00149
Cl20 0.02111 0.00407 -0.01592
Cl21 0.00020 0.00070 -0.00097
Cl22 0.01032 -0.00159 0.00043
Cl23 0.00028 0.00154 -0.00083
Cl24 0.00071 -0.00073 0.00049
Cl25 -0.00280 0.00322 -0.00007
Cl26 0.00006 -0.00105 0.00000
Cl27 0.02239 -0.00442 0.01752
Cl28 0.00028 -0.00033 -0.00002
Cl29 0.00152 0.00030 -0.00107
Cl30 -0.00079 -0.00154 0.00167
Cl31 0.00063 0.00032 -0.00192
Cl32 -0.00386 -0.00052 0.00121
Cl33 0.00094 -0.00031 -0.00100
Cl34 -0.00273 -0.00327 0.00063
Cl35 -0.00051 0.00148 -0.00069
Cl36 0.00065 -0.00129 0.00092
Mn1 -0.00029 0.00000 0.00208
Mn2 0.00066 -0.00135 -0.00109
Mn3 0.00149 -0.00144 -0.00153
Mn4 -0.00019 -0.00011 0.00200
Ni1 0.01708 -0.00049 -0.00056
Ni2 0.00316 0.00052 -0.00022
Ni3 -0.13433 0.00288 -0.01011
Ni4 -0.00167 -0.01036 -0.00119
Cu1 0.00006 0.00854 0.00085
Cu2 -0.00043 0.00188 0.00098
Cu3 -0.00049 0.00082 -0.00005
Cu4 -0.00128 0.00051 -0.00014
Zn1 -0.00065 -0.01129 -0.00230
Zn2 -0.00030 0.00155 0.00170
Zn3 0.00465 -0.00071 -0.00119
Zn4 0.01775 0.00056 -0.00013
Zn5 0.00075 0.01100 0.00285
Zn6 -0.00077 0.00027 0.00128

Ni3 moved by -0.01500 0.00001 0.00001
Cl1 0.00194 0.00351 -0.00045
Cl2 0.00020 0.00009 0.00020
Cl3 0.00321 0.00082 -0.00104
Cl4 -0.00019 -0.00078 0.00175
Cl5 0.00100 0.00192 -0.00140
Cl6 -0.00276 -0.00015 0.00156
Cl7 0.00015 0.00011 -0.00074
Cl8 -0.03027 0.00438 -0.02318
Cl9 0.00076 0.00025 -0.00136
Cl10 0.00198 -0.00298 -0.00005
Cl11 -0.00003 0.00076 -0.00066
Cl12 0.00040 -0.00141 0.00065
Cl13 -0.01065 0.00067 -0.00050
Cl14 -0.00024 -0.00144 0.00088
Cl15 -0.02154 -0.00228 0.01810
Cl16 -0.00129 -0.00009 0.00084
Cl17 0.00137 -0.00151 -0.00181
Cl18 0.00064 -0.00207 0.00075
Cl19 -0.00035 0.00034 -0.00260
Cl20 -0.01954 -0.00569 0.01738
Cl21 -0.00043 0.00085 -0.00115
Cl22 -0.01021 -0.00153 0.00032
Cl23 -0.00096 0.00159 -0.00065
Cl24 -0.00046 -0.00165 0.00049
Cl25 0.00263 -0.00098 -0.00091
Cl26 0.00061 -0.00221 0.00120
Cl27 -0.02084 0.00645 -0.01799
Cl28 -0.00003 -0.00026 0.00151
Cl29 -0.00175 0.00085 -0.00097
Cl30 0.00028 0.00087 0.00237
Cl31 0.00050 0.00010 -0.00198
Cl32 0.00304 -0.00007 0.00179
Cl33 0.00113 0.00036 -0.00213
Cl34 0.00209 0.00098 0.00174
Cl35 0.00055 0.00155 -0.00109
Cl36 0.00012 -0.00112 0.00119
Mn1 -0.00091 0.00090 0.00071
Mn2 0.00019 -0.00014 -0.00166
Mn3 0.00106 0.00040 -0.00090
Mn4 -0.00133 0.00096 0.00065
Ni1 -0.01781 -0.00092 -0.00087
Ni2 -0.00376 0.00068 -0.00010
Ni3 0.13457 -0.00285 0.00779
Ni4 0.00031 0.00925 0.00241
Cu1 0.00157 -0.00968 -0.00265
Cu2 0.00084 -0.00054 0.00097
Cu3 0.00128 -0.00067 0.00146
Cu4 0.00005 -0.00156 -0.00024
Zn1 0.00253 0.01073 0.00045
Zn2 -0.00107 0.00350 0.00236
Zn3 -0.00294 -0.00127 -0.00139
Zn4 -0.01708 0.00034 -0.00020
Zn5 0.00232 -0.01088 -0.00173
Zn6 -0.00085 0.00154 0.00091

Ni3 moved by -0.00481 0.01421 0.00006
Cl1 -0.00132 0.00314 -0.00014
Cl2 0.00012 -0.00010 0.00051
Cl3 0.00098 0.00151 -0.00075
Cl4 0.00013 -0.00104 0.00144
Cl5 0.00017 0.00137 -0.00192
Cl6 -0.00058 -0.00131 -0.00084
Cl7 0.00017 -0.00016 -0.00159
Cl8 -0.01117 0.00859 -0.00720
Cl9 0.00047 0.00060 -0.00224
Cl10 0.00200 -0.00120 0.00035
Cl11 -0.00082 -0.00028 -0.00162
Cl12 -0.00020 -0.00193 0.00105
Cl13 -0.00394 0.01931 -0.00853
Cl14 -0.00013 -0.00184 0.00124
Cl15 -0.00537 0.00853 0.00574
Cl16 -0.00137 -0.00021 0.00109
Cl17 0.00118 -0.00044 -0.00166
Cl18 -0.00028 -0.00081 0.00157
Cl19 -0.00043 0.00025 -0.00234
Cl20 -0.00507 0.00659 0.00729
Cl21 -0.00035 0.00057 -0.00062
Cl22 -0.00356 0.02730 -0.00688
Cl23 0.00086 -0.00069 -0.00160
Cl24 0.00125 -0.00314 -0.00058
Cl25 0.00214 0.00086 -0.00080
Cl26 0.00047 -0.00196 0.00046
Cl27 -0.00924 0.01201 -0.00804
Cl28 0.00004 -0.00048 0.00061
Cl29 -0.00040 -0.00038 -0.00380
Cl30 -0.00074 0.00021 0.00201
Cl31 0.00077 -0.00021 -0.00241
Cl32 0.00090 0.00064 0.00179
Cl33 0.00103 0.00025 -0.00189
Cl34 -0.00138 0.00045 0.00130
Cl35 -0.00017 0.00076 -0.00069
Cl36 -0.00094 -0.00254 -0.00025
Mn1 -0.00111 0.00097 0.00120
Mn2 0.00003 0.00124 -0.00054
Mn3 0.00055 0.00074 -0.00103
Mn4 -0.00135 0.00099 0.00119
Ni1 -0.00650 -0.00361 -0.00177
Ni2 -0.00162 0.00084 0.00099
Ni3 0.04571 -0.08224 -0.00659
Ni4 -0.00985 0.00497 0.00937
Cu1 0.00944 -0.00286 0.00562
Cu2 0.00161 0.00013 0.00157
Cu3 0.00167 -0.00036 0.00064
Cu4 0.00058 -0.00068 0.00023
Zn1 -0.00807 0.00514 0.00724
Zn2 -0.00170 0.00383 0.00260
Zn3 0.00041 -0.00075 -0.00030
Zn4 -0.00590 -0.00214 -0.00172
Zn5 0.01197 -0.00327 0.00905
Zn6 -0.00109 0.00283 0.00221

Ni3 moved by 0.00481 -0.01421 -0.00006
Cl1 0.00099 -0.00019 -0.00148
Cl2 0.00014 -0.00040 0.00090
Cl3 -0.00129 0.00015 -0.00094
Cl4 -0.00039 -0.00025 0.00209
Cl5 -0.00098 -0.00046 -0.00258
Cl6 -0.00078 0.00097 0.00335
Cl7 0.00045 0.00022 -0.00121
Cl8 0.01149 -0.01033 0.01139
Cl9 0.00021 0.00115 -0.00198
Cl10 -0.00199 -0.00115 0.00073
Cl11 0.00074 0.00146 0.00001
Cl12 -0.00013 -0.00101 0.00064
Cl13 0.00201 -0.01998 0.00680
Cl14 0.00007 -0.00116 0.00066
Cl15 0.00599 -0.00549 -0.00610
Cl16 -0.00085 -0.00006 0.00176
Cl17 -0.00052 0.00021 -0.00058
Cl18 -0.00098 -0.00024 0.00190
Cl19 -0.00010 0.00030 -0.00175
Cl20 0.00531 -0.00808 -0.00444
Cl21 0.00011 0.00098 -0.00150
Cl22 0.00374 -0.02719 0.00779
Cl23 -0.00153 0.00381 0.00013
Cl24 -0.00100 0.00075 0.00156
Cl25 -0.00232 0.00136 -0.00019
Cl26 0.00019 -0.00130 0.00073
Cl27 0.00940 -0.00985 0.00607
Cl28 0.00020 -0.00011 0.00089
Cl29 0.00018 0.00153 0.00174
Cl30 0.00022 -0.00088 0.00202
Cl31 0.00035 0.00062 -0.00148
Cl32 -0.00172 -0.00124 0.00121
Cl33 0.00104 -0.00020 -0.00124
Cl34 0.00074 -0.00272 0.00108
Cl35 0.00021 0.00227 -0.00108
Cl36 0.00170 0.00013 0.00235
Mn1 -0.00010 -0.00008 0.00159
Mn2 0.00082 -0.00274 -0.00222
Mn3 0.00201 -0.00177 -0.00140
Mn4 -0.00016 -0.00013 0.00145
Ni1 0.00603 0.00218 0.00036
Ni2 0.00102 0.00036 -0.00131
Ni3 -0.04581 0.08178 0.00386
Ni4 0.00842 -0.00600 -0.00810
Cu1 -0.00787 0.00174 -0.00743
Cu2 -0.00120 0.00121 0.00038
Cu3 -0.00088 0.00051 0.00077
Cu4 -0.00181 -0.00037 -0.00062
Zn1 0.01006 -0.00572 -0.00916
Zn2 0.00032 0.00121 0.00146
Zn3 0.00130 -0.00123 -0.00228
Zn4 0.00635 0.00306 0.00138
Zn5 -0.00884 0.00335 -0.00792
Zn6 -0.00053 -0.00101 -0.00002

Ni3 moved by -0.00438 -0.00620 0.01294
Cl1 0.00033 0.00125 0.00051
Cl2 0.00026 0.00008 -0.00003
Cl3 0.00038 0.00052 0.00017
Cl4 -0.00027 -0.00056 0.00137
Cl5 -0.00090 -0.00053 -0.00255
Cl6 -0.00154 -0.00156 0.00175
Cl7 0.00018 -0.00002 -0.00167
Cl8 0.01047 -0.00658 0.02650
Cl9 0.00020 0.00107 -0.00235
Cl10 0.00064 -0.00213 0.00187
Cl11 0.00007 0.00075 -0.00037
Cl12 0.00014 -0.00153 0.00081
Cl13 -0.00418 -0.01012 0.00916
Cl14 0.00013 -0.00091 0.00010
Cl15 -0.01940 -0.00531 0.03008
Cl16 -0.00092 -0.00002 0.00079
Cl17 0.00113 -0.00179 -0.00161
Cl18 0.00063 -0.00234 0.00089
Cl19 0.00002 0.00026 -0.00272
Cl20 -0.01640 -0.00871 0.03004
Cl21 0.00005 0.00125 -0.00205
Cl22 -0.00259 -0.01490 0.01065
Cl23 -0.00109 0.00224 -0.00003
Cl24 -0.00059 -0.00110 0.00110
Cl25 0.00090 -0.00025 0.00131
Cl26 0.00017 -0.00140 0.00039
Cl27 0.00691 -0.00491 0.02061
Cl28 0.00008 -0.00023 0.00047
Cl29 -0.00084 -0.00079 -0.00023
Cl30 -0.00014 -0.00113 0.00198
Cl31 0.00046 0.00017 -0.00239
Cl32 0.00089 -0.00068 0.00253
Cl33 0.00119 0.00037 -0.00227
Cl34 0.00049 -0.00146 0.00308
Cl35 0.00034 0.00155 -0.00092
Cl36 0.00064 -0.00089 0.00175
Mn1 -0.00032 0.00030 0.00278
Mn2 0.00074 -0.00055 -0.00148
Mn3 0.00124 -0.00045 -0.00079
Mn4 -0.00051 0.00030 0.00266
Ni1 -0.00514 -0.00056 -0.01157
Ni2 -0.00125 0.00151 -0.00122
Ni3 0.03033 0.02758 -0.09779
Ni4 0.00194 0.00881 -0.00196
Cu1 -0.00090 0.00360 -0.00424
Cu2 -0.00008 0.00090 0.00118
Cu3 -0.00031 -0.00020 0.00270
Cu4 -0.00082 -0.00058 0.00013
Zn1 0.00407 0.01019 -0.00405
Zn2 -0.00076 0.00275 0.00244
Zn3 -0.00065 -0.00005 -0.00224
Zn4 -0.00445 0.00041 -0.01242
Zn5 -0.00057 0.00500 -0.00382
Zn6 -0.00040 0.00137 0.00101

Ni3 moved by 0.00438 0.00620 -0.01294
Cl1 -0.00067 0.00172 -0.00212
Cl2 0.00001 -0.00057 0.00145
Cl3 -0.00069 0.00113 -0.00186
Cl4 0.00002 -0.00074 0.00215
Cl5 0.00010 0.00145 -0.00194
Cl6 0.00020 0.00122 0.00073
Cl7 0.00044 0.00008 -0.00113
Cl8 -0.01064 0.00489 -0.02261
Cl9 0.00047 0.00067 -0.00187
Cl10 -0.00065 -0.00024 -0.00078
Cl11 -0.00016 0.00042 -0.00125
Cl12 -0.00047 -0.00141 0.00089
Cl13 0.00231 0.01162 -0.01087
Cl14 -0.00020 -0.00208 0.00180
Cl15 0.01813 0.00862 -0.02870
Cl16 -0.00131 -0.00024 0.00206
Cl17 -0.00046 0.00155 -0.00063
Cl18 -0.00189 0.00130 0.00258
Cl19 -0.00055 0.00030 -0.00136
Cl20 0.01841 0.00698 -0.02880
Cl21 -0.00029 0.00029 -0.00007
Cl22 0.00271 0.01232 -0.00982
Cl23 0.00041 0.00089 -0.00143
Cl24 0.00085 -0.00129 -0.00013
Cl25 -0.00106 0.00249 -0.00231
Cl26 0.00050 -0.00186 0.00081
Cl27 -0.00637 0.00706 -0.02232
Cl28 0.00017 -0.00036 0.00102
Cl29 0.00060 0.00194 -0.00181
Cl30 -0.00038 0.00046 0.00205
Cl31 0.00066 0.00025 -0.00151
Cl32 -0.00171 0.00009 0.00046
Cl33 0.00087 -0.00032 -0.00087
Cl34 -0.00112 -0.00083 -0.00071
Cl35 -0.00030 0.00148 -0.00085
Cl36 0.00012 -0.00151 0.00036
Mn1 -0.00090 0.00059 0.00001
Mn2 0.00011 -0.00094 -0.00128
Mn3 0.00130 -0.00058 -0.00163
Mn4 -0.00100 0.00056 -0.00001
Ni1 0.00468 -0.00084 0.01018
Ni2 0.00064 -0.00029 0.00089
Ni3 -0.03025 -0.02753 0.09498
Ni4 -0.00330 -0.00994 0.00314
Cu1 0.00252 -0.00469 0.00246
Cu2 0.00049 0.00044 0.00077
Cu3 0.00110 0.00035 -0.00129
Cu4 -0.00040 -0.00047 -0.00052
Zn1 -0.00218 -0.01074 0.00222
Zn2 -0.00061 0.00228 0.00162
Zn3 0.00236 -0.00194 -0.00033
Zn4 0.00493 0.00049 0.01210
Zn5 0.00364 -0.00494 0.00491
Zn6 -0.00123 0.00045 0.00118

Ni4 moved by 0.01500 -0.00001 -0.00001
Cl1 0.00027 0.00110 -0.00104
Cl2 0.00005 -0.00013 0.00090
Cl3 -0.00217 -0.00104 -0.00136
Cl4 -0.00024 -0.00111 0.00224
Cl5 -0.00403 0.00041 -0.00195
Cl6 -0.00074 0.00002 0.00140
Cl7 -0.00080 -0.00132 -0.00206
Cl8 0.00235 -0.00077 0.00207
Cl9 0.00034 0.00089 -0.00287
Cl10 0.01980 -0.00528 0.01628
Cl11 -0.00047 0.00084 -0.00142
Cl12 -0.00244 0.00047 0.00147
Cl13 -0.00049 0.00130 -0.00082
Cl14 0.00044 -0.00149 0.00082
Cl15 0.01020 0.00157 -0.00011
Cl16 -0.00069 -0.00009 0.00146
Cl17 0.02060 0.00507 -0.01725
Cl18 -0.00069 -0.00063 0.00241
Cl19 -0.00167 0.00168 -0.00126
Cl20 -0.00087 0.00058 0.00218
Cl21 -0.00020 0.00070 -0.00038
Cl22 0.01958 0.00272 -0.01549
Cl23 -0.00006 0.00152 -0.00057
Cl24 0.01116 -0.00167 0.00046
Cl25 -0.00069 0.00113 -0.00025
Cl26 0.00065 -0.00149 0.00060
Cl27 -0.00224 0.00309 -0.00050
Cl28 -0.00003 0.00010 0.00022
Cl29 0.01940 -0.00442 0.01515
Cl30 -0.00024 -0.00037 0.00148
Cl31 0.00260 0.00015 -0.00202
Cl32 -0.00125 -0.00160 0.00082
Cl33 0.00095 0.00009 -0.00163
Cl34 -0.00393 -0.00116 0.00096
Cl35 -0.00014 0.00121 -0.00052
Cl36 -0.00224 -0.00321 0.00051
Mn1 -0.00138 0.00181 0.00146
Mn2 0.00089 -0.00153 -0.00098
Mn3 0.00038 0.00070 -0.00222
Mn4 -0.00030 0.00001 0.00166
Ni1 -0.00151 0.00928 0.00141
Ni2 0.01602 0.00092 -0.00026
Ni3 -0.00102 -0.00999 -0.00343
Ni4 -0.12158 -0.00079 0.00080
Cu1 0.00092 -0.00093 -0.00070
Cu2 0.00348 0.00051 0.00091
Cu3 0.00072 -0.00066 0.00038
Cu4 -0.00021 -0.00088 0.00025
Zn1 0.00157 -0.00126 -0.00131
Zn2 -0.00145 -0.00842 0.00023
Zn3 0.00011 0.00043 -0.00127
Zn4 0.00409 0.00055 -0.00018
Zn5 0.01921 -0.00058 0.00088
Zn6 -0.00207 0.01199 0.00247

Ni4 moved by -0.01500 0.00001 0.00001
Cl1 -0.00061 0.00186 -0.00058
Cl2 0.00021 -0.00037 0.00051
Cl3 0.00187 0.00270 -0.00032
Cl4 -0.00001 -0.00018 0.00128
Cl5 0.00323 0.00051 -0.00255
Cl6 -0.00062 -0.00037 0.00108
Cl7 0.00141 0.00139 -0.00074
Cl8 -0.00201 -0.00085 0.00217
Cl9 0.00034 0.00085 -0.00134
Cl10 -0.02128 0.00286 -0.01670
Cl11 0.00038 0.00033 -0.00020
Cl12 0.00212 -0.00342 0.00022
Cl13 -0.00136 0.00058 -0.00086
Cl14 -0.00051 -0.00152 0.00110
Cl15 -0.00949 0.00174 -0.00031
Cl16 -0.00153 -0.00017 0.00140
Cl17 -0.02138 -0.00529 0.01653
Cl18 -0.00057 -0.00041 0.00105
Cl19 0.00113 -0.00112 -0.00283
Cl20 0.00101 -0.00209 0.00076
Cl21 -0.00003 0.00085 -0.00174
Cl22 -0.01804 -0.00575 0.01482
Cl23 -0.00061 0.00160 -0.00090
Cl24 -0.01091 -0.00089 0.00052
Cl25 0.00053 0.00110 -0.00073
Cl26 0.00002 -0.00176 0.00060
Cl27 0.00232 -0.00098 -0.00151
Cl28 0.00027 -0.00069 0.00127
Cl29 -0.01828 0.00564 -0.01577
Cl30 -0.00028 -0.00030 0.00255
Cl31 -0.00148 0.00026 -0.00187
Cl32 0.00043 0.00101 0.00218
Cl33 0.00112 -0.00005 -0.00150
Cl34 0.00331 -0.00113 0.00143
Cl35 0.00017 0.00182 -0.00125
Cl36 0.00298 0.00079 0.00159
Mn1 0.00018 -0.00092 0.00133
Mn2 -0.00004 0.00004 -0.00178
Mn3 0.00217 -0.00174 -0.00021
Mn4 -0.00123 0.00085 0.00098
Ni1 0.00103 -0.01069 -0.00285
Ni2 -0.01685 0.00029 -0.00007
Ni3 0.00096 0.00997 0.00074
Ni4 0.12036 -0.00031 0.00036
Cu1 0.00069 -0.00020 -0.00109
Cu2 -0.00307 0.00082 0.00106
Cu3 0.00007 0.00081 0.00102
Cu4 -0.00102 -0.00018 -0.00063
Zn1 0.00033 0.00073 -0.00053
Zn2 0.00008 0.01349 0.00385
Zn3 0.00159 -0.00241 -0.00130
Zn4 -0.00362 0.00036 -0.00017
Zn5 -0.01593 0.00065 0.00022
Zn6 0.00043 -0.01015 -0.00027

Ni4 moved by -0.00481 0.01421 0.00006
Cl1 -0.00119 0.00020 -0.00208
Cl2 -0.00010 -0.00089 0.00116
Cl3 -0.00104 0.00197 -0.00077
Cl4 -0.00017 -0.00043 0.00158
Cl5 0.00059 0.00108 -0.00205
Cl6 -0.00034 -0.00066 0.00090
Cl7 0.00057 0.00070 -0.00114
Cl8 -0.00044 -0.00141 -0.00025
Cl9 0.00019 0.00073 -0.00241
Cl10 -0.00782 0.00874 -0.00470
Cl11 0.00018 0.00036 -0.00087
Cl12 0.00205 -0.00154 0.00040
Cl13 0.00002 -0.00088 -0.00175
Cl14 0.00121 -0.00352 -0.00019
Cl15 -0.00275 0.03579 -0.00722
Cl16 -0.00109 -0.00041 0.00176
Cl17 -0.00442 0.00755 0.00376
Cl18 -0.00078 -0.00061 0.00148
Cl19 -0.00017 0.00016 -0.00209
Cl20 0.00101 -0.00125 0.00094
Cl21 -0.00021 0.00082 -0.00129
Cl22 -0.00452 0.00597 0.00524
Cl23 -0.00033 0.00109 -0.00019
Cl24 -0.00356 0.03129 -0.00756
Cl25 -0.00019 0.00021 -0.00035
Cl26 -0.00095 -0.00356 -0.00095
Cl27 0.00237 0.00093 -0.00119
Cl28 0.00030 -0.00058 0.00054
Cl29 -0.00799 0.01154 -0.00595
Cl30 -0.00042 -0.00051 0.00169
Cl31 -0.00002 -0.00067 -0.00495
Cl32 -0.00084 0.00015 0.00133
Cl33 0.00128 -0.00027 -0.00186
Cl34 0.00090 -0.00046 0.00146
Cl35 -0.00019 0.00153 -0.00101
Cl36 -0.00027 0.00000 0.00094
Mn1 0.00108 0.00013 0.00203
Mn2 -0.00044 -0.00020 -0.00158
Mn3 0.00266 -0.00118 -0.00129
Mn4 -0.00148 0.00224 0.00242
Ni1 0.00958 -0.00197 0.00692
Ni2 -0.00544 -0.00168 -0.00157
Ni3 -0.00896 0.00549 0.00756
Ni4 0.03784 -0.10335 -0.00949
Cu1 0.00039 0.00072 0.00005
Cu2 -0.00074 0.00102 0.00215
Cu3 -0.00063 0.00087 0.00103
Cu4 -0.00123 -0.00011 -0.00025
Zn1 -0.00026 0.00137 -0.00059
Zn2 -0.01053 0.00738 0.01156
Zn3 0.00249 -0.00124 -0.00061
Zn4 -0.00105 0.00093 0.00091
Zn5 -0.00408 -0.00229 -0.00137
Zn6 0.00994 -0.00131 0.00980

Ni4 moved by 0.00481 -0.01421 -0.00006
Cl1 0.00085 0.00278 0.00046
Cl2 0.00036 0.00039 0.00025
Cl3 0.00074 -0.00033 -0.00091
Cl4 -0.00008 -0.00086 0.00194
Cl5 -0.00139 -0.00016 -0.00245
Cl6 -0.00101 0.00032 0.00159
Cl7 0.00003 -0.00064 -0.00166
Cl8 0.00078 -0.00022 0.00451
Cl9 0.00049 0.00101 -0.00181
Cl10 0.00780 -0.01110 0.00579
Cl11 -0.00027 0.00082 -0.00075
Cl12 -0.00236 -0.00140 0.00129
Cl13 -0.00186 0.00277 0.00008
Cl14 -0.00127 0.00052 0.00210
Cl15 0.00342 -0.03636 0.00666
Cl16 -0.00113 0.00015 0.00109
Cl17 0.00507 -0.00783 -0.00599
Cl18 -0.00048 -0.00044 0.00199
Cl19 -0.00036 0.00041 -0.00200
Cl20 -0.00086 -0.00027 0.00199
Cl21 -0.00003 0.00073 -0.00084
Cl22 0.00471 -0.00889 -0.00453
Cl23 -0.00035 0.00203 -0.00127
Cl24 0.00381 -0.03028 0.00861
Cl25 0.00003 0.00202 -0.00063
Cl26 0.00161 0.00030 0.00214
Cl27 -0.00229 0.00116 -0.00083
Cl28 -0.00005 -0.00001 0.00095
Cl29 0.00774 -0.01035 0.00389
Cl30 -0.00010 -0.00016 0.00235
Cl31 0.00115 0.00108 0.00103
Cl32 0.00002 -0.00073 0.00167
Cl33 0.00079 0.00031 -0.00128
Cl34 -0.00152 -0.00183 0.00092
Cl35 0.00022 0.00149 -0.00076
Cl36 0.00103 -0.00239 0.00117
Mn1 -0.00228 0.00076 0.00077
Mn2 0.00128 -0.00129 -0.00118
Mn3 -0.00011 0.00014 -0.00113
Mn4 -0.00004 -0.00138 0.00023
Ni1 -0.01008 0.00055 -0.00834
Ni2 0.00486 0.00287 0.00123
Ni3 0.00897 -0.00559 -0.01030
Ni4 -0.03921 0.10251 0.01078
Cu1 0.00121 -0.00185 -0.00184
Cu2 0.00115 0.00031 -0.00020
Cu3 0.00141 -0.00072 0.00038
Cu4 0.00001 -0.00094 -0.00013
Zn1 0.00216 -0.00189 -0.00125
Zn2 0.00908 -0.00227 -0.00741
Zn3 -0.00078 -0.00075 -0.00196
Zn4 0.00153 0.00000 -0.00125
Zn5 0.00715 0.00240 0.00247
Zn6 -0.01151 0.00313 -0.00758

Ni4 moved by -0.00438 -0.00620 0.01294
Cl1 0.00009 0.00171 -0.00010
Cl2 0.00012 -0.00032 0.00052
Cl3 0.00050 0.00078 0.00073
Cl4 0.00013 -0.00019 0.00104
Cl5 -0.00005 0.00030 -0.00122
Cl6 -0.00083 -0.00017 0.00085
Cl7 -0.00007 -0.00088 -0.00167
Cl8 -0.00048 -0.00216 0.00263
Cl9 0.00027 0.00088 -0.00243
Cl10 0.00558 -0.00610 0.01886
Cl11 -0.00033 0.00066 -0.00109
Cl12 0.00055 -0.00272 0.00216
Cl13 -0.00170 0.00113 -0.00032
Cl14 -0.00082 -0.00091 0.00182
Cl15 -0.00251 -0.01604 0.00977
Cl16 -0.00145 0.00032 0.00035
Cl17 -0.01928 -0.00875 0.02870
Cl18 -0.00034 -0.00050 0.00075
Cl19 0.00123 -0.00144 -0.00282
Cl20 0.00068 -0.00225 0.00104
Cl21 0.00023 0.00078 -0.00192
Cl22 -0.01469 -0.00896 0.02727
Cl23 -0.00038 0.00245 -0.00174
Cl24 -0.00302 -0.01642 0.01171
Cl25 0.00026 0.00119 -0.00054
Cl26 0.00078 -0.00108 0.00142
Cl27 0.00060 -0.00037 0.00037
Cl28 -0.00002 -0.00012 0.00064
Cl29 0.00517 -0.00457 0.01837
Cl30 -0.00028 -0.00037 0.00180
Cl31 -0.00007 -0.00140 -0.00117
Cl32 -0.00049 -0.00110 0.00144
Cl33 0.00107 0.00011 -0.00177
Cl34 0.00141 -0.00161 0.00231
Cl35 0.00037 0.00181 -0.00151
Cl36 0.00099 -0.00149 0.00278
Mn1 -0.00099 0.00046 0.00166
Mn2 0.00091 -0.00082 0.00006
Mn3 0.00041 -0.00124 0.00107
Mn4 -0.00045 0.00076 0.00118
Ni1 -0.00223 0.00308 -0.00443
Ni2 -0.00525 0.00028 -0.01071
Ni3 0.00277 0.00934 -0.00383
Ni4 0.03493 0.03564 -0.08645
Cu1 0.00116 -0.00004 -0.00094
Cu2 -0.00076 0.00151 -0.00002
Cu3 0.00041 0.00024 0.00105
Cu4 -0.00007 -0.00046 0.00108
Zn1 0.00088 -0.00039 -0.00045
Zn2 0.00217 0.01342 -0.00120
Zn3 0.00060 -0.00082 -0.00088
Zn4 -0.00093 0.00138 -0.00119
Zn5 -0.00333 0.00009 -0.01161
Zn6 -0.00347 0.00534 -0.00338

Ni4 moved by 0.00438 0.00620 -0.01294
Cl1 -0.00043 0.00125 -0.00153
Cl2 0.00015 -0.00018 0.00089
Cl3 -0.00081 0.00088 -0.00241
Cl4 -0.00039 -0.00110 0.00249
Cl5 -0.00075 0.00062 -0.00328
Cl6 -0.00052 -0.00018 0.00164
Cl7 0.00068 0.00095 -0.00113
Cl8 0.00083 0.00054 0.00161
Cl9 0.00041 0.00086 -0.00179
Cl10 -0.00592 0.00368 -0.01803
Cl11 0.00024 0.00051 -0.00053
Cl12 -0.00087 -0.00023 -0.00045
Cl13 -0.00016 0.00075 -0.00136
Cl14 0.00075 -0.00211 0.00009
Cl15 0.00322 0.01869 -0.01029
Cl16 -0.00078 -0.00058 0.00249
Cl17 0.01794 0.00860 -0.02914
Cl18 -0.00093 -0.00055 0.00272
Cl19 -0.00176 0.00199 -0.00128
Cl20 -0.00054 0.00074 0.00189
Cl21 -0.00046 0.00078 -0.00021
Cl22 0.01664 0.00586 -0.02814
Cl23 -0.00030 0.00066 0.00028
Cl24 0.00326 0.01449 -0.01066
Cl25 -0.00042 0.00104 -0.00045
Cl26 -0.00011 -0.00217 -0.00022
Cl27 -0.00051 0.00247 -0.00241
Cl28 0.00026 -0.00047 0.00086
Cl29 -0.00504 0.00579 -0.02016
Cl30 -0.00023 -0.00030 0.00224
Cl31 0.00118 0.00181 -0.00273
Cl32 -0.00033 0.00051 0.00156
Cl33 0.00100 -0.00006 -0.00136
Cl34 -0.00204 -0.00067 0.00007
Cl35 -0.00033 0.00121 -0.00027
Cl36 -0.00023 -0.00093 -0.00067
Mn1 -0.00022 0.00043 0.00113
Mn2 -0.00007 -0.00067 -0.00283
Mn3 0.00214 0.00021 -0.00350
Mn4 -0.00107 0.00009 0.00146
Ni1 0.00177 -0.00445 0.00305
Ni2 0.00466 0.00093 0.01038
Ni3 -0.00282 -0.00933 0.00119
Ni4 -0.03618 -0.03673 0.08746
Cu1 0.00045 -0.00109 -0.00085
Cu2 0.00116 -0.00017 0.00198
Cu3 0.00037 -0.00009 0.00036
Cu4 -0.00115 -0.00059 -0.00146
Zn1 0.00102 -0.00013 -0.00138
Zn2 -0.00355 -0.00836 0.00525
Zn3 0.00111 -0.00116 -0.00168
Zn4 0.00141 -0.00047 0.00085
Zn5 0.00642 -0.00001 0.01274
Zn6 0.00182 -0.00355 0.00555

Cu1 moved by 0.01500 -0.00001 -0.00001
Cl1 0.02454 0.00538 -0.01943
Cl2 0.00042 -0.00035 0.00150
Cl3 -0.00111 0.00203 -0.00012
Cl4 -0.00104 0.00055 0.00251
Cl5 -0.00048 0.00024 -0.00158
Cl6 0.02583 0.00248 -0.01939
Cl7 0.00074 -0.00007 -0.00131
Cl8 0.00303 -0.00144 0.00225
Cl9 0.00075 0.00134 -0.00196
Cl10 0.00033 -0.00069 0.00068
Cl11 0.00296 0.00061 -0.00115
Cl12 0.00004 -0.00150 0.00104
Cl13 0.02786 -0.00343 0.02172
Cl14 0.00019 -0.00152 0.00001
Cl15 0.00200 0.00150 -0.00029
Cl16 -0.00179 -0.00117 0.00105
Cl17 0.00034 -0.00005 -0.00108
Cl18 -0.00330 -0.00056 0.00170
Cl19 -0.00047 0.00003 -0.00144
Cl20 -0.00241 -0.00269 0.00079
Cl21 -0.00054 0.00072 -0.00079
Cl22 0.00017 -0.00201 -0.00005
Cl23 -0.00274 0.00368 -0.00022
Cl24 -0.00007 -0.00082 -0.00010
Cl25 -0.00279 0.00111 -0.00049
Cl26 0.00035 -0.00155 0.00060
Cl27 -0.00092 -0.00018 -0.00170
Cl28 0.00189 -0.00050 0.00042
Cl29 -0.00008 0.00059 -0.00177
Cl30 0.03369 -0.00333 0.02835
Cl31 0.00013 0.00068 -0.00269
Cl32 -0.00285 0.00158 0.00212
Cl33 0.00098 -0.00024 -0.00184
Cl34 -0.00100 -0.00119 0.00150
Cl35 -0.00219 -0.00061 -0.00124
Cl36 0.00035 -0.00151 0.00137
Mn1 -0.00024 -0.00027 0.00099
Mn2 -0.00144 -0.00990 -0.00268
Mn3 0.00473 -0.00051 -0.00127
Mn4 -0.00059 0.00002 0.00165
Ni1 -0.00123 -0.00950 -0.00240
Ni2 0.00018 -0.00023 -0.00052
Ni3 -0.00079 0.00887 0.00069
Ni4 -0.00057 -0.00095 0.00085
Cu1 -0.14093 0.00301 -0.01138
Cu2 -0.00058 0.00157 0.00029
Cu3 -0.00043 0.00110 0.00079
Cu4 -0.00118 0.00636 0.00125
Zn1 0.01759 -0.00034 -0.00075
Zn2 -0.00006 0.00201 0.00243
Zn3 0.01809 -0.00074 -0.00104
Zn4 0.00416 0.00053 -0.00020
Zn5 0.00104 0.00152 0.00070
Zn6 -0.00061 0.00033 0.00168

Cu1 moved by -0.01500 0.00001 0.00001
Cl1 -0.02639 -0.00234 0.01944
Cl2 -0.00016 -0.00015 -0.00010
Cl3 0.00080 -0.00038 -0.00156
Cl4 0.00079 -0.00184 0.00101
Cl5 -0.00033 0.00067 -0.00291
Cl6 -0.02558 -0.00302 0.02022
Cl7 -0.00013 0.00013 -0.00148
Cl8 -0.00269 -0.00032 0.00201
Cl9 -0.00007 0.00040 -0.00226
Cl10 -0.00034 -0.00167 0.00040
Cl11 -0.00305 0.00058 -0.00050
Cl12 -0.00037 -0.00144 0.00066
Cl13 -0.02798 0.00533 -0.02157
Cl14 -0.00026 -0.00149 0.00190
Cl15 -0.00130 0.00161 -0.00014
Cl16 -0.00043 0.00091 0.00180
Cl17 0.00032 -0.00019 -0.00116
Cl18 0.00204 -0.00048 0.00177
Cl19 -0.00006 0.00053 -0.00264
Cl20 0.00254 0.00116 0.00214
Cl21 0.00030 0.00083 -0.00134
Cl22 -0.00006 -0.00096 0.00082
Cl23 0.00205 -0.00054 -0.00124
Cl24 0.00033 -0.00157 0.00107
Cl25 0.00264 0.00112 -0.00051
Cl26 0.00032 -0.00170 0.00059
Cl27 0.00101 0.00228 -0.00033
Cl28 -0.00164 -0.00009 0.00106
Cl29 -0.00015 0.00056 -0.00027
Cl30 -0.03614 0.00265 -0.02648
Cl31 0.00099 -0.00026 -0.00120
Cl32 0.00204 -0.00219 0.00087
Cl33 0.00108 0.00028 -0.00129
Cl34 0.00037 -0.00110 0.00088
Cl35 0.00223 0.00365 -0.00052
Cl36 0.00041 -0.00090 0.00075
Mn1 -0.00097 0.00116 0.00181
Mn2 0.00227 0.00840 -0.00006
Mn3 -0.00218 -0.00052 -0.00116
Mn4 -0.00092 0.00084 0.00100
Ni1 0.00077 0.00812 0.00099
Ni2 -0.00078 0.00144 0.00018
Ni3 0.00072 -0.00887 -0.00335
Ni4 -0.00080 -0.00016 0.00033
Cu1 0.14267 -0.00392 0.00996
Cu2 0.00099 -0.00024 0.00166
Cu3 0.00122 -0.00095 0.00063
Cu4 -0.00003 -0.00743 -0.00163
Zn1 -0.01552 -0.00019 -0.00108
Zn2 -0.00132 0.00303 0.00163
Zn3 -0.01660 -0.00126 -0.00155
Zn4 -0.00369 0.00037 -0.00012
Zn5 0.00205 -0.00144 0.00040
Zn6 -0.00102 0.00149 0.00050

Cu1 moved by -0.00481 0.01421 0.00006
Cl1 -0.00966 0.00669 0.00733
Cl2 -0.00009 -0.00026 0.00039
Cl3 0.00061 0.00076 -0.00129
Cl4 0.00037 -0.00111 0.00136
Cl5 -0.00038 0.00051 -0.00257
Cl6 -0.00856 0.00432 0.00915
Cl7 0.00008 -0.00003 -0.00106
Cl8 -0.00045 0.01098 -0.00451
Cl9 0.00128 -0.00086 -0.00251
Cl10 0.00100 -0.00261 -0.00048
Cl11 -0.00148 0.00012 -0.00723
Cl12 -0.00022 -0.00174 0.00100
Cl13 -0.01069 0.01061 -0.00741
Cl14 -0.00006 -0.00159 0.00091
Cl15 -0.00008 0.00091 -0.00214
Cl16 -0.00161 0.00035 0.00121
Cl17 0.00055 -0.00042 -0.00144
Cl18 0.00039 0.00006 0.00193
Cl19 -0.00018 0.00053 -0.00242
Cl20 -0.00045 0.00072 0.00165
Cl21 -0.00038 0.00028 -0.00077
Cl22 -0.00107 -0.00247 -0.00081
Cl23 0.00147 0.00112 -0.00082
Cl24 0.00025 -0.00151 0.00039
Cl25 0.00066 0.00186 -0.00035
Cl26 0.00053 -0.00189 0.00043
Cl27 -0.00020 0.00185 -0.00109
Cl28 0.00013 -0.00120 -0.00075
Cl29 -0.00020 0.00040 -0.00124
Cl30 -0.01138 0.00670 -0.00617
Cl31 0.00064 0.00009 -0.00211
Cl32 0.00162 -0.00025 0.00128
Cl33 0.00043 -0.00064 -0.00219
Cl34 -0.00037 -0.00178 0.00126
Cl35 -0.00047 0.00299 -0.00055
Cl36 0.00018 -0.00120 0.00093
Mn1 -0.00109 0.00146 0.00130
Mn2 -0.00615 0.00469 0.00481
Mn3 0.00074 -0.00003 -0.00050
Mn4 -0.00128 0.00184 0.00176
Ni1 -0.00852 0.00313 0.00751
Ni2 -0.00134 0.00143 0.00036
Ni3 0.00890 -0.00225 0.00580
Ni4 -0.00107 0.00075 0.00154
Cu1 0.04940 -0.03976 -0.00910
Cu2 0.00131 0.00015 0.00105
Cu3 0.00150 -0.00019 0.00089
Cu4 0.00564 -0.00221 0.00513
Zn1 -0.00509 -0.00238 -0.00269
Zn2 -0.00129 0.00301 0.00204
Zn3 -0.00471 -0.00374 -0.00219
Zn4 -0.00100 0.00074 0.00082
Zn5 0.00301 -0.00033 0.00123
Zn6 -0.00119 0.00138 0.00096

Cu1 moved by 0.00481 -0.01421 -0.00006
Cl1 0.00918 -0.00391 -0.00884
Cl2 0.00035 -0.00023 0.00102
Cl3 -0.00092 0.00090 -0.00040
Cl4 -0.00062 -0.00019 0.00216
Cl5 -0.00043 0.00041 -0.00193
Cl6 0.00741 -0.00461 -0.00683
Cl7 0.00053 0.00010 -0.00173
Cl8 0.00087 -0.01129 0.00870
Cl9 -0.00061 0.00261 -0.00168
Cl10 -0.00101 0.00025 0.00155
Cl11 0.00137 0.00070 0.00572
Cl12 -0.00011 -0.00120 0.00069
Cl13 0.00894 -0.00857 0.00579
Cl14 -0.00001 -0.00141 0.00101
Cl15 0.00078 0.00222 0.00168
Cl16 -0.00060 -0.00062 0.00164
Cl17 0.00011 0.00018 -0.00080
Cl18 -0.00165 -0.00112 0.00154
Cl19 -0.00035 0.00003 -0.00167
Cl20 0.00059 -0.00220 0.00128
Cl21 0.00014 0.00127 -0.00135
Cl22 0.00116 -0.00052 0.00157
Cl23 -0.00216 0.00197 -0.00065
Cl24 0.00000 -0.00088 0.00059
Cl25 -0.00082 0.00037 -0.00064
Cl26 0.00014 -0.00136 0.00077
Cl27 0.00030 0.00025 -0.00093
Cl28 0.00011 0.00061 0.00227
Cl29 -0.00003 0.00075 -0.00081
Cl30 0.01083 -0.00754 0.01020
Cl31 0.00048 0.00033 -0.00179
Cl32 -0.00242 -0.00031 0.00171
Cl33 0.00164 0.00069 -0.00093
Cl34 -0.00025 -0.00050 0.00111
Cl35 0.00052 0.00000 -0.00124
Cl36 0.00058 -0.00121 0.00118
Mn1 -0.00010 -0.00057 0.00147
Mn2 0.00712 -0.00614 -0.00767
Mn3 0.00181 -0.00098 -0.00192
Mn4 -0.00025 -0.00101 0.00086
Ni1 0.00794 -0.00455 -0.00882
Ni2 0.00073 -0.00023 -0.00068
Ni3 -0.00887 0.00220 -0.00842
Ni4 -0.00030 -0.00185 -0.00033
Cu1 -0.04799 0.03779 0.00728
Cu2 -0.00090 0.00119 0.00090
Cu3 -0.00072 0.00034 0.00050
Cu4 -0.00696 0.00120 -0.00559
Zn1 0.00691 0.00188 0.00086
Zn2 -0.00008 0.00204 0.00202
Zn3 0.00649 0.00174 -0.00037
Zn4 0.00146 0.00015 -0.00116
Zn5 0.00008 0.00041 -0.00011
Zn6 -0.00044 0.00044 0.00123

Cu1 moved by -0.00438 -0.00620 0.01294
Cl1 -0.02213 -0.00461 0.03468
Cl2 0.00023 -0.00010 0.00003
Cl3 0.00059 -0.00070 -0.00126
Cl4 0.00061 -0.00188 0.00117
Cl5 -0.00027 0.00045 -0.00304
Cl6 -0.02224 -0.00418 0.03601
Cl7 0.00036 0.00038 -0.00232
Cl8 -0.00049 -0.00498 0.00652
Cl9 -0.00019 0.00095 -0.00189
Cl10 -0.00054 -0.00126 0.00095
Cl11 -0.00079 0.00030 0.00380
Cl12 -0.00006 -0.00109 0.00007
Cl13 0.00803 -0.00367 0.02554
Cl14 -0.00015 -0.00142 0.00084
Cl15 -0.00024 0.00040 0.00019
Cl16 -0.00097 -0.00080 0.00141
Cl17 0.00023 -0.00015 -0.00147
Cl18 -0.00005 -0.00089 0.00260
Cl19 -0.00007 0.00049 -0.00267
Cl20 0.00075 -0.00104 0.00336
Cl21 0.00021 0.00077 -0.00124
Cl22 0.00043 -0.00135 0.00106
Cl23 0.00055 0.00041 0.00090
Cl24 0.00000 -0.00115 0.00031
Cl25 0.00088 0.00071 0.00046
Cl26 0.00021 -0.00149 0.00017
Cl27 -0.00003 0.00018 -0.00108
Cl28 -0.00057 -0.00134 0.00091
Cl29 -0.00020 0.00051 -0.00120
Cl30 0.01009 -0.00410 0.03242
Cl31 0.00047 0.00030 -0.00218
Cl32 0.00031 -0.00137 0.00323
Cl33 0.00110 0.00014 -0.00117
Cl34 0.00001 -0.00109 0.00112
Cl35 0.00037 0.00122 0.00079
Cl36 0.00052 -0.00092 0.00050
Mn1 -0.00084 0.00035 0.00209
Mn2 0.00299 0.00720 -0.00387
Mn3 0.00007 0.00044 -0.00186
Mn4 -0.00034 0.00065 0.00143
Ni1 0.00238 0.00805 -0.00348
Ni2 -0.00030 0.00096 0.00013
Ni3 -0.00208 0.00357 -0.00506
Ni4 -0.00040 -0.00003 0.00053
Cu1 0.03158 0.00476 -0.10815
Cu2 -0.00054 0.00036 0.00264
Cu3 0.00032 0.00002 0.00113
Cu4 -0.00193 0.00253 -0.00314
Zn1 -0.00354 -0.00061 -0.01288
Zn2 -0.00045 0.00248 0.00330
Zn3 -0.00373 -0.00095 -0.01425
Zn4 -0.00094 0.00141 -0.00128
Zn5 0.00123 0.00024 0.00087
Zn6 -0.00044 0.00089 0.00237

Cu1 moved by 0.00438 0.00620 -0.01294
Cl1 0.01969 0.00787 -0.03425
Cl2 0.00003 -0.00039 0.00138
Cl3 -0.00090 0.00234 -0.00043
Cl4 -0.00086 0.00059 0.00236
Cl5 -0.00054 0.00047 -0.00146
Cl6 0.02290 0.00336 -0.03541
Cl7 0.00026 -0.00032 -0.00047
Cl8 0.00079 0.00345 -0.00222
Cl9 0.00086 0.00080 -0.00232
Cl10 0.00053 -0.00110 0.00013
Cl11 0.00070 0.00084 -0.00543
Cl12 -0.00027 -0.00184 0.00163
Cl13 -0.00927 0.00571 -0.02678
Cl14 0.00007 -0.00159 0.00107
Cl15 0.00094 0.00272 -0.00063
Cl16 -0.00126 0.00053 0.00145
Cl17 0.00044 -0.00008 -0.00076
Cl18 -0.00121 -0.00015 0.00086
Cl19 -0.00047 0.00006 -0.00142
Cl20 -0.00061 -0.00049 -0.00043
Cl21 -0.00044 0.00078 -0.00089
Cl22 -0.00033 -0.00163 -0.00029
Cl23 -0.00123 0.00272 -0.00237
Cl24 0.00026 -0.00124 0.00067
Cl25 -0.00103 0.00151 -0.00145
Cl26 0.00046 -0.00177 0.00103
Cl27 0.00013 0.00193 -0.00095
Cl28 0.00083 0.00075 0.00059
Cl29 -0.00002 0.00065 -0.00084
Cl30 -0.01126 0.00324 -0.02885
Cl31 0.00065 0.00012 -0.00172
Cl32 -0.00112 0.00077 -0.00023
Cl33 0.00097 -0.00010 -0.00196
Cl34 -0.00063 -0.00119 0.00126
Cl35 -0.00033 0.00182 -0.00256
Cl36 0.00024 -0.00148 0.00162
Mn1 -0.00037 0.00055 0.00070
Mn2 -0.00215 -0.00870 0.00112
Mn3 0.00249 -0.00148 -0.00057
Mn4 -0.00118 0.00020 0.00121
Ni1 -0.00284 -0.00944 0.00206
Ni2 -0.00030 0.00024 -0.00046
Ni3 0.00200 -0.00363 0.00239
Ni4 -0.00097 -0.00108 0.00066
Cu1 -0.02980 -0.00577 0.10617
Cu2 0.00095 0.00097 -0.00070
Cu3 0.00047 0.00014 0.00028
Cu4 0.00072 -0.00354 0.00275
Zn1 0.00543 0.00007 0.01108
Zn2 -0.00091 0.00256 0.00076
Zn3 0.00544 -0.00103 0.01166
Zn4 0.00141 -0.00050 0.00095
Zn5 0.00185 -0.00017 0.00023
Zn6 -0.00119 0.00092 -0.00019

Cu2 moved by 0.01500 -0.00001 -0.00001
Cl1 0.00004 0.00146 -0.00063
Cl2 0.00313 -0.00030 0.00040
Cl3 0.00024 0.00135 -0.00067
Cl4 0.00029 -0.00019 0.00192
Cl5 0.00297 -0.00057 -0.00191
Cl6 -0.00024 -0.00028 0.00132
Cl7 0.02480 0.00329 -0.01996
Cl8 0.00008 -0.00098 0.00277
Cl9 -0.00058 0.00207 -0.00136
Cl10 -0.00099 0.00001 0.00114
Cl11 0.00025 0.00049 0.00000
Cl12 0.02564 0.00208 -0.01908
Cl13 -0.00091 0.00064 -0.00056
Cl14 -0.00226 -0.00363 0.00057
Cl15 -0.00010 0.00153 -0.00002
Cl16 -0.00116 -0.00040 0.00116
Cl17 -0.00196 0.00172 -0.00054
Cl18 -0.00107 -0.00003 0.00097
Cl19 0.03564 -0.00326 0.02641
Cl20 0.00003 -0.00065 0.00073
Cl21 0.00166 0.00057 -0.00138
Cl22 -0.00092 -0.00280 -0.00029
Cl23 -0.00032 0.00162 -0.00073
Cl24 -0.00248 -0.00121 0.00050
Cl25 -0.00032 0.00159 -0.00112
Cl26 -0.00208 0.00048 0.00112
Cl27 0.00030 0.00093 -0.00132
Cl28 -0.00030 -0.00035 0.00102
Cl29 -0.00254 -0.00147 -0.00157
Cl30 -0.00047 -0.00059 0.00262
Cl31 -0.00211 0.00016 -0.00198
Cl32 -0.00042 -0.00022 0.00153
Cl33 0.00035 -0.00102 -0.00193
Cl34 0.00139 -0.00137 0.00109
Cl35 0.00025 0.00149 -0.00181
Cl36 0.02866 -0.00641 0.02268
Mn1 -0.00246 -0.00879 0.00002
Mn2 0.00080 -0.00147 -0.00179
Mn3 0.00143 -0.00093 -0.00090
Mn4 0.00273 0.00043 0.00128
Ni1 0.00020 -0.00152 -0.00108
Ni2 -0.00121 -0.00817 -0.00173
Ni3 -0.00066 0.00127 -0.00127
Ni4 0.00259 -0.00044 0.00064
Cu1 0.00002 0.00034 -0.00159
Cu2 -0.14241 0.00497 -0.01164
Cu3 -0.00018 0.00703 0.00220
Cu4 -0.00145 0.00051 -0.00012
Zn1 0.00115 -0.00087 -0.00028
Zn2 0.01673 0.00267 0.00226
Zn3 0.00148 -0.00149 -0.00085
Zn4 0.00037 -0.00008 0.00012
Zn5 0.00053 0.00989 0.00242
Zn6 0.01582 0.00091 0.00126

Cu2 moved by -0.01500 0.00001 0.00001
Cl1 -0.00038 0.00151 -0.00100
Cl2 -0.00287 -0.00023 0.00104
Cl3 -0.00054 0.00030 -0.00102
Cl4 -0.00055 -0.00110 0.00161
Cl5 -0.00378 0.00158 -0.00261
Cl6 -0.00112 -0.00006 0.00116
Cl7 -0.02577 -0.00307 0.01880
Cl8 0.00026 -0.00064 0.00146
Cl9 0.00126 -0.00033 -0.00286
Cl10 0.00099 -0.00236 -0.00006
Cl11 -0.00034 0.00068 -0.00161
Cl12 -0.02448 -0.00512 0.01917
Cl13 -0.00094 0.00124 -0.00112
Cl14 0.00219 0.00061 0.00133
Cl15 0.00080 0.00160 -0.00042
Cl16 -0.00106 0.00014 0.00170
Cl17 0.00261 -0.00194 -0.00169
Cl18 -0.00019 -0.00101 0.00250
Cl19 -0.03422 0.00379 -0.02834
Cl20 0.00011 -0.00087 0.00220
Cl21 -0.00191 0.00098 -0.00074
Cl22 0.00102 -0.00018 0.00106
Cl23 -0.00036 0.00150 -0.00074
Cl24 0.00272 -0.00118 0.00048
Cl25 0.00015 0.00064 0.00013
Cl26 0.00276 -0.00375 0.00007
Cl27 -0.00021 0.00116 -0.00071
Cl28 0.00054 -0.00024 0.00048
Cl29 0.00231 0.00263 -0.00046
Cl30 -0.00004 -0.00008 0.00141
Cl31 0.00323 0.00026 -0.00192
Cl32 -0.00040 -0.00037 0.00147
Cl33 0.00172 0.00107 -0.00120
Cl34 -0.00202 -0.00091 0.00128
Cl35 -0.00021 0.00153 0.00005
Cl36 -0.02970 0.00403 -0.02247
Mn1 0.00128 0.00970 0.00276
Mn2 0.00006 -0.00003 -0.00097
Mn3 0.00111 -0.00011 -0.00153
Mn4 -0.00425 0.00042 0.00137
Ni1 -0.00069 0.00011 -0.00033
Ni2 0.00059 0.00936 0.00140
Ni3 0.00061 -0.00127 -0.00139
Ni4 -0.00396 -0.00066 0.00054
Cu1 0.00159 -0.00147 -0.00020
Cu2 0.14275 -0.00377 0.01330
Cu3 0.00095 -0.00687 -0.00080
Cu4 0.00022 -0.00156 -0.00027
Zn1 0.00075 0.00034 -0.00156
Zn2 -0.01789 0.00238 0.00182
Zn3 0.00022 -0.00049 -0.00171
Zn4 0.00011 0.00099 -0.00045
Zn5 0.00258 -0.00982 -0.00131
Zn6 -0.01763 0.00091 0.00092

Cu2 moved by -0.00481 0.01421 0.00006
Cl1 -0.00024 0.00122 -0.00064
Cl2 -0.00120 0.00020 -0.00584
Cl3 0.00088 -0.00066 -0.00184
Cl4 0.00084 -0.00239 0.00133
Cl5 -0.00200 0.00936 -0.00928
Cl6 -0.00088 -0.00025 0.00157
Cl7 -0.00780 0.00455 0.00637
Cl8 0.00016 -0.00076 0.00177
Cl9 0.00083 0.00045 -0.00250
Cl10 0.00074 -0.00129 0.00011
Cl11 -0.00028 0.00058 -0.00116
Cl12 -0.00907 0.00401 0.00857
Cl13 -0.00112 0.00099 -0.00094
Cl14 -0.00053 0.00007 0.00132
Cl15 0.00033 0.00107 -0.00011
Cl16 -0.00174 -0.00080 0.00077
Cl17 0.00223 -0.00015 -0.00129
Cl18 -0.00055 -0.00065 0.00157
Cl19 -0.01193 0.00769 -0.01079
Cl20 -0.00007 -0.00095 0.00130
Cl21 -0.00010 -0.00012 -0.00259
Cl22 0.00033 -0.00061 0.00060
Cl23 -0.00013 0.00129 -0.00090
Cl24 0.00094 -0.00061 0.00060
Cl25 0.00004 0.00083 -0.00063
Cl26 0.00215 -0.00199 0.00051
Cl27 -0.00112 -0.00036 -0.00227
Cl28 -0.00014 -0.00079 0.00104
Cl29 -0.00092 0.00209 -0.00098
Cl30 -0.00018 -0.00010 0.00165
Cl31 0.00154 0.00082 -0.00178
Cl32 -0.00019 -0.00063 0.00117
Cl33 0.00048 0.00052 -0.00179
Cl34 -0.00065 -0.00180 -0.00114
Cl35 -0.00002 0.00142 -0.00092
Cl36 -0.01013 0.00882 -0.00634
Mn1 -0.00743 0.00570 0.00780
Mn2 -0.00010 0.00025 -0.00144
Mn3 0.00076 0.00093 -0.00075
Mn4 -0.00128 0.00086 0.00201
Ni1 -0.00122 0.00014 -0.00022
Ni2 -0.00838 0.00450 0.00769
Ni3 0.00133 -0.00056 -0.00079
Ni4 -0.00188 -0.00027 0.00160
Cu1 0.00191 -0.00108 -0.00082
Cu2 0.05006 -0.03698 -0.00524
Cu3 0.00685 -0.00172 0.00616
Cu4 0.00055 -0.00079 0.00002
Zn1 0.00057 0.00021 -0.00107
Zn2 -0.00656 -0.00014 0.00110
Zn3 0.00026 -0.00050 -0.00129
Zn4 -0.00017 0.00203 0.00093
Zn5 0.01102 -0.00247 0.00819
Zn6 -0.00676 -0.00119 -0.00038

Cu2 moved by 0.00481 -0.01421 -0.00006
Cl1 -0.00011 0.00175 -0.00098
Cl2 0.00149 -0.00030 0.00715
Cl3 -0.00119 0.00231 0.00018
Cl4 -0.00108 0.00109 0.00217
Cl5 0.00115 -0.00963 0.00485
Cl6 -0.00047 -0.00011 0.00091
Cl7 0.00821 -0.00456 -0.00902
Cl8 0.00018 -0.00087 0.00247
Cl9 -0.00015 0.00131 -0.00172
Cl10 -0.00075 -0.00108 0.00097
Cl11 0.00019 0.00059 -0.00046
Cl12 0.00891 -0.00679 -0.00700
Cl13 -0.00073 0.00089 -0.00074
Cl14 0.00045 -0.00304 0.00060
Cl15 0.00037 0.00204 -0.00032
Cl16 -0.00050 0.00053 0.00207
Cl17 -0.00159 -0.00012 -0.00094
Cl18 -0.00071 -0.00040 0.00189
Cl19 0.01146 -0.00694 0.00673
Cl20 0.00021 -0.00056 0.00164
Cl21 -0.00013 0.00167 0.00043
Cl22 -0.00022 -0.00238 0.00016
Cl23 -0.00055 0.00183 -0.00057
Cl24 -0.00069 -0.00179 0.00039
Cl25 -0.00020 0.00140 -0.00036
Cl26 -0.00146 -0.00123 0.00068
Cl27 0.00123 0.00247 0.00026
Cl28 0.00039 0.00021 0.00045
Cl29 0.00070 -0.00097 -0.00107
Cl30 -0.00034 -0.00057 0.00239
Cl31 -0.00042 -0.00039 -0.00212
Cl32 -0.00063 0.00004 0.00183
Cl33 0.00158 -0.00047 -0.00134
Cl34 0.00002 -0.00049 0.00355
Cl35 0.00006 0.00160 -0.00086
Cl36 0.01078 -0.01141 0.00838
Mn1 0.00611 -0.00485 -0.00491
Mn2 0.00095 -0.00175 -0.00130
Mn3 0.00180 -0.00195 -0.00165
Mn4 -0.00024 -0.00003 0.00063
Ni1 0.00075 -0.00154 -0.00121
Ni2 0.00788 -0.00328 -0.00813
Ni3 -0.00138 0.00055 -0.00189
Ni4 0.00052 -0.00082 -0.00041
Cu1 -0.00030 -0.00005 -0.00097
Cu2 -0.04953 0.03901 0.00723
Cu3 -0.00597 0.00183 -0.00468
Cu4 -0.00178 -0.00026 -0.00039
Zn1 0.00133 -0.00073 -0.00077
Zn2 0.00510 0.00520 0.00296
Zn3 0.00144 -0.00149 -0.00128
Zn4 0.00064 -0.00113 -0.00129
Zn5 -0.00803 0.00262 -0.00716
Zn6 0.00522 0.00299 0.00257

Cu2 moved by -0.00438 -0.00620 0.01294
Cl1 -0.00006 0.00184 -0.00160
Cl2 -0.00063 -0.00073 0.00528
Cl3 -0.00070 0.00072 -0.00043
Cl4 -0.00065 -0.00058 0.00198
Cl5 -0.00064 -0.00338 0.00248
Cl6 -0.00064 0.00018 0.00034
Cl7 -0.02287 -0.00412 0.03502
Cl8 0.00037 -0.00082 0.00138
Cl9 0.00108 -0.00038 -0.00270
Cl10 0.00074 -0.00265 0.00014
Cl11 0.00005 0.00072 -0.00148
Cl12 -0.01973 -0.00757 0.03389
Cl13 -0.00081 0.00115 -0.00134
Cl14 0.00031 -0.00180 0.00264
Cl15 0.00060 0.00154 -0.00030
Cl16 -0.00104 -0.00001 0.00183
Cl17 0.00103 -0.00116 0.00056
Cl18 -0.00072 -0.00043 0.00151
Cl19 0.01105 -0.00360 0.02910
Cl20 -0.00005 -0.00086 0.00126
Cl21 -0.00083 -0.00028 -0.00091
Cl22 -0.00022 -0.00235 0.00022
Cl23 -0.00047 0.00172 -0.00116
Cl24 0.00092 -0.00151 0.00141
Cl25 -0.00022 0.00123 -0.00067
Cl26 0.00120 -0.00271 0.00226
Cl27 0.00035 0.00140 -0.00024
Cl28 0.00045 -0.00029 0.00057
Cl29 0.00062 0.00022 0.00091
Cl30 -0.00005 -0.00012 0.00138
Cl31 0.00116 -0.00017 -0.00107
Cl32 -0.00047 -0.00035 0.00109
Cl33 0.00120 -0.00063 -0.00157
Cl34 -0.00102 -0.00250 0.00175
Cl35 -0.00009 0.00161 -0.00099
Cl36 0.00925 -0.00663 0.02799
Mn1 0.00196 0.00853 -0.00112
Mn2 0.00020 -0.00083 -0.00069
Mn3 0.00170 -0.00029 -0.00111
Mn4 -0.00198 0.00140 0.00067
Ni1 -0.00025 -0.00036 -0.00038
Ni2 0.00228 0.00923 -0.00288
Ni3 -0.00033 0.00024 -0.00113
Ni4 -0.00164 0.00033 -0.00039
Cu1 0.00007 -0.00087 0.00078
Cu2 0.02914 0.00643 -0.10652
Cu3 -0.00095 0.00310 -0.00226
Cu4 -0.00071 -0.00060 0.00022
Zn1 0.00133 -0.00028 0.00033
Zn2 -0.00515 0.00259 -0.01086
Zn3 0.00109 -0.00103 -0.00003
Zn4 0.00064 0.00105 -0.00024
Zn5 -0.00065 0.00403 -0.00381
Zn6 -0.00526 0.00065 -0.01111

Cu2 moved by 0.00438 0.00620 -0.01294
Cl1 -0.00028 0.00112 -0.00001
Cl2 0.00089 0.00027 -0.00386
Cl3 0.00039 0.00093 -0.00126
Cl4 0.00040 -0.00072 0.00154
Cl5 -0.00013 0.00420 -0.00703
Cl6 -0.00072 -0.00052 0.00214
Cl7 0.02145 0.00461 -0.03590
Cl8 -0.00003 -0.00081 0.00285
Cl9 -0.00041 0.00212 -0.00152
Cl10 -0.00075 0.00030 0.00094
Cl11 -0.00014 0.00046 -0.00014
Cl12 0.02146 0.00431 -0.03420
Cl13 -0.00104 0.00073 -0.00034
Cl14 -0.00038 -0.00122 -0.00074
Cl15 0.00010 0.00158 -0.00014
Cl16 -0.00118 -0.00026 0.00102
Cl17 -0.00037 0.00094 -0.00280
Cl18 -0.00054 -0.00062 0.00196
Cl19 -0.01092 0.00434 -0.03271
Cl20 0.00019 -0.00066 0.00167
Cl21 0.00058 0.00183 -0.00122
Cl22 0.00032 -0.00064 0.00055
Cl23 -0.00021 0.00141 -0.00031
Cl24 -0.00068 -0.00087 -0.00043
Cl25 0.00006 0.00099 -0.00032
Cl26 -0.00053 -0.00055 -0.00106
Cl27 -0.00026 0.00069 -0.00179
Cl28 -0.00021 -0.00030 0.00093
Cl29 -0.00085 0.00095 -0.00295
Cl30 -0.00046 -0.00055 0.00266
Cl31 -0.00004 0.00059 -0.00283
Cl32 -0.00035 -0.00024 0.00190
Cl33 0.00087 0.00068 -0.00156
Cl34 0.00040 0.00021 0.00063
Cl35 0.00013 0.00142 -0.00078
Cl36 -0.00911 0.00406 -0.02633
Mn1 -0.00316 -0.00763 0.00391
Mn2 0.00065 -0.00067 -0.00206
Mn3 0.00086 -0.00074 -0.00132
Mn4 0.00045 -0.00054 0.00198
Ni1 -0.00024 -0.00104 -0.00103
Ni2 -0.00290 -0.00803 0.00256
Ni3 0.00029 -0.00024 -0.00153
Ni4 0.00027 -0.00144 0.00157
Cu1 0.00154 -0.00026 -0.00257
Cu2 -0.02884 -0.00516 0.10857
Cu3 0.00172 -0.00299 0.00367
Cu4 -0.00053 -0.00046 -0.00060
Zn1 0.00058 -0.00024 -0.00217
Zn2 0.00377 0.00245 0.01494
Zn3 0.00061 -0.00096 -0.00254
Zn4 -0.00017 -0.00013 -0.00010
Zn5 0.00376 -0.00389 0.00491
Zn6 0.00364 0.00118 0.01326

Cu3 moved by 0.01500 -0.00001 -0.00001
Cl1 0.00002 0.00147 -0.00173
Cl2 0.03489 -0.00521 0.03093
Cl3 -0.00054 0.00129 -0.00139
Cl4 -0.00228 0.00126 0.00232
Cl5 -0.00052 0.00027 -0.00263
Cl6 -0.00107 -0.00016 0.00151
Cl7 -0.00173 -0.00180 -0.00192
Cl8 -0.00001 -0.00114 0.00261
Cl9 -0.00165 0.00080 -0.00218
Cl10 0.00001 -0.00108 0.00057
Cl11 -0.00069 -0.00031 -0.00116
Cl12 0.00148 -0.00141 0.00060
Cl13 -0.00058 0.00087 -0.00006
Cl14 0.02263 0.00148 -0.01802
Cl15 0.00060 0.00162 -0.00013
Cl16 0.00179 -0.00073 0.00105
Cl17 0.00073 -0.00003 -0.00109
Cl18 -0.00017 -0.00008 0.00184
Cl19 0.00279 -0.00005 -0.00257
Cl20 0.00047 -0.00075 0.00157
Cl21 0.02155 0.00431 -0.01880
Cl22 0.00016 -0.00163 0.00118
Cl23 -0.00114 0.00270 -0.00007
Cl24 -0.00086 0.00017 0.00131
Cl25 -0.00004 0.00116 -0.00047
Cl26 -0.00164 -0.00169 0.00060
Cl27 -0.00002 0.00068 -0.00067
Cl28 -0.00181 -0.00219 0.00031
Cl29 -0.00064 0.00063 -0.00069
Cl30 -0.00035 -0.00057 0.00169
Cl31 -0.00171 0.00209 -0.00153
Cl32 -0.00070 0.00017 0.00090
Cl33 0.03804 -0.00463 0.03100
Cl34 -0.00038 -0.00102 0.00036
Cl35 0.00164 0.00132 -0.00120
Cl36 -0.00007 -0.00208 0.00073
Mn1 0.01393 0.00082 0.00156
Mn2 0.00360 -0.00073 -0.00144
Mn3 -0.00045 -0.00950 -0.00254
Mn4 0.01369 0.00071 0.00146
Ni1 0.00029 -0.00115 -0.00030
Ni2 0.00012 0.00017 0.00005
Ni3 -0.00090 0.00105 -0.00194
Ni4 -0.00037 -0.00152 0.00026
Cu1 -0.00003 0.00032 -0.00084
Cu2 -0.00035 0.00723 0.00239
Cu3 -0.14098 0.00847 -0.02560
Cu4 -0.00099 0.00602 0.00137
Zn1 0.00124 -0.00111 -0.00125
Zn2 -0.00219 -0.00712 0.00103
Zn3 0.00109 -0.00136 -0.00101
Zn4 0.00069 -0.00015 0.00042
Zn5 0.00094 0.00118 0.00058
Zn6 0.00247 0.00094 0.00109

Cu3 moved by -0.01500 0.00001 0.00001
Cl1 -0.00036 0.00150 0.00011
Cl2 -0.03655 0.00485 -0.03174
Cl3 0.00023 0.00036 -0.00029
Cl4 0.00204 -0.00257 0.00119
Cl5 -0.00029 0.00064 -0.00187
Cl6 -0.00029 -0.00019 0.00098
Cl7 0.00234 0.00189 -0.00086
Cl8 0.00036 -0.00049 0.00163
Cl9 0.00233 0.00093 -0.00208
Cl10 -0.00002 -0.00128 0.00051
Cl11 0.00061 0.00148 -0.00046
Cl12 -0.00180 -0.00153 0.00109
Cl13 -0.00127 0.00102 -0.00161
Cl14 -0.02134 -0.00465 0.01850
Cl15 0.00011 0.00149 -0.00030
Cl16 -0.00401 0.00043 0.00185
Cl17 -0.00006 -0.00021 -0.00115
Cl18 -0.00109 -0.00096 0.00163
Cl19 -0.00332 0.00065 -0.00155
Cl20 -0.00033 -0.00075 0.00137
Cl21 -0.02317 -0.00264 0.01813
Cl22 -0.00005 -0.00135 -0.00043
Cl23 0.00046 0.00043 -0.00139
Cl24 0.00111 -0.00255 -0.00033
Cl25 -0.00013 0.00107 -0.00052
Cl26 0.00230 -0.00156 0.00063
Cl27 0.00011 0.00142 -0.00135
Cl28 0.00207 0.00158 0.00116
Cl29 0.00041 0.00052 -0.00135
Cl30 -0.00017 -0.00010 0.00235
Cl31 0.00283 -0.00165 -0.00235
Cl32 -0.00012 -0.00076 0.00210
Cl33 -0.03407 0.00456 -0.03192
Cl34 -0.00025 -0.00126 0.00201
Cl35 -0.00161 0.00170 -0.00056
Cl36 0.00083 -0.00032 0.00139
Mn1 -0.01519 0.00008 0.00121
Mn2 -0.00275 -0.00076 -0.00130
Mn3 0.00304 0.00848 0.00011
Mn4 -0.01514 0.00014 0.00120
Ni1 -0.00078 -0.00026 -0.00111
Ni2 -0.00072 0.00104 -0.00038
Ni3 0.00086 -0.00105 -0.00072
Ni4 -0.00101 0.00041 0.00093
Cu1 0.00163 -0.00146 -0.00095
Cu2 0.00078 -0.00590 -0.00043
Cu3 0.14181 -0.00831 0.02699
Cu4 -0.00026 -0.00706 -0.00177
Zn1 0.00066 0.00058 -0.00059
Zn2 0.00078 0.01215 0.00303
Zn3 0.00061 -0.00063 -0.00156
Zn4 -0.00021 0.00106 -0.00076
Zn5 0.00215 -0.00109 0.00053
Zn6 -0.00409 0.00087 0.00108

Cu3 moved by -0.00481 0.01421 0.00006
Cl1 -0.00024 0.00134 -0.00079
Cl2 -0.01283 0.00859 -0.01076
Cl3 -0.00004 0.00060 -0.00102
Cl4 0.00165 -0.00092 0.00163
Cl5 -0.00112 -0.00044 -0.00295
Cl6 -0.00091 -0.00059 0.00146
Cl7 -0.00062 0.00152 -0.00084
Cl8 0.00023 -0.00065 0.00189
Cl9 0.00104 0.00152 -0.00193
Cl10 0.00022 -0.00148 0.00029
Cl11 -0.00065 0.00103 -0.00110
Cl12 0.00002 -0.00226 -0.00081
Cl13 -0.00121 0.00092 -0.00116
Cl14 -0.00775 0.00413 0.00870
Cl15 0.00036 0.00127 -0.00001
Cl16 -0.00221 0.00161 -0.00541
Cl17 0.00132 -0.00165 -0.00195
Cl18 0.00027 -0.00199 0.00116
Cl19 -0.00131 0.00384 -0.00840
Cl20 0.00005 -0.00102 0.00166
Cl21 -0.00823 0.00556 0.00678
Cl22 -0.00007 -0.00150 0.00009
Cl23 0.00015 0.00117 -0.00113
Cl24 0.00049 -0.00148 0.00033
Cl25 0.00014 0.00077 -0.00074
Cl26 0.00115 -0.00092 0.00073
Cl27 -0.00010 0.00112 -0.00113
Cl28 -0.00060 0.00120 0.00120
Cl29 -0.00030 -0.00019 -0.00093
Cl30 -0.00098 -0.00105 0.00138
Cl31 0.00252 -0.00008 -0.00218
Cl32 -0.00030 -0.00045 0.00134
Cl33 -0.01228 0.00868 -0.01299
Cl34 -0.00035 -0.00134 0.00108
Cl35 0.00018 0.00060 -0.00251
Cl36 -0.00022 -0.00093 0.00089
Mn1 -0.00594 -0.00230 0.00051
Mn2 0.00004 -0.00049 -0.00066
Mn3 -0.00560 0.00410 0.00536
Mn4 -0.00606 -0.00235 0.00013
Ni1 -0.00081 -0.00021 -0.00072
Ni2 -0.00082 0.00193 0.00050
Ni3 0.00096 -0.00054 -0.00129
Ni4 -0.00148 0.00032 0.00091
Cu1 0.00204 -0.00078 -0.00061
Cu2 0.00693 -0.00097 0.00627
Cu3 0.05357 -0.03398 0.00221
Cu4 0.00578 -0.00228 0.00540
Zn1 0.00029 0.00077 -0.00070
Zn2 -0.00813 0.00741 0.00889
Zn3 0.00039 0.00049 -0.00077
Zn4 -0.00026 0.00102 -0.00022
Zn5 0.00285 0.00000 0.00095
Zn6 -0.00124 0.00134 0.00204

Cu3 moved by 0.00481 -0.01421 -0.00006
Cl1 -0.00010 0.00163 -0.00083
Cl2 0.01297 -0.00931 0.01207
Cl3 -0.00026 0.00106 -0.00067
Cl4 -0.00188 -0.00035 0.00189
Cl5 0.00033 0.00136 -0.00153
Cl6 -0.00045 0.00025 0.00102
Cl7 0.00124 -0.00149 -0.00197
Cl8 0.00011 -0.00098 0.00235
Cl9 -0.00036 0.00023 -0.00229
Cl10 -0.00022 -0.00087 0.00079
Cl11 0.00055 0.00015 -0.00051
Cl12 -0.00036 -0.00068 0.00254
Cl13 -0.00065 0.00097 -0.00052
Cl14 0.00791 -0.00705 -0.00697
Cl15 0.00035 0.00186 -0.00042
Cl16 0.00003 -0.00137 0.00817
Cl17 -0.00066 0.00142 -0.00026
Cl18 -0.00153 0.00094 0.00229
Cl19 0.00072 -0.00397 0.00439
Cl20 0.00009 -0.00050 0.00127
Cl21 0.00782 -0.00411 -0.00877
Cl22 0.00017 -0.00148 0.00069
Cl23 -0.00083 0.00197 -0.00034
Cl24 -0.00024 -0.00092 0.00064
Cl25 -0.00030 0.00146 -0.00025
Cl26 -0.00048 -0.00235 0.00047
Cl27 0.00019 0.00098 -0.00089
Cl28 0.00083 -0.00176 0.00030
Cl29 0.00007 0.00134 -0.00110
Cl30 0.00045 0.00037 0.00264
Cl31 -0.00141 0.00047 -0.00171
Cl32 -0.00052 -0.00014 0.00165
Cl33 0.01445 -0.00839 0.00994
Cl34 -0.00028 -0.00094 0.00131
Cl35 -0.00014 0.00242 0.00071
Cl36 0.00098 -0.00148 0.00121
Mn1 0.00484 0.00318 0.00228
Mn2 0.00081 -0.00102 -0.00209
Mn3 0.00804 -0.00518 -0.00769
Mn4 0.00444 0.00322 0.00251
Ni1 0.00032 -0.00121 -0.00069
Ni2 0.00021 -0.00073 -0.00085
Ni3 -0.00101 0.00054 -0.00137
Ni4 0.00012 -0.00142 0.00026
Cu1 -0.00043 -0.00034 -0.00116
Cu2 -0.00661 0.00234 -0.00438
Cu3 -0.05280 0.03432 -0.00071
Cu4 -0.00692 0.00118 -0.00571
Zn1 0.00160 -0.00130 -0.00111
Zn2 0.00688 -0.00233 -0.00495
Zn3 0.00132 -0.00246 -0.00177
Zn4 0.00074 -0.00010 -0.00012
Zn5 0.00023 0.00009 0.00014
Zn6 -0.00039 0.00050 0.00014

Cu3 moved by -0.00438 -0.00620 0.01294
Cl1 -0.00032 0.00151 -0.00095
Cl2 0.01265 -0.00604 0.03212
Cl3 -0.00026 0.00094 -0.00110
Cl4 0.00068 -0.00152 0.00342
Cl5 -0.00013 0.00059 -0.00171
Cl6 -0.00032 -0.00021 0.00111
Cl7 0.00083 -0.00033 -0.00007
Cl8 0.00046 -0.00044 0.00131
Cl9 0.00079 0.00057 -0.00109
Cl10 -0.00014 -0.00117 0.00019
Cl11 0.00007 -0.00009 -0.00082
Cl12 -0.00104 -0.00285 0.00117
Cl13 -0.00073 0.00106 -0.00153
Cl14 -0.01690 -0.00744 0.03121
Cl15 0.00032 0.00202 -0.00107
Cl16 -0.00186 -0.00088 0.00617
Cl17 -0.00022 0.00027 -0.00066
Cl18 -0.00115 -0.00055 0.00204
Cl19 -0.00135 -0.00182 0.00250
Cl20 -0.00003 -0.00012 0.00053
Cl21 -0.01939 -0.00493 0.03177
Cl22 0.00022 -0.00142 -0.00048
Cl23 0.00045 0.00018 -0.00130
Cl24 0.00124 -0.00290 -0.00018
Cl25 -0.00026 0.00121 -0.00100
Cl26 0.00072 -0.00202 0.00162
Cl27 0.00029 0.00145 -0.00173
Cl28 0.00036 -0.00062 0.00221
Cl29 0.00023 0.00061 -0.00114
Cl30 -0.00018 -0.00022 0.00248
Cl31 0.00146 -0.00085 -0.00013
Cl32 -0.00060 -0.00011 0.00121
Cl33 0.01456 -0.00518 0.03065
Cl34 -0.00042 -0.00114 0.00095
Cl35 -0.00073 0.00025 -0.00072
Cl36 0.00050 -0.00188 0.00107
Mn1 -0.00398 0.00049 -0.01033
Mn2 -0.00067 0.00016 -0.00203
Mn3 0.00363 0.00842 -0.00377
Mn4 -0.00418 0.00030 -0.01023
Ni1 0.00002 -0.00065 0.00060
Ni2 -0.00002 0.00099 -0.00017
Ni3 -0.00072 -0.00051 0.00056
Ni4 -0.00075 -0.00031 0.00095
Cu1 0.00069 -0.00066 -0.00050
Cu2 -0.00120 0.00396 -0.00191
Cu3 0.01550 0.00547 -0.10809
Cu4 -0.00188 0.00290 -0.00308
Zn1 0.00073 -0.00039 -0.00037
Zn2 0.00190 0.01234 -0.00101
Zn3 0.00130 -0.00067 -0.00117
Zn4 0.00068 0.00045 0.00135
Zn5 0.00129 -0.00001 0.00103
Zn6 -0.00214 0.00177 0.00016

Cu3 moved by 0.00438 0.00620 -0.01294
Cl1 -0.00002 0.00146 -0.00067
Cl2 -0.01322 0.00540 -0.03126
Cl3 -0.00005 0.00072 -0.00058
Cl4 -0.00093 0.00020 0.00010
Cl5 -0.00068 0.00032 -0.00278
Cl6 -0.00104 -0.00013 0.00137
Cl7 -0.00022 0.00041 -0.00272
Cl8 -0.00011 -0.00119 0.00293
Cl9 -0.00011 0.00116 -0.00315
Cl10 0.00014 -0.00119 0.00089
Cl11 -0.00015 0.00127 -0.00080
Cl12 0.00072 -0.00009 0.00053
Cl13 -0.00112 0.00082 -0.00015
Cl14 0.01864 0.00404 -0.03114
Cl15 0.00039 0.00110 0.00065
Cl16 -0.00037 0.00066 -0.00330
Cl17 0.00088 -0.00050 -0.00157
Cl18 -0.00011 -0.00049 0.00142
Cl19 0.00083 0.00231 -0.00663
Cl20 0.00017 -0.00138 0.00239
Cl21 0.01727 0.00682 -0.03199
Cl22 -0.00012 -0.00155 0.00124
Cl23 -0.00112 0.00294 -0.00017
Cl24 -0.00098 0.00052 0.00116
Cl25 0.00009 0.00101 0.00001
Cl26 -0.00006 -0.00123 -0.00040
Cl27 -0.00020 0.00064 -0.00030
Cl28 -0.00011 0.00001 -0.00073
Cl29 -0.00046 0.00054 -0.00090
Cl30 -0.00034 -0.00045 0.00156
Cl31 -0.00034 0.00129 -0.00377
Cl32 -0.00022 -0.00049 0.00179
Cl33 -0.01167 0.00539 -0.03323
Cl34 -0.00021 -0.00115 0.00144
Cl35 0.00076 0.00278 -0.00105
Cl36 0.00025 -0.00053 0.00105
Mn1 0.00280 0.00041 0.01309
Mn2 0.00152 -0.00164 -0.00071
Mn3 -0.00106 -0.00945 0.00133
Mn4 0.00264 0.00055 0.01291
Ni1 -0.00051 -0.00076 -0.00202
Ni2 -0.00059 0.00022 -0.00016
Ni3 0.00068 0.00050 -0.00322
Ni4 -0.00062 -0.00079 0.00024
Cu1 0.00091 -0.00048 -0.00129
Cu2 0.00163 -0.00258 0.00386
Cu3 -0.01463 -0.00526 0.10944
Cu4 0.00063 -0.00399 0.00269
Zn1 0.00117 -0.00014 -0.00147
Zn2 -0.00330 -0.00731 0.00507
Zn3 0.00041 -0.00132 -0.00139
Zn4 -0.00019 0.00047 -0.00168
Zn5 0.00181 0.00011 0.00007
Zn6 0.00052 0.00003 0.00202

Cu4 moved by 0.01500 -0.00001 -0.00001
Cl1 0.00144 0.00154 -0.00103
Cl2 -0.00052 -0.00116 0.00036
Cl3 -0.00015 0.00095 -0.00079
Cl4 -0.00211 -0.00071 0.00173
Cl5 -0.00059 0.00010 -0.00176
Cl6 -0.00269 -0.00202 0.00070
Cl7 -0.00007 0.00003 -0.00113
Cl8 0.00015 -0.00096 0.00183
Cl9 -0.00183 0.00280 -0.00153
Cl10 -0.00031 -0.00075 0.00005
Cl11 0.03630 -0.00438 0.03136
Cl12 0.00001 -0.00150 -0.00008
Cl13 -0.00133 0.00010 -0.00115
Cl14 0.00161 -0.00172 0.00062
Cl15 0.00027 0.00165 -0.00095
Cl16 0.03372 -0.00458 0.03145
Cl17 -0.00001 0.00034 -0.00164
Cl18 -0.00288 0.00134 0.00214
Cl19 -0.00035 0.00005 -0.00238
Cl20 -0.00036 -0.00069 0.00174
Cl21 -0.00209 -0.00109 -0.00148
Cl22 0.00008 -0.00187 0.00066
Cl23 -0.00230 0.00150 -0.00077
Cl24 0.00017 -0.00113 0.00052
Cl25 -0.00114 0.00257 0.00037
Cl26 -0.00046 -0.00049 0.00127
Cl27 0.00008 0.00097 -0.00014
Cl28 0.02346 0.00302 -0.01877
Cl29 0.00023 0.00057 -0.00093
Cl30 0.00280 -0.00068 0.00152
Cl31 0.00103 0.00065 -0.00184
Cl32 0.00006 -0.00017 0.00149
Cl33 0.00391 -0.00048 -0.00200
Cl34 -0.00005 -0.00112 0.00130
Cl35 0.02194 0.00462 -0.01901
Cl36 0.00072 -0.00129 0.00184
Mn1 0.00259 0.00046 0.00131
Mn2 0.01502 -0.00039 -0.00124
Mn3 0.01566 -0.00026 -0.00108
Mn4 -0.00252 -0.00855 -0.00001
Ni1 0.00014 -0.00113 -0.00049
Ni2 0.00027 0.00015 0.00024
Ni3 -0.00069 0.00103 -0.00131
Ni4 -0.00028 -0.00108 0.00110
Cu1 0.00022 0.00589 0.00046
Cu2 -0.00063 0.00162 0.00104
Cu3 0.00004 0.00664 0.00228
Cu4 -0.14235 0.00765 -0.02488
Zn1 0.00423 -0.00020 -0.00088
Zn2 -0.00044 0.00217 0.00231
Zn3 -0.00062 -0.01063 -0.00230
Zn4 0.00059 -0.00066 -0.00065
Zn5 0.00055 0.00120 -0.00020
Zn6 -0.00052 0.00006 0.00075

Cu4 moved by -0.01500 0.00001 0.00001
Cl1 -0.00179 0.00142 -0.00058
Cl2 0.00078 0.00066 0.00105
Cl3 -0.00016 0.00070 -0.00089
Cl4 0.00185 -0.00058 0.00183
Cl5 -0.00022 0.00081 -0.00274
Cl6 0.00134 0.00165 0.00177
Cl7 0.00068 0.00004 -0.00167
Cl8 0.00020 -0.00066 0.00241
Cl9 0.00250 -0.00104 -0.00268
Cl10 0.00031 -0.00161 0.00104
Cl11 -0.03447 0.00542 -0.03078
Cl12 -0.00035 -0.00144 0.00177
Cl13 -0.00052 0.00179 -0.00053
Cl14 -0.00167 -0.00128 0.00128
Cl15 0.00043 0.00147 0.00052
Cl16 -0.03783 0.00442 -0.03079
Cl17 0.00067 -0.00058 -0.00060
Cl18 0.00162 -0.00240 0.00132
Cl19 -0.00019 0.00050 -0.00171
Cl20 0.00050 -0.00083 0.00120
Cl21 0.00185 0.00266 -0.00063
Cl22 0.00003 -0.00111 0.00011
Cl23 0.00163 0.00161 -0.00074
Cl24 0.00009 -0.00126 0.00045
Cl25 0.00097 -0.00034 -0.00135
Cl26 0.00113 -0.00277 -0.00007
Cl27 0.00001 0.00113 -0.00187
Cl28 -0.02183 -0.00374 0.01879
Cl29 -0.00046 0.00058 -0.00111
Cl30 -0.00331 -0.00004 0.00255
Cl31 0.00009 -0.00023 -0.00206
Cl32 -0.00088 -0.00041 0.00151
Cl33 -0.00184 0.00055 -0.00117
Cl34 -0.00058 -0.00116 0.00108
Cl35 -0.02329 -0.00143 0.01871
Cl36 0.00004 -0.00112 0.00026
Mn1 -0.00378 0.00043 0.00146
Mn2 -0.01411 -0.00110 -0.00150
Mn3 -0.01317 -0.00076 -0.00137
Mn4 0.00097 0.00939 0.00266
Ni1 -0.00063 -0.00028 -0.00093
Ni2 -0.00087 0.00106 -0.00057
Ni3 0.00064 -0.00104 -0.00136
Ni4 -0.00109 -0.00003 0.00009
Cu1 0.00136 -0.00701 -0.00227
Cu2 0.00104 -0.00028 0.00091
Cu3 0.00077 -0.00650 -0.00086
Cu4 0.14111 -0.00871 0.02449
Zn1 -0.00233 -0.00032 -0.00095
Zn2 -0.00094 0.00288 0.00176
Zn3 0.00236 0.00866 -0.00027
Zn4 -0.00011 0.00157 0.00031
Zn5 0.00254 -0.00111 0.00130
Zn6 -0.00111 0.00176 0.00145

Cu4 moved by -0.00481 0.01421 0.00006
Cl1 0.00008 0.00069 -0.00256
Cl2 -0.00047 0.00020 0.00040
Cl3 0.00007 0.00049 -0.00114
Cl4 0.00056 -0.00001 0.00195
Cl5 -0.00035 0.00064 -0.00244
Cl6 -0.00168 0.00138 0.00183
Cl7 0.00007 -0.00040 -0.00118
Cl8 -0.00049 -0.00172 0.00142
Cl9 0.00209 0.00057 -0.00224
Cl10 0.00011 -0.00142 0.00037
Cl11 -0.01264 0.00963 -0.01190
Cl12 -0.00024 -0.00161 0.00088
Cl13 -0.00148 0.00123 -0.00095
Cl14 0.00011 -0.00242 -0.00063
Cl15 0.00028 0.00138 -0.00029
Cl16 -0.01433 0.00815 -0.00980
Cl17 0.00043 -0.00025 -0.00128
Cl18 0.00133 -0.00078 0.00151
Cl19 -0.00096 -0.00042 -0.00266
Cl20 -0.00005 -0.00152 0.00155
Cl21 -0.00080 0.00223 -0.00063
Cl22 -0.00010 -0.00140 0.00031
Cl23 0.00047 0.00228 -0.00062
Cl24 0.00034 -0.00153 0.00026
Cl25 0.00029 0.00088 -0.00065
Cl26 0.00082 -0.00202 0.00021
Cl27 -0.00017 0.00100 -0.00136
Cl28 -0.00782 0.00462 0.00848
Cl29 -0.00014 0.00032 -0.00084
Cl30 -0.00132 0.00409 -0.00447
Cl31 0.00145 -0.00124 -0.00251
Cl32 0.00063 -0.00192 0.00062
Cl33 -0.00014 0.00106 -0.00824
Cl34 -0.00029 -0.00150 0.00138
Cl35 -0.00815 0.00712 0.00724
Cl36 0.00009 -0.00124 0.00072
Mn1 -0.00099 0.00073 0.00211
Mn2 -0.00500 -0.00348 -0.00227
Mn3 -0.00388 -0.00327 -0.00240
Mn4 -0.00748 0.00510 0.00778
Ni1 -0.00071 0.00065 -0.00001
Ni2 -0.00090 0.00111 -0.00018
Ni3 0.00117 -0.00016 -0.00098
Ni4 -0.00115 -0.00009 0.00055
Cu1 0.00757 -0.00214 0.00447
Cu2 0.00145 0.00043 0.00123
Cu3 0.00668 -0.00164 0.00621
Cu4 0.05249 -0.03476 0.00040
Zn1 0.00053 0.00013 0.00004
Zn2 -0.00116 0.00397 0.00252
Zn3 -0.00674 0.00387 0.00571
Zn4 -0.00065 0.00153 0.00024
Zn5 0.00263 -0.00051 0.00056
Zn6 -0.00146 0.00194 0.00130

Cu4 moved by 0.00481 -0.01421 -0.00006
Cl1 -0.00042 0.00228 0.00091
Cl2 0.00073 -0.00070 0.00101
Cl3 -0.00038 0.00116 -0.00055
Cl4 -0.00082 -0.00130 0.00158
Cl5 -0.00046 0.00028 -0.00206
Cl6 0.00030 -0.00170 0.00067
Cl7 0.00054 0.00046 -0.00161
Cl8 0.00083 0.00008 0.00281
Cl9 -0.00143 0.00115 -0.00198
Cl10 -0.00012 -0.00095 0.00070
Cl11 0.01267 -0.00824 0.01038
Cl12 -0.00009 -0.00133 0.00082
Cl13 -0.00036 0.00066 -0.00072
Cl14 -0.00018 -0.00058 0.00257
Cl15 0.00043 0.00174 -0.00015
Cl16 0.01201 -0.00866 0.01258
Cl17 0.00024 0.00002 -0.00095
Cl18 -0.00257 -0.00023 0.00195
Cl19 0.00044 0.00098 -0.00142
Cl20 0.00019 0.00001 0.00138
Cl21 0.00057 -0.00071 -0.00150
Cl22 0.00020 -0.00158 0.00045
Cl23 -0.00114 0.00085 -0.00086
Cl24 -0.00009 -0.00085 0.00072
Cl25 -0.00046 0.00137 -0.00034
Cl26 -0.00015 -0.00125 0.00099
Cl27 0.00026 0.00110 -0.00067
Cl28 0.00824 -0.00512 -0.00712
Cl29 -0.00009 0.00083 -0.00119
Cl30 0.00087 -0.00406 0.00843
Cl31 -0.00033 0.00166 -0.00137
Cl32 -0.00144 0.00133 0.00236
Cl33 0.00216 -0.00150 0.00520
Cl34 -0.00034 -0.00079 0.00099
Cl35 0.00797 -0.00419 -0.00884
Cl36 0.00068 -0.00117 0.00140
Mn1 -0.00021 0.00018 0.00068
Mn2 0.00575 0.00200 -0.00048
Mn3 0.00653 0.00223 -0.00002
Mn4 0.00607 -0.00420 -0.00524
Ni1 0.00023 -0.00204 -0.00139
Ni2 0.00030 0.00011 -0.00015
Ni3 -0.00121 0.00016 -0.00167
Ni4 -0.00023 -0.00102 0.00065
Cu1 -0.00588 0.00098 -0.00620
Cu2 -0.00104 0.00090 0.00070
Cu3 -0.00597 0.00183 -0.00487
Cu4 -0.05370 0.03348 -0.00088
Zn1 0.00138 -0.00068 -0.00187
Zn2 -0.00023 0.00105 0.00152
Zn3 0.00833 -0.00589 -0.00816
Zn4 0.00112 -0.00063 -0.00055
Zn5 0.00046 0.00059 0.00054
Zn6 -0.00015 -0.00012 0.00087

Cu4 moved by -0.00438 -0.00620 0.01294
Cl1 -0.00109 0.00012 -0.00046
Cl2 0.00024 -0.00094 0.00071
Cl3 -0.00034 0.00083 -0.00125
Cl4 0.00033 -0.00093 0.00280
Cl5 -0.00010 0.00084 -0.00316
Cl6 -0.00011 -0.00059 0.00255
Cl7 0.00066 0.00000 -0.00154
Cl8 0.00036 -0.00069 0.00261
Cl9 0.00115 0.00002 -0.00045
Cl10 -0.00016 -0.00108 0.00028
Cl11 0.01307 -0.00495 0.03086
Cl12 -0.00030 -0.00145 0.00071
Cl13 -0.00080 0.00032 -0.00082
Cl14 -0.00075 -0.00276 0.00109
Cl15 0.00027 0.00153 -0.00043
Cl16 0.01138 -0.00534 0.03279
Cl17 0.00018 0.00006 -0.00138
Cl18 0.00025 -0.00159 0.00352
Cl19 -0.00019 0.00039 -0.00159
Cl20 0.00041 -0.00071 0.00138
Cl21 0.00010 0.00049 0.00044
Cl22 0.00025 -0.00117 -0.00029
Cl23 0.00002 0.00114 0.00027
Cl24 -0.00003 -0.00113 0.00002
Cl25 0.00112 -0.00080 -0.00126
Cl26 0.00112 -0.00302 0.00003
Cl27 0.00042 0.00114 -0.00198
Cl28 -0.01763 -0.00627 0.03206
Cl29 -0.00017 0.00120 -0.00193
Cl30 -0.00133 -0.00249 0.00664
Cl31 0.00003 0.00017 -0.00163
Cl32 -0.00107 0.00012 0.00202
Cl33 0.00028 -0.00070 0.00313
Cl34 -0.00035 -0.00047 0.00024
Cl35 -0.01935 -0.00399 0.03201
Cl36 0.00061 -0.00104 0.00032
Mn1 -0.00169 0.00133 0.00073
Mn2 -0.00298 -0.00071 -0.01306
Mn3 -0.00217 -0.00064 -0.01280
Mn4 0.00156 0.00935 -0.00122
Ni1 0.00006 -0.00032 -0.00072
Ni2 -0.00001 0.00067 0.00114
Ni3 -0.00021 0.00001 -0.00096
Ni4 -0.00028 -0.00047 0.00184
Cu1 -0.00065 0.00263 -0.00380
Cu2 0.00009 0.00057 0.00137
Cu3 -0.00084 0.00354 -0.00217
Cu4 0.01599 0.00461 -0.10947
Zn1 -0.00039 0.00062 -0.00186
Zn2 -0.00025 0.00287 0.00215
Zn3 0.00347 0.00883 -0.00431
Zn4 0.00012 0.00066 0.00038
Zn5 0.00076 -0.00064 0.00286
Zn6 -0.00104 0.00080 0.00166

Cu4 moved by 0.00438 0.00620 -0.01294
Cl1 0.00074 0.00285 -0.00116
Cl2 0.00002 0.00044 0.00070
Cl3 0.00003 0.00082 -0.00044
Cl4 -0.00058 -0.00035 0.00074
Cl5 -0.00071 0.00007 -0.00134
Cl6 -0.00124 0.00022 -0.00008
Cl7 -0.00004 0.00006 -0.00126
Cl8 -0.00001 -0.00094 0.00162
Cl9 -0.00047 0.00174 -0.00377
Cl10 0.00015 -0.00128 0.00080
Cl11 -0.01234 0.00627 -0.03194
Cl12 -0.00003 -0.00149 0.00099
Cl13 -0.00104 0.00156 -0.00085
Cl14 0.00069 -0.00025 0.00082
Cl15 0.00044 0.00159 -0.00001
Cl16 -0.01441 0.00491 -0.03048
Cl17 0.00049 -0.00029 -0.00086
Cl18 -0.00151 0.00053 -0.00005
Cl19 -0.00034 0.00017 -0.00249
Cl20 -0.00027 -0.00080 0.00155
Cl21 -0.00034 0.00108 -0.00255
Cl22 -0.00014 -0.00181 0.00106
Cl23 -0.00070 0.00197 -0.00175
Cl24 0.00029 -0.00126 0.00096
Cl25 -0.00128 0.00302 0.00026
Cl26 -0.00045 -0.00024 0.00117
Cl27 -0.00032 0.00096 -0.00005
Cl28 0.01978 0.00533 -0.03250
Cl29 -0.00006 -0.00006 -0.00010
Cl30 0.00080 0.00189 -0.00257
Cl31 0.00109 0.00025 -0.00226
Cl32 0.00025 -0.00071 0.00098
Cl33 0.00180 0.00070 -0.00628
Cl34 -0.00028 -0.00181 0.00213
Cl35 0.01754 0.00741 -0.03191
Cl36 0.00015 -0.00137 0.00179
Mn1 0.00050 -0.00045 0.00205
Mn2 0.00381 -0.00079 0.01035
Mn3 0.00474 -0.00039 0.01034
Mn4 -0.00310 -0.00849 0.00387
Ni1 -0.00054 -0.00109 -0.00069
Ni2 -0.00058 0.00055 -0.00147
Ni3 0.00016 -0.00003 -0.00170
Ni4 -0.00110 -0.00065 -0.00065
Cu1 0.00223 -0.00379 0.00201
Cu2 0.00032 0.00077 0.00058
Cu3 0.00165 -0.00336 0.00359
Cu4 -0.01728 -0.00572 0.10913
Zn1 0.00228 -0.00113 0.00003
Zn2 -0.00113 0.00218 0.00191
Zn3 -0.00174 -0.01081 0.00174
Zn4 0.00035 0.00025 -0.00072
Zn5 0.00232 0.00072 -0.00176
Zn6 -0.00058 0.00103 0.00053

Zn1 moved by 0.01500 -0.00001 -0.00001
Cl1 -0.00436 0.00196 -0.00018
Cl2 0.00009 -0.00019 0.00075
Cl3 -0.00155 -0.00073 -0.00167
Cl4 0.00180 -0.00049 0.00169
Cl5 -0.00030 0.00052 -0.00287
Cl6 0.01166 -0.00470 0.01672
Cl7 0.00007 0.00045 -0.00208
Cl8 -0.00158 0.00125 0.00263
Cl9 0.00046 0.00041 -0.00248
Cl10 -0.00047 -0.00112 0.00074
Cl11 -0.00218 -0.00141 -0.00132
Cl12 -0.00031 -0.00179 0.00123
Cl13 0.01082 0.00558 -0.01524
Cl14 -0.00007 -0.00164 0.00160
Cl15 -0.00054 0.00296 0.00046
Cl16 -0.00257 0.00104 0.00215
Cl17 0.00032 -0.00027 -0.00046
Cl18 0.01324 0.00464 -0.01578
Cl19 0.00030 0.00027 -0.00185
Cl20 0.00539 -0.00192 0.00182
Cl21 0.00019 0.00125 -0.00093
Cl22 0.00054 -0.00096 0.00058
Cl23 0.00535 0.00170 -0.00083
Cl24 0.00040 -0.00106 0.00072
Cl25 0.01444 -0.00472 0.01709
Cl26 0.00029 -0.00150 -0.00039
Cl27 0.00223 0.00058 -0.00121
Cl28 -0.00070 -0.00161 0.00005
Cl29 -0.00016 0.00071 -0.00102
Cl30 -0.00501 -0.00088 0.00117
Cl31 0.00029 -0.00025 -0.00146
Cl32 -0.00338 -0.00269 0.00111
Cl33 0.00091 0.00014 -0.00134
Cl34 0.00010 -0.00116 0.00100
Cl35 -0.00286 0.00379 -0.00007
Cl36 0.00009 -0.00086 0.00051
Mn1 -0.00017 -0.00015 0.00184
Mn2 -0.00108 0.00981 0.00029
Mn3 0.00061 -0.01154 -0.00307
Mn4 -0.00149 0.00187 0.00153
Ni1 0.00347 -0.00134 -0.00068
Ni2 -0.00111 0.00190 -0.00019
Ni3 -0.00159 -0.01009 -0.00310
Ni4 -0.00006 -0.00162 0.00021
Cu1 0.01727 -0.00128 -0.00084
Cu2 0.00040 0.00033 0.00131
Cu3 0.00068 -0.00052 0.00027
Cu4 0.00267 0.00013 -0.00032
Zn1 -0.08286 -0.00027 -0.00164
Zn2 -0.00166 0.00379 0.00114
Zn3 0.02197 -0.00078 -0.00162
Zn4 -0.00142 0.01279 0.00178
Zn5 0.00154 -0.00033 0.00079
Zn6 -0.00010 -0.00003 0.00146

Zn1 moved by -0.01500 0.00001 0.00001
Cl1 0.00400 0.00101 -0.00144
Cl2 0.00017 -0.00031 0.00065
Cl3 0.00124 0.00238 -0.00002
Cl4 -0.00205 -0.00079 0.00183
Cl5 -0.00051 0.00039 -0.00163
Cl6 -0.01408 0.00430 -0.01547
Cl7 0.00054 -0.00039 -0.00072
Cl8 0.00192 -0.00290 0.00160
Cl9 0.00021 0.00133 -0.00175
Cl10 0.00046 -0.00124 0.00033
Cl11 0.00209 0.00260 -0.00029
Cl12 -0.00001 -0.00115 0.00047
Cl13 -0.01370 -0.00366 0.01475
Cl14 0.00000 -0.00137 0.00031
Cl15 0.00125 0.00016 -0.00090
Cl16 0.00035 -0.00131 0.00071
Cl17 0.00035 0.00003 -0.00177
Cl18 -0.01346 -0.00568 0.01795
Cl19 -0.00083 0.00028 -0.00224
Cl20 -0.00523 0.00014 0.00115
Cl21 -0.00042 0.00030 -0.00121
Cl22 -0.00044 -0.00202 0.00019
Cl23 -0.00603 0.00163 -0.00068
Cl24 -0.00015 -0.00133 0.00026
Cl25 -0.01348 0.00695 -0.01676
Cl26 0.00038 -0.00176 0.00157
Cl27 -0.00214 0.00150 -0.00080
Cl28 0.00094 0.00103 0.00144
Cl29 -0.00007 0.00045 -0.00102
Cl30 0.00448 0.00022 0.00287
Cl31 0.00083 0.00066 -0.00244
Cl32 0.00256 0.00208 0.00188
Cl33 0.00116 -0.00009 -0.00180
Cl34 -0.00072 -0.00112 0.00139
Cl35 0.00289 -0.00074 -0.00169
Cl36 0.00067 -0.00154 0.00160
Mn1 -0.00103 0.00105 0.00095
Mn2 0.00199 -0.01135 -0.00303
Mn3 0.00189 0.01047 0.00065
Mn4 -0.00003 -0.00101 0.00111
Ni1 -0.00395 -0.00007 -0.00073
Ni2 0.00050 -0.00069 -0.00015
Ni3 0.00159 0.01013 0.00043
Ni4 -0.00130 0.00051 0.00097
Cu1 -0.01584 0.00016 -0.00095
Cu2 0.00001 0.00101 0.00064
Cu3 0.00010 0.00067 0.00115
Cu4 -0.00389 -0.00119 -0.00008
Zn1 0.08470 -0.00023 -0.00015
Zn2 0.00028 0.00125 0.00292
Zn3 -0.02006 -0.00120 -0.00095
Zn4 0.00184 -0.01182 -0.00213
Zn5 0.00154 0.00041 0.00030
Zn6 -0.00153 0.00184 0.00073

Zn1 moved by -0.00481 0.01421 0.00006
Cl1 0.00117 0.00194 -0.00096
Cl2 0.00039 -0.00056 0.00045
Cl3 0.00007 0.00146 -0.00071
Cl4 -0.00063 -0.00183 -0.00116
Cl5 -0.00072 0.00020 -0.00270
Cl6 -0.00551 0.00557 -0.00295
Cl7 0.00054 -0.00031 -0.00152
Cl8 0.00261 -0.00092 0.00194
Cl9 -0.00068 -0.00082 -0.00341
Cl10 -0.00016 -0.00209 0.00076
Cl11 -0.00100 0.00160 -0.00084
Cl12 -0.00044 -0.00151 0.00080
Cl13 -0.00446 0.00351 0.00499
Cl14 -0.00021 -0.00149 0.00079
Cl15 0.00137 0.00092 -0.00092
Cl16 -0.00046 -0.00055 0.00089
Cl17 0.00013 -0.00021 -0.00137
Cl18 -0.00405 0.00244 0.00755
Cl19 -0.00029 0.00001 -0.00170
Cl20 -0.00261 0.02944 -0.00821
Cl21 0.00109 -0.00147 -0.00203
Cl22 0.00137 -0.00385 -0.00061
Cl23 -0.00216 0.02074 -0.01110
Cl24 0.00015 -0.00174 0.00109
Cl25 -0.00557 0.00808 -0.00573
Cl26 0.00028 -0.00180 0.00047
Cl27 -0.00041 0.00015 -0.00414
Cl28 -0.00019 -0.00007 0.00055
Cl29 0.00023 0.00003 -0.00129
Cl30 0.00120 0.00052 0.00249
Cl31 0.00053 0.00039 -0.00194
Cl32 -0.00146 0.00129 0.00148
Cl33 0.00073 -0.00082 -0.00097
Cl34 -0.00175 -0.00311 -0.00057
Cl35 0.00253 0.00144 -0.00126
Cl36 0.00066 -0.00153 0.00098
Mn1 -0.00146 0.00241 0.00226
Mn2 0.01188 -0.00236 0.00765
Mn3 -0.00919 0.00493 0.00895
Mn4 0.00097 0.00029 0.00174
Ni1 -0.00163 0.00004 0.00059
Ni2 0.00149 0.00024 0.00053
Ni3 -0.01000 0.00515 0.00815
Ni4 -0.00183 0.00109 0.00089
Cu1 -0.00456 -0.00250 -0.00240
Cu2 -0.00043 0.00105 0.00079
Cu3 -0.00050 0.00103 0.00080
Cu4 -0.00161 -0.00031 0.00102
Zn1 0.02779 -0.06538 -0.01134
Zn2 0.00095 0.00192 0.00163
Zn3 -0.00579 -0.00403 -0.00258
Zn4 0.01257 -0.00236 0.00968
Zn5 0.00096 0.00216 0.00192
Zn6 -0.00191 0.00156 0.00065

Zn1 moved by 0.00481 -0.01421 -0.00006
Cl1 -0.00152 0.00104 -0.00067
Cl2 -0.00012 0.00006 0.00097
Cl3 -0.00037 0.00019 -0.00097
Cl4 0.00038 0.00054 0.00471
Cl5 -0.00008 0.00071 -0.00180
Cl6 0.00423 -0.00602 0.00551
Cl7 0.00008 0.00038 -0.00127
Cl8 -0.00224 -0.00069 0.00229
Cl9 0.00136 0.00257 -0.00079
Cl10 0.00016 -0.00026 0.00031
Cl11 0.00092 -0.00045 -0.00078
Cl12 0.00011 -0.00144 0.00090
Cl13 0.00259 -0.00170 -0.00664
Cl14 0.00014 -0.00152 0.00112
Cl15 -0.00066 0.00221 0.00049
Cl16 -0.00177 0.00027 0.00197
Cl17 0.00054 -0.00003 -0.00086
Cl18 0.00275 -0.00343 -0.00405
Cl19 -0.00024 0.00055 -0.00238
Cl20 0.00281 -0.02798 0.01115
Cl21 -0.00133 0.00302 -0.00008
Cl22 -0.00127 0.00087 0.00137
Cl23 0.00141 -0.02010 0.00973
Cl24 0.00010 -0.00065 -0.00012
Cl25 0.00535 -0.00574 0.00467
Cl26 0.00039 -0.00146 0.00073
Cl27 0.00050 0.00195 0.00209
Cl28 0.00044 -0.00052 0.00094
Cl29 -0.00046 0.00112 -0.00075
Cl30 -0.00173 -0.00119 0.00154
Cl31 0.00059 0.00003 -0.00196
Cl32 0.00063 -0.00185 0.00152
Cl33 0.00133 0.00086 -0.00215
Cl34 0.00111 0.00082 0.00294
Cl35 -0.00251 0.00156 -0.00051
Cl36 0.00010 -0.00088 0.00113
Mn1 0.00026 -0.00153 0.00051
Mn2 -0.01112 0.00091 -0.01047
Mn3 0.01185 -0.00598 -0.01150
Mn4 -0.00249 0.00057 0.00089
Ni1 0.00114 -0.00146 -0.00200
Ni2 -0.00209 0.00097 -0.00085
Ni3 0.00984 -0.00512 -0.01070
Ni4 0.00045 -0.00221 0.00031
Cu1 0.00621 0.00135 0.00061
Cu2 0.00083 0.00028 0.00116
Cu3 0.00129 -0.00088 0.00060
Cu4 0.00038 -0.00073 -0.00141
Zn1 -0.02584 0.06435 0.00936
Zn2 -0.00233 0.00312 0.00244
Zn3 0.00744 0.00206 0.00001
Zn4 -0.01199 0.00322 -0.00994
Zn5 0.00213 -0.00207 -0.00081
Zn6 0.00029 0.00026 0.00155

Zn1 moved by -0.00438 -0.00620 0.01294
Cl1 0.00121 0.00095 -0.00062
Cl2 0.00008 -0.00009 0.00040
Cl3 -0.00050 -0.00023 -0.00108
Cl4 -0.00092 -0.00200 0.00246
Cl5 -0.00053 0.00042 -0.00260
Cl6 0.00101 -0.00310 0.01181
Cl7 0.00007 0.00028 -0.00151
Cl8 0.00048 -0.00177 0.00342
Cl9 0.00070 0.00130 -0.00137
Cl10 0.00032 -0.00112 0.00038
Cl11 0.00065 0.00019 0.00044
Cl12 0.00022 -0.00123 0.00015
Cl13 -0.00969 -0.00489 0.01819
Cl14 0.00039 -0.00134 -0.00001
Cl15 0.00085 0.00020 -0.00051
Cl16 0.00015 -0.00164 0.00090
Cl17 0.00060 -0.00003 -0.00210
Cl18 -0.01212 -0.00747 0.02559
Cl19 -0.00063 0.00064 -0.00319
Cl20 -0.00070 -0.01309 0.00890
Cl21 -0.00079 0.00106 -0.00052
Cl22 -0.00068 -0.00122 0.00089
Cl23 -0.00214 -0.00852 0.00783
Cl24 0.00010 -0.00054 -0.00064
Cl25 0.00416 -0.00318 0.01340
Cl26 0.00028 -0.00144 0.00012
Cl27 -0.00052 -0.00033 0.00002
Cl28 0.00011 -0.00086 0.00066
Cl29 -0.00027 0.00061 -0.00146
Cl30 0.00136 -0.00051 0.00291
Cl31 0.00100 0.00076 -0.00301
Cl32 0.00049 -0.00064 0.00378
Cl33 0.00109 0.00012 -0.00188
Cl34 0.00008 -0.00057 0.00211
Cl35 0.00078 0.00004 0.00079
Cl36 0.00001 -0.00105 0.00077
Mn1 -0.00009 0.00065 0.00150
Mn2 -0.00283 0.00295 -0.00639
Mn3 0.00479 0.01042 -0.00517
Mn4 -0.00129 0.00019 0.00178
Ni1 -0.00124 0.00044 -0.00182
Ni2 -0.00071 0.00097 0.00015
Ni3 0.00382 0.00922 -0.00485
Ni4 -0.00079 -0.00064 0.00107
Cu1 -0.00386 -0.00093 -0.01297
Cu2 0.00094 0.00069 0.00237
Cu3 0.00038 0.00001 0.00135
Cu4 -0.00157 -0.00002 -0.00119
Zn1 0.02453 0.01860 -0.04829
Zn2 -0.00176 0.00166 0.00461
Zn3 -0.00595 -0.00093 -0.01532
Zn4 -0.00294 0.00569 -0.00561
Zn5 0.00217 0.00057 0.00051
Zn6 -0.00032 0.00074 0.00287

Zn1 moved by 0.00438 0.00620 -0.01294
Cl1 -0.00154 0.00201 -0.00101
Cl2 0.00018 -0.00041 0.00101
Cl3 0.00019 0.00189 -0.00061
Cl4 0.00067 0.00072 0.00107
Cl5 -0.00028 0.00049 -0.00190
Cl6 -0.00255 0.00269 -0.00932
Cl7 0.00055 -0.00021 -0.00130
Cl8 -0.00013 0.00013 0.00083
Cl9 -0.00002 0.00044 -0.00285
Cl10 -0.00033 -0.00124 0.00070
Cl11 -0.00074 0.00098 -0.00205
Cl12 -0.00055 -0.00171 0.00155
Cl13 0.00663 0.00690 -0.01887
Cl14 -0.00046 -0.00167 0.00192
Cl15 -0.00014 0.00292 0.00008
Cl16 -0.00238 0.00138 0.00195
Cl17 0.00007 -0.00020 -0.00013
Cl18 0.01245 0.00629 -0.02354
Cl19 0.00010 -0.00009 -0.00088
Cl20 0.00079 0.01185 -0.00581
Cl21 0.00056 0.00049 -0.00161
Cl22 0.00079 -0.00175 -0.00012
Cl23 0.00151 0.01132 -0.00942
Cl24 0.00015 -0.00184 0.00161
Cl25 -0.00406 0.00549 -0.01435
Cl26 0.00039 -0.00181 0.00108
Cl27 0.00060 0.00242 -0.00204
Cl28 0.00014 0.00027 0.00083
Cl29 0.00003 0.00054 -0.00058
Cl30 -0.00191 -0.00017 0.00111
Cl31 0.00011 -0.00035 -0.00089
Cl32 -0.00130 0.00005 -0.00079
Cl33 0.00097 -0.00007 -0.00125
Cl34 -0.00070 -0.00170 0.00027
Cl35 -0.00075 0.00299 -0.00258
Cl36 0.00075 -0.00136 0.00134
Mn1 -0.00111 0.00024 0.00130
Mn2 0.00371 -0.00440 0.00366
Mn3 -0.00227 -0.01149 0.00277
Mn4 -0.00022 0.00067 0.00087
Ni1 0.00075 -0.00185 0.00040
Ni2 0.00010 0.00023 -0.00049
Ni3 -0.00384 -0.00918 0.00215
Ni4 -0.00058 -0.00048 0.00011
Cu1 0.00547 -0.00020 0.01113
Cu2 -0.00055 0.00065 -0.00043
Cu3 0.00041 0.00015 0.00007
Cu4 0.00034 -0.00103 0.00080
Zn1 -0.02307 -0.01909 0.04681
Zn2 0.00039 0.00338 -0.00055
Zn3 0.00767 -0.00106 0.01282
Zn4 0.00339 -0.00483 0.00523
Zn5 0.00092 -0.00049 0.00058
Zn6 -0.00130 0.00108 -0.00068

Zn2 moved by 0.01500 -0.00001 -0.00001
Cl1 -0.00020 0.00188 -0.00133
Cl2 -0.00082 0.00189 0.00138
Cl3 0.00017 0.00024 -0.00117
Cl4 -0.00050 -0.00065 0.00203
Cl5 -0.00248 -0.00165 -0.00279
Cl6 -0.00094 -0.00049 0.00189
Cl7 -0.00429 0.00066 -0.00072
Cl8 0.00016 -0.00069 0.00226
Cl9 -0.00090 -0.00046 -0.00282
Cl10 0.00194 -0.00100 0.00057
Cl11 -0.00010 0.00060 -0.00140
Cl12 0.01055 -0.00598 0.01560
Cl13 -0.00069 0.00096 -0.00059
Cl14 0.00545 -0.00221 0.00078
Cl15 0.00070 0.00216 -0.00007
Cl16 -0.00088 0.00001 0.00134
Cl17 0.00503 -0.00011 -0.00084
Cl18 -0.00014 -0.00044 0.00189
Cl19 0.01973 0.00428 -0.02398
Cl20 0.00016 -0.00097 0.00196
Cl21 -0.00111 0.00222 -0.00017
Cl22 -0.00117 -0.00027 0.00121
Cl23 -0.00024 0.00134 0.00027
Cl24 0.01002 0.00393 -0.01310
Cl25 -0.00021 0.00073 -0.00016
Cl26 -0.00249 -0.00414 0.00013
Cl27 -0.00060 0.00096 -0.00081
Cl28 0.00037 -0.00071 0.00046
Cl29 -0.00318 0.00279 -0.00017
Cl30 -0.00084 -0.00015 0.00125
Cl31 0.01533 -0.00486 0.01568
Cl32 -0.00030 -0.00027 0.00074
Cl33 0.00299 -0.00011 -0.00179
Cl34 -0.00110 -0.00266 0.00037
Cl35 0.00002 0.00169 -0.00093
Cl36 -0.00442 -0.00177 0.00010
Mn1 0.00335 -0.00024 0.00157
Mn2 -0.00037 0.00060 -0.00150
Mn3 0.00183 -0.00152 -0.00166
Mn4 -0.00284 0.01170 0.00307
Ni1 -0.00003 -0.00122 -0.00050
Ni2 -0.00237 0.01062 0.00156
Ni3 0.00036 -0.00094 -0.00173
Ni4 -0.00147 -0.01119 -0.00144
Cu1 0.00143 -0.00099 -0.00062
Cu2 0.01741 0.00038 0.00154
Cu3 -0.00107 -0.00834 -0.00083
Cu4 -0.00037 -0.00094 0.00020
Zn1 -0.00002 0.00114 -0.00182
Zn2 -0.08795 0.00178 0.00510
Zn3 0.00125 -0.00187 -0.00079
Zn4 -0.00047 0.00219 0.00001
Zn5 0.00605 0.00096 0.00042
Zn6 0.02028 0.00117 0.00034

Zn2 moved by -0.01500 0.00001 0.00001
Cl1 -0.00014 0.00109 -0.00029
Cl2 0.00109 -0.00240 0.00003
Cl3 -0.00048 0.00140 -0.00052
Cl4 0.00024 -0.00064 0.00150
Cl5 0.00168 0.00258 -0.00170
Cl6 -0.00042 0.00014 0.00059
Cl7 0.00489 -0.00060 -0.00208
Cl8 0.00019 -0.00093 0.00197
Cl9 0.00158 0.00220 -0.00140
Cl10 -0.00195 -0.00135 0.00051
Cl11 0.00001 0.00058 -0.00022
Cl12 -0.01174 0.00301 -0.01503
Cl13 -0.00116 0.00092 -0.00109
Cl14 -0.00550 -0.00098 0.00117
Cl15 0.00001 0.00096 -0.00038
Cl16 -0.00134 -0.00026 0.00152
Cl17 -0.00437 0.00013 -0.00142
Cl18 -0.00112 -0.00060 0.00158
Cl19 -0.02171 -0.00375 0.02155
Cl20 -0.00001 -0.00054 0.00097
Cl21 0.00087 -0.00067 -0.00196
Cl22 0.00127 -0.00270 -0.00045
Cl23 -0.00043 0.00178 -0.00173
Cl24 -0.00889 -0.00630 0.01299
Cl25 0.00005 0.00149 -0.00082
Cl26 0.00315 0.00086 0.00105
Cl27 0.00070 0.00114 -0.00122
Cl28 -0.00012 0.00012 0.00104
Cl29 0.00294 -0.00162 -0.00186
Cl30 0.00032 -0.00052 0.00278
Cl31 -0.01303 0.00533 -0.01824
Cl32 -0.00052 -0.00032 0.00225
Cl33 -0.00091 0.00015 -0.00134
Cl34 0.00048 0.00039 0.00201
Cl35 0.00002 0.00134 -0.00085
Cl36 0.00517 -0.00064 0.00202
Mn1 -0.00455 0.00114 0.00123
Mn2 0.00122 -0.00209 -0.00126
Mn3 0.00073 0.00049 -0.00078
Mn4 0.00127 -0.01081 -0.00044
Ni1 -0.00046 -0.00018 -0.00091
Ni2 0.00181 -0.00945 -0.00189
Ni3 -0.00041 0.00093 -0.00092
Ni4 0.00006 0.01003 0.00263
Cu1 0.00018 -0.00014 -0.00117
Cu2 -0.01720 0.00096 0.00043
Cu3 0.00190 0.00852 0.00223
Cu4 -0.00087 -0.00012 -0.00060
Zn1 0.00192 -0.00166 -0.00001
Zn2 0.08686 0.00320 -0.00185
Zn3 0.00046 -0.00012 -0.00177
Zn4 0.00095 -0.00127 -0.00034
Zn5 -0.00296 -0.00088 0.00066
Zn6 -0.02169 0.00065 0.00185

Zn2 moved by -0.00481 0.01421 0.00006
Cl1 0.00001 0.00099 -0.00095
Cl2 0.00285 -0.00025 0.00102
Cl3 -0.00138 -0.00070 -0.00224
Cl4 -0.00032 -0.00177 0.00213
Cl5 -0.00155 0.00167 -0.00217
Cl6 -0.00082 -0.00008 0.00110
Cl7 0.00166 0.00064 -0.00150
Cl8 0.00049 -0.00121 0.00165
Cl9 0.00005 0.00112 -0.00237
Cl10 -0.00049 -0.00212 -0.00200
Cl11 -0.00023 0.00040 -0.00107
Cl12 -0.00425 0.00389 -0.00321
Cl13 -0.00083 0.00053 -0.00063
Cl14 -0.00082 0.01667 -0.00972
Cl15 0.00163 -0.00064 -0.00151
Cl16 -0.00023 -0.00231 0.00081
Cl17 -0.00172 0.02590 -0.00894
Cl18 -0.00067 -0.00088 0.00226
Cl19 -0.00633 0.00251 0.00551
Cl20 -0.00006 -0.00078 0.00128
Cl21 0.00056 0.00001 -0.00132
Cl22 0.00114 -0.00193 -0.00030
Cl23 -0.00052 0.00149 -0.00111
Cl24 -0.00235 0.00176 0.00519
Cl25 -0.00025 0.00106 -0.00047
Cl26 -0.00043 -0.00004 0.00088
Cl27 -0.00011 0.00016 -0.00083
Cl28 -0.00076 -0.00184 -0.00040
Cl29 0.00235 0.00069 -0.00123
Cl30 0.00001 -0.00057 0.00200
Cl31 -0.00429 0.00625 -0.00637
Cl32 -0.00051 -0.00051 0.00116
Cl33 -0.00034 -0.00077 -0.00426
Cl34 -0.00093 -0.00072 0.00088
Cl35 0.00033 0.00098 -0.00115
Cl36 0.00192 -0.00017 0.00150
Mn1 -0.00268 0.00121 0.00252
Mn2 0.00202 -0.00087 -0.00092
Mn3 0.00013 0.00141 -0.00132
Mn4 0.01012 -0.00143 0.00935
Ni1 -0.00077 0.00125 0.00047
Ni2 0.01066 -0.00128 0.00820
Ni3 -0.00107 0.00129 -0.00079
Ni4 -0.01076 0.00415 0.01025
Cu1 0.00012 -0.00010 -0.00103
Cu2 -0.00519 -0.00187 -0.00039
Cu3 -0.00830 0.00457 0.00979
Cu4 -0.00102 0.00096 0.00060
Zn1 0.00246 -0.00091 -0.00125
Zn2 0.02666 -0.05581 -0.00974
Zn3 -0.00009 -0.00028 -0.00167
Zn4 0.00196 0.00027 0.00062
Zn5 0.00023 0.00020 0.00183
Zn6 -0.00732 -0.00221 -0.00011

Zn2 moved by 0.00481 -0.01421 -0.00006
Cl1 -0.00035 0.00198 -0.00067
Cl2 -0.00256 -0.00023 0.00039
Cl3 0.00108 0.00236 0.00057
Cl4 0.00007 0.00049 0.00138
Cl5 0.00076 -0.00077 -0.00233
Cl6 -0.00054 -0.00027 0.00139
Cl7 -0.00105 -0.00057 -0.00130
Cl8 -0.00015 -0.00042 0.00259
Cl9 0.00063 0.00063 -0.00184
Cl10 0.00048 -0.00024 0.00311
Cl11 0.00014 0.00077 -0.00056
Cl12 0.00398 -0.00692 0.00498
Cl13 -0.00102 0.00135 -0.00104
Cl14 0.00077 -0.01743 0.01154
Cl15 -0.00093 0.00377 0.00109
Cl16 -0.00200 0.00203 0.00202
Cl17 0.00232 -0.02901 0.00661
Cl18 -0.00059 -0.00017 0.00120
Cl19 0.00586 -0.00205 -0.00964
Cl20 0.00020 -0.00074 0.00165
Cl21 -0.00081 0.00155 -0.00080
Cl22 -0.00104 -0.00105 0.00106
Cl23 -0.00015 0.00164 -0.00036
Cl24 0.00260 -0.00410 -0.00420
Cl25 0.00009 0.00116 -0.00052
Cl26 0.00109 -0.00318 0.00031
Cl27 0.00020 0.00193 -0.00118
Cl28 0.00100 0.00124 0.00189
Cl29 -0.00259 0.00043 -0.00081
Cl30 -0.00052 -0.00010 0.00204
Cl31 0.00533 -0.00572 0.00239
Cl32 -0.00031 -0.00008 0.00184
Cl33 0.00240 0.00082 0.00110
Cl34 0.00030 -0.00157 0.00150
Cl35 -0.00030 0.00204 -0.00063
Cl36 -0.00117 -0.00224 0.00061
Mn1 0.00146 -0.00034 0.00028
Mn2 -0.00116 -0.00062 -0.00182
Mn3 0.00241 -0.00246 -0.00109
Mn4 -0.01154 0.00224 -0.00664
Ni1 0.00029 -0.00267 -0.00190
Ni2 -0.01135 0.00253 -0.00859
Ni3 0.00103 -0.00129 -0.00189
Ni4 0.00950 -0.00527 -0.00917
Cu1 0.00148 -0.00103 -0.00077
Cu2 0.00565 0.00319 0.00234
Cu3 0.00899 -0.00439 -0.00827
Cu4 -0.00020 -0.00200 -0.00097
Zn1 -0.00056 0.00038 -0.00059
Zn2 -0.02803 0.06149 0.01401
Zn3 0.00181 -0.00171 -0.00090
Zn4 -0.00149 0.00064 -0.00097
Zn5 0.00286 -0.00009 -0.00073
Zn6 0.00564 0.00405 0.00230

Zn2 moved by -0.00438 -0.00620 0.01294
Cl1 -0.00031 0.00158 -0.00097
Cl2 -0.00022 -0.00148 0.00132
Cl3 0.00022 0.00112 -0.00019
Cl4 0.00012 -0.00048 0.00159
Cl5 0.00022 0.00006 -0.00076
Cl6 -0.00029 0.00014 0.00044
Cl7 0.00192 -0.00088 -0.00124
Cl8 0.00007 -0.00081 0.00168
Cl9 0.00029 0.00003 -0.00229
Cl10 -0.00077 -0.00241 0.00126
Cl11 -0.00006 0.00073 -0.00109
Cl12 0.00119 -0.00461 0.01180
Cl13 -0.00121 0.00138 -0.00171
Cl14 -0.00229 -0.00964 0.00948
Cl15 -0.00034 0.00166 0.00029
Cl16 -0.00169 0.00065 0.00196
Cl17 -0.00078 -0.01136 0.00482
Cl18 -0.00068 0.00018 0.00044
Cl19 -0.01809 -0.00477 0.02524
Cl20 0.00021 -0.00079 0.00057
Cl21 0.00062 -0.00059 -0.00179
Cl22 0.00089 -0.00300 -0.00002
Cl23 -0.00011 0.00197 -0.00196
Cl24 -0.00723 -0.00805 0.02013
Cl25 0.00021 0.00159 -0.00141
Cl26 0.00115 -0.00180 0.00270
Cl27 0.00037 0.00115 -0.00112
Cl28 0.00037 0.00003 0.00138
Cl29 0.00086 -0.00076 0.00071
Cl30 -0.00049 -0.00014 0.00174
Cl31 0.00438 -0.00340 0.01092
Cl32 -0.00051 -0.00033 0.00105
Cl33 0.00128 -0.00117 -0.00061
Cl34 -0.00034 -0.00192 0.00121
Cl35 -0.00012 0.00176 -0.00121
Cl36 0.00207 -0.00129 0.00216
Mn1 -0.00140 0.00179 0.00029
Mn2 0.00021 -0.00081 -0.00078
Mn3 0.00123 -0.00105 -0.00057
Mn4 -0.00341 0.00486 -0.00311
Ni1 0.00014 -0.00022 -0.00064
Ni2 -0.00285 0.00449 -0.00436
Ni3 -0.00002 0.00026 -0.00087
Ni4 0.00250 0.01007 -0.00262
Cu1 0.00117 -0.00046 0.00049
Cu2 -0.00473 0.00117 -0.01190
Cu3 0.00396 0.00778 -0.00304
Cu4 -0.00030 -0.00046 -0.00026
Zn1 -0.00006 -0.00123 0.00163
Zn2 0.02834 0.01875 -0.04826
Zn3 0.00157 -0.00114 0.00050
Zn4 -0.00016 0.00051 0.00032
Zn5 0.00022 0.00049 -0.00061
Zn6 -0.00734 0.00084 -0.01270

Zn2 moved by 0.00438 0.00620 -0.01294
Cl1 -0.00003 0.00139 -0.00065
Cl2 0.00049 0.00096 0.00010
Cl3 -0.00052 0.00053 -0.00150
Cl4 -0.00037 -0.00081 0.00193
Cl5 -0.00102 0.00086 -0.00373
Cl6 -0.00106 -0.00049 0.00205
Cl7 -0.00129 0.00095 -0.00156
Cl8 0.00028 -0.00082 0.00256
Cl9 0.00039 0.00171 -0.00192
Cl10 0.00078 0.00006 -0.00018
Cl11 -0.00002 0.00044 -0.00053
Cl12 -0.00174 0.00161 -0.01015
Cl13 -0.00064 0.00050 0.00004
Cl14 0.00220 0.00689 -0.00749
Cl15 0.00105 0.00147 -0.00073
Cl16 -0.00053 -0.00092 0.00090
Cl17 0.00149 0.01093 -0.00721
Cl18 -0.00059 -0.00121 0.00302
Cl19 0.01574 0.00548 -0.02792
Cl20 -0.00007 -0.00073 0.00236
Cl21 -0.00087 0.00214 -0.00033
Cl22 -0.00080 0.00004 0.00079
Cl23 -0.00057 0.00116 0.00050
Cl24 0.00881 0.00557 -0.02037
Cl25 -0.00037 0.00063 0.00041
Cl26 -0.00049 -0.00146 -0.00152
Cl27 -0.00028 0.00095 -0.00091
Cl28 -0.00013 -0.00061 0.00011
Cl29 -0.00110 0.00192 -0.00277
Cl30 -0.00003 -0.00054 0.00230
Cl31 -0.00305 0.00390 -0.01482
Cl32 -0.00031 -0.00026 0.00194
Cl33 0.00078 0.00121 -0.00252
Cl34 -0.00029 -0.00037 0.00117
Cl35 0.00015 0.00127 -0.00056
Cl36 -0.00134 -0.00112 -0.00007
Mn1 0.00020 -0.00090 0.00250
Mn2 0.00063 -0.00069 -0.00198
Mn3 0.00133 0.00000 -0.00186
Mn4 0.00186 -0.00405 0.00573
Ni1 -0.00063 -0.00119 -0.00076
Ni2 0.00227 -0.00324 0.00405
Ni3 -0.00004 -0.00026 -0.00178
Ni4 -0.00389 -0.01123 0.00384
Cu1 0.00042 -0.00067 -0.00228
Cu2 0.00513 0.00018 0.01381
Cu3 -0.00315 -0.00762 0.00443
Cu4 -0.00092 -0.00059 -0.00013
Zn1 0.00195 0.00070 -0.00347
Zn2 -0.02922 -0.01381 0.05225
Zn3 0.00015 -0.00084 -0.00306
Zn4 0.00064 0.00041 -0.00065
Zn5 0.00287 -0.00040 0.00171
Zn6 0.00573 0.00097 0.01496

Zn3 moved by 0.01500 -0.00001 -0.00001
Cl1 0.01120 -0.00306 0.01489
Cl2 0.00008 -0.00024 0.00011
Cl3 0.00187 0.00124 -0.00075
Cl4 -0.00137 -0.00197 0.00105
Cl5 -0.00042 0.00059 -0.00211
Cl6 -0.00528 0.00046 0.00192
Cl7 0.00003 -0.00030 -0.00075
Cl8 -0.00170 -0.00294 0.00161
Cl9 -0.00003 0.00088 -0.00186
Cl10 0.00033 -0.00170 0.00026
Cl11 -0.00103 0.00273 -0.00012
Cl12 -0.00021 -0.00110 0.00031
Cl13 -0.00551 0.00048 -0.00174
Cl14 -0.00003 -0.00133 0.00091
Cl15 -0.00048 0.00017 -0.00088
Cl16 0.00083 -0.00027 0.00121
Cl17 0.00038 -0.00004 -0.00180
Cl18 0.01241 -0.00569 0.01754
Cl19 -0.00084 0.00048 -0.00281
Cl20 -0.00298 0.00158 0.00212
Cl21 0.00013 0.00037 -0.00136
Cl22 -0.00042 -0.00155 0.00050
Cl23 -0.00316 -0.00092 -0.00122
Cl24 0.00001 -0.00164 0.00080
Cl25 0.00969 0.00704 -0.01356
Cl26 0.00043 -0.00184 0.00158
Cl27 -0.00151 0.00257 -0.00006
Cl28 -0.00084 0.00115 0.00162
Cl29 -0.00007 0.00044 -0.00051
Cl30 0.02144 0.00358 -0.02188
Cl31 0.00105 0.00030 -0.00181
Cl32 0.00479 0.00018 0.00158
Cl33 0.00127 0.00016 -0.00165
Cl34 0.00013 -0.00105 0.00120
Cl35 0.00543 0.00111 -0.00104
Cl36 0.00066 -0.00126 0.00128
Mn1 -0.00138 0.00180 0.00129
Mn2 0.00439 -0.00144 -0.00122
Mn3 -0.00073 0.01071 0.00055
Mn4 -0.00021 -0.00058 0.00089
Ni1 -0.00221 0.00928 0.00096
Ni2 0.00002 0.00011 0.00013
Ni3 0.00377 0.00081 -0.00140
Ni4 -0.00143 0.00092 0.00076
Cu1 0.01825 -0.00060 -0.00035
Cu2 0.00083 0.00026 0.00127
Cu3 0.00064 -0.00033 0.00111
Cu4 -0.00213 -0.00900 -0.00173
Zn1 0.02186 -0.00013 -0.00163
Zn2 -0.00029 0.00165 0.00257
Zn3 -0.08712 -0.00190 0.00427
Zn4 -0.00062 -0.01148 -0.00239
Zn5 0.00187 -0.00099 0.00015
Zn6 -0.00180 0.00230 0.00021

Zn3 moved by -0.01500 0.00001 0.00001
Cl1 -0.01070 0.00606 -0.01539
Cl2 0.00018 -0.00026 0.00129
Cl3 -0.00218 0.00040 -0.00092
Cl4 0.00112 0.00069 0.00248
Cl5 -0.00039 0.00033 -0.00238
Cl6 0.00394 -0.00081 0.00057
Cl7 0.00058 0.00036 -0.00204
Cl8 0.00204 0.00129 0.00262
Cl9 0.00071 0.00087 -0.00236
Cl10 -0.00033 -0.00065 0.00082
Cl11 0.00094 -0.00154 -0.00149
Cl12 -0.00012 -0.00183 0.00139
Cl13 0.00368 0.00140 0.00006
Cl14 -0.00004 -0.00167 0.00100
Cl15 0.00118 0.00295 0.00044
Cl16 -0.00306 0.00001 0.00164
Cl17 0.00029 -0.00019 -0.00043
Cl18 -0.01482 0.00460 -0.01538
Cl19 0.00031 0.00007 -0.00127
Cl20 0.00312 -0.00311 0.00081
Cl21 -0.00037 0.00118 -0.00077
Cl22 0.00052 -0.00143 0.00026
Cl23 0.00249 0.00407 -0.00024
Cl24 0.00024 -0.00074 0.00017
Cl25 -0.01076 -0.00485 0.01370
Cl26 0.00024 -0.00141 -0.00039
Cl27 0.00160 -0.00048 -0.00197
Cl28 0.00109 -0.00174 -0.00013
Cl29 -0.00016 0.00071 -0.00153
Cl30 -0.02049 -0.00422 0.02425
Cl31 0.00008 0.00011 -0.00209
Cl32 -0.00561 -0.00102 0.00145
Cl33 0.00080 -0.00012 -0.00149
Cl34 -0.00077 -0.00123 0.00119
Cl35 -0.00542 0.00210 -0.00077
Cl36 0.00010 -0.00114 0.00083
Mn1 0.00018 -0.00090 0.00150
Mn2 -0.00355 -0.00006 -0.00155
Mn3 0.00333 -0.01179 -0.00297
Mn4 -0.00131 0.00143 0.00176
Ni1 0.00168 -0.01064 -0.00238
Ni2 -0.00062 0.00110 -0.00047
Ni3 -0.00382 -0.00082 -0.00125
Ni4 0.00005 -0.00203 0.00043
Cu1 -0.01644 -0.00053 -0.00145
Cu2 -0.00043 0.00108 0.00068
Cu3 0.00016 0.00049 0.00031
Cu4 0.00085 0.00792 0.00136
Zn1 -0.02017 -0.00040 -0.00021
Zn2 -0.00109 0.00339 0.00149
Zn3 0.08856 -0.00002 -0.00610
Zn4 0.00115 0.01245 0.00204
Zn5 0.00122 0.00108 0.00094
Zn6 0.00018 -0.00049 0.00198

Zn3 moved by -0.00481 0.01421 0.00006
Cl1 -0.00425 0.00696 -0.00480
Cl2 -0.00005 -0.00043 0.00045
Cl3 -0.00073 -0.00022 -0.00389
Cl4 -0.00041 -0.00040 0.00150
Cl5 -0.00010 0.00007 -0.00279
Cl6 0.00069 0.00042 0.00113
Cl7 0.00018 0.00012 -0.00153
Cl8 -0.00103 0.00046 0.00224
Cl9 0.00013 -0.00030 -0.00169
Cl10 -0.00113 -0.00264 -0.00081
Cl11 0.00267 0.00056 -0.00049
Cl12 0.00001 -0.00196 0.00071
Cl13 0.00051 0.00179 -0.00045
Cl14 0.00028 -0.00205 0.00070
Cl15 -0.00019 0.00197 -0.00059
Cl16 -0.00249 -0.00095 -0.00124
Cl17 0.00020 -0.00034 -0.00138
Cl18 -0.00529 0.00550 -0.00252
Cl19 0.00001 0.00004 -0.00206
Cl20 0.00285 -0.00066 0.00117
Cl21 -0.00101 -0.00076 -0.00222
Cl22 0.00000 -0.00221 0.00055
Cl23 -0.00106 0.00314 -0.00043
Cl24 -0.00002 -0.00119 0.00054
Cl25 -0.00212 0.00446 0.00370
Cl26 0.00015 -0.00171 0.00025
Cl27 0.00057 0.00071 -0.00138
Cl28 0.00085 -0.00107 0.00047
Cl29 -0.00038 0.00056 -0.00122
Cl30 -0.00640 0.00195 0.00970
Cl31 0.00053 -0.00015 -0.00140
Cl32 -0.00165 0.02808 -0.00701
Cl33 0.00192 -0.00212 -0.00213
Cl34 0.00127 -0.00373 -0.00034
Cl35 -0.00088 0.01728 -0.01133
Cl36 0.00047 -0.00165 0.00126
Mn1 0.00100 0.00031 0.00181
Mn2 -0.00168 0.00007 -0.00027
Mn3 0.01208 -0.00237 0.00672
Mn4 -0.00191 0.00240 0.00115
Ni1 0.01073 -0.00260 0.00773
Ni2 -0.00084 0.00256 0.00099
Ni3 -0.00097 0.00006 -0.00002
Ni4 0.00090 -0.00081 0.00130
Cu1 -0.00454 -0.00320 -0.00227
Cu2 -0.00047 0.00114 0.00085
Cu3 -0.00002 0.00156 0.00146
Cu4 -0.00922 0.00395 0.00877
Zn1 -0.00557 -0.00330 -0.00204
Zn2 -0.00164 0.00323 0.00163
Zn3 0.02811 -0.05967 -0.01342
Zn4 -0.01113 0.00552 0.01101
Zn5 0.00041 0.00132 0.00118
Zn6 0.00071 0.00027 0.00076

Zn3 moved by 0.00481 -0.01421 -0.00006
Cl1 0.00385 -0.00391 0.00311
Cl2 0.00031 -0.00006 0.00096
Cl3 0.00042 0.00187 0.00218
Cl4 0.00016 -0.00090 0.00203
Cl5 -0.00071 0.00084 -0.00171
Cl6 -0.00204 -0.00078 0.00136
Cl7 0.00043 -0.00006 -0.00127
Cl8 0.00136 -0.00206 0.00200
Cl9 0.00054 0.00203 -0.00252
Cl10 0.00111 0.00027 0.00188
Cl11 -0.00278 0.00059 -0.00113
Cl12 -0.00034 -0.00099 0.00099
Cl13 -0.00235 0.00010 -0.00122
Cl14 -0.00035 -0.00095 0.00121
Cl15 0.00089 0.00116 0.00015
Cl16 0.00027 0.00068 0.00413
Cl17 0.00046 0.00010 -0.00086
Cl18 0.00410 -0.00665 0.00607
Cl19 -0.00054 0.00052 -0.00203
Cl20 -0.00269 -0.00083 0.00176
Cl21 0.00078 0.00232 0.00010
Cl22 0.00010 -0.00076 0.00021
Cl23 0.00039 -0.00005 -0.00104
Cl24 0.00028 -0.00120 0.00044
Cl25 0.00198 -0.00226 -0.00473
Cl26 0.00051 -0.00154 0.00095
Cl27 -0.00048 0.00140 -0.00064
Cl28 -0.00059 0.00047 0.00101
Cl29 0.00016 0.00059 -0.00083
Cl30 0.00582 -0.00252 -0.00562
Cl31 0.00059 0.00057 -0.00249
Cl32 0.00092 -0.02582 0.01007
Cl33 0.00015 0.00218 -0.00099
Cl34 -0.00189 0.00144 0.00270
Cl35 0.00090 -0.01648 0.00966
Cl36 0.00030 -0.00076 0.00084
Mn1 -0.00220 0.00058 0.00097
Mn2 0.00254 -0.00154 -0.00249
Mn3 -0.00963 0.00139 -0.00922
Mn4 0.00039 -0.00154 0.00148
Ni1 -0.01113 0.00116 -0.00908
Ni2 0.00025 -0.00135 -0.00131
Ni3 0.00092 -0.00008 -0.00264
Ni4 -0.00227 -0.00030 -0.00010
Cu1 0.00610 0.00209 0.00048
Cu2 0.00088 0.00020 0.00111
Cu3 0.00081 -0.00142 -0.00007
Cu4 0.00809 -0.00503 -0.00927
Zn1 0.00752 0.00275 0.00020
Zn2 0.00026 0.00181 0.00243
Zn3 -0.02643 0.05701 0.01068
Zn4 0.01148 -0.00460 -0.01121
Zn5 0.00267 -0.00124 -0.00007
Zn6 -0.00233 0.00155 0.00143

Zn3 moved by -0.00438 -0.00620 0.01294
Cl1 0.00123 -0.00164 0.01014
Cl2 0.00012 -0.00010 0.00044
Cl3 -0.00095 -0.00069 0.00001
Cl4 -0.00017 -0.00150 0.00160
Cl5 -0.00054 0.00044 -0.00269
Cl6 0.00099 -0.00115 0.00137
Cl7 0.00069 0.00036 -0.00221
Cl8 0.00073 -0.00122 0.00355
Cl9 0.00058 0.00103 -0.00228
Cl10 0.00032 -0.00092 0.00116
Cl11 -0.00039 -0.00064 -0.00022
Cl12 -0.00028 -0.00135 0.00072
Cl13 0.00063 0.00082 0.00015
Cl14 -0.00016 -0.00125 0.00062
Cl15 0.00036 0.00087 -0.00020
Cl16 -0.00086 -0.00131 0.00238
Cl17 0.00025 -0.00016 -0.00154
Cl18 0.00272 -0.00421 0.01445
Cl19 -0.00050 0.00048 -0.00233
Cl20 0.00109 -0.00231 0.00346
Cl21 0.00013 0.00110 -0.00041
Cl22 0.00031 -0.00148 0.00027
Cl23 0.00051 0.00147 0.00143
Cl24 0.00040 -0.00080 -0.00038
Cl25 -0.00980 -0.00691 0.02143
Cl26 0.00055 -0.00123 -0.00063
Cl27 0.00142 -0.00091 -0.00182
Cl28 0.00084 -0.00166 0.00003
Cl29 0.00016 0.00051 -0.00190
Cl30 -0.01654 -0.00530 0.02828
Cl31 0.00053 0.00088 -0.00322
Cl32 -0.00230 -0.01197 0.00834
Cl33 0.00045 0.00079 -0.00107
Cl34 -0.00121 -0.00032 0.00201
Cl35 -0.00210 -0.00696 0.00739
Cl36 0.00006 -0.00064 0.00013
Mn1 -0.00081 0.00039 0.00198
Mn2 -0.00040 0.00060 -0.00249
Mn3 -0.00132 0.00394 -0.00566
Mn4 -0.00082 -0.00009 0.00198
Ni1 -0.00289 0.00312 -0.00494
Ni2 -0.00005 0.00107 -0.00022
Ni3 -0.00116 0.00055 -0.00235
Ni4 -0.00105 -0.00047 0.00092
Cu1 -0.00415 -0.00010 -0.01375
Cu2 0.00061 0.00075 0.00234
Cu3 0.00071 0.00014 0.00065
Cu4 0.00293 0.00719 -0.00389
Zn1 -0.00558 -0.00022 -0.01494
Zn2 -0.00003 0.00237 0.00379
Zn3 0.03111 0.01564 -0.05239
Zn4 0.00375 0.01256 -0.00418
Zn5 0.00167 0.00047 0.00109
Zn6 -0.00178 -0.00005 0.00364

Zn3 moved by 0.00438 0.00620 -0.01294
Cl1 -0.00135 0.00466 -0.01172
Cl2 0.00014 -0.00040 0.00097
Cl3 0.00064 0.00233 -0.00169
Cl4 -0.00008 0.00020 0.00193
Cl5 -0.00027 0.00047 -0.00181
Cl6 -0.00236 0.00081 0.00111
Cl7 -0.00008 -0.00030 -0.00059
Cl8 -0.00038 -0.00041 0.00068
Cl9 0.00009 0.00071 -0.00194
Cl10 -0.00033 -0.00144 -0.00008
Cl11 0.00029 0.00183 -0.00140
Cl12 -0.00005 -0.00159 0.00098
Cl13 -0.00244 0.00106 -0.00180
Cl14 0.00010 -0.00176 0.00129
Cl15 0.00035 0.00226 -0.00023
Cl16 -0.00135 0.00105 0.00048
Cl17 0.00042 -0.00008 -0.00070
Cl18 -0.00419 0.00309 -0.01098
Cl19 -0.00003 0.00008 -0.00176
Cl20 -0.00094 0.00078 -0.00051
Cl21 -0.00037 0.00045 -0.00172
Cl22 -0.00021 -0.00149 0.00050
Cl23 -0.00118 0.00166 -0.00288
Cl24 -0.00014 -0.00158 0.00137
Cl25 0.00823 0.00919 -0.02114
Cl26 0.00011 -0.00203 0.00182
Cl27 -0.00132 0.00300 -0.00021
Cl28 -0.00058 0.00107 0.00145
Cl29 -0.00039 0.00064 -0.00014
Cl30 0.01785 0.00448 -0.02567
Cl31 0.00060 -0.00047 -0.00066
Cl32 0.00143 0.01159 -0.00519
Cl33 0.00161 -0.00074 -0.00207
Cl34 0.00059 -0.00197 0.00037
Cl35 0.00216 0.00972 -0.00924
Cl36 0.00070 -0.00176 0.00197
Mn1 -0.00039 0.00051 0.00081
Mn2 0.00125 -0.00210 -0.00027
Mn3 0.00390 -0.00493 0.00326
Mn4 -0.00071 0.00096 0.00067
Ni1 0.00238 -0.00455 0.00350
Ni2 -0.00055 0.00015 -0.00011
Ni3 0.00111 -0.00056 -0.00032
Ni4 -0.00033 -0.00065 0.00027
Cu1 0.00576 -0.00103 0.01201
Cu2 -0.00019 0.00059 -0.00039
Cu3 0.00008 0.00001 0.00077
Cu4 -0.00417 -0.00825 0.00353
Zn1 0.00746 -0.00030 0.01303
Zn2 -0.00137 0.00267 0.00026
Zn3 -0.02984 -0.01753 0.04988
Zn4 -0.00325 -0.01158 0.00380
Zn5 0.00142 -0.00039 0.00000
Zn6 0.00016 0.00186 -0.00145

Zn4 moved by 0.01500 -0.00001 -0.00001
Cl1 -0.00282 0.00365 -0.00009
Cl2 -0.00035 0.00001 -0.00001
Cl3 0.01469 -0.00421 0.01646
Cl4 -0.00013 -0.00063 0.00093
Cl5 0.00229 0.00081 -0.00221
Cl6 -0.00200 -0.00179 0.00039
Cl7 0.00028 0.00020 -0.00128
Cl8 -0.00441 -0.00090 0.00215
Cl9 0.00019 0.00033 -0.00158
Cl10 -0.00214 -0.00323 0.00001
Cl11 -0.00019 0.00068 -0.00057
Cl12 0.00021 -0.00200 0.00051
Cl13 -0.00367 -0.00122 -0.00142
Cl14 -0.00024 -0.00189 0.00140
Cl15 -0.00397 0.00165 -0.00025
Cl16 -0.00117 -0.00004 0.00139
Cl17 -0.00071 -0.00153 -0.00177
Cl18 0.00185 -0.00055 0.00163
Cl19 -0.00024 0.00023 -0.00261
Cl20 0.01273 -0.00666 0.01620
Cl21 -0.00026 0.00121 -0.00168
Cl22 -0.00217 0.00085 0.00078
Cl23 -0.00005 0.00155 -0.00088
Cl24 -0.00047 -0.00119 0.00077
Cl25 0.00616 0.00094 -0.00044
Cl26 0.00068 -0.00170 0.00079
Cl27 0.01317 0.00715 -0.01594
Cl28 0.00003 -0.00038 0.00148
Cl29 -0.00127 0.00222 -0.00015
Cl30 -0.00194 0.00125 0.00297
Cl31 0.00050 0.00009 -0.00121
Cl32 0.01444 0.00553 -0.01584
Cl33 0.00150 0.00007 -0.00149
Cl34 0.00489 -0.00068 0.00110
Cl35 0.00046 0.00166 -0.00092
Cl36 0.00085 -0.00107 0.00105
Mn1 -0.00009 -0.00038 0.00186
Mn2 -0.00033 0.00084 -0.00128
Mn3 0.00169 -0.00102 -0.00082
Mn4 -0.00176 0.00177 0.00015
Ni1 0.01732 -0.00027 -0.00082
Ni2 -0.00199 0.01147 0.00183
Ni3 0.01729 -0.00057 -0.00114
Ni4 0.00317 -0.00061 0.00052
Cu1 0.00473 -0.00054 -0.00092
Cu2 0.00033 0.00028 0.00129
Cu3 0.00085 -0.00030 0.00118
Cu4 -0.00027 -0.00134 -0.00060
Zn1 -0.00065 0.01211 0.00081
Zn2 -0.00140 0.00411 0.00208
Zn3 -0.00006 -0.01326 -0.00339
Zn4 -0.08506 -0.00040 0.00070
Zn5 -0.00022 -0.01216 -0.00185
Zn6 -0.00025 -0.00014 0.00072

Zn4 moved by -0.01500 0.00001 0.00001
Cl1 0.00248 -0.00067 -0.00153
Cl2 0.00061 -0.00051 0.00141
Cl3 -0.01391 0.00589 -0.01686
Cl4 -0.00012 -0.00066 0.00258
Cl5 -0.00310 0.00009 -0.00228
Cl6 0.00064 0.00144 0.00210
Cl7 0.00033 -0.00014 -0.00152
Cl8 0.00476 -0.00073 0.00210
Cl9 0.00049 0.00140 -0.00263
Cl10 0.00213 0.00086 0.00106
Cl11 0.00010 0.00050 -0.00105
Cl12 -0.00053 -0.00094 0.00120
Cl13 0.00182 0.00312 -0.00025
Cl14 0.00017 -0.00111 0.00051
Cl15 0.00468 0.00147 -0.00020
Cl16 -0.00105 -0.00022 0.00146
Cl17 0.00138 0.00129 -0.00047
Cl18 -0.00311 -0.00048 0.00182
Cl19 -0.00029 0.00033 -0.00147
Cl20 -0.01360 0.00512 -0.01449
Cl21 0.00003 0.00034 -0.00045
Cl22 0.00228 -0.00385 -0.00002
Cl23 -0.00064 0.00157 -0.00059
Cl24 0.00073 -0.00120 0.00021
Cl25 -0.00633 0.00150 -0.00058
Cl26 -0.00001 -0.00155 0.00040
Cl27 -0.01415 -0.00508 0.01518
Cl28 0.00022 -0.00021 0.00001
Cl29 0.00104 -0.00107 -0.00189
Cl30 0.00142 -0.00192 0.00107
Cl31 0.00062 0.00033 -0.00268
Cl32 -0.01421 -0.00610 0.01755
Cl33 0.00056 -0.00003 -0.00164
Cl34 -0.00553 -0.00187 0.00132
Cl35 -0.00042 0.00136 -0.00086
Cl36 -0.00009 -0.00133 0.00107
Mn1 -0.00111 0.00127 0.00093
Mn2 0.00119 -0.00234 -0.00147
Mn3 0.00086 -0.00001 -0.00160
Mn4 0.00024 -0.00091 0.00249
Ni1 -0.01761 -0.00113 -0.00059
Ni2 0.00134 -0.01021 -0.00217
Ni3 -0.01753 0.00057 -0.00152
Ni4 -0.00454 -0.00050 0.00068
Cu1 -0.00312 -0.00060 -0.00089
Cu2 0.00007 0.00106 0.00065
Cu3 -0.00006 0.00045 0.00023
Cu4 -0.00096 0.00029 0.00022
Zn1 0.00260 -0.01269 -0.00264
Zn2 0.00002 0.00094 0.00197
Zn3 0.00171 0.01122 0.00083
Zn4 0.08551 0.00138 -0.00107
Zn5 0.00337 0.01231 0.00294
Zn6 -0.00136 0.00196 0.00146

Zn4 moved by -0.00481 0.01421 0.00006
Cl1 0.00235 0.00149 -0.00126
Cl2 0.00044 -0.00054 0.00072
Cl3 -0.00506 0.00667 -0.00541
Cl4 -0.00030 -0.00083 0.00142
Cl5 -0.00126 -0.00023 -0.00566
Cl6 -0.00050 0.00044 0.00149
Cl7 0.00068 -0.00050 -0.00175
Cl8 0.00156 -0.00010 0.00238
Cl9 0.00025 0.00101 -0.00223
Cl10 -0.00103 0.00020 0.00066
Cl11 -0.00031 -0.00019 -0.00021
Cl12 -0.00128 -0.00297 -0.00062
Cl13 -0.00162 0.00235 -0.00092
Cl14 -0.00029 -0.00152 0.00084
Cl15 0.00164 0.00217 -0.00005
Cl16 -0.00087 -0.00051 0.00109
Cl17 -0.00020 0.00025 -0.00147
Cl18 -0.00133 -0.00148 -0.00175
Cl19 -0.00044 0.00004 -0.00242
Cl20 -0.00496 0.00595 -0.00273
Cl21 0.00009 0.00036 -0.00124
Cl22 0.00299 -0.00149 0.00013
Cl23 -0.00184 -0.00076 -0.00254
Cl24 -0.00005 -0.00207 0.00067
Cl25 -0.00226 0.02214 -0.01016
Cl26 0.00035 -0.00215 0.00119
Cl27 -0.00313 0.00403 0.00382
Cl28 0.00002 -0.00029 0.00053
Cl29 0.00044 0.00005 -0.00135
Cl30 0.00007 -0.00068 0.00186
Cl31 0.00036 0.00012 -0.00220
Cl32 -0.00382 0.00272 0.00694
Cl33 0.00107 -0.00032 -0.00119
Cl34 -0.00109 0.02882 -0.00826
Cl35 0.00152 -0.00099 -0.00227
Cl36 0.00163 -0.00341 -0.00003
Mn1 -0.00155 0.00107 0.00105
Mn2 0.00234 -0.00100 -0.00066
Mn3 0.00048 0.00165 0.00009
Mn4 0.00078 -0.00024 0.00110
Ni1 -0.00566 -0.00337 -0.00196
Ni2 0.01084 -0.00164 0.00837
Ni3 -0.00548 -0.00240 -0.00268
Ni4 -0.00183 -0.00005 0.00191
Cu1 -0.00038 -0.00025 0.00033
Cu2 -0.00034 0.00221 0.00203
Cu3 -0.00033 0.00056 0.00053
Cu4 -0.00178 0.00046 0.00015
Zn1 0.01309 -0.00306 0.00874
Zn2 0.00118 0.00238 0.00280
Zn3 -0.01013 0.00415 0.00931
Zn4 0.02668 -0.06623 -0.01250
Zn5 -0.00960 0.00531 0.01199
Zn6 -0.00215 0.00262 0.00141

Zn4 moved by 0.00481 -0.01421 -0.00006
Cl1 -0.00272 0.00145 -0.00035
Cl2 -0.00017 0.00004 0.00070
Cl3 0.00468 -0.00492 0.00365
Cl4 0.00005 -0.00046 0.00211
Cl5 0.00045 0.00115 0.00113
Cl6 -0.00086 -0.00080 0.00099
Cl7 -0.00007 0.00057 -0.00105
Cl8 -0.00121 -0.00154 0.00186
Cl9 0.00042 0.00074 -0.00199
Cl10 0.00101 -0.00253 0.00042
Cl11 0.00021 0.00136 -0.00140
Cl12 0.00095 0.00002 0.00231
Cl13 -0.00023 -0.00049 -0.00076
Cl14 0.00022 -0.00149 0.00107
Cl15 -0.00094 0.00096 -0.00039
Cl16 -0.00135 0.00024 0.00177
Cl17 0.00086 -0.00048 -0.00076
Cl18 0.00007 0.00043 0.00525
Cl19 -0.00009 0.00051 -0.00167
Cl20 0.00518 -0.00758 0.00574
Cl21 -0.00033 0.00120 -0.00089
Cl22 -0.00287 -0.00147 0.00063
Cl23 0.00117 0.00390 0.00108
Cl24 0.00031 -0.00031 0.00031
Cl25 0.00205 -0.02247 0.00918
Cl26 0.00032 -0.00110 0.00000
Cl27 0.00327 -0.00199 -0.00589
Cl28 0.00023 -0.00030 0.00096
Cl29 -0.00067 0.00111 -0.00069
Cl30 -0.00058 0.00000 0.00217
Cl31 0.00076 0.00030 -0.00170
Cl32 0.00296 -0.00325 -0.00391
Cl33 0.00100 0.00036 -0.00194
Cl34 0.00059 -0.02818 0.01065
Cl35 -0.00149 0.00402 0.00051
Cl36 -0.00087 0.00101 0.00213
Mn1 0.00035 -0.00018 0.00174
Mn2 -0.00150 -0.00050 -0.00211
Mn3 0.00207 -0.00270 -0.00253
Mn4 -0.00231 0.00109 0.00155
Ni1 0.00513 0.00198 0.00055
Ni2 -0.01136 0.00281 -0.00864
Ni3 0.00548 0.00237 0.00002
Ni4 0.00046 -0.00108 -0.00071
Cu1 0.00199 -0.00087 -0.00213
Cu2 0.00075 -0.00086 -0.00007
Cu3 0.00111 -0.00042 0.00088
Cu4 0.00056 -0.00151 -0.00055
Zn1 -0.01129 0.00258 -0.01066
Zn2 -0.00256 0.00266 0.00127
Zn3 0.01197 -0.00615 -0.01202
Zn4 -0.02627 0.06676 0.01216
Zn5 0.01257 -0.00521 -0.01075
Zn6 0.00052 -0.00082 0.00079

Zn4 moved by -0.00438 -0.00620 0.01294
Cl1 0.00076 0.00007 0.00070
Cl2 -0.00024 -0.00012 0.00033
Cl3 0.00406 -0.00283 0.01127
Cl4 -0.00022 -0.00061 0.00125
Cl5 -0.00125 -0.00143 -0.00139
Cl6 -0.00115 -0.00116 0.00095
Cl7 0.00011 0.00007 -0.00183
Cl8 0.00144 -0.00098 0.00361
Cl9 0.00069 0.00145 -0.00302
Cl10 0.00062 -0.00130 0.00225
Cl11 0.00000 0.00059 -0.00112
Cl12 0.00016 -0.00124 0.00165
Cl13 -0.00041 0.00074 0.00102
Cl14 0.00041 -0.00110 0.00016
Cl15 0.00178 0.00120 0.00118
Cl16 -0.00107 -0.00004 0.00115
Cl17 0.00028 -0.00100 -0.00119
Cl18 -0.00140 -0.00236 0.00266
Cl19 -0.00031 0.00027 -0.00238
Cl20 0.00398 -0.00482 0.01337
Cl21 -0.00031 0.00102 -0.00124
Cl22 0.00062 -0.00310 0.00199
Cl23 0.00014 0.00220 0.00020
Cl24 0.00050 -0.00113 0.00035
Cl25 -0.00179 -0.00934 0.00748
Cl26 0.00027 -0.00055 -0.00059
Cl27 -0.01261 -0.00706 0.02088
Cl28 0.00055 -0.00028 -0.00036
Cl29 0.00094 -0.00131 -0.00170
Cl30 0.00156 -0.00224 0.00111
Cl31 0.00092 0.00025 -0.00319
Cl32 -0.01292 -0.00797 0.02362
Cl33 0.00066 0.00052 -0.00282
Cl34 -0.00236 -0.01407 0.00885
Cl35 -0.00081 0.00220 -0.00004
Cl36 -0.00055 -0.00062 0.00173
Mn1 0.00001 0.00029 0.00319
Mn2 -0.00007 -0.00077 -0.00096
Mn3 0.00173 -0.00011 -0.00128
Mn4 -0.00180 -0.00051 0.00416
Ni1 -0.00556 -0.00110 -0.01301
Ni2 -0.00297 0.00529 -0.00474
Ni3 -0.00513 -0.00007 -0.01377
Ni4 -0.00186 0.00023 -0.00049
Cu1 -0.00041 0.00018 -0.00213
Cu2 0.00064 0.00126 0.00091
Cu3 0.00101 0.00014 0.00232
Cu4 -0.00067 -0.00038 0.00036
Zn1 -0.00196 0.00516 -0.00618
Zn2 -0.00105 0.00267 0.00257
Zn3 0.00414 0.01150 -0.00511
Zn4 0.02622 0.01907 -0.05084
Zn5 0.00546 0.01252 -0.00357
Zn6 -0.00080 0.00070 0.00167

Zn4 moved by 0.00438 0.00620 -0.01294
Cl1 -0.00110 0.00291 -0.00234
Cl2 0.00050 -0.00037 0.00108
Cl3 -0.00414 0.00456 -0.01293
Cl4 -0.00004 -0.00068 0.00227
Cl5 0.00043 0.00234 -0.00310
Cl6 -0.00021 0.00080 0.00153
Cl7 0.00050 0.00000 -0.00096
Cl8 -0.00111 -0.00064 0.00063
Cl9 -0.00001 0.00028 -0.00120
Cl10 -0.00062 -0.00107 -0.00118
Cl11 -0.00009 0.00059 -0.00050
Cl12 -0.00049 -0.00169 0.00005
Cl13 -0.00144 0.00115 -0.00269
Cl14 -0.00048 -0.00190 0.00175
Cl15 -0.00106 0.00192 -0.00162
Cl16 -0.00115 -0.00023 0.00170
Cl17 0.00040 0.00077 -0.00104
Cl18 0.00015 0.00132 0.00080
Cl19 -0.00022 0.00029 -0.00171
Cl20 -0.00407 0.00323 -0.01048
Cl21 0.00007 0.00053 -0.00089
Cl22 -0.00051 0.00011 -0.00122
Cl23 -0.00082 0.00092 -0.00167
Cl24 -0.00025 -0.00126 0.00064
Cl25 0.00167 0.01133 -0.00860
Cl26 0.00039 -0.00269 0.00177
Cl27 0.01120 0.00923 -0.02166
Cl28 -0.00031 -0.00031 0.00185
Cl29 -0.00117 0.00245 -0.00034
Cl30 -0.00208 0.00158 0.00293
Cl31 0.00020 0.00018 -0.00070
Cl32 0.01366 0.00727 -0.02195
Cl33 0.00142 -0.00048 -0.00030
Cl34 0.00168 0.01206 -0.00630
Cl35 0.00084 0.00082 -0.00174
Cl36 0.00131 -0.00179 0.00039
Mn1 -0.00120 0.00060 -0.00040
Mn2 0.00093 -0.00072 -0.00179
Mn3 0.00082 -0.00093 -0.00114
Mn4 0.00028 0.00137 -0.00152
Ni1 0.00507 -0.00031 0.01164
Ni2 0.00233 -0.00412 0.00438
Ni3 0.00508 0.00007 0.01105
Ni4 0.00048 -0.00134 0.00168
Cu1 0.00202 -0.00131 0.00034
Cu2 -0.00023 0.00007 0.00103
Cu3 -0.00024 0.00000 -0.00092
Cu4 -0.00056 -0.00066 -0.00073
Zn1 0.00389 -0.00564 0.00437
Zn2 -0.00034 0.00237 0.00148
Zn3 -0.00246 -0.01354 0.00258
Zn4 -0.02579 -0.01817 0.05057
Zn5 -0.00234 -0.01238 0.00463
Zn6 -0.00082 0.00110 0.00052

Zn5 moved by 0.01500 -0.00001 -0.00001
Cl1 -0.00087 0.00141 -0.00053
Cl2 0.00007 -0.00050 0.00046
Cl3 -0.00265 0.00312 -0.00026
Cl4 -0.00060 0.00004 0.00088
Cl5 0.02538 -0.00473 0.02602
Cl6 -0.00049 -0.00031 0.00046
Cl7 0.00275 -0.00001 -0.00167
Cl8 -0.00126 -0.00227 0.00132
Cl9 0.00043 0.00104 -0.00210
Cl10 -0.00427 -0.00127 0.00051
Cl11 -0.00016 0.00016 -0.00024
Cl12 -0.00255 -0.00377 0.00045
Cl13 -0.00077 0.00033 -0.00127
Cl14 -0.00069 -0.00156 0.00120
Cl15 -0.00188 -0.00043 -0.00090
Cl16 -0.00121 -0.00050 0.00208
Cl17 -0.00411 -0.00028 -0.00118
Cl18 -0.00055 -0.00042 0.00174
Cl19 -0.00108 -0.00106 -0.00255
Cl20 0.00213 -0.00056 0.00141
Cl21 0.00002 0.00073 -0.00186
Cl22 0.01459 -0.00698 0.01743
Cl23 -0.00061 0.00210 -0.00143
Cl24 -0.00262 0.00111 0.00085
Cl25 0.00063 0.00124 -0.00055
Cl26 0.00096 -0.00144 0.00062
Cl27 0.00562 0.00174 -0.00181
Cl28 0.00049 -0.00035 0.00084
Cl29 0.01537 0.00570 -0.01846
Cl30 -0.00020 -0.00037 0.00263
Cl31 -0.00094 0.00204 -0.00073
Cl32 -0.00183 0.00149 0.00254
Cl33 0.00119 -0.00001 -0.00093
Cl34 0.01317 0.00515 -0.01566
Cl35 0.00025 0.00140 -0.00079
Cl36 0.00581 -0.00106 0.00051
Mn1 -0.00045 -0.00026 0.00169
Mn2 0.00077 -0.00124 -0.00058
Mn3 0.00192 -0.00102 -0.00048
Mn4 -0.00048 -0.00068 0.00093
Ni1 0.00386 -0.00063 -0.00079
Ni2 0.01830 0.00112 -0.00054
Ni3 -0.00079 0.01068 0.00109
Ni4 0.01679 -0.00053 0.00090
Cu1 0.00030 0.00081 -0.00077
Cu2 -0.00084 0.01038 0.00273
Cu3 -0.00021 0.00125 0.00076
Cu4 -0.00161 0.00028 -0.00105
Zn1 0.00095 -0.00089 -0.00049
Zn2 0.00381 0.00267 0.00210
Zn3 0.00118 -0.00208 -0.00155
Zn4 -0.00158 -0.01189 -0.00216
Zn5 -0.09855 0.00256 -0.01037
Zn6 -0.00285 -0.01145 -0.00044

Zn5 moved by -0.01500 0.00001 0.00001
Cl1 0.00053 0.00156 -0.00109
Cl2 0.00020 0.00001 0.00095
Cl3 0.00234 -0.00145 -0.00141
Cl4 0.00034 -0.00133 0.00264
Cl5 -0.02469 0.00558 -0.02863
Cl6 -0.00086 -0.00004 0.00202
Cl7 -0.00214 0.00007 -0.00111
Cl8 0.00161 0.00064 0.00292
Cl9 0.00025 0.00070 -0.00212
Cl10 0.00426 -0.00109 0.00058
Cl11 0.00007 0.00101 -0.00137
Cl12 0.00223 0.00081 0.00123
Cl13 -0.00108 0.00155 -0.00041
Cl14 0.00062 -0.00145 0.00071
Cl15 0.00259 0.00357 0.00048
Cl16 -0.00101 0.00024 0.00077
Cl17 0.00478 0.00004 -0.00106
Cl18 -0.00071 -0.00062 0.00172
Cl19 0.00054 0.00162 -0.00154
Cl20 -0.00199 -0.00095 0.00151
Cl21 -0.00026 0.00082 -0.00027
Cl22 -0.01553 0.00406 -0.01801
Cl23 -0.00007 0.00102 -0.00003
Cl24 0.00288 -0.00352 0.00012
Cl25 -0.00079 0.00099 -0.00044
Cl26 -0.00029 -0.00181 0.00058
Cl27 -0.00550 0.00058 -0.00024
Cl28 -0.00024 -0.00024 0.00066
Cl29 -0.01673 -0.00444 0.01779
Cl30 -0.00032 -0.00030 0.00141
Cl31 0.00206 -0.00162 -0.00317
Cl32 0.00101 -0.00207 0.00046
Cl33 0.00088 0.00006 -0.00220
Cl34 -0.01289 -0.00742 0.01682
Cl35 -0.00021 0.00163 -0.00099
Cl36 -0.00505 -0.00146 0.00163
Mn1 -0.00076 0.00115 0.00109
Mn2 0.00009 -0.00026 -0.00218
Mn3 0.00063 -0.00001 -0.00195
Mn4 -0.00103 0.00154 0.00171
Ni1 -0.00434 -0.00078 -0.00064
Ni2 -0.01869 0.00010 0.00022
Ni3 0.00078 -0.01073 -0.00376
Ni4 -0.01835 -0.00058 0.00028
Cu1 0.00131 -0.00194 -0.00102
Cu2 0.00121 -0.00901 -0.00078
Cu3 0.00100 -0.00111 0.00064
Cu4 0.00038 -0.00134 0.00066
Zn1 0.00095 0.00036 -0.00134
Zn2 -0.00520 0.00238 0.00198
Zn3 0.00053 0.00009 -0.00101
Zn4 0.00201 0.01274 0.00182
Zn5 0.10141 -0.00268 0.01077
Zn6 0.00127 0.01332 0.00263

Zn5 moved by -0.00481 0.01421 0.00006
Cl1 -0.00028 0.00097 -0.00056
Cl2 -0.00074 -0.00128 -0.00021
Cl3 0.00245 0.00086 -0.00117
Cl4 0.00009 -0.00106 0.00174
Cl5 -0.00928 0.00511 -0.01169
Cl6 -0.00077 -0.00044 0.00101
Cl7 0.00020 -0.00120 -0.00364
Cl8 -0.00008 -0.00014 0.00185
Cl9 0.00060 0.00041 -0.00245
Cl10 0.00139 -0.00038 0.00075
Cl11 -0.00006 0.00069 -0.00094
Cl12 -0.00124 0.00042 0.00155
Cl13 -0.00227 -0.00026 -0.00220
Cl14 -0.00028 -0.00242 0.00124
Cl15 -0.00052 0.00323 -0.00001
Cl16 -0.00116 0.00004 0.00114
Cl17 0.00188 0.00087 -0.00089
Cl18 -0.00040 -0.00094 0.00121
Cl19 -0.00105 0.00065 -0.00221
Cl20 -0.00057 -0.00190 -0.00160
Cl21 -0.00016 0.00052 -0.00125
Cl22 -0.00579 0.00476 -0.00549
Cl23 -0.00016 0.00110 -0.00079
Cl24 0.00252 -0.00143 0.00023
Cl25 0.00140 -0.00133 -0.00192
Cl26 0.00173 -0.00437 -0.00041
Cl27 -0.00020 0.02142 -0.00936
Cl28 -0.00016 -0.00054 0.00129
Cl29 -0.00557 0.00334 0.00673
Cl30 -0.00047 -0.00039 0.00170
Cl31 0.00112 -0.00036 -0.00227
Cl32 0.00010 -0.00067 0.00115
Cl33 0.00079 -0.00014 -0.00191
Cl34 -0.00336 0.00183 0.00648
Cl35 -0.00009 0.00113 -0.00062
Cl36 -0.00170 0.00791 -0.00809
Mn1 -0.00105 0.00275 0.00235
Mn2 -0.00015 -0.00014 -0.00175
Mn3 0.00064 0.00008 -0.00147
Mn4 -0.00155 0.00202 0.00148
Ni1 -0.00144 -0.00056 0.00051
Ni2 -0.00671 -0.00263 -0.00090
Ni3 0.01057 -0.00321 0.00692
Ni4 -0.00688 -0.00312 -0.00092
Cu1 0.00237 -0.00090 -0.00019
Cu2 0.00993 -0.00185 0.00824
Cu3 0.00167 0.00002 0.00115
Cu4 0.00079 -0.00096 -0.00037
Zn1 0.00060 0.00193 0.00036
Zn2 -0.00126 0.00290 0.00301
Zn3 -0.00022 0.00031 -0.00061
Zn4 -0.01071 0.00574 0.01077
Zn5 0.03614 -0.04558 -0.00692
Zn6 -0.01062 0.00718 0.00997

Zn5 moved by 0.00481 -0.01421 -0.00006
Cl1 -0.00006 0.00199 -0.00106
Cl2 0.00099 0.00078 0.00161
Cl3 -0.00278 0.00077 -0.00051
Cl4 -0.00035 -0.00024 0.00178
Cl5 0.00843 -0.00400 0.00717
Cl6 -0.00059 0.00010 0.00148
Cl7 0.00042 0.00127 0.00081
Cl8 0.00042 -0.00149 0.00238
Cl9 0.00008 0.00133 -0.00177
Cl10 -0.00140 -0.00199 0.00033
Cl11 -0.00003 0.00048 -0.00068
Cl12 0.00089 -0.00333 0.00016
Cl13 0.00043 0.00215 0.00054
Cl14 0.00021 -0.00058 0.00066
Cl15 0.00124 -0.00013 -0.00043
Cl16 -0.00106 -0.00031 0.00172
Cl17 -0.00121 -0.00109 -0.00134
Cl18 -0.00086 -0.00010 0.00226
Cl19 0.00052 -0.00009 -0.00188
Cl20 0.00071 0.00038 0.00456
Cl21 -0.00007 0.00103 -0.00089
Cl22 0.00590 -0.00786 0.00626
Cl23 -0.00052 0.00203 -0.00068
Cl24 -0.00224 -0.00093 0.00074
Cl25 -0.00157 0.00356 0.00094
Cl26 -0.00105 0.00111 0.00158
Cl27 0.00011 -0.02173 0.00727
Cl28 0.00041 -0.00006 0.00019
Cl29 0.00528 -0.00225 -0.00870
Cl30 -0.00005 -0.00028 0.00234
Cl31 0.00000 0.00080 -0.00163
Cl32 -0.00092 0.00006 0.00185
Cl33 0.00128 0.00018 -0.00123
Cl34 0.00271 -0.00408 -0.00408
Cl35 0.00013 0.00190 -0.00114
Cl36 0.00253 -0.00886 0.01013
Mn1 -0.00015 -0.00184 0.00046
Mn2 0.00100 -0.00135 -0.00100
Mn3 0.00191 -0.00112 -0.00096
Mn4 0.00002 -0.00117 0.00118
Ni1 0.00096 -0.00083 -0.00193
Ni2 0.00605 0.00386 0.00058
Ni3 -0.01069 0.00325 -0.00963
Ni4 0.00556 0.00199 0.00210
Cu1 -0.00076 -0.00023 -0.00161
Cu2 -0.00942 0.00313 -0.00621
Cu3 -0.00087 0.00013 0.00028
Cu4 -0.00202 -0.00009 -0.00001
Zn1 0.00130 -0.00247 -0.00221
Zn2 -0.00011 0.00212 0.00106
Zn3 0.00194 -0.00229 -0.00197
Zn4 0.01132 -0.00483 -0.01125
Zn5 -0.03282 0.04658 0.00804
Zn6 0.00885 -0.00536 -0.00764

Zn5 moved by -0.00438 -0.00620 0.01294
Cl1 0.00021 0.00143 -0.00091
Cl2 0.00024 -0.00005 0.00119
Cl3 0.00077 -0.00049 0.00102
Cl4 -0.00037 -0.00033 0.00140
Cl5 0.01031 -0.00306 0.01633
Cl6 -0.00085 -0.00024 0.00084
Cl7 -0.00073 -0.00151 -0.00086
Cl8 -0.00006 -0.00179 0.00200
Cl9 0.00017 0.00099 -0.00259
Cl10 0.00126 -0.00140 0.00188
Cl11 0.00013 0.00103 -0.00177
Cl12 0.00032 -0.00177 0.00239
Cl13 -0.00068 0.00102 -0.00018
Cl14 0.00040 -0.00142 0.00086
Cl15 0.00088 0.00139 0.00159
Cl16 -0.00088 0.00033 0.00057
Cl17 0.00149 -0.00046 0.00017
Cl18 -0.00074 -0.00059 0.00124
Cl19 -0.00008 -0.00053 -0.00204
Cl20 -0.00066 -0.00253 0.00224
Cl21 -0.00016 0.00088 -0.00148
Cl22 0.00565 -0.00569 0.01441
Cl23 -0.00054 0.00189 -0.00101
Cl24 0.00130 -0.00259 0.00233
Cl25 -0.00096 0.00179 0.00039
Cl26 -0.00049 -0.00087 0.00127
Cl27 -0.00272 -0.00857 0.00625
Cl28 0.00036 0.00025 -0.00045
Cl29 -0.01515 -0.00581 0.02211
Cl30 0.00008 -0.00038 0.00117
Cl31 0.00208 -0.00183 -0.00295
Cl32 0.00098 -0.00247 0.00061
Cl33 0.00126 0.00020 -0.00237
Cl34 -0.01224 -0.00963 0.02356
Cl35 0.00020 0.00219 -0.00182
Cl36 -0.00151 -0.00586 0.00851
Mn1 -0.00012 0.00067 0.00137
Mn2 0.00076 -0.00092 0.00039
Mn3 0.00158 -0.00072 0.00043
Mn4 -0.00090 0.00041 0.00194
Ni1 -0.00145 0.00010 -0.00194
Ni2 -0.00543 0.00071 -0.01294
Ni3 -0.00233 0.00522 -0.00564
Ni4 -0.00528 -0.00105 -0.01177
Cu1 0.00047 -0.00036 -0.00058
Cu2 -0.00198 0.00509 -0.00315
Cu3 0.00012 -0.00004 0.00115
Cu4 -0.00144 -0.00090 0.00225
Zn1 0.00131 0.00036 -0.00100
Zn2 -0.00249 0.00342 0.00093
Zn3 0.00085 -0.00064 -0.00082
Zn4 0.00375 0.01311 -0.00427
Zn5 0.02042 0.00929 -0.05955
Zn6 0.00288 0.01271 -0.00269

Zn5 moved by 0.00438 0.00620 -0.01294
Cl1 -0.00055 0.00154 -0.00072
Cl2 0.00003 -0.00044 0.00022
Cl3 -0.00109 0.00216 -0.00272
Cl4 0.00012 -0.00097 0.00213
Cl5 -0.01070 0.00409 -0.02076
Cl6 -0.00051 -0.00011 0.00165
Cl7 0.00133 0.00158 -0.00193
Cl8 0.00040 0.00016 0.00223
Cl9 0.00050 0.00076 -0.00162
Cl10 -0.00128 -0.00095 -0.00080
Cl11 -0.00022 0.00014 0.00015
Cl12 -0.00065 -0.00118 -0.00070
Cl13 -0.00117 0.00086 -0.00151
Cl14 -0.00047 -0.00158 0.00105
Cl15 -0.00017 0.00173 -0.00202
Cl16 -0.00133 -0.00059 0.00229
Cl17 -0.00081 0.00022 -0.00241
Cl18 -0.00052 -0.00046 0.00222
Cl19 -0.00044 0.00109 -0.00205
Cl20 0.00081 0.00103 0.00070
Cl21 -0.00007 0.00067 -0.00065
Cl22 -0.00589 0.00264 -0.01375
Cl23 -0.00014 0.00124 -0.00046
Cl24 -0.00104 0.00019 -0.00134
Cl25 0.00080 0.00043 -0.00138
Cl26 0.00116 -0.00239 -0.00008
Cl27 0.00284 0.01048 -0.00840
Cl28 -0.00012 -0.00083 0.00193
Cl29 0.01344 0.00721 -0.02298
Cl30 -0.00060 -0.00029 0.00286
Cl31 -0.00096 0.00224 -0.00095
Cl32 -0.00181 0.00189 0.00239
Cl33 0.00081 -0.00015 -0.00076
Cl34 0.01315 0.00724 -0.02255
Cl35 -0.00016 0.00082 0.00005
Cl36 0.00226 0.00362 -0.00635
Mn1 -0.00108 0.00022 0.00142
Mn2 0.00011 -0.00057 -0.00314
Mn3 0.00096 -0.00031 -0.00286
Mn4 -0.00062 0.00044 0.00069
Ni1 0.00097 -0.00151 0.00052
Ni2 0.00482 0.00049 0.01267
Ni3 0.00231 -0.00518 0.00301
Ni4 0.00391 -0.00006 0.01292
Cu1 0.00114 -0.00077 -0.00120
Cu2 0.00237 -0.00381 0.00508
Cu3 0.00067 0.00018 0.00026
Cu4 0.00021 -0.00015 -0.00263
Zn1 0.00058 -0.00089 -0.00084
Zn2 0.00111 0.00162 0.00313
Zn3 0.00086 -0.00134 -0.00175
Zn4 -0.00330 -0.01225 0.00397
Zn5 -0.01748 -0.00933 0.06092
Zn6 -0.00448 -0.01085 0.00485

Zn6 moved by 0.01500 -0.00001 -0.00001
Cl1 -0.00035 0.00111 -0.00044
Cl2 -0.00201 -0.00228 0.00018
Cl3 -0.00064 0.00093 -0.00062
Cl4 0.00000 -0.00107 0.00139
Cl5 -0.00219 0.00276 -0.00183
Cl6 -0.00092 0.00024 0.00056
Cl7 0.01299 -0.00466 0.01483
Cl8 0.00031 -0.00078 0.00150
Cl9 0.00225 0.00100 -0.00216
Cl10 -0.00124 -0.00250 -0.00006
Cl11 -0.00009 0.00065 -0.00076
Cl12 -0.00436 -0.00098 0.00152
Cl13 -0.00120 0.00119 -0.00137
Cl14 -0.00294 0.00076 0.00179
Cl15 0.00064 0.00099 -0.00051
Cl16 -0.00124 -0.00001 0.00166
Cl17 -0.00241 -0.00225 -0.00163
Cl18 -0.00090 -0.00097 0.00220
Cl19 -0.00501 -0.00025 -0.00292
Cl20 0.00007 -0.00063 0.00145
Cl21 -0.00092 -0.00054 -0.00178
Cl22 0.00207 -0.00144 0.00026
Cl23 -0.00038 0.00171 -0.00174
Cl24 0.01352 -0.00599 0.01692
Cl25 0.00023 0.00113 -0.00028
Cl26 0.00597 -0.00164 0.00068
Cl27 0.00061 0.00118 -0.00103
Cl28 0.00041 0.00019 0.00090
Cl29 0.00515 0.00126 -0.00121
Cl30 0.00031 -0.00032 0.00222
Cl31 0.01289 0.00532 -0.01766
Cl32 -0.00047 -0.00039 0.00222
Cl33 -0.00043 0.00118 -0.00085
Cl34 -0.00136 0.00053 0.00208
Cl35 -0.00001 0.00137 -0.00025
Cl36 0.01525 0.00377 -0.01636
Mn1 -0.00221 0.01103 0.00306
Mn2 0.00086 -0.00134 -0.00093
Mn3 0.00054 0.00091 -0.00100
Mn4 -0.00132 -0.01049 -0.00062
Ni1 -0.00091 0.00061 -0.00059
Ni2 0.00342 -0.00007 -0.00019
Ni3 0.00002 -0.00029 -0.00097
Ni4 -0.00191 0.01031 0.00233
Cu1 0.00101 -0.00089 -0.00055
Cu2 0.01702 0.00001 0.00117
Cu3 0.00367 0.00074 0.00059
Cu4 -0.00031 -0.00112 -0.00065
Zn1 0.00167 -0.00118 -0.00055
Zn2 0.02020 0.00279 0.00169
Zn3 -0.00013 0.00028 -0.00214
Zn4 0.00079 -0.00076 -0.00055
Zn5 -0.00054 -0.01096 -0.00114
Zn6 -0.08546 -0.00015 0.00215

Zn6 moved by -0.01500 0.00001 0.00001
Cl1 0.00001 0.00185 -0.00118
Cl2 0.00227 0.00177 0.00123
Cl3 0.00034 0.00073 -0.00106
Cl4 -0.00025 -0.00021 0.00214
Cl5 0.00138 -0.00183 -0.00266
Cl6 -0.00044 -0.00058 0.00192
Cl7 -0.01136 0.00476 -0.01642
Cl8 0.00003 -0.00085 0.00273
Cl9 -0.00157 0.00073 -0.00204
Cl10 0.00123 0.00015 0.00114
Cl11 0.00000 0.00053 -0.00086
Cl12 0.00404 -0.00196 0.00019
Cl13 -0.00065 0.00069 -0.00030
Cl14 0.00288 -0.00379 0.00011
Cl15 0.00006 0.00213 0.00007
Cl16 -0.00099 -0.00026 0.00119
Cl17 0.00308 0.00203 -0.00059
Cl18 -0.00036 -0.00007 0.00126
Cl19 0.00450 0.00081 -0.00118
Cl20 0.00007 -0.00089 0.00148
Cl21 0.00068 0.00209 -0.00035
Cl22 -0.00197 -0.00153 0.00050
Cl23 -0.00030 0.00141 0.00028
Cl24 -0.01437 0.00356 -0.01725
Cl25 -0.00039 0.00110 -0.00071
Cl26 -0.00530 -0.00182 0.00056
Cl27 -0.00051 0.00091 -0.00101
Cl28 -0.00017 -0.00078 0.00060
Cl29 -0.00536 0.00015 -0.00087
Cl30 -0.00083 -0.00034 0.00181
Cl31 -0.01278 -0.00491 0.01503
Cl32 -0.00035 -0.00020 0.00077
Cl33 0.00250 -0.00113 -0.00229
Cl34 0.00073 -0.00281 0.00030
Cl35 0.00005 0.00165 -0.00151
Cl36 -0.01333 -0.00619 0.01717
Mn1 0.00095 -0.01010 -0.00028
Mn2 -0.00001 -0.00015 -0.00183
Mn3 0.00201 -0.00195 -0.00144
Mn4 -0.00015 0.01138 0.00326
Ni1 0.00043 -0.00201 -0.00082
Ni2 -0.00402 0.00128 -0.00015
Ni3 -0.00006 0.00028 -0.00169
Ni4 0.00059 -0.01146 -0.00113
Cu1 0.00060 -0.00024 -0.00124
Cu2 -0.01643 0.00132 0.00078
Cu3 -0.00288 -0.00058 0.00083
Cu4 -0.00091 0.00007 0.00026
Zn1 0.00023 0.00066 -0.00128
Zn2 -0.02177 0.00225 0.00237
Zn3 0.00184 -0.00227 -0.00043
Zn4 -0.00032 0.00167 0.00021
Zn5 0.00358 0.01099 0.00225
Zn6 0.08375 0.00198 0.00017

Zn6 moved by -0.00481 0.01421 0.00006
Cl1 -0.00044 0.00147 -0.00085
Cl2 -0.00080 0.00080 0.00069
Cl3 -0.00033 -0.00015 -0.00061
Cl4 -0.00117 -0.00235 0.00044
Cl5 0.00252 0.00023 -0.00256
Cl6 -0.00045 -0.00053 0.00110
Cl7 -0.00440 0.00606 -0.00562
Cl8 -0.00009 -0.00103 0.00176
Cl9 -0.00017 -0.00030 -0.00508
Cl10 -0.00044 -0.00078 0.00021
Cl11 0.00019 0.00027 -0.00109
Cl12 0.00106 -0.00102 0.00072
Cl13 -0.00066 0.00060 -0.00090
Cl14 0.00253 -0.00153 0.00056
Cl15 -0.00081 0.00016 -0.00169
Cl16 -0.00140 -0.00099 0.00203
Cl17 -0.00047 0.00133 -0.00094
Cl18 -0.00064 -0.00035 0.00177
Cl19 0.00122 0.00114 -0.00157
Cl20 0.00044 -0.00128 0.00119
Cl21 -0.00045 0.00100 -0.00123
Cl22 -0.00059 -0.00259 -0.00274
Cl23 -0.00038 0.00139 -0.00088
Cl24 -0.00447 0.00467 -0.00382
Cl25 -0.00004 0.00053 0.00011
Cl26 -0.00165 0.02040 -0.00977
Cl27 0.00152 -0.00149 -0.00202
Cl28 0.00133 -0.00254 -0.00026
Cl29 -0.00077 0.02608 -0.01074
Cl30 -0.00030 -0.00061 0.00234
Cl31 -0.00249 0.00311 0.00353
Cl32 -0.00071 -0.00041 0.00127
Cl33 0.00170 -0.00037 -0.00209
Cl34 0.00019 -0.00173 0.00082
Cl35 -0.00015 0.00152 -0.00103
Cl36 -0.00329 0.00175 0.00687
Mn1 0.01097 -0.00128 0.01052
Mn2 -0.00040 0.00122 -0.00046
Mn3 0.00298 -0.00066 -0.00079
Mn4 -0.01133 0.00576 0.01163
Ni1 0.00152 -0.00089 -0.00006
Ni2 -0.00134 0.00137 0.00115
Ni3 -0.00064 0.00180 -0.00033
Ni4 0.01017 -0.00270 0.00906
Cu1 0.00019 -0.00018 -0.00107
Cu2 -0.00519 -0.00120 -0.00044
Cu3 -0.00063 0.00028 0.00191
Cu4 -0.00152 0.00042 -0.00008
Zn1 -0.00017 0.00038 -0.00136
Zn2 -0.00715 -0.00062 0.00063
Zn3 0.00249 -0.00159 -0.00170
Zn4 -0.00094 0.00223 0.00005
Zn5 -0.00946 0.00584 0.01109
Zn6 0.02528 -0.06262 -0.00968

Zn6 moved by 0.00481 -0.01421 -0.00006
Cl1 0.00009 0.00150 -0.00077
Cl2 0.00106 -0.00128 0.00072
Cl3 0.00002 0.00180 -0.00107
Cl4 0.00090 0.00105 0.00308
Cl5 -0.00335 0.00067 -0.00193
Cl6 -0.00091 0.00018 0.00138
Cl7 0.00495 -0.00589 0.00275
Cl8 0.00044 -0.00059 0.00248
Cl9 0.00085 0.00203 0.00083
Cl10 0.00043 -0.00159 0.00087
Cl11 -0.00028 0.00090 -0.00053
Cl12 -0.00139 -0.00193 0.00099
Cl13 -0.00119 0.00129 -0.00077
Cl14 -0.00257 -0.00145 0.00134
Cl15 0.00152 0.00297 0.00126
Cl16 -0.00082 0.00073 0.00082
Cl17 0.00114 -0.00159 -0.00130
Cl18 -0.00062 -0.00069 0.00171
Cl19 -0.00174 -0.00057 -0.00252
Cl20 -0.00030 -0.00024 0.00175
Cl21 0.00021 0.00055 -0.00089
Cl22 0.00069 -0.00038 0.00354
Cl23 -0.00030 0.00173 -0.00060
Cl24 0.00480 -0.00715 0.00488
Cl25 -0.00012 0.00170 -0.00108
Cl26 0.00238 -0.02115 0.01089
Cl27 -0.00143 0.00359 0.00001
Cl28 -0.00108 0.00194 0.00173
Cl29 0.00041 -0.02775 0.00872
Cl30 -0.00022 -0.00006 0.00169
Cl31 0.00365 -0.00274 -0.00747
Cl32 -0.00011 -0.00018 0.00173
Cl33 0.00037 0.00043 -0.00104
Cl34 -0.00081 -0.00056 0.00156
Cl35 0.00019 0.00151 -0.00075
Cl36 0.00403 -0.00409 -0.00475
Mn1 -0.01208 0.00214 -0.00766
Mn2 0.00126 -0.00270 -0.00228
Mn3 -0.00043 -0.00037 -0.00163
Mn4 0.00969 -0.00490 -0.00887
Ni1 -0.00200 -0.00051 -0.00136
Ni2 0.00075 -0.00014 -0.00149
Ni3 0.00059 -0.00182 -0.00234
Ni4 -0.01163 0.00163 -0.00793
Cu1 0.00142 -0.00095 -0.00072
Cu2 0.00555 0.00256 0.00239
Cu3 0.00141 -0.00015 -0.00050
Cu4 0.00028 -0.00148 -0.00030
Zn1 0.00206 -0.00091 -0.00049
Zn2 0.00583 0.00564 0.00343
Zn3 -0.00078 -0.00039 -0.00088
Zn4 0.00142 -0.00131 -0.00041
Zn5 0.01267 -0.00578 -0.01011
Zn6 -0.02690 0.06477 0.01193

Zn6 moved by -0.00438 -0.00620 0.01294
Cl1 0.00022 0.00172 -0.00154
Cl2 0.00081 -0.00065 0.00197
Cl3 0.00018 0.00090 -0.00100
Cl4 0.00024 -0.00023 0.00250
Cl5 -0.00026 -0.00068 -0.00079
Cl6 -0.00093 0.00008 0.00114
Cl7 0.00197 -0.00303 0.00911
Cl8 0.00009 -0.00081 0.00177
Cl9 -0.00044 -0.00049 -0.00143
Cl10 -0.00002 -0.00209 0.00050
Cl11 -0.00009 0.00074 -0.00112
Cl12 0.00124 -0.00205 0.00105
Cl13 -0.00123 0.00105 -0.00107
Cl14 0.00078 -0.00302 0.00261
Cl15 0.00074 0.00179 0.00050
Cl16 -0.00105 -0.00005 0.00111
Cl17 0.00119 -0.00038 0.00095
Cl18 -0.00019 0.00003 0.00067
Cl19 0.00146 0.00014 -0.00108
Cl20 -0.00015 -0.00069 0.00105
Cl21 -0.00015 0.00020 -0.00114
Cl22 -0.00036 -0.00283 0.00153
Cl23 -0.00039 0.00173 -0.00121
Cl24 0.00392 -0.00472 0.01378
Cl25 -0.00012 0.00197 -0.00164
Cl26 -0.00132 -0.01145 0.00910
Cl27 -0.00085 0.00183 -0.00030
Cl28 -0.00054 -0.00002 0.00127
Cl29 -0.00214 -0.01214 0.00645
Cl30 -0.00062 0.00002 0.00085
Cl31 -0.01207 -0.00655 0.02286
Cl32 -0.00002 -0.00022 0.00039
Cl33 0.00231 -0.00147 -0.00210
Cl34 0.00057 -0.00285 0.00056
Cl35 0.00044 0.00169 -0.00184
Cl36 -0.00930 -0.00768 0.02117
Mn1 -0.00380 0.00419 -0.00360
Mn2 0.00093 -0.00053 -0.00127
Mn3 0.00076 -0.00074 -0.00075
Mn4 0.00270 0.01138 -0.00254
Ni1 -0.00060 -0.00042 -0.00037
Ni2 -0.00137 0.00175 -0.00127
Ni3 0.00039 0.00040 -0.00144
Ni4 -0.00371 0.00404 -0.00393
Cu1 0.00150 -0.00054 0.00051
Cu2 -0.00453 0.00052 -0.01122
Cu3 -0.00057 0.00056 -0.00028
Cu4 -0.00065 -0.00060 0.00046
Zn1 0.00144 -0.00046 0.00085
Zn2 -0.00759 0.00251 -0.01193
Zn3 -0.00020 -0.00185 0.00128
Zn4 0.00019 0.00038 0.00045
Zn5 0.00593 0.00981 -0.00391
Zn6 0.02527 0.01980 -0.04760

Zn6 moved by 0.00438 0.00620 -0.01294
Cl1 -0.00057 0.00124 -0.00008
Cl2 -0.00055 0.00015 -0.00056
Cl3 -0.00049 0.00075 -0.00069
Cl4 -0.00049 -0.00106 0.00103
Cl5 -0.00056 0.00161 -0.00372
Cl6 -0.00043 -0.00043 0.00135
Cl7 -0.00117 0.00315 -0.01189
Cl8 0.00025 -0.00081 0.00247
Cl9 0.00111 0.00222 -0.00278
Cl10 0.00001 -0.00027 0.00058
Cl11 0.00000 0.00043 -0.00050
Cl12 -0.00158 -0.00089 0.00065
Cl13 -0.00062 0.00084 -0.00061
Cl14 -0.00084 0.00000 -0.00069
Cl15 -0.00003 0.00132 -0.00094
Cl16 -0.00117 -0.00021 0.00175
Cl17 -0.00052 0.00015 -0.00317
Cl18 -0.00106 -0.00107 0.00280
Cl19 -0.00195 0.00042 -0.00299
Cl20 0.00030 -0.00082 0.00189
Cl21 -0.00008 0.00135 -0.00098
Cl22 0.00047 -0.00014 -0.00077
Cl23 -0.00028 0.00140 -0.00026
Cl24 -0.00390 0.00225 -0.01282
Cl25 -0.00004 0.00024 0.00066
Cl26 0.00195 0.00850 -0.00777
Cl27 0.00095 0.00026 -0.00173
Cl28 0.00078 -0.00057 0.00023
Cl29 0.00196 0.01299 -0.00865
Cl30 0.00009 -0.00068 0.00317
Cl31 0.01162 0.00710 -0.02536
Cl32 -0.00080 -0.00038 0.00261
Cl33 -0.00023 0.00151 -0.00104
Cl34 -0.00120 0.00058 0.00182
Cl35 -0.00040 0.00134 0.00007
Cl36 0.01144 0.00516 -0.02016
Mn1 0.00257 -0.00334 0.00636
Mn2 -0.00008 -0.00097 -0.00149
Mn3 0.00179 -0.00030 -0.00168
Mn4 -0.00420 -0.01049 0.00515
Ni1 0.00012 -0.00098 -0.00104
Ni2 0.00077 -0.00053 0.00094
Ni3 -0.00043 -0.00041 -0.00122
Ni4 0.00236 -0.00511 0.00515
Cu1 0.00012 -0.00058 -0.00230
Cu2 0.00494 0.00081 0.01322
Cu3 0.00136 -0.00042 0.00169
Cu4 -0.00058 -0.00046 -0.00085
Zn1 0.00045 -0.00007 -0.00269
Zn2 0.00619 0.00254 0.01592
Zn3 0.00190 -0.00014 -0.00385
Zn4 0.00028 0.00054 -0.00078
Zn5 -0.00287 -0.00976 0.00505
Zn6 -0.02666 -0.01796 0.04952
```

### The stretched cell

Its vectors, as rows in Å, are:

```
10.5431  -0.0023  -0.0062
-3.4799  10.3472  -0.0243
-3.5562  -5.1453  10.6438
```

It returned this stress in GPa, positive in tension:

```
 0.2498   0.0008  -0.0003
 0.0008   0.2453   0.0033
-0.0003   0.0033   0.2414
```

So its pressure is -0.2481 GPa from the relaxed cell's 0.0026, at a volume +1.20% from it. The largest force left on an atom is 3.3 meV/Å. Its displaced cells returned these forces in eV/Å, with the shifts in Å:

```
at rest
Cl1 -0.00021 0.00127 -0.00068
Cl2 0.00010 -0.00013 0.00056
Cl3 -0.00014 0.00059 -0.00076
Cl4 -0.00014 -0.00046 0.00165
Cl5 -0.00038 0.00027 -0.00215
Cl6 -0.00067 -0.00001 0.00111
Cl7 0.00030 -0.00014 -0.00124
Cl8 0.00017 -0.00058 0.00200
Cl9 0.00035 0.00069 -0.00200
Cl10 0.00001 -0.00089 0.00045
Cl11 -0.00002 0.00047 -0.00067
Cl12 -0.00014 -0.00127 0.00071
Cl13 -0.00094 0.00077 -0.00074
Cl14 -0.00002 -0.00133 0.00077
Cl15 0.00032 0.00123 -0.00019
Cl16 -0.00115 -0.00004 0.00133
Cl17 0.00034 -0.00035 -0.00102
Cl18 -0.00064 -0.00035 0.00164
Cl19 -0.00026 0.00017 -0.00197
Cl20 0.00008 -0.00051 0.00136
Cl21 -0.00012 0.00059 -0.00090
Cl22 0.00003 -0.00127 0.00030
Cl23 -0.00032 0.00138 -0.00055
Cl24 0.00015 -0.00099 0.00035
Cl25 -0.00007 0.00092 -0.00030
Cl26 0.00032 -0.00145 0.00042
Cl27 0.00005 0.00079 -0.00084
Cl28 0.00013 -0.00012 0.00060
Cl29 -0.00010 0.00034 -0.00089
Cl30 -0.00026 -0.00022 0.00193
Cl31 0.00057 0.00003 -0.00185
Cl32 -0.00042 -0.00007 0.00139
Cl33 0.00107 -0.00007 -0.00147
Cl34 -0.00031 -0.00088 0.00103
Cl35 0.00001 0.00135 -0.00069
Cl36 0.00038 -0.00104 0.00087
Mn1 -0.00059 0.00044 0.00140
Mn2 0.00040 -0.00075 -0.00138
Mn3 0.00130 -0.00053 -0.00120
Mn4 -0.00077 0.00044 0.00131
Ni1 -0.00025 -0.00071 -0.00073
Ni2 -0.00033 0.00060 -0.00016
Ni3 0.00000 0.00001 -0.00137
Ni4 -0.00069 -0.00051 0.00062
Cu1 0.00081 -0.00066 -0.00088
Cu2 0.00019 0.00074 0.00097
Cu3 0.00039 0.00009 0.00070
Cu4 -0.00061 -0.00055 -0.00018
Zn1 0.00095 -0.00029 -0.00092
Zn2 -0.00070 0.00256 0.00202
Zn3 0.00087 -0.00103 -0.00127
Zn4 0.00024 0.00044 -0.00015
Zn5 0.00154 0.00008 0.00054
Zn6 -0.00081 0.00094 0.00110

Cl1 moved by 0.01500 0.00000 -0.00001
Cl1 -0.07506 0.00179 0.00530
Cl2 -0.00027 -0.00010 0.00043
Cl3 0.00182 -0.00442 -0.00339
Cl4 0.00000 -0.00044 0.00157
Cl5 -0.00018 0.00007 -0.00242
Cl6 -0.00343 0.00067 0.00230
Cl7 0.00033 -0.00014 -0.00139
Cl8 0.00366 0.01043 -0.00073
Cl9 0.00029 0.00057 -0.00221
Cl10 -0.00145 -0.00103 0.00049
Cl11 0.00025 -0.00375 -0.00275
Cl12 -0.00010 -0.00176 0.00094
Cl13 0.02058 0.00144 0.00143
Cl14 -0.00017 -0.00134 0.00091
Cl15 0.00167 0.00565 0.00205
Cl16 -0.00134 -0.00027 0.00154
Cl17 0.00011 -0.00040 -0.00100
Cl18 -0.00115 -0.00023 0.00183
Cl19 -0.00026 0.00019 -0.00198
Cl20 0.00142 -0.00040 0.00139
Cl21 0.00010 0.00080 -0.00090
Cl22 0.00046 -0.00087 0.00059
Cl23 0.00031 0.00134 -0.00060
Cl24 0.00017 -0.00092 0.00040
Cl25 0.01396 0.00040 -0.00093
Cl26 0.00035 -0.00141 0.00025
Cl27 0.00087 0.00082 -0.00080
Cl28 0.00010 -0.00024 0.00036
Cl29 0.00013 0.00061 -0.00081
Cl30 -0.01182 -0.00100 0.00294
Cl31 0.00049 0.00013 -0.00185
Cl32 0.00480 -0.01183 0.00616
Cl33 0.00104 -0.00007 -0.00119
Cl34 0.00009 -0.00118 0.00076
Cl35 0.00163 0.00705 0.00339
Cl36 0.00068 -0.00054 0.00048
Mn1 -0.00061 0.00029 0.00175
Mn2 -0.00025 -0.00064 -0.00088
Mn3 0.00049 -0.00074 -0.00199
Mn4 -0.00076 0.00068 0.00124
Ni1 0.01018 -0.00022 -0.00090
Ni2 0.00011 0.00197 -0.00011
Ni3 -0.00206 -0.00191 -0.00241
Ni4 -0.00024 -0.00143 0.00063
Cu1 0.02688 -0.00200 -0.01771
Cu2 0.00037 0.00075 0.00116
Cu3 0.00054 0.00008 0.00059
Cu4 0.00097 0.00022 -0.00034
Zn1 -0.00332 -0.00029 -0.00081
Zn2 -0.00074 0.00273 0.00195
Zn3 0.01088 -0.00165 0.00249
Zn4 -0.00242 0.00218 0.00088
Zn5 0.00084 -0.00023 0.00058
Zn6 -0.00095 0.00061 0.00130

Cl1 moved by -0.01500 0.00000 0.00001
Cl1 0.07382 0.00068 -0.00400
Cl2 0.00046 -0.00017 0.00066
Cl3 -0.00209 0.00567 0.00190
Cl4 -0.00028 -0.00049 0.00173
Cl5 -0.00058 0.00046 -0.00188
Cl6 0.00222 -0.00073 -0.00022
Cl7 0.00028 -0.00014 -0.00110
Cl8 -0.00337 -0.01164 0.00468
Cl9 0.00041 0.00080 -0.00177
Cl10 0.00146 -0.00075 0.00040
Cl11 -0.00029 0.00475 0.00145
Cl12 -0.00019 -0.00079 0.00048
Cl13 -0.02185 0.00011 -0.00291
Cl14 0.00012 -0.00132 0.00062
Cl15 -0.00104 -0.00316 -0.00242
Cl16 -0.00095 0.00019 0.00112
Cl17 0.00057 -0.00031 -0.00103
Cl18 -0.00010 -0.00046 0.00146
Cl19 -0.00025 0.00016 -0.00196
Cl20 -0.00126 -0.00059 0.00134
Cl21 -0.00033 0.00038 -0.00091
Cl22 -0.00040 -0.00168 0.00000
Cl23 -0.00096 0.00141 -0.00051
Cl24 0.00012 -0.00106 0.00030
Cl25 -0.01453 0.00145 0.00036
Cl26 0.00029 -0.00149 0.00060
Cl27 -0.00078 0.00076 -0.00088
Cl28 0.00015 0.00001 0.00085
Cl29 -0.00032 0.00007 -0.00097
Cl30 0.01121 0.00056 0.00105
Cl31 0.00065 -0.00006 -0.00184
Cl32 -0.00563 0.01190 -0.00345
Cl33 0.00111 -0.00007 -0.00175
Cl34 -0.00071 -0.00058 0.00131
Cl35 -0.00161 -0.00444 -0.00482
Cl36 0.00007 -0.00155 0.00128
Mn1 -0.00056 0.00060 0.00104
Mn2 0.00107 -0.00082 -0.00189
Mn3 0.00210 -0.00032 -0.00041
Mn4 -0.00079 0.00019 0.00137
Ni1 -0.01075 -0.00126 -0.00057
Ni2 -0.00079 -0.00077 -0.00019
Ni3 0.00212 0.00191 -0.00031
Ni4 -0.00114 0.00043 0.00062
Cu1 -0.02377 0.00069 0.01438
Cu2 0.00001 0.00072 0.00078
Cu3 0.00025 0.00011 0.00081
Cu4 -0.00221 -0.00131 -0.00003
Zn1 0.00520 -0.00029 -0.00099
Zn2 -0.00067 0.00239 0.00210
Zn3 -0.00998 -0.00045 -0.00608
Zn4 0.00289 -0.00134 -0.00120
Zn5 0.00225 0.00038 0.00050
Zn6 -0.00066 0.00127 0.00089

Cl1 moved by -0.00478 0.01422 -0.00003
Cl1 0.02408 -0.06653 0.00428
Cl2 0.00022 -0.00014 0.00055
Cl3 -0.00577 0.00637 0.00410
Cl4 -0.00011 -0.00038 0.00187
Cl5 -0.00072 0.00072 -0.00181
Cl6 -0.00024 -0.00173 0.00075
Cl7 0.00031 -0.00010 -0.00121
Cl8 0.00698 0.00342 -0.00288
Cl9 0.00019 0.00119 -0.00188
Cl10 0.00036 0.00085 0.00127
Cl11 -0.00204 0.00620 0.00303
Cl12 -0.00061 -0.00008 0.00031
Cl13 -0.00925 -0.00133 -0.00211
Cl14 0.00000 -0.00126 0.00079
Cl15 0.00457 0.00460 0.00308
Cl16 -0.00083 0.00026 0.00181
Cl17 0.00031 0.00008 -0.00073
Cl18 -0.00038 -0.00090 0.00146
Cl19 -0.00032 0.00021 -0.00191
Cl20 -0.00037 -0.00125 0.00136
Cl21 0.00009 0.00100 -0.00083
Cl22 0.00027 -0.00106 0.00032
Cl23 -0.00049 0.00148 -0.00058
Cl24 0.00020 -0.00065 0.00047
Cl25 -0.00363 -0.00044 -0.00027
Cl26 0.00031 -0.00144 0.00053
Cl27 -0.00012 0.00060 -0.00091
Cl28 -0.00005 0.00021 0.00104
Cl29 0.00015 0.00070 -0.00064
Cl30 0.00363 -0.00232 0.00412
Cl31 0.00060 0.00009 -0.00178
Cl32 -0.01099 0.01051 -0.00651
Cl33 0.00100 0.00034 -0.00150
Cl34 -0.00076 -0.00029 0.00121
Cl35 0.00316 0.00527 0.00271
Cl36 0.00066 -0.00051 0.00065
Mn1 -0.00076 0.00040 0.00133
Mn2 0.00172 -0.00113 -0.00243
Mn3 0.00019 -0.00051 -0.00215
Mn4 -0.00060 -0.00012 0.00135
Ni1 -0.00377 0.02660 -0.00309
Ni2 0.00001 -0.00139 -0.00076
Ni3 -0.00126 0.00167 -0.00145
Ni4 -0.00120 -0.00162 0.00006
Cu1 -0.00342 0.00668 0.00163
Cu2 0.00012 0.00045 0.00113
Cu3 0.00034 -0.00008 0.00067
Cu4 -0.00103 -0.00155 -0.00197
Zn1 0.00276 0.00035 -0.00106
Zn2 -0.00035 0.00210 0.00207
Zn3 -0.00687 0.00330 -0.00576
Zn4 0.00313 0.00065 -0.00101
Zn5 0.00169 -0.00033 0.00018
Zn6 -0.00109 0.00087 0.00108

Cl1 moved by 0.00478 -0.01422 0.00003
Cl1 -0.02438 0.06591 -0.00553
Cl2 -0.00003 -0.00013 0.00057
Cl3 0.00536 -0.00507 -0.00549
Cl4 -0.00016 -0.00055 0.00143
Cl5 -0.00005 -0.00019 -0.00249
Cl6 -0.00100 0.00171 0.00139
Cl7 0.00029 -0.00018 -0.00128
Cl8 -0.00659 -0.00462 0.00682
Cl9 0.00052 0.00018 -0.00211
Cl10 -0.00033 -0.00264 -0.00037
Cl11 0.00207 -0.00536 -0.00446
Cl12 0.00035 -0.00250 0.00114
Cl13 0.00735 0.00290 0.00060
Cl14 -0.00004 -0.00140 0.00074
Cl15 -0.00388 -0.00214 -0.00342
Cl16 -0.00146 -0.00032 0.00086
Cl17 0.00038 -0.00079 -0.00131
Cl18 -0.00089 0.00021 0.00182
Cl19 -0.00019 0.00014 -0.00203
Cl20 0.00054 0.00024 0.00137
Cl21 -0.00032 0.00018 -0.00098
Cl22 -0.00020 -0.00149 0.00027
Cl23 -0.00015 0.00128 -0.00052
Cl24 0.00009 -0.00133 0.00024
Cl25 0.00350 0.00227 -0.00034
Cl26 0.00033 -0.00146 0.00032
Cl27 0.00021 0.00098 -0.00077
Cl28 0.00030 -0.00044 0.00016
Cl29 -0.00034 -0.00002 -0.00114
Cl30 -0.00417 0.00189 -0.00007
Cl31 0.00053 -0.00002 -0.00192
Cl32 0.00992 -0.01040 0.00907
Cl33 0.00114 -0.00048 -0.00144
Cl34 0.00014 -0.00147 0.00085
Cl35 -0.00319 -0.00257 -0.00413
Cl36 0.00009 -0.00157 0.00110
Mn1 -0.00041 0.00049 0.00146
Mn2 -0.00093 -0.00037 -0.00033
Mn3 0.00239 -0.00056 -0.00026
Mn4 -0.00095 0.00100 0.00127
Ni1 0.00325 -0.02503 0.00165
Ni2 -0.00068 0.00260 0.00046
Ni3 0.00128 -0.00165 -0.00128
Ni4 -0.00019 0.00061 0.00118
Cu1 0.00508 -0.00795 -0.00335
Cu2 0.00027 0.00103 0.00081
Cu3 0.00044 0.00026 0.00073
Cu4 -0.00018 0.00043 0.00161
Zn1 -0.00089 -0.00093 -0.00080
Zn2 -0.00106 0.00301 0.00198
Zn3 0.00861 -0.00544 0.00320
Zn4 -0.00266 0.00025 0.00070
Zn5 0.00140 0.00048 0.00090
Zn6 -0.00052 0.00101 0.00111

Cl1 moved by -0.00432 -0.00625 0.01293
Cl1 0.02410 0.03561 -0.07983
Cl2 0.00046 -0.00024 0.00300
Cl3 -0.00177 0.00484 -0.00019
Cl4 -0.00024 -0.00049 0.00179
Cl5 -0.00066 0.00033 -0.00198
Cl6 0.00163 -0.00026 -0.00169
Cl7 0.00012 -0.00019 -0.00091
Cl8 -0.00703 -0.01439 0.00545
Cl9 0.00033 0.00055 -0.00175
Cl10 0.00052 -0.00074 -0.00081
Cl11 -0.00009 0.00291 -0.00042
Cl12 0.00025 -0.00193 0.00112
Cl13 -0.00899 0.00098 -0.00571
Cl14 0.00016 -0.00132 0.00071
Cl15 0.00082 0.00245 -0.00098
Cl16 -0.00092 0.00021 0.00128
Cl17 0.00060 -0.00035 -0.00093
Cl18 -0.00062 -0.00023 0.00116
Cl19 -0.00019 0.00018 -0.00184
Cl20 -0.00034 -0.00013 0.00120
Cl21 -0.00029 0.00052 -0.00055
Cl22 -0.00016 -0.00156 -0.00017
Cl23 -0.00056 0.00128 -0.00061
Cl24 0.00015 -0.00100 0.00035
Cl25 -0.00456 0.00166 -0.00168
Cl26 0.00021 -0.00147 0.00063
Cl27 -0.00044 0.00068 -0.00097
Cl28 -0.00002 0.00013 0.00074
Cl29 -0.00020 0.00021 -0.00064
Cl30 0.00215 0.00249 0.02337
Cl31 0.00067 -0.00005 -0.00162
Cl32 0.00585 -0.00710 0.00351
Cl33 0.00137 -0.00010 -0.00133
Cl34 -0.00045 -0.00099 0.00066
Cl35 -0.00001 0.00120 -0.00242
Cl36 -0.00016 -0.00198 0.00151
Mn1 -0.00004 0.00061 0.00059
Mn2 0.00066 -0.00046 -0.00136
Mn3 0.00150 -0.00054 -0.00087
Mn4 -0.00090 0.00037 0.00090
Ni1 -0.00336 -0.01956 0.00768
Ni2 -0.00063 -0.00014 0.00025
Ni3 0.00114 0.00060 0.00058
Ni4 -0.00085 -0.00086 0.00091
Cu1 -0.02361 -0.00175 0.03338
Cu2 0.00031 0.00105 0.00020
Cu3 -0.00035 -0.00007 0.00022
Cu4 -0.00129 -0.00206 0.00019
Zn1 0.00254 -0.00050 -0.00042
Zn2 -0.00126 0.00241 0.00160
Zn3 0.01205 -0.00201 0.01404
Zn4 0.00072 -0.00060 0.00143
Zn5 0.00201 0.00066 0.00080
Zn6 -0.00033 0.00117 0.00045

Cl1 moved by 0.00432 0.00625 -0.01293
Cl1 -0.02628 -0.03334 0.08084
Cl2 -0.00025 -0.00003 -0.00178
Cl3 0.00151 -0.00367 -0.00136
Cl4 -0.00003 -0.00044 0.00152
Cl5 -0.00011 0.00020 -0.00232
Cl6 -0.00287 0.00020 0.00387
Cl7 0.00048 -0.00009 -0.00157
Cl8 0.00752 0.01347 -0.00156
Cl9 0.00037 0.00082 -0.00223
Cl10 -0.00052 -0.00106 0.00172
Cl11 0.00005 -0.00190 -0.00088
Cl12 -0.00053 -0.00065 0.00032
Cl13 0.00711 0.00057 0.00433
Cl14 -0.00020 -0.00134 0.00083
Cl15 -0.00021 -0.00003 0.00057
Cl16 -0.00137 -0.00028 0.00139
Cl17 0.00009 -0.00037 -0.00110
Cl18 -0.00064 -0.00046 0.00212
Cl19 -0.00032 0.00017 -0.00210
Cl20 0.00051 -0.00087 0.00153
Cl21 0.00006 0.00066 -0.00125
Cl22 0.00022 -0.00099 0.00076
Cl23 -0.00009 0.00148 -0.00049
Cl24 0.00014 -0.00098 0.00035
Cl25 0.00445 0.00020 0.00104
Cl26 0.00043 -0.00143 0.00022
Cl27 0.00054 0.00090 -0.00071
Cl28 0.00027 -0.00036 0.00047
Cl29 0.00000 0.00046 -0.00114
Cl30 -0.00271 -0.00302 -0.02004
Cl31 0.00046 0.00012 -0.00207
Cl32 -0.00675 0.00703 -0.00074
Cl33 0.00078 -0.00004 -0.00160
Cl34 -0.00017 -0.00077 0.00140
Cl35 0.00006 0.00155 0.00105
Cl36 0.00090 -0.00015 0.00026
Mn1 -0.00111 0.00028 0.00218
Mn2 0.00015 -0.00103 -0.00141
Mn3 0.00108 -0.00053 -0.00154
Mn4 -0.00066 0.00050 0.00170
Ni1 0.00283 0.01855 -0.00896
Ni2 -0.00004 0.00136 -0.00055
Ni3 -0.00110 -0.00059 -0.00330
Ni4 -0.00053 -0.00015 0.00034
Cu1 0.02721 0.00026 -0.03710
Cu2 0.00008 0.00044 0.00172
Cu3 0.00111 0.00026 0.00117
Cu4 0.00006 0.00095 -0.00057
Zn1 -0.00068 -0.00008 -0.00142
Zn2 -0.00016 0.00271 0.00245
Zn3 -0.01069 -0.00019 -0.01664
Zn4 -0.00026 0.00148 -0.00172
Zn5 0.00108 -0.00049 0.00029
Zn6 -0.00127 0.00071 0.00173

Cl2 moved by 0.01500 0.00000 -0.00001
Cl1 -0.00057 0.00128 -0.00038
Cl2 -0.09708 0.00252 -0.00387
Cl3 0.00044 -0.00051 0.00012
Cl4 0.00187 -0.00576 -0.00255
Cl5 -0.00055 0.00044 -0.00194
Cl6 -0.00056 -0.00015 0.00076
Cl7 0.00352 0.00735 -0.00349
Cl8 0.00005 -0.00068 0.00192
Cl9 0.00142 0.00046 -0.00279
Cl10 -0.00006 -0.00099 0.00039
Cl11 0.00037 0.00061 -0.00066
Cl12 0.00010 -0.00334 -0.00027
Cl13 -0.00110 0.00074 -0.00089
Cl14 0.02409 -0.00496 -0.00180
Cl15 0.00088 0.00240 -0.00102
Cl16 0.00006 0.00327 0.00378
Cl17 0.00040 -0.00051 -0.00113
Cl18 -0.00083 -0.00038 0.00171
Cl19 0.00108 -0.00605 -0.00010
Cl20 0.00009 -0.00061 0.00145
Cl21 -0.00969 0.00141 -0.00133
Cl22 0.00025 -0.00108 0.00042
Cl23 -0.00054 0.00148 -0.00086
Cl24 0.00074 -0.00108 0.00028
Cl25 -0.00006 0.00090 -0.00011
Cl26 0.00954 -0.00020 0.00103
Cl27 0.00019 0.00083 -0.00076
Cl28 0.00094 0.00017 0.00049
Cl29 0.00029 0.00063 -0.00072
Cl30 0.00000 -0.00001 0.00196
Cl31 0.00179 -0.00029 -0.00192
Cl32 -0.00037 -0.00015 0.00159
Cl33 0.00128 0.00035 -0.00034
Cl34 -0.00031 -0.00096 0.00134
Cl35 -0.00022 0.00166 -0.00039
Cl36 0.00127 0.00130 0.00209
Mn1 0.02675 0.00191 -0.01753
Mn2 -0.00108 -0.00051 -0.00030
Mn3 0.00332 -0.00125 -0.00073
Mn4 -0.00522 0.00038 0.00126
Ni1 0.00013 -0.00061 -0.00088
Ni2 -0.00009 0.00152 -0.00026
Ni3 -0.00005 -0.00005 -0.00129
Ni4 -0.00080 -0.00074 0.00046
Cu1 0.00104 -0.00080 -0.00074
Cu2 0.00330 0.00025 0.00089
Cu3 0.03680 -0.00161 0.02765
Cu4 -0.00128 -0.00141 -0.00069
Zn1 0.00091 -0.00004 -0.00087
Zn2 -0.00165 0.00510 0.00252
Zn3 0.00083 -0.00124 -0.00140
Zn4 -0.00020 0.00060 -0.00064
Zn5 0.00149 -0.00084 0.00020
Zn6 -0.00294 -0.00078 0.00036

Cl2 moved by -0.01500 0.00000 0.00001
Cl1 0.00015 0.00126 -0.00096
Cl2 0.09645 -0.00248 0.00113
Cl3 -0.00073 0.00171 -0.00165
Cl4 -0.00216 0.00491 0.00590
Cl5 -0.00022 0.00010 -0.00235
Cl6 -0.00077 0.00014 0.00146
Cl7 -0.00291 -0.00771 0.00103
Cl8 0.00028 -0.00049 0.00208
Cl9 -0.00071 0.00091 -0.00121
Cl10 0.00007 -0.00079 0.00051
Cl11 -0.00040 0.00033 -0.00067
Cl12 -0.00041 0.00079 0.00169
Cl13 -0.00078 0.00080 -0.00058
Cl14 -0.02342 0.00222 0.00336
Cl15 -0.00024 0.00008 0.00064
Cl16 -0.00236 -0.00332 -0.00110
Cl17 0.00029 -0.00020 -0.00090
Cl18 -0.00045 -0.00031 0.00157
Cl19 -0.00163 0.00640 -0.00384
Cl20 0.00007 -0.00041 0.00128
Cl21 0.00944 -0.00025 -0.00061
Cl22 -0.00018 -0.00146 0.00017
Cl23 -0.00011 0.00128 -0.00024
Cl24 -0.00045 -0.00090 0.00042
Cl25 -0.00008 0.00094 -0.00049
Cl26 -0.00914 -0.00273 -0.00018
Cl27 -0.00009 0.00076 -0.00092
Cl28 -0.00069 -0.00040 0.00071
Cl29 -0.00048 0.00005 -0.00106
Cl30 -0.00052 -0.00044 0.00190
Cl31 -0.00067 0.00035 -0.00177
Cl32 -0.00046 0.00001 0.00119
Cl33 0.00092 -0.00049 -0.00248
Cl34 -0.00032 -0.00079 0.00073
Cl35 0.00024 0.00103 -0.00100
Cl36 -0.00050 -0.00340 -0.00035
Mn1 -0.02945 -0.00108 0.02197
Mn2 0.00188 -0.00100 -0.00247
Mn3 -0.00074 0.00020 -0.00168
Mn4 0.00368 0.00050 0.00134
Ni1 -0.00064 -0.00080 -0.00058
Ni2 -0.00057 -0.00033 -0.00006
Ni3 0.00005 0.00007 -0.00146
Ni4 -0.00058 -0.00027 0.00077
Cu1 0.00058 -0.00052 -0.00102
Cu2 -0.00294 0.00118 0.00105
Cu3 -0.03415 0.00165 -0.02408
Cu4 0.00006 0.00030 0.00032
Zn1 0.00098 -0.00054 -0.00096
Zn2 0.00027 0.00001 0.00153
Zn3 0.00091 -0.00081 -0.00113
Zn4 0.00068 0.00028 0.00033
Zn5 0.00159 0.00099 0.00088
Zn6 0.00133 0.00267 0.00183

Cl2 moved by -0.00478 0.01422 -0.00003
Cl1 -0.00006 0.00127 -0.00088
Cl2 0.03320 -0.03388 0.01034
Cl3 -0.00112 0.00200 -0.00179
Cl4 -0.00439 0.00516 0.00703
Cl5 -0.00034 0.00108 -0.00201
Cl6 -0.00084 0.00038 0.00131
Cl7 0.00677 0.00289 -0.00551
Cl8 0.00018 -0.00046 0.00193
Cl9 -0.00015 0.00035 -0.00172
Cl10 -0.00020 -0.00043 0.00064
Cl11 0.00000 0.00044 -0.00046
Cl12 -0.00423 0.00377 0.00442
Cl13 -0.00087 0.00079 -0.00067
Cl14 -0.00858 -0.00245 0.00128
Cl15 0.00120 0.00248 -0.00120
Cl16 0.00101 0.00203 0.00376
Cl17 -0.00001 0.00018 -0.00090
Cl18 -0.00068 0.00008 0.00165
Cl19 -0.00671 0.01010 -0.00717
Cl20 0.00011 -0.00044 0.00135
Cl21 0.00284 -0.00181 0.00016
Cl22 0.00020 -0.00095 0.00041
Cl23 -0.00029 0.00155 -0.00006
Cl24 -0.00009 -0.00101 0.00030
Cl25 -0.00010 0.00097 -0.00030
Cl26 -0.00265 -0.00303 0.00013
Cl27 0.00007 0.00096 -0.00080
Cl28 -0.00009 -0.00031 0.00050
Cl29 0.00009 0.00072 -0.00077
Cl30 -0.00015 0.00000 0.00182
Cl31 0.00039 -0.00031 -0.00178
Cl32 -0.00041 -0.00002 0.00133
Cl33 0.00156 -0.00212 -0.00155
Cl34 -0.00033 -0.00044 0.00114
Cl35 -0.00006 0.00150 -0.00047
Cl36 0.00270 0.00119 0.00264
Mn1 -0.00531 0.00263 0.00480
Mn2 0.00185 -0.00088 -0.00285
Mn3 0.00053 -0.00099 -0.00311
Mn4 0.00026 0.00110 0.00159
Ni1 -0.00033 -0.00108 -0.00037
Ni2 -0.00037 -0.00128 -0.00032
Ni3 -0.00029 0.00001 -0.00117
Ni4 -0.00057 -0.00100 0.00036
Cu1 0.00064 -0.00068 -0.00084
Cu2 -0.00090 -0.00015 0.00050
Cu3 -0.01569 0.00831 -0.01194
Cu4 -0.00125 -0.00009 -0.00097
Zn1 0.00101 -0.00068 -0.00090
Zn2 0.00162 0.00240 0.00148
Zn3 0.00090 -0.00116 -0.00116
Zn4 0.00062 0.00015 0.00010
Zn5 0.00131 -0.00074 0.00024
Zn6 -0.00202 0.00189 0.00047

Cl2 moved by 0.00478 -0.01422 0.00003
Cl1 -0.00036 0.00127 -0.00048
Cl2 -0.03321 0.03428 -0.00932
Cl3 0.00080 -0.00078 0.00024
Cl4 0.00400 -0.00597 -0.00360
Cl5 -0.00042 -0.00054 -0.00228
Cl6 -0.00050 -0.00040 0.00090
Cl7 -0.00631 -0.00318 0.00313
Cl8 0.00015 -0.00070 0.00207
Cl9 0.00086 0.00102 -0.00228
Cl10 0.00022 -0.00136 0.00026
Cl11 -0.00004 0.00049 -0.00087
Cl12 0.00408 -0.00648 -0.00315
Cl13 -0.00101 0.00074 -0.00080
Cl14 0.00854 -0.00015 0.00029
Cl15 -0.00054 0.00000 0.00080
Cl16 -0.00327 -0.00211 -0.00107
Cl17 0.00070 -0.00089 -0.00113
Cl18 -0.00061 -0.00078 0.00163
Cl19 0.00637 -0.01004 0.00342
Cl20 0.00006 -0.00058 0.00137
Cl21 -0.00306 0.00295 -0.00213
Cl22 -0.00013 -0.00159 0.00018
Cl23 -0.00036 0.00121 -0.00104
Cl24 0.00039 -0.00096 0.00041
Cl25 -0.00005 0.00088 -0.00029
Cl26 0.00329 0.00013 0.00072
Cl27 0.00003 0.00062 -0.00088
Cl28 0.00034 0.00007 0.00070
Cl29 -0.00028 -0.00003 -0.00101
Cl30 -0.00038 -0.00046 0.00204
Cl31 0.00074 0.00038 -0.00191
Cl32 -0.00042 -0.00012 0.00144
Cl33 0.00060 0.00200 -0.00135
Cl34 -0.00030 -0.00131 0.00093
Cl35 0.00008 0.00119 -0.00091
Cl36 -0.00196 -0.00329 -0.00091
Mn1 0.00423 -0.00186 -0.00207
Mn2 -0.00104 -0.00061 0.00008
Mn3 0.00204 -0.00004 0.00070
Mn4 -0.00179 -0.00022 0.00103
Ni1 -0.00017 -0.00033 -0.00109
Ni2 -0.00029 0.00251 0.00000
Ni3 0.00028 0.00001 -0.00157
Ni4 -0.00081 -0.00002 0.00088
Cu1 0.00097 -0.00064 -0.00092
Cu2 0.00124 0.00113 0.00143
Cu3 0.01652 -0.00795 0.01339
Cu4 0.00004 -0.00100 0.00061
Zn1 0.00088 0.00010 -0.00094
Zn2 -0.00303 0.00269 0.00256
Zn3 0.00084 -0.00089 -0.00137
Zn4 -0.00014 0.00073 -0.00041
Zn5 0.00177 0.00089 0.00084
Zn6 0.00042 -0.00002 0.00173

Cl2 moved by -0.00432 -0.00625 0.01293
Cl1 -0.00022 0.00123 0.00157
Cl2 0.02535 0.02172 -0.08956
Cl3 0.00071 -0.00045 0.00015
Cl4 -0.00113 0.00255 0.00238
Cl5 -0.00026 0.00010 -0.00251
Cl6 -0.00082 0.00006 0.00131
Cl7 -0.00558 -0.00867 0.00122
Cl8 0.00006 -0.00069 0.00239
Cl9 0.00004 0.00098 -0.00177
Cl10 -0.00005 -0.00100 0.00058
Cl11 -0.00018 0.00060 -0.00057
Cl12 -0.00028 0.00016 0.00050
Cl13 -0.00105 0.00082 -0.00068
Cl14 -0.00552 -0.00003 -0.00291
Cl15 -0.00105 -0.00099 0.00148
Cl16 -0.00122 0.00006 0.00035
Cl17 0.00034 -0.00052 -0.00130
Cl18 -0.00049 -0.00027 0.00177
Cl19 0.00357 -0.00580 -0.00037
Cl20 0.00009 -0.00056 0.00154
Cl21 0.00228 0.00356 0.01793
Cl22 -0.00014 -0.00151 0.00061
Cl23 -0.00045 0.00170 -0.00036
Cl24 0.00003 -0.00109 0.00031
Cl25 0.00007 0.00100 -0.00015
Cl26 -0.00165 -0.00139 -0.00085
Cl27 0.00006 0.00074 -0.00084
Cl28 -0.00008 -0.00008 0.00057
Cl29 -0.00026 0.00011 -0.00123
Cl30 -0.00034 -0.00024 0.00229
Cl31 0.00018 0.00025 -0.00207
Cl32 -0.00034 -0.00009 0.00164
Cl33 0.00180 0.00078 -0.00309
Cl34 -0.00009 -0.00102 0.00111
Cl35 0.00030 0.00163 -0.00065
Cl36 0.00062 -0.00053 0.00032
Mn1 -0.03641 -0.00169 0.03216
Mn2 0.00093 -0.00114 -0.00164
Mn3 0.00065 -0.00249 -0.00084
Mn4 -0.00011 0.00040 0.00230
Ni1 -0.00027 -0.00029 -0.00170
Ni2 -0.00051 0.00059 0.00016
Ni3 0.00055 0.00001 -0.00208
Ni4 -0.00052 0.00025 0.00088
Cu1 0.00139 -0.00065 -0.00144
Cu2 -0.00096 -0.00477 0.00287
Cu3 0.01933 -0.00411 0.03542
Cu4 -0.00033 -0.00077 0.00012
Zn1 0.00097 -0.00046 -0.00134
Zn2 -0.00074 0.00200 0.00308
Zn3 0.00041 -0.00128 -0.00187
Zn4 -0.00032 0.00031 -0.00071
Zn5 0.00145 -0.00007 0.00079
Zn6 0.00019 0.00108 0.00273

Cl2 moved by 0.00432 0.00625 -0.01293
Cl1 -0.00021 0.00131 -0.00303
Cl2 -0.02393 -0.02208 0.08849
Cl3 -0.00103 0.00166 -0.00169
Cl4 0.00087 -0.00350 0.00090
Cl5 -0.00051 0.00045 -0.00178
Cl6 -0.00051 -0.00008 0.00089
Cl7 0.00604 0.00821 -0.00365
Cl8 0.00028 -0.00047 0.00161
Cl9 0.00071 0.00039 -0.00225
Cl10 0.00006 -0.00077 0.00032
Cl11 0.00015 0.00033 -0.00076
Cl12 -0.00003 -0.00269 0.00095
Cl13 -0.00082 0.00071 -0.00079
Cl14 0.00539 -0.00265 0.00451
Cl15 0.00175 0.00356 -0.00192
Cl16 -0.00109 -0.00017 0.00230
Cl17 0.00035 -0.00018 -0.00072
Cl18 -0.00079 -0.00043 0.00150
Cl19 -0.00404 0.00608 -0.00357
Cl20 0.00008 -0.00046 0.00118
Cl21 -0.00245 -0.00231 -0.01930
Cl22 0.00022 -0.00102 -0.00002
Cl23 -0.00020 0.00106 -0.00075
Cl24 0.00026 -0.00088 0.00039
Cl25 -0.00022 0.00084 -0.00045
Cl26 0.00234 -0.00150 0.00171
Cl27 0.00004 0.00085 -0.00084
Cl28 0.00034 -0.00015 0.00064
Cl29 0.00007 0.00058 -0.00055
Cl30 -0.00018 -0.00021 0.00156
Cl31 0.00096 -0.00019 -0.00163
Cl32 -0.00049 -0.00004 0.00113
Cl33 0.00040 -0.00090 0.00017
Cl34 -0.00054 -0.00073 0.00095
Cl35 -0.00029 0.00107 -0.00074
Cl36 0.00016 -0.00152 0.00145
Mn1 0.03310 0.00276 -0.02799
Mn2 -0.00014 -0.00035 -0.00111
Mn3 0.00195 0.00143 -0.00154
Mn4 -0.00146 0.00048 0.00033
Ni1 -0.00023 -0.00113 0.00026
Ni2 -0.00015 0.00060 -0.00048
Ni3 -0.00057 0.00001 -0.00065
Ni4 -0.00085 -0.00128 0.00035
Cu1 0.00021 -0.00066 -0.00032
Cu2 0.00135 0.00607 -0.00102
Cu3 -0.01769 0.00445 -0.03357
Cu4 -0.00089 -0.00033 -0.00048
Zn1 0.00092 -0.00011 -0.00049
Zn2 -0.00065 0.00311 0.00096
Zn3 0.00134 -0.00076 -0.00065
Zn4 0.00080 0.00057 0.00041
Zn5 0.00162 0.00021 0.00029
Zn6 -0.00181 0.00077 -0.00054

Cl3 moved by 0.01500 0.00000 -0.00001
Cl1 0.00175 -0.00398 -0.00448
Cl2 0.00068 -0.00096 0.00138
Cl3 -0.07630 0.00265 0.00294
Cl4 -0.00037 -0.00045 0.00153
Cl5 0.00211 -0.00532 -0.00561
Cl6 -0.00047 -0.00009 0.00102
Cl7 0.00037 -0.00037 -0.00148
Cl8 0.00134 -0.00097 0.00048
Cl9 0.00031 0.00069 -0.00216
Cl10 0.00390 0.00919 -0.00346
Cl11 -0.00011 0.00018 -0.00085
Cl12 -0.00165 -0.00137 0.00074
Cl13 -0.00024 0.00072 -0.00060
Cl14 0.00003 -0.00135 0.00076
Cl15 0.01399 0.00226 -0.00027
Cl16 -0.00111 -0.00003 0.00147
Cl17 0.00193 0.00441 0.00129
Cl18 -0.00068 -0.00033 0.00212
Cl19 -0.00047 0.00012 -0.00192
Cl20 0.00011 -0.00044 0.00125
Cl21 -0.00013 0.00065 -0.00087
Cl22 0.00130 -0.00124 0.00037
Cl23 0.00003 0.00183 -0.00036
Cl24 0.00055 -0.00057 0.00050
Cl25 0.00209 0.00710 0.00404
Cl26 0.00068 -0.00073 -0.00008
Cl27 0.01277 0.00002 -0.00133
Cl28 0.00015 -0.00012 0.00046
Cl29 0.00059 0.00029 -0.00084
Cl30 -0.00057 -0.00027 0.00167
Cl31 0.00088 0.00034 -0.00168
Cl32 -0.00670 -0.00007 0.00390
Cl33 0.00114 -0.00002 -0.00135
Cl34 0.00462 -0.01308 0.00530
Cl35 -0.00024 0.00121 -0.00045
Cl36 0.00059 -0.00139 0.00060
Mn1 -0.00024 0.00052 0.00152
Mn2 0.00042 -0.00086 -0.00123
Mn3 0.00131 -0.00073 -0.00145
Mn4 -0.00082 0.00025 0.00151
Ni1 0.01956 0.00133 -0.01303
Ni2 0.01013 -0.00097 0.00014
Ni3 -0.00342 0.00007 -0.00182
Ni4 -0.00272 -0.00214 -0.00010
Cu1 -0.00017 -0.00019 -0.00011
Cu2 0.00057 0.00195 0.00106
Cu3 0.00004 0.00010 0.00046
Cu4 -0.00060 -0.00031 -0.00027
Zn1 -0.00047 -0.00053 -0.00191
Zn2 -0.00035 0.00137 0.00200
Zn3 0.00291 -0.00097 -0.00147
Zn4 0.01332 0.00003 0.00782
Zn5 -0.00099 0.00198 0.00170
Zn6 -0.00132 0.00062 0.00115

Cl3 moved by -0.01500 0.00000 0.00001
Cl1 -0.00216 0.00647 0.00308
Cl2 -0.00049 0.00067 -0.00024
Cl3 0.07570 -0.00162 -0.00178
Cl4 0.00009 -0.00047 0.00174
Cl5 -0.00287 0.00593 0.00135
Cl6 -0.00087 0.00008 0.00119
Cl7 0.00023 0.00009 -0.00101
Cl8 -0.00102 -0.00018 0.00349
Cl9 0.00040 0.00069 -0.00183
Cl10 -0.00392 -0.01087 0.00432
Cl11 0.00008 0.00075 -0.00048
Cl12 0.00136 -0.00118 0.00069
Cl13 -0.00163 0.00082 -0.00088
Cl14 -0.00008 -0.00132 0.00078
Cl15 -0.01294 0.00021 -0.00012
Cl16 -0.00118 -0.00004 0.00120
Cl17 -0.00126 -0.00507 -0.00330
Cl18 -0.00060 -0.00036 0.00116
Cl19 -0.00004 0.00022 -0.00202
Cl20 0.00010 -0.00057 0.00148
Cl21 -0.00010 0.00053 -0.00094
Cl22 -0.00123 -0.00129 0.00023
Cl23 -0.00068 0.00094 -0.00075
Cl24 -0.00027 -0.00141 0.00021
Cl25 -0.00224 -0.00533 -0.00468
Cl26 -0.00004 -0.00219 0.00094
Cl27 -0.01304 0.00158 -0.00033
Cl28 0.00011 -0.00011 0.00075
Cl29 -0.00079 0.00039 -0.00093
Cl30 0.00004 -0.00018 0.00219
Cl31 0.00025 -0.00027 -0.00202
Cl32 0.00587 -0.00003 -0.00097
Cl33 0.00101 -0.00012 -0.00158
Cl34 -0.00525 0.01150 -0.00330
Cl35 0.00027 0.00148 -0.00094
Cl36 0.00017 -0.00070 0.00115
Mn1 -0.00093 0.00036 0.00127
Mn2 0.00037 -0.00065 -0.00152
Mn3 0.00129 -0.00034 -0.00095
Mn4 -0.00072 0.00063 0.00110
Ni1 -0.01869 -0.00270 0.01010
Ni2 -0.01079 0.00208 -0.00048
Ni3 0.00342 -0.00005 -0.00086
Ni4 0.00136 0.00111 0.00134
Cu1 0.00179 -0.00113 -0.00165
Cu2 -0.00020 -0.00047 0.00088
Cu3 0.00074 0.00008 0.00094
Cu4 -0.00062 -0.00078 -0.00009
Zn1 0.00236 -0.00005 0.00008
Zn2 -0.00105 0.00375 0.00206
Zn3 -0.00117 -0.00110 -0.00106
Zn4 -0.01392 0.00081 -0.00940
Zn5 0.00406 -0.00185 -0.00063
Zn6 -0.00029 0.00125 0.00104

Cl3 moved by -0.00478 0.01422 -0.00003
Cl1 -0.00553 0.00699 0.00550
Cl2 -0.00112 0.00114 -0.00068
Cl3 0.02615 -0.07767 0.00442
Cl4 -0.00005 -0.00051 0.00156
Cl5 -0.00732 0.00663 0.00376
Cl6 -0.00076 0.00002 0.00120
Cl7 0.00002 0.00040 -0.00101
Cl8 -0.00053 -0.00197 0.00254
Cl9 0.00037 0.00074 -0.00204
Cl10 0.00824 0.00349 -0.00565
Cl11 -0.00007 0.00099 -0.00058
Cl12 0.00021 0.00052 0.00170
Cl13 -0.00124 0.00067 -0.00096
Cl14 0.00002 -0.00100 0.00096
Cl15 -0.00428 -0.00036 -0.00041
Cl16 -0.00117 0.00001 0.00141
Cl17 0.00453 0.00284 0.00214
Cl18 -0.00063 -0.00017 0.00214
Cl19 -0.00022 0.00062 -0.00167
Cl20 0.00022 -0.00118 0.00134
Cl21 -0.00009 0.00064 -0.00091
Cl22 -0.00044 -0.00182 0.00029
Cl23 -0.00008 0.00199 -0.00034
Cl24 0.00042 -0.00064 0.00039
Cl25 0.00363 0.00475 0.00363
Cl26 0.00084 -0.00044 -0.00015
Cl27 -0.00313 -0.00052 -0.00082
Cl28 0.00012 -0.00011 0.00071
Cl29 -0.00034 0.00031 -0.00094
Cl30 0.00006 -0.00002 0.00236
Cl31 0.00085 0.00048 -0.00163
Cl32 0.00130 -0.00212 0.00282
Cl33 0.00098 -0.00005 -0.00152
Cl34 -0.01067 0.01007 -0.00664
Cl35 -0.00003 0.00190 -0.00057
Cl36 -0.00003 -0.00044 0.00100
Mn1 -0.00065 -0.00007 0.00191
Mn2 0.00012 -0.00087 -0.00143
Mn3 0.00143 -0.00071 -0.00130
Mn4 -0.00108 0.00039 0.00144
Ni1 -0.00220 0.00738 0.00019
Ni2 -0.00452 0.03417 -0.00202
Ni3 0.00109 0.00070 -0.00123
Ni4 -0.00182 0.00061 0.00046
Cu1 0.00227 -0.00047 -0.00226
Cu2 0.00057 -0.00094 0.00036
Cu3 0.00091 -0.00005 0.00096
Cu4 -0.00048 -0.00093 -0.00026
Zn1 -0.00009 -0.00006 -0.00220
Zn2 -0.00136 0.00124 0.00134
Zn3 0.00062 -0.00194 -0.00317
Zn4 -0.00902 0.00492 -0.00669
Zn5 0.00452 0.00030 -0.00017
Zn6 -0.00056 0.00014 0.00074

Cl3 moved by 0.00478 -0.01422 0.00003
Cl1 0.00527 -0.00457 -0.00705
Cl2 0.00136 -0.00145 0.00186
Cl3 -0.02629 0.07535 -0.00592
Cl4 -0.00023 -0.00042 0.00174
Cl5 0.00641 -0.00597 -0.00791
Cl6 -0.00057 -0.00002 0.00102
Cl7 0.00058 -0.00068 -0.00149
Cl8 0.00086 0.00085 0.00146
Cl9 0.00033 0.00064 -0.00195
Cl10 -0.00816 -0.00527 0.00650
Cl11 0.00004 -0.00007 -0.00075
Cl12 -0.00049 -0.00307 -0.00027
Cl13 -0.00063 0.00087 -0.00051
Cl14 -0.00006 -0.00167 0.00058
Cl15 0.00492 0.00283 0.00002
Cl16 -0.00113 -0.00008 0.00126
Cl17 -0.00381 -0.00356 -0.00414
Cl18 -0.00066 -0.00051 0.00114
Cl19 -0.00028 -0.00028 -0.00227
Cl20 -0.00005 0.00017 0.00138
Cl21 -0.00014 0.00054 -0.00089
Cl22 0.00051 -0.00072 0.00031
Cl23 -0.00056 0.00077 -0.00076
Cl24 -0.00013 -0.00134 0.00032
Cl25 -0.00384 -0.00289 -0.00427
Cl26 -0.00022 -0.00248 0.00101
Cl27 0.00325 0.00209 -0.00087
Cl28 0.00013 -0.00012 0.00050
Cl29 0.00014 0.00037 -0.00084
Cl30 -0.00060 -0.00043 0.00150
Cl31 0.00028 -0.00042 -0.00206
Cl32 -0.00216 0.00202 0.00011
Cl33 0.00117 -0.00009 -0.00142
Cl34 0.00982 -0.01158 0.00849
Cl35 0.00005 0.00080 -0.00081
Cl36 0.00079 -0.00165 0.00075
Mn1 -0.00051 0.00096 0.00087
Mn2 0.00068 -0.00063 -0.00133
Mn3 0.00115 -0.00035 -0.00111
Mn4 -0.00047 0.00049 0.00117
Ni1 0.00176 -0.00879 -0.00163
Ni2 0.00381 -0.02959 0.00180
Ni3 -0.00110 -0.00069 -0.00151
Ni4 0.00045 -0.00162 0.00079
Cu1 -0.00067 -0.00086 0.00051
Cu2 -0.00019 0.00242 0.00158
Cu3 -0.00014 0.00024 0.00043
Cu4 -0.00073 -0.00017 -0.00010
Zn1 0.00197 -0.00053 0.00037
Zn2 -0.00005 0.00388 0.00271
Zn3 0.00113 -0.00014 0.00064
Zn4 0.00948 -0.00417 0.00635
Zn5 -0.00144 -0.00013 0.00125
Zn6 -0.00105 0.00174 0.00146

Cl3 moved by -0.00432 -0.00625 0.01293
Cl1 -0.00096 0.00458 -0.00025
Cl2 0.00117 -0.00103 0.00164
Cl3 0.02208 0.03826 -0.08014
Cl4 -0.00018 -0.00049 0.00493
Cl5 -0.00270 0.00513 -0.00120
Cl6 -0.00083 0.00017 0.00129
Cl7 0.00015 -0.00009 -0.00104
Cl8 -0.00132 0.00036 0.00183
Cl9 0.00018 0.00051 -0.00156
Cl10 -0.00848 -0.01358 0.00542
Cl11 -0.00002 0.00050 -0.00042
Cl12 0.00036 -0.00122 -0.00065
Cl13 -0.00114 0.00080 -0.00081
Cl14 0.00001 -0.00144 0.00073
Cl15 -0.00317 0.00129 -0.00207
Cl16 -0.00103 0.00001 0.00143
Cl17 0.00074 0.00090 -0.00173
Cl18 -0.00025 0.00005 0.00165
Cl19 -0.00015 0.00015 -0.00192
Cl20 -0.00008 -0.00034 0.00092
Cl21 -0.00009 0.00056 -0.00068
Cl22 -0.00018 -0.00102 0.00003
Cl23 -0.00044 0.00123 -0.00021
Cl24 0.00002 -0.00123 -0.00001
Cl25 -0.00015 0.00109 -0.00205
Cl26 -0.00054 -0.00301 0.00138
Cl27 -0.00369 0.00158 -0.00206
Cl28 -0.00002 -0.00006 0.00082
Cl29 -0.00045 0.00040 -0.00100
Cl30 -0.00065 0.00015 0.00209
Cl31 0.00045 -0.00013 -0.00142
Cl32 -0.00002 0.00296 0.01916
Cl33 0.00126 -0.00008 -0.00121
Cl34 0.00611 -0.00841 0.00310
Cl35 0.00016 0.00135 -0.00061
Cl36 0.00037 -0.00110 0.00057
Mn1 -0.00055 0.00112 0.00027
Mn2 0.00104 -0.00066 -0.00223
Mn3 0.00066 -0.00083 -0.00188
Mn4 -0.00041 0.00061 0.00050
Ni1 -0.02029 -0.00588 0.02701
Ni2 -0.00265 -0.01890 0.00778
Ni3 0.00115 -0.00017 -0.00006
Ni4 0.00023 -0.00038 0.00240
Cu1 0.00120 -0.00114 -0.00090
Cu2 0.00000 0.00005 0.00124
Cu3 -0.00015 -0.00015 0.00013
Cu4 -0.00063 -0.00075 -0.00062
Zn1 0.00130 -0.00041 -0.00046
Zn2 -0.00084 0.00225 0.00224
Zn3 0.00018 -0.00343 -0.00078
Zn4 0.01192 -0.00083 0.01580
Zn5 0.00182 -0.00097 0.00237
Zn6 -0.00050 0.00167 0.00126

Cl3 moved by 0.00432 0.00625 -0.01293
Cl1 0.00051 -0.00201 -0.00109
Cl2 -0.00095 0.00074 -0.00049
Cl3 -0.02393 -0.03754 0.08061
Cl4 -0.00010 -0.00043 -0.00148
Cl5 0.00195 -0.00460 -0.00314
Cl6 -0.00052 -0.00018 0.00093
Cl7 0.00045 -0.00020 -0.00145
Cl8 0.00165 -0.00153 0.00221
Cl9 0.00052 0.00086 -0.00243
Cl10 0.00872 0.01215 -0.00466
Cl11 -0.00001 0.00043 -0.00090
Cl12 -0.00066 -0.00134 0.00209
Cl13 -0.00073 0.00075 -0.00067
Cl14 -0.00006 -0.00123 0.00081
Cl15 0.00376 0.00115 0.00171
Cl16 -0.00126 -0.00008 0.00123
Cl17 -0.00009 -0.00165 -0.00034
Cl18 -0.00103 -0.00074 0.00164
Cl19 -0.00036 0.00018 -0.00202
Cl20 0.00025 -0.00066 0.00181
Cl21 -0.00013 0.00062 -0.00112
Cl22 0.00025 -0.00152 0.00057
Cl23 -0.00021 0.00154 -0.00088
Cl24 0.00027 -0.00075 0.00072
Cl25 0.00002 0.00082 0.00147
Cl26 0.00113 0.00004 -0.00049
Cl27 0.00382 0.00000 0.00034
Cl28 0.00027 -0.00017 0.00039
Cl29 0.00026 0.00028 -0.00078
Cl30 0.00012 -0.00060 0.00177
Cl31 0.00068 0.00018 -0.00227
Cl32 -0.00082 -0.00316 -0.01684
Cl33 0.00089 -0.00006 -0.00172
Cl34 -0.00681 0.00672 -0.00104
Cl35 -0.00013 0.00135 -0.00078
Cl36 0.00039 -0.00098 0.00117
Mn1 -0.00062 -0.00022 0.00249
Mn2 -0.00022 -0.00085 -0.00055
Mn3 0.00191 -0.00024 -0.00054
Mn4 -0.00113 0.00026 0.00210
Ni1 0.02167 0.00441 -0.03017
Ni2 0.00196 0.02046 -0.00790
Ni3 -0.00115 0.00019 -0.00268
Ni4 -0.00160 -0.00062 -0.00115
Cu1 0.00042 -0.00018 -0.00087
Cu2 0.00037 0.00143 0.00071
Cu3 0.00092 0.00033 0.00126
Cu4 -0.00059 -0.00035 0.00025
Zn1 0.00059 -0.00017 -0.00139
Zn2 -0.00056 0.00287 0.00182
Zn3 0.00156 0.00137 -0.00177
Zn4 -0.01183 0.00156 -0.01617
Zn5 0.00124 0.00114 -0.00126
Zn6 -0.00111 0.00023 0.00094

Cl4 moved by 0.01500 0.00000 -0.00001
Cl1 -0.00007 0.00134 -0.00072
Cl2 0.00210 -0.00391 -0.00176
Cl3 -0.00038 0.00060 -0.00087
Cl4 -0.06816 0.00114 -0.00140
Cl5 0.00073 -0.00173 -0.00043
Cl6 0.00065 -0.00391 -0.00190
Cl7 -0.00009 -0.00022 -0.00120
Cl8 0.00010 -0.00078 0.00173
Cl9 0.00341 0.00887 -0.00499
Cl10 -0.00002 -0.00089 0.00026
Cl11 0.00107 0.00029 -0.00079
Cl12 -0.00020 -0.00147 0.00057
Cl13 -0.00115 0.00071 -0.00101
Cl14 0.00063 -0.00137 0.00074
Cl15 0.00029 0.00122 -0.00030
Cl16 0.00828 -0.00017 0.00198
Cl17 0.00101 0.00087 -0.00196
Cl18 0.00062 0.00377 0.00465
Cl19 -0.00018 -0.00016 -0.00213
Cl20 -0.00010 -0.00061 0.00158
Cl21 0.00372 -0.00765 0.00185
Cl22 0.00005 -0.00132 0.00037
Cl23 -0.00537 0.00135 -0.00023
Cl24 0.00047 -0.00071 0.00043
Cl25 -0.00014 0.00098 0.00017
Cl26 0.00128 0.00136 0.00194
Cl27 0.00002 0.00077 -0.00069
Cl28 0.01114 0.00064 0.00032
Cl29 0.00003 0.00036 -0.00084
Cl30 0.00046 -0.00026 0.00197
Cl31 0.00101 0.00041 -0.00171
Cl32 -0.00010 0.00029 0.00146
Cl33 0.00220 0.00018 -0.00141
Cl34 -0.00035 -0.00083 0.00117
Cl35 0.00096 0.00173 -0.00022
Cl36 0.00027 -0.00116 0.00097
Mn1 0.00496 -0.00040 0.00132
Mn2 0.01591 0.00057 -0.01540
Mn3 0.02096 -0.00091 0.01560
Mn4 -0.00330 -0.00134 0.00037
Ni1 -0.00023 -0.00085 -0.00053
Ni2 0.00009 0.00067 -0.00008
Ni3 0.00006 0.00030 -0.00137
Ni4 -0.00079 -0.00061 0.00083
Cu1 -0.00012 -0.00044 -0.00024
Cu2 0.00061 0.00184 0.00104
Cu3 -0.00178 0.00121 0.00146
Cu4 -0.00267 -0.00046 -0.00030
Zn1 0.00288 -0.00017 -0.00114
Zn2 -0.00109 0.00227 0.00203
Zn3 -0.00038 -0.00174 -0.00209
Zn4 0.00023 0.00026 -0.00035
Zn5 0.00111 0.00016 0.00017
Zn6 -0.00067 -0.00011 0.00105

Cl4 moved by -0.01500 0.00000 0.00001
Cl1 -0.00035 0.00120 -0.00064
Cl2 -0.00192 0.00360 0.00285
Cl3 0.00009 0.00057 -0.00062
Cl4 0.06774 -0.00217 0.00209
Cl5 -0.00150 0.00231 -0.00390
Cl6 -0.00199 0.00393 0.00413
Cl7 0.00069 -0.00004 -0.00129
Cl8 0.00023 -0.00039 0.00228
Cl9 -0.00267 -0.00756 0.00103
Cl10 0.00004 -0.00090 0.00063
Cl11 -0.00107 0.00065 -0.00055
Cl12 -0.00009 -0.00107 0.00085
Cl13 -0.00072 0.00082 -0.00046
Cl14 -0.00067 -0.00130 0.00079
Cl15 0.00035 0.00124 -0.00007
Cl16 -0.01037 0.00009 0.00070
Cl17 -0.00032 -0.00155 -0.00009
Cl18 -0.00190 -0.00443 -0.00135
Cl19 -0.00033 0.00051 -0.00181
Cl20 0.00027 -0.00041 0.00115
Cl21 -0.00397 0.00874 -0.00361
Cl22 0.00002 -0.00122 0.00022
Cl23 0.00472 0.00140 -0.00096
Cl24 -0.00018 -0.00127 0.00027
Cl25 -0.00001 0.00086 -0.00077
Cl26 -0.00062 -0.00427 -0.00110
Cl27 0.00008 0.00081 -0.00099
Cl28 -0.01118 -0.00089 0.00090
Cl29 -0.00023 0.00032 -0.00094
Cl30 -0.00098 -0.00018 0.00190
Cl31 0.00012 -0.00035 -0.00198
Cl32 -0.00074 -0.00042 0.00132
Cl33 -0.00006 -0.00034 -0.00153
Cl34 -0.00028 -0.00092 0.00090
Cl35 -0.00097 0.00096 -0.00118
Cl36 0.00049 -0.00092 0.00078
Mn1 -0.00614 0.00136 0.00149
Mn2 -0.01602 -0.00205 0.01390
Mn3 -0.01724 -0.00006 -0.01659
Mn4 0.00173 0.00224 0.00225
Ni1 -0.00026 -0.00057 -0.00093
Ni2 -0.00075 0.00054 -0.00023
Ni3 -0.00006 -0.00028 -0.00137
Ni4 -0.00059 -0.00041 0.00041
Cu1 0.00173 -0.00087 -0.00153
Cu2 -0.00022 -0.00037 0.00089
Cu3 0.00257 -0.00101 -0.00005
Cu4 0.00145 -0.00063 -0.00012
Zn1 -0.00099 -0.00039 -0.00070
Zn2 -0.00032 0.00285 0.00202
Zn3 0.00212 -0.00032 -0.00045
Zn4 0.00023 0.00062 0.00003
Zn5 0.00197 -0.00001 0.00091
Zn6 -0.00095 0.00197 0.00113

Cl4 moved by -0.00478 0.01422 -0.00003
Cl1 -0.00023 0.00134 -0.00064
Cl2 -0.00552 0.00487 0.00475
Cl3 -0.00006 0.00054 -0.00078
Cl4 0.02308 -0.06068 0.01067
Cl5 -0.00293 0.00340 -0.00515
Cl6 -0.00420 0.00459 0.00562
Cl7 0.00019 0.00162 -0.00060
Cl8 0.00006 -0.00003 0.00211
Cl9 0.00713 0.00352 -0.00707
Cl10 0.00002 -0.00084 0.00037
Cl11 -0.00056 0.00012 -0.00057
Cl12 -0.00024 -0.00074 0.00080
Cl13 -0.00072 0.00104 -0.00027
Cl14 -0.00032 -0.00121 0.00077
Cl15 0.00033 0.00122 -0.00013
Cl16 -0.00315 -0.00109 0.00099
Cl17 0.00124 0.00088 -0.00199
Cl18 0.00201 0.00207 0.00441
Cl19 -0.00056 0.00074 -0.00195
Cl20 0.00006 0.00003 0.00149
Cl21 -0.00853 0.00761 -0.00664
Cl22 0.00008 -0.00119 0.00029
Cl23 0.00121 -0.00001 0.00180
Cl24 0.00042 -0.00047 0.00057
Cl25 -0.00004 0.00114 0.00013
Cl26 0.00351 0.00137 0.00277
Cl27 0.00001 0.00077 -0.00082
Cl28 -0.00384 -0.00177 0.00046
Cl29 -0.00015 0.00060 -0.00078
Cl30 -0.00056 -0.00024 0.00175
Cl31 0.00085 0.00055 -0.00180
Cl32 -0.00021 0.00043 0.00148
Cl33 0.00040 -0.00063 -0.00161
Cl34 -0.00026 -0.00086 0.00082
Cl35 0.00008 0.00090 -0.00071
Cl36 0.00029 -0.00032 0.00109
Mn1 -0.00256 0.02678 0.00095
Mn2 -0.00011 0.00320 0.00006
Mn3 -0.00906 0.00374 -0.00910
Mn4 -0.00202 0.00161 0.00099
Ni1 -0.00044 -0.00076 -0.00074
Ni2 -0.00055 0.00028 0.00045
Ni3 0.00011 -0.00045 -0.00142
Ni4 -0.00107 -0.00047 0.00090
Cu1 0.00226 -0.00080 -0.00211
Cu2 0.00051 -0.00117 0.00041
Cu3 0.00289 0.00006 0.00029
Cu4 -0.00002 0.00006 -0.00019
Zn1 0.00046 -0.00144 -0.00284
Zn2 -0.00061 0.00153 0.00167
Zn3 0.00001 -0.00096 -0.00243
Zn4 0.00025 0.00028 -0.00015
Zn5 0.00229 -0.00020 0.00109
Zn6 -0.00125 -0.00057 0.00054

Cl4 moved by 0.00478 -0.01422 0.00003
Cl1 -0.00019 0.00120 -0.00072
Cl2 0.00584 -0.00525 -0.00374
Cl3 -0.00022 0.00064 -0.00073
Cl4 -0.02336 0.06237 -0.00720
Cl5 0.00207 -0.00277 0.00075
Cl6 0.00278 -0.00454 -0.00331
Cl7 0.00041 -0.00188 -0.00189
Cl8 0.00027 -0.00113 0.00189
Cl9 -0.00651 -0.00214 0.00315
Cl10 -0.00001 -0.00094 0.00052
Cl11 0.00054 0.00080 -0.00076
Cl12 -0.00005 -0.00180 0.00061
Cl13 -0.00115 0.00049 -0.00120
Cl14 0.00029 -0.00146 0.00076
Cl15 0.00031 0.00124 -0.00025
Cl16 0.00083 0.00103 0.00168
Cl17 -0.00053 -0.00157 -0.00006
Cl18 -0.00326 -0.00277 -0.00110
Cl19 0.00005 -0.00040 -0.00199
Cl20 0.00011 -0.00105 0.00124
Cl21 0.00848 -0.00659 0.00501
Cl22 -0.00001 -0.00135 0.00030
Cl23 -0.00184 0.00273 -0.00300
Cl24 -0.00013 -0.00151 0.00013
Cl25 -0.00011 0.00069 -0.00073
Cl26 -0.00291 -0.00430 -0.00195
Cl27 0.00009 0.00081 -0.00086
Cl28 0.00410 0.00153 0.00076
Cl29 -0.00005 0.00009 -0.00100
Cl30 0.00003 -0.00021 0.00210
Cl31 0.00028 -0.00049 -0.00189
Cl32 -0.00062 -0.00057 0.00130
Cl33 0.00175 0.00050 -0.00133
Cl34 -0.00036 -0.00090 0.00124
Cl35 -0.00007 0.00179 -0.00068
Cl36 0.00047 -0.00175 0.00065
Mn1 0.00135 -0.02847 0.00172
Mn2 0.00091 -0.00477 -0.00285
Mn3 0.01163 -0.00468 0.00668
Mn4 0.00046 -0.00074 0.00161
Ni1 -0.00007 -0.00066 -0.00072
Ni2 -0.00012 0.00093 -0.00076
Ni3 -0.00012 0.00047 -0.00133
Ni4 -0.00031 -0.00054 0.00035
Cu1 -0.00063 -0.00050 0.00034
Cu2 -0.00013 0.00264 0.00152
Cu3 -0.00211 0.00011 0.00111
Cu4 -0.00119 -0.00115 -0.00017
Zn1 0.00141 0.00089 0.00100
Zn2 -0.00080 0.00358 0.00238
Zn3 0.00174 -0.00107 -0.00010
Zn4 0.00022 0.00060 -0.00015
Zn5 0.00080 0.00035 0.00000
Zn6 -0.00036 0.00245 0.00165

Cl4 moved by -0.00432 -0.00625 0.01293
Cl1 -0.00033 0.00139 -0.00048
Cl2 -0.00192 0.00285 0.00097
Cl3 -0.00017 0.00050 0.00236
Cl4 0.01788 0.03332 -0.07163
Cl5 0.00173 -0.00213 0.00008
Cl6 -0.00143 0.00251 0.00172
Cl7 0.00055 -0.00033 -0.00166
Cl8 0.00009 -0.00055 0.00232
Cl9 -0.00663 -0.00971 0.00136
Cl10 -0.00014 -0.00101 0.00086
Cl11 -0.00091 0.00072 -0.00064
Cl12 -0.00029 -0.00137 0.00092
Cl13 -0.00117 0.00113 -0.00057
Cl14 -0.00028 -0.00138 0.00067
Cl15 0.00023 0.00130 0.00002
Cl16 -0.00376 0.00036 0.00009
Cl17 -0.00110 -0.00258 0.00061
Cl18 -0.00073 -0.00032 0.00026
Cl19 -0.00026 0.00005 -0.00223
Cl20 0.00022 -0.00049 0.00149
Cl21 0.00480 -0.00398 0.00012
Cl22 0.00005 -0.00129 0.00051
Cl23 0.00143 0.00460 0.01062
Cl24 -0.00008 -0.00126 0.00079
Cl25 0.00031 0.00139 -0.00022
Cl26 0.00080 -0.00065 -0.00029
Cl27 0.00022 0.00091 -0.00065
Cl28 -0.00339 -0.00006 -0.00088
Cl29 0.00001 0.00025 -0.00090
Cl30 -0.00046 -0.00016 0.00190
Cl31 0.00041 -0.00026 -0.00226
Cl32 -0.00058 -0.00015 0.00192
Cl33 0.00080 -0.00001 -0.00170
Cl34 -0.00023 -0.00091 0.00143
Cl35 0.00014 0.00146 -0.00081
Cl36 0.00056 -0.00129 0.00095
Mn1 -0.00185 -0.01880 0.00485
Mn2 -0.02354 -0.00272 0.02758
Mn3 0.01617 -0.00110 0.01757
Mn4 0.00047 0.00072 0.00351
Ni1 0.00046 -0.00073 -0.00157
Ni2 -0.00023 0.00119 -0.00130
Ni3 -0.00007 -0.00022 -0.00188
Ni4 -0.00009 -0.00050 -0.00016
Cu1 0.00121 -0.00083 -0.00106
Cu2 0.00000 0.00074 0.00126
Cu3 0.00072 -0.00033 0.00242
Cu4 -0.00003 -0.00069 0.00097
Zn1 0.00027 -0.00254 -0.00056
Zn2 -0.00036 0.00350 0.00227
Zn3 0.00118 -0.00119 -0.00097
Zn4 -0.00041 0.00003 -0.00105
Zn5 0.00068 -0.00011 -0.00027
Zn6 -0.00098 0.00073 0.00135

Cl4 moved by 0.00432 0.00625 -0.01293
Cl1 -0.00010 0.00115 -0.00088
Cl2 0.00209 -0.00313 0.00019
Cl3 -0.00012 0.00067 -0.00400
Cl4 -0.01682 -0.03422 0.07350
Cl5 -0.00256 0.00273 -0.00442
Cl6 0.00011 -0.00254 0.00047
Cl7 0.00005 0.00007 -0.00082
Cl8 0.00025 -0.00062 0.00168
Cl9 0.00717 0.01084 -0.00526
Cl10 0.00016 -0.00078 0.00003
Cl11 0.00090 0.00021 -0.00070
Cl12 0.00000 -0.00116 0.00049
Cl13 -0.00071 0.00040 -0.00091
Cl14 0.00024 -0.00129 0.00087
Cl15 0.00042 0.00116 -0.00039
Cl16 0.00144 -0.00043 0.00261
Cl17 0.00185 0.00197 -0.00270
Cl18 -0.00057 -0.00042 0.00300
Cl19 -0.00026 0.00030 -0.00171
Cl20 -0.00005 -0.00054 0.00123
Cl21 -0.00500 0.00514 -0.00193
Cl22 0.00002 -0.00125 0.00008
Cl23 -0.00203 -0.00177 -0.01148
Cl24 0.00038 -0.00071 -0.00009
Cl25 -0.00046 0.00045 -0.00039
Cl26 -0.00014 -0.00222 0.00117
Cl27 -0.00013 0.00067 -0.00104
Cl28 0.00366 -0.00017 0.00208
Cl29 -0.00021 0.00044 -0.00088
Cl30 -0.00006 -0.00030 0.00196
Cl31 0.00073 0.00033 -0.00144
Cl32 -0.00025 0.00001 0.00085
Cl33 0.00134 -0.00013 -0.00124
Cl34 -0.00040 -0.00084 0.00063
Cl35 -0.00014 0.00123 -0.00058
Cl36 0.00020 -0.00078 0.00080
Mn1 0.00073 0.01938 -0.00229
Mn2 0.02264 0.00144 -0.02886
Mn3 -0.01319 0.00021 -0.01993
Mn4 -0.00203 0.00014 -0.00089
Ni1 -0.00098 -0.00068 0.00012
Ni2 -0.00043 0.00001 0.00100
Ni3 0.00007 0.00024 -0.00086
Ni4 -0.00130 -0.00050 0.00141
Cu1 0.00040 -0.00047 -0.00070
Cu2 0.00038 0.00071 0.00067
Cu3 0.00008 0.00051 -0.00104
Cu4 -0.00120 -0.00041 -0.00134
Zn1 0.00162 0.00197 -0.00126
Zn2 -0.00105 0.00158 0.00177
Zn3 0.00056 -0.00085 -0.00156
Zn4 0.00091 0.00086 0.00076
Zn5 0.00242 0.00026 0.00136
Zn6 -0.00063 0.00114 0.00084

Cl5 moved by 0.01500 0.00000 -0.00001
Cl1 -0.00001 0.00098 -0.00108
Cl2 -0.00007 -0.00015 0.00064
Cl3 0.00235 -0.00587 -0.00576
Cl4 0.00098 -0.00275 0.00344
Cl5 -0.08607 0.00004 -0.00599
Cl6 -0.00087 0.00005 0.00106
Cl7 0.00099 -0.00296 -0.00279
Cl8 0.00059 -0.00069 0.00193
Cl9 0.00024 0.00053 -0.00219
Cl10 0.00124 -0.00121 -0.00095
Cl11 -0.00015 0.00042 -0.00083
Cl12 0.00328 0.00715 -0.00254
Cl13 -0.00061 0.00108 -0.00047
Cl14 0.00039 -0.00099 0.00087
Cl15 0.00107 0.00120 -0.00010
Cl16 -0.00092 0.00007 0.00136
Cl17 0.01296 0.00104 -0.00098
Cl18 -0.00063 -0.00032 0.00180
Cl19 0.00131 0.00432 0.00037
Cl20 0.00006 -0.00047 0.00185
Cl21 -0.00014 0.00051 -0.00078
Cl22 -0.00055 -0.00128 -0.00014
Cl23 -0.00035 0.00149 -0.00044
Cl24 0.00147 -0.00104 0.00049
Cl25 -0.00042 0.00084 -0.00008
Cl26 0.00048 -0.00175 0.00015
Cl27 0.00300 0.00827 0.00482
Cl28 0.00092 0.00092 -0.00046
Cl29 0.01605 -0.00193 -0.00186
Cl30 -0.00028 -0.00028 0.00178
Cl31 0.00131 -0.00010 -0.00191
Cl32 -0.00062 -0.00010 0.00098
Cl33 0.00131 0.00018 -0.00141
Cl34 -0.00723 -0.00068 0.00373
Cl35 0.00002 0.00134 -0.00061
Cl36 0.00301 -0.01079 0.00364
Mn1 -0.00019 0.00176 0.00158
Mn2 0.00104 -0.00080 -0.00139
Mn3 0.00072 -0.00054 -0.00158
Mn4 -0.00104 0.00014 0.00141
Ni1 -0.00155 -0.00022 0.00022
Ni2 0.02380 0.00250 -0.01609
Ni3 -0.00143 0.00014 -0.00237
Ni4 -0.00438 -0.00068 -0.00026
Cu1 0.00071 -0.00065 -0.00076
Cu2 0.00374 0.00021 0.00154
Cu3 0.00030 -0.00069 0.00060
Cu4 -0.00077 -0.00057 0.00008
Zn1 0.00106 -0.00059 -0.00117
Zn2 -0.00278 0.00061 0.00112
Zn3 0.00086 -0.00071 -0.00126
Zn4 0.00297 0.00043 -0.00021
Zn5 0.02545 -0.00081 0.01911
Zn6 -0.00261 0.00343 0.00187

Cl5 moved by -0.01500 0.00000 0.00001
Cl1 -0.00041 0.00156 -0.00029
Cl2 0.00026 -0.00012 0.00048
Cl3 -0.00263 0.00697 0.00419
Cl4 -0.00125 0.00177 -0.00010
Cl5 0.08534 0.00035 0.00514
Cl6 -0.00046 -0.00007 0.00114
Cl7 -0.00036 0.00270 0.00031
Cl8 -0.00026 -0.00047 0.00207
Cl9 0.00046 0.00084 -0.00181
Cl10 -0.00124 -0.00057 0.00181
Cl11 0.00012 0.00051 -0.00050
Cl12 -0.00360 -0.00962 0.00393
Cl13 -0.00127 0.00045 -0.00101
Cl14 -0.00043 -0.00168 0.00067
Cl15 -0.00043 0.00125 -0.00027
Cl16 -0.00137 -0.00014 0.00130
Cl17 -0.01192 -0.00172 -0.00107
Cl18 -0.00066 -0.00037 0.00148
Cl19 -0.00184 -0.00393 -0.00430
Cl20 0.00012 -0.00054 0.00088
Cl21 -0.00010 0.00067 -0.00102
Cl22 0.00066 -0.00126 0.00075
Cl23 -0.00030 0.00128 -0.00066
Cl24 -0.00118 -0.00092 0.00021
Cl25 0.00027 0.00100 -0.00052
Cl26 0.00016 -0.00116 0.00069
Cl27 -0.00291 -0.00679 -0.00657
Cl28 -0.00067 -0.00118 0.00169
Cl29 -0.01671 0.00267 0.00012
Cl30 -0.00024 -0.00017 0.00208
Cl31 -0.00018 0.00018 -0.00178
Cl32 -0.00021 -0.00003 0.00180
Cl33 0.00083 -0.00032 -0.00152
Cl34 0.00659 -0.00106 -0.00150
Cl35 0.00000 0.00135 -0.00077
Cl36 -0.00223 0.00880 -0.00192
Mn1 -0.00099 -0.00087 0.00121
Mn2 -0.00024 -0.00071 -0.00137
Mn3 0.00187 -0.00052 -0.00083
Mn4 -0.00051 0.00073 0.00121
Ni1 0.00106 -0.00120 -0.00168
Ni2 -0.02287 -0.00119 0.01409
Ni3 0.00142 -0.00013 -0.00037
Ni4 0.00300 -0.00032 0.00156
Cu1 0.00090 -0.00066 -0.00100
Cu2 -0.00335 0.00125 0.00039
Cu3 0.00048 0.00088 0.00080
Cu4 -0.00045 -0.00052 -0.00044
Zn1 0.00084 0.00001 -0.00066
Zn2 0.00140 0.00449 0.00293
Zn3 0.00088 -0.00134 -0.00127
Zn4 -0.00250 0.00042 -0.00009
Zn5 -0.02389 0.00103 -0.01993
Zn6 0.00099 -0.00159 0.00032

Cl5 moved by -0.00478 0.01422 -0.00003
Cl1 -0.00046 0.00176 -0.00036
Cl2 0.00031 0.00073 0.00082
Cl3 -0.00616 0.00708 0.00647
Cl4 -0.00237 0.00265 -0.00100
Cl5 0.02676 -0.05527 0.00706
Cl6 -0.00058 0.00001 0.00112
Cl7 -0.00499 0.00594 0.00331
Cl8 0.00009 -0.00062 0.00226
Cl9 0.00020 0.00124 -0.00171
Cl10 -0.00075 -0.00227 0.00105
Cl11 -0.00007 0.00056 -0.00073
Cl12 0.00918 0.00344 -0.00638
Cl13 -0.00075 0.00110 -0.00061
Cl14 0.00014 -0.00092 0.00083
Cl15 0.00015 0.00108 -0.00028
Cl16 -0.00120 0.00006 0.00139
Cl17 -0.00365 -0.00209 -0.00114
Cl18 -0.00068 -0.00034 0.00170
Cl19 0.00394 0.00417 0.00137
Cl20 0.00005 -0.00035 0.00172
Cl21 -0.00027 0.00114 -0.00075
Cl22 0.00040 -0.00182 0.00038
Cl23 -0.00031 0.00141 -0.00066
Cl24 -0.00011 -0.00143 0.00040
Cl25 -0.00008 0.00144 -0.00015
Cl26 -0.00008 -0.00066 0.00057
Cl27 0.00409 0.00442 0.00332
Cl28 0.00091 0.00063 -0.00018
Cl29 -0.00532 -0.00055 -0.00066
Cl30 -0.00023 -0.00021 0.00209
Cl31 0.00027 0.00002 -0.00192
Cl32 -0.00032 0.00006 0.00189
Cl33 0.00124 0.00025 -0.00129
Cl34 0.00179 -0.00335 0.00108
Cl35 0.00000 0.00140 -0.00072
Cl36 -0.00770 0.01056 -0.00550
Mn1 -0.00057 -0.00221 0.00103
Mn2 0.00007 -0.00112 -0.00084
Mn3 0.00191 -0.00070 -0.00077
Mn4 -0.00069 -0.00018 0.00101
Ni1 0.00135 -0.00054 -0.00223
Ni2 -0.00333 0.00898 0.00107
Ni3 -0.00095 0.00044 -0.00239
Ni4 0.00044 0.00018 0.00102
Cu1 0.00063 -0.00068 -0.00103
Cu2 -0.00197 0.00983 0.00069
Cu3 0.00024 -0.00061 0.00036
Cu4 -0.00087 -0.00052 0.00004
Zn1 0.00097 -0.00045 -0.00100
Zn2 -0.00205 0.00375 0.00149
Zn3 0.00099 -0.00148 -0.00143
Zn4 -0.00028 -0.00010 -0.00238
Zn5 -0.01126 0.00345 -0.00994
Zn6 0.00195 0.00069 0.00052

Cl5 moved by 0.00478 -0.01422 0.00003
Cl1 0.00005 0.00079 -0.00101
Cl2 -0.00012 -0.00101 0.00030
Cl3 0.00606 -0.00604 -0.00820
Cl4 0.00218 -0.00367 0.00441
Cl5 -0.02758 0.05443 -0.01124
Cl6 -0.00076 -0.00003 0.00109
Cl7 0.00541 -0.00605 -0.00564
Cl8 0.00024 -0.00053 0.00175
Cl9 0.00050 0.00015 -0.00228
Cl10 0.00076 0.00053 -0.00017
Cl11 0.00004 0.00037 -0.00060
Cl12 -0.00928 -0.00594 0.00766
Cl13 -0.00112 0.00043 -0.00086
Cl14 -0.00018 -0.00175 0.00071
Cl15 0.00049 0.00138 -0.00009
Cl16 -0.00109 -0.00013 0.00127
Cl17 0.00433 0.00138 -0.00090
Cl18 -0.00060 -0.00035 0.00158
Cl19 -0.00442 -0.00380 -0.00528
Cl20 0.00013 -0.00065 0.00101
Cl21 0.00005 0.00003 -0.00106
Cl22 -0.00032 -0.00072 0.00021
Cl23 -0.00033 0.00135 -0.00044
Cl24 0.00040 -0.00055 0.00031
Cl25 -0.00007 0.00041 -0.00045
Cl26 0.00071 -0.00224 0.00027
Cl27 -0.00403 -0.00280 -0.00503
Cl28 -0.00067 -0.00087 0.00139
Cl29 0.00512 0.00121 -0.00113
Cl30 -0.00030 -0.00024 0.00178
Cl31 0.00086 0.00004 -0.00178
Cl32 -0.00052 -0.00018 0.00089
Cl33 0.00090 -0.00040 -0.00165
Cl34 -0.00244 0.00161 0.00115
Cl35 0.00002 0.00129 -0.00066
Cl36 0.00827 -0.01235 0.00705
Mn1 -0.00061 0.00307 0.00177
Mn2 0.00074 -0.00039 -0.00192
Mn3 0.00067 -0.00037 -0.00164
Mn4 -0.00084 0.00106 0.00161
Ni1 -0.00187 -0.00090 0.00078
Ni2 0.00270 -0.00774 -0.00134
Ni3 0.00094 -0.00043 -0.00035
Ni4 -0.00182 -0.00119 0.00022
Cu1 0.00098 -0.00063 -0.00073
Cu2 0.00239 -0.00711 0.00128
Cu3 0.00054 0.00081 0.00105
Cu4 -0.00034 -0.00057 -0.00040
Zn1 0.00091 -0.00013 -0.00084
Zn2 0.00065 0.00136 0.00254
Zn3 0.00075 -0.00057 -0.00111
Zn4 0.00077 0.00094 0.00207
Zn5 0.01431 -0.00351 0.01095
Zn6 -0.00355 0.00120 0.00168

Cl5 moved by -0.00432 -0.00625 0.01293
Cl1 -0.00042 0.00142 -0.00045
Cl2 0.00025 -0.00033 0.00019
Cl3 -0.00153 0.00476 0.00022
Cl4 0.00191 -0.00310 0.00380
Cl5 0.01868 0.03085 -0.08723
Cl6 -0.00080 0.00017 0.00299
Cl7 -0.00015 0.00169 -0.00129
Cl8 -0.00005 -0.00038 0.00218
Cl9 0.00020 0.00052 -0.00178
Cl10 -0.00156 -0.00013 0.00015
Cl11 -0.00002 0.00032 -0.00018
Cl12 -0.00787 -0.01186 0.00529
Cl13 -0.00095 0.00077 -0.00044
Cl14 -0.00010 -0.00158 0.00038
Cl15 0.00004 0.00122 -0.00032
Cl16 -0.00117 -0.00012 0.00130
Cl17 -0.00293 -0.00037 -0.00295
Cl18 -0.00050 -0.00019 0.00184
Cl19 0.00005 0.00085 -0.00296
Cl20 0.00049 -0.00004 0.00143
Cl21 0.00018 0.00037 -0.00078
Cl22 -0.00020 -0.00115 -0.00040
Cl23 -0.00023 0.00137 -0.00022
Cl24 -0.00032 -0.00073 0.00008
Cl25 0.00013 0.00099 -0.00018
Cl26 0.00029 -0.00171 0.00002
Cl27 0.00033 0.00131 -0.00267
Cl28 -0.00154 -0.00193 0.00246
Cl29 -0.00451 0.00155 -0.00235
Cl30 -0.00045 -0.00013 0.00209
Cl31 0.00032 0.00006 -0.00186
Cl32 -0.00071 0.00053 0.00169
Cl33 0.00095 -0.00038 -0.00118
Cl34 -0.00088 0.00196 0.02046
Cl35 0.00000 0.00132 -0.00048
Cl36 0.00542 -0.00798 0.00262
Mn1 -0.00074 0.00068 0.00177
Mn2 0.00056 -0.00017 -0.00280
Mn3 0.00062 -0.00074 -0.00196
Mn4 -0.00053 0.00123 0.00147
Ni1 0.00035 -0.00120 -0.00090
Ni2 -0.02450 -0.00488 0.03279
Ni3 0.00029 -0.00018 -0.00101
Ni4 0.00065 -0.00045 0.00211
Cu1 0.00147 -0.00076 -0.00151
Cu2 -0.00011 -0.00904 0.00287
Cu3 0.00019 -0.00001 0.00095
Cu4 -0.00002 -0.00059 -0.00114
Zn1 0.00037 -0.00069 -0.00158
Zn2 0.00031 0.00278 0.00395
Zn3 0.00093 -0.00143 -0.00181
Zn4 -0.00067 -0.00244 0.00023
Zn5 0.01937 -0.00183 0.02256
Zn6 -0.00090 -0.00019 0.00252

Cl5 moved by 0.00432 0.00625 -0.01293
Cl1 -0.00001 0.00113 -0.00091
Cl2 -0.00006 0.00006 0.00092
Cl3 0.00121 -0.00357 -0.00169
Cl4 -0.00213 0.00209 -0.00045
Cl5 -0.02117 -0.03049 0.08535
Cl6 -0.00054 -0.00017 -0.00070
Cl7 0.00078 -0.00199 -0.00123
Cl8 0.00039 -0.00077 0.00183
Cl9 0.00050 0.00085 -0.00221
Cl10 0.00157 -0.00166 0.00077
Cl11 0.00000 0.00061 -0.00114
Cl12 0.00778 0.00958 -0.00400
Cl13 -0.00092 0.00077 -0.00102
Cl14 0.00006 -0.00109 0.00115
Cl15 0.00060 0.00123 -0.00005
Cl16 -0.00112 0.00005 0.00136
Cl17 0.00357 -0.00035 0.00093
Cl18 -0.00078 -0.00050 0.00144
Cl19 -0.00059 -0.00054 -0.00102
Cl20 -0.00032 -0.00097 0.00130
Cl21 -0.00041 0.00080 -0.00103
Cl22 0.00027 -0.00139 0.00100
Cl23 -0.00041 0.00139 -0.00088
Cl24 0.00061 -0.00125 0.00063
Cl25 -0.00028 0.00086 -0.00041
Cl26 0.00034 -0.00120 0.00082
Cl27 -0.00020 0.00035 0.00103
Cl28 0.00172 0.00161 -0.00119
Cl29 0.00437 -0.00087 0.00052
Cl30 -0.00008 -0.00031 0.00176
Cl31 0.00081 -0.00001 -0.00184
Cl32 -0.00013 -0.00066 0.00109
Cl33 0.00119 0.00023 -0.00176
Cl34 0.00026 -0.00377 -0.01889
Cl35 0.00002 0.00137 -0.00090
Cl36 -0.00473 0.00596 -0.00089
Mn1 -0.00043 0.00023 0.00103
Mn2 0.00023 -0.00132 0.00001
Mn3 0.00196 -0.00033 -0.00046
Mn4 -0.00102 -0.00032 0.00116
Ni1 -0.00084 -0.00022 -0.00058
Ni2 0.02603 0.00605 -0.03507
Ni3 -0.00030 0.00019 -0.00174
Ni4 -0.00203 -0.00056 -0.00088
Cu1 0.00017 -0.00056 -0.00026
Cu2 0.00046 0.01072 -0.00078
Cu3 0.00060 0.00021 0.00046
Cu4 -0.00118 -0.00052 0.00076
Zn1 0.00150 0.00011 -0.00027
Zn2 -0.00170 0.00236 0.00011
Zn3 0.00081 -0.00062 -0.00074
Zn4 0.00115 0.00331 -0.00057
Zn5 -0.01687 0.00182 -0.02159
Zn6 -0.00073 0.00208 -0.00032

Cl6 moved by 0.01500 0.00000 -0.00001
Cl1 -0.00310 0.00074 0.00080
Cl2 0.00020 -0.00028 0.00035
Cl3 0.00006 0.00056 -0.00089
Cl4 0.00118 -0.00373 -0.00038
Cl5 -0.00059 0.00029 -0.00235
Cl6 -0.07300 0.00221 0.00397
Cl7 0.00073 -0.00124 -0.00038
Cl8 0.00103 -0.00595 -0.00095
Cl9 -0.00004 0.00043 -0.00196
Cl10 0.00010 -0.00117 0.00018
Cl11 0.00319 0.00841 -0.00249
Cl12 -0.00012 -0.00126 0.00052
Cl13 -0.01194 0.00097 -0.00028
Cl14 0.00023 -0.00105 0.00079
Cl15 0.00017 0.00113 -0.00045
Cl16 -0.00023 0.00006 0.00136
Cl17 0.00037 -0.00037 -0.00116
Cl18 0.01342 -0.00088 0.00095
Cl19 0.00059 0.00139 -0.00331
Cl20 0.00262 0.00594 0.00616
Cl21 0.00019 0.00025 -0.00120
Cl22 -0.00016 -0.00152 0.00046
Cl23 0.00468 -0.00955 0.00376
Cl24 0.00013 -0.00099 0.00050
Cl25 -0.00048 0.00104 -0.00014
Cl26 0.00020 -0.00153 0.00049
Cl27 -0.00025 0.00056 -0.00049
Cl28 0.00103 0.00263 0.00218
Cl29 -0.00013 0.00029 -0.00073
Cl30 0.02059 0.00030 0.00425
Cl31 0.00078 0.00009 -0.00171
Cl32 0.00047 -0.00021 0.00129
Cl33 0.00140 0.00018 -0.00139
Cl34 0.00004 -0.00052 0.00117
Cl35 0.00132 0.00145 -0.00080
Cl36 0.00032 -0.00103 0.00092
Mn1 -0.00031 0.00182 0.00151
Mn2 0.00544 -0.00030 -0.00105
Mn3 -0.00160 0.00129 0.00000
Mn4 -0.00063 -0.00041 0.00125
Ni1 -0.00106 -0.00066 -0.00013
Ni2 -0.00042 0.00057 0.00004
Ni3 0.00207 0.00078 -0.00130
Ni4 -0.00074 -0.00017 0.00060
Cu1 0.02565 -0.00032 -0.01711
Cu2 0.00060 0.00068 0.00112
Cu3 0.00000 -0.00025 0.00081
Cu4 -0.00261 -0.00224 -0.00102
Zn1 0.01383 -0.00097 0.00507
Zn2 -0.00093 0.00233 0.00226
Zn3 -0.00385 -0.00117 -0.00106
Zn4 -0.00111 0.00020 -0.00126
Zn5 0.00171 0.00004 0.00039
Zn6 -0.00104 0.00111 0.00083

Cl6 moved by -0.01500 0.00000 0.00001
Cl1 0.00255 0.00183 -0.00201
Cl2 -0.00001 0.00001 0.00078
Cl3 -0.00034 0.00063 -0.00062
Cl4 -0.00147 0.00276 0.00366
Cl5 -0.00018 0.00025 -0.00193
Cl6 0.07242 -0.00254 -0.00456
Cl7 -0.00013 0.00098 -0.00212
Cl8 -0.00068 0.00470 0.00491
Cl9 0.00074 0.00096 -0.00202
Cl10 -0.00008 -0.00061 0.00070
Cl11 -0.00320 -0.00745 0.00120
Cl12 -0.00017 -0.00129 0.00089
Cl13 0.01012 0.00055 -0.00132
Cl14 -0.00026 -0.00162 0.00075
Cl15 0.00048 0.00133 0.00007
Cl16 -0.00205 -0.00014 0.00131
Cl17 0.00032 -0.00034 -0.00088
Cl18 -0.01431 0.00017 0.00229
Cl19 -0.00109 -0.00101 -0.00067
Cl20 -0.00243 -0.00685 -0.00338
Cl21 -0.00043 0.00093 -0.00061
Cl22 0.00022 -0.00102 0.00013
Cl23 -0.00533 0.01214 -0.00481
Cl24 0.00016 -0.00099 0.00021
Cl25 0.00029 0.00080 -0.00047
Cl26 0.00043 -0.00137 0.00036
Cl27 0.00034 0.00103 -0.00119
Cl28 -0.00076 -0.00289 -0.00097
Cl29 -0.00006 0.00039 -0.00104
Cl30 -0.02168 -0.00071 -0.00038
Cl31 0.00036 -0.00002 -0.00199
Cl32 -0.00130 0.00009 0.00149
Cl33 0.00075 -0.00032 -0.00155
Cl34 -0.00066 -0.00123 0.00090
Cl35 -0.00129 0.00122 -0.00059
Cl36 0.00043 -0.00106 0.00082
Mn1 -0.00085 -0.00093 0.00127
Mn2 -0.00460 -0.00107 -0.00171
Mn3 0.00419 -0.00232 -0.00240
Mn4 -0.00092 0.00127 0.00135
Ni1 0.00053 -0.00081 -0.00132
Ni2 -0.00024 0.00063 -0.00035
Ni3 -0.00204 -0.00076 -0.00143
Ni4 -0.00064 -0.00084 0.00064
Cu1 -0.02564 -0.00079 0.01695
Cu2 -0.00022 0.00080 0.00081
Cu3 0.00077 0.00043 0.00058
Cu4 0.00136 0.00114 0.00064
Zn1 -0.01091 0.00047 -0.00574
Zn2 -0.00048 0.00278 0.00180
Zn3 0.00559 -0.00088 -0.00150
Zn4 0.00158 0.00068 0.00094
Zn5 0.00137 0.00011 0.00069
Zn6 -0.00057 0.00077 0.00136

Cl6 moved by -0.00478 0.01422 -0.00003
Cl1 0.00130 -0.00006 -0.00183
Cl2 -0.00007 0.00026 0.00083
Cl3 -0.00029 0.00060 -0.00055
Cl4 -0.00422 0.00384 0.00539
Cl5 -0.00026 0.00030 -0.00186
Cl6 0.02478 -0.06133 0.00443
Cl7 -0.00091 0.00180 -0.00279
Cl8 -0.00284 0.00634 0.00659
Cl9 0.00039 0.00250 -0.00142
Cl10 -0.00024 -0.00036 0.00074
Cl11 0.00613 0.00342 -0.00434
Cl12 -0.00015 -0.00123 0.00074
Cl13 0.00345 -0.00160 0.00264
Cl14 0.00003 -0.00101 0.00100
Cl15 0.00026 0.00149 0.00032
Cl16 -0.00120 -0.00018 0.00139
Cl17 0.00033 -0.00034 -0.00089
Cl18 -0.00434 -0.00157 0.00159
Cl19 0.00053 0.00090 -0.00276
Cl20 0.00378 0.00313 0.00485
Cl21 -0.00048 0.00117 -0.00075
Cl22 0.00007 -0.00063 0.00048
Cl23 -0.01057 0.01064 -0.00801
Cl24 0.00016 -0.00089 0.00028
Cl25 0.00020 0.00016 -0.00049
Cl26 0.00026 -0.00093 0.00066
Cl27 0.00024 0.00113 -0.00036
Cl28 0.00337 0.00241 0.00288
Cl29 -0.00011 0.00041 -0.00087
Cl30 -0.00975 -0.00232 -0.00008
Cl31 0.00051 0.00030 -0.00188
Cl32 -0.00065 0.00001 0.00146
Cl33 0.00127 0.00025 -0.00145
Cl34 -0.00008 -0.00035 0.00128
Cl35 -0.00044 0.00053 -0.00065
Cl36 0.00041 -0.00099 0.00083
Mn1 -0.00021 -0.00183 0.00080
Mn2 -0.00200 0.02351 -0.00218
Mn3 0.00417 -0.00054 -0.00218
Mn4 -0.00126 -0.00081 0.00069
Ni1 0.00123 -0.00059 -0.00211
Ni2 -0.00038 0.00057 -0.00039
Ni3 -0.00067 -0.00135 -0.00346
Ni4 -0.00049 -0.00105 0.00046
Cu1 -0.00505 0.00492 0.00412
Cu2 -0.00003 0.00063 0.00120
Cu3 0.00052 -0.00021 0.00042
Cu4 -0.00174 0.00096 -0.00051
Zn1 -0.00719 0.00456 -0.00508
Zn2 -0.00092 0.00257 0.00217
Zn3 0.00300 -0.00014 -0.00179
Zn4 -0.00086 0.00063 -0.00133
Zn5 0.00136 -0.00025 0.00030
Zn6 -0.00037 0.00062 0.00144

Cl6 moved by 0.00478 -0.01422 0.00003
Cl1 -0.00182 0.00259 0.00056
Cl2 0.00027 -0.00052 0.00029
Cl3 0.00000 0.00058 -0.00096
Cl4 0.00403 -0.00486 -0.00217
Cl5 -0.00051 0.00024 -0.00243
Cl6 -0.02602 0.06380 -0.00238
Cl7 0.00146 -0.00201 0.00023
Cl8 0.00310 -0.00744 -0.00250
Cl9 0.00031 -0.00111 -0.00257
Cl10 0.00025 -0.00142 0.00015
Cl11 -0.00623 -0.00247 0.00306
Cl12 -0.00014 -0.00131 0.00068
Cl13 -0.00529 0.00310 -0.00432
Cl14 -0.00007 -0.00165 0.00053
Cl15 0.00039 0.00097 -0.00069
Cl16 -0.00109 0.00012 0.00128
Cl17 0.00036 -0.00036 -0.00114
Cl18 0.00303 0.00090 0.00170
Cl19 -0.00103 -0.00056 -0.00119
Cl20 -0.00356 -0.00417 -0.00210
Cl21 0.00025 0.00001 -0.00105
Cl22 0.00000 -0.00191 0.00011
Cl23 0.01016 -0.00808 0.00712
Cl24 0.00013 -0.00109 0.00043
Cl25 -0.00035 0.00169 -0.00011
Cl26 0.00038 -0.00196 0.00019
Cl27 -0.00015 0.00045 -0.00133
Cl28 -0.00315 -0.00266 -0.00170
Cl29 -0.00008 0.00027 -0.00091
Cl30 0.00924 0.00184 0.00396
Cl31 0.00062 -0.00024 -0.00181
Cl32 -0.00018 -0.00014 0.00132
Cl33 0.00087 -0.00039 -0.00149
Cl34 -0.00055 -0.00141 0.00078
Cl35 0.00046 0.00216 -0.00074
Cl36 0.00035 -0.00109 0.00091
Mn1 -0.00096 0.00272 0.00198
Mn2 0.00276 -0.02741 -0.00067
Mn3 -0.00159 -0.00054 -0.00022
Mn4 -0.00028 0.00169 0.00192
Ni1 -0.00173 -0.00084 0.00065
Ni2 -0.00029 0.00063 0.00008
Ni3 0.00067 0.00139 0.00073
Ni4 -0.00089 0.00004 0.00078
Cu1 0.00650 -0.00621 -0.00583
Cu2 0.00040 0.00084 0.00073
Cu3 0.00026 0.00040 0.00098
Cu4 0.00051 -0.00206 0.00014
Zn1 0.00911 -0.00504 0.00330
Zn2 -0.00048 0.00254 0.00188
Zn3 -0.00125 -0.00191 -0.00072
Zn4 0.00134 0.00025 0.00103
Zn5 0.00173 0.00041 0.00079
Zn6 -0.00124 0.00126 0.00075

Cl6 moved by -0.00432 -0.00625 0.01293
Cl1 0.00134 0.00218 -0.00311
Cl2 -0.00017 -0.00015 0.00069
Cl3 -0.00024 0.00066 -0.00060
Cl4 -0.00150 0.00219 0.00217
Cl5 -0.00038 0.00025 -0.00038
Cl6 0.02374 0.03048 -0.07620
Cl7 0.00137 -0.00160 -0.00003
Cl8 -0.00022 0.00223 0.00260
Cl9 0.00053 0.00061 -0.00237
Cl10 -0.00012 -0.00086 0.00063
Cl11 -0.00614 -0.00889 0.00136
Cl12 -0.00027 -0.00130 0.00104
Cl13 0.00084 0.00468 0.02093
Cl14 -0.00022 -0.00162 0.00105
Cl15 0.00018 0.00153 -0.00005
Cl16 -0.00159 -0.00015 0.00118
Cl17 0.00020 -0.00030 -0.00082
Cl18 -0.00520 0.00028 0.00059
Cl19 -0.00193 -0.00180 0.00008
Cl20 -0.00019 -0.00079 -0.00040
Cl21 -0.00024 0.00051 -0.00116
Cl22 0.00021 -0.00119 0.00043
Cl23 0.00559 -0.00462 0.00117
Cl24 0.00018 -0.00101 0.00051
Cl25 -0.00021 0.00109 -0.00078
Cl26 0.00060 -0.00155 0.00052
Cl27 0.00042 0.00108 -0.00087
Cl28 0.00087 0.00053 -0.00001
Cl29 0.00004 0.00044 -0.00082
Cl30 -0.00731 -0.00032 -0.00280
Cl31 0.00051 0.00004 -0.00188
Cl32 -0.00073 -0.00013 0.00131
Cl33 0.00097 -0.00019 -0.00170
Cl34 -0.00044 -0.00102 0.00137
Cl35 -0.00042 0.00169 -0.00077
Cl36 0.00050 -0.00100 0.00108
Mn1 -0.00070 0.00001 0.00168
Mn2 -0.00057 -0.01980 0.00128
Mn3 0.00187 -0.00154 0.00029
Mn4 -0.00089 0.00029 0.00154
Ni1 -0.00001 -0.00058 -0.00064
Ni2 0.00018 0.00061 -0.00075
Ni3 -0.00086 -0.00172 -0.00097
Ni4 -0.00063 -0.00070 0.00023
Cu1 -0.02544 -0.00142 0.03554
Cu2 0.00017 0.00112 0.00010
Cu3 0.00070 0.00062 0.00083
Cu4 0.00025 -0.00013 0.00163
Zn1 0.01267 -0.00111 0.01380
Zn2 0.00001 0.00269 0.00131
Zn3 0.00258 -0.00124 -0.00065
Zn4 0.00059 0.00042 0.00032
Zn5 0.00093 -0.00020 -0.00010
Zn6 -0.00143 0.00069 0.00062

Cl6 moved by 0.00432 0.00625 -0.01293
Cl1 -0.00187 0.00040 0.00180
Cl2 0.00037 -0.00011 0.00044
Cl3 -0.00005 0.00052 -0.00091
Cl4 0.00120 -0.00313 0.00117
Cl5 -0.00039 0.00028 -0.00399
Cl6 -0.02346 -0.03077 0.07643
Cl7 -0.00080 0.00137 -0.00250
Cl8 0.00057 -0.00347 0.00137
Cl9 0.00016 0.00079 -0.00161
Cl10 0.00014 -0.00092 0.00025
Cl11 0.00598 0.00966 -0.00263
Cl12 -0.00001 -0.00125 0.00036
Cl13 -0.00269 -0.00303 -0.02188
Cl14 0.00018 -0.00104 0.00048
Cl15 0.00047 0.00093 -0.00032
Cl16 -0.00069 0.00008 0.00149
Cl17 0.00049 -0.00041 -0.00121
Cl18 0.00389 -0.00098 0.00273
Cl19 0.00149 0.00224 -0.00411
Cl20 0.00033 -0.00029 0.00310
Cl21 0.00001 0.00068 -0.00064
Cl22 -0.00014 -0.00135 0.00016
Cl23 -0.00618 0.00735 -0.00228
Cl24 0.00011 -0.00097 0.00019
Cl25 0.00004 0.00075 0.00019
Cl26 0.00003 -0.00134 0.00033
Cl27 -0.00033 0.00050 -0.00082
Cl28 -0.00059 -0.00075 0.00125
Cl29 -0.00024 0.00025 -0.00097
Cl30 0.00683 -0.00013 0.00659
Cl31 0.00063 0.00003 -0.00181
Cl32 -0.00010 0.00001 0.00147
Cl33 0.00118 0.00005 -0.00124
Cl34 -0.00019 -0.00074 0.00068
Cl35 0.00044 0.00100 -0.00062
Cl36 0.00026 -0.00108 0.00067
Mn1 -0.00046 0.00086 0.00110
Mn2 0.00144 0.01802 -0.00430
Mn3 0.00073 0.00046 -0.00272
Mn4 -0.00067 0.00057 0.00106
Ni1 -0.00051 -0.00086 -0.00081
Ni2 -0.00085 0.00060 0.00046
Ni3 0.00086 0.00176 -0.00174
Ni4 -0.00075 -0.00031 0.00102
Cu1 0.02513 0.00053 -0.03553
Cu2 0.00021 0.00035 0.00185
Cu3 0.00008 -0.00044 0.00056
Cu4 -0.00148 -0.00097 -0.00200
Zn1 -0.01045 0.00068 -0.01561
Zn2 -0.00143 0.00242 0.00276
Zn3 -0.00082 -0.00081 -0.00187
Zn4 -0.00010 0.00046 -0.00061
Zn5 0.00217 0.00036 0.00120
Zn6 -0.00016 0.00118 0.00158

Cl7 moved by 0.01500 0.00000 -0.00001
Cl1 -0.00019 0.00129 -0.00087
Cl2 0.00330 0.00784 -0.00126
Cl3 -0.00008 0.00031 -0.00104
Cl4 -0.00053 -0.00072 0.00169
Cl5 0.00029 -0.00497 -0.00499
Cl6 -0.00023 -0.00112 0.00198
Cl7 -0.07153 0.00242 0.00483
Cl8 -0.00001 -0.00054 0.00182
Cl9 0.00167 -0.00252 -0.00399
Cl10 0.00028 -0.00095 0.00037
Cl11 0.00009 0.00032 -0.00088
Cl12 -0.00271 -0.00167 0.00188
Cl13 -0.00099 0.00080 -0.00068
Cl14 0.00128 -0.00124 0.00067
Cl15 0.00059 0.00154 -0.00006
Cl16 -0.00082 0.00021 0.00142
Cl17 0.00114 -0.00051 -0.00110
Cl18 -0.00043 -0.00029 0.00178
Cl19 0.02087 0.00047 0.00016
Cl20 0.00008 -0.00056 0.00152
Cl21 0.00078 0.00337 0.00069
Cl22 -0.00006 -0.00144 0.00069
Cl23 -0.00044 0.00130 -0.00048
Cl24 -0.00027 -0.00086 0.00049
Cl25 -0.00010 0.00094 -0.00017
Cl26 0.00518 -0.01180 0.00459
Cl27 -0.00023 0.00055 -0.00064
Cl28 0.00043 -0.00045 0.00031
Cl29 0.00208 0.00628 0.00365
Cl30 0.00059 0.00098 0.00061
Cl31 0.01426 -0.00049 -0.00249
Cl32 -0.00036 -0.00008 0.00123
Cl33 0.00197 0.00002 -0.00145
Cl34 -0.00039 -0.00100 0.00067
Cl35 0.00025 0.00164 -0.00066
Cl36 -0.01076 -0.00090 0.00183
Mn1 0.00440 0.00073 0.00168
Mn2 0.00066 0.00061 -0.00127
Mn3 0.00144 -0.00137 -0.00126
Mn4 -0.00362 0.00223 0.00247
Ni1 -0.00035 -0.00076 -0.00053
Ni2 -0.00116 0.00076 0.00042
Ni3 0.00015 -0.00009 -0.00151
Ni4 -0.00182 -0.00059 -0.00022
Cu1 0.00121 -0.00074 -0.00072
Cu2 0.02621 0.00073 -0.01660
Cu3 -0.00159 -0.00154 -0.00015
Cu4 -0.00099 -0.00089 -0.00007
Zn1 0.00072 -0.00012 -0.00118
Zn2 -0.00541 0.00241 0.00219
Zn3 0.00064 -0.00124 -0.00104
Zn4 0.00022 0.00083 -0.00019
Zn5 0.00394 0.00074 0.00049
Zn6 0.01032 0.00015 0.00539

Cl7 moved by -0.01500 0.00000 0.00001
Cl1 -0.00024 0.00126 -0.00049
Cl2 -0.00313 -0.00813 0.00235
Cl3 -0.00021 0.00086 -0.00047
Cl4 0.00025 -0.00022 0.00161
Cl5 -0.00106 0.00557 0.00073
Cl6 -0.00110 0.00108 0.00024
Cl7 0.07136 -0.00241 -0.00458
Cl8 0.00035 -0.00063 0.00217
Cl9 -0.00096 0.00394 0.00001
Cl10 -0.00027 -0.00084 0.00052
Cl11 -0.00012 0.00061 -0.00045
Cl12 0.00253 -0.00090 -0.00059
Cl13 -0.00089 0.00074 -0.00079
Cl14 -0.00133 -0.00140 0.00087
Cl15 0.00005 0.00091 -0.00032
Cl16 -0.00148 -0.00029 0.00124
Cl17 -0.00045 -0.00022 -0.00094
Cl18 -0.00086 -0.00040 0.00150
Cl19 -0.02081 -0.00015 -0.00411
Cl20 0.00009 -0.00045 0.00120
Cl21 -0.00103 -0.00217 -0.00249
Cl22 0.00013 -0.00110 -0.00010
Cl23 -0.00021 0.00146 -0.00062
Cl24 0.00059 -0.00112 0.00023
Cl25 -0.00005 0.00091 -0.00043
Cl26 -0.00454 0.00908 -0.00380
Cl27 0.00033 0.00103 -0.00104
Cl28 -0.00018 0.00021 0.00089
Cl29 -0.00229 -0.00570 -0.00548
Cl30 -0.00112 -0.00147 0.00328
Cl31 -0.01352 0.00057 -0.00117
Cl32 -0.00048 -0.00005 0.00155
Cl33 0.00016 -0.00015 -0.00149
Cl34 -0.00024 -0.00076 0.00140
Cl35 -0.00024 0.00106 -0.00072
Cl36 0.01146 -0.00117 0.00005
Mn1 -0.00562 0.00001 0.00111
Mn2 0.00013 -0.00211 -0.00148
Mn3 0.00116 0.00032 -0.00113
Mn4 0.00207 -0.00138 0.00014
Ni1 -0.00016 -0.00065 -0.00093
Ni2 0.00052 0.00048 -0.00075
Ni3 -0.00015 0.00011 -0.00123
Ni4 0.00044 -0.00042 0.00147
Cu1 0.00040 -0.00058 -0.00104
Cu2 -0.02423 0.00057 0.01694
Cu3 0.00241 0.00173 0.00156
Cu4 -0.00023 -0.00020 -0.00028
Zn1 0.00117 -0.00045 -0.00066
Zn2 0.00400 0.00270 0.00189
Zn3 0.00111 -0.00081 -0.00149
Zn4 0.00026 0.00005 -0.00013
Zn5 -0.00089 -0.00059 0.00058
Zn6 -0.01292 0.00166 -0.00433

Cl7 moved by -0.00478 0.01422 -0.00003
Cl1 -0.00022 0.00131 -0.00065
Cl2 0.00624 0.00275 -0.00315
Cl3 -0.00038 0.00114 -0.00046
Cl4 -0.00010 0.00133 0.00222
Cl5 -0.00323 0.00700 0.00231
Cl6 -0.00183 0.00186 -0.00038
Cl7 0.02529 -0.06363 0.00289
Cl8 0.00026 -0.00057 0.00225
Cl9 -0.00383 0.00509 0.00184
Cl10 -0.00005 -0.00087 0.00070
Cl11 -0.00018 0.00086 -0.00039
Cl12 0.00114 -0.00266 -0.00028
Cl13 -0.00092 0.00080 -0.00078
Cl14 -0.00047 -0.00215 0.00081
Cl15 0.00050 0.00163 0.00001
Cl16 -0.00094 0.00029 0.00135
Cl17 0.00009 -0.00028 -0.00098
Cl18 -0.00070 -0.00007 0.00161
Cl19 -0.00952 -0.00174 -0.00381
Cl20 0.00007 -0.00045 0.00138
Cl21 0.00318 0.00316 0.00139
Cl22 0.00012 -0.00094 0.00067
Cl23 -0.00039 0.00191 -0.00032
Cl24 0.00039 -0.00165 0.00015
Cl25 -0.00005 0.00101 -0.00035
Cl26 -0.00997 0.00772 -0.00712
Cl27 0.00011 0.00146 -0.00068
Cl28 -0.00023 0.00046 0.00074
Cl29 0.00336 0.00370 0.00235
Cl30 0.00053 0.00052 0.00113
Cl31 -0.00309 -0.00121 -0.00189
Cl32 -0.00044 -0.00005 0.00152
Cl33 0.00103 -0.00021 -0.00141
Cl34 -0.00037 -0.00058 0.00160
Cl35 0.00007 0.00168 -0.00047
Cl36 0.00460 -0.00363 0.00400
Mn1 -0.00291 0.02734 0.00073
Mn2 0.00078 -0.00303 -0.00197
Mn3 0.00081 -0.00179 -0.00181
Mn4 0.00208 0.00046 0.00036
Ni1 -0.00030 -0.00077 -0.00096
Ni2 0.00111 0.00065 -0.00152
Ni3 -0.00012 -0.00020 -0.00153
Ni4 -0.00162 -0.00024 -0.00043
Cu1 0.00060 -0.00075 -0.00063
Cu2 -0.00495 0.00658 0.00541
Cu3 -0.00073 0.00156 0.00040
Cu4 -0.00049 -0.00087 -0.00046
Zn1 0.00139 -0.00060 -0.00057
Zn2 0.00140 0.00344 0.00156
Zn3 0.00063 -0.00101 -0.00112
Zn4 0.00041 -0.00018 -0.00031
Zn5 0.00074 -0.00137 -0.00175
Zn6 -0.00894 0.00581 -0.00319

Cl7 moved by 0.00478 -0.01422 0.00003
Cl1 -0.00021 0.00124 -0.00071
Cl2 -0.00599 -0.00304 0.00423
Cl3 0.00010 0.00004 -0.00106
Cl4 -0.00018 -0.00227 0.00108
Cl5 0.00255 -0.00654 -0.00670
Cl6 0.00055 -0.00195 0.00265
Cl7 -0.02477 0.06085 -0.00525
Cl8 0.00007 -0.00060 0.00175
Cl9 0.00444 -0.00361 -0.00574
Cl10 0.00007 -0.00091 0.00019
Cl11 0.00014 0.00007 -0.00094
Cl12 -0.00134 0.00013 0.00161
Cl13 -0.00096 0.00073 -0.00069
Cl14 0.00043 -0.00052 0.00073
Cl15 0.00014 0.00083 -0.00038
Cl16 -0.00135 -0.00036 0.00131
Cl17 0.00060 -0.00043 -0.00105
Cl18 -0.00059 -0.00062 0.00167
Cl19 0.00899 0.00211 -0.00015
Cl20 0.00010 -0.00057 0.00135
Cl21 -0.00338 -0.00197 -0.00318
Cl22 -0.00005 -0.00159 -0.00008
Cl23 -0.00025 0.00086 -0.00078
Cl24 -0.00010 -0.00033 0.00055
Cl25 -0.00010 0.00083 -0.00024
Cl26 0.01038 -0.01042 0.00776
Cl27 -0.00001 0.00013 -0.00100
Cl28 0.00049 -0.00069 0.00046
Cl29 -0.00360 -0.00299 -0.00415
Cl30 -0.00107 -0.00097 0.00274
Cl31 0.00426 0.00126 -0.00181
Cl32 -0.00040 -0.00008 0.00126
Cl33 0.00111 0.00007 -0.00153
Cl34 -0.00027 -0.00117 0.00047
Cl35 -0.00005 0.00102 -0.00091
Cl36 -0.00388 0.00158 -0.00204
Mn1 0.00178 -0.02405 0.00215
Mn2 0.00002 0.00152 -0.00079
Mn3 0.00177 0.00073 -0.00059
Mn4 -0.00361 0.00043 0.00225
Ni1 -0.00021 -0.00064 -0.00050
Ni2 -0.00178 0.00057 0.00121
Ni3 0.00012 0.00022 -0.00122
Ni4 0.00023 -0.00078 0.00166
Cu1 0.00102 -0.00056 -0.00113
Cu2 0.00548 -0.00512 -0.00351
Cu3 0.00152 -0.00136 0.00100
Cu4 -0.00072 -0.00023 0.00010
Zn1 0.00050 0.00002 -0.00127
Zn2 -0.00282 0.00167 0.00246
Zn3 0.00110 -0.00103 -0.00142
Zn4 0.00007 0.00106 0.00000
Zn5 0.00235 0.00150 0.00282
Zn6 0.00729 -0.00403 0.00532

Cl7 moved by -0.00432 -0.00625 0.01293
Cl1 -0.00035 0.00124 -0.00033
Cl2 -0.00586 -0.00932 0.00249
Cl3 -0.00027 0.00061 -0.00055
Cl4 0.00005 -0.00056 0.00125
Cl5 -0.00074 0.00320 -0.00162
Cl6 0.00044 -0.00152 0.00236
Cl7 0.02310 0.03117 -0.07723
Cl8 0.00012 -0.00063 0.00377
Cl9 -0.00098 0.00336 -0.00152
Cl10 -0.00013 -0.00082 0.00057
Cl11 -0.00029 0.00044 -0.00054
Cl12 0.00145 -0.00053 -0.00170
Cl13 -0.00084 0.00081 -0.00054
Cl14 -0.00046 -0.00098 0.00069
Cl15 0.00024 0.00112 0.00011
Cl16 -0.00126 -0.00016 0.00110
Cl17 0.00007 -0.00042 -0.00110
Cl18 -0.00071 -0.00034 0.00159
Cl19 -0.00731 0.00020 -0.00658
Cl20 0.00022 -0.00042 0.00143
Cl21 0.00060 0.00122 -0.00155
Cl22 0.00034 -0.00097 0.00028
Cl23 -0.00003 0.00127 -0.00046
Cl24 0.00005 -0.00084 -0.00012
Cl25 -0.00003 0.00085 -0.00013
Cl26 0.00601 -0.00719 0.00213
Cl27 0.00029 0.00077 -0.00070
Cl28 0.00000 -0.00020 0.00035
Cl29 -0.00026 0.00018 -0.00259
Cl30 -0.00203 -0.00232 0.00409
Cl31 -0.00389 0.00065 -0.00299
Cl32 -0.00059 0.00000 0.00161
Cl33 0.00062 -0.00019 -0.00163
Cl34 -0.00051 -0.00051 0.00124
Cl35 -0.00020 0.00104 -0.00040
Cl36 0.00203 0.00249 0.02273
Mn1 -0.00167 -0.01842 0.00431
Mn2 0.00027 -0.00117 -0.00108
Mn3 0.00118 -0.00067 -0.00095
Mn4 -0.00020 -0.00054 0.00280
Ni1 0.00026 -0.00069 -0.00135
Ni2 -0.00006 0.00070 -0.00009
Ni3 -0.00055 -0.00023 -0.00188
Ni4 -0.00035 -0.00057 0.00101
Cu1 0.00079 -0.00025 -0.00179
Cu2 -0.02381 -0.00065 0.03554
Cu3 0.00128 0.00050 0.00252
Cu4 -0.00028 0.00000 -0.00004
Zn1 0.00029 -0.00052 -0.00140
Zn2 0.00099 0.00235 0.00265
Zn3 0.00160 -0.00088 -0.00200
Zn4 0.00027 0.00023 -0.00061
Zn5 0.00062 -0.00171 0.00103
Zn6 0.01045 -0.00017 0.01578

Cl7 moved by 0.00432 0.00625 -0.01293
Cl1 -0.00008 0.00130 -0.00103
Cl2 0.00617 0.00922 -0.00143
Cl3 -0.00002 0.00056 -0.00096
Cl4 -0.00033 -0.00038 0.00203
Cl5 -0.00004 -0.00259 -0.00265
Cl6 -0.00174 0.00145 -0.00011
Cl7 -0.02410 -0.03121 0.07677
Cl8 0.00021 -0.00054 0.00030
Cl9 0.00170 -0.00197 -0.00251
Cl10 0.00015 -0.00097 0.00033
Cl11 0.00026 0.00049 -0.00080
Cl12 -0.00165 -0.00205 0.00308
Cl13 -0.00104 0.00072 -0.00092
Cl14 0.00042 -0.00168 0.00085
Cl15 0.00041 0.00134 -0.00047
Cl16 -0.00104 0.00008 0.00157
Cl17 0.00062 -0.00029 -0.00093
Cl18 -0.00058 -0.00035 0.00168
Cl19 0.00676 0.00014 0.00271
Cl20 -0.00004 -0.00060 0.00130
Cl21 -0.00086 -0.00005 -0.00028
Cl22 -0.00026 -0.00156 0.00031
Cl23 -0.00061 0.00149 -0.00065
Cl24 0.00026 -0.00113 0.00083
Cl25 -0.00012 0.00099 -0.00046
Cl26 -0.00542 0.00432 -0.00128
Cl27 -0.00019 0.00082 -0.00097
Cl28 0.00026 -0.00004 0.00085
Cl29 0.00009 0.00056 0.00083
Cl30 0.00143 0.00177 -0.00014
Cl31 0.00505 -0.00058 -0.00075
Cl32 -0.00025 -0.00013 0.00117
Cl33 0.00153 0.00004 -0.00131
Cl34 -0.00012 -0.00125 0.00084
Cl35 0.00021 0.00164 -0.00098
Cl36 -0.00131 -0.00467 -0.02153
Mn1 0.00043 0.01957 -0.00126
Mn2 0.00052 -0.00032 -0.00167
Mn3 0.00141 -0.00039 -0.00144
Mn4 -0.00137 0.00143 -0.00017
Ni1 -0.00075 -0.00073 -0.00012
Ni2 -0.00059 0.00052 -0.00024
Ni3 0.00053 0.00024 -0.00088
Ni4 -0.00104 -0.00045 0.00022
Cu1 0.00082 -0.00105 0.00001
Cu2 0.02613 0.00173 -0.03540
Cu3 -0.00048 -0.00031 -0.00112
Cu4 -0.00093 -0.00108 -0.00031
Zn1 0.00158 -0.00005 -0.00045
Zn2 -0.00242 0.00276 0.00139
Zn3 0.00016 -0.00117 -0.00055
Zn4 0.00021 0.00065 0.00029
Zn5 0.00245 0.00184 0.00003
Zn6 -0.01240 0.00190 -0.01362

Cl8 moved by 0.01500 0.00000 -0.00001
Cl1 0.00332 0.00957 -0.00390
Cl2 -0.00002 -0.00016 0.00038
Cl3 0.00105 0.00025 -0.00224
Cl4 -0.00020 -0.00060 0.00147
Cl5 0.00004 0.00033 -0.00223
Cl6 0.00018 -0.00287 -0.00044
Cl7 0.00012 -0.00010 -0.00133
Cl8 -0.09116 -0.00060 -0.00356
Cl9 0.00142 -0.00140 -0.00035
Cl10 0.00261 -0.00719 -0.00429
Cl11 -0.00017 0.00045 -0.00056
Cl12 0.00004 -0.00153 0.00035
Cl13 0.00178 -0.00759 0.00210
Cl14 -0.00003 -0.00136 0.00086
Cl15 -0.00577 0.00129 -0.00035
Cl16 -0.00094 0.00021 0.00137
Cl17 0.00010 -0.00042 -0.00131
Cl18 0.00001 -0.00037 0.00160
Cl19 -0.00026 0.00012 -0.00210
Cl20 0.01429 -0.00230 0.00140
Cl21 0.00071 0.00164 -0.00197
Cl22 0.00277 0.00522 0.00528
Cl23 -0.00016 0.00112 -0.00075
Cl24 -0.00013 -0.00106 0.00049
Cl25 0.00124 0.00087 -0.00028
Cl26 0.00031 -0.00141 0.00054
Cl27 0.00121 0.00114 0.00082
Cl28 0.00007 -0.00020 0.00078
Cl29 -0.00036 0.00044 -0.00045
Cl30 0.00114 0.00359 0.00413
Cl31 0.00055 0.00004 -0.00171
Cl32 0.01208 0.00133 0.00147
Cl33 0.00127 0.00000 -0.00140
Cl34 0.00066 -0.00086 0.00101
Cl35 0.00037 0.00167 -0.00059
Cl36 0.00069 -0.00072 0.00106
Mn1 -0.00006 0.00036 0.00142
Mn2 0.00074 0.00048 -0.00127
Mn3 0.00104 -0.00088 -0.00114
Mn4 -0.00124 0.00049 0.00092
Ni1 0.02503 0.00124 -0.01762
Ni2 -0.00162 0.00107 0.00075
Ni3 0.02973 -0.00210 0.02001
Ni4 0.00153 -0.00041 0.00064
Cu1 0.00385 -0.00036 -0.00055
Cu2 0.00008 0.00070 0.00114
Cu3 0.00023 0.00007 0.00094
Cu4 -0.00062 -0.00124 -0.00031
Zn1 -0.00081 0.00171 -0.00020
Zn2 -0.00072 0.00288 0.00206
Zn3 -0.00102 -0.00293 -0.00217
Zn4 -0.00440 0.00035 -0.00030
Zn5 0.00009 -0.00067 -0.00058
Zn6 -0.00066 0.00070 0.00093

Cl8 moved by -0.01500 0.00000 0.00001
Cl1 -0.00371 -0.00710 0.00256
Cl2 0.00021 -0.00011 0.00074
Cl3 -0.00132 0.00093 0.00075
Cl4 -0.00007 -0.00033 0.00183
Cl5 -0.00081 0.00020 -0.00206
Cl6 -0.00154 0.00284 0.00266
Cl7 0.00048 -0.00018 -0.00115
Cl8 0.09140 -0.00037 0.00393
Cl9 -0.00073 0.00282 -0.00367
Cl10 -0.00260 0.00549 0.00523
Cl11 0.00014 0.00049 -0.00077
Cl12 -0.00034 -0.00101 0.00107
Cl13 -0.00369 0.00907 -0.00355
Cl14 -0.00001 -0.00130 0.00068
Cl15 0.00642 0.00116 -0.00021
Cl16 -0.00135 -0.00028 0.00129
Cl17 0.00059 -0.00029 -0.00072
Cl18 -0.00129 -0.00033 0.00167
Cl19 -0.00025 0.00022 -0.00184
Cl20 -0.01371 0.00124 0.00134
Cl21 -0.00093 -0.00043 0.00013
Cl22 -0.00269 -0.00769 -0.00463
Cl23 -0.00049 0.00165 -0.00035
Cl24 0.00042 -0.00092 0.00022
Cl25 -0.00139 0.00096 -0.00032
Cl26 0.00033 -0.00149 0.00031
Cl27 -0.00113 0.00044 -0.00247
Cl28 0.00018 -0.00003 0.00043
Cl29 0.00016 0.00025 -0.00133
Cl30 -0.00165 -0.00409 -0.00029
Cl31 0.00058 0.00002 -0.00199
Cl32 -0.01328 -0.00150 0.00132
Cl33 0.00087 -0.00014 -0.00154
Cl34 -0.00129 -0.00089 0.00106
Cl35 -0.00035 0.00102 -0.00079
Cl36 0.00007 -0.00136 0.00069
Mn1 -0.00112 0.00053 0.00137
Mn2 0.00006 -0.00199 -0.00149
Mn3 0.00155 -0.00018 -0.00126
Mn4 -0.00031 0.00039 0.00170
Ni1 -0.02721 -0.00275 0.01794
Ni2 0.00095 0.00013 -0.00107
Ni3 -0.02799 0.00200 -0.02085
Ni4 -0.00291 -0.00059 0.00059
Cu1 -0.00223 -0.00091 -0.00121
Cu2 0.00031 0.00078 0.00079
Cu3 0.00055 0.00012 0.00046
Cu4 -0.00060 0.00014 -0.00005
Zn1 0.00272 -0.00226 -0.00163
Zn2 -0.00069 0.00223 0.00199
Zn3 0.00274 0.00090 -0.00037
Zn4 0.00488 0.00053 -0.00006
Zn5 0.00300 0.00082 0.00166
Zn6 -0.00096 0.00117 0.00126

Cl8 moved by -0.00478 0.01422 -0.00003
Cl1 0.00905 0.00613 -0.00778
Cl2 0.00004 -0.00003 0.00050
Cl3 -0.00088 -0.00087 -0.00011
Cl4 -0.00030 0.00007 0.00192
Cl5 -0.00062 0.00015 -0.00199
Cl6 -0.00589 0.00601 0.00548
Cl7 0.00040 -0.00013 -0.00124
Cl8 0.02913 -0.05952 0.01070
Cl9 -0.00184 0.00370 -0.00458
Cl10 -0.00622 0.00585 0.00788
Cl11 0.00015 0.00132 -0.00045
Cl12 -0.00043 -0.00080 0.00106
Cl13 -0.00985 0.01129 -0.00816
Cl14 -0.00002 -0.00128 0.00072
Cl15 0.00226 -0.00071 0.00050
Cl16 -0.00096 0.00029 0.00152
Cl17 0.00041 -0.00022 -0.00054
Cl18 -0.00092 -0.00040 0.00156
Cl19 -0.00024 0.00018 -0.00182
Cl20 -0.00441 -0.00132 0.00118
Cl21 0.00066 0.00134 -0.00168
Cl22 0.00479 0.00162 0.00498
Cl23 -0.00068 0.00209 -0.00045
Cl24 0.00018 -0.00058 0.00046
Cl25 -0.00029 0.00042 -0.00022
Cl26 0.00033 -0.00142 0.00032
Cl27 0.00011 -0.00089 -0.00117
Cl28 -0.00001 0.00042 0.00072
Cl29 -0.00009 0.00046 -0.00047
Cl30 0.00384 0.00364 0.00517
Cl31 0.00053 0.00004 -0.00180
Cl32 -0.00456 -0.00187 0.00128
Cl33 0.00102 0.00004 -0.00143
Cl34 -0.00049 -0.00101 0.00098
Cl35 0.00016 0.00175 -0.00061
Cl36 0.00057 -0.00065 0.00097
Mn1 -0.00092 0.00009 0.00192
Mn2 0.00042 -0.00333 -0.00171
Mn3 0.00135 -0.00110 -0.00149
Mn4 -0.00018 0.00026 0.00175
Ni1 -0.00402 0.00760 0.00109
Ni2 0.00134 0.00079 -0.00165
Ni3 -0.01408 0.00879 -0.01212
Ni4 -0.00137 -0.00106 -0.00114
Cu1 -0.00075 0.00877 -0.00055
Cu2 0.00006 0.00075 0.00084
Cu3 0.00015 0.00011 0.00092
Cu4 -0.00075 -0.00128 -0.00051
Zn1 0.00348 -0.00035 -0.00132
Zn2 -0.00059 0.00209 0.00187
Zn3 -0.00056 0.00020 -0.00178
Zn4 0.00165 0.00119 0.00000
Zn5 0.00063 0.00058 -0.00053
Zn6 -0.00081 0.00079 0.00103

Cl8 moved by 0.00478 -0.01422 0.00003
Cl1 -0.00965 -0.00362 0.00654
Cl2 0.00015 -0.00023 0.00062
Cl3 0.00061 0.00199 -0.00140
Cl4 0.00003 -0.00100 0.00137
Cl5 -0.00015 0.00036 -0.00231
Cl6 0.00474 -0.00620 -0.00343
Cl7 0.00020 -0.00015 -0.00125
Cl8 -0.02883 0.06002 -0.00690
Cl9 0.00246 -0.00223 0.00050
Cl10 0.00604 -0.00748 -0.00675
Cl11 -0.00019 -0.00038 -0.00087
Cl12 0.00013 -0.00174 0.00037
Cl13 0.00817 -0.01003 0.00689
Cl14 -0.00002 -0.00139 0.00081
Cl15 -0.00160 0.00314 -0.00102
Cl16 -0.00133 -0.00036 0.00114
Cl17 0.00029 -0.00051 -0.00149
Cl18 -0.00036 -0.00029 0.00172
Cl19 -0.00028 0.00016 -0.00212
Cl20 0.00459 0.00034 0.00155
Cl21 -0.00089 -0.00016 -0.00013
Cl22 -0.00464 -0.00418 -0.00431
Cl23 0.00004 0.00067 -0.00064
Cl24 0.00011 -0.00140 0.00025
Cl25 0.00014 0.00142 -0.00038
Cl26 0.00031 -0.00148 0.00053
Cl27 -0.00002 0.00244 -0.00051
Cl28 0.00025 -0.00065 0.00048
Cl29 -0.00011 0.00022 -0.00131
Cl30 -0.00438 -0.00411 -0.00133
Cl31 0.00060 0.00002 -0.00190
Cl32 0.00374 0.00174 0.00151
Cl33 0.00112 -0.00018 -0.00150
Cl34 -0.00014 -0.00075 0.00108
Cl35 -0.00014 0.00095 -0.00078
Cl36 0.00019 -0.00143 0.00078
Mn1 -0.00026 0.00079 0.00088
Mn2 0.00038 0.00184 -0.00106
Mn3 0.00123 0.00004 -0.00091
Mn4 -0.00135 0.00062 0.00087
Ni1 0.00348 -0.00906 -0.00259
Ni2 -0.00199 0.00044 0.00133
Ni3 0.01419 -0.00864 0.00947
Ni4 -0.00002 0.00007 0.00239
Cu1 0.00231 -0.01147 -0.00127
Cu2 0.00032 0.00072 0.00110
Cu3 0.00063 0.00007 0.00048
Cu4 -0.00046 0.00018 0.00015
Zn1 -0.00160 -0.00024 -0.00053
Zn2 -0.00082 0.00303 0.00218
Zn3 0.00229 -0.00225 -0.00074
Zn4 -0.00117 -0.00031 -0.00031
Zn5 0.00246 -0.00041 0.00161
Zn6 -0.00080 0.00109 0.00116

Cl8 moved by -0.00432 -0.00625 0.01293
Cl1 -0.00825 -0.00976 0.00412
Cl2 0.00010 -0.00025 0.00098
Cl3 -0.00161 0.00141 -0.00102
Cl4 -0.00028 -0.00061 0.00185
Cl5 -0.00052 0.00049 -0.00193
Cl6 -0.00124 0.00182 0.00119
Cl7 0.00018 0.00001 0.00052
Cl8 0.02413 0.03256 -0.08821
Cl9 0.00223 -0.00171 -0.00001
Cl10 -0.00119 0.00321 0.00150
Cl11 0.00015 0.00029 -0.00099
Cl12 -0.00032 -0.00114 0.00094
Cl13 0.00454 -0.00561 0.00179
Cl14 -0.00003 -0.00134 0.00097
Cl15 0.00204 0.00356 0.01834
Cl16 -0.00128 -0.00033 0.00157
Cl17 0.00020 0.00004 -0.00082
Cl18 -0.00085 -0.00037 0.00160
Cl19 -0.00042 0.00026 -0.00182
Cl20 -0.00442 0.00043 -0.00083
Cl21 -0.00169 -0.00111 0.00084
Cl22 -0.00033 -0.00087 -0.00156
Cl23 -0.00039 0.00118 -0.00090
Cl24 0.00029 -0.00081 0.00049
Cl25 -0.00054 0.00119 -0.00061
Cl26 0.00041 -0.00146 0.00075
Cl27 0.00089 0.00148 -0.00203
Cl28 0.00040 -0.00031 0.00073
Cl29 0.00027 0.00070 -0.00091
Cl30 0.00005 0.00045 0.00099
Cl31 0.00069 0.00018 -0.00166
Cl32 -0.00363 -0.00006 -0.00061
Cl33 0.00105 -0.00013 -0.00151
Cl34 -0.00063 -0.00082 0.00087
Cl35 -0.00006 0.00110 -0.00108
Cl36 0.00033 -0.00107 0.00118
Mn1 -0.00045 0.00101 0.00007
Mn2 0.00025 -0.00056 -0.00104
Mn3 0.00152 0.00021 -0.00103
Mn4 -0.00141 0.00024 0.00060
Ni1 -0.02904 -0.00631 0.03498
Ni2 0.00013 0.00008 -0.00033
Ni3 0.01445 -0.00439 0.02518
Ni4 -0.00138 -0.00248 0.00085
Cu1 0.00028 -0.01137 0.00040
Cu2 0.00081 0.00061 0.00036
Cu3 0.00095 0.00004 -0.00016
Cu4 -0.00079 -0.00066 0.00007
Zn1 0.00103 -0.00114 0.00037
Zn2 -0.00063 0.00222 0.00150
Zn3 0.00184 -0.00080 0.00063
Zn4 0.00163 0.00040 0.00147
Zn5 0.00188 -0.00028 0.00093
Zn6 -0.00136 0.00059 0.00044

Cl8 moved by 0.00432 0.00625 -0.01293
Cl1 0.00764 0.01204 -0.00537
Cl2 0.00009 -0.00002 0.00012
Cl3 0.00133 -0.00024 -0.00053
Cl4 0.00000 -0.00030 0.00145
Cl5 -0.00025 0.00002 -0.00238
Cl6 -0.00014 -0.00182 0.00106
Cl7 0.00042 -0.00030 -0.00310
Cl8 -0.02203 -0.03347 0.08959
Cl9 -0.00159 0.00316 -0.00404
Cl10 0.00124 -0.00501 -0.00064
Cl11 -0.00018 0.00066 -0.00033
Cl12 0.00003 -0.00141 0.00049
Cl13 -0.00634 0.00709 -0.00325
Cl14 -0.00001 -0.00133 0.00057
Cl15 -0.00136 -0.00106 -0.01823
Cl16 -0.00101 0.00027 0.00109
Cl17 0.00048 -0.00076 -0.00122
Cl18 -0.00043 -0.00032 0.00169
Cl19 -0.00009 0.00008 -0.00212
Cl20 0.00456 -0.00144 0.00360
Cl21 0.00154 0.00237 -0.00272
Cl22 0.00037 -0.00175 0.00213
Cl23 -0.00026 0.00160 -0.00019
Cl24 0.00000 -0.00117 0.00021
Cl25 0.00039 0.00065 0.00002
Cl26 0.00023 -0.00144 0.00009
Cl27 -0.00079 0.00009 0.00033
Cl28 -0.00015 0.00009 0.00048
Cl29 -0.00046 -0.00002 -0.00088
Cl30 -0.00054 -0.00087 0.00291
Cl31 0.00044 -0.00011 -0.00204
Cl32 0.00286 -0.00006 0.00338
Cl33 0.00110 -0.00001 -0.00142
Cl34 0.00001 -0.00093 0.00119
Cl35 0.00008 0.00160 -0.00030
Cl36 0.00042 -0.00101 0.00056
Mn1 -0.00072 -0.00014 0.00275
Mn2 0.00055 -0.00097 -0.00173
Mn3 0.00107 -0.00130 -0.00138
Mn4 -0.00013 0.00064 0.00203
Ni1 0.02626 0.00494 -0.03441
Ni2 -0.00080 0.00113 0.00004
Ni3 -0.01392 0.00452 -0.02764
Ni4 0.00001 0.00149 0.00041
Cu1 0.00137 0.00985 -0.00233
Cu2 -0.00045 0.00087 0.00159
Cu3 -0.00019 0.00016 0.00157
Cu4 -0.00044 -0.00044 -0.00044
Zn1 0.00088 0.00055 -0.00222
Zn2 -0.00078 0.00290 0.00256
Zn3 -0.00011 -0.00127 -0.00317
Zn4 -0.00116 0.00048 -0.00178
Zn5 0.00121 0.00045 0.00016
Zn6 -0.00023 0.00129 0.00177

Cl9 moved by 0.01500 0.00000 -0.00001
Cl1 -0.00027 0.00108 -0.00082
Cl2 0.00115 -0.00031 0.00045
Cl3 -0.00019 0.00059 -0.00097
Cl4 0.00288 0.00779 -0.00137
Cl5 -0.00049 0.00007 -0.00245
Cl6 -0.00106 -0.00010 0.00114
Cl7 0.00162 -0.00409 -0.00427
Cl8 0.00124 -0.00251 0.00367
Cl9 -0.06742 0.00225 -0.00210
Cl10 -0.00021 -0.00088 0.00036
Cl11 0.00200 -0.00326 -0.00296
Cl12 0.00001 -0.00120 0.00066
Cl13 -0.00103 0.00067 -0.00065
Cl14 0.00096 -0.00095 0.00128
Cl15 0.00030 0.00127 -0.00009
Cl16 -0.00001 0.00024 0.00140
Cl17 0.00064 -0.00002 -0.00093
Cl18 -0.00020 0.00003 0.00178
Cl19 0.00045 0.00011 -0.00195
Cl20 0.00022 -0.00049 0.00141
Cl21 0.01121 0.00137 -0.00121
Cl22 0.00004 -0.00128 0.00043
Cl23 0.00058 0.00417 0.00095
Cl24 0.00008 -0.00092 0.00082
Cl25 0.00027 0.00123 -0.00021
Cl26 -0.00470 -0.00148 0.00085
Cl27 0.00004 0.00076 -0.00073
Cl28 0.00397 -0.00824 0.00332
Cl29 -0.00034 0.00027 -0.00066
Cl30 -0.00018 -0.00056 0.00177
Cl31 0.00183 0.00409 0.00114
Cl32 0.00032 0.00126 0.00036
Cl33 0.01029 -0.00018 -0.00084
Cl34 -0.00031 -0.00088 0.00088
Cl35 0.00066 0.00132 -0.00071
Cl36 0.00017 -0.00108 0.00060
Mn1 0.01590 0.00171 -0.01398
Mn2 0.00594 -0.00168 -0.00148
Mn3 -0.00120 -0.00233 -0.00215
Mn4 0.01761 -0.00005 0.01652
Ni1 0.00016 -0.00064 -0.00065
Ni2 -0.00032 0.00047 0.00004
Ni3 -0.00039 0.00003 -0.00165
Ni4 -0.00068 -0.00066 0.00047
Cu1 0.00121 0.00043 -0.00081
Cu2 -0.00074 0.00095 0.00162
Cu3 -0.00167 0.00019 0.00063
Cu4 -0.00279 0.00055 0.00056
Zn1 0.00108 -0.00131 -0.00095
Zn2 -0.00196 0.00185 0.00121
Zn3 0.00049 -0.00133 -0.00127
Zn4 0.00010 0.00029 0.00011
Zn5 0.00163 0.00038 0.00053
Zn6 0.00111 0.00103 0.00090

Cl9 moved by -0.01500 0.00000 0.00001
Cl1 -0.00016 0.00147 -0.00054
Cl2 -0.00099 0.00004 0.00068
Cl3 -0.00010 0.00058 -0.00054
Cl4 -0.00320 -0.00864 0.00465
Cl5 -0.00027 0.00047 -0.00185
Cl6 -0.00028 0.00007 0.00106
Cl7 -0.00101 0.00378 0.00176
Cl8 -0.00090 0.00130 0.00036
Cl9 0.06826 -0.00076 0.00073
Cl10 0.00022 -0.00090 0.00052
Cl11 -0.00202 0.00424 0.00165
Cl12 -0.00030 -0.00135 0.00076
Cl13 -0.00084 0.00086 -0.00083
Cl14 -0.00098 -0.00172 0.00027
Cl15 0.00035 0.00119 -0.00028
Cl16 -0.00228 -0.00030 0.00127
Cl17 0.00005 -0.00068 -0.00110
Cl18 -0.00109 -0.00073 0.00150
Cl19 -0.00097 0.00022 -0.00200
Cl20 -0.00005 -0.00053 0.00131
Cl21 -0.01116 -0.00017 -0.00062
Cl22 0.00003 -0.00126 0.00016
Cl23 -0.00125 -0.00139 -0.00205
Cl24 0.00021 -0.00105 -0.00011
Cl25 -0.00042 0.00061 -0.00038
Cl26 0.00535 -0.00140 0.00008
Cl27 0.00005 0.00082 -0.00095
Cl28 -0.00370 0.00810 -0.00216
Cl29 0.00014 0.00042 -0.00112
Cl30 -0.00034 0.00011 0.00209
Cl31 -0.00069 -0.00406 -0.00486
Cl32 -0.00116 -0.00142 0.00243
Cl33 -0.00835 0.00004 -0.00212
Cl34 -0.00032 -0.00087 0.00119
Cl35 -0.00064 0.00138 -0.00067
Cl36 0.00059 -0.00100 0.00115
Mn1 -0.01616 -0.00085 0.01550
Mn2 -0.00513 0.00009 -0.00130
Mn3 0.00381 0.00124 -0.00026
Mn4 -0.02028 0.00084 -0.01530
Ni1 -0.00066 -0.00078 -0.00081
Ni2 -0.00035 0.00074 -0.00035
Ni3 0.00039 -0.00001 -0.00109
Ni4 -0.00069 -0.00035 0.00078
Cu1 0.00040 -0.00174 -0.00095
Cu2 0.00112 0.00053 0.00032
Cu3 0.00245 0.00000 0.00082
Cu4 0.00156 -0.00166 -0.00093
Zn1 0.00081 0.00075 -0.00088
Zn2 0.00055 0.00327 0.00285
Zn3 0.00125 -0.00072 -0.00127
Zn4 0.00037 0.00059 -0.00042
Zn5 0.00145 -0.00022 0.00055
Zn6 -0.00272 0.00083 0.00130

Cl9 moved by -0.00478 0.01422 -0.00003
Cl1 -0.00030 0.00180 -0.00059
Cl2 -0.00046 -0.00048 0.00066
Cl3 -0.00013 0.00064 -0.00086
Cl4 0.00672 0.00236 -0.00349
Cl5 -0.00049 0.00082 -0.00205
Cl6 -0.00079 0.00173 0.00174
Cl7 -0.00313 0.00440 0.00318
Cl8 -0.00214 0.00227 -0.00072
Cl9 0.02339 -0.06238 0.00677
Cl10 0.00008 -0.00093 0.00042
Cl11 -0.00575 0.00558 0.00363
Cl12 -0.00019 -0.00120 0.00076
Cl13 -0.00101 0.00138 -0.00052
Cl14 0.00007 -0.00178 0.00075
Cl15 0.00033 0.00126 -0.00032
Cl16 -0.00182 -0.00061 0.00119
Cl17 0.00053 0.00013 -0.00091
Cl18 -0.00036 0.00018 0.00168
Cl19 -0.00054 0.00017 -0.00213
Cl20 0.00010 -0.00025 0.00147
Cl21 -0.00411 -0.00106 -0.00106
Cl22 0.00003 -0.00127 0.00033
Cl23 0.00289 0.00423 0.00179
Cl24 0.00018 -0.00078 0.00077
Cl25 0.00025 0.00152 -0.00007
Cl26 0.00184 -0.00280 0.00283
Cl27 0.00000 0.00085 -0.00087
Cl28 -0.00843 0.00704 -0.00532
Cl29 -0.00012 0.00087 -0.00077
Cl30 -0.00057 0.00034 0.00194
Cl31 0.00317 0.00243 0.00088
Cl32 0.00057 0.00131 0.00031
Cl33 -0.00090 -0.00113 -0.00181
Cl34 -0.00030 -0.00090 0.00109
Cl35 -0.00031 0.00147 -0.00068
Cl36 0.00058 -0.00076 0.00134
Mn1 -0.00111 0.00445 0.00290
Mn2 -0.00155 0.02844 -0.00169
Mn3 0.00006 0.00065 -0.00150
Mn4 -0.01107 0.00460 -0.00653
Ni1 -0.00043 -0.00103 -0.00012
Ni2 -0.00052 0.00055 -0.00016
Ni3 0.00067 -0.00014 -0.00095
Ni4 -0.00067 -0.00063 0.00061
Cu1 0.00114 -0.00255 -0.00142
Cu2 0.00163 0.00062 -0.00025
Cu3 0.00097 0.00070 0.00068
Cu4 0.00190 -0.00057 -0.00059
Zn1 0.00047 -0.00180 -0.00146
Zn2 -0.00157 0.00260 0.00086
Zn3 0.00098 -0.00207 -0.00163
Zn4 -0.00019 0.00039 0.00016
Zn5 0.00167 -0.00044 0.00051
Zn6 -0.00128 -0.00022 -0.00082

Cl9 moved by 0.00478 -0.01422 0.00003
Cl1 -0.00013 0.00075 -0.00077
Cl2 0.00064 0.00022 0.00047
Cl3 -0.00015 0.00054 -0.00065
Cl4 -0.00693 -0.00329 0.00672
Cl5 -0.00027 -0.00029 -0.00225
Cl6 -0.00054 -0.00176 0.00047
Cl7 0.00382 -0.00475 -0.00577
Cl8 0.00256 -0.00353 0.00483
Cl9 -0.02268 0.06112 -0.01092
Cl10 -0.00007 -0.00085 0.00047
Cl11 0.00560 -0.00454 -0.00486
Cl12 -0.00010 -0.00134 0.00065
Cl13 -0.00087 0.00015 -0.00095
Cl14 -0.00010 -0.00089 0.00080
Cl15 0.00031 0.00120 -0.00005
Cl16 -0.00047 0.00053 0.00147
Cl17 0.00015 -0.00084 -0.00112
Cl18 -0.00092 -0.00087 0.00159
Cl19 0.00003 0.00018 -0.00180
Cl20 0.00007 -0.00077 0.00125
Cl21 0.00386 0.00225 -0.00076
Cl22 0.00004 -0.00127 0.00026
Cl23 -0.00350 -0.00144 -0.00287
Cl24 0.00012 -0.00120 -0.00006
Cl25 -0.00040 0.00032 -0.00052
Cl26 -0.00121 -0.00006 -0.00189
Cl27 0.00009 0.00074 -0.00081
Cl28 0.00850 -0.00712 0.00634
Cl29 -0.00008 -0.00018 -0.00100
Cl30 0.00005 -0.00079 0.00192
Cl31 -0.00207 -0.00235 -0.00460
Cl32 -0.00143 -0.00146 0.00249
Cl33 0.00307 0.00098 -0.00113
Cl34 -0.00033 -0.00085 0.00098
Cl35 0.00032 0.00123 -0.00070
Cl36 0.00017 -0.00132 0.00040
Mn1 -0.00006 -0.00352 -0.00007
Mn2 0.00239 -0.02736 -0.00095
Mn3 0.00254 -0.00171 -0.00089
Mn4 0.00955 -0.00385 0.00916
Ni1 -0.00007 -0.00038 -0.00134
Ni2 -0.00014 0.00065 -0.00015
Ni3 -0.00068 0.00015 -0.00180
Ni4 -0.00071 -0.00039 0.00063
Cu1 0.00048 0.00123 -0.00034
Cu2 -0.00126 0.00084 0.00220
Cu3 -0.00019 -0.00051 0.00071
Cu4 -0.00311 -0.00051 0.00023
Zn1 0.00141 0.00122 -0.00038
Zn2 0.00016 0.00250 0.00319
Zn3 0.00076 0.00002 -0.00090
Zn4 0.00067 0.00049 -0.00048
Zn5 0.00141 0.00060 0.00057
Zn6 -0.00032 0.00207 0.00301

Cl9 moved by -0.00432 -0.00625 0.01293
Cl1 -0.00034 0.00116 -0.00046
Cl2 -0.00081 0.00012 0.00060
Cl3 -0.00027 0.00048 -0.00027
Cl4 -0.00696 -0.01061 0.00491
Cl5 -0.00045 0.00031 -0.00181
Cl6 -0.00042 -0.00022 0.00069
Cl7 -0.00046 0.00241 -0.00061
Cl8 0.00220 -0.00290 0.00414
Cl9 0.01736 0.03463 -0.07376
Cl10 0.00001 -0.00098 0.00351
Cl11 -0.00201 0.00347 -0.00030
Cl12 -0.00027 -0.00115 0.00091
Cl13 -0.00078 0.00059 -0.00067
Cl14 0.00013 -0.00122 0.00066
Cl15 0.00042 0.00123 0.00012
Cl16 -0.00142 0.00002 0.00111
Cl17 0.00021 -0.00044 -0.00056
Cl18 -0.00081 -0.00065 0.00122
Cl19 -0.00045 0.00024 -0.00199
Cl20 0.00010 -0.00061 0.00135
Cl21 -0.00366 0.00064 -0.00237
Cl22 0.00016 -0.00115 0.00045
Cl23 0.00013 0.00214 -0.00129
Cl24 0.00049 -0.00054 0.00041
Cl25 -0.00034 0.00055 0.00016
Cl26 0.00207 0.00167 0.01136
Cl27 0.00015 0.00073 -0.00059
Cl28 0.00498 -0.00464 0.00164
Cl29 0.00011 0.00037 -0.00074
Cl30 -0.00026 -0.00035 0.00167
Cl31 0.00050 0.00012 -0.00318
Cl32 -0.00209 -0.00266 0.00325
Cl33 -0.00151 0.00032 -0.00275
Cl34 -0.00045 -0.00080 0.00130
Cl35 -0.00025 0.00130 -0.00080
Cl36 0.00013 -0.00065 0.00107
Mn1 -0.02291 -0.00172 0.02897
Mn2 -0.00091 -0.01982 0.00229
Mn3 0.00255 -0.00023 0.00100
Mn4 0.01362 -0.00030 0.01996
Ni1 -0.00020 -0.00012 -0.00191
Ni2 0.00036 0.00057 -0.00100
Ni3 -0.00076 -0.00025 -0.00205
Ni4 -0.00131 -0.00089 -0.00009
Cu1 0.00061 -0.00062 -0.00059
Cu2 0.00060 0.00055 0.00079
Cu3 0.00098 -0.00005 0.00186
Cu4 -0.00029 -0.00095 0.00156
Zn1 0.00080 -0.00048 -0.00065
Zn2 -0.00039 0.00239 0.00230
Zn3 0.00120 -0.00001 -0.00099
Zn4 0.00093 0.00055 -0.00113
Zn5 0.00145 -0.00015 -0.00008
Zn6 -0.00147 -0.00134 0.00140

Cl9 moved by 0.00432 0.00625 -0.01293
Cl1 -0.00008 0.00138 -0.00089
Cl2 0.00098 -0.00038 0.00054
Cl3 -0.00002 0.00069 -0.00124
Cl4 0.00684 0.00994 -0.00170
Cl5 -0.00032 0.00023 -0.00248
Cl6 -0.00091 0.00018 0.00152
Cl7 0.00105 -0.00267 -0.00187
Cl8 -0.00181 0.00167 -0.00009
Cl9 -0.01799 -0.03327 0.07121
Cl10 0.00001 -0.00080 -0.00249
Cl11 0.00200 -0.00252 -0.00106
Cl12 -0.00002 -0.00139 0.00051
Cl13 -0.00109 0.00094 -0.00080
Cl14 -0.00015 -0.00144 0.00089
Cl15 0.00023 0.00123 -0.00049
Cl16 -0.00087 -0.00010 0.00156
Cl17 0.00047 -0.00026 -0.00146
Cl18 -0.00048 -0.00004 0.00206
Cl19 -0.00006 0.00011 -0.00195
Cl20 0.00007 -0.00042 0.00137
Cl21 0.00341 0.00054 0.00057
Cl22 -0.00008 -0.00138 0.00014
Cl23 -0.00080 0.00060 0.00017
Cl24 -0.00020 -0.00143 0.00029
Cl25 0.00018 0.00128 -0.00075
Cl26 -0.00147 -0.00462 -0.01075
Cl27 -0.00006 0.00086 -0.00109
Cl28 -0.00476 0.00443 -0.00043
Cl29 -0.00031 0.00032 -0.00103
Cl30 -0.00027 -0.00010 0.00219
Cl31 0.00064 -0.00002 -0.00050
Cl32 0.00119 0.00242 -0.00040
Cl33 0.00368 -0.00045 -0.00022
Cl34 -0.00018 -0.00095 0.00077
Cl35 0.00027 0.00139 -0.00059
Cl36 0.00063 -0.00142 0.00068
Mn1 0.02344 0.00238 -0.02766
Mn2 0.00166 0.01862 -0.00482
Mn3 0.00005 -0.00082 -0.00340
Mn4 -0.01555 0.00101 -0.01739
Ni1 -0.00031 -0.00128 0.00044
Ni2 -0.00101 0.00063 0.00068
Ni3 0.00074 0.00027 -0.00070
Ni4 -0.00009 -0.00013 0.00132
Cu1 0.00100 -0.00067 -0.00117
Cu2 -0.00021 0.00092 0.00114
Cu3 -0.00019 0.00024 -0.00045
Cu4 -0.00095 -0.00013 -0.00191
Zn1 0.00110 -0.00008 -0.00118
Zn2 -0.00102 0.00271 0.00174
Zn3 0.00053 -0.00202 -0.00153
Zn4 -0.00043 0.00032 0.00080
Zn5 0.00163 0.00031 0.00115
Zn6 -0.00014 0.00321 0.00077

Cl10 moved by 0.01500 0.00000 -0.00001
Cl1 -0.00167 0.00115 -0.00063
Cl2 0.00003 -0.00038 0.00035
Cl3 0.00378 0.01050 -0.00459
Cl4 -0.00017 -0.00046 0.00147
Cl5 0.00086 -0.00013 -0.00373
Cl6 -0.00058 -0.00024 0.00088
Cl7 0.00058 -0.00011 -0.00131
Cl8 0.00277 -0.00622 -0.00127
Cl9 0.00014 0.00069 -0.00205
Cl10 -0.08105 0.00042 -0.00051
Cl11 0.00052 -0.00027 0.00007
Cl12 0.00185 -0.00638 -0.00290
Cl13 -0.00077 0.00043 -0.00096
Cl14 -0.00028 -0.00143 0.00096
Cl15 0.00489 -0.00882 0.00392
Cl16 -0.00111 -0.00001 0.00145
Cl17 -0.00546 -0.00052 -0.00095
Cl18 -0.00035 -0.00006 0.00176
Cl19 -0.00050 0.00011 -0.00222
Cl20 0.00074 -0.00047 0.00135
Cl21 -0.00009 0.00058 -0.00104
Cl22 0.01155 -0.00207 0.00053
Cl23 0.00006 0.00214 -0.00107
Cl24 0.00190 0.00447 0.00409
Cl25 0.00036 0.00127 -0.00016
Cl26 0.00062 -0.00105 0.00056
Cl27 0.00127 0.00084 -0.00087
Cl28 0.00011 -0.00010 0.00065
Cl29 0.00112 0.00099 0.00055
Cl30 -0.00048 -0.00028 0.00202
Cl31 0.00043 0.00011 -0.00140
Cl32 0.00100 0.00432 0.00362
Cl33 0.00108 -0.00008 -0.00135
Cl34 0.01271 0.00017 0.00102
Cl35 0.00005 0.00131 -0.00069
Cl36 0.00119 -0.00102 0.00093
Mn1 -0.00060 0.00027 0.00157
Mn2 0.00069 -0.00069 -0.00122
Mn3 0.00125 -0.00070 -0.00099
Mn4 -0.00073 0.00026 0.00112
Ni1 0.00966 -0.00113 -0.00073
Ni2 0.01876 0.00266 -0.01172
Ni3 -0.00200 0.00146 -0.00059
Ni4 0.01983 -0.00190 0.01351
Cu1 0.00115 0.00050 -0.00083
Cu2 -0.00082 0.00118 0.00171
Cu3 0.00041 0.00033 0.00067
Cu4 -0.00089 -0.00051 -0.00043
Zn1 0.00045 -0.00058 -0.00085
Zn2 0.00126 0.00271 0.00185
Zn3 0.00122 -0.00211 -0.00130
Zn4 -0.00193 -0.00136 -0.00104
Zn5 -0.00277 0.00010 0.00056
Zn6 -0.00207 0.00007 0.00023

Cl10 moved by -0.01500 0.00000 0.00001
Cl1 0.00125 0.00140 -0.00074
Cl2 0.00016 0.00011 0.00077
Cl3 -0.00404 -0.00943 0.00311
Cl4 -0.00011 -0.00047 0.00183
Cl5 -0.00162 0.00065 -0.00054
Cl6 -0.00076 0.00023 0.00134
Cl7 0.00003 -0.00017 -0.00119
Cl8 -0.00244 0.00499 0.00523
Cl9 0.00057 0.00068 -0.00191
Cl10 0.08110 -0.00208 -0.00151
Cl11 -0.00056 0.00122 -0.00142
Cl12 -0.00215 0.00389 0.00436
Cl13 -0.00110 0.00111 -0.00052
Cl14 0.00023 -0.00123 0.00059
Cl15 -0.00426 0.01116 -0.00423
Cl16 -0.00118 -0.00006 0.00122
Cl17 0.00614 -0.00021 -0.00127
Cl18 -0.00093 -0.00063 0.00152
Cl19 -0.00001 0.00023 -0.00173
Cl20 -0.00057 -0.00055 0.00138
Cl21 -0.00014 0.00060 -0.00077
Cl22 -0.01115 -0.00049 0.00010
Cl23 -0.00070 0.00064 -0.00004
Cl24 -0.00161 -0.00640 -0.00336
Cl25 -0.00051 0.00057 -0.00044
Cl26 0.00002 -0.00185 0.00029
Cl27 -0.00117 0.00072 -0.00081
Cl28 0.00014 -0.00014 0.00056
Cl29 -0.00133 -0.00030 -0.00230
Cl30 -0.00005 -0.00017 0.00184
Cl31 0.00070 -0.00004 -0.00230
Cl32 -0.00182 -0.00450 -0.00086
Cl33 0.00107 -0.00007 -0.00159
Cl34 -0.01374 -0.00195 0.00106
Cl35 -0.00002 0.00139 -0.00070
Cl36 -0.00044 -0.00105 0.00082
Mn1 -0.00056 0.00061 0.00122
Mn2 0.00011 -0.00081 -0.00153
Mn3 0.00134 -0.00037 -0.00141
Mn4 -0.00082 0.00061 0.00149
Ni1 -0.01016 -0.00016 -0.00070
Ni2 -0.02082 -0.00151 0.01287
Ni3 0.00201 -0.00143 -0.00215
Ni4 -0.01978 0.00090 -0.01080
Cu1 0.00047 -0.00182 -0.00094
Cu2 0.00120 0.00029 0.00022
Cu3 0.00037 -0.00014 0.00073
Cu4 -0.00032 -0.00059 0.00007
Zn1 0.00144 0.00000 -0.00098
Zn2 -0.00267 0.00242 0.00219
Zn3 0.00052 0.00006 -0.00124
Zn4 0.00239 0.00226 0.00073
Zn5 0.00585 0.00005 0.00047
Zn6 0.00046 0.00180 0.00195

Cl10 moved by -0.00478 0.01422 -0.00003
Cl1 0.00012 0.00301 0.00025
Cl2 0.00002 0.00038 0.00068
Cl3 0.00809 0.00499 -0.00682
Cl4 -0.00012 -0.00041 0.00161
Cl5 -0.00108 -0.00114 -0.00162
Cl6 -0.00097 0.00051 0.00134
Cl7 0.00016 -0.00015 -0.00117
Cl8 -0.00659 0.00579 0.00773
Cl9 0.00043 0.00065 -0.00210
Cl10 0.02692 -0.07762 0.00556
Cl11 -0.00119 0.00168 -0.00186
Cl12 -0.00556 0.00448 0.00694
Cl13 -0.00127 0.00124 -0.00066
Cl14 -0.00002 -0.00085 0.00088
Cl15 -0.01028 0.01091 -0.00850
Cl16 -0.00122 -0.00001 0.00129
Cl17 0.00207 -0.00215 0.00066
Cl18 -0.00037 0.00009 0.00185
Cl19 0.00005 0.00037 -0.00154
Cl20 -0.00022 -0.00057 0.00132
Cl21 -0.00012 0.00060 -0.00081
Cl22 -0.00284 -0.00222 0.00003
Cl23 0.00023 0.00242 -0.00114
Cl24 0.00437 0.00220 0.00458
Cl25 0.00021 0.00139 -0.00022
Cl26 0.00052 -0.00089 0.00058
Cl27 -0.00040 0.00019 -0.00083
Cl28 0.00015 -0.00007 0.00059
Cl29 0.00010 -0.00124 -0.00106
Cl30 -0.00023 0.00022 0.00221
Cl31 0.00060 0.00017 -0.00142
Cl32 0.00352 0.00277 0.00428
Cl33 0.00106 -0.00004 -0.00139
Cl34 -0.00486 -0.00264 0.00081
Cl35 0.00005 0.00167 -0.00052
Cl36 0.00003 -0.00112 0.00068
Mn1 -0.00081 0.00033 0.00136
Mn2 0.00032 -0.00124 -0.00089
Mn3 0.00102 -0.00059 -0.00108
Mn4 -0.00067 0.00030 0.00124
Ni1 -0.00368 0.02929 -0.00221
Ni2 -0.00252 0.00858 0.00092
Ni3 0.00235 0.00012 -0.00182
Ni4 -0.01098 0.00873 -0.00592
Cu1 0.00118 -0.00228 -0.00144
Cu2 0.00166 0.00091 -0.00039
Cu3 0.00048 -0.00027 0.00061
Cu4 -0.00013 -0.00070 0.00007
Zn1 0.00115 -0.00105 -0.00128
Zn2 -0.00117 0.00167 0.00034
Zn3 0.00026 -0.00229 -0.00193
Zn4 -0.00103 0.00177 -0.00033
Zn5 0.00283 0.00089 0.00062
Zn6 -0.00167 0.00122 -0.00007

Cl10 moved by 0.00478 -0.01422 0.00003
Cl1 -0.00055 -0.00046 -0.00164
Cl2 0.00016 -0.00064 0.00044
Cl3 -0.00844 -0.00382 0.00534
Cl4 -0.00015 -0.00051 0.00169
Cl5 0.00031 0.00163 -0.00267
Cl6 -0.00038 -0.00052 0.00088
Cl7 0.00044 -0.00014 -0.00133
Cl8 0.00706 -0.00706 -0.00386
Cl9 0.00027 0.00073 -0.00190
Cl10 -0.02709 0.07937 -0.00469
Cl11 0.00112 -0.00071 0.00048
Cl12 0.00511 -0.00691 -0.00533
Cl13 -0.00060 0.00030 -0.00082
Cl14 -0.00003 -0.00182 0.00066
Cl15 0.01117 -0.00871 0.00836
Cl16 -0.00108 -0.00006 0.00137
Cl17 -0.00137 0.00140 -0.00283
Cl18 -0.00091 -0.00077 0.00143
Cl19 -0.00055 -0.00003 -0.00240
Cl20 0.00039 -0.00044 0.00140
Cl21 -0.00010 0.00058 -0.00100
Cl22 0.00289 -0.00031 0.00059
Cl23 -0.00086 0.00036 0.00002
Cl24 -0.00401 -0.00418 -0.00382
Cl25 -0.00036 0.00046 -0.00038
Cl26 0.00012 -0.00200 0.00026
Cl27 0.00049 0.00138 -0.00085
Cl28 0.00010 -0.00016 0.00061
Cl29 -0.00031 0.00192 -0.00071
Cl30 -0.00030 -0.00066 0.00165
Cl31 0.00053 -0.00011 -0.00227
Cl32 -0.00438 -0.00289 -0.00153
Cl33 0.00109 -0.00011 -0.00154
Cl34 0.00423 0.00087 0.00127
Cl35 -0.00003 0.00103 -0.00087
Cl36 0.00071 -0.00097 0.00106
Mn1 -0.00037 0.00055 0.00144
Mn2 0.00047 -0.00027 -0.00187
Mn3 0.00157 -0.00047 -0.00132
Mn4 -0.00088 0.00058 0.00139
Ni1 0.00322 -0.03406 0.00064
Ni2 0.00180 -0.00738 -0.00124
Ni3 -0.00235 -0.00012 -0.00092
Ni4 0.00964 -0.00969 0.00717
Cu1 0.00044 0.00095 -0.00032
Cu2 -0.00126 0.00058 0.00231
Cu3 0.00030 0.00046 0.00079
Cu4 -0.00108 -0.00039 -0.00042
Zn1 0.00074 0.00047 -0.00056
Zn2 -0.00025 0.00347 0.00371
Zn3 0.00148 0.00023 -0.00061
Zn4 0.00149 -0.00089 0.00001
Zn5 0.00026 -0.00073 0.00046
Zn6 0.00006 0.00067 0.00226

Cl10 moved by -0.00432 -0.00625 0.01293
Cl1 0.00032 0.00133 -0.00203
Cl2 0.00010 -0.00010 0.00078
Cl3 -0.00892 -0.01244 0.00434
Cl4 -0.00029 -0.00060 0.00205
Cl5 -0.00180 0.00120 -0.00235
Cl6 -0.00081 0.00006 0.00131
Cl7 0.00018 0.00005 -0.00106
Cl8 -0.00205 0.00428 0.00312
Cl9 0.00034 0.00067 0.00097
Cl10 0.02400 0.03790 -0.08327
Cl11 0.00096 -0.00032 0.00031
Cl12 -0.00081 0.00192 0.00115
Cl13 -0.00099 0.00077 -0.00097
Cl14 0.00010 -0.00132 0.00085
Cl15 0.00673 -0.00539 0.00263
Cl16 -0.00099 -0.00005 0.00155
Cl17 0.00243 0.00238 0.01721
Cl18 -0.00075 -0.00048 0.00201
Cl19 -0.00055 0.00047 -0.00183
Cl20 -0.00009 -0.00050 0.00126
Cl21 -0.00023 0.00064 -0.00073
Cl22 -0.00368 -0.00073 -0.00144
Cl23 -0.00114 -0.00010 0.00036
Cl24 -0.00035 -0.00102 -0.00149
Cl25 -0.00023 0.00067 -0.00070
Cl26 0.00019 -0.00161 0.00073
Cl27 -0.00033 0.00101 -0.00114
Cl28 0.00014 -0.00014 0.00081
Cl29 0.00045 0.00099 -0.00196
Cl30 -0.00016 -0.00023 0.00198
Cl31 0.00089 0.00039 -0.00185
Cl32 0.00008 0.00120 0.00068
Cl33 0.00118 -0.00003 -0.00138
Cl34 -0.00359 -0.00073 -0.00091
Cl35 0.00005 0.00127 -0.00074
Cl36 0.00018 -0.00098 0.00078
Mn1 0.00000 0.00051 0.00062
Mn2 0.00042 -0.00014 -0.00241
Mn3 0.00164 -0.00040 -0.00192
Mn4 -0.00134 0.00017 0.00069
Ni1 -0.00287 -0.02021 0.00662
Ni2 -0.02254 -0.00455 0.02848
Ni3 0.00035 -0.00066 0.00001
Ni4 0.00908 -0.00397 0.02107
Cu1 0.00062 -0.00137 -0.00065
Cu2 0.00050 0.00026 0.00092
Cu3 0.00037 -0.00007 0.00032
Cu4 -0.00110 -0.00077 -0.00070
Zn1 0.00125 0.00038 -0.00077
Zn2 -0.00131 0.00056 0.00247
Zn3 0.00074 -0.00134 -0.00106
Zn4 0.00125 0.00057 0.00185
Zn5 0.00278 -0.00010 0.00192
Zn6 -0.00040 0.00072 0.00154

Cl10 moved by 0.00432 0.00625 -0.01293
Cl1 -0.00072 0.00123 0.00064
Cl2 0.00008 -0.00017 0.00033
Cl3 0.00841 0.01327 -0.00572
Cl4 0.00001 -0.00032 0.00125
Cl5 0.00103 -0.00066 -0.00198
Cl6 -0.00054 -0.00007 0.00090
Cl7 0.00043 -0.00034 -0.00144
Cl8 0.00237 -0.00542 0.00094
Cl9 0.00036 0.00071 -0.00510
Cl10 -0.02246 -0.03922 0.08210
Cl11 -0.00102 0.00128 -0.00167
Cl12 0.00054 -0.00449 0.00025
Cl13 -0.00089 0.00078 -0.00051
Cl14 -0.00015 -0.00135 0.00069
Cl15 -0.00600 0.00777 -0.00299
Cl16 -0.00131 -0.00002 0.00110
Cl17 -0.00170 -0.00303 -0.01876
Cl18 -0.00053 -0.00020 0.00127
Cl19 0.00005 -0.00013 -0.00211
Cl20 0.00026 -0.00050 0.00147
Cl21 0.00001 0.00053 -0.00109
Cl22 0.00374 -0.00183 0.00208
Cl23 0.00054 0.00294 -0.00150
Cl24 0.00062 -0.00101 0.00219
Cl25 0.00008 0.00118 0.00011
Cl26 0.00044 -0.00130 0.00010
Cl27 0.00043 0.00056 -0.00055
Cl28 0.00011 -0.00009 0.00039
Cl29 -0.00064 -0.00031 0.00017
Cl30 -0.00037 -0.00021 0.00188
Cl31 0.00024 -0.00033 -0.00185
Cl32 -0.00088 -0.00130 0.00214
Cl33 0.00097 -0.00011 -0.00155
Cl34 0.00302 -0.00101 0.00296
Cl35 -0.00002 0.00142 -0.00065
Cl36 0.00057 -0.00111 0.00096
Mn1 -0.00119 0.00037 0.00219
Mn2 0.00038 -0.00139 -0.00032
Mn3 0.00094 -0.00066 -0.00047
Mn4 -0.00019 0.00071 0.00194
Ni1 0.00239 0.01845 -0.00826
Ni2 0.02001 0.00581 -0.02712
Ni3 -0.00034 0.00068 -0.00277
Ni4 -0.01011 0.00308 -0.01967
Cu1 0.00100 0.00005 -0.00112
Cu2 -0.00012 0.00122 0.00103
Cu3 0.00042 0.00027 0.00109
Cu4 -0.00011 -0.00032 0.00035
Zn1 0.00065 -0.00098 -0.00107
Zn2 -0.00009 0.00458 0.00160
Zn3 0.00099 -0.00072 -0.00148
Zn4 -0.00079 0.00029 -0.00217
Zn5 0.00029 0.00026 -0.00085
Zn6 -0.00121 0.00117 0.00065

Cl11 moved by 0.01500 0.00000 -0.00001
Cl1 0.00007 -0.00081 -0.00168
Cl2 0.00048 0.00002 0.00057
Cl3 -0.00024 0.00050 -0.00084
Cl4 0.00093 -0.00068 0.00086
Cl5 -0.00052 0.00017 -0.00226
Cl6 0.00252 0.00763 -0.00120
Cl7 0.00040 -0.00028 -0.00159
Cl8 0.00001 -0.00046 0.00220
Cl9 0.00236 -0.00467 -0.00625
Cl10 0.00055 -0.00194 0.00128
Cl11 -0.09639 0.00288 -0.00028
Cl12 -0.00051 -0.00126 0.00100
Cl13 -0.00022 0.00289 0.00033
Cl14 -0.00025 -0.00101 0.00108
Cl15 0.00031 0.00115 0.00007
Cl16 -0.00104 0.00037 0.00233
Cl17 0.00039 -0.00045 -0.00084
Cl18 0.00059 -0.00066 0.00156
Cl19 0.00000 0.00038 -0.00194
Cl20 0.00047 -0.00022 0.00157
Cl21 0.00071 0.00087 -0.00101
Cl22 0.00017 -0.00120 0.00038
Cl23 0.00927 0.00267 0.00002
Cl24 0.00015 -0.00099 0.00053
Cl25 0.00057 0.00080 -0.00037
Cl26 0.00010 -0.00135 0.00011
Cl27 0.00029 0.00098 -0.00074
Cl28 -0.00945 0.00072 0.00039
Cl29 -0.00009 0.00027 -0.00078
Cl30 0.00111 -0.00652 0.00383
Cl31 0.00037 0.00000 -0.00177
Cl32 -0.00035 -0.00023 0.00127
Cl33 0.00225 0.00317 0.00093
Cl34 0.00033 0.00042 0.00008
Cl35 0.02349 -0.00211 -0.00324
Cl36 0.00023 -0.00106 0.00071
Mn1 -0.00207 0.00069 0.00249
Mn2 0.02963 0.00065 -0.02233
Mn3 -0.00320 -0.00057 -0.00124
Mn4 0.00127 -0.00030 0.00178
Ni1 0.00000 0.00022 -0.00083
Ni2 0.00006 0.00072 -0.00031
Ni3 0.00000 -0.00081 -0.00163
Ni4 -0.00108 -0.00040 0.00022
Cu1 0.00394 -0.00118 -0.00098
Cu2 0.00042 0.00058 0.00110
Cu3 -0.00028 -0.00075 0.00019
Cu4 0.03360 -0.00197 0.02430
Zn1 -0.00119 -0.00206 -0.00166
Zn2 -0.00074 0.00234 0.00188
Zn3 -0.00013 0.00153 -0.00076
Zn4 0.00007 0.00016 -0.00029
Zn5 0.00145 0.00000 0.00065
Zn6 -0.00085 0.00117 0.00113

Cl11 moved by -0.01500 0.00000 0.00001
Cl1 -0.00047 0.00335 0.00032
Cl2 -0.00029 -0.00028 0.00055
Cl3 -0.00005 0.00068 -0.00067
Cl4 -0.00122 -0.00024 0.00245
Cl5 -0.00025 0.00037 -0.00204
Cl6 -0.00387 -0.00755 0.00338
Cl7 0.00020 0.00000 -0.00090
Cl8 0.00032 -0.00072 0.00180
Cl9 -0.00165 0.00598 0.00221
Cl10 -0.00053 0.00013 -0.00037
Cl11 0.09716 -0.00224 0.00282
Cl12 0.00022 -0.00128 0.00039
Cl13 -0.00167 -0.00133 -0.00179
Cl14 0.00021 -0.00166 0.00045
Cl15 0.00033 0.00131 -0.00044
Cl16 -0.00132 -0.00045 0.00022
Cl17 0.00029 -0.00026 -0.00119
Cl18 -0.00186 -0.00003 0.00172
Cl19 -0.00051 -0.00003 -0.00200
Cl20 -0.00030 -0.00080 0.00116
Cl21 -0.00094 0.00030 -0.00080
Cl22 -0.00010 -0.00134 0.00021
Cl23 -0.00969 0.00012 -0.00112
Cl24 0.00014 -0.00098 0.00017
Cl25 -0.00072 0.00104 -0.00022
Cl26 0.00054 -0.00155 0.00073
Cl27 -0.00019 0.00061 -0.00094
Cl28 0.00972 -0.00094 0.00095
Cl29 -0.00010 0.00042 -0.00100
Cl30 -0.00159 0.00606 0.00003
Cl31 0.00076 0.00006 -0.00192
Cl32 -0.00048 0.00010 0.00151
Cl33 -0.00011 -0.00333 -0.00387
Cl34 -0.00096 -0.00219 0.00199
Cl35 -0.02418 0.00488 0.00183
Cl36 0.00053 -0.00102 0.00103
Mn1 0.00090 0.00020 0.00031
Mn2 -0.02730 -0.00211 0.01790
Mn3 0.00578 -0.00049 -0.00115
Mn4 -0.00281 0.00116 0.00084
Ni1 -0.00050 -0.00163 -0.00062
Ni2 -0.00072 0.00048 0.00000
Ni3 0.00000 0.00083 -0.00111
Ni4 -0.00030 -0.00061 0.00102
Cu1 -0.00230 -0.00008 -0.00078
Cu2 -0.00004 0.00089 0.00084
Cu3 0.00106 0.00096 0.00121
Cu4 -0.03668 0.00101 -0.02681
Zn1 0.00308 0.00146 -0.00018
Zn2 -0.00066 0.00277 0.00217
Zn3 0.00184 -0.00357 -0.00177
Zn4 0.00041 0.00072 -0.00002
Zn5 0.00163 0.00015 0.00043
Zn6 -0.00077 0.00071 0.00106

Cl11 moved by -0.00478 0.01422 -0.00003
Cl1 -0.00439 0.00644 0.00315
Cl2 0.00011 -0.00016 0.00076
Cl3 -0.00038 0.00106 -0.00057
Cl4 -0.00065 -0.00079 0.00194
Cl5 -0.00039 0.00038 -0.00225
Cl6 0.00590 0.00305 -0.00326
Cl7 0.00013 0.00025 -0.00104
Cl8 0.00020 0.00021 0.00214
Cl9 -0.00378 0.00620 0.00327
Cl10 -0.00085 0.00038 -0.00045
Cl11 0.03336 -0.03331 0.00904
Cl12 0.00000 -0.00128 0.00051
Cl13 0.00119 0.00288 0.00088
Cl14 -0.00008 -0.00118 0.00099
Cl15 0.00031 0.00160 -0.00008
Cl16 -0.00065 -0.00209 0.00123
Cl17 0.00035 -0.00031 -0.00105
Cl18 -0.00083 -0.00069 0.00170
Cl19 -0.00014 0.00040 -0.00208
Cl20 0.00027 -0.00013 0.00150
Cl21 -0.00034 0.00041 -0.00099
Cl22 0.00008 -0.00110 0.00034
Cl23 -0.00334 -0.00020 -0.00084
Cl24 0.00013 -0.00093 0.00035
Cl25 -0.00033 0.00087 -0.00037
Cl26 0.00036 -0.00128 0.00091
Cl27 0.00027 0.00116 -0.00073
Cl28 0.00309 -0.00248 0.00183
Cl29 -0.00012 0.00041 -0.00090
Cl30 -0.00693 0.00999 -0.00354
Cl31 0.00054 0.00046 -0.00183
Cl32 -0.00077 0.00050 0.00152
Cl33 0.00314 0.00196 0.00086
Cl34 0.00068 0.00055 -0.00011
Cl35 -0.00854 0.00014 -0.00024
Cl36 0.00045 -0.00102 0.00095
Mn1 0.00086 0.00030 -0.00007
Mn2 -0.00468 0.00150 0.00232
Mn3 0.00233 0.00012 -0.00091
Mn4 -0.00153 -0.00005 -0.00059
Ni1 -0.00028 -0.00258 -0.00089
Ni2 -0.00039 0.00024 0.00020
Ni3 -0.00017 -0.00065 -0.00161
Ni4 -0.00033 -0.00072 0.00082
Cu1 -0.00019 -0.00156 -0.00132
Cu2 0.00003 0.00073 0.00100
Cu3 -0.00024 0.00054 -0.00008
Cu4 -0.01652 0.00748 -0.01262
Zn1 -0.00025 0.00067 -0.00155
Zn2 -0.00068 0.00242 0.00212
Zn3 0.00320 -0.00117 -0.00183
Zn4 0.00036 -0.00017 -0.00043
Zn5 0.00121 0.00002 0.00078
Zn6 -0.00074 0.00055 0.00111

Cl11 moved by 0.00478 -0.01422 0.00003
Cl1 0.00382 -0.00374 -0.00437
Cl2 0.00008 -0.00010 0.00036
Cl3 0.00009 0.00012 -0.00094
Cl4 0.00037 -0.00013 0.00137
Cl5 -0.00038 0.00015 -0.00204
Cl6 -0.00710 -0.00305 0.00537
Cl7 0.00047 -0.00053 -0.00145
Cl8 0.00014 -0.00139 0.00186
Cl9 0.00460 -0.00493 -0.00739
Cl10 0.00090 -0.00220 0.00139
Cl11 -0.03318 0.03362 -0.01027
Cl12 -0.00029 -0.00127 0.00090
Cl13 -0.00305 -0.00132 -0.00233
Cl14 0.00005 -0.00148 0.00055
Cl15 0.00033 0.00086 -0.00029
Cl16 -0.00166 0.00200 0.00140
Cl17 0.00034 -0.00040 -0.00098
Cl18 -0.00045 -0.00001 0.00158
Cl19 -0.00037 -0.00005 -0.00186
Cl20 -0.00010 -0.00089 0.00123
Cl21 0.00011 0.00078 -0.00081
Cl22 -0.00001 -0.00144 0.00025
Cl23 0.00269 0.00297 -0.00027
Cl24 0.00017 -0.00105 0.00035
Cl25 0.00018 0.00097 -0.00023
Cl26 0.00028 -0.00162 -0.00007
Cl27 -0.00017 0.00043 -0.00094
Cl28 -0.00285 0.00228 -0.00047
Cl29 -0.00007 0.00028 -0.00088
Cl30 0.00622 -0.01015 0.00720
Cl31 0.00060 -0.00039 -0.00186
Cl32 -0.00006 -0.00063 0.00126
Cl33 -0.00102 -0.00209 -0.00383
Cl34 -0.00133 -0.00233 0.00220
Cl35 0.00856 0.00248 -0.00118
Cl36 0.00030 -0.00106 0.00080
Mn1 -0.00204 0.00058 0.00287
Mn2 0.00539 -0.00289 -0.00502
Mn3 0.00024 -0.00119 -0.00150
Mn4 0.00000 0.00089 0.00321
Ni1 -0.00023 0.00114 -0.00056
Ni2 -0.00027 0.00097 -0.00052
Ni3 0.00016 0.00067 -0.00113
Ni4 -0.00105 -0.00029 0.00042
Cu1 0.00185 0.00069 -0.00043
Cu2 0.00036 0.00074 0.00093
Cu3 0.00102 -0.00036 0.00148
Cu4 0.01526 -0.00874 0.01222
Zn1 0.00214 -0.00124 -0.00030
Zn2 -0.00073 0.00269 0.00193
Zn3 -0.00144 -0.00085 -0.00069
Zn4 0.00012 0.00105 0.00012
Zn5 0.00188 0.00014 0.00029
Zn6 -0.00087 0.00132 0.00108

Cl11 moved by -0.00432 -0.00625 0.01293
Cl1 -0.00031 0.00272 -0.00094
Cl2 -0.00007 0.00001 0.00066
Cl3 -0.00015 0.00045 -0.00060
Cl4 -0.00050 -0.00017 0.00190
Cl5 -0.00047 0.00016 -0.00167
Cl6 -0.00642 -0.00840 0.00353
Cl7 0.00014 -0.00006 -0.00103
Cl8 0.00031 -0.00077 0.00166
Cl9 -0.00066 0.00373 -0.00125
Cl10 0.00081 -0.00188 0.00130
Cl11 0.02480 0.02224 -0.08886
Cl12 -0.00015 -0.00131 0.00309
Cl13 -0.00078 0.00117 -0.00128
Cl14 0.00027 -0.00105 0.00082
Cl15 0.00052 0.00112 -0.00012
Cl16 -0.00053 0.00078 -0.00032
Cl17 0.00043 -0.00039 -0.00079
Cl18 -0.00103 -0.00013 0.00143
Cl19 -0.00034 0.00016 -0.00160
Cl20 -0.00010 -0.00080 0.00101
Cl21 -0.00033 0.00062 -0.00094
Cl22 -0.00003 -0.00131 0.00030
Cl23 -0.00235 0.00143 -0.00186
Cl24 0.00027 -0.00090 0.00049
Cl25 -0.00020 0.00085 -0.00032
Cl26 0.00019 -0.00113 0.00062
Cl27 -0.00024 0.00042 -0.00046
Cl28 0.00247 0.00278 0.01894
Cl29 -0.00003 0.00028 -0.00071
Cl30 0.00353 -0.00617 0.00356
Cl31 0.00072 0.00012 -0.00171
Cl32 -0.00041 -0.00028 0.00108
Cl33 0.00103 0.00006 -0.00241
Cl34 -0.00197 -0.00357 0.00303
Cl35 -0.00536 0.00266 -0.00446
Cl36 0.00024 -0.00099 0.00094
Mn1 -0.00004 0.00004 0.00112
Mn2 -0.03366 -0.00292 0.02838
Mn3 0.00198 -0.00058 -0.00023
Mn4 -0.00142 -0.00153 0.00163
Ni1 -0.00045 -0.00072 -0.00040
Ni2 -0.00039 0.00102 -0.00115
Ni3 -0.00005 -0.00012 -0.00114
Ni4 -0.00119 -0.00068 0.00014
Cu1 -0.00037 -0.00571 0.00115
Cu2 0.00079 0.00072 0.00041
Cu3 0.00066 -0.00011 0.00099
Cu4 0.01730 -0.00480 0.03385
Zn1 0.00195 -0.00013 0.00069
Zn2 -0.00117 0.00229 0.00140
Zn3 0.00084 -0.00156 -0.00021
Zn4 0.00046 0.00142 0.00007
Zn5 0.00220 0.00018 -0.00037
Zn6 -0.00077 0.00075 0.00066

Cl11 moved by 0.00432 0.00625 -0.01293
Cl1 -0.00009 -0.00018 -0.00045
Cl2 0.00026 -0.00027 0.00047
Cl3 -0.00013 0.00072 -0.00091
Cl4 0.00018 -0.00075 0.00142
Cl5 -0.00030 0.00038 -0.00262
Cl6 0.00522 0.00857 -0.00138
Cl7 0.00045 -0.00021 -0.00146
Cl8 0.00002 -0.00040 0.00234
Cl9 0.00134 -0.00232 -0.00271
Cl10 -0.00078 0.00006 -0.00038
Cl11 -0.02607 -0.02120 0.08974
Cl12 -0.00014 -0.00123 -0.00157
Cl13 -0.00112 0.00034 -0.00022
Cl14 -0.00031 -0.00161 0.00072
Cl15 0.00013 0.00133 -0.00026
Cl16 -0.00183 -0.00086 0.00296
Cl17 0.00026 -0.00032 -0.00123
Cl18 -0.00026 -0.00056 0.00185
Cl19 -0.00018 0.00019 -0.00233
Cl20 0.00027 -0.00022 0.00172
Cl21 0.00009 0.00056 -0.00086
Cl22 0.00010 -0.00123 0.00029
Cl23 0.00165 0.00132 0.00074
Cl24 0.00002 -0.00107 0.00022
Cl25 0.00005 0.00098 -0.00027
Cl26 0.00045 -0.00177 0.00023
Cl27 0.00033 0.00115 -0.00122
Cl28 -0.00229 -0.00309 -0.01818
Cl29 -0.00016 0.00041 -0.00106
Cl30 -0.00409 0.00578 0.00030
Cl31 0.00042 -0.00005 -0.00198
Cl32 -0.00042 0.00014 0.00170
Cl33 0.00114 -0.00016 -0.00052
Cl34 0.00127 0.00169 -0.00088
Cl35 0.00547 0.00005 0.00301
Cl36 0.00051 -0.00109 0.00080
Mn1 -0.00112 0.00083 0.00166
Mn2 0.03662 0.00121 -0.03254
Mn3 0.00064 -0.00049 -0.00218
Mn4 -0.00013 0.00240 0.00096
Ni1 -0.00005 -0.00068 -0.00105
Ni2 -0.00028 0.00019 0.00082
Ni3 0.00005 0.00015 -0.00159
Ni4 -0.00020 -0.00034 0.00109
Cu1 0.00197 0.00457 -0.00282
Cu2 -0.00039 0.00075 0.00152
Cu3 0.00013 0.00031 0.00041
Cu4 -0.01937 0.00355 -0.03466
Zn1 -0.00006 -0.00042 -0.00252
Zn2 -0.00025 0.00282 0.00264
Zn3 0.00089 -0.00048 -0.00231
Zn4 0.00001 -0.00051 -0.00037
Zn5 0.00090 -0.00003 0.00144
Zn6 -0.00083 0.00112 0.00153

Cl12 moved by 0.01500 0.00000 -0.00001
Cl1 -0.00017 0.00078 -0.00046
Cl2 0.00035 -0.00447 -0.00160
Cl3 -0.00165 0.00045 -0.00073
Cl4 -0.00019 -0.00058 0.00141
Cl5 0.00308 0.01118 -0.00478
Cl6 -0.00064 -0.00001 0.00096
Cl7 -0.00237 0.00031 -0.00005
Cl8 0.00036 -0.00081 0.00175
Cl9 0.00050 0.00070 -0.00208
Cl10 0.00200 -0.00589 -0.00208
Cl11 -0.00038 0.00050 -0.00077
Cl12 -0.07385 -0.00055 0.00359
Cl13 -0.00070 0.00120 -0.00109
Cl14 0.00161 0.00466 0.00501
Cl15 0.00062 0.00088 -0.00043
Cl16 -0.00119 -0.00003 0.00161
Cl17 0.00552 -0.01224 0.00375
Cl18 -0.00072 -0.00025 0.00162
Cl19 -0.01147 -0.00039 -0.00098
Cl20 0.00038 -0.00023 0.00147
Cl21 -0.00015 0.00047 -0.00117
Cl22 0.00078 -0.00122 0.00026
Cl23 -0.00030 0.00143 -0.00074
Cl24 0.01443 -0.00153 -0.00034
Cl25 -0.00003 0.00091 -0.00025
Cl26 0.00097 -0.00153 0.00036
Cl27 0.00052 0.00115 -0.00061
Cl28 0.00035 0.00010 0.00061
Cl29 0.00126 0.00047 -0.00087
Cl30 -0.00026 -0.00020 0.00192
Cl31 0.00002 0.00014 -0.00170
Cl32 -0.00067 -0.00007 0.00142
Cl33 0.00088 -0.00029 -0.00125
Cl34 0.00114 0.00386 0.00360
Cl35 -0.00013 0.00133 -0.00056
Cl36 0.02083 -0.00061 0.00282
Mn1 -0.00125 0.00056 0.00193
Mn2 0.00038 -0.00089 -0.00101
Mn3 0.00132 -0.00028 -0.00124
Mn4 -0.00162 0.00023 0.00051
Ni1 0.00023 0.00065 -0.00067
Ni2 0.01019 0.00106 -0.00040
Ni3 -0.00058 -0.00017 -0.00131
Ni4 -0.00298 0.00105 0.00143
Cu1 0.00098 -0.00063 -0.00070
Cu2 0.02435 -0.00028 -0.01389
Cu3 0.00202 0.00080 0.00057
Cu4 -0.00048 -0.00057 -0.00029
Zn1 0.00083 -0.00062 -0.00071
Zn2 0.01037 0.00198 0.00712
Zn3 0.00082 -0.00087 -0.00133
Zn4 0.00062 -0.00063 -0.00017
Zn5 -0.00086 -0.00183 -0.00063
Zn6 -0.00508 0.00081 0.00115

Cl12 moved by -0.01500 0.00000 0.00001
Cl1 -0.00025 0.00177 -0.00092
Cl2 -0.00015 0.00414 0.00269
Cl3 0.00136 0.00073 -0.00078
Cl4 -0.00008 -0.00034 0.00189
Cl5 -0.00380 -0.01060 0.00054
Cl6 -0.00069 -0.00001 0.00125
Cl7 0.00286 -0.00055 -0.00232
Cl8 -0.00002 -0.00034 0.00226
Cl9 0.00020 0.00069 -0.00191
Cl10 -0.00200 0.00404 0.00295
Cl11 0.00036 0.00043 -0.00053
Cl12 0.07433 -0.00194 -0.00481
Cl13 -0.00117 0.00035 -0.00040
Cl14 -0.00166 -0.00724 -0.00343
Cl15 0.00003 0.00157 0.00006
Cl16 -0.00110 -0.00004 0.00106
Cl17 -0.00482 0.01132 -0.00571
Cl18 -0.00056 -0.00044 0.00166
Cl19 0.01104 0.00072 -0.00310
Cl20 -0.00020 -0.00078 0.00125
Cl21 -0.00008 0.00071 -0.00065
Cl22 -0.00070 -0.00133 0.00034
Cl23 -0.00034 0.00134 -0.00037
Cl24 -0.01372 -0.00047 0.00102
Cl25 -0.00011 0.00093 -0.00034
Cl26 -0.00033 -0.00135 0.00049
Cl27 -0.00041 0.00044 -0.00107
Cl28 -0.00010 -0.00032 0.00060
Cl29 -0.00144 0.00019 -0.00091
Cl30 -0.00027 -0.00025 0.00194
Cl31 0.00108 -0.00008 -0.00201
Cl32 -0.00017 -0.00006 0.00136
Cl33 0.00126 0.00015 -0.00168
Cl34 -0.00175 -0.00566 -0.00154
Cl35 0.00015 0.00136 -0.00083
Cl36 -0.02066 -0.00147 -0.00106
Mn1 0.00006 0.00028 0.00087
Mn2 0.00043 -0.00062 -0.00174
Mn3 0.00127 -0.00078 -0.00116
Mn4 0.00008 0.00064 0.00210
Ni1 -0.00072 -0.00207 -0.00080
Ni2 -0.01080 0.00021 0.00010
Ni3 0.00057 0.00019 -0.00144
Ni4 0.00160 -0.00203 -0.00018
Cu1 0.00063 -0.00068 -0.00107
Cu2 -0.02545 0.00179 0.01737
Cu3 -0.00122 -0.00062 0.00084
Cu4 -0.00075 -0.00052 -0.00007
Zn1 0.00106 0.00004 -0.00112
Zn2 -0.01093 0.00318 -0.00200
Zn3 0.00092 -0.00118 -0.00121
Zn4 -0.00015 0.00149 -0.00016
Zn5 0.00388 0.00200 0.00169
Zn6 0.00348 0.00107 0.00100

Cl12 moved by -0.00478 0.01422 -0.00003
Cl1 -0.00070 0.00250 -0.00112
Cl2 -0.00197 0.00576 0.00436
Cl3 0.00024 0.00240 0.00013
Cl4 -0.00031 0.00004 0.00177
Cl5 0.00644 0.00418 -0.00685
Cl6 -0.00066 0.00004 0.00115
Cl7 0.00072 -0.00180 -0.00159
Cl8 -0.00014 -0.00012 0.00234
Cl9 0.00037 0.00078 -0.00177
Cl10 -0.00542 0.00468 0.00505
Cl11 0.00011 0.00046 -0.00067
Cl12 0.02404 -0.06649 0.00511
Cl13 -0.00069 0.00127 -0.00093
Cl14 0.00323 0.00263 0.00429
Cl15 -0.00005 0.00170 -0.00004
Cl16 -0.00121 0.00037 0.00132
Cl17 -0.00987 0.00991 -0.00860
Cl18 -0.00060 -0.00030 0.00171
Cl19 0.00371 -0.00206 -0.00005
Cl20 0.00030 -0.00010 0.00162
Cl21 -0.00028 0.00091 -0.00046
Cl22 -0.00020 -0.00142 0.00025
Cl23 -0.00034 0.00140 -0.00044
Cl24 -0.00349 -0.00217 0.00041
Cl25 -0.00002 0.00123 -0.00019
Cl26 0.00015 -0.00134 0.00041
Cl27 0.00036 0.00118 -0.00081
Cl28 0.00033 0.00029 0.00067
Cl29 -0.00056 -0.00043 -0.00089
Cl30 -0.00032 -0.00018 0.00199
Cl31 0.00083 -0.00053 -0.00203
Cl32 -0.00047 0.00040 0.00172
Cl33 0.00139 0.00021 -0.00099
Cl34 0.00419 0.00268 0.00448
Cl35 0.00003 0.00141 -0.00066
Cl36 -0.00801 -0.00322 -0.00041
Mn1 0.00075 0.00007 0.00033
Mn2 0.00023 -0.00081 -0.00145
Mn3 0.00147 -0.00109 -0.00117
Mn4 -0.00187 0.00047 0.00035
Ni1 0.00009 -0.00270 -0.00135
Ni2 -0.00382 0.02545 -0.00255
Ni3 0.00011 -0.00039 -0.00171
Ni4 0.00188 -0.00041 -0.00012
Cu1 0.00073 -0.00096 -0.00072
Cu2 -0.00421 0.00796 0.00359
Cu3 -0.00005 -0.00087 -0.00111
Cu4 -0.00067 -0.00071 -0.00021
Zn1 0.00069 -0.00037 -0.00092
Zn2 -0.00845 0.00697 -0.00246
Zn3 0.00121 -0.00148 -0.00121
Zn4 -0.00039 -0.00089 -0.00089
Zn5 0.00009 0.00186 0.00038
Zn6 0.00105 0.00162 0.00093

Cl12 moved by 0.00478 -0.01422 0.00003
Cl1 0.00025 0.00008 -0.00027
Cl2 0.00210 -0.00592 -0.00315
Cl3 -0.00054 -0.00122 -0.00165
Cl4 0.00003 -0.00096 0.00153
Cl5 -0.00727 -0.00362 0.00261
Cl6 -0.00068 -0.00005 0.00106
Cl7 -0.00021 0.00152 -0.00083
Cl8 0.00048 -0.00104 0.00167
Cl9 0.00033 0.00060 -0.00222
Cl10 0.00556 -0.00659 -0.00428
Cl11 -0.00014 0.00048 -0.00065
Cl12 -0.02446 0.06715 -0.00380
Cl13 -0.00118 0.00027 -0.00055
Cl14 -0.00322 -0.00530 -0.00271
Cl15 0.00070 0.00076 -0.00033
Cl16 -0.00108 -0.00044 0.00135
Cl17 0.01079 -0.01087 0.00679
Cl18 -0.00068 -0.00039 0.00156
Cl19 -0.00420 0.00239 -0.00408
Cl20 -0.00013 -0.00091 0.00110
Cl21 0.00005 0.00027 -0.00135
Cl22 0.00027 -0.00112 0.00034
Cl23 -0.00031 0.00137 -0.00066
Cl24 0.00376 0.00021 0.00031
Cl25 -0.00014 0.00061 -0.00041
Cl26 0.00048 -0.00156 0.00044
Cl27 -0.00026 0.00040 -0.00087
Cl28 -0.00008 -0.00053 0.00053
Cl29 0.00037 0.00111 -0.00089
Cl30 -0.00020 -0.00027 0.00187
Cl31 0.00030 0.00059 -0.00167
Cl32 -0.00037 -0.00053 0.00106
Cl33 0.00075 -0.00035 -0.00195
Cl34 -0.00486 -0.00443 -0.00245
Cl35 -0.00001 0.00128 -0.00072
Cl36 0.00878 0.00109 0.00218
Mn1 -0.00191 0.00080 0.00246
Mn2 0.00056 -0.00070 -0.00131
Mn3 0.00112 0.00002 -0.00123
Mn4 0.00032 0.00041 0.00227
Ni1 -0.00059 0.00128 -0.00012
Ni2 0.00319 -0.02728 0.00222
Ni3 -0.00012 0.00041 -0.00104
Ni4 -0.00326 -0.00062 0.00136
Cu1 0.00089 -0.00035 -0.00104
Cu2 0.00454 -0.00652 -0.00168
Cu3 0.00083 0.00107 0.00251
Cu4 -0.00055 -0.00038 -0.00014
Zn1 0.00120 -0.00021 -0.00091
Zn2 0.00704 -0.00176 0.00653
Zn3 0.00054 -0.00057 -0.00132
Zn4 0.00087 0.00176 0.00058
Zn5 0.00297 -0.00171 0.00068
Zn6 -0.00265 0.00025 0.00128

Cl12 moved by -0.00432 -0.00625 0.01293
Cl1 0.00017 0.00065 -0.00029
Cl2 0.00004 0.00227 0.00083
Cl3 0.00036 0.00076 -0.00209
Cl4 -0.00016 -0.00058 0.00189
Cl5 -0.00773 -0.01355 0.00130
Cl6 -0.00084 -0.00005 0.00142
Cl7 0.00224 -0.00008 -0.00382
Cl8 -0.00009 -0.00047 0.00218
Cl9 0.00023 0.00068 -0.00185
Cl10 -0.00157 0.00328 0.00109
Cl11 0.00034 0.00037 0.00171
Cl12 0.02535 0.03300 -0.08065
Cl13 -0.00135 0.00000 -0.00023
Cl14 -0.00007 -0.00158 -0.00102
Cl15 0.00020 0.00120 -0.00049
Cl16 -0.00086 -0.00007 0.00146
Cl17 0.00648 -0.00733 0.00111
Cl18 -0.00054 -0.00043 0.00186
Cl19 0.00184 0.00282 0.02019
Cl20 0.00004 -0.00058 0.00163
Cl21 -0.00025 0.00083 -0.00076
Cl22 -0.00020 -0.00140 0.00020
Cl23 -0.00043 0.00136 -0.00035
Cl24 -0.00431 -0.00033 -0.00092
Cl25 -0.00006 0.00089 -0.00031
Cl26 0.00007 -0.00152 0.00036
Cl27 -0.00014 0.00054 -0.00133
Cl28 -0.00006 -0.00019 0.00095
Cl29 -0.00068 0.00069 -0.00104
Cl30 -0.00020 -0.00022 0.00206
Cl31 0.00052 0.00014 -0.00233
Cl32 -0.00018 -0.00004 0.00148
Cl33 0.00129 0.00016 -0.00154
Cl34 0.00039 0.00049 0.00013
Cl35 0.00019 0.00135 -0.00075
Cl36 -0.00736 -0.00073 -0.00399
Mn1 -0.00034 0.00065 0.00142
Mn2 0.00093 -0.00060 -0.00216
Mn3 0.00117 -0.00060 -0.00160
Mn4 -0.00053 0.00043 0.00165
Ni1 -0.00054 -0.00145 -0.00036
Ni2 -0.00343 -0.01879 0.00812
Ni3 0.00035 0.00046 -0.00114
Ni4 -0.00029 -0.00143 0.00198
Cu1 0.00092 -0.00037 -0.00162
Cu2 -0.02567 -0.00043 0.03649
Cu3 -0.00030 -0.00134 0.00108
Cu4 -0.00132 -0.00070 -0.00064
Zn1 0.00139 -0.00006 -0.00153
Zn2 0.01094 0.00166 0.01736
Zn3 0.00033 -0.00117 -0.00168
Zn4 0.00006 0.00002 0.00016
Zn5 0.00281 0.00063 0.00277
Zn6 0.00084 0.00078 0.00165

Cl12 moved by 0.00432 0.00625 -0.01293
Cl1 -0.00061 0.00192 -0.00109
Cl2 0.00016 -0.00260 0.00027
Cl3 -0.00063 0.00044 0.00055
Cl4 -0.00012 -0.00034 0.00140
Cl5 0.00681 0.01383 -0.00548
Cl6 -0.00049 0.00004 0.00078
Cl7 -0.00173 -0.00015 0.00136
Cl8 0.00043 -0.00068 0.00182
Cl9 0.00047 0.00069 -0.00214
Cl10 0.00156 -0.00506 -0.00015
Cl11 -0.00039 0.00056 -0.00314
Cl12 -0.02393 -0.03528 0.07974
Cl13 -0.00050 0.00158 -0.00127
Cl14 0.00000 -0.00114 0.00255
Cl15 0.00045 0.00126 0.00012
Cl16 -0.00145 0.00000 0.00120
Cl17 -0.00573 0.00656 -0.00314
Cl18 -0.00075 -0.00026 0.00142
Cl19 -0.00232 -0.00239 -0.02359
Cl20 0.00013 -0.00043 0.00109
Cl21 0.00002 0.00035 -0.00106
Cl22 0.00026 -0.00114 0.00040
Cl23 -0.00022 0.00141 -0.00075
Cl24 0.00457 -0.00166 0.00168
Cl25 -0.00009 0.00096 -0.00028
Cl26 0.00057 -0.00137 0.00049
Cl27 0.00025 0.00105 -0.00034
Cl28 0.00031 -0.00004 0.00024
Cl29 0.00048 -0.00001 -0.00073
Cl30 -0.00032 -0.00023 0.00180
Cl31 0.00059 -0.00008 -0.00137
Cl32 -0.00066 -0.00008 0.00130
Cl33 0.00085 -0.00031 -0.00141
Cl34 -0.00098 -0.00220 0.00198
Cl35 -0.00017 0.00134 -0.00064
Cl36 0.00813 -0.00136 0.00565
Mn1 -0.00085 0.00021 0.00139
Mn2 -0.00015 -0.00091 -0.00058
Mn3 0.00142 -0.00046 -0.00079
Mn4 -0.00101 0.00045 0.00097
Ni1 0.00005 0.00002 -0.00111
Ni2 0.00279 0.01959 -0.00860
Ni3 -0.00036 -0.00046 -0.00161
Ni4 -0.00107 0.00041 -0.00076
Cu1 0.00069 -0.00095 -0.00012
Cu2 0.02411 0.00212 -0.03265
Cu3 0.00109 0.00155 0.00034
Cu4 0.00013 -0.00039 0.00029
Zn1 0.00049 -0.00051 -0.00029
Zn2 -0.01196 0.00360 -0.01324
Zn3 0.00143 -0.00088 -0.00085
Zn4 0.00041 0.00085 -0.00048
Zn5 0.00024 -0.00047 -0.00172
Zn6 -0.00243 0.00110 0.00055

Cl13 moved by 0.01500 0.00000 -0.00001
Cl1 0.02073 -0.00035 -0.00374
Cl2 -0.00006 -0.00011 0.00038
Cl3 0.00056 0.00050 -0.00081
Cl4 -0.00035 -0.00030 0.00139
Cl5 -0.00005 0.00057 -0.00190
Cl6 -0.01171 0.00091 -0.00003
Cl7 0.00025 -0.00013 -0.00114
Cl8 0.00292 -0.00915 0.00507
Cl9 0.00025 0.00058 -0.00190
Cl10 0.00017 -0.00119 0.00030
Cl11 0.00072 0.00296 0.00098
Cl12 0.00009 -0.00094 0.00046
Cl13 -0.07868 0.00052 -0.00615
Cl14 -0.00039 -0.00133 0.00090
Cl15 0.00135 -0.00281 -0.00201
Cl16 -0.00094 0.00015 0.00131
Cl17 0.00041 -0.00056 -0.00110
Cl18 -0.00101 -0.00041 0.00150
Cl19 -0.00035 0.00006 -0.00202
Cl20 0.00568 0.01221 -0.00336
Cl21 -0.00003 0.00049 -0.00126
Cl22 -0.00122 -0.00114 0.00048
Cl23 0.00183 -0.00477 -0.00484
Cl24 0.00029 -0.00157 0.00076
Cl25 0.01223 0.00161 0.00018
Cl26 0.00032 -0.00150 0.00058
Cl27 0.00211 0.00567 0.00193
Cl28 -0.00003 0.00007 0.00085
Cl29 -0.00022 0.00035 -0.00067
Cl30 -0.00122 -0.00006 0.00202
Cl31 0.00063 -0.00007 -0.00166
Cl32 0.00089 -0.00034 0.00129
Cl33 0.00127 0.00018 -0.00161
Cl34 0.00015 -0.00051 0.00128
Cl35 0.00072 0.00166 -0.00080
Cl36 0.00047 -0.00097 0.00095
Mn1 -0.00061 0.00059 0.00143
Mn2 0.00212 -0.00137 -0.00092
Mn3 0.00003 -0.00062 -0.00016
Mn4 -0.00088 0.00035 0.00118
Ni1 -0.00173 0.00152 -0.00010
Ni2 -0.00075 0.00052 -0.00025
Ni3 0.00987 0.00015 -0.00176
Ni4 -0.00025 0.00063 0.00044
Cu1 0.02737 -0.00157 0.01659
Cu2 0.00022 0.00053 0.00100
Cu3 0.00068 -0.00009 0.00095
Cu4 -0.00103 -0.00128 -0.00052
Zn1 0.01328 0.00013 -0.00604
Zn2 -0.00051 0.00272 0.00188
Zn3 -0.00377 -0.00107 -0.00100
Zn4 -0.00253 -0.00124 -0.00129
Zn5 0.00173 -0.00130 0.00023
Zn6 -0.00105 0.00112 0.00076

Cl13 moved by -0.01500 0.00000 0.00001
Cl1 -0.02170 0.00292 0.00233
Cl2 0.00025 -0.00015 0.00073
Cl3 -0.00083 0.00068 -0.00071
Cl4 0.00007 -0.00062 0.00191
Cl5 -0.00071 -0.00004 -0.00239
Cl6 0.01036 -0.00089 0.00241
Cl7 0.00035 -0.00015 -0.00135
Cl8 -0.00255 0.00799 -0.00109
Cl9 0.00045 0.00079 -0.00209
Cl10 -0.00016 -0.00059 0.00059
Cl11 -0.00074 -0.00201 -0.00230
Cl12 -0.00039 -0.00162 0.00097
Cl13 0.07772 0.00084 0.00759
Cl14 0.00035 -0.00133 0.00061
Cl15 -0.00069 0.00529 0.00164
Cl16 -0.00136 -0.00023 0.00135
Cl17 0.00027 -0.00016 -0.00093
Cl18 -0.00032 -0.00028 0.00180
Cl19 -0.00016 0.00028 -0.00192
Cl20 -0.00550 -0.01301 0.00601
Cl21 -0.00020 0.00069 -0.00056
Cl22 0.00128 -0.00141 0.00012
Cl23 -0.00247 0.00744 0.00368
Cl24 0.00000 -0.00043 -0.00004
Cl25 -0.01203 0.00025 -0.00075
Cl26 0.00032 -0.00140 0.00027
Cl27 -0.00202 -0.00401 -0.00357
Cl28 0.00029 -0.00030 0.00036
Cl29 0.00003 0.00033 -0.00111
Cl30 0.00058 -0.00042 0.00170
Cl31 0.00050 0.00014 -0.00204
Cl32 -0.00172 0.00023 0.00149
Cl33 0.00088 -0.00033 -0.00133
Cl34 -0.00078 -0.00125 0.00079
Cl35 -0.00070 0.00102 -0.00059
Cl36 0.00029 -0.00111 0.00080
Mn1 -0.00056 0.00029 0.00136
Mn2 -0.00131 -0.00015 -0.00183
Mn3 0.00256 -0.00044 -0.00223
Mn4 -0.00066 0.00052 0.00143
Ni1 0.00119 -0.00293 -0.00135
Ni2 0.00008 0.00068 -0.00005
Ni3 -0.00983 -0.00016 -0.00100
Ni4 -0.00113 -0.00162 0.00081
Cu1 -0.02742 0.00028 -0.02010
Cu2 0.00016 0.00094 0.00093
Cu3 0.00010 0.00028 0.00045
Cu4 -0.00020 0.00022 0.00016
Zn1 -0.01037 -0.00077 0.00312
Zn2 -0.00089 0.00239 0.00217
Zn3 0.00551 -0.00098 -0.00152
Zn4 0.00300 0.00209 0.00098
Zn5 0.00136 0.00145 0.00086
Zn6 -0.00057 0.00075 0.00143

Cl13 moved by -0.00478 0.01422 -0.00003
Cl1 -0.00633 -0.00013 -0.00020
Cl2 0.00012 -0.00012 0.00067
Cl3 -0.00041 0.00050 -0.00079
Cl4 -0.00013 -0.00025 0.00224
Cl5 -0.00019 0.00060 -0.00192
Cl6 0.00304 -0.00256 0.00472
Cl7 0.00035 -0.00010 -0.00120
Cl8 -0.00871 0.01028 -0.00484
Cl9 0.00029 0.00131 -0.00197
Cl10 -0.00037 -0.00043 0.00056
Cl11 0.00174 0.00245 0.00127
Cl12 0.00017 -0.00076 0.00036
Cl13 0.02382 -0.05944 0.00816
Cl14 0.00011 -0.00136 0.00051
Cl15 -0.00431 0.00724 0.00415
Cl16 -0.00111 -0.00005 0.00153
Cl17 0.00009 0.00016 -0.00077
Cl18 -0.00056 -0.00091 0.00156
Cl19 -0.00030 0.00029 -0.00195
Cl20 0.00728 0.00236 -0.00334
Cl21 -0.00028 0.00106 -0.00066
Cl22 0.00055 0.00046 0.00114
Cl23 -0.00508 0.00898 0.00542
Cl24 -0.00036 0.00006 -0.00007
Cl25 -0.00467 -0.00072 -0.00057
Cl26 0.00032 -0.00143 0.00046
Cl27 0.00422 0.00315 0.00220
Cl28 0.00011 0.00011 0.00088
Cl29 -0.00011 0.00080 -0.00061
Cl30 0.00065 -0.00206 0.00206
Cl31 0.00057 0.00010 -0.00183
Cl32 -0.00073 -0.00064 0.00140
Cl33 0.00118 0.00019 -0.00154
Cl34 -0.00007 -0.00055 0.00109
Cl35 -0.00022 0.00125 -0.00075
Cl36 0.00049 -0.00081 0.00100
Mn1 -0.00053 0.00001 0.00138
Mn2 -0.00050 -0.00171 -0.00343
Mn3 0.00289 -0.00059 -0.00282
Mn4 -0.00072 0.00026 0.00134
Ni1 0.00219 -0.00058 -0.00141
Ni2 -0.00017 0.00016 -0.00045
Ni3 -0.00282 0.02031 -0.00361
Ni4 -0.00048 -0.00256 0.00018
Cu1 -0.01220 0.00807 -0.00946
Cu2 -0.00008 0.00072 0.00104
Cu3 0.00023 0.00009 0.00068
Cu4 -0.00127 -0.00031 -0.00101
Zn1 0.00166 0.00388 -0.00260
Zn2 -0.00075 0.00208 0.00233
Zn3 0.00190 -0.00029 -0.00128
Zn4 -0.00094 0.00174 -0.00035
Zn5 0.00090 -0.00087 -0.00015
Zn6 -0.00051 0.00057 0.00124

Cl13 moved by 0.00478 -0.01422 0.00003
Cl1 0.00593 0.00263 -0.00119
Cl2 0.00007 -0.00014 0.00045
Cl3 0.00013 0.00068 -0.00073
Cl4 -0.00016 -0.00067 0.00106
Cl5 -0.00058 -0.00007 -0.00238
Cl6 -0.00439 0.00259 -0.00233
Cl7 0.00025 -0.00018 -0.00129
Cl8 0.00885 -0.01119 0.00865
Cl9 0.00041 0.00007 -0.00203
Cl10 0.00038 -0.00135 0.00034
Cl11 -0.00180 -0.00152 -0.00263
Cl12 -0.00047 -0.00180 0.00107
Cl13 -0.02573 0.05845 -0.00954
Cl14 -0.00016 -0.00131 0.00102
Cl15 0.00485 -0.00464 -0.00441
Cl16 -0.00119 -0.00002 0.00114
Cl17 0.00059 -0.00086 -0.00126
Cl18 -0.00073 0.00023 0.00172
Cl19 -0.00021 0.00005 -0.00199
Cl20 -0.00706 -0.00343 0.00602
Cl21 0.00005 0.00011 -0.00115
Cl22 -0.00046 -0.00300 -0.00054
Cl23 0.00457 -0.00639 -0.00668
Cl24 0.00067 -0.00207 0.00080
Cl25 0.00454 0.00258 -0.00003
Cl26 0.00032 -0.00147 0.00039
Cl27 -0.00409 -0.00159 -0.00386
Cl28 0.00014 -0.00034 0.00032
Cl29 -0.00008 -0.00012 -0.00117
Cl30 -0.00121 0.00158 0.00177
Cl31 0.00056 -0.00003 -0.00186
Cl32 -0.00010 0.00050 0.00138
Cl33 0.00097 -0.00033 -0.00140
Cl34 -0.00056 -0.00122 0.00097
Cl35 0.00024 0.00145 -0.00064
Cl36 0.00027 -0.00127 0.00075
Mn1 -0.00064 0.00087 0.00141
Mn2 0.00131 0.00017 0.00068
Mn3 -0.00032 -0.00048 0.00043
Mn4 -0.00083 0.00062 0.00127
Ni1 -0.00269 -0.00082 -0.00004
Ni2 -0.00049 0.00105 0.00014
Ni3 0.00288 -0.01784 0.00088
Ni4 -0.00090 0.00154 0.00107
Cu1 0.01382 -0.00942 0.00774
Cu2 0.00046 0.00075 0.00090
Cu3 0.00056 0.00011 0.00071
Cu4 0.00006 -0.00080 0.00065
Zn1 0.00029 -0.00442 0.00072
Zn2 -0.00065 0.00304 0.00171
Zn3 -0.00018 -0.00177 -0.00126
Zn4 0.00143 -0.00086 0.00005
Zn5 0.00217 0.00103 0.00123
Zn6 -0.00111 0.00130 0.00095

Cl13 moved by -0.00432 -0.00625 0.01293
Cl1 -0.00471 0.00197 -0.00432
Cl2 0.00002 -0.00013 0.00060
Cl3 -0.00020 0.00050 -0.00084
Cl4 -0.00029 -0.00027 0.00176
Cl5 -0.00038 0.00018 -0.00189
Cl6 0.00282 0.00405 0.02295
Cl7 0.00034 -0.00019 -0.00112
Cl8 0.00526 -0.00760 0.00408
Cl9 0.00050 0.00068 -0.00185
Cl10 -0.00009 -0.00096 0.00017
Cl11 -0.00019 0.00031 -0.00159
Cl12 -0.00070 -0.00194 0.00128
Cl13 0.01526 0.03243 -0.07952
Cl14 -0.00012 -0.00146 0.00346
Cl15 -0.00068 0.00459 0.00021
Cl16 -0.00124 0.00000 0.00140
Cl17 0.00016 -0.00029 -0.00090
Cl18 -0.00029 -0.00015 0.00121
Cl19 -0.00032 0.00009 -0.00173
Cl20 -0.00935 -0.01483 0.00601
Cl21 -0.00024 0.00057 -0.00071
Cl22 0.00041 -0.00122 -0.00088
Cl23 -0.00115 0.00449 -0.00003
Cl24 0.00058 -0.00156 0.00076
Cl25 -0.00301 0.00129 -0.00153
Cl26 0.00042 -0.00140 0.00053
Cl27 0.00060 0.00217 -0.00172
Cl28 0.00041 0.00011 0.00063
Cl29 0.00012 0.00032 -0.00084
Cl30 -0.00014 0.00045 -0.00005
Cl31 0.00062 0.00005 -0.00166
Cl32 -0.00085 0.00029 0.00122
Cl33 0.00098 -0.00022 -0.00102
Cl34 -0.00047 -0.00110 0.00060
Cl35 -0.00014 0.00128 -0.00072
Cl36 0.00040 -0.00108 0.00082
Mn1 -0.00057 0.00036 0.00101
Mn2 -0.00009 -0.00241 -0.00073
Mn3 0.00167 -0.00054 -0.00128
Mn4 -0.00116 0.00020 0.00073
Ni1 -0.00009 -0.00116 0.00045
Ni2 -0.00004 0.00101 0.00007
Ni3 -0.00323 -0.01536 0.00639
Ni4 -0.00096 -0.00096 0.00100
Cu1 0.01260 -0.00393 0.02701
Cu2 0.00052 0.00082 0.00051
Cu3 0.00093 0.00010 0.00009
Cu4 -0.00040 -0.00056 0.00017
Zn1 -0.01614 -0.00155 0.01553
Zn2 -0.00056 0.00294 0.00129
Zn3 0.00162 -0.00123 -0.00057
Zn4 0.00143 0.00034 0.00201
Zn5 0.00138 -0.00030 0.00085
Zn6 -0.00127 0.00081 0.00070

Cl13 moved by 0.00432 0.00625 -0.01293
Cl1 0.00434 0.00059 0.00289
Cl2 0.00017 -0.00014 0.00052
Cl3 -0.00008 0.00067 -0.00069
Cl4 0.00001 -0.00064 0.00155
Cl5 -0.00039 0.00034 -0.00240
Cl6 -0.00429 -0.00418 -0.02131
Cl7 0.00026 -0.00009 -0.00137
Cl8 -0.00498 0.00652 -0.00007
Cl9 0.00021 0.00070 -0.00214
Cl10 0.00010 -0.00082 0.00072
Cl11 0.00017 0.00065 0.00027
Cl12 0.00038 -0.00064 0.00017
Cl13 -0.01802 -0.03122 0.07980
Cl14 0.00008 -0.00122 -0.00180
Cl15 0.00134 -0.00216 -0.00061
Cl16 -0.00106 -0.00006 0.00126
Cl17 0.00052 -0.00042 -0.00113
Cl18 -0.00104 -0.00053 0.00209
Cl19 -0.00019 0.00025 -0.00221
Cl20 0.00978 0.01422 -0.00342
Cl21 0.00001 0.00061 -0.00110
Cl22 -0.00035 -0.00134 0.00149
Cl23 0.00049 -0.00169 -0.00105
Cl24 -0.00027 -0.00044 -0.00004
Cl25 0.00282 0.00055 0.00093
Cl26 0.00022 -0.00150 0.00032
Cl27 -0.00053 -0.00062 0.00000
Cl28 -0.00015 -0.00034 0.00058
Cl29 -0.00031 0.00036 -0.00093
Cl30 -0.00044 -0.00091 0.00389
Cl31 0.00051 0.00001 -0.00203
Cl32 0.00001 -0.00042 0.00156
Cl33 0.00117 0.00008 -0.00191
Cl34 -0.00016 -0.00065 0.00147
Cl35 0.00015 0.00141 -0.00066
Cl36 0.00036 -0.00100 0.00092
Mn1 -0.00060 0.00052 0.00177
Mn2 0.00087 0.00089 -0.00204
Mn3 0.00093 -0.00054 -0.00113
Mn4 -0.00041 0.00068 0.00188
Ni1 -0.00043 -0.00026 -0.00189
Ni2 -0.00062 0.00022 -0.00038
Ni3 0.00323 0.01579 -0.00899
Ni4 -0.00042 -0.00005 0.00024
Cu1 -0.01150 0.00246 -0.02905
Cu2 -0.00013 0.00065 0.00142
Cu3 -0.00012 0.00008 0.00130
Cu4 -0.00081 -0.00054 -0.00053
Zn1 0.01946 0.00073 -0.01834
Zn2 -0.00085 0.00218 0.00274
Zn3 0.00015 -0.00082 -0.00197
Zn4 -0.00095 0.00056 -0.00232
Zn5 0.00170 0.00046 0.00023
Zn6 -0.00035 0.00107 0.00148

Cl14 moved by 0.01500 0.00000 -0.00001
Cl1 -0.00036 0.00124 -0.00053
Cl2 0.02349 -0.00114 0.00168
Cl3 -0.00009 0.00065 -0.00067
Cl4 0.00051 -0.00056 0.00152
Cl5 0.00003 0.00058 -0.00196
Cl6 -0.00042 0.00013 0.00102
Cl7 0.00161 -0.00018 -0.00133
Cl8 0.00016 -0.00059 0.00198
Cl9 0.00132 0.00110 -0.00131
Cl10 -0.00025 -0.00097 0.00047
Cl11 -0.00025 0.00032 -0.00048
Cl12 0.00150 0.00267 0.00312
Cl13 -0.00131 0.00079 -0.00096
Cl14 -0.07928 -0.00114 -0.00477
Cl15 0.00047 0.00066 0.00006
Cl16 -0.00093 -0.00422 -0.00078
Cl17 -0.00029 -0.00047 -0.00094
Cl18 -0.00067 -0.00054 0.00139
Cl19 0.00396 0.01018 -0.00483
Cl20 0.00008 -0.00047 0.00116
Cl21 -0.00208 0.00049 0.00009
Cl22 0.00017 -0.00145 0.00003
Cl23 -0.00013 0.00141 -0.00070
Cl24 0.00236 -0.00540 -0.00231
Cl25 -0.00003 0.00095 -0.00050
Cl26 0.01168 -0.00208 -0.00015
Cl27 0.00054 0.00153 -0.00139
Cl28 0.00078 0.00365 0.00352
Cl29 0.00030 0.00002 -0.00109
Cl30 -0.00034 -0.00025 0.00216
Cl31 0.00527 -0.00855 0.00240
Cl32 -0.00049 0.00000 0.00144
Cl33 -0.00832 -0.00024 -0.00213
Cl34 -0.00006 -0.00057 0.00106
Cl35 -0.00002 0.00113 -0.00097
Cl36 0.00117 -0.00105 0.00095
Mn1 -0.00451 0.00017 0.00191
Mn2 -0.00027 -0.00133 -0.00197
Mn3 0.00055 -0.00022 -0.00058
Mn4 0.01880 0.00060 0.01625
Ni1 -0.00030 -0.00056 -0.00083
Ni2 0.00013 -0.00031 -0.00014
Ni3 0.00019 -0.00001 -0.00114
Ni4 -0.00022 0.00095 0.00058
Cu1 0.00099 -0.00062 -0.00091
Cu2 -0.00203 -0.00050 0.00002
Cu3 0.02160 -0.00075 -0.01188
Cu4 0.00101 0.00012 -0.00016
Zn1 0.00092 -0.00047 -0.00055
Zn2 0.00493 0.00358 0.00177
Zn3 0.00087 -0.00070 -0.00126
Zn4 0.00006 0.00011 0.00011
Zn5 0.00088 -0.00036 0.00060
Zn6 -0.00372 0.00265 0.00188

Cl14 moved by -0.01500 0.00000 0.00001
Cl1 -0.00007 0.00130 -0.00082
Cl2 -0.02403 0.00094 -0.00054
Cl3 -0.00020 0.00053 -0.00084
Cl4 -0.00079 -0.00036 0.00178
Cl5 -0.00079 -0.00003 -0.00234
Cl6 -0.00091 -0.00014 0.00119
Cl7 -0.00100 -0.00011 -0.00116
Cl8 0.00017 -0.00058 0.00203
Cl9 -0.00062 0.00027 -0.00269
Cl10 0.00026 -0.00081 0.00042
Cl11 0.00021 0.00061 -0.00085
Cl12 -0.00176 -0.00524 -0.00171
Cl13 -0.00057 0.00075 -0.00049
Cl14 0.07992 -0.00170 0.00359
Cl15 0.00017 0.00181 -0.00044
Cl16 -0.00136 0.00411 0.00343
Cl17 0.00097 -0.00024 -0.00109
Cl18 -0.00062 -0.00015 0.00188
Cl19 -0.00444 -0.00984 0.00093
Cl20 0.00009 -0.00055 0.00156
Cl21 0.00177 0.00072 -0.00181
Cl22 -0.00010 -0.00108 0.00056
Cl23 -0.00052 0.00137 -0.00040
Cl24 -0.00209 0.00337 0.00299
Cl25 -0.00012 0.00089 -0.00010
Cl26 -0.01072 -0.00084 0.00100
Cl27 -0.00044 0.00007 -0.00030
Cl28 -0.00053 -0.00384 -0.00229
Cl29 -0.00050 0.00067 -0.00069
Cl30 -0.00018 -0.00020 0.00170
Cl31 -0.00416 0.00850 -0.00605
Cl32 -0.00035 -0.00014 0.00134
Cl33 0.01056 0.00009 -0.00091
Cl34 -0.00056 -0.00119 0.00100
Cl35 0.00004 0.00157 -0.00042
Cl36 -0.00041 -0.00103 0.00080
Mn1 0.00334 0.00072 0.00086
Mn2 0.00107 -0.00019 -0.00080
Mn3 0.00203 -0.00088 -0.00182
Mn4 -0.01938 0.00039 -0.01237
Ni1 -0.00020 -0.00086 -0.00063
Ni2 -0.00079 0.00150 -0.00018
Ni3 -0.00019 0.00003 -0.00160
Ni4 -0.00115 -0.00196 0.00065
Cu1 0.00063 -0.00069 -0.00086
Cu2 0.00237 0.00197 0.00190
Cu3 -0.02212 0.00108 0.01467
Cu4 -0.00221 -0.00122 -0.00020
Zn1 0.00098 -0.00011 -0.00128
Zn2 -0.00630 0.00156 0.00228
Zn3 0.00087 -0.00135 -0.00127
Zn4 0.00041 0.00076 -0.00041
Zn5 0.00220 0.00050 0.00047
Zn6 0.00211 -0.00075 0.00032

Cl14 moved by -0.00478 0.01422 -0.00003
Cl1 -0.00018 0.00135 -0.00069
Cl2 -0.01087 -0.00212 -0.00057
Cl3 -0.00017 0.00090 -0.00074
Cl4 -0.00038 -0.00032 0.00169
Cl5 -0.00018 0.00070 -0.00211
Cl6 -0.00048 0.00036 0.00110
Cl7 -0.00004 -0.00092 -0.00119
Cl8 0.00014 -0.00054 0.00202
Cl9 0.00040 0.00023 -0.00213
Cl10 -0.00001 -0.00041 0.00064
Cl11 0.00036 0.00077 -0.00019
Cl12 0.00492 0.00331 0.00438
Cl13 -0.00082 0.00073 -0.00081
Cl14 0.02569 -0.05234 0.00895
Cl15 -0.00032 0.00266 -0.00088
Cl16 -0.00280 0.00560 0.00498
Cl17 0.00048 -0.00027 -0.00084
Cl18 -0.00083 0.00016 0.00177
Cl19 0.00861 0.00462 -0.00810
Cl20 0.00008 -0.00049 0.00138
Cl21 0.00028 -0.00075 -0.00138
Cl22 -0.00022 -0.00066 0.00061
Cl23 -0.00034 0.00152 -0.00026
Cl24 -0.00607 0.00526 0.00550
Cl25 -0.00009 0.00093 -0.00020
Cl26 -0.00252 -0.00305 0.00019
Cl27 0.00052 0.00156 -0.00130
Cl28 0.00234 0.00238 0.00300
Cl29 -0.00050 0.00118 -0.00071
Cl30 -0.00032 0.00022 0.00185
Cl31 -0.01081 0.00838 -0.01008
Cl32 -0.00041 -0.00004 0.00139
Cl33 0.00482 -0.00204 0.00137
Cl34 -0.00007 -0.00036 0.00132
Cl35 -0.00018 0.00179 -0.00018
Cl36 0.00045 -0.00106 0.00088
Mn1 0.00137 0.00142 0.00105
Mn2 -0.00060 -0.00085 -0.00232
Mn3 0.00275 -0.00105 -0.00244
Mn4 -0.01010 0.00425 -0.00497
Ni1 0.00012 -0.00105 -0.00052
Ni2 -0.00042 -0.00078 -0.00045
Ni3 -0.00011 -0.00037 -0.00104
Ni4 -0.00080 -0.00295 0.00032
Cu1 0.00074 -0.00079 -0.00084
Cu2 -0.00113 0.00201 0.00067
Cu3 -0.00375 0.00732 0.00284
Cu4 -0.00130 -0.00172 -0.00207
Zn1 0.00082 -0.00030 -0.00091
Zn2 -0.00301 0.01650 0.00092
Zn3 0.00103 -0.00165 -0.00119
Zn4 -0.00005 0.00035 -0.00003
Zn5 0.00169 -0.00070 0.00013
Zn6 0.00226 0.00112 0.00024

Cl14 moved by 0.00478 -0.01422 0.00003
Cl1 -0.00025 0.00120 -0.00067
Cl2 0.01106 0.00180 0.00172
Cl3 -0.00011 0.00028 -0.00077
Cl4 0.00010 -0.00061 0.00161
Cl5 -0.00058 -0.00016 -0.00218
Cl6 -0.00086 -0.00037 0.00111
Cl7 0.00064 0.00064 -0.00130
Cl8 0.00019 -0.00063 0.00199
Cl9 0.00029 0.00114 -0.00187
Cl10 0.00002 -0.00137 0.00025
Cl11 -0.00040 0.00016 -0.00114
Cl12 -0.00530 -0.00589 -0.00303
Cl13 -0.00105 0.00080 -0.00066
Cl14 -0.02558 0.05210 -0.00760
Cl15 0.00093 -0.00015 0.00047
Cl16 0.00046 -0.00561 -0.00225
Cl17 0.00021 -0.00039 -0.00118
Cl18 -0.00045 -0.00085 0.00151
Cl19 -0.00927 -0.00427 0.00428
Cl20 0.00009 -0.00053 0.00135
Cl21 -0.00058 0.00192 -0.00036
Cl22 0.00030 -0.00189 -0.00002
Cl23 -0.00030 0.00125 -0.00085
Cl24 0.00653 -0.00738 -0.00495
Cl25 -0.00006 0.00091 -0.00040
Cl26 0.00314 0.00018 0.00068
Cl27 -0.00041 0.00003 -0.00038
Cl28 -0.00206 -0.00262 -0.00177
Cl29 0.00031 -0.00050 -0.00107
Cl30 -0.00021 -0.00068 0.00201
Cl31 0.01223 -0.00851 0.00664
Cl32 -0.00042 -0.00009 0.00139
Cl33 -0.00265 0.00189 -0.00446
Cl34 -0.00056 -0.00140 0.00075
Cl35 0.00020 0.00090 -0.00121
Cl36 0.00031 -0.00102 0.00087
Mn1 -0.00253 -0.00054 0.00176
Mn2 0.00141 -0.00065 -0.00043
Mn3 -0.00015 -0.00002 0.00004
Mn4 0.00847 -0.00328 0.00754
Ni1 -0.00062 -0.00037 -0.00094
Ni2 -0.00025 0.00199 0.00013
Ni3 0.00010 0.00039 -0.00170
Ni4 -0.00057 0.00194 0.00091
Cu1 0.00088 -0.00052 -0.00092
Cu2 0.00150 -0.00054 0.00126
Cu3 0.00438 -0.00715 -0.00136
Cu4 0.00008 0.00064 0.00172
Zn1 0.00106 -0.00028 -0.00092
Zn2 0.00158 -0.01362 0.00312
Zn3 0.00071 -0.00040 -0.00135
Zn4 0.00053 0.00053 -0.00028
Zn5 0.00138 0.00086 0.00095
Zn6 -0.00389 0.00074 0.00196

Cl14 moved by -0.00432 -0.00625 0.01293
Cl1 -0.00004 0.00132 -0.00072
Cl2 -0.00745 0.00087 -0.00404
Cl3 -0.00016 0.00060 -0.00076
Cl4 -0.00034 -0.00049 0.00158
Cl5 -0.00056 0.00004 -0.00256
Cl6 -0.00084 -0.00001 0.00154
Cl7 -0.00020 0.00022 -0.00134
Cl8 0.00026 -0.00061 0.00222
Cl9 0.00033 0.00083 -0.00215
Cl10 0.00028 -0.00091 0.00055
Cl11 0.00018 0.00068 -0.00067
Cl12 0.00056 -0.00057 -0.00038
Cl13 -0.00071 0.00059 0.00192
Cl14 0.01991 0.02765 -0.07461
Cl15 0.00085 0.00046 0.00037
Cl16 -0.00122 0.00236 0.00181
Cl17 0.00064 -0.00024 -0.00146
Cl18 -0.00067 -0.00036 0.00189
Cl19 -0.00920 -0.01253 0.00208
Cl20 -0.00005 -0.00064 0.00176
Cl21 0.00129 0.00107 -0.00297
Cl22 -0.00015 -0.00125 0.00046
Cl23 -0.00044 0.00144 -0.00034
Cl24 -0.00163 0.00241 0.00085
Cl25 -0.00022 0.00094 -0.00003
Cl26 -0.00357 -0.00074 -0.00088
Cl27 -0.00081 -0.00048 0.00008
Cl28 0.00013 -0.00034 -0.00075
Cl29 -0.00027 0.00020 -0.00130
Cl30 0.00003 -0.00023 0.00209
Cl31 0.00688 -0.00514 0.00016
Cl32 -0.00033 -0.00017 0.00161
Cl33 0.00328 0.00221 0.01634
Cl34 -0.00047 -0.00110 0.00132
Cl35 -0.00012 0.00163 -0.00050
Cl36 -0.00011 -0.00110 0.00073
Mn1 0.00075 0.00025 0.00194
Mn2 0.00057 -0.00088 -0.00116
Mn3 0.00158 -0.00044 -0.00127
Mn4 0.01488 0.00042 0.01871
Ni1 -0.00075 -0.00089 -0.00117
Ni2 -0.00051 0.00038 0.00006
Ni3 0.00003 0.00044 -0.00227
Ni4 -0.00095 -0.00117 0.00103
Cu1 0.00006 -0.00092 -0.00142
Cu2 0.00135 0.00091 0.00317
Cu3 -0.02346 -0.00066 0.03283
Cu4 -0.00125 -0.00182 0.00000
Zn1 0.00150 -0.00018 -0.00179
Zn2 -0.00222 -0.01441 0.00640
Zn3 0.00077 -0.00115 -0.00176
Zn4 0.00078 0.00063 -0.00094
Zn5 0.00195 0.00088 0.00080
Zn6 -0.00018 0.00002 0.00298

Cl14 moved by 0.00432 0.00625 -0.01293
Cl1 -0.00039 0.00123 -0.00064
Cl2 0.00770 -0.00113 0.00509
Cl3 -0.00012 0.00058 -0.00075
Cl4 0.00005 -0.00044 0.00172
Cl5 -0.00021 0.00051 -0.00174
Cl6 -0.00049 -0.00001 0.00066
Cl7 0.00080 -0.00050 -0.00115
Cl8 0.00007 -0.00055 0.00177
Cl9 0.00034 0.00054 -0.00185
Cl10 -0.00027 -0.00086 0.00034
Cl11 -0.00022 0.00025 -0.00066
Cl12 -0.00081 -0.00194 0.00183
Cl13 -0.00118 0.00095 -0.00351
Cl14 -0.01846 -0.03024 0.07423
Cl15 -0.00022 0.00203 -0.00076
Cl16 -0.00106 -0.00248 0.00084
Cl17 0.00004 -0.00046 -0.00056
Cl18 -0.00061 -0.00033 0.00138
Cl19 0.00849 0.01263 -0.00591
Cl20 0.00022 -0.00038 0.00096
Cl21 -0.00158 0.00015 0.00120
Cl22 0.00022 -0.00128 0.00013
Cl23 -0.00021 0.00133 -0.00076
Cl24 0.00189 -0.00439 -0.00009
Cl25 0.00007 0.00090 -0.00057
Cl26 0.00420 -0.00217 0.00178
Cl27 0.00094 0.00213 -0.00179
Cl28 0.00011 0.00006 0.00194
Cl29 0.00007 0.00050 -0.00047
Cl30 -0.00056 -0.00022 0.00176
Cl31 -0.00569 0.00518 -0.00385
Cl32 -0.00051 0.00003 0.00117
Cl33 -0.00108 -0.00227 -0.01887
Cl34 -0.00015 -0.00065 0.00075
Cl35 0.00015 0.00107 -0.00089
Cl36 0.00087 -0.00098 0.00102
Mn1 -0.00191 0.00063 0.00086
Mn2 0.00024 -0.00061 -0.00159
Mn3 0.00100 -0.00064 -0.00112
Mn4 -0.01608 0.00062 -0.01610
Ni1 0.00026 -0.00053 -0.00028
Ni2 -0.00016 0.00081 -0.00038
Ni3 -0.00004 -0.00044 -0.00045
Ni4 -0.00042 0.00014 0.00020
Cu1 0.00158 -0.00039 -0.00033
Cu2 -0.00099 0.00056 -0.00124
Cu3 0.02245 0.00119 -0.02969
Cu4 0.00004 0.00074 -0.00034
Zn1 0.00037 -0.00039 -0.00003
Zn2 0.00087 0.01910 -0.00257
Zn3 0.00097 -0.00090 -0.00076
Zn4 -0.00032 0.00025 0.00065
Zn5 0.00113 -0.00075 0.00027
Zn6 -0.00141 0.00185 -0.00080

Cl15 moved by 0.01500 0.00000 -0.00001
Cl1 0.00115 0.00617 0.00273
Cl2 0.00065 0.00096 -0.00033
Cl3 0.01312 0.00026 -0.00045
Cl4 -0.00017 -0.00046 0.00153
Cl5 0.00036 0.00034 -0.00218
Cl6 -0.00083 -0.00013 0.00083
Cl7 0.00057 0.00014 -0.00112
Cl8 -0.00593 -0.00058 0.00201
Cl9 0.00033 0.00069 -0.00189
Cl10 0.00458 -0.01059 0.00461
Cl11 -0.00002 0.00045 -0.00044
Cl12 0.00015 -0.00157 0.00053
Cl13 0.00008 -0.00375 -0.00376
Cl14 0.00013 -0.00195 0.00115
Cl15 -0.08232 0.00106 0.00354
Cl16 -0.00129 -0.00002 0.00152
Cl17 0.00237 -0.00552 -0.00361
Cl18 -0.00038 -0.00034 0.00158
Cl19 -0.00005 -0.00009 -0.00220
Cl20 0.00108 -0.00128 -0.00019
Cl21 -0.00011 0.00056 -0.00105
Cl22 0.00468 0.00865 -0.00399
Cl23 -0.00027 0.00120 -0.00078
Cl24 -0.00140 -0.00107 0.00039
Cl25 0.00074 0.00090 -0.00036
Cl26 0.00036 -0.00148 0.00047
Cl27 0.01467 0.00107 -0.00124
Cl28 0.00007 -0.00012 0.00071
Cl29 0.00154 0.00509 0.00150
Cl30 -0.00042 -0.00017 0.00221
Cl31 0.00034 -0.00001 -0.00174
Cl32 0.00066 0.00063 0.00286
Cl33 0.00112 -0.00006 -0.00143
Cl34 0.00087 -0.00083 0.00102
Cl35 0.00025 0.00163 -0.00060
Cl36 0.00078 -0.00075 0.00101
Mn1 -0.00062 0.00025 0.00154
Mn2 0.00042 -0.00043 -0.00142
Mn3 0.00134 -0.00067 -0.00099
Mn4 -0.00098 0.00059 0.00107
Ni1 0.01772 -0.00219 0.01006
Ni2 -0.00236 0.00196 0.00059
Ni3 0.02116 0.00130 -0.01529
Ni4 0.00929 -0.00051 0.00064
Cu1 0.00249 -0.00056 -0.00095
Cu2 -0.00028 0.00059 0.00102
Cu3 0.00062 0.00018 0.00078
Cu4 -0.00067 -0.00065 -0.00036
Zn1 0.00004 0.00049 -0.00027
Zn2 -0.00036 0.00400 0.00204
Zn3 0.00003 -0.00187 -0.00195
Zn4 -0.00412 0.00033 0.00000
Zn5 -0.00071 -0.00162 -0.00043
Zn6 -0.00050 -0.00020 0.00110

Cl15 moved by -0.01500 0.00000 0.00001
Cl1 -0.00156 -0.00367 -0.00413
Cl2 -0.00047 -0.00125 0.00147
Cl3 -0.01382 0.00091 -0.00110
Cl4 -0.00011 -0.00046 0.00177
Cl5 -0.00113 0.00019 -0.00211
Cl6 -0.00052 0.00012 0.00139
Cl7 0.00003 -0.00042 -0.00137
Cl8 0.00627 -0.00055 0.00218
Cl9 0.00037 0.00068 -0.00210
Cl10 -0.00457 0.00894 -0.00377
Cl11 -0.00001 0.00048 -0.00089
Cl12 -0.00044 -0.00098 0.00091
Cl13 -0.00196 0.00525 0.00226
Cl14 -0.00017 -0.00073 0.00040
Cl15 0.08290 0.00139 -0.00104
Cl16 -0.00101 -0.00005 0.00113
Cl17 -0.00167 0.00487 0.00161
Cl18 -0.00091 -0.00035 0.00170
Cl19 -0.00046 0.00043 -0.00174
Cl20 -0.00092 0.00026 0.00288
Cl21 -0.00012 0.00062 -0.00076
Cl22 -0.00462 -0.01109 0.00454
Cl23 -0.00038 0.00157 -0.00032
Cl24 0.00170 -0.00091 0.00032
Cl25 -0.00089 0.00094 -0.00024
Cl26 0.00027 -0.00143 0.00038
Cl27 -0.01414 0.00050 -0.00047
Cl28 0.00018 -0.00011 0.00050
Cl29 -0.00175 -0.00435 -0.00326
Cl30 -0.00011 -0.00027 0.00165
Cl31 0.00080 0.00007 -0.00195
Cl32 -0.00148 -0.00076 -0.00012
Cl33 0.00103 -0.00008 -0.00151
Cl34 -0.00150 -0.00091 0.00104
Cl35 -0.00022 0.00106 -0.00079
Cl36 -0.00003 -0.00133 0.00073
Mn1 -0.00055 0.00064 0.00124
Mn2 0.00038 -0.00107 -0.00134
Mn3 0.00124 -0.00039 -0.00141
Mn4 -0.00057 0.00029 0.00155
Ni1 -0.01951 0.00076 -0.01292
Ni2 0.00168 -0.00077 -0.00090
Ni3 -0.01983 -0.00132 0.01107
Ni4 -0.01067 -0.00065 0.00057
Cu1 -0.00087 -0.00077 -0.00081
Cu2 0.00066 0.00089 0.00092
Cu3 0.00017 0.00001 0.00061
Cu4 -0.00054 -0.00044 -0.00001
Zn1 0.00185 -0.00106 -0.00156
Zn2 -0.00105 0.00112 0.00202
Zn3 0.00171 -0.00018 -0.00058
Zn4 0.00460 0.00054 -0.00025
Zn5 0.00381 0.00176 0.00151
Zn6 -0.00111 0.00208 0.00110

Cl15 moved by -0.00478 0.01422 -0.00003
Cl1 0.00350 0.00448 0.00326
Cl2 0.00101 0.00112 -0.00050
Cl3 -0.00345 -0.00059 -0.00108
Cl4 -0.00014 -0.00047 0.00176
Cl5 -0.00065 0.00008 -0.00223
Cl6 -0.00071 0.00027 0.00161
Cl7 0.00051 0.00026 -0.00107
Cl8 0.00217 -0.00245 0.00369
Cl9 0.00039 0.00073 -0.00200
Cl10 -0.01106 0.00898 -0.00820
Cl11 -0.00009 0.00081 -0.00071
Cl12 -0.00057 -0.00083 0.00080
Cl13 -0.00503 0.00678 0.00481
Cl14 -0.00060 0.00006 0.00021
Cl15 0.02650 -0.08193 0.00555
Cl16 -0.00110 -0.00002 0.00129
Cl17 -0.00554 0.00606 0.00405
Cl18 -0.00070 -0.00031 0.00176
Cl19 -0.00055 0.00073 -0.00168
Cl20 -0.00093 -0.00153 0.00217
Cl21 -0.00010 0.00063 -0.00093
Cl22 0.00836 0.00233 -0.00572
Cl23 -0.00056 0.00203 -0.00031
Cl24 0.00058 0.00079 0.00127
Cl25 -0.00029 0.00099 -0.00026
Cl26 0.00041 -0.00111 0.00056
Cl27 -0.00586 -0.00079 -0.00093
Cl28 0.00012 -0.00007 0.00067
Cl29 0.00419 0.00327 0.00223
Cl30 -0.00007 -0.00007 0.00232
Cl31 0.00053 0.00053 -0.00150
Cl32 -0.00014 -0.00157 0.00119
Cl33 0.00099 -0.00004 -0.00146
Cl34 -0.00066 -0.00157 0.00104
Cl35 0.00018 0.00179 -0.00055
Cl36 0.00064 -0.00073 0.00089
Mn1 -0.00101 0.00037 0.00152
Mn2 0.00047 -0.00130 -0.00142
Mn3 0.00114 -0.00054 -0.00132
Mn4 -0.00039 0.00006 0.00143
Ni1 -0.01016 0.00829 -0.00705
Ni2 0.00202 0.00089 -0.00067
Ni3 -0.00265 0.00804 0.00020
Ni4 -0.00391 0.03631 -0.00116
Cu1 0.00023 -0.00133 -0.00248
Cu2 0.00031 0.00032 0.00067
Cu3 0.00039 -0.00023 0.00103
Cu4 -0.00050 -0.00069 -0.00023
Zn1 0.00257 -0.00071 -0.00227
Zn2 -0.00024 0.00013 0.00135
Zn3 -0.00020 -0.00078 -0.00229
Zn4 0.00170 0.00115 -0.00026
Zn5 0.00036 0.00170 0.00052
Zn6 -0.00145 -0.00028 0.00040

Cl15 moved by 0.00478 -0.01422 0.00003
Cl1 -0.00399 -0.00193 -0.00471
Cl2 -0.00084 -0.00140 0.00164
Cl3 0.00320 0.00174 -0.00047
Cl4 -0.00014 -0.00045 0.00154
Cl5 -0.00012 0.00043 -0.00207
Cl6 -0.00063 -0.00028 0.00060
Cl7 0.00009 -0.00055 -0.00142
Cl8 -0.00185 0.00135 0.00047
Cl9 0.00031 0.00064 -0.00199
Cl10 0.01083 -0.01050 0.00889
Cl11 0.00006 0.00012 -0.00062
Cl12 0.00027 -0.00173 0.00063
Cl13 0.00330 -0.00539 -0.00648
Cl14 0.00059 -0.00278 0.00136
Cl15 -0.02579 0.08069 -0.00576
Cl16 -0.00119 -0.00005 0.00138
Cl17 0.00610 -0.00664 -0.00595
Cl18 -0.00059 -0.00037 0.00152
Cl19 0.00003 -0.00039 -0.00226
Cl20 0.00111 0.00057 0.00053
Cl21 -0.00013 0.00055 -0.00087
Cl22 -0.00824 -0.00489 0.00631
Cl23 -0.00008 0.00073 -0.00080
Cl24 -0.00028 -0.00277 -0.00056
Cl25 0.00014 0.00086 -0.00033
Cl26 0.00023 -0.00179 0.00028
Cl27 0.00598 0.00237 -0.00077
Cl28 0.00014 -0.00016 0.00054
Cl29 -0.00435 -0.00260 -0.00398
Cl30 -0.00046 -0.00037 0.00153
Cl31 0.00061 -0.00047 -0.00219
Cl32 -0.00069 0.00147 0.00159
Cl33 0.00115 -0.00010 -0.00148
Cl34 0.00003 -0.00018 0.00102
Cl35 -0.00016 0.00091 -0.00084
Cl36 0.00011 -0.00135 0.00086
Mn1 -0.00016 0.00052 0.00127
Mn2 0.00032 -0.00020 -0.00134
Mn3 0.00146 -0.00052 -0.00108
Mn4 -0.00117 0.00081 0.00118
Ni1 0.00964 -0.00975 0.00558
Ni2 -0.00270 0.00032 0.00036
Ni3 0.00274 -0.00802 -0.00299
Ni4 0.00257 -0.03378 0.00245
Cu1 0.00140 -0.00001 0.00072
Cu2 0.00008 0.00116 0.00126
Cu3 0.00040 0.00042 0.00036
Cu4 -0.00072 -0.00040 -0.00014
Zn1 -0.00070 0.00013 0.00045
Zn2 -0.00117 0.00500 0.00270
Zn3 0.00194 -0.00128 -0.00024
Zn4 -0.00124 -0.00027 -0.00005
Zn5 0.00274 -0.00155 0.00057
Zn6 -0.00017 0.00216 0.00178

Cl15 moved by -0.00432 -0.00625 0.01293
Cl1 -0.00050 0.00138 -0.00229
Cl2 -0.00130 -0.00236 0.00236
Cl3 -0.00450 0.00102 -0.00281
Cl4 -0.00023 -0.00043 0.00184
Cl5 -0.00052 0.00024 -0.00224
Cl6 -0.00081 0.00032 0.00126
Cl7 0.00020 -0.00023 -0.00094
Cl8 0.00183 0.00097 0.01969
Cl9 0.00042 0.00058 -0.00175
Cl10 0.00633 -0.00743 0.00326
Cl11 0.00025 0.00049 -0.00051
Cl12 -0.00031 -0.00129 0.00041
Cl13 -0.00112 0.00340 -0.00041
Cl14 0.00040 -0.00225 0.00125
Cl15 0.02540 0.04244 -0.08166
Cl16 -0.00084 -0.00006 0.00326
Cl17 -0.00131 0.00416 -0.00028
Cl18 -0.00078 -0.00014 0.00185
Cl19 -0.00062 0.00026 -0.00173
Cl20 -0.00108 0.00059 0.00117
Cl21 -0.00029 0.00056 -0.00053
Cl22 -0.00911 -0.01343 0.00547
Cl23 -0.00039 0.00134 -0.00038
Cl24 0.00066 -0.00090 -0.00104
Cl25 -0.00032 0.00096 -0.00048
Cl26 0.00031 -0.00150 0.00041
Cl27 -0.00344 0.00118 -0.00290
Cl28 0.00024 -0.00011 0.00064
Cl29 0.00041 0.00167 -0.00172
Cl30 -0.00007 0.00003 0.00188
Cl31 0.00082 0.00009 -0.00171
Cl32 0.00014 0.00059 0.00040
Cl33 0.00116 -0.00010 -0.00129
Cl34 -0.00075 -0.00056 0.00074
Cl35 -0.00014 0.00128 -0.00043
Cl36 0.00030 -0.00118 0.00054
Mn1 -0.00002 0.00056 0.00062
Mn2 0.00030 -0.00086 -0.00177
Mn3 0.00175 -0.00050 -0.00189
Mn4 -0.00124 0.00034 0.00087
Ni1 0.00899 -0.00412 0.01917
Ni2 0.00001 -0.00007 0.00119
Ni3 -0.02112 -0.00404 0.02649
Ni4 -0.00347 -0.02203 0.00860
Cu1 0.00027 -0.00219 -0.00061
Cu2 0.00051 0.00112 0.00112
Cu3 0.00036 0.00040 -0.00021
Cu4 -0.00121 -0.00073 -0.00065
Zn1 0.00121 -0.00088 -0.00091
Zn2 -0.00093 0.00183 0.00232
Zn3 0.00113 -0.00131 -0.00095
Zn4 0.00144 0.00033 0.00133
Zn5 0.00244 0.00008 0.00259
Zn6 -0.00090 0.00052 0.00135

Cl15 moved by 0.00432 0.00625 -0.01293
Cl1 0.00012 0.00121 0.00092
Cl2 0.00143 0.00199 -0.00117
Cl3 0.00424 0.00016 0.00124
Cl4 -0.00006 -0.00049 0.00147
Cl5 -0.00025 0.00027 -0.00206
Cl6 -0.00054 -0.00032 0.00097
Cl7 0.00040 -0.00007 -0.00155
Cl8 -0.00153 -0.00214 -0.01616
Cl9 0.00028 0.00080 -0.00224
Cl10 -0.00639 0.00573 -0.00236
Cl11 -0.00027 0.00044 -0.00081
Cl12 0.00000 -0.00126 0.00102
Cl13 -0.00078 -0.00183 -0.00104
Cl14 -0.00043 -0.00045 0.00031
Cl15 -0.02621 -0.04040 0.08344
Cl16 -0.00143 -0.00001 -0.00052
Cl17 0.00201 -0.00486 -0.00179
Cl18 -0.00050 -0.00054 0.00144
Cl19 0.00010 0.00007 -0.00220
Cl20 0.00124 -0.00162 0.00157
Cl21 0.00006 0.00061 -0.00128
Cl22 0.00943 0.01121 -0.00502
Cl23 -0.00026 0.00143 -0.00071
Cl24 -0.00037 -0.00109 0.00174
Cl25 0.00017 0.00088 -0.00011
Cl26 0.00033 -0.00140 0.00043
Cl27 0.00348 0.00038 0.00124
Cl28 0.00002 -0.00012 0.00057
Cl29 -0.00063 -0.00101 -0.00010
Cl30 -0.00045 -0.00048 0.00197
Cl31 0.00032 -0.00003 -0.00198
Cl32 -0.00097 -0.00071 0.00239
Cl33 0.00099 -0.00004 -0.00164
Cl34 0.00012 -0.00119 0.00132
Cl35 0.00016 0.00141 -0.00096
Cl36 0.00046 -0.00090 0.00120
Mn1 -0.00114 0.00032 0.00215
Mn2 0.00049 -0.00066 -0.00100
Mn3 0.00085 -0.00056 -0.00053
Mn4 -0.00032 0.00054 0.00174
Ni1 -0.00987 0.00260 -0.02082
Ni2 -0.00069 0.00128 -0.00148
Ni3 0.02294 0.00390 -0.03091
Ni4 0.00207 0.02144 -0.00717
Cu1 0.00134 0.00085 -0.00116
Cu2 -0.00013 0.00038 0.00082
Cu3 0.00041 -0.00020 0.00159
Cu4 -0.00003 -0.00037 0.00028
Zn1 0.00070 0.00030 -0.00093
Zn2 -0.00048 0.00329 0.00175
Zn3 0.00061 -0.00076 -0.00159
Zn4 -0.00096 0.00055 -0.00163
Zn5 0.00066 0.00008 -0.00150
Zn6 -0.00071 0.00136 0.00085

Cl16 moved by 0.01500 0.00000 -0.00001
Cl1 -0.00041 0.00154 -0.00036
Cl2 0.00131 0.00252 0.00217
Cl3 -0.00011 0.00058 -0.00062
Cl4 0.00907 0.00057 0.00225
Cl5 -0.00016 0.00029 -0.00209
Cl6 0.00024 0.00024 0.00101
Cl7 0.00063 0.00019 -0.00110
Cl8 0.00037 -0.00032 0.00204
Cl9 0.00148 0.00035 -0.00209
Cl10 0.00004 -0.00096 0.00061
Cl11 0.00016 0.00105 0.00048
Cl12 -0.00019 -0.00135 0.00100
Cl13 -0.00073 0.00088 -0.00072
Cl14 0.00019 -0.00298 -0.00004
Cl15 0.00018 0.00123 0.00012
Cl16 -0.09857 0.00013 -0.00408
Cl17 0.00105 -0.00150 0.00000
Cl18 0.00130 -0.00528 -0.00240
Cl19 -0.00036 0.00033 -0.00176
Cl20 0.00023 -0.00071 0.00095
Cl21 0.00334 0.00845 -0.00344
Cl22 -0.00006 -0.00132 0.00015
Cl23 0.00079 0.00111 -0.00135
Cl24 0.00003 -0.00109 0.00025
Cl25 -0.00038 0.00110 -0.00073
Cl26 0.00087 -0.00156 0.00038
Cl27 0.00001 0.00083 -0.00099
Cl28 0.02460 -0.00337 -0.00189
Cl29 0.00070 0.00194 -0.00214
Cl30 0.00120 0.00357 0.00455
Cl31 0.00060 -0.00021 -0.00197
Cl32 -0.00065 -0.00013 0.00142
Cl33 0.00244 -0.00634 0.00024
Cl34 -0.00030 -0.00095 0.00113
Cl35 -0.00953 0.00205 -0.00103
Cl36 0.00059 -0.00085 0.00092
Mn1 -0.00265 -0.00110 0.00059
Mn2 -0.00400 -0.00083 -0.00145
Mn3 0.02750 0.00092 -0.01958
Mn4 -0.00167 0.00291 0.00194
Ni1 -0.00031 -0.00092 -0.00085
Ni2 -0.00077 0.00066 -0.00053
Ni3 0.00014 -0.00021 -0.00120
Ni4 -0.00030 -0.00035 0.00046
Cu1 0.00010 -0.00143 -0.00132
Cu2 0.00015 0.00009 0.00072
Cu3 0.00341 -0.00018 0.00069
Cu4 0.03588 -0.00248 0.02667
Zn1 -0.00054 -0.00009 0.00016
Zn2 -0.00047 0.00352 0.00192
Zn3 0.00285 -0.00179 -0.00072
Zn4 0.00019 0.00067 -0.00003
Zn5 0.00145 -0.00003 0.00070
Zn6 -0.00095 0.00062 0.00097

Cl16 moved by -0.01500 0.00000 0.00001
Cl1 -0.00002 0.00100 -0.00100
Cl2 -0.00111 -0.00282 -0.00106
Cl3 -0.00018 0.00060 -0.00089
Cl4 -0.00959 -0.00152 0.00104
Cl5 -0.00061 0.00025 -0.00220
Cl6 -0.00157 -0.00025 0.00121
Cl7 -0.00003 -0.00047 -0.00139
Cl8 -0.00003 -0.00085 0.00196
Cl9 -0.00078 0.00102 -0.00190
Cl10 -0.00003 -0.00083 0.00028
Cl11 -0.00012 -0.00011 -0.00169
Cl12 -0.00010 -0.00119 0.00042
Cl13 -0.00115 0.00066 -0.00076
Cl14 -0.00025 0.00032 0.00159
Cl15 0.00047 0.00123 -0.00048
Cl16 0.09539 0.00002 0.00295
Cl17 -0.00038 0.00082 -0.00205
Cl18 -0.00260 0.00466 0.00572
Cl19 -0.00015 0.00002 -0.00218
Cl20 -0.00006 -0.00030 0.00177
Cl21 -0.00356 -0.00736 0.00167
Cl22 0.00013 -0.00122 0.00045
Cl23 -0.00143 0.00165 0.00024
Cl24 0.00026 -0.00089 0.00046
Cl25 0.00024 0.00074 0.00014
Cl26 -0.00024 -0.00134 0.00047
Cl27 0.00008 0.00076 -0.00069
Cl28 -0.02361 0.00308 0.00312
Cl29 -0.00090 -0.00123 0.00035
Cl30 -0.00173 -0.00399 -0.00068
Cl31 0.00053 0.00028 -0.00172
Cl32 -0.00018 -0.00001 0.00136
Cl33 -0.00033 0.00621 -0.00318
Cl34 -0.00033 -0.00081 0.00094
Cl35 0.00953 0.00063 -0.00049
Cl36 0.00017 -0.00123 0.00082
Mn1 0.00148 0.00201 0.00221
Mn2 0.00480 -0.00068 -0.00133
Mn3 -0.02636 -0.00202 0.01878
Mn4 0.00016 -0.00204 0.00067
Ni1 -0.00020 -0.00050 -0.00061
Ni2 0.00011 0.00054 0.00022
Ni3 -0.00014 0.00023 -0.00154
Ni4 -0.00109 -0.00066 0.00078
Cu1 0.00152 0.00010 -0.00045
Cu2 0.00024 0.00139 0.00121
Cu3 -0.00265 0.00033 0.00071
Cu4 -0.03526 0.00128 -0.02487
Zn1 0.00243 -0.00049 -0.00200
Zn2 -0.00094 0.00157 0.00213
Zn3 -0.00113 -0.00026 -0.00182
Zn4 0.00029 0.00021 -0.00028
Zn5 0.00164 0.00018 0.00038
Zn6 -0.00066 0.00125 0.00122

Cl16 moved by -0.00478 0.01422 -0.00003
Cl1 -0.00037 0.00140 -0.00048
Cl2 0.00282 0.00213 0.00271
Cl3 -0.00015 0.00063 -0.00073
Cl4 -0.00323 -0.00190 0.00133
Cl5 -0.00035 0.00039 -0.00216
Cl6 -0.00087 -0.00021 0.00098
Cl7 0.00043 0.00016 -0.00114
Cl8 0.00034 -0.00026 0.00193
Cl9 0.00024 0.00031 -0.00205
Cl10 0.00002 -0.00084 0.00040
Cl11 0.00034 -0.00162 -0.00088
Cl12 -0.00013 -0.00084 0.00078
Cl13 -0.00083 0.00078 -0.00063
Cl14 -0.00396 0.00340 0.00437
Cl15 0.00038 0.00125 -0.00030
Cl16 0.02975 -0.03553 0.01119
Cl17 -0.00073 0.00101 -0.00217
Cl18 -0.00492 0.00496 0.00692
Cl19 -0.00009 0.00077 -0.00187
Cl20 -0.00019 0.00013 0.00170
Cl21 0.00699 0.00376 -0.00591
Cl22 0.00001 -0.00119 0.00015
Cl23 -0.00083 0.00102 -0.00026
Cl24 -0.00013 -0.00045 0.00055
Cl25 0.00001 0.00106 0.00028
Cl26 0.00009 -0.00138 0.00050
Cl27 0.00006 0.00079 -0.00077
Cl28 -0.00813 -0.00124 0.00093
Cl29 0.00115 0.00194 -0.00237
Cl30 0.00236 0.00225 0.00470
Cl31 0.00019 0.00058 -0.00182
Cl32 -0.00040 0.00040 0.00150
Cl33 -0.00520 0.01040 -0.00656
Cl34 -0.00034 -0.00080 0.00101
Cl35 0.00287 -0.00093 0.00075
Cl36 0.00058 -0.00071 0.00095
Mn1 -0.00190 0.00134 0.00077
Mn2 0.00141 -0.00002 -0.00117
Mn3 -0.00329 0.00191 0.00220
Mn4 0.00152 0.00039 0.00081
Ni1 -0.00026 -0.00082 -0.00071
Ni2 0.00003 0.00042 0.00010
Ni3 -0.00009 -0.00003 -0.00138
Ni4 -0.00078 -0.00084 0.00103
Cu1 0.00006 -0.00023 -0.00171
Cu2 -0.00005 0.00020 0.00073
Cu3 -0.00120 0.00013 0.00022
Cu4 -0.01616 0.00734 -0.01208
Zn1 0.00253 -0.00036 -0.00255
Zn2 -0.00062 0.00020 0.00193
Zn3 0.00010 -0.00159 -0.00320
Zn4 0.00033 0.00001 -0.00025
Zn5 0.00123 0.00010 0.00085
Zn6 -0.00067 0.00025 0.00088

Cl16 moved by 0.00478 -0.01422 0.00003
Cl1 -0.00006 0.00114 -0.00088
Cl2 -0.00264 -0.00241 -0.00161
Cl3 -0.00013 0.00054 -0.00078
Cl4 0.00296 0.00097 0.00198
Cl5 -0.00041 0.00015 -0.00213
Cl6 -0.00047 0.00019 0.00122
Cl7 0.00017 -0.00044 -0.00135
Cl8 -0.00001 -0.00090 0.00207
Cl9 0.00045 0.00107 -0.00194
Cl10 -0.00001 -0.00094 0.00049
Cl11 -0.00035 0.00257 -0.00041
Cl12 -0.00017 -0.00171 0.00064
Cl13 -0.00105 0.00075 -0.00085
Cl14 0.00406 -0.00621 -0.00297
Cl15 0.00026 0.00122 -0.00007
Cl16 -0.03218 0.03620 -0.00862
Cl17 0.00137 -0.00168 0.00010
Cl18 0.00352 -0.00555 -0.00351
Cl19 -0.00043 -0.00041 -0.00206
Cl20 0.00036 -0.00115 0.00103
Cl21 -0.00738 -0.00259 0.00423
Cl22 0.00006 -0.00135 0.00044
Cl23 0.00019 0.00174 -0.00085
Cl24 0.00042 -0.00153 0.00015
Cl25 -0.00015 0.00077 -0.00087
Cl26 0.00055 -0.00151 0.00035
Cl27 0.00004 0.00079 -0.00091
Cl28 0.00838 0.00108 0.00031
Cl29 -0.00132 -0.00124 0.00057
Cl30 -0.00285 -0.00271 -0.00081
Cl31 0.00094 -0.00052 -0.00187
Cl32 -0.00043 -0.00053 0.00128
Cl33 0.00751 -0.01084 0.00381
Cl34 -0.00028 -0.00095 0.00105
Cl35 -0.00284 0.00359 -0.00230
Cl36 0.00018 -0.00137 0.00080
Mn1 0.00073 -0.00046 0.00204
Mn2 -0.00060 -0.00149 -0.00158
Mn3 0.00594 -0.00309 -0.00466
Mn4 -0.00308 0.00045 0.00179
Ni1 -0.00024 -0.00059 -0.00075
Ni2 -0.00069 0.00079 -0.00041
Ni3 0.00008 0.00005 -0.00136
Ni4 -0.00060 -0.00018 0.00021
Cu1 0.00156 -0.00107 -0.00005
Cu2 0.00043 0.00127 0.00120
Cu3 0.00194 -0.00050 0.00115
Cu4 0.01496 -0.00827 0.01173
Zn1 -0.00063 -0.00020 0.00070
Zn2 -0.00078 0.00494 0.00212
Zn3 0.00163 -0.00042 0.00066
Zn4 0.00014 0.00087 -0.00006
Zn5 0.00184 0.00005 0.00023
Zn6 -0.00095 0.00162 0.00131

Cl16 moved by -0.00432 -0.00625 0.01293
Cl1 0.00012 0.00159 -0.00066
Cl2 0.00049 0.00064 0.00007
Cl3 -0.00004 0.00068 -0.00064
Cl4 -0.00220 -0.00040 0.00041
Cl5 -0.00047 0.00027 -0.00216
Cl6 -0.00094 0.00003 0.00108
Cl7 0.00018 -0.00037 -0.00154
Cl8 0.00004 -0.00065 0.00235
Cl9 -0.00003 0.00089 -0.00219
Cl10 0.00008 -0.00089 0.00065
Cl11 0.00071 0.00137 -0.00224
Cl12 0.00010 -0.00136 0.00079
Cl13 -0.00109 0.00088 -0.00065
Cl14 -0.00017 -0.00006 0.00069
Cl15 0.00052 0.00124 0.00165
Cl16 0.02429 0.02340 -0.08819
Cl17 0.00129 -0.00149 -0.00004
Cl18 -0.00157 0.00253 0.00229
Cl19 -0.00007 0.00004 -0.00226
Cl20 -0.00004 -0.00047 0.00160
Cl21 -0.00624 -0.00858 0.00189
Cl22 -0.00002 -0.00129 0.00073
Cl23 -0.00068 0.00172 -0.00030
Cl24 0.00012 -0.00113 0.00056
Cl25 -0.00023 0.00125 -0.00009
Cl26 0.00018 -0.00152 0.00035
Cl27 -0.00006 0.00087 -0.00066
Cl28 -0.00565 0.00096 -0.00309
Cl29 -0.00213 -0.00275 0.00158
Cl30 -0.00028 -0.00007 0.00084
Cl31 0.00057 -0.00012 -0.00214
Cl32 -0.00022 -0.00004 0.00150
Cl33 0.00476 -0.00631 -0.00005
Cl34 -0.00025 -0.00091 0.00120
Cl35 0.00236 0.00459 0.01777
Cl36 0.00008 -0.00140 0.00119
Mn1 0.00025 0.00055 0.00306
Mn2 0.00110 -0.00080 -0.00038
Mn3 -0.03341 -0.00244 0.02896
Mn4 -0.00076 -0.00018 0.00232
Ni1 -0.00066 -0.00098 -0.00125
Ni2 -0.00082 0.00042 -0.00062
Ni3 0.00044 -0.00003 -0.00197
Ni4 -0.00079 -0.00013 -0.00038
Cu1 0.00112 -0.00083 -0.00059
Cu2 0.00009 0.00059 0.00117
Cu3 -0.00058 -0.00626 0.00256
Cu4 0.01790 -0.00431 0.03419
Zn1 0.00148 -0.00062 -0.00109
Zn2 -0.00091 0.00261 0.00232
Zn3 0.00020 -0.00294 -0.00094
Zn4 0.00019 0.00020 -0.00060
Zn5 0.00225 0.00004 -0.00034
Zn6 -0.00061 0.00195 0.00128

Cl16 moved by 0.00432 0.00625 -0.01293
Cl1 -0.00055 0.00095 -0.00070
Cl2 -0.00027 -0.00088 0.00108
Cl3 -0.00025 0.00049 -0.00088
Cl4 0.00197 -0.00051 0.00291
Cl5 -0.00030 0.00027 -0.00214
Cl6 -0.00038 -0.00005 0.00113
Cl7 0.00043 0.00009 -0.00095
Cl8 0.00029 -0.00052 0.00165
Cl9 0.00073 0.00049 -0.00180
Cl10 -0.00007 -0.00090 0.00024
Cl11 -0.00068 -0.00042 0.00094
Cl12 -0.00039 -0.00118 0.00062
Cl13 -0.00078 0.00065 -0.00083
Cl14 0.00011 -0.00260 0.00087
Cl15 0.00011 0.00122 -0.00211
Cl16 -0.02541 -0.02361 0.08871
Cl17 -0.00063 0.00082 -0.00202
Cl18 0.00030 -0.00325 0.00096
Cl19 -0.00044 0.00031 -0.00168
Cl20 0.00022 -0.00055 0.00112
Cl21 0.00586 0.00955 -0.00363
Cl22 0.00009 -0.00125 -0.00015
Cl23 0.00008 0.00103 -0.00082
Cl24 0.00017 -0.00084 0.00014
Cl25 0.00008 0.00059 -0.00052
Cl26 0.00046 -0.00138 0.00050
Cl27 0.00016 0.00071 -0.00102
Cl28 0.00581 -0.00121 0.00436
Cl29 0.00203 0.00358 -0.00346
Cl30 -0.00027 -0.00042 0.00300
Cl31 0.00056 0.00020 -0.00155
Cl32 -0.00061 -0.00009 0.00127
Cl33 -0.00258 0.00610 -0.00289
Cl34 -0.00038 -0.00085 0.00086
Cl35 -0.00227 -0.00182 -0.01873
Cl36 0.00069 -0.00067 0.00055
Mn1 -0.00143 0.00031 -0.00027
Mn2 -0.00033 -0.00071 -0.00236
Mn3 0.03391 0.00158 -0.03000
Mn4 -0.00077 0.00105 0.00028
Ni1 0.00017 -0.00044 -0.00020
Ni2 0.00016 0.00079 0.00032
Ni3 -0.00045 0.00005 -0.00076
Ni4 -0.00058 -0.00090 0.00163
Cu1 0.00050 -0.00048 -0.00117
Cu2 0.00029 0.00088 0.00076
Cu3 0.00137 0.00627 -0.00126
Cu4 -0.01828 0.00338 -0.03411
Zn1 0.00040 0.00006 -0.00074
Zn2 -0.00050 0.00249 0.00173
Zn3 0.00155 0.00090 -0.00157
Zn4 0.00028 0.00068 0.00030
Zn5 0.00082 0.00012 0.00143
Zn6 -0.00100 -0.00011 0.00090

Cl17 moved by 0.01500 0.00000 -0.00001
Cl1 -0.00044 0.00116 -0.00052
Cl2 0.00015 -0.00049 0.00040
Cl3 0.00146 0.00550 0.00263
Cl4 0.00052 0.00068 0.00073
Cl5 0.01188 0.00024 -0.00179
Cl6 -0.00064 -0.00002 0.00094
Cl7 0.00110 -0.00014 -0.00130
Cl8 -0.00008 -0.00060 0.00175
Cl9 0.00064 0.00099 -0.00190
Cl10 -0.00579 -0.00102 0.00092
Cl11 0.00004 0.00049 -0.00054
Cl12 0.00503 -0.01037 0.00507
Cl13 -0.00087 0.00053 -0.00104
Cl14 -0.00065 -0.00140 0.00087
Cl15 0.00234 -0.00428 -0.00410
Cl16 -0.00042 -0.00091 0.00228
Cl17 -0.07975 0.00051 0.00214
Cl18 -0.00086 -0.00034 0.00158
Cl19 0.00306 -0.00487 -0.00538
Cl20 0.00038 -0.00046 0.00128
Cl21 -0.00002 0.00034 -0.00113
Cl22 0.00125 -0.00183 -0.00123
Cl23 -0.00034 0.00140 -0.00078
Cl24 0.00451 0.00812 -0.00410
Cl25 0.00022 0.00128 -0.00017
Cl26 0.00078 -0.00103 0.00058
Cl27 0.00091 0.00089 -0.00081
Cl28 0.00022 -0.00007 0.00062
Cl29 0.01312 0.00116 -0.00110
Cl30 -0.00023 -0.00022 0.00206
Cl31 0.00296 0.00456 0.00119
Cl32 -0.00062 0.00001 0.00175
Cl33 0.00086 -0.00014 -0.00137
Cl34 0.00084 -0.00016 0.00248
Cl35 -0.00004 0.00135 -0.00064
Cl36 0.00166 -0.00090 0.00095
Mn1 -0.00106 0.00022 0.00140
Mn2 0.00032 -0.00091 -0.00112
Mn3 0.00161 -0.00044 -0.00103
Mn4 -0.00044 -0.00074 0.00121
Ni1 0.00150 -0.00060 -0.00070
Ni2 0.01829 -0.00115 0.01070
Ni3 -0.00105 0.00056 -0.00054
Ni4 0.02040 0.00166 -0.01287
Cu1 0.00082 -0.00042 -0.00088
Cu2 -0.00213 0.00197 0.00160
Cu3 0.00078 0.00125 0.00076
Cu4 -0.00092 -0.00054 -0.00046
Zn1 0.00091 -0.00050 -0.00073
Zn2 0.00422 0.00194 0.00202
Zn3 0.00093 -0.00115 -0.00141
Zn4 -0.00082 -0.00047 -0.00102
Zn5 -0.00296 0.00020 0.00044
Zn6 -0.00357 -0.00086 0.00029

Cl17 moved by -0.01500 0.00000 0.00001
Cl1 0.00002 0.00139 -0.00084
Cl2 0.00004 0.00022 0.00072
Cl3 -0.00174 -0.00438 -0.00417
Cl4 -0.00081 -0.00163 0.00259
Cl5 -0.01300 0.00029 -0.00254
Cl6 -0.00069 0.00000 0.00128
Cl7 -0.00049 -0.00013 -0.00119
Cl8 0.00041 -0.00056 0.00226
Cl9 0.00006 0.00039 -0.00209
Cl10 0.00580 -0.00075 0.00016
Cl11 -0.00006 0.00045 -0.00079
Cl12 -0.00531 0.00793 -0.00371
Cl13 -0.00101 0.00101 -0.00044
Cl14 0.00061 -0.00126 0.00066
Cl15 -0.00170 0.00667 0.00370
Cl16 -0.00186 0.00082 0.00041
Cl17 0.08042 -0.00121 -0.00128
Cl18 -0.00043 -0.00035 0.00167
Cl19 -0.00356 0.00528 0.00147
Cl20 -0.00021 -0.00056 0.00144
Cl21 -0.00021 0.00084 -0.00068
Cl22 -0.00119 -0.00071 0.00180
Cl23 -0.00031 0.00137 -0.00032
Cl24 -0.00425 -0.01001 0.00476
Cl25 -0.00036 0.00057 -0.00043
Cl26 -0.00015 -0.00188 0.00026
Cl27 -0.00081 0.00068 -0.00088
Cl28 0.00003 -0.00016 0.00059
Cl29 -0.01293 -0.00046 -0.00069
Cl30 -0.00029 -0.00023 0.00180
Cl31 -0.00184 -0.00445 -0.00486
Cl32 -0.00021 -0.00014 0.00103
Cl33 0.00128 -0.00001 -0.00157
Cl34 -0.00145 -0.00160 -0.00044
Cl35 0.00005 0.00134 -0.00075
Cl36 -0.00091 -0.00116 0.00080
Mn1 -0.00010 0.00067 0.00139
Mn2 0.00048 -0.00060 -0.00165
Mn3 0.00099 -0.00064 -0.00137
Mn4 -0.00110 0.00162 0.00141
Ni1 -0.00201 -0.00083 -0.00075
Ni2 -0.02035 0.00231 -0.01244
Ni3 0.00105 -0.00054 -0.00220
Ni4 -0.02038 -0.00267 0.01262
Cu1 0.00080 -0.00089 -0.00089
Cu2 0.00250 -0.00050 0.00033
Cu3 0.00000 -0.00105 0.00065
Cu4 -0.00030 -0.00056 0.00009
Zn1 0.00097 -0.00008 -0.00110
Zn2 -0.00562 0.00306 0.00201
Zn3 0.00081 -0.00090 -0.00112
Zn4 0.00129 0.00135 0.00072
Zn5 0.00604 -0.00005 0.00068
Zn6 0.00198 0.00271 0.00190

Cl17 moved by -0.00478 0.01422 -0.00003
Cl1 -0.00018 0.00173 -0.00054
Cl2 -0.00007 0.00046 0.00060
Cl3 0.00381 0.00372 0.00331
Cl4 0.00079 0.00077 0.00062
Cl5 -0.00303 -0.00104 -0.00247
Cl6 -0.00069 0.00000 0.00122
Cl7 -0.00009 -0.00011 -0.00133
Cl8 0.00018 -0.00043 0.00256
Cl9 0.00057 0.00118 -0.00173
Cl10 0.00170 -0.00266 0.00240
Cl11 -0.00012 0.00048 -0.00076
Cl12 -0.01315 0.00839 -0.00900
Cl13 -0.00115 0.00129 -0.00042
Cl14 0.00007 -0.00132 0.00082
Cl15 -0.00515 0.00759 0.00654
Cl16 -0.00246 0.00119 -0.00011
Cl17 0.02669 -0.07711 0.00442
Cl18 -0.00056 -0.00036 0.00164
Cl19 -0.00834 0.00746 0.00438
Cl20 -0.00010 -0.00049 0.00156
Cl21 -0.00033 0.00116 -0.00067
Cl22 -0.00095 -0.00250 0.00100
Cl23 -0.00033 0.00146 -0.00068
Cl24 0.01054 0.00350 -0.00732
Cl25 0.00014 0.00143 -0.00018
Cl26 0.00049 -0.00082 0.00051
Cl27 -0.00020 0.00074 -0.00085
Cl28 0.00010 0.00014 0.00070
Cl29 -0.00468 -0.00159 -0.00112
Cl30 -0.00029 -0.00020 0.00202
Cl31 0.00559 0.00415 0.00182
Cl32 -0.00033 0.00010 0.00184
Cl33 0.00108 0.00037 -0.00129
Cl34 -0.00001 -0.00248 0.00088
Cl35 0.00008 0.00138 -0.00076
Cl36 -0.00033 -0.00180 0.00083
Mn1 -0.00048 -0.00056 0.00108
Mn2 0.00013 -0.00079 -0.00111
Mn3 0.00120 -0.00098 -0.00056
Mn4 -0.00084 -0.00101 0.00098
Ni1 -0.00081 -0.00162 -0.00264
Ni2 -0.01133 0.01018 -0.00707
Ni3 0.00164 -0.00003 -0.00295
Ni4 -0.00214 0.00833 0.00121
Cu1 0.00087 -0.00101 -0.00106
Cu2 0.00267 0.00097 0.00047
Cu3 0.00036 -0.00176 0.00041
Cu4 -0.00010 -0.00059 0.00021
Zn1 0.00081 -0.00037 -0.00103
Zn2 -0.00230 0.03066 0.00301
Zn3 0.00092 -0.00121 -0.00136
Zn4 -0.00077 0.00067 -0.00134
Zn5 0.00281 0.00099 0.00059
Zn6 -0.00195 0.00232 0.00074

Cl17 moved by 0.00478 -0.01422 0.00003
Cl1 -0.00024 0.00082 -0.00084
Cl2 0.00026 -0.00073 0.00051
Cl3 -0.00416 -0.00256 -0.00489
Cl4 -0.00109 -0.00171 0.00271
Cl5 0.00229 0.00154 -0.00185
Cl6 -0.00065 -0.00001 0.00100
Cl7 0.00069 -0.00017 -0.00116
Cl8 0.00015 -0.00070 0.00145
Cl9 0.00013 0.00019 -0.00226
Cl10 -0.00170 0.00091 -0.00134
Cl11 0.00010 0.00046 -0.00056
Cl12 0.01251 -0.01070 0.01014
Cl13 -0.00072 0.00025 -0.00106
Cl14 -0.00011 -0.00140 0.00071
Cl15 0.00596 -0.00529 -0.00711
Cl16 0.00021 -0.00130 0.00283
Cl17 -0.02594 0.07334 -0.00637
Cl18 -0.00073 -0.00033 0.00164
Cl19 0.00763 -0.00695 -0.00814
Cl20 0.00027 -0.00052 0.00117
Cl21 0.00010 0.00001 -0.00115
Cl22 0.00102 -0.00002 -0.00040
Cl23 -0.00032 0.00130 -0.00042
Cl24 -0.01012 -0.00546 0.00793
Cl25 -0.00029 0.00042 -0.00041
Cl26 0.00014 -0.00209 0.00033
Cl27 0.00031 0.00083 -0.00083
Cl28 0.00015 -0.00037 0.00051
Cl29 0.00448 0.00228 -0.00067
Cl30 -0.00024 -0.00025 0.00184
Cl31 -0.00440 -0.00406 -0.00547
Cl32 -0.00050 -0.00023 0.00094
Cl33 0.00107 -0.00051 -0.00165
Cl34 -0.00061 0.00073 0.00119
Cl35 -0.00006 0.00132 -0.00062
Cl36 0.00108 -0.00029 0.00092
Mn1 -0.00068 0.00144 0.00171
Mn2 0.00067 -0.00071 -0.00165
Mn3 0.00140 -0.00008 -0.00185
Mn4 -0.00070 0.00189 0.00165
Ni1 0.00032 0.00018 0.00118
Ni2 0.01061 -0.00904 0.00673
Ni3 -0.00167 0.00004 0.00023
Ni4 0.00086 -0.00935 0.00001
Cu1 0.00075 -0.00031 -0.00071
Cu2 -0.00228 0.00052 0.00147
Cu3 0.00041 0.00194 0.00100
Cu4 -0.00113 -0.00051 -0.00058
Zn1 0.00108 -0.00020 -0.00081
Zn2 0.00098 -0.02265 0.00123
Zn3 0.00082 -0.00084 -0.00118
Zn4 0.00125 0.00020 0.00103
Zn5 0.00027 -0.00084 0.00049
Zn6 0.00035 -0.00044 0.00146

Cl17 moved by -0.00432 -0.00625 0.01293
Cl1 -0.00011 0.00139 -0.00060
Cl2 0.00005 -0.00017 0.00032
Cl3 -0.00059 0.00064 -0.00235
Cl4 -0.00168 -0.00270 0.00337
Cl5 -0.00450 0.00074 -0.00417
Cl6 -0.00080 0.00007 0.00132
Cl7 0.00006 -0.00014 -0.00129
Cl8 0.00001 -0.00027 0.00216
Cl9 0.00020 0.00046 -0.00162
Cl10 0.00187 0.00160 0.01805
Cl11 0.00016 0.00047 -0.00039
Cl12 0.00731 -0.00715 0.00381
Cl13 -0.00095 0.00085 -0.00056
Cl14 0.00027 -0.00115 0.00035
Cl15 -0.00036 0.00454 0.00034
Cl16 0.00003 -0.00096 0.00253
Cl17 0.02374 0.03741 -0.08080
Cl18 -0.00062 -0.00028 0.00424
Cl19 -0.00307 0.00395 -0.00110
Cl20 -0.00005 -0.00029 0.00158
Cl21 -0.00027 0.00061 -0.00069
Cl22 -0.00118 -0.00029 0.00009
Cl23 -0.00046 0.00122 -0.00008
Cl24 -0.00990 -0.01262 0.00623
Cl25 -0.00019 0.00080 0.00015
Cl26 0.00017 -0.00179 -0.00005
Cl27 -0.00022 0.00081 -0.00101
Cl28 0.00015 -0.00016 0.00057
Cl29 -0.00345 0.00055 -0.00270
Cl30 -0.00016 -0.00016 0.00204
Cl31 0.00124 0.00090 -0.00289
Cl32 -0.00012 0.00027 0.00142
Cl33 0.00118 -0.00013 -0.00142
Cl34 0.00027 -0.00017 0.00001
Cl35 0.00003 0.00133 -0.00046
Cl36 0.00004 -0.00081 0.00059
Mn1 -0.00027 0.00114 0.00160
Mn2 0.00082 -0.00065 -0.00224
Mn3 0.00128 0.00004 -0.00236
Mn4 -0.00100 0.00026 0.00149
Ni1 -0.00079 -0.00244 -0.00039
Ni2 0.00896 -0.00306 0.01988
Ni3 0.00032 -0.00051 -0.00146
Ni4 -0.02179 -0.00593 0.02820
Cu1 0.00081 -0.00090 -0.00129
Cu2 0.00059 0.00012 0.00279
Cu3 0.00025 -0.00036 0.00089
Cu4 -0.00114 -0.00082 -0.00078
Zn1 0.00156 -0.00022 -0.00175
Zn2 -0.00186 -0.01582 0.00469
Zn3 0.00025 -0.00134 -0.00199
Zn4 0.00057 0.00021 0.00023
Zn5 0.00286 -0.00018 0.00196
Zn6 0.00044 0.00111 0.00353

Cl17 moved by 0.00432 0.00625 -0.01293
Cl1 -0.00031 0.00116 -0.00077
Cl2 0.00015 -0.00010 0.00080
Cl3 0.00033 0.00058 0.00084
Cl4 0.00133 0.00168 0.00000
Cl5 0.00375 -0.00021 -0.00017
Cl6 -0.00055 -0.00008 0.00090
Cl7 0.00054 -0.00014 -0.00121
Cl8 0.00032 -0.00087 0.00186
Cl9 0.00050 0.00091 -0.00237
Cl10 -0.00190 -0.00344 -0.01761
Cl11 -0.00019 0.00046 -0.00093
Cl12 -0.00769 0.00465 -0.00238
Cl13 -0.00093 0.00070 -0.00092
Cl14 -0.00032 -0.00153 0.00118
Cl15 0.00097 -0.00206 -0.00067
Cl16 -0.00229 0.00086 0.00017
Cl17 -0.02458 -0.03839 0.08081
Cl18 -0.00066 -0.00040 -0.00084
Cl19 0.00260 -0.00360 -0.00290
Cl20 0.00021 -0.00072 0.00115
Cl21 0.00005 0.00056 -0.00112
Cl22 0.00125 -0.00226 0.00054
Cl23 -0.00019 0.00154 -0.00102
Cl24 0.01044 0.01095 -0.00568
Cl25 0.00004 0.00105 -0.00073
Cl26 0.00046 -0.00111 0.00090
Cl27 0.00032 0.00077 -0.00067
Cl28 0.00010 -0.00008 0.00063
Cl29 0.00320 0.00013 0.00094
Cl30 -0.00037 -0.00029 0.00183
Cl31 -0.00014 -0.00086 -0.00085
Cl32 -0.00071 -0.00039 0.00136
Cl33 0.00097 -0.00001 -0.00152
Cl34 -0.00089 -0.00158 0.00206
Cl35 0.00000 0.00136 -0.00093
Cl36 0.00071 -0.00127 0.00115
Mn1 -0.00090 -0.00023 0.00120
Mn2 -0.00001 -0.00086 -0.00053
Mn3 0.00131 -0.00109 -0.00007
Mn4 -0.00054 0.00062 0.00113
Ni1 0.00028 0.00101 -0.00108
Ni2 -0.00997 0.00413 -0.02034
Ni3 -0.00032 0.00052 -0.00129
Ni4 0.02228 0.00481 -0.02863
Cu1 0.00081 -0.00042 -0.00049
Cu2 -0.00023 0.00136 -0.00084
Cu3 0.00053 0.00056 0.00051
Cu4 -0.00010 -0.00028 0.00040
Zn1 0.00035 -0.00036 -0.00010
Zn2 0.00039 0.02123 -0.00037
Zn3 0.00147 -0.00072 -0.00057
Zn4 -0.00010 0.00066 -0.00054
Zn5 0.00023 0.00034 -0.00088
Zn6 -0.00204 0.00078 -0.00134

Cl18 moved by 0.01500 0.00000 -0.00001
Cl1 -0.00076 0.00136 -0.00080
Cl2 -0.00009 -0.00023 0.00062
Cl3 -0.00018 0.00059 -0.00031
Cl4 0.00113 0.00273 0.00352
Cl5 -0.00037 0.00023 -0.00200
Cl6 0.01301 0.00075 0.00084
Cl7 0.00051 -0.00012 -0.00124
Cl8 0.00082 -0.00065 0.00194
Cl9 0.00079 0.00113 -0.00182
Cl10 0.00030 -0.00051 0.00060
Cl11 0.00121 0.00068 -0.00059
Cl12 -0.00022 -0.00126 0.00081
Cl13 -0.00126 0.00074 -0.00043
Cl14 -0.00004 -0.00154 0.00062
Cl15 0.00058 0.00126 -0.00024
Cl16 0.00080 -0.00387 -0.00095
Cl17 0.00013 -0.00033 -0.00105
Cl18 -0.06491 0.00061 0.00178
Cl19 0.00074 -0.00107 -0.00060
Cl20 0.00257 -0.00728 -0.00378
Cl21 -0.00054 0.00049 -0.00081
Cl22 0.00010 -0.00150 -0.00011
Cl23 0.00362 0.01151 -0.00447
Cl24 0.00013 -0.00101 0.00006
Cl25 -0.00722 0.00089 0.00020
Cl26 0.00063 -0.00117 0.00047
Cl27 -0.00009 0.00083 -0.00125
Cl28 0.00085 -0.00013 0.00059
Cl29 -0.00007 0.00035 -0.00106
Cl30 0.01309 -0.00029 0.00243
Cl31 0.00153 0.00161 -0.00329
Cl32 0.00186 0.00605 0.00605
Cl33 0.00110 -0.00045 -0.00163
Cl34 -0.00066 -0.00100 0.00124
Cl35 0.00457 -0.00898 0.00302
Cl36 0.00044 -0.00101 0.00098
Mn1 -0.00043 -0.00056 0.00127
Mn2 -0.00241 -0.00262 -0.00246
Mn3 0.00673 -0.00102 -0.00128
Mn4 -0.00117 0.00014 0.00131
Ni1 -0.00145 -0.00093 -0.00162
Ni2 -0.00028 0.00044 -0.00034
Ni3 -0.00128 -0.00005 -0.00037
Ni4 -0.00076 -0.00067 0.00084
Cu1 -0.00191 -0.00046 -0.00106
Cu2 -0.00022 0.00070 0.00070
Cu3 0.00085 0.00117 0.00077
Cu4 -0.00286 0.00075 0.00071
Zn1 0.01344 0.00064 -0.00895
Zn2 -0.00023 0.00268 0.00219
Zn3 0.01458 -0.00131 0.00711
Zn4 0.00273 0.00054 -0.00016
Zn5 0.00161 0.00034 0.00058
Zn6 -0.00105 0.00082 0.00144

Cl18 moved by -0.01500 0.00000 0.00001
Cl1 0.00029 0.00118 -0.00057
Cl2 0.00029 -0.00003 0.00050
Cl3 -0.00011 0.00058 -0.00120
Cl4 -0.00139 -0.00368 -0.00023
Cl5 -0.00040 0.00031 -0.00230
Cl6 -0.01472 -0.00079 0.00137
Cl7 0.00009 -0.00015 -0.00125
Cl8 -0.00048 -0.00051 0.00206
Cl9 -0.00009 0.00024 -0.00217
Cl10 -0.00029 -0.00128 0.00030
Cl11 -0.00124 0.00025 -0.00074
Cl12 -0.00006 -0.00129 0.00061
Cl13 -0.00057 0.00079 -0.00105
Cl14 0.00000 -0.00113 0.00091
Cl15 0.00006 0.00120 -0.00013
Cl16 -0.00311 0.00374 0.00360
Cl17 0.00056 -0.00038 -0.00096
Cl18 0.06353 -0.00143 -0.00104
Cl19 -0.00127 0.00145 -0.00337
Cl20 -0.00241 0.00634 0.00656
Cl21 0.00030 0.00070 -0.00099
Cl22 -0.00003 -0.00103 0.00070
Cl23 -0.00424 -0.00886 0.00341
Cl24 0.00016 -0.00096 0.00065
Cl25 0.00706 0.00093 -0.00093
Cl26 0.00001 -0.00173 0.00037
Cl27 0.00020 0.00075 -0.00043
Cl28 -0.00059 -0.00011 0.00062
Cl29 -0.00012 0.00034 -0.00072
Cl30 -0.01328 -0.00017 0.00142
Cl31 -0.00039 -0.00151 -0.00044
Cl32 -0.00269 -0.00610 -0.00322
Cl33 0.00104 0.00031 -0.00131
Cl34 0.00003 -0.00076 0.00083
Cl35 -0.00455 0.01154 -0.00436
Cl36 0.00031 -0.00107 0.00077
Mn1 -0.00075 0.00143 0.00152
Mn2 0.00319 0.00114 -0.00030
Mn3 -0.00415 0.00006 -0.00111
Mn4 -0.00038 0.00074 0.00130
Ni1 0.00095 -0.00048 0.00015
Ni2 -0.00039 0.00077 0.00003
Ni3 0.00128 0.00007 -0.00238
Ni4 -0.00061 -0.00034 0.00039
Cu1 0.00354 -0.00085 -0.00079
Cu2 0.00060 0.00078 0.00123
Cu3 -0.00006 -0.00098 0.00062
Cu4 0.00166 -0.00182 -0.00107
Zn1 -0.01260 -0.00118 0.00845
Zn2 -0.00117 0.00244 0.00186
Zn3 -0.01168 -0.00067 -0.00831
Zn4 -0.00226 0.00037 -0.00016
Zn5 0.00147 -0.00019 0.00050
Zn6 -0.00056 0.00105 0.00076

Cl18 moved by -0.00478 0.01422 -0.00003
Cl1 0.00006 0.00072 -0.00073
Cl2 0.00012 0.00032 0.00082
Cl3 -0.00012 0.00076 -0.00038
Cl4 0.00332 0.00223 0.00420
Cl5 -0.00036 0.00030 -0.00201
Cl6 -0.00558 -0.00166 0.00105
Cl7 0.00028 0.00015 -0.00107
Cl8 -0.00006 -0.00062 0.00196
Cl9 0.00057 0.00119 -0.00195
Cl10 0.00018 -0.00049 0.00058
Cl11 -0.00070 -0.00004 -0.00076
Cl12 -0.00002 -0.00120 0.00065
Cl13 -0.00089 0.00019 -0.00093
Cl14 -0.00019 -0.00083 0.00095
Cl15 0.00024 0.00126 0.00007
Cl16 -0.00640 0.00479 0.00539
Cl17 0.00041 -0.00037 -0.00095
Cl18 0.02077 -0.06581 0.00824
Cl19 -0.00210 0.00186 -0.00393
Cl20 -0.00551 0.00756 0.00866
Cl21 -0.00015 0.00233 -0.00031
Cl22 -0.00023 -0.00068 0.00064
Cl23 0.00659 0.00425 -0.00569
Cl24 0.00010 -0.00090 0.00024
Cl25 0.00209 -0.00149 0.00217
Cl26 0.00053 -0.00097 0.00067
Cl27 0.00008 0.00098 -0.00019
Cl28 -0.00020 -0.00001 0.00062
Cl29 -0.00009 0.00032 -0.00078
Cl30 -0.00333 -0.00140 0.00171
Cl31 0.00176 0.00131 -0.00318
Cl32 0.00317 0.00348 0.00506
Cl33 0.00083 0.00052 -0.00145
Cl34 -0.00026 -0.00029 0.00129
Cl35 -0.00928 0.01013 -0.00728
Cl36 0.00025 -0.00103 0.00084
Mn1 -0.00107 -0.00093 0.00079
Mn2 -0.00070 0.00038 -0.00171
Mn3 -0.00053 0.02587 -0.00171
Mn4 -0.00063 -0.00048 0.00102
Ni1 -0.00125 -0.00041 -0.00183
Ni2 -0.00035 0.00044 -0.00030
Ni3 0.00189 0.00026 -0.00310
Ni4 -0.00077 -0.00059 0.00046
Cu1 0.00163 -0.00014 -0.00097
Cu2 0.00076 0.00074 0.00130
Cu3 0.00068 -0.00155 0.00015
Cu4 0.00187 -0.00062 -0.00088
Zn1 0.00165 0.00421 -0.00182
Zn2 -0.00079 0.00215 0.00259
Zn3 -0.00818 0.00378 -0.00723
Zn4 -0.00060 -0.00051 -0.00265
Zn5 0.00162 -0.00041 0.00027
Zn6 -0.00112 0.00095 0.00142

Cl18 moved by 0.00478 -0.01422 0.00003
Cl1 -0.00049 0.00182 -0.00063
Cl2 0.00007 -0.00058 0.00030
Cl3 -0.00017 0.00041 -0.00114
Cl4 -0.00364 -0.00317 -0.00092
Cl5 -0.00040 0.00024 -0.00229
Cl6 0.00425 0.00163 0.00117
Cl7 0.00031 -0.00043 -0.00141
Cl8 0.00039 -0.00055 0.00204
Cl9 0.00013 0.00019 -0.00204
Cl10 -0.00017 -0.00129 0.00030
Cl11 0.00067 0.00098 -0.00057
Cl12 -0.00026 -0.00135 0.00076
Cl13 -0.00099 0.00134 -0.00054
Cl14 0.00016 -0.00184 0.00059
Cl15 0.00040 0.00120 -0.00044
Cl16 0.00424 -0.00498 -0.00282
Cl17 0.00027 -0.00033 -0.00108
Cl18 -0.02206 0.06765 -0.00499
Cl19 0.00152 -0.00147 -0.00008
Cl20 0.00554 -0.00843 -0.00576
Cl21 -0.00009 -0.00114 -0.00149
Cl22 0.00030 -0.00186 -0.00004
Cl23 -0.00730 -0.00145 0.00466
Cl24 0.00019 -0.00107 0.00046
Cl25 -0.00222 0.00329 -0.00295
Cl26 0.00011 -0.00193 0.00017
Cl27 0.00002 0.00060 -0.00149
Cl28 0.00046 -0.00022 0.00059
Cl29 -0.00010 0.00036 -0.00099
Cl30 0.00277 0.00097 0.00216
Cl31 -0.00060 -0.00124 -0.00054
Cl32 -0.00396 -0.00364 -0.00225
Cl33 0.00132 -0.00066 -0.00149
Cl34 -0.00037 -0.00147 0.00078
Cl35 0.00951 -0.00762 0.00609
Cl36 0.00051 -0.00105 0.00090
Mn1 -0.00010 0.00181 0.00200
Mn2 0.00148 -0.00190 -0.00106
Mn3 0.00307 -0.02945 -0.00080
Mn4 -0.00092 0.00136 0.00160
Ni1 0.00075 -0.00100 0.00038
Ni2 -0.00031 0.00077 -0.00001
Ni3 -0.00188 -0.00023 0.00034
Ni4 -0.00061 -0.00042 0.00078
Cu1 -0.00001 -0.00117 -0.00079
Cu2 -0.00037 0.00074 0.00064
Cu3 0.00011 0.00174 0.00125
Cu4 -0.00310 -0.00049 0.00052
Zn1 0.00018 -0.00485 0.00000
Zn2 -0.00063 0.00296 0.00146
Zn3 0.00997 -0.00572 0.00474
Zn4 0.00105 0.00143 0.00234
Zn5 0.00146 0.00057 0.00081
Zn6 -0.00048 0.00092 0.00077

Cl18 moved by -0.00432 -0.00625 0.01293
Cl1 0.00005 0.00136 -0.00109
Cl2 0.00023 -0.00025 0.00059
Cl3 0.00027 0.00110 -0.00069
Cl4 0.00039 0.00036 0.00086
Cl5 -0.00027 0.00037 -0.00198
Cl6 -0.00501 0.00014 -0.00014
Cl7 0.00034 -0.00026 -0.00132
Cl8 -0.00004 -0.00062 0.00195
Cl9 0.00019 0.00036 -0.00242
Cl10 -0.00009 -0.00101 0.00083
Cl11 -0.00031 0.00063 -0.00087
Cl12 -0.00017 -0.00125 0.00093
Cl13 -0.00092 0.00091 -0.00133
Cl14 -0.00014 -0.00142 0.00096
Cl15 0.00019 0.00129 -0.00005
Cl16 -0.00315 0.00301 0.00174
Cl17 0.00037 -0.00036 0.00144
Cl18 0.01928 0.03483 -0.07433
Cl19 0.00134 -0.00106 -0.00041
Cl20 -0.00150 0.00362 0.00251
Cl21 0.00013 0.00036 -0.00135
Cl22 -0.00010 -0.00121 0.00060
Cl23 -0.00855 -0.01113 0.00384
Cl24 0.00002 -0.00108 0.00092
Cl25 0.00233 0.00455 0.01962
Cl26 0.00007 -0.00190 0.00102
Cl27 -0.00028 0.00126 -0.00057
Cl28 -0.00014 -0.00015 0.00052
Cl29 -0.00022 0.00046 -0.00061
Cl30 -0.00396 0.00029 0.00080
Cl31 -0.00155 -0.00274 0.00062
Cl32 -0.00032 -0.00006 -0.00040
Cl33 0.00105 -0.00018 -0.00174
Cl34 -0.00009 -0.00085 0.00117
Cl35 0.00571 -0.00432 0.00081
Cl36 0.00060 -0.00103 0.00113
Mn1 -0.00078 0.00034 0.00161
Mn2 0.00185 -0.00058 0.00103
Mn3 -0.00005 -0.01990 0.00198
Mn4 -0.00040 0.00132 0.00148
Ni1 -0.00002 -0.00073 -0.00035
Ni2 -0.00087 0.00015 -0.00082
Ni3 0.00057 0.00006 -0.00152
Ni4 -0.00009 -0.00045 -0.00019
Cu1 0.00159 -0.00078 0.00018
Cu2 -0.00050 0.00042 0.00034
Cu3 0.00016 -0.00014 0.00099
Cu4 -0.00037 -0.00116 0.00162
Zn1 -0.01993 -0.00217 0.02343
Zn2 -0.00074 0.00319 0.00072
Zn3 0.01308 -0.00198 0.01563
Zn4 -0.00055 -0.00241 0.00034
Zn5 0.00149 -0.00031 -0.00007
Zn6 -0.00018 0.00113 0.00001

Cl18 moved by 0.00432 0.00625 -0.01293
Cl1 -0.00048 0.00118 -0.00027
Cl2 -0.00003 0.00000 0.00053
Cl3 -0.00056 0.00007 -0.00083
Cl4 -0.00064 -0.00126 0.00247
Cl5 -0.00050 0.00017 -0.00232
Cl6 0.00369 -0.00015 0.00234
Cl7 0.00026 -0.00002 -0.00117
Cl8 0.00038 -0.00055 0.00205
Cl9 0.00051 0.00102 -0.00157
Cl10 0.00010 -0.00078 0.00005
Cl11 0.00028 0.00031 -0.00046
Cl12 -0.00011 -0.00130 0.00048
Cl13 -0.00092 0.00062 -0.00016
Cl14 0.00010 -0.00124 0.00057
Cl15 0.00046 0.00116 -0.00033
Cl16 0.00083 -0.00309 0.00096
Cl17 0.00032 -0.00035 -0.00358
Cl18 -0.01925 -0.03544 0.07592
Cl19 -0.00191 0.00144 -0.00357
Cl20 0.00169 -0.00465 0.00019
Cl21 -0.00037 0.00084 -0.00045
Cl22 0.00017 -0.00133 -0.00001
Cl23 0.00771 0.01356 -0.00482
Cl24 0.00027 -0.00089 -0.00023
Cl25 -0.00239 -0.00262 -0.01971
Cl26 0.00057 -0.00098 -0.00017
Cl27 0.00037 0.00033 -0.00112
Cl28 0.00040 -0.00008 0.00069
Cl29 0.00003 0.00023 -0.00117
Cl30 0.00339 -0.00074 0.00310
Cl31 0.00277 0.00293 -0.00441
Cl32 -0.00053 -0.00014 0.00315
Cl33 0.00109 0.00004 -0.00120
Cl34 -0.00054 -0.00091 0.00089
Cl35 -0.00565 0.00700 -0.00221
Cl36 0.00016 -0.00105 0.00061
Mn1 -0.00040 0.00053 0.00117
Mn2 -0.00106 -0.00095 -0.00379
Mn3 0.00269 0.01854 -0.00462
Mn4 -0.00114 -0.00047 0.00112
Ni1 -0.00048 -0.00067 -0.00110
Ni2 0.00023 0.00106 0.00052
Ni3 -0.00057 -0.00003 -0.00120
Ni4 -0.00131 -0.00056 0.00144
Cu1 0.00003 -0.00053 -0.00194
Cu2 0.00090 0.00106 0.00161
Cu3 0.00063 0.00032 0.00040
Cu4 -0.00083 0.00005 -0.00200
Zn1 0.02008 0.00184 -0.02385
Zn2 -0.00066 0.00191 0.00335
Zn3 -0.01096 0.00009 -0.01809
Zn4 0.00102 0.00329 -0.00062
Zn5 0.00159 0.00047 0.00116
Zn6 -0.00145 0.00075 0.00220

Cl19 moved by 0.01500 0.00000 -0.00001
Cl1 -0.00022 0.00121 -0.00063
Cl2 0.00147 -0.00659 0.00231
Cl3 -0.00036 0.00055 -0.00072
Cl4 -0.00006 -0.00076 0.00153
Cl5 0.00120 0.00522 0.00115
Cl6 0.00017 0.00108 -0.00005
Cl7 0.02087 -0.00289 -0.00379
Cl8 0.00016 -0.00057 0.00182
Cl9 0.00106 0.00063 -0.00202
Cl10 -0.00024 -0.00066 0.00013
Cl11 0.00024 0.00067 -0.00057
Cl12 -0.01141 -0.00088 -0.00039
Cl13 -0.00103 0.00068 -0.00088
Cl14 0.00417 0.00958 -0.00287
Cl15 0.00052 0.00099 -0.00065
Cl16 -0.00125 0.00011 0.00158
Cl17 0.00366 -0.00775 -0.00678
Cl18 0.00037 -0.00194 0.00312
Cl19 -0.08878 -0.00137 -0.00666
Cl20 -0.00010 -0.00050 0.00152
Cl21 0.00050 -0.00165 -0.00213
Cl22 0.00029 -0.00102 0.00024
Cl23 -0.00041 0.00126 -0.00062
Cl24 -0.00045 -0.00096 0.00033
Cl25 -0.00009 0.00088 -0.00010
Cl26 0.00158 -0.00176 0.00034
Cl27 0.00030 0.00116 -0.00073
Cl28 0.00047 0.00028 0.00077
Cl29 0.00079 0.00063 -0.00094
Cl30 0.00003 -0.00014 0.00200
Cl31 0.01388 0.00133 -0.00112
Cl32 -0.00040 -0.00008 0.00153
Cl33 0.00250 0.00316 0.00057
Cl34 -0.00050 -0.00069 0.00134
Cl35 -0.00007 0.00126 -0.00042
Cl36 -0.00022 -0.00021 0.00132
Mn1 -0.00180 0.00290 0.00194
Mn2 0.00016 -0.00106 -0.00149
Mn3 0.00163 0.00054 -0.00129
Mn4 -0.00293 -0.00141 0.00028
Ni1 -0.00032 -0.00056 -0.00056
Ni2 0.00162 -0.00012 0.00023
Ni3 0.00005 -0.00015 -0.00110
Ni4 -0.00212 -0.00087 0.00171
Cu1 0.00062 -0.00066 -0.00072
Cu2 0.03388 0.00025 0.02372
Cu3 0.00361 0.00007 0.00045
Cu4 -0.00068 -0.00129 -0.00047
Zn1 0.00148 -0.00015 -0.00106
Zn2 0.02048 0.00308 -0.01059
Zn3 0.00034 -0.00093 -0.00168
Zn4 0.00029 0.00025 -0.00030
Zn5 0.00069 -0.00104 -0.00008
Zn6 -0.00563 0.00088 0.00151

Cl19 moved by -0.01500 0.00000 0.00001
Cl1 -0.00021 0.00134 -0.00072
Cl2 -0.00124 0.00629 -0.00120
Cl3 0.00008 0.00063 -0.00079
Cl4 -0.00021 -0.00017 0.00176
Cl5 -0.00195 -0.00468 -0.00544
Cl6 -0.00151 -0.00113 0.00228
Cl7 -0.02081 0.00263 0.00126
Cl8 0.00017 -0.00060 0.00218
Cl9 -0.00035 0.00075 -0.00197
Cl10 0.00025 -0.00112 0.00076
Cl11 -0.00027 0.00026 -0.00075
Cl12 0.01111 -0.00165 0.00197
Cl13 -0.00084 0.00085 -0.00059
Cl14 -0.00423 -0.01209 0.00436
Cl15 0.00012 0.00147 0.00028
Cl16 -0.00104 -0.00018 0.00108
Cl17 -0.00296 0.00691 0.00467
Cl18 -0.00164 0.00120 0.00020
Cl19 0.08899 0.00165 0.00642
Cl20 0.00027 -0.00052 0.00119
Cl21 -0.00071 0.00284 0.00032
Cl22 -0.00023 -0.00153 0.00035
Cl23 -0.00024 0.00151 -0.00048
Cl24 0.00070 -0.00102 0.00040
Cl25 -0.00006 0.00096 -0.00050
Cl26 -0.00093 -0.00113 0.00051
Cl27 -0.00019 0.00043 -0.00096
Cl28 -0.00021 -0.00051 0.00043
Cl29 -0.00098 0.00004 -0.00084
Cl30 -0.00055 -0.00031 0.00186
Cl31 -0.01238 -0.00123 -0.00253
Cl32 -0.00043 -0.00006 0.00125
Cl33 -0.00036 -0.00325 -0.00349
Cl34 -0.00013 -0.00107 0.00073
Cl35 0.00009 0.00144 -0.00096
Cl36 0.00086 -0.00189 0.00028
Mn1 0.00059 -0.00201 0.00086
Mn2 0.00064 -0.00045 -0.00127
Mn3 0.00097 -0.00159 -0.00111
Mn4 0.00139 0.00225 0.00233
Ni1 -0.00019 -0.00085 -0.00090
Ni2 -0.00226 0.00131 -0.00054
Ni3 -0.00006 0.00017 -0.00164
Ni4 0.00074 -0.00014 -0.00047
Cu1 0.00099 -0.00065 -0.00104
Cu2 -0.03542 0.00125 -0.02389
Cu3 -0.00280 0.00013 0.00095
Cu4 -0.00054 0.00019 0.00011
Zn1 0.00042 -0.00043 -0.00077
Zn2 -0.02041 0.00204 0.01306
Zn3 0.00139 -0.00112 -0.00086
Zn4 0.00019 0.00063 -0.00001
Zn5 0.00238 0.00123 0.00115
Zn6 0.00402 0.00099 0.00071

Cl19 moved by -0.00478 0.01422 -0.00003
Cl1 -0.00020 0.00134 -0.00066
Cl2 -0.00632 0.01014 -0.00469
Cl3 -0.00012 0.00104 -0.00059
Cl4 -0.00048 0.00010 0.00167
Cl5 0.00299 0.00399 0.00141
Cl6 0.00020 0.00075 0.00018
Cl7 -0.00605 -0.00111 -0.00120
Cl8 0.00012 -0.00060 0.00214
Cl9 0.00007 0.00069 -0.00194
Cl10 0.00003 -0.00078 0.00095
Cl11 0.00010 0.00069 -0.00051
Cl12 0.00291 -0.00378 0.00264
Cl13 -0.00101 0.00087 -0.00077
Cl14 0.00822 0.00284 -0.00513
Cl15 0.00001 0.00178 0.00021
Cl16 -0.00096 0.00055 0.00146
Cl17 -0.00543 0.00749 0.00597
Cl18 -0.00213 0.00139 0.00004
Cl19 0.02662 -0.04356 0.00571
Cl20 0.00016 -0.00048 0.00138
Cl21 -0.00473 0.00586 0.00336
Cl22 -0.00015 -0.00136 0.00048
Cl23 -0.00051 0.00182 -0.00035
Cl24 0.00027 -0.00162 0.00026
Cl25 -0.00002 0.00100 -0.00036
Cl26 0.00021 -0.00194 0.00038
Cl27 0.00030 0.00126 -0.00068
Cl28 0.00024 0.00017 0.00067
Cl29 -0.00029 0.00018 -0.00087
Cl30 -0.00028 -0.00012 0.00194
Cl31 -0.00372 -0.00159 -0.00209
Cl32 -0.00043 -0.00003 0.00143
Cl33 0.00418 0.00255 0.00105
Cl34 -0.00024 -0.00076 0.00141
Cl35 0.00001 0.00181 -0.00059
Cl36 0.00084 -0.00309 0.00074
Mn1 0.00179 0.00054 0.00096
Mn2 0.00052 -0.00122 -0.00155
Mn3 0.00132 -0.00273 -0.00135
Mn4 -0.00213 0.00147 0.00062
Ni1 -0.00012 -0.00111 -0.00093
Ni2 -0.00109 0.00010 -0.00215
Ni3 -0.00007 0.00000 -0.00154
Ni4 0.00108 -0.00006 -0.00100
Cu1 0.00065 -0.00054 -0.00073
Cu2 -0.01403 0.00723 -0.00894
Cu3 -0.00101 0.00326 0.00019
Cu4 -0.00080 -0.00108 -0.00042
Zn1 0.00077 -0.00062 -0.00059
Zn2 -0.00347 0.00618 0.00319
Zn3 0.00123 -0.00126 -0.00096
Zn4 0.00018 0.00023 -0.00029
Zn5 0.00054 0.00042 -0.00060
Zn6 0.00024 0.00165 0.00098

Cl19 moved by 0.00478 -0.01422 0.00003
Cl1 -0.00023 0.00121 -0.00070
Cl2 0.00635 -0.01013 0.00563
Cl3 -0.00016 0.00014 -0.00092
Cl4 0.00020 -0.00102 0.00163
Cl5 -0.00382 -0.00346 -0.00576
Cl6 -0.00155 -0.00077 0.00204
Cl7 0.00666 0.00078 -0.00133
Cl8 0.00021 -0.00057 0.00187
Cl9 0.00062 0.00069 -0.00205
Cl10 -0.00002 -0.00100 -0.00005
Cl11 -0.00013 0.00024 -0.00082
Cl12 -0.00321 0.00127 -0.00103
Cl13 -0.00086 0.00066 -0.00070
Cl14 -0.00808 -0.00552 0.00652
Cl15 0.00063 0.00068 -0.00059
Cl16 -0.00132 -0.00064 0.00119
Cl17 0.00627 -0.00835 -0.00817
Cl18 0.00090 -0.00213 0.00330
Cl19 -0.02719 0.04304 -0.00954
Cl20 0.00001 -0.00054 0.00135
Cl21 0.00434 -0.00452 -0.00501
Cl22 0.00022 -0.00118 0.00011
Cl23 -0.00014 0.00095 -0.00075
Cl24 0.00002 -0.00035 0.00044
Cl25 -0.00013 0.00084 -0.00024
Cl26 0.00044 -0.00097 0.00047
Cl27 -0.00020 0.00032 -0.00100
Cl28 0.00001 -0.00040 0.00053
Cl29 0.00010 0.00050 -0.00091
Cl30 -0.00024 -0.00034 0.00192
Cl31 0.00485 0.00166 -0.00161
Cl32 -0.00040 -0.00010 0.00134
Cl33 -0.00202 -0.00268 -0.00397
Cl34 -0.00038 -0.00099 0.00065
Cl35 0.00001 0.00088 -0.00080
Cl36 -0.00012 0.00099 0.00096
Mn1 -0.00295 0.00037 0.00184
Mn2 0.00028 -0.00029 -0.00122
Mn3 0.00126 0.00163 -0.00105
Mn4 0.00059 -0.00059 0.00198
Ni1 -0.00038 -0.00031 -0.00053
Ni2 0.00044 0.00107 0.00184
Ni3 0.00007 0.00002 -0.00120
Ni4 -0.00247 -0.00097 0.00225
Cu1 0.00097 -0.00077 -0.00103
Cu2 0.01441 -0.00591 0.01094
Cu3 0.00183 -0.00233 0.00125
Cu4 -0.00042 -0.00001 0.00006
Zn1 0.00113 0.00005 -0.00124
Zn2 0.00210 -0.00094 0.00083
Zn3 0.00050 -0.00079 -0.00158
Zn4 0.00029 0.00065 -0.00003
Zn5 0.00253 -0.00027 0.00168
Zn6 -0.00186 0.00022 0.00120

Cl19 moved by -0.00432 -0.00625 0.01293
Cl1 -0.00023 0.00132 -0.00055
Cl2 0.00389 -0.00607 0.00215
Cl3 -0.00001 0.00070 -0.00063
Cl4 -0.00016 -0.00062 0.00137
Cl5 -0.00053 0.00024 -0.00363
Cl6 -0.00259 -0.00195 0.00324
Cl7 -0.00396 0.00041 -0.00475
Cl8 0.00007 -0.00049 0.00217
Cl9 0.00019 0.00057 -0.00210
Cl10 -0.00011 -0.00072 0.00059
Cl11 -0.00015 0.00019 -0.00044
Cl12 0.00419 0.00183 0.02334
Cl13 -0.00091 0.00076 -0.00043
Cl14 -0.00778 -0.01411 0.00487
Cl15 0.00017 0.00129 0.00010
Cl16 -0.00100 -0.00022 0.00100
Cl17 -0.00145 0.00401 0.00053
Cl18 0.00081 -0.00182 0.00308
Cl19 0.01965 0.02469 -0.08815
Cl20 0.00026 -0.00043 0.00311
Cl21 -0.00047 0.00215 -0.00085
Cl22 -0.00003 -0.00122 0.00042
Cl23 -0.00040 0.00125 -0.00043
Cl24 0.00067 -0.00088 -0.00021
Cl25 -0.00001 0.00094 -0.00004
Cl26 -0.00009 -0.00112 0.00029
Cl27 -0.00010 0.00064 -0.00055
Cl28 0.00005 -0.00038 0.00025
Cl29 -0.00036 0.00026 -0.00098
Cl30 -0.00031 -0.00028 0.00181
Cl31 -0.00277 0.00013 -0.00307
Cl32 -0.00030 0.00006 0.00154
Cl33 0.00133 0.00065 -0.00221
Cl34 0.00002 -0.00053 0.00100
Cl35 0.00024 0.00117 -0.00063
Cl36 0.00068 -0.00027 -0.00103
Mn1 -0.00052 -0.00009 0.00248
Mn2 0.00065 0.00001 -0.00121
Mn3 0.00111 -0.00048 -0.00086
Mn4 0.00028 0.00051 0.00321
Ni1 -0.00029 -0.00091 -0.00115
Ni2 -0.00093 -0.00111 0.00012
Ni3 0.00047 -0.00005 -0.00198
Ni4 -0.00019 -0.00038 0.00042
Cu1 0.00145 -0.00087 -0.00153
Cu2 0.01453 -0.00202 0.03352
Cu3 -0.00082 -0.00699 0.00277
Cu4 -0.00077 -0.00065 0.00007
Zn1 0.00096 0.00016 -0.00193
Zn2 -0.02647 0.00089 0.02566
Zn3 0.00030 -0.00119 -0.00184
Zn4 -0.00023 0.00009 -0.00078
Zn5 0.00190 0.00009 0.00102
Zn6 0.00006 0.00084 0.00182

Cl19 moved by 0.00432 0.00625 -0.01293
Cl1 -0.00020 0.00122 -0.00080
Cl2 -0.00374 0.00587 -0.00103
Cl3 -0.00027 0.00048 -0.00087
Cl4 -0.00012 -0.00031 0.00193
Cl5 -0.00021 0.00035 -0.00065
Cl6 0.00117 0.00184 -0.00094
Cl7 0.00462 -0.00067 0.00221
Cl8 0.00026 -0.00067 0.00183
Cl9 0.00051 0.00080 -0.00190
Cl10 0.00012 -0.00106 0.00031
Cl11 0.00011 0.00074 -0.00089
Cl12 -0.00462 -0.00447 -0.02251
Cl13 -0.00097 0.00078 -0.00103
Cl14 0.00794 0.01177 -0.00343
Cl15 0.00047 0.00118 -0.00047
Cl16 -0.00129 0.00014 0.00166
Cl17 0.00213 -0.00470 -0.00253
Cl18 -0.00205 0.00108 0.00024
Cl19 -0.02147 -0.02431 0.08642
Cl20 -0.00008 -0.00058 -0.00032
Cl21 0.00026 -0.00098 -0.00099
Cl22 0.00010 -0.00131 0.00017
Cl23 -0.00025 0.00150 -0.00067
Cl24 -0.00043 -0.00109 0.00094
Cl25 -0.00014 0.00090 -0.00055
Cl26 0.00073 -0.00178 0.00056
Cl27 0.00020 0.00095 -0.00112
Cl28 0.00020 0.00014 0.00095
Cl29 0.00016 0.00043 -0.00080
Cl30 -0.00022 -0.00018 0.00204
Cl31 0.00384 -0.00008 -0.00063
Cl32 -0.00053 -0.00019 0.00124
Cl33 0.00079 -0.00082 -0.00076
Cl34 -0.00064 -0.00122 0.00107
Cl35 -0.00022 0.00152 -0.00075
Cl36 0.00001 -0.00182 0.00276
Mn1 -0.00066 0.00098 0.00032
Mn2 0.00015 -0.00150 -0.00155
Mn3 0.00148 -0.00057 -0.00153
Mn4 -0.00182 0.00039 -0.00060
Ni1 -0.00021 -0.00051 -0.00032
Ni2 0.00025 0.00230 -0.00045
Ni3 -0.00046 0.00006 -0.00077
Ni4 -0.00117 -0.00065 0.00080
Cu1 0.00018 -0.00046 -0.00024
Cu2 -0.01476 0.00330 -0.03192
Cu3 0.00159 0.00736 -0.00125
Cu4 -0.00045 -0.00044 -0.00043
Zn1 0.00093 -0.00072 0.00008
Zn2 0.02708 0.00398 -0.02298
Zn3 0.00143 -0.00086 -0.00071
Zn4 0.00069 0.00079 0.00046
Zn5 0.00119 0.00007 0.00005
Zn6 -0.00163 0.00104 0.00037

Cl20 moved by 0.01500 0.00000 -0.00001
Cl1 0.00113 0.00123 -0.00074
Cl2 0.00011 -0.00010 0.00059
Cl3 -0.00015 0.00073 -0.00088
Cl4 -0.00032 -0.00055 0.00171
Cl5 -0.00042 0.00021 -0.00171
Cl6 0.00186 0.00469 0.00392
Cl7 0.00030 -0.00016 -0.00111
Cl8 0.01397 -0.00061 0.00147
Cl9 0.00049 0.00076 -0.00190
Cl10 0.00067 -0.00099 0.00042
Cl11 0.00037 0.00079 -0.00059
Cl12 0.00015 -0.00095 0.00092
Cl13 0.00466 0.01015 -0.00537
Cl14 -0.00002 -0.00134 0.00061
Cl15 0.00134 0.00049 -0.00154
Cl16 -0.00100 -0.00028 0.00111
Cl17 0.00063 -0.00045 -0.00112
Cl18 0.00184 -0.00538 -0.00181
Cl19 -0.00044 0.00019 -0.00182
Cl20 -0.07460 0.00025 0.00385
Cl21 0.00025 -0.00053 -0.00018
Cl22 0.00099 -0.00556 -0.00267
Cl23 -0.00102 0.00122 -0.00058
Cl24 0.00020 -0.00127 0.00009
Cl25 0.00529 -0.01037 0.00453
Cl26 0.00033 -0.00147 0.00060
Cl27 -0.00657 0.00106 0.00101
Cl28 0.00038 0.00016 0.00071
Cl29 -0.00024 0.00026 -0.00121
Cl30 0.00064 -0.00026 0.00195
Cl31 0.00055 0.00003 -0.00201
Cl32 0.01381 -0.00063 0.00084
Cl33 0.00181 0.00141 -0.00280
Cl34 0.00187 0.00519 0.00545
Cl35 0.00040 0.00102 -0.00097
Cl36 0.00022 -0.00111 0.00111
Mn1 -0.00091 0.00056 0.00110
Mn2 0.00064 -0.00198 -0.00140
Mn3 0.00167 0.00106 -0.00110
Mn4 -0.00082 0.00025 0.00146
Ni1 -0.00385 -0.00092 -0.00107
Ni2 -0.00142 0.00050 -0.00096
Ni3 0.01884 0.00157 -0.01238
Ni4 -0.00164 0.00016 0.00133
Cu1 -0.00170 -0.00204 -0.00161
Cu2 0.00016 0.00058 0.00074
Cu3 0.00076 0.00021 0.00078
Cu4 -0.00106 -0.00080 -0.00006
Zn1 0.00651 -0.00129 -0.00048
Zn2 -0.00064 0.00246 0.00216
Zn3 -0.00220 0.00089 -0.00020
Zn4 0.01337 -0.00046 0.00840
Zn5 0.00362 0.00010 0.00040
Zn6 -0.00081 0.00132 0.00104

Cl20 moved by -0.01500 0.00000 0.00001
Cl1 -0.00155 0.00130 -0.00062
Cl2 0.00009 -0.00016 0.00053
Cl3 -0.00016 0.00044 -0.00064
Cl4 0.00004 -0.00038 0.00159
Cl5 -0.00035 0.00032 -0.00258
Cl6 -0.00318 -0.00476 -0.00173
Cl7 0.00031 -0.00012 -0.00138
Cl8 -0.01403 -0.00054 0.00257
Cl9 0.00022 0.00062 -0.00209
Cl10 -0.00065 -0.00078 0.00048
Cl11 -0.00040 0.00015 -0.00074
Cl12 -0.00044 -0.00159 0.00051
Cl13 -0.00652 -0.00872 0.00395
Cl14 -0.00002 -0.00132 0.00093
Cl15 -0.00067 0.00197 0.00119
Cl16 -0.00129 0.00021 0.00155
Cl17 0.00005 -0.00025 -0.00091
Cl18 -0.00315 0.00464 0.00507
Cl19 -0.00007 0.00015 -0.00210
Cl20 0.07514 -0.00134 -0.00374
Cl21 -0.00049 0.00173 -0.00164
Cl22 -0.00091 0.00306 0.00328
Cl23 0.00037 0.00154 -0.00052
Cl24 0.00009 -0.00071 0.00062
Cl25 -0.00545 0.01205 -0.00507
Cl26 0.00031 -0.00143 0.00025
Cl27 0.00667 0.00050 -0.00283
Cl28 -0.00012 -0.00039 0.00049
Cl29 0.00005 0.00042 -0.00057
Cl30 -0.00116 -0.00019 0.00191
Cl31 0.00059 0.00004 -0.00168
Cl32 -0.01423 0.00048 0.00191
Cl33 0.00034 -0.00152 -0.00016
Cl34 -0.00249 -0.00687 -0.00334
Cl35 -0.00038 0.00168 -0.00041
Cl36 0.00054 -0.00097 0.00064
Mn1 -0.00026 0.00033 0.00169
Mn2 0.00016 0.00046 -0.00136
Mn3 0.00092 -0.00213 -0.00130
Mn4 -0.00073 0.00063 0.00116
Ni1 0.00334 -0.00049 -0.00045
Ni2 0.00076 0.00070 0.00064
Ni3 -0.02023 -0.00145 0.01110
Ni4 0.00026 -0.00118 -0.00009
Cu1 0.00330 0.00074 -0.00015
Cu2 0.00021 0.00090 0.00119
Cu3 0.00002 -0.00001 0.00063
Cu4 -0.00016 -0.00030 -0.00030
Zn1 -0.00462 0.00082 -0.00132
Zn2 -0.00076 0.00265 0.00189
Zn3 0.00395 -0.00291 -0.00233
Zn4 -0.01189 0.00139 -0.00750
Zn5 -0.00054 0.00008 0.00067
Zn6 -0.00081 0.00055 0.00115

Cl20 moved by -0.00478 0.01422 -0.00003
Cl1 -0.00054 0.00057 -0.00058
Cl2 0.00000 -0.00011 0.00047
Cl3 -0.00008 -0.00012 -0.00084
Cl4 -0.00018 0.00007 0.00187
Cl5 -0.00034 0.00044 -0.00169
Cl6 0.00454 0.00416 0.00469
Cl7 0.00025 -0.00009 -0.00119
Cl8 -0.00599 -0.00196 0.00198
Cl9 0.00032 0.00093 -0.00199
Cl10 -0.00017 -0.00090 0.00045
Cl11 0.00014 0.00084 -0.00068
Cl12 0.00002 -0.00088 0.00089
Cl13 0.00919 0.00467 -0.00785
Cl14 0.00001 -0.00129 0.00071
Cl15 -0.00072 0.00016 0.00060
Cl16 -0.00138 0.00062 0.00166
Cl17 0.00030 -0.00030 -0.00072
Cl18 -0.00778 0.00699 0.00786
Cl19 -0.00018 0.00020 -0.00192
Cl20 0.02468 -0.07224 0.00840
Cl21 -0.00113 0.00270 -0.00232
Cl22 -0.00425 0.00435 0.00592
Cl23 -0.00007 0.00151 -0.00044
Cl24 -0.00007 -0.00040 0.00065
Cl25 -0.01277 0.01157 -0.00945
Cl26 0.00034 -0.00139 0.00028
Cl27 0.00214 -0.00152 0.00104
Cl28 0.00029 0.00034 0.00080
Cl29 -0.00009 0.00062 -0.00031
Cl30 -0.00026 -0.00027 0.00188
Cl31 0.00059 0.00002 -0.00169
Cl32 -0.00397 -0.00172 0.00133
Cl33 0.00228 0.00139 -0.00291
Cl34 0.00342 0.00284 0.00496
Cl35 -0.00044 0.00221 -0.00047
Cl36 0.00036 -0.00053 0.00097
Mn1 -0.00004 0.00018 0.00178
Mn2 0.00022 -0.00216 -0.00172
Mn3 0.00125 -0.00341 -0.00157
Mn4 -0.00126 0.00044 0.00160
Ni1 0.00118 0.00021 -0.00080
Ni2 -0.00139 0.00098 -0.00133
Ni3 -0.00156 0.00863 -0.00049
Ni4 0.00090 -0.00075 -0.00086
Cu1 -0.00023 0.00068 -0.00119
Cu2 0.00030 0.00061 0.00087
Cu3 0.00028 -0.00023 0.00122
Cu4 -0.00040 -0.00119 -0.00051
Zn1 -0.00179 0.02551 -0.00146
Zn2 -0.00092 0.00248 0.00182
Zn3 0.00407 -0.00076 -0.00216
Zn4 -0.00942 0.00591 -0.00669
Zn5 0.00106 -0.00093 -0.00183
Zn6 -0.00068 0.00033 0.00097

Cl20 moved by 0.00478 -0.01422 0.00003
Cl1 0.00012 0.00198 -0.00080
Cl2 0.00019 -0.00016 0.00064
Cl3 -0.00021 0.00129 -0.00068
Cl4 -0.00010 -0.00099 0.00143
Cl5 -0.00043 0.00008 -0.00261
Cl6 -0.00595 -0.00420 -0.00252
Cl7 0.00035 -0.00019 -0.00130
Cl8 0.00630 0.00080 0.00204
Cl9 0.00038 0.00044 -0.00199
Cl10 0.00018 -0.00088 0.00045
Cl11 -0.00017 0.00010 -0.00064
Cl12 -0.00031 -0.00166 0.00053
Cl13 -0.01118 -0.00313 0.00645
Cl14 -0.00006 -0.00137 0.00083
Cl15 0.00137 0.00226 -0.00096
Cl16 -0.00090 -0.00069 0.00100
Cl17 0.00039 -0.00042 -0.00132
Cl18 0.00668 -0.00785 -0.00476
Cl19 -0.00033 0.00015 -0.00202
Cl20 -0.02449 0.07430 -0.00584
Cl21 0.00085 -0.00145 0.00045
Cl22 0.00419 -0.00676 -0.00516
Cl23 -0.00058 0.00130 -0.00065
Cl24 0.00035 -0.00157 0.00006
Cl25 0.01295 -0.00997 0.00914
Cl26 0.00030 -0.00151 0.00057
Cl27 -0.00201 0.00307 -0.00289
Cl28 -0.00003 -0.00057 0.00041
Cl29 -0.00010 0.00005 -0.00147
Cl30 -0.00026 -0.00017 0.00199
Cl31 0.00054 0.00005 -0.00200
Cl32 0.00310 0.00162 0.00146
Cl33 -0.00011 -0.00152 -0.00005
Cl34 -0.00400 -0.00462 -0.00287
Cl35 0.00047 0.00048 -0.00092
Cl36 0.00040 -0.00156 0.00077
Mn1 -0.00112 0.00070 0.00102
Mn2 0.00058 0.00065 -0.00105
Mn3 0.00135 0.00235 -0.00084
Mn4 -0.00029 0.00044 0.00101
Ni1 -0.00168 -0.00163 -0.00066
Ni2 0.00074 0.00023 0.00102
Ni3 0.00139 -0.00859 -0.00216
Ni4 -0.00226 -0.00025 0.00209
Cu1 0.00184 -0.00199 -0.00058
Cu2 0.00009 0.00087 0.00107
Cu3 0.00049 0.00041 0.00019
Cu4 -0.00082 0.00010 0.00015
Zn1 0.00360 -0.02905 -0.00045
Zn2 -0.00048 0.00263 0.00223
Zn3 -0.00234 -0.00131 -0.00037
Zn4 0.00994 -0.00493 0.00643
Zn5 0.00201 0.00112 0.00291
Zn6 -0.00093 0.00155 0.00122

Cl20 moved by -0.00432 -0.00625 0.01293
Cl1 -0.00062 0.00160 -0.00086
Cl2 0.00020 -0.00014 0.00079
Cl3 -0.00027 0.00078 -0.00118
Cl4 0.00014 -0.00048 0.00181
Cl5 0.00003 0.00067 -0.00211
Cl6 0.00007 0.00069 0.00015
Cl7 0.00046 -0.00010 -0.00119
Cl8 -0.00308 -0.00012 -0.00004
Cl9 0.00035 0.00067 -0.00198
Cl10 -0.00021 -0.00088 0.00033
Cl11 -0.00007 0.00035 -0.00089
Cl12 -0.00025 -0.00132 0.00097
Cl13 -0.01198 -0.01075 0.00513
Cl14 -0.00021 -0.00139 0.00118
Cl15 -0.00097 0.00230 -0.00045
Cl16 -0.00145 -0.00003 0.00149
Cl17 0.00017 -0.00019 -0.00084
Cl18 -0.00300 0.00359 0.00248
Cl19 -0.00007 0.00022 -0.00030
Cl20 0.02528 0.03884 -0.07803
Cl21 0.00066 -0.00078 0.00010
Cl22 -0.00027 0.00121 0.00034
Cl23 -0.00011 0.00159 -0.00099
Cl24 0.00005 -0.00095 0.00052
Cl25 0.00757 -0.00616 0.00218
Cl26 0.00037 -0.00157 0.00068
Cl27 0.00000 0.00373 0.01783
Cl28 -0.00009 -0.00032 0.00099
Cl29 -0.00027 0.00078 -0.00071
Cl30 -0.00068 -0.00017 0.00184
Cl31 0.00042 0.00008 -0.00158
Cl32 -0.00444 0.00071 0.00007
Cl33 -0.00075 -0.00286 0.00096
Cl34 -0.00036 -0.00073 -0.00062
Cl35 -0.00009 0.00120 -0.00113
Cl36 0.00065 -0.00101 0.00101
Mn1 -0.00113 0.00030 0.00085
Mn2 0.00021 -0.00093 -0.00122
Mn3 0.00121 -0.00110 -0.00092
Mn4 -0.00013 0.00059 0.00044
Ni1 0.00087 -0.00089 0.00055
Ni2 -0.00006 0.00042 0.00024
Ni3 -0.02222 -0.00395 0.02818
Ni4 -0.00037 -0.00096 0.00062
Cu1 0.00175 -0.00068 0.00126
Cu2 -0.00042 0.00049 0.00051
Cu3 0.00036 0.00038 -0.00033
Cu4 -0.00029 -0.00004 -0.00003
Zn1 0.00008 -0.02077 0.00246
Zn2 -0.00023 0.00259 0.00131
Zn3 0.00136 -0.00205 0.00081
Zn4 0.01191 -0.00089 0.01561
Zn5 0.00081 -0.00231 0.00105
Zn6 -0.00087 0.00075 0.00064

Cl20 moved by 0.00432 0.00625 -0.01293
Cl1 0.00020 0.00095 -0.00051
Cl2 -0.00002 -0.00012 0.00032
Cl3 -0.00002 0.00039 -0.00035
Cl4 -0.00042 -0.00044 0.00150
Cl5 -0.00080 -0.00014 -0.00219
Cl6 -0.00137 -0.00067 0.00210
Cl7 0.00014 -0.00018 -0.00130
Cl8 0.00346 -0.00103 0.00403
Cl9 0.00035 0.00071 -0.00201
Cl10 0.00023 -0.00090 0.00057
Cl11 0.00004 0.00059 -0.00043
Cl12 -0.00004 -0.00124 0.00044
Cl13 0.00984 0.01199 -0.00645
Cl14 0.00017 -0.00128 0.00035
Cl15 0.00161 0.00016 0.00006
Cl16 -0.00084 -0.00004 0.00117
Cl17 0.00052 -0.00053 -0.00119
Cl18 0.00167 -0.00429 0.00085
Cl19 -0.00045 0.00012 -0.00372
Cl20 -0.02368 -0.03967 0.07892
Cl21 -0.00092 0.00201 -0.00194
Cl22 0.00036 -0.00378 0.00023
Cl23 -0.00053 0.00119 -0.00010
Cl24 0.00024 -0.00103 0.00018
Cl25 -0.00763 0.00795 -0.00277
Cl26 0.00027 -0.00133 0.00016
Cl27 0.00011 -0.00208 -0.01904
Cl28 0.00035 0.00010 0.00022
Cl29 0.00008 -0.00010 -0.00107
Cl30 0.00016 -0.00027 0.00202
Cl31 0.00072 -0.00002 -0.00212
Cl32 0.00357 -0.00085 0.00275
Cl33 0.00299 0.00286 -0.00400
Cl34 -0.00028 -0.00108 0.00267
Cl35 0.00011 0.00151 -0.00025
Cl36 0.00010 -0.00107 0.00073
Mn1 -0.00003 0.00058 0.00195
Mn2 0.00058 -0.00058 -0.00155
Mn3 0.00139 0.00002 -0.00149
Mn4 -0.00144 0.00029 0.00219
Ni1 -0.00138 -0.00053 -0.00201
Ni2 -0.00060 0.00079 -0.00055
Ni3 0.02045 0.00420 -0.02937
Ni4 -0.00102 -0.00005 0.00063
Cu1 -0.00014 -0.00065 -0.00302
Cu2 0.00082 0.00099 0.00143
Cu3 0.00043 -0.00020 0.00175
Cu4 -0.00092 -0.00108 -0.00034
Zn1 0.00188 0.01980 -0.00458
Zn2 -0.00119 0.00253 0.00276
Zn3 0.00040 -0.00002 -0.00336
Zn4 -0.01105 0.00192 -0.01586
Zn5 0.00227 0.00248 0.00005
Zn6 -0.00074 0.00112 0.00156

Cl21 moved by 0.01500 0.00000 -0.00001
Cl1 0.00000 0.00156 -0.00067
Cl2 -0.00951 -0.00023 0.00010
Cl3 -0.00016 0.00061 -0.00073
Cl4 0.00371 -0.00807 0.00489
Cl5 -0.00040 0.00009 -0.00190
Cl6 -0.00035 -0.00029 0.00093
Cl7 0.00121 0.00361 0.00171
Cl8 0.00098 0.00049 0.00094
Cl9 0.01137 0.00025 -0.00257
Cl10 0.00003 -0.00089 0.00031
Cl11 0.00080 0.00051 -0.00061
Cl12 -0.00018 -0.00146 0.00045
Cl13 -0.00085 0.00062 -0.00092
Cl14 -0.00191 -0.00154 0.00165
Cl15 0.00033 0.00125 -0.00038
Cl16 0.00229 0.00870 -0.00033
Cl17 0.00044 -0.00055 -0.00126
Cl18 -0.00106 -0.00052 0.00171
Cl19 0.00034 -0.00440 -0.00440
Cl20 0.00046 -0.00144 0.00196
Cl21 -0.07708 0.00243 -0.00264
Cl22 -0.00018 -0.00123 -0.00009
Cl23 0.00084 -0.00140 -0.00213
Cl24 0.00031 -0.00100 0.00024
Cl25 -0.00028 0.00083 -0.00023
Cl26 0.00128 -0.00103 0.00112
Cl27 0.00000 0.00083 -0.00083
Cl28 0.00129 -0.00010 0.00050
Cl29 0.00018 0.00058 -0.00097
Cl30 0.00009 0.00001 0.00207
Cl31 0.00129 -0.00007 -0.00197
Cl32 -0.00032 -0.00006 0.00146
Cl33 0.02545 -0.00075 -0.00038
Cl34 -0.00039 -0.00091 0.00116
Cl35 0.00068 0.00393 0.00078
Cl36 0.00017 -0.00114 0.00110
Mn1 0.01720 -0.00032 0.01417
Mn2 -0.00222 0.00085 -0.00050
Mn3 0.00627 -0.00016 -0.00114
Mn4 -0.00470 0.00031 0.00186
Ni1 -0.00047 -0.00088 -0.00044
Ni2 -0.00038 0.00091 -0.00016
Ni3 0.00029 -0.00011 -0.00114
Ni4 -0.00077 -0.00061 0.00091
Cu1 0.00039 -0.00103 -0.00084
Cu2 0.00194 0.00132 0.00102
Cu3 0.02323 -0.00092 -0.01376
Cu4 -0.00254 -0.00191 -0.00122
Zn1 0.00123 0.00107 -0.00092
Zn2 -0.00163 0.00309 0.00270
Zn3 0.00112 -0.00186 -0.00130
Zn4 0.00010 0.00061 -0.00032
Zn5 0.00166 0.00007 0.00053
Zn6 -0.00163 0.00034 0.00050

Cl21 moved by -0.01500 0.00000 0.00001
Cl1 -0.00043 0.00098 -0.00069
Cl2 0.00961 -0.00003 0.00113
Cl3 -0.00013 0.00057 -0.00079
Cl4 -0.00398 0.00726 -0.00163
Cl5 -0.00036 0.00044 -0.00240
Cl6 -0.00098 0.00028 0.00128
Cl7 -0.00061 -0.00393 -0.00423
Cl8 -0.00066 -0.00169 0.00309
Cl9 -0.01099 0.00114 -0.00142
Cl10 -0.00002 -0.00089 0.00058
Cl11 -0.00084 0.00043 -0.00072
Cl12 -0.00011 -0.00108 0.00097
Cl13 -0.00102 0.00091 -0.00055
Cl14 0.00194 -0.00116 -0.00021
Cl15 0.00032 0.00122 0.00001
Cl16 -0.00461 -0.00877 0.00296
Cl17 0.00025 -0.00016 -0.00076
Cl18 -0.00022 -0.00018 0.00156
Cl19 -0.00087 0.00478 0.00048
Cl20 -0.00029 0.00040 0.00077
Cl21 0.07609 -0.00096 0.00354
Cl22 0.00025 -0.00131 0.00066
Cl23 -0.00147 0.00419 0.00104
Cl24 -0.00001 -0.00099 0.00046
Cl25 0.00013 0.00101 -0.00037
Cl26 -0.00064 -0.00187 -0.00027
Cl27 0.00010 0.00075 -0.00085
Cl28 -0.00104 -0.00013 0.00071
Cl29 -0.00038 0.00010 -0.00081
Cl30 -0.00062 -0.00047 0.00178
Cl31 -0.00016 0.00012 -0.00172
Cl32 -0.00051 -0.00008 0.00131
Cl33 -0.02256 0.00056 -0.00258
Cl34 -0.00024 -0.00084 0.00090
Cl35 -0.00067 -0.00122 -0.00216
Cl36 0.00059 -0.00094 0.00064
Mn1 -0.01933 0.00114 -0.01262
Mn2 0.00302 -0.00238 -0.00226
Mn3 -0.00372 -0.00104 -0.00127
Mn4 0.00316 0.00056 0.00077
Ni1 -0.00003 -0.00054 -0.00102
Ni2 -0.00028 0.00029 -0.00016
Ni3 -0.00030 0.00012 -0.00160
Ni4 -0.00062 -0.00040 0.00033
Cu1 0.00124 -0.00027 -0.00092
Cu2 -0.00157 0.00016 0.00092
Cu3 -0.02111 0.00098 0.01374
Cu4 0.00135 0.00081 0.00087
Zn1 0.00065 -0.00164 -0.00090
Zn2 0.00024 0.00206 0.00134
Zn3 0.00062 -0.00017 -0.00123
Zn4 0.00038 0.00027 0.00002
Zn5 0.00143 0.00009 0.00056
Zn6 0.00002 0.00154 0.00169

Cl21 moved by -0.00478 0.01422 -0.00003
Cl1 -0.00008 0.00165 -0.00047
Cl2 0.00392 -0.00221 0.00323
Cl3 -0.00008 0.00065 -0.00075
Cl4 -0.00924 0.00655 -0.00492
Cl5 -0.00046 0.00086 -0.00223
Cl6 -0.00109 0.00055 0.00119
Cl7 0.00261 0.00211 0.00104
Cl8 0.00088 0.00014 0.00128
Cl9 -0.00248 -0.00059 -0.00220
Cl10 -0.00001 -0.00089 0.00055
Cl11 -0.00001 0.00036 -0.00060
Cl12 -0.00025 -0.00093 0.00116
Cl13 -0.00107 0.00126 -0.00052
Cl14 0.00052 -0.00264 0.00025
Cl15 0.00029 0.00125 -0.00015
Cl16 0.00528 0.00287 -0.00288
Cl17 0.00008 0.00020 -0.00075
Cl18 -0.00061 0.00141 0.00214
Cl19 -0.00254 0.00607 0.00194
Cl20 -0.00109 0.00146 0.00014
Cl21 0.02581 -0.05917 0.00739
Cl22 0.00015 -0.00129 0.00044
Cl23 -0.00401 0.00544 0.00266
Cl24 0.00012 -0.00090 0.00050
Cl25 -0.00015 0.00156 -0.00003
Cl26 0.00038 -0.00188 0.00032
Cl27 0.00007 0.00083 -0.00088
Cl28 -0.00022 -0.00084 0.00062
Cl29 0.00008 0.00080 -0.00075
Cl30 0.00001 0.00011 0.00192
Cl31 0.00033 0.00017 -0.00180
Cl32 -0.00041 0.00021 0.00145
Cl33 -0.00968 -0.00201 -0.00271
Cl34 -0.00031 -0.00083 0.00101
Cl35 0.00340 0.00427 0.00161
Cl36 0.00064 -0.00069 0.00127
Mn1 -0.00991 0.00451 -0.00487
Mn2 0.00313 -0.00062 -0.00215
Mn3 -0.00157 0.02669 -0.00158
Mn4 0.00103 0.00124 0.00092
Ni1 -0.00049 -0.00072 -0.00065
Ni2 -0.00021 0.00011 -0.00019
Ni3 -0.00015 -0.00021 -0.00107
Ni4 -0.00073 -0.00048 0.00050
Cu1 0.00089 -0.00105 -0.00116
Cu2 -0.00054 -0.00041 -0.00071
Cu3 -0.00344 0.00668 0.00273
Cu4 -0.00177 0.00077 -0.00036
Zn1 0.00132 -0.00278 -0.00145
Zn2 0.00094 0.00206 0.00065
Zn3 0.00039 -0.00243 -0.00183
Zn4 0.00065 0.00005 0.00013
Zn5 0.00146 -0.00023 0.00049
Zn6 -0.00179 0.00093 0.00015

Cl21 moved by 0.00478 -0.01422 0.00003
Cl1 -0.00034 0.00089 -0.00089
Cl2 -0.00375 0.00196 -0.00194
Cl3 -0.00020 0.00052 -0.00077
Cl4 0.00876 -0.00731 0.00804
Cl5 -0.00031 -0.00031 -0.00207
Cl6 -0.00025 -0.00057 0.00102
Cl7 -0.00205 -0.00238 -0.00355
Cl8 -0.00056 -0.00131 0.00273
Cl9 0.00320 0.00195 -0.00181
Cl10 0.00003 -0.00090 0.00035
Cl11 -0.00002 0.00057 -0.00073
Cl12 -0.00004 -0.00162 0.00026
Cl13 -0.00082 0.00028 -0.00095
Cl14 -0.00048 -0.00002 0.00122
Cl15 0.00035 0.00120 -0.00022
Cl16 -0.00751 -0.00296 0.00549
Cl17 0.00061 -0.00091 -0.00128
Cl18 -0.00067 -0.00211 0.00113
Cl19 0.00209 -0.00580 -0.00596
Cl20 0.00131 -0.00255 0.00265
Cl21 -0.02621 0.05782 -0.00914
Cl22 -0.00008 -0.00125 0.00015
Cl23 0.00329 -0.00258 -0.00369
Cl24 0.00018 -0.00108 0.00020
Cl25 0.00001 0.00028 -0.00057
Cl26 0.00028 -0.00102 0.00054
Cl27 0.00003 0.00076 -0.00080
Cl28 0.00048 0.00060 0.00059
Cl29 -0.00028 -0.00011 -0.00102
Cl30 -0.00053 -0.00056 0.00194
Cl31 0.00081 -0.00010 -0.00189
Cl32 -0.00042 -0.00034 0.00133
Cl33 0.01181 0.00192 -0.00025
Cl34 -0.00032 -0.00092 0.00105
Cl35 -0.00334 -0.00155 -0.00297
Cl36 0.00012 -0.00138 0.00048
Mn1 0.00878 -0.00373 0.00768
Mn2 -0.00232 -0.00087 -0.00061
Mn3 0.00418 -0.02526 -0.00072
Mn4 -0.00259 -0.00037 0.00168
Ni1 -0.00001 -0.00069 -0.00081
Ni2 -0.00045 0.00110 -0.00012
Ni3 0.00015 0.00023 -0.00167
Ni4 -0.00064 -0.00054 0.00074
Cu1 0.00073 -0.00026 -0.00060
Cu2 0.00093 0.00186 0.00265
Cu3 0.00434 -0.00649 -0.00137
Cu4 0.00056 -0.00186 0.00001
Zn1 0.00057 0.00220 -0.00038
Zn2 -0.00235 0.00306 0.00340
Zn3 0.00134 0.00038 -0.00070
Zn4 -0.00019 0.00082 -0.00044
Zn5 0.00162 0.00038 0.00058
Zn6 0.00018 0.00094 0.00204

Cl21 moved by -0.00432 -0.00625 0.01293
Cl1 -0.00036 0.00105 -0.00039
Cl2 0.00218 0.00178 0.01840
Cl3 -0.00013 0.00055 -0.00054
Cl4 0.00450 -0.00472 0.00274
Cl5 -0.00024 0.00026 -0.00197
Cl6 -0.00087 -0.00009 0.00082
Cl7 0.00026 -0.00018 -0.00247
Cl8 -0.00144 -0.00242 0.00380
Cl9 -0.00343 0.00121 -0.00335
Cl10 -0.00011 -0.00084 0.00063
Cl11 -0.00047 0.00038 -0.00084
Cl12 -0.00031 -0.00102 0.00086
Cl13 -0.00122 0.00074 -0.00060
Cl14 0.00143 -0.00089 -0.00134
Cl15 0.00020 0.00114 0.00018
Cl16 -0.00757 -0.01031 0.00328
Cl17 0.00022 -0.00036 -0.00080
Cl18 -0.00040 -0.00050 0.00122
Cl19 -0.00056 0.00300 -0.00127
Cl20 0.00110 -0.00207 0.00240
Cl21 0.01781 0.03208 -0.07186
Cl22 -0.00001 -0.00141 0.00275
Cl23 -0.00147 0.00380 -0.00023
Cl24 0.00006 -0.00089 0.00054
Cl25 0.00031 0.00082 -0.00014
Cl26 0.00034 -0.00129 0.00028
Cl27 0.00017 0.00076 -0.00057
Cl28 -0.00030 0.00018 0.00052
Cl29 -0.00024 0.00025 -0.00041
Cl30 -0.00038 -0.00036 0.00162
Cl31 0.00035 0.00002 -0.00190
Cl32 -0.00042 -0.00009 0.00135
Cl33 -0.00666 0.00064 -0.00598
Cl34 -0.00017 -0.00080 0.00112
Cl35 0.00077 0.00203 -0.00140
Cl36 0.00060 -0.00081 0.00088
Mn1 0.01428 -0.00026 0.01844
Mn2 0.00105 -0.00163 0.00003
Mn3 0.00039 -0.01975 0.00210
Mn4 0.00058 0.00025 0.00182
Ni1 0.00039 -0.00067 -0.00147
Ni2 -0.00029 0.00044 -0.00058
Ni3 0.00001 0.00057 -0.00235
Ni4 -0.00010 -0.00051 -0.00010
Cu1 0.00117 0.00000 -0.00072
Cu2 -0.00049 -0.00046 0.00108
Cu3 -0.02199 -0.00081 0.03181
Cu4 0.00035 -0.00028 0.00184
Zn1 0.00077 -0.00065 -0.00052
Zn2 -0.00029 0.00249 0.00190
Zn3 0.00073 -0.00119 -0.00099
Zn4 -0.00039 0.00021 -0.00072
Zn5 0.00089 -0.00018 -0.00025
Zn6 -0.00061 0.00081 0.00132

Cl21 moved by 0.00432 0.00625 -0.01293
Cl1 -0.00007 0.00149 -0.00097
Cl2 -0.00204 -0.00211 -0.01770
Cl3 -0.00015 0.00063 -0.00097
Cl4 -0.00482 0.00382 0.00057
Cl5 -0.00053 0.00028 -0.00232
Cl6 -0.00046 0.00007 0.00138
Cl7 0.00035 -0.00005 -0.00001
Cl8 0.00170 0.00117 0.00027
Cl9 0.00416 0.00017 -0.00069
Cl10 0.00012 -0.00094 0.00027
Cl11 0.00043 0.00055 -0.00049
Cl12 0.00002 -0.00153 0.00056
Cl13 -0.00066 0.00079 -0.00087
Cl14 -0.00141 -0.00182 0.00284
Cl15 0.00044 0.00132 -0.00055
Cl16 0.00541 0.01043 -0.00069
Cl17 0.00046 -0.00034 -0.00123
Cl18 -0.00088 -0.00022 0.00204
Cl19 0.00003 -0.00261 -0.00265
Cl20 -0.00089 0.00099 0.00035
Cl21 -0.01951 -0.03075 0.07193
Cl22 0.00008 -0.00113 -0.00207
Cl23 0.00085 -0.00102 -0.00090
Cl24 0.00023 -0.00109 0.00017
Cl25 -0.00045 0.00101 -0.00045
Cl26 0.00032 -0.00160 0.00057
Cl27 -0.00007 0.00083 -0.00111
Cl28 0.00056 -0.00041 0.00068
Cl29 0.00005 0.00044 -0.00136
Cl30 -0.00014 -0.00009 0.00224
Cl31 0.00078 0.00005 -0.00179
Cl32 -0.00041 -0.00004 0.00142
Cl33 0.00876 -0.00078 0.00313
Cl34 -0.00046 -0.00096 0.00095
Cl35 -0.00078 0.00065 -0.00001
Cl36 0.00016 -0.00126 0.00087
Mn1 -0.01581 0.00098 -0.01567
Mn2 -0.00027 0.00013 -0.00277
Mn3 0.00213 0.01897 -0.00425
Mn4 -0.00215 0.00062 0.00079
Ni1 -0.00088 -0.00075 -0.00001
Ni2 -0.00038 0.00077 0.00025
Ni3 -0.00001 -0.00053 -0.00040
Ni4 -0.00126 -0.00051 0.00133
Cu1 0.00044 -0.00129 -0.00103
Cu2 0.00088 0.00192 0.00084
Cu3 0.02463 0.00066 -0.03220
Cu4 -0.00156 -0.00082 -0.00219
Zn1 0.00111 0.00010 -0.00130
Zn2 -0.00110 0.00264 0.00213
Zn3 0.00102 -0.00085 -0.00154
Zn4 0.00085 0.00067 0.00039
Zn5 0.00217 0.00033 0.00131
Zn6 -0.00100 0.00105 0.00086

Cl22 moved by 0.01500 0.00000 -0.00001
Cl1 0.00023 0.00167 -0.00057
Cl2 0.00031 0.00012 0.00055
Cl3 0.00112 0.00050 -0.00063
Cl4 -0.00013 -0.00041 0.00170
Cl5 -0.00101 0.00044 -0.00255
Cl6 -0.00086 -0.00003 0.00123
Cl7 0.00020 -0.00008 -0.00090
Cl8 0.00290 0.00528 0.00534
Cl9 0.00036 0.00068 -0.00186
Cl10 0.01119 -0.00010 0.00034
Cl11 0.00013 0.00057 -0.00065
Cl12 0.00059 -0.00127 0.00070
Cl13 -0.00219 0.00088 -0.00066
Cl14 0.00012 -0.00156 0.00049
Cl15 0.00497 0.01147 -0.00437
Cl16 -0.00125 -0.00009 0.00121
Cl17 0.00157 -0.00099 -0.00232
Cl18 -0.00058 -0.00061 0.00138
Cl19 0.00000 0.00006 -0.00201
Cl20 0.00103 -0.00467 -0.00070
Cl21 -0.00033 0.00063 -0.00100
Cl22 -0.07540 -0.00176 -0.00084
Cl23 -0.00005 0.00048 -0.00002
Cl24 0.00184 -0.00623 -0.00328
Cl25 0.00023 0.00058 -0.00056
Cl26 0.00012 -0.00166 0.00061
Cl27 0.00366 -0.01093 0.00281
Cl28 0.00010 -0.00010 0.00071
Cl29 -0.00693 0.00082 0.00141
Cl30 -0.00005 0.00005 0.00201
Cl31 0.00031 0.00001 -0.00225
Cl32 0.00034 -0.00026 0.00135
Cl33 0.00101 -0.00008 -0.00158
Cl34 0.01677 -0.00245 -0.00021
Cl35 0.00034 0.00184 -0.00110
Cl36 0.00238 0.00417 0.00446
Mn1 -0.00061 0.00024 0.00119
Mn2 0.00003 -0.00068 -0.00161
Mn3 0.00165 -0.00047 -0.00119
Mn4 -0.00080 0.00072 0.00123
Ni1 -0.00248 -0.00218 -0.00149
Ni2 -0.00382 0.00047 -0.00110
Ni3 0.01040 -0.00031 -0.00115
Ni4 0.01686 0.00108 -0.00910
Cu1 0.00095 -0.00180 -0.00095
Cu2 -0.00079 0.00071 0.00030
Cu3 0.00048 0.00001 0.00089
Cu4 -0.00058 -0.00070 -0.00003
Zn1 0.00144 0.00123 -0.00086
Zn2 -0.00194 0.00330 0.00296
Zn3 0.00036 -0.00121 -0.00122
Zn4 -0.00201 0.00279 0.00090
Zn5 0.01656 -0.00110 0.01169
Zn6 0.00124 0.00094 0.00130

Cl22 moved by -0.01500 0.00000 0.00001
Cl1 -0.00064 0.00088 -0.00080
Cl2 -0.00012 -0.00038 0.00058
Cl3 -0.00140 0.00066 -0.00090
Cl4 -0.00015 -0.00052 0.00161
Cl5 0.00020 0.00009 -0.00177
Cl6 -0.00048 0.00002 0.00098
Cl7 0.00040 -0.00020 -0.00159
Cl8 -0.00256 -0.00651 -0.00138
Cl9 0.00034 0.00070 -0.00213
Cl10 -0.01150 -0.00169 0.00059
Cl11 -0.00015 0.00037 -0.00068
Cl12 -0.00089 -0.00127 0.00074
Cl13 0.00032 0.00066 -0.00082
Cl14 -0.00016 -0.00110 0.00105
Cl15 -0.00432 -0.00914 0.00405
Cl16 -0.00105 0.00002 0.00145
Cl17 -0.00087 0.00028 0.00031
Cl18 -0.00071 -0.00008 0.00190
Cl19 -0.00051 0.00028 -0.00193
Cl20 -0.00087 0.00362 0.00341
Cl21 0.00010 0.00054 -0.00079
Cl22 0.07569 -0.00059 -0.00123
Cl23 -0.00061 0.00231 -0.00110
Cl24 -0.00155 0.00430 0.00401
Cl25 -0.00038 0.00127 -0.00004
Cl26 0.00051 -0.00124 0.00024
Cl27 -0.00359 0.01236 -0.00444
Cl28 0.00015 -0.00013 0.00049
Cl29 0.00675 -0.00017 -0.00335
Cl30 -0.00048 -0.00050 0.00185
Cl31 0.00083 0.00006 -0.00145
Cl32 -0.00117 0.00012 0.00143
Cl33 0.00114 -0.00006 -0.00136
Cl34 -0.01690 0.00066 0.00224
Cl35 -0.00031 0.00087 -0.00030
Cl36 -0.00162 -0.00618 -0.00268
Mn1 -0.00056 0.00064 0.00160
Mn2 0.00077 -0.00083 -0.00114
Mn3 0.00094 -0.00059 -0.00122
Mn4 -0.00075 0.00016 0.00138
Ni1 0.00195 0.00078 0.00003
Ni2 0.00315 0.00073 0.00072
Ni3 -0.01041 0.00040 -0.00156
Ni4 -0.01966 -0.00208 0.01177
Cu1 0.00066 0.00048 -0.00082
Cu2 0.00118 0.00077 0.00163
Cu3 0.00031 0.00018 0.00051
Cu4 -0.00064 -0.00039 -0.00032
Zn1 0.00046 -0.00182 -0.00098
Zn2 0.00053 0.00181 0.00109
Zn3 0.00137 -0.00084 -0.00131
Zn4 0.00250 -0.00188 -0.00120
Zn5 -0.01243 0.00122 -0.00927
Zn6 -0.00285 0.00095 0.00088

Cl22 moved by -0.00478 0.01422 -0.00003
Cl1 0.00004 0.00149 -0.00074
Cl2 0.00021 0.00017 0.00053
Cl3 -0.00052 0.00007 -0.00078
Cl4 -0.00019 -0.00042 0.00162
Cl5 -0.00020 -0.00035 -0.00216
Cl6 -0.00085 0.00057 0.00135
Cl7 0.00017 0.00011 -0.00096
Cl8 0.00539 0.00252 0.00585
Cl9 0.00034 0.00069 -0.00192
Cl10 -0.00436 -0.00236 0.00027
Cl11 0.00001 0.00063 -0.00059
Cl12 -0.00033 -0.00141 0.00053
Cl13 -0.00042 0.00251 0.00020
Cl14 -0.00024 -0.00070 0.00109
Cl15 0.00817 0.00470 -0.00598
Cl16 -0.00116 0.00005 0.00136
Cl17 -0.00057 -0.00157 -0.00037
Cl18 -0.00088 0.00026 0.00196
Cl19 -0.00009 0.00020 -0.00183
Cl20 -0.00424 0.00493 0.00536
Cl21 -0.00001 0.00057 -0.00102
Cl22 0.02359 -0.07026 0.00686
Cl23 -0.00128 0.00326 -0.00150
Cl24 -0.00501 0.00529 0.00658
Cl25 -0.00057 0.00167 -0.00008
Cl26 0.00029 -0.00075 0.00052
Cl27 -0.00946 0.01247 -0.00799
Cl28 0.00017 -0.00007 0.00057
Cl29 0.00201 -0.00195 0.00076
Cl30 0.00000 0.00013 0.00211
Cl31 0.00069 0.00023 -0.00122
Cl32 -0.00053 -0.00010 0.00136
Cl33 0.00112 -0.00006 -0.00132
Cl34 -0.00519 -0.00217 0.00126
Cl35 0.00044 0.00201 -0.00112
Cl36 0.00358 0.00164 0.00410
Mn1 -0.00050 0.00022 0.00136
Mn2 0.00087 -0.00108 -0.00110
Mn3 0.00114 -0.00099 -0.00070
Mn4 -0.00073 -0.00009 0.00123
Ni1 -0.00130 0.00047 -0.00071
Ni2 0.00092 0.00135 0.00011
Ni3 -0.00339 0.02553 -0.00336
Ni4 -0.00240 0.00794 0.00126
Cu1 0.00026 -0.00143 -0.00143
Cu2 -0.00075 0.00124 0.00004
Cu3 0.00024 0.00005 0.00062
Cu4 -0.00095 -0.00057 -0.00005
Zn1 0.00131 -0.00291 -0.00154
Zn2 0.00086 0.00230 0.00040
Zn3 0.00096 -0.00168 -0.00165
Zn4 0.00319 0.00048 -0.00115
Zn5 -0.00839 0.00531 -0.00702
Zn6 -0.00143 -0.00011 -0.00097

Cl22 moved by 0.00478 -0.01422 0.00003
Cl1 -0.00045 0.00106 -0.00063
Cl2 -0.00002 -0.00043 0.00058
Cl3 0.00024 0.00110 -0.00075
Cl4 -0.00009 -0.00051 0.00168
Cl5 -0.00057 0.00088 -0.00213
Cl6 -0.00050 -0.00057 0.00087
Cl7 0.00043 -0.00039 -0.00154
Cl8 -0.00509 -0.00364 -0.00186
Cl9 0.00036 0.00069 -0.00207
Cl10 0.00437 0.00057 0.00064
Cl11 -0.00004 0.00030 -0.00073
Cl12 0.00003 -0.00114 0.00089
Cl13 -0.00147 -0.00097 -0.00169
Cl14 0.00019 -0.00196 0.00046
Cl15 -0.00759 -0.00224 0.00565
Cl16 -0.00113 -0.00012 0.00130
Cl17 0.00126 0.00084 -0.00165
Cl18 -0.00040 -0.00095 0.00131
Cl19 -0.00041 0.00014 -0.00211
Cl20 0.00451 -0.00607 -0.00274
Cl21 -0.00022 0.00061 -0.00079
Cl22 -0.02343 0.07073 -0.00639
Cl23 0.00059 -0.00043 0.00035
Cl24 0.00516 -0.00712 -0.00570
Cl25 0.00042 0.00017 -0.00051
Cl26 0.00035 -0.00215 0.00033
Cl27 0.00978 -0.01118 0.00652
Cl28 0.00008 -0.00016 0.00064
Cl29 -0.00217 0.00260 -0.00270
Cl30 -0.00053 -0.00057 0.00175
Cl31 0.00045 -0.00017 -0.00247
Cl32 -0.00030 -0.00002 0.00142
Cl33 0.00103 -0.00008 -0.00162
Cl34 0.00455 0.00044 0.00082
Cl35 -0.00041 0.00069 -0.00028
Cl36 -0.00279 -0.00375 -0.00233
Mn1 -0.00067 0.00067 0.00144
Mn2 -0.00006 -0.00043 -0.00166
Mn3 0.00144 -0.00008 -0.00169
Mn4 -0.00082 0.00096 0.00139
Ni1 0.00079 -0.00188 -0.00075
Ni2 -0.00158 -0.00014 -0.00042
Ni3 0.00328 -0.02848 0.00052
Ni4 0.00091 -0.00893 0.00001
Cu1 0.00136 0.00010 -0.00034
Cu2 0.00113 0.00025 0.00189
Cu3 0.00054 0.00014 0.00079
Cu4 -0.00027 -0.00053 -0.00031
Zn1 0.00059 0.00233 -0.00030
Zn2 -0.00225 0.00283 0.00363
Zn3 0.00077 -0.00037 -0.00089
Zn4 -0.00272 0.00038 0.00084
Zn5 0.01153 -0.00503 0.00817
Zn6 -0.00020 0.00201 0.00316

Cl22 moved by -0.00432 -0.00625 0.01293
Cl1 -0.00025 0.00112 -0.00104
Cl2 0.00006 -0.00023 0.00099
Cl3 -0.00045 0.00086 -0.00106
Cl4 -0.00005 -0.00048 0.00189
Cl5 -0.00059 0.00040 -0.00283
Cl6 -0.00038 -0.00002 0.00124
Cl7 0.00074 0.00018 -0.00121
Cl8 0.00098 0.00123 0.00122
Cl9 0.00047 0.00076 -0.00186
Cl10 -0.00272 -0.00078 -0.00121
Cl11 -0.00001 0.00042 -0.00064
Cl12 -0.00042 -0.00127 0.00066
Cl13 -0.00047 0.00078 -0.00193
Cl14 -0.00021 -0.00130 0.00094
Cl15 -0.00894 -0.01158 0.00503
Cl16 -0.00123 -0.00022 0.00168
Cl17 -0.00108 0.00066 -0.00132
Cl18 -0.00091 -0.00030 0.00189
Cl19 -0.00048 0.00036 -0.00183
Cl20 -0.00096 0.00303 0.00169
Cl21 -0.00039 0.00061 0.00144
Cl22 0.02288 0.03603 -0.07984
Cl23 0.00038 0.00010 0.00015
Cl24 -0.00044 0.00197 0.00049
Cl25 -0.00017 0.00077 -0.00074
Cl26 0.00051 -0.00147 0.00057
Cl27 0.00611 -0.00733 0.00101
Cl28 0.00012 -0.00015 0.00080
Cl29 -0.00086 0.00410 0.01831
Cl30 -0.00036 -0.00033 0.00221
Cl31 0.00025 0.00053 -0.00162
Cl32 -0.00070 0.00002 0.00132
Cl33 0.00095 -0.00006 -0.00137
Cl34 -0.00487 0.00018 -0.00065
Cl35 -0.00066 0.00042 0.00005
Cl36 0.00033 -0.00072 -0.00056
Mn1 -0.00108 0.00019 0.00076
Mn2 -0.00007 -0.00089 -0.00190
Mn3 0.00144 0.00002 -0.00225
Mn4 -0.00069 0.00021 0.00085
Ni1 0.00058 -0.00063 0.00111
Ni2 0.00084 0.00054 0.00127
Ni3 -0.00295 -0.01857 0.00639
Ni4 -0.02118 -0.00491 0.02839
Cu1 0.00062 -0.00107 -0.00066
Cu2 0.00045 0.00055 0.00131
Cu3 0.00102 0.00010 0.00003
Cu4 -0.00026 -0.00046 -0.00086
Zn1 0.00075 -0.00071 -0.00055
Zn2 -0.00015 0.00198 0.00201
Zn3 0.00114 -0.00052 -0.00112
Zn4 0.00027 -0.00071 0.00151
Zn5 0.01461 -0.00190 0.01816
Zn6 -0.00151 -0.00150 0.00166

Cl22 moved by 0.00432 0.00625 -0.01293
Cl1 -0.00017 0.00143 -0.00033
Cl2 0.00012 -0.00004 0.00012
Cl3 0.00017 0.00031 -0.00047
Cl4 -0.00023 -0.00044 0.00141
Cl5 -0.00019 0.00011 -0.00148
Cl6 -0.00097 0.00002 0.00098
Cl7 -0.00014 -0.00046 -0.00129
Cl8 -0.00061 -0.00233 0.00284
Cl9 0.00023 0.00061 -0.00213
Cl10 0.00279 -0.00099 0.00209
Cl11 -0.00002 0.00052 -0.00068
Cl12 0.00012 -0.00128 0.00077
Cl13 -0.00140 0.00077 0.00044
Cl14 0.00017 -0.00137 0.00059
Cl15 0.00932 0.01368 -0.00524
Cl16 -0.00106 0.00015 0.00097
Cl17 0.00176 -0.00135 -0.00074
Cl18 -0.00037 -0.00038 0.00139
Cl19 -0.00003 -0.00002 -0.00211
Cl20 0.00112 -0.00403 0.00106
Cl21 0.00017 0.00057 -0.00337
Cl22 -0.02141 -0.03820 0.07845
Cl23 -0.00105 0.00271 -0.00128
Cl24 0.00077 -0.00398 0.00018
Cl25 0.00002 0.00108 0.00015
Cl26 0.00013 -0.00143 0.00027
Cl27 -0.00594 0.00882 -0.00270
Cl28 0.00013 -0.00008 0.00040
Cl29 0.00066 -0.00332 -0.01961
Cl30 -0.00016 -0.00011 0.00165
Cl31 0.00088 -0.00047 -0.00208
Cl32 -0.00013 -0.00015 0.00146
Cl33 0.00120 -0.00008 -0.00157
Cl34 0.00420 -0.00194 0.00278
Cl35 0.00072 0.00232 -0.00148
Cl36 0.00041 -0.00142 0.00228
Mn1 -0.00007 0.00070 0.00204
Mn2 0.00088 -0.00062 -0.00085
Mn3 0.00116 -0.00110 -0.00013
Mn4 -0.00086 0.00067 0.00178
Ni1 -0.00110 -0.00080 -0.00259
Ni2 -0.00151 0.00066 -0.00158
Ni3 0.00294 0.01822 -0.00931
Ni4 0.01806 0.00402 -0.02563
Cu1 0.00099 -0.00025 -0.00111
Cu2 -0.00006 0.00094 0.00064
Cu3 -0.00026 0.00009 0.00139
Cu4 -0.00097 -0.00063 0.00051
Zn1 0.00115 0.00011 -0.00130
Zn2 -0.00126 0.00314 0.00205
Zn3 0.00060 -0.00156 -0.00142
Zn4 0.00022 0.00157 -0.00184
Zn5 -0.01103 0.00220 -0.01695
Zn6 -0.00010 0.00339 0.00055

Cl23 moved by 0.01500 0.00000 -0.00001
Cl1 0.00042 0.00131 -0.00073
Cl2 -0.00012 -0.00017 0.00033
Cl3 0.00021 0.00096 -0.00059
Cl4 -0.00518 -0.00054 0.00196
Cl5 -0.00041 0.00027 -0.00205
Cl6 0.00435 -0.00920 0.00511
Cl7 0.00019 -0.00025 -0.00100
Cl8 0.00033 -0.00091 0.00183
Cl9 0.00127 0.00435 0.00062
Cl10 0.00039 -0.00020 -0.00006
Cl11 0.00936 0.00048 0.00017
Cl12 -0.00012 -0.00128 0.00059
Cl13 0.00122 -0.00359 -0.00308
Cl14 0.00018 -0.00129 0.00072
Cl15 0.00038 0.00100 -0.00035
Cl16 -0.00005 -0.00020 0.00118
Cl17 0.00033 -0.00036 -0.00118
Cl18 0.00326 0.00834 -0.00232
Cl19 -0.00034 -0.00006 -0.00220
Cl20 -0.00061 -0.00048 0.00139
Cl21 0.00104 -0.00289 -0.00355
Cl22 0.00032 -0.00217 0.00079
Cl23 -0.06844 -0.00010 -0.00382
Cl24 -0.00029 -0.00099 0.00018
Cl25 0.00237 0.00619 0.00284
Cl26 0.00027 -0.00139 0.00077
Cl27 -0.00021 0.00079 -0.00072
Cl28 0.00108 0.00026 0.00112
Cl29 -0.00011 0.00038 -0.00083
Cl30 0.00100 0.00008 0.00202
Cl31 0.00087 0.00035 -0.00188
Cl32 0.00010 0.00031 0.00149
Cl33 0.00162 -0.00011 -0.00147
Cl34 -0.00026 -0.00084 0.00109
Cl35 0.01122 0.00211 -0.00110
Cl36 0.00038 -0.00106 0.00099
Mn1 0.00105 0.00058 0.00124
Mn2 0.01875 -0.00020 0.01393
Mn3 0.01608 -0.00039 -0.01474
Mn4 -0.00180 -0.00034 0.00054
Ni1 -0.00073 -0.00093 -0.00073
Ni2 -0.00035 0.00043 0.00000
Ni3 0.00061 0.00145 -0.00133
Ni4 -0.00044 -0.00040 0.00072
Cu1 -0.00160 0.00043 -0.00012
Cu2 0.00022 0.00096 0.00094
Cu3 -0.00042 0.00034 0.00146
Cu4 -0.00265 -0.00034 -0.00031
Zn1 0.00685 -0.00030 -0.00110
Zn2 -0.00063 0.00241 0.00224
Zn3 -0.00196 -0.00276 -0.00207
Zn4 0.00054 -0.00104 -0.00022
Zn5 0.00130 0.00018 0.00029
Zn6 -0.00085 0.00088 0.00099

Cl23 moved by -0.01500 0.00000 0.00001
Cl1 -0.00085 0.00124 -0.00063
Cl2 0.00031 -0.00010 0.00080
Cl3 -0.00049 0.00021 -0.00092
Cl4 0.00491 -0.00036 0.00142
Cl5 -0.00036 0.00027 -0.00224
Cl6 -0.00566 0.00928 -0.00294
Cl7 0.00041 -0.00002 -0.00149
Cl8 0.00000 -0.00026 0.00218
Cl9 -0.00056 -0.00300 -0.00463
Cl10 -0.00038 -0.00160 0.00096
Cl11 -0.00960 0.00046 -0.00153
Cl12 -0.00016 -0.00126 0.00083
Cl13 -0.00308 0.00517 0.00162
Cl14 -0.00022 -0.00138 0.00081
Cl15 0.00027 0.00146 -0.00002
Cl16 -0.00227 0.00013 0.00149
Cl17 0.00036 -0.00034 -0.00085
Cl18 -0.00459 -0.00895 0.00557
Cl19 -0.00017 0.00040 -0.00174
Cl20 0.00078 -0.00054 0.00133
Cl21 -0.00127 0.00405 0.00173
Cl22 -0.00024 -0.00038 -0.00019
Cl23 0.06796 0.00291 0.00525
Cl24 0.00058 -0.00099 0.00050
Cl25 -0.00255 -0.00430 -0.00342
Cl26 0.00037 -0.00151 0.00008
Cl27 0.00031 0.00080 -0.00096
Cl28 -0.00081 -0.00050 0.00010
Cl29 -0.00009 0.00031 -0.00095
Cl30 -0.00152 -0.00052 0.00184
Cl31 0.00026 -0.00029 -0.00181
Cl32 -0.00093 -0.00045 0.00129
Cl33 0.00052 -0.00003 -0.00148
Cl34 -0.00037 -0.00092 0.00097
Cl35 -0.01092 0.00060 -0.00031
Cl36 0.00038 -0.00102 0.00075
Mn1 -0.00222 0.00029 0.00156
Mn2 -0.01904 -0.00146 -0.01806
Mn3 -0.01263 -0.00076 0.01116
Mn4 0.00025 0.00122 0.00208
Ni1 0.00023 -0.00048 -0.00073
Ni2 -0.00031 0.00078 -0.00032
Ni3 -0.00061 -0.00142 -0.00141
Ni4 -0.00094 -0.00061 0.00052
Cu1 0.00320 -0.00175 -0.00164
Cu2 0.00016 0.00052 0.00100
Cu3 0.00121 -0.00015 -0.00005
Cu4 0.00143 -0.00076 0.00000
Zn1 -0.00496 -0.00027 -0.00075
Zn2 -0.00078 0.00271 0.00181
Zn3 0.00372 0.00069 -0.00047
Zn4 -0.00007 0.00194 -0.00009
Zn5 0.00179 -0.00002 0.00079
Zn6 -0.00076 0.00100 0.00120

Cl23 moved by -0.00478 0.01422 -0.00003
Cl1 -0.00045 0.00135 -0.00075
Cl2 0.00026 0.00009 0.00112
Cl3 0.00017 0.00122 -0.00047
Cl4 0.00144 -0.00179 0.00441
Cl5 -0.00028 0.00033 -0.00212
Cl6 -0.01270 0.00893 -0.00749
Cl7 0.00026 0.00040 -0.00123
Cl8 -0.00013 0.00014 0.00205
Cl9 0.00268 0.00325 0.00069
Cl10 0.00059 0.00015 -0.00021
Cl11 -0.00181 -0.00072 -0.00104
Cl12 -0.00011 -0.00124 0.00074
Cl13 -0.00749 0.00798 0.00433
Cl14 -0.00006 -0.00121 0.00092
Cl15 0.00013 0.00190 0.00004
Cl16 -0.00175 -0.00043 0.00147
Cl17 0.00036 -0.00026 -0.00109
Cl18 0.00782 0.00299 -0.00456
Cl19 -0.00035 0.00064 -0.00189
Cl20 0.00015 -0.00049 0.00154
Cl21 -0.00310 0.00478 0.00317
Cl22 -0.00090 0.00054 -0.00081
Cl23 0.01998 -0.05456 0.00804
Cl24 0.00029 -0.00108 -0.00011
Cl25 0.00631 0.00617 0.00411
Cl26 0.00039 -0.00118 0.00088
Cl27 -0.00006 0.00147 -0.00062
Cl28 0.00022 -0.00053 0.00061
Cl29 -0.00012 0.00039 -0.00103
Cl30 -0.00099 -0.00092 0.00189
Cl31 0.00073 0.00049 -0.00198
Cl32 -0.00013 0.00064 0.00145
Cl33 0.00079 -0.00002 -0.00156
Cl34 -0.00034 -0.00062 0.00110
Cl35 -0.00416 -0.00069 -0.00084
Cl36 0.00033 -0.00104 0.00088
Mn1 -0.00098 -0.00081 -0.00060
Mn2 -0.00929 0.00317 -0.00864
Mn3 0.00109 0.00392 0.00000
Mn4 -0.00159 0.00034 0.00018
Ni1 -0.00021 -0.00165 -0.00109
Ni2 -0.00071 0.00048 0.00011
Ni3 -0.00020 -0.00267 -0.00172
Ni4 -0.00080 -0.00106 0.00127
Cu1 0.00357 -0.00074 -0.00161
Cu2 0.00025 0.00040 0.00103
Cu3 0.00173 -0.00002 -0.00071
Cu4 -0.00003 0.00010 -0.00028
Zn1 -0.00084 0.01967 -0.00194
Zn2 -0.00094 0.00242 0.00223
Zn3 -0.00059 0.00036 -0.00153
Zn4 0.00013 -0.00142 -0.00056
Zn5 0.00208 -0.00031 0.00094
Zn6 -0.00065 0.00079 0.00128

Cl23 moved by 0.00478 -0.01422 0.00003
Cl1 0.00002 0.00120 -0.00061
Cl2 -0.00007 -0.00035 0.00000
Cl3 -0.00045 -0.00005 -0.00104
Cl4 -0.00173 0.00090 -0.00101
Cl5 -0.00049 0.00020 -0.00217
Cl6 0.01108 -0.00876 0.00943
Cl7 0.00034 -0.00067 -0.00126
Cl8 0.00046 -0.00131 0.00195
Cl9 -0.00201 -0.00186 -0.00471
Cl10 -0.00059 -0.00194 0.00111
Cl11 0.00182 0.00165 -0.00030
Cl12 -0.00018 -0.00130 0.00067
Cl13 0.00543 -0.00628 -0.00565
Cl14 0.00002 -0.00146 0.00062
Cl15 0.00051 0.00057 -0.00041
Cl16 -0.00054 0.00036 0.00121
Cl17 0.00032 -0.00045 -0.00094
Cl18 -0.00899 -0.00368 0.00775
Cl19 -0.00016 -0.00030 -0.00206
Cl20 0.00002 -0.00058 0.00117
Cl21 0.00293 -0.00367 -0.00506
Cl22 0.00102 -0.00313 0.00145
Cl23 -0.02065 0.05467 -0.00908
Cl24 0.00000 -0.00090 0.00080
Cl25 -0.00636 -0.00428 -0.00464
Cl26 0.00025 -0.00172 -0.00003
Cl27 0.00016 0.00012 -0.00106
Cl28 0.00005 0.00030 0.00060
Cl29 -0.00008 0.00030 -0.00074
Cl30 0.00046 0.00046 0.00197
Cl31 0.00040 -0.00042 -0.00172
Cl32 -0.00070 -0.00077 0.00133
Cl33 0.00136 -0.00011 -0.00137
Cl34 -0.00029 -0.00114 0.00096
Cl35 0.00418 0.00340 -0.00055
Cl36 0.00043 -0.00104 0.00087
Mn1 -0.00018 0.00166 0.00340
Mn2 0.01015 -0.00478 0.00593
Mn3 0.00154 -0.00493 -0.00241
Mn4 0.00004 0.00053 0.00243
Ni1 -0.00029 0.00023 -0.00037
Ni2 0.00005 0.00073 -0.00042
Ni3 0.00018 0.00268 -0.00101
Ni4 -0.00057 0.00004 -0.00004
Cu1 -0.00194 -0.00055 -0.00016
Cu2 0.00014 0.00108 0.00091
Cu3 -0.00096 0.00020 0.00212
Cu4 -0.00119 -0.00119 -0.00009
Zn1 0.00283 -0.01778 0.00009
Zn2 -0.00047 0.00270 0.00182
Zn3 0.00234 -0.00240 -0.00099
Zn4 0.00035 0.00230 0.00026
Zn5 0.00099 0.00046 0.00013
Zn6 -0.00096 0.00108 0.00091

Cl23 moved by -0.00432 -0.00625 0.01293
Cl1 -0.00042 0.00118 -0.00072
Cl2 -0.00015 0.00014 0.00069
Cl3 -0.00026 0.00039 -0.00044
Cl4 0.00163 0.00246 0.01248
Cl5 -0.00032 0.00018 -0.00187
Cl6 0.00608 -0.00555 0.00334
Cl7 0.00043 -0.00010 -0.00113
Cl8 0.00005 -0.00074 0.00165
Cl9 0.00023 0.00057 -0.00336
Cl10 -0.00088 -0.00236 0.00143
Cl11 -0.00277 0.00089 -0.00206
Cl12 -0.00033 -0.00123 0.00092
Cl13 -0.00267 0.00377 -0.00060
Cl14 -0.00021 -0.00118 0.00100
Cl15 0.00018 0.00119 -0.00004
Cl16 -0.00205 0.00025 0.00139
Cl17 0.00014 -0.00057 -0.00060
Cl18 -0.00931 -0.01122 0.00634
Cl19 -0.00024 0.00023 -0.00173
Cl20 0.00033 -0.00046 0.00086
Cl21 -0.00065 0.00266 -0.00052
Cl22 0.00081 -0.00240 0.00113
Cl23 0.01541 0.03221 -0.07264
Cl24 0.00015 -0.00134 0.00535
Cl25 0.00034 0.00168 -0.00176
Cl26 0.00061 -0.00108 0.00055
Cl27 0.00031 0.00065 -0.00072
Cl28 0.00029 0.00001 0.00049
Cl29 0.00007 0.00023 -0.00057
Cl30 -0.00054 -0.00010 0.00173
Cl31 0.00040 -0.00006 -0.00104
Cl32 -0.00056 -0.00036 0.00089
Cl33 0.00092 -0.00002 -0.00149
Cl34 -0.00025 -0.00096 0.00105
Cl35 -0.00343 0.00154 -0.00210
Cl36 0.00057 -0.00098 0.00102
Mn1 -0.00116 -0.00154 0.00171
Mn2 0.01462 -0.00085 0.01713
Mn3 -0.01904 -0.00149 0.02414
Mn4 -0.00047 0.00029 0.00157
Ni1 0.00006 -0.00001 -0.00045
Ni2 0.00021 0.00068 -0.00088
Ni3 -0.00027 -0.00028 -0.00098
Ni4 -0.00061 0.00020 -0.00041
Cu1 0.00106 -0.00101 0.00095
Cu2 0.00016 0.00064 0.00046
Cu3 0.00072 -0.00013 0.00056
Cu4 -0.00001 -0.00081 0.00100
Zn1 -0.00086 -0.01780 0.00397
Zn2 0.00016 0.00261 0.00090
Zn3 0.00231 -0.00075 0.00128
Zn4 0.00004 0.00020 0.00013
Zn5 0.00083 -0.00006 -0.00013
Zn6 -0.00165 0.00059 0.00011

Cl23 moved by 0.00432 0.00625 -0.01293
Cl1 -0.00001 0.00135 -0.00063
Cl2 0.00034 -0.00041 0.00043
Cl3 -0.00003 0.00078 -0.00107
Cl4 -0.00195 -0.00344 -0.00942
Cl5 -0.00044 0.00036 -0.00243
Cl6 -0.00747 0.00557 -0.00113
Cl7 0.00017 -0.00018 -0.00135
Cl8 0.00028 -0.00043 0.00235
Cl9 0.00049 0.00085 -0.00062
Cl10 0.00086 0.00051 -0.00050
Cl11 0.00277 0.00005 0.00070
Cl12 0.00004 -0.00131 0.00050
Cl13 0.00083 -0.00224 -0.00091
Cl14 0.00017 -0.00148 0.00054
Cl15 0.00046 0.00126 -0.00033
Cl16 -0.00026 -0.00031 0.00128
Cl17 0.00055 -0.00014 -0.00143
Cl18 0.00823 0.01080 -0.00319
Cl19 -0.00027 0.00012 -0.00221
Cl20 -0.00016 -0.00057 0.00186
Cl21 0.00041 -0.00146 -0.00127
Cl22 -0.00072 -0.00018 -0.00052
Cl23 -0.01727 -0.02965 0.07285
Cl24 0.00014 -0.00065 -0.00445
Cl25 -0.00054 0.00012 0.00112
Cl26 0.00003 -0.00181 0.00031
Cl27 -0.00020 0.00092 -0.00097
Cl28 -0.00002 -0.00023 0.00073
Cl29 -0.00026 0.00045 -0.00120
Cl30 0.00002 -0.00035 0.00213
Cl31 0.00073 0.00013 -0.00263
Cl32 -0.00027 0.00022 0.00189
Cl33 0.00122 -0.00012 -0.00145
Cl34 -0.00038 -0.00080 0.00101
Cl35 0.00344 0.00115 0.00072
Cl36 0.00020 -0.00110 0.00073
Mn1 -0.00002 0.00242 0.00106
Mn2 -0.01417 -0.00083 -0.01991
Mn3 0.02315 0.00014 -0.02786
Mn4 -0.00108 0.00058 0.00104
Ni1 -0.00057 -0.00139 -0.00101
Ni2 -0.00086 0.00052 0.00056
Ni3 0.00026 0.00031 -0.00176
Ni4 -0.00077 -0.00120 0.00164
Cu1 0.00054 -0.00030 -0.00271
Cu2 0.00022 0.00084 0.00147
Cu3 0.00007 0.00031 0.00084
Cu4 -0.00121 -0.00029 -0.00136
Zn1 0.00270 0.01771 -0.00558
Zn2 -0.00154 0.00250 0.00313
Zn3 -0.00057 -0.00129 -0.00383
Zn4 0.00044 0.00069 -0.00043
Zn5 0.00224 0.00021 0.00120
Zn6 0.00001 0.00128 0.00207

Cl24 moved by 0.01500 0.00000 -0.00001
Cl1 -0.00018 0.00134 -0.00064
Cl2 0.00069 -0.00018 0.00060
Cl3 0.00027 0.00101 -0.00057
Cl4 0.00018 -0.00006 0.00169
Cl5 0.00094 0.00043 -0.00215
Cl6 -0.00069 0.00001 0.00115
Cl7 -0.00015 -0.00003 -0.00146
Cl8 -0.00011 -0.00063 0.00206
Cl9 0.00028 0.00070 -0.00161
Cl10 0.00177 0.00409 0.00289
Cl11 -0.00001 0.00045 -0.00053
Cl12 0.01373 -0.00037 0.00071
Cl13 -0.00079 0.00028 -0.00044
Cl14 0.00220 -0.00721 -0.00337
Cl15 -0.00123 0.00116 -0.00014
Cl16 -0.00126 -0.00036 0.00110
Cl17 0.00474 0.01192 -0.00534
Cl18 -0.00065 -0.00040 0.00146
Cl19 -0.00081 0.00011 -0.00156
Cl20 0.00014 -0.00071 0.00118
Cl21 0.00004 0.00061 -0.00094
Cl22 0.00172 -0.00611 -0.00217
Cl23 -0.00076 0.00139 -0.00067
Cl24 -0.06358 -0.00191 -0.00590
Cl25 0.00027 0.00148 -0.00076
Cl26 0.00244 0.00531 0.00490
Cl27 0.00037 0.00050 -0.00110
Cl28 -0.00007 -0.00026 0.00088
Cl29 0.00508 -0.01251 0.00388
Cl30 -0.00029 -0.00018 0.00200
Cl31 -0.00639 -0.00013 -0.00172
Cl32 -0.00017 0.00023 0.00150
Cl33 0.00080 -0.00008 -0.00174
Cl34 0.00039 -0.00085 0.00108
Cl35 0.00005 0.00133 -0.00083
Cl36 0.01304 -0.00171 0.00126
Mn1 -0.00196 0.00005 0.00037
Mn2 0.00037 -0.00083 -0.00156
Mn3 0.00134 -0.00067 -0.00096
Mn4 0.00135 0.00063 0.00109
Ni1 0.00015 -0.00184 -0.00077
Ni2 -0.00255 -0.00099 -0.00104
Ni3 0.00059 0.00138 -0.00134
Ni4 0.01047 -0.00065 0.00064
Cu1 0.00063 -0.00059 -0.00105
Cu2 -0.00247 0.00072 0.00095
Cu3 -0.00061 0.00014 0.00167
Cu4 -0.00057 -0.00032 -0.00024
Zn1 0.00118 -0.00016 -0.00080
Zn2 0.00768 0.00318 -0.00237
Zn3 0.00077 -0.00123 -0.00110
Zn4 -0.00039 0.00009 -0.00011
Zn5 -0.00121 0.00167 0.00173
Zn6 0.01317 0.00077 0.01017

Cl24 moved by -0.01500 0.00000 0.00001
Cl1 -0.00023 0.00121 -0.00073
Cl2 -0.00050 -0.00008 0.00052
Cl3 -0.00055 0.00016 -0.00096
Cl4 -0.00046 -0.00086 0.00162
Cl5 -0.00171 0.00008 -0.00214
Cl6 -0.00065 -0.00002 0.00107
Cl7 0.00071 -0.00025 -0.00105
Cl8 0.00044 -0.00052 0.00195
Cl9 0.00041 0.00068 -0.00238
Cl10 -0.00174 -0.00593 -0.00201
Cl11 -0.00001 0.00049 -0.00080
Cl12 -0.01442 -0.00220 0.00071
Cl13 -0.00109 0.00127 -0.00105
Cl14 -0.00225 0.00462 0.00495
Cl15 0.00187 0.00130 -0.00023
Cl16 -0.00103 0.00029 0.00156
Cl17 -0.00403 -0.01279 0.00337
Cl18 -0.00063 -0.00029 0.00182
Cl19 0.00034 0.00023 -0.00239
Cl20 0.00003 -0.00030 0.00155
Cl21 -0.00028 0.00057 -0.00087
Cl22 -0.00167 0.00350 0.00275
Cl23 0.00011 0.00137 -0.00039
Cl24 0.06369 0.00007 0.00425
Cl25 -0.00041 0.00038 0.00015
Cl26 -0.00181 -0.00813 -0.00401
Cl27 -0.00027 0.00108 -0.00059
Cl28 0.00032 0.00003 0.00033
Cl29 -0.00529 0.01302 -0.00558
Cl30 -0.00024 -0.00027 0.00185
Cl31 0.00752 0.00017 -0.00211
Cl32 -0.00066 -0.00036 0.00127
Cl33 0.00135 -0.00007 -0.00120
Cl34 -0.00101 -0.00091 0.00098
Cl35 -0.00002 0.00136 -0.00056
Cl36 -0.01196 -0.00038 0.00048
Mn1 0.00079 0.00083 0.00241
Mn2 0.00042 -0.00068 -0.00120
Mn3 0.00126 -0.00040 -0.00145
Mn4 -0.00290 0.00027 0.00152
Ni1 -0.00066 0.00041 -0.00070
Ni2 0.00187 0.00222 0.00073
Ni3 -0.00058 -0.00137 -0.00140
Ni4 -0.01184 -0.00031 0.00063
Cu1 0.00098 -0.00073 -0.00071
Cu2 0.00285 0.00075 0.00090
Cu3 0.00139 0.00005 -0.00028
Cu4 -0.00065 -0.00078 -0.00012
Zn1 0.00071 -0.00040 -0.00103
Zn2 -0.00997 0.00196 0.00751
Zn3 0.00096 -0.00082 -0.00143
Zn4 0.00086 0.00080 -0.00020
Zn5 0.00431 -0.00150 -0.00065
Zn6 -0.01366 0.00118 -0.00666

Cl24 moved by -0.00478 0.01422 -0.00003
Cl1 -0.00015 0.00161 -0.00051
Cl2 -0.00018 -0.00017 0.00037
Cl3 0.00012 0.00094 -0.00072
Cl4 0.00002 0.00002 0.00172
Cl5 -0.00086 -0.00024 -0.00210
Cl6 -0.00066 0.00009 0.00112
Cl7 0.00056 -0.00080 -0.00128
Cl8 0.00018 -0.00017 0.00234
Cl9 0.00043 0.00091 -0.00150
Cl10 0.00457 0.00244 0.00374
Cl11 -0.00002 0.00053 -0.00059
Cl12 -0.00514 -0.00293 0.00062
Cl13 -0.00154 0.00182 -0.00122
Cl14 -0.00494 0.00554 0.00690
Cl15 0.00073 0.00301 0.00073
Cl16 -0.00120 0.00058 0.00146
Cl17 0.00752 0.00310 -0.00613
Cl18 -0.00066 -0.00025 0.00162
Cl19 -0.00004 -0.00044 -0.00228
Cl20 -0.00020 0.00005 0.00161
Cl21 -0.00017 0.00067 -0.00074
Cl22 -0.00542 0.00471 0.00481
Cl23 -0.00018 0.00129 -0.00094
Cl24 0.01942 -0.07065 0.00905
Cl25 0.00034 0.00174 -0.00077
Cl26 0.00414 0.00280 0.00438
Cl27 -0.00043 0.00148 -0.00070
Cl28 0.00010 0.00048 0.00069
Cl29 -0.01066 0.01135 -0.00894
Cl30 -0.00026 -0.00016 0.00199
Cl31 0.00274 -0.00214 0.00082
Cl32 -0.00012 0.00037 0.00162
Cl33 0.00130 0.00012 -0.00090
Cl34 -0.00051 -0.00092 0.00101
Cl35 0.00003 0.00139 -0.00061
Cl36 -0.00287 -0.00224 0.00071
Mn1 -0.00154 0.00057 0.00020
Mn2 0.00055 -0.00098 -0.00139
Mn3 0.00105 -0.00068 -0.00117
Mn4 -0.00124 -0.00061 -0.00081
Ni1 -0.00082 -0.00187 -0.00134
Ni2 -0.00156 0.00168 -0.00037
Ni3 0.00025 -0.00221 -0.00200
Ni4 -0.00459 0.02778 -0.00180
Cu1 0.00119 -0.00092 -0.00078
Cu2 0.00102 0.00135 0.00088
Cu3 0.00202 0.00026 -0.00099
Cu4 -0.00055 -0.00095 -0.00024
Zn1 0.00099 -0.00086 -0.00048
Zn2 0.00137 0.00718 -0.00012
Zn3 0.00050 -0.00115 -0.00114
Zn4 0.00043 -0.00029 -0.00053
Zn5 0.00462 0.00009 -0.00039
Zn6 -0.00969 0.00568 -0.00491

Cl24 moved by 0.00478 -0.01422 0.00003
Cl1 -0.00028 0.00093 -0.00085
Cl2 0.00037 -0.00010 0.00074
Cl3 -0.00041 0.00024 -0.00080
Cl4 -0.00030 -0.00094 0.00158
Cl5 0.00010 0.00078 -0.00220
Cl6 -0.00067 -0.00011 0.00109
Cl7 0.00004 0.00052 -0.00121
Cl8 0.00015 -0.00099 0.00166
Cl9 0.00027 0.00046 -0.00250
Cl10 -0.00460 -0.00421 -0.00288
Cl11 -0.00001 0.00040 -0.00074
Cl12 0.00484 0.00037 0.00081
Cl13 -0.00036 -0.00026 -0.00028
Cl14 0.00477 -0.00807 -0.00522
Cl15 -0.00011 -0.00055 -0.00111
Cl16 -0.00109 -0.00064 0.00120
Cl17 -0.00689 -0.00377 0.00415
Cl18 -0.00062 -0.00044 0.00166
Cl19 -0.00047 0.00077 -0.00166
Cl20 0.00037 -0.00107 0.00111
Cl21 -0.00006 0.00051 -0.00106
Cl22 0.00562 -0.00739 -0.00434
Cl23 -0.00046 0.00148 -0.00016
Cl24 -0.01926 0.07201 -0.00844
Cl25 -0.00047 0.00012 0.00017
Cl26 -0.00344 -0.00572 -0.00350
Cl27 0.00053 0.00011 -0.00098
Cl28 0.00015 -0.00072 0.00052
Cl29 0.01070 -0.01092 0.00740
Cl30 -0.00026 -0.00029 0.00187
Cl31 -0.00160 0.00216 -0.00468
Cl32 -0.00071 -0.00050 0.00116
Cl33 0.00085 -0.00026 -0.00203
Cl34 -0.00012 -0.00083 0.00106
Cl35 -0.00001 0.00131 -0.00078
Cl36 0.00361 0.00017 0.00104
Mn1 0.00037 0.00032 0.00259
Mn2 0.00025 -0.00052 -0.00136
Mn3 0.00153 -0.00039 -0.00123
Mn4 -0.00033 0.00152 0.00342
Ni1 0.00032 0.00044 -0.00012
Ni2 0.00088 -0.00047 0.00005
Ni3 -0.00025 0.00222 -0.00075
Ni4 0.00322 -0.03204 0.00301
Cu1 0.00044 -0.00039 -0.00097
Cu2 -0.00063 0.00013 0.00105
Cu3 -0.00122 -0.00005 0.00237
Cu4 -0.00066 -0.00015 -0.00012
Zn1 0.00089 0.00028 -0.00134
Zn2 -0.00281 -0.00209 0.00415
Zn3 0.00123 -0.00091 -0.00139
Zn4 0.00004 0.00117 0.00022
Zn5 -0.00154 0.00005 0.00146
Zn6 0.00808 -0.00369 0.00712

Cl24 moved by -0.00432 -0.00625 0.01293
Cl1 -0.00020 0.00121 -0.00071
Cl2 -0.00010 -0.00017 0.00053
Cl3 -0.00031 0.00033 -0.00115
Cl4 -0.00028 -0.00062 0.00217
Cl5 -0.00062 0.00049 -0.00236
Cl6 -0.00054 -0.00008 0.00127
Cl7 0.00048 -0.00005 -0.00165
Cl8 0.00039 -0.00059 0.00208
Cl9 0.00074 0.00110 -0.00194
Cl10 0.00047 0.00042 -0.00043
Cl11 0.00014 0.00050 -0.00054
Cl12 -0.00456 -0.00109 -0.00082
Cl13 -0.00040 0.00026 -0.00029
Cl14 -0.00111 0.00218 0.00150
Cl15 0.00083 0.00132 -0.00158
Cl16 -0.00116 -0.00001 0.00162
Cl17 -0.00864 -0.01557 0.00388
Cl18 -0.00088 -0.00055 0.00212
Cl19 -0.00011 0.00037 -0.00265
Cl20 -0.00004 -0.00047 0.00152
Cl21 -0.00025 0.00065 -0.00076
Cl22 -0.00141 0.00265 0.00066
Cl23 -0.00034 0.00098 0.00421
Cl24 0.01503 0.03731 -0.07521
Cl25 -0.00078 -0.00023 0.00050
Cl26 0.00012 -0.00180 -0.00160
Cl27 -0.00002 0.00067 -0.00122
Cl28 0.00028 -0.00006 0.00074
Cl29 0.00671 -0.00738 0.00140
Cl30 -0.00009 -0.00027 0.00217
Cl31 0.00306 0.00377 0.01764
Cl32 -0.00057 -0.00028 0.00180
Cl33 0.00071 0.00023 -0.00134
Cl34 -0.00066 -0.00084 0.00091
Cl35 -0.00018 0.00137 -0.00047
Cl36 -0.00312 -0.00034 -0.00037
Mn1 -0.00028 0.00047 0.00186
Mn2 -0.00036 -0.00112 -0.00221
Mn3 0.00205 -0.00040 -0.00222
Mn4 -0.00145 -0.00206 0.00194
Ni1 -0.00038 -0.00104 -0.00048
Ni2 0.00082 0.00060 0.00187
Ni3 -0.00037 -0.00064 -0.00100
Ni4 -0.00378 -0.02126 0.00929
Cu1 0.00025 -0.00083 -0.00132
Cu2 0.00098 0.00059 0.00198
Cu3 0.00080 0.00010 0.00065
Cu4 -0.00062 -0.00068 -0.00068
Zn1 0.00102 0.00047 -0.00190
Zn2 -0.01662 0.00078 0.02178
Zn3 0.00131 -0.00076 -0.00208
Zn4 0.00066 0.00111 0.00003
Zn5 0.00170 -0.00074 0.00234
Zn6 0.01166 0.00003 0.01851

Cl24 moved by 0.00432 0.00625 -0.01293
Cl1 -0.00021 0.00133 -0.00066
Cl2 0.00029 -0.00010 0.00059
Cl3 0.00003 0.00085 -0.00037
Cl4 0.00000 -0.00031 0.00112
Cl5 -0.00015 0.00004 -0.00194
Cl6 -0.00080 0.00007 0.00094
Cl7 0.00012 -0.00024 -0.00084
Cl8 -0.00006 -0.00055 0.00193
Cl9 -0.00004 0.00028 -0.00206
Cl10 -0.00042 -0.00216 0.00137
Cl11 -0.00018 0.00043 -0.00079
Cl12 0.00428 -0.00145 0.00223
Cl13 -0.00149 0.00130 -0.00121
Cl14 0.00108 -0.00486 0.00001
Cl15 -0.00018 0.00115 0.00120
Cl16 -0.00113 -0.00006 0.00104
Cl17 0.00909 0.01444 -0.00579
Cl18 -0.00040 -0.00014 0.00115
Cl19 -0.00036 -0.00003 -0.00131
Cl20 0.00021 -0.00053 0.00121
Cl21 0.00003 0.00053 -0.00106
Cl22 0.00146 -0.00519 -0.00002
Cl23 -0.00032 0.00180 -0.00552
Cl24 -0.01366 -0.03881 0.07437
Cl25 0.00066 0.00212 -0.00113
Cl26 0.00050 -0.00116 0.00243
Cl27 0.00012 0.00091 -0.00046
Cl28 -0.00003 -0.00017 0.00047
Cl29 -0.00683 0.00800 -0.00317
Cl30 -0.00043 -0.00017 0.00169
Cl31 -0.00184 -0.00360 -0.02084
Cl32 -0.00026 0.00016 0.00098
Cl33 0.00143 -0.00037 -0.00160
Cl34 0.00003 -0.00091 0.00116
Cl35 0.00020 0.00132 -0.00092
Cl36 0.00383 -0.00175 0.00215
Mn1 -0.00089 0.00042 0.00094
Mn2 0.00118 -0.00038 -0.00053
Mn3 0.00052 -0.00065 -0.00017
Mn4 -0.00009 0.00294 0.00070
Ni1 -0.00013 -0.00038 -0.00099
Ni2 -0.00149 0.00058 -0.00218
Ni3 0.00037 0.00065 -0.00175
Ni4 0.00240 0.01978 -0.00823
Cu1 0.00138 -0.00049 -0.00044
Cu2 -0.00060 0.00089 -0.00005
Cu3 -0.00003 0.00009 0.00076
Cu4 -0.00059 -0.00042 0.00033
Zn1 0.00087 -0.00107 0.00008
Zn2 0.01376 0.00452 -0.01652
Zn3 0.00042 -0.00128 -0.00044
Zn4 -0.00018 -0.00025 -0.00034
Zn5 0.00140 0.00088 -0.00128
Zn6 -0.01287 0.00202 -0.01623

Cl25 moved by 0.01500 0.00000 -0.00001
Cl1 0.01423 0.00232 -0.00064
Cl2 0.00011 -0.00016 0.00072
Cl3 0.00200 0.00528 0.00214
Cl4 -0.00021 -0.00045 0.00208
Cl5 -0.00073 0.00014 -0.00209
Cl6 -0.00103 0.00015 0.00092
Cl7 0.00027 -0.00012 -0.00120
Cl8 0.00148 -0.00037 0.00200
Cl9 0.00070 0.00114 -0.00196
Cl10 0.00044 -0.00045 0.00063
Cl11 0.00063 0.00041 -0.00063
Cl12 -0.00010 -0.00120 0.00077
Cl13 0.01103 0.00000 -0.00043
Cl14 0.00003 -0.00134 0.00061
Cl15 0.00114 0.00128 -0.00017
Cl16 -0.00146 -0.00005 0.00105
Cl17 0.00063 -0.00003 -0.00090
Cl18 -0.00778 -0.00046 0.00198
Cl19 -0.00027 0.00022 -0.00188
Cl20 0.00547 -0.01218 0.00627
Cl21 -0.00032 0.00043 -0.00060
Cl22 0.00034 -0.00169 0.00008
Cl23 0.00214 0.00886 0.00440
Cl24 0.00049 -0.00046 -0.00010
Cl25 -0.06239 0.00038 -0.00298
Cl26 -0.00009 -0.00144 0.00024
Cl27 0.00263 -0.00422 -0.00412
Cl28 0.00031 -0.00009 0.00055
Cl29 0.00004 0.00002 -0.00112
Cl30 -0.00088 -0.00034 0.00232
Cl31 0.00056 -0.00003 -0.00205
Cl32 0.00417 0.01150 -0.00329
Cl33 0.00096 -0.00042 -0.00173
Cl34 -0.00111 -0.00098 0.00112
Cl35 0.00248 -0.00508 -0.00521
Cl36 0.00060 -0.00162 0.00130
Mn1 -0.00061 0.00037 0.00120
Mn2 -0.00109 -0.00118 -0.00247
Mn3 0.00357 -0.00036 -0.00146
Mn4 -0.00074 0.00028 0.00159
Ni1 -0.00280 -0.00239 -0.00162
Ni2 0.00010 -0.00063 -0.00017
Ni3 -0.00274 0.00144 -0.00046
Ni4 -0.00133 -0.00079 0.00066
Cu1 -0.00196 -0.00079 -0.00072
Cu2 -0.00001 0.00080 0.00077
Cu3 0.00044 0.00034 0.00064
Cu4 -0.00168 -0.00052 0.00086
Zn1 0.01379 -0.00136 0.00663
Zn2 -0.00081 0.00233 0.00218
Zn3 0.01099 0.00027 -0.00739
Zn4 0.00666 0.00025 -0.00015
Zn5 0.00224 0.00188 0.00064
Zn6 -0.00053 0.00109 0.00122

Cl25 moved by -0.01500 0.00000 0.00001
Cl1 -0.01426 0.00026 -0.00071
Cl2 0.00009 -0.00011 0.00040
Cl3 -0.00232 -0.00406 -0.00364
Cl4 -0.00007 -0.00047 0.00122
Cl5 -0.00003 0.00039 -0.00220
Cl6 -0.00026 -0.00017 0.00131
Cl7 0.00033 -0.00015 -0.00129
Cl8 -0.00115 -0.00079 0.00200
Cl9 0.00000 0.00023 -0.00203
Cl10 -0.00043 -0.00134 0.00027
Cl11 -0.00066 0.00052 -0.00071
Cl12 -0.00019 -0.00135 0.00064
Cl13 -0.01323 0.00156 -0.00103
Cl14 -0.00006 -0.00133 0.00092
Cl15 -0.00050 0.00118 -0.00020
Cl16 -0.00084 -0.00002 0.00162
Cl17 0.00005 -0.00068 -0.00113
Cl18 0.00650 -0.00020 0.00143
Cl19 -0.00024 0.00012 -0.00206
Cl20 -0.00528 0.01132 -0.00360
Cl21 0.00009 0.00075 -0.00121
Cl22 -0.00027 -0.00085 0.00051
Cl23 -0.00279 -0.00618 -0.00555
Cl24 -0.00020 -0.00154 0.00082
Cl25 0.06238 0.00130 0.00476
Cl26 0.00073 -0.00146 0.00057
Cl27 -0.00251 0.00586 0.00246
Cl28 -0.00005 -0.00015 0.00066
Cl29 -0.00024 0.00066 -0.00065
Cl30 0.00030 -0.00011 0.00155
Cl31 0.00057 0.00009 -0.00164
Cl32 -0.00504 -0.01150 0.00603
Cl33 0.00119 0.00027 -0.00121
Cl34 0.00048 -0.00077 0.00095
Cl35 -0.00245 0.00769 0.00378
Cl36 0.00016 -0.00048 0.00046
Mn1 -0.00056 0.00052 0.00160
Mn2 0.00189 -0.00033 -0.00028
Mn3 -0.00097 -0.00073 -0.00093
Mn4 -0.00082 0.00060 0.00103
Ni1 0.00232 0.00095 0.00016
Ni2 -0.00077 0.00184 -0.00014
Ni3 0.00272 -0.00144 -0.00229
Ni4 -0.00005 -0.00022 0.00058
Cu1 0.00358 -0.00051 -0.00096
Cu2 0.00040 0.00067 0.00117
Cu3 0.00035 -0.00014 0.00076
Cu4 0.00046 -0.00058 -0.00122
Zn1 -0.01303 0.00075 -0.00979
Zn2 -0.00059 0.00279 0.00186
Zn3 -0.00833 -0.00232 0.00373
Zn4 -0.00619 0.00060 -0.00019
Zn5 0.00084 -0.00172 0.00044
Zn6 -0.00108 0.00078 0.00097

Cl25 moved by -0.00478 0.01422 -0.00003
Cl1 -0.00525 -0.00057 -0.00079
Cl2 0.00007 -0.00009 0.00061
Cl3 0.00509 0.00491 0.00327
Cl4 -0.00006 -0.00022 0.00217
Cl5 -0.00034 0.00080 -0.00188
Cl6 -0.00043 -0.00078 0.00104
Cl7 0.00032 -0.00005 -0.00128
Cl8 -0.00030 -0.00117 0.00204
Cl9 0.00053 0.00124 -0.00197
Cl10 0.00020 -0.00046 0.00050
Cl11 -0.00033 0.00039 -0.00083
Cl12 -0.00017 -0.00099 0.00079
Cl13 -0.00415 -0.00043 -0.00090
Cl14 -0.00001 -0.00132 0.00085
Cl15 0.00004 0.00127 -0.00013
Cl16 -0.00088 0.00018 0.00194
Cl17 0.00059 0.00016 -0.00078
Cl18 0.00161 -0.00268 0.00437
Cl19 -0.00029 0.00023 -0.00196
Cl20 -0.01243 0.01056 -0.00820
Cl21 -0.00014 0.00125 -0.00084
Cl22 -0.00039 -0.00050 0.00039
Cl23 0.00383 0.00590 0.00370
Cl24 0.00055 -0.00018 -0.00014
Cl25 0.01944 -0.06599 0.00875
Cl26 0.00046 -0.00155 0.00002
Cl27 -0.00715 0.00828 0.00546
Cl28 0.00005 -0.00004 0.00080
Cl29 -0.00036 0.00108 -0.00060
Cl30 -0.00002 -0.00092 0.00161
Cl31 0.00055 0.00015 -0.00189
Cl32 0.00879 0.00412 -0.00528
Cl33 0.00101 0.00058 -0.00133
Cl34 -0.00011 -0.00083 0.00124
Cl35 -0.00523 0.00856 0.00581
Cl36 -0.00032 0.00002 0.00012
Mn1 -0.00041 0.00023 0.00146
Mn2 -0.00059 -0.00064 -0.00270
Mn3 0.00079 -0.00165 -0.00347
Mn4 -0.00103 0.00027 0.00139
Ni1 -0.00147 0.00037 -0.00114
Ni2 -0.00044 -0.00069 -0.00042
Ni3 0.00287 0.00002 -0.00230
Ni4 -0.00048 -0.00128 0.00026
Cu1 0.00168 0.00015 -0.00100
Cu2 0.00066 0.00053 0.00121
Cu3 0.00043 -0.00032 0.00067
Cu4 0.00112 -0.00033 -0.00202
Zn1 -0.00896 0.00528 -0.00783
Zn2 -0.00100 0.00241 0.00224
Zn3 0.00350 0.00409 -0.00395
Zn4 -0.00202 0.02324 -0.00093
Zn5 0.00143 -0.00287 0.00014
Zn6 -0.00088 0.00028 0.00168

Cl25 moved by 0.00478 -0.01422 0.00003
Cl1 0.00482 0.00313 -0.00058
Cl2 0.00012 -0.00018 0.00051
Cl3 -0.00530 -0.00371 -0.00473
Cl4 -0.00022 -0.00070 0.00114
Cl5 -0.00042 -0.00026 -0.00241
Cl6 -0.00090 0.00077 0.00117
Cl7 0.00028 -0.00023 -0.00120
Cl8 0.00063 0.00000 0.00197
Cl9 0.00017 0.00014 -0.00202
Cl10 -0.00019 -0.00133 0.00040
Cl11 0.00030 0.00054 -0.00050
Cl12 -0.00012 -0.00156 0.00062
Cl13 0.00230 0.00194 -0.00058
Cl14 -0.00003 -0.00135 0.00068
Cl15 0.00060 0.00119 -0.00025
Cl16 -0.00142 -0.00024 0.00072
Cl17 0.00010 -0.00087 -0.00125
Cl18 -0.00290 0.00203 -0.00091
Cl19 -0.00022 0.00012 -0.00198
Cl20 0.01228 -0.01133 0.01063
Cl21 -0.00009 -0.00007 -0.00096
Cl22 0.00046 -0.00204 0.00019
Cl23 -0.00454 -0.00311 -0.00484
Cl24 -0.00027 -0.00181 0.00085
Cl25 -0.01944 0.06512 -0.00922
Cl26 0.00018 -0.00135 0.00081
Cl27 0.00706 -0.00652 -0.00696
Cl28 0.00021 -0.00019 0.00040
Cl29 0.00016 -0.00039 -0.00117
Cl30 -0.00051 0.00048 0.00225
Cl31 0.00058 -0.00009 -0.00180
Cl32 -0.00950 -0.00427 0.00796
Cl33 0.00113 -0.00073 -0.00162
Cl34 -0.00052 -0.00098 0.00082
Cl35 0.00538 -0.00600 -0.00736
Cl36 0.00112 -0.00214 0.00166
Mn1 -0.00076 0.00065 0.00133
Mn2 0.00137 -0.00088 -0.00007
Mn3 0.00182 0.00055 0.00107
Mn4 -0.00052 0.00062 0.00122
Ni1 0.00098 -0.00179 -0.00032
Ni2 -0.00022 0.00190 0.00012
Ni3 -0.00286 0.00001 -0.00045
Ni4 -0.00089 0.00027 0.00098
Cu1 -0.00007 -0.00146 -0.00076
Cu2 -0.00029 0.00094 0.00072
Cu3 0.00035 0.00051 0.00073
Cu4 -0.00235 -0.00078 0.00168
Zn1 0.01078 -0.00597 0.00593
Zn2 -0.00040 0.00271 0.00181
Zn3 -0.00171 -0.00612 0.00142
Zn4 0.00256 -0.01976 0.00070
Zn5 0.00164 0.00301 0.00095
Zn6 -0.00073 0.00160 0.00051

Cl25 moved by -0.00432 -0.00625 0.01293
Cl1 -0.00466 0.00148 -0.00226
Cl2 0.00027 -0.00009 0.00070
Cl3 0.00038 0.00153 -0.00192
Cl4 0.00026 -0.00005 0.00171
Cl5 -0.00006 0.00028 -0.00202
Cl6 -0.00046 0.00014 0.00072
Cl7 0.00042 -0.00020 -0.00105
Cl8 -0.00018 -0.00034 0.00171
Cl9 0.00019 0.00049 -0.00142
Cl10 -0.00015 -0.00117 0.00003
Cl11 -0.00022 0.00044 -0.00070
Cl12 -0.00011 -0.00132 0.00069
Cl13 -0.00429 0.00151 -0.00196
Cl14 -0.00022 -0.00131 0.00103
Cl15 0.00004 0.00120 -0.00041
Cl16 -0.00150 0.00028 0.00147
Cl17 0.00022 -0.00058 -0.00062
Cl18 0.00188 0.00324 0.02114
Cl19 -0.00006 0.00013 -0.00170
Cl20 0.00731 -0.00733 0.00383
Cl21 0.00004 0.00063 -0.00075
Cl22 -0.00013 -0.00131 -0.00013
Cl23 -0.00051 0.00110 -0.00273
Cl24 -0.00059 -0.00216 0.00119
Cl25 0.01416 0.03660 -0.07389
Cl26 0.00030 -0.00181 0.00519
Cl27 -0.00198 0.00473 -0.00019
Cl28 -0.00002 -0.00005 0.00078
Cl29 -0.00033 0.00043 -0.00069
Cl30 -0.00020 0.00006 0.00130
Cl31 0.00031 -0.00017 -0.00131
Cl32 -0.01023 -0.01392 0.00673
Cl33 0.00106 -0.00005 -0.00114
Cl34 0.00001 -0.00077 0.00045
Cl35 -0.00124 0.00518 0.00018
Cl36 0.00106 -0.00172 0.00152
Mn1 -0.00137 0.00006 0.00048
Mn2 0.00073 -0.00073 -0.00090
Mn3 0.00057 -0.00308 -0.00055
Mn4 0.00001 0.00059 0.00019
Ni1 0.00105 -0.00065 0.00163
Ni2 -0.00053 0.00030 0.00009
Ni3 0.00027 -0.00075 0.00054
Ni4 -0.00030 0.00012 0.00086
Cu1 0.00163 -0.00081 0.00016
Cu2 -0.00044 0.00051 0.00046
Cu3 0.00037 -0.00005 0.00014
Cu4 -0.00018 -0.00056 -0.00026
Zn1 0.01328 -0.00221 0.01699
Zn2 -0.00026 0.00282 0.00113
Zn3 -0.01470 -0.00407 0.01839
Zn4 -0.00147 -0.01757 0.00431
Zn5 0.00123 -0.00077 0.00089
Zn6 -0.00071 0.00173 -0.00001

Cl25 moved by 0.00432 0.00625 -0.01293
Cl1 0.00422 0.00105 0.00092
Cl2 -0.00007 -0.00017 0.00042
Cl3 -0.00071 -0.00039 0.00037
Cl4 -0.00054 -0.00087 0.00159
Cl5 -0.00070 0.00025 -0.00228
Cl6 -0.00087 -0.00015 0.00150
Cl7 0.00019 -0.00008 -0.00144
Cl8 0.00051 -0.00083 0.00229
Cl9 0.00051 0.00090 -0.00256
Cl10 0.00016 -0.00062 0.00086
Cl11 0.00018 0.00050 -0.00063
Cl12 -0.00018 -0.00123 0.00072
Cl13 0.00246 0.00003 0.00045
Cl14 0.00018 -0.00136 0.00051
Cl15 0.00060 0.00125 0.00004
Cl16 -0.00079 -0.00035 0.00120
Cl17 0.00046 -0.00014 -0.00141
Cl18 -0.00325 -0.00402 -0.01837
Cl19 -0.00045 0.00022 -0.00224
Cl20 -0.00721 0.00634 -0.00110
Cl21 -0.00027 0.00055 -0.00105
Cl22 0.00020 -0.00123 0.00071
Cl23 -0.00011 0.00173 0.00165
Cl24 0.00085 0.00013 -0.00046
Cl25 -0.01544 -0.03515 0.07491
Cl26 0.00035 -0.00110 -0.00414
Cl27 0.00212 -0.00314 -0.00155
Cl28 0.00027 -0.00017 0.00043
Cl29 0.00014 0.00024 -0.00109
Cl30 -0.00037 -0.00051 0.00259
Cl31 0.00082 0.00024 -0.00238
Cl32 0.00964 0.01416 -0.00408
Cl33 0.00108 -0.00009 -0.00179
Cl34 -0.00064 -0.00099 0.00161
Cl35 0.00124 -0.00248 -0.00154
Cl36 -0.00028 -0.00038 0.00024
Mn1 0.00017 0.00082 0.00230
Mn2 0.00006 -0.00079 -0.00187
Mn3 0.00201 0.00202 -0.00187
Mn4 -0.00154 0.00028 0.00241
Ni1 -0.00155 -0.00075 -0.00309
Ni2 -0.00013 0.00092 -0.00040
Ni3 -0.00030 0.00079 -0.00326
Ni4 -0.00108 -0.00111 0.00039
Cu1 -0.00001 -0.00050 -0.00192
Cu2 0.00082 0.00097 0.00147
Cu3 0.00041 0.00024 0.00125
Cu4 -0.00104 -0.00055 -0.00011
Zn1 -0.01181 0.00147 -0.01893
Zn2 -0.00113 0.00229 0.00291
Zn3 0.01797 0.00186 -0.02219
Zn4 0.00190 0.01884 -0.00437
Zn5 0.00185 0.00095 0.00020
Zn6 -0.00090 0.00017 0.00218

Cl26 moved by 0.01500 0.00000 -0.00001
Cl1 -0.00019 0.00127 -0.00080
Cl2 0.00954 -0.00013 0.00138
Cl3 0.00022 0.00127 -0.00128
Cl4 0.00081 0.00327 0.00432
Cl5 -0.00023 -0.00009 -0.00230
Cl6 -0.00078 -0.00011 0.00135
Cl7 0.00515 -0.00928 0.00263
Cl8 0.00015 -0.00058 0.00210
Cl9 -0.00468 0.00060 -0.00171
Cl10 0.00031 -0.00058 0.00055
Cl11 -0.00023 0.00044 -0.00090
Cl12 0.00051 -0.00123 0.00066
Cl13 -0.00094 0.00077 -0.00061
Cl14 0.01104 -0.00056 0.00039
Cl15 0.00037 0.00135 -0.00013
Cl16 -0.00059 -0.00008 0.00134
Cl17 0.00081 -0.00001 -0.00087
Cl18 -0.00034 -0.00002 0.00161
Cl19 0.00100 0.00047 -0.00188
Cl20 0.00009 -0.00049 0.00143
Cl21 0.00083 0.00097 -0.00040
Cl22 -0.00016 -0.00136 0.00040
Cl23 -0.00038 0.00144 -0.00020
Cl24 0.00229 0.00371 0.00312
Cl25 -0.00049 0.00093 -0.00045
Cl26 -0.06800 -0.00194 -0.00406
Cl27 0.00039 -0.00022 -0.00019
Cl28 0.00129 -0.00362 -0.00204
Cl29 -0.00079 0.00030 -0.00079
Cl30 -0.00034 -0.00045 0.00170
Cl31 0.00455 0.00873 -0.00582
Cl32 -0.00041 -0.00010 0.00119
Cl33 0.00218 -0.00024 -0.00163
Cl34 -0.00023 -0.00118 0.00082
Cl35 0.00021 0.00140 -0.00074
Cl36 0.00289 -0.00590 -0.00183
Mn1 0.01853 0.00103 0.01774
Mn2 0.00204 -0.00062 -0.00155
Mn3 0.00025 -0.00131 -0.00199
Mn4 0.01346 0.00075 -0.01140
Ni1 -0.00031 -0.00087 -0.00058
Ni2 -0.00081 0.00038 -0.00016
Ni3 -0.00025 0.00007 -0.00160
Ni4 -0.00036 -0.00176 0.00064
Cu1 0.00083 -0.00045 -0.00092
Cu2 -0.00222 0.00181 0.00168
Cu3 -0.00165 0.00031 0.00055
Cu4 -0.00142 -0.00031 0.00057
Zn1 0.00090 -0.00036 -0.00103
Zn2 -0.00355 0.00081 0.00118
Zn3 0.00095 -0.00117 -0.00106
Zn4 0.00055 0.00058 -0.00005
Zn5 0.00216 0.00171 0.00060
Zn6 0.00505 0.00068 0.00101

Cl26 moved by -0.01500 0.00000 0.00001
Cl1 -0.00024 0.00127 -0.00056
Cl2 -0.00914 -0.00014 -0.00024
Cl3 -0.00050 -0.00008 -0.00024
Cl4 -0.00109 -0.00416 -0.00100
Cl5 -0.00054 0.00064 -0.00199
Cl6 -0.00055 0.00009 0.00086
Cl7 -0.00457 0.00890 -0.00508
Cl8 0.00018 -0.00059 0.00190
Cl9 0.00537 0.00076 -0.00236
Cl10 -0.00029 -0.00120 0.00034
Cl11 0.00021 0.00050 -0.00043
Cl12 -0.00079 -0.00132 0.00076
Cl13 -0.00094 0.00077 -0.00086
Cl14 -0.01137 -0.00213 0.00116
Cl15 0.00028 0.00112 -0.00024
Cl16 -0.00170 0.00002 0.00133
Cl17 -0.00012 -0.00069 -0.00117
Cl18 -0.00095 -0.00067 0.00167
Cl19 -0.00151 -0.00013 -0.00206
Cl20 0.00008 -0.00054 0.00129
Cl21 -0.00109 0.00021 -0.00142
Cl22 0.00023 -0.00117 0.00019
Cl23 -0.00027 0.00132 -0.00090
Cl24 -0.00196 -0.00572 -0.00242
Cl25 0.00034 0.00091 -0.00012
Cl26 0.06849 -0.00100 0.00238
Cl27 -0.00030 0.00182 -0.00150
Cl28 -0.00104 0.00341 0.00327
Cl29 0.00060 0.00039 -0.00098
Cl30 -0.00018 0.00001 0.00216
Cl31 -0.00337 -0.00874 0.00216
Cl32 -0.00043 -0.00004 0.00159
Cl33 -0.00001 0.00010 -0.00132
Cl34 -0.00040 -0.00057 0.00125
Cl35 -0.00019 0.00130 -0.00065
Cl36 -0.00216 0.00377 0.00356
Mn1 -0.01863 -0.00001 -0.01359
Mn2 -0.00124 -0.00087 -0.00122
Mn3 0.00234 0.00024 -0.00043
Mn4 -0.01586 0.00021 0.01521
Ni1 -0.00019 -0.00055 -0.00087
Ni2 0.00015 0.00082 -0.00015
Ni3 0.00025 -0.00006 -0.00114
Ni4 -0.00101 0.00074 0.00059
Cu1 0.00079 -0.00086 -0.00084
Cu2 0.00262 -0.00033 0.00026
Cu3 0.00243 -0.00012 0.00079
Cu4 0.00020 -0.00079 -0.00094
Zn1 0.00099 -0.00021 -0.00081
Zn2 0.00212 0.00433 0.00287
Zn3 0.00079 -0.00088 -0.00147
Zn4 -0.00008 0.00030 -0.00026
Zn5 0.00092 -0.00157 0.00048
Zn6 -0.00666 0.00119 0.00120

Cl26 moved by -0.00478 0.01422 -0.00003
Cl1 -0.00018 0.00130 -0.00064
Cl2 -0.00170 -0.00131 0.00020
Cl3 0.00044 0.00163 -0.00143
Cl4 0.00224 0.00208 0.00438
Cl5 -0.00071 0.00108 -0.00213
Cl6 -0.00071 0.00051 0.00113
Cl7 -0.01102 0.00840 -0.00922
Cl8 0.00021 -0.00055 0.00199
Cl9 0.00192 -0.00069 0.00059
Cl10 0.00029 -0.00031 0.00070
Cl11 0.00016 0.00068 -0.00010
Cl12 -0.00043 -0.00120 0.00065
Cl13 -0.00099 0.00077 -0.00073
Cl14 -0.00417 -0.00340 0.00062
Cl15 0.00028 0.00153 -0.00011
Cl16 -0.00143 0.00001 0.00123
Cl17 0.00060 0.00031 -0.00093
Cl18 -0.00047 0.00012 0.00151
Cl19 -0.00095 -0.00051 -0.00202
Cl20 0.00007 -0.00046 0.00123
Cl21 -0.00003 0.00017 -0.00091
Cl22 -0.00011 -0.00061 0.00048
Cl23 -0.00025 0.00165 -0.00011
Cl24 0.00579 0.00389 0.00431
Cl25 0.00007 0.00082 -0.00069
Cl26 0.02162 -0.05569 0.00864
Cl27 -0.00114 0.00285 -0.00228
Cl28 -0.00295 0.00416 0.00479
Cl29 0.00000 0.00049 -0.00070
Cl30 -0.00036 0.00024 0.00202
Cl31 0.00914 0.00353 -0.00812
Cl32 -0.00042 0.00004 0.00132
Cl33 0.00048 -0.00047 -0.00135
Cl34 -0.00052 -0.00008 0.00129
Cl35 -0.00004 0.00147 -0.00054
Cl36 -0.00682 0.00654 0.00630
Mn1 -0.01038 0.00451 -0.00597
Mn2 0.00000 -0.00195 -0.00338
Mn3 0.00048 -0.00062 -0.00232
Mn4 -0.00107 0.00480 0.00259
Ni1 -0.00063 -0.00084 -0.00048
Ni2 -0.00030 -0.00034 -0.00051
Ni3 0.00059 -0.00023 -0.00098
Ni4 -0.00067 -0.00201 0.00033
Cu1 0.00088 -0.00097 -0.00082
Cu2 0.00295 0.00068 0.00036
Cu3 0.00097 0.00074 0.00061
Cu4 0.00075 -0.00064 -0.00160
Zn1 0.00108 -0.00043 -0.00072
Zn2 -0.00218 0.00392 0.00167
Zn3 0.00064 -0.00117 -0.00106
Zn4 0.00006 -0.00019 0.00063
Zn5 0.00154 -0.00307 0.00013
Zn6 -0.00262 0.01884 0.00018

Cl26 moved by 0.00478 -0.01422 0.00003
Cl1 -0.00024 0.00124 -0.00072
Cl2 0.00186 0.00105 0.00093
Cl3 -0.00071 -0.00044 -0.00009
Cl4 -0.00249 -0.00302 -0.00105
Cl5 -0.00006 -0.00054 -0.00216
Cl6 -0.00063 -0.00053 0.00109
Cl7 0.01190 -0.00887 0.00698
Cl8 0.00012 -0.00062 0.00201
Cl9 -0.00121 0.00203 -0.00468
Cl10 -0.00028 -0.00147 0.00019
Cl11 -0.00018 0.00025 -0.00122
Cl12 0.00015 -0.00134 0.00076
Cl13 -0.00089 0.00076 -0.00074
Cl14 0.00414 0.00072 0.00093
Cl15 0.00036 0.00094 -0.00026
Cl16 -0.00086 -0.00008 0.00143
Cl17 0.00009 -0.00102 -0.00110
Cl18 -0.00081 -0.00081 0.00177
Cl19 0.00044 0.00085 -0.00193
Cl20 0.00010 -0.00056 0.00150
Cl21 -0.00022 0.00100 -0.00090
Cl22 0.00017 -0.00193 0.00011
Cl23 -0.00040 0.00111 -0.00100
Cl24 -0.00558 -0.00591 -0.00367
Cl25 -0.00021 0.00102 0.00010
Cl26 -0.02098 0.05548 -0.00781
Cl27 0.00119 -0.00120 0.00054
Cl28 0.00314 -0.00433 -0.00349
Cl29 -0.00020 0.00025 -0.00106
Cl30 -0.00017 -0.00069 0.00184
Cl31 -0.00812 -0.00347 0.00453
Cl32 -0.00041 -0.00017 0.00146
Cl33 0.00167 0.00032 -0.00159
Cl34 -0.00011 -0.00168 0.00078
Cl35 0.00005 0.00123 -0.00084
Cl36 0.00778 -0.00880 -0.00472
Mn1 0.00915 -0.00352 0.00872
Mn2 0.00079 0.00047 0.00061
Mn3 0.00212 -0.00043 -0.00008
Mn4 -0.00051 -0.00398 0.00002
Ni1 0.00012 -0.00058 -0.00097
Ni2 -0.00036 0.00155 0.00020
Ni3 -0.00058 0.00025 -0.00175
Ni4 -0.00071 0.00099 0.00090
Cu1 0.00074 -0.00034 -0.00095
Cu2 -0.00258 0.00077 0.00157
Cu3 -0.00018 -0.00055 0.00079
Cu4 -0.00196 -0.00044 0.00123
Zn1 0.00081 -0.00014 -0.00111
Zn2 0.00076 0.00119 0.00238
Zn3 0.00110 -0.00088 -0.00147
Zn4 0.00040 0.00108 -0.00093
Zn5 0.00155 0.00323 0.00094
Zn6 0.00092 -0.01946 0.00201

Cl26 moved by -0.00432 -0.00625 0.01293
Cl1 -0.00038 0.00131 -0.00047
Cl2 -0.00261 0.00028 -0.00076
Cl3 -0.00098 -0.00080 0.00021
Cl4 -0.00028 -0.00060 0.00027
Cl5 -0.00054 0.00013 -0.00254
Cl6 -0.00055 0.00004 0.00122
Cl7 0.00690 -0.00560 0.00089
Cl8 0.00025 -0.00066 0.00229
Cl9 0.00218 0.00364 0.00908
Cl10 -0.00013 -0.00109 0.00073
Cl11 -0.00026 0.00074 -0.00053
Cl12 -0.00035 -0.00135 0.00066
Cl13 -0.00078 0.00084 -0.00061
Cl14 -0.00348 -0.00115 -0.00069
Cl15 0.00036 0.00119 -0.00017
Cl16 -0.00130 0.00002 0.00132
Cl17 0.00017 -0.00066 -0.00149
Cl18 -0.00081 -0.00045 0.00242
Cl19 -0.00056 0.00028 -0.00218
Cl20 0.00024 -0.00062 0.00167
Cl21 0.00002 0.00071 -0.00102
Cl22 0.00034 -0.00138 0.00044
Cl23 -0.00004 0.00175 -0.00043
Cl24 0.00060 -0.00027 -0.00095
Cl25 -0.00010 0.00057 0.00427
Cl26 0.01799 0.02965 -0.07319
Cl27 0.00097 -0.00058 0.00013
Cl28 -0.00042 0.00199 0.00099
Cl29 0.00021 0.00039 -0.00140
Cl30 -0.00024 -0.00016 0.00217
Cl31 -0.00842 -0.01129 0.00304
Cl32 -0.00064 -0.00029 0.00185
Cl33 0.00019 0.00021 -0.00142
Cl34 -0.00052 -0.00088 0.00126
Cl35 -0.00018 0.00150 -0.00047
Cl36 -0.00165 0.00233 0.00118
Mn1 0.01383 0.00039 0.01981
Mn2 -0.00017 -0.00274 -0.00105
Mn3 0.00160 -0.00067 -0.00094
Mn4 -0.02299 -0.00033 0.02839
Ni1 0.00025 -0.00063 -0.00145
Ni2 -0.00001 0.00128 0.00011
Ni3 -0.00064 -0.00020 -0.00195
Ni4 -0.00084 -0.00074 0.00086
Cu1 0.00077 -0.00076 -0.00139
Cu2 0.00048 0.00037 0.00280
Cu3 0.00099 -0.00016 0.00187
Cu4 -0.00028 -0.00077 -0.00032
Zn1 0.00015 -0.00060 -0.00188
Zn2 0.00076 0.00283 0.00460
Zn3 0.00169 -0.00095 -0.00236
Zn4 0.00034 0.00121 -0.00136
Zn5 0.00129 -0.00019 0.00091
Zn6 -0.00244 -0.01703 0.00558

Cl26 moved by 0.00432 0.00625 -0.01293
Cl1 -0.00004 0.00123 -0.00089
Cl2 0.00278 -0.00056 0.00192
Cl3 0.00072 0.00204 -0.00175
Cl4 -0.00001 -0.00036 0.00302
Cl5 -0.00023 0.00042 -0.00175
Cl6 -0.00079 -0.00005 0.00099
Cl7 -0.00624 0.00529 -0.00338
Cl8 0.00008 -0.00050 0.00170
Cl9 -0.00143 -0.00220 -0.01284
Cl10 0.00015 -0.00068 0.00016
Cl11 0.00023 0.00019 -0.00080
Cl12 0.00006 -0.00119 0.00076
Cl13 -0.00110 0.00069 -0.00087
Cl14 0.00345 -0.00151 0.00221
Cl15 0.00028 0.00127 -0.00020
Cl16 -0.00099 -0.00010 0.00135
Cl17 0.00052 -0.00004 -0.00054
Cl18 -0.00048 -0.00025 0.00084
Cl19 0.00004 0.00006 -0.00176
Cl20 -0.00007 -0.00040 0.00106
Cl21 -0.00027 0.00046 -0.00079
Cl22 -0.00028 -0.00115 0.00015
Cl23 -0.00061 0.00101 -0.00067
Cl24 -0.00026 -0.00167 0.00169
Cl25 -0.00006 0.00128 -0.00506
Cl26 -0.01612 -0.03234 0.07269
Cl27 -0.00090 0.00221 -0.00184
Cl28 0.00068 -0.00224 0.00020
Cl29 -0.00041 0.00031 -0.00036
Cl30 -0.00028 -0.00029 0.00169
Cl31 0.00935 0.01107 -0.00660
Cl32 -0.00019 0.00016 0.00092
Cl33 0.00198 -0.00035 -0.00154
Cl34 -0.00011 -0.00087 0.00081
Cl35 0.00020 0.00119 -0.00092
Cl36 0.00237 -0.00441 0.00061
Mn1 -0.01465 0.00067 -0.01699
Mn2 0.00097 0.00124 -0.00169
Mn3 0.00099 -0.00038 -0.00146
Mn4 0.01990 0.00149 -0.02443
Ni1 -0.00076 -0.00079 0.00000
Ni2 -0.00065 -0.00010 -0.00043
Ni3 0.00065 0.00022 -0.00078
Ni4 -0.00055 -0.00029 0.00037
Cu1 0.00085 -0.00055 -0.00037
Cu2 -0.00008 0.00109 -0.00087
Cu3 -0.00022 0.00035 -0.00047
Cu4 -0.00094 -0.00032 -0.00003
Zn1 0.00176 0.00003 0.00006
Zn2 -0.00217 0.00227 -0.00054
Zn3 0.00003 -0.00110 -0.00016
Zn4 0.00013 -0.00035 0.00107
Zn5 0.00179 0.00032 0.00016
Zn6 0.00089 0.01843 -0.00362

Cl27 moved by 0.01500 0.00000 -0.00001
Cl1 0.00062 0.00137 -0.00093
Cl2 0.00024 -0.00006 0.00065
Cl3 0.01295 0.00158 -0.00032
Cl4 -0.00017 -0.00051 0.00182
Cl5 0.00256 0.00559 0.00172
Cl6 -0.00096 0.00011 0.00150
Cl7 0.00002 -0.00017 -0.00107
Cl8 0.00135 -0.00012 0.00357
Cl9 0.00035 0.00064 -0.00190
Cl10 0.00123 -0.00094 0.00039
Cl11 0.00023 0.00078 -0.00077
Cl12 0.00032 -0.00079 0.00087
Cl13 0.00113 0.00583 0.00305
Cl14 0.00047 -0.00069 0.00024
Cl15 0.01451 -0.00016 -0.00008
Cl16 -0.00118 -0.00004 0.00119
Cl17 0.00120 -0.00033 -0.00103
Cl18 -0.00079 -0.00036 0.00120
Cl19 -0.00001 0.00052 -0.00189
Cl20 -0.00654 -0.00054 -0.00087
Cl21 -0.00017 0.00060 -0.00078
Cl22 0.00368 -0.01015 0.00418
Cl23 -0.00058 0.00118 -0.00044
Cl24 0.00047 -0.00139 0.00018
Cl25 0.00250 -0.00577 -0.00506
Cl26 0.00066 -0.00257 0.00109
Cl27 -0.07406 -0.00097 -0.00448
Cl28 -0.00011 -0.00007 0.00041
Cl29 0.00157 -0.00362 -0.00321
Cl30 -0.00002 -0.00011 0.00191
Cl31 0.00071 -0.00026 -0.00207
Cl32 -0.00040 -0.00019 0.00150
Cl33 0.00102 -0.00011 -0.00164
Cl34 0.00433 0.01013 -0.00324
Cl35 0.00025 0.00113 -0.00109
Cl36 -0.00018 -0.00104 0.00100
Mn1 -0.00081 0.00061 0.00107
Mn2 0.00046 -0.00088 -0.00150
Mn3 0.00126 -0.00023 -0.00121
Mn4 -0.00050 0.00048 0.00136
Ni1 -0.00388 -0.00073 -0.00035
Ni2 -0.00286 -0.00116 -0.00100
Ni3 0.02019 -0.00256 0.01079
Ni4 -0.00300 0.00118 0.00132
Cu1 -0.00018 -0.00123 -0.00159
Cu2 0.00047 -0.00042 0.00086
Cu3 0.00034 -0.00009 0.00086
Cu4 -0.00060 -0.00076 0.00015
Zn1 0.00316 -0.00004 -0.00070
Zn2 -0.00138 0.00221 0.00201
Zn3 -0.00071 -0.00099 -0.00017
Zn4 0.01382 0.00175 -0.00860
Zn5 0.00727 0.00175 0.00001
Zn6 -0.00025 0.00265 0.00108

Cl27 moved by -0.01500 0.00000 0.00001
Cl1 -0.00104 0.00117 -0.00044
Cl2 -0.00004 -0.00020 0.00047
Cl3 -0.01286 -0.00037 -0.00117
Cl4 -0.00011 -0.00041 0.00148
Cl5 -0.00335 -0.00498 -0.00598
Cl6 -0.00037 -0.00012 0.00071
Cl7 0.00058 -0.00011 -0.00142
Cl8 -0.00100 -0.00105 0.00040
Cl9 0.00035 0.00074 -0.00209
Cl10 -0.00121 -0.00083 0.00051
Cl11 -0.00026 0.00015 -0.00057
Cl12 -0.00061 -0.00175 0.00054
Cl13 -0.00301 -0.00435 -0.00456
Cl14 -0.00051 -0.00200 0.00131
Cl15 -0.01430 0.00265 -0.00031
Cl16 -0.00111 -0.00003 0.00148
Cl17 -0.00051 -0.00037 -0.00100
Cl18 -0.00050 -0.00032 0.00208
Cl19 -0.00050 -0.00018 -0.00205
Cl20 0.00671 -0.00046 0.00375
Cl21 -0.00007 0.00058 -0.00103
Cl22 -0.00357 0.00768 -0.00361
Cl23 -0.00007 0.00159 -0.00066
Cl24 -0.00017 -0.00059 0.00052
Cl25 -0.00264 0.00752 0.00440
Cl26 -0.00002 -0.00035 -0.00023
Cl27 0.07457 0.00237 0.00551
Cl28 0.00037 -0.00016 0.00077
Cl29 -0.00174 0.00433 0.00144
Cl30 -0.00051 -0.00034 0.00195
Cl31 0.00042 0.00033 -0.00162
Cl32 -0.00047 0.00006 0.00129
Cl33 0.00112 -0.00003 -0.00130
Cl34 -0.00496 -0.01173 0.00526
Cl35 -0.00022 0.00157 -0.00030
Cl36 0.00094 -0.00105 0.00075
Mn1 -0.00036 0.00027 0.00171
Mn2 0.00034 -0.00063 -0.00126
Mn3 0.00133 -0.00084 -0.00119
Mn4 -0.00105 0.00039 0.00125
Ni1 0.00337 -0.00069 -0.00105
Ni2 0.00221 0.00234 0.00068
Ni3 -0.02163 0.00266 -0.01507
Ni4 0.00160 -0.00221 -0.00008
Cu1 0.00179 -0.00008 -0.00017
Cu2 -0.00009 0.00190 0.00108
Cu3 0.00045 0.00028 0.00054
Cu4 -0.00063 -0.00034 -0.00050
Zn1 -0.00127 -0.00055 -0.00113
Zn2 -0.00002 0.00291 0.00204
Zn3 0.00244 -0.00106 -0.00235
Zn4 -0.01229 -0.00087 0.00706
Zn5 -0.00419 -0.00166 0.00105
Zn6 -0.00136 -0.00076 0.00111

Cl27 moved by -0.00478 0.01422 -0.00003
Cl1 -0.00045 0.00106 -0.00080
Cl2 0.00008 0.00002 0.00057
Cl3 -0.00499 -0.00127 -0.00102
Cl4 -0.00015 -0.00047 0.00171
Cl5 0.00583 0.00460 0.00247
Cl6 -0.00079 0.00023 0.00136
Cl7 0.00017 0.00046 -0.00112
Cl8 0.00013 -0.00227 0.00162
Cl9 0.00032 0.00075 -0.00208
Cl10 -0.00033 -0.00145 0.00046
Cl11 0.00008 0.00079 -0.00077
Cl12 0.00004 -0.00092 0.00074
Cl13 0.00296 0.00307 0.00299
Cl14 0.00051 -0.00055 0.00022
Cl15 -0.00400 0.00017 -0.00042
Cl16 -0.00110 -0.00002 0.00149
Cl17 0.00017 -0.00037 -0.00096
Cl18 -0.00056 -0.00013 0.00240
Cl19 0.00001 0.00065 -0.00176
Cl20 0.00246 -0.00268 0.00434
Cl21 -0.00006 0.00063 -0.00095
Cl22 -0.01233 0.00982 -0.00976
Cl23 -0.00025 0.00212 -0.00041
Cl24 -0.00023 -0.00027 0.00047
Cl25 -0.00558 0.00876 0.00666
Cl26 -0.00074 0.00057 -0.00080
Cl27 0.02215 -0.06817 0.00824
Cl28 0.00026 -0.00017 0.00047
Cl29 -0.00508 0.00696 0.00372
Cl30 -0.00013 -0.00029 0.00204
Cl31 0.00028 0.00077 -0.00152
Cl32 -0.00054 -0.00079 0.00127
Cl33 0.00102 0.00004 -0.00146
Cl34 0.00771 0.00276 -0.00460
Cl35 -0.00033 0.00207 -0.00025
Cl36 0.00057 -0.00043 0.00109
Mn1 -0.00011 0.00017 0.00182
Mn2 0.00043 -0.00097 -0.00141
Mn3 0.00131 -0.00111 -0.00133
Mn4 -0.00097 -0.00007 0.00193
Ni1 0.00088 0.00013 -0.00087
Ni2 -0.00157 0.00182 -0.00027
Ni3 -0.01199 0.01023 -0.00954
Ni4 0.00199 -0.00046 -0.00027
Cu1 -0.00007 -0.00004 -0.00182
Cu2 -0.00001 -0.00033 0.00066
Cu3 0.00009 0.00007 0.00091
Cu4 -0.00068 -0.00057 -0.00027
Zn1 -0.00019 -0.00140 -0.00315
Zn2 -0.00058 0.00178 0.00167
Zn3 0.00281 -0.00087 -0.00320
Zn4 0.00201 0.00525 -0.00237
Zn5 0.00036 0.02242 0.00107
Zn6 -0.00085 -0.00205 0.00081

Cl27 moved by 0.00478 -0.01422 0.00003
Cl1 0.00003 0.00149 -0.00057
Cl2 0.00011 -0.00029 0.00055
Cl3 0.00471 0.00246 -0.00050
Cl4 -0.00013 -0.00045 0.00159
Cl5 -0.00654 -0.00406 -0.00672
Cl6 -0.00054 -0.00023 0.00086
Cl7 0.00045 -0.00074 -0.00137
Cl8 0.00022 0.00112 0.00239
Cl9 0.00038 0.00063 -0.00190
Cl10 0.00034 -0.00033 0.00044
Cl11 -0.00011 0.00014 -0.00056
Cl12 -0.00034 -0.00162 0.00068
Cl13 -0.00488 -0.00151 -0.00450
Cl14 -0.00057 -0.00212 0.00133
Cl15 0.00464 0.00226 0.00003
Cl16 -0.00120 -0.00005 0.00118
Cl17 0.00051 -0.00034 -0.00108
Cl18 -0.00074 -0.00055 0.00087
Cl19 -0.00052 -0.00031 -0.00218
Cl20 -0.00229 0.00170 -0.00145
Cl21 -0.00017 0.00054 -0.00086
Cl22 0.01208 -0.01207 0.01005
Cl23 -0.00040 0.00065 -0.00069
Cl24 0.00052 -0.00171 0.00023
Cl25 0.00558 -0.00707 -0.00743
Cl26 0.00142 -0.00354 0.00170
Cl27 -0.02204 0.06709 -0.00980
Cl28 -0.00001 -0.00006 0.00074
Cl29 0.00476 -0.00612 -0.00536
Cl30 -0.00040 -0.00015 0.00182
Cl31 0.00085 -0.00070 -0.00217
Cl32 -0.00029 0.00067 0.00151
Cl33 0.00113 -0.00019 -0.00147
Cl34 -0.00824 -0.00453 0.00659
Cl35 0.00035 0.00062 -0.00115
Cl36 0.00019 -0.00168 0.00065
Mn1 -0.00108 0.00071 0.00096
Mn2 0.00037 -0.00054 -0.00136
Mn3 0.00128 0.00005 -0.00107
Mn4 -0.00057 0.00095 0.00067
Ni1 -0.00139 -0.00155 -0.00059
Ni2 0.00093 -0.00062 -0.00004
Ni3 0.01186 -0.01025 0.00672
Ni4 -0.00336 -0.00054 0.00151
Cu1 0.00168 -0.00128 0.00006
Cu2 0.00039 0.00182 0.00128
Cu3 0.00070 0.00013 0.00048
Cu4 -0.00053 -0.00052 -0.00009
Zn1 0.00210 0.00078 0.00133
Zn2 -0.00081 0.00333 0.00238
Zn3 -0.00109 -0.00119 0.00068
Zn4 -0.00149 -0.00434 0.00205
Zn5 0.00291 -0.01977 0.00018
Zn6 -0.00078 0.00392 0.00139

Cl27 moved by -0.00432 -0.00625 0.01293
Cl1 -0.00043 0.00127 -0.00067
Cl2 0.00011 -0.00018 0.00056
Cl3 -0.00398 0.00085 -0.00223
Cl4 0.00001 -0.00038 0.00182
Cl5 0.00051 0.00153 -0.00342
Cl6 -0.00018 0.00039 0.00117
Cl7 0.00066 -0.00019 -0.00108
Cl8 0.00110 0.00015 0.00088
Cl9 0.00046 0.00069 -0.00171
Cl10 -0.00040 -0.00062 0.00017
Cl11 -0.00008 0.00032 -0.00011
Cl12 -0.00023 -0.00154 0.00025
Cl13 -0.00116 0.00117 -0.00235
Cl14 -0.00096 -0.00256 0.00176
Cl15 -0.00426 0.00210 -0.00242
Cl16 -0.00129 -0.00002 0.00147
Cl17 0.00008 -0.00036 -0.00120
Cl18 -0.00097 0.00005 0.00188
Cl19 -0.00038 -0.00001 -0.00169
Cl20 0.00349 0.00283 0.02093
Cl21 -0.00011 0.00054 -0.00068
Cl22 0.00693 -0.00778 0.00320
Cl23 -0.00014 0.00138 -0.00038
Cl24 -0.00005 -0.00109 -0.00006
Cl25 -0.00155 0.00499 0.00065
Cl26 0.00122 -0.00299 0.00135
Cl27 0.01726 0.03762 -0.07602
Cl28 -0.00014 -0.00007 0.00329
Cl29 -0.00152 0.00338 -0.00046
Cl30 -0.00041 -0.00009 0.00208
Cl31 0.00026 0.00006 -0.00159
Cl32 -0.00034 0.00023 0.00091
Cl33 0.00099 -0.00024 -0.00107
Cl34 -0.00952 -0.01389 0.00569
Cl35 -0.00021 0.00138 -0.00044
Cl36 0.00073 -0.00106 0.00042
Mn1 -0.00118 0.00028 0.00078
Mn2 -0.00012 -0.00107 -0.00214
Mn3 0.00136 -0.00073 -0.00173
Mn4 -0.00060 0.00103 0.00011
Ni1 0.00067 -0.00085 0.00043
Ni2 0.00088 0.00069 0.00216
Ni3 0.01067 -0.00477 0.02191
Ni4 -0.00044 -0.00126 0.00226
Cu1 0.00103 -0.00095 -0.00056
Cu2 -0.00009 0.00044 0.00123
Cu3 0.00083 0.00017 -0.00007
Cu4 0.00009 -0.00052 -0.00102
Zn1 0.00032 -0.00283 -0.00045
Zn2 -0.00029 0.00324 0.00224
Zn3 0.00151 -0.00118 -0.00143
Zn4 -0.01806 -0.00252 0.01976
Zn5 -0.00103 -0.01753 0.00415
Zn6 -0.00104 0.00054 0.00147

Cl27 moved by 0.00432 0.00625 -0.01293
Cl1 0.00001 0.00128 -0.00069
Cl2 0.00008 -0.00009 0.00056
Cl3 0.00367 0.00031 0.00072
Cl4 -0.00028 -0.00055 0.00149
Cl5 -0.00133 -0.00104 -0.00093
Cl6 -0.00115 -0.00040 0.00105
Cl7 -0.00005 -0.00010 -0.00140
Cl8 -0.00077 -0.00129 0.00314
Cl9 0.00025 0.00069 -0.00228
Cl10 0.00041 -0.00116 0.00073
Cl11 0.00005 0.00062 -0.00121
Cl12 -0.00006 -0.00101 0.00118
Cl13 -0.00069 0.00043 0.00090
Cl14 0.00088 -0.00016 -0.00018
Cl15 0.00494 0.00036 0.00200
Cl16 -0.00101 -0.00005 0.00119
Cl17 0.00060 -0.00036 -0.00084
Cl18 -0.00031 -0.00074 0.00140
Cl19 -0.00014 0.00035 -0.00225
Cl20 -0.00343 -0.00393 -0.01874
Cl21 -0.00013 0.00064 -0.00113
Cl22 -0.00694 0.00529 -0.00261
Cl23 -0.00050 0.00139 -0.00072
Cl24 0.00034 -0.00089 0.00076
Cl25 0.00139 -0.00313 -0.00122
Cl26 -0.00056 0.00004 -0.00048
Cl27 -0.01828 -0.03639 0.07620
Cl28 0.00039 -0.00015 -0.00196
Cl29 0.00136 -0.00271 -0.00136
Cl30 -0.00012 -0.00036 0.00178
Cl31 0.00087 -0.00001 -0.00211
Cl32 -0.00053 -0.00036 0.00190
Cl33 0.00116 0.00009 -0.00186
Cl34 0.00913 0.01248 -0.00374
Cl35 0.00023 0.00132 -0.00094
Cl36 0.00003 -0.00104 0.00132
Mn1 0.00000 0.00061 0.00200
Mn2 0.00090 -0.00044 -0.00063
Mn3 0.00123 -0.00034 -0.00068
Mn4 -0.00095 -0.00013 0.00248
Ni1 -0.00116 -0.00056 -0.00188
Ni2 -0.00154 0.00053 -0.00248
Ni3 -0.01117 0.00469 -0.02493
Ni4 -0.00096 0.00026 -0.00101
Cu1 0.00059 -0.00037 -0.00121
Cu2 0.00048 0.00104 0.00071
Cu3 -0.00003 0.00002 0.00145
Cu4 -0.00129 -0.00058 0.00064
Zn1 0.00156 0.00225 -0.00141
Zn2 -0.00112 0.00190 0.00182
Zn3 0.00024 -0.00088 -0.00112
Zn4 0.02018 0.00323 -0.02131
Zn5 0.00409 0.01803 -0.00282
Zn6 -0.00057 0.00136 0.00072

Cl28 moved by 0.01500 0.00000 -0.00001
Cl1 -0.00023 0.00108 -0.00095
Cl2 0.00092 -0.00008 0.00062
Cl3 -0.00012 0.00059 -0.00092
Cl4 0.01118 -0.00090 0.00108
Cl5 0.00042 0.00138 -0.00326
Cl6 0.00023 0.00377 0.00408
Cl7 0.00060 -0.00042 -0.00143
Cl8 0.00011 -0.00074 0.00222
Cl9 0.00418 -0.00700 0.00127
Cl10 0.00000 -0.00087 0.00048
Cl11 -0.00956 0.00037 -0.00122
Cl12 0.00008 -0.00098 0.00071
Cl13 -0.00110 0.00070 -0.00050
Cl14 0.00064 0.00120 0.00223
Cl15 0.00027 0.00120 -0.00009
Cl16 0.02258 -0.00061 0.00246
Cl17 0.00044 -0.00035 -0.00095
Cl18 0.00008 -0.00044 0.00152
Cl19 0.00009 0.00041 -0.00183
Cl20 0.00034 -0.00025 0.00132
Cl21 0.00105 0.00061 -0.00101
Cl22 0.00001 -0.00123 0.00031
Cl23 0.00062 0.00179 0.00014
Cl24 -0.00005 -0.00108 0.00042
Cl25 0.00011 0.00090 -0.00041
Cl26 0.00148 -0.00429 -0.00119
Cl27 -0.00020 0.00085 -0.00119
Cl28 -0.07636 0.00159 -0.00342
Cl29 0.00022 -0.00049 -0.00033
Cl30 0.00034 -0.00485 -0.00053
Cl31 0.00014 -0.00013 -0.00178
Cl32 -0.00032 -0.00028 0.00112
Cl33 0.00448 0.00848 -0.00309
Cl34 -0.00028 -0.00085 0.00079
Cl35 -0.00189 0.00112 0.00022
Cl36 0.00049 -0.00119 0.00068
Mn1 -0.00320 0.00206 0.00227
Mn2 0.01911 -0.00147 0.01260
Mn3 -0.00265 -0.00065 -0.00069
Mn4 0.00418 0.00090 0.00139
Ni1 -0.00029 -0.00040 -0.00074
Ni2 -0.00056 0.00044 0.00014
Ni3 0.00013 -0.00003 -0.00139
Ni4 -0.00083 -0.00036 0.00049
Cu1 0.00255 -0.00008 -0.00083
Cu2 -0.00024 0.00035 0.00101
Cu3 -0.00154 -0.00128 -0.00033
Cu4 0.02121 -0.00136 -0.01352
Zn1 0.00010 -0.00089 -0.00150
Zn2 -0.00045 0.00172 0.00199
Zn3 -0.00005 -0.00048 -0.00060
Zn4 0.00016 0.00032 0.00022
Zn5 0.00189 -0.00007 0.00084
Zn6 -0.00053 0.00229 0.00109

Cl28 moved by -0.01500 0.00000 0.00001
Cl1 -0.00019 0.00147 -0.00041
Cl2 -0.00071 -0.00018 0.00051
Cl3 -0.00016 0.00059 -0.00060
Cl4 -0.01114 -0.00003 0.00222
Cl5 -0.00117 -0.00081 -0.00106
Cl6 -0.00157 -0.00373 -0.00184
Cl7 -0.00001 0.00014 -0.00106
Cl8 0.00023 -0.00043 0.00178
Cl9 -0.00348 0.00826 -0.00522
Cl10 0.00002 -0.00092 0.00042
Cl11 0.00962 0.00056 -0.00022
Cl12 -0.00037 -0.00156 0.00070
Cl13 -0.00078 0.00084 -0.00097
Cl14 -0.00067 -0.00388 -0.00069
Cl15 0.00038 0.00125 -0.00028
Cl16 -0.02563 0.00059 0.00022
Cl17 0.00025 -0.00036 -0.00108
Cl18 -0.00136 -0.00024 0.00176
Cl19 -0.00060 -0.00006 -0.00211
Cl20 -0.00017 -0.00076 0.00141
Cl21 -0.00128 0.00056 -0.00080
Cl22 0.00006 -0.00131 0.00028
Cl23 -0.00127 0.00097 -0.00125
Cl24 0.00034 -0.00090 0.00029
Cl25 -0.00026 0.00095 -0.00018
Cl26 -0.00085 0.00136 0.00203
Cl27 0.00029 0.00073 -0.00047
Cl28 0.07739 -0.00211 0.00190
Cl29 -0.00042 0.00119 -0.00146
Cl30 -0.00085 0.00436 0.00437
Cl31 0.00098 0.00021 -0.00191
Cl32 -0.00051 0.00014 0.00165
Cl33 -0.00232 -0.00862 0.00019
Cl34 -0.00035 -0.00091 0.00127
Cl35 0.00184 0.00160 -0.00151
Cl36 0.00026 -0.00089 0.00107
Mn1 0.00202 -0.00115 0.00053
Mn2 -0.01736 0.00003 -0.01413
Mn3 0.00523 -0.00041 -0.00174
Mn4 -0.00569 0.00011 0.00123
Ni1 -0.00021 -0.00102 -0.00072
Ni2 -0.00011 0.00077 -0.00044
Ni3 -0.00013 0.00004 -0.00135
Ni4 -0.00055 -0.00065 0.00075
Cu1 -0.00092 -0.00124 -0.00093
Cu2 0.00062 0.00112 0.00092
Cu3 0.00229 0.00147 0.00173
Cu4 -0.02377 0.00040 0.01460
Zn1 0.00179 0.00031 -0.00034
Zn2 -0.00096 0.00338 0.00205
Zn3 0.00177 -0.00160 -0.00193
Zn4 0.00032 0.00055 -0.00053
Zn5 0.00120 0.00023 0.00024
Zn6 -0.00108 -0.00041 0.00109

Cl28 moved by -0.00478 0.01422 -0.00003
Cl1 -0.00032 0.00162 -0.00023
Cl2 0.00011 -0.00024 0.00063
Cl3 -0.00016 0.00059 -0.00065
Cl4 -0.00298 -0.00172 0.00147
Cl5 0.00036 0.00101 -0.00289
Cl6 0.00168 0.00221 0.00340
Cl7 -0.00011 0.00042 -0.00115
Cl8 0.00011 -0.00003 0.00194
Cl9 -0.00852 0.00752 -0.00836
Cl10 0.00003 -0.00085 0.00044
Cl11 0.00384 -0.00162 0.00182
Cl12 -0.00002 -0.00089 0.00092
Cl13 -0.00071 0.00107 -0.00037
Cl14 0.00329 0.00153 0.00304
Cl15 0.00033 0.00128 -0.00019
Cl16 -0.01188 -0.00206 0.00011
Cl17 0.00036 -0.00009 -0.00094
Cl18 -0.00088 -0.00021 0.00168
Cl19 0.00001 0.00051 -0.00197
Cl20 0.00027 -0.00005 0.00149
Cl21 -0.00047 -0.00013 -0.00089
Cl22 0.00005 -0.00123 0.00027
Cl23 -0.00027 0.00095 -0.00067
Cl24 0.00007 -0.00040 0.00061
Cl25 -0.00010 0.00102 -0.00015
Cl26 -0.00334 0.00253 0.00363
Cl27 0.00017 0.00074 -0.00069
Cl28 0.02646 -0.05723 0.00840
Cl29 -0.00122 0.00222 -0.00208
Cl30 -0.00264 0.00582 0.00598
Cl31 0.00060 0.00179 -0.00133
Cl32 -0.00069 0.00052 0.00166
Cl33 0.00742 0.00292 -0.00559
Cl34 -0.00036 -0.00084 0.00108
Cl35 0.00045 0.00003 -0.00112
Cl36 0.00022 -0.00051 0.00111
Mn1 0.00213 0.00056 0.00063
Mn2 -0.00895 0.00342 -0.00767
Mn3 0.00311 0.00026 -0.00156
Mn4 -0.00362 0.02514 0.00079
Ni1 -0.00014 -0.00119 -0.00075
Ni2 -0.00057 0.00059 -0.00007
Ni3 -0.00007 -0.00021 -0.00142
Ni4 -0.00030 -0.00077 0.00086
Cu1 0.00007 -0.00178 -0.00255
Cu2 0.00027 0.00034 0.00069
Cu3 -0.00080 0.00142 0.00049
Cu4 -0.00475 0.00602 0.00205
Zn1 -0.00004 -0.00029 -0.00186
Zn2 -0.00118 0.00115 0.00145
Zn3 0.00251 -0.00154 -0.00264
Zn4 0.00018 0.00043 -0.00030
Zn5 0.00139 -0.00017 0.00087
Zn6 -0.00042 -0.00154 0.00056

Cl28 moved by 0.00478 -0.01422 0.00003
Cl1 -0.00010 0.00092 -0.00113
Cl2 0.00008 -0.00002 0.00049
Cl3 -0.00013 0.00058 -0.00087
Cl4 0.00268 0.00082 0.00185
Cl5 -0.00112 -0.00047 -0.00141
Cl6 -0.00298 -0.00223 -0.00116
Cl7 0.00071 -0.00070 -0.00133
Cl8 0.00022 -0.00115 0.00207
Cl9 0.00943 -0.00630 0.00455
Cl10 -0.00002 -0.00093 0.00046
Cl11 -0.00385 0.00254 -0.00333
Cl12 -0.00027 -0.00166 0.00050
Cl13 -0.00117 0.00046 -0.00110
Cl14 -0.00337 -0.00423 -0.00153
Cl15 0.00031 0.00118 -0.00018
Cl16 0.00960 0.00194 0.00258
Cl17 0.00033 -0.00062 -0.00109
Cl18 -0.00041 -0.00048 0.00159
Cl19 -0.00053 -0.00017 -0.00197
Cl20 -0.00010 -0.00097 0.00123
Cl21 0.00024 0.00131 -0.00092
Cl22 0.00002 -0.00131 0.00031
Cl23 -0.00039 0.00181 -0.00044
Cl24 0.00022 -0.00157 0.00009
Cl25 -0.00005 0.00083 -0.00045
Cl26 0.00405 -0.00552 -0.00285
Cl27 -0.00007 0.00085 -0.00099
Cl28 -0.02604 0.05952 -0.00726
Cl29 0.00098 -0.00147 0.00024
Cl30 0.00206 -0.00618 -0.00204
Cl31 0.00053 -0.00171 -0.00236
Cl32 -0.00015 -0.00065 0.00112
Cl33 -0.00534 -0.00304 0.00271
Cl34 -0.00027 -0.00091 0.00098
Cl35 -0.00051 0.00266 -0.00020
Cl36 0.00054 -0.00157 0.00064
Mn1 -0.00331 0.00031 0.00217
Mn2 0.00970 -0.00482 0.00490
Mn3 -0.00050 -0.00133 -0.00082
Mn4 0.00206 -0.02675 0.00172
Ni1 -0.00037 -0.00022 -0.00071
Ni2 -0.00009 0.00062 -0.00025
Ni3 0.00007 0.00024 -0.00132
Ni4 -0.00107 -0.00024 0.00038
Cu1 0.00154 0.00049 0.00079
Cu2 0.00011 0.00113 0.00125
Cu3 0.00157 -0.00124 0.00091
Cu4 0.00341 -0.00712 -0.00237
Zn1 0.00193 -0.00027 0.00003
Zn2 -0.00022 0.00397 0.00260
Zn3 -0.00077 -0.00052 0.00010
Zn4 0.00029 0.00045 0.00000
Zn5 0.00168 0.00033 0.00020
Zn6 -0.00119 0.00342 0.00163

Cl28 moved by -0.00432 -0.00625 0.01293
Cl1 -0.00037 0.00153 -0.00054
Cl2 -0.00035 -0.00023 0.00038
Cl3 -0.00027 0.00064 -0.00054
Cl4 -0.00393 0.00006 0.00033
Cl5 -0.00194 -0.00150 -0.00036
Cl6 -0.00073 -0.00007 -0.00012
Cl7 0.00010 -0.00022 -0.00151
Cl8 0.00036 -0.00060 0.00219
Cl9 0.00503 -0.00359 -0.00091
Cl10 0.00004 -0.00092 0.00066
Cl11 0.00220 0.00247 0.01757
Cl12 -0.00029 -0.00150 0.00099
Cl13 -0.00076 0.00099 -0.00075
Cl14 0.00075 -0.00067 0.00010
Cl15 0.00043 0.00130 -0.00012
Cl16 -0.00888 0.00065 -0.00330
Cl17 0.00031 -0.00038 -0.00106
Cl18 -0.00086 -0.00035 0.00158
Cl19 -0.00037 0.00004 -0.00227
Cl20 -0.00001 -0.00061 0.00184
Cl21 -0.00055 0.00088 -0.00098
Cl22 0.00013 -0.00130 0.00053
Cl23 -0.00033 0.00154 -0.00070
Cl24 0.00049 -0.00104 0.00050
Cl25 -0.00019 0.00106 -0.00008
Cl26 -0.00085 0.00098 0.00078
Cl27 -0.00005 0.00062 0.00168
Cl28 0.01992 0.03083 -0.07254
Cl29 0.00083 -0.00104 0.00007
Cl30 -0.00054 0.00256 0.00259
Cl31 0.00081 -0.00010 -0.00224
Cl32 -0.00049 -0.00009 0.00160
Cl33 -0.00543 -0.01038 0.00055
Cl34 -0.00047 -0.00102 0.00147
Cl35 0.00133 0.00190 -0.00272
Cl36 0.00008 -0.00107 0.00103
Mn1 0.00008 -0.00043 0.00279
Mn2 0.01559 -0.00134 0.01567
Mn3 0.00270 -0.00072 -0.00067
Mn4 -0.00159 -0.01896 0.00432
Ni1 -0.00024 -0.00089 -0.00114
Ni2 0.00030 0.00065 -0.00089
Ni3 -0.00062 -0.00023 -0.00199
Ni4 -0.00122 -0.00077 0.00016
Cu1 0.00013 -0.00184 -0.00076
Cu2 0.00055 0.00138 0.00112
Cu3 0.00133 0.00037 0.00270
Cu4 -0.02520 -0.00120 0.03307
Zn1 0.00117 -0.00042 -0.00069
Zn2 -0.00084 0.00239 0.00228
Zn3 0.00125 -0.00114 -0.00136
Zn4 0.00087 0.00049 -0.00108
Zn5 0.00153 0.00074 -0.00063
Zn6 -0.00096 0.00054 0.00145

Cl28 moved by 0.00432 0.00625 -0.01293
Cl1 -0.00006 0.00101 -0.00082
Cl2 0.00055 -0.00004 0.00074
Cl3 -0.00001 0.00053 -0.00098
Cl4 0.00363 -0.00099 0.00301
Cl5 0.00124 0.00212 -0.00400
Cl6 -0.00062 0.00002 0.00232
Cl7 0.00050 -0.00005 -0.00097
Cl8 -0.00004 -0.00057 0.00181
Cl9 -0.00429 0.00495 -0.00309
Cl10 -0.00002 -0.00087 0.00023
Cl11 -0.00218 -0.00147 -0.01848
Cl12 0.00001 -0.00104 0.00042
Cl13 -0.00112 0.00054 -0.00073
Cl14 -0.00076 -0.00198 0.00147
Cl15 0.00021 0.00115 -0.00025
Cl16 0.00664 -0.00071 0.00588
Cl17 0.00037 -0.00032 -0.00097
Cl18 -0.00043 -0.00034 0.00169
Cl19 -0.00014 0.00031 -0.00167
Cl20 0.00018 -0.00041 0.00088
Cl21 0.00031 0.00030 -0.00082
Cl22 -0.00006 -0.00124 0.00006
Cl23 -0.00035 0.00122 -0.00041
Cl24 -0.00021 -0.00092 0.00021
Cl25 0.00004 0.00079 -0.00052
Cl26 0.00147 -0.00389 0.00010
Cl27 0.00015 0.00096 -0.00346
Cl28 -0.01818 -0.03122 0.07185
Cl29 -0.00106 0.00178 -0.00187
Cl30 0.00003 -0.00306 0.00125
Cl31 0.00032 0.00019 -0.00143
Cl32 -0.00034 -0.00005 0.00117
Cl33 0.00744 0.01005 -0.00342
Cl34 -0.00016 -0.00073 0.00059
Cl35 -0.00138 0.00083 0.00137
Cl36 0.00068 -0.00101 0.00071
Mn1 -0.00123 0.00131 -0.00002
Mn2 -0.01443 -0.00001 -0.01841
Mn3 -0.00008 -0.00035 -0.00173
Mn4 0.00011 0.01955 -0.00196
Ni1 -0.00026 -0.00053 -0.00031
Ni2 -0.00098 0.00056 0.00059
Ni3 0.00064 0.00025 -0.00074
Ni4 -0.00015 -0.00024 0.00109
Cu1 0.00149 0.00053 -0.00099
Cu2 -0.00017 0.00008 0.00081
Cu3 -0.00056 -0.00018 -0.00130
Cu4 0.02210 0.00044 -0.03161
Zn1 0.00073 -0.00015 -0.00113
Zn2 -0.00057 0.00271 0.00176
Zn3 0.00048 -0.00093 -0.00116
Zn4 -0.00041 0.00039 0.00079
Zn5 0.00155 -0.00061 0.00173
Zn6 -0.00064 0.00131 0.00073

Cl29 moved by 0.01500 0.00000 -0.00001
Cl1 0.00001 0.00160 -0.00057
Cl2 0.00048 0.00019 0.00065
Cl3 0.00055 0.00056 -0.00096
Cl4 -0.00001 -0.00048 0.00182
Cl5 0.01624 0.00026 -0.00181
Cl6 -0.00070 -0.00003 0.00124
Cl7 0.00248 0.00430 0.00142
Cl8 -0.00009 -0.00066 0.00230
Cl9 0.00011 0.00059 -0.00188
Cl10 0.00124 -0.00026 0.00177
Cl11 -0.00001 0.00045 -0.00060
Cl12 0.00120 -0.00131 0.00047
Cl13 -0.00106 0.00071 -0.00056
Cl14 0.00038 -0.00163 0.00056
Cl15 0.00197 0.00626 0.00340
Cl16 -0.00035 0.00152 -0.00004
Cl17 0.01317 -0.00080 -0.00076
Cl18 -0.00062 -0.00033 0.00151
Cl19 0.00063 0.00027 -0.00193
Cl20 -0.00006 -0.00055 0.00109
Cl21 0.00016 0.00087 -0.00084
Cl22 -0.00681 -0.00136 -0.00285
Cl23 -0.00033 0.00136 -0.00037
Cl24 0.00535 -0.01045 0.00532
Cl25 0.00006 0.00069 -0.00063
Cl26 -0.00038 -0.00158 0.00049
Cl27 0.00170 -0.00388 -0.00422
Cl28 0.00045 -0.00117 0.00131
Cl29 -0.07675 0.00096 0.00155
Cl30 -0.00047 -0.00021 0.00203
Cl31 0.00338 -0.00534 -0.00542
Cl32 -0.00018 0.00005 0.00136
Cl33 0.00129 -0.00031 -0.00163
Cl34 -0.00052 -0.00101 0.00108
Cl35 0.00005 0.00133 -0.00088
Cl36 0.00581 0.00956 -0.00338
Mn1 -0.00028 -0.00066 0.00132
Mn2 0.00022 -0.00055 -0.00175
Mn3 0.00114 -0.00076 -0.00106
Mn4 -0.00041 0.00206 0.00130
Ni1 -0.00113 -0.00138 -0.00150
Ni2 -0.00397 0.00047 0.00080
Ni3 0.00166 0.00025 -0.00153
Ni4 0.01678 -0.00253 0.01047
Cu1 0.00087 -0.00074 -0.00101
Cu2 -0.00225 -0.00095 0.00018
Cu3 -0.00014 -0.00024 0.00075
Cu4 -0.00028 -0.00046 -0.00009
Zn1 0.00090 0.00005 -0.00093
Zn2 -0.00379 0.00414 0.00290
Zn3 0.00089 -0.00128 -0.00107
Zn4 -0.00093 0.00064 0.00078
Zn5 0.01763 -0.00026 -0.01065
Zn6 0.00469 0.00203 0.00105

Cl29 moved by -0.01500 0.00000 0.00001
Cl1 -0.00043 0.00094 -0.00080
Cl2 -0.00029 -0.00046 0.00047
Cl3 -0.00083 0.00061 -0.00057
Cl4 -0.00027 -0.00045 0.00149
Cl5 -0.01654 0.00026 -0.00246
Cl6 -0.00064 0.00002 0.00097
Cl7 -0.00189 -0.00453 -0.00390
Cl8 0.00043 -0.00050 0.00170
Cl9 0.00059 0.00079 -0.00211
Cl10 -0.00121 -0.00152 -0.00091
Cl11 -0.00002 0.00049 -0.00073
Cl12 -0.00149 -0.00123 0.00095
Cl13 -0.00081 0.00082 -0.00091
Cl14 -0.00042 -0.00104 0.00097
Cl15 -0.00133 -0.00386 -0.00380
Cl16 -0.00195 -0.00162 0.00273
Cl17 -0.01287 0.00010 -0.00130
Cl18 -0.00067 -0.00036 0.00177
Cl19 -0.00114 0.00008 -0.00201
Cl20 0.00023 -0.00046 0.00163
Cl21 -0.00040 0.00031 -0.00097
Cl22 0.00688 -0.00116 0.00360
Cl23 -0.00031 0.00141 -0.00073
Cl24 -0.00503 0.00857 -0.00466
Cl25 -0.00021 0.00115 0.00004
Cl26 0.00101 -0.00132 0.00036
Cl27 -0.00160 0.00541 0.00251
Cl28 -0.00019 0.00092 -0.00009
Cl29 0.07664 -0.00017 -0.00064
Cl30 -0.00006 -0.00024 0.00182
Cl31 -0.00222 0.00547 0.00175
Cl32 -0.00066 -0.00019 0.00141
Cl33 0.00086 0.00017 -0.00130
Cl34 -0.00015 -0.00074 0.00099
Cl35 -0.00003 0.00137 -0.00051
Cl36 -0.00506 -0.01149 0.00507
Mn1 -0.00089 0.00155 0.00148
Mn2 0.00057 -0.00096 -0.00102
Mn3 0.00146 -0.00030 -0.00136
Mn4 -0.00114 -0.00117 0.00132
Ni1 0.00062 -0.00003 0.00004
Ni2 0.00331 0.00073 -0.00104
Ni3 -0.00166 -0.00025 -0.00120
Ni4 -0.01948 0.00147 -0.01063
Cu1 0.00076 -0.00058 -0.00075
Cu2 0.00264 0.00240 0.00176
Cu3 0.00093 0.00044 0.00065
Cu4 -0.00093 -0.00064 -0.00027
Zn1 0.00099 -0.00063 -0.00091
Zn2 0.00237 0.00096 0.00115
Zn3 0.00085 -0.00076 -0.00146
Zn4 0.00141 0.00024 -0.00108
Zn5 -0.01340 0.00027 0.01036
Zn6 -0.00631 -0.00025 0.00112

Cl29 moved by -0.00478 0.01422 -0.00003
Cl1 -0.00003 0.00161 -0.00056
Cl2 0.00024 0.00023 0.00059
Cl3 -0.00041 0.00055 -0.00067
Cl4 -0.00016 -0.00020 0.00163
Cl5 -0.00778 -0.00134 -0.00243
Cl6 -0.00071 0.00006 0.00118
Cl7 0.00530 0.00372 0.00216
Cl8 0.00034 -0.00039 0.00241
Cl9 0.00036 0.00122 -0.00178
Cl10 0.00023 -0.00246 0.00028
Cl11 -0.00009 0.00051 -0.00076
Cl12 -0.00045 -0.00199 0.00087
Cl13 -0.00089 0.00125 -0.00060
Cl14 -0.00046 -0.00050 0.00092
Cl15 0.00424 0.00406 0.00376
Cl16 0.00009 0.00155 -0.00019
Cl17 -0.00303 -0.00191 -0.00143
Cl18 -0.00065 -0.00037 0.00180
Cl19 -0.00026 0.00008 -0.00201
Cl20 0.00005 -0.00023 0.00203
Cl21 0.00002 0.00103 -0.00070
Cl22 0.00268 -0.00333 0.00457
Cl23 -0.00029 0.00144 -0.00069
Cl24 -0.01380 0.00923 -0.01050
Cl25 -0.00042 0.00162 0.00011
Cl26 0.00050 -0.00133 0.00047
Cl27 -0.00418 0.00746 0.00480
Cl28 -0.00075 0.00176 -0.00065
Cl29 0.02489 -0.07282 0.00628
Cl30 -0.00018 -0.00020 0.00199
Cl31 -0.00731 0.00819 0.00496
Cl32 -0.00037 -0.00007 0.00160
Cl33 0.00078 0.00060 -0.00116
Cl34 -0.00043 -0.00143 0.00098
Cl35 0.00002 0.00140 -0.00075
Cl36 0.00947 0.00259 -0.00505
Mn1 -0.00075 -0.00096 0.00106
Mn2 0.00086 -0.00105 -0.00099
Mn3 0.00088 -0.00051 -0.00091
Mn4 -0.00084 -0.00249 0.00102
Ni1 -0.00127 -0.00036 -0.00180
Ni2 0.00095 0.00148 -0.00069
Ni3 -0.00078 -0.00109 -0.00341
Ni4 -0.01136 0.00963 -0.00567
Cu1 0.00080 -0.00082 -0.00101
Cu2 -0.00097 0.00219 0.00056
Cu3 0.00062 -0.00052 0.00038
Cu4 -0.00070 -0.00085 0.00032
Zn1 0.00108 -0.00092 -0.00111
Zn2 0.00238 0.00294 0.00137
Zn3 0.00074 -0.00101 -0.00149
Zn4 0.00217 0.00040 -0.00198
Zn5 0.00154 0.00487 0.00037
Zn6 -0.00194 0.02751 0.00053

Cl29 moved by 0.00478 -0.01422 0.00003
Cl1 -0.00039 0.00094 -0.00081
Cl2 -0.00006 -0.00050 0.00053
Cl3 0.00013 0.00062 -0.00085
Cl4 -0.00012 -0.00073 0.00167
Cl5 0.00703 0.00189 -0.00187
Cl6 -0.00063 -0.00007 0.00104
Cl7 -0.00464 -0.00398 -0.00461
Cl8 0.00000 -0.00075 0.00160
Cl9 0.00035 0.00015 -0.00221
Cl10 -0.00020 0.00068 0.00062
Cl11 0.00006 0.00042 -0.00056
Cl12 0.00015 -0.00056 0.00056
Cl13 -0.00099 0.00029 -0.00088
Cl14 0.00041 -0.00216 0.00062
Cl15 -0.00366 -0.00161 -0.00418
Cl16 -0.00241 -0.00163 0.00288
Cl17 0.00374 0.00117 -0.00062
Cl18 -0.00064 -0.00032 0.00148
Cl19 -0.00025 0.00027 -0.00193
Cl20 0.00011 -0.00078 0.00069
Cl21 -0.00025 0.00014 -0.00111
Cl22 -0.00261 0.00083 -0.00380
Cl23 -0.00036 0.00132 -0.00041
Cl24 0.01374 -0.01096 0.01088
Cl25 0.00028 0.00021 -0.00071
Cl26 0.00014 -0.00162 0.00036
Cl27 0.00439 -0.00604 -0.00663
Cl28 0.00105 -0.00206 0.00191
Cl29 -0.02504 0.07050 -0.00787
Cl30 -0.00035 -0.00025 0.00187
Cl31 0.00825 -0.00793 -0.00845
Cl32 -0.00047 -0.00005 0.00118
Cl33 0.00136 -0.00073 -0.00178
Cl34 -0.00020 -0.00031 0.00109
Cl35 0.00000 0.00129 -0.00064
Cl36 -0.00860 -0.00468 0.00671
Mn1 -0.00041 0.00185 0.00174
Mn2 -0.00007 -0.00046 -0.00177
Mn3 0.00172 -0.00055 -0.00149
Mn4 -0.00072 0.00336 0.00161
Ni1 0.00077 -0.00106 0.00034
Ni2 -0.00163 -0.00027 0.00038
Ni3 0.00079 0.00108 0.00068
Ni4 0.00992 -0.01068 0.00688
Cu1 0.00081 -0.00050 -0.00075
Cu2 0.00137 -0.00072 0.00138
Cu3 0.00017 0.00071 0.00102
Cu4 -0.00051 -0.00024 -0.00069
Zn1 0.00081 0.00034 -0.00073
Zn2 -0.00377 0.00219 0.00268
Zn3 0.00100 -0.00104 -0.00105
Zn4 -0.00171 0.00047 0.00169
Zn5 0.00167 -0.00465 0.00061
Zn6 0.00048 -0.02282 0.00171

Cl29 moved by -0.00432 -0.00625 0.01293
Cl1 -0.00031 0.00123 -0.00040
Cl2 0.00001 -0.00028 0.00029
Cl3 -0.00028 0.00058 -0.00083
Cl4 -0.00014 -0.00046 0.00165
Cl5 -0.00502 0.00089 -0.00392
Cl6 -0.00050 0.00004 0.00117
Cl7 0.00109 0.00054 -0.00221
Cl8 0.00058 -0.00011 0.00206
Cl9 0.00065 0.00067 -0.00185
Cl10 0.00061 -0.00021 -0.00057
Cl11 0.00011 0.00048 -0.00043
Cl12 -0.00058 -0.00094 0.00060
Cl13 -0.00071 0.00090 -0.00061
Cl14 -0.00017 -0.00147 0.00036
Cl15 -0.00006 0.00135 -0.00189
Cl16 -0.00315 -0.00317 0.00399
Cl17 -0.00392 0.00025 -0.00298
Cl18 -0.00080 -0.00029 0.00188
Cl19 -0.00068 0.00017 -0.00207
Cl20 -0.00011 -0.00017 0.00149
Cl21 -0.00037 0.00037 -0.00053
Cl22 0.00381 0.00195 0.02031
Cl23 -0.00028 0.00125 -0.00029
Cl24 0.00800 -0.00738 0.00363
Cl25 -0.00018 0.00091 -0.00011
Cl26 0.00062 -0.00128 -0.00003
Cl27 -0.00078 0.00327 -0.00045
Cl28 0.00088 -0.00142 0.00158
Cl29 0.02211 0.03808 -0.07823
Cl30 -0.00002 -0.00016 0.00370
Cl31 -0.00174 0.00414 -0.00102
Cl32 -0.00053 0.00004 0.00156
Cl33 0.00075 -0.00007 -0.00133
Cl34 -0.00013 -0.00063 0.00051
Cl35 -0.00019 0.00131 -0.00028
Cl36 -0.00980 -0.01331 0.00558
Mn1 -0.00080 0.00027 0.00159
Mn2 -0.00021 -0.00090 -0.00193
Mn3 0.00200 -0.00039 -0.00208
Mn4 -0.00091 -0.00013 0.00160
Ni1 -0.00008 -0.00094 -0.00033
Ni2 0.00048 0.00039 0.00079
Ni3 -0.00041 -0.00219 -0.00085
Ni4 0.00871 -0.00425 0.02196
Cu1 0.00017 -0.00098 -0.00137
Cu2 0.00128 0.00070 0.00320
Cu3 0.00079 0.00067 0.00088
Cu4 -0.00064 -0.00027 -0.00123
Zn1 0.00091 -0.00043 -0.00139
Zn2 -0.00001 0.00177 0.00397
Zn3 0.00134 -0.00097 -0.00200
Zn4 0.00064 0.00031 -0.00019
Zn5 -0.01926 -0.00039 0.02213
Zn6 -0.00279 -0.01934 0.00494

Cl29 moved by 0.00432 0.00625 -0.01293
Cl1 -0.00010 0.00132 -0.00097
Cl2 0.00018 0.00001 0.00083
Cl3 0.00000 0.00059 -0.00069
Cl4 -0.00014 -0.00047 0.00165
Cl5 0.00421 -0.00037 -0.00038
Cl6 -0.00083 -0.00005 0.00105
Cl7 -0.00053 -0.00085 -0.00031
Cl8 -0.00025 -0.00104 0.00195
Cl9 0.00005 0.00071 -0.00215
Cl10 -0.00060 -0.00156 0.00148
Cl11 -0.00014 0.00045 -0.00089
Cl12 0.00028 -0.00161 0.00083
Cl13 -0.00116 0.00064 -0.00086
Cl14 0.00013 -0.00120 0.00117
Cl15 0.00072 0.00115 0.00153
Cl16 0.00077 0.00296 -0.00122
Cl17 0.00462 -0.00095 0.00091
Cl18 -0.00049 -0.00039 0.00140
Cl19 0.00017 0.00016 -0.00187
Cl20 0.00029 -0.00084 0.00124
Cl21 0.00013 0.00080 -0.00128
Cl22 -0.00385 -0.00459 -0.02025
Cl23 -0.00037 0.00151 -0.00081
Cl24 -0.00780 0.00545 -0.00293
Cl25 0.00003 0.00094 -0.00048
Cl26 0.00002 -0.00163 0.00087
Cl27 0.00087 -0.00167 -0.00121
Cl28 -0.00060 0.00114 -0.00034
Cl29 -0.02343 -0.03753 0.07809
Cl30 -0.00050 -0.00029 0.00023
Cl31 0.00291 -0.00407 -0.00272
Cl32 -0.00031 -0.00017 0.00122
Cl33 0.00140 -0.00007 -0.00160
Cl34 -0.00053 -0.00112 0.00158
Cl35 0.00021 0.00139 -0.00110
Cl36 0.01081 0.01156 -0.00394
Mn1 -0.00037 0.00062 0.00121
Mn2 0.00099 -0.00061 -0.00084
Mn3 0.00061 -0.00068 -0.00034
Mn4 -0.00064 0.00102 0.00103
Ni1 -0.00041 -0.00048 -0.00114
Ni2 -0.00113 0.00082 -0.00109
Ni3 0.00040 0.00220 -0.00191
Ni4 -0.01049 0.00310 -0.02092
Cu1 0.00142 -0.00034 -0.00040
Cu2 -0.00089 0.00079 -0.00127
Cu3 -0.00001 -0.00045 0.00053
Cu4 -0.00059 -0.00082 0.00085
Zn1 0.00098 -0.00015 -0.00045
Zn2 -0.00141 0.00335 0.00010
Zn3 0.00041 -0.00108 -0.00055
Zn4 -0.00015 0.00056 -0.00013
Zn5 0.02396 0.00018 -0.02222
Zn6 0.00113 0.02165 -0.00248

Cl30 moved by 0.01500 0.00000 -0.00001
Cl1 -0.01172 0.00151 -0.00169
Cl2 0.00036 0.00008 0.00065
Cl3 -0.00044 0.00083 -0.00119
Cl4 0.00058 -0.00053 0.00162
Cl5 -0.00040 0.00030 -0.00235
Cl6 0.02073 -0.00293 -0.00141
Cl7 0.00116 0.00100 -0.00243
Cl8 0.00155 0.00422 0.00513
Cl9 0.00043 0.00039 -0.00211
Cl10 -0.00021 -0.00093 0.00048
Cl11 0.00132 -0.00599 0.00108
Cl12 -0.00014 -0.00134 0.00075
Cl13 -0.00177 0.00146 -0.00046
Cl14 -0.00010 -0.00142 0.00104
Cl15 0.00016 0.00138 0.00006
Cl16 0.00032 0.00318 0.00337
Cl17 0.00037 -0.00037 -0.00089
Cl18 0.01236 0.00085 0.00235
Cl19 0.00003 0.00025 -0.00189
Cl20 0.00098 -0.00020 0.00132
Cl21 0.00024 0.00099 -0.00073
Cl22 0.00025 -0.00092 0.00042
Cl23 0.00093 0.00103 -0.00062
Cl24 0.00012 -0.00100 0.00054
Cl25 -0.00064 0.00098 -0.00037
Cl26 0.00024 -0.00158 0.00036
Cl27 0.00030 0.00102 -0.00082
Cl28 0.00071 -0.00241 -0.00063
Cl29 -0.00030 0.00037 -0.00066
Cl30 -0.08947 -0.00160 -0.00596
Cl31 0.00152 -0.00147 -0.00044
Cl32 0.00303 -0.00774 -0.00456
Cl33 0.00097 0.00008 -0.00121
Cl34 0.00000 -0.00119 0.00045
Cl35 0.00422 0.01218 -0.00428
Cl36 0.00028 -0.00114 0.00073
Mn1 -0.00083 0.00014 0.00127
Mn2 -0.00079 0.00173 -0.00083
Mn3 -0.00091 -0.00233 -0.00223
Mn4 -0.00044 0.00149 0.00121
Ni1 0.00171 -0.00151 -0.00038
Ni2 -0.00040 0.00075 0.00002
Ni3 -0.00056 -0.00075 -0.00176
Ni4 -0.00065 -0.00068 0.00051
Cu1 0.03641 -0.00055 0.02391
Cu2 -0.00001 0.00072 0.00112
Cu3 0.00031 -0.00066 0.00040
Cu4 0.00258 -0.00066 -0.00045
Zn1 -0.00386 -0.00035 -0.00060
Zn2 -0.00122 0.00265 0.00163
Zn3 0.02086 -0.00044 -0.01255
Zn4 -0.00148 0.00021 0.00128
Zn5 0.00156 -0.00015 0.00083
Zn6 -0.00027 0.00107 0.00096

Cl30 moved by -0.01500 0.00000 0.00001
Cl1 0.01131 0.00102 0.00016
Cl2 -0.00016 -0.00034 0.00046
Cl3 0.00016 0.00034 -0.00033
Cl4 -0.00086 -0.00039 0.00168
Cl5 -0.00036 0.00024 -0.00194
Cl6 -0.02153 0.00290 0.00368
Cl7 -0.00055 -0.00125 -0.00008
Cl8 -0.00124 -0.00540 -0.00114
Cl9 0.00027 0.00099 -0.00188
Cl10 0.00022 -0.00086 0.00041
Cl11 -0.00138 0.00696 -0.00240
Cl12 -0.00015 -0.00121 0.00067
Cl13 0.00003 0.00009 -0.00086
Cl14 0.00006 -0.00125 0.00050
Cl15 0.00048 0.00108 -0.00043
Cl16 -0.00261 -0.00330 -0.00073
Cl17 0.00031 -0.00034 -0.00114
Cl18 -0.01401 -0.00158 0.00089
Cl19 -0.00055 0.00010 -0.00205
Cl20 -0.00081 -0.00081 0.00141
Cl21 -0.00047 0.00019 -0.00108
Cl22 -0.00018 -0.00162 0.00017
Cl23 -0.00159 0.00172 -0.00048
Cl24 0.00017 -0.00098 0.00017
Cl25 0.00054 0.00086 -0.00024
Cl26 0.00040 -0.00132 0.00049
Cl27 -0.00020 0.00058 -0.00086
Cl28 -0.00048 0.00217 0.00184
Cl29 0.00011 0.00032 -0.00110
Cl30 0.08822 0.00118 0.00610
Cl31 -0.00040 0.00158 -0.00328
Cl32 -0.00388 0.00774 0.00741
Cl33 0.00117 -0.00021 -0.00172
Cl34 -0.00063 -0.00056 0.00162
Cl35 -0.00418 -0.00964 0.00294
Cl36 0.00048 -0.00094 0.00102
Mn1 -0.00034 0.00075 0.00152
Mn2 0.00162 -0.00324 -0.00194
Mn3 0.00349 0.00130 -0.00017
Mn4 -0.00111 -0.00063 0.00140
Ni1 -0.00224 0.00012 -0.00108
Ni2 -0.00026 0.00046 -0.00033
Ni3 0.00057 0.00072 -0.00098
Ni4 -0.00074 -0.00033 0.00073
Cu1 -0.03288 -0.00076 -0.02358
Cu2 0.00039 0.00075 0.00081
Cu3 0.00047 0.00085 0.00100
Cu4 -0.00383 -0.00044 0.00008
Zn1 0.00575 -0.00022 -0.00126
Zn2 -0.00017 0.00247 0.00243
Zn3 -0.02060 -0.00161 0.01160
Zn4 0.00195 0.00067 -0.00160
Zn5 0.00152 0.00030 0.00025
Zn6 -0.00135 0.00081 0.00123

Cl30 moved by -0.00478 0.01422 -0.00003
Cl1 0.00272 -0.00117 0.00110
Cl2 0.00022 0.00010 0.00072
Cl3 -0.00008 0.00070 -0.00013
Cl4 -0.00040 -0.00047 0.00171
Cl5 -0.00043 0.00026 -0.00200
Cl6 -0.00694 -0.00096 0.00108
Cl7 0.00120 0.00063 -0.00219
Cl8 0.00339 0.00299 0.00544
Cl9 0.00001 0.00124 -0.00198
Cl10 0.00003 -0.00046 0.00061
Cl11 -0.00633 0.01046 -0.00580
Cl12 -0.00012 -0.00120 0.00073
Cl13 -0.00046 -0.00121 -0.00082
Cl14 -0.00002 -0.00087 0.00088
Cl15 0.00042 0.00134 0.00011
Cl16 0.00196 0.00260 0.00384
Cl17 0.00034 -0.00032 -0.00097
Cl18 -0.00491 -0.00194 0.00138
Cl19 -0.00027 0.00028 -0.00196
Cl20 -0.00024 -0.00067 0.00139
Cl21 0.00000 0.00087 -0.00083
Cl22 0.00023 -0.00094 0.00043
Cl23 -0.00045 0.00090 -0.00059
Cl24 0.00019 -0.00091 0.00029
Cl25 0.00000 0.00016 -0.00035
Cl26 0.00013 -0.00102 0.00063
Cl27 0.00008 0.00069 -0.00068
Cl28 -0.00434 0.00506 0.00474
Cl29 -0.00001 0.00036 -0.00087
Cl30 0.02678 -0.04347 0.00871
Cl31 -0.00093 0.00178 -0.00345
Cl32 -0.00672 0.00848 0.00894
Cl33 0.00125 0.00057 -0.00132
Cl34 -0.00072 -0.00012 0.00154
Cl35 0.00800 0.00555 -0.00638
Cl36 0.00029 -0.00091 0.00085
Mn1 -0.00047 -0.00002 0.00123
Mn2 0.00276 -0.00065 -0.00185
Mn3 -0.00007 0.00050 -0.00187
Mn4 -0.00073 -0.00171 0.00115
Ni1 -0.00106 -0.00118 -0.00272
Ni2 -0.00022 0.00019 -0.00037
Ni3 -0.00096 0.00043 -0.00242
Ni4 -0.00074 -0.00065 0.00050
Cu1 -0.01289 0.00577 -0.01034
Cu2 0.00002 0.00084 0.00112
Cu3 0.00020 -0.00045 0.00046
Cu4 -0.00202 0.00206 -0.00075
Zn1 0.00198 0.00043 -0.00104
Zn2 -0.00036 0.00232 0.00232
Zn3 -0.00213 0.00236 0.00019
Zn4 0.00228 0.00070 -0.00212
Zn5 0.00150 0.00006 0.00033
Zn6 -0.00097 0.00061 0.00140

Cl30 moved by 0.00478 -0.01422 0.00003
Cl1 -0.00314 0.00369 -0.00266
Cl2 -0.00002 -0.00036 0.00040
Cl3 -0.00019 0.00048 -0.00138
Cl4 0.00013 -0.00045 0.00159
Cl5 -0.00033 0.00029 -0.00229
Cl6 0.00558 0.00100 0.00117
Cl7 -0.00058 -0.00091 -0.00031
Cl8 -0.00300 -0.00415 -0.00139
Cl9 0.00069 0.00013 -0.00201
Cl10 -0.00001 -0.00133 0.00028
Cl11 0.00646 -0.00980 0.00466
Cl12 -0.00017 -0.00134 0.00069
Cl13 -0.00138 0.00275 -0.00061
Cl14 -0.00002 -0.00180 0.00065
Cl15 0.00022 0.00111 -0.00049
Cl16 -0.00426 -0.00269 -0.00119
Cl17 0.00035 -0.00038 -0.00106
Cl18 0.00362 0.00124 0.00191
Cl19 -0.00024 0.00006 -0.00198
Cl20 0.00040 -0.00036 0.00133
Cl21 -0.00023 0.00031 -0.00098
Cl22 -0.00016 -0.00160 0.00016
Cl23 -0.00021 0.00187 -0.00052
Cl24 0.00010 -0.00107 0.00042
Cl25 -0.00015 0.00168 -0.00024
Cl26 0.00051 -0.00189 0.00022
Cl27 0.00002 0.00090 -0.00100
Cl28 0.00475 -0.00546 -0.00369
Cl29 -0.00018 0.00033 -0.00091
Cl30 -0.02722 0.04391 -0.00494
Cl31 0.00201 -0.00166 -0.00030
Cl32 0.00573 -0.00845 -0.00598
Cl33 0.00089 -0.00069 -0.00161
Cl34 0.00009 -0.00163 0.00053
Cl35 -0.00816 -0.00285 0.00514
Cl36 0.00047 -0.00117 0.00090
Mn1 -0.00071 0.00090 0.00156
Mn2 -0.00198 -0.00088 -0.00092
Mn3 0.00266 -0.00156 -0.00052
Mn4 -0.00081 0.00261 0.00146
Ni1 0.00054 -0.00020 0.00126
Ni2 -0.00045 0.00101 0.00006
Ni3 0.00096 -0.00041 -0.00032
Ni4 -0.00064 -0.00036 0.00074
Cu1 0.01449 -0.00693 0.00849
Cu2 0.00036 0.00063 0.00082
Cu3 0.00059 0.00063 0.00094
Cu4 0.00076 -0.00392 0.00036
Zn1 -0.00008 -0.00100 -0.00078
Zn2 -0.00104 0.00279 0.00172
Zn3 0.00383 -0.00455 -0.00271
Zn4 -0.00180 0.00019 0.00180
Zn5 0.00158 0.00009 0.00075
Zn6 -0.00064 0.00126 0.00079

Cl30 moved by -0.00432 -0.00625 0.01293
Cl1 0.00433 0.00452 0.02222
Cl2 -0.00004 -0.00041 0.00078
Cl3 -0.00026 0.00075 -0.00061
Cl4 -0.00030 -0.00057 0.00155
Cl5 -0.00048 0.00036 -0.00196
Cl6 -0.00500 0.00049 -0.00235
Cl7 -0.00156 -0.00203 0.00082
Cl8 0.00006 -0.00064 0.00057
Cl9 0.00033 0.00054 -0.00228
Cl10 0.00017 -0.00079 0.00057
Cl11 0.00388 -0.00557 0.00098
Cl12 -0.00016 -0.00122 0.00083
Cl13 -0.00058 0.00152 -0.00260
Cl14 0.00021 -0.00151 0.00083
Cl15 0.00059 0.00155 -0.00018
Cl16 -0.00087 0.00069 0.00061
Cl17 0.00045 -0.00024 -0.00089
Cl18 -0.00395 -0.00022 0.00041
Cl19 -0.00031 0.00012 -0.00209
Cl20 -0.00014 -0.00062 0.00127
Cl21 -0.00020 0.00033 -0.00126
Cl22 -0.00008 -0.00138 0.00057
Cl23 -0.00073 0.00174 -0.00068
Cl24 0.00020 -0.00095 0.00059
Cl25 0.00050 0.00104 -0.00088
Cl26 0.00024 -0.00157 0.00054
Cl27 -0.00008 0.00084 -0.00073
Cl28 -0.00025 0.00149 0.00067
Cl29 0.00004 0.00041 0.00078
Cl30 0.02135 0.02379 -0.08625
Cl31 0.00194 -0.00136 -0.00048
Cl32 -0.00224 0.00448 0.00293
Cl33 0.00121 -0.00025 -0.00180
Cl34 -0.00046 -0.00083 0.00134
Cl35 -0.00794 -0.01181 0.00348
Cl36 0.00040 -0.00106 0.00119
Mn1 -0.00034 0.00119 0.00157
Mn2 0.00046 -0.00130 -0.00029
Mn3 0.00237 -0.00049 0.00071
Mn4 -0.00096 0.00046 0.00165
Ni1 -0.00084 -0.00239 -0.00043
Ni2 -0.00039 0.00040 -0.00057
Ni3 0.00035 0.00000 -0.00093
Ni4 -0.00111 -0.00083 0.00013
Cu1 0.01557 -0.00284 0.03180
Cu2 0.00083 0.00055 0.00032
Cu3 0.00023 -0.00001 0.00096
Cu4 -0.00183 -0.00792 0.00179
Zn1 0.00179 -0.00038 -0.00020
Zn2 -0.00125 0.00239 0.00147
Zn3 -0.02723 -0.00244 0.02404
Zn4 0.00086 0.00056 -0.00045
Zn5 0.00204 0.00005 -0.00020
Zn6 -0.00080 0.00137 0.00010

Cl30 moved by 0.00432 0.00625 -0.01293
Cl1 -0.00462 -0.00188 -0.02299
Cl2 0.00024 0.00016 0.00034
Cl3 -0.00003 0.00042 -0.00091
Cl4 0.00002 -0.00034 0.00176
Cl5 -0.00029 0.00018 -0.00234
Cl6 0.00360 -0.00052 0.00461
Cl7 0.00225 0.00185 -0.00340
Cl8 0.00025 -0.00058 0.00342
Cl9 0.00037 0.00085 -0.00171
Cl10 -0.00016 -0.00100 0.00032
Cl11 -0.00386 0.00644 -0.00230
Cl12 -0.00013 -0.00132 0.00058
Cl13 -0.00122 0.00002 0.00116
Cl14 -0.00025 -0.00115 0.00071
Cl15 0.00005 0.00090 -0.00020
Cl16 -0.00139 -0.00074 0.00208
Cl17 0.00024 -0.00047 -0.00115
Cl18 0.00272 -0.00046 0.00287
Cl19 -0.00020 0.00022 -0.00185
Cl20 0.00032 -0.00041 0.00146
Cl21 -0.00004 0.00086 -0.00054
Cl22 0.00014 -0.00116 0.00001
Cl23 0.00009 0.00103 -0.00042
Cl24 0.00009 -0.00103 0.00011
Cl25 -0.00060 0.00079 0.00026
Cl26 0.00040 -0.00133 0.00030
Cl27 0.00019 0.00074 -0.00095
Cl28 0.00048 -0.00172 0.00056
Cl29 -0.00024 0.00027 -0.00263
Cl30 -0.02053 -0.02429 0.08791
Cl31 -0.00085 0.00147 -0.00325
Cl32 0.00143 -0.00463 -0.00019
Cl33 0.00093 0.00012 -0.00113
Cl34 -0.00016 -0.00093 0.00072
Cl35 0.00776 0.01418 -0.00477
Cl36 0.00036 -0.00101 0.00055
Mn1 -0.00083 -0.00033 0.00121
Mn2 0.00035 -0.00021 -0.00248
Mn3 0.00022 -0.00060 -0.00311
Mn4 -0.00058 0.00040 0.00096
Ni1 0.00035 0.00099 -0.00101
Ni2 -0.00027 0.00081 0.00026
Ni3 -0.00036 0.00002 -0.00181
Ni4 -0.00025 -0.00018 0.00112
Cu1 -0.01335 0.00173 -0.03324
Cu2 -0.00046 0.00093 0.00162
Cu3 0.00055 0.00019 0.00043
Cu4 0.00062 0.00664 -0.00227
Zn1 0.00006 -0.00020 -0.00163
Zn2 -0.00015 0.00273 0.00259
Zn3 0.02693 0.00063 -0.02518
Zn4 -0.00041 0.00034 0.00015
Zn5 0.00103 0.00011 0.00130
Zn6 -0.00081 0.00049 0.00211

Cl31 moved by 0.01500 0.00000 -0.00001
Cl1 -0.00029 0.00129 -0.00058
Cl2 0.00133 0.00010 0.00063
Cl3 0.00017 0.00100 -0.00059
Cl4 0.00031 -0.00002 0.00183
Cl5 0.00036 0.00020 -0.00221
Cl6 -0.00046 0.00001 0.00111
Cl7 0.01438 0.00067 -0.00140
Cl8 0.00015 -0.00062 0.00213
Cl9 0.00160 0.00390 -0.00011
Cl10 -0.00013 -0.00090 0.00078
Cl11 -0.00021 0.00037 -0.00060
Cl12 -0.00065 -0.00117 0.00055
Cl13 -0.00087 0.00079 -0.00064
Cl14 0.00470 -0.01182 0.00450
Cl15 0.00009 0.00111 -0.00003
Cl16 -0.00111 -0.00042 0.00117
Cl17 0.00274 0.00570 0.00351
Cl18 0.00031 0.00120 0.00022
Cl19 0.01270 0.00007 -0.00146
Cl20 0.00007 -0.00049 0.00119
Cl21 0.00061 0.00059 -0.00091
Cl22 -0.00023 -0.00123 -0.00014
Cl23 -0.00002 0.00166 -0.00050
Cl24 -0.00680 -0.00102 0.00089
Cl25 -0.00008 0.00090 -0.00060
Cl26 0.00427 0.00904 -0.00354
Cl27 0.00019 0.00054 -0.00127
Cl28 -0.00029 -0.00022 0.00069
Cl29 0.00271 -0.00699 -0.00620
Cl30 0.00071 -0.00146 0.00329
Cl31 -0.06368 0.00143 -0.00016
Cl32 -0.00066 -0.00005 0.00137
Cl33 0.00304 -0.00385 -0.00376
Cl34 -0.00012 -0.00085 0.00101
Cl35 -0.00002 0.00114 -0.00083
Cl36 0.00004 -0.00104 0.00122
Mn1 -0.00341 -0.00145 0.00030
Mn2 0.00057 -0.00175 -0.00151
Mn3 0.00089 -0.00084 -0.00120
Mn4 0.00468 -0.00028 0.00123
Ni1 -0.00019 -0.00084 -0.00091
Ni2 -0.00148 0.00038 -0.00103
Ni3 0.00006 0.00025 -0.00133
Ni4 0.00137 -0.00045 0.00063
Cu1 0.00042 -0.00069 -0.00115
Cu2 -0.00254 0.00089 0.00087
Cu3 -0.00190 0.00138 0.00161
Cu4 -0.00015 0.00052 -0.00011
Zn1 0.00070 -0.00042 -0.00057
Zn2 0.01241 0.00227 0.00960
Zn3 0.00133 -0.00091 -0.00110
Zn4 0.00016 0.00022 0.00012
Zn5 0.00003 0.00016 0.00183
Zn6 0.01220 0.00201 -0.00782

Cl31 moved by -0.01500 0.00000 0.00001
Cl1 -0.00014 0.00126 -0.00078
Cl2 -0.00113 -0.00036 0.00049
Cl3 -0.00045 0.00018 -0.00093
Cl4 -0.00059 -0.00091 0.00147
Cl5 -0.00113 0.00033 -0.00209
Cl6 -0.00088 -0.00002 0.00110
Cl7 -0.01340 -0.00092 -0.00108
Cl8 0.00018 -0.00055 0.00188
Cl9 -0.00092 -0.00249 -0.00388
Cl10 0.00015 -0.00088 0.00011
Cl11 0.00018 0.00056 -0.00073
Cl12 0.00040 -0.00137 0.00088
Cl13 -0.00100 0.00074 -0.00083
Cl14 -0.00473 0.00929 -0.00302
Cl15 0.00055 0.00135 -0.00034
Cl16 -0.00118 0.00035 0.00150
Cl17 -0.00206 -0.00648 -0.00559
Cl18 -0.00161 -0.00193 0.00308
Cl19 -0.01356 0.00028 -0.00247
Cl20 0.00011 -0.00053 0.00153
Cl21 -0.00084 0.00060 -0.00089
Cl22 0.00030 -0.00131 0.00073
Cl23 -0.00063 0.00110 -0.00059
Cl24 0.00710 -0.00093 -0.00006
Cl25 -0.00007 0.00094 0.00001
Cl26 -0.00366 -0.01182 0.00434
Cl27 -0.00010 0.00105 -0.00041
Cl28 0.00055 -0.00002 0.00051
Cl29 -0.00290 0.00758 0.00437
Cl30 -0.00122 0.00098 0.00060
Cl31 0.06495 -0.00124 -0.00099
Cl32 -0.00017 -0.00008 0.00138
Cl33 -0.00088 0.00377 0.00084
Cl34 -0.00050 -0.00091 0.00105
Cl35 0.00003 0.00156 -0.00055
Cl36 0.00067 -0.00103 0.00054
Mn1 0.00225 0.00231 0.00249
Mn2 0.00023 0.00025 -0.00124
Mn3 0.00170 -0.00023 -0.00120
Mn4 -0.00622 0.00104 0.00137
Ni1 -0.00031 -0.00058 -0.00055
Ni2 0.00082 0.00082 0.00072
Ni3 -0.00006 -0.00023 -0.00141
Ni4 -0.00275 -0.00058 0.00062
Cu1 0.00120 -0.00063 -0.00062
Cu2 0.00292 0.00059 0.00115
Cu3 0.00267 -0.00121 -0.00021
Cu4 -0.00107 -0.00161 -0.00025
Zn1 0.00119 -0.00015 -0.00127
Zn2 -0.01501 0.00276 -0.00691
Zn3 0.00040 -0.00116 -0.00143
Zn4 0.00030 0.00066 -0.00042
Zn5 0.00306 -0.00001 -0.00075
Zn6 -0.01277 -0.00016 0.00872

Cl31 moved by -0.00478 0.01422 -0.00003
Cl1 -0.00010 0.00135 -0.00073
Cl2 -0.00060 -0.00065 0.00047
Cl3 0.00005 0.00101 -0.00062
Cl4 0.00008 0.00004 0.00170
Cl5 -0.00075 0.00024 -0.00216
Cl6 -0.00068 0.00028 0.00127
Cl7 -0.00463 -0.00179 -0.00136
Cl8 0.00018 -0.00055 0.00213
Cl9 0.00382 0.00337 0.00057
Cl10 0.00012 -0.00072 0.00085
Cl11 0.00002 0.00092 -0.00040
Cl12 0.00013 -0.00183 0.00067
Cl13 -0.00106 0.00079 -0.00076
Cl14 -0.00972 0.00786 -0.00614
Cl15 0.00035 0.00176 0.00005
Cl16 -0.00139 0.00056 0.00136
Cl17 0.00382 0.00325 0.00259
Cl18 0.00052 0.00092 0.00034
Cl19 -0.00321 -0.00102 -0.00220
Cl20 0.00009 -0.00053 0.00147
Cl21 -0.00044 0.00069 -0.00090
Cl22 0.00009 -0.00108 0.00107
Cl23 -0.00012 0.00185 -0.00030
Cl24 0.00221 -0.00315 0.00317
Cl25 -0.00013 0.00103 -0.00039
Cl26 0.00738 0.00149 -0.00485
Cl27 -0.00027 0.00151 -0.00046
Cl28 0.00010 0.00161 0.00118
Cl29 -0.00602 0.00891 0.00657
Cl30 -0.00198 0.00138 0.00009
Cl31 0.02231 -0.06965 0.00460
Cl32 -0.00033 -0.00009 0.00144
Cl33 -0.00432 0.00483 0.00271
Cl34 -0.00025 -0.00084 0.00121
Cl35 -0.00017 0.00185 -0.00052
Cl36 0.00040 -0.00172 0.00068
Mn1 -0.00167 0.00159 0.00106
Mn2 -0.00009 -0.00211 -0.00199
Mn3 0.00145 -0.00144 -0.00150
Mn4 -0.00261 0.03025 0.00105
Ni1 -0.00028 -0.00092 -0.00089
Ni2 -0.00140 0.00090 -0.00126
Ni3 0.00009 -0.00047 -0.00160
Ni4 -0.00139 -0.00141 -0.00159
Cu1 0.00135 -0.00066 -0.00056
Cu2 0.00100 0.00128 0.00086
Cu3 0.00289 0.00004 0.00000
Cu4 -0.00033 -0.00217 -0.00073
Zn1 0.00062 -0.00026 -0.00060
Zn2 -0.00994 0.00715 -0.00417
Zn3 0.00081 -0.00143 -0.00072
Zn4 0.00015 0.00036 -0.00033
Zn5 0.00376 0.00007 -0.00151
Zn6 0.00008 0.00541 0.00008

Cl31 moved by 0.00478 -0.01422 0.00003
Cl1 -0.00033 0.00119 -0.00063
Cl2 0.00079 0.00038 0.00066
Cl3 -0.00033 0.00017 -0.00089
Cl4 -0.00036 -0.00096 0.00160
Cl5 -0.00001 0.00031 -0.00213
Cl6 -0.00065 -0.00030 0.00094
Cl7 0.00522 0.00152 -0.00113
Cl8 0.00015 -0.00061 0.00187
Cl9 -0.00308 -0.00197 -0.00453
Cl10 -0.00011 -0.00106 0.00005
Cl11 -0.00005 0.00002 -0.00093
Cl12 -0.00041 -0.00071 0.00075
Cl13 -0.00082 0.00074 -0.00071
Cl14 0.00947 -0.01034 0.00748
Cl15 0.00029 0.00071 -0.00042
Cl16 -0.00090 -0.00063 0.00131
Cl17 -0.00318 -0.00394 -0.00465
Cl18 -0.00183 -0.00162 0.00296
Cl19 0.00273 0.00135 -0.00175
Cl20 0.00008 -0.00049 0.00126
Cl21 0.00020 0.00048 -0.00091
Cl22 -0.00003 -0.00145 -0.00048
Cl23 -0.00053 0.00091 -0.00080
Cl24 -0.00193 0.00121 -0.00229
Cl25 -0.00002 0.00081 -0.00020
Cl26 -0.00667 -0.00443 0.00563
Cl27 0.00038 0.00007 -0.00123
Cl28 0.00016 -0.00185 0.00002
Cl29 0.00598 -0.00840 -0.00854
Cl30 0.00152 -0.00187 0.00384
Cl31 -0.02118 0.06715 -0.00826
Cl32 -0.00050 -0.00004 0.00134
Cl33 0.00634 -0.00485 -0.00555
Cl34 -0.00038 -0.00091 0.00085
Cl35 0.00018 0.00085 -0.00087
Cl36 0.00036 -0.00036 0.00106
Mn1 0.00051 -0.00071 0.00174
Mn2 0.00088 0.00060 -0.00077
Mn3 0.00114 0.00038 -0.00090
Mn4 0.00112 -0.02682 0.00168
Ni1 -0.00022 -0.00051 -0.00057
Ni2 0.00073 0.00030 0.00094
Ni3 -0.00009 0.00048 -0.00114
Ni4 0.00003 0.00036 0.00283
Cu1 0.00026 -0.00065 -0.00120
Cu2 -0.00062 0.00019 0.00107
Cu3 -0.00210 0.00017 0.00140
Cu4 -0.00089 0.00107 0.00037
Zn1 0.00127 -0.00031 -0.00124
Zn2 0.00849 -0.00215 0.00818
Zn3 0.00094 -0.00062 -0.00182
Zn4 0.00032 0.00052 0.00002
Zn5 -0.00069 0.00008 0.00261
Zn6 -0.00163 -0.00348 0.00210

Cl31 moved by -0.00432 -0.00625 0.01293
Cl1 -0.00023 0.00129 -0.00044
Cl2 -0.00019 0.00003 0.00035
Cl3 -0.00021 0.00048 -0.00029
Cl4 -0.00031 -0.00080 0.00122
Cl5 -0.00060 0.00023 -0.00219
Cl6 -0.00063 -0.00013 0.00104
Cl7 -0.00406 0.00001 -0.00254
Cl8 0.00029 -0.00049 0.00216
Cl9 0.00086 0.00150 -0.00279
Cl10 0.00041 -0.00044 0.00051
Cl11 0.00012 0.00034 -0.00063
Cl12 0.00009 -0.00119 0.00030
Cl13 -0.00075 0.00082 -0.00049
Cl14 0.00579 -0.00717 0.00229
Cl15 0.00050 0.00140 -0.00002
Cl16 -0.00116 -0.00015 0.00105
Cl17 0.00039 -0.00032 -0.00266
Cl18 -0.00284 -0.00325 0.00420
Cl19 -0.00394 0.00072 -0.00313
Cl20 -0.00005 -0.00041 0.00166
Cl21 -0.00039 0.00055 -0.00099
Cl22 -0.00022 -0.00091 0.00048
Cl23 -0.00058 0.00092 0.00004
Cl24 0.00235 0.00255 0.01923
Cl25 -0.00023 0.00078 0.00031
Cl26 -0.00780 -0.01395 0.00468
Cl27 -0.00006 0.00082 -0.00052
Cl28 0.00038 -0.00036 0.00015
Cl29 -0.00175 0.00472 0.00033
Cl30 0.00134 -0.00145 0.00349
Cl31 0.01822 0.03527 -0.07520
Cl32 -0.00037 -0.00008 0.00412
Cl33 -0.00094 0.00302 -0.00108
Cl34 -0.00048 -0.00079 0.00121
Cl35 -0.00011 0.00126 -0.00051
Cl36 0.00035 -0.00087 0.00027
Mn1 0.00088 0.00062 0.00382
Mn2 0.00021 -0.00085 -0.00115
Mn3 0.00166 0.00037 -0.00101
Mn4 -0.00212 -0.01887 0.00461
Ni1 -0.00088 -0.00118 -0.00144
Ni2 -0.00013 0.00057 0.00021
Ni3 -0.00004 -0.00032 -0.00192
Ni4 -0.00133 -0.00292 0.00104
Cu1 0.00012 -0.00098 -0.00152
Cu2 0.00098 0.00059 0.00204
Cu3 0.00062 -0.00052 0.00254
Cu4 -0.00084 -0.00078 0.00013
Zn1 0.00161 -0.00011 -0.00202
Zn2 0.01137 0.00152 0.01903
Zn3 0.00081 -0.00037 -0.00257
Zn4 0.00091 0.00053 -0.00121
Zn5 0.00226 0.00009 0.00029
Zn6 -0.01932 -0.00135 0.02352

Cl31 moved by 0.00432 0.00625 -0.01293
Cl1 -0.00019 0.00125 -0.00091
Cl2 0.00039 -0.00030 0.00077
Cl3 -0.00007 0.00070 -0.00121
Cl4 0.00003 -0.00013 0.00208
Cl5 -0.00017 0.00031 -0.00211
Cl6 -0.00070 0.00011 0.00117
Cl7 0.00465 -0.00030 0.00007
Cl8 0.00005 -0.00067 0.00184
Cl9 -0.00019 -0.00014 -0.00123
Cl10 -0.00039 -0.00134 0.00039
Cl11 -0.00015 0.00058 -0.00070
Cl12 -0.00038 -0.00135 0.00112
Cl13 -0.00112 0.00072 -0.00097
Cl14 -0.00588 0.00453 -0.00075
Cl15 0.00015 0.00106 -0.00035
Cl16 -0.00113 0.00007 0.00161
Cl17 0.00032 -0.00033 0.00066
Cl18 0.00147 0.00243 -0.00082
Cl19 0.00348 -0.00037 -0.00085
Cl20 0.00022 -0.00060 0.00107
Cl21 0.00016 0.00062 -0.00082
Cl22 0.00029 -0.00162 0.00012
Cl23 -0.00008 0.00183 -0.00114
Cl24 -0.00215 -0.00462 -0.01902
Cl25 0.00008 0.00106 -0.00090
Cl26 0.00864 0.01139 -0.00395
Cl27 0.00016 0.00077 -0.00116
Cl28 -0.00012 0.00011 0.00104
Cl29 0.00154 -0.00402 -0.00208
Cl30 -0.00182 0.00097 0.00041
Cl31 -0.01838 -0.03529 0.07316
Cl32 -0.00046 -0.00005 -0.00122
Cl33 0.00311 -0.00315 -0.00190
Cl34 -0.00015 -0.00096 0.00086
Cl35 0.00013 0.00143 -0.00088
Cl36 0.00037 -0.00120 0.00150
Mn1 -0.00205 0.00028 -0.00103
Mn2 0.00059 -0.00064 -0.00160
Mn3 0.00092 -0.00141 -0.00138
Mn4 0.00052 0.02004 -0.00176
Ni1 0.00035 -0.00024 -0.00003
Ni2 -0.00054 0.00062 -0.00054
Ni3 0.00004 0.00033 -0.00083
Ni4 -0.00005 0.00190 0.00017
Cu1 0.00148 -0.00034 -0.00026
Cu2 -0.00059 0.00088 -0.00010
Cu3 0.00015 0.00072 -0.00112
Cu4 -0.00038 -0.00030 -0.00048
Zn1 0.00030 -0.00047 0.00017
Zn2 -0.01317 0.00343 -0.01505
Zn3 0.00092 -0.00167 0.00002
Zn4 -0.00042 0.00034 0.00089
Zn5 0.00083 0.00005 0.00078
Zn6 0.01941 0.00299 -0.02272

Cl32 moved by 0.01500 0.00000 -0.00001
Cl1 0.00500 -0.00804 0.00392
Cl2 0.00014 -0.00011 0.00067
Cl3 -0.00644 0.00029 -0.00262
Cl4 0.00018 -0.00013 0.00173
Cl5 -0.00059 0.00030 -0.00254
Cl6 0.00021 0.00004 0.00106
Cl7 0.00036 -0.00014 -0.00142
Cl8 0.01302 -0.00069 0.00243
Cl9 0.00109 0.00201 -0.00303
Cl10 0.00141 0.00378 0.00373
Cl11 0.00005 0.00012 -0.00081
Cl12 -0.00039 -0.00141 0.00084
Cl13 0.00037 0.00087 -0.00075
Cl14 -0.00009 -0.00135 0.00084
Cl15 0.00139 0.00188 0.00114
Cl16 -0.00138 -0.00010 0.00145
Cl17 0.00014 -0.00033 -0.00073
Cl18 0.00164 0.00416 0.00470
Cl19 -0.00024 0.00016 -0.00183
Cl20 0.01390 0.00046 0.00187
Cl21 -0.00002 0.00063 -0.00086
Cl22 0.00079 -0.00114 0.00028
Cl23 0.00019 0.00186 -0.00032
Cl24 0.00039 -0.00060 0.00045
Cl25 0.00455 0.01203 -0.00485
Cl26 0.00033 -0.00146 0.00017
Cl27 0.00010 0.00067 -0.00078
Cl28 0.00022 -0.00037 0.00042
Cl29 0.00014 0.00048 -0.00087
Cl30 0.00319 -0.00568 -0.00168
Cl31 0.00032 0.00004 -0.00186
Cl32 -0.07436 0.00068 0.00044
Cl33 0.00176 -0.00096 -0.00052
Cl34 0.00239 -0.00767 -0.00387
Cl35 -0.00068 0.00128 -0.00053
Cl36 0.00051 -0.00128 0.00048
Mn1 -0.00073 0.00025 0.00169
Mn2 -0.00017 -0.00106 -0.00143
Mn3 0.00166 -0.00174 -0.00135
Mn4 -0.00044 0.00055 0.00150
Ni1 0.01863 -0.00241 0.01033
Ni2 0.00150 0.00074 -0.00012
Ni3 -0.00351 0.00023 -0.00097
Ni4 -0.00155 -0.00124 -0.00012
Cu1 -0.00165 0.00065 -0.00025
Cu2 0.00018 0.00097 0.00101
Cu3 0.00012 0.00013 0.00041
Cu4 -0.00014 0.00067 -0.00019
Zn1 -0.00207 -0.00238 -0.00191
Zn2 -0.00058 0.00249 0.00191
Zn3 0.00628 -0.00059 -0.00147
Zn4 0.01363 0.00173 -0.00884
Zn5 0.00011 0.00014 0.00170
Zn6 -0.00088 0.00061 0.00135

Cl32 moved by -0.01500 0.00000 0.00001
Cl1 -0.00544 0.01048 -0.00523
Cl2 0.00005 -0.00015 0.00045
Cl3 0.00614 0.00087 0.00096
Cl4 -0.00046 -0.00079 0.00157
Cl5 -0.00018 0.00023 -0.00176
Cl6 -0.00155 -0.00006 0.00115
Cl7 0.00024 -0.00014 -0.00107
Cl8 -0.01233 -0.00047 0.00161
Cl9 -0.00038 -0.00060 -0.00098
Cl10 -0.00141 -0.00552 -0.00282
Cl11 -0.00008 0.00082 -0.00052
Cl12 0.00010 -0.00113 0.00058
Cl13 -0.00225 0.00066 -0.00073
Cl14 0.00005 -0.00132 0.00070
Cl15 -0.00076 0.00058 -0.00149
Cl16 -0.00091 0.00003 0.00122
Cl17 0.00055 -0.00038 -0.00130
Cl18 -0.00290 -0.00490 -0.00144
Cl19 -0.00027 0.00018 -0.00211
Cl20 -0.01414 -0.00151 0.00084
Cl21 -0.00021 0.00055 -0.00095
Cl22 -0.00072 -0.00140 0.00032
Cl23 -0.00084 0.00091 -0.00078
Cl24 -0.00010 -0.00138 0.00026
Cl25 -0.00467 -0.01034 0.00430
Cl26 0.00031 -0.00144 0.00068
Cl27 0.00003 0.00091 -0.00091
Cl28 0.00003 0.00014 0.00079
Cl29 -0.00034 0.00021 -0.00090
Cl30 -0.00373 0.00516 0.00551
Cl31 0.00081 0.00002 -0.00181
Cl32 0.07326 -0.00081 -0.00029
Cl33 0.00037 0.00084 -0.00244
Cl34 -0.00302 0.00600 0.00599
Cl35 0.00069 0.00141 -0.00085
Cl36 0.00025 -0.00079 0.00127
Mn1 -0.00044 0.00063 0.00110
Mn2 0.00096 -0.00045 -0.00133
Mn3 0.00093 0.00067 -0.00106
Mn4 -0.00111 0.00033 0.00112
Ni1 -0.01777 0.00105 -0.01038
Ni2 -0.00216 0.00048 -0.00020
Ni3 0.00351 -0.00021 -0.00183
Ni4 0.00017 0.00022 0.00135
Cu1 0.00329 -0.00195 -0.00151
Cu2 0.00020 0.00051 0.00092
Cu3 0.00066 0.00006 0.00099
Cu4 -0.00107 -0.00177 -0.00018
Zn1 0.00394 0.00184 0.00008
Zn2 -0.00083 0.00263 0.00214
Zn3 -0.00455 -0.00136 -0.00104
Zn4 -0.01419 -0.00084 0.00981
Zn5 0.00297 0.00002 -0.00063
Zn6 -0.00072 0.00126 0.00084

Cl32 moved by -0.00478 0.01422 -0.00003
Cl1 -0.01296 0.01077 -0.01031
Cl2 0.00000 -0.00012 0.00048
Cl3 0.00184 -0.00141 0.00203
Cl4 0.00009 0.00005 0.00194
Cl5 -0.00035 0.00036 -0.00133
Cl6 -0.00109 0.00001 0.00101
Cl7 0.00027 -0.00013 -0.00112
Cl8 -0.00255 -0.00188 0.00168
Cl9 0.00140 0.00209 -0.00318
Cl10 0.00376 0.00187 0.00425
Cl11 -0.00019 0.00109 -0.00066
Cl12 -0.00007 -0.00076 0.00092
Cl13 -0.00162 0.00008 -0.00075
Cl14 0.00007 -0.00128 0.00068
Cl15 0.00063 -0.00027 -0.00029
Cl16 -0.00113 0.00043 0.00152
Cl17 0.00047 -0.00018 -0.00063
Cl18 0.00435 0.00370 0.00527
Cl19 -0.00027 0.00020 -0.00187
Cl20 -0.00491 -0.00267 0.00100
Cl21 -0.00013 0.00085 -0.00081
Cl22 -0.00039 -0.00141 0.00029
Cl23 -0.00012 0.00206 -0.00042
Cl24 0.00035 -0.00059 0.00043
Cl25 0.00930 0.00522 -0.00679
Cl26 0.00029 -0.00135 0.00029
Cl27 -0.00008 0.00005 -0.00095
Cl28 -0.00010 0.00048 0.00082
Cl29 -0.00006 0.00033 -0.00073
Cl30 -0.00858 0.00741 0.00843
Cl31 0.00066 0.00001 -0.00187
Cl32 0.02374 -0.07184 0.00780
Cl33 -0.00030 0.00124 -0.00300
Cl34 -0.00631 0.00760 0.00870
Cl35 0.00006 0.00154 -0.00059
Cl36 0.00007 -0.00037 0.00129
Mn1 -0.00085 0.00041 0.00168
Mn2 0.00050 -0.00178 -0.00170
Mn3 0.00120 -0.00203 -0.00157
Mn4 -0.00087 -0.00004 0.00200
Ni1 -0.01085 0.00904 -0.00721
Ni2 -0.00122 -0.00029 -0.00230
Ni3 0.00090 0.00084 -0.00159
Ni4 -0.00167 -0.00022 -0.00044
Cu1 0.00338 -0.00039 -0.00135
Cu2 0.00027 0.00035 0.00074
Cu3 0.00090 0.00003 0.00111
Cu4 -0.00062 -0.00249 -0.00046
Zn1 -0.00037 0.00123 -0.00137
Zn2 -0.00072 0.00235 0.00191
Zn3 -0.00031 0.02358 -0.00097
Zn4 0.00137 0.00509 -0.00141
Zn5 0.00370 0.00031 -0.00156
Zn6 -0.00087 0.00088 0.00097

Cl32 moved by 0.00478 -0.01422 0.00003
Cl1 0.01288 -0.00847 0.00924
Cl2 0.00019 -0.00015 0.00064
Cl3 -0.00212 0.00255 -0.00371
Cl4 -0.00037 -0.00097 0.00136
Cl5 -0.00041 0.00016 -0.00296
Cl6 -0.00024 -0.00002 0.00121
Cl7 0.00034 -0.00015 -0.00137
Cl8 0.00285 0.00075 0.00234
Cl9 -0.00068 -0.00070 -0.00083
Cl10 -0.00369 -0.00365 -0.00330
Cl11 0.00016 -0.00016 -0.00067
Cl12 -0.00022 -0.00179 0.00051
Cl13 -0.00025 0.00147 -0.00073
Cl14 -0.00011 -0.00139 0.00086
Cl15 0.00000 0.00272 -0.00008
Cl16 -0.00117 -0.00050 0.00115
Cl17 0.00021 -0.00054 -0.00140
Cl18 -0.00570 -0.00441 -0.00203
Cl19 -0.00024 0.00014 -0.00207
Cl20 0.00508 0.00165 0.00173
Cl21 -0.00010 0.00033 -0.00100
Cl22 0.00045 -0.00113 0.00031
Cl23 -0.00052 0.00071 -0.00068
Cl24 -0.00006 -0.00139 0.00028
Cl25 -0.00958 -0.00337 0.00629
Cl26 0.00035 -0.00155 0.00055
Cl27 0.00018 0.00152 -0.00073
Cl28 0.00035 -0.00072 0.00038
Cl29 -0.00013 0.00035 -0.00105
Cl30 0.00827 -0.00804 -0.00477
Cl31 0.00047 0.00006 -0.00183
Cl32 -0.02468 0.07475 -0.00507
Cl33 0.00239 -0.00134 0.00001
Cl34 0.00553 -0.00917 -0.00644
Cl35 -0.00004 0.00121 -0.00078
Cl36 0.00068 -0.00170 0.00046
Mn1 -0.00032 0.00047 0.00111
Mn2 0.00029 0.00027 -0.00106
Mn3 0.00139 0.00096 -0.00084
Mn4 -0.00068 0.00091 0.00062
Ni1 0.01040 -0.01041 0.00577
Ni2 0.00054 0.00153 0.00198
Ni3 -0.00089 -0.00082 -0.00115
Ni4 0.00029 -0.00078 0.00167
Cu1 -0.00177 -0.00094 -0.00041
Cu2 0.00012 0.00113 0.00119
Cu3 -0.00011 0.00016 0.00030
Cu4 -0.00058 0.00140 0.00009
Zn1 0.00224 -0.00181 -0.00047
Zn2 -0.00068 0.00277 0.00215
Zn3 0.00194 -0.02850 -0.00172
Zn4 -0.00093 -0.00426 0.00111
Zn5 -0.00059 -0.00014 0.00262
Zn6 -0.00074 0.00099 0.00123

Cl32 moved by -0.00432 -0.00625 0.01293
Cl1 0.00741 -0.00469 0.00242
Cl2 0.00029 -0.00014 0.00086
Cl3 0.00384 0.00361 0.01864
Cl4 -0.00032 -0.00071 0.00209
Cl5 -0.00066 0.00054 -0.00200
Cl6 -0.00094 0.00001 0.00108
Cl7 0.00015 -0.00007 -0.00102
Cl8 -0.00402 -0.00004 -0.00002
Cl9 -0.00128 -0.00172 -0.00018
Cl10 -0.00031 -0.00083 -0.00111
Cl11 -0.00007 0.00043 -0.00091
Cl12 -0.00005 -0.00113 0.00081
Cl13 -0.00129 0.00101 -0.00094
Cl14 0.00001 -0.00134 0.00101
Cl15 0.00100 0.00185 -0.00115
Cl16 -0.00103 -0.00010 0.00138
Cl17 0.00068 0.00007 -0.00093
Cl18 0.00019 0.00061 0.00056
Cl19 -0.00013 0.00024 -0.00184
Cl20 -0.00417 -0.00019 -0.00030
Cl21 -0.00008 0.00054 -0.00094
Cl22 -0.00014 -0.00130 0.00021
Cl23 -0.00054 0.00097 -0.00113
Cl24 0.00005 -0.00109 0.00084
Cl25 -0.01034 -0.01331 0.00510
Cl26 0.00016 -0.00161 0.00093
Cl27 0.00020 0.00108 -0.00134
Cl28 -0.00004 -0.00010 0.00081
Cl29 -0.00023 0.00047 -0.00072
Cl30 -0.00321 0.00374 0.00287
Cl31 0.00062 0.00009 0.00081
Cl32 0.02145 0.03773 -0.07696
Cl33 0.00227 -0.00099 -0.00027
Cl34 -0.00176 0.00329 0.00207
Cl35 0.00038 0.00150 -0.00118
Cl36 0.00034 -0.00099 0.00112
Mn1 -0.00011 0.00060 0.00046
Mn2 0.00082 -0.00001 -0.00114
Mn3 0.00101 -0.00072 -0.00098
Mn4 -0.00078 0.00102 0.00008
Ni1 0.00931 -0.00420 0.02048
Ni2 -0.00079 -0.00147 0.00025
Ni3 0.00085 -0.00025 -0.00040
Ni4 -0.00048 -0.00067 0.00098
Cu1 0.00129 -0.00135 0.00097
Cu2 0.00019 0.00051 0.00052
Cu3 -0.00021 -0.00018 0.00006
Cu4 -0.00081 -0.00104 0.00006
Zn1 0.00247 -0.00020 0.00183
Zn2 -0.00135 0.00214 0.00124
Zn3 -0.00086 -0.02062 0.00176
Zn4 -0.02093 -0.00203 0.02261
Zn5 0.00211 -0.00006 0.00038
Zn6 -0.00016 0.00109 0.00017

Cl32 moved by 0.00432 0.00625 -0.01293
Cl1 -0.00775 0.00720 -0.00378
Cl2 -0.00011 -0.00013 0.00025
Cl3 -0.00401 -0.00236 -0.01965
Cl4 0.00004 -0.00020 0.00121
Cl5 -0.00011 -0.00002 -0.00231
Cl6 -0.00040 -0.00001 0.00114
Cl7 0.00046 -0.00021 -0.00148
Cl8 0.00433 -0.00112 0.00407
Cl9 0.00205 0.00321 -0.00389
Cl10 0.00031 -0.00100 0.00200
Cl11 0.00004 0.00051 -0.00042
Cl12 -0.00025 -0.00142 0.00061
Cl13 -0.00059 0.00053 -0.00054
Cl14 -0.00006 -0.00133 0.00052
Cl15 -0.00036 0.00060 0.00077
Cl16 -0.00127 0.00004 0.00129
Cl17 0.00000 -0.00078 -0.00111
Cl18 -0.00143 -0.00127 0.00276
Cl19 -0.00038 0.00010 -0.00210
Cl20 0.00437 -0.00081 0.00302
Cl21 -0.00015 0.00064 -0.00087
Cl22 0.00021 -0.00124 0.00039
Cl23 -0.00010 0.00180 0.00003
Cl24 0.00024 -0.00089 -0.00015
Cl25 0.00995 0.01478 -0.00557
Cl26 0.00048 -0.00129 -0.00009
Cl27 -0.00007 0.00049 -0.00037
Cl28 0.00029 -0.00013 0.00040
Cl29 0.00004 0.00020 -0.00107
Cl30 0.00264 -0.00419 0.00104
Cl31 0.00050 -0.00003 -0.00461
Cl32 -0.02103 -0.03759 0.07798
Cl33 -0.00016 0.00088 -0.00270
Cl34 0.00115 -0.00506 -0.00003
Cl35 -0.00036 0.00121 -0.00020
Cl36 0.00042 -0.00109 0.00062
Mn1 -0.00108 0.00028 0.00235
Mn2 -0.00002 -0.00153 -0.00162
Mn3 0.00157 -0.00036 -0.00143
Mn4 -0.00076 -0.00017 0.00256
Ni1 -0.00944 0.00293 -0.02177
Ni2 0.00014 0.00268 -0.00054
Ni3 -0.00087 0.00027 -0.00235
Ni4 -0.00090 -0.00034 0.00027
Cu1 0.00034 0.00002 -0.00275
Cu2 0.00019 0.00097 0.00143
Cu3 0.00100 0.00038 0.00135
Cu4 -0.00040 -0.00007 -0.00043
Zn1 -0.00058 -0.00040 -0.00366
Zn2 -0.00003 0.00297 0.00283
Zn3 0.00265 0.01821 -0.00457
Zn4 0.01971 0.00311 -0.02160
Zn5 0.00097 0.00023 0.00071
Zn6 -0.00147 0.00079 0.00203

Cl33 moved by 0.01500 0.00000 -0.00001
Cl1 -0.00025 0.00118 -0.00039
Cl2 0.00024 0.00044 0.00165
Cl3 -0.00008 0.00051 -0.00056
Cl4 0.00099 -0.00079 0.00155
Cl5 -0.00014 0.00053 -0.00208
Cl6 -0.00034 0.00031 0.00125
Cl7 0.00120 0.00012 -0.00135
Cl8 0.00037 -0.00057 0.00205
Cl9 0.00979 0.00174 -0.00138
Cl10 0.00001 -0.00090 0.00056
Cl11 0.00116 0.00308 0.00093
Cl12 -0.00033 -0.00100 0.00103
Cl13 -0.00074 0.00094 -0.00069
Cl14 -0.00946 -0.00056 0.00057
Cl15 0.00036 0.00116 -0.00011
Cl16 0.00026 -0.00627 0.00304
Cl17 0.00013 -0.00042 -0.00100
Cl18 -0.00061 -0.00059 0.00151
Cl19 0.00118 0.00392 0.00063
Cl20 0.00082 0.00098 0.00018
Cl21 0.02352 -0.00265 -0.00342
Cl22 -0.00003 -0.00125 0.00014
Cl23 0.00023 0.00127 -0.00060
Cl24 -0.00013 -0.00085 -0.00009
Cl25 -0.00019 0.00081 -0.00040
Cl26 0.00141 -0.00171 -0.00037
Cl27 0.00000 0.00072 -0.00099
Cl28 0.00352 0.00780 -0.00193
Cl29 0.00012 0.00010 -0.00131
Cl30 -0.00036 -0.00007 0.00213
Cl31 0.00253 -0.00498 -0.00597
Cl32 0.00029 -0.00126 0.00247
Cl33 -0.09589 0.00018 -0.00331
Cl34 -0.00048 -0.00089 0.00138
Cl35 0.00022 -0.00031 -0.00150
Cl36 0.00062 -0.00090 0.00090
Mn1 -0.00501 0.00037 0.00136
Mn2 -0.00166 -0.00233 -0.00219
Mn3 0.00038 0.00195 -0.00057
Mn4 0.02703 0.00201 -0.01885
Ni1 -0.00070 -0.00065 -0.00111
Ni2 -0.00039 0.00039 -0.00026
Ni3 -0.00009 -0.00005 -0.00125
Ni4 -0.00077 -0.00029 0.00073
Cu1 0.00076 -0.00129 -0.00112
Cu2 -0.00052 -0.00007 0.00053
Cu3 0.03535 -0.00183 0.02569
Cu4 0.00241 -0.00081 -0.00022
Zn1 0.00080 -0.00061 -0.00104
Zn2 0.00130 0.00179 0.00258
Zn3 0.00111 -0.00005 -0.00137
Zn4 0.00068 0.00062 -0.00033
Zn5 0.00165 -0.00014 0.00074
Zn6 -0.00230 0.00115 0.00218

Cl33 moved by -0.01500 0.00000 0.00001
Cl1 -0.00017 0.00136 -0.00097
Cl2 -0.00011 -0.00071 -0.00065
Cl3 -0.00021 0.00067 -0.00095
Cl4 -0.00127 -0.00013 0.00175
Cl5 -0.00062 0.00001 -0.00221
Cl6 -0.00099 -0.00033 0.00096
Cl7 -0.00060 -0.00040 -0.00114
Cl8 -0.00003 -0.00060 0.00196
Cl9 -0.00886 -0.00034 -0.00260
Cl10 0.00000 -0.00088 0.00033
Cl11 -0.00120 -0.00211 -0.00225
Cl12 0.00005 -0.00155 0.00039
Cl13 -0.00114 0.00059 -0.00078
Cl14 0.00943 -0.00209 0.00110
Cl15 0.00028 0.00130 -0.00026
Cl16 -0.00251 0.00619 -0.00037
Cl17 0.00055 -0.00029 -0.00103
Cl18 -0.00067 -0.00010 0.00177
Cl19 -0.00168 -0.00360 -0.00458
Cl20 -0.00066 -0.00202 0.00257
Cl21 -0.02449 0.00389 0.00159
Cl22 0.00010 -0.00129 0.00045
Cl23 -0.00087 0.00150 -0.00050
Cl24 0.00042 -0.00113 0.00079
Cl25 0.00004 0.00103 -0.00020
Cl26 -0.00078 -0.00119 0.00123
Cl27 0.00010 0.00087 -0.00069
Cl28 -0.00328 -0.00794 0.00311
Cl29 -0.00031 0.00058 -0.00047
Cl30 -0.00016 -0.00039 0.00172
Cl31 -0.00139 0.00497 0.00223
Cl32 -0.00111 0.00110 0.00033
Cl33 0.09891 -0.00056 0.00420
Cl34 -0.00016 -0.00086 0.00067
Cl35 -0.00018 0.00300 0.00011
Cl36 0.00013 -0.00118 0.00085
Mn1 0.00382 0.00052 0.00146
Mn2 0.00246 0.00080 -0.00058
Mn3 0.00219 -0.00301 -0.00183
Mn4 -0.02712 -0.00109 0.01985
Ni1 0.00019 -0.00077 -0.00035
Ni2 -0.00026 0.00081 -0.00005
Ni3 0.00008 0.00007 -0.00149
Ni4 -0.00061 -0.00073 0.00051
Cu1 0.00085 -0.00002 -0.00064
Cu2 0.00090 0.00156 0.00140
Cu3 -0.03641 0.00213 -0.02647
Cu4 -0.00360 -0.00024 -0.00014
Zn1 0.00109 0.00003 -0.00079
Zn2 -0.00269 0.00331 0.00147
Zn3 0.00063 -0.00199 -0.00116
Zn4 -0.00020 0.00026 0.00003
Zn5 0.00143 0.00030 0.00034
Zn6 0.00069 0.00073 0.00002

Cl33 moved by -0.00478 0.01422 -0.00003
Cl1 -0.00020 0.00171 -0.00061
Cl2 0.00043 -0.00225 0.00031
Cl3 -0.00012 0.00065 -0.00080
Cl4 -0.00025 -0.00084 0.00160
Cl5 -0.00022 0.00059 -0.00223
Cl6 -0.00053 0.00029 0.00120
Cl7 0.00009 -0.00033 -0.00136
Cl8 0.00017 -0.00046 0.00200
Cl9 -0.00273 -0.00073 -0.00233
Cl10 0.00000 -0.00085 0.00047
Cl11 0.00269 0.00271 0.00147
Cl12 -0.00029 -0.00114 0.00090
Cl13 -0.00076 0.00105 -0.00067
Cl14 0.00282 -0.00358 0.00232
Cl15 0.00032 0.00129 -0.00022
Cl16 -0.00762 0.01072 -0.00396
Cl17 0.00035 0.00009 -0.00090
Cl18 -0.00101 0.00021 0.00167
Cl19 0.00230 0.00262 0.00077
Cl20 0.00122 0.00093 0.00000
Cl21 -0.00838 -0.00057 -0.00059
Cl22 0.00005 -0.00127 0.00036
Cl23 -0.00054 0.00145 -0.00048
Cl24 0.00023 -0.00084 0.00091
Cl25 -0.00037 0.00150 -0.00009
Cl26 -0.00019 -0.00182 0.00072
Cl27 0.00002 0.00092 -0.00094
Cl28 0.00723 0.00308 -0.00443
Cl29 -0.00039 0.00101 -0.00055
Cl30 -0.00009 0.00039 0.00203
Cl31 -0.00360 0.00520 0.00333
Cl32 -0.00147 0.00129 0.00024
Cl33 0.03254 -0.03607 0.00863
Cl34 -0.00025 -0.00086 0.00089
Cl35 -0.00400 0.00617 0.00297
Cl36 0.00049 -0.00103 0.00100
Mn1 0.00042 0.00117 0.00159
Mn2 -0.00090 0.00015 -0.00200
Mn3 0.00359 -0.00057 -0.00171
Mn4 -0.00543 0.00292 0.00477
Ni1 0.00010 -0.00089 -0.00047
Ni2 -0.00033 0.00049 -0.00013
Ni3 -0.00027 0.00009 -0.00112
Ni4 -0.00060 -0.00086 0.00055
Cu1 0.00057 -0.00119 -0.00112
Cu2 -0.00056 0.00117 0.00015
Cu3 -0.01537 0.00794 -0.01147
Cu4 -0.00210 -0.00010 -0.00062
Zn1 0.00108 -0.00096 -0.00112
Zn2 -0.00145 0.00198 0.00010
Zn3 0.00095 -0.00338 -0.00137
Zn4 0.00014 0.00004 0.00030
Zn5 0.00147 -0.00004 0.00055
Zn6 0.00075 0.00085 -0.00051

Cl33 moved by 0.00478 -0.01422 0.00003
Cl1 -0.00022 0.00084 -0.00075
Cl2 -0.00025 0.00197 0.00078
Cl3 -0.00017 0.00053 -0.00071
Cl4 -0.00002 -0.00009 0.00170
Cl5 -0.00054 -0.00005 -0.00206
Cl6 -0.00080 -0.00030 0.00101
Cl7 0.00051 0.00006 -0.00112
Cl8 0.00016 -0.00071 0.00200
Cl9 0.00343 0.00211 -0.00167
Cl10 0.00001 -0.00093 0.00042
Cl11 -0.00271 -0.00176 -0.00278
Cl12 0.00001 -0.00139 0.00052
Cl13 -0.00112 0.00048 -0.00080
Cl14 -0.00288 0.00095 -0.00062
Cl15 0.00033 0.00117 -0.00015
Cl16 0.00516 -0.01049 0.00643
Cl17 0.00034 -0.00080 -0.00113
Cl18 -0.00027 -0.00089 0.00161
Cl19 -0.00285 -0.00227 -0.00474
Cl20 -0.00108 -0.00196 0.00275
Cl21 0.00816 0.00168 -0.00126
Cl22 0.00002 -0.00127 0.00023
Cl23 -0.00011 0.00131 -0.00063
Cl24 0.00006 -0.00113 -0.00021
Cl25 0.00021 0.00035 -0.00051
Cl26 0.00082 -0.00108 0.00014
Cl27 0.00007 0.00067 -0.00074
Cl28 -0.00682 -0.00330 0.00551
Cl29 0.00020 -0.00033 -0.00123
Cl30 -0.00043 -0.00086 0.00182
Cl31 0.00485 -0.00523 -0.00716
Cl32 0.00068 -0.00147 0.00258
Cl33 -0.03025 0.03521 -0.01147
Cl34 -0.00038 -0.00089 0.00118
Cl35 0.00389 -0.00333 -0.00422
Cl36 0.00026 -0.00105 0.00075
Mn1 -0.00161 -0.00029 0.00119
Mn2 0.00170 -0.00165 -0.00077
Mn3 -0.00099 -0.00046 -0.00068
Mn4 0.00381 -0.00192 -0.00209
Ni1 -0.00061 -0.00053 -0.00099
Ni2 -0.00034 0.00071 -0.00018
Ni3 0.00027 -0.00007 -0.00162
Ni4 -0.00078 -0.00015 0.00069
Cu1 0.00104 -0.00012 -0.00064
Cu2 0.00094 0.00029 0.00179
Cu3 0.01613 -0.00792 0.01285
Cu4 0.00091 -0.00044 0.00028
Zn1 0.00082 0.00038 -0.00072
Zn2 0.00006 0.00310 0.00396
Zn3 0.00078 0.00130 -0.00116
Zn4 0.00033 0.00084 -0.00061
Zn5 0.00161 0.00020 0.00053
Zn6 -0.00237 0.00101 0.00271

Cl33 moved by -0.00432 -0.00625 0.01293
Cl1 0.00004 0.00117 -0.00059
Cl2 0.00076 0.00076 -0.00106
Cl3 -0.00008 0.00058 -0.00054
Cl4 -0.00052 -0.00026 0.00146
Cl5 -0.00051 0.00020 -0.00174
Cl6 -0.00080 -0.00024 0.00081
Cl7 0.00002 -0.00011 -0.00127
Cl8 0.00014 -0.00059 0.00198
Cl9 -0.00177 0.00074 -0.00326
Cl10 0.00011 -0.00080 0.00056
Cl11 0.00035 0.00119 -0.00118
Cl12 0.00019 -0.00095 0.00073
Cl13 -0.00123 0.00046 -0.00042
Cl14 0.00222 0.00182 0.01865
Cl15 0.00034 0.00126 0.00000
Cl16 0.00253 -0.00621 0.00276
Cl17 0.00052 -0.00033 -0.00090
Cl18 -0.00063 -0.00052 0.00135
Cl19 -0.00024 0.00038 -0.00304
Cl20 -0.00192 -0.00354 0.00382
Cl21 -0.00577 0.00169 -0.00463
Cl22 -0.00004 -0.00117 0.00045
Cl23 -0.00046 0.00131 -0.00062
Cl24 0.00000 -0.00067 0.00056
Cl25 -0.00012 0.00077 -0.00007
Cl26 -0.00008 -0.00111 0.00069
Cl27 -0.00007 0.00072 -0.00041
Cl28 -0.00576 -0.00904 0.00329
Cl29 -0.00020 0.00039 -0.00066
Cl30 -0.00007 -0.00037 0.00163
Cl31 -0.00040 0.00297 -0.00114
Cl32 0.00060 -0.00127 0.00243
Cl33 0.02511 0.02332 -0.08907
Cl34 -0.00012 -0.00088 0.00304
Cl35 -0.00011 0.00262 -0.00080
Cl36 0.00019 -0.00092 0.00097
Mn1 0.00015 0.00040 0.00238
Mn2 0.00125 -0.00062 0.00028
Mn3 0.00129 -0.00114 -0.00018
Mn4 -0.03357 -0.00176 0.03026
Ni1 -0.00074 -0.00090 -0.00121
Ni2 -0.00077 0.00033 -0.00068
Ni3 0.00063 -0.00013 -0.00212
Ni4 -0.00074 -0.00075 0.00023
Cu1 0.00071 -0.00078 -0.00068
Cu2 0.00051 0.00057 0.00126
Cu3 0.01832 -0.00399 0.03496
Cu4 -0.00161 -0.00659 0.00178
Zn1 0.00114 0.00073 -0.00074
Zn2 -0.00140 0.00061 0.00233
Zn3 0.00067 -0.00094 -0.00098
Zn4 0.00014 0.00090 -0.00133
Zn5 0.00203 0.00008 -0.00023
Zn6 -0.00025 0.00060 0.00090

Cl33 moved by 0.00432 0.00625 -0.01293
Cl1 -0.00046 0.00137 -0.00077
Cl2 -0.00063 -0.00103 0.00215
Cl3 -0.00020 0.00059 -0.00097
Cl4 0.00024 -0.00066 0.00185
Cl5 -0.00026 0.00034 -0.00255
Cl6 -0.00054 0.00022 0.00140
Cl7 0.00057 -0.00017 -0.00122
Cl8 0.00019 -0.00057 0.00202
Cl9 0.00241 0.00063 -0.00075
Cl10 -0.00010 -0.00098 0.00034
Cl11 -0.00040 -0.00028 -0.00018
Cl12 -0.00048 -0.00160 0.00069
Cl13 -0.00066 0.00106 -0.00104
Cl14 -0.00233 -0.00456 -0.01754
Cl15 0.00031 0.00120 -0.00037
Cl16 -0.00485 0.00621 -0.00009
Cl17 0.00017 -0.00038 -0.00113
Cl18 -0.00065 -0.00018 0.00192
Cl19 -0.00025 0.00000 -0.00088
Cl20 0.00200 0.00238 -0.00099
Cl21 0.00562 -0.00049 0.00276
Cl22 0.00011 -0.00136 0.00014
Cl23 -0.00019 0.00145 -0.00048
Cl24 0.00030 -0.00130 0.00015
Cl25 -0.00003 0.00107 -0.00052
Cl26 0.00068 -0.00178 0.00017
Cl27 0.00016 0.00086 -0.00127
Cl28 0.00616 0.00901 -0.00215
Cl29 0.00001 0.00030 -0.00112
Cl30 -0.00045 -0.00009 0.00223
Cl31 0.00152 -0.00288 -0.00252
Cl32 -0.00141 0.00110 0.00038
Cl33 -0.02415 -0.02334 0.08827
Cl34 -0.00050 -0.00088 -0.00089
Cl35 0.00015 0.00007 -0.00061
Cl36 0.00056 -0.00116 0.00078
Mn1 -0.00130 0.00049 0.00040
Mn2 -0.00044 -0.00086 -0.00304
Mn3 0.00129 0.00008 -0.00221
Mn4 0.03412 0.00244 -0.02902
Ni1 0.00023 -0.00052 -0.00025
Ni2 0.00009 0.00087 0.00036
Ni3 -0.00061 0.00014 -0.00064
Ni4 -0.00063 -0.00027 0.00100
Cu1 0.00091 -0.00052 -0.00108
Cu2 -0.00013 0.00091 0.00067
Cu3 -0.01839 0.00401 -0.03401
Cu4 0.00038 0.00567 -0.00205
Zn1 0.00074 -0.00128 -0.00109
Zn2 -0.00002 0.00448 0.00170
Zn3 0.00107 -0.00110 -0.00155
Zn4 0.00033 -0.00001 0.00101
Zn5 0.00106 0.00007 0.00130
Zn6 -0.00135 0.00126 0.00128

Cl34 moved by 0.01500 0.00000 -0.00001
Cl1 0.00019 0.00093 -0.00088
Cl2 0.00010 -0.00014 0.00082
Cl3 0.00478 -0.00859 0.00399
Cl4 -0.00018 -0.00042 0.00176
Cl5 -0.00730 0.00016 -0.00526
Cl6 -0.00032 0.00036 0.00125
Cl7 0.00023 -0.00022 -0.00153
Cl8 0.00114 -0.00044 0.00202
Cl9 0.00036 0.00071 -0.00214
Cl10 0.01343 -0.00124 0.00088
Cl11 0.00063 0.00175 -0.00172
Cl12 0.00130 0.00402 0.00455
Cl13 -0.00047 0.00119 -0.00056
Cl14 0.00023 -0.00099 0.00084
Cl15 0.00151 0.00126 -0.00027
Cl16 -0.00114 -0.00006 0.00140
Cl17 0.00148 0.00035 0.00039
Cl18 -0.00099 -0.00040 0.00176
Cl19 -0.00044 0.00019 -0.00164
Cl20 0.00227 0.00412 0.00428
Cl21 -0.00019 0.00057 -0.00078
Cl22 0.01662 -0.00076 0.00090
Cl23 -0.00027 0.00138 -0.00046
Cl24 0.00084 -0.00096 0.00020
Cl25 -0.00087 0.00087 -0.00022
Cl26 0.00040 -0.00164 0.00013
Cl27 0.00470 0.01069 -0.00526
Cl28 0.00016 -0.00016 0.00042
Cl29 -0.00027 0.00016 -0.00081
Cl30 0.00005 -0.00055 0.00170
Cl31 0.00076 0.00016 -0.00191
Cl32 0.00228 -0.00545 -0.00199
Cl33 0.00091 -0.00006 -0.00129
Cl34 -0.07346 -0.00209 -0.00174
Cl35 0.00015 0.00067 -0.00029
Cl36 0.00173 -0.00617 -0.00264
Mn1 -0.00058 0.00075 0.00136
Mn2 0.00028 -0.00104 -0.00119
Mn3 0.00117 -0.00033 -0.00148
Mn4 -0.00073 0.00020 0.00160
Ni1 -0.00283 0.00071 0.00002
Ni2 0.01875 -0.00135 0.01133
Ni3 -0.00244 -0.00191 -0.00220
Ni4 -0.00436 -0.00046 0.00137
Cu1 0.00011 -0.00092 -0.00088
Cu2 0.00192 0.00097 0.00083
Cu3 0.00034 0.00003 0.00053
Cu4 -0.00037 -0.00043 -0.00007
Zn1 0.00137 -0.00167 -0.00099
Zn2 -0.00150 0.00165 0.00128
Zn3 0.00131 0.00076 -0.00129
Zn4 0.00564 0.00132 -0.00030
Zn5 0.01340 0.00139 -0.00764
Zn6 -0.00185 0.00112 0.00185

Cl34 moved by -0.01500 0.00000 0.00001
Cl1 -0.00061 0.00161 -0.00049
Cl2 0.00009 -0.00012 0.00031
Cl3 -0.00509 0.00967 -0.00546
Cl4 -0.00010 -0.00050 0.00154
Cl5 0.00652 0.00036 0.00080
Cl6 -0.00102 -0.00037 0.00096
Cl7 0.00037 -0.00006 -0.00096
Cl8 -0.00081 -0.00073 0.00198
Cl9 0.00034 0.00067 -0.00185
Cl10 -0.01302 -0.00055 0.00005
Cl11 -0.00066 -0.00079 0.00037
Cl12 -0.00159 -0.00652 -0.00310
Cl13 -0.00140 0.00035 -0.00091
Cl14 -0.00027 -0.00168 0.00070
Cl15 -0.00087 0.00119 -0.00010
Cl16 -0.00116 -0.00001 0.00127
Cl17 -0.00081 -0.00105 -0.00239
Cl18 -0.00030 -0.00029 0.00152
Cl19 -0.00007 0.00016 -0.00230
Cl20 -0.00208 -0.00518 -0.00157
Cl21 -0.00004 0.00061 -0.00103
Cl22 -0.01705 -0.00180 -0.00033
Cl23 -0.00038 0.00139 -0.00064
Cl24 -0.00055 -0.00101 0.00051
Cl25 0.00072 0.00097 -0.00038
Cl26 0.00023 -0.00126 0.00072
Cl27 -0.00459 -0.00925 0.00362
Cl28 0.00009 -0.00008 0.00079
Cl29 0.00010 0.00052 -0.00098
Cl30 -0.00057 0.00010 0.00216
Cl31 0.00038 -0.00010 -0.00178
Cl32 -0.00313 0.00526 0.00475
Cl33 0.00124 -0.00009 -0.00163
Cl34 0.07254 0.00037 0.00126
Cl35 -0.00013 0.00204 -0.00111
Cl36 -0.00097 0.00415 0.00442
Mn1 -0.00059 0.00013 0.00144
Mn2 0.00052 -0.00047 -0.00156
Mn3 0.00142 -0.00073 -0.00092
Mn4 -0.00081 0.00067 0.00101
Ni1 0.00234 -0.00212 -0.00148
Ni2 -0.01812 0.00258 -0.01023
Ni3 0.00243 0.00195 -0.00054
Ni4 0.00299 -0.00056 -0.00020
Cu1 0.00151 -0.00039 -0.00088
Cu2 -0.00154 0.00052 0.00110
Cu3 0.00044 0.00016 0.00087
Cu4 -0.00085 -0.00066 -0.00028
Zn1 0.00052 0.00109 -0.00085
Zn2 0.00010 0.00346 0.00277
Zn3 0.00042 -0.00282 -0.00125
Zn4 -0.00517 -0.00034 0.00001
Zn5 -0.01123 -0.00122 0.00993
Zn6 0.00024 0.00075 0.00034

Cl34 moved by -0.00478 0.01422 -0.00003
Cl1 -0.00062 0.00188 -0.00060
Cl2 0.00001 0.00028 0.00049
Cl3 -0.01321 0.01027 -0.01100
Cl4 -0.00009 -0.00044 0.00161
Cl5 0.00199 -0.00213 0.00072
Cl6 -0.00045 0.00052 0.00132
Cl7 0.00021 0.00014 -0.00067
Cl8 -0.00013 -0.00074 0.00200
Cl9 0.00035 0.00066 -0.00188
Cl10 -0.00322 -0.00218 0.00013
Cl11 0.00103 0.00193 -0.00193
Cl12 0.00393 0.00212 0.00497
Cl13 -0.00073 0.00109 -0.00070
Cl14 0.00019 -0.00082 0.00090
Cl15 -0.00002 0.00053 -0.00013
Cl16 -0.00122 0.00003 0.00128
Cl17 0.00066 -0.00195 -0.00112
Cl18 -0.00065 0.00022 0.00186
Cl19 -0.00002 0.00034 -0.00155
Cl20 0.00507 0.00365 0.00524
Cl21 -0.00012 0.00063 -0.00086
Cl22 -0.00680 -0.00325 -0.00008
Cl23 -0.00030 0.00166 -0.00052
Cl24 -0.00005 -0.00103 0.00044
Cl25 0.00008 0.00101 -0.00020
Cl26 0.00000 -0.00068 0.00076
Cl27 0.00888 0.00474 -0.00698
Cl28 0.00014 -0.00006 0.00053
Cl29 -0.00017 -0.00021 -0.00098
Cl30 -0.00066 0.00053 0.00227
Cl31 0.00053 0.00003 -0.00171
Cl32 -0.00764 0.00775 0.00779
Cl33 0.00111 -0.00006 -0.00153
Cl34 0.02170 -0.07315 0.00983
Cl35 -0.00056 0.00286 -0.00147
Cl36 -0.00377 0.00608 0.00685
Mn1 -0.00051 -0.00017 0.00135
Mn2 -0.00002 -0.00084 -0.00114
Mn3 0.00171 -0.00089 -0.00092
Mn4 -0.00093 0.00043 0.00120
Ni1 0.00246 -0.00040 -0.00140
Ni2 -0.01117 0.01069 -0.00705
Ni3 -0.00126 0.00157 -0.00171
Ni4 0.00047 0.00019 0.00017
Cu1 0.00098 -0.00119 -0.00116
Cu2 -0.00057 0.00000 -0.00090
Cu3 0.00052 -0.00007 0.00070
Cu4 -0.00066 -0.00096 0.00032
Zn1 0.00078 -0.00182 -0.00124
Zn2 -0.00192 0.00282 0.00089
Zn3 0.00083 -0.00410 -0.00157
Zn4 -0.00099 0.02673 -0.00044
Zn5 0.00367 0.00491 -0.00163
Zn6 0.00113 0.00086 -0.00053

Cl34 moved by 0.00478 -0.01422 0.00003
Cl1 0.00020 0.00067 -0.00077
Cl2 0.00018 -0.00054 0.00063
Cl3 0.01327 -0.00935 0.00979
Cl4 -0.00019 -0.00048 0.00169
Cl5 -0.00277 0.00264 -0.00519
Cl6 -0.00089 -0.00053 0.00089
Cl7 0.00040 -0.00042 -0.00182
Cl8 0.00047 -0.00040 0.00201
Cl9 0.00036 0.00072 -0.00211
Cl10 0.00321 0.00043 0.00078
Cl11 -0.00103 -0.00098 0.00057
Cl12 -0.00416 -0.00467 -0.00348
Cl13 -0.00114 0.00045 -0.00077
Cl14 -0.00024 -0.00184 0.00064
Cl15 0.00067 0.00192 -0.00024
Cl16 -0.00108 -0.00010 0.00139
Cl17 0.00002 0.00124 -0.00091
Cl18 -0.00064 -0.00091 0.00142
Cl19 -0.00049 0.00000 -0.00239
Cl20 -0.00496 -0.00468 -0.00256
Cl21 -0.00011 0.00055 -0.00096
Cl22 0.00687 0.00069 0.00070
Cl23 -0.00034 0.00111 -0.00058
Cl24 0.00034 -0.00095 0.00027
Cl25 -0.00023 0.00089 -0.00037
Cl26 0.00063 -0.00221 0.00010
Cl27 -0.00889 -0.00316 0.00539
Cl28 0.00011 -0.00017 0.00067
Cl29 -0.00003 0.00088 -0.00079
Cl30 0.00014 -0.00098 0.00159
Cl31 0.00060 0.00003 -0.00199
Cl32 0.00700 -0.00807 -0.00521
Cl33 0.00103 -0.00008 -0.00141
Cl34 -0.02247 0.07449 -0.00785
Cl35 0.00055 -0.00011 0.00005
Cl36 0.00441 -0.00800 -0.00495
Mn1 -0.00066 0.00106 0.00144
Mn2 0.00081 -0.00067 -0.00162
Mn3 0.00089 -0.00017 -0.00148
Mn4 -0.00062 0.00044 0.00142
Ni1 -0.00297 -0.00103 -0.00006
Ni2 0.01057 -0.00944 0.00677
Ni3 0.00124 -0.00155 -0.00104
Ni4 -0.00184 -0.00120 0.00107
Cu1 0.00063 -0.00013 -0.00061
Cu2 0.00094 0.00151 0.00283
Cu3 0.00026 0.00026 0.00070
Cu4 -0.00056 -0.00014 -0.00068
Zn1 0.00110 0.00124 -0.00060
Zn2 0.00051 0.00231 0.00316
Zn3 0.00092 0.00205 -0.00098
Zn4 0.00131 -0.02882 0.00003
Zn5 -0.00062 -0.00479 0.00271
Zn6 -0.00273 0.00102 0.00270

Cl34 moved by -0.00432 -0.00625 0.01293
Cl1 -0.00044 0.00124 -0.00104
Cl2 0.00039 -0.00012 0.00074
Cl3 0.00730 -0.00546 0.00237
Cl4 -0.00003 -0.00064 0.00198
Cl5 0.00386 0.00216 0.01892
Cl6 -0.00080 -0.00012 0.00146
Cl7 0.00006 0.00018 -0.00109
Cl8 -0.00014 -0.00062 0.00180
Cl9 0.00022 0.00070 -0.00176
Cl10 -0.00427 -0.00039 -0.00160
Cl11 -0.00153 -0.00198 0.00133
Cl12 -0.00034 -0.00116 -0.00109
Cl13 -0.00101 0.00058 -0.00113
Cl14 -0.00019 -0.00144 0.00110
Cl15 -0.00005 0.00152 -0.00047
Cl16 -0.00104 -0.00004 0.00153
Cl17 0.00097 0.00032 -0.00204
Cl18 -0.00032 -0.00027 0.00184
Cl19 -0.00002 0.00052 -0.00203
Cl20 0.00076 0.00052 0.00037
Cl21 0.00003 0.00060 -0.00085
Cl22 -0.00521 -0.00078 -0.00194
Cl23 -0.00030 0.00135 -0.00053
Cl24 -0.00002 -0.00099 0.00027
Cl25 0.00027 0.00114 -0.00082
Cl26 0.00023 -0.00154 0.00065
Cl27 -0.00963 -0.01169 0.00428
Cl28 -0.00010 -0.00015 0.00107
Cl29 0.00007 0.00062 -0.00144
Cl30 -0.00072 -0.00013 0.00216
Cl31 0.00048 0.00013 -0.00164
Cl32 -0.00261 0.00420 0.00227
Cl33 0.00143 -0.00010 0.00049
Cl34 0.02047 0.03968 -0.07765
Cl35 0.00045 0.00038 -0.00013
Cl36 -0.00030 0.00211 0.00149
Mn1 -0.00069 0.00038 0.00093
Mn2 0.00107 -0.00056 -0.00232
Mn3 0.00070 -0.00068 -0.00174
Mn4 -0.00027 0.00056 0.00046
Ni1 0.00027 -0.00140 0.00099
Ni2 0.00950 -0.00332 0.02187
Ni3 0.00110 0.00008 0.00086
Ni4 0.00018 -0.00065 0.00164
Cu1 0.00129 -0.00020 -0.00068
Cu2 -0.00029 -0.00119 0.00136
Cu3 -0.00027 -0.00016 0.00012
Cu4 -0.00060 -0.00023 -0.00122
Zn1 0.00067 -0.00071 -0.00069
Zn2 -0.00054 0.00232 0.00239
Zn3 0.00070 -0.00189 -0.00100
Zn4 -0.00163 -0.02092 0.00341
Zn5 -0.01868 -0.00257 0.02364
Zn6 -0.00044 0.00082 0.00108

Cl34 moved by 0.00432 0.00625 -0.01293
Cl1 0.00002 0.00131 -0.00032
Cl2 -0.00021 -0.00015 0.00037
Cl3 -0.00751 0.00659 -0.00388
Cl4 -0.00025 -0.00028 0.00132
Cl5 -0.00451 -0.00158 -0.02265
Cl6 -0.00054 0.00012 0.00076
Cl7 0.00054 -0.00046 -0.00141
Cl8 0.00047 -0.00053 0.00221
Cl9 0.00048 0.00068 -0.00224
Cl10 0.00426 -0.00140 0.00254
Cl11 0.00157 0.00303 -0.00274
Cl12 0.00003 -0.00145 0.00250
Cl13 -0.00086 0.00097 -0.00034
Cl14 0.00015 -0.00123 0.00043
Cl15 0.00069 0.00093 0.00010
Cl16 -0.00126 -0.00003 0.00113
Cl17 -0.00029 -0.00104 -0.00001
Cl18 -0.00097 -0.00041 0.00144
Cl19 -0.00050 -0.00018 -0.00191
Cl20 -0.00054 -0.00150 0.00239
Cl21 -0.00027 0.00058 -0.00096
Cl22 0.00530 -0.00175 0.00252
Cl23 -0.00034 0.00142 -0.00057
Cl24 0.00031 -0.00099 0.00044
Cl25 -0.00042 0.00072 0.00023
Cl26 0.00041 -0.00137 0.00019
Cl27 0.00949 0.01294 -0.00584
Cl28 0.00036 -0.00008 0.00013
Cl29 -0.00023 0.00006 -0.00036
Cl30 0.00019 -0.00032 0.00169
Cl31 0.00065 -0.00007 -0.00206
Cl32 0.00174 -0.00434 0.00056
Cl33 0.00070 -0.00004 -0.00352
Cl34 -0.01996 -0.04109 0.07781
Cl35 -0.00045 0.00235 -0.00128
Cl36 0.00107 -0.00421 0.00023
Mn1 -0.00048 0.00050 0.00187
Mn2 -0.00029 -0.00095 -0.00043
Mn3 0.00191 -0.00039 -0.00065
Mn4 -0.00130 0.00032 0.00217
Ni1 -0.00075 -0.00003 -0.00247
Ni2 -0.00974 0.00465 -0.02195
Ni3 -0.00111 -0.00008 -0.00360
Ni4 -0.00157 -0.00037 -0.00041
Cu1 0.00033 -0.00113 -0.00109
Cu2 0.00069 0.00267 0.00060
Cu3 0.00108 0.00035 0.00129
Cu4 -0.00062 -0.00087 0.00088
Zn1 0.00121 0.00012 -0.00115
Zn2 -0.00087 0.00281 0.00167
Zn3 0.00104 -0.00018 -0.00154
Zn4 0.00216 0.02138 -0.00400
Zn5 0.02011 0.00292 -0.02120
Zn6 -0.00118 0.00107 0.00112

Cl35 moved by 0.01500 0.00000 -0.00001
Cl1 0.00139 0.00518 0.00170
Cl2 -0.00013 -0.00028 0.00075
Cl3 -0.00040 0.00046 -0.00073
Cl4 0.00083 -0.00006 0.00234
Cl5 -0.00037 0.00027 -0.00216
Cl6 0.00063 -0.00004 0.00103
Cl7 0.00054 0.00001 -0.00133
Cl8 0.00053 -0.00031 0.00217
Cl9 0.00100 0.00057 -0.00213
Cl10 0.00004 -0.00084 0.00052
Cl11 0.02419 -0.00057 0.00052
Cl12 -0.00028 -0.00130 0.00086
Cl13 -0.00023 0.00076 -0.00067
Cl14 -0.00005 -0.00155 0.00050
Cl15 0.00055 0.00149 -0.00016
Cl16 -0.01072 -0.00022 0.00079
Cl17 0.00030 -0.00029 -0.00099
Cl18 0.00392 -0.00866 0.00568
Cl19 -0.00033 0.00015 -0.00174
Cl20 0.00047 -0.00086 0.00121
Cl21 0.00056 0.00436 0.00204
Cl22 0.00036 -0.00072 -0.00012
Cl23 0.01059 0.00072 -0.00116
Cl24 0.00018 -0.00096 0.00016
Cl25 0.00240 -0.00383 -0.00321
Cl26 0.00052 -0.00143 0.00028
Cl27 0.00028 0.00052 -0.00115
Cl28 -0.00170 -0.00025 0.00145
Cl29 -0.00006 0.00037 -0.00109
Cl30 0.00392 0.00971 -0.00098
Cl31 0.00054 -0.00016 -0.00208
Cl32 -0.00110 -0.00024 0.00150
Cl33 0.00127 -0.00415 -0.00353
Cl34 -0.00017 -0.00142 0.00134
Cl35 -0.08067 0.00220 -0.00271
Cl36 0.00001 -0.00100 0.00061
Mn1 -0.00128 -0.00012 0.00081
Mn2 -0.00352 -0.00103 -0.00083
Mn3 0.02009 -0.00047 0.01255
Mn4 -0.00149 0.00081 0.00191
Ni1 0.00018 -0.00160 -0.00071
Ni2 -0.00041 0.00075 -0.00027
Ni3 -0.00054 -0.00033 -0.00134
Ni4 -0.00082 -0.00077 0.00082
Cu1 -0.00135 -0.00189 -0.00181
Cu2 0.00037 0.00076 0.00093
Cu3 0.00198 0.00078 0.00070
Cu4 0.02260 -0.00157 -0.01479
Zn1 -0.00194 0.00138 -0.00018
Zn2 -0.00070 0.00288 0.00202
Zn3 0.00641 -0.00014 -0.00147
Zn4 0.00066 0.00215 -0.00011
Zn5 0.00175 0.00006 0.00080
Zn6 -0.00084 0.00077 0.00145

Cl35 moved by -0.01500 0.00000 0.00001
Cl1 -0.00184 -0.00261 -0.00306
Cl2 0.00032 0.00002 0.00037
Cl3 0.00011 0.00071 -0.00078
Cl4 -0.00110 -0.00087 0.00097
Cl5 -0.00040 0.00028 -0.00214
Cl6 -0.00198 0.00003 0.00118
Cl7 0.00005 -0.00029 -0.00116
Cl8 -0.00020 -0.00087 0.00183
Cl9 -0.00030 0.00080 -0.00186
Cl10 -0.00003 -0.00095 0.00037
Cl11 -0.02348 0.00144 -0.00187
Cl12 -0.00001 -0.00125 0.00056
Cl13 -0.00165 0.00077 -0.00081
Cl14 0.00001 -0.00112 0.00104
Cl15 0.00009 0.00097 -0.00022
Cl16 0.00834 0.00016 0.00199
Cl17 0.00039 -0.00041 -0.00105
Cl18 -0.00520 0.00808 -0.00245
Cl19 -0.00018 0.00020 -0.00220
Cl20 -0.00030 -0.00016 0.00152
Cl21 -0.00080 -0.00322 -0.00388
Cl22 -0.00030 -0.00183 0.00072
Cl23 -0.01155 0.00207 0.00006
Cl24 0.00011 -0.00102 0.00054
Cl25 -0.00253 0.00573 0.00264
Cl26 0.00012 -0.00147 0.00057
Cl27 -0.00019 0.00107 -0.00053
Cl28 0.00203 -0.00001 -0.00034
Cl29 -0.00013 0.00032 -0.00069
Cl30 -0.00448 -0.01015 0.00481
Cl31 0.00059 0.00022 -0.00161
Cl32 0.00027 0.00011 0.00127
Cl33 0.00087 0.00405 0.00061
Cl34 -0.00045 -0.00034 0.00073
Cl35 0.07998 0.00066 0.00408
Cl36 0.00075 -0.00108 0.00111
Mn1 0.00010 0.00101 0.00199
Mn2 0.00433 -0.00048 -0.00191
Mn3 -0.01848 -0.00070 -0.01623
Mn4 -0.00005 0.00010 0.00070
Ni1 -0.00068 0.00020 -0.00075
Ni2 -0.00025 0.00046 -0.00004
Ni3 0.00054 0.00035 -0.00139
Ni4 -0.00056 -0.00024 0.00042
Cu1 0.00301 0.00058 0.00006
Cu2 0.00001 0.00072 0.00101
Cu3 -0.00122 -0.00058 0.00070
Cu4 -0.02249 0.00032 0.01300
Zn1 0.00383 -0.00198 -0.00166
Zn2 -0.00070 0.00223 0.00203
Zn3 -0.00471 -0.00193 -0.00107
Zn4 -0.00019 -0.00127 -0.00019
Zn5 0.00133 0.00009 0.00028
Zn6 -0.00078 0.00111 0.00074

Cl35 moved by -0.00478 0.01422 -0.00003
Cl1 0.00475 0.00580 0.00300
Cl2 0.00047 0.00017 0.00103
Cl3 -0.00019 0.00114 -0.00057
Cl4 -0.00008 -0.00091 0.00153
Cl5 -0.00039 0.00033 -0.00215
Cl6 -0.00098 -0.00078 0.00117
Cl7 0.00050 0.00024 -0.00125
Cl8 0.00036 -0.00017 0.00201
Cl9 0.00012 0.00084 -0.00196
Cl10 -0.00004 -0.00060 0.00047
Cl11 -0.01092 -0.00147 -0.00183
Cl12 -0.00011 -0.00121 0.00069
Cl13 -0.00086 0.00077 -0.00073
Cl14 -0.00022 -0.00089 0.00128
Cl15 0.00052 0.00168 0.00008
Cl16 0.00255 -0.00200 0.00432
Cl17 0.00036 -0.00034 -0.00103
Cl18 -0.01198 0.00802 -0.00656
Cl19 -0.00032 0.00062 -0.00206
Cl20 -0.00035 0.00036 0.00150
Cl21 0.00209 0.00311 0.00152
Cl22 0.00038 -0.00063 -0.00007
Cl23 -0.00313 -0.00022 -0.00078
Cl24 0.00012 -0.00097 0.00045
Cl25 -0.00699 0.00777 0.00545
Cl26 0.00031 -0.00132 0.00072
Cl27 -0.00024 0.00154 -0.00046
Cl28 0.00052 -0.00146 0.00013
Cl29 -0.00013 0.00038 -0.00085
Cl30 0.00881 0.00428 -0.00433
Cl31 0.00038 0.00053 -0.00172
Cl32 -0.00026 0.00011 0.00155
Cl33 -0.00053 0.00543 0.00207
Cl34 -0.00099 0.00054 0.00026
Cl35 0.02627 -0.05200 0.00689
Cl36 0.00050 -0.00109 0.00082
Mn1 -0.00160 0.00033 0.00045
Mn2 0.00232 0.00022 -0.00173
Mn3 -0.00805 0.00314 -0.00755
Mn4 0.00066 -0.00007 0.00008
Ni1 -0.00032 -0.00207 -0.00103
Ni2 0.00007 0.00029 0.00009
Ni3 0.00014 -0.00064 -0.00172
Ni4 -0.00092 -0.00055 0.00071
Cu1 -0.00052 0.00055 -0.00123
Cu2 0.00012 0.00060 0.00102
Cu3 -0.00027 -0.00108 -0.00118
Cu4 -0.00486 0.00675 0.00215
Zn1 0.00402 -0.00011 -0.00174
Zn2 -0.00054 0.00195 0.00211
Zn3 -0.00129 0.01509 -0.00249
Zn4 0.00025 -0.00252 -0.00054
Zn5 0.00138 -0.00037 0.00091
Zn6 -0.00093 0.00092 0.00110

Cl35 moved by 0.00478 -0.01422 0.00003
Cl1 -0.00509 -0.00322 -0.00429
Cl2 -0.00027 -0.00043 0.00009
Cl3 -0.00009 0.00004 -0.00095
Cl4 -0.00019 -0.00001 0.00178
Cl5 -0.00037 0.00021 -0.00215
Cl6 -0.00036 0.00076 0.00105
Cl7 0.00010 -0.00051 -0.00123
Cl8 -0.00003 -0.00100 0.00199
Cl9 0.00059 0.00054 -0.00203
Cl10 0.00005 -0.00118 0.00042
Cl11 0.01089 0.00246 0.00047
Cl12 -0.00017 -0.00134 0.00072
Cl13 -0.00102 0.00077 -0.00074
Cl14 0.00017 -0.00178 0.00026
Cl15 0.00013 0.00078 -0.00045
Cl16 -0.00487 0.00194 -0.00149
Cl17 0.00032 -0.00037 -0.00100
Cl18 0.01041 -0.00852 0.00958
Cl19 -0.00020 -0.00027 -0.00189
Cl20 0.00052 -0.00138 0.00122
Cl21 -0.00236 -0.00193 -0.00335
Cl22 -0.00032 -0.00191 0.00066
Cl23 0.00250 0.00296 -0.00034
Cl24 0.00017 -0.00101 0.00025
Cl25 0.00665 -0.00577 -0.00588
Cl26 0.00033 -0.00158 0.00013
Cl27 0.00033 0.00005 -0.00122
Cl28 -0.00020 0.00124 0.00101
Cl29 -0.00007 0.00030 -0.00092
Cl30 -0.00920 -0.00474 0.00808
Cl31 0.00075 -0.00046 -0.00198
Cl32 -0.00057 -0.00029 0.00121
Cl33 0.00272 -0.00563 -0.00508
Cl34 0.00040 -0.00235 0.00184
Cl35 -0.02639 0.05228 -0.00810
Cl36 0.00026 -0.00099 0.00092
Mn1 0.00042 0.00054 0.00234
Mn2 -0.00153 -0.00173 -0.00104
Mn3 0.01072 -0.00430 0.00519
Mn4 -0.00220 0.00096 0.00254
Ni1 -0.00018 0.00065 -0.00042
Ni2 -0.00074 0.00091 -0.00040
Ni3 -0.00013 0.00065 -0.00102
Ni4 -0.00046 -0.00046 0.00053
Cu1 0.00214 -0.00185 -0.00053
Cu2 0.00026 0.00087 0.00092
Cu3 0.00106 0.00125 0.00258
Cu4 0.00379 -0.00782 -0.00258
Zn1 -0.00211 -0.00045 -0.00010
Zn2 -0.00087 0.00316 0.00194
Zn3 0.00305 -0.01492 -0.00004
Zn4 0.00021 0.00339 0.00025
Zn5 0.00171 0.00052 0.00017
Zn6 -0.00068 0.00095 0.00109

Cl35 moved by -0.00432 -0.00625 0.01293
Cl1 0.00045 0.00190 -0.00180
Cl2 0.00030 0.00009 0.00054
Cl3 0.00020 0.00058 -0.00061
Cl4 -0.00015 -0.00031 0.00150
Cl5 -0.00031 0.00024 -0.00191
Cl6 -0.00118 0.00036 0.00101
Cl7 0.00013 -0.00016 -0.00080
Cl8 0.00001 -0.00078 0.00161
Cl9 0.00015 0.00067 -0.00206
Cl10 0.00002 -0.00088 0.00043
Cl11 -0.00764 0.00144 -0.00524
Cl12 0.00002 -0.00123 0.00067
Cl13 -0.00137 0.00069 -0.00087
Cl14 -0.00016 -0.00105 0.00096
Cl15 0.00022 0.00108 0.00006
Cl16 0.00106 0.00224 0.01891
Cl17 0.00040 -0.00043 -0.00079
Cl18 0.00548 -0.00539 0.00360
Cl19 0.00004 0.00017 -0.00181
Cl20 -0.00013 -0.00062 0.00090
Cl21 -0.00011 0.00039 -0.00229
Cl22 -0.00062 -0.00231 0.00106
Cl23 -0.00416 0.00213 -0.00186
Cl24 0.00002 -0.00097 0.00060
Cl25 -0.00198 0.00468 0.00027
Cl26 0.00020 -0.00139 0.00063
Cl27 -0.00027 0.00088 -0.00059
Cl28 0.00154 0.00034 -0.00148
Cl29 -0.00026 0.00021 -0.00051
Cl30 -0.00903 -0.01262 0.00589
Cl31 0.00054 0.00001 -0.00160
Cl32 -0.00005 0.00005 0.00088
Cl33 0.00101 0.00232 -0.00101
Cl34 0.00030 -0.00187 0.00168
Cl35 0.01910 0.02953 -0.07496
Cl36 0.00061 -0.00122 0.00358
Mn1 -0.00041 0.00031 0.00162
Mn2 0.00174 -0.00094 -0.00085
Mn3 0.01671 -0.00077 0.01623
Mn4 -0.00049 0.00052 0.00124
Ni1 -0.00042 -0.00090 -0.00051
Ni2 -0.00083 0.00040 -0.00060
Ni3 0.00034 0.00065 -0.00111
Ni4 -0.00024 -0.00039 -0.00001
Cu1 0.00200 -0.00046 0.00132
Cu2 -0.00056 0.00050 0.00044
Cu3 -0.00026 -0.00121 0.00089
Cu4 -0.02337 -0.00164 0.03099
Zn1 0.00152 -0.00118 0.00101
Zn2 -0.00081 0.00242 0.00154
Zn3 -0.00068 -0.01735 0.00327
Zn4 0.00002 -0.00029 0.00021
Zn5 0.00161 0.00053 -0.00050
Zn6 -0.00024 0.00105 0.00022

Cl35 moved by 0.00432 0.00625 -0.01293
Cl1 -0.00091 0.00061 0.00040
Cl2 -0.00010 -0.00035 0.00058
Cl3 -0.00048 0.00059 -0.00090
Cl4 -0.00010 -0.00061 0.00181
Cl5 -0.00045 0.00030 -0.00238
Cl6 -0.00015 -0.00037 0.00120
Cl7 0.00047 -0.00012 -0.00167
Cl8 0.00032 -0.00039 0.00239
Cl9 0.00055 0.00070 -0.00193
Cl10 0.00000 -0.00090 0.00046
Cl11 0.00756 -0.00051 0.00399
Cl12 -0.00030 -0.00132 0.00075
Cl13 -0.00051 0.00084 -0.00060
Cl14 0.00012 -0.00162 0.00058
Cl15 0.00042 0.00137 -0.00043
Cl16 -0.00340 -0.00238 -0.01666
Cl17 0.00028 -0.00028 -0.00124
Cl18 -0.00682 0.00473 -0.00032
Cl19 -0.00054 0.00018 -0.00213
Cl20 0.00030 -0.00041 0.00181
Cl21 -0.00011 0.00083 0.00050
Cl22 0.00066 -0.00028 -0.00044
Cl23 0.00353 0.00065 0.00071
Cl24 0.00027 -0.00100 0.00011
Cl25 0.00187 -0.00282 -0.00092
Cl26 0.00044 -0.00151 0.00022
Cl27 0.00036 0.00070 -0.00109
Cl28 -0.00122 -0.00061 0.00265
Cl29 0.00006 0.00047 -0.00126
Cl30 0.00870 0.01241 -0.00214
Cl31 0.00059 0.00005 -0.00209
Cl32 -0.00078 -0.00020 0.00189
Cl33 0.00113 -0.00241 -0.00191
Cl34 -0.00090 0.00007 0.00041
Cl35 -0.02063 -0.02691 0.07555
Cl36 0.00016 -0.00086 -0.00171
Mn1 -0.00077 0.00056 0.00116
Mn2 -0.00096 -0.00057 -0.00191
Mn3 -0.01446 -0.00046 -0.01862
Mn4 -0.00104 0.00037 0.00136
Ni1 -0.00008 -0.00051 -0.00094
Ni2 0.00015 0.00080 0.00028
Ni3 -0.00034 -0.00061 -0.00162
Ni4 -0.00113 -0.00062 0.00124
Cu1 -0.00036 -0.00085 -0.00308
Cu2 0.00092 0.00097 0.00149
Cu3 0.00103 0.00139 0.00049
Cu4 0.02399 0.00020 -0.03312
Zn1 0.00035 0.00061 -0.00283
Zn2 -0.00060 0.00269 0.00250
Zn3 0.00236 0.01572 -0.00558
Zn4 0.00044 0.00119 -0.00051
Zn5 0.00147 -0.00036 0.00156
Zn6 -0.00135 0.00082 0.00195

Cl36 moved by 0.01500 0.00000 -0.00001
Cl1 0.00010 0.00168 -0.00100
Cl2 0.00098 0.00262 0.00245
Cl3 0.00007 0.00023 -0.00087
Cl4 -0.00025 -0.00059 0.00176
Cl5 0.00221 -0.00726 0.00097
Cl6 -0.00072 0.00001 0.00123
Cl7 -0.01081 0.00058 -0.00277
Cl8 0.00047 -0.00028 0.00220
Cl9 0.00014 0.00083 -0.00229
Cl10 0.00082 -0.00098 0.00045
Cl11 -0.00016 0.00049 -0.00085
Cl12 0.02087 -0.00318 -0.00224
Cl13 -0.00085 0.00091 -0.00062
Cl14 0.00077 -0.00099 0.00063
Cl15 0.00073 0.00165 0.00006
Cl16 -0.00094 0.00024 0.00118
Cl17 0.00162 -0.00067 -0.00112
Cl18 -0.00058 -0.00046 0.00186
Cl19 -0.00075 0.00051 -0.00153
Cl20 -0.00008 -0.00059 0.00159
Cl21 -0.00032 0.00079 -0.00062
Cl22 0.00204 0.00274 0.00286
Cl23 -0.00032 0.00133 -0.00037
Cl24 0.01247 -0.00022 0.00087
Cl25 0.00014 0.00025 0.00022
Cl26 0.00284 -0.00826 -0.00435
Cl27 -0.00051 0.00081 -0.00061
Cl28 0.00024 -0.00025 0.00023
Cl29 0.00534 0.01160 -0.00551
Cl30 -0.00036 -0.00035 0.00186
Cl31 0.00027 -0.00005 -0.00201
Cl32 -0.00028 -0.00034 0.00126
Cl33 0.00132 0.00014 -0.00150
Cl34 0.00103 -0.00475 -0.00118
Cl35 -0.00036 0.00135 -0.00054
Cl36 -0.07888 0.00051 -0.00646
Mn1 0.00130 -0.00010 0.00189
Mn2 0.00035 -0.00058 -0.00136
Mn3 0.00121 -0.00062 -0.00135
Mn4 -0.00221 0.00035 0.00244
Ni1 -0.00074 -0.00087 -0.00086
Ni2 -0.00206 0.00283 0.00043
Ni3 0.00029 -0.00129 -0.00160
Ni4 -0.00331 -0.00207 -0.00031
Cu1 0.00079 -0.00088 -0.00085
Cu2 0.02976 -0.00046 0.02119
Cu3 -0.00007 -0.00072 0.00031
Cu4 -0.00032 -0.00075 0.00009
Zn1 0.00070 -0.00009 -0.00132
Zn2 -0.00555 0.00257 0.00243
Zn3 0.00110 -0.00084 -0.00143
Zn4 0.00071 0.00188 -0.00035
Zn5 0.00712 -0.00031 0.00002
Zn6 0.01263 0.00192 -0.00460

Cl36 moved by -0.01500 0.00000 0.00001
Cl1 -0.00052 0.00088 -0.00036
Cl2 -0.00079 -0.00289 -0.00134
Cl3 -0.00036 0.00095 -0.00064
Cl4 -0.00003 -0.00033 0.00154
Cl5 -0.00303 0.00781 -0.00526
Cl6 -0.00061 -0.00002 0.00098
Cl7 0.01141 -0.00088 0.00011
Cl8 -0.00014 -0.00089 0.00180
Cl9 0.00056 0.00055 -0.00170
Cl10 -0.00081 -0.00081 0.00044
Cl11 0.00013 0.00044 -0.00047
Cl12 -0.02062 0.00060 0.00369
Cl13 -0.00103 0.00062 -0.00086
Cl14 -0.00081 -0.00167 0.00091
Cl15 -0.00009 0.00081 -0.00043
Cl16 -0.00136 -0.00031 0.00149
Cl17 -0.00095 -0.00005 -0.00091
Cl18 -0.00071 -0.00023 0.00142
Cl19 0.00034 -0.00015 -0.00227
Cl20 0.00024 -0.00043 0.00113
Cl21 0.00009 0.00039 -0.00118
Cl22 -0.00196 -0.00533 -0.00229
Cl23 -0.00032 0.00144 -0.00074
Cl24 -0.01253 -0.00179 -0.00019
Cl25 -0.00030 0.00162 -0.00083
Cl26 -0.00221 0.00547 0.00526
Cl27 0.00061 0.00079 -0.00107
Cl28 0.00001 0.00002 0.00098
Cl29 -0.00553 -0.01110 0.00379
Cl30 -0.00016 -0.00010 0.00200
Cl31 0.00090 0.00011 -0.00170
Cl32 -0.00055 0.00021 0.00152
Cl33 0.00083 -0.00027 -0.00144
Cl34 -0.00168 0.00298 0.00325
Cl35 0.00038 0.00135 -0.00082
Cl36 0.07881 -0.00241 0.00512
Mn1 -0.00249 0.00100 0.00090
Mn2 0.00045 -0.00093 -0.00140
Mn3 0.00138 -0.00044 -0.00106
Mn4 0.00066 0.00053 0.00016
Ni1 0.00024 -0.00055 -0.00060
Ni2 0.00143 -0.00163 -0.00075
Ni3 -0.00029 0.00131 -0.00114
Ni4 0.00193 0.00108 0.00155
Cu1 0.00083 -0.00043 -0.00091
Cu2 -0.02763 0.00188 -0.01743
Cu3 0.00086 0.00089 0.00109
Cu4 -0.00089 -0.00035 -0.00046
Zn1 0.00120 -0.00049 -0.00051
Zn2 0.00415 0.00255 0.00160
Zn3 0.00063 -0.00121 -0.00110
Zn4 -0.00023 -0.00102 0.00003
Zn5 -0.00408 0.00046 0.00107
Zn6 -0.01539 0.00000 0.00801

Cl36 moved by -0.00478 0.01422 -0.00003
Cl1 0.00017 0.00184 -0.00110
Cl2 0.00206 0.00197 0.00270
Cl3 -0.00053 0.00120 -0.00065
Cl4 -0.00022 0.00025 0.00162
Cl5 -0.01037 0.01086 -0.00975
Cl6 -0.00064 0.00004 0.00114
Cl7 0.00397 -0.00295 0.00179
Cl8 0.00037 -0.00019 0.00225
Cl9 0.00038 0.00091 -0.00136
Cl10 -0.00024 -0.00093 0.00049
Cl11 0.00002 0.00048 -0.00055
Cl12 -0.00637 -0.00266 0.00119
Cl13 -0.00090 0.00097 -0.00068
Cl14 -0.00028 -0.00147 0.00073
Cl15 0.00047 0.00150 -0.00013
Cl16 -0.00103 0.00026 0.00123
Cl17 0.00006 -0.00096 -0.00103
Cl18 -0.00063 -0.00029 0.00160
Cl19 0.00072 -0.00169 -0.00180
Cl20 0.00007 0.00001 0.00154
Cl21 -0.00015 0.00083 -0.00063
Cl22 0.00427 0.00178 0.00358
Cl23 -0.00035 0.00139 -0.00056
Cl24 -0.00447 -0.00266 0.00007
Cl25 -0.00070 0.00205 -0.00096
Cl26 -0.00513 0.00696 0.00718
Cl27 0.00023 0.00143 -0.00061
Cl28 -0.00005 0.00041 0.00088
Cl29 0.00810 0.00373 -0.00633
Cl30 -0.00033 -0.00008 0.00194
Cl31 0.00066 -0.00063 -0.00195
Cl32 -0.00069 0.00060 0.00169
Cl33 0.00113 -0.00008 -0.00125
Cl34 -0.00555 0.00567 0.00611
Cl35 0.00016 0.00131 -0.00095
Cl36 0.02689 -0.04936 0.01024
Mn1 -0.00157 -0.00052 -0.00083
Mn2 0.00044 -0.00122 -0.00136
Mn3 0.00137 -0.00071 -0.00110
Mn4 0.00094 0.00043 -0.00048
Ni1 -0.00008 -0.00122 -0.00100
Ni2 0.00228 0.00073 -0.00102
Ni3 -0.00017 -0.00093 -0.00165
Ni4 -0.00176 0.00059 0.00023
Cu1 0.00055 -0.00071 -0.00076
Cu2 -0.01395 0.00983 -0.00875
Cu3 -0.00029 0.00035 -0.00020
Cu4 -0.00078 -0.00057 -0.00017
Zn1 0.00133 -0.00061 -0.00065
Zn2 0.00031 0.00344 0.00204
Zn3 0.00073 -0.00157 -0.00087
Zn4 0.00023 -0.00215 -0.00047
Zn5 -0.00014 0.00701 -0.00045
Zn6 -0.00055 0.00532 -0.00021

Cl36 moved by 0.00478 -0.01422 0.00003
Cl1 -0.00059 0.00071 -0.00027
Cl2 -0.00183 -0.00225 -0.00156
Cl3 0.00025 -0.00002 -0.00086
Cl4 -0.00006 -0.00118 0.00168
Cl5 0.00989 -0.01060 0.00572
Cl6 -0.00070 -0.00006 0.00107
Cl7 -0.00336 0.00263 -0.00448
Cl8 -0.00004 -0.00098 0.00176
Cl9 0.00033 0.00047 -0.00263
Cl10 0.00025 -0.00085 0.00041
Cl11 -0.00005 0.00046 -0.00078
Cl12 0.00605 0.00017 0.00026
Cl13 -0.00098 0.00056 -0.00079
Cl14 0.00024 -0.00120 0.00081
Cl15 0.00018 0.00096 -0.00024
Cl16 -0.00126 -0.00034 0.00144
Cl17 0.00063 0.00026 -0.00101
Cl18 -0.00065 -0.00040 0.00167
Cl19 -0.00121 0.00206 -0.00211
Cl20 0.00010 -0.00103 0.00119
Cl21 -0.00009 0.00034 -0.00118
Cl22 -0.00426 -0.00433 -0.00303
Cl23 -0.00030 0.00137 -0.00054
Cl24 0.00476 0.00067 0.00064
Cl25 0.00052 -0.00018 0.00034
Cl26 0.00562 -0.00968 -0.00617
Cl27 -0.00014 0.00018 -0.00106
Cl28 0.00030 -0.00064 0.00033
Cl29 -0.00840 -0.00301 0.00464
Cl30 -0.00019 -0.00036 0.00192
Cl31 0.00047 0.00068 -0.00175
Cl32 -0.00014 -0.00075 0.00108
Cl33 0.00101 -0.00006 -0.00169
Cl34 0.00507 -0.00759 -0.00420
Cl35 -0.00014 0.00139 -0.00044
Cl36 -0.02614 0.04891 -0.00867
Mn1 0.00038 0.00144 0.00361
Mn2 0.00036 -0.00029 -0.00141
Mn3 0.00122 -0.00036 -0.00130
Mn4 -0.00247 0.00046 0.00308
Ni1 -0.00043 -0.00020 -0.00046
Ni2 -0.00296 0.00045 0.00072
Ni3 0.00018 0.00095 -0.00110
Ni4 0.00037 -0.00160 0.00100
Cu1 0.00106 -0.00060 -0.00101
Cu2 0.01438 -0.00829 0.01068
Cu3 0.00108 -0.00015 0.00160
Cu4 -0.00044 -0.00053 -0.00019
Zn1 0.00056 0.00004 -0.00118
Zn2 -0.00170 0.00168 0.00201
Zn3 0.00100 -0.00048 -0.00167
Zn4 0.00026 0.00305 0.00015
Zn5 0.00313 -0.00837 0.00149
Zn6 -0.00114 -0.00350 0.00245

Cl36 moved by -0.00432 -0.00625 0.01293
Cl1 -0.00084 0.00055 -0.00002
Cl2 -0.00009 -0.00028 -0.00045
Cl3 -0.00030 0.00051 -0.00112
Cl4 0.00002 -0.00049 0.00183
Cl5 0.00537 -0.00614 0.00011
Cl6 -0.00062 -0.00006 0.00124
Cl7 0.00429 0.00390 0.02213
Cl8 0.00011 -0.00074 0.00224
Cl9 0.00019 0.00087 -0.00187
Cl10 -0.00018 -0.00099 0.00028
Cl11 -0.00010 0.00047 -0.00060
Cl12 -0.00465 -0.00048 -0.00276
Cl13 -0.00093 0.00075 -0.00077
Cl14 -0.00018 -0.00140 0.00073
Cl15 0.00020 0.00099 -0.00058
Cl16 -0.00124 -0.00021 0.00181
Cl17 -0.00002 0.00003 -0.00123
Cl18 -0.00058 -0.00031 0.00185
Cl19 0.00002 0.00091 -0.00391
Cl20 0.00036 -0.00054 0.00147
Cl21 0.00018 0.00082 -0.00087
Cl22 0.00040 -0.00037 -0.00072
Cl23 -0.00021 0.00144 -0.00043
Cl24 -0.00282 -0.00063 -0.00091
Cl25 0.00045 0.00016 0.00024
Cl26 -0.00071 0.00204 0.00108
Cl27 0.00031 0.00075 -0.00133
Cl28 -0.00001 -0.00013 0.00082
Cl29 -0.00982 -0.01273 0.00393
Cl30 -0.00031 -0.00029 0.00220
Cl31 0.00097 0.00027 -0.00230
Cl32 -0.00069 0.00002 0.00157
Cl33 0.00097 -0.00004 -0.00139
Cl34 -0.00161 0.00220 0.00145
Cl35 -0.00011 0.00125 0.00182
Cl36 0.01795 0.02674 -0.08125
Mn1 -0.00112 -0.00126 0.00206
Mn2 0.00043 -0.00084 -0.00181
Mn3 0.00089 -0.00078 -0.00183
Mn4 -0.00035 0.00044 0.00120
Ni1 0.00007 -0.00023 -0.00048
Ni2 -0.00012 0.00012 0.00124
Ni3 -0.00016 -0.00026 -0.00110
Ni4 0.00042 -0.00060 0.00265
Cu1 0.00117 -0.00056 -0.00141
Cu2 0.01331 -0.00282 0.03034
Cu3 0.00061 0.00006 0.00106
Cu4 -0.00008 -0.00054 -0.00085
Zn1 0.00046 -0.00045 -0.00138
Zn2 0.00007 0.00230 0.00279
Zn3 0.00101 -0.00064 -0.00207
Zn4 0.00003 -0.00009 0.00023
Zn5 -0.00059 -0.01177 0.00441
Zn6 -0.02182 -0.00092 0.02064

Cl36 moved by 0.00432 0.00625 -0.01293
Cl1 0.00045 0.00203 -0.00137
Cl2 0.00028 -0.00001 0.00157
Cl3 0.00001 0.00067 -0.00039
Cl4 -0.00031 -0.00043 0.00147
Cl5 -0.00608 0.00663 -0.00441
Cl6 -0.00072 0.00004 0.00097
Cl7 -0.00355 -0.00406 -0.02403
Cl8 0.00023 -0.00042 0.00176
Cl9 0.00051 0.00050 -0.00213
Cl10 0.00020 -0.00079 0.00062
Cl11 0.00008 0.00046 -0.00073
Cl12 0.00431 -0.00209 0.00423
Cl13 -0.00095 0.00078 -0.00070
Cl14 0.00014 -0.00127 0.00080
Cl15 0.00044 0.00148 0.00021
Cl16 -0.00105 0.00013 0.00085
Cl17 0.00071 -0.00074 -0.00080
Cl18 -0.00070 -0.00038 0.00142
Cl19 -0.00048 -0.00055 -0.00001
Cl20 -0.00020 -0.00047 0.00126
Cl21 -0.00042 0.00036 -0.00094
Cl22 -0.00029 -0.00214 0.00134
Cl23 -0.00044 0.00132 -0.00068
Cl24 0.00316 -0.00134 0.00162
Cl25 -0.00062 0.00171 -0.00085
Cl26 0.00136 -0.00498 -0.00026
Cl27 -0.00022 0.00084 -0.00034
Cl28 0.00027 -0.00010 0.00038
Cl29 0.00938 0.01309 -0.00560
Cl30 -0.00021 -0.00015 0.00165
Cl31 0.00020 -0.00022 -0.00141
Cl32 -0.00014 -0.00015 0.00121
Cl33 0.00118 -0.00011 -0.00155
Cl34 0.00095 -0.00396 0.00066
Cl35 0.00013 0.00145 -0.00332
Cl36 -0.01620 -0.02863 0.08110
Mn1 -0.00004 0.00216 0.00075
Mn2 0.00036 -0.00067 -0.00094
Mn3 0.00171 -0.00028 -0.00056
Mn4 -0.00121 0.00045 0.00143
Ni1 -0.00057 -0.00120 -0.00099
Ni2 -0.00052 0.00108 -0.00156
Ni3 0.00016 0.00028 -0.00165
Ni4 -0.00181 -0.00044 -0.00141
Cu1 0.00044 -0.00075 -0.00034
Cu2 -0.01238 0.00445 -0.02812
Cu3 0.00017 0.00013 0.00034
Cu4 -0.00116 -0.00055 0.00049
Zn1 0.00145 -0.00012 -0.00044
Zn2 -0.00150 0.00281 0.00126
Zn3 0.00073 -0.00143 -0.00045
Zn4 0.00045 0.00095 -0.00054
Zn5 0.00369 0.01159 -0.00351
Zn6 0.01862 0.00302 -0.01737

Mn1 moved by 0.01500 0.00000 -0.00001
Cl1 -0.00024 0.00108 -0.00015
Cl2 0.02894 0.00425 -0.02916
Cl3 0.00020 0.00063 -0.00058
Cl4 0.00542 -0.00080 0.00193
Cl5 0.00002 0.00043 -0.00212
Cl6 -0.00040 0.00048 0.00130
Cl7 0.00531 -0.00081 -0.00119
Cl8 0.00070 -0.00075 0.00226
Cl9 0.01591 0.00547 -0.02062
Cl10 -0.00001 -0.00113 0.00101
Cl11 -0.00150 0.00150 -0.00004
Cl12 -0.00080 -0.00009 0.00135
Cl13 -0.00097 0.00082 -0.00070
Cl14 -0.00393 -0.00060 0.00136
Cl15 0.00029 0.00077 0.00023
Cl16 -0.00321 -0.00213 0.00061
Cl17 -0.00014 -0.00041 -0.00084
Cl18 -0.00048 -0.00080 0.00125
Cl19 -0.00145 0.00228 -0.00127
Cl20 -0.00024 -0.00005 0.00084
Cl21 0.01862 -0.00305 0.02152
Cl22 0.00001 -0.00119 -0.00026
Cl23 0.00131 0.00151 -0.00060
Cl24 -0.00123 -0.00246 -0.00046
Cl25 -0.00010 0.00109 -0.00111
Cl26 0.01835 -0.00551 0.02055
Cl27 -0.00017 0.00123 -0.00139
Cl28 -0.00248 0.00187 0.00145
Cl29 0.00021 0.00026 -0.00108
Cl30 -0.00051 -0.00019 0.00216
Cl31 -0.00226 -0.00206 -0.00211
Cl32 -0.00056 -0.00040 0.00174
Cl33 -0.00333 -0.00049 -0.00231
Cl34 -0.00031 -0.00080 0.00094
Cl35 -0.00068 0.00005 -0.00134
Cl36 0.00227 -0.00143 0.00068
Mn1 -0.11258 -0.00266 0.00699
Mn2 0.00028 -0.01147 -0.00348
Mn3 -0.00052 0.00999 0.00065
Mn4 0.02047 0.00060 0.00074
Ni1 -0.00107 0.00033 -0.00152
Ni2 0.00012 -0.00024 -0.00037
Ni3 0.00029 -0.00038 -0.00116
Ni4 -0.00140 0.00099 0.00064
Cu1 0.00115 -0.00104 -0.00121
Cu2 -0.00174 -0.00691 -0.00034
Cu3 0.01509 -0.00076 0.00139
Cu4 0.00261 0.00012 -0.00005
Zn1 0.00133 -0.00102 -0.00057
Zn2 0.00325 0.00166 0.00201
Zn3 0.00015 0.00036 -0.00111
Zn4 0.00072 -0.00033 0.00027
Zn5 0.00167 -0.00031 0.00093
Zn6 -0.00240 0.01250 0.00235

Mn1 moved by -0.01500 0.00000 0.00001
Cl1 -0.00019 0.00146 -0.00120
Cl2 -0.02725 -0.00443 0.02854
Cl3 -0.00049 0.00055 -0.00093
Cl4 -0.00568 -0.00038 0.00141
Cl5 -0.00078 0.00011 -0.00218
Cl6 -0.00094 -0.00050 0.00092
Cl7 -0.00472 0.00078 -0.00134
Cl8 -0.00037 -0.00042 0.00174
Cl9 -0.01614 -0.00410 0.01784
Cl10 0.00003 -0.00065 -0.00012
Cl11 0.00147 -0.00057 -0.00129
Cl12 0.00051 -0.00245 0.00006
Cl13 -0.00091 0.00072 -0.00077
Cl14 0.00392 -0.00207 0.00019
Cl15 0.00035 0.00169 -0.00060
Cl16 0.00092 0.00204 0.00205
Cl17 0.00082 -0.00030 -0.00119
Cl18 -0.00080 0.00011 0.00203
Cl19 0.00094 -0.00192 -0.00266
Cl20 0.00041 -0.00097 0.00188
Cl21 -0.01791 0.00428 -0.02205
Cl22 0.00006 -0.00134 0.00085
Cl23 -0.00196 0.00125 -0.00049
Cl24 0.00152 0.00048 0.00117
Cl25 -0.00005 0.00075 0.00052
Cl26 -0.01881 0.00250 -0.02102
Cl27 0.00027 0.00036 -0.00030
Cl28 0.00274 -0.00212 -0.00026
Cl29 -0.00041 0.00042 -0.00071
Cl30 -0.00002 -0.00027 0.00170
Cl31 0.00340 0.00215 -0.00158
Cl32 -0.00027 0.00026 0.00103
Cl33 0.00550 0.00035 -0.00064
Cl34 -0.00032 -0.00095 0.00112
Cl35 0.00070 0.00265 -0.00004
Cl36 -0.00152 -0.00064 0.00105
Mn1 0.11112 0.00354 -0.00364
Mn2 0.00057 0.01002 0.00071
Mn3 0.00305 -0.01100 -0.00307
Mn4 -0.02226 0.00027 0.00189
Ni1 0.00056 -0.00174 0.00006
Ni2 -0.00079 0.00144 0.00007
Ni3 -0.00029 0.00040 -0.00158
Ni4 0.00003 -0.00200 0.00060
Cu1 0.00047 -0.00027 -0.00056
Cu2 0.00207 0.00835 0.00229
Cu3 -0.01424 0.00094 0.00001
Cu4 -0.00382 -0.00121 -0.00030
Zn1 0.00056 0.00044 -0.00127
Zn2 -0.00466 0.00344 0.00202
Zn3 0.00158 -0.00241 -0.00143
Zn4 -0.00024 0.00121 -0.00058
Zn5 0.00142 0.00047 0.00016
Zn6 0.00084 -0.01067 -0.00015

Mn1 moved by -0.00478 0.01422 -0.00003
Cl1 -0.00035 0.00124 -0.00076
Cl2 -0.00747 0.00126 0.00908
Cl3 -0.00018 0.00009 -0.00028
Cl4 -0.00273 0.02821 -0.00648
Cl5 0.00073 -0.00200 -0.00256
Cl6 0.00055 -0.00200 0.00012
Cl7 -0.00097 0.02470 -0.00960
Cl8 -0.00009 -0.00091 0.00234
Cl9 -0.00347 0.00355 0.00430
Cl10 -0.00015 -0.00098 0.00021
Cl11 0.00069 0.00008 -0.00125
Cl12 0.00020 -0.00197 0.00063
Cl13 -0.00079 0.00037 -0.00097
Cl14 0.00097 -0.00068 0.00072
Cl15 0.00015 0.00124 -0.00031
Cl16 -0.00197 0.00104 0.00139
Cl17 0.00028 -0.00141 -0.00091
Cl18 -0.00164 -0.00189 0.00052
Cl19 0.00244 0.00036 -0.00158
Cl20 0.00030 -0.00088 0.00131
Cl21 -0.00673 0.00572 -0.00700
Cl22 -0.00014 -0.00159 -0.00001
Cl23 -0.00071 0.00015 -0.00326
Cl24 0.00021 -0.00053 0.00051
Cl25 -0.00014 0.00063 -0.00059
Cl26 -0.00507 0.00397 -0.00415
Cl27 0.00028 0.00044 -0.00090
Cl28 0.00249 -0.00011 0.00018
Cl29 -0.00124 -0.00138 -0.00222
Cl30 -0.00047 -0.00079 0.00233
Cl31 -0.00030 0.00124 -0.00191
Cl32 -0.00055 -0.00005 0.00135
Cl33 0.00241 0.00077 -0.00094
Cl34 -0.00002 -0.00142 0.00085
Cl35 -0.00031 0.00148 -0.00094
Cl36 -0.00075 -0.00208 -0.00167
Mn1 0.03212 -0.06563 -0.01261
Mn2 -0.00977 0.00436 0.00867
Mn3 0.01251 -0.00179 0.00767
Mn4 -0.00715 -0.00282 -0.00024
Ni1 0.00114 -0.00111 -0.00097
Ni2 -0.00108 0.00214 -0.00004
Ni3 -0.00049 0.00056 -0.00152
Ni4 0.00079 -0.00081 0.00115
Cu1 0.00000 0.00024 -0.00068
Cu2 -0.00788 0.00542 0.00830
Cu3 -0.00394 -0.00224 -0.00063
Cu4 -0.00161 -0.00051 0.00090
Zn1 0.00029 0.00176 -0.00010
Zn2 -0.00263 0.00334 0.00351
Zn3 0.00236 -0.00111 -0.00078
Zn4 -0.00065 0.00111 -0.00051
Zn5 0.00086 0.00230 0.00145
Zn6 0.00961 -0.00110 0.00888

Mn1 moved by 0.00478 -0.01422 0.00003
Cl1 -0.00008 0.00131 -0.00060
Cl2 0.00750 -0.00142 -0.00784
Cl3 -0.00011 0.00109 -0.00122
Cl4 0.00247 -0.02657 0.00983
Cl5 -0.00150 0.00254 -0.00172
Cl6 -0.00188 0.00198 0.00208
Cl7 0.00154 -0.02739 0.00709
Cl8 0.00042 -0.00026 0.00166
Cl9 0.00424 -0.00221 -0.00837
Cl10 0.00016 -0.00080 0.00068
Cl11 -0.00072 0.00086 -0.00008
Cl12 -0.00048 -0.00058 0.00078
Cl13 -0.00109 0.00116 -0.00051
Cl14 -0.00101 -0.00200 0.00082
Cl15 0.00050 0.00122 -0.00006
Cl16 -0.00033 -0.00110 0.00127
Cl17 0.00040 0.00069 -0.00112
Cl18 0.00035 0.00119 0.00275
Cl19 -0.00298 -0.00004 -0.00235
Cl20 -0.00013 -0.00014 0.00142
Cl21 0.00636 -0.00441 0.00506
Cl22 0.00021 -0.00095 0.00060
Cl23 0.00006 0.00262 0.00212
Cl24 0.00007 -0.00146 0.00019
Cl25 -0.00001 0.00121 -0.00001
Cl26 0.00586 -0.00697 0.00515
Cl27 -0.00018 0.00115 -0.00078
Cl28 -0.00221 -0.00011 0.00102
Cl29 0.00105 0.00208 0.00045
Cl30 -0.00005 0.00034 0.00153
Cl31 0.00145 -0.00120 -0.00178
Cl32 -0.00028 -0.00008 0.00143
Cl33 -0.00026 -0.00090 -0.00200
Cl34 -0.00061 -0.00034 0.00123
Cl35 0.00032 0.00122 -0.00044
Cl36 0.00151 -0.00001 0.00345
Mn1 -0.03321 0.06628 0.01526
Mn2 0.01045 -0.00586 -0.01130
Mn3 -0.00982 0.00068 -0.00999
Mn4 0.00567 0.00367 0.00286
Ni1 -0.00165 -0.00031 -0.00049
Ni2 0.00043 -0.00093 -0.00028
Ni3 0.00049 -0.00054 -0.00122
Ni4 -0.00217 -0.00020 0.00007
Cu1 0.00161 -0.00156 -0.00107
Cu2 0.00834 -0.00397 -0.00645
Cu3 0.00466 0.00245 0.00203
Cu4 0.00039 -0.00060 -0.00126
Zn1 0.00161 -0.00233 -0.00172
Zn2 0.00124 0.00179 0.00053
Zn3 -0.00062 -0.00094 -0.00175
Zn4 0.00112 -0.00023 0.00020
Zn5 0.00221 -0.00216 -0.00039
Zn6 -0.01133 0.00303 -0.00676

Mn1 moved by -0.00432 -0.00625 0.01293
Cl1 0.00016 0.00142 -0.00154
Cl2 -0.02466 -0.00518 0.03162
Cl3 -0.00016 0.00129 -0.00186
Cl4 -0.00146 -0.01269 0.00856
Cl5 -0.00089 0.00091 -0.00169
Cl6 -0.00122 0.00016 0.00154
Cl7 -0.00103 -0.01189 0.00493
Cl8 0.00007 0.00011 0.00063
Cl9 -0.01829 -0.00541 0.02684
Cl10 0.00023 -0.00074 -0.00042
Cl11 0.00126 -0.00082 -0.00112
Cl12 0.00044 -0.00229 0.00023
Cl13 -0.00097 0.00092 -0.00102
Cl14 0.00167 -0.00211 0.00115
Cl15 0.00054 0.00158 -0.00095
Cl16 -0.00060 -0.00042 0.00265
Cl17 0.00058 -0.00015 -0.00108
Cl18 -0.00039 -0.00006 0.00220
Cl19 -0.00047 -0.00105 -0.00132
Cl20 -0.00013 -0.00028 0.00110
Cl21 0.00659 -0.00180 0.01245
Cl22 -0.00005 -0.00126 -0.00008
Cl23 -0.00099 0.00000 0.00004
Cl24 -0.00017 -0.00195 0.00013
Cl25 -0.00021 0.00097 -0.00079
Cl26 0.00815 -0.00427 0.01545
Cl27 -0.00023 0.00106 -0.00114
Cl28 0.00097 -0.00142 0.00187
Cl29 0.00021 0.00080 -0.00022
Cl30 -0.00017 -0.00018 0.00171
Cl31 0.00122 -0.00022 0.00011
Cl32 -0.00004 0.00041 0.00056
Cl33 0.00234 -0.00009 -0.00028
Cl34 -0.00048 -0.00073 0.00065
Cl35 -0.00007 0.00082 -0.00074
Cl36 0.00049 -0.00229 0.00198
Mn1 0.03730 0.01942 -0.06762
Mn2 0.00312 0.01010 -0.00448
Mn3 -0.00120 0.00325 -0.00560
Mn4 -0.00785 0.00020 -0.01074
Ni1 -0.00141 -0.00126 0.00154
Ni2 -0.00047 0.00023 0.00021
Ni3 0.00066 -0.00003 0.00013
Ni4 -0.00098 -0.00038 0.00095
Cu1 0.00068 -0.00105 -0.00034
Cu2 0.00345 0.00718 -0.00207
Cu3 -0.00385 0.00073 -0.01108
Cu4 -0.00162 -0.00024 -0.00111
Zn1 0.00144 0.00009 -0.00077
Zn2 -0.00141 0.00365 0.00083
Zn3 0.00043 -0.00120 -0.00084
Zn4 0.00079 0.00034 0.00157
Zn5 0.00203 0.00026 0.00050
Zn6 -0.00334 0.00559 -0.00324

Mn1 moved by 0.00432 0.00625 -0.01293
Cl1 -0.00059 0.00113 0.00018
Cl2 0.02680 0.00479 -0.03190
Cl3 -0.00012 -0.00012 0.00036
Cl4 0.00114 0.01193 -0.00512
Cl5 0.00012 -0.00038 -0.00261
Cl6 -0.00012 -0.00017 0.00067
Cl7 0.00167 0.01143 -0.00754
Cl8 0.00026 -0.00127 0.00336
Cl9 0.01741 0.00693 -0.02937
Cl10 -0.00022 -0.00105 0.00131
Cl11 -0.00128 0.00175 -0.00021
Cl12 -0.00072 -0.00025 0.00118
Cl13 -0.00091 0.00062 -0.00045
Cl14 -0.00172 -0.00056 0.00039
Cl15 0.00010 0.00088 0.00058
Cl16 -0.00169 0.00035 0.00001
Cl17 0.00011 -0.00056 -0.00096
Cl18 -0.00090 -0.00063 0.00109
Cl19 -0.00005 0.00141 -0.00263
Cl20 0.00029 -0.00074 0.00163
Cl21 -0.00660 0.00306 -0.01426
Cl22 0.00012 -0.00128 0.00067
Cl23 0.00034 0.00276 -0.00114
Cl24 0.00046 -0.00003 0.00057
Cl25 0.00006 0.00088 0.00020
Cl26 -0.00773 0.00127 -0.01459
Cl27 0.00033 0.00053 -0.00054
Cl28 -0.00071 0.00117 -0.00065
Cl29 -0.00040 -0.00012 -0.00156
Cl30 -0.00035 -0.00027 0.00215
Cl31 -0.00009 0.00029 -0.00379
Cl32 -0.00079 -0.00054 0.00222
Cl33 -0.00018 -0.00005 -0.00264
Cl34 -0.00015 -0.00103 0.00142
Cl35 0.00009 0.00188 -0.00064
Cl36 0.00027 0.00021 -0.00023
Mn1 -0.03885 -0.01858 0.07035
Mn2 -0.00229 -0.01155 0.00169
Mn3 0.00376 -0.00435 0.00316
Mn4 0.00629 0.00069 0.01328
Ni1 0.00091 -0.00015 -0.00300
Ni2 -0.00019 0.00099 -0.00051
Ni3 -0.00064 0.00005 -0.00287
Ni4 -0.00039 -0.00062 0.00030
Cu1 0.00094 -0.00028 -0.00142
Cu2 -0.00309 -0.00572 0.00403
Cu3 0.00465 -0.00055 0.01252
Cu4 0.00040 -0.00086 0.00075
Zn1 0.00045 -0.00066 -0.00107
Zn2 0.00000 0.00147 0.00322
Zn3 0.00130 -0.00086 -0.00170
Zn4 -0.00033 0.00054 -0.00189
Zn5 0.00105 -0.00010 0.00059
Zn6 0.00176 -0.00367 0.00545

Mn2 moved by 0.01500 0.00000 -0.00001
Cl1 -0.00088 0.00245 -0.00004
Cl2 -0.00138 0.00090 0.00118
Cl3 -0.00012 0.00030 -0.00016
Cl4 0.01629 0.00432 -0.01810
Cl5 0.00026 0.00013 -0.00181
Cl6 0.00436 -0.00096 0.00124
Cl7 0.00057 0.00036 -0.00106
Cl8 0.00050 -0.00045 0.00201
Cl9 0.00588 0.00060 -0.00176
Cl10 0.00029 -0.00087 0.00058
Cl11 0.02769 0.00462 -0.02903
Cl12 -0.00017 -0.00145 0.00123
Cl13 0.00078 0.00039 -0.00090
Cl14 -0.00069 -0.00262 0.00011
Cl15 0.00034 0.00132 -0.00024
Cl16 -0.00556 -0.00046 0.00049
Cl17 0.00027 -0.00066 -0.00071
Cl18 -0.00345 -0.00245 0.00137
Cl19 -0.00050 0.00022 -0.00174
Cl20 0.00033 -0.00062 0.00117
Cl21 -0.00274 0.00260 -0.00004
Cl22 -0.00033 -0.00090 -0.00020
Cl23 0.01913 -0.00240 0.02126
Cl24 0.00012 -0.00084 -0.00047
Cl25 -0.00157 -0.00062 -0.00115
Cl26 0.00196 -0.00131 0.00037
Cl27 0.00011 0.00084 -0.00139
Cl28 0.01790 -0.00379 0.02170
Cl29 -0.00027 0.00078 -0.00143
Cl30 -0.00147 0.00186 0.00260
Cl31 0.00073 -0.00043 -0.00224
Cl32 -0.00098 -0.00015 0.00164
Cl33 -0.00098 -0.00213 -0.00218
Cl34 -0.00044 -0.00135 0.00155
Cl35 -0.00393 0.00206 -0.00010
Cl36 0.00033 -0.00101 0.00091
Mn1 -0.00075 -0.01031 -0.00070
Mn2 -0.11177 -0.00397 0.00363
Mn3 0.02280 -0.00039 -0.00177
Mn4 -0.00252 0.01090 0.00318
Ni1 0.00021 -0.00155 -0.00096
Ni2 -0.00117 0.00164 -0.00094
Ni3 0.00021 -0.00030 -0.00111
Ni4 -0.00025 -0.00121 0.00095
Cu1 -0.00105 -0.00810 -0.00212
Cu2 0.00054 0.00032 0.00064
Cu3 0.00359 0.00076 0.00081
Cu4 0.01403 -0.00139 0.00052
Zn1 -0.00065 0.01131 0.00024
Zn2 -0.00142 0.00393 0.00218
Zn3 0.00485 -0.00195 -0.00131
Zn4 -0.00046 0.00218 -0.00014
Zn5 0.00185 -0.00037 0.00077
Zn6 -0.00042 0.00024 0.00146

Mn2 moved by -0.01500 0.00000 0.00001
Cl1 0.00045 0.00009 -0.00133
Cl2 0.00158 -0.00116 -0.00006
Cl3 -0.00016 0.00088 -0.00135
Cl4 -0.01564 -0.00524 0.02020
Cl5 -0.00102 0.00041 -0.00249
Cl6 -0.00569 0.00070 0.00101
Cl7 0.00003 -0.00063 -0.00143
Cl8 -0.00017 -0.00072 0.00200
Cl9 -0.00519 0.00104 -0.00227
Cl10 -0.00028 -0.00091 0.00032
Cl11 -0.02923 -0.00375 0.02946
Cl12 -0.00012 -0.00109 0.00018
Cl13 -0.00265 0.00114 -0.00057
Cl14 0.00065 -0.00004 0.00143
Cl15 0.00030 0.00114 -0.00013
Cl16 0.00324 0.00039 0.00218
Cl17 0.00042 -0.00005 -0.00132
Cl18 0.00216 0.00174 0.00190
Cl19 -0.00001 0.00013 -0.00220
Cl20 -0.00015 -0.00040 0.00156
Cl21 0.00250 -0.00140 -0.00176
Cl22 0.00040 -0.00163 0.00079
Cl23 -0.01867 0.00529 -0.02103
Cl24 0.00017 -0.00114 0.00117
Cl25 0.00142 0.00246 0.00055
Cl26 -0.00132 -0.00158 0.00047
Cl27 -0.00001 0.00074 -0.00029
Cl28 -0.01858 0.00351 -0.02177
Cl29 0.00008 -0.00009 -0.00035
Cl30 0.00094 -0.00233 0.00124
Cl31 0.00040 0.00049 -0.00146
Cl32 0.00015 0.00001 0.00113
Cl33 0.00313 0.00200 -0.00076
Cl34 -0.00019 -0.00040 0.00051
Cl35 0.00392 0.00063 -0.00130
Cl36 0.00043 -0.00107 0.00084
Mn1 -0.00047 0.01114 0.00350
Mn2 0.11289 0.00247 -0.00696
Mn3 -0.01996 -0.00067 -0.00064
Mn4 0.00103 -0.01008 -0.00056
Ni1 -0.00071 0.00013 -0.00050
Ni2 0.00051 -0.00044 0.00063
Ni3 -0.00022 0.00031 -0.00164
Ni4 -0.00113 0.00019 0.00029
Cu1 0.00272 0.00682 0.00034
Cu2 -0.00016 0.00115 0.00130
Cu3 -0.00281 -0.00057 0.00057
Cu4 -0.01532 0.00030 -0.00088
Zn1 0.00249 -0.01185 -0.00208
Zn2 0.00002 0.00118 0.00188
Zn3 -0.00311 -0.00009 -0.00121
Zn4 0.00093 -0.00130 -0.00017
Zn5 0.00123 0.00053 0.00031
Zn6 -0.00119 0.00164 0.00074

Mn2 moved by -0.00478 0.01422 -0.00003
Cl1 0.00008 0.00055 -0.00071
Cl2 0.00080 -0.00052 -0.00002
Cl3 -0.00025 0.00053 -0.00095
Cl4 -0.00399 0.00244 0.00798
Cl5 -0.00063 -0.00007 -0.00181
Cl6 -0.00189 0.02702 -0.00725
Cl7 0.00150 -0.00214 -0.00222
Cl8 0.00123 -0.00282 0.00155
Cl9 -0.00226 0.02707 -0.01019
Cl10 -0.00003 -0.00136 0.00088
Cl11 -0.00765 0.00172 0.00796
Cl12 -0.00027 -0.00131 0.00062
Cl13 -0.00207 -0.00025 -0.00326
Cl14 -0.00034 -0.00121 0.00051
Cl15 0.00062 0.00075 -0.00040
Cl16 0.00019 0.00081 0.00187
Cl17 0.00022 -0.00034 -0.00109
Cl18 -0.00153 0.00088 0.00159
Cl19 -0.00047 -0.00041 -0.00158
Cl20 -0.00116 -0.00228 -0.00003
Cl21 0.00224 0.00059 -0.00132
Cl22 0.00023 -0.00169 0.00018
Cl23 -0.00587 0.00685 -0.00522
Cl24 0.00008 -0.00129 0.00007
Cl25 0.00000 0.00141 -0.00013
Cl26 -0.00009 -0.00267 -0.00226
Cl27 -0.00009 0.00052 -0.00118
Cl28 -0.00636 0.00487 -0.00540
Cl29 0.00015 -0.00002 -0.00092
Cl30 0.00249 0.00003 0.00233
Cl31 -0.00044 -0.00150 -0.00297
Cl32 -0.00053 -0.00116 0.00150
Cl33 0.00026 0.00098 -0.00142
Cl34 -0.00055 -0.00090 0.00091
Cl35 0.00100 0.00201 -0.00075
Cl36 0.00056 -0.00145 0.00063
Mn1 -0.01065 0.00555 0.01133
Mn2 0.03307 -0.06650 -0.01534
Mn3 -0.00512 -0.00376 -0.00279
Mn4 0.01035 -0.00077 0.01011
Ni1 -0.00106 0.00079 -0.00061
Ni2 0.00107 0.00018 -0.00039
Ni3 -0.00061 0.00195 -0.00053
Ni4 -0.00153 0.00007 0.00036
Cu1 -0.00724 0.00418 0.00647
Cu2 -0.00061 0.00163 0.00117
Cu3 -0.00061 0.00013 0.00178
Cu4 -0.00489 -0.00292 -0.00152
Zn1 0.01146 -0.00230 0.00691
Zn2 0.00078 0.00249 0.00252
Zn3 -0.00107 -0.00022 0.00025
Zn4 0.00192 0.00020 0.00049
Zn5 0.00101 0.00072 0.00037
Zn6 -0.00147 0.00296 0.00191

Mn2 moved by 0.00478 -0.01422 0.00003
Cl1 -0.00052 0.00200 -0.00064
Cl2 -0.00061 0.00025 0.00115
Cl3 -0.00003 0.00065 -0.00056
Cl4 0.00363 -0.00333 -0.00461
Cl5 -0.00014 0.00061 -0.00248
Cl6 0.00058 -0.02463 0.00948
Cl7 -0.00090 0.00186 -0.00025
Cl8 -0.00089 0.00165 0.00244
Cl9 0.00294 -0.02827 0.00615
Cl10 0.00004 -0.00042 0.00000
Cl11 0.00778 -0.00089 -0.00941
Cl12 -0.00002 -0.00123 0.00080
Cl13 0.00019 0.00179 0.00176
Cl14 0.00031 -0.00147 0.00102
Cl15 0.00003 0.00171 0.00002
Cl16 -0.00249 -0.00089 0.00080
Cl17 0.00047 -0.00036 -0.00095
Cl18 0.00024 -0.00154 0.00169
Cl19 -0.00005 0.00075 -0.00236
Cl20 0.00132 0.00125 0.00274
Cl21 -0.00249 0.00057 -0.00047
Cl22 -0.00016 -0.00086 0.00041
Cl23 0.00505 -0.00398 0.00396
Cl24 0.00021 -0.00069 0.00064
Cl25 -0.00015 0.00045 -0.00046
Cl26 0.00073 -0.00023 0.00314
Cl27 0.00019 0.00107 -0.00051
Cl28 0.00675 -0.00523 0.00673
Cl29 -0.00034 0.00071 -0.00086
Cl30 -0.00299 -0.00046 0.00152
Cl31 0.00158 0.00157 -0.00072
Cl32 -0.00030 0.00104 0.00128
Cl33 0.00190 -0.00114 -0.00152
Cl34 -0.00008 -0.00086 0.00116
Cl35 -0.00098 0.00069 -0.00064
Cl36 0.00020 -0.00062 0.00112
Mn1 0.00960 -0.00467 -0.00867
Mn2 -0.03235 0.06527 0.01273
Mn3 0.00765 0.00272 0.00038
Mn4 -0.01200 0.00169 -0.00757
Ni1 0.00055 -0.00222 -0.00083
Ni2 -0.00173 0.00102 0.00008
Ni3 0.00062 -0.00192 -0.00219
Ni4 0.00015 -0.00108 0.00088
Cu1 0.00879 -0.00546 -0.00815
Cu2 0.00100 -0.00015 0.00075
Cu3 0.00139 0.00007 -0.00039
Cu4 0.00374 0.00180 0.00116
Zn1 -0.00947 0.00167 -0.00867
Zn2 -0.00219 0.00262 0.00152
Zn3 0.00280 -0.00185 -0.00278
Zn4 -0.00145 0.00068 -0.00079
Zn5 0.00207 -0.00057 0.00071
Zn6 -0.00015 -0.00110 0.00026

Mn2 moved by -0.00432 -0.00625 0.01293
Cl1 0.00037 0.00027 -0.00116
Cl2 0.00136 -0.00142 0.00011
Cl3 0.00002 0.00074 -0.00172
Cl4 -0.01712 -0.00671 0.02894
Cl5 -0.00056 0.00095 -0.00361
Cl6 -0.00201 -0.01150 0.00740
Cl7 -0.00025 0.00002 -0.00082
Cl8 -0.00035 0.00007 0.00245
Cl9 -0.00093 -0.01181 0.00477
Cl10 0.00003 -0.00020 -0.00057
Cl11 -0.02710 -0.00425 0.03221
Cl12 0.00023 -0.00114 -0.00014
Cl13 -0.00079 -0.00036 0.00038
Cl14 -0.00009 -0.00187 0.00071
Cl15 0.00015 0.00135 -0.00049
Cl16 0.00009 -0.00006 0.00250
Cl17 0.00066 0.00009 -0.00174
Cl18 0.00002 -0.00059 0.00357
Cl19 -0.00016 0.00022 -0.00220
Cl20 0.00051 0.00000 0.00207
Cl21 0.00072 -0.00071 0.00035
Cl22 -0.00010 -0.00106 0.00006
Cl23 0.00787 -0.00123 0.01457
Cl24 0.00003 -0.00099 -0.00010
Cl25 -0.00041 -0.00014 -0.00057
Cl26 -0.00034 -0.00283 0.00100
Cl27 -0.00002 0.00084 -0.00128
Cl28 0.00660 -0.00260 0.01396
Cl29 -0.00044 0.00057 -0.00117
Cl30 -0.00047 -0.00150 0.00260
Cl31 0.00082 0.00031 -0.00129
Cl32 -0.00017 0.00014 0.00131
Cl33 0.00162 -0.00044 -0.00014
Cl34 0.00000 -0.00040 0.00011
Cl35 0.00173 0.00059 -0.00032
Cl36 0.00034 -0.00084 0.00055
Mn1 0.00211 0.01123 -0.00168
Mn2 0.03885 0.01819 -0.07073
Mn3 -0.00578 -0.00079 -0.01316
Mn4 -0.00324 0.00426 -0.00306
Ni1 -0.00037 -0.00108 -0.00036
Ni2 -0.00151 0.00004 0.00209
Ni3 0.00041 0.00018 -0.00145
Ni4 -0.00018 -0.00050 0.00205
Cu1 0.00409 0.00558 -0.00395
Cu2 0.00006 0.00039 0.00150
Cu3 -0.00061 0.00041 -0.00022
Cu4 -0.00490 0.00007 -0.01202
Zn1 -0.00165 0.00425 -0.00528
Zn2 -0.00114 0.00241 0.00248
Zn3 0.00016 0.00005 -0.00247
Zn4 -0.00013 0.00052 0.00032
Zn5 0.00229 -0.00009 0.00236
Zn6 -0.00031 0.00133 0.00127

Mn2 moved by 0.00432 0.00625 -0.01293
Cl1 -0.00080 0.00227 -0.00019
Cl2 -0.00117 0.00116 0.00101
Cl3 -0.00031 0.00045 0.00022
Cl4 0.01841 0.00564 -0.02710
Cl5 -0.00020 -0.00042 -0.00067
Cl6 0.00064 0.01165 -0.00506
Cl7 0.00086 -0.00030 -0.00168
Cl8 0.00068 -0.00124 0.00156
Cl9 0.00167 0.01302 -0.00890
Cl10 -0.00002 -0.00157 0.00146
Cl11 0.02510 0.00532 -0.03212
Cl12 -0.00052 -0.00141 0.00156
Cl13 -0.00109 0.00189 -0.00186
Cl14 0.00005 -0.00080 0.00082
Cl15 0.00049 0.00111 0.00012
Cl16 -0.00240 -0.00001 0.00015
Cl17 0.00003 -0.00081 -0.00029
Cl18 -0.00130 -0.00011 -0.00030
Cl19 -0.00036 0.00012 -0.00175
Cl20 -0.00033 -0.00102 0.00066
Cl21 -0.00096 0.00190 -0.00217
Cl22 0.00017 -0.00148 0.00054
Cl23 -0.00830 0.00410 -0.01569
Cl24 0.00026 -0.00099 0.00080
Cl25 0.00027 0.00199 -0.00002
Cl26 0.00099 -0.00006 -0.00016
Cl27 0.00012 0.00076 -0.00040
Cl28 -0.00657 0.00229 -0.01276
Cl29 0.00025 0.00012 -0.00061
Cl30 -0.00005 0.00103 0.00127
Cl31 0.00031 -0.00025 -0.00240
Cl32 -0.00066 -0.00027 0.00147
Cl33 0.00052 0.00030 -0.00279
Cl34 -0.00062 -0.00136 0.00196
Cl35 -0.00169 0.00210 -0.00107
Cl36 0.00042 -0.00124 0.00120
Mn1 -0.00331 -0.01040 0.00450
Mn2 -0.03765 -0.01966 0.06801
Mn3 0.00838 -0.00028 0.01083
Mn4 0.00172 -0.00334 0.00570
Ni1 -0.00013 -0.00036 -0.00111
Ni2 0.00085 0.00116 -0.00240
Ni3 -0.00042 -0.00016 -0.00130
Ni4 -0.00118 -0.00052 -0.00081
Cu1 -0.00245 -0.00688 0.00216
Cu2 0.00032 0.00109 0.00044
Cu3 0.00140 -0.00021 0.00163
Cu4 0.00367 -0.00116 0.01162
Zn1 0.00351 -0.00488 0.00342
Zn2 -0.00026 0.00271 0.00158
Zn3 0.00158 -0.00210 -0.00006
Zn4 0.00060 0.00035 -0.00064
Zn5 0.00077 0.00024 -0.00129
Zn6 -0.00130 0.00054 0.00093

Mn3 moved by 0.01500 0.00000 -0.00001
Cl1 -0.00102 -0.00016 -0.00140
Cl2 0.00212 -0.00024 0.00043
Cl3 -0.00014 0.00074 -0.00140
Cl4 0.01839 -0.00493 0.02223
Cl5 -0.00096 0.00073 -0.00290
Cl6 -0.00356 0.00205 0.00179
Cl7 0.00044 -0.00060 -0.00156
Cl8 -0.00009 -0.00060 0.00217
Cl9 -0.00215 -0.00146 -0.00242
Cl10 -0.00004 -0.00119 0.00069
Cl11 -0.00449 0.00006 -0.00159
Cl12 -0.00012 -0.00108 0.00066
Cl13 -0.00221 0.00204 -0.00012
Cl14 -0.00076 -0.00005 0.00148
Cl15 0.00037 0.00108 0.00028
Cl16 0.02650 0.00411 -0.02759
Cl17 0.00065 -0.00036 -0.00093
Cl18 0.00480 -0.00055 0.00185
Cl19 0.00007 0.00031 -0.00201
Cl20 0.00046 -0.00043 0.00142
Cl21 0.00487 -0.00064 -0.00092
Cl22 0.00039 -0.00131 0.00055
Cl23 0.01359 0.00595 -0.01748
Cl24 0.00019 -0.00123 0.00114
Cl25 0.00220 0.00114 -0.00026
Cl26 -0.00073 -0.00266 -0.00016
Cl27 0.00001 0.00080 -0.00078
Cl28 -0.00380 0.00047 0.00118
Cl29 -0.00026 -0.00015 -0.00037
Cl30 -0.00247 -0.00241 0.00138
Cl31 0.00016 0.00006 -0.00154
Cl32 -0.00005 -0.00004 0.00120
Cl33 0.00017 0.00205 -0.00075
Cl34 -0.00044 -0.00049 0.00047
Cl35 0.01978 -0.00196 0.02286
Cl36 0.00029 -0.00099 0.00039
Mn1 -0.00234 0.01160 0.00333
Mn2 0.02166 -0.00030 -0.00222
Mn3 -0.10939 -0.00242 0.00017
Mn4 0.00295 -0.00031 0.00132
Ni1 -0.00103 0.00056 -0.00067
Ni2 -0.00004 -0.00009 0.00033
Ni3 0.00020 -0.00069 -0.00166
Ni4 -0.00154 0.00057 -0.00009
Cu1 0.00430 -0.00005 -0.00083
Cu2 0.00032 0.00027 0.00126
Cu3 -0.00142 -0.00758 -0.00083
Cu4 0.01393 -0.00121 0.00046
Zn1 0.00029 -0.01154 -0.00241
Zn2 -0.00020 0.00156 0.00169
Zn3 -0.00123 0.00972 0.00011
Zn4 0.00061 -0.00022 0.00016
Zn5 0.00218 -0.00034 0.00086
Zn6 -0.00147 0.00246 0.00099

Mn3 moved by -0.01500 0.00000 0.00001
Cl1 0.00059 0.00270 0.00004
Cl2 -0.00194 -0.00002 0.00068
Cl3 -0.00015 0.00044 -0.00011
Cl4 -0.01982 0.00395 -0.02029
Cl5 0.00019 -0.00019 -0.00140
Cl6 0.00223 -0.00208 0.00041
Cl7 0.00016 0.00032 -0.00094
Cl8 0.00042 -0.00057 0.00184
Cl9 0.00286 0.00285 -0.00156
Cl10 0.00005 -0.00059 0.00020
Cl11 0.00449 0.00087 0.00025
Cl12 -0.00017 -0.00147 0.00075
Cl13 0.00033 -0.00050 -0.00136
Cl14 0.00072 -0.00262 0.00006
Cl15 0.00027 0.00138 -0.00065
Cl16 -0.02735 -0.00412 0.02856
Cl17 0.00003 -0.00035 -0.00110
Cl18 -0.00608 -0.00040 0.00146
Cl19 -0.00059 0.00003 -0.00194
Cl20 -0.00029 -0.00058 0.00131
Cl21 -0.00512 0.00208 -0.00093
Cl22 -0.00032 -0.00123 0.00004
Cl23 -0.01511 -0.00314 0.01750
Cl24 0.00011 -0.00075 -0.00044
Cl25 -0.00234 0.00069 -0.00032
Cl26 0.00136 -0.00023 0.00101
Cl27 0.00009 0.00079 -0.00090
Cl28 0.00408 -0.00070 0.00003
Cl29 0.00006 0.00084 -0.00140
Cl30 0.00194 0.00195 0.00247
Cl31 0.00097 0.00000 -0.00215
Cl32 -0.00078 -0.00009 0.00158
Cl33 0.00198 -0.00217 -0.00218
Cl34 -0.00019 -0.00126 0.00159
Cl35 -0.01879 0.00475 -0.02293
Cl36 0.00047 -0.00109 0.00135
Mn1 0.00122 -0.01076 -0.00053
Mn2 -0.02110 -0.00121 -0.00053
Mn3 0.11170 0.00121 -0.00196
Mn4 -0.00450 0.00118 0.00129
Ni1 0.00052 -0.00198 -0.00079
Ni2 -0.00062 0.00130 -0.00063
Ni3 -0.00020 0.00071 -0.00108
Ni4 0.00016 -0.00159 0.00132
Cu1 -0.00268 -0.00125 -0.00093
Cu2 0.00007 0.00121 0.00068
Cu3 0.00215 0.00774 0.00225
Cu4 -0.01508 0.00011 -0.00082
Zn1 0.00166 0.01101 0.00056
Zn2 -0.00121 0.00356 0.00237
Zn3 0.00290 -0.01172 -0.00266
Zn4 -0.00014 0.00110 -0.00048
Zn5 0.00090 0.00049 0.00022
Zn6 -0.00014 -0.00059 0.00121

Mn3 moved by -0.00478 0.01422 -0.00003
Cl1 -0.00015 0.00170 -0.00054
Cl2 -0.00124 -0.00081 -0.00211
Cl3 -0.00033 0.00030 -0.00105
Cl4 -0.00660 0.00497 -0.00401
Cl5 -0.00021 -0.00005 -0.00222
Cl6 0.00197 -0.00008 0.00063
Cl7 -0.00055 -0.00152 -0.00231
Cl8 -0.00008 -0.00125 0.00234
Cl9 -0.00054 0.00198 -0.00181
Cl10 -0.00014 -0.00091 0.00041
Cl11 0.00138 0.00124 -0.00013
Cl12 0.00008 -0.00181 0.00050
Cl13 -0.00062 0.00029 -0.00100
Cl14 0.00054 -0.00215 0.00055
Cl15 0.00017 0.00122 -0.00037
Cl16 -0.00836 0.00168 0.00995
Cl17 0.00034 -0.00077 -0.00059
Cl18 -0.00287 0.02840 -0.00645
Cl19 0.00065 -0.00171 -0.00246
Cl20 0.00148 -0.00291 0.00008
Cl21 -0.00129 0.02586 -0.00947
Cl22 -0.00002 -0.00169 0.00063
Cl23 -0.00468 0.00441 0.00628
Cl24 0.00001 -0.00110 0.00011
Cl25 -0.00063 -0.00019 -0.00357
Cl26 -0.00008 -0.00141 0.00004
Cl27 0.00035 0.00031 -0.00121
Cl28 0.00127 0.00045 0.00054
Cl29 -0.00026 0.00045 -0.00099
Cl30 -0.00129 0.00093 0.00181
Cl31 0.00040 -0.00099 -0.00155
Cl32 -0.00168 -0.00196 -0.00004
Cl33 0.00370 -0.00001 -0.00122
Cl34 -0.00009 -0.00130 0.00097
Cl35 -0.00614 0.00624 -0.00644
Cl36 0.00032 -0.00126 0.00062
Mn1 0.00988 -0.00099 0.00928
Mn2 -0.00626 -0.00410 -0.00286
Mn3 0.03483 -0.06695 -0.01424
Mn4 -0.00266 0.00114 0.00252
Ni1 0.00130 -0.00097 -0.00017
Ni2 -0.00105 0.00118 -0.00045
Ni3 -0.00095 0.00117 -0.00097
Ni4 0.00066 -0.00105 0.00036
Cu1 -0.00030 -0.00039 0.00039
Cu2 -0.00022 0.00220 0.00163
Cu3 -0.00750 0.00423 0.00885
Cu4 -0.00501 -0.00299 -0.00174
Zn1 -0.00928 0.00507 0.00900
Zn2 -0.00179 0.00453 0.00205
Zn3 0.01221 -0.00284 0.00756
Zn4 -0.00032 0.00270 0.00105
Zn5 0.00090 0.00070 0.00031
Zn6 0.00073 0.00083 0.00152

Mn3 moved by 0.00478 -0.01422 0.00003
Cl1 -0.00027 0.00086 -0.00081
Cl2 0.00143 0.00054 0.00326
Cl3 0.00004 0.00088 -0.00047
Cl4 0.00645 -0.00603 0.00743
Cl5 -0.00056 0.00059 -0.00208
Cl6 -0.00329 0.00008 0.00158
Cl7 0.00115 0.00125 -0.00018
Cl8 0.00042 0.00009 0.00165
Cl9 0.00125 -0.00062 -0.00218
Cl10 0.00015 -0.00088 0.00049
Cl11 -0.00140 -0.00030 -0.00120
Cl12 -0.00037 -0.00074 0.00092
Cl13 -0.00126 0.00126 -0.00047
Cl14 -0.00056 -0.00053 0.00097
Cl15 0.00047 0.00124 0.00000
Cl16 0.00592 -0.00165 -0.00718
Cl17 0.00035 0.00007 -0.00144
Cl18 0.00162 -0.02659 0.00976
Cl19 -0.00116 0.00206 -0.00147
Cl20 -0.00131 0.00188 0.00263
Cl21 0.00106 -0.02719 0.00763
Cl22 0.00009 -0.00085 -0.00005
Cl23 0.00406 -0.00169 -0.00740
Cl24 0.00028 -0.00088 0.00060
Cl25 0.00048 0.00204 0.00294
Cl26 0.00072 -0.00150 0.00081
Cl27 -0.00025 0.00127 -0.00048
Cl28 -0.00101 -0.00070 0.00066
Cl29 0.00007 0.00024 -0.00079
Cl30 0.00075 -0.00136 0.00205
Cl31 0.00072 0.00105 -0.00214
Cl32 0.00084 0.00182 0.00281
Cl33 -0.00158 -0.00015 -0.00171
Cl34 -0.00054 -0.00046 0.00109
Cl35 0.00600 -0.00343 0.00490
Cl36 0.00044 -0.00082 0.00113
Mn1 -0.01115 0.00192 -0.00656
Mn2 0.00711 0.00257 0.00009
Mn3 -0.03212 0.06588 0.01178
Mn4 0.00112 -0.00024 0.00009
Ni1 -0.00180 -0.00045 -0.00128
Ni2 0.00039 0.00003 0.00014
Ni3 0.00095 -0.00116 -0.00175
Ni4 -0.00204 0.00004 0.00088
Cu1 0.00191 -0.00093 -0.00214
Cu2 0.00060 -0.00074 0.00030
Cu3 0.00836 -0.00406 -0.00754
Cu4 0.00373 0.00192 0.00138
Zn1 0.01105 -0.00565 -0.01071
Zn2 0.00040 0.00059 0.00199
Zn3 -0.01037 0.00074 -0.01001
Zn4 0.00080 -0.00181 -0.00134
Zn5 0.00219 -0.00055 0.00078
Zn6 -0.00234 0.00104 0.00066

Mn3 moved by -0.00432 -0.00625 0.01293
Cl1 -0.00057 0.00061 -0.00085
Cl2 0.00023 -0.00138 0.00152
Cl3 -0.00028 0.00049 -0.00117
Cl4 0.00829 -0.00348 0.01723
Cl5 -0.00053 0.00050 -0.00251
Cl6 0.00045 -0.00140 0.00262
Cl7 0.00056 0.00009 -0.00070
Cl8 0.00044 -0.00053 0.00185
Cl9 0.00100 0.00049 -0.00023
Cl10 0.00027 -0.00058 -0.00022
Cl11 0.00127 0.00056 0.00058
Cl12 -0.00029 -0.00111 0.00041
Cl13 0.00036 -0.00075 -0.00124
Cl14 0.00059 -0.00248 0.00019
Cl15 0.00055 0.00125 -0.00094
Cl16 -0.02509 -0.00497 0.03167
Cl17 0.00036 0.00045 -0.00202
Cl18 -0.00208 -0.01274 0.00825
Cl19 -0.00087 0.00078 -0.00151
Cl20 -0.00060 0.00021 0.00207
Cl21 -0.00166 -0.01093 0.00581
Cl22 -0.00008 -0.00061 -0.00081
Cl23 -0.01639 -0.00441 0.02557
Cl24 0.00040 -0.00075 -0.00079
Cl25 -0.00104 -0.00083 0.00067
Cl26 0.00027 -0.00220 0.00028
Cl27 -0.00008 0.00089 -0.00129
Cl28 0.00176 -0.00080 0.00097
Cl29 0.00017 0.00081 -0.00174
Cl30 0.00025 -0.00070 0.00339
Cl31 0.00081 0.00019 -0.00206
Cl32 -0.00014 0.00038 0.00211
Cl33 0.00084 -0.00128 -0.00083
Cl34 -0.00060 -0.00069 0.00075
Cl35 0.00692 -0.00087 0.01277
Cl36 0.00032 -0.00092 0.00053
Mn1 -0.00283 0.00488 -0.00260
Mn2 -0.00631 -0.00111 -0.01334
Mn3 0.03456 0.01769 -0.06757
Mn4 -0.00153 0.00155 0.00042
Ni1 -0.00066 -0.00061 -0.00038
Ni2 0.00015 0.00065 0.00125
Ni3 0.00007 -0.00005 -0.00103
Ni4 -0.00173 -0.00106 0.00275
Cu1 -0.00026 -0.00042 -0.00183
Cu2 0.00057 0.00080 0.00099
Cu3 0.00356 0.00697 -0.00255
Cu4 -0.00476 -0.00024 -0.01183
Zn1 0.00417 0.01093 -0.00499
Zn2 -0.00080 0.00196 0.00257
Zn3 -0.00176 0.00285 -0.00600
Zn4 0.00064 0.00108 -0.00015
Zn5 0.00215 0.00000 0.00227
Zn6 -0.00101 0.00081 0.00168

Mn3 moved by 0.00432 0.00625 -0.01293
Cl1 0.00015 0.00193 -0.00051
Cl2 -0.00003 0.00112 -0.00039
Cl3 0.00000 0.00069 -0.00034
Cl4 -0.00882 0.00246 -0.01393
Cl5 -0.00023 0.00004 -0.00179
Cl6 -0.00178 0.00137 -0.00039
Cl7 0.00004 -0.00037 -0.00180
Cl8 -0.00010 -0.00064 0.00216
Cl9 -0.00030 0.00089 -0.00375
Cl10 -0.00025 -0.00120 0.00112
Cl11 -0.00128 0.00038 -0.00190
Cl12 0.00001 -0.00144 0.00101
Cl13 -0.00222 0.00228 -0.00024
Cl14 -0.00062 -0.00019 0.00133
Cl15 0.00010 0.00121 0.00058
Cl16 0.02470 0.00476 -0.03039
Cl17 0.00033 -0.00118 0.00000
Cl18 0.00075 0.01222 -0.00484
Cl19 0.00036 -0.00043 -0.00243
Cl20 0.00077 -0.00123 0.00066
Cl21 0.00147 0.01194 -0.00774
Cl22 0.00015 -0.00192 0.00139
Cl23 0.01434 0.00737 -0.02537
Cl24 -0.00011 -0.00124 0.00149
Cl25 0.00088 0.00266 -0.00127
Cl26 0.00037 -0.00071 0.00057
Cl27 0.00017 0.00070 -0.00039
Cl28 -0.00152 0.00057 0.00024
Cl29 -0.00037 -0.00013 -0.00004
Cl30 -0.00077 0.00025 0.00046
Cl31 0.00032 -0.00013 -0.00164
Cl32 -0.00069 -0.00051 0.00068
Cl33 0.00130 0.00115 -0.00212
Cl34 -0.00002 -0.00107 0.00132
Cl35 -0.00669 0.00365 -0.01418
Cl36 0.00044 -0.00117 0.00121
Mn1 0.00169 -0.00394 0.00542
Mn2 0.00710 -0.00039 0.01051
Mn3 -0.03244 -0.01884 0.06527
Mn4 -0.00002 -0.00067 0.00219
Ni1 0.00015 -0.00081 -0.00108
Ni2 -0.00083 0.00055 -0.00156
Ni3 -0.00007 0.00005 -0.00172
Ni4 0.00035 0.00004 -0.00152
Cu1 0.00187 -0.00090 0.00006
Cu2 -0.00019 0.00067 0.00095
Cu3 -0.00279 -0.00680 0.00398
Cu4 0.00356 -0.00087 0.01151
Zn1 -0.00226 -0.01146 0.00312
Zn2 -0.00061 0.00318 0.00149
Zn3 0.00347 -0.00494 0.00344
Zn4 -0.00017 -0.00020 -0.00017
Zn5 0.00095 0.00016 -0.00118
Zn6 -0.00059 0.00107 0.00052

Mn4 moved by 0.01500 0.00000 -0.00001
Cl1 -0.00020 0.00147 -0.00072
Cl2 -0.00437 -0.00055 -0.00034
Cl3 -0.00019 0.00025 -0.00051
Cl4 -0.00266 -0.00263 0.00121
Cl5 -0.00065 0.00026 -0.00196
Cl6 -0.00052 -0.00047 0.00080
Cl7 -0.00255 0.00192 -0.00052
Cl8 -0.00030 -0.00012 0.00133
Cl9 0.01987 -0.00374 0.01977
Cl10 0.00005 -0.00077 -0.00015
Cl11 0.00203 0.00034 -0.00079
Cl12 -0.00099 -0.00271 0.00001
Cl13 -0.00105 0.00079 -0.00120
Cl14 0.01859 -0.00471 0.02284
Cl15 0.00012 0.00157 -0.00062
Cl16 -0.00206 0.00207 0.00205
Cl17 0.00067 -0.00032 -0.00116
Cl18 -0.00104 -0.00032 0.00195
Cl19 -0.00242 -0.00198 -0.00252
Cl20 0.00004 -0.00103 0.00185
Cl21 -0.00406 0.00118 -0.00035
Cl22 0.00001 -0.00123 0.00040
Cl23 -0.00135 0.00018 -0.00112
Cl24 0.00227 -0.00074 0.00039
Cl25 -0.00004 0.00067 0.00049
Cl26 0.01542 0.00311 -0.01792
Cl27 0.00032 0.00067 -0.00060
Cl28 0.00507 -0.00159 0.00064
Cl29 0.00027 0.00040 -0.00090
Cl30 0.00007 -0.00007 0.00190
Cl31 0.00601 0.00002 -0.00164
Cl32 -0.00008 -0.00005 0.00150
Cl33 0.02742 0.00406 -0.02884
Cl34 -0.00027 -0.00102 0.00157
Cl35 -0.00071 0.00262 0.00000
Cl36 -0.00105 0.00028 0.00153
Mn1 0.02090 0.00087 0.00055
Mn2 -0.00140 0.01046 0.00056
Mn3 0.00502 -0.00127 -0.00118
Mn4 -0.11111 -0.00144 0.00285
Ni1 0.00004 -0.00141 -0.00025
Ni2 -0.00112 0.00188 -0.00010
Ni3 0.00056 -0.00039 -0.00112
Ni4 -0.00026 -0.00108 0.00084
Cu1 0.00094 -0.00112 -0.00059
Cu2 0.00372 0.00137 0.00103
Cu3 0.01486 -0.00060 0.00137
Cu4 -0.00237 -0.00815 -0.00173
Zn1 0.00029 0.00126 -0.00103
Zn2 -0.00277 0.01322 0.00336
Zn3 0.00138 -0.00203 -0.00162
Zn4 -0.00070 0.00165 -0.00102
Zn5 0.00180 -0.00066 0.00014
Zn6 -0.00145 -0.01033 -0.00044

Mn4 moved by -0.01500 0.00000 0.00001
Cl1 -0.00023 0.00108 -0.00064
Cl2 0.00453 0.00029 0.00148
Cl3 -0.00009 0.00092 -0.00100
Cl4 0.00237 0.00168 0.00208
Cl5 -0.00012 0.00028 -0.00234
Cl6 -0.00081 0.00046 0.00141
Cl7 0.00315 -0.00218 -0.00196
Cl8 0.00063 -0.00104 0.00268
Cl9 -0.01803 0.00517 -0.02240
Cl10 -0.00004 -0.00102 0.00104
Cl11 -0.00205 0.00058 -0.00054
Cl12 0.00071 0.00017 0.00141
Cl13 -0.00083 0.00075 -0.00027
Cl14 -0.01959 0.00194 -0.02261
Cl15 0.00053 0.00089 0.00025
Cl16 -0.00023 -0.00216 0.00061
Cl17 0.00001 -0.00039 -0.00088
Cl18 -0.00025 -0.00037 0.00133
Cl19 0.00191 0.00234 -0.00142
Cl20 0.00013 0.00002 0.00087
Cl21 0.00379 0.00000 -0.00147
Cl22 0.00006 -0.00131 0.00019
Cl23 0.00071 0.00259 0.00002
Cl24 -0.00198 -0.00122 0.00031
Cl25 -0.00011 0.00117 -0.00109
Cl26 -0.01390 -0.00606 0.01763
Cl27 -0.00022 0.00091 -0.00108
Cl28 -0.00480 0.00110 0.00060
Cl29 -0.00046 0.00028 -0.00089
Cl30 -0.00060 -0.00037 0.00197
Cl31 -0.00489 0.00031 -0.00209
Cl32 -0.00075 -0.00008 0.00128
Cl33 -0.02672 -0.00426 0.02760
Cl34 -0.00035 -0.00073 0.00049
Cl35 0.00073 0.00008 -0.00138
Cl36 0.00181 -0.00236 0.00022
Mn1 -0.02183 0.00002 0.00223
Mn2 0.00215 -0.01192 -0.00333
Mn3 -0.00243 0.00021 -0.00121
Mn4 0.10984 0.00245 -0.00085
Ni1 -0.00055 -0.00001 -0.00122
Ni2 0.00046 -0.00068 -0.00021
Ni3 -0.00056 0.00041 -0.00161
Ni4 -0.00112 0.00007 0.00041
Cu1 0.00067 -0.00019 -0.00118
Cu2 -0.00333 0.00010 0.00089
Cu3 -0.01415 0.00080 0.00003
Cu4 0.00120 0.00709 0.00134
Zn1 0.00160 -0.00184 -0.00080
Zn2 0.00142 -0.00815 0.00070
Zn3 0.00037 -0.00002 -0.00092
Zn4 0.00118 -0.00077 0.00071
Zn5 0.00128 0.00081 0.00095
Zn6 -0.00021 0.01216 0.00265

Mn4 moved by -0.00478 0.01422 -0.00003
Cl1 0.00002 0.00073 -0.00089
Cl2 0.00145 0.00064 0.00109
Cl3 -0.00031 0.00058 -0.00075
Cl4 -0.00104 0.00085 0.00184
Cl5 -0.00058 -0.00045 -0.00179
Cl6 -0.00151 -0.00138 0.00004
Cl7 0.00291 -0.00021 -0.00170
Cl8 0.00036 -0.00090 0.00194
Cl9 -0.00621 0.00626 -0.00773
Cl10 -0.00017 -0.00113 0.00020
Cl11 -0.00136 -0.00020 -0.00338
Cl12 -0.00006 -0.00085 0.00084
Cl13 -0.00098 0.00055 -0.00098
Cl14 -0.00596 0.00348 -0.00469
Cl15 0.00053 0.00079 -0.00027
Cl16 0.00151 0.00006 0.00157
Cl17 -0.00088 -0.00219 -0.00243
Cl18 -0.00080 -0.00136 0.00193
Cl19 -0.00129 0.00131 -0.00209
Cl20 -0.00008 -0.00040 0.00128
Cl21 0.00102 0.00117 -0.00096
Cl22 0.00031 -0.00172 -0.00011
Cl23 -0.00074 0.00143 -0.00094
Cl24 -0.00036 -0.00208 -0.00283
Cl25 -0.00024 0.00078 -0.00053
Cl26 -0.00408 0.00160 0.00728
Cl27 0.00001 0.00034 -0.00049
Cl28 -0.00107 0.02761 -0.00786
Cl29 0.00132 -0.00208 -0.00216
Cl30 0.00063 -0.00210 0.00142
Cl31 -0.00181 0.02711 -0.00987
Cl32 -0.00042 -0.00051 0.00183
Cl33 -0.00596 0.00148 0.00698
Cl34 -0.00055 -0.00091 0.00089
Cl35 0.00057 0.00055 -0.00090
Cl36 0.00075 -0.00150 0.00061
Mn1 -0.00727 -0.00288 -0.00006
Mn2 0.01096 -0.00223 0.00657
Mn3 -0.00060 0.00014 0.00001
Mn4 0.03250 -0.06656 -0.01199
Ni1 -0.00098 -0.00013 -0.00101
Ni2 0.00126 0.00034 0.00040
Ni3 -0.00065 0.00058 -0.00154
Ni4 -0.00120 0.00138 0.00162
Cu1 0.00040 0.00080 -0.00022
Cu2 -0.00092 0.00097 0.00222
Cu3 -0.00392 -0.00238 -0.00086
Cu4 -0.00856 0.00361 0.00806
Zn1 0.00248 -0.00040 -0.00049
Zn2 0.01055 0.00085 0.01084
Zn3 -0.00023 0.00097 -0.00122
Zn4 0.00172 -0.00010 -0.00053
Zn5 0.00040 0.00153 0.00096
Zn6 -0.01086 0.00619 0.01086

Mn4 moved by 0.00478 -0.01422 0.00003
Cl1 -0.00044 0.00182 -0.00047
Cl2 -0.00127 -0.00091 0.00003
Cl3 0.00002 0.00059 -0.00076
Cl4 0.00075 -0.00175 0.00147
Cl5 -0.00019 0.00098 -0.00249
Cl6 0.00017 0.00136 0.00216
Cl7 -0.00233 -0.00009 -0.00078
Cl8 -0.00003 -0.00028 0.00207
Cl9 0.00678 -0.00476 0.00362
Cl10 0.00019 -0.00066 0.00070
Cl11 0.00133 0.00114 0.00202
Cl12 -0.00023 -0.00170 0.00057
Cl13 -0.00090 0.00098 -0.00050
Cl14 0.00608 -0.00626 0.00638
Cl15 0.00012 0.00167 -0.00010
Cl16 -0.00377 -0.00011 0.00108
Cl17 0.00158 0.00149 0.00041
Cl18 -0.00048 0.00068 0.00134
Cl19 0.00079 -0.00098 -0.00185
Cl20 0.00025 -0.00062 0.00145
Cl21 -0.00125 0.00002 -0.00085
Cl22 -0.00024 -0.00082 0.00071
Cl23 0.00009 0.00134 -0.00016
Cl24 0.00066 0.00009 0.00356
Cl25 0.00009 0.00107 -0.00007
Cl26 0.00468 -0.00445 -0.00641
Cl27 0.00009 0.00125 -0.00118
Cl28 0.00132 -0.02534 0.00909
Cl29 -0.00151 0.00277 0.00040
Cl30 -0.00116 0.00165 0.00243
Cl31 0.00290 -0.02959 0.00614
Cl32 -0.00041 0.00037 0.00094
Cl33 0.00826 -0.00171 -0.01004
Cl34 -0.00008 -0.00085 0.00118
Cl35 -0.00056 0.00216 -0.00047
Cl36 0.00001 -0.00059 0.00114
Mn1 0.00604 0.00378 0.00286
Mn2 -0.01006 0.00068 -0.00926
Mn3 0.00318 -0.00123 -0.00240
Mn4 -0.03416 0.06748 0.01468
Ni1 0.00048 -0.00128 -0.00045
Ni2 -0.00192 0.00087 -0.00072
Ni3 0.00065 -0.00056 -0.00121
Ni4 -0.00019 -0.00240 -0.00040
Cu1 0.00123 -0.00211 -0.00153
Cu2 0.00131 0.00052 -0.00029
Cu3 0.00476 0.00255 0.00226
Cu4 0.00727 -0.00468 -0.00833
Zn1 -0.00059 -0.00018 -0.00133
Zn2 -0.01206 0.00431 -0.00686
Zn3 0.00196 -0.00303 -0.00130
Zn4 -0.00125 0.00098 0.00022
Zn5 0.00269 -0.00137 0.00011
Zn6 0.00937 -0.00430 -0.00879

Mn4 moved by -0.00432 -0.00625 0.01293
Cl1 -0.00038 0.00145 -0.00098
Cl2 0.00136 -0.00005 0.00180
Cl3 0.00013 0.00091 -0.00152
Cl4 0.00052 -0.00066 0.00341
Cl5 -0.00010 0.00034 -0.00232
Cl6 -0.00040 0.00022 0.00165
Cl7 0.00137 -0.00150 0.00021
Cl8 -0.00006 -0.00036 0.00163
Cl9 0.00892 -0.00224 0.01351
Cl10 -0.00009 -0.00097 0.00008
Cl11 0.00010 -0.00078 0.00027
Cl12 -0.00050 -0.00194 0.00053
Cl13 -0.00098 0.00085 -0.00105
Cl14 0.00667 -0.00358 0.01426
Cl15 0.00011 0.00132 -0.00045
Cl16 -0.00136 -0.00125 0.00199
Cl17 0.00066 0.00011 -0.00035
Cl18 -0.00040 -0.00017 0.00143
Cl19 0.00024 -0.00031 -0.00051
Cl20 0.00031 -0.00002 0.00051
Cl21 0.00155 -0.00010 -0.00054
Cl22 -0.00014 -0.00118 -0.00010
Cl23 -0.00037 0.00064 -0.00069
Cl24 -0.00072 -0.00259 0.00134
Cl25 0.00023 0.00125 -0.00149
Cl26 -0.01476 -0.00746 0.02564
Cl27 0.00000 0.00163 -0.00197
Cl28 -0.00141 -0.01148 0.00736
Cl29 -0.00088 0.00111 -0.00018
Cl30 -0.00088 0.00037 0.00240
Cl31 -0.00077 -0.01274 0.00452
Cl32 -0.00040 0.00081 0.00028
Cl33 -0.02499 -0.00490 0.03044
Cl34 0.00003 -0.00082 0.00009
Cl35 0.00059 0.00022 -0.00123
Cl36 0.00180 -0.00269 0.00030
Mn1 -0.00731 0.00011 -0.01050
Mn2 -0.00187 0.00364 -0.00540
Mn3 0.00055 0.00059 -0.00208
Mn4 0.03368 0.01900 -0.06556
Ni1 0.00029 -0.00065 0.00070
Ni2 -0.00073 0.00071 0.00020
Ni3 0.00058 0.00003 0.00009
Ni4 -0.00037 0.00005 0.00058
Cu1 0.00120 -0.00058 -0.00085
Cu2 -0.00087 0.00097 0.00000
Cu3 -0.00380 0.00044 -0.01101
Cu4 0.00255 0.00631 -0.00346
Zn1 0.00072 -0.00043 -0.00035
Zn2 -0.00330 0.00648 -0.00264
Zn3 0.00078 -0.00170 -0.00074
Zn4 -0.00095 -0.00033 0.00250
Zn5 0.00161 -0.00013 0.00106
Zn6 0.00228 0.01214 -0.00280

Mn4 moved by 0.00432 0.00625 -0.01293
Cl1 -0.00005 0.00110 -0.00038
Cl2 -0.00119 -0.00022 -0.00069
Cl3 -0.00042 0.00026 0.00000
Cl4 -0.00080 -0.00027 -0.00012
Cl5 -0.00067 0.00019 -0.00198
Cl6 -0.00093 -0.00023 0.00056
Cl7 -0.00078 0.00123 -0.00271
Cl8 0.00039 -0.00081 0.00237
Cl9 -0.00797 0.00372 -0.01750
Cl10 0.00010 -0.00082 0.00082
Cl11 -0.00014 0.00171 -0.00161
Cl12 0.00021 -0.00061 0.00089
Cl13 -0.00089 0.00069 -0.00042
Cl14 -0.00692 0.00083 -0.01271
Cl15 0.00053 0.00114 0.00008
Cl16 -0.00092 0.00117 0.00068
Cl17 0.00003 -0.00082 -0.00169
Cl18 -0.00088 -0.00052 0.00185
Cl19 -0.00076 0.00066 -0.00342
Cl20 -0.00013 -0.00100 0.00222
Cl21 -0.00176 0.00128 -0.00127
Cl22 0.00021 -0.00136 0.00069
Cl23 -0.00028 0.00214 -0.00041
Cl24 0.00102 0.00063 -0.00064
Cl25 -0.00037 0.00060 0.00090
Cl26 0.01683 0.00437 -0.02612
Cl27 0.00010 -0.00005 0.00031
Cl28 0.00162 0.01142 -0.00603
Cl29 0.00069 -0.00043 -0.00161
Cl30 0.00036 -0.00081 0.00146
Cl31 0.00194 0.01264 -0.00836
Cl32 -0.00044 -0.00093 0.00248
Cl33 0.02523 0.00490 -0.03197
Cl34 -0.00066 -0.00094 0.00197
Cl35 -0.00058 0.00248 -0.00014
Cl36 -0.00105 0.00062 0.00145
Mn1 0.00615 0.00076 0.01336
Mn2 0.00264 -0.00520 0.00261
Mn3 0.00205 -0.00166 -0.00032
Mn4 -0.03475 -0.01804 0.06809
Ni1 -0.00078 -0.00076 -0.00215
Ni2 0.00007 0.00050 -0.00051
Ni3 -0.00059 -0.00001 -0.00284
Ni4 -0.00101 -0.00106 0.00066
Cu1 0.00042 -0.00073 -0.00092
Cu2 0.00126 0.00051 0.00194
Cu3 0.00457 -0.00024 0.01237
Cu4 -0.00375 -0.00738 0.00307
Zn1 0.00116 -0.00015 -0.00149
Zn2 0.00192 -0.00133 0.00672
Zn3 0.00096 -0.00037 -0.00180
Zn4 0.00143 0.00121 -0.00281
Zn5 0.00147 0.00030 0.00002
Zn6 -0.00391 -0.01033 0.00503

Ni1 moved by 0.01500 0.00000 -0.00001
Cl1 0.01024 0.00115 -0.00086
Cl2 0.00048 -0.00009 0.00069
Cl3 0.01830 0.00488 -0.01592
Cl4 -0.00013 -0.00065 0.00240
Cl5 -0.00169 0.00153 -0.00129
Cl6 -0.00146 0.00129 0.00176
Cl7 0.00020 -0.00022 -0.00073
Cl8 0.02713 0.00423 -0.01995
Cl9 0.00076 0.00064 -0.00182
Cl10 0.00992 -0.00128 0.00054
Cl11 0.00024 0.00052 -0.00079
Cl12 0.00032 -0.00075 0.00078
Cl13 -0.00240 0.00286 -0.00001
Cl14 -0.00007 -0.00096 0.00035
Cl15 0.01959 -0.00289 0.01567
Cl16 -0.00120 -0.00006 0.00082
Cl17 0.00210 -0.00036 -0.00105
Cl18 -0.00184 -0.00181 0.00080
Cl19 -0.00032 0.00029 -0.00199
Cl20 -0.00351 -0.00021 0.00162
Cl21 -0.00033 0.00026 -0.00040
Cl22 -0.00218 -0.00313 -0.00037
Cl23 -0.00081 0.00126 -0.00040
Cl24 0.00055 -0.00145 0.00012
Cl25 -0.00263 -0.00123 -0.00068
Cl26 0.00026 -0.00186 0.00079
Cl27 -0.00358 0.00077 -0.00101
Cl28 0.00009 -0.00001 0.00065
Cl29 -0.00098 -0.00103 -0.00166
Cl30 0.00171 -0.00040 0.00181
Cl31 0.00063 0.00002 -0.00254
Cl32 0.01710 -0.00516 0.01521
Cl33 0.00063 0.00015 -0.00207
Cl34 -0.00289 0.00112 0.00172
Cl35 0.00044 0.00142 -0.00072
Cl36 -0.00011 -0.00102 0.00109
Mn1 -0.00140 0.00164 0.00036
Mn2 0.00086 -0.00145 -0.00170
Mn3 0.00052 0.00084 -0.00127
Mn4 -0.00048 -0.00023 0.00171
Ni1 -0.12479 -0.00177 0.00733
Ni2 -0.00073 -0.00939 -0.00246
Ni3 0.01755 -0.00070 -0.00148
Ni4 -0.00202 0.00945 0.00263
Cu1 -0.00023 -0.00971 -0.00252
Cu2 0.00063 -0.00016 0.00069
Cu3 0.00090 -0.00029 0.00097
Cu4 -0.00026 -0.00090 0.00011
Zn1 0.00470 -0.00049 -0.00093
Zn2 -0.00053 0.00210 0.00230
Zn3 -0.00113 0.00984 0.00020
Zn4 0.01758 0.00066 -0.00030
Zn5 0.00569 0.00020 0.00061
Zn6 -0.00143 0.00254 0.00122

Ni1 moved by -0.01500 0.00000 0.00001
Cl1 -0.01068 0.00153 -0.00049
Cl2 -0.00029 -0.00018 0.00044
Cl3 -0.01995 -0.00372 0.01585
Cl4 -0.00015 -0.00027 0.00090
Cl5 0.00092 -0.00099 -0.00301
Cl6 0.00013 -0.00130 0.00045
Cl7 0.00040 -0.00006 -0.00176
Cl8 -0.02510 -0.00531 0.02216
Cl9 -0.00006 0.00074 -0.00217
Cl10 -0.00991 -0.00065 0.00033
Cl11 -0.00027 0.00041 -0.00055
Cl12 -0.00062 -0.00179 0.00064
Cl13 0.00051 -0.00131 -0.00145
Cl14 0.00003 -0.00171 0.00118
Cl15 -0.01765 0.00541 -0.01464
Cl16 -0.00109 -0.00001 0.00185
Cl17 -0.00141 -0.00035 -0.00097
Cl18 0.00056 0.00111 0.00248
Cl19 -0.00019 0.00006 -0.00195
Cl20 0.00368 -0.00081 0.00112
Cl21 0.00010 0.00092 -0.00141
Cl22 0.00225 0.00058 0.00096
Cl23 0.00016 0.00151 -0.00070
Cl24 -0.00026 -0.00053 0.00059
Cl25 0.00249 0.00308 0.00009
Cl26 0.00038 -0.00104 0.00006
Cl27 0.00367 0.00082 -0.00068
Cl28 0.00017 -0.00022 0.00055
Cl29 0.00078 0.00172 -0.00012
Cl30 -0.00224 -0.00004 0.00205
Cl31 0.00051 0.00005 -0.00115
Cl32 -0.01931 0.00495 -0.01381
Cl33 0.00152 -0.00029 -0.00087
Cl34 0.00228 -0.00289 0.00034
Cl35 -0.00042 0.00127 -0.00067
Cl36 0.00087 -0.00106 0.00066
Mn1 0.00023 -0.00075 0.00244
Mn2 -0.00007 -0.00006 -0.00106
Mn3 0.00207 -0.00191 -0.00114
Mn4 -0.00107 0.00111 0.00091
Ni1 0.12400 0.00033 -0.00844
Ni2 0.00008 0.01061 0.00218
Ni3 -0.01730 0.00072 -0.00128
Ni4 0.00063 -0.01046 -0.00137
Cu1 0.00183 0.00839 0.00074
Cu2 -0.00024 0.00163 0.00124
Cu3 -0.00012 0.00048 0.00043
Cu4 -0.00095 -0.00020 -0.00047
Zn1 -0.00281 -0.00009 -0.00092
Zn2 -0.00088 0.00301 0.00175
Zn3 0.00288 -0.01192 -0.00274
Zn4 -0.01730 0.00022 -0.00001
Zn5 -0.00261 -0.00005 0.00049
Zn6 -0.00018 -0.00066 0.00097

Ni1 moved by -0.00478 0.01422 -0.00003
Cl1 -0.00302 0.02576 -0.00892
Cl2 0.00006 -0.00049 0.00085
Cl3 -0.00431 0.00792 0.00343
Cl4 -0.00027 -0.00049 0.00130
Cl5 0.00049 0.00021 -0.00264
Cl6 -0.00033 -0.00027 0.00115
Cl7 0.00028 -0.00019 -0.00145
Cl8 -0.00626 0.00690 0.00744
Cl9 0.00029 0.00040 -0.00153
Cl10 -0.00363 0.03244 -0.00570
Cl11 0.00078 -0.00112 -0.00112
Cl12 0.00099 -0.00300 -0.00044
Cl13 0.00163 0.00093 -0.00036
Cl14 0.00014 -0.00175 0.00061
Cl15 -0.00703 0.01111 -0.00510
Cl16 -0.00133 -0.00021 0.00105
Cl17 -0.00011 -0.00121 -0.00329
Cl18 -0.00047 0.00035 0.00191
Cl19 -0.00010 -0.00022 -0.00231
Cl20 0.00103 0.00025 0.00144
Cl21 -0.00021 0.00063 -0.00111
Cl22 -0.00066 0.00003 0.00047
Cl23 -0.00038 0.00041 -0.00040
Cl24 -0.00105 -0.00236 -0.00103
Cl25 -0.00084 0.00215 -0.00039
Cl26 0.00019 -0.00150 0.00026
Cl27 0.00119 0.00164 -0.00055
Cl28 0.00043 -0.00054 0.00030
Cl29 -0.00045 0.00092 -0.00105
Cl30 -0.00167 -0.00092 -0.00050
Cl31 0.00043 -0.00021 -0.00230
Cl32 -0.00787 0.01070 -0.00332
Cl33 0.00127 -0.00030 -0.00154
Cl34 0.00186 -0.00074 0.00087
Cl35 -0.00098 -0.00033 -0.00198
Cl36 0.00039 -0.00160 0.00102
Mn1 0.00066 -0.00001 0.00140
Mn2 -0.00054 0.00071 -0.00134
Mn3 0.00274 -0.00083 -0.00061
Mn4 -0.00154 0.00100 0.00118
Ni1 0.03838 -0.09279 -0.01168
Ni2 -0.00966 0.00523 0.00877
Ni3 -0.00534 -0.00262 -0.00244
Ni4 0.00922 -0.00192 0.00825
Cu1 -0.00724 0.00298 0.00686
Cu2 -0.00074 0.00156 0.00151
Cu3 -0.00016 0.00060 0.00072
Cu4 -0.00111 0.00079 0.00063
Zn1 -0.00087 0.00025 0.00036
Zn2 -0.00122 0.00452 0.00322
Zn3 0.01091 -0.00333 0.00625
Zn4 -0.00488 -0.00223 -0.00161
Zn5 0.00029 0.00011 0.00150
Zn6 0.00061 0.00070 0.00195

Ni1 moved by 0.00478 -0.01422 0.00003
Cl1 0.00265 -0.02630 0.00749
Cl2 0.00013 0.00023 0.00027
Cl3 0.00400 -0.00680 -0.00494
Cl4 -0.00001 -0.00043 0.00200
Cl5 -0.00126 0.00034 -0.00165
Cl6 -0.00098 0.00025 0.00105
Cl7 0.00032 -0.00008 -0.00104
Cl8 0.00651 -0.00800 -0.00337
Cl9 0.00041 0.00097 -0.00245
Cl10 0.00360 -0.03078 0.00680
Cl11 -0.00081 0.00205 -0.00021
Cl12 -0.00128 0.00045 0.00186
Cl13 -0.00352 0.00060 -0.00111
Cl14 -0.00018 -0.00092 0.00092
Cl15 0.00769 -0.00865 0.00473
Cl16 -0.00096 0.00014 0.00162
Cl17 0.00079 0.00050 0.00124
Cl18 -0.00081 -0.00104 0.00137
Cl19 -0.00041 0.00056 -0.00163
Cl20 -0.00086 -0.00127 0.00130
Cl21 -0.00003 0.00055 -0.00070
Cl22 0.00072 -0.00256 0.00012
Cl23 -0.00026 0.00235 -0.00070
Cl24 0.00134 0.00038 0.00173
Cl25 0.00070 -0.00032 -0.00021
Cl26 0.00045 -0.00140 0.00059
Cl27 -0.00109 -0.00005 -0.00113
Cl28 -0.00018 0.00030 0.00090
Cl29 0.00026 -0.00023 -0.00073
Cl30 0.00114 0.00047 0.00438
Cl31 0.00071 0.00027 -0.00140
Cl32 0.00705 -0.01088 0.00612
Cl33 0.00087 0.00016 -0.00140
Cl34 -0.00247 -0.00100 0.00119
Cl35 0.00100 0.00303 0.00060
Cl36 0.00037 -0.00047 0.00073
Mn1 -0.00183 0.00089 0.00139
Mn2 0.00134 -0.00221 -0.00142
Mn3 -0.00015 -0.00024 -0.00180
Mn4 -0.00001 -0.00013 0.00143
Ni1 -0.03881 0.09102 0.01001
Ni2 0.00894 -0.00394 -0.00900
Ni3 0.00532 0.00267 -0.00030
Ni4 -0.01058 0.00091 -0.00700
Cu1 0.00891 -0.00437 -0.00868
Cu2 0.00112 -0.00009 0.00043
Cu3 0.00095 -0.00041 0.00068
Cu4 -0.00011 -0.00189 -0.00099
Zn1 0.00277 -0.00082 -0.00221
Zn2 -0.00018 0.00060 0.00084
Zn3 -0.00923 0.00128 -0.00882
Zn4 0.00539 0.00309 0.00131
Zn5 0.00279 0.00003 -0.00042
Zn6 -0.00222 0.00118 0.00025

Ni1 moved by -0.00432 -0.00625 0.01293
Cl1 -0.00359 -0.01248 0.01020
Cl2 -0.00019 0.00029 -0.00052
Cl3 -0.01743 -0.00692 0.02914
Cl4 0.00008 -0.00032 0.00072
Cl5 0.00061 -0.00134 -0.00272
Cl6 0.00005 -0.00153 0.00054
Cl7 0.00053 -0.00023 -0.00200
Cl8 -0.02231 -0.00931 0.03550
Cl9 0.00027 0.00141 -0.00314
Cl10 -0.00266 -0.01574 0.00999
Cl11 -0.00057 0.00096 -0.00021
Cl12 -0.00079 -0.00127 0.00132
Cl13 -0.00091 -0.00063 -0.00008
Cl14 -0.00016 -0.00115 0.00062
Cl15 0.00566 -0.00366 0.01778
Cl16 -0.00114 0.00003 0.00111
Cl17 -0.00020 -0.00170 -0.00049
Cl18 -0.00097 -0.00129 0.00139
Cl19 -0.00015 0.00016 -0.00224
Cl20 0.00094 -0.00113 0.00234
Cl21 0.00026 0.00087 -0.00161
Cl22 0.00063 -0.00125 0.00203
Cl23 -0.00009 0.00154 -0.00056
Cl24 0.00047 -0.00075 0.00103
Cl25 0.00059 0.00068 0.00171
Cl26 0.00053 -0.00099 -0.00022
Cl27 0.00141 0.00041 0.00035
Cl28 0.00000 0.00000 0.00028
Cl29 -0.00023 -0.00052 -0.00089
Cl30 -0.00018 -0.00154 0.00262
Cl31 0.00045 -0.00005 -0.00220
Cl32 0.00383 -0.00552 0.01985
Cl33 0.00084 0.00006 -0.00171
Cl34 0.00049 -0.00219 0.00256
Cl35 0.00028 0.00179 -0.00002
Cl36 0.00048 -0.00108 0.00080
Mn1 -0.00146 -0.00031 0.00366
Mn2 0.00042 -0.00106 -0.00093
Mn3 0.00104 -0.00046 -0.00082
Mn4 -0.00015 0.00036 0.00270
Ni1 0.04258 0.03234 -0.09284
Ni2 0.00196 0.01027 -0.00244
Ni3 -0.00502 0.00057 -0.01223
Ni4 -0.00267 0.00340 -0.00308
Cu1 0.00335 0.00853 -0.00353
Cu2 0.00010 0.00115 0.00125
Cu3 0.00075 0.00015 0.00199
Cu4 -0.00035 -0.00027 -0.00026
Zn1 0.00016 0.00074 -0.00202
Zn2 -0.00038 0.00308 0.00206
Zn3 -0.00127 0.00346 -0.00504
Zn4 -0.00508 0.00036 -0.01245
Zn5 0.00024 0.00109 -0.00065
Zn6 -0.00107 0.00103 0.00135

Ni1 moved by 0.00432 0.00625 -0.01293
Cl1 0.00315 0.01458 -0.01159
Cl2 0.00038 -0.00055 0.00162
Cl3 0.01520 0.00815 -0.02886
Cl4 -0.00036 -0.00061 0.00258
Cl5 -0.00137 0.00187 -0.00158
Cl6 -0.00138 0.00151 0.00167
Cl7 0.00007 -0.00004 -0.00048
Cl8 0.02503 0.00813 -0.03356
Cl9 0.00043 -0.00004 -0.00084
Cl10 0.00267 0.01433 -0.00902
Cl11 0.00053 -0.00002 -0.00112
Cl12 0.00050 -0.00127 0.00009
Cl13 -0.00097 0.00218 -0.00140
Cl14 0.00012 -0.00152 0.00092
Cl15 -0.00465 0.00618 -0.01786
Cl16 -0.00115 -0.00010 0.00155
Cl17 0.00088 0.00099 -0.00155
Cl18 -0.00032 0.00059 0.00189
Cl19 -0.00036 0.00019 -0.00170
Cl20 -0.00077 0.00011 0.00039
Cl21 -0.00050 0.00031 -0.00020
Cl22 -0.00057 -0.00130 -0.00145
Cl23 -0.00056 0.00123 -0.00055
Cl24 -0.00017 -0.00123 -0.00033
Cl25 -0.00074 0.00117 -0.00230
Cl26 0.00011 -0.00191 0.00107
Cl27 -0.00131 0.00117 -0.00203
Cl28 0.00025 -0.00023 0.00093
Cl29 0.00004 0.00121 -0.00089
Cl30 -0.00033 0.00110 0.00124
Cl31 0.00069 0.00012 -0.00149
Cl32 -0.00498 0.00532 -0.01728
Cl33 0.00130 -0.00020 -0.00123
Cl34 -0.00111 0.00042 -0.00049
Cl35 -0.00026 0.00091 -0.00137
Cl36 0.00028 -0.00100 0.00095
Mn1 0.00030 0.00120 -0.00087
Mn2 0.00038 -0.00044 -0.00182
Mn3 0.00155 -0.00060 -0.00159
Mn4 -0.00141 0.00051 -0.00009
Ni1 -0.04351 -0.03371 0.09156
Ni2 -0.00262 -0.00908 0.00212
Ni3 0.00498 -0.00057 0.00949
Ni4 0.00126 -0.00444 0.00430
Cu1 -0.00173 -0.00983 0.00178
Cu2 0.00029 0.00032 0.00068
Cu3 0.00004 0.00004 -0.00058
Cu4 -0.00087 -0.00083 -0.00010
Zn1 0.00173 -0.00131 0.00018
Zn2 -0.00103 0.00204 0.00199
Zn3 0.00302 -0.00549 0.00253
Zn4 0.00555 0.00052 0.01213
Zn5 0.00284 -0.00093 0.00173
Zn6 -0.00055 0.00084 0.00084

Ni2 moved by 0.01500 0.00000 -0.00001
Cl1 0.00024 0.00179 -0.00062
Cl2 0.00034 -0.00010 0.00045
Cl3 0.01031 -0.00021 -0.00036
Cl4 0.00028 -0.00054 0.00187
Cl5 0.02215 0.00484 -0.02061
Cl6 -0.00076 -0.00009 0.00163
Cl7 -0.00054 0.00111 -0.00061
Cl8 -0.00112 0.00074 0.00276
Cl9 0.00037 0.00050 -0.00128
Cl10 0.02051 0.00345 -0.01626
Cl11 0.00038 0.00053 -0.00056
Cl12 0.01036 -0.00151 0.00051
Cl13 -0.00135 0.00080 -0.00052
Cl14 0.00044 -0.00127 0.00075
Cl15 -0.00170 0.00305 0.00043
Cl16 -0.00159 0.00019 0.00073
Cl17 0.02038 -0.00536 0.01469
Cl18 -0.00059 -0.00035 0.00102
Cl19 0.00168 0.00002 -0.00208
Cl20 -0.00101 -0.00200 0.00059
Cl21 -0.00016 0.00070 -0.00081
Cl22 -0.00345 -0.00112 0.00057
Cl23 -0.00035 0.00097 -0.00013
Cl24 -0.00207 -0.00302 -0.00004
Cl25 0.00036 0.00095 -0.00037
Cl26 -0.00016 -0.00158 0.00057
Cl27 -0.00248 -0.00137 -0.00134
Cl28 -0.00010 -0.00045 0.00111
Cl29 -0.00374 0.00048 -0.00111
Cl30 -0.00033 -0.00013 0.00188
Cl31 -0.00058 -0.00148 -0.00273
Cl32 0.00141 -0.00038 0.00131
Cl33 0.00101 -0.00009 -0.00200
Cl34 0.01747 -0.00613 0.01512
Cl35 -0.00007 0.00175 -0.00109
Cl36 -0.00136 0.00114 0.00157
Mn1 -0.00013 -0.00020 0.00107
Mn2 -0.00045 0.00044 -0.00245
Mn3 0.00158 -0.00119 -0.00086
Mn4 -0.00157 0.00185 0.00126
Ni1 -0.00066 -0.01068 -0.00304
Ni2 -0.12344 -0.00010 0.00555
Ni3 0.00351 -0.00021 -0.00140
Ni4 0.01582 -0.00038 0.00050
Cu1 0.00127 -0.00159 -0.00116
Cu2 -0.00073 -0.00816 -0.00057
Cu3 0.00077 -0.00028 0.00097
Cu4 -0.00006 -0.00096 0.00011
Zn1 0.00019 0.00130 -0.00089
Zn2 -0.00287 0.01348 0.00355
Zn3 0.00115 -0.00145 -0.00109
Zn4 -0.00146 0.01159 0.00155
Zn5 0.01992 -0.00037 0.00067
Zn6 0.00295 0.00109 0.00118

Ni2 moved by -0.01500 0.00000 0.00001
Cl1 -0.00066 0.00075 -0.00074
Cl2 -0.00014 -0.00017 0.00068
Cl3 -0.01061 0.00155 -0.00114
Cl4 -0.00056 -0.00038 0.00143
Cl5 -0.02451 -0.00439 0.01798
Cl6 -0.00058 0.00007 0.00057
Cl7 0.00114 -0.00138 -0.00188
Cl8 0.00145 -0.00191 0.00125
Cl9 0.00033 0.00088 -0.00270
Cl10 -0.01908 -0.00522 0.01570
Cl11 -0.00041 0.00040 -0.00077
Cl12 -0.01064 -0.00116 0.00089
Cl13 -0.00052 0.00074 -0.00095
Cl14 -0.00048 -0.00140 0.00079
Cl15 0.00233 -0.00058 -0.00079
Cl16 -0.00070 -0.00026 0.00194
Cl17 -0.01826 0.00473 -0.01529
Cl18 -0.00070 -0.00034 0.00226
Cl19 -0.00220 0.00032 -0.00186
Cl20 0.00118 0.00098 0.00214
Cl21 -0.00007 0.00048 -0.00099
Cl22 0.00352 -0.00142 0.00003
Cl23 -0.00030 0.00179 -0.00097
Cl24 0.00235 0.00104 0.00073
Cl25 -0.00051 0.00090 -0.00023
Cl26 0.00080 -0.00132 0.00028
Cl27 0.00259 0.00297 -0.00034
Cl28 0.00035 0.00021 0.00009
Cl29 0.00354 0.00021 -0.00068
Cl30 -0.00019 -0.00032 0.00198
Cl31 0.00172 0.00155 -0.00097
Cl32 -0.00225 0.00025 0.00146
Cl33 0.00114 -0.00005 -0.00094
Cl34 -0.01940 0.00434 -0.01445
Cl35 0.00009 0.00094 -0.00029
Cl36 0.00213 -0.00323 0.00016
Mn1 -0.00104 0.00109 0.00172
Mn2 0.00124 -0.00194 -0.00031
Mn3 0.00101 0.00013 -0.00154
Mn4 0.00002 -0.00097 0.00135
Ni1 0.00015 0.00924 0.00155
Ni2 0.12282 0.00131 -0.00611
Ni3 -0.00351 0.00023 -0.00136
Ni4 -0.01698 -0.00063 0.00074
Cu1 0.00034 0.00027 -0.00060
Cu2 0.00113 0.00965 0.00252
Cu3 0.00001 0.00047 0.00042
Cu4 -0.00116 -0.00014 -0.00047
Zn1 0.00170 -0.00188 -0.00094
Zn2 0.00145 -0.00835 0.00051
Zn3 0.00059 -0.00060 -0.00144
Zn4 0.00196 -0.01074 -0.00187
Zn5 -0.01705 0.00053 0.00043
Zn6 -0.00456 0.00078 0.00102

Ni2 moved by -0.00478 0.01422 -0.00003
Cl1 0.00094 -0.00045 -0.00184
Cl2 0.00090 -0.00174 0.00011
Cl3 -0.00488 0.03052 -0.00795
Cl4 -0.00021 -0.00074 0.00210
Cl5 -0.00599 0.00772 0.00278
Cl6 -0.00066 -0.00003 0.00091
Cl7 0.00069 -0.00044 -0.00125
Cl8 0.00102 -0.00068 0.00149
Cl9 0.00022 0.00066 -0.00234
Cl10 -0.00428 0.00641 0.00461
Cl11 -0.00003 0.00012 -0.00036
Cl12 -0.00311 0.02684 -0.00738
Cl13 -0.00088 0.00029 -0.00062
Cl14 -0.00102 -0.00303 -0.00056
Cl15 0.00225 0.00137 -0.00035
Cl16 -0.00095 -0.00028 0.00127
Cl17 -0.00748 0.01034 -0.00598
Cl18 -0.00081 -0.00057 0.00118
Cl19 -0.00156 -0.00049 -0.00439
Cl20 0.00034 0.00031 0.00154
Cl21 0.00019 0.00016 -0.00121
Cl22 0.00102 -0.00062 0.00044
Cl23 -0.00048 0.00133 -0.00074
Cl24 -0.00067 0.00023 0.00024
Cl25 -0.00138 -0.00078 -0.00182
Cl26 0.00026 -0.00242 0.00057
Cl27 -0.00080 0.00214 -0.00083
Cl28 0.00004 -0.00008 0.00040
Cl29 0.00094 0.00114 -0.00070
Cl30 -0.00010 -0.00062 0.00159
Cl31 0.00072 0.00074 -0.00156
Cl32 -0.00088 -0.00084 -0.00123
Cl33 0.00089 -0.00024 -0.00175
Cl34 -0.00808 0.01022 -0.00418
Cl35 0.00017 0.00095 -0.00087
Cl36 0.00306 -0.00088 0.00123
Mn1 -0.00153 0.00191 0.00143
Mn2 0.00165 -0.00122 -0.00137
Mn3 0.00054 0.00003 -0.00131
Mn4 0.00069 0.00013 0.00191
Ni1 -0.00956 0.00382 0.00812
Ni2 0.03815 -0.09158 -0.00977
Ni3 -0.00119 0.00023 -0.00031
Ni4 -0.00561 -0.00275 -0.00064
Cu1 -0.00015 0.00016 -0.00033
Cu2 -0.00788 0.00447 0.00867
Cu3 -0.00013 0.00143 0.00151
Cu4 -0.00119 -0.00004 -0.00017
Zn1 0.00239 -0.00071 -0.00004
Zn2 0.00952 0.00025 0.00962
Zn3 0.00034 0.00093 -0.00006
Zn4 0.01104 -0.00206 0.00852
Zn5 -0.00383 -0.00292 -0.00066
Zn6 -0.00267 0.00135 0.00234

Ni2 moved by 0.00478 -0.01422 0.00003
Cl1 -0.00137 0.00300 0.00049
Cl2 -0.00071 0.00148 0.00101
Cl3 0.00467 -0.03282 0.00627
Cl4 -0.00007 -0.00018 0.00119
Cl5 0.00530 -0.00724 -0.00714
Cl6 -0.00067 0.00001 0.00130
Cl7 -0.00011 0.00017 -0.00123
Cl8 -0.00069 -0.00049 0.00252
Cl9 0.00048 0.00072 -0.00165
Cl10 0.00432 -0.00813 -0.00372
Cl11 0.00000 0.00081 -0.00097
Cl12 0.00276 -0.02625 0.00888
Cl13 -0.00099 0.00125 -0.00085
Cl14 0.00098 0.00036 0.00209
Cl15 -0.00162 0.00108 -0.00002
Cl16 -0.00134 0.00020 0.00140
Cl17 0.00816 -0.01101 0.00393
Cl18 -0.00047 -0.00012 0.00210
Cl19 0.00105 0.00083 0.00043
Cl20 -0.00017 -0.00133 0.00119
Cl21 -0.00042 0.00102 -0.00060
Cl22 -0.00095 -0.00193 0.00016
Cl23 -0.00016 0.00143 -0.00037
Cl24 0.00096 -0.00219 0.00046
Cl25 0.00124 0.00262 0.00123
Cl26 0.00038 -0.00048 0.00027
Cl27 0.00090 -0.00057 -0.00085
Cl28 0.00021 -0.00015 0.00080
Cl29 -0.00113 -0.00045 -0.00109
Cl30 -0.00042 0.00017 0.00227
Cl31 0.00040 -0.00068 -0.00214
Cl32 0.00004 0.00071 0.00403
Cl33 0.00125 0.00010 -0.00120
Cl34 0.00745 -0.01201 0.00625
Cl35 -0.00015 0.00175 -0.00052
Cl36 -0.00228 -0.00120 0.00051
Mn1 0.00036 -0.00103 0.00137
Mn2 -0.00085 -0.00029 -0.00139
Mn3 0.00205 -0.00110 -0.00109
Mn4 -0.00224 0.00075 0.00071
Ni1 0.00912 -0.00533 -0.00965
Ni2 -0.03890 0.09313 0.00964
Ni3 0.00119 -0.00021 -0.00244
Ni4 0.00421 0.00175 0.00188
Cu1 0.00177 -0.00147 -0.00143
Cu2 0.00822 -0.00293 -0.00667
Cu3 0.00091 -0.00124 -0.00011
Cu4 -0.00004 -0.00106 -0.00019
Zn1 -0.00050 0.00014 -0.00180
Zn2 -0.01087 0.00487 -0.00553
Zn3 0.00139 -0.00298 -0.00248
Zn4 -0.01062 0.00294 -0.00886
Zn5 0.00693 0.00305 0.00174
Zn6 0.00106 0.00051 -0.00014

Ni2 moved by -0.00432 -0.00625 0.01293
Cl1 -0.00088 0.00127 -0.00005
Cl2 -0.00044 0.00039 0.00102
Cl3 -0.00224 -0.01477 0.00930
Cl4 -0.00022 0.00027 0.00050
Cl5 -0.02201 -0.00819 0.03294
Cl6 -0.00046 -0.00013 0.00034
Cl7 0.00099 -0.00161 -0.00178
Cl8 0.00112 -0.00220 0.00146
Cl9 0.00057 0.00083 -0.00291
Cl10 -0.01618 -0.00849 0.02760
Cl11 -0.00031 0.00087 -0.00173
Cl12 -0.00355 -0.01486 0.01159
Cl13 -0.00087 0.00067 -0.00082
Cl14 0.00024 -0.00088 0.00146
Cl15 0.00097 0.00014 0.00104
Cl16 -0.00137 0.00009 0.00110
Cl17 0.00563 -0.00572 0.01689
Cl18 -0.00075 -0.00043 0.00129
Cl19 -0.00019 -0.00117 -0.00129
Cl20 -0.00025 -0.00153 0.00115
Cl21 -0.00023 0.00070 -0.00124
Cl22 0.00031 -0.00164 0.00127
Cl23 -0.00011 0.00187 -0.00118
Cl24 0.00069 -0.00110 0.00212
Cl25 0.00030 0.00141 0.00052
Cl26 0.00055 -0.00129 0.00041
Cl27 0.00079 0.00079 0.00128
Cl28 0.00051 0.00017 -0.00011
Cl29 0.00180 -0.00028 0.00022
Cl30 -0.00015 -0.00024 0.00166
Cl31 0.00024 -0.00089 -0.00208
Cl32 -0.00096 -0.00152 0.00205
Cl33 0.00108 0.00000 -0.00168
Cl34 0.00430 -0.00665 0.02034
Cl35 -0.00013 0.00154 -0.00083
Cl36 0.00046 -0.00266 0.00169
Mn1 -0.00055 0.00011 0.00184
Mn2 -0.00047 -0.00150 0.00088
Mn3 0.00192 -0.00062 0.00018
Mn4 -0.00103 0.00049 0.00169
Ni1 0.00203 0.00895 -0.00301
Ni2 0.04065 0.03412 -0.09125
Ni3 -0.00104 0.00102 -0.00243
Ni4 -0.00566 -0.00087 -0.01006
Cu1 0.00074 -0.00019 -0.00061
Cu2 0.00279 0.00963 -0.00169
Cu3 0.00064 0.00038 0.00062
Cu4 -0.00026 -0.00049 0.00109
Zn1 0.00062 -0.00011 -0.00069
Zn2 -0.00280 0.00701 -0.00177
Zn3 0.00124 -0.00051 -0.00128
Zn4 -0.00206 0.00509 -0.00466
Zn5 -0.00438 0.00085 -0.01237
Zn6 -0.00161 0.00188 -0.00002

Ni2 moved by 0.00432 0.00625 -0.01293
Cl1 0.00046 0.00128 -0.00131
Cl2 0.00064 -0.00066 0.00010
Cl3 0.00197 0.01555 -0.01089
Cl4 -0.00006 -0.00119 0.00279
Cl5 0.01897 0.00873 -0.03522
Cl6 -0.00087 0.00011 0.00187
Cl7 -0.00039 0.00134 -0.00070
Cl8 -0.00079 0.00103 0.00255
Cl9 0.00013 0.00055 -0.00108
Cl10 0.01814 0.00665 -0.02845
Cl11 0.00029 0.00006 0.00041
Cl12 0.00328 0.01275 -0.01013
Cl13 -0.00101 0.00086 -0.00065
Cl14 -0.00028 -0.00179 0.00008
Cl15 -0.00033 0.00233 -0.00142
Cl16 -0.00092 -0.00017 0.00156
Cl17 -0.00463 0.00508 -0.01869
Cl18 -0.00054 -0.00026 0.00198
Cl19 -0.00033 0.00151 -0.00265
Cl20 0.00042 0.00051 0.00158
Cl21 0.00000 0.00048 -0.00057
Cl22 -0.00024 -0.00090 -0.00068
Cl23 -0.00054 0.00090 0.00008
Cl24 -0.00040 -0.00089 -0.00142
Cl25 -0.00045 0.00043 -0.00112
Cl26 0.00009 -0.00161 0.00044
Cl27 -0.00069 0.00080 -0.00296
Cl28 -0.00026 -0.00041 0.00131
Cl29 -0.00199 0.00096 -0.00200
Cl30 -0.00037 -0.00021 0.00220
Cl31 0.00090 0.00095 -0.00161
Cl32 0.00014 0.00139 0.00073
Cl33 0.00106 -0.00014 -0.00126
Cl34 -0.00531 0.00484 -0.01856
Cl35 0.00015 0.00116 -0.00056
Cl36 0.00030 0.00058 0.00007
Mn1 -0.00062 0.00076 0.00095
Mn2 0.00127 -0.00001 -0.00364
Mn3 0.00068 -0.00044 -0.00258
Mn4 -0.00052 0.00038 0.00093
Ni1 -0.00254 -0.01036 0.00157
Ni2 -0.04089 -0.03292 0.09076
Ni3 0.00104 -0.00101 -0.00032
Ni4 0.00426 -0.00016 0.01130
Cu1 0.00088 -0.00111 -0.00115
Cu2 -0.00241 -0.00817 0.00361
Cu3 0.00015 -0.00019 0.00078
Cu4 -0.00097 -0.00061 -0.00145
Zn1 0.00127 -0.00046 -0.00114
Zn2 0.00138 -0.00193 0.00580
Zn3 0.00050 -0.00154 -0.00125
Zn4 0.00255 -0.00418 0.00437
Zn5 0.00745 -0.00068 0.01343
Zn6 0.00000 0.00000 0.00222

Ni3 moved by 0.01500 0.00000 -0.00001
Cl1 -0.00231 -0.00077 -0.00106
Cl2 0.00005 -0.00045 0.00104
Cl3 -0.00356 0.00059 -0.00057
Cl4 -0.00008 -0.00032 0.00166
Cl5 -0.00181 -0.00120 -0.00300
Cl6 0.00139 -0.00002 0.00079
Cl7 0.00045 -0.00022 -0.00186
Cl8 0.02816 -0.00568 0.02465
Cl9 -0.00004 0.00127 -0.00272
Cl10 -0.00199 0.00091 0.00105
Cl11 -0.00002 0.00029 -0.00081
Cl12 -0.00072 -0.00134 0.00089
Cl13 0.00891 0.00110 -0.00106
Cl14 0.00017 -0.00138 0.00085
Cl15 0.02015 0.00528 -0.01623
Cl16 -0.00100 -0.00008 0.00187
Cl17 -0.00071 0.00104 -0.00032
Cl18 -0.00192 0.00121 0.00263
Cl19 -0.00020 0.00011 -0.00144
Cl20 0.02032 0.00441 -0.01518
Cl21 0.00018 0.00053 -0.00082
Cl22 0.01045 -0.00137 0.00034
Cl23 0.00029 0.00139 -0.00065
Cl24 0.00073 -0.00052 0.00035
Cl25 -0.00281 0.00303 0.00014
Cl26 0.00007 -0.00092 -0.00015
Cl27 0.02168 -0.00475 0.01690
Cl28 0.00026 -0.00015 -0.00010
Cl29 0.00156 0.00007 -0.00093
Cl30 -0.00082 -0.00142 0.00157
Cl31 0.00062 0.00015 -0.00181
Cl32 -0.00393 -0.00030 0.00110
Cl33 0.00099 -0.00038 -0.00093
Cl34 -0.00275 -0.00302 0.00046
Cl35 -0.00053 0.00131 -0.00050
Cl36 0.00067 -0.00113 0.00075
Mn1 -0.00030 0.00002 0.00204
Mn2 0.00061 -0.00133 -0.00111
Mn3 0.00150 -0.00147 -0.00150
Mn4 -0.00021 -0.00006 0.00193
Ni1 0.01705 -0.00047 -0.00060
Ni2 0.00318 0.00053 -0.00021
Ni3 -0.13128 0.00275 -0.01025
Ni4 -0.00175 -0.01034 -0.00115
Cu1 0.00003 0.00846 0.00083
Cu2 -0.00040 0.00193 0.00098
Cu3 -0.00045 0.00078 -0.00001
Cu4 -0.00120 0.00046 -0.00013
Zn1 -0.00071 -0.01134 -0.00225
Zn2 -0.00032 0.00156 0.00170
Zn3 0.00471 -0.00074 -0.00118
Zn4 0.01771 0.00056 -0.00013
Zn5 0.00071 0.01108 0.00285
Zn6 -0.00078 0.00034 0.00127

Ni3 moved by -0.01500 0.00000 0.00001
Cl1 0.00189 0.00332 -0.00029
Cl2 0.00015 0.00018 0.00007
Cl3 0.00328 0.00058 -0.00095
Cl4 -0.00020 -0.00061 0.00164
Cl5 0.00104 0.00174 -0.00130
Cl6 -0.00273 0.00001 0.00142
Cl7 0.00016 -0.00006 -0.00063
Cl8 -0.02956 0.00462 -0.02256
Cl9 0.00074 0.00011 -0.00127
Cl10 0.00201 -0.00270 -0.00016
Cl11 -0.00002 0.00064 -0.00052
Cl12 0.00042 -0.00120 0.00052
Cl13 -0.01078 0.00051 -0.00041
Cl14 -0.00021 -0.00128 0.00069
Cl15 -0.02084 -0.00273 0.01735
Cl16 -0.00128 0.00000 0.00079
Cl17 0.00139 -0.00175 -0.00171
Cl18 0.00064 -0.00190 0.00065
Cl19 -0.00032 0.00023 -0.00249
Cl20 -0.01876 -0.00554 0.01647
Cl21 -0.00041 0.00064 -0.00099
Cl22 -0.01036 -0.00131 0.00024
Cl23 -0.00093 0.00138 -0.00045
Cl24 -0.00044 -0.00145 0.00036
Cl25 0.00265 -0.00118 -0.00073
Cl26 0.00057 -0.00198 0.00099
Cl27 -0.02015 0.00627 -0.01707
Cl28 0.00000 -0.00008 0.00130
Cl29 -0.00176 0.00061 -0.00084
Cl30 0.00030 0.00097 0.00228
Cl31 0.00051 -0.00008 -0.00188
Cl32 0.00310 0.00017 0.00168
Cl33 0.00115 0.00024 -0.00201
Cl34 0.00212 0.00126 0.00159
Cl35 0.00055 0.00139 -0.00089
Cl36 0.00009 -0.00095 0.00100
Mn1 -0.00088 0.00087 0.00075
Mn2 0.00019 -0.00018 -0.00165
Mn3 0.00109 0.00040 -0.00090
Mn4 -0.00133 0.00093 0.00068
Ni1 -0.01780 -0.00095 -0.00088
Ni2 -0.00384 0.00067 -0.00008
Ni3 0.13157 -0.00269 0.00786
Ni4 0.00038 0.00934 0.00242
Cu1 0.00161 -0.00978 -0.00261
Cu2 0.00078 -0.00045 0.00096
Cu3 0.00123 -0.00059 0.00141
Cu4 -0.00002 -0.00155 -0.00023
Zn1 0.00259 0.01073 0.00040
Zn2 -0.00108 0.00355 0.00235
Zn3 -0.00297 -0.00131 -0.00137
Zn4 -0.01704 0.00031 -0.00018
Zn5 0.00235 -0.01090 -0.00176
Zn6 -0.00083 0.00153 0.00091

Ni3 moved by -0.00478 0.01422 -0.00003
Cl1 -0.00135 0.00297 -0.00001
Cl2 0.00006 -0.00005 0.00038
Cl3 0.00101 0.00130 -0.00066
Cl4 0.00011 -0.00088 0.00131
Cl5 0.00020 0.00122 -0.00181
Cl6 -0.00060 -0.00112 -0.00100
Cl7 0.00016 -0.00036 -0.00146
Cl8 -0.01104 0.00908 -0.00727
Cl9 0.00049 0.00036 -0.00211
Cl10 0.00202 -0.00088 0.00025
Cl11 -0.00079 -0.00040 -0.00147
Cl12 -0.00014 -0.00170 0.00087
Cl13 -0.00396 0.01853 -0.00853
Cl14 -0.00010 -0.00171 0.00103
Cl15 -0.00497 0.00838 0.00526
Cl16 -0.00140 -0.00013 0.00099
Cl17 0.00120 -0.00065 -0.00156
Cl18 -0.00029 -0.00062 0.00147
Cl19 -0.00043 0.00013 -0.00227
Cl20 -0.00463 0.00701 0.00669
Cl21 -0.00032 0.00035 -0.00048
Cl22 -0.00358 0.02715 -0.00702
Cl23 0.00084 -0.00084 -0.00146
Cl24 0.00126 -0.00291 -0.00078
Cl25 0.00215 0.00071 -0.00061
Cl26 0.00046 -0.00184 0.00029
Cl27 -0.00908 0.01199 -0.00777
Cl28 0.00005 -0.00034 0.00044
Cl29 -0.00039 -0.00058 -0.00370
Cl30 -0.00078 0.00035 0.00189
Cl31 0.00078 -0.00040 -0.00233
Cl32 0.00091 0.00090 0.00170
Cl33 0.00104 0.00008 -0.00178
Cl34 -0.00137 0.00076 0.00114
Cl35 -0.00014 0.00061 -0.00054
Cl36 -0.00095 -0.00237 -0.00045
Mn1 -0.00105 0.00100 0.00123
Mn2 0.00004 0.00126 -0.00049
Mn3 0.00057 0.00071 -0.00093
Mn4 -0.00133 0.00104 0.00121
Ni1 -0.00647 -0.00366 -0.00173
Ni2 -0.00166 0.00077 0.00099
Ni3 0.04441 -0.08131 -0.00574
Ni4 -0.00986 0.00479 0.00938
Cu1 0.00948 -0.00313 0.00565
Cu2 0.00157 0.00023 0.00161
Cu3 0.00157 -0.00027 0.00066
Cu4 0.00053 -0.00065 0.00028
Zn1 -0.00806 0.00491 0.00720
Zn2 -0.00172 0.00383 0.00267
Zn3 0.00044 -0.00084 -0.00029
Zn4 -0.00587 -0.00220 -0.00164
Zn5 0.01199 -0.00345 0.00905
Zn6 -0.00105 0.00288 0.00228

Ni3 moved by 0.00478 -0.01422 0.00003
Cl1 0.00093 -0.00044 -0.00135
Cl2 0.00014 -0.00021 0.00074
Cl3 -0.00129 -0.00012 -0.00086
Cl4 -0.00039 -0.00005 0.00200
Cl5 -0.00097 -0.00068 -0.00249
Cl6 -0.00074 0.00111 0.00323
Cl7 0.00044 0.00008 -0.00104
Cl8 0.01133 -0.01035 0.01122
Cl9 0.00021 0.00102 -0.00188
Cl10 -0.00199 -0.00089 0.00064
Cl11 0.00076 0.00134 0.00015
Cl12 -0.00015 -0.00084 0.00054
Cl13 0.00201 -0.01951 0.00700
Cl14 0.00006 -0.00096 0.00050
Cl15 0.00554 -0.00599 -0.00557
Cl16 -0.00089 0.00006 0.00167
Cl17 -0.00051 -0.00005 -0.00047
Cl18 -0.00100 -0.00008 0.00181
Cl19 -0.00009 0.00021 -0.00167
Cl20 0.00489 -0.00801 -0.00404
Cl21 0.00009 0.00083 -0.00132
Cl22 0.00372 -0.02663 0.00777
Cl23 -0.00149 0.00360 0.00036
Cl24 -0.00097 0.00093 0.00148
Cl25 -0.00232 0.00112 0.00001
Cl26 0.00018 -0.00106 0.00056
Cl27 0.00925 -0.01034 0.00615
Cl28 0.00020 0.00011 0.00076
Cl29 0.00020 0.00126 0.00191
Cl30 0.00025 -0.00079 0.00197
Cl31 0.00035 0.00046 -0.00137
Cl32 -0.00174 -0.00105 0.00109
Cl33 0.00110 -0.00023 -0.00116
Cl34 0.00073 -0.00250 0.00093
Cl35 0.00016 0.00209 -0.00085
Cl36 0.00170 0.00029 0.00219
Mn1 -0.00013 -0.00012 0.00156
Mn2 0.00076 -0.00278 -0.00228
Mn3 0.00203 -0.00177 -0.00148
Mn4 -0.00021 -0.00016 0.00140
Ni1 0.00599 0.00222 0.00027
Ni2 0.00099 0.00042 -0.00130
Ni3 -0.04448 0.08087 0.00292
Ni4 0.00842 -0.00572 -0.00806
Cu1 -0.00791 0.00182 -0.00744
Cu2 -0.00118 0.00124 0.00033
Cu3 -0.00079 0.00046 0.00074
Cu4 -0.00175 -0.00044 -0.00065
Zn1 0.01004 -0.00554 -0.00913
Zn2 0.00031 0.00127 0.00139
Zn3 0.00130 -0.00120 -0.00225
Zn4 0.00632 0.00310 0.00134
Zn5 -0.00886 0.00360 -0.00793
Zn6 -0.00056 -0.00100 -0.00008

Ni3 moved by -0.00432 -0.00625 0.01293
Cl1 0.00029 0.00102 0.00065
Cl2 0.00021 0.00017 -0.00016
Cl3 0.00040 0.00026 0.00028
Cl4 -0.00028 -0.00038 0.00127
Cl5 -0.00089 -0.00074 -0.00245
Cl6 -0.00153 -0.00139 0.00167
Cl7 0.00018 -0.00020 -0.00152
Cl8 0.01006 -0.00650 0.02620
Cl9 0.00021 0.00089 -0.00225
Cl10 0.00066 -0.00185 0.00180
Cl11 0.00010 0.00063 -0.00024
Cl12 0.00015 -0.00133 0.00067
Cl13 -0.00417 -0.01005 0.00935
Cl14 0.00013 -0.00077 -0.00005
Cl15 -0.01844 -0.00585 0.02928
Cl16 -0.00094 0.00006 0.00071
Cl17 0.00113 -0.00202 -0.00150
Cl18 0.00062 -0.00216 0.00081
Cl19 0.00002 0.00014 -0.00263
Cl20 -0.01538 -0.00862 0.02907
Cl21 0.00005 0.00105 -0.00187
Cl22 -0.00262 -0.01455 0.01064
Cl23 -0.00106 0.00205 0.00014
Cl24 -0.00057 -0.00090 0.00096
Cl25 0.00090 -0.00046 0.00154
Cl26 0.00016 -0.00123 0.00021
Cl27 0.00649 -0.00532 0.02050
Cl28 0.00008 -0.00005 0.00032
Cl29 -0.00082 -0.00104 -0.00007
Cl30 -0.00013 -0.00103 0.00191
Cl31 0.00048 -0.00002 -0.00228
Cl32 0.00088 -0.00047 0.00244
Cl33 0.00122 0.00026 -0.00215
Cl34 0.00048 -0.00122 0.00294
Cl35 0.00033 0.00138 -0.00073
Cl36 0.00064 -0.00073 0.00156
Mn1 -0.00033 0.00030 0.00272
Mn2 0.00070 -0.00057 -0.00149
Mn3 0.00128 -0.00040 -0.00080
Mn4 -0.00055 0.00031 0.00258
Ni1 -0.00506 -0.00054 -0.01172
Ni2 -0.00127 0.00152 -0.00122
Ni3 0.02897 0.02770 -0.09558
Ni4 0.00200 0.00890 -0.00196
Cu1 -0.00095 0.00358 -0.00424
Cu2 -0.00010 0.00100 0.00116
Cu3 -0.00024 -0.00016 0.00258
Cu4 -0.00083 -0.00058 0.00013
Zn1 0.00413 0.01017 -0.00410
Zn2 -0.00076 0.00287 0.00243
Zn3 -0.00065 -0.00006 -0.00223
Zn4 -0.00437 0.00040 -0.01248
Zn5 -0.00060 0.00513 -0.00382
Zn6 -0.00041 0.00142 0.00101

Ni3 moved by 0.00432 0.00625 -0.01293
Cl1 -0.00071 0.00153 -0.00200
Cl2 -0.00001 -0.00044 0.00128
Cl3 -0.00069 0.00091 -0.00180
Cl4 0.00000 -0.00054 0.00203
Cl5 0.00013 0.00128 -0.00185
Cl6 0.00019 0.00138 0.00055
Cl7 0.00043 -0.00008 -0.00097
Cl8 -0.01024 0.00527 -0.02255
Cl9 0.00049 0.00049 -0.00175
Cl10 -0.00064 0.00006 -0.00090
Cl11 -0.00013 0.00030 -0.00109
Cl12 -0.00044 -0.00121 0.00075
Cl13 0.00228 0.01119 -0.01085
Cl14 -0.00017 -0.00188 0.00158
Cl15 0.01717 0.00849 -0.02787
Cl16 -0.00134 -0.00013 0.00195
Cl17 -0.00044 0.00131 -0.00053
Cl18 -0.00190 0.00148 0.00247
Cl19 -0.00054 0.00021 -0.00131
Cl20 0.01736 0.00739 -0.02799
Cl21 -0.00028 0.00012 0.00007
Cl22 0.00271 0.01241 -0.00999
Cl23 0.00041 0.00072 -0.00125
Cl24 0.00086 -0.00108 -0.00026
Cl25 -0.00105 0.00231 -0.00214
Cl26 0.00047 -0.00168 0.00064
Cl27 -0.00594 0.00695 -0.02186
Cl28 0.00017 -0.00018 0.00089
Cl29 0.00062 0.00173 -0.00170
Cl30 -0.00039 0.00058 0.00195
Cl31 0.00065 0.00009 -0.00142
Cl32 -0.00171 0.00033 0.00034
Cl33 0.00092 -0.00039 -0.00079
Cl34 -0.00111 -0.00054 -0.00089
Cl35 -0.00031 0.00132 -0.00066
Cl36 0.00012 -0.00135 0.00018
Mn1 -0.00085 0.00058 0.00007
Mn2 0.00010 -0.00094 -0.00127
Mn3 0.00131 -0.00066 -0.00160
Mn4 -0.00099 0.00057 0.00004
Ni1 0.00458 -0.00086 0.01028
Ni2 0.00061 -0.00032 0.00091
Ni3 -0.02883 -0.02762 0.09268
Ni4 -0.00337 -0.00993 0.00318
Cu1 0.00258 -0.00485 0.00249
Cu2 0.00048 0.00047 0.00077
Cu3 0.00102 0.00034 -0.00118
Cu4 -0.00039 -0.00052 -0.00049
Zn1 -0.00224 -0.01076 0.00227
Zn2 -0.00064 0.00223 0.00162
Zn3 0.00238 -0.00199 -0.00030
Zn4 0.00485 0.00047 0.01219
Zn5 0.00367 -0.00501 0.00488
Zn6 -0.00121 0.00046 0.00118

Ni4 moved by 0.01500 0.00000 -0.00001
Cl1 0.00023 0.00089 -0.00090
Cl2 -0.00001 -0.00004 0.00076
Cl3 -0.00217 -0.00129 -0.00128
Cl4 -0.00024 -0.00090 0.00211
Cl5 -0.00408 0.00022 -0.00185
Cl6 -0.00072 0.00018 0.00125
Cl7 -0.00083 -0.00149 -0.00188
Cl8 0.00238 -0.00054 0.00195
Cl9 0.00035 0.00071 -0.00269
Cl10 0.01909 -0.00510 0.01544
Cl11 -0.00041 0.00071 -0.00125
Cl12 -0.00243 0.00067 0.00134
Cl13 -0.00050 0.00114 -0.00072
Cl14 0.00044 -0.00130 0.00063
Cl15 0.01030 0.00125 -0.00009
Cl16 -0.00075 0.00000 0.00136
Cl17 0.02002 0.00488 -0.01650
Cl18 -0.00071 -0.00045 0.00227
Cl19 -0.00169 0.00157 -0.00120
Cl20 -0.00086 0.00084 0.00208
Cl21 -0.00019 0.00052 -0.00029
Cl22 0.01900 0.00306 -0.01497
Cl23 -0.00007 0.00135 -0.00039
Cl24 0.01130 -0.00144 0.00032
Cl25 -0.00071 0.00092 -0.00006
Cl26 0.00065 -0.00132 0.00043
Cl27 -0.00226 0.00285 -0.00032
Cl28 -0.00001 0.00024 0.00011
Cl29 0.01870 -0.00472 0.01453
Cl30 -0.00022 -0.00026 0.00142
Cl31 0.00263 -0.00002 -0.00192
Cl32 -0.00128 -0.00139 0.00070
Cl33 0.00100 0.00000 -0.00153
Cl34 -0.00399 -0.00090 0.00081
Cl35 -0.00012 0.00106 -0.00036
Cl36 -0.00225 -0.00306 0.00032
Mn1 -0.00130 0.00177 0.00145
Mn2 0.00084 -0.00149 -0.00101
Mn3 0.00045 0.00060 -0.00215
Mn4 -0.00034 0.00005 0.00163
Ni1 -0.00157 0.00929 0.00138
Ni2 0.01596 0.00093 -0.00026
Ni3 -0.00107 -0.01001 -0.00346
Ni4 -0.11887 -0.00072 0.00106
Cu1 0.00089 -0.00099 -0.00069
Cu2 0.00352 0.00059 0.00091
Cu3 0.00068 -0.00064 0.00039
Cu4 -0.00023 -0.00087 0.00024
Zn1 0.00154 -0.00130 -0.00130
Zn2 -0.00151 -0.00841 0.00026
Zn3 0.00018 0.00038 -0.00125
Zn4 0.00413 0.00055 -0.00016
Zn5 0.01919 -0.00057 0.00088
Zn6 -0.00210 0.01203 0.00243

Ni4 moved by -0.01500 0.00000 0.00001
Cl1 -0.00066 0.00165 -0.00046
Cl2 0.00021 -0.00022 0.00036
Cl3 0.00190 0.00248 -0.00022
Cl4 -0.00004 -0.00003 0.00119
Cl5 0.00331 0.00032 -0.00245
Cl6 -0.00062 -0.00020 0.00096
Cl7 0.00143 0.00122 -0.00061
Cl8 -0.00205 -0.00062 0.00205
Cl9 0.00035 0.00067 -0.00130
Cl10 -0.02053 0.00326 -0.01601
Cl11 0.00037 0.00022 -0.00008
Cl12 0.00215 -0.00322 0.00007
Cl13 -0.00138 0.00040 -0.00075
Cl14 -0.00049 -0.00137 0.00091
Cl15 -0.00966 0.00139 -0.00027
Cl16 -0.00154 -0.00007 0.00130
Cl17 -0.02076 -0.00557 0.01596
Cl18 -0.00057 -0.00024 0.00100
Cl19 0.00117 -0.00123 -0.00274
Cl20 0.00103 -0.00186 0.00065
Cl21 -0.00004 0.00066 -0.00152
Cl22 -0.01751 -0.00565 0.01416
Cl23 -0.00057 0.00142 -0.00072
Cl24 -0.01101 -0.00070 0.00039
Cl25 0.00056 0.00092 -0.00054
Cl26 0.00000 -0.00158 0.00042
Cl27 0.00234 -0.00125 -0.00135
Cl28 0.00027 -0.00048 0.00110
Cl29 -0.01757 0.00546 -0.01492
Cl30 -0.00031 -0.00019 0.00243
Cl31 -0.00149 0.00008 -0.00176
Cl32 0.00044 0.00125 0.00208
Cl33 0.00115 -0.00014 -0.00141
Cl34 0.00336 -0.00086 0.00127
Cl35 0.00014 0.00163 -0.00103
Cl36 0.00300 0.00096 0.00142
Mn1 0.00013 -0.00088 0.00134
Mn2 -0.00004 -0.00002 -0.00175
Mn3 0.00214 -0.00167 -0.00026
Mn4 -0.00121 0.00083 0.00098
Ni1 0.00108 -0.01072 -0.00286
Ni2 -0.01684 0.00026 -0.00005
Ni3 0.00105 0.01001 0.00070
Ni4 0.11764 -0.00029 0.00014
Cu1 0.00073 -0.00032 -0.00107
Cu2 -0.00314 0.00088 0.00104
Cu3 0.00011 0.00083 0.00101
Cu4 -0.00099 -0.00022 -0.00060
Zn1 0.00035 0.00072 -0.00053
Zn2 0.00012 0.01355 0.00381
Zn3 0.00156 -0.00243 -0.00128
Zn4 -0.00366 0.00034 -0.00016
Zn5 -0.01591 0.00072 0.00020
Zn6 0.00047 -0.01013 -0.00022

Ni4 moved by -0.00478 0.01422 -0.00003
Cl1 -0.00124 -0.00002 -0.00198
Cl2 -0.00009 -0.00073 0.00099
Cl3 -0.00103 0.00178 -0.00069
Cl4 -0.00020 -0.00032 0.00148
Cl5 0.00062 0.00092 -0.00194
Cl6 -0.00033 -0.00051 0.00074
Cl7 0.00058 0.00054 -0.00102
Cl8 -0.00046 -0.00114 -0.00039
Cl9 0.00020 0.00051 -0.00233
Cl10 -0.00767 0.00921 -0.00471
Cl11 0.00021 0.00021 -0.00072
Cl12 0.00205 -0.00129 0.00026
Cl13 -0.00001 -0.00104 -0.00170
Cl14 0.00121 -0.00333 -0.00041
Cl15 -0.00281 0.03450 -0.00725
Cl16 -0.00113 -0.00033 0.00166
Cl17 -0.00407 0.00750 0.00347
Cl18 -0.00077 -0.00045 0.00138
Cl19 -0.00015 0.00007 -0.00202
Cl20 0.00102 -0.00098 0.00083
Cl21 -0.00019 0.00061 -0.00113
Cl22 -0.00421 0.00631 0.00476
Cl23 -0.00030 0.00088 -0.00004
Cl24 -0.00357 0.03065 -0.00782
Cl25 -0.00014 0.00006 -0.00020
Cl26 -0.00097 -0.00340 -0.00115
Cl27 0.00238 0.00072 -0.00103
Cl28 0.00031 -0.00045 0.00041
Cl29 -0.00780 0.01151 -0.00572
Cl30 -0.00044 -0.00042 0.00158
Cl31 -0.00003 -0.00082 -0.00488
Cl32 -0.00083 0.00040 0.00122
Cl33 0.00130 -0.00038 -0.00178
Cl34 0.00090 -0.00016 0.00131
Cl35 -0.00020 0.00131 -0.00082
Cl36 -0.00028 0.00020 0.00075
Mn1 0.00106 0.00019 0.00207
Mn2 -0.00041 -0.00017 -0.00155
Mn3 0.00259 -0.00109 -0.00127
Mn4 -0.00146 0.00227 0.00246
Ni1 0.00960 -0.00215 0.00691
Ni2 -0.00543 -0.00172 -0.00151
Ni3 -0.00895 0.00528 0.00752
Ni4 0.03675 -0.10155 -0.00875
Cu1 0.00044 0.00064 0.00011
Cu2 -0.00076 0.00103 0.00214
Cu3 -0.00063 0.00087 0.00109
Cu4 -0.00119 -0.00012 -0.00022
Zn1 -0.00026 0.00131 -0.00051
Zn2 -0.01052 0.00719 0.01154
Zn3 0.00246 -0.00122 -0.00055
Zn4 -0.00105 0.00083 0.00092
Zn5 -0.00405 -0.00230 -0.00134
Zn6 0.00996 -0.00141 0.00982

Ni4 moved by 0.00478 -0.01422 0.00003
Cl1 0.00082 0.00256 0.00062
Cl2 0.00029 0.00046 0.00013
Cl3 0.00075 -0.00062 -0.00082
Cl4 -0.00008 -0.00060 0.00183
Cl5 -0.00139 -0.00037 -0.00236
Cl6 -0.00101 0.00050 0.00147
Cl7 0.00002 -0.00082 -0.00148
Cl8 0.00079 -0.00003 0.00441
Cl9 0.00050 0.00086 -0.00167
Cl10 0.00766 -0.01100 0.00560
Cl11 -0.00025 0.00073 -0.00061
Cl12 -0.00233 -0.00124 0.00115
Cl13 -0.00186 0.00257 0.00024
Cl14 -0.00125 0.00066 0.00195
Cl15 0.00342 -0.03566 0.00675
Cl16 -0.00116 0.00026 0.00100
Cl17 0.00475 -0.00824 -0.00550
Cl18 -0.00051 -0.00024 0.00189
Cl19 -0.00037 0.00028 -0.00192
Cl20 -0.00085 -0.00005 0.00189
Cl21 -0.00004 0.00057 -0.00068
Cl22 0.00436 -0.00881 -0.00422
Cl23 -0.00034 0.00189 -0.00105
Cl24 0.00385 -0.02927 0.00859
Cl25 -0.00001 0.00178 -0.00039
Cl26 0.00161 0.00049 0.00199
Cl27 -0.00230 0.00086 -0.00065
Cl28 -0.00005 0.00022 0.00080
Cl29 0.00759 -0.01078 0.00394
Cl30 -0.00008 -0.00003 0.00228
Cl31 0.00116 0.00088 0.00117
Cl32 0.00001 -0.00053 0.00156
Cl33 0.00084 0.00024 -0.00115
Cl34 -0.00153 -0.00160 0.00076
Cl35 0.00022 0.00138 -0.00057
Cl36 0.00103 -0.00227 0.00100
Mn1 -0.00223 0.00069 0.00073
Mn2 0.00120 -0.00134 -0.00122
Mn3 0.00000 0.00003 -0.00114
Mn4 -0.00009 -0.00139 0.00016
Ni1 -0.01012 0.00072 -0.00838
Ni2 0.00479 0.00291 0.00120
Ni3 0.00901 -0.00535 -0.01034
Ni4 -0.03813 0.10080 0.01010
Cu1 0.00118 -0.00196 -0.00188
Cu2 0.00114 0.00044 -0.00020
Cu3 0.00141 -0.00068 0.00031
Cu4 -0.00002 -0.00098 -0.00014
Zn1 0.00216 -0.00188 -0.00133
Zn2 0.00904 -0.00203 -0.00740
Zn3 -0.00073 -0.00083 -0.00199
Zn4 0.00153 0.00006 -0.00124
Zn5 0.00711 0.00247 0.00241
Zn6 -0.01152 0.00329 -0.00759

Ni4 moved by -0.00432 -0.00625 0.01293
Cl1 0.00005 0.00149 0.00003
Cl2 0.00010 -0.00019 0.00037
Cl3 0.00051 0.00052 0.00084
Cl4 0.00011 -0.00003 0.00096
Cl5 -0.00003 0.00011 -0.00109
Cl6 -0.00081 -0.00002 0.00073
Cl7 -0.00007 -0.00105 -0.00150
Cl8 -0.00048 -0.00195 0.00253
Cl9 0.00028 0.00070 -0.00233
Cl10 0.00520 -0.00595 0.01855
Cl11 -0.00030 0.00054 -0.00095
Cl12 0.00057 -0.00253 0.00203
Cl13 -0.00170 0.00095 -0.00021
Cl14 -0.00078 -0.00075 0.00161
Cl15 -0.00255 -0.01600 0.00992
Cl16 -0.00146 0.00041 0.00028
Cl17 -0.01839 -0.00909 0.02806
Cl18 -0.00036 -0.00034 0.00069
Cl19 0.00125 -0.00154 -0.00272
Cl20 0.00069 -0.00202 0.00094
Cl21 0.00020 0.00059 -0.00171
Cl22 -0.01397 -0.00890 0.02658
Cl23 -0.00035 0.00223 -0.00153
Cl24 -0.00299 -0.01592 0.01172
Cl25 0.00026 0.00099 -0.00035
Cl26 0.00077 -0.00090 0.00125
Cl27 0.00061 -0.00065 0.00056
Cl28 0.00000 0.00005 0.00048
Cl29 0.00479 -0.00494 0.01825
Cl30 -0.00030 -0.00027 0.00171
Cl31 -0.00006 -0.00158 -0.00102
Cl32 -0.00050 -0.00088 0.00134
Cl33 0.00110 0.00000 -0.00168
Cl34 0.00140 -0.00136 0.00217
Cl35 0.00033 0.00162 -0.00128
Cl36 0.00099 -0.00134 0.00262
Mn1 -0.00099 0.00048 0.00165
Mn2 0.00084 -0.00083 -0.00001
Mn3 0.00048 -0.00121 0.00095
Mn4 -0.00047 0.00078 0.00116
Ni1 -0.00229 0.00316 -0.00447
Ni2 -0.00520 0.00027 -0.01080
Ni3 0.00287 0.00937 -0.00390
Ni4 0.03390 0.03539 -0.08458
Cu1 0.00116 -0.00011 -0.00093
Cu2 -0.00077 0.00158 -0.00005
Cu3 0.00045 0.00030 0.00102
Cu4 -0.00009 -0.00048 0.00104
Zn1 0.00090 -0.00031 -0.00046
Zn2 0.00223 0.01347 -0.00127
Zn3 0.00061 -0.00081 -0.00088
Zn4 -0.00093 0.00139 -0.00118
Zn5 -0.00325 0.00013 -0.01171
Zn6 -0.00353 0.00543 -0.00342

Ni4 moved by 0.00432 0.00625 -0.01293
Cl1 -0.00048 0.00105 -0.00139
Cl2 0.00010 -0.00007 0.00075
Cl3 -0.00079 0.00067 -0.00235
Cl4 -0.00039 -0.00090 0.00235
Cl5 -0.00074 0.00043 -0.00321
Cl6 -0.00052 0.00000 0.00148
Cl7 0.00067 0.00077 -0.00099
Cl8 0.00082 0.00079 0.00147
Cl9 0.00042 0.00068 -0.00167
Cl10 -0.00552 0.00411 -0.01791
Cl11 0.00026 0.00039 -0.00038
Cl12 -0.00086 -0.00002 -0.00061
Cl13 -0.00018 0.00059 -0.00126
Cl14 0.00075 -0.00192 -0.00008
Cl15 0.00320 0.01799 -0.01038
Cl16 -0.00083 -0.00047 0.00238
Cl17 0.01712 0.00846 -0.02834
Cl18 -0.00093 -0.00035 0.00259
Cl19 -0.00176 0.00188 -0.00123
Cl20 -0.00052 0.00100 0.00178
Cl21 -0.00043 0.00059 -0.00010
Cl22 0.01585 0.00625 -0.02758
Cl23 -0.00029 0.00052 0.00044
Cl24 0.00327 0.01440 -0.01094
Cl25 -0.00041 0.00085 -0.00025
Cl26 -0.00013 -0.00200 -0.00040
Cl27 -0.00051 0.00224 -0.00225
Cl28 0.00026 -0.00029 0.00072
Cl29 -0.00462 0.00569 -0.01977
Cl30 -0.00023 -0.00018 0.00216
Cl31 0.00118 0.00164 -0.00268
Cl32 -0.00034 0.00074 0.00144
Cl33 0.00104 -0.00014 -0.00126
Cl34 -0.00203 -0.00039 -0.00010
Cl35 -0.00031 0.00107 -0.00011
Cl36 -0.00023 -0.00074 -0.00088
Mn1 -0.00018 0.00040 0.00114
Mn2 -0.00005 -0.00067 -0.00275
Mn3 0.00211 0.00014 -0.00335
Mn4 -0.00107 0.00010 0.00145
Ni1 0.00180 -0.00455 0.00303
Ni2 0.00456 0.00094 0.01049
Ni3 -0.00287 -0.00934 0.00117
Ni4 -0.03516 -0.03640 0.08564
Cu1 0.00046 -0.00120 -0.00083
Cu2 0.00116 -0.00011 0.00199
Cu3 0.00033 -0.00012 0.00037
Cu4 -0.00112 -0.00061 -0.00139
Zn1 0.00099 -0.00025 -0.00137
Zn2 -0.00363 -0.00834 0.00531
Zn3 0.00113 -0.00123 -0.00165
Zn4 0.00141 -0.00051 0.00087
Zn5 0.00633 0.00001 0.01281
Zn6 0.00190 -0.00358 0.00560

Cu1 moved by 0.01500 0.00000 -0.00001
Cl1 0.02436 0.00528 -0.01898
Cl2 0.00033 -0.00023 0.00127
Cl3 -0.00112 0.00181 -0.00004
Cl4 -0.00106 0.00075 0.00240
Cl5 -0.00048 0.00005 -0.00153
Cl6 0.02578 0.00236 -0.01930
Cl7 0.00071 -0.00022 -0.00117
Cl8 0.00321 -0.00124 0.00211
Cl9 0.00076 0.00117 -0.00186
Cl10 0.00034 -0.00039 0.00058
Cl11 0.00310 0.00045 -0.00101
Cl12 0.00003 -0.00130 0.00089
Cl13 0.02731 -0.00369 0.02113
Cl14 0.00016 -0.00135 -0.00006
Cl15 0.00200 0.00118 -0.00026
Cl16 -0.00186 -0.00107 0.00096
Cl17 0.00035 -0.00028 -0.00098
Cl18 -0.00337 -0.00040 0.00161
Cl19 -0.00044 -0.00006 -0.00141
Cl20 -0.00242 -0.00245 0.00068
Cl21 -0.00054 0.00053 -0.00065
Cl22 0.00018 -0.00180 -0.00013
Cl23 -0.00273 0.00349 -0.00003
Cl24 -0.00003 -0.00065 -0.00020
Cl25 -0.00284 0.00091 -0.00029
Cl26 0.00034 -0.00137 0.00043
Cl27 -0.00093 -0.00046 -0.00153
Cl28 0.00187 -0.00031 0.00030
Cl29 -0.00004 0.00035 -0.00159
Cl30 0.03341 -0.00297 0.02788
Cl31 0.00017 0.00047 -0.00256
Cl32 -0.00288 0.00181 0.00202
Cl33 0.00103 -0.00033 -0.00173
Cl34 -0.00102 -0.00093 0.00133
Cl35 -0.00217 -0.00078 -0.00108
Cl36 0.00036 -0.00132 0.00116
Mn1 -0.00025 -0.00029 0.00101
Mn2 -0.00150 -0.00986 -0.00261
Mn3 0.00478 -0.00052 -0.00127
Mn4 -0.00064 0.00005 0.00161
Ni1 -0.00127 -0.00957 -0.00242
Ni2 0.00014 -0.00026 -0.00050
Ni3 -0.00080 0.00892 0.00063
Ni4 -0.00061 -0.00087 0.00087
Cu1 -0.13993 0.00302 -0.01078
Cu2 -0.00054 0.00157 0.00033
Cu3 -0.00032 0.00108 0.00077
Cu4 -0.00120 0.00625 0.00120
Zn1 0.01757 -0.00036 -0.00077
Zn2 -0.00009 0.00209 0.00240
Zn3 0.01812 -0.00075 -0.00102
Zn4 0.00422 0.00052 -0.00019
Zn5 0.00108 0.00154 0.00070
Zn6 -0.00064 0.00039 0.00167

Cu1 moved by -0.01500 0.00000 0.00001
Cl1 -0.02629 -0.00267 0.01924
Cl2 -0.00013 -0.00004 -0.00016
Cl3 0.00083 -0.00063 -0.00148
Cl4 0.00078 -0.00168 0.00091
Cl5 -0.00029 0.00048 -0.00276
Cl6 -0.02550 -0.00259 0.01986
Cl7 -0.00011 -0.00006 -0.00132
Cl8 -0.00287 -0.00005 0.00192
Cl9 -0.00005 0.00021 -0.00214
Cl10 -0.00033 -0.00139 0.00031
Cl11 -0.00313 0.00050 -0.00035
Cl12 -0.00032 -0.00125 0.00053
Cl13 -0.02747 0.00523 -0.02080
Cl14 -0.00020 -0.00132 0.00159
Cl15 -0.00136 0.00128 -0.00011
Cl16 -0.00044 0.00100 0.00171
Cl17 0.00033 -0.00042 -0.00105
Cl18 0.00208 -0.00030 0.00167
Cl19 -0.00007 0.00041 -0.00253
Cl20 0.00258 0.00142 0.00203
Cl21 0.00031 0.00065 -0.00116
Cl22 -0.00011 -0.00074 0.00072
Cl23 0.00207 -0.00071 -0.00106
Cl24 0.00032 -0.00133 0.00091
Cl25 0.00270 0.00093 -0.00032
Cl26 0.00030 -0.00153 0.00042
Cl27 0.00103 0.00205 -0.00016
Cl28 -0.00160 0.00007 0.00090
Cl29 -0.00015 0.00033 -0.00018
Cl30 -0.03587 0.00249 -0.02616
Cl31 0.00096 -0.00041 -0.00114
Cl32 0.00206 -0.00197 0.00075
Cl33 0.00111 0.00019 -0.00121
Cl34 0.00039 -0.00083 0.00074
Cl35 0.00219 0.00349 -0.00029
Cl36 0.00040 -0.00076 0.00059
Mn1 -0.00093 0.00118 0.00179
Mn2 0.00228 0.00834 -0.00014
Mn3 -0.00219 -0.00053 -0.00114
Mn4 -0.00090 0.00083 0.00101
Ni1 0.00079 0.00818 0.00096
Ni2 -0.00079 0.00146 0.00019
Ni3 0.00078 -0.00890 -0.00337
Ni4 -0.00077 -0.00014 0.00036
Cu1 0.14169 -0.00406 0.00940
Cu2 0.00092 -0.00010 0.00161
Cu3 0.00110 -0.00089 0.00063
Cu4 0.00000 -0.00736 -0.00156
Zn1 -0.01550 -0.00022 -0.00106
Zn2 -0.00131 0.00302 0.00165
Zn3 -0.01660 -0.00131 -0.00153
Zn4 -0.00375 0.00035 -0.00010
Zn5 0.00200 -0.00139 0.00037
Zn6 -0.00098 0.00148 0.00052

Cu1 moved by -0.00478 0.01422 -0.00003
Cl1 -0.00958 0.00681 0.00717
Cl2 -0.00011 -0.00017 0.00027
Cl3 0.00061 0.00055 -0.00120
Cl4 0.00036 -0.00094 0.00125
Cl5 -0.00035 0.00031 -0.00247
Cl6 -0.00846 0.00488 0.00890
Cl7 0.00009 -0.00023 -0.00091
Cl8 -0.00050 0.01043 -0.00471
Cl9 0.00124 -0.00101 -0.00241
Cl10 0.00100 -0.00230 -0.00062
Cl11 -0.00154 -0.00097 -0.00697
Cl12 -0.00018 -0.00156 0.00083
Cl13 -0.01053 0.01072 -0.00719
Cl14 -0.00004 -0.00145 0.00070
Cl15 -0.00012 0.00062 -0.00212
Cl16 -0.00164 0.00047 0.00110
Cl17 0.00056 -0.00066 -0.00135
Cl18 0.00041 0.00024 0.00185
Cl19 -0.00020 0.00036 -0.00232
Cl20 -0.00043 0.00102 0.00155
Cl21 -0.00035 0.00009 -0.00064
Cl22 -0.00109 -0.00223 -0.00093
Cl23 0.00146 0.00095 -0.00065
Cl24 0.00027 -0.00134 0.00025
Cl25 0.00068 0.00169 -0.00015
Cl26 0.00050 -0.00173 0.00025
Cl27 -0.00018 0.00164 -0.00091
Cl28 0.00012 -0.00101 -0.00087
Cl29 -0.00019 0.00015 -0.00114
Cl30 -0.01127 0.00695 -0.00618
Cl31 0.00066 -0.00012 -0.00199
Cl32 0.00161 0.00003 0.00117
Cl33 0.00049 -0.00072 -0.00208
Cl34 -0.00034 -0.00147 0.00107
Cl35 -0.00046 0.00282 -0.00037
Cl36 0.00017 -0.00108 0.00076
Mn1 -0.00106 0.00145 0.00134
Mn2 -0.00600 0.00461 0.00463
Mn3 0.00075 -0.00006 -0.00050
Mn4 -0.00126 0.00186 0.00176
Ni1 -0.00854 0.00290 0.00748
Ni2 -0.00136 0.00139 0.00043
Ni3 0.00893 -0.00242 0.00576
Ni4 -0.00103 0.00080 0.00161
Cu1 0.04892 -0.03881 -0.00872
Cu2 0.00122 0.00028 0.00105
Cu3 0.00143 -0.00013 0.00091
Cu4 0.00550 -0.00228 0.00501
Zn1 -0.00514 -0.00243 -0.00269
Zn2 -0.00127 0.00306 0.00206
Zn3 -0.00460 -0.00377 -0.00213
Zn4 -0.00100 0.00065 0.00082
Zn5 0.00296 -0.00027 0.00126
Zn6 -0.00115 0.00142 0.00098

Cu1 moved by 0.00478 -0.01422 0.00003
Cl1 0.00902 -0.00445 -0.00843
Cl2 0.00030 -0.00010 0.00086
Cl3 -0.00090 0.00064 -0.00032
Cl4 -0.00064 0.00000 0.00206
Cl5 -0.00042 0.00023 -0.00183
Cl6 0.00734 -0.00483 -0.00686
Cl7 0.00051 -0.00004 -0.00158
Cl8 0.00091 -0.01033 0.00867
Cl9 -0.00055 0.00239 -0.00156
Cl10 -0.00099 0.00052 0.00150
Cl11 0.00149 0.00163 0.00575
Cl12 -0.00011 -0.00099 0.00058
Cl13 0.00877 -0.00904 0.00578
Cl14 0.00000 -0.00121 0.00084
Cl15 0.00076 0.00185 0.00172
Cl16 -0.00064 -0.00054 0.00156
Cl17 0.00013 -0.00005 -0.00068
Cl18 -0.00169 -0.00095 0.00143
Cl19 -0.00031 -0.00002 -0.00162
Cl20 0.00060 -0.00201 0.00118
Cl21 0.00011 0.00108 -0.00116
Cl22 0.00115 -0.00031 0.00151
Cl23 -0.00213 0.00179 -0.00046
Cl24 0.00002 -0.00064 0.00046
Cl25 -0.00082 0.00016 -0.00045
Cl26 0.00013 -0.00117 0.00061
Cl27 0.00028 -0.00004 -0.00077
Cl28 0.00013 0.00078 0.00210
Cl29 0.00000 0.00053 -0.00065
Cl30 0.01071 -0.00757 0.01004
Cl31 0.00047 0.00019 -0.00170
Cl32 -0.00243 -0.00014 0.00161
Cl33 0.00166 0.00059 -0.00084
Cl34 -0.00029 -0.00028 0.00099
Cl35 0.00049 -0.00016 -0.00103
Cl36 0.00059 -0.00100 0.00099
Mn1 -0.00011 -0.00057 0.00143
Mn2 0.00692 -0.00607 -0.00750
Mn3 0.00183 -0.00098 -0.00190
Mn4 -0.00029 -0.00100 0.00083
Ni1 0.00794 -0.00433 -0.00884
Ni2 0.00069 -0.00020 -0.00072
Ni3 -0.00886 0.00239 -0.00845
Ni4 -0.00034 -0.00181 -0.00036
Cu1 -0.04753 0.03663 0.00693
Cu2 -0.00083 0.00119 0.00089
Cu3 -0.00065 0.00032 0.00048
Cu4 -0.00681 0.00123 -0.00544
Zn1 0.00695 0.00187 0.00085
Zn2 -0.00013 0.00205 0.00200
Zn3 0.00642 0.00171 -0.00041
Zn4 0.00147 0.00021 -0.00113
Zn5 0.00012 0.00042 -0.00017
Zn6 -0.00046 0.00045 0.00121

Cu1 moved by -0.00432 -0.00625 0.01293
Cl1 -0.02182 -0.00506 0.03456
Cl2 0.00021 0.00000 -0.00009
Cl3 0.00061 -0.00095 -0.00117
Cl4 0.00059 -0.00170 0.00107
Cl5 -0.00025 0.00024 -0.00291
Cl6 -0.02183 -0.00377 0.03554
Cl7 0.00035 0.00020 -0.00214
Cl8 -0.00055 -0.00441 0.00660
Cl9 -0.00016 0.00076 -0.00179
Cl10 -0.00053 -0.00098 0.00086
Cl11 -0.00077 0.00062 0.00402
Cl12 -0.00004 -0.00093 -0.00003
Cl13 0.00767 -0.00401 0.02546
Cl14 -0.00011 -0.00125 0.00061
Cl15 -0.00027 0.00005 0.00023
Cl16 -0.00100 -0.00070 0.00133
Cl17 0.00025 -0.00041 -0.00136
Cl18 -0.00005 -0.00071 0.00252
Cl19 -0.00007 0.00037 -0.00257
Cl20 0.00076 -0.00084 0.00326
Cl21 0.00020 0.00059 -0.00108
Cl22 0.00041 -0.00113 0.00097
Cl23 0.00057 0.00024 0.00110
Cl24 0.00002 -0.00094 0.00017
Cl25 0.00089 0.00052 0.00067
Cl26 0.00020 -0.00132 0.00000
Cl27 -0.00003 -0.00009 -0.00091
Cl28 -0.00057 -0.00115 0.00079
Cl29 -0.00019 0.00026 -0.00108
Cl30 0.00987 -0.00393 0.03224
Cl31 0.00046 0.00013 -0.00208
Cl32 0.00030 -0.00116 0.00314
Cl33 0.00114 0.00004 -0.00109
Cl34 0.00000 -0.00084 0.00097
Cl35 0.00035 0.00103 0.00098
Cl36 0.00051 -0.00078 0.00034
Mn1 -0.00081 0.00040 0.00207
Mn2 0.00299 0.00708 -0.00389
Mn3 0.00008 0.00042 -0.00185
Mn4 -0.00036 0.00066 0.00142
Ni1 0.00242 0.00809 -0.00354
Ni2 -0.00032 0.00104 0.00013
Ni3 -0.00211 0.00367 -0.00511
Ni4 -0.00041 0.00004 0.00055
Cu1 0.03126 0.00415 -0.10738
Cu2 -0.00050 0.00047 0.00253
Cu3 0.00029 0.00005 0.00111
Cu4 -0.00193 0.00248 -0.00310
Zn1 -0.00345 -0.00069 -0.01290
Zn2 -0.00050 0.00251 0.00322
Zn3 -0.00364 -0.00101 -0.01429
Zn4 -0.00093 0.00142 -0.00127
Zn5 0.00122 0.00033 0.00084
Zn6 -0.00045 0.00092 0.00231

Cu1 moved by 0.00432 0.00625 -0.01293
Cl1 0.01929 0.00790 -0.03388
Cl2 -0.00002 -0.00027 0.00122
Cl3 -0.00089 0.00213 -0.00035
Cl4 -0.00087 0.00078 0.00223
Cl5 -0.00051 0.00030 -0.00139
Cl6 0.02247 0.00326 -0.03517
Cl7 0.00025 -0.00049 -0.00033
Cl8 0.00085 0.00334 -0.00254
Cl9 0.00086 0.00062 -0.00220
Cl10 0.00054 -0.00080 0.00003
Cl11 0.00074 0.00029 -0.00535
Cl12 -0.00024 -0.00161 0.00144
Cl13 -0.00895 0.00571 -0.02649
Cl14 0.00007 -0.00142 0.00093
Cl15 0.00090 0.00241 -0.00061
Cl16 -0.00130 0.00063 0.00134
Cl17 0.00044 -0.00030 -0.00067
Cl18 -0.00123 0.00002 0.00076
Cl19 -0.00045 -0.00003 -0.00137
Cl20 -0.00059 -0.00020 -0.00054
Cl21 -0.00044 0.00059 -0.00073
Cl22 -0.00034 -0.00140 -0.00038
Cl23 -0.00122 0.00254 -0.00221
Cl24 0.00027 -0.00104 0.00054
Cl25 -0.00103 0.00132 -0.00127
Cl26 0.00045 -0.00158 0.00085
Cl27 0.00014 0.00169 -0.00078
Cl28 0.00083 0.00091 0.00042
Cl29 0.00000 0.00043 -0.00069
Cl30 -0.01104 0.00329 -0.02884
Cl31 0.00067 -0.00006 -0.00161
Cl32 -0.00113 0.00101 -0.00035
Cl33 0.00101 -0.00018 -0.00184
Cl34 -0.00062 -0.00091 0.00109
Cl35 -0.00033 0.00168 -0.00236
Cl36 0.00026 -0.00129 0.00141
Mn1 -0.00037 0.00049 0.00072
Mn2 -0.00220 -0.00858 0.00113
Mn3 0.00251 -0.00149 -0.00056
Mn4 -0.00119 0.00021 0.00119
Ni1 -0.00290 -0.00950 0.00206
Ni2 -0.00035 0.00016 -0.00044
Ni3 0.00208 -0.00370 0.00236
Ni4 -0.00097 -0.00105 0.00069
Cu1 -0.02944 -0.00531 0.10538
Cu2 0.00089 0.00100 -0.00060
Cu3 0.00050 0.00014 0.00029
Cu4 0.00072 -0.00354 0.00274
Zn1 0.00533 0.00011 0.01110
Zn2 -0.00090 0.00260 0.00083
Zn3 0.00538 -0.00103 0.01173
Zn4 0.00140 -0.00054 0.00097
Zn5 0.00186 -0.00018 0.00024
Zn6 -0.00117 0.00095 -0.00012

Cu2 moved by 0.01500 0.00000 -0.00001
Cl1 -0.00003 0.00125 -0.00050
Cl2 0.00322 -0.00022 0.00025
Cl3 0.00024 0.00112 -0.00059
Cl4 0.00027 0.00001 0.00180
Cl5 0.00316 -0.00079 -0.00184
Cl6 -0.00026 -0.00009 0.00118
Cl7 0.02472 0.00288 -0.01957
Cl8 0.00006 -0.00075 0.00261
Cl9 -0.00058 0.00191 -0.00125
Cl10 -0.00100 0.00031 0.00105
Cl11 0.00022 0.00037 0.00006
Cl12 0.02550 0.00239 -0.01887
Cl13 -0.00091 0.00049 -0.00048
Cl14 -0.00222 -0.00347 0.00035
Cl15 -0.00015 0.00119 0.00001
Cl16 -0.00119 -0.00030 0.00108
Cl17 -0.00197 0.00149 -0.00043
Cl18 -0.00105 0.00011 0.00091
Cl19 0.03537 -0.00313 0.02607
Cl20 0.00006 -0.00041 0.00068
Cl21 0.00163 0.00040 -0.00120
Cl22 -0.00095 -0.00260 -0.00038
Cl23 -0.00030 0.00145 -0.00054
Cl24 -0.00252 -0.00102 0.00037
Cl25 -0.00028 0.00135 -0.00089
Cl26 -0.00210 0.00065 0.00096
Cl27 0.00032 0.00067 -0.00114
Cl28 -0.00030 -0.00018 0.00085
Cl29 -0.00254 -0.00171 -0.00144
Cl30 -0.00046 -0.00047 0.00249
Cl31 -0.00216 -0.00003 -0.00188
Cl32 -0.00043 0.00001 0.00142
Cl33 0.00036 -0.00111 -0.00184
Cl34 0.00142 -0.00109 0.00094
Cl35 0.00019 0.00133 -0.00150
Cl36 0.02818 -0.00627 0.02188
Mn1 -0.00248 -0.00876 0.00010
Mn2 0.00075 -0.00149 -0.00178
Mn3 0.00142 -0.00093 -0.00091
Mn4 0.00275 0.00045 0.00125
Ni1 0.00018 -0.00154 -0.00110
Ni2 -0.00127 -0.00823 -0.00171
Ni3 -0.00059 0.00126 -0.00130
Ni4 0.00264 -0.00039 0.00066
Cu1 0.00008 0.00018 -0.00153
Cu2 -0.14146 0.00508 -0.01114
Cu3 -0.00021 0.00696 0.00213
Cu4 -0.00133 0.00045 -0.00011
Zn1 0.00111 -0.00086 -0.00030
Zn2 0.01672 0.00273 0.00224
Zn3 0.00148 -0.00148 -0.00087
Zn4 0.00033 -0.00006 0.00012
Zn5 0.00049 0.00992 0.00238
Zn6 0.01582 0.00094 0.00123

Cu2 moved by -0.01500 0.00000 0.00001
Cl1 -0.00039 0.00129 -0.00086
Cl2 -0.00303 -0.00007 0.00091
Cl3 -0.00053 0.00005 -0.00093
Cl4 -0.00055 -0.00094 0.00151
Cl5 -0.00393 0.00143 -0.00248
Cl6 -0.00108 0.00008 0.00103
Cl7 -0.02571 -0.00298 0.01872
Cl8 0.00028 -0.00041 0.00139
Cl9 0.00128 -0.00053 -0.00274
Cl10 0.00102 -0.00209 -0.00015
Cl11 -0.00025 0.00056 -0.00138
Cl12 -0.02429 -0.00502 0.01868
Cl13 -0.00097 0.00104 -0.00099
Cl14 0.00218 0.00079 0.00117
Cl15 0.00079 0.00127 -0.00038
Cl16 -0.00110 0.00023 0.00159
Cl17 0.00265 -0.00218 -0.00160
Cl18 -0.00024 -0.00080 0.00236
Cl19 -0.03394 0.00346 -0.02787
Cl20 0.00011 -0.00061 0.00204
Cl21 -0.00187 0.00078 -0.00060
Cl22 0.00102 0.00005 0.00097
Cl23 -0.00035 0.00132 -0.00056
Cl24 0.00280 -0.00096 0.00034
Cl25 0.00013 0.00049 0.00029
Cl26 0.00274 -0.00356 -0.00011
Cl27 -0.00023 0.00091 -0.00055
Cl28 0.00055 -0.00006 0.00035
Cl29 0.00235 0.00241 -0.00033
Cl30 -0.00006 0.00002 0.00137
Cl31 0.00329 0.00009 -0.00182
Cl32 -0.00041 -0.00014 0.00136
Cl33 0.00178 0.00097 -0.00110
Cl34 -0.00205 -0.00066 0.00112
Cl35 -0.00017 0.00137 0.00012
Cl36 -0.02921 0.00422 -0.02201
Mn1 0.00133 0.00965 0.00269
Mn2 0.00005 -0.00002 -0.00099
Mn3 0.00117 -0.00014 -0.00150
Mn4 -0.00430 0.00042 0.00137
Ni1 -0.00069 0.00013 -0.00036
Ni2 0.00059 0.00940 0.00140
Ni3 0.00059 -0.00124 -0.00144
Ni4 -0.00402 -0.00062 0.00057
Cu1 0.00154 -0.00149 -0.00024
Cu2 0.14176 -0.00378 0.01277
Cu3 0.00098 -0.00676 -0.00074
Cu4 0.00011 -0.00155 -0.00025
Zn1 0.00079 0.00028 -0.00153
Zn2 -0.01791 0.00239 0.00183
Zn3 0.00025 -0.00056 -0.00166
Zn4 0.00014 0.00094 -0.00042
Zn5 0.00262 -0.00978 -0.00129
Zn6 -0.01761 0.00094 0.00095

Cu2 moved by -0.00478 0.01422 -0.00003
Cl1 -0.00026 0.00099 -0.00053
Cl2 -0.00133 -0.00075 -0.00589
Cl3 0.00088 -0.00087 -0.00180
Cl4 0.00078 -0.00217 0.00121
Cl5 -0.00203 0.00834 -0.00925
Cl6 -0.00086 -0.00011 0.00143
Cl7 -0.00772 0.00478 0.00640
Cl8 0.00016 -0.00053 0.00166
Cl9 0.00085 0.00027 -0.00239
Cl10 0.00074 -0.00097 0.00002
Cl11 -0.00024 0.00044 -0.00099
Cl12 -0.00894 0.00454 0.00815
Cl13 -0.00114 0.00077 -0.00083
Cl14 -0.00049 0.00025 0.00112
Cl15 0.00033 0.00077 -0.00011
Cl16 -0.00175 -0.00070 0.00069
Cl17 0.00224 -0.00033 -0.00120
Cl18 -0.00055 -0.00051 0.00150
Cl19 -0.01180 0.00773 -0.01064
Cl20 -0.00006 -0.00072 0.00117
Cl21 -0.00012 -0.00030 -0.00241
Cl22 0.00032 -0.00036 0.00052
Cl23 -0.00012 0.00109 -0.00073
Cl24 0.00097 -0.00038 0.00047
Cl25 0.00005 0.00060 -0.00043
Cl26 0.00211 -0.00181 0.00033
Cl27 -0.00113 -0.00061 -0.00213
Cl28 -0.00010 -0.00061 0.00087
Cl29 -0.00089 0.00190 -0.00085
Cl30 -0.00021 -0.00005 0.00159
Cl31 0.00158 0.00065 -0.00167
Cl32 -0.00020 -0.00041 0.00105
Cl33 0.00052 0.00045 -0.00171
Cl34 -0.00066 -0.00150 -0.00130
Cl35 -0.00003 0.00122 -0.00075
Cl36 -0.00997 0.00923 -0.00642
Mn1 -0.00726 0.00561 0.00764
Mn2 -0.00011 0.00024 -0.00140
Mn3 0.00081 0.00092 -0.00072
Mn4 -0.00130 0.00085 0.00199
Ni1 -0.00123 0.00010 -0.00019
Ni2 -0.00841 0.00428 0.00768
Ni3 0.00132 -0.00051 -0.00079
Ni4 -0.00189 -0.00028 0.00161
Cu1 0.00183 -0.00111 -0.00080
Cu2 0.04960 -0.03574 -0.00486
Cu3 0.00672 -0.00175 0.00604
Cu4 0.00048 -0.00077 0.00006
Zn1 0.00059 0.00020 -0.00105
Zn2 -0.00650 -0.00011 0.00115
Zn3 0.00032 -0.00051 -0.00126
Zn4 -0.00014 0.00202 0.00100
Zn5 0.01101 -0.00258 0.00816
Zn6 -0.00680 -0.00118 -0.00038

Cu2 moved by 0.00478 -0.01422 0.00003
Cl1 -0.00017 0.00156 -0.00082
Cl2 0.00155 0.00081 0.00691
Cl3 -0.00117 0.00205 0.00031
Cl4 -0.00105 0.00124 0.00207
Cl5 0.00122 -0.00894 0.00502
Cl6 -0.00048 0.00009 0.00078
Cl7 0.00811 -0.00512 -0.00873
Cl8 0.00017 -0.00064 0.00235
Cl9 -0.00014 0.00113 -0.00160
Cl10 -0.00073 -0.00082 0.00087
Cl11 0.00020 0.00049 -0.00034
Cl12 0.00881 -0.00693 -0.00686
Cl13 -0.00073 0.00076 -0.00064
Cl14 0.00044 -0.00288 0.00042
Cl15 0.00031 0.00168 -0.00025
Cl16 -0.00055 0.00062 0.00197
Cl17 -0.00157 -0.00040 -0.00083
Cl18 -0.00074 -0.00019 0.00178
Cl19 0.01135 -0.00720 0.00672
Cl20 0.00023 -0.00029 0.00156
Cl21 -0.00011 0.00148 0.00057
Cl22 -0.00025 -0.00219 0.00007
Cl23 -0.00052 0.00167 -0.00038
Cl24 -0.00068 -0.00160 0.00024
Cl25 -0.00020 0.00125 -0.00016
Cl26 -0.00146 -0.00106 0.00052
Cl27 0.00124 0.00221 0.00047
Cl28 0.00036 0.00038 0.00033
Cl29 0.00071 -0.00125 -0.00093
Cl30 -0.00031 -0.00040 0.00228
Cl31 -0.00045 -0.00057 -0.00203
Cl32 -0.00064 0.00027 0.00174
Cl33 0.00161 -0.00058 -0.00123
Cl34 0.00003 -0.00027 0.00340
Cl35 0.00005 0.00147 -0.00064
Cl36 0.01062 -0.01149 0.00809
Mn1 0.00597 -0.00478 -0.00475
Mn2 0.00090 -0.00175 -0.00134
Mn3 0.00178 -0.00197 -0.00166
Mn4 -0.00024 0.00000 0.00063
Ni1 0.00074 -0.00151 -0.00129
Ni2 0.00785 -0.00306 -0.00809
Ni3 -0.00132 0.00054 -0.00197
Ni4 0.00051 -0.00071 -0.00037
Cu1 -0.00022 -0.00020 -0.00097
Cu2 -0.04906 0.03793 0.00684
Cu3 -0.00584 0.00190 -0.00457
Cu4 -0.00170 -0.00032 -0.00040
Zn1 0.00130 -0.00077 -0.00078
Zn2 0.00501 0.00524 0.00290
Zn3 0.00142 -0.00154 -0.00128
Zn4 0.00061 -0.00115 -0.00133
Zn5 -0.00803 0.00280 -0.00715
Zn6 0.00527 0.00303 0.00257

Cu2 moved by -0.00432 -0.00625 0.01293
Cl1 -0.00011 0.00160 -0.00143
Cl2 -0.00068 -0.00018 0.00522
Cl3 -0.00068 0.00048 -0.00033
Cl4 -0.00065 -0.00040 0.00186
Cl5 -0.00068 -0.00319 0.00277
Cl6 -0.00063 0.00033 0.00022
Cl7 -0.02244 -0.00406 0.03481
Cl8 0.00036 -0.00061 0.00129
Cl9 0.00109 -0.00057 -0.00258
Cl10 0.00075 -0.00238 0.00005
Cl11 0.00010 0.00059 -0.00132
Cl12 -0.01932 -0.00759 0.03349
Cl13 -0.00083 0.00095 -0.00122
Cl14 0.00032 -0.00165 0.00245
Cl15 0.00056 0.00119 -0.00026
Cl16 -0.00107 0.00008 0.00172
Cl17 0.00104 -0.00141 0.00068
Cl18 -0.00074 -0.00025 0.00141
Cl19 0.01083 -0.00366 0.02908
Cl20 -0.00003 -0.00062 0.00114
Cl21 -0.00083 -0.00045 -0.00072
Cl22 -0.00024 -0.00214 0.00013
Cl23 -0.00045 0.00153 -0.00097
Cl24 0.00094 -0.00131 0.00129
Cl25 -0.00022 0.00104 -0.00047
Cl26 0.00119 -0.00253 0.00211
Cl27 0.00035 0.00114 -0.00006
Cl28 0.00045 -0.00011 0.00043
Cl29 0.00062 -0.00006 0.00105
Cl30 -0.00006 -0.00002 0.00132
Cl31 0.00117 -0.00035 -0.00096
Cl32 -0.00047 -0.00014 0.00099
Cl33 0.00124 -0.00072 -0.00146
Cl34 -0.00102 -0.00225 0.00160
Cl35 -0.00008 0.00144 -0.00084
Cl36 0.00894 -0.00659 0.02767
Mn1 0.00201 0.00842 -0.00114
Mn2 0.00019 -0.00078 -0.00072
Mn3 0.00171 -0.00031 -0.00110
Mn4 -0.00199 0.00141 0.00065
Ni1 -0.00024 -0.00029 -0.00041
Ni2 0.00230 0.00927 -0.00289
Ni3 -0.00032 0.00029 -0.00118
Ni4 -0.00164 0.00040 -0.00037
Cu1 0.00012 -0.00092 0.00068
Cu2 0.02874 0.00590 -0.10575
Cu3 -0.00096 0.00309 -0.00225
Cu4 -0.00073 -0.00061 0.00022
Zn1 0.00131 -0.00030 0.00027
Zn2 -0.00509 0.00259 -0.01092
Zn3 0.00107 -0.00107 -0.00009
Zn4 0.00063 0.00106 -0.00023
Zn5 -0.00070 0.00410 -0.00383
Zn6 -0.00514 0.00061 -0.01113

Cu2 moved by 0.00432 0.00625 -0.01293
Cl1 -0.00032 0.00094 0.00008
Cl2 0.00087 -0.00005 -0.00410
Cl3 0.00040 0.00070 -0.00118
Cl4 0.00037 -0.00053 0.00144
Cl5 -0.00006 0.00364 -0.00711
Cl6 -0.00071 -0.00034 0.00198
Cl7 0.02104 0.00423 -0.03543
Cl8 -0.00003 -0.00056 0.00271
Cl9 -0.00039 0.00194 -0.00142
Cl10 -0.00074 0.00060 0.00085
Cl11 -0.00013 0.00035 -0.00002
Cl12 0.02108 0.00473 -0.03406
Cl13 -0.00105 0.00058 -0.00026
Cl14 -0.00036 -0.00103 -0.00093
Cl15 0.00008 0.00127 -0.00011
Cl16 -0.00122 -0.00016 0.00094
Cl17 -0.00036 0.00072 -0.00271
Cl18 -0.00055 -0.00044 0.00187
Cl19 -0.01068 0.00418 -0.03254
Cl20 0.00020 -0.00040 0.00158
Cl21 0.00058 0.00163 -0.00109
Cl22 0.00031 -0.00041 0.00046
Cl23 -0.00020 0.00124 -0.00013
Cl24 -0.00065 -0.00066 -0.00058
Cl25 0.00007 0.00080 -0.00012
Cl26 -0.00055 -0.00038 -0.00126
Cl27 -0.00026 0.00044 -0.00162
Cl28 -0.00019 -0.00012 0.00078
Cl29 -0.00082 0.00076 -0.00282
Cl30 -0.00046 -0.00043 0.00254
Cl31 -0.00004 0.00041 -0.00274
Cl32 -0.00036 0.00001 0.00178
Cl33 0.00090 0.00059 -0.00148
Cl34 0.00040 0.00050 0.00046
Cl35 0.00010 0.00125 -0.00055
Cl36 -0.00880 0.00435 -0.02637
Mn1 -0.00317 -0.00753 0.00393
Mn2 0.00061 -0.00073 -0.00204
Mn3 0.00089 -0.00075 -0.00130
Mn4 0.00045 -0.00052 0.00197
Ni1 -0.00026 -0.00112 -0.00105
Ni2 -0.00298 -0.00808 0.00259
Ni3 0.00032 -0.00027 -0.00157
Ni4 0.00026 -0.00141 0.00160
Cu1 0.00149 -0.00039 -0.00245
Cu2 -0.02848 -0.00453 0.10782
Cu3 0.00173 -0.00294 0.00365
Cu4 -0.00049 -0.00049 -0.00058
Zn1 0.00059 -0.00027 -0.00210
Zn2 0.00368 0.00251 0.01499
Zn3 0.00066 -0.00099 -0.00245
Zn4 -0.00016 -0.00017 -0.00008
Zn5 0.00381 -0.00390 0.00491
Zn6 0.00354 0.00127 0.01329

Cu3 moved by 0.01500 0.00000 -0.00001
Cl1 -0.00007 0.00126 -0.00148
Cl2 0.03462 -0.00505 0.03036
Cl3 -0.00050 0.00102 -0.00128
Cl4 -0.00231 0.00144 0.00221
Cl5 -0.00048 0.00008 -0.00251
Cl6 -0.00105 0.00000 0.00135
Cl7 -0.00170 -0.00199 -0.00179
Cl8 0.00000 -0.00089 0.00246
Cl9 -0.00171 0.00061 -0.00207
Cl10 0.00003 -0.00079 0.00047
Cl11 -0.00068 -0.00042 -0.00101
Cl12 0.00148 -0.00119 0.00048
Cl13 -0.00065 0.00069 -0.00006
Cl14 0.02252 0.00159 -0.01783
Cl15 0.00055 0.00130 -0.00011
Cl16 0.00188 -0.00069 0.00093
Cl17 0.00074 -0.00025 -0.00100
Cl18 -0.00019 0.00011 0.00174
Cl19 0.00295 -0.00023 -0.00252
Cl20 0.00045 -0.00050 0.00145
Cl21 0.02136 0.00396 -0.01823
Cl22 0.00012 -0.00140 0.00100
Cl23 -0.00114 0.00254 0.00011
Cl24 -0.00085 0.00039 0.00117
Cl25 -0.00003 0.00098 -0.00028
Cl26 -0.00173 -0.00153 0.00042
Cl27 -0.00001 0.00045 -0.00053
Cl28 -0.00178 -0.00202 0.00014
Cl29 -0.00063 0.00040 -0.00058
Cl30 -0.00034 -0.00046 0.00161
Cl31 -0.00172 0.00191 -0.00143
Cl32 -0.00068 0.00037 0.00081
Cl33 0.03790 -0.00460 0.03074
Cl34 -0.00037 -0.00076 0.00029
Cl35 0.00160 0.00118 -0.00098
Cl36 -0.00009 -0.00192 0.00055
Mn1 0.01405 0.00084 0.00156
Mn2 0.00360 -0.00073 -0.00146
Mn3 -0.00047 -0.00950 -0.00246
Mn4 0.01377 0.00073 0.00146
Ni1 0.00026 -0.00112 -0.00035
Ni2 0.00005 0.00018 0.00006
Ni3 -0.00084 0.00097 -0.00192
Ni4 -0.00041 -0.00149 0.00030
Cu1 0.00009 0.00020 -0.00083
Cu2 -0.00039 0.00716 0.00232
Cu3 -0.14041 0.00889 -0.02557
Cu4 -0.00102 0.00587 0.00132
Zn1 0.00121 -0.00116 -0.00123
Zn2 -0.00226 -0.00709 0.00111
Zn3 0.00107 -0.00138 -0.00101
Zn4 0.00067 -0.00013 0.00041
Zn5 0.00102 0.00118 0.00057
Zn6 0.00251 0.00097 0.00109

Cu3 moved by -0.01500 0.00000 0.00001
Cl1 -0.00036 0.00128 0.00013
Cl2 -0.03634 0.00493 -0.03144
Cl3 0.00021 0.00016 -0.00023
Cl4 0.00204 -0.00238 0.00108
Cl5 -0.00029 0.00046 -0.00179
Cl6 -0.00028 -0.00002 0.00087
Cl7 0.00230 0.00173 -0.00069
Cl8 0.00033 -0.00028 0.00154
Cl9 0.00241 0.00076 -0.00196
Cl10 -0.00001 -0.00100 0.00042
Cl11 0.00066 0.00136 -0.00032
Cl12 -0.00176 -0.00135 0.00093
Cl13 -0.00123 0.00084 -0.00140
Cl14 -0.02120 -0.00444 0.01793
Cl15 0.00010 0.00116 -0.00027
Cl16 -0.00417 0.00059 0.00177
Cl17 -0.00005 -0.00046 -0.00104
Cl18 -0.00110 -0.00080 0.00154
Cl19 -0.00347 0.00062 -0.00146
Cl20 -0.00028 -0.00052 0.00127
Cl21 -0.02297 -0.00264 0.01788
Cl22 -0.00005 -0.00114 -0.00042
Cl23 0.00049 0.00023 -0.00121
Cl24 0.00115 -0.00237 -0.00046
Cl25 -0.00012 0.00086 -0.00032
Cl26 0.00236 -0.00136 0.00046
Cl27 0.00010 0.00113 -0.00115
Cl28 0.00204 0.00177 0.00105
Cl29 0.00044 0.00029 -0.00120
Cl30 -0.00018 0.00001 0.00225
Cl31 0.00285 -0.00182 -0.00226
Cl32 -0.00015 -0.00051 0.00197
Cl33 -0.03386 0.00435 -0.03147
Cl34 -0.00026 -0.00100 0.00177
Cl35 -0.00160 0.00151 -0.00040
Cl36 0.00084 -0.00016 0.00120
Mn1 -0.01529 0.00004 0.00122
Mn2 -0.00281 -0.00077 -0.00129
Mn3 0.00309 0.00845 0.00005
Mn4 -0.01524 0.00014 0.00117
Ni1 -0.00076 -0.00030 -0.00111
Ni2 -0.00071 0.00102 -0.00036
Ni3 0.00084 -0.00095 -0.00082
Ni4 -0.00098 0.00048 0.00094
Cu1 0.00152 -0.00152 -0.00094
Cu2 0.00080 -0.00569 -0.00038
Cu3 0.14123 -0.00870 0.02695
Cu4 -0.00022 -0.00696 -0.00169
Zn1 0.00068 0.00058 -0.00061
Zn2 0.00082 0.01219 0.00295
Zn3 0.00066 -0.00067 -0.00153
Zn4 -0.00019 0.00101 -0.00072
Zn5 0.00207 -0.00103 0.00051
Zn6 -0.00412 0.00089 0.00109

Cu3 moved by -0.00478 0.01422 -0.00003
Cl1 -0.00027 0.00110 -0.00070
Cl2 -0.01288 0.00897 -0.01099
Cl3 -0.00002 0.00031 -0.00092
Cl4 0.00161 -0.00073 0.00152
Cl5 -0.00110 -0.00063 -0.00286
Cl6 -0.00086 -0.00042 0.00130
Cl7 -0.00060 0.00138 -0.00069
Cl8 0.00020 -0.00047 0.00179
Cl9 0.00110 0.00135 -0.00180
Cl10 0.00022 -0.00121 0.00019
Cl11 -0.00062 0.00093 -0.00097
Cl12 0.00001 -0.00204 -0.00093
Cl13 -0.00121 0.00072 -0.00103
Cl14 -0.00770 0.00470 0.00835
Cl15 0.00033 0.00091 0.00000
Cl16 -0.00234 0.00060 -0.00545
Cl17 0.00130 -0.00187 -0.00187
Cl18 0.00023 -0.00180 0.00106
Cl19 -0.00133 0.00277 -0.00834
Cl20 0.00007 -0.00080 0.00155
Cl21 -0.00814 0.00578 0.00676
Cl22 -0.00008 -0.00130 0.00001
Cl23 0.00016 0.00099 -0.00095
Cl24 0.00051 -0.00127 0.00019
Cl25 0.00014 0.00056 -0.00055
Cl26 0.00118 -0.00072 0.00057
Cl27 -0.00011 0.00081 -0.00096
Cl28 -0.00057 0.00140 0.00105
Cl29 -0.00025 -0.00040 -0.00082
Cl30 -0.00096 -0.00094 0.00130
Cl31 0.00251 -0.00023 -0.00209
Cl32 -0.00030 -0.00027 0.00125
Cl33 -0.01224 0.00878 -0.01294
Cl34 -0.00036 -0.00110 0.00089
Cl35 0.00014 0.00045 -0.00229
Cl36 -0.00024 -0.00077 0.00068
Mn1 -0.00602 -0.00231 0.00054
Mn2 0.00001 -0.00053 -0.00068
Mn3 -0.00544 0.00400 0.00522
Mn4 -0.00611 -0.00234 0.00014
Ni1 -0.00078 -0.00020 -0.00073
Ni2 -0.00081 0.00194 0.00054
Ni3 0.00092 -0.00045 -0.00133
Ni4 -0.00147 0.00035 0.00097
Cu1 0.00197 -0.00083 -0.00058
Cu2 0.00684 -0.00093 0.00618
Cu3 0.05364 -0.03283 0.00298
Cu4 0.00567 -0.00235 0.00529
Zn1 0.00031 0.00074 -0.00068
Zn2 -0.00805 0.00730 0.00877
Zn3 0.00044 0.00047 -0.00073
Zn4 -0.00023 0.00102 -0.00019
Zn5 0.00280 0.00009 0.00097
Zn6 -0.00123 0.00131 0.00202

Cu3 moved by 0.00478 -0.01422 0.00003
Cl1 -0.00015 0.00144 -0.00067
Cl2 0.01293 -0.00945 0.01200
Cl3 -0.00026 0.00087 -0.00060
Cl4 -0.00187 -0.00017 0.00179
Cl5 0.00034 0.00118 -0.00142
Cl6 -0.00047 0.00041 0.00090
Cl7 0.00122 -0.00169 -0.00181
Cl8 0.00014 -0.00070 0.00222
Cl9 -0.00040 0.00003 -0.00219
Cl10 -0.00021 -0.00057 0.00071
Cl11 0.00058 0.00001 -0.00036
Cl12 -0.00030 -0.00050 0.00238
Cl13 -0.00067 0.00081 -0.00044
Cl14 0.00789 -0.00728 -0.00699
Cl15 0.00031 0.00155 -0.00037
Cl16 0.00008 -0.00024 0.00802
Cl17 -0.00062 0.00117 -0.00014
Cl18 -0.00151 0.00110 0.00220
Cl19 0.00077 -0.00304 0.00448
Cl20 0.00010 -0.00022 0.00117
Cl21 0.00772 -0.00469 -0.00843
Cl22 0.00015 -0.00124 0.00058
Cl23 -0.00081 0.00179 -0.00016
Cl24 -0.00021 -0.00073 0.00051
Cl25 -0.00029 0.00128 -0.00005
Cl26 -0.00054 -0.00219 0.00029
Cl27 0.00021 0.00078 -0.00072
Cl28 0.00081 -0.00160 0.00016
Cl29 0.00005 0.00108 -0.00095
Cl30 0.00042 0.00048 0.00255
Cl31 -0.00139 0.00027 -0.00160
Cl32 -0.00054 0.00012 0.00153
Cl33 0.01450 -0.00868 0.01009
Cl34 -0.00027 -0.00065 0.00119
Cl35 -0.00012 0.00225 0.00087
Cl36 0.00099 -0.00132 0.00106
Mn1 0.00495 0.00318 0.00225
Mn2 0.00079 -0.00100 -0.00208
Mn3 0.00792 -0.00511 -0.00752
Mn4 0.00447 0.00322 0.00247
Ni1 0.00028 -0.00122 -0.00073
Ni2 0.00014 -0.00075 -0.00088
Ni3 -0.00092 0.00047 -0.00141
Ni4 0.00010 -0.00136 0.00025
Cu1 -0.00035 -0.00047 -0.00117
Cu2 -0.00654 0.00244 -0.00430
Cu3 -0.05286 0.03323 -0.00149
Cu4 -0.00680 0.00121 -0.00558
Zn1 0.00158 -0.00132 -0.00113
Zn2 0.00677 -0.00215 -0.00484
Zn3 0.00131 -0.00250 -0.00178
Zn4 0.00071 -0.00014 -0.00012
Zn5 0.00028 0.00006 0.00009
Zn6 -0.00039 0.00058 0.00017

Cu3 moved by -0.00432 -0.00625 0.01293
Cl1 -0.00034 0.00129 -0.00087
Cl2 0.01244 -0.00604 0.03210
Cl3 -0.00025 0.00070 -0.00102
Cl4 0.00067 -0.00132 0.00334
Cl5 -0.00012 0.00040 -0.00163
Cl6 -0.00031 -0.00005 0.00098
Cl7 0.00082 -0.00052 0.00008
Cl8 0.00043 -0.00024 0.00123
Cl9 0.00082 0.00039 -0.00096
Cl10 -0.00013 -0.00089 0.00010
Cl11 0.00010 -0.00021 -0.00066
Cl12 -0.00102 -0.00265 0.00105
Cl13 -0.00073 0.00088 -0.00140
Cl14 -0.01648 -0.00732 0.03065
Cl15 0.00030 0.00166 -0.00101
Cl16 -0.00192 -0.00035 0.00619
Cl17 -0.00020 0.00002 -0.00056
Cl18 -0.00116 -0.00038 0.00194
Cl19 -0.00138 -0.00150 0.00273
Cl20 -0.00001 0.00011 0.00045
Cl21 -0.01888 -0.00499 0.03144
Cl22 0.00021 -0.00122 -0.00052
Cl23 0.00046 -0.00001 -0.00110
Cl24 0.00125 -0.00270 -0.00030
Cl25 -0.00024 0.00101 -0.00079
Cl26 0.00071 -0.00185 0.00146
Cl27 0.00028 0.00117 -0.00152
Cl28 0.00037 -0.00046 0.00206
Cl29 0.00024 0.00037 -0.00099
Cl30 -0.00018 -0.00012 0.00237
Cl31 0.00147 -0.00102 -0.00001
Cl32 -0.00060 0.00011 0.00111
Cl33 0.01447 -0.00531 0.03086
Cl34 -0.00042 -0.00088 0.00076
Cl35 -0.00074 0.00010 -0.00050
Cl36 0.00051 -0.00171 0.00090
Mn1 -0.00386 0.00044 -0.01041
Mn2 -0.00070 0.00016 -0.00204
Mn3 0.00368 0.00831 -0.00379
Mn4 -0.00410 0.00027 -0.01032
Ni1 -0.00001 -0.00066 0.00051
Ni2 -0.00005 0.00100 -0.00016
Ni3 -0.00066 -0.00044 0.00040
Ni4 -0.00073 -0.00019 0.00096
Cu1 0.00066 -0.00073 -0.00050
Cu2 -0.00125 0.00397 -0.00192
Cu3 0.01466 0.00499 -0.10748
Cu4 -0.00189 0.00283 -0.00306
Zn1 0.00075 -0.00035 -0.00039
Zn2 0.00195 0.01232 -0.00106
Zn3 0.00131 -0.00069 -0.00116
Zn4 0.00066 0.00043 0.00129
Zn5 0.00126 0.00005 0.00099
Zn6 -0.00214 0.00182 0.00016

Cu3 moved by 0.00432 0.00625 -0.01293
Cl1 -0.00008 0.00125 -0.00050
Cl2 -0.01308 0.00563 -0.03154
Cl3 -0.00003 0.00048 -0.00050
Cl4 -0.00095 0.00037 -0.00004
Cl5 -0.00065 0.00014 -0.00267
Cl6 -0.00102 0.00003 0.00123
Cl7 -0.00023 0.00027 -0.00256
Cl8 -0.00010 -0.00093 0.00277
Cl9 -0.00012 0.00098 -0.00305
Cl10 0.00014 -0.00089 0.00079
Cl11 -0.00012 0.00115 -0.00068
Cl12 0.00074 0.00011 0.00036
Cl13 -0.00115 0.00066 -0.00008
Cl14 0.01822 0.00425 -0.03092
Cl15 0.00035 0.00079 0.00065
Cl16 -0.00038 0.00031 -0.00351
Cl17 0.00089 -0.00073 -0.00147
Cl18 -0.00013 -0.00031 0.00134
Cl19 0.00088 0.00179 -0.00670
Cl20 0.00017 -0.00112 0.00226
Cl21 0.01679 0.00653 -0.03138
Cl22 -0.00014 -0.00132 0.00111
Cl23 -0.00110 0.00277 0.00000
Cl24 -0.00096 0.00073 0.00101
Cl25 0.00009 0.00084 0.00019
Cl26 -0.00007 -0.00104 -0.00059
Cl27 -0.00018 0.00041 -0.00016
Cl28 -0.00011 0.00021 -0.00087
Cl29 -0.00044 0.00032 -0.00078
Cl30 -0.00034 -0.00033 0.00149
Cl31 -0.00034 0.00110 -0.00369
Cl32 -0.00023 -0.00025 0.00167
Cl33 -0.01150 0.00533 -0.03324
Cl34 -0.00021 -0.00088 0.00131
Cl35 0.00075 0.00260 -0.00088
Cl36 0.00024 -0.00037 0.00085
Mn1 0.00270 0.00045 0.01317
Mn2 0.00149 -0.00165 -0.00071
Mn3 -0.00108 -0.00937 0.00138
Mn4 0.00253 0.00060 0.01297
Ni1 -0.00050 -0.00076 -0.00197
Ni2 -0.00062 0.00020 -0.00015
Ni3 0.00066 0.00046 -0.00315
Ni4 -0.00065 -0.00081 0.00028
Cu1 0.00095 -0.00059 -0.00126
Cu2 0.00165 -0.00247 0.00386
Cu3 -0.01380 -0.00476 0.10883
Cu4 0.00066 -0.00396 0.00269
Zn1 0.00114 -0.00023 -0.00144
Zn2 -0.00337 -0.00722 0.00512
Zn3 0.00044 -0.00136 -0.00138
Zn4 -0.00017 0.00046 -0.00159
Zn5 0.00182 0.00010 0.00008
Zn6 0.00053 0.00004 0.00203

Cu4 moved by 0.01500 0.00000 -0.00001
Cl1 0.00137 0.00135 -0.00088
Cl2 -0.00057 -0.00104 0.00022
Cl3 -0.00013 0.00072 -0.00071
Cl4 -0.00220 -0.00053 0.00162
Cl5 -0.00055 -0.00007 -0.00169
Cl6 -0.00265 -0.00187 0.00054
Cl7 -0.00008 -0.00015 -0.00100
Cl8 0.00016 -0.00074 0.00172
Cl9 -0.00183 0.00262 -0.00141
Cl10 -0.00028 -0.00049 -0.00003
Cl11 0.03607 -0.00447 0.03107
Cl12 -0.00001 -0.00129 -0.00010
Cl13 -0.00135 -0.00007 -0.00105
Cl14 0.00159 -0.00152 0.00046
Cl15 0.00025 0.00132 -0.00084
Cl16 0.03348 -0.00436 0.03098
Cl17 0.00003 0.00008 -0.00151
Cl18 -0.00290 0.00151 0.00205
Cl19 -0.00033 -0.00006 -0.00229
Cl20 -0.00036 -0.00044 0.00161
Cl21 -0.00206 -0.00128 -0.00135
Cl22 0.00006 -0.00162 0.00055
Cl23 -0.00236 0.00131 -0.00059
Cl24 0.00018 -0.00092 0.00038
Cl25 -0.00115 0.00240 0.00056
Cl26 -0.00049 -0.00029 0.00109
Cl27 0.00006 0.00072 -0.00006
Cl28 0.02331 0.00302 -0.01851
Cl29 0.00023 0.00034 -0.00081
Cl30 0.00294 -0.00064 0.00141
Cl31 0.00103 0.00048 -0.00175
Cl32 0.00005 0.00007 0.00138
Cl33 0.00408 -0.00064 -0.00192
Cl34 -0.00008 -0.00085 0.00114
Cl35 0.02185 0.00440 -0.01848
Cl36 0.00066 -0.00112 0.00155
Mn1 0.00263 0.00046 0.00130
Mn2 0.01511 -0.00037 -0.00125
Mn3 0.01577 -0.00026 -0.00105
Mn4 -0.00258 -0.00852 0.00004
Ni1 0.00009 -0.00112 -0.00052
Ni2 0.00022 0.00018 0.00023
Ni3 -0.00059 0.00101 -0.00134
Ni4 -0.00031 -0.00100 0.00111
Cu1 0.00019 0.00564 0.00042
Cu2 -0.00052 0.00165 0.00103
Cu3 0.00000 0.00653 0.00221
Cu4 -0.14179 0.00809 -0.02477
Zn1 0.00426 -0.00022 -0.00088
Zn2 -0.00049 0.00221 0.00229
Zn3 -0.00066 -0.01067 -0.00220
Zn4 0.00055 -0.00070 -0.00061
Zn5 0.00059 0.00113 -0.00014
Zn6 -0.00054 0.00007 0.00077

Cu4 moved by -0.01500 0.00000 0.00001
Cl1 -0.00181 0.00118 -0.00047
Cl2 0.00076 0.00077 0.00090
Cl3 -0.00015 0.00045 -0.00081
Cl4 0.00192 -0.00038 0.00172
Cl5 -0.00022 0.00060 -0.00260
Cl6 0.00132 0.00183 0.00166
Cl7 0.00068 -0.00013 -0.00149
Cl8 0.00018 -0.00043 0.00228
Cl9 0.00252 -0.00122 -0.00257
Cl10 0.00029 -0.00130 0.00092
Cl11 -0.03420 0.00527 -0.03021
Cl12 -0.00028 -0.00125 0.00151
Cl13 -0.00052 0.00161 -0.00043
Cl14 -0.00162 -0.00114 0.00107
Cl15 0.00039 0.00114 0.00048
Cl16 -0.03766 0.00439 -0.03050
Cl17 0.00066 -0.00079 -0.00052
Cl18 0.00162 -0.00222 0.00122
Cl19 -0.00019 0.00040 -0.00165
Cl20 0.00053 -0.00058 0.00111
Cl21 0.00182 0.00249 -0.00044
Cl22 0.00001 -0.00092 0.00005
Cl23 0.00172 0.00145 -0.00055
Cl24 0.00011 -0.00106 0.00032
Cl25 0.00100 -0.00055 -0.00115
Cl26 0.00113 -0.00261 -0.00024
Cl27 0.00003 0.00086 -0.00161
Cl28 -0.02167 -0.00340 0.01825
Cl29 -0.00042 0.00033 -0.00097
Cl30 -0.00347 0.00014 0.00249
Cl31 0.00011 -0.00042 -0.00195
Cl32 -0.00088 -0.00020 0.00141
Cl33 -0.00193 0.00052 -0.00105
Cl34 -0.00055 -0.00090 0.00093
Cl35 -0.02323 -0.00153 0.01856
Cl36 0.00009 -0.00096 0.00019
Mn1 -0.00380 0.00042 0.00147
Mn2 -0.01424 -0.00114 -0.00150
Mn3 -0.01325 -0.00080 -0.00137
Mn4 0.00100 0.00939 0.00258
Ni1 -0.00060 -0.00030 -0.00095
Ni2 -0.00088 0.00102 -0.00054
Ni3 0.00059 -0.00099 -0.00141
Ni4 -0.00107 -0.00002 0.00013
Cu1 0.00140 -0.00694 -0.00219
Cu2 0.00091 -0.00017 0.00091
Cu3 0.00080 -0.00635 -0.00080
Cu4 0.14056 -0.00918 0.02440
Zn1 -0.00237 -0.00035 -0.00094
Zn2 -0.00091 0.00290 0.00176
Zn3 0.00243 0.00864 -0.00034
Zn4 -0.00007 0.00158 0.00030
Zn5 0.00249 -0.00098 0.00121
Zn6 -0.00108 0.00181 0.00142

Cu4 moved by -0.00478 0.01422 -0.00003
Cl1 0.00001 0.00050 -0.00240
Cl2 -0.00050 0.00034 0.00025
Cl3 0.00008 0.00024 -0.00106
Cl4 0.00060 0.00019 0.00185
Cl5 -0.00036 0.00040 -0.00233
Cl6 -0.00164 0.00157 0.00168
Cl7 0.00010 -0.00056 -0.00104
Cl8 -0.00049 -0.00149 0.00128
Cl9 0.00208 0.00039 -0.00213
Cl10 0.00014 -0.00117 0.00030
Cl11 -0.01262 0.00977 -0.01185
Cl12 -0.00021 -0.00144 0.00071
Cl13 -0.00152 0.00105 -0.00088
Cl14 0.00010 -0.00224 -0.00079
Cl15 0.00025 0.00102 -0.00029
Cl16 -0.01437 0.00845 -0.00995
Cl17 0.00045 -0.00053 -0.00116
Cl18 0.00130 -0.00058 0.00141
Cl19 -0.00093 -0.00052 -0.00258
Cl20 -0.00001 -0.00125 0.00142
Cl21 -0.00078 0.00206 -0.00047
Cl22 -0.00012 -0.00123 0.00022
Cl23 0.00053 0.00212 -0.00042
Cl24 0.00035 -0.00134 0.00012
Cl25 0.00029 0.00070 -0.00045
Cl26 0.00080 -0.00185 0.00003
Cl27 -0.00016 0.00072 -0.00117
Cl28 -0.00774 0.00521 0.00817
Cl29 -0.00012 0.00006 -0.00071
Cl30 -0.00136 0.00316 -0.00457
Cl31 0.00142 -0.00139 -0.00242
Cl32 0.00059 -0.00167 0.00049
Cl33 -0.00018 -0.00002 -0.00809
Cl34 -0.00028 -0.00126 0.00121
Cl35 -0.00814 0.00735 0.00728
Cl36 0.00010 -0.00110 0.00056
Mn1 -0.00098 0.00070 0.00209
Mn2 -0.00513 -0.00350 -0.00225
Mn3 -0.00390 -0.00328 -0.00237
Mn4 -0.00736 0.00503 0.00761
Ni1 -0.00069 0.00066 0.00000
Ni2 -0.00089 0.00112 -0.00016
Ni3 0.00114 -0.00009 -0.00099
Ni4 -0.00112 -0.00003 0.00058
Cu1 0.00750 -0.00226 0.00441
Cu2 0.00136 0.00054 0.00124
Cu3 0.00655 -0.00168 0.00609
Cu4 0.05261 -0.03370 0.00119
Zn1 0.00053 0.00005 0.00002
Zn2 -0.00115 0.00402 0.00253
Zn3 -0.00663 0.00369 0.00561
Zn4 -0.00063 0.00150 0.00030
Zn5 0.00256 -0.00038 0.00056
Zn6 -0.00143 0.00196 0.00132

Cu4 moved by 0.00478 -0.01422 0.00003
Cl1 -0.00042 0.00205 0.00101
Cl2 0.00070 -0.00061 0.00087
Cl3 -0.00036 0.00093 -0.00046
Cl4 -0.00088 -0.00112 0.00146
Cl5 -0.00041 0.00014 -0.00197
Cl6 0.00029 -0.00156 0.00054
Cl7 0.00050 0.00028 -0.00144
Cl8 0.00082 0.00031 0.00270
Cl9 -0.00140 0.00096 -0.00186
Cl10 -0.00012 -0.00062 0.00060
Cl11 0.01272 -0.00861 0.01063
Cl12 -0.00008 -0.00110 0.00071
Cl13 -0.00036 0.00049 -0.00059
Cl14 -0.00014 -0.00043 0.00235
Cl15 0.00040 0.00143 -0.00009
Cl16 0.01197 -0.00876 0.01253
Cl17 0.00023 -0.00017 -0.00087
Cl18 -0.00257 -0.00008 0.00187
Cl19 0.00043 0.00087 -0.00134
Cl20 0.00018 0.00024 0.00130
Cl21 0.00056 -0.00091 -0.00134
Cl22 0.00019 -0.00131 0.00037
Cl23 -0.00117 0.00066 -0.00068
Cl24 -0.00006 -0.00064 0.00059
Cl25 -0.00045 0.00116 -0.00014
Cl26 -0.00016 -0.00107 0.00082
Cl27 0.00025 0.00086 -0.00052
Cl28 0.00818 -0.00535 -0.00711
Cl29 -0.00008 0.00063 -0.00106
Cl30 0.00089 -0.00297 0.00835
Cl31 -0.00030 0.00146 -0.00126
Cl32 -0.00142 0.00153 0.00227
Cl33 0.00228 -0.00053 0.00525
Cl34 -0.00034 -0.00050 0.00085
Cl35 0.00794 -0.00474 -0.00849
Cl36 0.00066 -0.00098 0.00119
Mn1 -0.00020 0.00021 0.00069
Mn2 0.00583 0.00200 -0.00051
Mn3 0.00659 0.00221 -0.00004
Mn4 0.00592 -0.00411 -0.00510
Ni1 0.00019 -0.00206 -0.00144
Ni2 0.00023 0.00009 -0.00015
Ni3 -0.00114 0.00011 -0.00174
Ni4 -0.00026 -0.00099 0.00066
Cu1 -0.00579 0.00092 -0.00611
Cu2 -0.00098 0.00093 0.00068
Cu3 -0.00586 0.00191 -0.00475
Cu4 -0.05382 0.03237 -0.00164
Zn1 0.00137 -0.00065 -0.00184
Zn2 -0.00027 0.00107 0.00149
Zn3 0.00825 -0.00578 -0.00803
Zn4 0.00110 -0.00063 -0.00058
Zn5 0.00053 0.00053 0.00052
Zn6 -0.00017 -0.00009 0.00085

Cu4 moved by -0.00432 -0.00625 0.01293
Cl1 -0.00112 -0.00009 -0.00031
Cl2 0.00021 -0.00082 0.00058
Cl3 -0.00032 0.00058 -0.00115
Cl4 0.00034 -0.00075 0.00270
Cl5 -0.00010 0.00063 -0.00301
Cl6 -0.00010 -0.00045 0.00240
Cl7 0.00064 -0.00017 -0.00138
Cl8 0.00035 -0.00046 0.00248
Cl9 0.00116 -0.00015 -0.00031
Cl10 -0.00014 -0.00080 0.00019
Cl11 0.01294 -0.00520 0.03118
Cl12 -0.00027 -0.00126 0.00053
Cl13 -0.00080 0.00016 -0.00070
Cl14 -0.00074 -0.00257 0.00093
Cl15 0.00023 0.00119 -0.00042
Cl16 0.01121 -0.00528 0.03279
Cl17 0.00019 -0.00019 -0.00128
Cl18 0.00024 -0.00141 0.00344
Cl19 -0.00018 0.00028 -0.00154
Cl20 0.00042 -0.00048 0.00129
Cl21 0.00010 0.00029 0.00059
Cl22 0.00022 -0.00098 -0.00035
Cl23 0.00004 0.00096 0.00046
Cl24 -0.00001 -0.00094 -0.00011
Cl25 0.00112 -0.00099 -0.00104
Cl26 0.00110 -0.00284 -0.00013
Cl27 0.00041 0.00086 -0.00176
Cl28 -0.01716 -0.00598 0.03146
Cl29 -0.00015 0.00095 -0.00177
Cl30 -0.00137 -0.00195 0.00669
Cl31 0.00005 -0.00001 -0.00154
Cl32 -0.00106 0.00033 0.00191
Cl33 0.00030 -0.00036 0.00334
Cl34 -0.00034 -0.00023 0.00012
Cl35 -0.01897 -0.00417 0.03184
Cl36 0.00062 -0.00089 0.00017
Mn1 -0.00168 0.00133 0.00072
Mn2 -0.00289 -0.00076 -0.01315
Mn3 -0.00205 -0.00070 -0.01285
Mn4 0.00158 0.00926 -0.00126
Ni1 0.00005 -0.00031 -0.00074
Ni2 -0.00006 0.00066 0.00108
Ni3 -0.00021 0.00006 -0.00102
Ni4 -0.00030 -0.00043 0.00180
Cu1 -0.00068 0.00248 -0.00378
Cu2 0.00004 0.00066 0.00134
Cu3 -0.00086 0.00351 -0.00217
Cu4 0.01521 0.00411 -0.10892
Zn1 -0.00040 0.00061 -0.00186
Zn2 -0.00027 0.00290 0.00214
Zn3 0.00354 0.00873 -0.00435
Zn4 0.00014 0.00073 0.00037
Zn5 0.00081 -0.00054 0.00270
Zn6 -0.00101 0.00089 0.00164

Cu4 moved by 0.00432 0.00625 -0.01293
Cl1 0.00069 0.00264 -0.00105
Cl2 -0.00002 0.00055 0.00054
Cl3 0.00003 0.00060 -0.00036
Cl4 -0.00062 -0.00017 0.00061
Cl5 -0.00067 -0.00009 -0.00129
Cl6 -0.00123 0.00041 -0.00020
Cl7 -0.00004 -0.00011 -0.00111
Cl8 -0.00001 -0.00071 0.00152
Cl9 -0.00046 0.00154 -0.00368
Cl10 0.00016 -0.00099 0.00070
Cl11 -0.01214 0.00628 -0.03195
Cl12 -0.00002 -0.00129 0.00089
Cl13 -0.00107 0.00138 -0.00077
Cl14 0.00071 -0.00010 0.00060
Cl15 0.00041 0.00127 0.00004
Cl16 -0.01431 0.00505 -0.03068
Cl17 0.00050 -0.00052 -0.00076
Cl18 -0.00152 0.00070 -0.00017
Cl19 -0.00033 0.00007 -0.00240
Cl20 -0.00025 -0.00054 0.00143
Cl21 -0.00034 0.00092 -0.00239
Cl22 -0.00015 -0.00156 0.00094
Cl23 -0.00069 0.00180 -0.00158
Cl24 0.00030 -0.00104 0.00081
Cl25 -0.00127 0.00283 0.00044
Cl26 -0.00046 -0.00005 0.00098
Cl27 -0.00031 0.00073 0.00008
Cl28 0.01928 0.00538 -0.03214
Cl29 -0.00004 -0.00027 0.00001
Cl30 0.00084 0.00156 -0.00280
Cl31 0.00108 0.00008 -0.00215
Cl32 0.00023 -0.00046 0.00087
Cl33 0.00186 0.00019 -0.00629
Cl34 -0.00029 -0.00151 0.00194
Cl35 0.01717 0.00728 -0.03138
Cl36 0.00014 -0.00119 0.00158
Mn1 0.00052 -0.00046 0.00206
Mn2 0.00367 -0.00076 0.01042
Mn3 0.00466 -0.00036 0.01042
Mn4 -0.00315 -0.00839 0.00388
Ni1 -0.00055 -0.00111 -0.00072
Ni2 -0.00059 0.00055 -0.00139
Ni3 0.00021 -0.00004 -0.00172
Ni4 -0.00109 -0.00059 -0.00056
Cu1 0.00227 -0.00382 0.00202
Cu2 0.00034 0.00081 0.00059
Cu3 0.00166 -0.00329 0.00357
Cu4 -0.01648 -0.00525 0.10859
Zn1 0.00228 -0.00117 0.00004
Zn2 -0.00114 0.00221 0.00191
Zn3 -0.00179 -0.01078 0.00181
Zn4 0.00033 0.00015 -0.00068
Zn5 0.00227 0.00069 -0.00162
Zn6 -0.00060 0.00099 0.00055

Zn1 moved by 0.01500 0.00000 -0.00001
Cl1 -0.00448 0.00176 0.00000
Cl2 0.00006 -0.00007 0.00061
Cl3 -0.00156 -0.00098 -0.00158
Cl4 0.00179 -0.00031 0.00158
Cl5 -0.00027 0.00034 -0.00273
Cl6 0.01118 -0.00444 0.01591
Cl7 0.00008 0.00025 -0.00187
Cl8 -0.00160 0.00149 0.00251
Cl9 0.00048 0.00024 -0.00235
Cl10 -0.00049 -0.00084 0.00065
Cl11 -0.00215 -0.00151 -0.00117
Cl12 -0.00026 -0.00157 0.00104
Cl13 0.01037 0.00545 -0.01462
Cl14 -0.00005 -0.00147 0.00135
Cl15 -0.00058 0.00265 0.00050
Cl16 -0.00263 0.00113 0.00203
Cl17 0.00031 -0.00050 -0.00039
Cl18 0.01289 0.00476 -0.01540
Cl19 0.00028 0.00016 -0.00178
Cl20 0.00566 -0.00162 0.00172
Cl21 0.00017 0.00108 -0.00077
Cl22 0.00052 -0.00072 0.00049
Cl23 0.00558 0.00152 -0.00065
Cl24 0.00038 -0.00086 0.00058
Cl25 0.01389 -0.00494 0.01654
Cl26 0.00027 -0.00132 -0.00047
Cl27 0.00226 0.00033 -0.00103
Cl28 -0.00072 -0.00144 -0.00006
Cl29 -0.00014 0.00048 -0.00088
Cl30 -0.00508 -0.00076 0.00107
Cl31 0.00032 -0.00039 -0.00137
Cl32 -0.00342 -0.00246 0.00099
Cl33 0.00093 0.00002 -0.00125
Cl34 0.00011 -0.00090 0.00085
Cl35 -0.00288 0.00362 0.00012
Cl36 0.00013 -0.00072 0.00037
Mn1 -0.00020 -0.00012 0.00182
Mn2 -0.00114 0.00974 0.00019
Mn3 0.00058 -0.01152 -0.00299
Mn4 -0.00143 0.00184 0.00151
Ni1 0.00350 -0.00137 -0.00070
Ni2 -0.00109 0.00188 -0.00017
Ni3 -0.00163 -0.01008 -0.00312
Ni4 -0.00009 -0.00158 0.00023
Cu1 0.01725 -0.00147 -0.00084
Cu2 0.00035 0.00042 0.00129
Cu3 0.00065 -0.00049 0.00028
Cu4 0.00270 0.00012 -0.00031
Zn1 -0.08116 -0.00033 -0.00126
Zn2 -0.00162 0.00374 0.00118
Zn3 0.02199 -0.00078 -0.00160
Zn4 -0.00145 0.01277 0.00175
Zn5 0.00152 -0.00026 0.00076
Zn6 -0.00011 0.00007 0.00142

Zn1 moved by -0.01500 0.00000 0.00001
Cl1 0.00404 0.00078 -0.00137
Cl2 0.00013 -0.00019 0.00051
Cl3 0.00128 0.00215 0.00006
Cl4 -0.00207 -0.00061 0.00171
Cl5 -0.00050 0.00020 -0.00156
Cl6 -0.01357 0.00437 -0.01491
Cl7 0.00052 -0.00053 -0.00061
Cl8 0.00193 -0.00267 0.00149
Cl9 0.00021 0.00114 -0.00165
Cl10 0.00050 -0.00094 0.00024
Cl11 0.00212 0.00246 -0.00016
Cl12 -0.00003 -0.00097 0.00037
Cl13 -0.01327 -0.00388 0.01430
Cl14 0.00001 -0.00120 0.00018
Cl15 0.00122 -0.00019 -0.00087
Cl16 0.00034 -0.00120 0.00064
Cl17 0.00037 -0.00020 -0.00164
Cl18 -0.01314 -0.00546 0.01740
Cl19 -0.00079 0.00018 -0.00216
Cl20 -0.00547 0.00035 0.00104
Cl21 -0.00040 0.00009 -0.00104
Cl22 -0.00045 -0.00181 0.00011
Cl23 -0.00623 0.00144 -0.00050
Cl24 -0.00009 -0.00112 0.00012
Cl25 -0.01293 0.00679 -0.01585
Cl26 0.00036 -0.00158 0.00131
Cl27 -0.00217 0.00125 -0.00064
Cl28 0.00097 0.00121 0.00127
Cl29 -0.00006 0.00021 -0.00090
Cl30 0.00454 0.00031 0.00279
Cl31 0.00081 0.00046 -0.00232
Cl32 0.00259 0.00231 0.00178
Cl33 0.00122 -0.00015 -0.00169
Cl34 -0.00073 -0.00085 0.00122
Cl35 0.00289 -0.00091 -0.00150
Cl36 0.00063 -0.00136 0.00138
Mn1 -0.00097 0.00101 0.00097
Mn2 0.00199 -0.01129 -0.00294
Mn3 0.00196 0.01041 0.00060
Mn4 -0.00012 -0.00096 0.00111
Ni1 -0.00400 -0.00005 -0.00075
Ni2 0.00042 -0.00067 -0.00014
Ni3 0.00167 0.01015 0.00037
Ni4 -0.00128 0.00057 0.00100
Cu1 -0.01582 0.00017 -0.00093
Cu2 0.00003 0.00106 0.00065
Cu3 0.00013 0.00068 0.00113
Cu4 -0.00392 -0.00122 -0.00006
Zn1 0.08300 -0.00020 -0.00051
Zn2 0.00021 0.00137 0.00287
Zn3 -0.02006 -0.00127 -0.00094
Zn4 0.00187 -0.01183 -0.00207
Zn5 0.00156 0.00041 0.00031
Zn6 -0.00150 0.00181 0.00077

Zn1 moved by -0.00478 0.01422 -0.00003
Cl1 0.00114 0.00176 -0.00083
Cl2 0.00035 -0.00046 0.00028
Cl3 0.00009 0.00125 -0.00062
Cl4 -0.00065 -0.00164 -0.00130
Cl5 -0.00071 -0.00001 -0.00262
Cl6 -0.00527 0.00593 -0.00281
Cl7 0.00053 -0.00052 -0.00137
Cl8 0.00262 -0.00066 0.00181
Cl9 -0.00066 -0.00100 -0.00331
Cl10 -0.00011 -0.00175 0.00062
Cl11 -0.00100 0.00148 -0.00071
Cl12 -0.00042 -0.00136 0.00066
Cl13 -0.00427 0.00356 0.00480
Cl14 -0.00018 -0.00135 0.00061
Cl15 0.00134 0.00061 -0.00090
Cl16 -0.00048 -0.00043 0.00079
Cl17 0.00016 -0.00046 -0.00128
Cl18 -0.00392 0.00288 0.00723
Cl19 -0.00029 -0.00011 -0.00163
Cl20 -0.00266 0.02817 -0.00839
Cl21 0.00107 -0.00163 -0.00192
Cl22 0.00132 -0.00358 -0.00077
Cl23 -0.00225 0.01888 -0.01099
Cl24 0.00018 -0.00156 0.00090
Cl25 -0.00539 0.00815 -0.00534
Cl26 0.00026 -0.00166 0.00025
Cl27 -0.00042 -0.00007 -0.00400
Cl28 -0.00017 0.00010 0.00038
Cl29 0.00024 -0.00022 -0.00120
Cl30 0.00120 0.00064 0.00241
Cl31 0.00052 0.00015 -0.00185
Cl32 -0.00146 0.00156 0.00136
Cl33 0.00081 -0.00087 -0.00090
Cl34 -0.00177 -0.00284 -0.00076
Cl35 0.00251 0.00132 -0.00106
Cl36 0.00065 -0.00140 0.00079
Mn1 -0.00140 0.00243 0.00231
Mn2 0.01183 -0.00237 0.00762
Mn3 -0.00911 0.00473 0.00892
Mn4 0.00091 0.00038 0.00176
Ni1 -0.00164 -0.00004 0.00056
Ni2 0.00142 0.00028 0.00059
Ni3 -0.00998 0.00495 0.00809
Ni4 -0.00184 0.00110 0.00101
Cu1 -0.00451 -0.00258 -0.00238
Cu2 -0.00040 0.00114 0.00081
Cu3 -0.00051 0.00103 0.00085
Cu4 -0.00160 -0.00038 0.00104
Zn1 0.02704 -0.06276 -0.01103
Zn2 0.00083 0.00206 0.00166
Zn3 -0.00573 -0.00413 -0.00253
Zn4 0.01258 -0.00251 0.00969
Zn5 0.00101 0.00221 0.00199
Zn6 -0.00184 0.00162 0.00070

Zn1 moved by 0.00478 -0.01422 0.00003
Cl1 -0.00157 0.00079 -0.00054
Cl2 -0.00015 0.00020 0.00084
Cl3 -0.00037 -0.00007 -0.00089
Cl4 0.00037 0.00072 0.00464
Cl5 -0.00006 0.00055 -0.00168
Cl6 0.00401 -0.00604 0.00510
Cl7 0.00007 0.00024 -0.00112
Cl8 -0.00226 -0.00049 0.00218
Cl9 0.00137 0.00239 -0.00067
Cl10 0.00013 -0.00002 0.00027
Cl11 0.00098 -0.00056 -0.00062
Cl12 0.00013 -0.00119 0.00076
Cl13 0.00238 -0.00208 -0.00626
Cl14 0.00014 -0.00131 0.00093
Cl15 -0.00070 0.00186 0.00052
Cl16 -0.00181 0.00035 0.00187
Cl17 0.00053 -0.00025 -0.00076
Cl18 0.00260 -0.00352 -0.00392
Cl19 -0.00022 0.00046 -0.00230
Cl20 0.00288 -0.02630 0.01112
Cl21 -0.00131 0.00281 0.00013
Cl22 -0.00125 0.00104 0.00135
Cl23 0.00154 -0.01849 0.00998
Cl24 0.00011 -0.00041 -0.00021
Cl25 0.00519 -0.00619 0.00469
Cl26 0.00038 -0.00123 0.00060
Cl27 0.00051 0.00166 0.00229
Cl28 0.00043 -0.00034 0.00083
Cl29 -0.00043 0.00091 -0.00059
Cl30 -0.00174 -0.00109 0.00145
Cl31 0.00061 -0.00008 -0.00185
Cl32 0.00062 -0.00166 0.00142
Cl33 0.00133 0.00072 -0.00203
Cl34 0.00113 0.00108 0.00281
Cl35 -0.00251 0.00135 -0.00032
Cl36 0.00011 -0.00068 0.00096
Mn1 0.00022 -0.00156 0.00047
Mn2 -0.01113 0.00090 -0.01045
Mn3 0.01181 -0.00580 -0.01144
Mn4 -0.00245 0.00050 0.00084
Ni1 0.00113 -0.00140 -0.00202
Ni2 -0.00208 0.00092 -0.00089
Ni3 0.00987 -0.00491 -0.01072
Ni4 0.00045 -0.00212 0.00024
Cu1 0.00617 0.00124 0.00062
Cu2 0.00078 0.00033 0.00113
Cu3 0.00130 -0.00084 0.00053
Cu4 0.00038 -0.00070 -0.00141
Zn1 -0.02510 0.06165 0.00905
Zn2 -0.00224 0.00305 0.00240
Zn3 0.00741 0.00210 -0.00001
Zn4 -0.01200 0.00335 -0.00993
Zn5 0.00208 -0.00205 -0.00090
Zn6 0.00023 0.00025 0.00149

Zn1 moved by -0.00432 -0.00625 0.01293
Cl1 0.00110 0.00076 -0.00043
Cl2 0.00004 0.00002 0.00026
Cl3 -0.00049 -0.00048 -0.00099
Cl4 -0.00092 -0.00181 0.00240
Cl5 -0.00051 0.00021 -0.00249
Cl6 0.00064 -0.00299 0.01142
Cl7 0.00007 0.00010 -0.00136
Cl8 0.00047 -0.00160 0.00330
Cl9 0.00071 0.00112 -0.00126
Cl10 0.00032 -0.00084 0.00030
Cl11 0.00070 0.00009 0.00059
Cl12 0.00021 -0.00105 0.00005
Cl13 -0.00906 -0.00520 0.01775
Cl14 0.00038 -0.00116 -0.00014
Cl15 0.00082 -0.00015 -0.00048
Cl16 0.00013 -0.00153 0.00085
Cl17 0.00060 -0.00029 -0.00196
Cl18 -0.01149 -0.00730 0.02503
Cl19 -0.00059 0.00055 -0.00311
Cl20 -0.00074 -0.01224 0.00906
Cl21 -0.00077 0.00087 -0.00036
Cl22 -0.00069 -0.00103 0.00081
Cl23 -0.00215 -0.00796 0.00829
Cl24 0.00013 -0.00036 -0.00074
Cl25 0.00370 -0.00351 0.01345
Cl26 0.00026 -0.00127 -0.00005
Cl27 -0.00052 -0.00061 0.00022
Cl28 0.00012 -0.00068 0.00054
Cl29 -0.00024 0.00036 -0.00132
Cl30 0.00142 -0.00040 0.00288
Cl31 0.00099 0.00055 -0.00286
Cl32 0.00048 -0.00044 0.00369
Cl33 0.00114 0.00003 -0.00178
Cl34 0.00008 -0.00031 0.00196
Cl35 0.00077 -0.00014 0.00099
Cl36 0.00002 -0.00089 0.00060
Mn1 -0.00009 0.00065 0.00147
Mn2 -0.00297 0.00289 -0.00644
Mn3 0.00490 0.01035 -0.00525
Mn4 -0.00133 0.00022 0.00173
Ni1 -0.00125 0.00044 -0.00185
Ni2 -0.00076 0.00101 0.00015
Ni3 0.00395 0.00922 -0.00493
Ni4 -0.00077 -0.00050 0.00108
Cu1 -0.00381 -0.00106 -0.01299
Cu2 0.00091 0.00075 0.00229
Cu3 0.00041 0.00005 0.00131
Cu4 -0.00157 -0.00005 -0.00120
Zn1 0.02407 0.01773 -0.04724
Zn2 -0.00172 0.00176 0.00446
Zn3 -0.00589 -0.00099 -0.01534
Zn4 -0.00302 0.00573 -0.00563
Zn5 0.00215 0.00064 0.00050
Zn6 -0.00036 0.00076 0.00277

Zn1 moved by 0.00432 0.00625 -0.01293
Cl1 -0.00151 0.00179 -0.00093
Cl2 0.00016 -0.00029 0.00086
Cl3 0.00021 0.00167 -0.00052
Cl4 0.00065 0.00089 0.00090
Cl5 -0.00026 0.00033 -0.00180
Cl6 -0.00214 0.00292 -0.00921
Cl7 0.00053 -0.00038 -0.00114
Cl8 -0.00013 0.00041 0.00072
Cl9 -0.00001 0.00025 -0.00274
Cl10 -0.00031 -0.00094 0.00060
Cl11 -0.00073 0.00085 -0.00191
Cl12 -0.00049 -0.00149 0.00137
Cl13 0.00601 0.00686 -0.01826
Cl14 -0.00042 -0.00151 0.00167
Cl15 -0.00017 0.00261 0.00011
Cl16 -0.00242 0.00146 0.00182
Cl17 0.00009 -0.00041 -0.00007
Cl18 0.01176 0.00647 -0.02314
Cl19 0.00008 -0.00021 -0.00081
Cl20 0.00086 0.01150 -0.00618
Cl21 0.00054 0.00031 -0.00145
Cl22 0.00076 -0.00151 -0.00022
Cl23 0.00154 0.01041 -0.00950
Cl24 0.00016 -0.00160 0.00144
Cl25 -0.00360 0.00543 -0.01400
Cl26 0.00037 -0.00164 0.00090
Cl27 0.00060 0.00219 -0.00189
Cl28 0.00013 0.00044 0.00066
Cl29 0.00004 0.00033 -0.00046
Cl30 -0.00197 -0.00005 0.00097
Cl31 0.00014 -0.00049 -0.00084
Cl32 -0.00131 0.00031 -0.00092
Cl33 0.00100 -0.00017 -0.00116
Cl34 -0.00071 -0.00144 0.00011
Cl35 -0.00076 0.00285 -0.00239
Cl36 0.00074 -0.00119 0.00115
Mn1 -0.00108 0.00023 0.00133
Mn2 0.00379 -0.00436 0.00370
Mn3 -0.00233 -0.01145 0.00288
Mn4 -0.00021 0.00066 0.00089
Ni1 0.00075 -0.00186 0.00039
Ni2 0.00009 0.00019 -0.00046
Ni3 -0.00392 -0.00917 0.00216
Ni4 -0.00061 -0.00052 0.00015
Cu1 0.00542 -0.00024 0.01117
Cu2 -0.00054 0.00072 -0.00036
Cu3 0.00037 0.00015 0.00010
Cu4 0.00035 -0.00104 0.00084
Zn1 -0.02262 -0.01826 0.04575
Zn2 0.00032 0.00336 -0.00041
Zn3 0.00764 -0.00107 0.01287
Zn4 0.00346 -0.00490 0.00529
Zn5 0.00094 -0.00048 0.00058
Zn6 -0.00124 0.00111 -0.00057

Zn2 moved by 0.01500 0.00000 -0.00001
Cl1 -0.00025 0.00163 -0.00115
Cl2 -0.00087 0.00199 0.00121
Cl3 0.00021 0.00001 -0.00108
Cl4 -0.00053 -0.00049 0.00191
Cl5 -0.00247 -0.00185 -0.00270
Cl6 -0.00090 -0.00031 0.00172
Cl7 -0.00441 0.00051 -0.00053
Cl8 0.00015 -0.00047 0.00214
Cl9 -0.00090 -0.00064 -0.00270
Cl10 0.00197 -0.00071 0.00048
Cl11 -0.00005 0.00048 -0.00121
Cl12 0.01009 -0.00584 0.01480
Cl13 -0.00075 0.00078 -0.00050
Cl14 0.00560 -0.00196 0.00062
Cl15 0.00067 0.00184 -0.00003
Cl16 -0.00091 0.00013 0.00125
Cl17 0.00526 -0.00032 -0.00073
Cl18 -0.00017 -0.00027 0.00179
Cl19 0.01945 0.00404 -0.02351
Cl20 0.00015 -0.00072 0.00183
Cl21 -0.00105 0.00202 -0.00005
Cl22 -0.00120 -0.00004 0.00112
Cl23 -0.00024 0.00116 0.00035
Cl24 0.00940 0.00416 -0.01236
Cl25 -0.00018 0.00057 0.00000
Cl26 -0.00252 -0.00396 -0.00004
Cl27 -0.00063 0.00069 -0.00064
Cl28 0.00038 -0.00054 0.00033
Cl29 -0.00318 0.00256 -0.00004
Cl30 -0.00079 -0.00004 0.00120
Cl31 0.01487 -0.00501 0.01517
Cl32 -0.00029 -0.00005 0.00067
Cl33 0.00307 -0.00020 -0.00166
Cl34 -0.00112 -0.00243 0.00021
Cl35 0.00001 0.00152 -0.00072
Cl36 -0.00448 -0.00161 -0.00011
Mn1 0.00337 -0.00027 0.00156
Mn2 -0.00032 0.00057 -0.00150
Mn3 0.00180 -0.00152 -0.00163
Mn4 -0.00289 0.01168 0.00300
Ni1 -0.00007 -0.00120 -0.00053
Ni2 -0.00246 0.01061 0.00156
Ni3 0.00038 -0.00093 -0.00177
Ni4 -0.00153 -0.01114 -0.00138
Cu1 0.00142 -0.00105 -0.00064
Cu2 0.01741 0.00049 0.00156
Cu3 -0.00112 -0.00823 -0.00077
Cu4 -0.00040 -0.00094 0.00020
Zn1 0.00003 0.00102 -0.00177
Zn2 -0.08618 0.00175 0.00510
Zn3 0.00121 -0.00185 -0.00079
Zn4 -0.00042 0.00215 0.00003
Zn5 0.00609 0.00101 0.00042
Zn6 0.02028 0.00120 0.00030

Zn2 moved by -0.01500 0.00000 0.00001
Cl1 -0.00018 0.00091 -0.00020
Cl2 0.00106 -0.00227 -0.00010
Cl3 -0.00050 0.00116 -0.00044
Cl4 0.00024 -0.00044 0.00139
Cl5 0.00171 0.00240 -0.00159
Cl6 -0.00044 0.00030 0.00049
Cl7 0.00499 -0.00079 -0.00197
Cl8 0.00018 -0.00070 0.00186
Cl9 0.00160 0.00202 -0.00130
Cl10 -0.00196 -0.00107 0.00041
Cl11 0.00002 0.00045 -0.00012
Cl12 -0.01122 0.00327 -0.01448
Cl13 -0.00113 0.00075 -0.00098
Cl14 -0.00562 -0.00088 0.00096
Cl15 -0.00002 0.00062 -0.00034
Cl16 -0.00138 -0.00020 0.00142
Cl17 -0.00458 -0.00014 -0.00133
Cl18 -0.00112 -0.00042 0.00149
Cl19 -0.02143 -0.00372 0.02121
Cl20 0.00002 -0.00030 0.00089
Cl21 0.00081 -0.00084 -0.00175
Cl22 0.00127 -0.00250 -0.00053
Cl23 -0.00040 0.00160 -0.00145
Cl24 -0.00825 -0.00613 0.01202
Cl25 0.00003 0.00127 -0.00060
Cl26 0.00315 0.00105 0.00088
Cl27 0.00073 0.00090 -0.00104
Cl28 -0.00012 0.00031 0.00088
Cl29 0.00298 -0.00186 -0.00173
Cl30 0.00026 -0.00040 0.00266
Cl31 -0.01257 0.00513 -0.01755
Cl32 -0.00054 -0.00009 0.00210
Cl33 -0.00092 0.00005 -0.00127
Cl34 0.00049 0.00068 0.00186
Cl35 0.00001 0.00117 -0.00066
Cl36 0.00522 -0.00047 0.00186
Mn1 -0.00454 0.00115 0.00124
Mn2 0.00112 -0.00207 -0.00127
Mn3 0.00079 0.00046 -0.00079
Mn4 0.00130 -0.01076 -0.00039
Ni1 -0.00043 -0.00022 -0.00093
Ni2 0.00185 -0.00945 -0.00186
Ni3 -0.00039 0.00095 -0.00097
Ni4 0.00010 0.01007 0.00262
Cu1 0.00020 -0.00026 -0.00113
Cu2 -0.01722 0.00098 0.00039
Cu3 0.00195 0.00845 0.00216
Cu4 -0.00082 -0.00016 -0.00057
Zn1 0.00186 -0.00160 -0.00007
Zn2 0.08508 0.00328 -0.00189
Zn3 0.00052 -0.00021 -0.00174
Zn4 0.00090 -0.00127 -0.00033
Zn5 -0.00301 -0.00087 0.00064
Zn6 -0.02169 0.00068 0.00189

Zn2 moved by -0.00478 0.01422 -0.00003
Cl1 -0.00004 0.00075 -0.00083
Cl2 0.00283 -0.00013 0.00087
Cl3 -0.00138 -0.00093 -0.00219
Cl4 -0.00029 -0.00157 0.00199
Cl5 -0.00155 0.00151 -0.00208
Cl6 -0.00081 0.00004 0.00097
Cl7 0.00166 0.00050 -0.00134
Cl8 0.00048 -0.00099 0.00152
Cl9 0.00008 0.00094 -0.00226
Cl10 -0.00048 -0.00181 -0.00213
Cl11 -0.00021 0.00026 -0.00095
Cl12 -0.00409 0.00432 -0.00320
Cl13 -0.00084 0.00033 -0.00054
Cl14 -0.00084 0.01527 -0.00993
Cl15 0.00157 -0.00094 -0.00153
Cl16 -0.00030 -0.00215 0.00073
Cl17 -0.00178 0.02472 -0.00894
Cl18 -0.00068 -0.00074 0.00216
Cl19 -0.00621 0.00262 0.00534
Cl20 -0.00003 -0.00055 0.00116
Cl21 0.00066 -0.00019 -0.00125
Cl22 0.00113 -0.00169 -0.00038
Cl23 -0.00049 0.00127 -0.00091
Cl24 -0.00207 0.00223 0.00466
Cl25 -0.00026 0.00081 -0.00028
Cl26 -0.00045 0.00017 0.00071
Cl27 -0.00007 -0.00006 -0.00071
Cl28 -0.00075 -0.00167 -0.00056
Cl29 0.00238 0.00050 -0.00111
Cl30 -0.00001 -0.00049 0.00191
Cl31 -0.00410 0.00629 -0.00607
Cl32 -0.00052 -0.00031 0.00103
Cl33 -0.00029 -0.00083 -0.00418
Cl34 -0.00092 -0.00042 0.00072
Cl35 0.00032 0.00079 -0.00097
Cl36 0.00193 0.00002 0.00134
Mn1 -0.00269 0.00115 0.00250
Mn2 0.00193 -0.00080 -0.00089
Mn3 0.00018 0.00143 -0.00126
Mn4 0.01007 -0.00149 0.00930
Ni1 -0.00074 0.00126 0.00051
Ni2 0.01066 -0.00141 0.00822
Ni3 -0.00106 0.00128 -0.00075
Ni4 -0.01077 0.00398 0.01026
Cu1 0.00017 -0.00017 -0.00099
Cu2 -0.00515 -0.00182 -0.00035
Cu3 -0.00830 0.00442 0.00972
Cu4 -0.00100 0.00095 0.00064
Zn1 0.00236 -0.00083 -0.00121
Zn2 0.02583 -0.05377 -0.00927
Zn3 -0.00002 -0.00027 -0.00161
Zn4 0.00192 0.00031 0.00069
Zn5 0.00023 0.00016 0.00181
Zn6 -0.00724 -0.00225 -0.00006

Zn2 moved by 0.00478 -0.01422 0.00003
Cl1 -0.00038 0.00179 -0.00052
Cl2 -0.00261 -0.00011 0.00025
Cl3 0.00110 0.00211 0.00069
Cl4 0.00001 0.00065 0.00131
Cl5 0.00079 -0.00100 -0.00222
Cl6 -0.00053 -0.00005 0.00125
Cl7 -0.00106 -0.00077 -0.00115
Cl8 -0.00015 -0.00018 0.00249
Cl9 0.00062 0.00044 -0.00173
Cl10 0.00050 0.00002 0.00305
Cl11 0.00018 0.00068 -0.00039
Cl12 0.00386 -0.00695 0.00468
Cl13 -0.00104 0.00120 -0.00092
Cl14 0.00082 -0.01578 0.01136
Cl15 -0.00093 0.00340 0.00117
Cl16 -0.00199 0.00207 0.00192
Cl17 0.00241 -0.02825 0.00681
Cl18 -0.00061 0.00004 0.00111
Cl19 0.00576 -0.00237 -0.00933
Cl20 0.00020 -0.00047 0.00157
Cl21 -0.00091 0.00138 -0.00055
Cl22 -0.00106 -0.00086 0.00097
Cl23 -0.00015 0.00150 -0.00019
Cl24 0.00237 -0.00417 -0.00394
Cl25 0.00011 0.00103 -0.00032
Cl26 0.00108 -0.00304 0.00015
Cl27 0.00016 0.00164 -0.00097
Cl28 0.00099 0.00142 0.00176
Cl29 -0.00259 0.00015 -0.00067
Cl30 -0.00051 0.00004 0.00196
Cl31 0.00515 -0.00611 0.00229
Cl32 -0.00031 0.00018 0.00175
Cl33 0.00243 0.00070 0.00121
Cl34 0.00029 -0.00134 0.00135
Cl35 -0.00030 0.00191 -0.00042
Cl36 -0.00118 -0.00211 0.00041
Mn1 0.00151 -0.00029 0.00030
Mn2 -0.00113 -0.00070 -0.00186
Mn3 0.00240 -0.00250 -0.00113
Mn4 -0.01152 0.00232 -0.00661
Ni1 0.00023 -0.00268 -0.00198
Ni2 -0.01141 0.00265 -0.00859
Ni3 0.00106 -0.00125 -0.00201
Ni4 0.00950 -0.00500 -0.00913
Cu1 0.00144 -0.00114 -0.00078
Cu2 0.00558 0.00327 0.00229
Cu3 0.00898 -0.00421 -0.00821
Cu4 -0.00021 -0.00203 -0.00098
Zn1 -0.00047 0.00025 -0.00062
Zn2 -0.02722 0.05956 0.01353
Zn3 0.00176 -0.00178 -0.00092
Zn4 -0.00145 0.00057 -0.00101
Zn5 0.00286 0.00002 -0.00074
Zn6 0.00557 0.00414 0.00225

Zn2 moved by -0.00432 -0.00625 0.01293
Cl1 -0.00034 0.00136 -0.00085
Cl2 -0.00026 -0.00140 0.00118
Cl3 0.00022 0.00087 -0.00009
Cl4 0.00010 -0.00028 0.00149
Cl5 0.00025 -0.00010 -0.00063
Cl6 -0.00031 0.00030 0.00034
Cl7 0.00185 -0.00106 -0.00102
Cl8 0.00007 -0.00059 0.00158
Cl9 0.00030 -0.00014 -0.00216
Cl10 -0.00076 -0.00214 0.00119
Cl11 -0.00004 0.00060 -0.00095
Cl12 0.00086 -0.00455 0.01142
Cl13 -0.00119 0.00118 -0.00157
Cl14 -0.00228 -0.00886 0.00946
Cl15 -0.00037 0.00132 0.00033
Cl16 -0.00171 0.00071 0.00184
Cl17 -0.00081 -0.01123 0.00517
Cl18 -0.00069 0.00036 0.00035
Cl19 -0.01744 -0.00480 0.02484
Cl20 0.00023 -0.00056 0.00049
Cl21 0.00051 -0.00073 -0.00154
Cl22 0.00088 -0.00281 -0.00009
Cl23 -0.00010 0.00178 -0.00171
Cl24 -0.00627 -0.00796 0.01919
Cl25 0.00019 0.00136 -0.00117
Cl26 0.00114 -0.00165 0.00254
Cl27 0.00037 0.00088 -0.00094
Cl28 0.00038 0.00021 0.00123
Cl29 0.00088 -0.00101 0.00086
Cl30 -0.00049 -0.00003 0.00165
Cl31 0.00393 -0.00366 0.01085
Cl32 -0.00053 -0.00011 0.00095
Cl33 0.00129 -0.00127 -0.00049
Cl34 -0.00035 -0.00167 0.00106
Cl35 -0.00013 0.00160 -0.00100
Cl36 0.00212 -0.00113 0.00203
Mn1 -0.00136 0.00177 0.00030
Mn2 0.00016 -0.00080 -0.00081
Mn3 0.00128 -0.00105 -0.00059
Mn4 -0.00349 0.00487 -0.00315
Ni1 0.00012 -0.00020 -0.00068
Ni2 -0.00294 0.00453 -0.00438
Ni3 0.00002 0.00035 -0.00093
Ni4 0.00258 0.01012 -0.00266
Cu1 0.00114 -0.00056 0.00042
Cu2 -0.00470 0.00119 -0.01198
Cu3 0.00406 0.00769 -0.00312
Cu4 -0.00030 -0.00048 -0.00025
Zn1 -0.00001 -0.00118 0.00149
Zn2 0.02755 0.01824 -0.04689
Zn3 0.00157 -0.00118 0.00042
Zn4 -0.00017 0.00054 0.00031
Zn5 0.00022 0.00053 -0.00065
Zn6 -0.00726 0.00085 -0.01273

Zn2 moved by 0.00432 0.00625 -0.01293
Cl1 -0.00009 0.00118 -0.00051
Cl2 0.00046 0.00111 -0.00005
Cl3 -0.00051 0.00030 -0.00142
Cl4 -0.00038 -0.00064 0.00182
Cl5 -0.00101 0.00065 -0.00365
Cl6 -0.00102 -0.00031 0.00187
Cl7 -0.00124 0.00078 -0.00147
Cl8 0.00027 -0.00058 0.00243
Cl9 0.00040 0.00153 -0.00183
Cl10 0.00078 0.00037 -0.00030
Cl11 0.00001 0.00034 -0.00038
Cl12 -0.00136 0.00195 -0.01006
Cl13 -0.00068 0.00034 0.00011
Cl14 0.00223 0.00644 -0.00784
Cl15 0.00101 0.00115 -0.00071
Cl16 -0.00058 -0.00078 0.00083
Cl17 0.00154 0.01033 -0.00735
Cl18 -0.00060 -0.00104 0.00292
Cl19 0.01514 0.00530 -0.02741
Cl20 -0.00006 -0.00047 0.00223
Cl21 -0.00076 0.00191 -0.00026
Cl22 -0.00082 0.00028 0.00068
Cl23 -0.00055 0.00099 0.00061
Cl24 0.00783 0.00590 -0.01966
Cl25 -0.00034 0.00048 0.00057
Cl26 -0.00051 -0.00126 -0.00171
Cl27 -0.00028 0.00070 -0.00074
Cl28 -0.00012 -0.00044 -0.00002
Cl29 -0.00108 0.00171 -0.00265
Cl30 -0.00003 -0.00042 0.00221
Cl31 -0.00260 0.00380 -0.01454
Cl32 -0.00031 -0.00002 0.00182
Cl33 0.00084 0.00113 -0.00245
Cl34 -0.00029 -0.00009 0.00100
Cl35 0.00015 0.00110 -0.00038
Cl36 -0.00139 -0.00095 -0.00030
Mn1 0.00019 -0.00089 0.00250
Mn2 0.00063 -0.00071 -0.00195
Mn3 0.00132 -0.00003 -0.00182
Mn4 0.00192 -0.00404 0.00574
Ni1 -0.00063 -0.00122 -0.00078
Ni2 0.00230 -0.00330 0.00409
Ni3 -0.00003 -0.00033 -0.00181
Ni4 -0.00398 -0.01119 0.00393
Cu1 0.00047 -0.00075 -0.00219
Cu2 0.00508 0.00028 0.01386
Cu3 -0.00327 -0.00749 0.00450
Cu4 -0.00092 -0.00061 -0.00012
Zn1 0.00190 0.00061 -0.00332
Zn2 -0.02844 -0.01324 0.05084
Zn3 0.00018 -0.00087 -0.00295
Zn4 0.00065 0.00035 -0.00061
Zn5 0.00287 -0.00037 0.00173
Zn6 0.00567 0.00102 0.01499

Zn3 moved by 0.01500 0.00000 -0.00001
Cl1 0.01064 -0.00333 0.01431
Cl2 0.00005 -0.00012 0.00002
Cl3 0.00190 0.00100 -0.00067
Cl4 -0.00139 -0.00180 0.00095
Cl5 -0.00040 0.00039 -0.00202
Cl6 -0.00538 0.00065 0.00182
Cl7 0.00006 -0.00046 -0.00064
Cl8 -0.00171 -0.00272 0.00147
Cl9 -0.00003 0.00068 -0.00175
Cl10 0.00036 -0.00141 0.00017
Cl11 -0.00100 0.00259 0.00001
Cl12 -0.00019 -0.00094 0.00021
Cl13 -0.00557 0.00030 -0.00166
Cl14 -0.00002 -0.00117 0.00073
Cl15 -0.00052 -0.00018 -0.00085
Cl16 0.00084 -0.00017 0.00114
Cl17 0.00040 -0.00028 -0.00167
Cl18 0.01192 -0.00549 0.01685
Cl19 -0.00079 0.00037 -0.00270
Cl20 -0.00299 0.00183 0.00202
Cl21 0.00013 0.00017 -0.00119
Cl22 -0.00047 -0.00134 0.00041
Cl23 -0.00316 -0.00111 -0.00104
Cl24 0.00005 -0.00140 0.00063
Cl25 0.00913 0.00687 -0.01260
Cl26 0.00040 -0.00167 0.00131
Cl27 -0.00153 0.00232 0.00011
Cl28 -0.00078 0.00131 0.00143
Cl29 -0.00008 0.00021 -0.00040
Cl30 0.02120 0.00355 -0.02158
Cl31 0.00103 0.00012 -0.00172
Cl32 0.00500 0.00043 0.00148
Cl33 0.00131 0.00010 -0.00155
Cl34 0.00013 -0.00078 0.00104
Cl35 0.00556 0.00101 -0.00082
Cl36 0.00062 -0.00110 0.00109
Mn1 -0.00130 0.00177 0.00130
Mn2 0.00437 -0.00146 -0.00122
Mn3 -0.00074 0.01066 0.00050
Mn4 -0.00027 -0.00055 0.00090
Ni1 -0.00228 0.00927 0.00092
Ni2 -0.00005 0.00014 0.00014
Ni3 0.00384 0.00085 -0.00144
Ni4 -0.00138 0.00094 0.00079
Cu1 0.01826 -0.00063 -0.00030
Cu2 0.00081 0.00036 0.00123
Cu3 0.00060 -0.00029 0.00109
Cu4 -0.00218 -0.00894 -0.00165
Zn1 0.02186 -0.00015 -0.00166
Zn2 -0.00036 0.00174 0.00255
Zn3 -0.08539 -0.00195 0.00443
Zn4 -0.00067 -0.01147 -0.00233
Zn5 0.00187 -0.00096 0.00015
Zn6 -0.00173 0.00224 0.00027

Zn3 moved by -0.01500 0.00000 0.00001
Cl1 -0.01024 0.00591 -0.01458
Cl2 0.00014 -0.00014 0.00110
Cl3 -0.00218 0.00017 -0.00084
Cl4 0.00111 0.00087 0.00236
Cl5 -0.00037 0.00015 -0.00228
Cl6 0.00406 -0.00066 0.00040
Cl7 0.00053 0.00018 -0.00185
Cl8 0.00204 0.00154 0.00252
Cl9 0.00074 0.00070 -0.00225
Cl10 -0.00034 -0.00037 0.00073
Cl11 0.00097 -0.00164 -0.00133
Cl12 -0.00009 -0.00161 0.00120
Cl13 0.00371 0.00123 0.00018
Cl14 -0.00002 -0.00150 0.00080
Cl15 0.00116 0.00264 0.00048
Cl16 -0.00314 0.00010 0.00152
Cl17 0.00028 -0.00043 -0.00036
Cl18 -0.01435 0.00475 -0.01486
Cl19 0.00027 -0.00003 -0.00123
Cl20 0.00316 -0.00287 0.00069
Cl21 -0.00037 0.00100 -0.00062
Cl22 0.00054 -0.00121 0.00018
Cl23 0.00252 0.00389 -0.00005
Cl24 0.00024 -0.00057 0.00007
Cl25 -0.01018 -0.00506 0.01310
Cl26 0.00024 -0.00123 -0.00047
Cl27 0.00162 -0.00074 -0.00179
Cl28 0.00104 -0.00155 -0.00023
Cl29 -0.00012 0.00047 -0.00138
Cl30 -0.02025 -0.00398 0.02379
Cl31 0.00010 -0.00005 -0.00198
Cl32 -0.00584 -0.00082 0.00133
Cl33 0.00084 -0.00024 -0.00140
Cl34 -0.00076 -0.00098 0.00104
Cl35 -0.00556 0.00185 -0.00060
Cl36 0.00014 -0.00097 0.00066
Mn1 0.00013 -0.00089 0.00150
Mn2 -0.00358 -0.00005 -0.00155
Mn3 0.00338 -0.01177 -0.00290
Mn4 -0.00128 0.00142 0.00173
Ni1 0.00173 -0.01064 -0.00239
Ni2 -0.00062 0.00106 -0.00046
Ni3 -0.00384 -0.00082 -0.00129
Ni4 0.00000 -0.00196 0.00045
Cu1 -0.01645 -0.00068 -0.00147
Cu2 -0.00043 0.00111 0.00070
Cu3 0.00019 0.00049 0.00032
Cu4 0.00092 0.00781 0.00130
Zn1 -0.02018 -0.00043 -0.00017
Zn2 -0.00105 0.00338 0.00150
Zn3 0.08685 -0.00002 -0.00620
Zn4 0.00120 0.01242 0.00202
Zn5 0.00122 0.00112 0.00092
Zn6 0.00012 -0.00037 0.00192

Zn3 moved by -0.00478 0.01422 -0.00003
Cl1 -0.00414 0.00698 -0.00453
Cl2 -0.00009 -0.00034 0.00028
Cl3 -0.00073 -0.00042 -0.00384
Cl4 -0.00041 -0.00021 0.00139
Cl5 -0.00008 -0.00013 -0.00271
Cl6 0.00070 0.00061 0.00100
Cl7 0.00017 -0.00009 -0.00137
Cl8 -0.00105 0.00072 0.00211
Cl9 0.00019 -0.00045 -0.00162
Cl10 -0.00114 -0.00234 -0.00093
Cl11 0.00270 0.00044 -0.00035
Cl12 0.00002 -0.00179 0.00056
Cl13 0.00050 0.00165 -0.00034
Cl14 0.00029 -0.00191 0.00050
Cl15 -0.00021 0.00166 -0.00056
Cl16 -0.00251 -0.00082 -0.00135
Cl17 0.00021 -0.00060 -0.00130
Cl18 -0.00511 0.00589 -0.00241
Cl19 0.00000 -0.00009 -0.00199
Cl20 0.00287 -0.00036 0.00106
Cl21 -0.00100 -0.00095 -0.00207
Cl22 0.00002 -0.00196 0.00043
Cl23 -0.00105 0.00300 -0.00025
Cl24 -0.00002 -0.00104 0.00040
Cl25 -0.00190 0.00454 0.00354
Cl26 0.00016 -0.00158 0.00009
Cl27 0.00058 0.00049 -0.00121
Cl28 0.00095 -0.00091 0.00023
Cl29 -0.00035 0.00032 -0.00110
Cl30 -0.00631 0.00227 0.00938
Cl31 0.00054 -0.00036 -0.00130
Cl32 -0.00173 0.02727 -0.00721
Cl33 0.00192 -0.00216 -0.00203
Cl34 0.00124 -0.00342 -0.00056
Cl35 -0.00093 0.01568 -0.01115
Cl36 0.00048 -0.00150 0.00106
Mn1 0.00096 0.00038 0.00185
Mn2 -0.00174 0.00000 -0.00029
Mn3 0.01207 -0.00246 0.00669
Mn4 -0.00188 0.00243 0.00119
Ni1 0.01074 -0.00274 0.00771
Ni2 -0.00083 0.00257 0.00106
Ni3 -0.00095 0.00000 -0.00006
Ni4 0.00086 -0.00072 0.00137
Cu1 -0.00449 -0.00330 -0.00221
Cu2 -0.00044 0.00123 0.00087
Cu3 -0.00001 0.00159 0.00149
Cu4 -0.00920 0.00377 0.00871
Zn1 -0.00550 -0.00338 -0.00199
Zn2 -0.00159 0.00331 0.00166
Zn3 0.02735 -0.05772 -0.01298
Zn4 -0.01112 0.00524 0.01100
Zn5 0.00038 0.00131 0.00126
Zn6 0.00062 0.00040 0.00079

Zn3 moved by 0.00478 -0.01422 0.00003
Cl1 0.00366 -0.00435 0.00310
Cl2 0.00029 0.00008 0.00084
Cl3 0.00045 0.00160 0.00230
Cl4 0.00013 -0.00072 0.00192
Cl5 -0.00068 0.00066 -0.00159
Cl6 -0.00203 -0.00064 0.00121
Cl7 0.00043 -0.00018 -0.00112
Cl8 0.00137 -0.00187 0.00189
Cl9 0.00051 0.00182 -0.00237
Cl10 0.00114 0.00055 0.00182
Cl11 -0.00276 0.00048 -0.00098
Cl12 -0.00031 -0.00076 0.00086
Cl13 -0.00237 -0.00010 -0.00113
Cl14 -0.00033 -0.00076 0.00104
Cl15 0.00085 0.00080 0.00018
Cl16 0.00022 0.00075 0.00405
Cl17 0.00048 -0.00011 -0.00074
Cl18 0.00389 -0.00669 0.00577
Cl19 -0.00051 0.00044 -0.00195
Cl20 -0.00269 -0.00063 0.00166
Cl21 0.00077 0.00214 0.00028
Cl22 0.00005 -0.00058 0.00016
Cl23 0.00041 -0.00026 -0.00086
Cl24 0.00031 -0.00094 0.00031
Cl25 0.00177 -0.00272 -0.00418
Cl26 0.00048 -0.00133 0.00076
Cl27 -0.00049 0.00111 -0.00047
Cl28 -0.00069 0.00066 0.00096
Cl29 0.00016 0.00037 -0.00068
Cl30 0.00572 -0.00262 -0.00547
Cl31 0.00059 0.00043 -0.00238
Cl32 0.00098 -0.02461 0.01006
Cl33 0.00023 0.00202 -0.00089
Cl34 -0.00186 0.00166 0.00261
Cl35 0.00093 -0.01512 0.00986
Cl36 0.00028 -0.00058 0.00068
Mn1 -0.00213 0.00051 0.00093
Mn2 0.00255 -0.00149 -0.00248
Mn3 -0.00957 0.00144 -0.00917
Mn4 0.00035 -0.00155 0.00141
Ni1 -0.01116 0.00128 -0.00911
Ni2 0.00017 -0.00136 -0.00136
Ni3 0.00095 0.00000 -0.00268
Ni4 -0.00224 -0.00030 -0.00012
Cu1 0.00605 0.00201 0.00045
Cu2 0.00083 0.00025 0.00107
Cu3 0.00079 -0.00141 -0.00010
Cu4 0.00809 -0.00490 -0.00919
Zn1 0.00745 0.00279 0.00015
Zn2 0.00018 0.00180 0.00239
Zn3 -0.02564 0.05497 0.01026
Zn4 0.01147 -0.00436 -0.01118
Zn5 0.00269 -0.00117 -0.00017
Zn6 -0.00223 0.00148 0.00140

Zn3 moved by -0.00432 -0.00625 0.01293
Cl1 0.00083 -0.00201 0.01004
Cl2 0.00008 0.00001 0.00029
Cl3 -0.00094 -0.00094 0.00012
Cl4 -0.00019 -0.00130 0.00150
Cl5 -0.00051 0.00024 -0.00256
Cl6 0.00093 -0.00099 0.00131
Cl7 0.00065 0.00018 -0.00201
Cl8 0.00073 -0.00098 0.00346
Cl9 0.00059 0.00087 -0.00216
Cl10 0.00034 -0.00064 0.00108
Cl11 -0.00037 -0.00079 -0.00008
Cl12 -0.00025 -0.00116 0.00057
Cl13 0.00066 0.00065 0.00030
Cl14 -0.00015 -0.00108 0.00045
Cl15 0.00033 0.00052 -0.00016
Cl16 -0.00092 -0.00122 0.00230
Cl17 0.00025 -0.00040 -0.00143
Cl18 0.00225 -0.00412 0.01418
Cl19 -0.00050 0.00037 -0.00225
Cl20 0.00110 -0.00208 0.00337
Cl21 0.00013 0.00092 -0.00026
Cl22 0.00029 -0.00127 0.00019
Cl23 0.00053 0.00127 0.00162
Cl24 0.00040 -0.00063 -0.00048
Cl25 -0.00886 -0.00720 0.02086
Cl26 0.00053 -0.00106 -0.00073
Cl27 0.00143 -0.00118 -0.00163
Cl28 0.00073 -0.00144 -0.00002
Cl29 0.00017 0.00026 -0.00175
Cl30 -0.01597 -0.00511 0.02776
Cl31 0.00053 0.00071 -0.00312
Cl32 -0.00235 -0.01134 0.00847
Cl33 0.00051 0.00065 -0.00099
Cl34 -0.00120 -0.00007 0.00187
Cl35 -0.00212 -0.00652 0.00774
Cl36 0.00009 -0.00049 -0.00001
Mn1 -0.00082 0.00039 0.00195
Mn2 -0.00040 0.00058 -0.00249
Mn3 -0.00138 0.00392 -0.00568
Mn4 -0.00080 -0.00007 0.00194
Ni1 -0.00296 0.00317 -0.00499
Ni2 -0.00009 0.00109 -0.00022
Ni3 -0.00115 0.00056 -0.00241
Ni4 -0.00106 -0.00038 0.00093
Cu1 -0.00410 -0.00024 -0.01380
Cu2 0.00055 0.00081 0.00226
Cu3 0.00070 0.00016 0.00064
Cu4 0.00305 0.00705 -0.00395
Zn1 -0.00552 -0.00027 -0.01497
Zn2 -0.00006 0.00240 0.00370
Zn3 0.03043 0.01504 -0.05106
Zn4 0.00384 0.01254 -0.00424
Zn5 0.00168 0.00059 0.00105
Zn6 -0.00172 0.00005 0.00349

Zn3 moved by 0.00432 0.00625 -0.01293
Cl1 -0.00105 0.00461 -0.01135
Cl2 0.00011 -0.00027 0.00083
Cl3 0.00064 0.00211 -0.00164
Cl4 -0.00009 0.00037 0.00180
Cl5 -0.00026 0.00030 -0.00173
Cl6 -0.00228 0.00097 0.00090
Cl7 -0.00005 -0.00046 -0.00048
Cl8 -0.00040 -0.00020 0.00053
Cl9 0.00011 0.00051 -0.00183
Cl10 -0.00032 -0.00114 -0.00018
Cl11 0.00032 0.00174 -0.00126
Cl12 -0.00004 -0.00139 0.00084
Cl13 -0.00251 0.00088 -0.00175
Cl14 0.00011 -0.00159 0.00109
Cl15 0.00032 0.00194 -0.00021
Cl16 -0.00136 0.00115 0.00036
Cl17 0.00044 -0.00030 -0.00060
Cl18 -0.00373 0.00335 -0.01090
Cl19 -0.00002 -0.00002 -0.00169
Cl20 -0.00092 0.00105 -0.00063
Cl21 -0.00037 0.00026 -0.00155
Cl22 -0.00022 -0.00126 0.00041
Cl23 -0.00117 0.00151 -0.00271
Cl24 -0.00010 -0.00134 0.00119
Cl25 0.00735 0.00910 -0.02021
Cl26 0.00010 -0.00184 0.00157
Cl27 -0.00132 0.00276 -0.00006
Cl28 -0.00047 0.00120 0.00122
Cl29 -0.00037 0.00043 -0.00003
Cl30 0.01725 0.00450 -0.02529
Cl31 0.00061 -0.00065 -0.00056
Cl32 0.00146 0.01142 -0.00553
Cl33 0.00164 -0.00079 -0.00195
Cl34 0.00057 -0.00168 0.00020
Cl35 0.00216 0.00896 -0.00920
Cl36 0.00066 -0.00158 0.00175
Mn1 -0.00035 0.00050 0.00084
Mn2 0.00120 -0.00209 -0.00028
Mn3 0.00399 -0.00494 0.00329
Mn4 -0.00075 0.00096 0.00068
Ni1 0.00243 -0.00462 0.00350
Ni2 -0.00058 0.00012 -0.00009
Ni3 0.00114 -0.00055 -0.00033
Ni4 -0.00032 -0.00064 0.00030
Cu1 0.00571 -0.00108 0.01209
Cu2 -0.00016 0.00067 -0.00031
Cu3 0.00008 0.00003 0.00076
Cu4 -0.00428 -0.00815 0.00361
Zn1 0.00739 -0.00030 0.01306
Zn2 -0.00136 0.00271 0.00035
Zn3 -0.02914 -0.01698 0.04857
Zn4 -0.00334 -0.01160 0.00389
Zn5 0.00140 -0.00045 0.00002
Zn6 0.00012 0.00182 -0.00131

Zn4 moved by 0.01500 0.00000 -0.00001
Cl1 -0.00288 0.00344 0.00005
Cl2 -0.00034 0.00012 -0.00012
Cl3 0.01401 -0.00454 0.01570
Cl4 -0.00014 -0.00045 0.00089
Cl5 0.00235 0.00063 -0.00211
Cl6 -0.00201 -0.00162 0.00028
Cl7 0.00028 0.00003 -0.00113
Cl8 -0.00447 -0.00066 0.00203
Cl9 0.00021 0.00019 -0.00149
Cl10 -0.00216 -0.00296 -0.00010
Cl11 -0.00018 0.00054 -0.00043
Cl12 0.00024 -0.00180 0.00037
Cl13 -0.00370 -0.00140 -0.00133
Cl14 -0.00019 -0.00170 0.00117
Cl15 -0.00404 0.00132 -0.00021
Cl16 -0.00120 0.00005 0.00130
Cl17 -0.00071 -0.00178 -0.00167
Cl18 0.00185 -0.00037 0.00154
Cl19 -0.00021 0.00013 -0.00251
Cl20 0.01221 -0.00646 0.01543
Cl21 -0.00026 0.00098 -0.00148
Cl22 -0.00222 0.00108 0.00071
Cl23 -0.00002 0.00136 -0.00069
Cl24 -0.00048 -0.00100 0.00063
Cl25 0.00635 0.00077 -0.00025
Cl26 0.00063 -0.00152 0.00062
Cl27 0.01257 0.00697 -0.01505
Cl28 0.00004 -0.00020 0.00127
Cl29 -0.00126 0.00200 -0.00002
Cl30 -0.00198 0.00136 0.00286
Cl31 0.00049 -0.00008 -0.00115
Cl32 0.01401 0.00579 -0.01535
Cl33 0.00152 -0.00002 -0.00140
Cl34 0.00509 -0.00042 0.00095
Cl35 0.00044 0.00151 -0.00072
Cl36 0.00085 -0.00090 0.00086
Mn1 -0.00010 -0.00033 0.00183
Mn2 -0.00030 0.00079 -0.00128
Mn3 0.00168 -0.00100 -0.00082
Mn4 -0.00171 0.00169 0.00022
Ni1 0.01728 -0.00026 -0.00085
Ni2 -0.00207 0.01147 0.00184
Ni3 0.01728 -0.00057 -0.00119
Ni4 0.00321 -0.00055 0.00054
Cu1 0.00479 -0.00062 -0.00089
Cu2 0.00029 0.00037 0.00128
Cu3 0.00082 -0.00026 0.00115
Cu4 -0.00030 -0.00136 -0.00057
Zn1 -0.00069 0.01209 0.00077
Zn2 -0.00136 0.00411 0.00208
Zn3 -0.00009 -0.01330 -0.00334
Zn4 -0.08287 -0.00038 0.00090
Zn5 -0.00027 -0.01215 -0.00188
Zn6 -0.00027 -0.00012 0.00074

Zn4 moved by -0.01500 0.00000 0.00001
Cl1 0.00245 -0.00088 -0.00140
Cl2 0.00053 -0.00038 0.00124
Cl3 -0.01324 0.00574 -0.01596
Cl4 -0.00014 -0.00048 0.00241
Cl5 -0.00311 -0.00010 -0.00218
Cl6 0.00068 0.00161 0.00194
Cl7 0.00032 -0.00031 -0.00135
Cl8 0.00481 -0.00051 0.00198
Cl9 0.00049 0.00119 -0.00250
Cl10 0.00217 0.00116 0.00098
Cl11 0.00015 0.00040 -0.00091
Cl12 -0.00053 -0.00074 0.00105
Cl13 0.00183 0.00295 -0.00014
Cl14 0.00016 -0.00097 0.00036
Cl15 0.00468 0.00114 -0.00017
Cl16 -0.00109 -0.00012 0.00136
Cl17 0.00140 0.00107 -0.00037
Cl18 -0.00314 -0.00031 0.00173
Cl19 -0.00030 0.00022 -0.00143
Cl20 -0.01305 0.00541 -0.01391
Cl21 0.00002 0.00019 -0.00033
Cl22 0.00229 -0.00364 -0.00013
Cl23 -0.00064 0.00140 -0.00042
Cl24 0.00077 -0.00098 0.00008
Cl25 -0.00650 0.00129 -0.00039
Cl26 0.00000 -0.00138 0.00023
Cl27 -0.01353 -0.00542 0.01460
Cl28 0.00021 -0.00003 -0.00007
Cl29 0.00107 -0.00132 -0.00176
Cl30 0.00145 -0.00180 0.00100
Cl31 0.00064 0.00015 -0.00254
Cl32 -0.01380 -0.00591 0.01686
Cl33 0.00063 -0.00012 -0.00154
Cl34 -0.00573 -0.00160 0.00115
Cl35 -0.00041 0.00119 -0.00067
Cl36 -0.00009 -0.00118 0.00089
Mn1 -0.00107 0.00121 0.00096
Mn2 0.00110 -0.00230 -0.00147
Mn3 0.00092 -0.00006 -0.00157
Mn4 0.00017 -0.00081 0.00240
Ni1 -0.01759 -0.00115 -0.00062
Ni2 0.00136 -0.01022 -0.00216
Ni3 -0.01747 0.00059 -0.00155
Ni4 -0.00459 -0.00045 0.00071
Cu1 -0.00317 -0.00070 -0.00089
Cu2 0.00010 0.00110 0.00065
Cu3 -0.00004 0.00045 0.00025
Cu4 -0.00093 0.00026 0.00022
Zn1 0.00264 -0.01272 -0.00260
Zn2 -0.00004 0.00100 0.00196
Zn3 0.00178 0.01119 0.00081
Zn4 0.08332 0.00134 -0.00122
Zn5 0.00341 0.01236 0.00295
Zn6 -0.00133 0.00200 0.00145

Zn4 moved by -0.00478 0.01422 -0.00003
Cl1 0.00229 0.00133 -0.00113
Cl2 0.00039 -0.00045 0.00057
Cl3 -0.00490 0.00671 -0.00518
Cl4 -0.00031 -0.00069 0.00128
Cl5 -0.00126 -0.00037 -0.00559
Cl6 -0.00046 0.00062 0.00133
Cl7 0.00068 -0.00069 -0.00163
Cl8 0.00156 0.00016 0.00226
Cl9 0.00025 0.00075 -0.00212
Cl10 -0.00102 0.00053 0.00056
Cl11 -0.00023 -0.00026 -0.00010
Cl12 -0.00128 -0.00277 -0.00079
Cl13 -0.00163 0.00222 -0.00082
Cl14 -0.00027 -0.00141 0.00065
Cl15 0.00161 0.00188 -0.00001
Cl16 -0.00091 -0.00042 0.00098
Cl17 -0.00018 0.00005 -0.00137
Cl18 -0.00135 -0.00128 -0.00188
Cl19 -0.00046 -0.00008 -0.00237
Cl20 -0.00480 0.00647 -0.00268
Cl21 0.00009 0.00013 -0.00107
Cl22 0.00298 -0.00122 0.00002
Cl23 -0.00183 -0.00094 -0.00237
Cl24 0.00001 -0.00183 0.00049
Cl25 -0.00231 0.02118 -0.01005
Cl26 0.00035 -0.00202 0.00098
Cl27 -0.00283 0.00402 0.00359
Cl28 0.00004 -0.00014 0.00039
Cl29 0.00046 -0.00014 -0.00123
Cl30 0.00007 -0.00054 0.00177
Cl31 0.00038 -0.00008 -0.00210
Cl32 -0.00362 0.00319 0.00653
Cl33 0.00110 -0.00043 -0.00109
Cl34 -0.00119 0.02840 -0.00839
Cl35 0.00149 -0.00111 -0.00212
Cl36 0.00161 -0.00322 -0.00028
Mn1 -0.00147 0.00111 0.00110
Mn2 0.00227 -0.00093 -0.00062
Mn3 0.00055 0.00166 0.00016
Mn4 0.00067 -0.00012 0.00111
Ni1 -0.00563 -0.00343 -0.00193
Ni2 0.01084 -0.00181 0.00839
Ni3 -0.00540 -0.00243 -0.00265
Ni4 -0.00183 -0.00008 0.00193
Cu1 -0.00038 -0.00041 0.00034
Cu2 -0.00031 0.00228 0.00208
Cu3 -0.00029 0.00061 0.00055
Cu4 -0.00179 0.00041 0.00023
Zn1 0.01308 -0.00323 0.00874
Zn2 0.00113 0.00247 0.00286
Zn3 -0.01008 0.00387 0.00930
Zn4 0.02584 -0.06513 -0.01209
Zn5 -0.00959 0.00503 0.01198
Zn6 -0.00214 0.00260 0.00150

Zn4 moved by 0.00478 -0.01422 0.00003
Cl1 -0.00274 0.00119 -0.00022
Cl2 -0.00019 0.00018 0.00055
Cl3 0.00456 -0.00543 0.00360
Cl4 0.00003 -0.00024 0.00203
Cl5 0.00049 0.00091 0.00126
Cl6 -0.00087 -0.00065 0.00088
Cl7 -0.00008 0.00041 -0.00087
Cl8 -0.00123 -0.00133 0.00174
Cl9 0.00045 0.00063 -0.00187
Cl10 0.00103 -0.00229 0.00034
Cl11 0.00019 0.00118 -0.00122
Cl12 0.00098 0.00022 0.00219
Cl13 -0.00025 -0.00071 -0.00065
Cl14 0.00023 -0.00126 0.00088
Cl15 -0.00097 0.00059 -0.00036
Cl16 -0.00138 0.00035 0.00169
Cl17 0.00087 -0.00075 -0.00066
Cl18 0.00007 0.00059 0.00519
Cl19 -0.00006 0.00043 -0.00157
Cl20 0.00504 -0.00759 0.00547
Cl21 -0.00033 0.00105 -0.00073
Cl22 -0.00288 -0.00130 0.00056
Cl23 0.00119 0.00372 0.00129
Cl24 0.00028 -0.00015 0.00021
Cl25 0.00211 -0.02184 0.00946
Cl26 0.00029 -0.00088 -0.00014
Cl27 0.00297 -0.00248 -0.00531
Cl28 0.00021 -0.00010 0.00082
Cl29 -0.00066 0.00084 -0.00055
Cl30 -0.00059 0.00008 0.00208
Cl31 0.00075 0.00015 -0.00160
Cl32 0.00275 -0.00328 -0.00371
Cl33 0.00104 0.00029 -0.00184
Cl34 0.00068 -0.02726 0.01048
Cl35 -0.00148 0.00381 0.00075
Cl36 -0.00085 0.00114 0.00201
Mn1 0.00030 -0.00023 0.00169
Mn2 -0.00148 -0.00058 -0.00215
Mn3 0.00204 -0.00273 -0.00257
Mn4 -0.00222 0.00099 0.00151
Ni1 0.00507 0.00203 0.00047
Ni2 -0.01142 0.00298 -0.00865
Ni3 0.00544 0.00242 -0.00009
Ni4 0.00045 -0.00095 -0.00068
Cu1 0.00200 -0.00088 -0.00211
Cu2 0.00069 -0.00080 -0.00013
Cu3 0.00107 -0.00042 0.00085
Cu4 0.00058 -0.00150 -0.00061
Zn1 -0.01130 0.00270 -0.01065
Zn2 -0.00253 0.00264 0.00120
Zn3 0.01195 -0.00592 -0.01197
Zn4 -0.02542 0.06561 0.01177
Zn5 0.01255 -0.00486 -0.01076
Zn6 0.00053 -0.00074 0.00070

Zn4 moved by -0.00432 -0.00625 0.01293
Cl1 0.00071 -0.00015 0.00085
Cl2 -0.00026 -0.00001 0.00019
Cl3 0.00363 -0.00323 0.01122
Cl4 -0.00023 -0.00043 0.00115
Cl5 -0.00123 -0.00165 -0.00126
Cl6 -0.00113 -0.00099 0.00084
Cl7 0.00011 -0.00012 -0.00166
Cl8 0.00144 -0.00076 0.00352
Cl9 0.00068 0.00124 -0.00287
Cl10 0.00062 -0.00104 0.00219
Cl11 0.00003 0.00047 -0.00097
Cl12 0.00018 -0.00105 0.00150
Cl13 -0.00043 0.00055 0.00115
Cl14 0.00039 -0.00096 0.00002
Cl15 0.00174 0.00085 0.00123
Cl16 -0.00112 0.00005 0.00106
Cl17 0.00028 -0.00124 -0.00109
Cl18 -0.00139 -0.00219 0.00261
Cl19 -0.00031 0.00014 -0.00230
Cl20 0.00357 -0.00472 0.01311
Cl21 -0.00029 0.00083 -0.00109
Cl22 0.00062 -0.00290 0.00193
Cl23 0.00015 0.00203 0.00038
Cl24 0.00051 -0.00094 0.00022
Cl25 -0.00181 -0.00925 0.00789
Cl26 0.00026 -0.00042 -0.00073
Cl27 -0.01172 -0.00748 0.02037
Cl28 0.00052 -0.00010 -0.00043
Cl29 0.00096 -0.00155 -0.00155
Cl30 0.00156 -0.00213 0.00106
Cl31 0.00091 0.00005 -0.00305
Cl32 -0.01223 -0.00785 0.02295
Cl33 0.00071 0.00042 -0.00271
Cl34 -0.00237 -0.01347 0.00884
Cl35 -0.00079 0.00202 0.00015
Cl36 -0.00053 -0.00047 0.00155
Mn1 -0.00003 0.00028 0.00310
Mn2 -0.00011 -0.00075 -0.00099
Mn3 0.00173 -0.00012 -0.00128
Mn4 -0.00175 -0.00044 0.00398
Ni1 -0.00549 -0.00110 -0.01312
Ni2 -0.00304 0.00538 -0.00474
Ni3 -0.00504 -0.00005 -0.01389
Ni4 -0.00186 0.00030 -0.00047
Cu1 -0.00041 0.00009 -0.00213
Cu2 0.00061 0.00135 0.00090
Cu3 0.00099 0.00015 0.00224
Cu4 -0.00062 -0.00035 0.00033
Zn1 -0.00204 0.00519 -0.00621
Zn2 -0.00107 0.00275 0.00254
Zn3 0.00423 0.01149 -0.00516
Zn4 0.02541 0.01886 -0.04944
Zn5 0.00549 0.01261 -0.00357
Zn6 -0.00077 0.00085 0.00165

Zn4 moved by 0.00432 0.00625 -0.01293
Cl1 -0.00115 0.00271 -0.00222
Cl2 0.00046 -0.00025 0.00094
Cl3 -0.00369 0.00448 -0.01269
Cl4 -0.00005 -0.00050 0.00215
Cl5 0.00045 0.00218 -0.00303
Cl6 -0.00021 0.00097 0.00138
Cl7 0.00048 -0.00015 -0.00083
Cl8 -0.00111 -0.00040 0.00048
Cl9 0.00002 0.00013 -0.00113
Cl10 -0.00061 -0.00075 -0.00130
Cl11 -0.00007 0.00047 -0.00036
Cl12 -0.00047 -0.00149 -0.00008
Cl13 -0.00145 0.00099 -0.00262
Cl14 -0.00043 -0.00171 0.00152
Cl15 -0.00108 0.00161 -0.00161
Cl16 -0.00117 -0.00012 0.00161
Cl17 0.00041 0.00054 -0.00094
Cl18 0.00012 0.00150 0.00066
Cl19 -0.00020 0.00020 -0.00164
Cl20 -0.00363 0.00362 -0.01043
Cl21 0.00006 0.00035 -0.00072
Cl22 -0.00054 0.00035 -0.00132
Cl23 -0.00080 0.00073 -0.00149
Cl24 -0.00022 -0.00103 0.00049
Cl25 0.00170 0.01086 -0.00862
Cl26 0.00037 -0.00246 0.00157
Cl27 0.01037 0.00914 -0.02084
Cl28 -0.00027 -0.00013 0.00163
Cl29 -0.00115 0.00223 -0.00023
Cl30 -0.00209 0.00168 0.00281
Cl31 0.00022 0.00002 -0.00064
Cl32 0.01292 0.00760 -0.02147
Cl33 0.00144 -0.00057 -0.00022
Cl34 0.00170 0.01199 -0.00661
Cl35 0.00081 0.00068 -0.00154
Cl36 0.00128 -0.00160 0.00020
Mn1 -0.00113 0.00060 -0.00030
Mn2 0.00092 -0.00075 -0.00176
Mn3 0.00086 -0.00095 -0.00111
Mn4 0.00020 0.00131 -0.00137
Ni1 0.00499 -0.00032 0.01171
Ni2 0.00235 -0.00421 0.00440
Ni3 0.00504 0.00007 0.01109
Ni4 0.00048 -0.00132 0.00171
Cu1 0.00203 -0.00141 0.00037
Cu2 -0.00022 0.00012 0.00103
Cu3 -0.00022 0.00003 -0.00084
Cu4 -0.00061 -0.00074 -0.00069
Zn1 0.00396 -0.00572 0.00441
Zn2 -0.00034 0.00235 0.00150
Zn3 -0.00252 -0.01359 0.00266
Zn4 -0.02499 -0.01798 0.04920
Zn5 -0.00238 -0.01240 0.00461
Zn6 -0.00084 0.00101 0.00054

Zn5 moved by 0.01500 0.00000 -0.00001
Cl1 -0.00092 0.00119 -0.00042
Cl2 0.00005 -0.00039 0.00032
Cl3 -0.00267 0.00289 -0.00015
Cl4 -0.00057 0.00018 0.00081
Cl5 0.02504 -0.00489 0.02557
Cl6 -0.00049 -0.00014 0.00037
Cl7 0.00271 -0.00018 -0.00151
Cl8 -0.00129 -0.00204 0.00121
Cl9 0.00044 0.00086 -0.00198
Cl10 -0.00430 -0.00098 0.00041
Cl11 -0.00011 0.00008 -0.00013
Cl12 -0.00251 -0.00360 0.00027
Cl13 -0.00076 0.00016 -0.00116
Cl14 -0.00068 -0.00139 0.00100
Cl15 -0.00194 -0.00078 -0.00089
Cl16 -0.00124 -0.00039 0.00196
Cl17 -0.00415 -0.00053 -0.00108
Cl18 -0.00057 -0.00024 0.00165
Cl19 -0.00110 -0.00116 -0.00249
Cl20 0.00216 -0.00031 0.00131
Cl21 0.00000 0.00054 -0.00163
Cl22 0.01402 -0.00684 0.01664
Cl23 -0.00057 0.00187 -0.00122
Cl24 -0.00261 0.00132 0.00072
Cl25 0.00063 0.00105 -0.00036
Cl26 0.00093 -0.00124 0.00044
Cl27 0.00579 0.00147 -0.00163
Cl28 0.00047 -0.00015 0.00069
Cl29 0.01485 0.00550 -0.01764
Cl30 -0.00024 -0.00026 0.00250
Cl31 -0.00095 0.00187 -0.00063
Cl32 -0.00185 0.00172 0.00244
Cl33 0.00118 -0.00011 -0.00088
Cl34 0.01244 0.00549 -0.01487
Cl35 0.00022 0.00124 -0.00059
Cl36 0.00598 -0.00094 0.00035
Mn1 -0.00046 -0.00023 0.00168
Mn2 0.00071 -0.00121 -0.00062
Mn3 0.00194 -0.00100 -0.00052
Mn4 -0.00051 -0.00068 0.00093
Ni1 0.00390 -0.00064 -0.00082
Ni2 0.01826 0.00115 -0.00056
Ni3 -0.00080 0.01070 0.00106
Ni4 0.01676 -0.00049 0.00094
Cu1 0.00035 0.00069 -0.00075
Cu2 -0.00089 0.01044 0.00268
Cu3 -0.00014 0.00125 0.00076
Cu4 -0.00156 0.00020 -0.00098
Zn1 0.00092 -0.00086 -0.00050
Zn2 0.00385 0.00271 0.00208
Zn3 0.00119 -0.00214 -0.00153
Zn4 -0.00163 -0.01190 -0.00216
Zn5 -0.09638 0.00254 -0.01072
Zn6 -0.00291 -0.01142 -0.00037

Zn5 moved by -0.01500 0.00000 0.00001
Cl1 0.00049 0.00135 -0.00094
Cl2 0.00015 0.00013 0.00080
Cl3 0.00238 -0.00170 -0.00135
Cl4 0.00029 -0.00110 0.00250
Cl5 -0.02431 0.00536 -0.02800
Cl6 -0.00084 0.00013 0.00184
Cl7 -0.00212 -0.00011 -0.00097
Cl8 0.00162 0.00087 0.00280
Cl9 0.00026 0.00052 -0.00201
Cl10 0.00432 -0.00080 0.00049
Cl11 0.00007 0.00085 -0.00120
Cl12 0.00223 0.00104 0.00112
Cl13 -0.00112 0.00137 -0.00032
Cl14 0.00064 -0.00128 0.00054
Cl15 0.00259 0.00326 0.00052
Cl16 -0.00105 0.00031 0.00070
Cl17 0.00484 -0.00018 -0.00096
Cl18 -0.00071 -0.00045 0.00163
Cl19 0.00059 0.00151 -0.00146
Cl20 -0.00200 -0.00071 0.00141
Cl21 -0.00023 0.00064 -0.00017
Cl22 -0.01498 0.00435 -0.01737
Cl23 -0.00008 0.00089 0.00012
Cl24 0.00291 -0.00332 -0.00002
Cl25 -0.00078 0.00079 -0.00024
Cl26 -0.00030 -0.00165 0.00041
Cl27 -0.00567 0.00034 -0.00007
Cl28 -0.00022 -0.00008 0.00052
Cl29 -0.01617 -0.00470 0.01721
Cl30 -0.00028 -0.00019 0.00135
Cl31 0.00208 -0.00181 -0.00307
Cl32 0.00101 -0.00185 0.00035
Cl33 0.00096 -0.00003 -0.00205
Cl34 -0.01219 -0.00724 0.01575
Cl35 -0.00020 0.00145 -0.00079
Cl36 -0.00522 -0.00125 0.00143
Mn1 -0.00071 0.00111 0.00111
Mn2 0.00009 -0.00030 -0.00214
Mn3 0.00066 -0.00007 -0.00189
Mn4 -0.00103 0.00156 0.00168
Ni1 -0.00441 -0.00078 -0.00065
Ni2 -0.01871 0.00006 0.00027
Ni3 0.00084 -0.01074 -0.00381
Ni4 -0.01833 -0.00052 0.00029
Cu1 0.00127 -0.00200 -0.00101
Cu2 0.00124 -0.00894 -0.00075
Cu3 0.00092 -0.00106 0.00064
Cu4 0.00034 -0.00130 0.00062
Zn1 0.00097 0.00029 -0.00133
Zn2 -0.00526 0.00241 0.00198
Zn3 0.00054 0.00008 -0.00100
Zn4 0.00205 0.01272 0.00185
Zn5 0.09923 -0.00260 0.01108
Zn6 0.00134 0.01335 0.00256

Zn5 moved by -0.00478 0.01422 -0.00003
Cl1 -0.00028 0.00079 -0.00047
Cl2 -0.00076 -0.00116 -0.00035
Cl3 0.00247 0.00067 -0.00110
Cl4 0.00008 -0.00092 0.00163
Cl5 -0.00918 0.00520 -0.01152
Cl6 -0.00076 -0.00030 0.00086
Cl7 0.00016 -0.00135 -0.00351
Cl8 -0.00007 0.00013 0.00174
Cl9 0.00060 0.00021 -0.00237
Cl10 0.00140 -0.00005 0.00066
Cl11 -0.00006 0.00050 -0.00078
Cl12 -0.00121 0.00065 0.00141
Cl13 -0.00230 -0.00043 -0.00212
Cl14 -0.00022 -0.00223 0.00101
Cl15 -0.00055 0.00295 0.00002
Cl16 -0.00121 0.00007 0.00106
Cl17 0.00190 0.00067 -0.00078
Cl18 -0.00042 -0.00078 0.00110
Cl19 -0.00106 0.00058 -0.00216
Cl20 -0.00057 -0.00160 -0.00174
Cl21 -0.00016 0.00029 -0.00111
Cl22 -0.00571 0.00526 -0.00548
Cl23 -0.00015 0.00088 -0.00062
Cl24 0.00254 -0.00119 0.00009
Cl25 0.00140 -0.00149 -0.00179
Cl26 0.00168 -0.00415 -0.00063
Cl27 -0.00025 0.02102 -0.00921
Cl28 -0.00013 -0.00041 0.00112
Cl29 -0.00529 0.00338 0.00651
Cl30 -0.00048 -0.00030 0.00161
Cl31 0.00113 -0.00052 -0.00217
Cl32 0.00010 -0.00040 0.00104
Cl33 0.00083 -0.00025 -0.00181
Cl34 -0.00299 0.00239 0.00582
Cl35 -0.00007 0.00093 -0.00045
Cl36 -0.00174 0.00716 -0.00832
Mn1 -0.00099 0.00277 0.00241
Mn2 -0.00013 -0.00011 -0.00171
Mn3 0.00070 0.00011 -0.00141
Mn4 -0.00156 0.00201 0.00155
Ni1 -0.00146 -0.00065 0.00049
Ni2 -0.00668 -0.00269 -0.00080
Ni3 0.01064 -0.00340 0.00688
Ni4 -0.00687 -0.00311 -0.00084
Cu1 0.00234 -0.00096 -0.00012
Cu2 0.00992 -0.00193 0.00820
Cu3 0.00161 0.00009 0.00118
Cu4 0.00070 -0.00091 -0.00033
Zn1 0.00064 0.00192 0.00043
Zn2 -0.00126 0.00287 0.00299
Zn3 -0.00022 0.00024 -0.00051
Zn4 -0.01072 0.00540 0.01080
Zn5 0.03526 -0.04484 -0.00626
Zn6 -0.01057 0.00699 0.00990

Zn5 moved by 0.00478 -0.01422 0.00003
Cl1 -0.00015 0.00174 -0.00088
Cl2 0.00094 0.00089 0.00146
Cl3 -0.00277 0.00048 -0.00040
Cl4 -0.00036 -0.00001 0.00168
Cl5 0.00838 -0.00446 0.00720
Cl6 -0.00058 0.00029 0.00136
Cl7 0.00044 0.00107 0.00099
Cl8 0.00041 -0.00131 0.00226
Cl9 0.00010 0.00117 -0.00163
Cl10 -0.00139 -0.00174 0.00023
Cl11 0.00003 0.00043 -0.00055
Cl12 0.00091 -0.00317 0.00001
Cl13 0.00043 0.00197 0.00066
Cl14 0.00018 -0.00043 0.00052
Cl15 0.00120 -0.00051 -0.00039
Cl16 -0.00107 -0.00014 0.00161
Cl17 -0.00121 -0.00136 -0.00125
Cl18 -0.00087 0.00009 0.00219
Cl19 0.00055 -0.00023 -0.00177
Cl20 0.00074 0.00058 0.00449
Cl21 -0.00007 0.00088 -0.00070
Cl22 0.00578 -0.00792 0.00607
Cl23 -0.00050 0.00189 -0.00048
Cl24 -0.00223 -0.00076 0.00061
Cl25 -0.00155 0.00334 0.00121
Cl26 -0.00103 0.00124 0.00146
Cl27 0.00016 -0.02185 0.00745
Cl28 0.00038 0.00017 0.00007
Cl29 0.00504 -0.00275 -0.00821
Cl30 -0.00004 -0.00015 0.00226
Cl31 0.00000 0.00060 -0.00152
Cl32 -0.00093 0.00025 0.00174
Cl33 0.00132 0.00011 -0.00113
Cl34 0.00234 -0.00411 -0.00372
Cl35 0.00009 0.00177 -0.00092
Cl36 0.00256 -0.00785 0.01000
Mn1 -0.00017 -0.00187 0.00040
Mn2 0.00093 -0.00140 -0.00105
Mn3 0.00189 -0.00118 -0.00100
Mn4 0.00000 -0.00114 0.00108
Ni1 0.00096 -0.00075 -0.00195
Ni2 0.00596 0.00391 0.00049
Ni3 -0.01072 0.00348 -0.00968
Ni4 0.00554 0.00208 0.00207
Cu1 -0.00073 -0.00035 -0.00165
Cu2 -0.00943 0.00335 -0.00619
Cu3 -0.00082 0.00010 0.00023
Cu4 -0.00191 -0.00019 -0.00003
Zn1 0.00125 -0.00250 -0.00228
Zn2 -0.00014 0.00222 0.00107
Zn3 0.00196 -0.00228 -0.00204
Zn4 0.01132 -0.00452 -0.01124
Zn5 -0.03194 0.04595 0.00738
Zn6 0.00881 -0.00512 -0.00757

Zn5 moved by -0.00432 -0.00625 0.01293
Cl1 0.00015 0.00120 -0.00077
Cl2 0.00020 0.00006 0.00104
Cl3 0.00079 -0.00074 0.00113
Cl4 -0.00037 -0.00015 0.00129
Cl5 0.00993 -0.00338 0.01638
Cl6 -0.00083 -0.00009 0.00071
Cl7 -0.00072 -0.00168 -0.00066
Cl8 -0.00008 -0.00158 0.00189
Cl9 0.00019 0.00079 -0.00247
Cl10 0.00127 -0.00113 0.00181
Cl11 0.00014 0.00087 -0.00159
Cl12 0.00034 -0.00159 0.00226
Cl13 -0.00069 0.00084 -0.00007
Cl14 0.00041 -0.00126 0.00068
Cl15 0.00084 0.00103 0.00164
Cl16 -0.00093 0.00040 0.00051
Cl17 0.00149 -0.00071 0.00030
Cl18 -0.00074 -0.00043 0.00116
Cl19 -0.00007 -0.00064 -0.00194
Cl20 -0.00063 -0.00231 0.00216
Cl21 -0.00016 0.00069 -0.00131
Cl22 0.00520 -0.00563 0.01420
Cl23 -0.00051 0.00170 -0.00083
Cl24 0.00131 -0.00238 0.00223
Cl25 -0.00094 0.00159 0.00060
Cl26 -0.00049 -0.00071 0.00110
Cl27 -0.00274 -0.00870 0.00655
Cl28 0.00035 0.00042 -0.00057
Cl29 -0.01422 -0.00617 0.02153
Cl30 0.00007 -0.00029 0.00111
Cl31 0.00208 -0.00201 -0.00283
Cl32 0.00097 -0.00225 0.00051
Cl33 0.00131 0.00009 -0.00224
Cl34 -0.01123 -0.00954 0.02253
Cl35 0.00018 0.00199 -0.00158
Cl36 -0.00153 -0.00534 0.00847
Mn1 -0.00013 0.00066 0.00136
Mn2 0.00071 -0.00092 0.00030
Mn3 0.00156 -0.00073 0.00035
Mn4 -0.00089 0.00049 0.00189
Ni1 -0.00145 0.00012 -0.00197
Ni2 -0.00537 0.00073 -0.01304
Ni3 -0.00235 0.00533 -0.00567
Ni4 -0.00518 -0.00101 -0.01184
Cu1 0.00048 -0.00040 -0.00058
Cu2 -0.00203 0.00521 -0.00316
Cu3 0.00010 0.00001 0.00112
Cu4 -0.00136 -0.00088 0.00211
Zn1 0.00128 0.00036 -0.00100
Zn2 -0.00251 0.00348 0.00091
Zn3 0.00088 -0.00056 -0.00082
Zn4 0.00378 0.01313 -0.00425
Zn5 0.01917 0.00933 -0.05786
Zn6 0.00295 0.01270 -0.00274

Zn5 moved by 0.00432 0.00625 -0.01293
Cl1 -0.00058 0.00134 -0.00059
Cl2 -0.00001 -0.00033 0.00008
Cl3 -0.00108 0.00193 -0.00266
Cl4 0.00009 -0.00078 0.00201
Cl5 -0.01028 0.00403 -0.02060
Cl6 -0.00050 0.00007 0.00150
Cl7 0.00131 0.00140 -0.00183
Cl8 0.00040 0.00041 0.00211
Cl9 0.00051 0.00059 -0.00152
Cl10 -0.00127 -0.00065 -0.00092
Cl11 -0.00017 0.00006 0.00026
Cl12 -0.00063 -0.00096 -0.00085
Cl13 -0.00119 0.00070 -0.00140
Cl14 -0.00044 -0.00140 0.00086
Cl15 -0.00020 0.00143 -0.00201
Cl16 -0.00135 -0.00047 0.00216
Cl17 -0.00079 0.00000 -0.00233
Cl18 -0.00055 -0.00026 0.00212
Cl19 -0.00044 0.00099 -0.00200
Cl20 0.00081 0.00130 0.00057
Cl21 -0.00007 0.00049 -0.00050
Cl22 -0.00548 0.00302 -0.01373
Cl23 -0.00014 0.00107 -0.00028
Cl24 -0.00101 0.00040 -0.00151
Cl25 0.00079 0.00026 -0.00120
Cl26 0.00113 -0.00220 -0.00025
Cl27 0.00287 0.01010 -0.00836
Cl28 -0.00010 -0.00064 0.00177
Cl29 0.01260 0.00710 -0.02217
Cl30 -0.00060 -0.00016 0.00275
Cl31 -0.00094 0.00207 -0.00087
Cl32 -0.00181 0.00212 0.00227
Cl33 0.00084 -0.00023 -0.00069
Cl34 0.01208 0.00769 -0.02180
Cl35 -0.00016 0.00070 0.00021
Cl36 0.00227 0.00342 -0.00667
Mn1 -0.00104 0.00022 0.00143
Mn2 0.00011 -0.00058 -0.00305
Mn3 0.00102 -0.00033 -0.00276
Mn4 -0.00066 0.00037 0.00071
Ni1 0.00095 -0.00154 0.00051
Ni2 0.00471 0.00047 0.01279
Ni3 0.00237 -0.00527 0.00296
Ni4 0.00381 0.00000 0.01303
Cu1 0.00115 -0.00091 -0.00118
Cu2 0.00240 -0.00379 0.00508
Cu3 0.00067 0.00017 0.00027
Cu4 0.00014 -0.00022 -0.00247
Zn1 0.00061 -0.00094 -0.00083
Zn2 0.00109 0.00163 0.00314
Zn3 0.00086 -0.00148 -0.00171
Zn4 -0.00334 -0.01231 0.00398
Zn5 -0.01622 -0.00932 0.05922
Zn6 -0.00454 -0.01079 0.00491

Zn6 moved by 0.01500 0.00000 -0.00001
Cl1 -0.00036 0.00092 -0.00035
Cl2 -0.00204 -0.00215 0.00004
Cl3 -0.00066 0.00068 -0.00054
Cl4 0.00000 -0.00088 0.00129
Cl5 -0.00218 0.00258 -0.00173
Cl6 -0.00090 0.00037 0.00047
Cl7 0.01242 -0.00474 0.01425
Cl8 0.00031 -0.00054 0.00142
Cl9 0.00227 0.00082 -0.00205
Cl10 -0.00126 -0.00223 -0.00016
Cl11 -0.00006 0.00052 -0.00061
Cl12 -0.00441 -0.00075 0.00143
Cl13 -0.00118 0.00100 -0.00123
Cl14 -0.00293 0.00093 0.00160
Cl15 0.00062 0.00066 -0.00047
Cl16 -0.00129 0.00006 0.00156
Cl17 -0.00243 -0.00249 -0.00154
Cl18 -0.00089 -0.00076 0.00209
Cl19 -0.00507 -0.00034 -0.00285
Cl20 0.00008 -0.00037 0.00136
Cl21 -0.00094 -0.00073 -0.00159
Cl22 0.00208 -0.00123 0.00017
Cl23 -0.00037 0.00152 -0.00146
Cl24 0.01302 -0.00583 0.01609
Cl25 0.00020 0.00093 -0.00009
Cl26 0.00618 -0.00145 0.00052
Cl27 0.00061 0.00094 -0.00086
Cl28 0.00040 0.00039 0.00075
Cl29 0.00542 0.00103 -0.00107
Cl30 0.00028 -0.00021 0.00212
Cl31 0.01255 0.00510 -0.01708
Cl32 -0.00050 -0.00016 0.00207
Cl33 -0.00042 0.00107 -0.00078
Cl34 -0.00136 0.00081 0.00193
Cl35 -0.00002 0.00121 -0.00012
Cl36 0.01496 0.00394 -0.01615
Mn1 -0.00224 0.01096 0.00296
Mn2 0.00079 -0.00132 -0.00095
Mn3 0.00063 0.00086 -0.00099
Mn4 -0.00137 -0.01043 -0.00058
Ni1 -0.00087 0.00058 -0.00062
Ni2 0.00343 -0.00010 -0.00018
Ni3 0.00002 -0.00024 -0.00102
Ni4 -0.00195 0.01037 0.00231
Cu1 0.00098 -0.00096 -0.00055
Cu2 0.01700 -0.00001 0.00117
Cu3 0.00370 0.00076 0.00059
Cu4 -0.00033 -0.00112 -0.00061
Zn1 0.00164 -0.00114 -0.00059
Zn2 0.02019 0.00285 0.00169
Zn3 -0.00006 0.00016 -0.00207
Zn4 0.00076 -0.00080 -0.00053
Zn5 -0.00061 -0.01090 -0.00111
Zn6 -0.08386 -0.00011 0.00264

Zn6 moved by -0.01500 0.00000 0.00001
Cl1 -0.00007 0.00162 -0.00101
Cl2 0.00223 0.00187 0.00108
Cl3 0.00038 0.00050 -0.00098
Cl4 -0.00028 -0.00004 0.00201
Cl5 0.00142 -0.00202 -0.00256
Cl6 -0.00044 -0.00038 0.00174
Cl7 -0.01083 0.00450 -0.01556
Cl8 0.00002 -0.00062 0.00258
Cl9 -0.00157 0.00055 -0.00193
Cl10 0.00127 0.00045 0.00105
Cl11 0.00003 0.00041 -0.00071
Cl12 0.00414 -0.00179 -0.00001
Cl13 -0.00070 0.00053 -0.00024
Cl14 0.00290 -0.00361 -0.00008
Cl15 0.00002 0.00180 0.00009
Cl16 -0.00100 -0.00013 0.00111
Cl17 0.00312 0.00180 -0.00049
Cl18 -0.00040 0.00007 0.00119
Cl19 0.00457 0.00069 -0.00110
Cl20 0.00009 -0.00065 0.00137
Cl21 0.00071 0.00191 -0.00022
Cl22 -0.00201 -0.00130 0.00041
Cl23 -0.00028 0.00124 0.00036
Cl24 -0.01382 0.00381 -0.01666
Cl25 -0.00035 0.00091 -0.00051
Cl26 -0.00553 -0.00164 0.00038
Cl27 -0.00051 0.00064 -0.00083
Cl28 -0.00015 -0.00062 0.00046
Cl29 -0.00559 -0.00010 -0.00075
Cl30 -0.00080 -0.00023 0.00174
Cl31 -0.01242 -0.00503 0.01463
Cl32 -0.00034 0.00003 0.00071
Cl33 0.00256 -0.00122 -0.00216
Cl34 0.00073 -0.00256 0.00014
Cl35 0.00004 0.00149 -0.00126
Cl36 -0.01305 -0.00603 0.01661
Mn1 0.00101 -0.01004 -0.00019
Mn2 0.00001 -0.00019 -0.00182
Mn3 0.00196 -0.00193 -0.00141
Mn4 -0.00013 0.01135 0.00318
Ni1 0.00037 -0.00200 -0.00084
Ni2 -0.00409 0.00130 -0.00014
Ni3 -0.00002 0.00027 -0.00172
Ni4 0.00062 -0.01143 -0.00107
Cu1 0.00064 -0.00035 -0.00121
Cu2 -0.01643 0.00147 0.00077
Cu3 -0.00292 -0.00057 0.00083
Cu4 -0.00088 0.00003 0.00025
Zn1 0.00025 0.00057 -0.00125
Zn2 -0.02179 0.00226 0.00236
Zn3 0.00180 -0.00221 -0.00046
Zn4 -0.00030 0.00167 0.00023
Zn5 0.00364 0.01100 0.00220
Zn6 0.08217 0.00198 -0.00031

Zn6 moved by -0.00478 0.01422 -0.00003
Cl1 -0.00048 0.00121 -0.00072
Cl2 -0.00086 0.00092 0.00054
Cl3 -0.00028 -0.00034 -0.00057
Cl4 -0.00118 -0.00217 0.00031
Cl5 0.00255 0.00007 -0.00247
Cl6 -0.00043 -0.00040 0.00097
Cl7 -0.00417 0.00608 -0.00518
Cl8 -0.00010 -0.00083 0.00162
Cl9 -0.00017 -0.00047 -0.00500
Cl10 -0.00041 -0.00047 0.00012
Cl11 0.00022 0.00013 -0.00096
Cl12 0.00110 -0.00080 0.00057
Cl13 -0.00069 0.00039 -0.00081
Cl14 0.00253 -0.00131 0.00038
Cl15 -0.00085 -0.00017 -0.00168
Cl16 -0.00140 -0.00085 0.00191
Cl17 -0.00046 0.00113 -0.00084
Cl18 -0.00068 -0.00024 0.00166
Cl19 0.00123 0.00104 -0.00148
Cl20 0.00045 -0.00104 0.00105
Cl21 -0.00043 0.00082 -0.00110
Cl22 -0.00062 -0.00235 -0.00285
Cl23 -0.00037 0.00117 -0.00074
Cl24 -0.00431 0.00513 -0.00380
Cl25 -0.00002 0.00030 0.00026
Cl26 -0.00176 0.01876 -0.01003
Cl27 0.00148 -0.00170 -0.00193
Cl28 0.00132 -0.00233 -0.00045
Cl29 -0.00083 0.02430 -0.01069
Cl30 -0.00030 -0.00051 0.00225
Cl31 -0.00234 0.00320 0.00340
Cl32 -0.00070 -0.00020 0.00116
Cl33 0.00174 -0.00044 -0.00199
Cl34 0.00019 -0.00144 0.00066
Cl35 -0.00015 0.00132 -0.00083
Cl36 -0.00316 0.00213 0.00647
Mn1 0.01096 -0.00129 0.01049
Mn2 -0.00038 0.00124 -0.00042
Mn3 0.00295 -0.00060 -0.00074
Mn4 -0.01128 0.00557 0.01157
Ni1 0.00146 -0.00085 -0.00003
Ni2 -0.00138 0.00130 0.00116
Ni3 -0.00057 0.00184 -0.00030
Ni4 0.01018 -0.00278 0.00910
Cu1 0.00024 -0.00025 -0.00103
Cu2 -0.00516 -0.00112 -0.00044
Cu3 -0.00063 0.00025 0.00192
Cu4 -0.00152 0.00038 -0.00001
Zn1 -0.00010 0.00039 -0.00130
Zn2 -0.00711 -0.00066 0.00066
Zn3 0.00240 -0.00153 -0.00164
Zn4 -0.00094 0.00217 0.00017
Zn5 -0.00945 0.00567 0.01104
Zn6 0.02463 -0.05980 -0.00938

Zn6 moved by 0.00478 -0.01422 0.00003
Cl1 0.00006 0.00133 -0.00064
Cl2 0.00104 -0.00117 0.00058
Cl3 -0.00001 0.00151 -0.00094
Cl4 0.00089 0.00124 0.00298
Cl5 -0.00335 0.00045 -0.00182
Cl6 -0.00090 0.00038 0.00125
Cl7 0.00470 -0.00625 0.00262
Cl8 0.00044 -0.00034 0.00239
Cl9 0.00087 0.00185 0.00098
Cl10 0.00042 -0.00132 0.00077
Cl11 -0.00025 0.00080 -0.00037
Cl12 -0.00138 -0.00176 0.00085
Cl13 -0.00119 0.00115 -0.00066
Cl14 -0.00254 -0.00133 0.00115
Cl15 0.00151 0.00264 0.00132
Cl16 -0.00089 0.00078 0.00075
Cl17 0.00115 -0.00187 -0.00119
Cl18 -0.00061 -0.00046 0.00162
Cl19 -0.00174 -0.00069 -0.00246
Cl20 -0.00028 0.00002 0.00168
Cl21 0.00019 0.00037 -0.00071
Cl22 0.00070 -0.00019 0.00348
Cl23 -0.00028 0.00159 -0.00037
Cl24 0.00467 -0.00720 0.00459
Cl25 -0.00013 0.00154 -0.00084
Cl26 0.00245 -0.01926 0.01079
Cl27 -0.00139 0.00328 0.00026
Cl28 -0.00106 0.00209 0.00164
Cl29 0.00051 -0.02635 0.00893
Cl30 -0.00022 0.00006 0.00160
Cl31 0.00351 -0.00318 -0.00713
Cl32 -0.00013 0.00006 0.00163
Cl33 0.00040 0.00031 -0.00094
Cl34 -0.00082 -0.00033 0.00141
Cl35 0.00017 0.00137 -0.00056
Cl36 0.00391 -0.00415 -0.00471
Mn1 -0.01204 0.00213 -0.00763
Mn2 0.00118 -0.00273 -0.00233
Mn3 -0.00036 -0.00047 -0.00165
Mn4 0.00962 -0.00469 -0.00884
Ni1 -0.00197 -0.00057 -0.00144
Ni2 0.00072 -0.00008 -0.00147
Ni3 0.00056 -0.00183 -0.00245
Ni4 -0.01165 0.00180 -0.00791
Cu1 0.00138 -0.00106 -0.00073
Cu2 0.00550 0.00262 0.00237
Cu3 0.00141 -0.00008 -0.00051
Cu4 0.00030 -0.00148 -0.00034
Zn1 0.00199 -0.00097 -0.00054
Zn2 0.00576 0.00575 0.00339
Zn3 -0.00066 -0.00052 -0.00090
Zn4 0.00142 -0.00128 -0.00050
Zn5 0.01265 -0.00554 -0.01008
Zn6 -0.02623 0.06201 0.01163

Zn6 moved by -0.00432 -0.00625 0.01293
Cl1 0.00014 0.00149 -0.00137
Cl2 0.00080 -0.00052 0.00183
Cl3 0.00018 0.00065 -0.00091
Cl4 0.00022 -0.00004 0.00239
Cl5 -0.00025 -0.00092 -0.00069
Cl6 -0.00090 0.00024 0.00100
Cl7 0.00155 -0.00327 0.00900
Cl8 0.00008 -0.00060 0.00165
Cl9 -0.00042 -0.00066 -0.00127
Cl10 -0.00001 -0.00182 0.00041
Cl11 -0.00007 0.00061 -0.00097
Cl12 0.00120 -0.00184 0.00097
Cl13 -0.00124 0.00087 -0.00097
Cl14 0.00079 -0.00287 0.00243
Cl15 0.00071 0.00146 0.00054
Cl16 -0.00108 0.00005 0.00102
Cl17 0.00120 -0.00065 0.00107
Cl18 -0.00023 0.00018 0.00063
Cl19 0.00152 0.00003 -0.00096
Cl20 -0.00012 -0.00047 0.00096
Cl21 -0.00014 0.00002 -0.00096
Cl22 -0.00037 -0.00263 0.00147
Cl23 -0.00038 0.00155 -0.00102
Cl24 0.00351 -0.00466 0.01350
Cl25 -0.00011 0.00175 -0.00141
Cl26 -0.00136 -0.01054 0.00919
Cl27 -0.00084 0.00155 -0.00012
Cl28 -0.00051 0.00016 0.00113
Cl29 -0.00216 -0.01171 0.00685
Cl30 -0.00059 0.00014 0.00077
Cl31 -0.01137 -0.00673 0.02245
Cl32 -0.00004 -0.00002 0.00032
Cl33 0.00235 -0.00155 -0.00197
Cl34 0.00056 -0.00260 0.00041
Cl35 0.00040 0.00153 -0.00159
Cl36 -0.00881 -0.00760 0.02061
Mn1 -0.00389 0.00414 -0.00365
Mn2 0.00089 -0.00053 -0.00130
Mn3 0.00075 -0.00074 -0.00077
Mn4 0.00277 0.01134 -0.00265
Ni1 -0.00063 -0.00038 -0.00040
Ni2 -0.00141 0.00175 -0.00127
Ni3 0.00039 0.00043 -0.00148
Ni4 -0.00379 0.00415 -0.00395
Cu1 0.00149 -0.00064 0.00045
Cu2 -0.00451 0.00054 -0.01127
Cu3 -0.00058 0.00057 -0.00031
Cu4 -0.00060 -0.00059 0.00043
Zn1 0.00138 -0.00048 0.00074
Zn2 -0.00756 0.00252 -0.01197
Zn3 -0.00012 -0.00182 0.00115
Zn4 0.00022 0.00048 0.00044
Zn5 0.00603 0.00979 -0.00399
Zn6 0.02493 0.01890 -0.04664

Zn6 moved by 0.00432 0.00625 -0.01293
Cl1 -0.00057 0.00105 0.00000
Cl2 -0.00060 0.00025 -0.00072
Cl3 -0.00047 0.00053 -0.00061
Cl4 -0.00050 -0.00088 0.00092
Cl5 -0.00053 0.00148 -0.00361
Cl6 -0.00044 -0.00025 0.00122
Cl7 -0.00077 0.00305 -0.01148
Cl8 0.00025 -0.00057 0.00235
Cl9 0.00111 0.00204 -0.00272
Cl10 0.00002 0.00003 0.00048
Cl11 0.00003 0.00032 -0.00036
Cl12 -0.00151 -0.00071 0.00045
Cl13 -0.00064 0.00067 -0.00051
Cl14 -0.00082 0.00019 -0.00088
Cl15 -0.00007 0.00099 -0.00092
Cl16 -0.00121 -0.00012 0.00165
Cl17 -0.00051 -0.00006 -0.00309
Cl18 -0.00105 -0.00086 0.00265
Cl19 -0.00200 0.00032 -0.00297
Cl20 0.00030 -0.00055 0.00177
Cl21 -0.00009 0.00116 -0.00084
Cl22 0.00045 0.00009 -0.00088
Cl23 -0.00027 0.00122 -0.00008
Cl24 -0.00344 0.00260 -0.01282
Cl25 -0.00004 0.00009 0.00082
Cl26 0.00196 0.00794 -0.00822
Cl27 0.00093 0.00003 -0.00157
Cl28 0.00077 -0.00039 0.00008
Cl29 0.00202 0.01210 -0.00878
Cl30 0.00006 -0.00058 0.00307
Cl31 0.01097 0.00692 -0.02477
Cl32 -0.00080 -0.00012 0.00246
Cl33 -0.00020 0.00140 -0.00097
Cl34 -0.00119 0.00085 0.00166
Cl35 -0.00038 0.00118 0.00020
Cl36 0.01092 0.00540 -0.01994
Mn1 0.00269 -0.00330 0.00641
Mn2 -0.00009 -0.00098 -0.00146
Mn3 0.00183 -0.00033 -0.00164
Mn4 -0.00430 -0.01042 0.00523
Ni1 0.00013 -0.00103 -0.00105
Ni2 0.00075 -0.00054 0.00095
Ni3 -0.00040 -0.00042 -0.00125
Ni4 0.00243 -0.00512 0.00521
Cu1 0.00014 -0.00067 -0.00221
Cu2 0.00489 0.00092 0.01326
Cu3 0.00136 -0.00039 0.00171
Cu4 -0.00061 -0.00051 -0.00080
Zn1 0.00050 -0.00010 -0.00258
Zn2 0.00614 0.00259 0.01595
Zn3 0.00186 -0.00023 -0.00369
Zn4 0.00025 0.00041 -0.00074
Zn5 -0.00298 -0.00968 0.00510
Zn6 -0.02631 -0.01701 0.04857
```

### The modes' shifts

Each relaxed mode's eigenvector was applied to the two cells' dynamical matrices, which gives its frequency in each to first order and keeps the modes paired. The bulk modulus from the two cells is 0.5154/0.02400 = 21.5 GPa. For the highest mode the slope is (304.55 − 302.71)/0.5154 = 3.56 cm⁻¹ per GPa, and its Grüneisen parameter, the modulus times the slope over the frequency, is 21.5 × 3.56/303.6 = 0.25. An error bar is half the difference between the slopes from squeezing and from stretching, so it holds both the noise and the curvature.

| cm⁻¹ | Symmetry | Squeezed | Stretched | Slope (cm⁻¹ per GPa) | Grüneisen parameter | Kinetic energy and motion |
| --- | --- | --- | --- | --- | --- | --- |
| 50.01 | A | 53.01 | 47.05 | 11.56 ± 0.34 | 4.96 | Cl 49%, Zn 30% |
| 50.43 | A | 51.72 | 49.23 | 4.83 ± 0.01 | 2.06 | Cl 52%, Mn 16% |
| 51.18 | A | 52.18 | 50.23 | 3.79 ± 0.06 | 1.59 | Cl 47%, Zn 27% |
| 51.68 | A | 54.75 | 48.85 | 11.45 ± 0.06 | 4.76 | Cl 50%, Zn 16% |
| 57.18 | A | 58.12 | 56.32 | 3.48 ± 0.02 | 1.31 | Cl 39%, Mn 37%, Zn 21% |
| 57.59 | A | 58.59 | 56.65 | 3.75 ± 0.04 | 1.40 | Zn 39%, Cl 36%, Mn 21% |
| 60.17 | A | 61.23 | 59.21 | 3.92 ± 0.08 | 1.40 | Cl 35%, Mn 32%, Zn 16% |
| 61.00 | A | 62.05 | 60.02 | 3.92 ± 0.01 | 1.38 | Zn 55%, Cl 30% |
| 62.51 | A | 63.16 | 61.89 | 2.47 ± 0.03 | 0.85 | Zn 44%, Cl 30%, Mn 23% |
| 63.19 | A | 63.80 | 62.62 | 2.29 ± 0.02 | 0.78 | Mn 33%, Cl 31%, Zn 30% |
| 65.89 | A | 66.47 | 65.35 | 2.17 ± 0.01 | 0.71 | Zn 68%, Cl 19% |
| 69.67 | A | 70.67 | 68.74 | 3.75 ± 0.03 | 1.15 | Cl 34%, Zn 25%, Cu 22% |
| 71.71 | A | 72.73 | 70.79 | 3.76 ± 0.04 | 1.12 | Cu 44%, Cl 31% |
| 72.54 | A | 73.53 | 71.61 | 3.72 ± 0.04 | 1.10 | Cu 47%, Cl 25% |
| 75.36 | A | 76.14 | 74.63 | 2.93 ± 0.02 | 0.83 | Cu 36%, Cl 32%, Zn 18% |
| 76.36 | A | 77.01 | 75.72 | 2.49 ± 0.06 | 0.70 | Cl 38%, Zn 24%, Mn 20% |
| 76.58 | A | 77.28 | 75.90 | 2.68 ± 0.06 | 0.75 | Cl 40%, Zn 25%, Cu 19% |
| 79.77 | A | 80.44 | 79.15 | 2.51 ± 0.01 | 0.68 | Zn 32%, Cl 26%, Cu 21% |
| 81.14 | A | 81.55 | 80.72 | 1.60 ± 0.08 | 0.42 | Cl 32%, Cu 28%, Zn 27% |
| 81.71 | A | 82.18 | 81.23 | 1.85 ± 0.08 | 0.48 | Cl 39%, Cu 25%, Mn 19% |
| 83.51 | A | 83.86 | 83.14 | 1.41 ± 0.10 | 0.36 | Cl 35%, Zn 34%, Mn 24% |
| 85.12 | A | 85.76 | 84.48 | 2.47 ± 0.10 | 0.62 | Zn 33%, Cl 32%, Ni 17% |
| 86.25 | A | 86.76 | 85.73 | 2.00 ± 0.08 | 0.50 | Cl 40%, Cu 26%, Zn 19% |
| 87.26 | A | 87.79 | 86.72 | 2.09 ± 0.10 | 0.51 | Cl 37%, Cu 23%, Zn 20% |
| 88.83 | A | 89.65 | 88.02 | 3.17 ± 0.10 | 0.77 | Cl 45%, Cu 20%, Mn 16% |
| 90.40 | A | 91.12 | 89.71 | 2.74 ± 0.07 | 0.65 | Cl 33%, Zn 28%, Cu 21% |
| 91.29 | A | 92.01 | 90.62 | 2.70 ± 0.03 | 0.63 | Cl 38%, Zn 21%, Ni 17% |
| 97.25 | A | 98.02 | 96.44 | 3.06 ± 0.19 | 0.68 | Cl 36%, Zn 33% |
| 98.29 | A | 99.50 | 97.08 | 4.70 ± 0.16 | 1.03 | Cl 40%, Cu 30%, Zn 21% |
| 99.39 | A | 100.16 | 98.60 | 3.02 ± 0.14 | 0.65 | Cl 41%, Ni 34% |
| 103.07 | A | 104.28 | 101.83 | 4.75 ± 0.21 | 0.99 | Cl 52%, Ni 17%, Cu 17% |
| 104.05 | A | 104.77 | 103.28 | 2.89 ± 0.19 | 0.60 | Cl 39%, Ni 37%, Zn 16% |
| 105.17 | A | 106.32 | 104.03 | 4.43 ± 0.15 | 0.91 | Cl 44%, Ni 18%, Zn 17% |
| 107.16 | A | 108.02 | 106.28 | 3.37 ± 0.18 | 0.68 | Cl 38%, Zn 28%, Ni 19% |
| 112.58 | A | 114.19 | 111.00 | 6.19 ± 0.19 | 1.18 | Cl 63%, Cu 20% |
| 113.23 | A | 113.91 | 112.45 | 2.84 ± 0.33 | 0.54 | Cl 51%, Zn 26%, Mn 16% |
| 116.77 | A | 117.79 | 115.68 | 4.09 ± 0.29 | 0.75 | Cl 63%, Zn 17% |
| 118.99 | A | 119.79 | 118.06 | 3.35 ± 0.37 | 0.60 | Cl 55%, Zn 22% |
| 121.51 | A | 122.31 | 120.55 | 3.41 ± 0.43 | 0.60 | Cl 70% |
| 123.18 | A | 124.11 | 122.18 | 3.74 ± 0.28 | 0.65 | Cl 68%, Zn 17% |
| 124.49 | A | 125.54 | 123.43 | 4.09 ± 0.19 | 0.71 | Cl 64% |
| 125.15 | A | 126.33 | 123.92 | 4.67 ± 0.25 | 0.80 | Cl 61% |
| 127.17 | A | 127.99 | 126.31 | 3.25 ± 0.18 | 0.55 | Cl 67%, Zn 16% |
| 128.90 | A | 130.00 | 127.78 | 4.31 ± 0.23 | 0.72 | Cl 68%, Zn 17% |
| 130.81 | A | 132.07 | 129.57 | 4.85 ± 0.16 | 0.80 | Cl 53%, Zn 25%, Mn 15% |
| 132.57 | A | 133.77 | 131.39 | 4.63 ± 0.15 | 0.75 | Cl 48%, Mn 24%, Zn 21% |
| 134.61 | A | 136.19 | 133.08 | 6.04 ± 0.13 | 0.96 | Cl 68% |
| 136.82 | A | 138.11 | 135.55 | 4.97 ± 0.18 | 0.78 | Cl 63%, Zn 17% |
| 137.63 | A | 138.73 | 136.51 | 4.31 ± 0.21 | 0.67 | Cl 56%, Zn 32% |
| 138.88 | A | 139.82 | 137.94 | 3.64 ± 0.13 | 0.56 | Cl 57%, Cu 16% |
| 139.41 | A | 140.51 | 138.29 | 4.29 ± 0.22 | 0.66 | Cl 60%, Cu 16%, Zn 15% |
| 140.47 | A | 141.54 | 139.39 | 4.17 ± 0.17 | 0.64 | Cl 64% |
| 141.66 | A | 142.48 | 140.79 | 3.29 ± 0.23 | 0.50 | Cl 53%, Zn 24%, Cu 19% |
| 142.98 | A | 143.79 | 142.15 | 3.18 ± 0.17 | 0.48 | Cl 55%, Mn 16%, Zn 15% |
| 143.65 | A | 144.72 | 142.56 | 4.19 ± 0.21 | 0.63 | Cl 66%, Zn 22% |
| 145.15 | A | 146.17 | 144.08 | 4.06 ± 0.25 | 0.60 | Cl 71% |
| 146.01 | A | 147.13 | 144.87 | 4.38 ± 0.21 | 0.64 | Cl 69%, Mn 17% |
| 147.19 | A | 148.17 | 146.18 | 3.85 ± 0.18 | 0.56 | Cl 64%, Zn 19% |
| 148.39 | A | 149.54 | 147.19 | 4.56 ± 0.26 | 0.66 | Cl 75% |
| 148.64 | A | 149.75 | 147.54 | 4.30 ± 0.15 | 0.62 | Cl 68% |
| 150.69 | A | 151.81 | 149.54 | 4.40 ± 0.23 | 0.63 | Cl 68%, Ni 17% |
| 151.40 | A | 152.53 | 150.25 | 4.43 ± 0.20 | 0.63 | Cl 77% |
| 152.51 | A | 153.71 | 151.29 | 4.70 ± 0.22 | 0.66 | Cl 75% |
| 153.18 | A | 154.23 | 152.07 | 4.18 ± 0.29 | 0.59 | Cl 85% |
| 154.83 | A | 156.08 | 153.57 | 4.86 ± 0.20 | 0.67 | Cl 72%, Ni 21% |
| 156.02 | A | 157.35 | 154.65 | 5.23 ± 0.28 | 0.72 | Cl 84% |
| 159.04 | A | 160.30 | 157.78 | 4.90 ± 0.16 | 0.66 | Cl 77% |
| 160.08 | A | 161.10 | 158.97 | 4.13 ± 0.32 | 0.55 | Cl 79% |
| 161.86 | A | 163.04 | 160.68 | 4.57 ± 0.17 | 0.61 | Cl 70%, Ni 24% |
| 163.21 | A | 164.50 | 161.91 | 5.02 ± 0.23 | 0.66 | Cl 85% |
| 164.85 | A | 166.48 | 163.24 | 6.29 ± 0.17 | 0.82 | Cl 88% |
| 166.68 | A | 168.11 | 165.21 | 5.62 ± 0.31 | 0.72 | Cl 86% |
| 168.61 | A | 169.90 | 167.36 | 4.92 ± 0.12 | 0.63 | Cl 78% |
| 170.50 | A | 171.78 | 169.21 | 4.98 ± 0.20 | 0.63 | Cl 88% |
| 172.30 | A | 173.74 | 170.84 | 5.62 ± 0.25 | 0.70 | Cl 81% |
| 173.74 | A | 174.99 | 172.44 | 4.95 ± 0.30 | 0.61 | Cl 86% |
| 174.65 | A | 175.99 | 173.31 | 5.20 ± 0.19 | 0.64 | Cl 87% |
| 177.27 | A | 178.76 | 175.77 | 5.79 ± 0.23 | 0.70 | Cl 93% |
| 178.67 | A | 180.16 | 177.16 | 5.83 ± 0.26 | 0.70 | Cl 92% |
| 179.78 | A | 181.22 | 178.27 | 5.73 ± 0.33 | 0.68 | Cl 86% |
| 183.38 | A | 185.01 | 181.75 | 6.34 ± 0.23 | 0.74 | Cl 83% |
| 184.43 | A | 186.10 | 182.78 | 6.44 ± 0.20 | 0.75 | Cl 86% |
| 185.99 | A | 187.58 | 184.42 | 6.12 ± 0.19 | 0.71 | Cl 84% |
| 187.55 | A | 188.94 | 186.17 | 5.36 ± 0.20 | 0.61 | Cl 87% |
| 189.34 | A | 190.75 | 187.93 | 5.48 ± 0.22 | 0.62 | Cl 76% |
| 191.12 | A | 192.46 | 189.80 | 5.17 ± 0.16 | 0.58 | Cl 83% |
| 192.74 | A | 194.45 | 191.04 | 6.61 ± 0.23 | 0.74 | Cl 82% |
| 193.19 | A | 194.49 | 191.90 | 5.02 ± 0.18 | 0.56 | Cl 78% |
| 194.11 | A | 195.71 | 192.52 | 6.20 ± 0.20 | 0.69 | Cl 73% |
| 197.41 | A | 198.86 | 195.97 | 5.61 ± 0.19 | 0.61 | Cl 78% |
| 198.53 | A | 200.19 | 196.88 | 6.43 ± 0.23 | 0.70 | Cl 74% |
| 199.66 | A | 201.07 | 198.26 | 5.46 ± 0.20 | 0.59 | Cl 76% |
| 200.61 | A | 201.86 | 199.34 | 4.89 ± 0.20 | 0.52 | Cl 77% |
| 201.40 | A | 202.92 | 199.89 | 5.89 ± 0.20 | 0.63 | Cl 81% |
| 202.45 | A | 204.19 | 200.71 | 6.75 ± 0.23 | 0.72 | Cl 73% |
| 206.03 | A | 207.74 | 204.30 | 6.68 ± 0.28 | 0.70 | Cl 80% |
| 207.25 | A | 208.79 | 205.75 | 5.90 ± 0.18 | 0.61 | Cl 79% |
| 207.98 | A | 209.21 | 206.74 | 4.78 ± 0.19 | 0.49 | Cl 72%, Ni 16% |
| 209.80 | A | 211.43 | 208.19 | 6.28 ± 0.19 | 0.64 | Cl 75% |
| 211.29 | A | 212.82 | 209.77 | 5.92 ± 0.18 | 0.60 | Cl 81% |
| 213.30 | A | 214.72 | 211.89 | 5.49 ± 0.18 | 0.55 | Cl 79% |
| 213.75 | A | 215.01 | 212.48 | 4.90 ± 0.17 | 0.49 | Cl 74% |
| 216.43 | A | 217.93 | 214.95 | 5.78 ± 0.17 | 0.57 | Cl 78% |
| 217.78 | A | 219.37 | 216.20 | 6.14 ± 0.22 | 0.61 | Cl 77% |
| 218.29 | A | 220.02 | 216.58 | 6.67 ± 0.23 | 0.66 | Cl 74% |
| 219.15 | A | 220.39 | 217.91 | 4.82 ± 0.17 | 0.47 | Cl 71% |
| 220.55 | A | 222.10 | 219.00 | 6.02 ± 0.20 | 0.59 | Cl 74% |
| 223.17 | A | 224.72 | 221.61 | 6.05 ± 0.24 | 0.58 | Cl 72% |
| 224.95 | A | 226.57 | 223.34 | 6.27 ± 0.20 | 0.60 | Cl 76% |
| 225.17 | A | 226.84 | 223.55 | 6.38 ± 0.18 | 0.61 | Cl 80% |
| 226.59 | A | 228.27 | 224.93 | 6.48 ± 0.20 | 0.61 | Cl 77% |
| 227.03 | A | 228.58 | 225.50 | 5.96 ± 0.18 | 0.56 | Cl 76%; stretches Ni–Cl |
| 228.92 | A | 230.62 | 227.26 | 6.51 ± 0.17 | 0.61 | Cl 73% |
| 231.98 | A | 233.45 | 230.51 | 5.70 ± 0.24 | 0.53 | Cl 73%, Ni 17%; stretches Ni–Cl |
| 232.42 | A | 233.96 | 230.92 | 5.89 ± 0.17 | 0.54 | Cl 68%, Ni 22%; stretches Ni–Cl |
| 233.57 | A | 235.20 | 231.97 | 6.26 ± 0.19 | 0.58 | Cl 74% |
| 235.68 | A | 237.32 | 234.08 | 6.29 ± 0.14 | 0.57 | Cl 83% |
| 237.51 | A | 239.18 | 235.89 | 6.38 ± 0.13 | 0.58 | Cl 81% |
| 238.57 | A | 239.99 | 237.18 | 5.46 ± 0.14 | 0.49 | Cl 76% |
| 239.86 | A | 241.50 | 238.26 | 6.30 ± 0.15 | 0.56 | Cl 75% |
| 243.04 | A | 244.69 | 241.44 | 6.30 ± 0.13 | 0.56 | Cl 94% |
| 243.89 | A | 245.48 | 242.34 | 6.10 ± 0.17 | 0.54 | Cl 79% |
| 244.11 | A | 245.60 | 242.64 | 5.75 ± 0.17 | 0.51 | Cl 87% |
| 244.41 | A | 246.12 | 242.77 | 6.50 ± 0.14 | 0.57 | Cl 90% |
| 245.68 | A | 247.20 | 244.20 | 5.82 ± 0.15 | 0.51 | Cl 83% |
| 249.65 | A | 251.32 | 248.04 | 6.36 ± 0.12 | 0.55 | Cl 85% |
| 250.51 | A | 251.85 | 249.20 | 5.14 ± 0.12 | 0.44 | Cl 91% |
| 251.52 | A | 252.83 | 250.24 | 5.02 ± 0.11 | 0.43 | Cl 97% |
| 253.09 | A | 254.31 | 251.91 | 4.66 ± 0.10 | 0.40 | Cl 94% |
| 254.02 | A | 255.34 | 252.74 | 5.03 ± 0.10 | 0.43 | Cl 95% |
| 254.43 | A | 255.85 | 253.08 | 5.38 ± 0.08 | 0.45 | Cl 98% |
| 255.06 | A | 256.30 | 253.87 | 4.71 ± 0.08 | 0.40 | Cl 97% |
| 256.15 | A | 257.62 | 254.76 | 5.56 ± 0.06 | 0.47 | Cl 98% |
| 256.97 | A | 258.05 | 255.93 | 4.13 ± 0.08 | 0.34 | Cl 98% |
| 257.33 | A | 258.55 | 256.14 | 4.68 ± 0.10 | 0.39 | Cl 94% |
| 257.99 | A | 259.28 | 256.73 | 4.96 ± 0.11 | 0.41 | Cl 90% |
| 258.49 | A | 259.71 | 257.31 | 4.66 ± 0.09 | 0.39 | Cl 95% |
| 258.83 | A | 260.36 | 257.37 | 5.79 ± 0.10 | 0.48 | Cl 82% |
| 259.64 | A | 261.13 | 258.20 | 5.68 ± 0.11 | 0.47 | Cl 79% |
| 261.49 | A | 262.90 | 260.12 | 5.39 ± 0.11 | 0.44 | Cl 85% |
| 262.25 | A | 264.06 | 260.53 | 6.85 ± 0.06 | 0.56 | Cl 89% |
| 262.73 | A | 264.37 | 261.16 | 6.22 ± 0.09 | 0.51 | Cl 85% |
| 263.15 | A | 264.67 | 261.70 | 5.76 ± 0.09 | 0.47 | Cl 84% |
| 267.11 | A | 268.57 | 265.67 | 5.62 ± 0.17 | 0.45 | Cl 72%; stretches Ni–Cl |
| 267.93 | A | 269.19 | 266.71 | 4.82 ± 0.11 | 0.39 | Cl 66% |
| 268.95 | A | 270.64 | 267.31 | 6.45 ± 0.13 | 0.51 | Cl 63%, Ni 17%; stretches Ni–Cl |
| 271.52 | A | 272.76 | 270.30 | 4.78 ± 0.14 | 0.38 | Cl 64% |
| 271.79 | A | 272.97 | 270.65 | 4.51 ± 0.11 | 0.36 | Cl 61%, Cu 20%; stretches Cu–Cl |
| 273.34 | A | 274.70 | 272.01 | 5.22 ± 0.15 | 0.41 | Cl 57%, Mn 16% |
| 274.45 | A | 275.89 | 273.03 | 5.55 ± 0.15 | 0.43 | Cl 60%, Ni 25%; stretches Ni–Cl |
| 275.52 | A | 276.53 | 274.53 | 3.88 ± 0.10 | 0.30 | Cl 55%, Ni 23%; stretches Ni–Cl and Cu–Cl |
| 280.10 | A | 281.68 | 278.57 | 6.02 ± 0.15 | 0.46 | Cl 62%, Ni 18%; stretches Ni–Cl |
| 283.23 | A | 284.66 | 281.82 | 5.52 ± 0.16 | 0.42 | Cl 64%, Mn 31% |
| 286.20 | A | 287.85 | 284.60 | 6.32 ± 0.16 | 0.47 | Cl 56%, Ni 36%; stretches Ni–Cl |
| 289.67 | A | 291.08 | 288.29 | 5.43 ± 0.14 | 0.40 | Cl 58%, Mn 23% |
| 290.83 | A | 292.10 | 289.58 | 4.89 ± 0.13 | 0.36 | Cl 58%, Cu 25%; stretches Cu–Cl |
| 291.76 | A | 292.96 | 290.58 | 4.61 ± 0.12 | 0.34 | Cl 58%, Cu 33%; stretches Cu–Cl |
| 302.56 | A | 303.47 | 301.68 | 3.48 ± 0.06 | 0.25 | Cl 53%, Cu 40%; stretches Cu–Cl |
| 303.61 | A | 304.55 | 302.71 | 3.56 ± 0.07 | 0.25 | Cl 53%, Cu 41%; stretches Cu–Cl |

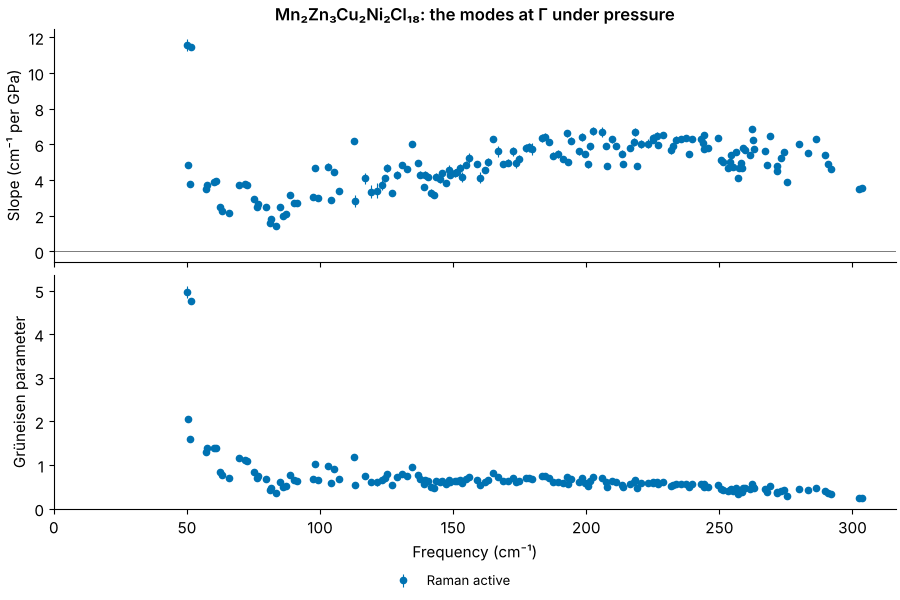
The slope with pressure (top) and the Grüneisen parameter (bottom) of each mode at Γ of ordering S1056 (P1). An error bar is half the difference between the slopes from squeezing and from stretching.

The error bars are numerical, and rounded up. They leave out the functional's own error, which is usually the larger, and all effects of temperature.


```
Our DFT code, r²SCAN+rVV10+U with spin, the stress and forces of a strained cell: 54 atoms (P1 at rest), 6×3×2 k-points, 500 eV, 80 s (median of 12 runs) on one NVIDIA GB200 GPU
Our DFT code, r²SCAN+rVV10+U with spin, the forces in the squeezed cell: 54 atoms (P1 at rest), 5×3×2 k-points, 500 eV, 25 s (median of 325 runs) on one NVIDIA GB200 GPU
Our DFT code, r²SCAN+rVV10+U with spin, the forces in the stretched cell: 54 atoms (P1 at rest), 5×3×2 k-points, 500 eV, 26 s (median of 325 runs) on one NVIDIA GB200 GPU
```

## Thermal expansion and heat capacity of polymorph F2

The phonons here are calculated in the learned interatomic potential that was used for the structure search.

A harmonic crystal doesn't expand. A real one does because its frequencies change with strain, so that straining it can lower the phonons' free energy at the cost of some elastic energy. Two routes are taken. The first expands to first order about the static structure, which gives every direction. The second finds the least of the free energy over several volumes, which also gives the bulk modulus against temperature, but it keeps the static shape of the cell at each volume. Neither includes the change of frequency that the phonons' own amplitudes bring.

Polymorph F2 is an ensemble of orderings. The values are for ordering S469 (P1, 54 atoms), ordering S1056 (P1, 54 atoms) and ordering F2-932 (P1, 54 atoms), which stand for 75%, 18% and 6% of its weight at 300 K, each for itself and for any uncalculated orderings that are assigned to it. Its values are their averages with those weights, scaled to add up to one, at every temperature, and a spread is their weighted standard deviation. Each is a periodic ordering, so disorder within a crystal isn't included.

### Ordering S469

The ordering (P1, 54 atoms) was taken from DFT and relaxed again in the learned potential, since phonons need a structure at rest in the forces that are used. Its volume went from 20.916 to 21.039 Å³ per atom, a change of 0.6%, and the furthest that an atom moved within the cell was 0.031 Å. The conventional cell is then a = 6.248, b = 12.173 and c = 15.727 Å, with α = 75.8°, β = 84.2° and γ = 79.0°.

The force constants come from moving each of the 54 atoms of the primitive cell by ±0.02 Å along three axes, in a supercell of 1998 atoms. On a mesh of 12×6×4 wave vectors, which avoids Γ, the frequencies reach 9.45 THz and average 5.33 THz. The lowest is 0.14 THz, so none is imaginary.

The mesh's modes are spread as follows, per atom of the crystal. Each mode is divided among the elements by their shares of its kinetic energy.

| Frequency (THz) | All | Cl | Mn | Ni | Cu | Zn |
| --- | --- | --- | --- | --- | --- | --- |
| 0.00 to 0.32 | 0.0012 | 0.0006 | 0.0001 | 0.0001 | 0.0001 | 0.0002 |
| 0.32 to 0.63 | 0.0073 | 0.0039 | 0.0007 | 0.0007 | 0.0008 | 0.0013 |
| 0.63 to 0.95 | 0.0186 | 0.0097 | 0.0017 | 0.0017 | 0.0022 | 0.0033 |
| 0.95 to 1.26 | 0.0325 | 0.0165 | 0.0033 | 0.0029 | 0.0035 | 0.0064 |
| 1.26 to 1.58 | 0.0658 | 0.0311 | 0.0078 | 0.0047 | 0.0066 | 0.0156 |
| 1.58 to 1.89 | 0.1022 | 0.0366 | 0.0113 | 0.0042 | 0.0094 | 0.0407 |
| 1.89 to 2.21 | 0.1073 | 0.0354 | 0.0256 | 0.0044 | 0.0142 | 0.0276 |
| 2.21 to 2.52 | 0.0651 | 0.0226 | 0.0057 | 0.0058 | 0.0167 | 0.0143 |
| 2.52 to 2.84 | 0.1097 | 0.0359 | 0.0095 | 0.0176 | 0.0243 | 0.0224 |
| 2.84 to 3.15 | 0.0979 | 0.0327 | 0.0123 | 0.0176 | 0.0121 | 0.0232 |
| 3.15 to 3.47 | 0.0849 | 0.0310 | 0.0089 | 0.0085 | 0.0159 | 0.0206 |
| 3.47 to 3.78 | 0.1082 | 0.0542 | 0.0097 | 0.0087 | 0.0152 | 0.0204 |
| 3.78 to 4.10 | 0.1188 | 0.0763 | 0.0086 | 0.0058 | 0.0060 | 0.0221 |
| 4.10 to 4.41 | 0.1457 | 0.1067 | 0.0111 | 0.0094 | 0.0054 | 0.0130 |
| 4.41 to 4.73 | 0.1645 | 0.1260 | 0.0115 | 0.0111 | 0.0058 | 0.0101 |
| 4.73 to 5.04 | 0.1380 | 0.1112 | 0.0036 | 0.0079 | 0.0077 | 0.0076 |
| 5.04 to 5.36 | 0.1348 | 0.1105 | 0.0029 | 0.0070 | 0.0067 | 0.0076 |
| 5.36 to 5.67 | 0.1474 | 0.1263 | 0.0039 | 0.0072 | 0.0019 | 0.0081 |
| 5.67 to 5.99 | 0.1114 | 0.0922 | 0.0044 | 0.0056 | 0.0010 | 0.0082 |
| 5.99 to 6.30 | 0.1089 | 0.0847 | 0.0073 | 0.0086 | 0.0010 | 0.0074 |
| 6.30 to 6.62 | 0.1123 | 0.0873 | 0.0087 | 0.0072 | 0.0014 | 0.0077 |
| 6.62 to 6.93 | 0.1118 | 0.0854 | 0.0085 | 0.0099 | 0.0011 | 0.0068 |
| 6.93 to 7.25 | 0.1156 | 0.0942 | 0.0068 | 0.0071 | 0.0009 | 0.0067 |
| 7.25 to 7.56 | 0.1645 | 0.1416 | 0.0070 | 0.0070 | 0.0013 | 0.0076 |
| 7.56 to 7.88 | 0.1928 | 0.1643 | 0.0092 | 0.0094 | 0.0022 | 0.0077 |
| 7.88 to 8.19 | 0.1581 | 0.1119 | 0.0160 | 0.0187 | 0.0038 | 0.0077 |
| 8.19 to 8.51 | 0.1065 | 0.0704 | 0.0132 | 0.0122 | 0.0059 | 0.0048 |
| 8.51 to 8.82 | 0.0566 | 0.0344 | 0.0023 | 0.0062 | 0.0114 | 0.0023 |
| 8.82 to 9.14 | 0.0522 | 0.0320 | 0.0003 | 0.0032 | 0.0154 | 0.0014 |
| 9.14 to 9.45 | 0.0597 | 0.0347 | 0.0003 | 0.0016 | 0.0224 | 0.0007 |

#### Heat capacity and entropy

With x = hν/kT, a mode adds k·x²eˣ/(eˣ − 1)² to the heat capacity, k[x/(eˣ − 1) − ln(1 − e⁻ˣ)] to the entropy, and hν/2 + kT ln(1 − e⁻ˣ) to the free energy. These are averaged over the mesh, and given per atom. The mean square frequency is 33.28 THz², which corresponds to a Debye temperature of (h/k)·√(5⟨ν²⟩/3) = 357 K.

| T (K) | Free energy (meV) | Energy (meV) | Entropy (k) | Cv (k) | Cv (J/(g K)) |
| --- | --- | --- | --- | --- | --- |
| 0 | 33.04 | 33.04 | 0.0000 | 0.0000 | 0.0000 |
| 30 | 32.94 | 33.31 | 0.1421 | 0.3204 | 0.0605 |
| 40 | 32.77 | 33.67 | 0.2636 | 0.5394 | 0.1019 |
| 50 | 32.48 | 34.24 | 0.4093 | 0.7768 | 0.1467 |
| 75 | 31.15 | 36.55 | 0.8353 | 1.3487 | 0.2547 |
| 100 | 28.86 | 39.96 | 1.2878 | 1.7943 | 0.3389 |
| 125 | 25.61 | 44.18 | 1.7240 | 2.1073 | 0.3980 |
| 150 | 21.46 | 48.97 | 2.1284 | 2.3231 | 0.4388 |
| 200 | 10.71 | 59.60 | 2.8363 | 2.5814 | 0.4875 |
| 250 | −2.82 | 71.04 | 3.4286 | 2.7192 | 0.5136 |
| 300 | −18.70 | 82.95 | 3.9321 | 2.7999 | 0.5288 |
| 350 | −36.61 | 95.13 | 4.3678 | 2.8506 | 0.5384 |
| 400 | −56.27 | 107.49 | 4.7508 | 2.8844 | 0.5448 |
| 450 | −77.49 | 119.97 | 5.0919 | 2.9080 | 0.5492 |
| 500 | −100.10 | 132.54 | 5.3992 | 2.9251 | 0.5525 |
| 600 | −149.00 | 157.85 | 5.9347 | 2.9476 | 0.5567 |
| 700 | −202.15 | 183.31 | 6.3902 | 2.9613 | 0.5593 |
| 800 | −258.96 | 208.87 | 6.7863 | 2.9703 | 0.5610 |
| 900 | −318.98 | 234.50 | 7.1365 | 2.9765 | 0.5622 |
| 1000 | −381.85 | 260.17 | 7.4503 | 2.9809 | 0.5630 |

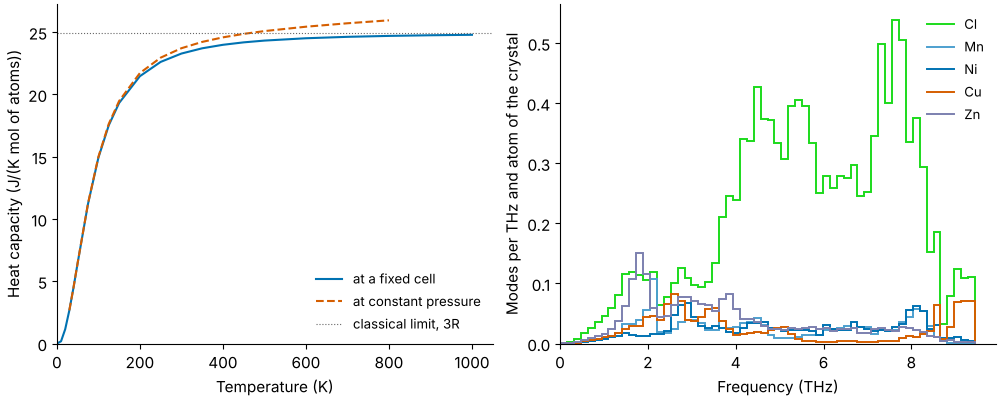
The lattice's heat capacity in ordering S469 (left), and the density of the phonons from which it comes, divided among the elements by their shares of each mode's kinetic energy (right). The curve at constant pressure ends before the strain from warming passes 1.7% in the mean or 3% in one direction.

#### Stiffness

The cell was strained by ±0.6% in each of the six Voigt directions, with shears as engineering strains, and its atoms were relaxed each time. x, y and z are the Cartesian axes in which the conventional cell's unit vectors are a = (1.000, 0.000, 0.000), b = (0.192, 0.981, 0.000), c = (0.102, 0.230, 0.968). Stresses are in GPa, and positive in tension.

| Strain | xx | yy | zz | yz | xz | xy | Energy (meV/atom) | Largest shift (Å) |
| --- | --- | --- | --- | --- | --- | --- | --- | --- |
| +xx | 0.430 | 0.125 | 0.074 | 0.041 | 0.010 | −0.006 | 0.173 | 0.006 |
| −xx | −0.450 | −0.131 | −0.078 | −0.042 | −0.010 | 0.006 | 0.178 | 0.006 |
| +yy | 0.127 | 0.364 | 0.141 | 0.141 | −0.001 | 0.008 | 0.147 | 0.016 |
| −yy | −0.129 | −0.378 | −0.150 | −0.145 | 0.002 | −0.010 | 0.151 | 0.015 |
| +zz | 0.074 | 0.142 | 0.147 | 0.025 | 0.001 | −0.006 | 0.062 | 0.014 |
| −zz | −0.079 | −0.149 | −0.163 | −0.024 | 0.001 | 0.007 | 0.066 | 0.014 |
| +yz | 0.041 | 0.141 | 0.023 | 0.117 | −0.004 | −0.004 | 0.049 | 0.007 |
| −yz | −0.042 | −0.145 | −0.025 | −0.118 | 0.004 | 0.003 | 0.049 | 0.007 |
| +xz | 0.009 | −0.003 | −0.001 | −0.004 | 0.062 | 0.052 | 0.027 | 0.008 |
| −xz | −0.010 | 0.001 | −0.001 | 0.004 | −0.063 | −0.051 | 0.027 | 0.008 |
| +xy | −0.007 | 0.008 | −0.007 | −0.004 | 0.051 | 0.129 | 0.053 | 0.005 |
| −xy | 0.004 | −0.009 | 0.006 | 0.003 | −0.052 | −0.129 | 0.053 | 0.005 |

Each column of the stiffness is the difference between two such stresses over 0.012. So C₁₁ = (0.430 − (−0.450))/0.012 = 73.3 GPa. Making the matrix symmetric and giving it the relaxed structure's symmetry changes no entry by more than 0.1 GPa.

| C (GPa) | xx | yy | zz | yz | xz | xy |
| --- | --- | --- | --- | --- | --- | --- |
| xx | 73.3 | 21.3 | 12.7 | 6.9 | 1.6 | −0.9 |
| yy | 21.3 | 61.8 | 24.2 | 23.8 | −0.3 | 1.5 |
| zz | 12.7 | 24.2 | 25.8 | 4.0 | 0.0 | −1.1 |
| yz | 6.9 | 23.8 | 4.0 | 19.6 | −0.7 | −0.6 |
| xz | 1.6 | −0.3 | 0.0 | −0.7 | 10.4 | 8.6 |
| xy | −0.9 | 1.5 | −1.1 | −0.6 | 8.6 | 21.4 |

Its least eigenvalue is 5.0 GPa, so it resists every strain. Its inverse is the compliance S, and one over the sum of S's upper left nine entries is the static bulk modulus under even pressure, 21.4 GPa.

#### Grüneisen parameters

The force constants were calculated again in each of the twelve strained cells. A mode with eigenvector e and angular frequency ω then has γᵢ = −⟨e|∂D/∂εᵢ|e⟩/(2ω²) = −∂ln ω/∂εᵢ, where D is the dynamical matrix, and its volume parameter is the mean of γ along x, y and z. The optical modes at Γ are these. Modes within 0.005 THz share their mean. No separate long-range electric term is added to the phonons, so the splitting of longitudinal from transverse optical modes is missing at Γ and rough near it.

| Mode | THz | Mostly | γ xx | γ yy | γ zz | γ volume |
| --- | --- | --- | --- | --- | --- | --- |
| 4 | 1.05 | Cl 49% | 2.28 | 1.33 | 2.71 | 2.11 |
| 5 | 1.06 | Cl 51% | 2.55 | 1.67 | 2.67 | 2.30 |
| 6 | 1.27 | Cl 51% | 2.76 | 3.45 | 6.71 | 4.31 |
| 7 | 1.32 | Cl 52% | 2.53 | 3.19 | 6.48 | 4.07 |
| 8 | 1.46 | Cl 46% | 1.73 | 3.04 | 3.35 | 2.71 |
| 9 | 1.48 | Cl 49% | 1.65 | 3.16 | 3.52 | 2.78 |
| 10 | 1.58 | Zn 39% | 1.68 | 0.53 | 0.96 | 1.06 |
| 11 | 1.67 | Zn 53% | 1.78 | 0.92 | 1.37 | 1.36 |
| 12 | 1.69 | Cl 49% | 0.29 | 2.11 | 2.29 | 1.57 |
| 13 | 1.70 | Cl 48% | 0.87 | 1.83 | 2.15 | 1.62 |
| 14 | 1.80 | Zn 39% | 2.08 | 0.62 | 1.08 | 1.26 |
| 15 | 1.82 | Cl 39% | 1.74 | 0.87 | 1.09 | 1.23 |
| 16 | 1.87 | Zn 38% | 1.71 | 0.71 | 0.89 | 1.10 |
| 17 | 1.95 | Zn 68% | 1.77 | 0.38 | 0.45 | 0.87 |
| 18 | 2.02 | Zn 42% | 1.91 | 0.21 | 0.40 | 0.84 |
| 19 | 2.11 | Mn 67% | 0.46 | −0.03 | 0.04 | 0.16 |
| 20 | 2.15 | Cu 33% | 1.35 | 0.36 | 0.82 | 0.85 |
| 21 | 2.21 | Cl 28% | 1.34 | 0.06 | 0.64 | 0.68 |
| 22 | 2.48 | Cu 49% | 1.90 | 0.21 | 0.36 | 0.82 |
| 23 | 2.53 | Cu 34% | 1.65 | 0.22 | 0.29 | 0.72 |
| 24 | 2.67 | Cu 35% | 1.90 | 0.21 | 0.20 | 0.77 |
| 25 | 2.75 | Cl 30% | 1.84 | 0.08 | 0.21 | 0.71 |
| 26 | 2.81 | Cl 37% | 0.59 | 0.53 | 0.31 | 0.48 |
| 27 | 2.88 | Ni 38% | 1.84 | 0.13 | 0.38 | 0.78 |
| 28 | 2.91 | Cl 48% | 0.17 | 1.89 | 0.71 | 0.92 |
| 29 | 2.97 | Ni 40% | 1.07 | 0.55 | 0.40 | 0.67 |
| 30 | 3.03 | Cl 46% | −0.05 | 2.10 | 0.86 | 0.97 |
| 31 | 3.15 | Cl 39% | 2.72 | 0.25 | 0.51 | 1.16 |
| 32 | 3.18 | Cl 33% | 2.43 | 0.13 | 0.35 | 0.97 |
| 33 | 3.19 | Cl 29% | 0.21 | 0.44 | 0.20 | 0.28 |
| 34 | 3.31 | Zn 47% | 0.09 | 0.73 | 0.29 | 0.37 |
| 35 | 3.36 | Cu 48% | 2.87 | 0.33 | 0.33 | 1.18 |
| 36 | 3.46 | Cl 38% | 1.87 | 0.40 | 0.39 | 0.89 |
| 37 | 3.47 | Cu 31% | 1.96 | 0.36 | 0.38 | 0.90 |
| 38 | 3.50 | Cu 49% | 2.13 | 0.40 | 0.46 | 1.00 |
| 39 | 3.64 | Cl 52% | 2.61 | 0.29 | 0.42 | 1.10 |
| 40 | 3.65 | Cl 96% | 1.25 | 0.16 | 0.73 | 0.71 |
| 41 | 3.73 | Cl 48% | 2.50 | 0.40 | 0.40 | 1.10 |
| 42 | 3.76 | Cl 43% | 1.55 | 0.89 | 0.57 | 1.00 |
| 43 | 3.79 | Cl 37% | 1.19 | 0.86 | 0.56 | 0.87 |
| 44 | 3.83 | Cl 49% | 1.48 | 0.92 | 0.52 | 0.97 |
| 45 | 3.86 | Cl 49% | 1.96 | 0.74 | 0.58 | 1.10 |
| 46 | 3.89 | Cl 50% | 0.65 | 1.58 | 0.85 | 1.03 |
| 47 | 3.93 | Cl 57% | 3.28 | 0.52 | 0.48 | 1.43 |
| 48 | 3.97 | Cl 72% | 1.54 | 0.95 | 0.71 | 1.07 |
| 49 | 3.98 | Cl 70% | 2.16 | 0.96 | 0.76 | 1.29 |
| 50 | 4.06 | Cl 64% | 1.07 | 0.88 | 0.58 | 0.84 |
| 51 | 4.09 | Cl 55% | 0.76 | 0.67 | 0.83 | 0.76 |
| 52 | 4.17 | Cl 69% | 2.74 | 0.69 | 0.61 | 1.35 |
| 53 | 4.20 | Cl 77% | 1.66 | 0.57 | 0.55 | 0.93 |
| 54 | 4.25 | Cl 67% | 1.32 | 0.81 | 0.63 | 0.92 |
| 55 | 4.27 | Cl 70% | 1.30 | 0.95 | 0.73 | 0.99 |
| 56 | 4.28 | Cl 64% | 1.42 | 0.75 | 0.54 | 0.90 |
| 57 | 4.36 | Cl 75% | 1.14 | 0.60 | 0.47 | 0.74 |
| 58 | 4.37 | Cl 77% | 1.66 | 0.77 | 0.50 | 0.98 |
| 59 | 4.39 | Cl 81% | 1.55 | 0.59 | 0.53 | 0.89 |
| 60 | 4.44 | Cl 81% | 1.13 | 0.89 | 0.74 | 0.92 |
| 61 | 4.46 | Cl 81% | 1.49 | 0.60 | 0.69 | 0.93 |
| 62 | 4.57 | Cl 76% | 2.79 | 0.68 | 0.48 | 1.32 |
| 63 | 4.58 | Cl 84% | 2.74 | 0.57 | 0.41 | 1.24 |
| 64 | 4.60 | Cl 76% | 1.21 | 0.82 | 0.67 | 0.90 |
| 65 | 4.67 | Cl 79% | 1.51 | 0.52 | 0.39 | 0.81 |
| 66 | 4.70 | Cl 67% | 2.43 | 0.61 | 0.52 | 1.19 |
| 67 | 4.74 | Cl 66% | 1.76 | 0.65 | 0.39 | 0.93 |
| 68 | 4.77 | Cl 78% | 1.98 | 0.49 | 0.50 | 0.99 |
| 69 | 4.82 | Cl 82% | 1.69 | 0.45 | 0.45 | 0.86 |
| 70 | 4.84 | Cl 89% | 1.43 | 1.34 | 0.78 | 1.18 |
| 71 | 4.88 | Cl 82% | 1.58 | 0.95 | 0.56 | 1.03 |
| 72 | 4.91 | Cl 71% | 1.18 | 0.06 | 0.32 | 0.52 |
| 73 | 4.95 | Cl 88% | 1.97 | 0.54 | 0.45 | 0.99 |
| 74 | 5.00 | Cl 69% | 2.49 | 0.70 | 0.47 | 1.22 |
| 75 | 5.03 | Cl 74% | 1.23 | 0.13 | 0.33 | 0.56 |
| 76 | 5.06 | Cl 77% | 2.06 | 0.86 | 0.52 | 1.15 |
| 77 | 5.18 | Cl 88% | 2.00 | 1.13 | 0.81 | 1.32 |
| 78 | 5.20 | Cl 87% | 1.95 | 1.32 | 0.71 | 1.33 |
| 79 | 5.22 | Cl 89% | 1.88 | 0.95 | 0.62 | 1.15 |
| 80 | 5.27 | Cl 87% | 1.86 | 1.12 | 0.74 | 1.24 |
| 81 | 5.29 | Cl 89% | 1.87 | 0.32 | 0.35 | 0.85 |
| 82 | 5.32 | Cl 88% | 1.90 | 0.64 | 0.47 | 1.01 |
| 83 | 5.34 | Cl 78% | 2.09 | 0.89 | 0.51 | 1.16 |
| 84 | 5.37 | Cl 88% | 2.01 | 0.84 | 0.53 | 1.12 |
| 85 | 5.40 | Cl 93% | 2.14 | 0.51 | 0.57 | 1.07 |
| 86 | 5.43 | Cl 87% | 1.41 | 1.53 | 0.68 | 1.21 |
| 87 | 5.44 | Cl 85% | 2.22 | 0.47 | 0.30 | 1.00 |
| 88 | 5.49 | Cl 83% | 1.75 | 0.51 | 0.34 | 0.86 |
| 89 | 5.54 | Cl 86% | 1.76 | 0.61 | 0.45 | 0.94 |
| 90 | 5.59 | Cl 85% | 1.91 | 0.86 | 0.47 | 1.08 |
| 91 | 5.62 | Cl 84% | 2.09 | 1.02 | 0.58 | 1.23 |
| 92 | 5.64 | Cl 88% | 1.56 | 1.35 | 0.61 | 1.17 |
| 93 | 5.77 | Cl 82% | 0.80 | 1.65 | 0.75 | 1.07 |
| 94 | 5.80 | Cl 88% | 1.00 | 1.46 | 0.75 | 1.07 |
| 95 | 5.90 | Cl 81% | 0.84 | 1.67 | 0.79 | 1.10 |
| 96 | 5.91 | Cl 81% | 0.85 | 1.49 | 0.75 | 1.03 |
| 97 | 5.93 | Cl 64% | 0.59 | 1.76 | 0.82 | 1.06 |
| 98 | 6.02 | Cl 76% | 0.90 | 1.86 | 0.80 | 1.19 |
| 99 | 6.05 | Cl 63% | 1.51 | 1.32 | 0.63 | 1.15 |
| 100 | 6.09 | Cl 76% | 1.23 | 1.65 | 0.76 | 1.21 |
| 101 | 6.14 | Cl 72% | 1.70 | 1.74 | 0.85 | 1.43 |
| 102 | 6.30 | Cl 80% | 1.28 | 1.52 | 0.78 | 1.19 |
| 103 | 6.34 | Cl 64% | 0.14 | 1.59 | 0.57 | 0.77 |
| 104 | 6.45 | Cl 81% | 1.20 | 1.31 | 0.59 | 1.03 |
| 105 | 6.46 | Cl 83% | 1.20 | 1.31 | 0.59 | 1.03 |
| 106 | 6.48 | Cl 82% | 1.16 | 1.20 | 0.66 | 1.00 |
| 107 | 6.63 | Cl 83% | 1.23 | 0.91 | 0.44 | 0.86 |
| 108 | 6.66 | Cl 81% | 0.74 | 1.15 | 0.64 | 0.84 |
| 109 | 6.69 | Cl 82% | 1.45 | 1.00 | 0.46 | 0.97 |
| 110 | 6.75 | Cl 77% | 1.54 | 1.27 | 0.61 | 1.14 |
| 111 | 6.87 | Cl 84% | 1.26 | 0.93 | 0.45 | 0.88 |
| 112 | 6.90 | Cl 86% | 0.95 | 0.90 | 0.56 | 0.80 |
| 113 | 6.97 | Cl 75% | 1.64 | 0.78 | 0.42 | 0.95 |
| 114 | 6.99 | Cl 80% | 1.25 | 0.79 | 0.40 | 0.81 |
| 115 | 7.06 | Cl 81% | 0.67 | 1.44 | 0.57 | 0.89 |
| 116 | 7.14 | Cl 80% | 0.41 | 0.97 | 0.54 | 0.64 |
| 117 | 7.15 | Cl 87% | 0.55 | 1.13 | 0.57 | 0.75 |
| 118 | 7.23 | Cl 96% | 0.43 | 1.10 | 0.64 | 0.72 |
| 119 | 7.28 | Cl 80% | 0.42 | 1.03 | 0.52 | 0.66 |
| 120 | 7.33 | Cl 94% | 0.68 | 0.96 | 0.56 | 0.73 |
| 121 | 7.37 | Cl 86% | 0.73 | 1.05 | 0.59 | 0.79 |
| 122 | 7.38 | Cl 84% | 0.73 | 1.05 | 0.59 | 0.79 |
| 123 | 7.40 | Cl 91% | 0.67 | 0.92 | 0.61 | 0.74 |
| 124 | 7.41 | Cl 89% | 0.56 | 1.04 | 0.64 | 0.74 |
| 125 | 7.44 | Cl 92% | 0.65 | 0.92 | 0.53 | 0.70 |
| 126 | 7.46 | Cl 84% | 1.05 | 0.93 | 0.55 | 0.84 |
| 127 | 7.50 | Cl 87% | 0.52 | 1.15 | 0.59 | 0.75 |
| 128 | 7.52 | Cl 77% | 1.26 | 0.81 | 0.53 | 0.87 |
| 129 | 7.54 | Cl 82% | 0.70 | 0.96 | 0.50 | 0.72 |
| 130 | 7.58 | Cl 87% | 0.47 | 0.99 | 0.50 | 0.65 |
| 131 | 7.61 | Cl 71% | 1.02 | 0.95 | 0.47 | 0.81 |
| 132 | 7.67 | Cl 85% | 0.81 | 0.84 | 0.44 | 0.70 |
| 133 | 7.70 | Cl 81% | 0.78 | 0.88 | 0.59 | 0.75 |
| 134 | 7.71 | Cl 91% | 0.64 | 0.89 | 0.49 | 0.67 |
| 135 | 7.73 | Cl 89% | 0.57 | 0.91 | 0.54 | 0.67 |
| 136 | 7.76 | Cl 80% | 0.54 | 1.15 | 0.72 | 0.80 |
| 137 | 7.77 | Cl 75% | 0.77 | 0.98 | 0.61 | 0.79 |
| 138 | 7.78 | Cl 84% | 0.44 | 0.96 | 0.54 | 0.65 |
| 139 | 7.78 | Cl 91% | 0.44 | 0.96 | 0.54 | 0.65 |
| 140 | 7.83 | Cl 70% | 0.65 | 1.16 | 0.61 | 0.80 |
| 141 | 7.90 | Cl 68% | 0.55 | 1.17 | 0.66 | 0.79 |
| 142 | 7.96 | Cl 83% | 0.36 | 1.18 | 0.56 | 0.70 |
| 143 | 8.02 | Cl 72% | 0.48 | 1.11 | 0.58 | 0.72 |
| 144 | 8.04 | Cl 74% | 0.32 | 1.22 | 0.58 | 0.70 |
| 145 | 8.07 | Cl 82% | 0.37 | 1.03 | 0.41 | 0.61 |
| 146 | 8.11 | Cl 69% | 0.30 | 1.15 | 0.54 | 0.66 |
| 147 | 8.15 | Cl 68% | 0.45 | 1.09 | 0.43 | 0.66 |
| 148 | 8.17 | Cl 55% | 0.88 | 1.09 | 0.64 | 0.87 |
| 149 | 8.21 | Cl 73% | 0.39 | 1.09 | 0.44 | 0.64 |
| 150 | 8.26 | Cl 74% | 0.26 | 1.19 | 0.51 | 0.65 |
| 151 | 8.34 | Cl 65% | 0.37 | 1.13 | 0.50 | 0.67 |
| 152 | 8.38 | Cl 58% | 0.69 | 1.12 | 0.53 | 0.78 |
| 153 | 8.46 | Cl 68% | 0.37 | 1.04 | 0.58 | 0.67 |
| 154 | 8.53 | Cl 62% | 0.09 | 1.27 | 0.42 | 0.59 |
| 155 | 8.58 | Cl 65% | 0.19 | 1.08 | 0.47 | 0.58 |
| 156 | 8.76 | Cl 53% | 0.34 | 1.13 | 0.43 | 0.63 |
| 157 | 8.91 | Cl 65% | 0.06 | 1.01 | 0.40 | 0.49 |
| 158 | 9.03 | Cl 68% | 0.03 | 0.91 | 0.41 | 0.45 |
| 159 | 9.10 | Cl 52% | 0.01 | 0.93 | 0.49 | 0.48 |
| 160 | 9.29 | Cl 61% | 0.00 | 0.82 | 0.38 | 0.40 |
| 161 | 9.35 | Cl 52% | 0.12 | 0.85 | 0.44 | 0.47 |
| 162 | 9.38 | Cl 60% | 0.00 | 0.78 | 0.46 | 0.41 |

Over the whole mesh, with the branches numbered by frequency at each wave vector:

| Branch | Range (THz) | Mean γ | Its standard deviation | Heat capacity at 300 K (k) | Mostly |
| --- | --- | --- | --- | --- | --- |
| 1 | 0.14 to 1.38 | 2.30 | 0.70 | 0.998 | Cl 51% |
| 2 | 0.28 to 1.50 | 2.17 | 0.72 | 0.997 | Cl 50% |
| 3 | 0.37 to 1.55 | 2.25 | 0.79 | 0.997 | Cl 49% |
| 4 | 0.76 to 1.62 | 2.17 | 0.69 | 0.996 | Cl 48% |
| 5 | 0.84 to 1.65 | 2.14 | 0.71 | 0.996 | Cl 46% |
| 6 | 1.03 to 1.69 | 2.05 | 0.76 | 0.995 | Cl 46% |
| 7 | 1.09 to 1.76 | 1.96 | 0.83 | 0.995 | Cl 44% |
| 8 | 1.23 to 1.80 | 1.89 | 0.91 | 0.995 | Cl 42% |
| 9 | 1.33 to 1.83 | 1.85 | 0.88 | 0.994 | Cl 40% |
| 10 | 1.45 to 1.90 | 1.58 | 0.74 | 0.994 | Cl 39% |
| 11 | 1.49 to 1.96 | 1.44 | 0.70 | 0.993 | Cl 37% |
| 12 | 1.57 to 1.98 | 1.28 | 0.31 | 0.993 | Zn 41% |
| 13 | 1.72 to 2.07 | 1.18 | 0.27 | 0.992 | Zn 36% |
| 14 | 1.78 to 2.16 | 1.02 | 0.13 | 0.992 | Zn 42% |
| 15 | 1.82 to 2.20 | 0.96 | 0.17 | 0.991 | Zn 35% |
| 16 | 1.87 to 2.28 | 1.03 | 0.18 | 0.991 | Cl 34% |
| 17 | 1.95 to 2.35 | 0.86 | 0.20 | 0.990 | Cl 32% |
| 18 | 2.01 to 2.40 | 0.90 | 0.28 | 0.990 | Cl 34% |
| 19 | 2.08 to 2.47 | 0.75 | 0.28 | 0.989 | Cl 33% |
| 20 | 2.12 to 2.50 | 0.93 | 0.21 | 0.989 | Cl 34% |
| 21 | 2.20 to 2.55 | 0.96 | 0.17 | 0.988 | Cl 37% |
| 22 | 2.34 to 2.62 | 0.89 | 0.15 | 0.987 | Cl 33% |
| 23 | 2.39 to 2.63 | 0.86 | 0.14 | 0.986 | Cu 32% |
| 24 | 2.53 to 2.71 | 0.85 | 0.10 | 0.985 | Cl 31% |
| 25 | 2.58 to 2.79 | 0.75 | 0.19 | 0.985 | Cl 35% |
| 26 | 2.68 to 2.84 | 0.75 | 0.20 | 0.984 | Cl 34% |
| 27 | 2.72 to 2.89 | 0.82 | 0.10 | 0.984 | Cl 33% |
| 28 | 2.75 to 2.96 | 0.81 | 0.11 | 0.983 | Cl 33% |
| 29 | 2.77 to 3.04 | 0.75 | 0.13 | 0.982 | Cl 33% |
| 30 | 2.83 to 3.14 | 0.68 | 0.21 | 0.981 | Cl 33% |
| 31 | 2.89 to 3.15 | 0.77 | 0.15 | 0.981 | Cl 33% |
| 32 | 2.96 to 3.20 | 0.90 | 0.16 | 0.980 | Cl 32% |
| 33 | 2.98 to 3.30 | 0.93 | 0.21 | 0.979 | Cl 34% |
| 34 | 3.01 to 3.37 | 0.86 | 0.17 | 0.978 | Cl 33% |
| 35 | 3.06 to 3.40 | 0.93 | 0.21 | 0.978 | Cl 34% |
| 36 | 3.19 to 3.52 | 0.91 | 0.21 | 0.977 | Cl 39% |
| 37 | 3.24 to 3.54 | 0.87 | 0.20 | 0.976 | Cl 39% |
| 38 | 3.29 to 3.58 | 0.91 | 0.17 | 0.975 | Cl 43% |
| 39 | 3.40 to 3.63 | 0.86 | 0.12 | 0.974 | Cl 44% |
| 40 | 3.44 to 3.72 | 0.92 | 0.14 | 0.973 | Cl 48% |
| 41 | 3.49 to 3.73 | 1.01 | 0.17 | 0.972 | Cl 50% |
| 42 | 3.56 to 3.77 | 1.09 | 0.22 | 0.971 | Cl 52% |
| 43 | 3.62 to 3.82 | 1.14 | 0.25 | 0.971 | Cl 57% |
| 44 | 3.67 to 3.85 | 1.19 | 0.23 | 0.970 | Cl 61% |
| 45 | 3.76 to 3.88 | 1.23 | 0.17 | 0.969 | Cl 63% |
| 46 | 3.81 to 3.94 | 1.21 | 0.14 | 0.968 | Cl 62% |
| 47 | 3.87 to 4.00 | 1.22 | 0.16 | 0.968 | Cl 63% |
| 48 | 3.93 to 4.04 | 1.17 | 0.09 | 0.967 | Cl 64% |
| 49 | 3.97 to 4.10 | 1.15 | 0.11 | 0.966 | Cl 70% |
| 50 | 4.01 to 4.15 | 1.11 | 0.14 | 0.965 | Cl 70% |
| 51 | 4.09 to 4.17 | 1.14 | 0.10 | 0.964 | Cl 76% |
| 52 | 4.13 to 4.20 | 1.18 | 0.10 | 0.964 | Cl 76% |
| 53 | 4.19 to 4.26 | 1.08 | 0.13 | 0.963 | Cl 73% |
| 54 | 4.23 to 4.29 | 1.03 | 0.09 | 0.962 | Cl 72% |
| 55 | 4.25 to 4.33 | 1.03 | 0.06 | 0.962 | Cl 71% |
| 56 | 4.29 to 4.35 | 1.00 | 0.08 | 0.961 | Cl 70% |
| 57 | 4.34 to 4.41 | 0.99 | 0.10 | 0.960 | Cl 73% |
| 58 | 4.36 to 4.45 | 1.01 | 0.11 | 0.960 | Cl 74% |
| 59 | 4.39 to 4.47 | 0.99 | 0.11 | 0.959 | Cl 77% |
| 60 | 4.43 to 4.53 | 1.00 | 0.08 | 0.958 | Cl 78% |
| 61 | 4.45 to 4.57 | 0.93 | 0.08 | 0.958 | Cl 75% |
| 62 | 4.52 to 4.59 | 1.05 | 0.09 | 0.957 | Cl 76% |
| 63 | 4.54 to 4.62 | 1.05 | 0.10 | 0.957 | Cl 77% |
| 64 | 4.55 to 4.64 | 0.99 | 0.10 | 0.956 | Cl 74% |
| 65 | 4.61 to 4.68 | 0.96 | 0.11 | 0.955 | Cl 75% |
| 66 | 4.64 to 4.72 | 0.97 | 0.05 | 0.955 | Cl 79% |
| 67 | 4.69 to 4.79 | 0.99 | 0.14 | 0.954 | Cl 81% |
| 68 | 4.75 to 4.82 | 0.97 | 0.09 | 0.953 | Cl 81% |
| 69 | 4.78 to 4.85 | 0.94 | 0.09 | 0.952 | Cl 80% |
| 70 | 4.81 to 4.88 | 0.93 | 0.10 | 0.951 | Cl 83% |
| 71 | 4.86 to 4.95 | 0.95 | 0.09 | 0.950 | Cl 84% |
| 72 | 4.91 to 4.97 | 0.93 | 0.12 | 0.950 | Cl 82% |
| 73 | 4.93 to 5.01 | 0.94 | 0.10 | 0.949 | Cl 80% |
| 74 | 4.98 to 5.10 | 0.82 | 0.15 | 0.948 | Cl 73% |
| 75 | 5.00 to 5.14 | 0.94 | 0.12 | 0.947 | Cl 78% |
| 76 | 5.04 to 5.21 | 0.88 | 0.15 | 0.946 | Cl 78% |
| 77 | 5.11 to 5.24 | 0.97 | 0.16 | 0.945 | Cl 81% |
| 78 | 5.14 to 5.30 | 1.04 | 0.12 | 0.944 | Cl 84% |
| 79 | 5.18 to 5.32 | 1.03 | 0.10 | 0.943 | Cl 84% |
| 80 | 5.23 to 5.39 | 1.05 | 0.11 | 0.942 | Cl 86% |
| 81 | 5.26 to 5.45 | 1.08 | 0.07 | 0.941 | Cl 87% |
| 82 | 5.29 to 5.49 | 1.09 | 0.07 | 0.941 | Cl 87% |
| 83 | 5.32 to 5.51 | 1.05 | 0.08 | 0.940 | Cl 86% |
| 84 | 5.35 to 5.55 | 1.05 | 0.07 | 0.939 | Cl 85% |
| 85 | 5.39 to 5.58 | 1.04 | 0.06 | 0.938 | Cl 86% |
| 86 | 5.42 to 5.62 | 1.05 | 0.06 | 0.937 | Cl 85% |
| 87 | 5.44 to 5.66 | 1.05 | 0.05 | 0.936 | Cl 85% |
| 88 | 5.48 to 5.70 | 1.07 | 0.07 | 0.936 | Cl 85% |
| 89 | 5.51 to 5.75 | 1.07 | 0.06 | 0.935 | Cl 85% |
| 90 | 5.57 to 5.79 | 1.07 | 0.07 | 0.934 | Cl 84% |
| 91 | 5.60 to 5.83 | 1.07 | 0.07 | 0.933 | Cl 84% |
| 92 | 5.65 to 5.86 | 1.07 | 0.08 | 0.932 | Cl 83% |
| 93 | 5.72 to 5.91 | 1.04 | 0.06 | 0.931 | Cl 83% |
| 94 | 5.79 to 5.98 | 1.01 | 0.07 | 0.929 | Cl 83% |
| 95 | 5.86 to 6.02 | 1.07 | 0.09 | 0.928 | Cl 82% |
| 96 | 5.91 to 6.09 | 1.02 | 0.08 | 0.926 | Cl 80% |
| 97 | 5.95 to 6.14 | 0.99 | 0.07 | 0.925 | Cl 77% |
| 98 | 6.03 to 6.19 | 1.02 | 0.08 | 0.924 | Cl 77% |
| 99 | 6.05 to 6.24 | 1.05 | 0.08 | 0.923 | Cl 78% |
| 100 | 6.09 to 6.29 | 1.05 | 0.10 | 0.922 | Cl 76% |
| 101 | 6.15 to 6.33 | 1.07 | 0.13 | 0.920 | Cl 77% |
| 102 | 6.27 to 6.38 | 1.06 | 0.10 | 0.919 | Cl 79% |
| 103 | 6.33 to 6.44 | 0.96 | 0.05 | 0.918 | Cl 78% |
| 104 | 6.38 to 6.50 | 1.01 | 0.06 | 0.916 | Cl 78% |
| 105 | 6.43 to 6.52 | 1.02 | 0.09 | 0.915 | Cl 78% |
| 106 | 6.48 to 6.61 | 0.99 | 0.11 | 0.914 | Cl 77% |
| 107 | 6.52 to 6.64 | 0.96 | 0.07 | 0.912 | Cl 78% |
| 108 | 6.57 to 6.72 | 0.94 | 0.07 | 0.911 | Cl 76% |
| 109 | 6.62 to 6.75 | 0.98 | 0.07 | 0.910 | Cl 77% |
| 110 | 6.67 to 6.79 | 1.03 | 0.08 | 0.909 | Cl 76% |
| 111 | 6.73 to 6.88 | 0.99 | 0.07 | 0.907 | Cl 76% |
| 112 | 6.78 to 6.94 | 0.92 | 0.09 | 0.906 | Cl 78% |
| 113 | 6.80 to 7.02 | 0.92 | 0.08 | 0.904 | Cl 77% |
| 114 | 6.86 to 7.13 | 0.90 | 0.09 | 0.903 | Cl 76% |
| 115 | 6.91 to 7.16 | 0.87 | 0.07 | 0.901 | Cl 79% |
| 116 | 6.97 to 7.20 | 0.85 | 0.08 | 0.900 | Cl 80% |
| 117 | 7.00 to 7.22 | 0.82 | 0.06 | 0.899 | Cl 82% |
| 118 | 7.11 to 7.26 | 0.79 | 0.05 | 0.897 | Cl 82% |
| 119 | 7.16 to 7.31 | 0.75 | 0.07 | 0.896 | Cl 85% |
| 120 | 7.20 to 7.34 | 0.75 | 0.04 | 0.895 | Cl 88% |
| 121 | 7.22 to 7.37 | 0.76 | 0.04 | 0.894 | Cl 87% |
| 122 | 7.26 to 7.39 | 0.75 | 0.03 | 0.893 | Cl 89% |
| 123 | 7.28 to 7.41 | 0.78 | 0.03 | 0.893 | Cl 86% |
| 124 | 7.30 to 7.43 | 0.76 | 0.04 | 0.892 | Cl 85% |
| 125 | 7.39 to 7.44 | 0.73 | 0.05 | 0.891 | Cl 89% |
| 126 | 7.41 to 7.52 | 0.76 | 0.03 | 0.890 | Cl 83% |
| 127 | 7.47 to 7.55 | 0.72 | 0.05 | 0.888 | Cl 84% |
| 128 | 7.50 to 7.59 | 0.70 | 0.05 | 0.887 | Cl 86% |
| 129 | 7.52 to 7.61 | 0.70 | 0.05 | 0.886 | Cl 87% |
| 130 | 7.57 to 7.62 | 0.67 | 0.03 | 0.885 | Cl 89% |
| 131 | 7.60 to 7.66 | 0.69 | 0.05 | 0.884 | Cl 86% |
| 132 | 7.63 to 7.69 | 0.67 | 0.03 | 0.884 | Cl 88% |
| 133 | 7.68 to 7.71 | 0.67 | 0.02 | 0.883 | Cl 88% |
| 134 | 7.70 to 7.74 | 0.67 | 0.04 | 0.882 | Cl 87% |
| 135 | 7.73 to 7.77 | 0.66 | 0.04 | 0.881 | Cl 88% |
| 136 | 7.75 to 7.79 | 0.68 | 0.04 | 0.881 | Cl 86% |
| 137 | 7.77 to 7.84 | 0.69 | 0.04 | 0.880 | Cl 82% |
| 138 | 7.78 to 7.88 | 0.68 | 0.06 | 0.879 | Cl 79% |
| 139 | 7.79 to 7.91 | 0.72 | 0.07 | 0.878 | Cl 74% |
| 140 | 7.84 to 7.95 | 0.73 | 0.07 | 0.877 | Cl 70% |
| 141 | 7.90 to 8.00 | 0.72 | 0.04 | 0.875 | Cl 72% |
| 142 | 7.92 to 8.03 | 0.75 | 0.04 | 0.874 | Cl 68% |
| 143 | 7.98 to 8.07 | 0.70 | 0.06 | 0.873 | Cl 72% |
| 144 | 8.02 to 8.09 | 0.67 | 0.05 | 0.872 | Cl 74% |
| 145 | 8.04 to 8.14 | 0.65 | 0.05 | 0.872 | Cl 76% |
| 146 | 8.06 to 8.17 | 0.71 | 0.05 | 0.871 | Cl 68% |
| 147 | 8.10 to 8.23 | 0.72 | 0.05 | 0.869 | Cl 66% |
| 148 | 8.13 to 8.25 | 0.72 | 0.05 | 0.868 | Cl 65% |
| 149 | 8.18 to 8.29 | 0.68 | 0.06 | 0.867 | Cl 69% |
| 150 | 8.24 to 8.32 | 0.67 | 0.06 | 0.866 | Cl 69% |
| 151 | 8.27 to 8.39 | 0.72 | 0.04 | 0.865 | Cl 64% |
| 152 | 8.37 to 8.49 | 0.70 | 0.05 | 0.862 | Cl 62% |
| 153 | 8.45 to 8.54 | 0.64 | 0.03 | 0.859 | Cl 66% |
| 154 | 8.49 to 8.59 | 0.61 | 0.02 | 0.858 | Cl 63% |
| 155 | 8.52 to 8.69 | 0.60 | 0.03 | 0.857 | Cl 61% |
| 156 | 8.59 to 8.89 | 0.62 | 0.07 | 0.854 | Cl 57% |
| 157 | 8.91 to 8.97 | 0.49 | 0.00 | 0.846 | Cl 65% |
| 158 | 9.02 to 9.09 | 0.46 | 0.02 | 0.842 | Cl 64% |
| 159 | 9.10 to 9.18 | 0.47 | 0.01 | 0.840 | Cl 53% |
| 160 | 9.17 to 9.30 | 0.41 | 0.02 | 0.836 | Cl 58% |
| 161 | 9.28 to 9.37 | 0.42 | 0.02 | 0.834 | Cl 59% |
| 162 | 9.34 to 9.45 | 0.44 | 0.03 | 0.832 | Cl 58% |

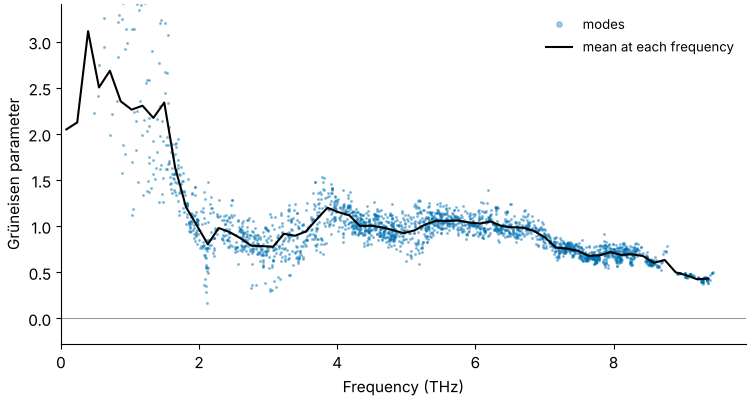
The volume Grüneisen parameters of 2,500 modes of ordering S469 picked at random from the mesh, of which 14 lie outside the plot. A positive one softens as the crystal swells. Modes with a negative one hold 0.0% of the heat capacity at 300 K.

#### Expansion to first order

Warming at a fixed cell builds up a thermal pressure, positive in compression, whose slope with temperature is Σ c·γᵢ/V over the modes, where c is a mode's heat capacity. Letting the cell yield turns that into α = S·Σ c·γ/V. At 300 K, Cv = 2.7999 k per atom and V = 21.039 Å³ per atom, so Cv/V = 1.8374 MPa/K.

| Direction | γ, weighted by heat capacity | Thermal pressure's slope (MPa/K) | α (10⁻⁶/K) |
| --- | --- | --- | --- |
| xx | 1.262 | 2.319 | 24.34 |
| yy | 0.958 | 1.761 | 14.53 |
| zz | 0.706 | 1.298 | 27.08 |
| yz | 0.196 | 0.360 | −13.66 |
| xz | −0.010 | −0.019 | −11.45 |
| xy | 0.011 | 0.020 | 6.62 |

The first three add up to a volume coefficient of 66.0×10⁻⁶/K, and the shears are engineering strains. The tensor's principal values are 11.5, 20.1, 34.4×10⁻⁶/K. Zero-point motion alone swells the static cell by 0.71% in volume. The heat capacity at constant pressure adds T·V·α·C·α, which is 0.0515 k per atom at 300 K.

| T (K) | γ = αBV/Cv | α along a (10⁻⁶/K) | along b | along c | α volume | Volume over the static one (%) | Cp (J/(K mol of atoms)) |
| --- | --- | --- | --- | --- | --- | --- | --- |
| 30 | 1.603 | 3.37 | 2.80 | 7.01 | 15.77 | 0.734 | 2.666 |
| 40 | 1.315 | 6.03 | 3.86 | 8.89 | 21.79 | 0.752 | 4.490 |
| 50 | 1.151 | 8.75 | 4.97 | 10.51 | 27.46 | 0.777 | 6.470 |
| 75 | 0.954 | 14.35 | 7.86 | 13.97 | 39.53 | 0.862 | 11.250 |
| 100 | 0.873 | 17.94 | 10.29 | 16.56 | 48.11 | 0.972 | 14.992 |
| 125 | 0.832 | 20.15 | 12.07 | 18.36 | 53.85 | 1.100 | 17.637 |
| 150 | 0.809 | 21.55 | 13.32 | 19.61 | 57.70 | 1.239 | 19.477 |
| 200 | 0.785 | 23.11 | 14.84 | 21.10 | 62.21 | 1.541 | 21.715 |
| 250 | 0.773 | 23.89 | 15.66 | 21.90 | 64.58 | 1.858 | 22.950 |
| 300 | 0.767 | 24.34 | 16.14 | 22.37 | 65.95 | 2.185 | 23.707 |
| 350 | 0.763 | 24.61 | 16.44 | 22.67 | 66.81 | 2.517 | 24.214 |
| 400 | 0.760 | 24.79 | 16.64 | 22.86 | 67.38 | 2.852 | 24.579 |
| 450 | 0.759 | 24.92 | 16.78 | 23.00 | 67.78 | 3.190 | 24.859 |
| 500 | 0.758 | 25.01 | 16.89 | 23.10 | 68.07 | 3.530 | 25.083 |
| 600 | 0.756 | 25.13 | 17.02 | 23.23 | 68.45 | 4.213 | 25.434 |
| 700 | 0.755 | 25.20 | 17.10 | 23.31 | 68.68 | 4.898 | 25.710 |
| 800 | 0.754 | 25.25 | 17.16 | 23.36 | 68.83 | 5.586 | 25.946 |

Under 30 K the mesh is too coarse for the few modes that count. By 900 K the strain from warming has passed 1.7% in the mean or 3% in one direction, and a theory of first order gives no value.

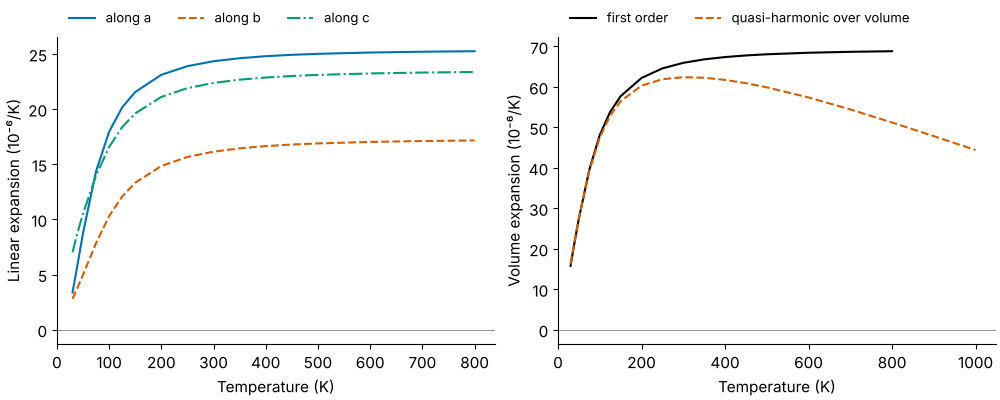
The coefficients of thermal expansion of ordering S469, along the conventional cell's axes to first order (left) and of its volume (right). The first-order curves end before the strain from warming passes 1.7% in the mean or 3% in one direction. The quasi-harmonic curve ends where its least free energy leaves the volumes in the fit, or at 1,000 K.

#### The quasi-harmonic approximation over volume

At each of these volumes the cell's shape and the atoms were relaxed in the static potential, and the phonons were calculated again. Energies are in meV per atom, the static one being measured from the static minimum.

| Change (%) | Volume (Å³/atom) | Static energy | Static pressure (GPa) | Lowest mode (THz) | Mean (THz) | Phonons' free energy at 0 K | 300 K | 600 K | 900 K | In the fit |
| --- | --- | --- | --- | --- | --- | --- | --- | --- | --- | --- |
| −3.5 | 20.303 | 2.00 | 0.934 | 0.17 | 5.459 | 33.86 | −16.33 | −144.44 | −312.20 | yes |
| −2.0 | 20.618 | 0.61 | 0.487 | 0.16 | 5.398 | 33.49 | −17.39 | −146.47 | −315.22 | yes |
| −1.0 | 20.829 | 0.15 | 0.228 | 0.15 | 5.361 | 33.26 | −18.07 | −147.78 | −317.16 | yes |
| 0.0 | 21.039 | 0.00 | 0.000 | 0.14 | 5.327 | 33.05 | −18.70 | −149.00 | −318.98 | yes |
| 1.0 | 21.249 | 0.13 | −0.199 | 0.13 | 5.296 | 32.85 | −19.31 | −150.17 | −320.72 | yes |
| 2.0 | 21.460 | 0.51 | −0.370 | 0.12 | 5.268 | 32.68 | −19.87 | −151.25 | −322.33 | yes |
| 3.5 | 21.775 | 1.45 | −0.577 | 0.11 | 5.233 | 32.46 | −20.61 | −152.68 | −324.47 | yes |
| 5.0 | 22.091 | 2.75 | −0.733 | 0.10 | 5.204 | 32.29 | −21.20 | −153.82 | −326.16 | yes |
| 7.0 | 22.512 | 4.88 | −0.874 | 0.08 | 5.177 | 32.11 | −21.88 | −155.14 | −328.13 | yes |
| 9.5 | 23.038 | 7.91 | −0.958 | 0.06 | 5.156 | 31.98 | −22.52 | −156.40 | −330.01 | yes |

The static energy is fitted by a third-order Birch–Murnaghan curve, which gives the calculated pressures within 0.01 GPa, and the phonons' free energy by a parabola, which misses it at 300 K by at most 0.028 meV per atom. Their sum F is least at the equilibrium volume. There B = V·∂²F/∂V², α = (∂s/∂V)/B with s the entropy, and Cp = Cv + T·V·B·α².

| T (K) | Volume (Å³/atom) | B (GPa) | α volume (10⁻⁶/K) | The same to first order | Cp (J/(K mol of atoms)) |
| --- | --- | --- | --- | --- | --- |
| 0 | 21.1853 | 20.7 | 0.0 | 0.0 | 0.000 |
| 50 | 21.1990 | 20.6 | 27.6 | 27.5 | 6.526 |
| 75 | 21.2167 | 20.4 | 39.3 | 39.5 | 11.312 |
| 100 | 21.2400 | 20.3 | 47.5 | 48.1 | 15.045 |
| 125 | 21.2666 | 20.1 | 52.9 | 53.9 | 17.675 |
| 150 | 21.2960 | 19.9 | 56.5 | 57.7 | 19.495 |
| 200 | 21.3583 | 19.6 | 60.3 | 62.2 | 21.693 |
| 250 | 21.4239 | 19.3 | 61.9 | 64.6 | 22.887 |
| 300 | 21.4909 | 19.1 | 62.4 | 66.0 | 23.600 |
| 350 | 21.5579 | 18.8 | 62.3 | 66.8 | 24.060 |
| 400 | 21.6249 | 18.6 | 61.7 | 67.4 | 24.375 |
| 450 | 21.6913 | 18.4 | 60.9 | 67.8 | 24.600 |
| 500 | 21.7569 | 18.3 | 59.9 | 68.1 | 24.768 |
| 600 | 21.8848 | 18.0 | 57.4 | 68.4 | 24.992 |
| 700 | 22.0078 | 18.0 | 54.4 | 68.7 | 25.127 |
| 800 | 22.1248 | 18.0 | 51.2 | 68.8 | 25.208 |
| 900 | 22.2342 | 18.1 | 47.8 | none | 25.255 |
| 1000 | 22.3374 | 18.4 | 44.4 | none | 25.278 |

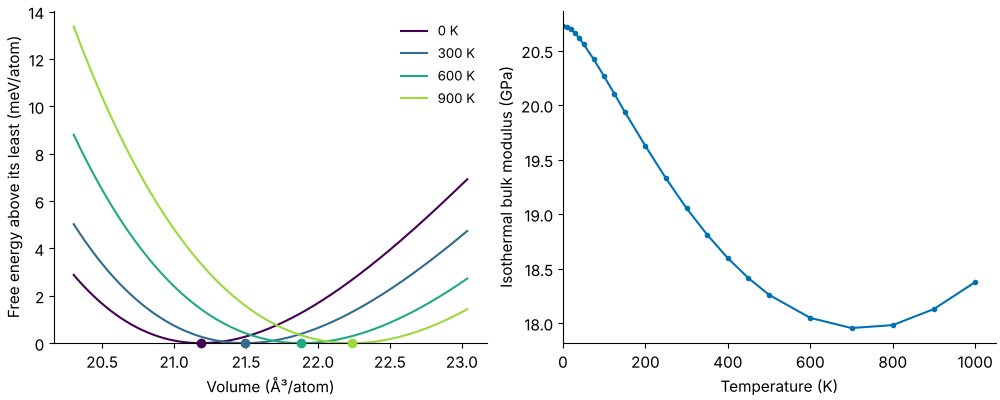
The fitted quasi-harmonic free energy of ordering S469 against volume, each curve measured from its own lowest value, with a dot on each minimum that lies inside the range (left). The bulk modulus is the curvature at the minimum (right).

#### Error bars

The first-order calculation was repeated with a supercell of 810 atoms, a mesh of 8×4×4 and strains of ±1.0%. Its lowest mode is 0.18 THz. At 300 K the two runs give the following.

| Run | α along a (10⁻⁶/K) | along b | along c | α volume | γ = αBV/Cv | Static B (GPa) | Cp (J/(K mol of atoms)) | Entropy (J/(K mol of atoms)) |
| --- | --- | --- | --- | --- | --- | --- | --- | --- |
| Main | 24.34 | 16.14 | 22.37 | 65.95 | 0.77 | 21.36 | 23.71 | 32.69 |
| Repeated | 24.23 | 16.91 | 21.65 | 66.21 | 0.77 | 21.39 | 23.71 | 32.69 |

The fit over volume was repeated without an outer volume.

| Fit | B (GPa) | α volume (10⁻⁶/K) |
| --- | --- | --- |
| All volumes | 19.05 | 62.40 |
| Without the smallest | 19.15 | 62.44 |
| Without the largest | 19.15 | 62.02 |

The potential was tested against r²SCAN+rVV10 (with parallel spins, and no U) in a cell of 54 atoms of ordering S469, at rest and with every atom moved at random by about 0.06 Å along each axis, one way and then the opposite way. The part of the forces that changes sign is harmonic, and the part that keeps its sign is anharmonic.

| Part | DFT's rms force (eV/Å) | The potential's over DFT's, by least squares | Rms miss |
| --- | --- | --- | --- |
| Harmonic | 0.3732 | 1.05 | 6% |
| Anharmonic | 0.0703 | 1.05 | 10% |

Scaling each set of constants to match DFT gives a further row. The expansion goes as the cubic constants over the square of the harmonic ones, γ as their plain ratio, B as the harmonic ones, and the entropy as −1.5R times their logarithm.

| Value | Source | Arithmetic | Change |
| --- | --- | --- | --- |
| Volume expansion, first order (10⁻⁶/K) | supercell, mesh and strain | 66.21 − 65.95 | 0.26 |
| Volume expansion, first order (10⁻⁶/K) | the two theories | 62.40 − 65.95 | −3.55 |
| Volume expansion, first order (10⁻⁶/K) | the overall force ratio to DFT | 65.95 × (1.05²/1.05 − 1) | 3.30 |
| Volume expansion, quasi-harmonic over volume (10⁻⁶/K) | the two theories | 65.95 − 62.40 | 3.55 |
| Volume expansion, quasi-harmonic over volume (10⁻⁶/K) | the fit's range | 62.02 − 62.40 | −0.38 |
| Volume expansion, quasi-harmonic over volume (10⁻⁶/K) | the overall force ratio to DFT | 62.40 × (1.05²/1.05 − 1) | 3.12 |
| Grüneisen parameter, αBV/Cv | supercell, mesh and strain | 0.77 − 0.77 | 0.00 |
| Grüneisen parameter, αBV/Cv | the two theories | −3.55 × 0.0116, which is BV/Cv in 10⁶ K | −0.04 |
| Grüneisen parameter, αBV/Cv | the overall force ratio to DFT | 0.77 × (1.05/1.05 − 1) | 0.00 |
| Cp (J/(K mol of atoms)) | supercell, mesh and strain | 23.71 − 23.71 | 0.00 |
| Cp (J/(K mol of atoms)) | the expansion's bar | 2 × 4.85/65.95 × 0.43, which is Cp − Cv | 0.06 |
| Vibrational entropy (J/(K mol of atoms)) | supercell, mesh and strain | 32.69 − 32.69 | 0.00 |
| Vibrational entropy (J/(K mol of atoms)) | the overall force ratio to DFT | 1.5R × ln 1.05 | 0.61 |
| Static bulk modulus (GPa) | supercell, mesh and strain | 21.39 − 21.36 | 0.03 |
| Static bulk modulus (GPa) | the overall force ratio to DFT | 21.36 × (1/1.05 − 1) | −1.02 |
| Bulk modulus, quasi-harmonic over volume (GPa) | the fit's range | 19.15 − 19.05 | 0.10 |
| Bulk modulus, quasi-harmonic over volume (GPa) | the overall force ratio to DFT | 19.05 × (1/1.05 − 1) | −0.91 |

A value's bar is the root of the sum of the squares of its changes, and at least one in the last place that is printed.

### Ordering S1056

The ordering (P1, 54 atoms) was taken from DFT and relaxed again in the learned potential, since phonons need a structure at rest in the forces that are used. Its volume went from 20.940 to 21.084 Å³ per atom, a change of 0.7%, and the furthest that an atom moved within the cell was 0.021 Å. The conventional cell is then a = 10.500, b = 10.869 and c = 12.209 Å, with α = 107.5°, β = 106.8° and γ = 108.6°.

The force constants come from moving each of the 54 atoms of the primitive cell by ±0.02 Å along three axes, in a supercell of 1944 atoms whose shortest repeat is 36.6 Å. On a mesh of 8×6×6 wave vectors, which avoids Γ, the frequencies reach 9.53 THz and average 5.33 THz. The lowest is 0.18 THz, so none is imaginary.

The mesh's modes are spread as follows, per atom of the crystal. Each mode is divided among the elements by their shares of its kinetic energy.

| Frequency (THz) | All | Cl | Mn | Ni | Cu | Zn |
| --- | --- | --- | --- | --- | --- | --- |
| 0.00 to 0.32 | 0.0012 | 0.0006 | 0.0001 | 0.0001 | 0.0001 | 0.0002 |
| 0.32 to 0.64 | 0.0077 | 0.0041 | 0.0007 | 0.0008 | 0.0008 | 0.0013 |
| 0.64 to 0.95 | 0.0198 | 0.0103 | 0.0018 | 0.0020 | 0.0020 | 0.0037 |
| 0.95 to 1.27 | 0.0331 | 0.0167 | 0.0030 | 0.0032 | 0.0033 | 0.0069 |
| 1.27 to 1.59 | 0.0685 | 0.0328 | 0.0088 | 0.0043 | 0.0074 | 0.0154 |
| 1.59 to 1.91 | 0.1026 | 0.0385 | 0.0174 | 0.0040 | 0.0086 | 0.0340 |
| 1.91 to 2.22 | 0.0845 | 0.0286 | 0.0141 | 0.0057 | 0.0097 | 0.0264 |
| 2.22 to 2.54 | 0.1094 | 0.0319 | 0.0134 | 0.0056 | 0.0367 | 0.0218 |
| 2.54 to 2.86 | 0.0873 | 0.0330 | 0.0087 | 0.0100 | 0.0158 | 0.0198 |
| 2.86 to 3.18 | 0.1209 | 0.0454 | 0.0092 | 0.0189 | 0.0188 | 0.0286 |
| 3.18 to 3.49 | 0.0889 | 0.0409 | 0.0095 | 0.0118 | 0.0077 | 0.0189 |
| 3.49 to 3.81 | 0.0990 | 0.0521 | 0.0109 | 0.0079 | 0.0095 | 0.0186 |
| 3.81 to 4.13 | 0.1321 | 0.0870 | 0.0117 | 0.0070 | 0.0067 | 0.0198 |
| 4.13 to 4.45 | 0.1294 | 0.0878 | 0.0083 | 0.0078 | 0.0085 | 0.0170 |
| 4.45 to 4.76 | 0.1532 | 0.1114 | 0.0100 | 0.0127 | 0.0072 | 0.0118 |
| 4.76 to 5.08 | 0.1377 | 0.1115 | 0.0047 | 0.0108 | 0.0032 | 0.0076 |
| 5.08 to 5.40 | 0.1201 | 0.1034 | 0.0033 | 0.0054 | 0.0024 | 0.0057 |
| 5.40 to 5.72 | 0.1499 | 0.1300 | 0.0053 | 0.0049 | 0.0023 | 0.0074 |
| 5.72 to 6.03 | 0.1214 | 0.0998 | 0.0055 | 0.0051 | 0.0021 | 0.0089 |
| 6.03 to 6.35 | 0.1150 | 0.0889 | 0.0065 | 0.0074 | 0.0025 | 0.0097 |
| 6.35 to 6.67 | 0.0976 | 0.0743 | 0.0063 | 0.0093 | 0.0018 | 0.0059 |
| 6.67 to 6.99 | 0.1143 | 0.0867 | 0.0080 | 0.0097 | 0.0025 | 0.0075 |
| 6.99 to 7.30 | 0.1303 | 0.1025 | 0.0077 | 0.0107 | 0.0023 | 0.0070 |
| 7.30 to 7.62 | 0.1425 | 0.1125 | 0.0090 | 0.0101 | 0.0041 | 0.0068 |
| 7.62 to 7.94 | 0.2527 | 0.2266 | 0.0069 | 0.0098 | 0.0029 | 0.0065 |
| 7.94 to 8.26 | 0.1372 | 0.1025 | 0.0085 | 0.0138 | 0.0056 | 0.0068 |
| 8.26 to 8.57 | 0.1169 | 0.0702 | 0.0116 | 0.0147 | 0.0142 | 0.0062 |
| 8.57 to 8.89 | 0.0522 | 0.0300 | 0.0086 | 0.0077 | 0.0041 | 0.0018 |
| 8.89 to 9.21 | 0.0376 | 0.0209 | 0.0008 | 0.0008 | 0.0138 | 0.0012 |
| 9.21 to 9.53 | 0.0370 | 0.0190 | 0.0019 | 0.0003 | 0.0156 | 0.0002 |

#### Heat capacity and entropy

With x = hν/kT, a mode adds k·x²eˣ/(eˣ − 1)² to the heat capacity, k[x/(eˣ − 1) − ln(1 − e⁻ˣ)] to the entropy, and hν/2 + kT ln(1 − e⁻ˣ) to the free energy. These are averaged over the mesh, and given per atom. The mean square frequency is 33.33 THz², which corresponds to a Debye temperature of (h/k)·√(5⟨ν²⟩/3) = 358 K.

| T (K) | Free energy (meV) | Energy (meV) | Entropy (k) | Cv (k) | Cv (J/(g K)) |
| --- | --- | --- | --- | --- | --- |
| 0 | 33.07 | 33.07 | 0.0000 | 0.0000 | 0.0000 |
| 30 | 32.96 | 33.33 | 0.1430 | 0.3227 | 0.0609 |
| 40 | 32.79 | 33.70 | 0.2652 | 0.5416 | 0.1023 |
| 50 | 32.50 | 34.27 | 0.4113 | 0.7778 | 0.1469 |
| 75 | 31.16 | 36.57 | 0.8372 | 1.3472 | 0.2545 |
| 100 | 28.87 | 39.98 | 1.2891 | 1.7924 | 0.3385 |
| 125 | 25.62 | 44.20 | 1.7249 | 2.1058 | 0.3977 |
| 150 | 21.46 | 48.99 | 2.1292 | 2.3219 | 0.4385 |
| 200 | 10.72 | 59.61 | 2.8367 | 2.5806 | 0.4874 |
| 250 | −2.81 | 71.05 | 3.4289 | 2.7188 | 0.5135 |
| 300 | −18.70 | 82.96 | 3.9323 | 2.7995 | 0.5287 |
| 350 | −36.60 | 95.14 | 4.3679 | 2.8503 | 0.5383 |
| 400 | −56.27 | 107.49 | 4.7509 | 2.8842 | 0.5447 |
| 450 | −77.48 | 119.98 | 5.0921 | 2.9078 | 0.5492 |
| 500 | −100.10 | 132.54 | 5.3994 | 2.9249 | 0.5524 |
| 600 | −149.00 | 157.85 | 5.9348 | 2.9475 | 0.5567 |
| 700 | −202.15 | 183.32 | 6.3903 | 2.9613 | 0.5593 |
| 800 | −258.96 | 208.88 | 6.7863 | 2.9703 | 0.5610 |
| 900 | −318.98 | 234.50 | 7.1366 | 2.9765 | 0.5622 |
| 1000 | −381.86 | 260.17 | 7.4504 | 2.9809 | 0.5630 |

#### Stiffness

The cell was strained by ±0.6% in each of the six Voigt directions, with shears as engineering strains, and its atoms were relaxed each time. x, y and z are the Cartesian axes in which the conventional cell's unit vectors are a = (1.000, 0.000, 0.000), b = (−0.319, 0.948, 0.000), c = (−0.289, −0.415, 0.862). Stresses are in GPa, and positive in tension.

| Strain | xx | yy | zz | yz | xz | xy | Energy (meV/atom) | Largest shift (Å) |
| --- | --- | --- | --- | --- | --- | --- | --- | --- |
| +xx | 0.538 | 0.123 | 0.073 | 0.040 | 0.000 | −0.003 | 0.217 | 0.010 |
| −xx | −0.562 | −0.126 | −0.075 | −0.039 | 0.000 | 0.003 | 0.223 | 0.009 |
| +yy | 0.122 | 0.231 | 0.123 | 0.091 | −0.001 | −0.002 | 0.095 | 0.014 |
| −yy | −0.127 | −0.242 | −0.131 | −0.093 | 0.002 | 0.002 | 0.098 | 0.013 |
| +zz | 0.072 | 0.124 | 0.160 | 0.034 | −0.001 | −0.001 | 0.067 | 0.013 |
| −zz | −0.076 | −0.130 | −0.180 | −0.034 | 0.001 | 0.000 | 0.072 | 0.012 |
| +yz | 0.039 | 0.090 | 0.033 | 0.107 | −0.001 | −0.001 | 0.045 | 0.007 |
| −yz | −0.040 | −0.093 | −0.034 | −0.107 | 0.001 | 0.001 | 0.045 | 0.007 |
| +xz | 0.000 | −0.003 | −0.001 | 0.000 | 0.063 | 0.054 | 0.028 | 0.009 |
| −xz | 0.000 | 0.000 | 0.001 | 0.001 | −0.063 | −0.054 | 0.028 | 0.009 |
| +xy | −0.003 | −0.004 | −0.001 | −0.001 | 0.054 | 0.121 | 0.051 | 0.009 |
| −xy | 0.002 | 0.001 | 0.000 | 0.001 | −0.054 | −0.121 | 0.051 | 0.009 |

Each column of the stiffness is the difference between two such stresses over 0.012. So C₁₁ = (0.538 − (−0.562))/0.012 = 91.6 GPa. Making the matrix symmetric and giving it the relaxed structure's symmetry changes no entry by more than 0.1 GPa.

| C (GPa) | xx | yy | zz | yz | xz | xy |
| --- | --- | --- | --- | --- | --- | --- |
| xx | 91.6 | 20.7 | 12.3 | 6.6 | 0.0 | −0.5 |
| yy | 20.7 | 39.5 | 21.2 | 15.3 | −0.3 | −0.4 |
| zz | 12.3 | 21.2 | 28.4 | 5.6 | −0.1 | −0.1 |
| yz | 6.6 | 15.3 | 5.6 | 17.8 | −0.1 | −0.1 |
| xz | 0.0 | −0.3 | −0.1 | −0.1 | 10.5 | 9.0 |
| xy | −0.5 | −0.4 | −0.1 | −0.1 | 9.0 | 20.2 |

Its least eigenvalue is 5.2 GPa, so it resists every strain. Its inverse is the compliance S, and one over the sum of S's upper left nine entries is the static bulk modulus under even pressure, 20.5 GPa.

#### Grüneisen parameters

The force constants were calculated again in each of the twelve strained cells. A mode with eigenvector e and angular frequency ω then has γᵢ = −⟨e|∂D/∂εᵢ|e⟩/(2ω²) = −∂ln ω/∂εᵢ, where D is the dynamical matrix, and its volume parameter is the mean of γ along x, y and z. The optical modes at Γ are these. Modes within 0.005 THz share their mean. No separate long-range electric term is added to the phonons, so the splitting of longitudinal from transverse optical modes is missing at Γ and rough near it.

| Mode | THz | Mostly | γ xx | γ yy | γ zz | γ volume |
| --- | --- | --- | --- | --- | --- | --- |
| 4 | 1.47 | Cl 49% | 2.06 | 3.37 | 5.27 | 3.57 |
| 5 | 1.50 | Cl 51% | 1.55 | 3.02 | 1.77 | 2.11 |
| 6 | 1.52 | Cl 50% | 1.90 | 3.24 | 3.91 | 3.02 |
| 7 | 1.53 | Cl 48% | 0.98 | 2.27 | 1.02 | 1.42 |
| 8 | 1.70 | Zn 47% | 0.63 | 0.96 | 1.90 | 1.16 |
| 9 | 1.72 | Cl 37% | 0.71 | 0.90 | 0.99 | 0.87 |
| 10 | 1.77 | Zn 39% | 0.53 | 1.33 | 1.64 | 1.17 |
| 11 | 1.78 | Zn 37% | 0.52 | 1.40 | 1.84 | 1.26 |
| 12 | 1.83 | Zn 46% | 0.81 | 1.00 | 1.40 | 1.07 |
| 13 | 1.88 | Mn 50% | 0.24 | 0.94 | 0.67 | 0.61 |
| 14 | 1.91 | Zn 65% | 0.04 | 1.69 | 0.84 | 0.86 |
| 15 | 2.07 | Cl 36% | 0.53 | 1.36 | 1.28 | 1.06 |
| 16 | 2.16 | Cu 39% | 0.78 | 2.64 | 1.78 | 1.73 |
| 17 | 2.22 | Cu 44% | 0.88 | 2.22 | 1.53 | 1.54 |
| 18 | 2.26 | Cu 40% | 0.56 | 1.12 | 0.85 | 0.84 |
| 19 | 2.30 | Cl 35% | 0.41 | 1.24 | 0.89 | 0.85 |
| 20 | 2.30 | Cl 37% | 0.41 | 1.24 | 0.89 | 0.85 |
| 21 | 2.38 | Zn 30% | 0.61 | 1.06 | 0.68 | 0.78 |
| 22 | 2.44 | Cl 34% | 0.29 | 0.90 | 0.46 | 0.55 |
| 23 | 2.46 | Cl 40% | 0.15 | 1.19 | 0.64 | 0.66 |
| 24 | 2.51 | Zn 35% | 0.27 | 0.98 | 0.56 | 0.60 |
| 25 | 2.57 | Zn 35% | 1.01 | 1.03 | 0.64 | 0.89 |
| 26 | 2.61 | Cl 39% | 1.25 | 0.90 | 0.57 | 0.91 |
| 27 | 2.64 | Cl 39% | 0.97 | 0.95 | 0.55 | 0.82 |
| 28 | 2.69 | Cl 45% | 1.56 | 0.98 | 0.91 | 1.15 |
| 29 | 2.72 | Cl 34% | 0.66 | 1.09 | 0.98 | 0.91 |
| 30 | 2.74 | Cl 37% | 0.57 | 0.97 | 0.86 | 0.80 |
| 31 | 2.94 | Zn 38% | 1.18 | 0.83 | 0.60 | 0.87 |
| 32 | 2.98 | Cl 37% | 0.99 | 2.61 | 1.40 | 1.67 |
| 33 | 3.02 | Cl 39% | 0.53 | 1.02 | 0.76 | 0.77 |
| 34 | 3.16 | Cl 49% | 1.25 | 2.07 | 1.28 | 1.53 |
| 35 | 3.17 | Cl 41% | 0.65 | 1.16 | 0.84 | 0.88 |
| 36 | 3.21 | Cl 47% | 1.02 | 2.14 | 1.34 | 1.50 |
| 37 | 3.25 | Cl 40% | 0.47 | 1.45 | 0.97 | 0.96 |
| 38 | 3.45 | Cl 52% | 0.72 | 2.37 | 1.31 | 1.47 |
| 39 | 3.50 | Cl 57% | 1.23 | 1.46 | 1.01 | 1.23 |
| 40 | 3.57 | Cl 64% | 0.79 | 1.88 | 1.12 | 1.26 |
| 41 | 3.65 | Cl 59% | 1.20 | 1.84 | 1.09 | 1.38 |
| 42 | 3.75 | Cl 59% | 2.18 | 0.96 | 0.62 | 1.25 |
| 43 | 3.77 | Cl 57% | 0.75 | 1.74 | 0.96 | 1.15 |
| 44 | 3.80 | Cl 61% | 2.14 | 0.72 | 0.54 | 1.13 |
| 45 | 3.82 | Cl 80% | 1.67 | 1.13 | 0.61 | 1.14 |
| 46 | 3.91 | Cl 71% | 1.13 | 0.88 | 0.71 | 0.91 |
| 47 | 3.95 | Cl 69% | 1.53 | 1.12 | 0.73 | 1.13 |
| 48 | 3.96 | Cl 62% | 0.78 | 1.51 | 1.00 | 1.10 |
| 49 | 4.02 | Cl 49% | 0.43 | 1.61 | 0.98 | 1.01 |
| 50 | 4.07 | Cl 71% | 0.95 | 1.72 | 0.90 | 1.19 |
| 51 | 4.15 | Cl 63% | 1.53 | 1.19 | 0.72 | 1.15 |
| 52 | 4.19 | Cl 57% | 1.14 | 1.00 | 0.68 | 0.94 |
| 53 | 4.25 | Cl 60% | 1.01 | 1.08 | 0.68 | 0.93 |
| 54 | 4.26 | Cl 65% | 1.09 | 1.13 | 0.74 | 0.99 |
| 55 | 4.29 | Cl 66% | 1.09 | 1.10 | 0.68 | 0.96 |
| 56 | 4.33 | Cl 53% | 1.14 | 0.50 | 0.45 | 0.70 |
| 57 | 4.37 | Cl 62% | 1.07 | 0.90 | 0.65 | 0.87 |
| 58 | 4.41 | Cl 54% | 0.80 | 0.55 | 0.50 | 0.62 |
| 59 | 4.44 | Cl 72% | 0.96 | 1.11 | 0.73 | 0.93 |
| 60 | 4.48 | Cl 63% | 0.52 | 1.07 | 0.66 | 0.75 |
| 61 | 4.51 | Cl 63% | 1.00 | 0.74 | 0.51 | 0.75 |
| 62 | 4.52 | Cl 78% | 1.06 | 0.82 | 0.54 | 0.81 |
| 63 | 4.53 | Cl 67% | 0.76 | 0.98 | 0.73 | 0.82 |
| 64 | 4.57 | Cl 69% | 0.50 | 1.13 | 0.63 | 0.75 |
| 65 | 4.61 | Cl 77% | 1.16 | 0.91 | 0.67 | 0.91 |
| 66 | 4.64 | Cl 76% | 0.78 | 1.13 | 0.67 | 0.86 |
| 67 | 4.68 | Cl 75% | 1.12 | 0.85 | 0.55 | 0.84 |
| 68 | 4.72 | Cl 83% | 1.28 | 0.43 | 0.43 | 0.71 |
| 69 | 4.78 | Cl 87% | 0.84 | 0.87 | 0.61 | 0.77 |
| 70 | 4.83 | Cl 78% | 0.79 | 1.09 | 0.66 | 0.84 |
| 71 | 4.90 | Cl 81% | 1.13 | 0.72 | 0.47 | 0.77 |
| 72 | 4.92 | Cl 76% | 0.94 | 1.09 | 0.65 | 0.89 |
| 73 | 4.98 | Cl 78% | 0.58 | 1.29 | 0.76 | 0.88 |
| 74 | 5.00 | Cl 90% | 0.74 | 1.46 | 0.85 | 1.02 |
| 75 | 5.07 | Cl 87% | 0.95 | 1.36 | 0.81 | 1.04 |
| 76 | 5.11 | Cl 79% | 0.98 | 0.98 | 0.58 | 0.85 |
| 77 | 5.18 | Cl 87% | 0.34 | 1.41 | 0.81 | 0.85 |
| 78 | 5.25 | Cl 80% | 0.61 | 1.59 | 0.85 | 1.02 |
| 79 | 5.30 | Cl 86% | 1.18 | 1.30 | 0.70 | 1.06 |
| 80 | 5.32 | Cl 89% | 0.83 | 1.42 | 0.85 | 1.03 |
| 81 | 5.41 | Cl 92% | 0.53 | 1.34 | 0.74 | 0.87 |
| 82 | 5.45 | Cl 91% | 1.08 | 1.12 | 0.61 | 0.94 |
| 83 | 5.48 | Cl 89% | 1.10 | 1.07 | 0.69 | 0.95 |
| 84 | 5.57 | Cl 83% | 0.61 | 1.59 | 0.83 | 1.01 |
| 85 | 5.60 | Cl 88% | 1.10 | 1.32 | 0.77 | 1.07 |
| 86 | 5.68 | Cl 84% | 1.39 | 0.99 | 0.76 | 1.05 |
| 87 | 5.73 | Cl 85% | 1.41 | 1.37 | 0.89 | 1.22 |
| 88 | 5.75 | Cl 80% | 1.35 | 1.03 | 0.61 | 1.00 |
| 89 | 5.81 | Cl 84% | 0.38 | 1.51 | 0.77 | 0.89 |
| 90 | 5.86 | Cl 83% | 1.61 | 0.82 | 0.66 | 1.03 |
| 91 | 5.89 | Cl 77% | 1.67 | 0.89 | 0.55 | 1.04 |
| 92 | 5.95 | Cl 77% | 1.63 | 0.68 | 0.59 | 0.97 |
| 93 | 6.03 | Cl 78% | 1.80 | 0.74 | 0.57 | 1.04 |
| 94 | 6.05 | Cl 73% | 1.54 | 0.98 | 0.55 | 1.02 |
| 95 | 6.07 | Cl 75% | 1.18 | 1.16 | 0.70 | 1.01 |
| 96 | 6.12 | Cl 80% | 1.80 | 0.70 | 0.39 | 0.96 |
| 97 | 6.14 | Cl 83% | 1.79 | 0.70 | 0.47 | 0.98 |
| 98 | 6.17 | Cl 71% | 1.13 | 1.08 | 0.67 | 0.96 |
| 99 | 6.25 | Cl 79% | 1.67 | 0.89 | 0.57 | 1.05 |
| 100 | 6.29 | Cl 81% | 1.00 | 1.11 | 0.65 | 0.92 |
| 101 | 6.33 | Cl 74% | 1.23 | 0.97 | 0.57 | 0.92 |
| 102 | 6.39 | Cl 81% | 0.92 | 1.24 | 0.69 | 0.95 |
| 103 | 6.41 | Cl 79% | 1.26 | 0.94 | 0.55 | 0.92 |
| 104 | 6.50 | Cl 79% | 1.19 | 0.73 | 0.50 | 0.81 |
| 105 | 6.53 | Cl 74% | 1.24 | 0.84 | 0.53 | 0.87 |
| 106 | 6.58 | Cl 76% | 1.22 | 0.82 | 0.55 | 0.87 |
| 107 | 6.63 | Cl 76% | 1.58 | 0.79 | 0.60 | 0.99 |
| 108 | 6.65 | Cl 75% | 1.90 | 0.70 | 0.48 | 1.03 |
| 109 | 6.68 | Cl 71% | 0.97 | 0.78 | 0.47 | 0.74 |
| 110 | 6.71 | Cl 74% | 1.95 | 0.50 | 0.41 | 0.95 |
| 111 | 6.78 | Cl 71% | 1.40 | 1.02 | 0.55 | 0.99 |
| 112 | 6.84 | Cl 79% | 1.45 | 0.69 | 0.55 | 0.90 |
| 113 | 6.84 | Cl 76% | 1.45 | 0.69 | 0.55 | 0.90 |
| 114 | 6.88 | Cl 79% | 1.13 | 1.03 | 0.60 | 0.92 |
| 115 | 6.91 | Cl 75% | 1.22 | 0.91 | 0.51 | 0.88 |
| 116 | 6.98 | Cl 72% | 1.56 | 0.76 | 0.59 | 0.97 |
| 117 | 7.05 | Cl 78% | 1.94 | 0.42 | 0.32 | 0.89 |
| 118 | 7.10 | Cl 70% | 1.71 | 0.61 | 0.50 | 0.94 |
| 119 | 7.12 | Cl 69% | 1.03 | 0.92 | 0.53 | 0.83 |
| 120 | 7.18 | Cl 78% | 0.88 | 0.86 | 0.49 | 0.74 |
| 121 | 7.21 | Cl 79% | 1.11 | 0.88 | 0.55 | 0.85 |
| 122 | 7.28 | Cl 76% | 1.40 | 0.47 | 0.46 | 0.78 |
| 123 | 7.32 | Cl 78% | 1.16 | 0.64 | 0.49 | 0.76 |
| 124 | 7.37 | Cl 89% | 1.19 | 0.55 | 0.58 | 0.77 |
| 125 | 7.41 | Cl 91% | 1.13 | 0.63 | 0.59 | 0.78 |
| 126 | 7.43 | Cl 79% | 1.27 | 0.68 | 0.52 | 0.82 |
| 127 | 7.44 | Cl 81% | 1.21 | 0.58 | 0.43 | 0.74 |
| 128 | 7.48 | Cl 83% | 0.77 | 0.81 | 0.52 | 0.70 |
| 129 | 7.60 | Cl 86% | 1.05 | 0.61 | 0.51 | 0.73 |
| 130 | 7.63 | Cl 93% | 1.10 | 0.43 | 0.37 | 0.63 |
| 131 | 7.65 | Cl 95% | 0.96 | 0.53 | 0.34 | 0.61 |
| 132 | 7.68 | Cl 94% | 0.88 | 0.44 | 0.41 | 0.58 |
| 133 | 7.70 | Cl 94% | 0.83 | 0.44 | 0.45 | 0.57 |
| 134 | 7.71 | Cl 97% | 0.83 | 0.44 | 0.45 | 0.57 |
| 135 | 7.73 | Cl 97% | 0.85 | 0.46 | 0.36 | 0.56 |
| 136 | 7.79 | Cl 98% | 0.82 | 0.29 | 0.48 | 0.53 |
| 137 | 7.82 | Cl 95% | 0.95 | 0.43 | 0.39 | 0.59 |
| 138 | 7.84 | Cl 96% | 0.85 | 0.31 | 0.39 | 0.52 |
| 139 | 7.85 | Cl 95% | 0.85 | 0.29 | 0.36 | 0.50 |
| 140 | 7.86 | Cl 98% | 0.78 | 0.30 | 0.38 | 0.48 |
| 141 | 7.90 | Cl 78% | 1.58 | 0.13 | 0.27 | 0.66 |
| 142 | 7.92 | Cl 78% | 1.49 | 0.16 | 0.34 | 0.66 |
| 143 | 7.96 | Cl 90% | 1.07 | 0.33 | 0.41 | 0.61 |
| 144 | 7.97 | Cl 93% | 1.03 | 0.28 | 0.40 | 0.57 |
| 145 | 8.01 | Cl 79% | 1.44 | 0.22 | 0.42 | 0.69 |
| 146 | 8.03 | Cl 77% | 1.56 | 0.17 | 0.43 | 0.72 |
| 147 | 8.14 | Cl 77% | 1.37 | 0.33 | 0.37 | 0.69 |
| 148 | 8.22 | Cl 62% | 1.44 | 0.39 | 0.39 | 0.74 |
| 149 | 8.29 | Cl 59% | 1.52 | 0.25 | 0.32 | 0.70 |
| 150 | 8.30 | Cl 59% | 1.39 | 0.26 | 0.37 | 0.68 |
| 151 | 8.35 | Cl 57% | 1.42 | 0.39 | 0.36 | 0.73 |
| 152 | 8.42 | Cl 56% | 1.35 | 0.31 | 0.42 | 0.70 |
| 153 | 8.45 | Cl 57% | 1.35 | 0.19 | 0.27 | 0.60 |
| 154 | 8.50 | Cl 56% | 1.20 | 0.30 | 0.29 | 0.59 |
| 155 | 8.58 | Cl 59% | 1.36 | 0.21 | 0.33 | 0.63 |
| 156 | 8.64 | Cl 61% | 1.48 | 0.16 | 0.30 | 0.65 |
| 157 | 8.76 | Cl 55% | 1.38 | 0.22 | 0.33 | 0.65 |
| 158 | 8.83 | Cl 58% | 1.40 | 0.18 | 0.34 | 0.64 |
| 159 | 8.99 | Cl 56% | 1.04 | 0.03 | 0.24 | 0.44 |
| 160 | 9.04 | Cl 56% | 1.11 | −0.02 | 0.21 | 0.43 |
| 161 | 9.37 | Cl 52% | 0.66 | −0.14 | 0.09 | 0.21 |
| 162 | 9.39 | Cl 51% | 0.70 | −0.17 | 0.08 | 0.20 |

Over the whole mesh, with the branches numbered by frequency at each wave vector:

| Branch | Range (THz) | Mean γ | Its standard deviation | Heat capacity at 300 K (k) | Mostly |
| --- | --- | --- | --- | --- | --- |
| 1 | 0.18 to 1.17 | 2.63 | 0.90 | 0.999 | Cl 52% |
| 2 | 0.23 to 1.28 | 2.31 | 0.91 | 0.998 | Cl 52% |
| 3 | 0.34 to 1.43 | 2.30 | 0.89 | 0.997 | Cl 50% |
| 4 | 0.92 to 1.47 | 2.34 | 0.66 | 0.997 | Cl 50% |
| 5 | 1.08 to 1.52 | 2.30 | 0.77 | 0.996 | Cl 49% |
| 6 | 1.29 to 1.57 | 2.23 | 0.83 | 0.995 | Cl 48% |
| 7 | 1.44 to 1.67 | 2.11 | 0.82 | 0.995 | Cl 46% |
| 8 | 1.46 to 1.70 | 1.60 | 0.39 | 0.994 | Cl 43% |
| 9 | 1.59 to 1.79 | 1.42 | 0.27 | 0.994 | Cl 41% |
| 10 | 1.65 to 1.83 | 1.24 | 0.26 | 0.994 | Cl 38% |
| 11 | 1.67 to 1.87 | 1.09 | 0.18 | 0.993 | Cl 36% |
| 12 | 1.72 to 1.91 | 1.04 | 0.15 | 0.993 | Zn 36% |
| 13 | 1.85 to 1.93 | 0.90 | 0.21 | 0.992 | Zn 34% |
| 14 | 1.89 to 1.97 | 0.87 | 0.21 | 0.992 | Zn 35% |
| 15 | 1.93 to 2.11 | 1.02 | 0.27 | 0.991 | Zn 34% |
| 16 | 1.97 to 2.34 | 1.07 | 0.25 | 0.991 | Cl 38% |
| 17 | 2.08 to 2.36 | 1.05 | 0.27 | 0.990 | Cl 36% |
| 18 | 2.13 to 2.38 | 1.09 | 0.23 | 0.989 | Cl 35% |
| 19 | 2.20 to 2.40 | 0.89 | 0.19 | 0.989 | Cu 38% |
| 20 | 2.28 to 2.43 | 0.90 | 0.16 | 0.988 | Cu 40% |
| 21 | 2.34 to 2.45 | 0.79 | 0.11 | 0.988 | Cu 36% |
| 22 | 2.38 to 2.52 | 0.84 | 0.17 | 0.987 | Cu 30% |
| 23 | 2.43 to 2.62 | 0.92 | 0.23 | 0.987 | Cl 35% |
| 24 | 2.48 to 2.75 | 0.94 | 0.24 | 0.986 | Cl 39% |
| 25 | 2.52 to 2.77 | 0.97 | 0.24 | 0.985 | Cl 38% |
| 26 | 2.58 to 2.87 | 0.92 | 0.20 | 0.984 | Cl 38% |
| 27 | 2.65 to 2.90 | 0.96 | 0.22 | 0.984 | Cl 37% |
| 28 | 2.68 to 2.96 | 1.04 | 0.21 | 0.983 | Cl 36% |
| 29 | 2.74 to 2.99 | 1.08 | 0.16 | 0.982 | Cl 36% |
| 30 | 2.78 to 3.03 | 1.04 | 0.21 | 0.982 | Cl 35% |
| 31 | 2.88 to 3.06 | 1.02 | 0.19 | 0.981 | Cl 37% |
| 32 | 2.92 to 3.11 | 1.04 | 0.19 | 0.981 | Cl 38% |
| 33 | 2.98 to 3.16 | 1.06 | 0.17 | 0.980 | Cl 38% |
| 34 | 3.02 to 3.19 | 1.01 | 0.18 | 0.979 | Cl 39% |
| 35 | 3.11 to 3.26 | 0.96 | 0.16 | 0.979 | Cl 41% |
| 36 | 3.18 to 3.30 | 0.97 | 0.22 | 0.978 | Cl 41% |
| 37 | 3.24 to 3.37 | 1.16 | 0.25 | 0.977 | Cl 49% |
| 38 | 3.29 to 3.47 | 1.16 | 0.15 | 0.976 | Cl 51% |
| 39 | 3.37 to 3.53 | 1.16 | 0.19 | 0.975 | Cl 50% |
| 40 | 3.46 to 3.63 | 1.19 | 0.21 | 0.974 | Cl 52% |
| 41 | 3.50 to 3.70 | 1.17 | 0.18 | 0.973 | Cl 53% |
| 42 | 3.52 to 3.76 | 1.17 | 0.18 | 0.972 | Cl 55% |
| 43 | 3.59 to 3.80 | 1.13 | 0.12 | 0.972 | Cl 52% |
| 44 | 3.66 to 3.84 | 1.03 | 0.08 | 0.971 | Cl 56% |
| 45 | 3.69 to 3.89 | 1.01 | 0.12 | 0.970 | Cl 57% |
| 46 | 3.74 to 3.92 | 1.01 | 0.11 | 0.969 | Cl 57% |
| 47 | 3.81 to 3.96 | 1.02 | 0.10 | 0.968 | Cl 58% |
| 48 | 3.88 to 4.02 | 1.06 | 0.08 | 0.967 | Cl 64% |
| 49 | 3.94 to 4.05 | 1.01 | 0.08 | 0.966 | Cl 68% |
| 50 | 4.00 to 4.08 | 1.14 | 0.10 | 0.966 | Cl 68% |
| 51 | 4.05 to 4.13 | 1.12 | 0.11 | 0.965 | Cl 69% |
| 52 | 4.09 to 4.18 | 1.14 | 0.13 | 0.964 | Cl 70% |
| 53 | 4.13 to 4.26 | 1.02 | 0.13 | 0.963 | Cl 70% |
| 54 | 4.22 to 4.31 | 1.02 | 0.11 | 0.962 | Cl 67% |
| 55 | 4.26 to 4.32 | 1.01 | 0.09 | 0.962 | Cl 65% |
| 56 | 4.30 to 4.36 | 0.92 | 0.07 | 0.961 | Cl 67% |
| 57 | 4.33 to 4.41 | 0.90 | 0.07 | 0.960 | Cl 69% |
| 58 | 4.38 to 4.45 | 0.88 | 0.09 | 0.960 | Cl 71% |
| 59 | 4.41 to 4.50 | 0.88 | 0.07 | 0.959 | Cl 70% |
| 60 | 4.45 to 4.53 | 0.86 | 0.10 | 0.958 | Cl 71% |
| 61 | 4.49 to 4.57 | 0.85 | 0.08 | 0.957 | Cl 68% |
| 62 | 4.51 to 4.60 | 0.86 | 0.08 | 0.957 | Cl 71% |
| 63 | 4.54 to 4.63 | 0.86 | 0.07 | 0.956 | Cl 71% |
| 64 | 4.55 to 4.67 | 0.87 | 0.08 | 0.956 | Cl 72% |
| 65 | 4.60 to 4.74 | 0.86 | 0.08 | 0.955 | Cl 74% |
| 66 | 4.65 to 4.77 | 0.89 | 0.05 | 0.954 | Cl 78% |
| 67 | 4.68 to 4.82 | 0.91 | 0.07 | 0.953 | Cl 79% |
| 68 | 4.72 to 4.86 | 0.86 | 0.08 | 0.952 | Cl 80% |
| 69 | 4.75 to 4.91 | 0.82 | 0.08 | 0.951 | Cl 80% |
| 70 | 4.79 to 4.96 | 0.84 | 0.07 | 0.951 | Cl 81% |
| 71 | 4.87 to 4.99 | 0.88 | 0.06 | 0.950 | Cl 80% |
| 72 | 4.89 to 5.02 | 0.86 | 0.05 | 0.949 | Cl 80% |
| 73 | 4.92 to 5.08 | 0.91 | 0.06 | 0.948 | Cl 82% |
| 74 | 4.94 to 5.11 | 0.94 | 0.07 | 0.948 | Cl 85% |
| 75 | 5.04 to 5.16 | 0.90 | 0.06 | 0.946 | Cl 83% |
| 76 | 5.08 to 5.20 | 0.92 | 0.06 | 0.946 | Cl 84% |
| 77 | 5.13 to 5.25 | 0.94 | 0.05 | 0.945 | Cl 87% |
| 78 | 5.21 to 5.32 | 0.97 | 0.06 | 0.943 | Cl 87% |
| 79 | 5.25 to 5.37 | 0.98 | 0.06 | 0.942 | Cl 87% |
| 80 | 5.29 to 5.44 | 0.99 | 0.07 | 0.941 | Cl 87% |
| 81 | 5.33 to 5.48 | 0.95 | 0.06 | 0.940 | Cl 88% |
| 82 | 5.37 to 5.56 | 0.97 | 0.06 | 0.939 | Cl 88% |
| 83 | 5.41 to 5.59 | 0.96 | 0.06 | 0.938 | Cl 87% |
| 84 | 5.42 to 5.62 | 0.95 | 0.05 | 0.937 | Cl 87% |
| 85 | 5.47 to 5.66 | 0.95 | 0.06 | 0.937 | Cl 86% |
| 86 | 5.50 to 5.70 | 0.97 | 0.07 | 0.936 | Cl 86% |
| 87 | 5.54 to 5.74 | 0.94 | 0.07 | 0.935 | Cl 86% |
| 88 | 5.56 to 5.79 | 0.98 | 0.08 | 0.934 | Cl 85% |
| 89 | 5.58 to 5.84 | 0.96 | 0.08 | 0.933 | Cl 85% |
| 90 | 5.61 to 5.87 | 0.95 | 0.06 | 0.932 | Cl 84% |
| 91 | 5.63 to 5.93 | 0.95 | 0.05 | 0.931 | Cl 83% |
| 92 | 5.67 to 5.96 | 0.99 | 0.07 | 0.930 | Cl 83% |
| 93 | 5.71 to 6.03 | 0.99 | 0.07 | 0.929 | Cl 83% |
| 94 | 5.78 to 6.06 | 0.99 | 0.06 | 0.928 | Cl 81% |
| 95 | 5.85 to 6.11 | 0.98 | 0.08 | 0.927 | Cl 81% |
| 96 | 5.89 to 6.15 | 1.03 | 0.07 | 0.926 | Cl 79% |
| 97 | 5.97 to 6.18 | 1.01 | 0.07 | 0.925 | Cl 78% |
| 98 | 6.01 to 6.25 | 1.01 | 0.05 | 0.924 | Cl 78% |
| 99 | 6.07 to 6.28 | 1.02 | 0.06 | 0.922 | Cl 77% |
| 100 | 6.12 to 6.33 | 0.99 | 0.06 | 0.921 | Cl 77% |
| 101 | 6.16 to 6.40 | 1.00 | 0.06 | 0.920 | Cl 78% |
| 102 | 6.28 to 6.42 | 1.05 | 0.11 | 0.918 | Cl 78% |
| 103 | 6.34 to 6.49 | 0.99 | 0.08 | 0.917 | Cl 76% |
| 104 | 6.42 to 6.56 | 0.96 | 0.06 | 0.915 | Cl 76% |
| 105 | 6.46 to 6.58 | 0.98 | 0.09 | 0.914 | Cl 76% |
| 106 | 6.53 to 6.64 | 0.87 | 0.06 | 0.913 | Cl 76% |
| 107 | 6.60 to 6.69 | 0.93 | 0.04 | 0.911 | Cl 75% |
| 108 | 6.64 to 6.82 | 0.91 | 0.05 | 0.909 | Cl 74% |
| 109 | 6.68 to 6.90 | 0.88 | 0.05 | 0.907 | Cl 76% |
| 110 | 6.73 to 6.99 | 0.87 | 0.05 | 0.906 | Cl 76% |
| 111 | 6.78 to 7.01 | 0.84 | 0.05 | 0.905 | Cl 77% |
| 112 | 6.81 to 7.04 | 0.83 | 0.05 | 0.904 | Cl 78% |
| 113 | 6.85 to 7.10 | 0.81 | 0.06 | 0.903 | Cl 78% |
| 114 | 6.88 to 7.13 | 0.81 | 0.05 | 0.902 | Cl 78% |
| 115 | 6.90 to 7.19 | 0.81 | 0.04 | 0.900 | Cl 77% |
| 116 | 6.95 to 7.22 | 0.82 | 0.07 | 0.899 | Cl 78% |
| 117 | 7.02 to 7.25 | 0.81 | 0.04 | 0.898 | Cl 79% |
| 118 | 7.06 to 7.29 | 0.83 | 0.05 | 0.897 | Cl 80% |
| 119 | 7.08 to 7.33 | 0.82 | 0.05 | 0.896 | Cl 78% |
| 120 | 7.14 to 7.39 | 0.83 | 0.04 | 0.894 | Cl 78% |
| 121 | 7.19 to 7.44 | 0.80 | 0.05 | 0.893 | Cl 76% |
| 122 | 7.23 to 7.48 | 0.81 | 0.04 | 0.892 | Cl 76% |
| 123 | 7.31 to 7.52 | 0.78 | 0.04 | 0.890 | Cl 77% |
| 124 | 7.37 to 7.56 | 0.79 | 0.04 | 0.889 | Cl 80% |
| 125 | 7.40 to 7.59 | 0.77 | 0.03 | 0.888 | Cl 78% |
| 126 | 7.42 to 7.61 | 0.76 | 0.04 | 0.888 | Cl 79% |
| 127 | 7.45 to 7.65 | 0.73 | 0.04 | 0.887 | Cl 80% |
| 128 | 7.49 to 7.68 | 0.72 | 0.04 | 0.886 | Cl 81% |
| 129 | 7.56 to 7.71 | 0.70 | 0.05 | 0.884 | Cl 85% |
| 130 | 7.62 to 7.72 | 0.66 | 0.03 | 0.883 | Cl 89% |
| 131 | 7.65 to 7.74 | 0.61 | 0.04 | 0.883 | Cl 91% |
| 132 | 7.68 to 7.75 | 0.61 | 0.03 | 0.882 | Cl 92% |
| 133 | 7.70 to 7.76 | 0.61 | 0.04 | 0.882 | Cl 92% |
| 134 | 7.71 to 7.79 | 0.62 | 0.04 | 0.881 | Cl 91% |
| 135 | 7.73 to 7.81 | 0.63 | 0.04 | 0.881 | Cl 92% |
| 136 | 7.77 to 7.83 | 0.60 | 0.05 | 0.880 | Cl 91% |
| 137 | 7.79 to 7.86 | 0.58 | 0.04 | 0.879 | Cl 91% |
| 138 | 7.82 to 7.88 | 0.56 | 0.05 | 0.878 | Cl 92% |
| 139 | 7.83 to 7.91 | 0.55 | 0.05 | 0.878 | Cl 92% |
| 140 | 7.86 to 7.93 | 0.52 | 0.08 | 0.877 | Cl 91% |
| 141 | 7.90 to 7.96 | 0.62 | 0.04 | 0.876 | Cl 85% |
| 142 | 7.91 to 7.98 | 0.61 | 0.06 | 0.876 | Cl 84% |
| 143 | 7.92 to 8.00 | 0.59 | 0.05 | 0.875 | Cl 87% |
| 144 | 7.96 to 8.03 | 0.61 | 0.04 | 0.874 | Cl 85% |
| 145 | 7.98 to 8.07 | 0.67 | 0.04 | 0.873 | Cl 76% |
| 146 | 8.01 to 8.11 | 0.70 | 0.03 | 0.872 | Cl 73% |
| 147 | 8.08 to 8.15 | 0.70 | 0.02 | 0.870 | Cl 70% |
| 148 | 8.14 to 8.23 | 0.71 | 0.02 | 0.869 | Cl 63% |
| 149 | 8.19 to 8.31 | 0.69 | 0.02 | 0.867 | Cl 61% |
| 150 | 8.23 to 8.34 | 0.69 | 0.02 | 0.866 | Cl 61% |
| 151 | 8.26 to 8.38 | 0.69 | 0.02 | 0.865 | Cl 60% |
| 152 | 8.28 to 8.43 | 0.68 | 0.03 | 0.863 | Cl 60% |
| 153 | 8.35 to 8.49 | 0.64 | 0.02 | 0.862 | Cl 61% |
| 154 | 8.38 to 8.57 | 0.63 | 0.02 | 0.860 | Cl 60% |
| 155 | 8.43 to 8.62 | 0.63 | 0.03 | 0.858 | Cl 59% |
| 156 | 8.49 to 8.70 | 0.64 | 0.02 | 0.856 | Cl 59% |
| 157 | 8.54 to 8.78 | 0.62 | 0.02 | 0.853 | Cl 58% |
| 158 | 8.66 to 8.91 | 0.62 | 0.02 | 0.851 | Cl 56% |
| 159 | 8.93 to 9.07 | 0.44 | 0.01 | 0.844 | Cl 56% |
| 160 | 8.99 to 9.12 | 0.43 | 0.02 | 0.842 | Cl 55% |
| 161 | 9.29 to 9.39 | 0.19 | 0.02 | 0.833 | Cl 52% |
| 162 | 9.34 to 9.53 | 0.21 | 0.03 | 0.831 | Cl 51% |

#### Expansion to first order

Warming at a fixed cell builds up a thermal pressure, positive in compression, whose slope with temperature is Σ c·γᵢ/V over the modes, where c is a mode's heat capacity. Letting the cell yield turns that into α = S·Σ c·γ/V. At 300 K, Cv = 2.7995 k per atom and V = 21.084 Å³ per atom, so Cv/V = 1.8332 MPa/K.

| Direction | γ, weighted by heat capacity | Thermal pressure's slope (MPa/K) | α (10⁻⁶/K) |
| --- | --- | --- | --- |
| xx | 1.098 | 2.014 | 12.60 |
| yy | 0.990 | 1.815 | 30.73 |
| zz | 0.772 | 1.416 | 23.55 |
| yz | 0.273 | 0.501 | −10.36 |
| xz | −0.022 | −0.040 | −2.85 |
| xy | −0.025 | −0.046 | −0.06 |

The first three add up to a volume coefficient of 66.9×10⁻⁶/K, and the shears are engineering strains. The tensor's principal values are 12.4, 21.0, 33.5×10⁻⁶/K. Zero-point motion alone swells the static cell by 0.71% in volume. The heat capacity at constant pressure adds T·V·α·C·α, which is 0.0501 k per atom at 300 K.

| T (K) | γ = αBV/Cv | α along a (10⁻⁶/K) | along b | along c | α volume | Volume over the static one (%) | Cp (J/(K mol of atoms)) |
| --- | --- | --- | --- | --- | --- | --- | --- |
| 30 | 1.603 | 0.16 | 7.02 | 11.53 | 16.53 | 0.730 | 2.685 |
| 40 | 1.319 | 0.69 | 10.32 | 14.29 | 22.82 | 0.750 | 4.509 |
| 50 | 1.152 | 1.49 | 13.38 | 16.38 | 28.63 | 0.775 | 6.478 |
| 75 | 0.947 | 4.06 | 19.28 | 20.21 | 40.76 | 0.863 | 11.237 |
| 100 | 0.860 | 6.46 | 22.87 | 22.80 | 49.27 | 0.976 | 14.975 |
| 125 | 0.817 | 8.28 | 25.00 | 24.54 | 54.95 | 1.107 | 17.622 |
| 150 | 0.792 | 9.59 | 26.33 | 25.72 | 58.75 | 1.249 | 19.462 |
| 200 | 0.766 | 11.20 | 27.78 | 27.12 | 63.19 | 1.555 | 21.702 |
| 250 | 0.754 | 12.08 | 28.50 | 27.86 | 65.52 | 1.878 | 22.937 |
| 300 | 0.748 | 12.60 | 28.90 | 28.29 | 66.87 | 2.209 | 23.693 |
| 350 | 0.744 | 12.93 | 29.15 | 28.56 | 67.72 | 2.546 | 24.198 |
| 400 | 0.741 | 13.15 | 29.31 | 28.74 | 68.28 | 2.886 | 24.562 |
| 450 | 0.739 | 13.30 | 29.42 | 28.86 | 68.67 | 3.228 | 24.839 |
| 500 | 0.738 | 13.41 | 29.50 | 28.96 | 68.96 | 3.572 | 25.062 |
| 600 | 0.736 | 13.56 | 29.61 | 29.07 | 69.33 | 4.264 | 25.408 |
| 700 | 0.735 | 13.65 | 29.68 | 29.15 | 69.56 | 4.958 | 25.681 |
| 800 | 0.734 | 13.71 | 29.72 | 29.20 | 69.70 | 5.655 | 25.912 |

Under 30 K the mesh is too coarse for the few modes that count. By 900 K the strain from warming has passed 1.7% in the mean or 3% in one direction, and a theory of first order gives no value.

#### The quasi-harmonic approximation over volume

At each of these volumes the cell's shape and the atoms were relaxed in the static potential, and the phonons were calculated again. Energies are in meV per atom, the static one being measured from the static minimum.

| Change (%) | Volume (Å³/atom) | Static energy | Static pressure (GPa) | Lowest mode (THz) | Mean (THz) | Phonons' free energy at 0 K | 300 K | 600 K | 900 K | In the fit |
| --- | --- | --- | --- | --- | --- | --- | --- | --- | --- | --- |
| −3.5 | 20.346 | 1.93 | 0.901 | 0.20 | 5.457 | 33.85 | −16.38 | −144.54 | −312.34 | yes |
| −2.0 | 20.662 | 0.59 | 0.468 | 0.20 | 5.398 | 33.49 | −17.43 | −146.55 | −315.34 | yes |
| −1.0 | 20.873 | 0.14 | 0.219 | 0.19 | 5.363 | 33.27 | −18.08 | −147.81 | −317.21 | yes |
| 0.0 | 21.084 | 0.00 | 0.000 | 0.18 | 5.331 | 33.07 | −18.70 | −149.00 | −318.98 | yes |
| 1.0 | 21.295 | 0.13 | −0.191 | 0.17 | 5.301 | 32.89 | −19.28 | −150.11 | −320.64 | yes |
| 2.0 | 21.506 | 0.49 | −0.354 | 0.16 | 5.275 | 32.72 | −19.81 | −151.14 | −322.17 | yes |
| 3.5 | 21.822 | 1.39 | −0.552 | 0.15 | 5.242 | 32.52 | −20.52 | −152.52 | −324.23 | yes |
| 5.0 | 22.138 | 2.64 | −0.699 | 0.13 | 5.215 | 32.35 | −21.12 | −153.70 | −325.99 | yes |
| 7.0 | 22.560 | 4.66 | −0.827 | 0.10 | 5.190 | 32.20 | −21.76 | −154.93 | −327.83 | yes |
| 9.5 | 23.087 | 7.52 | −0.899 | 0.04 | 5.172 | 32.08 | −22.32 | −156.03 | −329.47 | no |

Modes that are imaginary or under 0.1 THz are left out of the sums, and take their entropy with them. So the fit uses the longest run of volumes round the static one in which a real lowest mode keeps a third of its frequency, the share that is left out changes by under 0.05%, the cell relaxed, and the results lie on smooth curves.

The static energy is fitted by a third-order Birch–Murnaghan curve, which gives the calculated pressures within 0.01 GPa, and the phonons' free energy by a parabola, which misses it at 300 K by at most 0.013 meV per atom. Their sum F is least at the equilibrium volume. There B = V·∂²F/∂V², α = (∂s/∂V)/B with s the entropy, and Cp = Cv + T·V·B·α².

| T (K) | Volume (Å³/atom) | B (GPa) | α volume (10⁻⁶/K) | The same to first order | Cp (J/(K mol of atoms)) |
| --- | --- | --- | --- | --- | --- |
| 0 | 21.2293 | 20.0 | 0.0 | 0.0 | 0.000 |
| 50 | 21.2437 | 19.8 | 28.5 | 28.6 | 6.531 |
| 75 | 21.2619 | 19.7 | 40.1 | 40.8 | 11.297 |
| 100 | 21.2857 | 19.5 | 48.3 | 49.3 | 15.027 |
| 125 | 21.3129 | 19.3 | 53.7 | 54.9 | 17.658 |
| 150 | 21.3427 | 19.2 | 57.2 | 58.7 | 19.481 |
| 200 | 21.4058 | 18.8 | 60.9 | 63.2 | 21.682 |
| 250 | 21.4722 | 18.6 | 62.5 | 65.5 | 22.876 |
| 300 | 21.5398 | 18.3 | 62.9 | 66.9 | 23.589 |
| 350 | 21.6073 | 18.0 | 62.8 | 67.7 | 24.049 |
| 400 | 21.6754 | 17.8 | 62.2 | 68.3 | 24.363 |
| 450 | 21.7423 | 17.6 | 61.3 | 68.7 | 24.588 |
| 500 | 21.8082 | 17.5 | 60.3 | 69.0 | 24.754 |
| 600 | 21.9377 | 17.3 | 57.7 | 69.3 | 24.977 |
| 700 | 22.0611 | 17.2 | 54.6 | 69.6 | 25.110 |
| 800 | 22.1785 | 17.2 | 51.3 | 69.7 | 25.191 |
| 900 | 22.2886 | 17.4 | 47.9 | none | 25.236 |
| 1000 | 22.3915 | 17.6 | 44.4 | none | 25.259 |

#### Error bars

The first-order calculation was repeated with a supercell of 810 atoms, a mesh of 6×6×4 and strains of ±1.0%. Its lowest mode is 0.25 THz. At 300 K the two runs give the following.

| Run | α along a (10⁻⁶/K) | along b | along c | α volume | γ = αBV/Cv | Static B (GPa) | Cp (J/(K mol of atoms)) | Entropy (J/(K mol of atoms)) |
| --- | --- | --- | --- | --- | --- | --- | --- | --- |
| Main | 12.60 | 28.90 | 28.29 | 66.87 | 0.75 | 20.49 | 23.69 | 32.69 |
| Repeated | 12.42 | 28.27 | 28.39 | 66.67 | 0.75 | 20.52 | 23.69 | 32.70 |

The fit over volume was repeated without an outer volume.

| Fit | B (GPa) | α volume (10⁻⁶/K) |
| --- | --- | --- |
| All volumes | 18.28 | 62.93 |
| Without the smallest | 18.42 | 62.67 |
| Without the largest | 18.19 | 63.70 |

The potential was tested against r²SCAN+rVV10 (with parallel spins, and no U) in a cell of 54 atoms of ordering S1056, at rest and with every atom moved at random by about 0.06 Å along each axis, one way and then the opposite way. The part of the forces that changes sign is harmonic, and the part that keeps its sign is anharmonic.

| Part | DFT's rms force (eV/Å) | The potential's over DFT's, by least squares | Rms miss |
| --- | --- | --- | --- |
| Harmonic | 0.4172 | 1.05 | 7% |
| Anharmonic | 0.0939 | 1.04 | 11% |

Scaling each set of constants to match DFT gives a further row. The expansion goes as the cubic constants over the square of the harmonic ones, γ as their plain ratio, B as the harmonic ones, and the entropy as −1.5R times their logarithm.

| Value | Source | Arithmetic | Change |
| --- | --- | --- | --- |
| Volume expansion, first order (10⁻⁶/K) | supercell, mesh and strain | 66.67 − 66.87 | −0.20 |
| Volume expansion, first order (10⁻⁶/K) | the two theories | 62.93 − 66.87 | −3.94 |
| Volume expansion, first order (10⁻⁶/K) | the overall force ratio to DFT | 66.87 × (1.05²/1.04 − 1) | 4.02 |
| Volume expansion, quasi-harmonic over volume (10⁻⁶/K) | the two theories | 66.87 − 62.93 | 3.94 |
| Volume expansion, quasi-harmonic over volume (10⁻⁶/K) | the fit's range | 63.70 − 62.93 | 0.77 |
| Volume expansion, quasi-harmonic over volume (10⁻⁶/K) | the overall force ratio to DFT | 62.93 × (1.05²/1.04 − 1) | 3.78 |
| Grüneisen parameter, αBV/Cv | supercell, mesh and strain | 0.75 − 0.75 | 0.00 |
| Grüneisen parameter, αBV/Cv | the two theories | −3.94 × 0.0112, which is BV/Cv in 10⁶ K | −0.04 |
| Grüneisen parameter, αBV/Cv | the overall force ratio to DFT | 0.75 × (1.05/1.04 − 1) | 0.01 |
| Cp (J/(K mol of atoms)) | supercell, mesh and strain | 23.69 − 23.69 | 0.00 |
| Cp (J/(K mol of atoms)) | the expansion's bar | 2 × 5.63/66.87 × 0.42, which is Cp − Cv | 0.07 |
| Vibrational entropy (J/(K mol of atoms)) | supercell, mesh and strain | 32.70 − 32.69 | 0.01 |
| Vibrational entropy (J/(K mol of atoms)) | the overall force ratio to DFT | 1.5R × ln 1.05 | 0.61 |
| Static bulk modulus (GPa) | supercell, mesh and strain | 20.52 − 20.49 | 0.03 |
| Static bulk modulus (GPa) | the overall force ratio to DFT | 20.49 × (1/1.05 − 1) | −0.98 |
| Bulk modulus, quasi-harmonic over volume (GPa) | the fit's range | 18.42 − 18.28 | 0.14 |
| Bulk modulus, quasi-harmonic over volume (GPa) | the overall force ratio to DFT | 18.28 × (1/1.05 − 1) | −0.87 |

A value's bar is the root of the sum of the squares of its changes, and at least one in the last place that is printed.

### Ordering F2-932

The ordering (P1, 54 atoms) was taken from DFT and relaxed again in the learned potential, since phonons need a structure at rest in the forces that are used. Its volume went from 20.953 to 21.039 Å³ per atom, a change of 0.4%, and the furthest that an atom moved within the cell was 0.027 Å. The conventional cell is then a = 7.105, b = 9.316 and c = 17.911 Å, with α = 99.5°, β = 98.0° and γ = 99.6°.

The force constants come from moving each of the 54 atoms of the primitive cell by ±0.02 Å along three axes, in a supercell of 1998 atoms whose shortest repeat is 37.3 Å. On a mesh of 10×8×4 wave vectors, which avoids Γ, the frequencies reach 9.40 THz and average 5.32 THz. The lowest is 0.17 THz, so none is imaginary.

The mesh's modes are spread as follows, per atom of the crystal. Each mode is divided among the elements by their shares of its kinetic energy.

| Frequency (THz) | All | Cl | Ni | Cu | Zn | Mn |
| --- | --- | --- | --- | --- | --- | --- |
| 0.00 to 0.31 | 0.0009 | 0.0005 | 0.0001 | 0.0001 | 0.0002 | 0.0001 |
| 0.31 to 0.63 | 0.0066 | 0.0035 | 0.0006 | 0.0007 | 0.0011 | 0.0006 |
| 0.63 to 0.94 | 0.0186 | 0.0097 | 0.0018 | 0.0020 | 0.0033 | 0.0018 |
| 0.94 to 1.25 | 0.0338 | 0.0171 | 0.0030 | 0.0035 | 0.0067 | 0.0034 |
| 1.25 to 1.57 | 0.0668 | 0.0318 | 0.0048 | 0.0064 | 0.0159 | 0.0077 |
| 1.57 to 1.88 | 0.0850 | 0.0329 | 0.0040 | 0.0073 | 0.0292 | 0.0116 |
| 1.88 to 2.19 | 0.1089 | 0.0337 | 0.0052 | 0.0152 | 0.0365 | 0.0184 |
| 2.19 to 2.51 | 0.0875 | 0.0281 | 0.0059 | 0.0249 | 0.0174 | 0.0111 |
| 2.51 to 2.82 | 0.1001 | 0.0345 | 0.0144 | 0.0176 | 0.0226 | 0.0110 |
| 2.82 to 3.13 | 0.1133 | 0.0392 | 0.0179 | 0.0198 | 0.0266 | 0.0098 |
| 3.13 to 3.45 | 0.0828 | 0.0329 | 0.0079 | 0.0135 | 0.0193 | 0.0092 |
| 3.45 to 3.76 | 0.0997 | 0.0550 | 0.0085 | 0.0102 | 0.0160 | 0.0100 |
| 3.76 to 4.07 | 0.1317 | 0.0855 | 0.0076 | 0.0064 | 0.0197 | 0.0126 |
| 4.07 to 4.39 | 0.1331 | 0.0939 | 0.0085 | 0.0057 | 0.0146 | 0.0104 |
| 4.39 to 4.70 | 0.1446 | 0.1069 | 0.0095 | 0.0069 | 0.0120 | 0.0093 |
| 4.70 to 5.01 | 0.1392 | 0.1099 | 0.0102 | 0.0050 | 0.0088 | 0.0053 |
| 5.01 to 5.33 | 0.1324 | 0.1116 | 0.0080 | 0.0034 | 0.0062 | 0.0032 |
| 5.33 to 5.64 | 0.1271 | 0.1096 | 0.0060 | 0.0025 | 0.0056 | 0.0033 |
| 5.64 to 5.95 | 0.1323 | 0.1108 | 0.0066 | 0.0025 | 0.0079 | 0.0045 |
| 5.95 to 6.27 | 0.1123 | 0.0884 | 0.0083 | 0.0024 | 0.0072 | 0.0061 |
| 6.27 to 6.58 | 0.0991 | 0.0769 | 0.0083 | 0.0018 | 0.0056 | 0.0065 |
| 6.58 to 6.89 | 0.0896 | 0.0669 | 0.0077 | 0.0015 | 0.0063 | 0.0071 |
| 6.89 to 7.21 | 0.1140 | 0.0845 | 0.0108 | 0.0029 | 0.0079 | 0.0079 |
| 7.21 to 7.52 | 0.1663 | 0.1362 | 0.0125 | 0.0035 | 0.0065 | 0.0076 |
| 7.52 to 7.83 | 0.2433 | 0.2132 | 0.0107 | 0.0041 | 0.0080 | 0.0072 |
| 7.83 to 8.15 | 0.1605 | 0.1286 | 0.0101 | 0.0035 | 0.0090 | 0.0093 |
| 8.15 to 8.46 | 0.0958 | 0.0598 | 0.0101 | 0.0083 | 0.0068 | 0.0109 |
| 8.46 to 8.78 | 0.0863 | 0.0493 | 0.0095 | 0.0119 | 0.0044 | 0.0112 |
| 8.78 to 9.09 | 0.0513 | 0.0289 | 0.0028 | 0.0149 | 0.0012 | 0.0035 |
| 9.09 to 9.40 | 0.0372 | 0.0200 | 0.0010 | 0.0139 | 0.0007 | 0.0016 |

#### Heat capacity and entropy

With x = hν/kT, a mode adds k·x²eˣ/(eˣ − 1)² to the heat capacity, k[x/(eˣ − 1) − ln(1 − e⁻ˣ)] to the entropy, and hν/2 + kT ln(1 − e⁻ˣ) to the free energy. These are averaged over the mesh, and given per atom. The mean square frequency is 33.23 THz², which corresponds to a Debye temperature of (h/k)·√(5⟨ν²⟩/3) = 357 K.

| T (K) | Free energy (meV) | Energy (meV) | Entropy (k) | Cv (k) | Cv (J/(g K)) |
| --- | --- | --- | --- | --- | --- |
| 0 | 33.02 | 33.02 | 0.0000 | 0.0000 | 0.0000 |
| 30 | 32.91 | 33.28 | 0.1424 | 0.3234 | 0.0611 |
| 40 | 32.74 | 33.65 | 0.2650 | 0.5434 | 0.1026 |
| 50 | 32.45 | 34.22 | 0.4115 | 0.7803 | 0.1474 |
| 75 | 31.11 | 36.53 | 0.8385 | 1.3501 | 0.2550 |
| 100 | 28.82 | 39.94 | 1.2913 | 1.7950 | 0.3390 |
| 125 | 25.56 | 44.17 | 1.7276 | 2.1078 | 0.3981 |
| 150 | 21.40 | 48.96 | 2.1321 | 2.3236 | 0.4389 |
| 200 | 10.64 | 59.59 | 2.8401 | 2.5817 | 0.4876 |
| 250 | −2.91 | 71.04 | 3.4325 | 2.7195 | 0.5136 |
| 300 | −18.81 | 82.94 | 3.9360 | 2.8001 | 0.5289 |
| 350 | −36.73 | 95.12 | 4.3717 | 2.8507 | 0.5384 |
| 400 | −56.41 | 107.48 | 4.7547 | 2.8845 | 0.5448 |
| 450 | −77.65 | 119.96 | 5.0959 | 2.9081 | 0.5493 |
| 500 | −100.27 | 132.53 | 5.4033 | 2.9252 | 0.5525 |
| 600 | −149.21 | 157.85 | 5.9388 | 2.9477 | 0.5567 |
| 700 | −202.40 | 183.31 | 6.3942 | 2.9614 | 0.5593 |
| 800 | −259.24 | 208.87 | 6.7903 | 2.9704 | 0.5610 |
| 900 | −319.30 | 234.50 | 7.1405 | 2.9765 | 0.5622 |
| 1000 | −382.20 | 260.17 | 7.4544 | 2.9810 | 0.5630 |

#### Stiffness

The cell was strained by ±0.6% in each of the six Voigt directions, with shears as engineering strains, and its atoms were relaxed each time. x, y and z are the Cartesian axes in which the conventional cell's unit vectors are a = (1.000, 0.005, −0.007), b = (−0.171, 0.985, −0.002), c = (−0.131, −0.188, 0.973). Stresses are in GPa, and positive in tension.

| Strain | xx | yy | zz | yz | xz | xy | Energy (meV/atom) | Largest shift (Å) |
| --- | --- | --- | --- | --- | --- | --- | --- | --- |
| +xx | 0.181 | 0.118 | 0.110 | 0.038 | 0.039 | 0.043 | 0.075 | 0.011 |
| −xx | −0.200 | −0.122 | −0.114 | −0.038 | −0.039 | −0.042 | 0.080 | 0.010 |
| +yy | 0.116 | 0.302 | 0.114 | −0.033 | 0.011 | 0.089 | 0.123 | 0.012 |
| −yy | −0.124 | −0.320 | −0.118 | 0.035 | −0.011 | −0.089 | 0.127 | 0.012 |
| +zz | 0.109 | 0.113 | 0.442 | −0.022 | 0.107 | 0.029 | 0.178 | 0.011 |
| −zz | −0.115 | −0.118 | −0.456 | 0.022 | −0.109 | −0.029 | 0.181 | 0.010 |
| +yz | 0.037 | −0.035 | −0.024 | 0.117 | 0.041 | 0.016 | 0.049 | 0.006 |
| −yz | −0.038 | 0.034 | 0.020 | −0.115 | −0.041 | −0.016 | 0.048 | 0.006 |
| +xz | 0.039 | 0.010 | 0.106 | 0.040 | 0.097 | 0.033 | 0.041 | 0.007 |
| −xz | −0.039 | −0.011 | −0.110 | −0.042 | −0.096 | −0.033 | 0.040 | 0.007 |
| +xy | 0.042 | 0.087 | 0.029 | 0.016 | 0.033 | 0.103 | 0.043 | 0.006 |
| −xy | −0.043 | −0.092 | −0.029 | −0.016 | −0.032 | −0.103 | 0.043 | 0.006 |

Each column of the stiffness is the difference between two such stresses over 0.012. So C₁₁ = (0.181 − (−0.200))/0.012 = 31.7 GPa. Making the matrix symmetric and giving it the relaxed structure's symmetry changes no entry by more than 0.1 GPa.

| C (GPa) | xx | yy | zz | yz | xz | xy |
| --- | --- | --- | --- | --- | --- | --- |
| xx | 31.7 | 20.0 | 18.7 | 6.3 | 6.5 | 7.1 |
| yy | 20.0 | 51.9 | 19.3 | −5.7 | 1.8 | 14.9 |
| zz | 18.7 | 19.3 | 74.8 | −3.7 | 18.0 | 4.9 |
| yz | 6.3 | −5.7 | −3.7 | 19.3 | 6.9 | 2.7 |
| xz | 6.5 | 1.8 | 18.0 | 6.9 | 16.0 | 5.4 |
| xy | 7.1 | 14.9 | 4.9 | 2.7 | 5.4 | 17.2 |

Its least eigenvalue is 5.4 GPa, so it resists every strain. Its inverse is the compliance S, and one over the sum of S's upper left nine entries is the static bulk modulus under even pressure, 21.1 GPa.

#### Grüneisen parameters

The force constants were calculated again in each of the twelve strained cells. A mode with eigenvector e and angular frequency ω then has γᵢ = −⟨e|∂D/∂εᵢ|e⟩/(2ω²) = −∂ln ω/∂εᵢ, where D is the dynamical matrix, and its volume parameter is the mean of γ along x, y and z. The optical modes at Γ are these. Modes within 0.005 THz share their mean. No separate long-range electric term is added to the phonons, so the splitting of longitudinal from transverse optical modes is missing at Γ and rough near it.

| Mode | THz | Mostly | γ xx | γ yy | γ zz | γ volume |
| --- | --- | --- | --- | --- | --- | --- |
| 4 | 0.89 | Cl 51% | 1.21 | 0.05 | 2.94 | 1.40 |
| 5 | 0.99 | Cl 50% | 0.93 | 0.39 | 3.03 | 1.45 |
| 6 | 1.40 | Cl 50% | 0.32 | 1.41 | 2.21 | 1.31 |
| 7 | 1.47 | Cl 49% | 0.34 | 0.99 | 2.07 | 1.13 |
| 8 | 1.64 | Zn 42% | 0.93 | 2.71 | 0.83 | 1.49 |
| 9 | 1.69 | Cl 38% | 0.86 | 2.71 | 0.85 | 1.48 |
| 10 | 1.74 | Cl 34% | 0.76 | 2.55 | 0.57 | 1.29 |
| 11 | 1.78 | Zn 44% | 0.55 | 1.22 | 1.11 | 0.96 |
| 12 | 1.84 | Zn 53% | 0.58 | 1.42 | 1.19 | 1.06 |
| 13 | 1.86 | Zn 38% | 0.54 | 1.93 | 1.04 | 1.17 |
| 14 | 1.93 | Zn 54% | 0.73 | 1.36 | 0.85 | 0.98 |
| 15 | 2.08 | Cl 32% | 0.62 | 1.40 | 0.82 | 0.94 |
| 16 | 2.13 | Mn 36% | 0.34 | 1.10 | 0.86 | 0.77 |
| 17 | 2.26 | Cu 43% | 0.56 | 1.16 | 1.04 | 0.92 |
| 18 | 2.32 | Cu 48% | 0.63 | 1.48 | 1.31 | 1.14 |
| 19 | 2.39 | Cl 42% | 0.55 | 0.95 | 0.93 | 0.81 |
| 20 | 2.44 | Cl 37% | 0.34 | 1.03 | 1.01 | 0.79 |
| 21 | 2.47 | Zn 33% | 0.73 | 1.55 | 1.48 | 1.25 |
| 22 | 2.49 | Cl 39% | 0.58 | 1.03 | 1.29 | 0.96 |
| 23 | 2.52 | Cl 35% | 0.52 | 1.24 | 1.36 | 1.04 |
| 24 | 2.55 | Cl 45% | 0.67 | 1.05 | 1.59 | 1.10 |
| 25 | 2.60 | Cl 42% | 0.63 | 1.33 | 1.09 | 1.02 |
| 26 | 2.62 | Cl 37% | 0.62 | 1.12 | 1.16 | 0.96 |
| 27 | 2.66 | Cl 35% | 0.57 | 1.11 | 1.35 | 1.01 |
| 28 | 2.67 | Cl 41% | 0.74 | 1.35 | 1.39 | 1.16 |
| 29 | 2.73 | Cl 45% | 0.69 | 0.83 | 1.82 | 1.12 |
| 30 | 2.77 | Cl 39% | 0.54 | 1.03 | 1.00 | 0.86 |
| 31 | 2.92 | Cl 31% | 0.41 | 0.94 | 0.69 | 0.68 |
| 32 | 2.97 | Cl 32% | 0.50 | 1.06 | 0.86 | 0.81 |
| 33 | 3.06 | Zn 29% | 0.52 | 1.10 | 0.78 | 0.80 |
| 34 | 3.19 | Cl 32% | 0.92 | 2.19 | 1.47 | 1.53 |
| 35 | 3.22 | Cu 43% | 0.87 | 2.64 | 1.47 | 1.66 |
| 36 | 3.32 | Cl 44% | 0.95 | 1.79 | 0.83 | 1.19 |
| 37 | 3.40 | Cl 43% | 0.74 | 1.32 | 0.97 | 1.01 |
| 38 | 3.42 | Cl 41% | 0.78 | 1.78 | 1.13 | 1.23 |
| 39 | 3.49 | Cl 65% | 0.72 | 1.88 | 1.91 | 1.50 |
| 40 | 3.55 | Cl 44% | 0.48 | 1.11 | 1.28 | 0.95 |
| 41 | 3.58 | Cl 51% | 0.78 | 1.40 | 1.23 | 1.14 |
| 42 | 3.64 | Cl 61% | 0.78 | 1.67 | 1.57 | 1.34 |
| 43 | 3.67 | Cl 64% | 0.87 | 1.55 | 1.17 | 1.20 |
| 44 | 3.74 | Cl 69% | 0.66 | 1.53 | 1.43 | 1.20 |
| 45 | 3.84 | Cl 66% | 0.74 | 1.53 | 1.27 | 1.18 |
| 46 | 3.87 | Cl 68% | 0.81 | 1.50 | 1.51 | 1.27 |
| 47 | 3.91 | Cl 58% | 0.86 | 1.31 | 1.29 | 1.16 |
| 48 | 3.96 | Cl 81% | 0.69 | 0.94 | 1.63 | 1.09 |
| 49 | 3.99 | Cl 54% | 0.67 | 1.15 | 1.00 | 0.94 |
| 50 | 4.01 | Cl 68% | 0.65 | 1.26 | 1.33 | 1.08 |
| 51 | 4.05 | Cl 69% | 0.67 | 1.20 | 1.15 | 1.01 |
| 52 | 4.12 | Cl 56% | 0.71 | 1.18 | 1.00 | 0.96 |
| 53 | 4.15 | Cl 81% | 0.92 | 1.51 | 1.41 | 1.28 |
| 54 | 4.18 | Cl 70% | 0.79 | 1.32 | 1.32 | 1.14 |
| 55 | 4.23 | Cl 67% | 0.74 | 1.08 | 0.85 | 0.89 |
| 56 | 4.27 | Cl 67% | 0.71 | 1.15 | 1.21 | 1.03 |
| 57 | 4.29 | Cl 63% | 0.68 | 0.96 | 1.29 | 0.98 |
| 58 | 4.34 | Cl 61% | 0.64 | 0.92 | 1.16 | 0.91 |
| 59 | 4.40 | Cl 71% | 0.77 | 1.03 | 1.09 | 0.96 |
| 60 | 4.43 | Cl 75% | 0.67 | 0.68 | 1.15 | 0.83 |
| 61 | 4.44 | Cl 78% | 0.62 | 1.34 | 0.99 | 0.98 |
| 62 | 4.49 | Cl 70% | 0.79 | 1.11 | 0.89 | 0.93 |
| 63 | 4.52 | Cl 64% | 0.54 | 1.11 | 1.04 | 0.90 |
| 64 | 4.55 | Cl 77% | 0.92 | 1.55 | 0.93 | 1.13 |
| 65 | 4.56 | Cl 77% | 0.72 | 1.37 | 1.02 | 1.04 |
| 66 | 4.60 | Cl 75% | 0.65 | 1.03 | 0.99 | 0.89 |
| 67 | 4.68 | Cl 84% | 0.80 | 0.76 | 1.39 | 0.98 |
| 68 | 4.72 | Cl 80% | 0.77 | 1.05 | 0.98 | 0.93 |
| 69 | 4.78 | Cl 74% | 0.59 | 0.75 | 1.08 | 0.81 |
| 70 | 4.84 | Cl 81% | 0.59 | 1.10 | 0.95 | 0.88 |
| 71 | 4.92 | Cl 86% | 0.72 | 1.48 | 0.92 | 1.04 |
| 72 | 4.96 | Cl 69% | 0.64 | 1.33 | 0.83 | 0.94 |
| 73 | 4.98 | Cl 81% | 0.59 | 1.06 | 1.08 | 0.91 |
| 74 | 4.99 | Cl 80% | 0.60 | 1.06 | 0.97 | 0.88 |
| 75 | 5.10 | Cl 83% | 0.59 | 1.14 | 1.05 | 0.93 |
| 76 | 5.18 | Cl 82% | 0.56 | 1.22 | 1.10 | 0.96 |
| 77 | 5.21 | Cl 78% | 0.56 | 1.49 | 1.04 | 1.03 |
| 78 | 5.22 | Cl 81% | 0.64 | 0.95 | 1.06 | 0.88 |
| 79 | 5.28 | Cl 87% | 0.66 | 0.87 | 1.24 | 0.92 |
| 80 | 5.31 | Cl 92% | 0.53 | 0.58 | 1.32 | 0.81 |
| 81 | 5.34 | Cl 85% | 0.62 | 1.36 | 0.78 | 0.92 |
| 82 | 5.40 | Cl 88% | 0.67 | 0.75 | 1.53 | 0.98 |
| 83 | 5.45 | Cl 86% | 0.55 | 0.87 | 1.31 | 0.91 |
| 84 | 5.52 | Cl 86% | 0.64 | 0.86 | 1.11 | 0.87 |
| 85 | 5.56 | Cl 86% | 0.66 | 1.19 | 1.21 | 1.02 |
| 86 | 5.59 | Cl 83% | 0.79 | 1.33 | 1.02 | 1.05 |
| 87 | 5.63 | Cl 80% | 0.93 | 1.60 | 0.94 | 1.16 |
| 88 | 5.66 | Cl 85% | 0.76 | 1.42 | 0.98 | 1.05 |
| 89 | 5.68 | Cl 84% | 0.58 | 1.53 | 0.84 | 0.98 |
| 90 | 5.74 | Cl 87% | 0.88 | 1.13 | 1.09 | 1.03 |
| 91 | 5.76 | Cl 87% | 0.61 | 1.21 | 1.01 | 0.94 |
| 92 | 5.79 | Cl 79% | 0.59 | 1.33 | 0.81 | 0.91 |
| 93 | 5.89 | Cl 77% | 0.64 | 1.32 | 0.72 | 0.89 |
| 94 | 5.90 | Cl 80% | 0.73 | 1.60 | 1.22 | 1.18 |
| 95 | 5.97 | Cl 86% | 0.69 | 1.21 | 1.13 | 1.01 |
| 96 | 6.05 | Cl 72% | 0.57 | 1.19 | 0.73 | 0.83 |
| 97 | 6.07 | Cl 74% | 0.51 | 1.08 | 1.04 | 0.88 |
| 98 | 6.16 | Cl 73% | 0.74 | 1.12 | 0.88 | 0.91 |
| 99 | 6.17 | Cl 80% | 0.72 | 0.87 | 0.88 | 0.83 |
| 100 | 6.22 | Cl 74% | 0.60 | 1.31 | 0.62 | 0.84 |
| 101 | 6.25 | Cl 77% | 0.78 | 1.44 | 0.78 | 1.00 |
| 102 | 6.28 | Cl 79% | 0.45 | 0.63 | 1.24 | 0.78 |
| 103 | 6.32 | Cl 76% | 0.55 | 1.19 | 0.80 | 0.85 |
| 104 | 6.43 | Cl 87% | 0.70 | 1.20 | 0.73 | 0.88 |
| 105 | 6.48 | Cl 79% | 0.66 | 1.42 | 1.25 | 1.11 |
| 106 | 6.55 | Cl 74% | 0.76 | 0.98 | 1.26 | 1.00 |
| 107 | 6.56 | Cl 82% | 0.72 | 1.01 | 0.84 | 0.85 |
| 108 | 6.62 | Cl 75% | 0.64 | 0.50 | 1.82 | 0.99 |
| 109 | 6.67 | Cl 76% | 0.80 | 1.44 | 0.85 | 1.03 |
| 110 | 6.70 | Cl 80% | 0.91 | 0.90 | 1.22 | 1.01 |
| 111 | 6.80 | Cl 68% | 0.86 | 0.95 | 1.72 | 1.18 |
| 112 | 6.81 | Cl 76% | 0.68 | 1.09 | 1.22 | 1.00 |
| 113 | 6.96 | Cl 70% | 0.81 | 0.48 | 1.72 | 1.00 |
| 114 | 7.02 | Cl 73% | 0.83 | 0.57 | 1.46 | 0.96 |
| 115 | 7.13 | Cl 75% | 0.71 | 0.47 | 1.32 | 0.83 |
| 116 | 7.14 | Cl 78% | 0.55 | 0.54 | 1.37 | 0.82 |
| 117 | 7.22 | Cl 78% | 0.76 | 0.73 | 1.38 | 0.96 |
| 118 | 7.27 | Cl 80% | 0.62 | 0.52 | 1.35 | 0.83 |
| 119 | 7.30 | Cl 81% | 0.52 | 0.31 | 1.75 | 0.86 |
| 120 | 7.31 | Cl 91% | 0.69 | 0.49 | 1.10 | 0.76 |
| 121 | 7.37 | Cl 84% | 0.71 | 0.45 | 1.36 | 0.84 |
| 122 | 7.39 | Cl 85% | 0.58 | 0.59 | 1.06 | 0.74 |
| 123 | 7.45 | Cl 82% | 0.64 | 0.45 | 0.96 | 0.69 |
| 124 | 7.49 | Cl 84% | 0.62 | 0.51 | 1.13 | 0.75 |
| 125 | 7.51 | Cl 86% | 0.63 | 0.54 | 0.87 | 0.68 |
| 126 | 7.53 | Cl 86% | 0.67 | 0.52 | 0.99 | 0.73 |
| 127 | 7.56 | Cl 88% | 0.46 | 0.42 | 0.89 | 0.59 |
| 128 | 7.57 | Cl 81% | 0.59 | 0.53 | 0.95 | 0.69 |
| 129 | 7.62 | Cl 89% | 0.58 | 0.50 | 0.92 | 0.67 |
| 130 | 7.66 | Cl 93% | 0.52 | 0.53 | 0.86 | 0.64 |
| 131 | 7.66 | Cl 90% | 0.62 | 0.50 | 0.84 | 0.66 |
| 132 | 7.67 | Cl 90% | 0.57 | 0.55 | 0.79 | 0.63 |
| 133 | 7.72 | Cl 87% | 0.56 | 0.62 | 0.73 | 0.64 |
| 134 | 7.76 | Cl 80% | 0.58 | 0.43 | 1.23 | 0.75 |
| 135 | 7.76 | Cl 88% | 0.56 | 0.45 | 0.85 | 0.62 |
| 136 | 7.79 | Cl 88% | 0.62 | 0.54 | 0.89 | 0.68 |
| 137 | 7.81 | Cl 89% | 0.56 | 0.48 | 0.90 | 0.65 |
| 138 | 7.82 | Cl 90% | 0.56 | 0.48 | 0.90 | 0.65 |
| 139 | 7.84 | Cl 84% | 0.60 | 0.57 | 0.89 | 0.69 |
| 140 | 7.85 | Cl 73% | 0.58 | 0.25 | 1.27 | 0.70 |
| 141 | 7.90 | Cl 80% | 0.55 | 0.43 | 1.04 | 0.67 |
| 142 | 7.92 | Cl 89% | 0.60 | 0.37 | 0.90 | 0.62 |
| 143 | 7.95 | Cl 79% | 0.52 | 0.56 | 0.84 | 0.64 |
| 144 | 7.99 | Cl 91% | 0.57 | 0.50 | 0.76 | 0.61 |
| 145 | 8.06 | Cl 70% | 0.58 | 0.45 | 1.09 | 0.71 |
| 146 | 8.07 | Cl 85% | 0.53 | 0.35 | 1.18 | 0.69 |
| 147 | 8.10 | Cl 73% | 0.65 | 0.53 | 0.88 | 0.69 |
| 148 | 8.18 | Cl 65% | 0.56 | 0.54 | 1.01 | 0.70 |
| 149 | 8.20 | Cl 65% | 0.58 | 0.60 | 0.88 | 0.69 |
| 150 | 8.31 | Cl 64% | 0.52 | 0.61 | 0.80 | 0.64 |
| 151 | 8.37 | Cl 61% | 0.52 | 0.67 | 0.84 | 0.67 |
| 152 | 8.40 | Cl 55% | 0.48 | 0.31 | 1.16 | 0.65 |
| 153 | 8.51 | Cl 60% | 0.59 | 0.52 | 0.95 | 0.69 |
| 154 | 8.59 | Cl 56% | 0.52 | 0.79 | 0.44 | 0.58 |
| 155 | 8.64 | Cl 55% | 0.48 | 0.54 | 0.55 | 0.52 |
| 156 | 8.68 | Cl 56% | 0.48 | 0.29 | 1.04 | 0.60 |
| 157 | 8.75 | Cl 56% | 0.64 | 0.53 | 0.89 | 0.69 |
| 158 | 8.76 | Cl 55% | 0.64 | 0.53 | 0.89 | 0.69 |
| 159 | 8.98 | Cl 58% | 0.36 | 0.01 | 0.88 | 0.42 |
| 160 | 9.06 | Cl 55% | 0.41 | 0.28 | 0.47 | 0.39 |
| 161 | 9.12 | Cl 57% | 0.48 | −0.30 | 1.34 | 0.51 |
| 162 | 9.30 | Cl 52% | 0.40 | 0.48 | −0.29 | 0.20 |

Over the whole mesh, with the branches numbered by frequency at each wave vector:

| Branch | Range (THz) | Mean γ | Its standard deviation | Heat capacity at 300 K (k) | Mostly |
| --- | --- | --- | --- | --- | --- |
| 1 | 0.17 to 1.23 | 2.74 | 0.71 | 0.999 | Cl 52% |
| 2 | 0.23 to 1.34 | 2.43 | 0.79 | 0.998 | Cl 51% |
| 3 | 0.31 to 1.43 | 2.39 | 0.84 | 0.997 | Cl 51% |
| 4 | 0.77 to 1.47 | 2.47 | 0.95 | 0.997 | Cl 50% |
| 5 | 1.00 to 1.53 | 2.42 | 0.89 | 0.996 | Cl 49% |
| 6 | 1.22 to 1.58 | 2.28 | 0.84 | 0.995 | Cl 47% |
| 7 | 1.42 to 1.65 | 1.88 | 0.49 | 0.995 | Cl 45% |
| 8 | 1.47 to 1.70 | 1.65 | 0.39 | 0.994 | Cl 42% |
| 9 | 1.57 to 1.84 | 1.43 | 0.22 | 0.994 | Cl 40% |
| 10 | 1.64 to 1.88 | 1.34 | 0.20 | 0.993 | Cl 38% |
| 11 | 1.69 to 1.92 | 1.25 | 0.17 | 0.993 | Cl 37% |
| 12 | 1.81 to 1.94 | 1.15 | 0.20 | 0.993 | Zn 38% |
| 13 | 1.87 to 1.96 | 1.10 | 0.13 | 0.992 | Zn 48% |
| 14 | 1.91 to 2.06 | 1.12 | 0.16 | 0.992 | Zn 38% |
| 15 | 1.97 to 2.09 | 1.07 | 0.14 | 0.991 | Cl 32% |
| 16 | 2.00 to 2.19 | 1.06 | 0.20 | 0.991 | Cl 30% |
| 17 | 2.05 to 2.26 | 1.04 | 0.17 | 0.990 | Cl 32% |
| 18 | 2.11 to 2.32 | 0.99 | 0.18 | 0.990 | Cl 32% |
| 19 | 2.16 to 2.39 | 1.02 | 0.18 | 0.989 | Cl 32% |
| 20 | 2.22 to 2.44 | 1.02 | 0.15 | 0.989 | Cl 32% |
| 21 | 2.25 to 2.50 | 1.07 | 0.16 | 0.988 | Cl 34% |
| 22 | 2.36 to 2.56 | 1.06 | 0.18 | 0.987 | Cl 32% |
| 23 | 2.43 to 2.66 | 1.05 | 0.17 | 0.986 | Cl 34% |
| 24 | 2.52 to 2.71 | 1.06 | 0.24 | 0.986 | Cl 35% |
| 25 | 2.57 to 2.76 | 1.00 | 0.19 | 0.985 | Cl 34% |
| 26 | 2.60 to 2.81 | 0.95 | 0.19 | 0.984 | Cl 35% |
| 27 | 2.63 to 2.84 | 0.97 | 0.15 | 0.984 | Cl 34% |
| 28 | 2.66 to 2.90 | 0.98 | 0.15 | 0.983 | Cl 35% |
| 29 | 2.74 to 2.93 | 0.94 | 0.18 | 0.983 | Cl 34% |
| 30 | 2.77 to 2.99 | 0.96 | 0.16 | 0.982 | Cl 35% |
| 31 | 2.93 to 3.04 | 0.91 | 0.13 | 0.981 | Cl 35% |
| 32 | 2.97 to 3.08 | 0.91 | 0.13 | 0.981 | Cl 35% |
| 33 | 3.01 to 3.13 | 0.97 | 0.13 | 0.980 | Cl 35% |
| 34 | 3.03 to 3.19 | 1.10 | 0.24 | 0.979 | Cl 37% |
| 35 | 3.12 to 3.24 | 1.16 | 0.22 | 0.979 | Cl 38% |
| 36 | 3.19 to 3.38 | 1.15 | 0.24 | 0.978 | Cl 39% |
| 37 | 3.26 to 3.43 | 1.13 | 0.23 | 0.977 | Cl 40% |
| 38 | 3.32 to 3.49 | 1.18 | 0.20 | 0.976 | Cl 44% |
| 39 | 3.39 to 3.52 | 1.32 | 0.20 | 0.975 | Cl 55% |
| 40 | 3.46 to 3.56 | 1.28 | 0.16 | 0.974 | Cl 53% |
| 41 | 3.51 to 3.64 | 1.27 | 0.11 | 0.973 | Cl 56% |
| 42 | 3.55 to 3.71 | 1.15 | 0.14 | 0.972 | Cl 54% |
| 43 | 3.64 to 3.75 | 1.14 | 0.10 | 0.971 | Cl 56% |
| 44 | 3.71 to 3.80 | 1.14 | 0.09 | 0.970 | Cl 58% |
| 45 | 3.77 to 3.86 | 1.12 | 0.08 | 0.970 | Cl 62% |
| 46 | 3.82 to 3.91 | 1.07 | 0.09 | 0.969 | Cl 65% |
| 47 | 3.84 to 3.95 | 1.11 | 0.09 | 0.968 | Cl 64% |
| 48 | 3.91 to 3.99 | 1.09 | 0.11 | 0.967 | Cl 63% |
| 49 | 3.97 to 4.03 | 1.15 | 0.12 | 0.967 | Cl 67% |
| 50 | 4.00 to 4.08 | 1.13 | 0.08 | 0.966 | Cl 68% |
| 51 | 4.04 to 4.11 | 1.11 | 0.12 | 0.965 | Cl 69% |
| 52 | 4.06 to 4.17 | 1.11 | 0.13 | 0.965 | Cl 71% |
| 53 | 4.12 to 4.23 | 1.10 | 0.08 | 0.964 | Cl 73% |
| 54 | 4.16 to 4.30 | 1.10 | 0.09 | 0.963 | Cl 71% |
| 55 | 4.19 to 4.32 | 1.03 | 0.08 | 0.962 | Cl 69% |
| 56 | 4.22 to 4.36 | 1.07 | 0.08 | 0.962 | Cl 70% |
| 57 | 4.25 to 4.40 | 1.06 | 0.10 | 0.961 | Cl 71% |
| 58 | 4.32 to 4.43 | 1.03 | 0.08 | 0.960 | Cl 71% |
| 59 | 4.39 to 4.45 | 0.99 | 0.08 | 0.959 | Cl 72% |
| 60 | 4.41 to 4.49 | 1.00 | 0.07 | 0.959 | Cl 75% |
| 61 | 4.44 to 4.53 | 0.98 | 0.07 | 0.958 | Cl 75% |
| 62 | 4.48 to 4.56 | 1.02 | 0.09 | 0.958 | Cl 75% |
| 63 | 4.51 to 4.62 | 0.97 | 0.08 | 0.957 | Cl 74% |
| 64 | 4.55 to 4.65 | 0.90 | 0.09 | 0.956 | Cl 72% |
| 65 | 4.57 to 4.71 | 0.94 | 0.06 | 0.955 | Cl 75% |
| 66 | 4.60 to 4.75 | 0.97 | 0.06 | 0.954 | Cl 77% |
| 67 | 4.68 to 4.79 | 0.94 | 0.07 | 0.953 | Cl 78% |
| 68 | 4.72 to 4.82 | 0.94 | 0.09 | 0.953 | Cl 79% |
| 69 | 4.77 to 4.88 | 0.92 | 0.07 | 0.952 | Cl 76% |
| 70 | 4.83 to 4.92 | 0.87 | 0.07 | 0.951 | Cl 78% |
| 71 | 4.87 to 4.96 | 0.91 | 0.06 | 0.950 | Cl 81% |
| 72 | 4.90 to 4.99 | 0.93 | 0.07 | 0.949 | Cl 80% |
| 73 | 4.94 to 5.03 | 0.93 | 0.06 | 0.948 | Cl 80% |
| 74 | 4.98 to 5.07 | 0.94 | 0.06 | 0.948 | Cl 81% |
| 75 | 5.03 to 5.12 | 0.94 | 0.06 | 0.947 | Cl 85% |
| 76 | 5.07 to 5.21 | 0.90 | 0.08 | 0.946 | Cl 85% |
| 77 | 5.13 to 5.24 | 0.94 | 0.06 | 0.945 | Cl 84% |
| 78 | 5.17 to 5.28 | 0.91 | 0.05 | 0.944 | Cl 84% |
| 79 | 5.21 to 5.32 | 0.95 | 0.05 | 0.943 | Cl 84% |
| 80 | 5.25 to 5.35 | 0.95 | 0.06 | 0.942 | Cl 85% |
| 81 | 5.29 to 5.38 | 0.95 | 0.04 | 0.941 | Cl 87% |
| 82 | 5.33 to 5.47 | 0.96 | 0.07 | 0.940 | Cl 87% |
| 83 | 5.35 to 5.53 | 0.98 | 0.06 | 0.939 | Cl 87% |
| 84 | 5.39 to 5.58 | 1.00 | 0.07 | 0.938 | Cl 86% |
| 85 | 5.44 to 5.64 | 1.02 | 0.07 | 0.937 | Cl 85% |
| 86 | 5.48 to 5.67 | 1.02 | 0.08 | 0.936 | Cl 84% |
| 87 | 5.51 to 5.72 | 1.00 | 0.08 | 0.935 | Cl 85% |
| 88 | 5.55 to 5.76 | 0.99 | 0.06 | 0.934 | Cl 85% |
| 89 | 5.58 to 5.79 | 0.98 | 0.05 | 0.933 | Cl 85% |
| 90 | 5.61 to 5.83 | 0.97 | 0.05 | 0.933 | Cl 86% |
| 91 | 5.68 to 5.89 | 0.95 | 0.05 | 0.932 | Cl 85% |
| 92 | 5.71 to 5.91 | 0.96 | 0.06 | 0.931 | Cl 84% |
| 93 | 5.80 to 5.94 | 0.96 | 0.05 | 0.929 | Cl 83% |
| 94 | 5.87 to 5.98 | 0.96 | 0.08 | 0.928 | Cl 82% |
| 95 | 5.92 to 6.04 | 0.98 | 0.06 | 0.927 | Cl 81% |
| 96 | 5.98 to 6.09 | 0.96 | 0.08 | 0.926 | Cl 79% |
| 97 | 6.00 to 6.13 | 0.95 | 0.07 | 0.925 | Cl 79% |
| 98 | 6.08 to 6.19 | 0.99 | 0.09 | 0.924 | Cl 78% |
| 99 | 6.13 to 6.21 | 0.97 | 0.08 | 0.922 | Cl 78% |
| 100 | 6.19 to 6.28 | 0.94 | 0.05 | 0.921 | Cl 78% |
| 101 | 6.22 to 6.35 | 0.95 | 0.04 | 0.920 | Cl 78% |
| 102 | 6.28 to 6.40 | 0.97 | 0.08 | 0.919 | Cl 78% |
| 103 | 6.31 to 6.50 | 0.94 | 0.06 | 0.917 | Cl 77% |
| 104 | 6.35 to 6.53 | 0.96 | 0.05 | 0.916 | Cl 78% |
| 105 | 6.42 to 6.59 | 0.96 | 0.04 | 0.914 | Cl 78% |
| 106 | 6.49 to 6.66 | 1.03 | 0.08 | 0.913 | Cl 77% |
| 107 | 6.55 to 6.75 | 0.99 | 0.08 | 0.911 | Cl 75% |
| 108 | 6.60 to 6.81 | 0.93 | 0.07 | 0.909 | Cl 75% |
| 109 | 6.65 to 6.85 | 0.94 | 0.07 | 0.908 | Cl 75% |
| 110 | 6.68 to 6.95 | 0.94 | 0.05 | 0.906 | Cl 74% |
| 111 | 6.79 to 6.99 | 0.96 | 0.06 | 0.904 | Cl 74% |
| 112 | 6.81 to 7.05 | 0.93 | 0.08 | 0.903 | Cl 72% |
| 113 | 6.96 to 7.09 | 0.90 | 0.06 | 0.901 | Cl 71% |
| 114 | 7.00 to 7.13 | 0.90 | 0.04 | 0.900 | Cl 75% |
| 115 | 7.06 to 7.17 | 0.85 | 0.07 | 0.899 | Cl 76% |
| 116 | 7.11 to 7.20 | 0.89 | 0.03 | 0.898 | Cl 76% |
| 117 | 7.18 to 7.23 | 0.89 | 0.05 | 0.896 | Cl 76% |
| 118 | 7.21 to 7.30 | 0.85 | 0.06 | 0.895 | Cl 77% |
| 119 | 7.24 to 7.33 | 0.80 | 0.05 | 0.894 | Cl 80% |
| 120 | 7.27 to 7.36 | 0.78 | 0.04 | 0.893 | Cl 83% |
| 121 | 7.31 to 7.38 | 0.76 | 0.03 | 0.892 | Cl 83% |
| 122 | 7.33 to 7.42 | 0.76 | 0.04 | 0.892 | Cl 82% |
| 123 | 7.36 to 7.44 | 0.75 | 0.04 | 0.891 | Cl 82% |
| 124 | 7.41 to 7.49 | 0.74 | 0.04 | 0.890 | Cl 83% |
| 125 | 7.43 to 7.51 | 0.70 | 0.05 | 0.889 | Cl 84% |
| 126 | 7.48 to 7.56 | 0.66 | 0.03 | 0.888 | Cl 86% |
| 127 | 7.52 to 7.60 | 0.64 | 0.03 | 0.887 | Cl 88% |
| 128 | 7.55 to 7.62 | 0.65 | 0.03 | 0.886 | Cl 87% |
| 129 | 7.56 to 7.63 | 0.64 | 0.04 | 0.885 | Cl 89% |
| 130 | 7.60 to 7.66 | 0.62 | 0.03 | 0.884 | Cl 90% |
| 131 | 7.62 to 7.69 | 0.63 | 0.03 | 0.884 | Cl 89% |
| 132 | 7.65 to 7.72 | 0.64 | 0.03 | 0.883 | Cl 88% |
| 133 | 7.67 to 7.74 | 0.65 | 0.04 | 0.882 | Cl 88% |
| 134 | 7.69 to 7.76 | 0.66 | 0.03 | 0.882 | Cl 88% |
| 135 | 7.72 to 7.78 | 0.66 | 0.03 | 0.881 | Cl 88% |
| 136 | 7.74 to 7.79 | 0.65 | 0.03 | 0.881 | Cl 88% |
| 137 | 7.76 to 7.82 | 0.64 | 0.03 | 0.880 | Cl 86% |
| 138 | 7.78 to 7.83 | 0.63 | 0.05 | 0.880 | Cl 87% |
| 139 | 7.80 to 7.87 | 0.64 | 0.04 | 0.879 | Cl 85% |
| 140 | 7.83 to 7.90 | 0.63 | 0.04 | 0.878 | Cl 83% |
| 141 | 7.86 to 7.93 | 0.63 | 0.03 | 0.877 | Cl 83% |
| 142 | 7.88 to 7.96 | 0.63 | 0.03 | 0.876 | Cl 83% |
| 143 | 7.92 to 7.99 | 0.62 | 0.05 | 0.875 | Cl 84% |
| 144 | 7.94 to 8.01 | 0.61 | 0.04 | 0.875 | Cl 86% |
| 145 | 7.97 to 8.06 | 0.66 | 0.04 | 0.874 | Cl 81% |
| 146 | 8.01 to 8.10 | 0.69 | 0.04 | 0.873 | Cl 75% |
| 147 | 8.05 to 8.15 | 0.69 | 0.04 | 0.871 | Cl 70% |
| 148 | 8.13 to 8.19 | 0.67 | 0.03 | 0.869 | Cl 68% |
| 149 | 8.14 to 8.28 | 0.69 | 0.03 | 0.868 | Cl 65% |
| 150 | 8.21 to 8.33 | 0.68 | 0.02 | 0.866 | Cl 62% |
| 151 | 8.26 to 8.40 | 0.69 | 0.02 | 0.864 | Cl 62% |
| 152 | 8.34 to 8.47 | 0.66 | 0.05 | 0.862 | Cl 59% |
| 153 | 8.40 to 8.53 | 0.65 | 0.04 | 0.860 | Cl 59% |
| 154 | 8.46 to 8.58 | 0.65 | 0.03 | 0.859 | Cl 58% |
| 155 | 8.50 to 8.65 | 0.64 | 0.04 | 0.857 | Cl 58% |
| 156 | 8.60 to 8.71 | 0.60 | 0.03 | 0.855 | Cl 57% |
| 157 | 8.65 to 8.79 | 0.59 | 0.04 | 0.852 | Cl 56% |
| 158 | 8.73 to 8.84 | 0.63 | 0.04 | 0.850 | Cl 56% |
| 159 | 8.93 to 9.03 | 0.46 | 0.02 | 0.845 | Cl 57% |
| 160 | 9.00 to 9.09 | 0.39 | 0.02 | 0.842 | Cl 56% |
| 161 | 9.10 to 9.18 | 0.46 | 0.03 | 0.840 | Cl 56% |
| 162 | 9.25 to 9.40 | 0.24 | 0.05 | 0.834 | Cl 52% |

#### Expansion to first order

Warming at a fixed cell builds up a thermal pressure, positive in compression, whose slope with temperature is Σ c·γᵢ/V over the modes, where c is a mode's heat capacity. Letting the cell yield turns that into α = S·Σ c·γ/V. At 300 K, Cv = 2.8001 k per atom and V = 21.039 Å³ per atom, so Cv/V = 1.8375 MPa/K.

| Direction | γ, weighted by heat capacity | Thermal pressure's slope (MPa/K) | α (10⁻⁶/K) |
| --- | --- | --- | --- |
| xx | 0.809 | 1.487 | 27.62 |
| yy | 1.063 | 1.953 | 20.38 |
| zz | 1.094 | 2.010 | 19.20 |
| yz | −0.119 | −0.219 | −3.77 |
| xz | 0.121 | 0.223 | −19.13 |
| xy | 0.251 | 0.461 | −0.96 |

The first three add up to a volume coefficient of 67.2×10⁻⁶/K, and the shears are engineering strains. The tensor's principal values are 12.5, 20.8, 33.9×10⁻⁶/K. Zero-point motion alone swells the static cell by 0.71% in volume. The heat capacity at constant pressure adds T·V·α·C·α, which is 0.0528 k per atom at 300 K.

| T (K) | γ = αBV/Cv | α along a (10⁻⁶/K) | along b | along c | α volume | Volume over the static one (%) | Cp (J/(K mol of atoms)) |
| --- | --- | --- | --- | --- | --- | --- | --- |
| 30 | 1.640 | 9.14 | 5.71 | 3.92 | 16.51 | 0.730 | 2.691 |
| 40 | 1.355 | 11.91 | 7.61 | 6.28 | 22.92 | 0.750 | 4.524 |
| 50 | 1.187 | 14.25 | 9.27 | 8.61 | 28.82 | 0.776 | 6.500 |
| 75 | 0.978 | 18.80 | 12.72 | 13.39 | 41.07 | 0.864 | 11.263 |
| 100 | 0.888 | 21.81 | 15.23 | 16.54 | 49.61 | 0.978 | 15.001 |
| 125 | 0.843 | 23.77 | 16.96 | 18.54 | 55.29 | 1.110 | 17.646 |
| 150 | 0.817 | 25.05 | 18.14 | 19.83 | 59.09 | 1.253 | 19.486 |
| 200 | 0.791 | 26.54 | 19.56 | 21.30 | 63.52 | 1.561 | 21.725 |
| 250 | 0.778 | 27.31 | 20.31 | 22.06 | 65.85 | 1.885 | 22.962 |
| 300 | 0.771 | 27.75 | 20.75 | 22.49 | 67.20 | 2.218 | 23.720 |
| 350 | 0.767 | 28.03 | 21.03 | 22.75 | 68.04 | 2.556 | 24.229 |
| 400 | 0.764 | 28.21 | 21.21 | 22.93 | 68.60 | 2.898 | 24.596 |
| 450 | 0.762 | 28.34 | 21.34 | 23.06 | 68.99 | 3.242 | 24.877 |
| 500 | 0.761 | 28.43 | 21.44 | 23.14 | 69.27 | 3.588 | 25.103 |
| 600 | 0.759 | 28.55 | 21.56 | 23.26 | 69.64 | 4.282 | 25.457 |
| 700 | 0.758 | 28.63 | 21.63 | 23.33 | 69.87 | 4.980 | 25.737 |
| 800 | 0.757 | 28.68 | 21.68 | 23.38 | 70.02 | 5.679 | 25.977 |

Under 30 K the mesh is too coarse for the few modes that count. By 900 K the strain from warming has passed 1.7% in the mean or 3% in one direction, and a theory of first order gives no value.

#### The quasi-harmonic approximation over volume

At each of these volumes the cell's shape and the atoms were relaxed in the static potential, and the phonons were calculated again. Energies are in meV per atom, the static one being measured from the static minimum.

| Change (%) | Volume (Å³/atom) | Static energy | Static pressure (GPa) | Lowest mode (THz) | Mean (THz) | Phonons' free energy at 0 K | 300 K | 600 K | 900 K | In the fit |
| --- | --- | --- | --- | --- | --- | --- | --- | --- | --- | --- |
| −3.5 | 20.302 | 1.98 | 0.924 | 0.19 | 5.452 | 33.82 | −16.43 | −144.62 | −312.46 | yes |
| −2.0 | 20.618 | 0.60 | 0.481 | 0.18 | 5.392 | 33.45 | −17.50 | −146.68 | −315.53 | yes |
| −1.0 | 20.828 | 0.15 | 0.225 | 0.17 | 5.356 | 33.22 | −18.18 | −147.98 | −317.47 | yes |
| 0.0 | 21.039 | 0.00 | 0.000 | 0.17 | 5.322 | 33.02 | −18.81 | −149.21 | −319.30 | yes |
| 1.0 | 21.249 | 0.13 | −0.197 | 0.15 | 5.292 | 32.83 | −19.41 | −150.37 | −321.03 | yes |
| 2.0 | 21.459 | 0.51 | −0.367 | 0.14 | 5.264 | 32.66 | −19.97 | −151.45 | −322.64 | yes |
| 3.5 | 21.775 | 1.44 | −0.574 | 0.13 | 5.229 | 32.44 | −20.73 | −152.93 | −324.84 | yes |
| 5.0 | 22.091 | 2.74 | −0.730 | 0.11 | 5.201 | 32.26 | −21.38 | −154.19 | −326.72 | yes |
| 7.0 | 22.511 | 4.85 | −0.870 | 0.09 | 5.172 | 32.09 | −22.08 | −155.54 | −328.74 | yes |
| 9.5 | 23.037 | 7.87 | −0.957 | 0.07 | 5.151 | 31.95 | −22.70 | −156.76 | −330.54 | yes |

The static energy is fitted by a third-order Birch–Murnaghan curve, which gives the calculated pressures within 0.01 GPa, and the phonons' free energy by a parabola, which misses it at 300 K by at most 0.023 meV per atom. Their sum F is least at the equilibrium volume. There B = V·∂²F/∂V², α = (∂s/∂V)/B with s the entropy, and Cp = Cv + T·V·B·α².

| T (K) | Volume (Å³/atom) | B (GPa) | α volume (10⁻⁶/K) | The same to first order | Cp (J/(K mol of atoms)) |
| --- | --- | --- | --- | --- | --- |
| 0 | 21.1844 | 20.5 | 0.0 | 0.0 | 0.000 |
| 50 | 21.1988 | 20.4 | 29.2 | 28.8 | 6.557 |
| 75 | 21.2179 | 20.2 | 41.1 | 41.1 | 11.327 |
| 100 | 21.2419 | 20.1 | 49.4 | 49.6 | 15.055 |
| 125 | 21.2699 | 19.9 | 54.8 | 55.3 | 17.685 |
| 150 | 21.3000 | 19.7 | 58.3 | 59.1 | 19.506 |
| 200 | 21.3642 | 19.4 | 62.2 | 63.5 | 21.705 |
| 250 | 21.4319 | 19.1 | 63.8 | 65.8 | 22.901 |
| 300 | 21.5003 | 18.8 | 64.3 | 67.2 | 23.615 |
| 350 | 21.5701 | 18.5 | 64.2 | 68.0 | 24.077 |
| 400 | 21.6391 | 18.3 | 63.6 | 68.6 | 24.394 |
| 450 | 21.7075 | 18.1 | 62.8 | 69.0 | 24.621 |
| 500 | 21.7752 | 18.0 | 61.8 | 69.3 | 24.789 |
| 600 | 21.9071 | 17.7 | 59.2 | 69.6 | 25.015 |
| 700 | 22.0343 | 17.6 | 56.2 | 69.9 | 25.150 |
| 800 | 22.1547 | 17.6 | 52.8 | 70.0 | 25.231 |
| 900 | 22.2682 | 17.8 | 49.3 | none | 25.277 |
| 1000 | 22.3742 | 18.0 | 45.7 | none | 25.298 |

#### Error bars

The first-order calculation was repeated with a supercell of 918 atoms, a mesh of 8×6×2 and strains of ±1.0%. Its lowest mode is 0.26 THz. At 300 K the two runs give the following.

| Run | α along a (10⁻⁶/K) | along b | along c | α volume | γ = αBV/Cv | Static B (GPa) | Cp (J/(K mol of atoms)) | Entropy (J/(K mol of atoms)) |
| --- | --- | --- | --- | --- | --- | --- | --- | --- |
| Main | 27.75 | 20.75 | 22.49 | 67.20 | 0.77 | 21.09 | 23.72 | 32.73 |
| Repeated | 28.08 | 21.00 | 22.31 | 67.44 | 0.77 | 21.11 | 23.72 | 32.72 |

The fit over volume was repeated without an outer volume.

| Fit | B (GPa) | α volume (10⁻⁶/K) |
| --- | --- | --- |
| All volumes | 18.80 | 64.28 |
| Without the smallest | 18.91 | 64.30 |
| Without the largest | 18.70 | 64.87 |

The potential was tested against r²SCAN+rVV10 (with parallel spins, and U = 3.30 eV on Cu, 1.70 eV on Mn and 2.30 eV on Ni, from the calculation of U) in a cell of 54 atoms of ordering F2-932, at rest and with every atom moved at random by about 0.06 Å along each axis, one way and then the opposite way. The part of the forces that changes sign is harmonic, and the part that keeps its sign is anharmonic.

| Part | DFT's rms force (eV/Å) | The potential's over DFT's, by least squares | Rms miss |
| --- | --- | --- | --- |
| Harmonic | 0.4192 | 1.00 | 3% |
| Anharmonic | 0.1179 | 1.03 | 6% |

Scaling each set of constants to match DFT gives a further row. The expansion goes as the cubic constants over the square of the harmonic ones, γ as their plain ratio, B as the harmonic ones, and the entropy as −1.5R times their logarithm.

| Value | Source | Arithmetic | Change |
| --- | --- | --- | --- |
| Volume expansion, first order (10⁻⁶/K) | supercell, mesh and strain | 67.44 − 67.20 | 0.24 |
| Volume expansion, first order (10⁻⁶/K) | the two theories | 64.28 − 67.20 | −2.92 |
| Volume expansion, first order (10⁻⁶/K) | the overall force ratio to DFT | 67.20 × (1.00²/1.03 − 1) | −1.96 |
| Volume expansion, quasi-harmonic over volume (10⁻⁶/K) | the two theories | 67.20 − 64.28 | 2.92 |
| Volume expansion, quasi-harmonic over volume (10⁻⁶/K) | the fit's range | 64.87 − 64.28 | 0.59 |
| Volume expansion, quasi-harmonic over volume (10⁻⁶/K) | the overall force ratio to DFT | 64.28 × (1.00²/1.03 − 1) | −1.87 |
| Grüneisen parameter, αBV/Cv | supercell, mesh and strain | 0.77 − 0.77 | 0.00 |
| Grüneisen parameter, αBV/Cv | the two theories | −2.92 × 0.0115, which is BV/Cv in 10⁶ K | −0.03 |
| Grüneisen parameter, αBV/Cv | the overall force ratio to DFT | 0.77 × (1.00/1.03 − 1) | −0.02 |
| Cp (J/(K mol of atoms)) | supercell, mesh and strain | 23.72 − 23.72 | 0.00 |
| Cp (J/(K mol of atoms)) | the expansion's bar | 2 × 3.52/67.20 × 0.44, which is Cp − Cv | 0.05 |
| Vibrational entropy (J/(K mol of atoms)) | supercell, mesh and strain | 32.72 − 32.73 | −0.01 |
| Vibrational entropy (J/(K mol of atoms)) | the overall force ratio to DFT | 1.5R × ln 1.00 | 0.00 |
| Static bulk modulus (GPa) | supercell, mesh and strain | 21.11 − 21.09 | 0.02 |
| Static bulk modulus (GPa) | the overall force ratio to DFT | 21.09 × (1/1.00 − 1) | 0.00 |
| Bulk modulus, quasi-harmonic over volume (GPa) | the fit's range | 18.91 − 18.80 | 0.11 |
| Bulk modulus, quasi-harmonic over volume (GPa) | the overall force ratio to DFT | 18.80 × (1/1.00 − 1) | 0.00 |

A value's bar is the root of the sum of the squares of its changes, and at least one in the last place that is printed.

### The polymorph's values

| At 300 K | Value | Error bar | The bar covers | Spread among orderings |
| --- | --- | --- | --- | --- |
| Volume expansion, first order (10⁻⁶/K) | 66.2 | ±4.9 | supercell, mesh and strain; the two theories; the overall force ratio to DFT | 0.4 |
| Volume expansion, quasi-harmonic over volume (10⁻⁶/K) | 62.6 | ±4.8 | the two theories; the fit's range; the overall force ratio to DFT | 0.5 |
| Grüneisen parameter, αBV/Cv | 0.76 | ±0.04 | supercell, mesh and strain; the two theories; the overall force ratio to DFT | 0.01 |
| Cp (J/(K mol of atoms)) | 23.71 | ±0.06 | supercell, mesh and strain; the expansion's bar | 0.01 |
| Vibrational entropy (J/(K mol of atoms)) | 32.70 | ±0.57 | supercell, mesh and strain; the overall force ratio to DFT | 0.01 |
| Static bulk modulus (GPa) | 21.2 | ±1.0 | supercell, mesh and strain; the overall force ratio to DFT | 0.3 |
| Bulk modulus, quasi-harmonic over volume (GPa) | 18.9 | ±0.9 | the fit's range; the overall force ratio to DFT | 0.3 |
| Cp (J/(g K)) | 0.538 | ±0.001 | supercell, mesh and strain; the expansion's bar | 0.000 |
| Debye temperature of the hot limit, from the mean square frequency (K) | 357 | not calculated | nothing | 0 |

The linear expansion of ordering S469 at 300 K, to first order and in 10⁻⁶/K, is:

| Run | Along a | Along b | Along c | Least principal value | Middle | Greatest |
| --- | --- | --- | --- | --- | --- | --- |
| Main | 24.3 | 16.1 | 22.4 | 11.5 | 20.1 | 34.4 |
| Repeated with other settings | 24.2 | 16.9 | 21.7 | 11.5 | 19.9 | 34.8 |

As a test, six supercells were drawn from the harmonic phonons' own distribution of displacements, with zero-point motion. This is the rms force that the harmonic constants miss in them, as a share of the whole, at the first of 100, 300 and 600 K where it passes 40%. The test's supercell is smaller than the phonons', and has harmonic constants of its own. A large share need not shift an element's mean frequency much.

| T (K) | All atoms of ordering S469 | Cl | Mn | Ni | Cu | Zn |
| --- | --- | --- | --- | --- | --- | --- |
| 300 | 35% | 33% | 32% | 33% | 30% | 48% |
| 600 | 44% | 43% | 46% | 39% | 39% | 54% |

| T (K) | All atoms of ordering S1056 | Cl | Mn | Ni | Cu | Zn |
| --- | --- | --- | --- | --- | --- | --- |
| 300 | 34% | 32% | 32% | 34% | 31% | 45% |
| 600 | 43% | 42% | 41% | 37% | 40% | 54% |

| T (K) | All atoms of ordering F2-932 | Cl | Ni | Cu | Zn | Mn |
| --- | --- | --- | --- | --- | --- | --- |
| 300 | 33% | 32% | 30% | 33% | 42% | 32% |
| 600 | 42% | 41% | 37% | 46% | 52% | 36% |

Each error bar is the weighted mean of the orderings' own. No bar covers anharmonicity beyond the quasi-harmonic level or the functional's error. The test against DFT enters only as overall ratios of the forces in a fixed cell, and strains nothing, so the potential's error can be far over these bars, most of all in the bulk modulus. The potential has no spins, so magnetic order, its heat capacity and its coupling to the lattice are left out. In ordering S469 44% of the rms force at 600 K isn't harmonic, so its values at that temperature and above are rough. For Zn in ordering S469 48% of the rms force isn't harmonic at 300 K, so that element's motion is rough from there. In ordering S1056 43% of the rms force at 600 K isn't harmonic, so its values at that temperature and above are rough. For Zn in ordering S1056 45% of the rms force isn't harmonic at 300 K, so that element's motion is rough from there. In ordering F2-932 42% of the rms force at 600 K isn't harmonic, so its values at that temperature and above are rough. For Zn in ordering F2-932 42% of the rms force isn't harmonic at 300 K, so that element's motion is rough from there. No separate long-range electric term is added to the phonons, so the splitting of longitudinal from transverse optical modes is missing at Γ and rough near it. Values above room temperature assume that the phase survives.

## Thermal conductivity of the lattice of polymorph F2

The phonons here are calculated in the learned interatomic potential that was used for the structure search.

Phonons carry heat in two ways. Each mode travels as a particle until it is scattered, which gives κ = Σ c·v·v·τ/V from its heat capacity c, group velocity v and lifetime τ. Where branches lie closer together than their widths, heat also passes between them like a wave. That second part, the coherence, comes from the terms of the Green–Kubo formula that join two different branches at one wave vector, each weighted by a Lorentzian of their difference in frequency with the sum of their widths. It is negligible in simple crystals, but its share grows with temperature, and it can dominate in large or soft cells. Both need the modes' widths, and so the cubic part of the energy.

Polymorph F2 is an ensemble of orderings. The values are for ordering S469 (P1, 54 atoms), ordering S1056 (P1, 54 atoms) and ordering F2-932 (P1, 54 atoms), which stand for 75%, 18% and 6% of its weight at 300 K, each for itself and for any uncalculated orderings that are assigned to it. Its values are their averages with those weights, scaled to add up to one, at every temperature, and a spread is their weighted standard deviation. Each is a periodic ordering, so disorder within a crystal isn't included.

### Ordering S469

The structure (54 atoms in the primitive cell) is at rest in the potential, and its harmonic constants come from a supercell of 1998 atoms.

#### How anharmonic it is

Six supercells were drawn at each temperature from the harmonic phonons' own distribution of displacements, with zero-point motion and without modes under 0.3 THz. The measure is the rms of the force that the harmonic constants miss, over the rms of the whole force. The test's supercell is smaller than the phonons', and has harmonic constants of its own. Perturbation theory is taken here to be rough where that passes 0.4.

| T (K) | All atoms | Cl | Mn | Ni | Cu | Zn |
| --- | --- | --- | --- | --- | --- | --- |
| 100 | 0.222 | 0.215 | 0.224 | 0.211 | 0.192 | 0.293 |
| 300 | 0.350 | 0.333 | 0.322 | 0.331 | 0.300 | 0.482 |
| 600 | 0.444 | 0.434 | 0.456 | 0.395 | 0.394 | 0.536 |

#### Third-order force constants

Each atom of the primitive cell was moved by ±0.03 Å along each axis, together with each atom within 5.79 Å of it, in a supercell of 108 atoms. That took 73,872 supercells. From the force F on a third atom, Φ = −[F(+,+) − F(+,−) − F(−,+) + F(−,−)]/(4h²), where h is the step. The constants were kept for the 40,782 ordered sets of three atoms, the first in the primitive cell, that all lie within that range of one another. They should not depend on the order of the three, and averaging over the orders changed them by 0.85%. They should also sum to zero over any one atom, since moving the whole crystal costs nothing. The cut-off breaks that rule slightly, and restoring it changed them by 0.81%.

#### Widths

A mode decays into two others, or merges with one, at a rate given by the golden rule, and its width is that rate over 2π. The sum runs over a mesh of 84 wave vectors, of which 43 are distinct, with tetrahedra for the conservation of energy. Natural isotopes add a width that doesn't depend on temperature. Widths here are full widths in THz, and a lifetime is τ = 1/(2π × width). These are the optical modes at Γ. The rule fails for a mode that is wider than its frequency, and overstates the isotopes' width in a flat branch. No separate long-range electric term is added to the phonons, so the splitting of longitudinal from transverse optical modes is missing at Γ and rough near it.

| Mode | THz | Width at 100 K | 300 K | 600 K | From isotopes | Lifetime at 300 K (ps) |
| --- | --- | --- | --- | --- | --- | --- |
| 4 | 1.05 | 0.0047 | 0.0188 | 0.0388 | 0.0000 | 8.47 |
| 5 | 1.06 | 0.0048 | 0.0199 | 0.0412 | 0.0000 | 8.00 |
| 6 | 1.27 | 0.0027 | 0.0104 | 0.0214 | 0.0002 | 15.1 |
| 7 | 1.32 | 0.0028 | 0.0102 | 0.0210 | 0.0001 | 15.4 |
| 8 | 1.46 | 0.0088 | 0.0367 | 0.0760 | 0.0003 | 4.30 |
| 9 | 1.48 | 0.0044 | 0.0193 | 0.0401 | 0.0003 | 8.16 |
| 10 | 1.58 | 0.0224 | 0.0926 | 0.1917 | 0.0007 | 1.71 |
| 11 | 1.67 | 0.0322 | 0.1354 | 0.2807 | 0.0011 | 1.17 |
| 12 | 1.69 | 0.0070 | 0.0291 | 0.0604 | 0.0003 | 5.41 |
| 13 | 1.70 | 0.0110 | 0.0447 | 0.0924 | 0.0003 | 3.54 |
| 14 | 1.80 | 0.0295 | 0.1220 | 0.2526 | 0.0009 | 1.29 |
| 15 | 1.82 | 0.0180 | 0.0794 | 0.1655 | 0.0006 | 1.99 |
| 16 | 1.87 | 0.0224 | 0.0959 | 0.1992 | 0.0015 | 1.64 |
| 17 | 1.95 | 0.0401 | 0.1765 | 0.3675 | 0.0030 | 0.887 |
| 18 | 2.02 | 0.0321 | 0.1370 | 0.2845 | 0.0010 | 1.15 |
| 19 | 2.11 | 0.0158 | 0.0759 | 0.1597 | 0.0003 | 2.09 |
| 20 | 2.15 | 0.0203 | 0.0884 | 0.1839 | 0.0004 | 1.79 |
| 21 | 2.21 | 0.0262 | 0.1057 | 0.2184 | 0.0011 | 1.49 |
| 22 | 2.48 | 0.0221 | 0.0893 | 0.1845 | 0.0009 | 1.77 |
| 23 | 2.53 | 0.0252 | 0.1050 | 0.2176 | 0.0010 | 1.50 |
| 24 | 2.67 | 0.0295 | 0.1167 | 0.2408 | 0.0007 | 1.36 |
| 25 | 2.75 | 0.0338 | 0.1301 | 0.2675 | 0.0009 | 1.22 |
| 26 | 2.81 | 0.0168 | 0.0693 | 0.1435 | 0.0011 | 2.26 |
| 27 | 2.88 | 0.0355 | 0.1492 | 0.3097 | 0.0017 | 1.05 |
| 28 | 2.91 | 0.0151 | 0.0618 | 0.1279 | 0.0008 | 2.54 |
| 29 | 2.97 | 0.0223 | 0.1044 | 0.2191 | 0.0039 | 1.47 |
| 30 | 3.03 | 0.0178 | 0.0706 | 0.1457 | 0.0009 | 2.22 |
| 31 | 3.15 | 0.0935 | 0.3392 | 0.6929 | 0.0017 | 0.467 |
| 32 | 3.18 | 0.0654 | 0.2410 | 0.4931 | 0.0047 | 0.648 |
| 33 | 3.19 | 0.0232 | 0.0949 | 0.1964 | 0.0008 | 1.66 |
| 34 | 3.31 | 0.0269 | 0.1085 | 0.2241 | 0.0023 | 1.44 |
| 35 | 3.36 | 0.0516 | 0.1954 | 0.4010 | 0.0025 | 0.805 |
| 36 | 3.46 | 0.0397 | 0.1583 | 0.3271 | 0.0023 | 0.991 |
| 37 | 3.47 | 0.0335 | 0.1300 | 0.2677 | 0.0027 | 1.20 |
| 38 | 3.50 | 0.0203 | 0.0858 | 0.1785 | 0.0036 | 1.78 |
| 39 | 3.64 | 0.0498 | 0.1944 | 0.4006 | 0.0025 | 0.808 |
| 40 | 3.65 | 0.0562 | 0.2040 | 0.4170 | 0.0074 | 0.753 |
| 41 | 3.73 | 0.0427 | 0.1623 | 0.3336 | 0.0035 | 0.960 |
| 42 | 3.76 | 0.0631 | 0.2414 | 0.4961 | 0.0037 | 0.649 |
| 43 | 3.79 | 0.0526 | 0.2014 | 0.4142 | 0.0031 | 0.778 |
| 44 | 3.83 | 0.0690 | 0.2619 | 0.5376 | 0.0019 | 0.603 |
| 45 | 3.86 | 0.0762 | 0.2914 | 0.5986 | 0.0019 | 0.543 |
| 46 | 3.89 | 0.0424 | 0.1625 | 0.3339 | 0.0034 | 0.959 |
| 47 | 3.93 | 0.0908 | 0.3418 | 0.7012 | 0.0079 | 0.455 |
| 48 | 3.97 | 0.0650 | 0.2370 | 0.4849 | 0.0101 | 0.644 |
| 49 | 3.98 | 0.0762 | 0.2857 | 0.5860 | 0.0036 | 0.550 |
| 50 | 4.06 | 0.0385 | 0.1441 | 0.2955 | 0.0044 | 1.07 |
| 51 | 4.09 | 0.0272 | 0.0973 | 0.1986 | 0.0022 | 1.60 |
| 52 | 4.17 | 0.0592 | 0.2142 | 0.4376 | 0.0046 | 0.727 |
| 53 | 4.20 | 0.0476 | 0.1752 | 0.3587 | 0.0000 | 0.909 |
| 54 | 4.25 | 0.0504 | 0.1800 | 0.3674 | 0.0078 | 0.847 |
| 55 | 4.27 | 0.0416 | 0.1504 | 0.3073 | 0.0033 | 1.04 |
| 56 | 4.28 | 0.0396 | 0.1433 | 0.2929 | 0.0068 | 1.06 |
| 57 | 4.36 | 0.0597 | 0.1989 | 0.4032 | 0.0056 | 0.778 |
| 58 | 4.37 | 0.0626 | 0.2127 | 0.4319 | 0.0050 | 0.731 |
| 59 | 4.39 | 0.0641 | 0.2159 | 0.4380 | 0.0054 | 0.719 |
| 60 | 4.44 | 0.0538 | 0.1961 | 0.4010 | 0.0098 | 0.773 |
| 61 | 4.46 | 0.0434 | 0.1548 | 0.3160 | 0.0073 | 0.982 |
| 62 | 4.57 | 0.0723 | 0.2500 | 0.5087 | 0.0067 | 0.620 |
| 63 | 4.58 | 0.0629 | 0.2053 | 0.4156 | 0.0158 | 0.720 |
| 64 | 4.60 | 0.0775 | 0.2737 | 0.5576 | 0.0068 | 0.567 |
| 65 | 4.67 | 0.0721 | 0.2342 | 0.4734 | 0.0043 | 0.667 |
| 66 | 4.70 | 0.0528 | 0.1836 | 0.3736 | 0.0012 | 0.861 |
| 67 | 4.74 | 0.0732 | 0.2368 | 0.4784 | 0.0047 | 0.659 |
| 68 | 4.77 | 0.1240 | 0.3798 | 0.7626 | 0.0057 | 0.413 |
| 69 | 4.82 | 0.0642 | 0.2032 | 0.4095 | 0.0083 | 0.753 |
| 70 | 4.84 | 0.0717 | 0.2505 | 0.5102 | 0.0087 | 0.614 |
| 71 | 4.88 | 0.0483 | 0.1677 | 0.3414 | 0.0036 | 0.929 |
| 72 | 4.91 | 0.0636 | 0.2064 | 0.4171 | 0.0016 | 0.765 |
| 73 | 4.95 | 0.0622 | 0.2053 | 0.4155 | 0.0017 | 0.769 |
| 74 | 5.00 | 0.0685 | 0.2311 | 0.4689 | 0.0017 | 0.684 |
| 75 | 5.03 | 0.0555 | 0.1825 | 0.3694 | 0.0047 | 0.850 |
| 76 | 5.06 | 0.0590 | 0.2066 | 0.4210 | 0.0032 | 0.759 |
| 77 | 5.18 | 0.0529 | 0.1847 | 0.3762 | 0.0093 | 0.820 |
| 78 | 5.20 | 0.0661 | 0.2230 | 0.4525 | 0.0068 | 0.693 |
| 79 | 5.22 | 0.0757 | 0.2495 | 0.5049 | 0.0064 | 0.622 |
| 80 | 5.27 | 0.0919 | 0.2963 | 0.5984 | 0.0088 | 0.522 |
| 81 | 5.29 | 0.0519 | 0.1790 | 0.3641 | 0.0078 | 0.852 |
| 82 | 5.32 | 0.0672 | 0.2268 | 0.4602 | 0.0087 | 0.676 |
| 83 | 5.34 | 0.0591 | 0.2025 | 0.4114 | 0.0077 | 0.757 |
| 84 | 5.37 | 0.0599 | 0.1999 | 0.4052 | 0.0088 | 0.762 |
| 85 | 5.40 | 0.0647 | 0.2140 | 0.4332 | 0.0041 | 0.730 |
| 86 | 5.43 | 0.0811 | 0.2782 | 0.5654 | 0.0070 | 0.558 |
| 87 | 5.44 | 0.0636 | 0.2062 | 0.4166 | 0.0085 | 0.741 |
| 88 | 5.49 | 0.0617 | 0.2016 | 0.4081 | 0.0055 | 0.768 |
| 89 | 5.54 | 0.0696 | 0.2267 | 0.4584 | 0.0065 | 0.683 |
| 90 | 5.59 | 0.0963 | 0.3043 | 0.6133 | 0.0067 | 0.512 |
| 91 | 5.62 | 0.0872 | 0.2846 | 0.5756 | 0.0075 | 0.545 |
| 92 | 5.64 | 0.0789 | 0.2611 | 0.5289 | 0.0083 | 0.591 |
| 93 | 5.77 | 0.1205 | 0.3910 | 0.7902 | 0.0073 | 0.400 |
| 94 | 5.80 | 0.1100 | 0.3496 | 0.7052 | 0.0061 | 0.448 |
| 95 | 5.90 | 0.0962 | 0.2976 | 0.5985 | 0.0063 | 0.524 |
| 96 | 5.91 | 0.1072 | 0.3315 | 0.6665 | 0.0061 | 0.472 |
| 97 | 5.93 | 0.1470 | 0.4315 | 0.8623 | 0.0041 | 0.365 |
| 98 | 6.02 | 0.0960 | 0.3000 | 0.6036 | 0.0037 | 0.524 |
| 99 | 6.05 | 0.0877 | 0.2653 | 0.5321 | 0.0109 | 0.576 |
| 100 | 6.09 | 0.1418 | 0.4182 | 0.8363 | 0.0100 | 0.372 |
| 101 | 6.14 | 0.0690 | 0.2069 | 0.4145 | 0.0046 | 0.753 |
| 102 | 6.30 | 0.1043 | 0.3101 | 0.6207 | 0.0116 | 0.495 |
| 103 | 6.34 | 0.2086 | 0.5771 | 1.1454 | 0.0037 | 0.274 |
| 104 | 6.45 | 0.1276 | 0.3613 | 0.7191 | 0.0073 | 0.432 |
| 105 | 6.46 | 0.1242 | 0.3530 | 0.7029 | 0.0077 | 0.441 |
| 106 | 6.48 | 0.1533 | 0.4278 | 0.8499 | 0.0147 | 0.360 |
| 107 | 6.63 | 0.1148 | 0.3180 | 0.6312 | 0.0034 | 0.495 |
| 108 | 6.66 | 0.1599 | 0.4304 | 0.8515 | 0.0158 | 0.357 |
| 109 | 6.69 | 0.1285 | 0.3494 | 0.6921 | 0.0113 | 0.441 |
| 110 | 6.75 | 0.0953 | 0.2653 | 0.5271 | 0.0109 | 0.576 |
| 111 | 6.87 | 0.0942 | 0.2552 | 0.5053 | 0.0077 | 0.605 |
| 112 | 6.90 | 0.0714 | 0.1904 | 0.3762 | 0.0192 | 0.760 |
| 113 | 6.97 | 0.1054 | 0.2808 | 0.5548 | 0.0078 | 0.551 |
| 114 | 6.99 | 0.0983 | 0.2634 | 0.5209 | 0.0086 | 0.585 |
| 115 | 7.06 | 0.1397 | 0.3723 | 0.7355 | 0.0094 | 0.417 |
| 116 | 7.14 | 0.0782 | 0.2080 | 0.4107 | 0.0115 | 0.725 |
| 117 | 7.15 | 0.1403 | 0.3662 | 0.7215 | 0.0213 | 0.411 |
| 118 | 7.23 | 0.0514 | 0.1332 | 0.2622 | 0.0173 | 1.06 |
| 119 | 7.28 | 0.1188 | 0.3104 | 0.6118 | 0.0220 | 0.479 |
| 120 | 7.33 | 0.0839 | 0.2171 | 0.4272 | 0.0281 | 0.649 |
| 121 | 7.37 | 0.1352 | 0.3495 | 0.6879 | 0.0166 | 0.435 |
| 122 | 7.38 | 0.1988 | 0.5126 | 1.0084 | 0.0125 | 0.303 |
| 123 | 7.40 | 0.0969 | 0.2496 | 0.4910 | 0.0635 | 0.508 |
| 124 | 7.41 | 0.1837 | 0.4700 | 0.9239 | 0.0301 | 0.318 |
| 125 | 7.44 | 0.1485 | 0.3809 | 0.7489 | 0.0212 | 0.396 |
| 126 | 7.46 | 0.1950 | 0.4985 | 0.9797 | 0.0064 | 0.315 |
| 127 | 7.50 | 0.1634 | 0.4150 | 0.8150 | 0.0256 | 0.361 |
| 128 | 7.52 | 0.1972 | 0.5029 | 0.9881 | 0.0239 | 0.302 |
| 129 | 7.54 | 0.1999 | 0.5094 | 1.0007 | 0.0321 | 0.294 |
| 130 | 7.58 | 0.1605 | 0.4073 | 0.7998 | 0.0455 | 0.351 |
| 131 | 7.61 | 0.1834 | 0.4663 | 0.9159 | 0.0270 | 0.323 |
| 132 | 7.67 | 0.1899 | 0.4804 | 0.9428 | 0.0178 | 0.320 |
| 133 | 7.70 | 0.1591 | 0.4034 | 0.7919 | 0.0673 | 0.338 |
| 134 | 7.71 | 0.1334 | 0.3378 | 0.6630 | 0.0406 | 0.421 |
| 135 | 7.73 | 0.1747 | 0.4385 | 0.8599 | 0.0307 | 0.339 |
| 136 | 7.76 | 0.1396 | 0.3537 | 0.6943 | 0.0202 | 0.426 |
| 137 | 7.77 | 0.1845 | 0.4652 | 0.9126 | 0.0191 | 0.329 |
| 138 | 7.78 | 0.1359 | 0.3410 | 0.6687 | 0.0715 | 0.386 |
| 139 | 7.78 | 0.1353 | 0.3405 | 0.6679 | 0.0583 | 0.399 |
| 140 | 7.83 | 0.1688 | 0.4246 | 0.8328 | 0.0081 | 0.368 |
| 141 | 7.90 | 0.1576 | 0.3960 | 0.7766 | 0.0107 | 0.391 |
| 142 | 7.96 | 0.1384 | 0.3455 | 0.6771 | 0.0403 | 0.412 |
| 143 | 8.02 | 0.1335 | 0.3331 | 0.6526 | 0.0374 | 0.430 |
| 144 | 8.04 | 0.1336 | 0.3340 | 0.6545 | 0.0389 | 0.427 |
| 145 | 8.07 | 0.1427 | 0.3538 | 0.6926 | 0.0560 | 0.388 |
| 146 | 8.11 | 0.1304 | 0.3234 | 0.6331 | 0.0341 | 0.445 |
| 147 | 8.15 | 0.0986 | 0.2452 | 0.4802 | 0.0229 | 0.594 |
| 148 | 8.17 | 0.1361 | 0.3376 | 0.6609 | 0.0105 | 0.457 |
| 149 | 8.21 | 0.1195 | 0.2959 | 0.5791 | 0.0320 | 0.485 |
| 150 | 8.26 | 0.0921 | 0.2295 | 0.4494 | 0.0830 | 0.509 |
| 151 | 8.34 | 0.1338 | 0.3279 | 0.6410 | 0.0093 | 0.472 |
| 152 | 8.38 | 0.1303 | 0.3219 | 0.6297 | 0.0004 | 0.494 |
| 153 | 8.46 | 0.1248 | 0.3049 | 0.5958 | 0.0121 | 0.502 |
| 154 | 8.53 | 0.0878 | 0.2151 | 0.4205 | 0.0499 | 0.600 |
| 155 | 8.58 | 0.0993 | 0.2427 | 0.4742 | 0.0186 | 0.609 |
| 156 | 8.76 | 0.1341 | 0.3226 | 0.6291 | 0.0016 | 0.491 |
| 157 | 8.91 | 0.1114 | 0.2673 | 0.5209 | 0.0098 | 0.574 |
| 158 | 9.03 | 0.1308 | 0.3083 | 0.5995 | 0.1622 | 0.338 |
| 159 | 9.10 | 0.0603 | 0.1446 | 0.2818 | 0.1240 | 0.593 |
| 160 | 9.29 | 0.1075 | 0.2525 | 0.4906 | 0.3213 | 0.277 |
| 161 | 9.35 | 0.0844 | 0.2000 | 0.3890 | 0.0968 | 0.536 |
| 162 | 9.38 | 0.1049 | 0.2463 | 0.4786 | 0.0777 | 0.491 |

Over the whole mesh at 300 K, with the branches numbered by frequency and the means weighted by heat capacity:

| Branch | Mean THz | Heat capacity (kJ/(m³ K)) | Mean speed (km/s) | Mean width (THz) | Particle conductivity (mW/(m K)) |
| --- | --- | --- | --- | --- | --- |
| 1 | 0.85 | 12.0 | 1.755 | 0.0177 | 243.7 |
| 2 | 1.06 | 12.0 | 1.623 | 0.0201 | 192.9 |
| 3 | 1.18 | 12.0 | 1.466 | 0.0317 | 127.3 |
| 4 | 1.27 | 12.1 | 1.404 | 0.0319 | 99.9 |
| 5 | 1.37 | 12.1 | 1.397 | 0.0303 | 98.2 |
| 6 | 1.45 | 12.1 | 1.394 | 0.0415 | 78.6 |
| 7 | 1.52 | 12.1 | 1.146 | 0.0549 | 40.9 |
| 8 | 1.59 | 12.1 | 1.163 | 0.0613 | 63.0 |
| 9 | 1.66 | 12.1 | 0.863 | 0.0636 | 15.9 |
| 10 | 1.72 | 12.1 | 0.842 | 0.0760 | 14.8 |
| 11 | 1.78 | 12.1 | 0.759 | 0.0973 | 11.8 |
| 12 | 1.83 | 12.1 | 0.618 | 0.1044 | 6.6 |
| 13 | 1.89 | 12.1 | 0.806 | 0.1029 | 8.7 |
| 14 | 1.96 | 12.1 | 0.565 | 0.1135 | 4.6 |
| 15 | 2.03 | 12.0 | 0.813 | 0.1071 | 23.1 |
| 16 | 2.07 | 12.0 | 0.992 | 0.0861 | 15.5 |
| 17 | 2.13 | 12.0 | 0.826 | 0.0867 | 9.6 |
| 18 | 2.18 | 12.0 | 0.727 | 0.0929 | 5.9 |
| 19 | 2.23 | 12.0 | 0.709 | 0.0891 | 16.7 |
| 20 | 2.29 | 12.0 | 1.277 | 0.0763 | 31.8 |
| 21 | 2.38 | 12.0 | 0.797 | 0.0903 | 12.2 |
| 22 | 2.49 | 12.0 | 0.865 | 0.0872 | 14.0 |
| 23 | 2.56 | 12.0 | 0.530 | 0.0943 | 3.4 |
| 24 | 2.63 | 12.0 | 0.648 | 0.0992 | 14.3 |
| 25 | 2.69 | 12.0 | 0.790 | 0.0943 | 12.3 |
| 26 | 2.75 | 12.0 | 0.626 | 0.0917 | 5.6 |
| 27 | 2.79 | 12.0 | 0.465 | 0.1117 | 1.7 |
| 28 | 2.84 | 11.9 | 0.619 | 0.1037 | 3.4 |
| 29 | 2.90 | 11.9 | 0.888 | 0.1037 | 10.1 |
| 30 | 2.98 | 11.9 | 0.684 | 0.1069 | 3.6 |
| 31 | 3.02 | 11.9 | 0.633 | 0.1360 | 2.9 |
| 32 | 3.08 | 11.9 | 0.829 | 0.1384 | 5.5 |
| 33 | 3.14 | 11.9 | 0.723 | 0.1329 | 3.7 |
| 34 | 3.20 | 11.9 | 0.935 | 0.1259 | 6.9 |
| 35 | 3.25 | 11.9 | 0.702 | 0.1651 | 3.7 |
| 36 | 3.31 | 11.9 | 1.104 | 0.1243 | 11.1 |
| 37 | 3.41 | 11.9 | 1.039 | 0.1230 | 10.0 |
| 38 | 3.48 | 11.8 | 0.775 | 0.1467 | 3.4 |
| 39 | 3.52 | 11.8 | 0.495 | 0.1508 | 1.5 |
| 40 | 3.58 | 11.8 | 0.570 | 0.1765 | 1.5 |
| 41 | 3.64 | 11.8 | 0.720 | 0.1596 | 4.1 |
| 42 | 3.70 | 11.8 | 0.583 | 0.1998 | 1.6 |
| 43 | 3.75 | 11.8 | 0.592 | 0.2038 | 1.9 |
| 44 | 3.79 | 11.8 | 0.478 | 0.2492 | 1.0 |
| 45 | 3.84 | 11.8 | 0.592 | 0.2386 | 2.1 |
| 46 | 3.88 | 11.8 | 0.306 | 0.2419 | 0.5 |
| 47 | 3.93 | 11.8 | 0.356 | 0.2354 | 0.6 |
| 48 | 3.97 | 11.8 | 0.442 | 0.2159 | 0.9 |
| 49 | 4.03 | 11.7 | 0.332 | 0.2128 | 0.6 |
| 50 | 4.08 | 11.7 | 0.279 | 0.1873 | 0.4 |
| 51 | 4.14 | 11.7 | 0.205 | 0.1697 | 0.2 |
| 52 | 4.17 | 11.7 | 0.283 | 0.1685 | 0.4 |
| 53 | 4.22 | 11.7 | 0.360 | 0.1649 | 1.0 |
| 54 | 4.25 | 11.7 | 0.296 | 0.1788 | 0.6 |
| 55 | 4.28 | 11.7 | 0.267 | 0.1762 | 0.3 |
| 56 | 4.33 | 11.7 | 0.205 | 0.1737 | 0.2 |
| 57 | 4.37 | 11.7 | 0.182 | 0.1911 | 0.1 |
| 58 | 4.41 | 11.7 | 0.165 | 0.2056 | 0.1 |
| 59 | 4.44 | 11.7 | 0.246 | 0.2147 | 0.2 |
| 60 | 4.47 | 11.6 | 0.180 | 0.2077 | 0.1 |
| 61 | 4.50 | 11.6 | 0.169 | 0.1896 | 0.1 |
| 62 | 4.55 | 11.6 | 0.184 | 0.2111 | 0.1 |
| 63 | 4.57 | 11.6 | 0.164 | 0.2179 | 0.1 |
| 64 | 4.60 | 11.6 | 0.180 | 0.2081 | 0.1 |
| 65 | 4.64 | 11.6 | 0.183 | 0.2292 | 0.1 |
| 66 | 4.68 | 11.6 | 0.245 | 0.2265 | 0.2 |
| 67 | 4.73 | 11.6 | 0.340 | 0.2163 | 0.5 |
| 68 | 4.78 | 11.6 | 0.262 | 0.2912 | 0.2 |
| 69 | 4.82 | 11.6 | 0.256 | 0.2325 | 0.2 |
| 70 | 4.84 | 11.6 | 0.211 | 0.2205 | 0.2 |
| 71 | 4.89 | 11.6 | 0.334 | 0.2371 | 0.4 |
| 72 | 4.93 | 11.5 | 0.302 | 0.2245 | 0.3 |
| 73 | 4.97 | 11.5 | 0.231 | 0.2500 | 0.2 |
| 74 | 5.04 | 11.5 | 0.249 | 0.2061 | 0.2 |
| 75 | 5.09 | 11.5 | 0.294 | 0.2454 | 0.3 |
| 76 | 5.13 | 11.5 | 0.325 | 0.2290 | 0.4 |
| 77 | 5.18 | 11.5 | 0.274 | 0.2245 | 0.3 |
| 78 | 5.22 | 11.5 | 0.365 | 0.2523 | 0.4 |
| 79 | 5.25 | 11.5 | 0.318 | 0.2604 | 0.3 |
| 80 | 5.29 | 11.5 | 0.385 | 0.2467 | 0.4 |
| 81 | 5.34 | 11.4 | 0.338 | 0.2510 | 0.4 |
| 82 | 5.38 | 11.4 | 0.321 | 0.2535 | 0.3 |
| 83 | 5.41 | 11.4 | 0.335 | 0.2531 | 0.3 |
| 84 | 5.44 | 11.4 | 0.357 | 0.2870 | 0.4 |
| 85 | 5.49 | 11.4 | 0.360 | 0.2929 | 0.4 |
| 86 | 5.53 | 11.4 | 0.333 | 0.3068 | 0.3 |
| 87 | 5.57 | 11.4 | 0.368 | 0.3145 | 0.3 |
| 88 | 5.61 | 11.4 | 0.494 | 0.3476 | 0.6 |
| 89 | 5.65 | 11.4 | 0.407 | 0.3286 | 0.5 |
| 90 | 5.69 | 11.3 | 0.384 | 0.3689 | 0.3 |
| 91 | 5.73 | 11.3 | 0.376 | 0.3434 | 0.3 |
| 92 | 5.77 | 11.3 | 0.345 | 0.3867 | 0.2 |
| 93 | 5.82 | 11.3 | 0.382 | 0.3815 | 0.3 |
| 94 | 5.88 | 11.3 | 0.489 | 0.3648 | 0.5 |
| 95 | 5.95 | 11.3 | 0.309 | 0.3405 | 0.2 |
| 96 | 6.01 | 11.3 | 0.309 | 0.3434 | 0.2 |
| 97 | 6.07 | 11.2 | 0.391 | 0.3581 | 0.3 |
| 98 | 6.11 | 11.2 | 0.383 | 0.3254 | 0.4 |
| 99 | 6.16 | 11.2 | 0.430 | 0.3443 | 0.4 |
| 100 | 6.21 | 11.2 | 0.454 | 0.3646 | 0.5 |
| 101 | 6.26 | 11.2 | 0.397 | 0.3137 | 0.5 |
| 102 | 6.32 | 11.2 | 0.284 | 0.3254 | 0.2 |
| 103 | 6.38 | 11.1 | 0.375 | 0.4188 | 0.3 |
| 104 | 6.43 | 11.1 | 0.381 | 0.3174 | 0.4 |
| 105 | 6.48 | 11.1 | 0.248 | 0.3339 | 0.2 |
| 106 | 6.53 | 11.1 | 0.442 | 0.3545 | 0.4 |
| 107 | 6.59 | 11.1 | 0.338 | 0.3219 | 0.3 |
| 108 | 6.64 | 11.1 | 0.288 | 0.3292 | 0.2 |
| 109 | 6.69 | 11.1 | 0.256 | 0.3080 | 0.2 |
| 110 | 6.74 | 11.0 | 0.242 | 0.2899 | 0.2 |
| 111 | 6.79 | 11.0 | 0.286 | 0.2933 | 0.2 |
| 112 | 6.85 | 11.0 | 0.307 | 0.2933 | 0.2 |
| 113 | 6.90 | 11.0 | 0.323 | 0.2880 | 0.3 |
| 114 | 6.96 | 11.0 | 0.473 | 0.2995 | 0.6 |
| 115 | 7.01 | 11.0 | 0.462 | 0.3190 | 0.5 |
| 116 | 7.06 | 10.9 | 0.312 | 0.2858 | 0.2 |
| 117 | 7.11 | 10.9 | 0.309 | 0.3129 | 0.2 |
| 118 | 7.18 | 10.9 | 0.229 | 0.2964 | 0.1 |
| 119 | 7.23 | 10.9 | 0.179 | 0.2778 | 0.1 |
| 120 | 7.26 | 10.9 | 0.232 | 0.2826 | 0.1 |
| 121 | 7.29 | 10.9 | 0.174 | 0.2931 | 0.1 |
| 122 | 7.32 | 10.9 | 0.152 | 0.2976 | 0.1 |
| 123 | 7.34 | 10.8 | 0.185 | 0.3310 | 0.1 |
| 124 | 7.37 | 10.8 | 0.189 | 0.3656 | 0.1 |
| 125 | 7.41 | 10.8 | 0.117 | 0.3172 | 0.0 |
| 126 | 7.45 | 10.8 | 0.298 | 0.4048 | 0.3 |
| 127 | 7.51 | 10.8 | 0.113 | 0.4707 | 0.0 |
| 128 | 7.54 | 10.8 | 0.150 | 0.5066 | 0.0 |
| 129 | 7.57 | 10.8 | 0.200 | 0.4823 | 0.1 |
| 130 | 7.60 | 10.8 | 0.105 | 0.4859 | 0.0 |
| 131 | 7.63 | 10.7 | 0.111 | 0.4903 | 0.0 |
| 132 | 7.66 | 10.7 | 0.082 | 0.4363 | 0.0 |
| 133 | 7.69 | 10.7 | 0.075 | 0.4826 | 0.0 |
| 134 | 7.72 | 10.7 | 0.110 | 0.4573 | 0.0 |
| 135 | 7.75 | 10.7 | 0.077 | 0.4561 | 0.0 |
| 136 | 7.77 | 10.7 | 0.104 | 0.4530 | 0.0 |
| 137 | 7.80 | 10.7 | 0.128 | 0.4110 | 0.0 |
| 138 | 7.84 | 10.7 | 0.159 | 0.3923 | 0.0 |
| 139 | 7.87 | 10.7 | 0.195 | 0.4076 | 0.1 |
| 140 | 7.91 | 10.7 | 0.194 | 0.3924 | 0.1 |
| 141 | 7.95 | 10.6 | 0.172 | 0.3804 | 0.1 |
| 142 | 7.99 | 10.6 | 0.200 | 0.3791 | 0.1 |
| 143 | 8.03 | 10.6 | 0.167 | 0.3783 | 0.1 |
| 144 | 8.06 | 10.6 | 0.136 | 0.3716 | 0.0 |
| 145 | 8.08 | 10.6 | 0.132 | 0.3923 | 0.0 |
| 146 | 8.11 | 10.6 | 0.215 | 0.3685 | 0.1 |
| 147 | 8.16 | 10.6 | 0.213 | 0.3404 | 0.1 |
| 148 | 8.20 | 10.5 | 0.217 | 0.3409 | 0.1 |
| 149 | 8.24 | 10.5 | 0.161 | 0.3508 | 0.1 |
| 150 | 8.28 | 10.5 | 0.212 | 0.3483 | 0.1 |
| 151 | 8.32 | 10.5 | 0.287 | 0.3428 | 0.2 |
| 152 | 8.42 | 10.5 | 0.265 | 0.3377 | 0.1 |
| 153 | 8.49 | 10.4 | 0.201 | 0.3418 | 0.1 |
| 154 | 8.53 | 10.4 | 0.125 | 0.3044 | 0.0 |
| 155 | 8.59 | 10.4 | 0.235 | 0.2910 | 0.2 |
| 156 | 8.67 | 10.4 | 0.384 | 0.3038 | 0.4 |
| 157 | 8.94 | 10.3 | 0.092 | 0.3503 | 0.0 |
| 158 | 9.04 | 10.2 | 0.084 | 0.3781 | 0.0 |
| 159 | 9.12 | 10.2 | 0.103 | 0.2473 | 0.0 |
| 160 | 9.26 | 10.2 | 0.147 | 0.4258 | 0.1 |
| 161 | 9.32 | 10.1 | 0.131 | 0.4233 | 0.1 |
| 162 | 9.37 | 10.1 | 0.125 | 0.3955 | 0.0 |

The heat capacity comes to 1.84 MJ/(m³ K), and the last column to 1.28 W/(m K). The mean mode moves at 0.44 km/s and has a width of 0.25 THz, against a mean spacing between branches of 9.45/162 = 0.058 THz. Weighted by the particle conductivity, the median speed is 2.17 km/s, the median lifetime 9.9 ps and the median mean free path 22 nm.

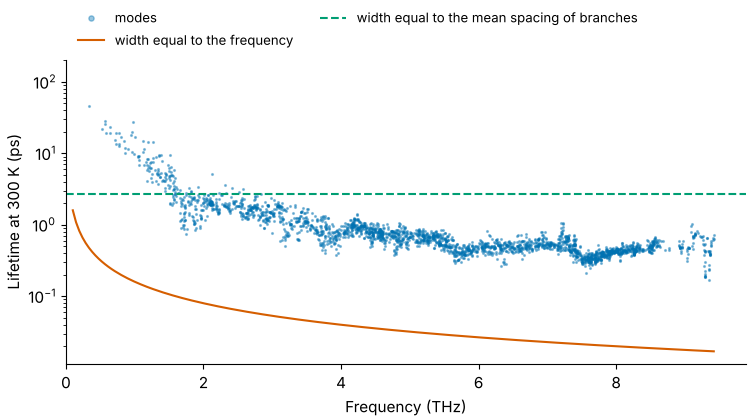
The lifetimes at 300 K of 2,500 modes of ordering S469, picked at random from the mesh's distinct wave vectors. Modes below the dashed line overlap their neighbours, as do some above it where branches crowd. Below the solid line a mode would hardly oscillate, and none of those drawn lies there.

#### The conductivity

Conductivities are in W/(m K). x, y and z are the Cartesian axes in which the conventional cell's unit vectors are a = (1.000, 0.000, 0.000), b = (0.192, 0.981, 0.000), c = (0.102, 0.230, 0.968).

| T (K) | xx | yy | zz | yz | xz | xy | Mean as particles | Mean between branches | Mean in total | Width ÷ frequency, capped at 100%, mean by heat capacity |
| --- | --- | --- | --- | --- | --- | --- | --- | --- | --- | --- |
| 50 | 18.961 | 15.754 | 9.165 | 5.877 | 0.014 | −0.489 | 14.473 | 0.153 | 14.627 | 0.4% |
| 100 | 6.486 | 5.855 | 3.442 | 2.154 | 0.026 | −0.132 | 4.803 | 0.458 | 5.261 | 1.3% |
| 150 | 4.118 | 3.821 | 2.188 | 1.433 | 0.023 | −0.074 | 2.806 | 0.570 | 3.376 | 2.1% |
| 200 | 3.146 | 2.979 | 1.665 | 1.139 | 0.022 | −0.053 | 1.995 | 0.601 | 2.597 | 2.9% |
| 300 | 2.244 | 2.196 | 1.189 | 0.859 | 0.020 | −0.035 | 1.278 | 0.598 | 1.876 | 4.4% |
| 400 | 1.797 | 1.804 | 0.962 | 0.712 | 0.020 | −0.028 | 0.945 | 0.576 | 1.521 | 5.9% |
| 500 | 1.524 | 1.561 | 0.827 | 0.617 | 0.020 | −0.024 | 0.751 | 0.553 | 1.304 | 7.4% |
| 600 | 1.337 | 1.392 | 0.738 | 0.548 | 0.021 | −0.022 | 0.623 | 0.532 | 1.156 | 8.9% |
| 750 | 1.145 | 1.216 | 0.650 | 0.473 | 0.021 | −0.020 | 0.497 | 0.506 | 1.004 | 11.1% |
| 900 | 1.013 | 1.093 | 0.591 | 0.418 | 0.022 | −0.020 | 0.414 | 0.485 | 0.899 | 13.4% |

At 300 K the principal values are 0.696, 2.24 and 2.69, and the terms between branches give 32% of the mean. From 300 to 600 K the mean goes as T to the power −0.70, where particles with a classical heat capacity would give −1. The value at 50 K hangs on few modes, and is the least sure.

With the heat capacity C, the mean conductivity gives the diffusivity κ/C, which sets how fast a change of temperature spreads, and the effusivity √(κC), which sets how much heat a surface takes up.

| T (K) | κ (W/(m K)) | C (MJ/(m³ K)) | Diffusivity (mm²/s) | Effusivity (W √s/(m² K)) |
| --- | --- | --- | --- | --- |
| 100 | 5.26 | 1.18 | 4.47 | 2490 |
| 300 | 1.88 | 1.84 | 1.02 | 1860 |
| 600 | 1.16 | 1.93 | 0.598 | 1500 |

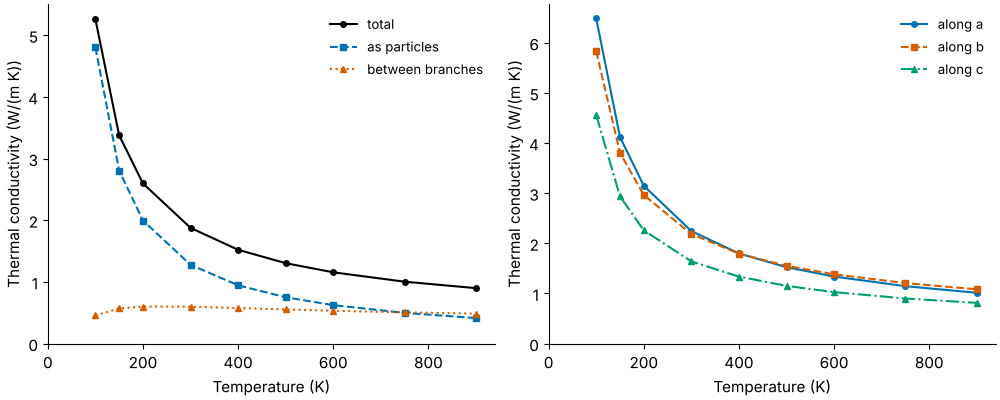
The lattice's thermal conductivity of ordering S469, from the first run (on a mesh, with Lorentzian lines), as the mean over directions with its two parts (left), and in total along the conventional cell's axes (right).

#### Which phonons carry it

| Frequency (THz) | Particle conductivity at 300 K (mW/(m K)) |
| --- | --- |
| 0.00 to 0.47 | 110.3 |
| 0.47 to 0.95 | 395.8 |
| 0.95 to 1.42 | 373.9 |
| 1.42 to 1.89 | 125.7 |
| 1.89 to 2.36 | 104.6 |
| 2.36 to 2.84 | 65.1 |
| 2.84 to 3.31 | 47.2 |
| 3.31 to 3.78 | 25.7 |
| 3.78 to 4.26 | 7.7 |
| 4.26 to 4.73 | 2.2 |
| 4.73 to 5.20 | 3.1 |
| 5.20 to 5.67 | 4.8 |
| 5.67 to 6.15 | 2.4 |
| 6.15 to 6.62 | 3.2 |
| 6.62 to 7.09 | 2.5 |
| 7.09 to 7.56 | 1.4 |
| 7.56 to 8.04 | 0.5 |
| 8.04 to 8.51 | 0.9 |
| 8.51 to 8.98 | 0.6 |
| 8.98 to 9.46 | 0.3 |

| Mean free path up to (nm) | Share of the particle conductivity |
| --- | --- |
| 0.24 | 0.8% |
| 0.48 | 2.0% |
| 0.96 | 3.5% |
| 1.9 | 7.2% |
| 3.9 | 12.8% |
| 7.7 | 23.1% |
| 15 | 40.9% |
| 31 | 59.9% |
| 62 | 82.1% |
| 124 | 92.2% |

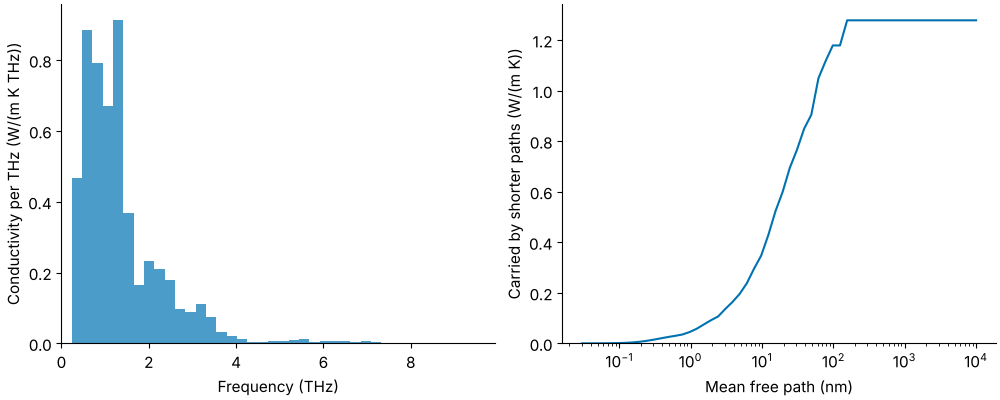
Which phonons of ordering S469 carry the particle part of the conductivity at 300 K, by frequency (left) and accumulated over mean free path (right). Half of it comes from under 1.1 THz, and half from paths shorter than 22 nm.

Walls a distance L apart add a rate of about v/L to each mode. This is the mean conductivity with them, taking the terms between branches as unchanged, beside that of an isotopically pure crystal.

| T (K) | Large crystal | L = 10 nm | L = 30 nm | L = 100 nm | L = 1,000 nm | No isotopes |
| --- | --- | --- | --- | --- | --- | --- |
| 100 | 5.26 | 1.26 | 1.98 | 3.04 | 4.73 | 5.34 |
| 300 | 1.88 | 1.08 | 1.33 | 1.59 | 1.83 | 1.88 |
| 600 | 1.16 | 0.848 | 0.971 | 1.07 | 1.15 | 1.16 |

#### Convergence

At 300 K, as means over directions in W/(m K):

| Run | Wave vectors | Range of the constants (Å) | As particles | Between branches | Total |
| --- | --- | --- | --- | --- | --- |
| Main | 84 | 5.79 | 1.278 | 0.598 | 1.876 |
| Coarser mesh | 30 | 5.79 | 1.089 | 0.611 | 1.700 |
| Coarser mesh and shorter range | 30 | 4.75 | 0.930 | 0.607 | 1.537 |

The bar below also uses the test against r²SCAN+rVV10 that was made for the thermal expansion, in which the potential's harmonic forces were 1.05 times DFT's, and its anharmonic ones 1.05 times.

The runs' differences give an error bar on the mean at 300 K. Where the finer mesh gives more, what a mesh misses is taken to go as its spacing. The particle part goes as the harmonic constants to the power 3.5, over the square of the cubic ones, and the coherence roughly as the root of the harmonic ones. Scaling each set to match DFT's forces gives the last two rows.

| Source | Arithmetic | Change (W/(m K)) |
| --- | --- | --- |
| Mesh, carried on to an endless one | (1.876 − 1.700)/(∛(84/30) − 1) | 0.430 |
| Range of the constants | 1.537 − 1.700 | −0.163 |
| The potential against DFT, in the particle part | 1.278 × (1.05²/1.05^3.5 − 1) | −0.090 |
| The potential against DFT, in the coherence | 0.598 × (1/√1.05 − 1) | −0.014 |

The root of the sum of their squares is 0.469 W/(m K).

A finite mesh misses the longest sound waves, and relaxation times treat collisions that keep the crystal momentum as if they resisted the flow. Both tend to make the value too low, and leaving out four-phonon scattering and defects makes it too high.

### Ordering S1056

The structure (54 atoms in the primitive cell) is at rest in the potential, and its harmonic constants come from a supercell of 1944 atoms.

#### How anharmonic it is

Six supercells were drawn at each temperature from the harmonic phonons' own distribution of displacements, with zero-point motion and without modes under 0.3 THz. The measure is the rms of the force that the harmonic constants miss, over the rms of the whole force. The test's supercell is smaller than the phonons', and has harmonic constants of its own. Perturbation theory is taken here to be rough where that passes 0.4.

| T (K) | All atoms | Cl | Mn | Ni | Cu | Zn |
| --- | --- | --- | --- | --- | --- | --- |
| 100 | 0.226 | 0.218 | 0.209 | 0.211 | 0.176 | 0.315 |
| 300 | 0.337 | 0.320 | 0.320 | 0.343 | 0.310 | 0.450 |
| 600 | 0.428 | 0.418 | 0.412 | 0.368 | 0.403 | 0.543 |

#### Third-order force constants

Each atom of the primitive cell was moved by ±0.03 Å along each axis, together with each atom within 5.86 Å of it, in a supercell of 162 atoms. That took 76,248 supercells. From the force F on a third atom, Φ = −[F(+,+) − F(+,−) − F(−,+) + F(−,−)]/(4h²), where h is the step. The constants were kept for the 39,570 ordered sets of three atoms, the first in the primitive cell, that all lie within that range of one another. They should not depend on the order of the three, and averaging over the orders changed them by 0.93%. They should also sum to zero over any one atom, since moving the whole crystal costs nothing. The cut-off breaks that rule slightly, and restoring it changed them by 0.90%.

#### Widths

A mode decays into two others, or merges with one, at a rate given by the golden rule, and its width is that rate over 2π. The sum runs over a mesh of 80 wave vectors, of which 42 are distinct, with tetrahedra for the conservation of energy. Natural isotopes add a width that doesn't depend on temperature. Widths here are full widths in THz, and a lifetime is τ = 1/(2π × width). These are the optical modes at Γ. The rule fails for a mode that is wider than its frequency, and overstates the isotopes' width in a flat branch. No separate long-range electric term is added to the phonons, so the splitting of longitudinal from transverse optical modes is missing at Γ and rough near it.

| Mode | THz | Width at 100 K | 300 K | 600 K | From isotopes | Lifetime at 300 K (ps) |
| --- | --- | --- | --- | --- | --- | --- |
| 4 | 1.47 | 0.0046 | 0.0181 | 0.0373 | 0.0004 | 8.63 |
| 5 | 1.50 | 0.0099 | 0.0418 | 0.0868 | 0.0001 | 3.80 |
| 6 | 1.52 | 0.0057 | 0.0237 | 0.0491 | 0.0003 | 6.66 |
| 7 | 1.53 | 0.0064 | 0.0292 | 0.0611 | 0.0001 | 5.44 |
| 8 | 1.70 | 0.0163 | 0.0712 | 0.1483 | 0.0011 | 2.20 |
| 9 | 1.72 | 0.0149 | 0.0673 | 0.1407 | 0.0008 | 2.34 |
| 10 | 1.77 | 0.0233 | 0.1002 | 0.2083 | 0.0011 | 1.57 |
| 11 | 1.78 | 0.0201 | 0.0886 | 0.1846 | 0.0010 | 1.78 |
| 12 | 1.83 | 0.0192 | 0.0857 | 0.1789 | 0.0017 | 1.82 |
| 13 | 1.88 | 0.0134 | 0.0606 | 0.1265 | 0.0002 | 2.62 |
| 14 | 1.91 | 0.0412 | 0.1760 | 0.3654 | 0.0056 | 0.877 |
| 15 | 2.07 | 0.0178 | 0.0763 | 0.1586 | 0.0009 | 2.06 |
| 16 | 2.16 | 0.0193 | 0.0754 | 0.1553 | 0.0004 | 2.10 |
| 17 | 2.22 | 0.0182 | 0.0720 | 0.1484 | 0.0008 | 2.19 |
| 18 | 2.26 | 0.0156 | 0.0675 | 0.1405 | 0.0008 | 2.33 |
| 19 | 2.30 | 0.0192 | 0.0799 | 0.1657 | 0.0009 | 1.97 |
| 20 | 2.30 | 0.0165 | 0.0704 | 0.1463 | 0.0009 | 2.23 |
| 21 | 2.38 | 0.0228 | 0.0998 | 0.2080 | 0.0045 | 1.53 |
| 22 | 2.44 | 0.0188 | 0.0807 | 0.1679 | 0.0007 | 1.96 |
| 23 | 2.46 | 0.0147 | 0.0631 | 0.1312 | 0.0004 | 2.51 |
| 24 | 2.51 | 0.0246 | 0.1033 | 0.2142 | 0.0006 | 1.53 |
| 25 | 2.57 | 0.0300 | 0.1233 | 0.2550 | 0.0009 | 1.28 |
| 26 | 2.61 | 0.0269 | 0.1125 | 0.2333 | 0.0006 | 1.41 |
| 27 | 2.64 | 0.0249 | 0.1052 | 0.2184 | 0.0008 | 1.50 |
| 28 | 2.69 | 0.0251 | 0.1079 | 0.2243 | 0.0007 | 1.47 |
| 29 | 2.72 | 0.0213 | 0.0919 | 0.1913 | 0.0012 | 1.71 |
| 30 | 2.74 | 0.0200 | 0.0877 | 0.1828 | 0.0014 | 1.79 |
| 31 | 2.94 | 0.0344 | 0.1401 | 0.2896 | 0.0019 | 1.12 |
| 32 | 2.98 | 0.0282 | 0.1145 | 0.2368 | 0.0016 | 1.37 |
| 33 | 3.02 | 0.0223 | 0.0980 | 0.2045 | 0.0048 | 1.55 |
| 34 | 3.16 | 0.0262 | 0.1084 | 0.2246 | 0.0028 | 1.43 |
| 35 | 3.17 | 0.0268 | 0.1112 | 0.2307 | 0.0043 | 1.38 |
| 36 | 3.21 | 0.0322 | 0.1271 | 0.2621 | 0.0024 | 1.23 |
| 37 | 3.25 | 0.0318 | 0.1254 | 0.2586 | 0.0017 | 1.25 |
| 38 | 3.45 | 0.0402 | 0.1523 | 0.3127 | 0.0016 | 1.03 |
| 39 | 3.50 | 0.0452 | 0.1752 | 0.3605 | 0.0048 | 0.884 |
| 40 | 3.57 | 0.0373 | 0.1433 | 0.2948 | 0.0054 | 1.07 |
| 41 | 3.65 | 0.0516 | 0.1933 | 0.3963 | 0.0031 | 0.810 |
| 42 | 3.75 | 0.0496 | 0.1926 | 0.3964 | 0.0017 | 0.819 |
| 43 | 3.77 | 0.0554 | 0.2131 | 0.4379 | 0.0032 | 0.736 |
| 44 | 3.80 | 0.0419 | 0.1638 | 0.3373 | 0.0022 | 0.959 |
| 45 | 3.82 | 0.0660 | 0.2667 | 0.5513 | 0.0024 | 0.591 |
| 46 | 3.91 | 0.0479 | 0.1852 | 0.3812 | 0.0018 | 0.851 |
| 47 | 3.95 | 0.0580 | 0.2229 | 0.4582 | 0.0020 | 0.708 |
| 48 | 3.96 | 0.0463 | 0.1765 | 0.3626 | 0.0011 | 0.896 |
| 49 | 4.02 | 0.0484 | 0.1767 | 0.3614 | 0.0078 | 0.863 |
| 50 | 4.07 | 0.0583 | 0.2136 | 0.4370 | 0.0059 | 0.725 |
| 51 | 4.15 | 0.0529 | 0.1935 | 0.3957 | 0.0031 | 0.810 |
| 52 | 4.19 | 0.0454 | 0.1632 | 0.3333 | 0.0018 | 0.965 |
| 53 | 4.25 | 0.0403 | 0.1437 | 0.2932 | 0.0056 | 1.07 |
| 54 | 4.26 | 0.0513 | 0.1806 | 0.3680 | 0.0058 | 0.854 |
| 55 | 4.29 | 0.0537 | 0.1964 | 0.4019 | 0.0049 | 0.790 |
| 56 | 4.33 | 0.0451 | 0.1630 | 0.3331 | 0.0099 | 0.921 |
| 57 | 4.37 | 0.0531 | 0.1861 | 0.3792 | 0.0066 | 0.826 |
| 58 | 4.41 | 0.0290 | 0.1057 | 0.2162 | 0.0032 | 1.46 |
| 59 | 4.44 | 0.0531 | 0.1903 | 0.3886 | 0.0048 | 0.815 |
| 60 | 4.48 | 0.0453 | 0.1617 | 0.3302 | 0.0110 | 0.921 |
| 61 | 4.51 | 0.0467 | 0.1655 | 0.3376 | 0.0178 | 0.868 |
| 62 | 4.52 | 0.0534 | 0.1929 | 0.3942 | 0.0030 | 0.813 |
| 63 | 4.53 | 0.0632 | 0.2112 | 0.4284 | 0.0035 | 0.741 |
| 64 | 4.57 | 0.0472 | 0.1695 | 0.3462 | 0.0043 | 0.916 |
| 65 | 4.61 | 0.0623 | 0.2166 | 0.4409 | 0.0071 | 0.712 |
| 66 | 4.64 | 0.0504 | 0.1779 | 0.3628 | 0.0048 | 0.871 |
| 67 | 4.68 | 0.0421 | 0.1504 | 0.3073 | 0.0046 | 1.03 |
| 68 | 4.72 | 0.0509 | 0.1874 | 0.3838 | 0.0048 | 0.828 |
| 69 | 4.78 | 0.0697 | 0.2453 | 0.5002 | 0.0069 | 0.631 |
| 70 | 4.83 | 0.0553 | 0.1889 | 0.3840 | 0.0055 | 0.819 |
| 71 | 4.90 | 0.0594 | 0.2095 | 0.4272 | 0.0063 | 0.737 |
| 72 | 4.92 | 0.0479 | 0.1688 | 0.3442 | 0.0090 | 0.895 |
| 73 | 4.98 | 0.0801 | 0.2597 | 0.5248 | 0.0074 | 0.596 |
| 74 | 5.00 | 0.0697 | 0.2335 | 0.4735 | 0.0080 | 0.659 |
| 75 | 5.07 | 0.0592 | 0.1994 | 0.4047 | 0.0139 | 0.746 |
| 76 | 5.11 | 0.0815 | 0.2674 | 0.5411 | 0.0091 | 0.575 |
| 77 | 5.18 | 0.0726 | 0.2402 | 0.4865 | 0.0161 | 0.621 |
| 78 | 5.25 | 0.0709 | 0.2350 | 0.4759 | 0.0062 | 0.660 |
| 79 | 5.30 | 0.0794 | 0.2640 | 0.5349 | 0.0066 | 0.588 |
| 80 | 5.32 | 0.0752 | 0.2466 | 0.4989 | 0.0067 | 0.628 |
| 81 | 5.41 | 0.0657 | 0.2215 | 0.4493 | 0.0056 | 0.701 |
| 82 | 5.45 | 0.0757 | 0.2385 | 0.4805 | 0.0087 | 0.644 |
| 83 | 5.48 | 0.0708 | 0.2321 | 0.4696 | 0.0068 | 0.666 |
| 84 | 5.57 | 0.0910 | 0.2889 | 0.5825 | 0.0090 | 0.534 |
| 85 | 5.60 | 0.0792 | 0.2503 | 0.5045 | 0.0093 | 0.613 |
| 86 | 5.68 | 0.1067 | 0.3323 | 0.6685 | 0.0076 | 0.468 |
| 87 | 5.73 | 0.1194 | 0.3788 | 0.7637 | 0.0054 | 0.414 |
| 88 | 5.75 | 0.1199 | 0.3628 | 0.7276 | 0.0058 | 0.432 |
| 89 | 5.81 | 0.1062 | 0.3197 | 0.6409 | 0.0050 | 0.490 |
| 90 | 5.86 | 0.1002 | 0.3079 | 0.6185 | 0.0049 | 0.509 |
| 91 | 5.89 | 0.1207 | 0.3685 | 0.7398 | 0.0066 | 0.424 |
| 92 | 5.95 | 0.1273 | 0.3789 | 0.7583 | 0.0055 | 0.414 |
| 93 | 6.03 | 0.1079 | 0.3289 | 0.6601 | 0.0055 | 0.476 |
| 94 | 6.05 | 0.1594 | 0.4719 | 0.9441 | 0.0061 | 0.333 |
| 95 | 6.07 | 0.0943 | 0.2814 | 0.5635 | 0.0045 | 0.557 |
| 96 | 6.12 | 0.1658 | 0.4901 | 0.9803 | 0.0108 | 0.318 |
| 97 | 6.14 | 0.1390 | 0.4106 | 0.8211 | 0.0058 | 0.382 |
| 98 | 6.17 | 0.1220 | 0.3531 | 0.7046 | 0.0044 | 0.445 |
| 99 | 6.25 | 0.1217 | 0.3526 | 0.7037 | 0.0051 | 0.445 |
| 100 | 6.29 | 0.1094 | 0.3156 | 0.6294 | 0.0044 | 0.497 |
| 101 | 6.33 | 0.1036 | 0.2934 | 0.5840 | 0.0060 | 0.532 |
| 102 | 6.39 | 0.1207 | 0.3425 | 0.6818 | 0.0083 | 0.454 |
| 103 | 6.41 | 0.1007 | 0.2830 | 0.5626 | 0.0074 | 0.548 |
| 104 | 6.50 | 0.0952 | 0.2709 | 0.5395 | 0.0096 | 0.568 |
| 105 | 6.53 | 0.1092 | 0.3048 | 0.6056 | 0.0032 | 0.517 |
| 106 | 6.58 | 0.1033 | 0.2875 | 0.5710 | 0.0103 | 0.534 |
| 107 | 6.63 | 0.0987 | 0.2781 | 0.5532 | 0.0042 | 0.564 |
| 108 | 6.65 | 0.1076 | 0.2982 | 0.5920 | 0.0104 | 0.516 |
| 109 | 6.68 | 0.0904 | 0.2523 | 0.5012 | 0.0038 | 0.622 |
| 110 | 6.71 | 0.0949 | 0.2634 | 0.5229 | 0.0024 | 0.599 |
| 111 | 6.78 | 0.0889 | 0.2462 | 0.4888 | 0.0070 | 0.628 |
| 112 | 6.84 | 0.1259 | 0.3394 | 0.6715 | 0.0085 | 0.457 |
| 113 | 6.84 | 0.0898 | 0.2465 | 0.4887 | 0.0118 | 0.616 |
| 114 | 6.88 | 0.1404 | 0.3717 | 0.7338 | 0.0113 | 0.416 |
| 115 | 6.91 | 0.0937 | 0.2564 | 0.5081 | 0.0142 | 0.588 |
| 116 | 6.98 | 0.1192 | 0.3195 | 0.6316 | 0.0065 | 0.488 |
| 117 | 7.05 | 0.1266 | 0.3415 | 0.6758 | 0.0111 | 0.451 |
| 118 | 7.10 | 0.0987 | 0.2621 | 0.5175 | 0.0101 | 0.585 |
| 119 | 7.12 | 0.1240 | 0.3290 | 0.6495 | 0.0080 | 0.472 |
| 120 | 7.18 | 0.1017 | 0.2696 | 0.5322 | 0.0151 | 0.559 |
| 121 | 7.21 | 0.1008 | 0.2672 | 0.5275 | 0.0161 | 0.562 |
| 122 | 7.28 | 0.1173 | 0.3084 | 0.6083 | 0.0098 | 0.500 |
| 123 | 7.32 | 0.0939 | 0.2454 | 0.4837 | 0.0102 | 0.623 |
| 124 | 7.37 | 0.0903 | 0.2350 | 0.4628 | 0.0183 | 0.628 |
| 125 | 7.41 | 0.1066 | 0.2762 | 0.5436 | 0.0357 | 0.510 |
| 126 | 7.43 | 0.1294 | 0.3373 | 0.6645 | 0.0138 | 0.453 |
| 127 | 7.44 | 0.1248 | 0.3221 | 0.6340 | 0.0152 | 0.472 |
| 128 | 7.48 | 0.1174 | 0.3029 | 0.5960 | 0.0120 | 0.505 |
| 129 | 7.60 | 0.1504 | 0.3831 | 0.7527 | 0.0201 | 0.395 |
| 130 | 7.63 | 0.1425 | 0.3628 | 0.7127 | 0.0239 | 0.412 |
| 131 | 7.65 | 0.0865 | 0.2192 | 0.4303 | 0.0332 | 0.630 |
| 132 | 7.68 | 0.1171 | 0.2969 | 0.5829 | 0.0505 | 0.458 |
| 133 | 7.70 | 0.1300 | 0.3281 | 0.6438 | 0.0347 | 0.439 |
| 134 | 7.71 | 0.1301 | 0.3286 | 0.6449 | 0.0719 | 0.397 |
| 135 | 7.73 | 0.1019 | 0.2578 | 0.5059 | 0.0922 | 0.455 |
| 136 | 7.79 | 0.1346 | 0.3382 | 0.6631 | 0.0717 | 0.388 |
| 137 | 7.82 | 0.1239 | 0.3120 | 0.6119 | 0.0476 | 0.443 |
| 138 | 7.84 | 0.1336 | 0.3335 | 0.6535 | 0.0577 | 0.407 |
| 139 | 7.85 | 0.1085 | 0.2710 | 0.5311 | 0.0470 | 0.501 |
| 140 | 7.86 | 0.1367 | 0.3407 | 0.6675 | 0.0461 | 0.411 |
| 141 | 7.90 | 0.1105 | 0.2784 | 0.5462 | 0.0214 | 0.531 |
| 142 | 7.92 | 0.1238 | 0.3116 | 0.6111 | 0.0511 | 0.439 |
| 143 | 7.96 | 0.1321 | 0.3294 | 0.6454 | 0.0355 | 0.436 |
| 144 | 7.97 | 0.1248 | 0.3100 | 0.6070 | 0.1016 | 0.387 |
| 145 | 8.01 | 0.1497 | 0.3727 | 0.7299 | 0.0322 | 0.393 |
| 146 | 8.03 | 0.1716 | 0.4256 | 0.8332 | 0.0214 | 0.356 |
| 147 | 8.14 | 0.1336 | 0.3301 | 0.6459 | 0.0574 | 0.411 |
| 148 | 8.22 | 0.1917 | 0.4712 | 0.9215 | 0.0089 | 0.331 |
| 149 | 8.29 | 0.1440 | 0.3547 | 0.6938 | 0.0270 | 0.417 |
| 150 | 8.30 | 0.1466 | 0.3612 | 0.7065 | 0.0257 | 0.411 |
| 151 | 8.35 | 0.1437 | 0.3528 | 0.6897 | 0.0228 | 0.424 |
| 152 | 8.42 | 0.1576 | 0.3874 | 0.7574 | 0.0149 | 0.396 |
| 153 | 8.45 | 0.1484 | 0.3620 | 0.7072 | 0.0222 | 0.414 |
| 154 | 8.50 | 0.1290 | 0.3166 | 0.6189 | 0.0188 | 0.474 |
| 155 | 8.58 | 0.1536 | 0.3734 | 0.7291 | 0.0206 | 0.404 |
| 156 | 8.64 | 0.1155 | 0.2813 | 0.5494 | 0.0133 | 0.540 |
| 157 | 8.76 | 0.1359 | 0.3289 | 0.6417 | 0.0304 | 0.443 |
| 158 | 8.83 | 0.1285 | 0.3090 | 0.6023 | 0.0082 | 0.502 |
| 159 | 8.99 | 0.0950 | 0.2274 | 0.4431 | 0.1100 | 0.472 |
| 160 | 9.04 | 0.0972 | 0.2323 | 0.4524 | 0.1344 | 0.434 |
| 161 | 9.37 | 0.0755 | 0.1794 | 0.3490 | 0.1538 | 0.478 |
| 162 | 9.39 | 0.0847 | 0.2002 | 0.3893 | 0.0689 | 0.591 |

Over the whole mesh at 300 K, with the branches numbered by frequency and the means weighted by heat capacity:

| Branch | Mean THz | Heat capacity (kJ/(m³ K)) | Mean speed (km/s) | Mean width (THz) | Particle conductivity (mW/(m K)) |
| --- | --- | --- | --- | --- | --- |
| 1 | 0.73 | 12.0 | 1.754 | 0.0098 | 295.5 |
| 2 | 0.94 | 12.0 | 1.717 | 0.0151 | 210.1 |
| 3 | 1.10 | 11.9 | 1.937 | 0.0195 | 244.5 |
| 4 | 1.27 | 12.1 | 1.522 | 0.0242 | 83.9 |
| 5 | 1.39 | 12.1 | 1.296 | 0.0288 | 56.5 |
| 6 | 1.47 | 12.1 | 0.997 | 0.0306 | 30.7 |
| 7 | 1.55 | 12.1 | 0.860 | 0.0390 | 17.7 |
| 8 | 1.62 | 12.1 | 1.018 | 0.0520 | 20.5 |
| 9 | 1.68 | 12.1 | 0.967 | 0.0603 | 23.5 |
| 10 | 1.74 | 12.0 | 0.914 | 0.0707 | 18.1 |
| 11 | 1.80 | 12.0 | 0.755 | 0.0852 | 9.2 |
| 12 | 1.84 | 12.0 | 0.635 | 0.0918 | 6.2 |
| 13 | 1.90 | 12.0 | 0.411 | 0.1073 | 3.1 |
| 14 | 1.94 | 12.0 | 0.271 | 0.1135 | 1.5 |
| 15 | 2.02 | 12.0 | 1.151 | 0.0810 | 26.9 |
| 16 | 2.08 | 12.0 | 1.053 | 0.0748 | 23.3 |
| 17 | 2.16 | 12.0 | 0.989 | 0.0832 | 13.5 |
| 18 | 2.24 | 12.0 | 1.338 | 0.0784 | 22.3 |
| 19 | 2.31 | 12.0 | 0.532 | 0.0865 | 4.4 |
| 20 | 2.35 | 12.0 | 0.377 | 0.0911 | 1.5 |
| 21 | 2.40 | 12.0 | 0.262 | 0.0953 | 0.9 |
| 22 | 2.45 | 12.0 | 0.375 | 0.0869 | 2.0 |
| 23 | 2.53 | 12.0 | 1.077 | 0.0844 | 19.2 |
| 24 | 2.60 | 12.0 | 0.866 | 0.0924 | 9.1 |
| 25 | 2.67 | 11.9 | 0.817 | 0.1053 | 7.0 |
| 26 | 2.73 | 11.9 | 0.812 | 0.0900 | 6.6 |
| 27 | 2.78 | 11.9 | 0.932 | 0.0977 | 9.6 |
| 28 | 2.84 | 11.9 | 0.678 | 0.1086 | 3.4 |
| 29 | 2.89 | 11.9 | 0.543 | 0.1135 | 2.2 |
| 30 | 2.94 | 11.9 | 0.576 | 0.1222 | 2.1 |
| 31 | 2.99 | 11.9 | 0.447 | 0.1199 | 1.6 |
| 32 | 3.03 | 11.9 | 0.474 | 0.1117 | 2.4 |
| 33 | 3.07 | 11.9 | 0.492 | 0.1145 | 2.0 |
| 34 | 3.13 | 11.9 | 0.549 | 0.1205 | 2.1 |
| 35 | 3.19 | 11.9 | 0.527 | 0.1079 | 2.8 |
| 36 | 3.24 | 11.9 | 0.388 | 0.1148 | 1.2 |
| 37 | 3.31 | 11.8 | 0.583 | 0.1341 | 2.4 |
| 38 | 3.39 | 11.8 | 0.740 | 0.1413 | 4.1 |
| 39 | 3.46 | 11.8 | 0.497 | 0.1392 | 1.8 |
| 40 | 3.53 | 11.8 | 0.567 | 0.1468 | 2.7 |
| 41 | 3.58 | 11.8 | 0.411 | 0.1508 | 1.5 |
| 42 | 3.64 | 11.8 | 0.530 | 0.1666 | 2.4 |
| 43 | 3.69 | 11.8 | 0.519 | 0.1601 | 2.6 |
| 44 | 3.75 | 11.8 | 0.402 | 0.1696 | 0.9 |
| 45 | 3.81 | 11.8 | 0.415 | 0.1772 | 1.1 |
| 46 | 3.85 | 11.8 | 0.446 | 0.1783 | 1.3 |
| 47 | 3.90 | 11.7 | 0.406 | 0.1942 | 0.9 |
| 48 | 3.96 | 11.7 | 0.403 | 0.1905 | 0.8 |
| 49 | 4.00 | 11.7 | 0.278 | 0.2006 | 0.4 |
| 50 | 4.05 | 11.7 | 0.178 | 0.2107 | 0.1 |
| 51 | 4.09 | 11.7 | 0.279 | 0.2061 | 0.4 |
| 52 | 4.12 | 11.7 | 0.218 | 0.2178 | 0.2 |
| 53 | 4.20 | 11.7 | 0.339 | 0.2017 | 0.5 |
| 54 | 4.26 | 11.7 | 0.243 | 0.2076 | 0.2 |
| 55 | 4.29 | 11.7 | 0.202 | 0.1929 | 0.2 |
| 56 | 4.33 | 11.7 | 0.192 | 0.1989 | 0.2 |
| 57 | 4.37 | 11.6 | 0.237 | 0.1976 | 0.2 |
| 58 | 4.41 | 11.6 | 0.192 | 0.2058 | 0.1 |
| 59 | 4.45 | 11.6 | 0.361 | 0.2070 | 0.5 |
| 60 | 4.49 | 11.6 | 0.168 | 0.1953 | 0.1 |
| 61 | 4.52 | 11.6 | 0.153 | 0.1898 | 0.1 |
| 62 | 4.55 | 11.6 | 0.216 | 0.1902 | 0.2 |
| 63 | 4.58 | 11.6 | 0.242 | 0.1971 | 0.2 |
| 64 | 4.62 | 11.6 | 0.248 | 0.2076 | 0.2 |
| 65 | 4.66 | 11.6 | 0.269 | 0.2083 | 0.3 |
| 66 | 4.70 | 11.6 | 0.300 | 0.2038 | 0.3 |
| 67 | 4.76 | 11.6 | 0.276 | 0.2094 | 0.3 |
| 68 | 4.80 | 11.5 | 0.312 | 0.2241 | 0.4 |
| 69 | 4.84 | 11.5 | 0.306 | 0.2164 | 0.4 |
| 70 | 4.88 | 11.5 | 0.357 | 0.2300 | 0.5 |
| 71 | 4.92 | 11.5 | 0.231 | 0.2234 | 0.2 |
| 72 | 4.96 | 11.5 | 0.254 | 0.2264 | 0.2 |
| 73 | 5.00 | 11.5 | 0.369 | 0.2270 | 0.5 |
| 74 | 5.03 | 11.5 | 0.393 | 0.2406 | 0.5 |
| 75 | 5.09 | 11.5 | 0.252 | 0.2413 | 0.2 |
| 76 | 5.14 | 11.5 | 0.193 | 0.2498 | 0.1 |
| 77 | 5.19 | 11.5 | 0.295 | 0.2462 | 0.4 |
| 78 | 5.26 | 11.4 | 0.313 | 0.2692 | 0.3 |
| 79 | 5.30 | 11.4 | 0.352 | 0.2613 | 0.4 |
| 80 | 5.34 | 11.4 | 0.333 | 0.2704 | 0.3 |
| 81 | 5.39 | 11.4 | 0.350 | 0.2620 | 0.4 |
| 82 | 5.44 | 11.4 | 0.347 | 0.2557 | 0.3 |
| 83 | 5.48 | 11.4 | 0.373 | 0.2574 | 0.4 |
| 84 | 5.52 | 11.4 | 0.398 | 0.2578 | 0.5 |
| 85 | 5.56 | 11.4 | 0.350 | 0.2657 | 0.4 |
| 86 | 5.59 | 11.3 | 0.464 | 0.2884 | 0.6 |
| 87 | 5.64 | 11.3 | 0.456 | 0.2914 | 0.6 |
| 88 | 5.67 | 11.3 | 0.446 | 0.3002 | 0.5 |
| 89 | 5.71 | 11.3 | 0.432 | 0.2983 | 0.5 |
| 90 | 5.75 | 11.3 | 0.502 | 0.3048 | 0.6 |
| 91 | 5.80 | 11.3 | 0.613 | 0.2946 | 0.9 |
| 92 | 5.84 | 11.3 | 0.643 | 0.3204 | 1.0 |
| 93 | 5.89 | 11.3 | 0.731 | 0.3240 | 1.2 |
| 94 | 5.93 | 11.3 | 0.561 | 0.3500 | 0.7 |
| 95 | 5.98 | 11.2 | 0.609 | 0.3594 | 0.8 |
| 96 | 6.03 | 11.2 | 0.626 | 0.3443 | 0.9 |
| 97 | 6.07 | 11.2 | 0.473 | 0.3829 | 0.4 |
| 98 | 6.13 | 11.2 | 0.437 | 0.3731 | 0.4 |
| 99 | 6.18 | 11.2 | 0.364 | 0.3620 | 0.3 |
| 100 | 6.23 | 11.2 | 0.475 | 0.3674 | 0.6 |
| 101 | 6.27 | 11.2 | 0.460 | 0.3694 | 0.4 |
| 102 | 6.34 | 11.1 | 0.338 | 0.3522 | 0.3 |
| 103 | 6.40 | 11.1 | 0.368 | 0.3118 | 0.3 |
| 104 | 6.46 | 11.1 | 0.244 | 0.3249 | 0.2 |
| 105 | 6.52 | 11.1 | 0.289 | 0.3083 | 0.2 |
| 106 | 6.58 | 11.1 | 0.319 | 0.3023 | 0.3 |
| 107 | 6.65 | 11.0 | 0.262 | 0.3185 | 0.2 |
| 108 | 6.73 | 11.0 | 0.327 | 0.3127 | 0.3 |
| 109 | 6.80 | 11.0 | 0.467 | 0.3689 | 0.5 |
| 110 | 6.84 | 11.0 | 0.537 | 0.3700 | 0.6 |
| 111 | 6.89 | 11.0 | 0.497 | 0.3429 | 0.5 |
| 112 | 6.93 | 11.0 | 0.440 | 0.3225 | 0.4 |
| 113 | 6.96 | 10.9 | 0.474 | 0.2922 | 0.6 |
| 114 | 7.00 | 10.9 | 0.499 | 0.3297 | 0.6 |
| 115 | 7.06 | 10.9 | 0.580 | 0.3217 | 0.8 |
| 116 | 7.11 | 10.9 | 0.512 | 0.3127 | 0.8 |
| 117 | 7.15 | 10.9 | 0.438 | 0.3187 | 0.6 |
| 118 | 7.19 | 10.9 | 0.425 | 0.3103 | 0.6 |
| 119 | 7.23 | 10.9 | 0.462 | 0.3191 | 0.6 |
| 120 | 7.27 | 10.8 | 0.409 | 0.3248 | 0.4 |
| 121 | 7.31 | 10.8 | 0.447 | 0.3218 | 0.5 |
| 122 | 7.36 | 10.8 | 0.405 | 0.3332 | 0.5 |
| 123 | 7.42 | 10.8 | 0.456 | 0.3360 | 0.5 |
| 124 | 7.46 | 10.8 | 0.388 | 0.3397 | 0.3 |
| 125 | 7.49 | 10.8 | 0.393 | 0.3421 | 0.3 |
| 126 | 7.52 | 10.8 | 0.361 | 0.3502 | 0.3 |
| 127 | 7.56 | 10.8 | 0.416 | 0.3536 | 0.3 |
| 128 | 7.59 | 10.7 | 0.355 | 0.3636 | 0.3 |
| 129 | 7.63 | 10.7 | 0.291 | 0.3660 | 0.2 |
| 130 | 7.67 | 10.7 | 0.200 | 0.3713 | 0.1 |
| 131 | 7.69 | 10.7 | 0.177 | 0.3301 | 0.1 |
| 132 | 7.71 | 10.7 | 0.177 | 0.3713 | 0.1 |
| 133 | 7.73 | 10.7 | 0.106 | 0.4022 | 0.0 |
| 134 | 7.75 | 10.7 | 0.135 | 0.3681 | 0.0 |
| 135 | 7.77 | 10.7 | 0.153 | 0.3886 | 0.0 |
| 136 | 7.80 | 10.7 | 0.102 | 0.3722 | 0.0 |
| 137 | 7.83 | 10.7 | 0.141 | 0.3838 | 0.0 |
| 138 | 7.85 | 10.7 | 0.123 | 0.4042 | 0.0 |
| 139 | 7.87 | 10.6 | 0.146 | 0.3937 | 0.0 |
| 140 | 7.89 | 10.6 | 0.156 | 0.3955 | 0.0 |
| 141 | 7.92 | 10.6 | 0.121 | 0.3926 | 0.0 |
| 142 | 7.94 | 10.6 | 0.148 | 0.3830 | 0.1 |
| 143 | 7.96 | 10.6 | 0.134 | 0.3917 | 0.0 |
| 144 | 7.99 | 10.6 | 0.169 | 0.3808 | 0.1 |
| 145 | 8.02 | 10.6 | 0.235 | 0.3749 | 0.1 |
| 146 | 8.06 | 10.6 | 0.277 | 0.3606 | 0.2 |
| 147 | 8.13 | 10.6 | 0.213 | 0.3669 | 0.1 |
| 148 | 8.18 | 10.5 | 0.229 | 0.4048 | 0.1 |
| 149 | 8.25 | 10.5 | 0.307 | 0.3701 | 0.2 |
| 150 | 8.28 | 10.5 | 0.238 | 0.3739 | 0.1 |
| 151 | 8.32 | 10.5 | 0.234 | 0.3667 | 0.1 |
| 152 | 8.36 | 10.5 | 0.315 | 0.3775 | 0.2 |
| 153 | 8.42 | 10.4 | 0.261 | 0.3826 | 0.1 |
| 154 | 8.48 | 10.4 | 0.322 | 0.3555 | 0.2 |
| 155 | 8.53 | 10.4 | 0.350 | 0.3568 | 0.2 |
| 156 | 8.61 | 10.4 | 0.374 | 0.3264 | 0.3 |
| 157 | 8.69 | 10.3 | 0.421 | 0.3187 | 0.4 |
| 158 | 8.78 | 10.3 | 0.458 | 0.3031 | 0.4 |
| 159 | 8.99 | 10.2 | 0.226 | 0.3232 | 0.1 |
| 160 | 9.06 | 10.2 | 0.214 | 0.3385 | 0.1 |
| 161 | 9.34 | 10.1 | 0.136 | 0.3352 | 0.0 |
| 162 | 9.40 | 10.1 | 0.310 | 0.3141 | 0.2 |

The heat capacity comes to 1.83 MJ/(m³ K), and the last column to 1.25 W/(m K). The mean mode moves at 0.46 km/s and has a width of 0.24 THz, against a mean spacing between branches of 9.53/162 = 0.059 THz. Weighted by the particle conductivity, the median speed is 2.06 km/s, the median lifetime 11 ps and the median mean free path 24 nm.

#### The conductivity

Conductivities are in W/(m K). x, y and z are the Cartesian axes in which the conventional cell's unit vectors are a = (1.000, 0.000, 0.000), b = (−0.319, 0.948, 0.000), c = (−0.289, −0.415, 0.862).

| T (K) | xx | yy | zz | yz | xz | xy | Mean as particles | Mean between branches | Mean in total | Width ÷ frequency, capped at 100%, mean by heat capacity |
| --- | --- | --- | --- | --- | --- | --- | --- | --- | --- | --- |
| 50 | 23.860 | 11.323 | 10.049 | 4.156 | 0.074 | −0.169 | 14.967 | 0.110 | 15.077 | 0.4% |
| 100 | 7.920 | 3.901 | 3.493 | 1.368 | 0.011 | −0.105 | 4.744 | 0.361 | 5.105 | 1.2% |
| 150 | 5.014 | 2.480 | 2.172 | 0.905 | 0.005 | −0.067 | 2.748 | 0.474 | 3.222 | 2.0% |
| 200 | 3.853 | 1.906 | 1.638 | 0.723 | 0.002 | −0.051 | 1.950 | 0.516 | 2.466 | 2.8% |
| 300 | 2.792 | 1.384 | 1.161 | 0.552 | −0.003 | −0.038 | 1.247 | 0.532 | 1.779 | 4.2% |
| 400 | 2.269 | 1.130 | 0.937 | 0.462 | −0.005 | −0.033 | 0.922 | 0.524 | 1.445 | 5.7% |
| 500 | 1.946 | 0.976 | 0.806 | 0.404 | −0.007 | −0.030 | 0.732 | 0.510 | 1.243 | 7.1% |
| 600 | 1.723 | 0.871 | 0.720 | 0.361 | −0.007 | −0.027 | 0.608 | 0.496 | 1.105 | 8.6% |
| 750 | 1.491 | 0.763 | 0.635 | 0.315 | −0.008 | −0.025 | 0.485 | 0.478 | 0.963 | 10.7% |
| 900 | 1.329 | 0.689 | 0.580 | 0.280 | −0.008 | −0.023 | 0.404 | 0.462 | 0.866 | 12.9% |

At 300 K the principal values are 0.710, 1.83 and 2.79, and the terms between branches give 30% of the mean. From 300 to 600 K the mean goes as T to the power −0.69, where particles with a classical heat capacity would give −1. The value at 50 K hangs on few modes, and is the least sure.

With the heat capacity C, the mean conductivity gives the diffusivity κ/C, which sets how fast a change of temperature spreads, and the effusivity √(κC), which sets how much heat a surface takes up.

| T (K) | κ (W/(m K)) | C (MJ/(m³ K)) | Diffusivity (mm²/s) | Effusivity (W √s/(m² K)) |
| --- | --- | --- | --- | --- |
| 100 | 5.10 | 1.17 | 4.35 | 2450 |
| 300 | 1.78 | 1.83 | 0.971 | 1810 |
| 600 | 1.10 | 1.93 | 0.572 | 1460 |

#### Which phonons carry it

| Frequency (THz) | Particle conductivity at 300 K (mW/(m K)) |
| --- | --- |
| 0.00 to 0.48 | 86.3 |
| 0.48 to 0.95 | 392.2 |
| 0.95 to 1.43 | 417.3 |
| 1.43 to 1.91 | 123.2 |
| 1.91 to 2.38 | 94.2 |
| 2.38 to 2.86 | 53.6 |
| 2.86 to 3.34 | 22.9 |
| 3.34 to 3.81 | 17.8 |
| 3.81 to 4.29 | 4.3 |
| 4.29 to 4.77 | 2.9 |
| 4.77 to 5.24 | 3.5 |
| 5.24 to 5.72 | 5.5 |
| 5.72 to 6.20 | 6.8 |
| 6.20 to 6.68 | 2.4 |
| 6.68 to 7.15 | 5.4 |
| 7.15 to 7.63 | 4.8 |
| 7.63 to 8.11 | 1.2 |
| 8.11 to 8.58 | 1.5 |
| 8.58 to 9.06 | 1.1 |
| 9.06 to 9.54 | 0.3 |

| Mean free path up to (nm) | Share of the particle conductivity |
| --- | --- |
| 0.24 | 0.8% |
| 0.48 | 2.6% |
| 0.96 | 4.5% |
| 1.9 | 7.2% |
| 3.9 | 13.5% |
| 7.7 | 23.6% |
| 15 | 37.4% |
| 31 | 55.2% |
| 62 | 73.5% |
| 124 | 98.2% |

Walls a distance L apart add a rate of about v/L to each mode. This is the mean conductivity with them, taking the terms between branches as unchanged, beside that of an isotopically pure crystal.

| T (K) | Large crystal | L = 10 nm | L = 30 nm | L = 100 nm | L = 1,000 nm | No isotopes |
| --- | --- | --- | --- | --- | --- | --- |
| 100 | 5.10 | 1.12 | 1.80 | 2.82 | 4.55 | 5.18 |
| 300 | 1.78 | 0.989 | 1.23 | 1.49 | 1.74 | 1.79 |
| 600 | 1.10 | 0.798 | 0.919 | 1.02 | 1.09 | 1.11 |

#### Convergence

At 300 K, as means over directions in W/(m K):

| Run | Wave vectors | Range of the constants (Å) | As particles | Between branches | Total |
| --- | --- | --- | --- | --- | --- |
| Main | 80 | 5.86 | 1.247 | 0.532 | 1.779 |
| Coarser mesh | 27 | 5.86 | 1.074 | 0.548 | 1.621 |
| Coarser mesh and shorter range | 27 | 4.80 | 0.936 | 0.545 | 1.481 |

The bar below also uses the test against r²SCAN+rVV10 that was made for the thermal expansion, in which the potential's harmonic forces were 1.05 times DFT's, and its anharmonic ones 1.04 times.

The runs' differences give an error bar on the mean at 300 K. Where the finer mesh gives more, what a mesh misses is taken to go as its spacing. The particle part goes as the harmonic constants to the power 3.5, over the square of the cubic ones, and the coherence roughly as the root of the harmonic ones. Scaling each set to match DFT's forces gives the last two rows.

| Source | Arithmetic | Change (W/(m K)) |
| --- | --- | --- |
| Mesh, carried on to an endless one | (1.779 − 1.621)/(∛(80/27) − 1) | 0.362 |
| Range of the constants | 1.481 − 1.621 | −0.140 |
| The potential against DFT, in the particle part | 1.247 × (1.04²/1.05^3.5 − 1) | −0.110 |
| The potential against DFT, in the coherence | 0.532 × (1/√1.05 − 1) | −0.013 |

The root of the sum of their squares is 0.404 W/(m K).

A finite mesh misses the longest sound waves, and relaxation times treat collisions that keep the crystal momentum as if they resisted the flow. Both tend to make the value too low, and leaving out four-phonon scattering and defects makes it too high.

### Ordering F2-932

The structure (54 atoms in the primitive cell) is at rest in the potential, and its harmonic constants come from a supercell of 1998 atoms.

#### How anharmonic it is

Six supercells were drawn at each temperature from the harmonic phonons' own distribution of displacements, with zero-point motion and without modes under 0.3 THz. The measure is the rms of the force that the harmonic constants miss, over the rms of the whole force. The test's supercell is smaller than the phonons', and has harmonic constants of its own. Perturbation theory is taken here to be rough where that passes 0.4.

| T (K) | All atoms | Cl | Ni | Cu | Zn | Mn |
| --- | --- | --- | --- | --- | --- | --- |
| 100 | 0.212 | 0.213 | 0.192 | 0.170 | 0.265 | 0.196 |
| 300 | 0.332 | 0.322 | 0.300 | 0.327 | 0.419 | 0.316 |
| 600 | 0.423 | 0.410 | 0.372 | 0.462 | 0.524 | 0.363 |

#### Third-order force constants

Each atom of the primitive cell was moved by ±0.03 Å along each axis, together with each atom within 5.86 Å of it, in a supercell of 162 atoms. That took 76,392 supercells. From the force F on a third atom, Φ = −[F(+,+) − F(+,−) − F(−,+) + F(−,−)]/(4h²), where h is the step. The constants were kept for the 39,354 ordered sets of three atoms, the first in the primitive cell, that all lie within that range of one another. They should not depend on the order of the three, and averaging over the orders changed them by 0.91%. They should also sum to zero over any one atom, since moving the whole crystal costs nothing. The cut-off breaks that rule slightly, and restoring it changed them by 0.91%.

#### Widths

A mode decays into two others, or merges with one, at a rate given by the golden rule, and its width is that rate over 2π. The sum runs over a mesh of 90 wave vectors, of which 46 are distinct, with tetrahedra for the conservation of energy. Natural isotopes add a width that doesn't depend on temperature. Widths here are full widths in THz, and a lifetime is τ = 1/(2π × width). These are the optical modes at Γ. The rule fails for a mode that is wider than its frequency, and overstates the isotopes' width in a flat branch. No separate long-range electric term is added to the phonons, so the splitting of longitudinal from transverse optical modes is missing at Γ and rough near it.

| Mode | THz | Width at 100 K | 300 K | 600 K | From isotopes | Lifetime at 300 K (ps) |
| --- | --- | --- | --- | --- | --- | --- |
| 4 | 0.89 | 0.0033 | 0.0148 | 0.0311 | 0.0000 | 10.7 |
| 5 | 0.99 | 0.0035 | 0.0160 | 0.0336 | 0.0000 | 9.93 |
| 6 | 1.40 | 0.0120 | 0.0493 | 0.1021 | 0.0001 | 3.22 |
| 7 | 1.47 | 0.0098 | 0.0425 | 0.0884 | 0.0001 | 3.74 |
| 8 | 1.64 | 0.0178 | 0.0756 | 0.1570 | 0.0007 | 2.09 |
| 9 | 1.69 | 0.0164 | 0.0700 | 0.1454 | 0.0008 | 2.25 |
| 10 | 1.74 | 0.0194 | 0.0826 | 0.1715 | 0.0008 | 1.91 |
| 11 | 1.78 | 0.0186 | 0.0828 | 0.1726 | 0.0012 | 1.90 |
| 12 | 1.84 | 0.0269 | 0.1166 | 0.2424 | 0.0015 | 1.35 |
| 13 | 1.86 | 0.0251 | 0.1053 | 0.2182 | 0.0014 | 1.49 |
| 14 | 1.93 | 0.0257 | 0.1128 | 0.2350 | 0.0032 | 1.37 |
| 15 | 2.08 | 0.0201 | 0.0868 | 0.1805 | 0.0010 | 1.81 |
| 16 | 2.13 | 0.0217 | 0.0953 | 0.1986 | 0.0006 | 1.66 |
| 17 | 2.26 | 0.0253 | 0.1050 | 0.2175 | 0.0024 | 1.48 |
| 18 | 2.32 | 0.0221 | 0.0906 | 0.1874 | 0.0012 | 1.73 |
| 19 | 2.39 | 0.0221 | 0.0930 | 0.1929 | 0.0005 | 1.70 |
| 20 | 2.44 | 0.0228 | 0.0918 | 0.1896 | 0.0006 | 1.72 |
| 21 | 2.47 | 0.0285 | 0.1165 | 0.2410 | 0.0006 | 1.36 |
| 22 | 2.49 | 0.0228 | 0.0929 | 0.1920 | 0.0004 | 1.71 |
| 23 | 2.52 | 0.0221 | 0.0915 | 0.1895 | 0.0012 | 1.72 |
| 24 | 2.55 | 0.0157 | 0.0648 | 0.1342 | 0.0005 | 2.44 |
| 25 | 2.60 | 0.0246 | 0.1000 | 0.2068 | 0.0006 | 1.58 |
| 26 | 2.62 | 0.0220 | 0.0916 | 0.1900 | 0.0008 | 1.72 |
| 27 | 2.66 | 0.0255 | 0.1039 | 0.2150 | 0.0010 | 1.52 |
| 28 | 2.67 | 0.0269 | 0.1101 | 0.2277 | 0.0012 | 1.43 |
| 29 | 2.73 | 0.0204 | 0.0816 | 0.1685 | 0.0006 | 1.93 |
| 30 | 2.77 | 0.0229 | 0.0972 | 0.2021 | 0.0008 | 1.62 |
| 31 | 2.92 | 0.0260 | 0.1092 | 0.2266 | 0.0019 | 1.43 |
| 32 | 2.97 | 0.0310 | 0.1277 | 0.2645 | 0.0034 | 1.21 |
| 33 | 3.06 | 0.0314 | 0.1261 | 0.2604 | 0.0042 | 1.22 |
| 34 | 3.19 | 0.0384 | 0.1499 | 0.3088 | 0.0031 | 1.04 |
| 35 | 3.22 | 0.0240 | 0.0939 | 0.1935 | 0.0004 | 1.69 |
| 36 | 3.32 | 0.0352 | 0.1373 | 0.2827 | 0.0012 | 1.15 |
| 37 | 3.40 | 0.0387 | 0.1533 | 0.3162 | 0.0009 | 1.03 |
| 38 | 3.42 | 0.0363 | 0.1387 | 0.2850 | 0.0016 | 1.13 |
| 39 | 3.49 | 0.0351 | 0.1367 | 0.2815 | 0.0092 | 1.09 |
| 40 | 3.55 | 0.0272 | 0.1062 | 0.2189 | 0.0017 | 1.48 |
| 41 | 3.58 | 0.0386 | 0.1535 | 0.3167 | 0.0029 | 1.02 |
| 42 | 3.64 | 0.0449 | 0.1739 | 0.3579 | 0.0015 | 0.907 |
| 43 | 3.67 | 0.0540 | 0.2097 | 0.4317 | 0.0028 | 0.749 |
| 44 | 3.74 | 0.0442 | 0.1712 | 0.3523 | 0.0015 | 0.922 |
| 45 | 3.84 | 0.0626 | 0.2384 | 0.4898 | 0.0007 | 0.666 |
| 46 | 3.87 | 0.0634 | 0.2410 | 0.4950 | 0.0046 | 0.648 |
| 47 | 3.91 | 0.0593 | 0.2200 | 0.4509 | 0.0046 | 0.708 |
| 48 | 3.96 | 0.0755 | 0.2878 | 0.5911 | 0.0074 | 0.539 |
| 49 | 3.99 | 0.0456 | 0.1710 | 0.3507 | 0.0076 | 0.891 |
| 50 | 4.01 | 0.0562 | 0.2083 | 0.4270 | 0.0009 | 0.760 |
| 51 | 4.05 | 0.0606 | 0.2248 | 0.4606 | 0.0042 | 0.695 |
| 52 | 4.12 | 0.0567 | 0.2068 | 0.4229 | 0.0030 | 0.759 |
| 53 | 4.15 | 0.0626 | 0.2243 | 0.4578 | 0.0070 | 0.688 |
| 54 | 4.18 | 0.0608 | 0.2137 | 0.4356 | 0.0068 | 0.722 |
| 55 | 4.23 | 0.0638 | 0.2251 | 0.4587 | 0.0037 | 0.696 |
| 56 | 4.27 | 0.0462 | 0.1681 | 0.3438 | 0.0041 | 0.924 |
| 57 | 4.29 | 0.0404 | 0.1468 | 0.3002 | 0.0049 | 1.05 |
| 58 | 4.34 | 0.0365 | 0.1332 | 0.2725 | 0.0031 | 1.17 |
| 59 | 4.40 | 0.0545 | 0.1894 | 0.3857 | 0.0064 | 0.813 |
| 60 | 4.43 | 0.0448 | 0.1621 | 0.3315 | 0.0054 | 0.950 |
| 61 | 4.44 | 0.0661 | 0.2272 | 0.4618 | 0.0081 | 0.676 |
| 62 | 4.49 | 0.0573 | 0.1968 | 0.4003 | 0.0041 | 0.792 |
| 63 | 4.52 | 0.0534 | 0.1782 | 0.3613 | 0.0032 | 0.877 |
| 64 | 4.55 | 0.0712 | 0.2350 | 0.4759 | 0.0044 | 0.665 |
| 65 | 4.56 | 0.0563 | 0.1981 | 0.4038 | 0.0034 | 0.790 |
| 66 | 4.60 | 0.0744 | 0.2492 | 0.5055 | 0.0050 | 0.626 |
| 67 | 4.68 | 0.0623 | 0.2226 | 0.4546 | 0.0033 | 0.704 |
| 68 | 4.72 | 0.0737 | 0.2558 | 0.5204 | 0.0058 | 0.608 |
| 69 | 4.78 | 0.0533 | 0.1871 | 0.3813 | 0.0038 | 0.834 |
| 70 | 4.84 | 0.0761 | 0.2541 | 0.5152 | 0.0080 | 0.607 |
| 71 | 4.92 | 0.0681 | 0.2297 | 0.4660 | 0.0036 | 0.682 |
| 72 | 4.96 | 0.0646 | 0.2164 | 0.4389 | 0.0050 | 0.719 |
| 73 | 4.98 | 0.0796 | 0.2603 | 0.5265 | 0.0046 | 0.601 |
| 74 | 4.99 | 0.0664 | 0.2298 | 0.4678 | 0.0050 | 0.678 |
| 75 | 5.10 | 0.0628 | 0.2102 | 0.4264 | 0.0025 | 0.748 |
| 76 | 5.18 | 0.0612 | 0.2060 | 0.4180 | 0.0111 | 0.733 |
| 77 | 5.21 | 0.0738 | 0.2358 | 0.4757 | 0.0068 | 0.656 |
| 78 | 5.22 | 0.0717 | 0.2363 | 0.4783 | 0.0068 | 0.655 |
| 79 | 5.28 | 0.0688 | 0.2283 | 0.4626 | 0.0068 | 0.677 |
| 80 | 5.31 | 0.0670 | 0.2213 | 0.4481 | 0.0046 | 0.705 |
| 81 | 5.34 | 0.0654 | 0.2111 | 0.4264 | 0.0130 | 0.710 |
| 82 | 5.40 | 0.0842 | 0.2672 | 0.5388 | 0.0037 | 0.588 |
| 83 | 5.45 | 0.0745 | 0.2459 | 0.4978 | 0.0064 | 0.631 |
| 84 | 5.52 | 0.0823 | 0.2690 | 0.5441 | 0.0060 | 0.579 |
| 85 | 5.56 | 0.0761 | 0.2458 | 0.4965 | 0.0067 | 0.630 |
| 86 | 5.59 | 0.1114 | 0.3468 | 0.6978 | 0.0060 | 0.451 |
| 87 | 5.63 | 0.0897 | 0.2842 | 0.5729 | 0.0072 | 0.546 |
| 88 | 5.66 | 0.1038 | 0.3275 | 0.6598 | 0.0056 | 0.478 |
| 89 | 5.68 | 0.1206 | 0.3765 | 0.7576 | 0.0087 | 0.413 |
| 90 | 5.74 | 0.1007 | 0.3181 | 0.6410 | 0.0076 | 0.489 |
| 91 | 5.76 | 0.0874 | 0.2754 | 0.5549 | 0.0077 | 0.562 |
| 92 | 5.79 | 0.1203 | 0.3742 | 0.7528 | 0.0074 | 0.417 |
| 93 | 5.89 | 0.1142 | 0.3485 | 0.6996 | 0.0084 | 0.446 |
| 94 | 5.90 | 0.1501 | 0.4517 | 0.9052 | 0.0087 | 0.346 |
| 95 | 5.97 | 0.0899 | 0.2794 | 0.5622 | 0.0075 | 0.555 |
| 96 | 6.05 | 0.1197 | 0.3462 | 0.6909 | 0.0078 | 0.450 |
| 97 | 6.07 | 0.0950 | 0.2817 | 0.5636 | 0.0083 | 0.549 |
| 98 | 6.16 | 0.1245 | 0.3626 | 0.7242 | 0.0039 | 0.434 |
| 99 | 6.17 | 0.1073 | 0.3164 | 0.6328 | 0.0071 | 0.492 |
| 100 | 6.22 | 0.0843 | 0.2464 | 0.4922 | 0.0084 | 0.625 |
| 101 | 6.25 | 0.0997 | 0.2886 | 0.5760 | 0.0073 | 0.538 |
| 102 | 6.28 | 0.0966 | 0.2800 | 0.5589 | 0.0029 | 0.563 |
| 103 | 6.32 | 0.1074 | 0.3063 | 0.6102 | 0.0065 | 0.509 |
| 104 | 6.43 | 0.1228 | 0.3520 | 0.7018 | 0.0052 | 0.446 |
| 105 | 6.48 | 0.1020 | 0.2891 | 0.5755 | 0.0067 | 0.538 |
| 106 | 6.55 | 0.1226 | 0.3449 | 0.6858 | 0.0092 | 0.449 |
| 107 | 6.56 | 0.1023 | 0.2918 | 0.5814 | 0.0045 | 0.537 |
| 108 | 6.62 | 0.1298 | 0.3618 | 0.7188 | 0.0056 | 0.433 |
| 109 | 6.67 | 0.0905 | 0.2547 | 0.5066 | 0.0052 | 0.612 |
| 110 | 6.70 | 0.0895 | 0.2558 | 0.5097 | 0.0073 | 0.605 |
| 111 | 6.80 | 0.1012 | 0.2813 | 0.5587 | 0.0036 | 0.559 |
| 112 | 6.81 | 0.0947 | 0.2641 | 0.5247 | 0.0057 | 0.590 |
| 113 | 6.96 | 0.1065 | 0.2935 | 0.5823 | 0.0066 | 0.530 |
| 114 | 7.02 | 0.1122 | 0.3022 | 0.5979 | 0.0087 | 0.512 |
| 115 | 7.13 | 0.1539 | 0.4071 | 0.8035 | 0.0116 | 0.380 |
| 116 | 7.14 | 0.1332 | 0.3522 | 0.6953 | 0.0090 | 0.441 |
| 117 | 7.22 | 0.1319 | 0.3458 | 0.6819 | 0.0021 | 0.457 |
| 118 | 7.27 | 0.0957 | 0.2515 | 0.4960 | 0.0128 | 0.602 |
| 119 | 7.30 | 0.1260 | 0.3276 | 0.6453 | 0.0188 | 0.459 |
| 120 | 7.31 | 0.0723 | 0.1885 | 0.3715 | 0.0548 | 0.654 |
| 121 | 7.37 | 0.1096 | 0.2843 | 0.5598 | 0.0228 | 0.518 |
| 122 | 7.39 | 0.1080 | 0.2805 | 0.5523 | 0.0260 | 0.519 |
| 123 | 7.45 | 0.0970 | 0.2499 | 0.4917 | 0.0195 | 0.591 |
| 124 | 7.49 | 0.1035 | 0.2677 | 0.5270 | 0.0140 | 0.565 |
| 125 | 7.51 | 0.0776 | 0.2005 | 0.3946 | 0.0191 | 0.725 |
| 126 | 7.53 | 0.1283 | 0.3279 | 0.6444 | 0.0384 | 0.435 |
| 127 | 7.56 | 0.1030 | 0.2628 | 0.5164 | 0.0329 | 0.538 |
| 128 | 7.57 | 0.1384 | 0.3544 | 0.6966 | 0.0301 | 0.414 |
| 129 | 7.62 | 0.1376 | 0.3499 | 0.6873 | 0.0400 | 0.408 |
| 130 | 7.66 | 0.1079 | 0.2731 | 0.5361 | 0.0209 | 0.541 |
| 131 | 7.66 | 0.1262 | 0.3218 | 0.6323 | 0.0512 | 0.427 |
| 132 | 7.67 | 0.1445 | 0.3661 | 0.7186 | 0.0431 | 0.389 |
| 133 | 7.72 | 0.1510 | 0.3801 | 0.7456 | 0.0318 | 0.386 |
| 134 | 7.76 | 0.1209 | 0.3066 | 0.6020 | 0.0281 | 0.475 |
| 135 | 7.76 | 0.1474 | 0.3696 | 0.7246 | 0.0644 | 0.367 |
| 136 | 7.79 | 0.1192 | 0.3006 | 0.5898 | 0.0244 | 0.490 |
| 137 | 7.81 | 0.1514 | 0.3809 | 0.7471 | 0.0529 | 0.367 |
| 138 | 7.82 | 0.1465 | 0.3681 | 0.7219 | 0.0756 | 0.359 |
| 139 | 7.84 | 0.1366 | 0.3448 | 0.6766 | 0.0242 | 0.431 |
| 140 | 7.85 | 0.1255 | 0.3151 | 0.6179 | 0.0202 | 0.475 |
| 141 | 7.90 | 0.1576 | 0.3952 | 0.7747 | 0.0473 | 0.360 |
| 142 | 7.92 | 0.1362 | 0.3387 | 0.6634 | 0.0354 | 0.425 |
| 143 | 7.95 | 0.1506 | 0.3758 | 0.7364 | 0.0289 | 0.393 |
| 144 | 7.99 | 0.1289 | 0.3210 | 0.6287 | 0.0630 | 0.414 |
| 145 | 8.06 | 0.1320 | 0.3297 | 0.6459 | 0.0243 | 0.450 |
| 146 | 8.07 | 0.1317 | 0.3276 | 0.6416 | 0.0142 | 0.466 |
| 147 | 8.10 | 0.1644 | 0.4088 | 0.8006 | 0.0152 | 0.375 |
| 148 | 8.18 | 0.1606 | 0.3989 | 0.7809 | 0.0127 | 0.387 |
| 149 | 8.20 | 0.1534 | 0.3823 | 0.7488 | 0.0113 | 0.404 |
| 150 | 8.31 | 0.1488 | 0.3676 | 0.7193 | 0.0125 | 0.419 |
| 151 | 8.37 | 0.1427 | 0.3516 | 0.6875 | 0.0128 | 0.437 |
| 152 | 8.40 | 0.1318 | 0.3243 | 0.6342 | 0.0132 | 0.472 |
| 153 | 8.51 | 0.1498 | 0.3669 | 0.7169 | 0.0241 | 0.407 |
| 154 | 8.59 | 0.1443 | 0.3515 | 0.6864 | 0.0044 | 0.447 |
| 155 | 8.64 | 0.1057 | 0.2579 | 0.5037 | 0.0468 | 0.522 |
| 156 | 8.68 | 0.1284 | 0.3110 | 0.6069 | 0.0342 | 0.461 |
| 157 | 8.75 | 0.1230 | 0.3010 | 0.5881 | 0.0208 | 0.495 |
| 158 | 8.76 | 0.1473 | 0.3597 | 0.7026 | 0.0087 | 0.432 |
| 159 | 8.98 | 0.0958 | 0.2294 | 0.4468 | 0.0736 | 0.525 |
| 160 | 9.06 | 0.0823 | 0.1971 | 0.3840 | 0.1677 | 0.436 |
| 161 | 9.12 | 0.0917 | 0.2186 | 0.4256 | 0.1479 | 0.434 |
| 162 | 9.30 | 0.0744 | 0.1764 | 0.3431 | 0.1802 | 0.446 |

Over the whole mesh at 300 K, with the branches numbered by frequency and the means weighted by heat capacity:

| Branch | Mean THz | Heat capacity (kJ/(m³ K)) | Mean speed (km/s) | Mean width (THz) | Particle conductivity (mW/(m K)) |
| --- | --- | --- | --- | --- | --- |
| 1 | 0.79 | 12.0 | 1.794 | 0.0118 | 280.3 |
| 2 | 0.97 | 12.0 | 1.883 | 0.0156 | 297.9 |
| 3 | 1.13 | 12.0 | 1.679 | 0.0188 | 199.8 |
| 4 | 1.24 | 12.1 | 1.686 | 0.0220 | 152.8 |
| 5 | 1.37 | 12.1 | 1.280 | 0.0257 | 74.4 |
| 6 | 1.45 | 12.1 | 0.988 | 0.0335 | 25.8 |
| 7 | 1.55 | 12.1 | 1.062 | 0.0425 | 29.7 |
| 8 | 1.61 | 12.1 | 1.001 | 0.0528 | 26.5 |
| 9 | 1.69 | 12.1 | 1.037 | 0.0688 | 28.9 |
| 10 | 1.75 | 12.1 | 0.858 | 0.0752 | 11.4 |
| 11 | 1.82 | 12.1 | 1.045 | 0.0782 | 22.8 |
| 12 | 1.88 | 12.1 | 0.612 | 0.0978 | 8.2 |
| 13 | 1.92 | 12.1 | 0.447 | 0.1198 | 2.8 |
| 14 | 1.97 | 12.1 | 0.575 | 0.1114 | 5.8 |
| 15 | 2.03 | 12.0 | 0.431 | 0.1060 | 2.3 |
| 16 | 2.09 | 12.0 | 0.643 | 0.1027 | 6.8 |
| 17 | 2.14 | 12.0 | 0.847 | 0.0931 | 12.1 |
| 18 | 2.21 | 12.0 | 0.688 | 0.0893 | 6.1 |
| 19 | 2.26 | 12.0 | 0.768 | 0.0881 | 9.7 |
| 20 | 2.31 | 12.0 | 0.913 | 0.0877 | 10.7 |
| 21 | 2.38 | 12.0 | 1.025 | 0.0921 | 14.8 |
| 22 | 2.46 | 12.0 | 0.863 | 0.0941 | 9.7 |
| 23 | 2.53 | 12.0 | 0.714 | 0.1020 | 6.8 |
| 24 | 2.60 | 12.0 | 0.798 | 0.1021 | 6.4 |
| 25 | 2.66 | 12.0 | 0.691 | 0.1108 | 3.7 |
| 26 | 2.71 | 12.0 | 0.672 | 0.1068 | 3.8 |
| 27 | 2.76 | 12.0 | 0.553 | 0.1214 | 2.5 |
| 28 | 2.82 | 11.9 | 0.774 | 0.1108 | 6.2 |
| 29 | 2.87 | 11.9 | 0.555 | 0.1099 | 2.8 |
| 30 | 2.93 | 11.9 | 0.578 | 0.1078 | 3.7 |
| 31 | 2.98 | 11.9 | 0.376 | 0.1116 | 1.3 |
| 32 | 3.02 | 11.9 | 0.469 | 0.1106 | 2.5 |
| 33 | 3.07 | 11.9 | 0.467 | 0.1158 | 2.1 |
| 34 | 3.13 | 11.9 | 0.600 | 0.1166 | 3.3 |
| 35 | 3.18 | 11.9 | 0.439 | 0.1142 | 1.5 |
| 36 | 3.26 | 11.9 | 0.797 | 0.1241 | 5.8 |
| 37 | 3.33 | 11.9 | 0.620 | 0.1363 | 2.8 |
| 38 | 3.41 | 11.9 | 0.448 | 0.1322 | 1.2 |
| 39 | 3.47 | 11.8 | 0.322 | 0.1461 | 0.7 |
| 40 | 3.52 | 11.8 | 0.355 | 0.1496 | 0.8 |
| 41 | 3.58 | 11.8 | 0.331 | 0.1663 | 0.7 |
| 42 | 3.64 | 11.8 | 0.516 | 0.1592 | 1.5 |
| 43 | 3.70 | 11.8 | 0.408 | 0.1585 | 0.9 |
| 44 | 3.76 | 11.8 | 0.304 | 0.1788 | 0.4 |
| 45 | 3.81 | 11.8 | 0.298 | 0.1964 | 0.4 |
| 46 | 3.87 | 11.8 | 0.237 | 0.2129 | 0.2 |
| 47 | 3.91 | 11.8 | 0.290 | 0.2102 | 0.4 |
| 48 | 3.96 | 11.8 | 0.223 | 0.2021 | 0.3 |
| 49 | 4.00 | 11.7 | 0.208 | 0.2091 | 0.2 |
| 50 | 4.04 | 11.7 | 0.211 | 0.2211 | 0.2 |
| 51 | 4.07 | 11.7 | 0.183 | 0.2240 | 0.1 |
| 52 | 4.12 | 11.7 | 0.288 | 0.2037 | 0.4 |
| 53 | 4.17 | 11.7 | 0.254 | 0.2105 | 0.2 |
| 54 | 4.22 | 11.7 | 0.302 | 0.2100 | 0.3 |
| 55 | 4.26 | 11.7 | 0.264 | 0.2098 | 0.3 |
| 56 | 4.29 | 11.7 | 0.279 | 0.2159 | 0.3 |
| 57 | 4.32 | 11.7 | 0.289 | 0.2071 | 0.3 |
| 58 | 4.38 | 11.7 | 0.212 | 0.1991 | 0.2 |
| 59 | 4.42 | 11.7 | 0.201 | 0.2139 | 0.2 |
| 60 | 4.45 | 11.7 | 0.204 | 0.2177 | 0.2 |
| 61 | 4.48 | 11.6 | 0.200 | 0.2134 | 0.1 |
| 62 | 4.52 | 11.6 | 0.184 | 0.2114 | 0.1 |
| 63 | 4.57 | 11.6 | 0.294 | 0.2116 | 0.3 |
| 64 | 4.60 | 11.6 | 0.224 | 0.2045 | 0.2 |
| 65 | 4.65 | 11.6 | 0.255 | 0.2231 | 0.2 |
| 66 | 4.70 | 11.6 | 0.282 | 0.2420 | 0.3 |
| 67 | 4.74 | 11.6 | 0.222 | 0.2436 | 0.2 |
| 68 | 4.77 | 11.6 | 0.243 | 0.2194 | 0.2 |
| 69 | 4.82 | 11.6 | 0.214 | 0.2108 | 0.2 |
| 70 | 4.87 | 11.6 | 0.253 | 0.2139 | 0.3 |
| 71 | 4.91 | 11.5 | 0.285 | 0.2395 | 0.3 |
| 72 | 4.96 | 11.5 | 0.222 | 0.2363 | 0.2 |
| 73 | 4.99 | 11.5 | 0.194 | 0.2383 | 0.1 |
| 74 | 5.03 | 11.5 | 0.268 | 0.2337 | 0.2 |
| 75 | 5.08 | 11.5 | 0.312 | 0.2296 | 0.3 |
| 76 | 5.13 | 11.5 | 0.379 | 0.2305 | 0.6 |
| 77 | 5.18 | 11.5 | 0.269 | 0.2300 | 0.3 |
| 78 | 5.22 | 11.5 | 0.307 | 0.2328 | 0.3 |
| 79 | 5.26 | 11.5 | 0.300 | 0.2247 | 0.3 |
| 80 | 5.29 | 11.5 | 0.277 | 0.2380 | 0.2 |
| 81 | 5.34 | 11.4 | 0.241 | 0.2461 | 0.2 |
| 82 | 5.40 | 11.4 | 0.357 | 0.2619 | 0.3 |
| 83 | 5.44 | 11.4 | 0.345 | 0.2595 | 0.3 |
| 84 | 5.48 | 11.4 | 0.389 | 0.2584 | 0.4 |
| 85 | 5.53 | 11.4 | 0.383 | 0.2839 | 0.4 |
| 86 | 5.57 | 11.4 | 0.417 | 0.2863 | 0.5 |
| 87 | 5.62 | 11.4 | 0.420 | 0.3017 | 0.5 |
| 88 | 5.66 | 11.4 | 0.449 | 0.3082 | 0.5 |
| 89 | 5.70 | 11.3 | 0.409 | 0.3125 | 0.4 |
| 90 | 5.74 | 11.3 | 0.420 | 0.3177 | 0.4 |
| 91 | 5.78 | 11.3 | 0.408 | 0.3166 | 0.4 |
| 92 | 5.83 | 11.3 | 0.501 | 0.3395 | 0.6 |
| 93 | 5.88 | 11.3 | 0.407 | 0.3467 | 0.4 |
| 94 | 5.92 | 11.3 | 0.320 | 0.3634 | 0.2 |
| 95 | 5.97 | 11.3 | 0.381 | 0.3795 | 0.4 |
| 96 | 6.02 | 11.3 | 0.315 | 0.3719 | 0.2 |
| 97 | 6.07 | 11.2 | 0.298 | 0.3464 | 0.2 |
| 98 | 6.13 | 11.2 | 0.352 | 0.3700 | 0.3 |
| 99 | 6.18 | 11.2 | 0.331 | 0.3722 | 0.2 |
| 100 | 6.23 | 11.2 | 0.326 | 0.3571 | 0.2 |
| 101 | 6.29 | 11.2 | 0.307 | 0.3325 | 0.2 |
| 102 | 6.34 | 11.2 | 0.347 | 0.3397 | 0.3 |
| 103 | 6.40 | 11.1 | 0.418 | 0.3443 | 0.4 |
| 104 | 6.44 | 11.1 | 0.394 | 0.3374 | 0.4 |
| 105 | 6.51 | 11.1 | 0.426 | 0.3287 | 0.4 |
| 106 | 6.57 | 11.1 | 0.427 | 0.3167 | 0.4 |
| 107 | 6.64 | 11.1 | 0.387 | 0.3377 | 0.3 |
| 108 | 6.71 | 11.1 | 0.490 | 0.3707 | 0.4 |
| 109 | 6.76 | 11.0 | 0.482 | 0.3671 | 0.5 |
| 110 | 6.83 | 11.0 | 0.541 | 0.3426 | 0.6 |
| 111 | 6.90 | 11.0 | 0.473 | 0.3427 | 0.5 |
| 112 | 6.96 | 11.0 | 0.529 | 0.3392 | 0.7 |
| 113 | 7.02 | 11.0 | 0.378 | 0.3509 | 0.3 |
| 114 | 7.07 | 10.9 | 0.322 | 0.3616 | 0.2 |
| 115 | 7.11 | 10.9 | 0.331 | 0.3743 | 0.3 |
| 116 | 7.16 | 10.9 | 0.236 | 0.3622 | 0.1 |
| 117 | 7.20 | 10.9 | 0.214 | 0.3289 | 0.1 |
| 118 | 7.25 | 10.9 | 0.214 | 0.2927 | 0.1 |
| 119 | 7.29 | 10.9 | 0.196 | 0.2974 | 0.1 |
| 120 | 7.32 | 10.9 | 0.180 | 0.2832 | 0.1 |
| 121 | 7.35 | 10.8 | 0.177 | 0.3006 | 0.1 |
| 122 | 7.38 | 10.8 | 0.183 | 0.2906 | 0.1 |
| 123 | 7.41 | 10.8 | 0.150 | 0.2879 | 0.1 |
| 124 | 7.44 | 10.8 | 0.182 | 0.2946 | 0.1 |
| 125 | 7.48 | 10.8 | 0.168 | 0.2854 | 0.1 |
| 126 | 7.52 | 10.8 | 0.138 | 0.3123 | 0.0 |
| 127 | 7.55 | 10.8 | 0.127 | 0.3092 | 0.0 |
| 128 | 7.58 | 10.8 | 0.119 | 0.3166 | 0.0 |
| 129 | 7.60 | 10.8 | 0.133 | 0.3297 | 0.0 |
| 130 | 7.63 | 10.7 | 0.125 | 0.3541 | 0.0 |
| 131 | 7.66 | 10.7 | 0.137 | 0.3508 | 0.0 |
| 132 | 7.68 | 10.7 | 0.124 | 0.3675 | 0.0 |
| 133 | 7.70 | 10.7 | 0.122 | 0.3785 | 0.0 |
| 134 | 7.72 | 10.7 | 0.131 | 0.3665 | 0.0 |
| 135 | 7.75 | 10.7 | 0.111 | 0.3866 | 0.0 |
| 136 | 7.77 | 10.7 | 0.109 | 0.3794 | 0.0 |
| 137 | 7.79 | 10.7 | 0.136 | 0.4121 | 0.0 |
| 138 | 7.81 | 10.7 | 0.122 | 0.4142 | 0.0 |
| 139 | 7.83 | 10.7 | 0.128 | 0.4017 | 0.0 |
| 140 | 7.86 | 10.7 | 0.136 | 0.3990 | 0.0 |
| 141 | 7.89 | 10.7 | 0.137 | 0.3950 | 0.0 |
| 142 | 7.92 | 10.7 | 0.149 | 0.3800 | 0.0 |
| 143 | 7.95 | 10.6 | 0.141 | 0.4022 | 0.0 |
| 144 | 7.98 | 10.6 | 0.139 | 0.4089 | 0.0 |
| 145 | 8.01 | 10.6 | 0.165 | 0.3878 | 0.1 |
| 146 | 8.05 | 10.6 | 0.188 | 0.3991 | 0.1 |
| 147 | 8.11 | 10.6 | 0.198 | 0.4004 | 0.1 |
| 148 | 8.15 | 10.6 | 0.176 | 0.4203 | 0.1 |
| 149 | 8.21 | 10.5 | 0.247 | 0.3834 | 0.1 |
| 150 | 8.26 | 10.5 | 0.256 | 0.3866 | 0.1 |
| 151 | 8.33 | 10.5 | 0.274 | 0.3744 | 0.1 |
| 152 | 8.41 | 10.5 | 0.239 | 0.3696 | 0.1 |
| 153 | 8.46 | 10.5 | 0.227 | 0.3662 | 0.1 |
| 154 | 8.51 | 10.4 | 0.206 | 0.3542 | 0.1 |
| 155 | 8.58 | 10.4 | 0.258 | 0.3414 | 0.1 |
| 156 | 8.65 | 10.4 | 0.181 | 0.3632 | 0.1 |
| 157 | 8.73 | 10.4 | 0.219 | 0.3364 | 0.1 |
| 158 | 8.79 | 10.3 | 0.170 | 0.3183 | 0.1 |
| 159 | 8.97 | 10.3 | 0.143 | 0.2977 | 0.0 |
| 160 | 9.05 | 10.2 | 0.129 | 0.3553 | 0.0 |
| 161 | 9.13 | 10.2 | 0.115 | 0.3419 | 0.0 |
| 162 | 9.32 | 10.1 | 0.199 | 0.3214 | 0.1 |

The heat capacity comes to 1.84 MJ/(m³ K), and the last column to 1.33 W/(m K). The mean mode moves at 0.41 km/s and has a width of 0.24 THz, against a mean spacing between branches of 9.40/162 = 0.058 THz. Weighted by the particle conductivity, the median speed is 2.10 km/s, the median lifetime 13 ps and the median mean free path 32 nm.

#### The conductivity

Conductivities are in W/(m K). x, y and z are the Cartesian axes in which the conventional cell's unit vectors are a = (1.000, 0.005, −0.007), b = (−0.171, 0.985, −0.002), c = (−0.131, −0.188, 0.973).

| T (K) | xx | yy | zz | yz | xz | xy | Mean as particles | Mean between branches | Mean in total | Width ÷ frequency, capped at 100%, mean by heat capacity |
| --- | --- | --- | --- | --- | --- | --- | --- | --- | --- | --- |
| 50 | 13.393 | 15.584 | 19.018 | 0.022 | 4.894 | 4.349 | 15.893 | 0.106 | 15.999 | 0.4% |
| 100 | 4.568 | 5.235 | 6.486 | 0.037 | 1.619 | 1.347 | 5.064 | 0.365 | 5.430 | 1.3% |
| 150 | 2.822 | 3.288 | 4.146 | 0.023 | 1.063 | 0.881 | 2.931 | 0.487 | 3.419 | 2.1% |
| 200 | 2.119 | 2.508 | 3.209 | 0.018 | 0.846 | 0.702 | 2.077 | 0.535 | 2.612 | 2.9% |
| 300 | 1.490 | 1.804 | 2.354 | 0.013 | 0.644 | 0.533 | 1.326 | 0.557 | 1.883 | 4.4% |
| 400 | 1.190 | 1.463 | 1.931 | 0.011 | 0.540 | 0.444 | 0.979 | 0.549 | 1.528 | 5.8% |
| 500 | 1.011 | 1.257 | 1.667 | 0.010 | 0.472 | 0.384 | 0.778 | 0.534 | 1.312 | 7.3% |
| 600 | 0.892 | 1.116 | 1.485 | 0.010 | 0.423 | 0.341 | 0.646 | 0.519 | 1.164 | 8.8% |
| 750 | 0.771 | 0.973 | 1.292 | 0.010 | 0.369 | 0.292 | 0.515 | 0.497 | 1.012 | 11.0% |
| 900 | 0.690 | 0.874 | 1.157 | 0.011 | 0.330 | 0.256 | 0.428 | 0.479 | 0.907 | 13.2% |

At 300 K the principal values are 0.898, 1.97 and 2.78, and the terms between branches give 30% of the mean. From 300 to 600 K the mean goes as T to the power −0.69, where particles with a classical heat capacity would give −1. The value at 50 K hangs on few modes, and is the least sure.

With the heat capacity C, the mean conductivity gives the diffusivity κ/C, which sets how fast a change of temperature spreads, and the effusivity √(κC), which sets how much heat a surface takes up.

| T (K) | κ (W/(m K)) | C (MJ/(m³ K)) | Diffusivity (mm²/s) | Effusivity (W √s/(m² K)) |
| --- | --- | --- | --- | --- |
| 100 | 5.43 | 1.18 | 4.61 | 2530 |
| 300 | 1.88 | 1.84 | 1.02 | 1860 |
| 600 | 1.16 | 1.93 | 0.602 | 1500 |

#### Which phonons carry it

| Frequency (THz) | Particle conductivity at 300 K (mW/(m K)) |
| --- | --- |
| 0.00 to 0.47 | 100.0 |
| 0.47 to 0.94 | 508.0 |
| 0.94 to 1.41 | 387.4 |
| 1.41 to 1.88 | 160.0 |
| 1.88 to 2.35 | 60.8 |
| 2.35 to 2.82 | 50.2 |
| 2.82 to 3.29 | 23.9 |
| 3.29 to 3.76 | 10.2 |
| 3.76 to 4.23 | 3.0 |
| 4.23 to 4.70 | 2.5 |
| 4.70 to 5.17 | 2.7 |
| 5.17 to 5.64 | 3.8 |
| 5.64 to 6.10 | 3.6 |
| 6.10 to 6.57 | 2.5 |
| 6.57 to 7.04 | 3.5 |
| 7.04 to 7.51 | 1.5 |
| 7.51 to 7.98 | 0.6 |
| 7.98 to 8.45 | 0.8 |
| 8.45 to 8.92 | 0.5 |
| 8.92 to 9.39 | 0.2 |

| Mean free path up to (nm) | Share of the particle conductivity |
| --- | --- |
| 0.24 | 0.8% |
| 0.48 | 2.0% |
| 0.96 | 3.3% |
| 1.9 | 5.9% |
| 3.9 | 11.0% |
| 7.7 | 18.2% |
| 15 | 30.7% |
| 31 | 48.4% |
| 62 | 67.8% |
| 124 | 94.5% |

Walls a distance L apart add a rate of about v/L to each mode. This is the mean conductivity with them, taking the terms between branches as unchanged, beside that of an isotopically pure crystal.

| T (K) | Large crystal | L = 10 nm | L = 30 nm | L = 100 nm | L = 1,000 nm | No isotopes |
| --- | --- | --- | --- | --- | --- | --- |
| 100 | 5.43 | 1.08 | 1.75 | 2.81 | 4.75 | 5.50 |
| 300 | 1.88 | 0.990 | 1.25 | 1.54 | 1.83 | 1.89 |
| 600 | 1.16 | 0.811 | 0.943 | 1.06 | 1.15 | 1.17 |

#### Convergence

At 300 K, as means over directions in W/(m K):

| Run | Wave vectors | Range of the constants (Å) | As particles | Between branches | Total |
| --- | --- | --- | --- | --- | --- |
| Main | 90 | 5.86 | 1.326 | 0.557 | 1.883 |
| Coarser mesh | 30 | 5.86 | 1.133 | 0.566 | 1.699 |
| Coarser mesh and shorter range | 30 | 4.81 | 0.962 | 0.564 | 1.527 |

The bar below also uses the test against r²SCAN+rVV10 that was made for the thermal expansion, in which the potential's harmonic forces were 1.00 times DFT's, and its anharmonic ones 1.03 times.

The runs' differences give an error bar on the mean at 300 K. Where the finer mesh gives more, what a mesh misses is taken to go as its spacing. The particle part goes as the harmonic constants to the power 3.5, over the square of the cubic ones, and the coherence roughly as the root of the harmonic ones. Scaling each set to match DFT's forces gives the last two rows.

| Source | Arithmetic | Change (W/(m K)) |
| --- | --- | --- |
| Mesh, carried on to an endless one | (1.883 − 1.699)/(∛(90/30) − 1) | 0.416 |
| Range of the constants | 1.527 − 1.699 | −0.172 |
| The potential against DFT, in the particle part | 1.326 × (1.03²/1.00^3.5 − 1) | 0.081 |
| The potential against DFT, in the coherence | 0.557 × (1/√1.00 − 1) | 0.000 |

The root of the sum of their squares is 0.457 W/(m K).

A finite mesh misses the longest sound waves, and relaxation times treat collisions that keep the crystal momentum as if they resisted the flow. Both tend to make the value too low, and leaving out four-phonon scattering and defects makes it too high.

### The polymorph's values

| T (K) | Mean over directions (W/(m K)) | Share from coherence between branches | Spread among orderings |
| --- | --- | --- | --- |
| 100 | 5.24 | 8% | 0.077 |
| 200 | 2.57 | 23% | 0.051 |
| 300 | 1.86 | 31% | 0.038 |
| 600 | 1.15 | 46% | 0.020 |
| 900 | 0.893 | 54% | 0.013 |

At 300 K the mean is 1.9 ± 0.5 W/(m K). That bar is the mean's alone, and covers the mesh and the range of the third-order constants, and the potential's difference from DFT. It doesn't cover the harmonic supercell's size, four-phonon scattering, the shift of frequencies with temperature or defects, which may matter more.

At 300 K ordering S469 conducts 2.24, 2.18 and 1.64 W/(m K) along its conventional axes a, b and c. Half of its particle part comes from mean free paths under 22 nm, and grains of 30 nm would bring the average over the orderings down to 1.31 W/(m K).

The error bar is the weighted mean of the orderings' own, which are 0.469 for ordering S469, 0.404 for ordering S1056 and 0.457 for ordering F2-932. The potential has no spins, so magnetic order, its heat capacity and its coupling to the lattice are left out. In ordering S469 44% of the rms force at 600 K isn't harmonic, so its values at that temperature and above are rough. For Zn in ordering S469 48% of the rms force isn't harmonic at 300 K, so that element's motion is rough from there. In ordering S1056 43% of the rms force at 600 K isn't harmonic, so its values at that temperature and above are rough. For Zn in ordering S1056 45% of the rms force isn't harmonic at 300 K, so that element's motion is rough from there. In ordering F2-932 42% of the rms force at 600 K isn't harmonic, so its values at that temperature and above are rough. For Zn in ordering F2-932 42% of the rms force isn't harmonic at 300 K, so that element's motion is rough from there. No separate long-range electric term is added to the phonons, so the splitting of longitudinal from transverse optical modes is missing at Γ and rough near it. The values are for a perfect crystal, and assume that the phase survives at each temperature.



Further known sources of error: the mesh of k-points or wave vectors.

## Powder patterns and thermal motion of polymorph F2

DFT here is VASP in r²SCAN+rVV10.

The phonons here are calculated in the learned interatomic potential that was used for the structure search.

A powder pattern is how a laboratory would recognise the phase. The lines' places follow from the cell by Bragg's law, λ = 2d sin θ, and their strengths from the structure factor F = Σ f·exp(−2π² g·U·g)·exp(2πi g·r), summed over the atoms. Here g is the reciprocal vector of length 1/d, r an atom's place, U its tensor of mean square displacements, and f its scattering strength. For X-rays f starts at the atomic number and falls with sin θ/λ, and for neutrons it's a fixed length, which doesn't grow with the atomic number. Both come from standard tables for neutral, natural atoms. The wavelength is set to λ = 1.5406 Å (copper Kα₁) throughout.

Polymorph F2 is an ensemble of orderings. Patterns were simulated for ordering S469 (P1, 54 atoms), ordering S1056 (P1, 54 atoms) and ordering F2-932 (P1, 54 atoms), which stand for 75%, 18% and 6% of its weight at 300 K, each for itself and for any uncalculated orderings that are assigned to it. The drawn pattern is their sum with those weights. Each is a periodic ordering, so disorder within a crystal isn't included.

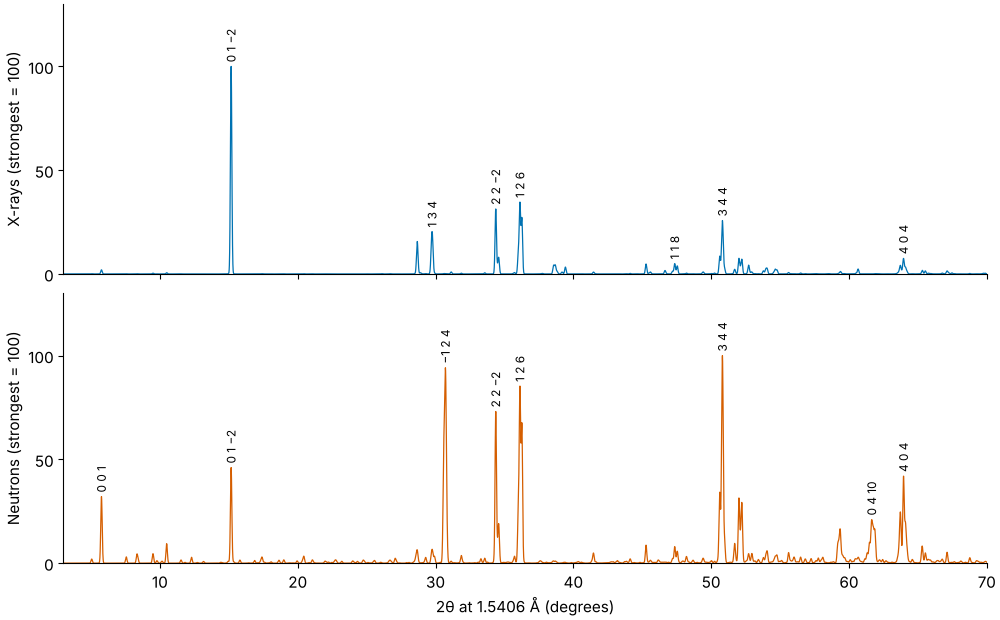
The calculated powder pattern of ordering S469, ordering S1056 and ordering F2-932, added by their weights as separate crystallites, for X-rays (top) and neutrons (bottom). Lines are given a full width of 0.12°, and some strong peaks are labelled, in the conventional cell of ordering S469, by the reflection that adds the most at their top.

### Ordering S469

DFT's static cell, in P1, has a = 6.228, b = 12.157 and c = 15.694 Å, with α = 75.9°, β = 84.2° and γ = 79.0°. The thermal strain comes from the learned potential's phonons in twelve strained cells. To first order it is the elastic compliance times Σ E·γ/V, where E is a mode's energy with its zero-point part, γ its Grüneisen tensor and V the volume. At 300 K that gives 0.79%, 0.56% and 0.74% along a, b and c. The cell then has a = 6.278, b = 12.224 and c = 15.810 Å, with α = 76.2°, β = 84.4° and γ = 78.8°, which is 2.2% larger in volume. The fractional coordinates are left as DFT's.

#### Thermal motion

An atom of mass m has U = Σ E·e·e*/(m·ω²), averaged over the mesh's wave vectors and summed over the branches, where E is a mode's energy with its zero-point part and e the atom's part of its eigenvector. These come from the learned potential's harmonic phonons, on a mesh of 12×6×4. A finite mesh misses a little of the longest waves' motion. At 300 K the distinct sites have the following, in Å², with B = 8π²U for the mean.

| Element and Wyckoff letter | x | y | z | Least U | Middle | Greatest | Mean U | B |
| --- | --- | --- | --- | --- | --- | --- | --- | --- |
| Cl a | 0.9294 | 0.8656 | 0.8166 | 0.0127 | 0.0135 | 0.0182 | 0.0148 | 1.17 |
| Cl a | 0.7345 | 0.7980 | 0.5170 | 0.0135 | 0.0142 | 0.0185 | 0.0154 | 1.22 |
| Cl a | 0.3888 | 0.9741 | 0.8711 | 0.0120 | 0.0138 | 0.0181 | 0.0146 | 1.16 |
| Cl a | 0.4929 | 0.7568 | 0.7614 | 0.0123 | 0.0139 | 0.0181 | 0.0148 | 1.16 |
| Cl a | 0.2949 | 0.7109 | 0.9702 | 0.0130 | 0.0133 | 0.0183 | 0.0148 | 1.17 |
| Cl a | 0.1714 | 0.9102 | 0.5746 | 0.0136 | 0.0147 | 0.0189 | 0.0157 | 1.24 |
| Cl a | 0.3026 | 0.2041 | 0.9784 | 0.0125 | 0.0148 | 0.0199 | 0.0157 | 1.24 |
| Cl a | 0.0787 | 0.1427 | 0.6887 | 0.0126 | 0.0144 | 0.0184 | 0.0151 | 1.20 |
| Cl a | 0.6970 | 0.3019 | 0.5303 | 0.0127 | 0.0144 | 0.0183 | 0.0151 | 1.19 |
| Cl a | 0.8394 | 0.0904 | 0.9281 | 0.0121 | 0.0143 | 0.0194 | 0.0153 | 1.21 |
| Cl a | 0.6104 | 0.0337 | 0.6341 | 0.0132 | 0.0138 | 0.0182 | 0.0151 | 1.19 |
| Cl a | 0.5052 | 0.2519 | 0.7429 | 0.0126 | 0.0143 | 0.0181 | 0.0150 | 1.19 |
| Cl a | 0.6057 | 0.5342 | 0.6451 | 0.0136 | 0.0148 | 0.0188 | 0.0157 | 1.24 |
| Cl a | 0.4015 | 0.4875 | 0.8604 | 0.0135 | 0.0142 | 0.0185 | 0.0154 | 1.21 |
| Cl a | 0.0438 | 0.6460 | 0.7023 | 0.0138 | 0.0142 | 0.0185 | 0.0155 | 1.22 |
| Cl a | 0.1664 | 0.4106 | 0.5849 | 0.0133 | 0.0138 | 0.0183 | 0.0151 | 1.20 |
| Cl a | 0.9471 | 0.3739 | 0.8047 | 0.0138 | 0.0142 | 0.0186 | 0.0156 | 1.23 |
| Cl a | 0.8409 | 0.6018 | 0.9146 | 0.0124 | 0.0136 | 0.0178 | 0.0146 | 1.15 |
| Cl a | 0.9401 | 0.8420 | 0.3047 | 0.0123 | 0.0137 | 0.0181 | 0.0147 | 1.16 |
| Cl a | 0.7256 | 0.8198 | 0.0248 | 0.0123 | 0.0139 | 0.0184 | 0.0149 | 1.17 |
| Cl a | 0.3766 | 0.9564 | 0.3594 | 0.0135 | 0.0140 | 0.0184 | 0.0153 | 1.21 |
| Cl a | 0.4895 | 0.7307 | 0.2507 | 0.0120 | 0.0131 | 0.0178 | 0.0143 | 1.13 |
| Cl a | 0.2851 | 0.6868 | 0.4590 | 0.0121 | 0.0139 | 0.0181 | 0.0147 | 1.16 |
| Cl a | 0.1566 | 0.9361 | 0.0820 | 0.0125 | 0.0144 | 0.0194 | 0.0154 | 1.22 |
| Cl a | 0.2714 | 0.1925 | 0.4761 | 0.0127 | 0.0143 | 0.0182 | 0.0151 | 1.19 |
| Cl a | 0.0204 | 0.1459 | 0.1903 | 0.0118 | 0.0145 | 0.0199 | 0.0154 | 1.22 |
| Cl a | 0.7567 | 0.3051 | 0.0329 | 0.0117 | 0.0146 | 0.0199 | 0.0154 | 1.22 |
| Cl a | 0.8300 | 0.0698 | 0.4144 | 0.0138 | 0.0143 | 0.0186 | 0.0155 | 1.23 |
| Cl a | 0.5820 | 0.0405 | 0.1402 | 0.0128 | 0.0148 | 0.0196 | 0.0157 | 1.24 |
| Cl a | 0.4636 | 0.2526 | 0.2448 | 0.0118 | 0.0146 | 0.0202 | 0.0155 | 1.23 |
| Cl a | 0.6401 | 0.5170 | 0.1383 | 0.0117 | 0.0140 | 0.0186 | 0.0148 | 1.17 |
| Cl a | 0.3938 | 0.4720 | 0.3454 | 0.0114 | 0.0128 | 0.0177 | 0.0140 | 1.10 |
| Cl a | 0.0532 | 0.6194 | 0.1988 | 0.0116 | 0.0129 | 0.0181 | 0.0142 | 1.12 |
| Cl a | 0.2015 | 0.4123 | 0.0867 | 0.0118 | 0.0146 | 0.0200 | 0.0155 | 1.22 |
| Cl a | 0.9180 | 0.3567 | 0.2980 | 0.0115 | 0.0139 | 0.0189 | 0.0148 | 1.17 |
| Cl a | 0.8467 | 0.5782 | 0.4025 | 0.0118 | 0.0133 | 0.0177 | 0.0143 | 1.13 |
| Mn a | 0.4986 | 0.9942 | 0.4960 | 0.0114 | 0.0118 | 0.0291 | 0.0174 | 1.38 |
| Mn a | 0.9427 | 0.1087 | 0.5526 | 0.0114 | 0.0118 | 0.0291 | 0.0174 | 1.37 |
| Mn a | 0.8335 | 0.3360 | 0.6660 | 0.0113 | 0.0118 | 0.0286 | 0.0173 | 1.36 |
| Mn a | 0.2785 | 0.4500 | 0.7234 | 0.0114 | 0.0119 | 0.0293 | 0.0175 | 1.38 |
| Ni a | 0.6121 | 0.7876 | 0.8933 | 0.0098 | 0.0104 | 0.0189 | 0.0130 | 1.03 |
| Ni a | 0.3882 | 0.2221 | 0.6094 | 0.0101 | 0.0106 | 0.0182 | 0.0129 | 1.02 |
| Ni a | 0.7233 | 0.5463 | 0.2725 | 0.0094 | 0.0109 | 0.0191 | 0.0131 | 1.04 |
| Ni a | 0.1671 | 0.6567 | 0.3278 | 0.0095 | 0.0103 | 0.0190 | 0.0129 | 1.02 |
| Cu a | 0.9432 | 0.1192 | 0.0580 | 0.0097 | 0.0137 | 0.0251 | 0.0162 | 1.28 |
| Cu a | 0.3883 | 0.2255 | 0.1117 | 0.0098 | 0.0138 | 0.0244 | 0.0160 | 1.26 |
| Cu a | 0.8329 | 0.3324 | 0.1658 | 0.0097 | 0.0135 | 0.0242 | 0.0158 | 1.25 |
| Cu a | 0.2782 | 0.4390 | 0.2190 | 0.0097 | 0.0133 | 0.0249 | 0.0159 | 1.26 |
| Zn a | 0.0563 | 0.8974 | 0.9485 | 0.0117 | 0.0136 | 0.0323 | 0.0192 | 1.52 |
| Zn a | 0.7226 | 0.5665 | 0.7808 | 0.0125 | 0.0129 | 0.0298 | 0.0184 | 1.45 |
| Zn a | 0.1681 | 0.6762 | 0.8369 | 0.0124 | 0.0128 | 0.0306 | 0.0186 | 1.47 |
| Zn a | 0.6118 | 0.7674 | 0.3826 | 0.0121 | 0.0128 | 0.0305 | 0.0185 | 1.46 |
| Zn a | 0.0563 | 0.8776 | 0.4391 | 0.0125 | 0.0128 | 0.0299 | 0.0184 | 1.45 |
| Zn a | 0.4995 | 0.0113 | 0.0035 | 0.0112 | 0.0150 | 0.0345 | 0.0203 | 1.60 |

| T (K) | Mean U of Cl | Mean U of Mn | Mean U of Ni | Mean U of Cu | Mean U of Zn |
| --- | --- | --- | --- | --- | --- |
| 0 | 0.0031 | 0.0028 | 0.0022 | 0.0025 | 0.0028 |
| 100 | 0.0059 | 0.0064 | 0.0049 | 0.0058 | 0.0068 |
| 200 | 0.0104 | 0.0118 | 0.0088 | 0.0108 | 0.0128 |
| 300 | 0.0151 | 0.0174 | 0.0130 | 0.0160 | 0.0189 |
| 400 | 0.0199 | 0.0231 | 0.0172 | 0.0212 | 0.0251 |
| 600 | 0.0296 | 0.0344 | 0.0256 | 0.0317 | 0.0375 |
| 900 | 0.0442 | 0.0516 | 0.0384 | 0.0474 | 0.0561 |

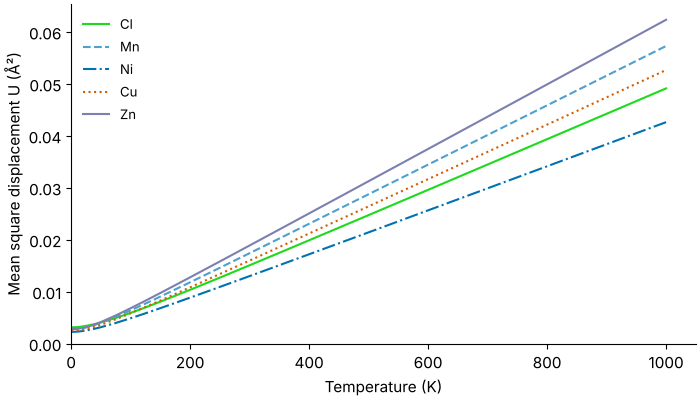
The harmonic mean square displacement along one direction in ordering S469, averaged over directions and over each element's atoms. What remains at 0 K is zero-point motion.

#### The strongest X-ray line, worked through

For 0 1 −2, d = 5.8368 Å, so 2θ = 15.17° and sin θ/λ = 0.0857 per Å. Each element's sum is over its atoms in the calculated cell of 54, and holds their phases and thermal factors.

| Element | f (electrons) | Sum, real part | Imaginary part |
| --- | --- | --- | --- |
| Cl | 15.66 | 3.366 | 0.044 |
| Mn | 23.14 | 3.933 | 0.078 |
| Ni | 26.32 | 3.957 | 0.043 |
| Cu | 27.54 | 3.947 | 0.045 |
| Zn | 28.42 | 5.893 | 0.083 |

Adding f times each sum gives |F| = 524.1 electrons. The line's strength is |F|² times the number of equivalent reflections, 2, times the Lorentz and polarisation factor (1 + cos²2θ)/(sin²θ·cos θ) = 111.9. Neutrons have the same form without the factor 1 + cos²2θ.

#### Lines

From 2θ = 3.1° to 70°, 120 distinct reflections reach 1% of the strongest for X-rays or for neutrons. Reflections that overlap are listed apart.

| h k l | d (Å) | 2θ (°) | Equivalents | X-ray F (electrons) | X-ray strength (strongest = 100) | Neutron F (fm) | Neutron strength (strongest = 100) |
| --- | --- | --- | --- | --- | --- | --- | --- |
| 0 0 1 | 15.3318 | 5.76 | 2 | 31.9 | 2.6 | 46.7 | 44.2 |
| 0 1 0 | 11.6862 | 7.56 | 2 | 8.5 | 0.1 | 18.8 | 4.2 |
| 0 1 1 | 10.5003 | 8.41 | 2 | 4.1 | 0.0 | 13.6 | 1.8 |
| 0 1 −1 | 8.4265 | 10.49 | 2 | 32.1 | 0.8 | 45.9 | 13.0 |
| 0 0 2 | 7.6659 | 11.53 | 2 | 11.2 | 0.1 | 20.3 | 2.1 |
| 0 1 2 | 7.1934 | 12.29 | 2 | 14.0 | 0.1 | 29.5 | 3.9 |
| 0 2 1 | 5.9203 | 14.95 | 2 | 18.9 | 0.1 | 19.7 | 1.2 |
| 0 2 0 | 5.8431 | 15.15 | 2 | 13.2 | 0.1 | 28.5 | 2.4 |
| 0 1 −2 | 5.8368 | 15.17 | 2 | 524.1 | 100.0 | 122.3 | 44.3 |
| 1 1 1 | 5.8277 | 15.19 | 2 | 10.0 | 0.0 | 28.8 | 2.5 |
| 1 0 −1 | 5.6026 | 15.81 | 2 | 8.3 | 0.0 | 27.3 | 2.0 |
| 0 2 2 | 5.2501 | 16.87 | 2 | 13.7 | 0.1 | 27.1 | 1.8 |
| 1 1 2 | 5.0939 | 17.40 | 2 | 16.4 | 0.1 | 25.8 | 1.5 |
| 1 −1 0 | 5.0850 | 17.43 | 2 | 16.1 | 0.1 | 26.2 | 1.5 |
| 1 −1 1 | 4.7525 | 18.66 | 2 | 8.2 | 0.0 | 27.1 | 1.5 |
| 1 0 −2 | 4.6737 | 18.97 | 2 | 12.5 | 0.0 | 24.0 | 1.1 |
| 1 2 0 | 4.6667 | 19.00 | 2 | 13.3 | 0.0 | 23.9 | 1.1 |
| 1 2 2 | 4.4462 | 19.95 | 2 | 8.0 | 0.0 | 29.4 | 1.5 |
| 0 2 3 | 4.3628 | 20.34 | 2 | 7.7 | 0.0 | 25.4 | 1.1 |
| −1 1 2 | 4.3438 | 20.43 | 2 | 11.3 | 0.0 | 31.3 | 1.6 |
| 0 1 −3 | 4.3384 | 20.45 | 2 | 21.9 | 0.1 | 40.0 | 2.6 |
| −1 2 2 | 3.6549 | 24.33 | 2 | 24.0 | 0.1 | 31.2 | 1.1 |
| 1 3 2 | 3.5973 | 24.73 | 2 | 17.8 | 0.0 | 30.3 | 1.1 |
| 0 2 −3 | 3.4791 | 25.58 | 2 | 18.5 | 0.0 | 35.5 | 1.3 |
| 1 3 3 | 3.3358 | 26.70 | 2 | 34.7 | 0.1 | 33.3 | 1.1 |
| −1 2 3 | 3.2919 | 27.06 | 2 | 6.1 | 0.0 | 54.0 | 2.8 |
| 2 1 1 | 3.1204 | 28.58 | 2 | 70.7 | 0.5 | 68.1 | 4.0 |
| 2 1 0 | 3.1117 | 28.67 | 2 | 410.9 | 16.4 | 83.7 | 6.0 |
| 2 0 1 | 3.0471 | 29.29 | 2 | 46.8 | 0.2 | 65.0 | 3.5 |
| 1 3 4 | 3.0020 | 29.74 | 2 | 381.6 | 13.1 | 69.9 | 3.9 |
| −1 3 2 | 2.9966 | 29.79 | 2 | 392.6 | 13.8 | 76.2 | 4.7 |
| 2 1 −1 | 2.9833 | 29.93 | 2 | 43.3 | 0.2 | 63.5 | 3.2 |
| 1 4 1 | 2.9231 | 30.56 | 2 | 34.9 | 0.1 | 83.4 | 5.3 |
| 0 2 −4 | 2.9184 | 30.61 | 2 | 37.4 | 0.1 | 237.2 | 42.8 |
| 2 0 2 | 2.9093 | 30.71 | 2 | 27.4 | 0.1 | 236.2 | 42.2 |
| −1 2 4 | 2.9086 | 30.71 | 2 | 31.0 | 0.1 | 235.7 | 42.0 |
| 1 4 2 | 2.9036 | 30.77 | 2 | 29.6 | 0.1 | 232.4 | 40.7 |
| 1 2 5 | 2.8701 | 31.14 | 2 | 124.2 | 1.3 | 36.6 | 1.0 |
| 2 2 −1 | 2.8059 | 31.87 | 2 | 76.0 | 0.4 | 73.3 | 3.8 |
| −1 1 5 | 2.6890 | 33.29 | 2 | 23.9 | 0.0 | 66.6 | 2.9 |
| 1 3 5 | 2.6672 | 33.57 | 2 | 102.7 | 0.7 | 68.0 | 3.0 |
| 2 2 −2 | 2.6072 | 34.37 | 2 | 793.1 | 41.3 | 403.8 | 100.0 |
| −1 4 1 | 2.5108 | 35.73 | 2 | 118.6 | 0.8 | 88.6 | 4.5 |
| 1 2 6 | 2.4844 | 36.13 | 2 | 762.5 | 34.2 | 396.0 | 87.8 |
| 1 −4 0 | 2.4751 | 36.27 | 2 | 768.5 | 34.5 | 400.3 | 89.0 |
| −1 1 6 | 2.3329 | 38.56 | 2 | 304.1 | 4.7 | 35.0 | 0.6 |
| 1 5 0 | 2.3252 | 38.69 | 2 | 306.1 | 4.7 | 39.7 | 0.8 |
| 2 −1 4 | 2.2838 | 39.42 | 2 | 300.7 | 4.4 | 30.4 | 0.4 |
| 1 2 7 | 2.1762 | 41.46 | 2 | 158.1 | 1.1 | 121.7 | 6.5 |
| −1 1 7 | 2.0511 | 44.12 | 2 | 93.3 | 0.3 | 76.8 | 2.3 |
| 2 3 −4 | 2.0014 | 45.27 | 2 | 402.3 | 5.8 | 144.4 | 7.8 |
| 1 −5 1 | 2.0013 | 45.27 | 2 | 125.4 | 0.6 | 103.2 | 4.0 |
| 0 3 −6 | 1.9456 | 46.65 | 2 | 226.3 | 1.7 | 6.4 | 0.0 |
| 1 1 8 | 1.9182 | 47.35 | 2 | 399.2 | 5.1 | 152.4 | 8.0 |
| 1 −5 2 | 1.9111 | 47.54 | 2 | 395.1 | 5.0 | 148.3 | 7.6 |
| 1 6 −1 | 1.8863 | 48.21 | 2 | 131.8 | 0.5 | 106.3 | 3.8 |
| 3 4 3 | 1.8442 | 49.38 | 2 | 149.9 | 0.7 | 75.7 | 1.9 |
| 0 6 5 | 1.8419 | 49.44 | 2 | 176.1 | 0.9 | 81.7 | 2.1 |
| 1 0 −8 | 1.8019 | 50.62 | 2 | 609.9 | 10.3 | 369.4 | 42.3 |
| 1 6 −2 | 1.7960 | 50.80 | 2 | 598.9 | 9.8 | 363.1 | 40.6 |
| 3 4 4 | 1.7952 | 50.82 | 2 | 611.4 | 10.2 | 364.0 | 40.7 |
| −3 2 2 | 1.7941 | 50.85 | 2 | 633.3 | 11.0 | 378.6 | 44.0 |
| 2 −2 6 | 1.7568 | 52.01 | 2 | 610.1 | 9.7 | 374.0 | 41.4 |
| 0 6 6 | 1.7500 | 52.23 | 2 | 581.1 | 8.7 | 352.4 | 36.5 |
| −3 1 4 | 1.7355 | 52.70 | 2 | 338.9 | 2.9 | 105.6 | 3.2 |
| 3 5 2 | 1.7344 | 52.73 | 2 | 321.5 | 2.6 | 95.7 | 2.6 |
| 3 4 5 | 1.7276 | 52.96 | 2 | 160.6 | 0.6 | 133.9 | 5.2 |
| 3 3 6 | 1.6980 | 53.96 | 2 | 340.8 | 2.8 | 117.0 | 3.8 |
| 3 −3 0 | 1.6950 | 54.06 | 2 | 344.8 | 2.8 | 115.2 | 3.7 |
| −3 3 1 | 1.6945 | 54.08 | 2 | 110.0 | 0.3 | 107.5 | 3.2 |
| 0 5 8 | 1.6782 | 54.64 | 2 | 316.9 | 2.3 | 105.1 | 3.0 |
| 3 −3 1 | 1.6752 | 54.75 | 2 | 51.0 | 0.1 | 91.3 | 2.3 |
| 0 7 4 | 1.6744 | 54.78 | 2 | 305.7 | 2.2 | 95.3 | 2.5 |
| 1 0 9 | 1.6653 | 55.10 | 2 | 20.8 | 0.0 | 69.4 | 1.3 |
| 0 6 7 | 1.6512 | 55.62 | 2 | 201.3 | 0.9 | 158.8 | 6.7 |
| 0 4 9 | 1.6407 | 56.00 | 2 | 2.7 | 0.0 | 80.7 | 1.7 |
| 0 7 5 | 1.6278 | 56.49 | 2 | 163.7 | 0.6 | 122.0 | 3.9 |
| 1 0 −9 | 1.6191 | 56.82 | 2 | 93.8 | 0.2 | 88.2 | 2.0 |
| 3 2 7 | 1.6079 | 57.25 | 2 | 44.6 | 0.0 | 105.3 | 2.8 |
| 3 3 7 | 1.5989 | 57.60 | 2 | 96.9 | 0.2 | 75.2 | 1.4 |
| −2 5 5 | 1.5947 | 57.77 | 2 | 12.7 | 0.0 | 87.0 | 1.9 |
| 2 6 7 | 1.5863 | 58.10 | 2 | 26.6 | 0.0 | 116.3 | 3.4 |
| 2 4 −6 | 1.5600 | 59.18 | 2 | 6.7 | 0.0 | 197.6 | 9.4 |
| 3 0 −6 | 1.5579 | 59.27 | 2 | 17.2 | 0.0 | 198.2 | 9.5 |
| 4 2 0 | 1.5558 | 59.35 | 2 | 27.3 | 0.0 | 195.1 | 9.1 |
| 3 6 0 | 1.5556 | 59.36 | 2 | 18.2 | 0.0 | 190.1 | 8.7 |
| 4 1 2 | 1.5551 | 59.38 | 2 | 280.1 | 1.5 | 66.2 | 1.1 |
| 4 2 −1 | 1.5303 | 60.45 | 2 | 47.8 | 0.0 | 87.4 | 1.8 |
| −2 6 3 | 1.5278 | 60.55 | 2 | 3.2 | 0.0 | 73.8 | 1.3 |
| −2 5 6 | 1.5254 | 60.66 | 2 | 266.9 | 1.3 | 68.9 | 1.1 |
| 2 7 6 | 1.5253 | 60.66 | 2 | 264.4 | 1.3 | 75.0 | 1.3 |
| 3 6 −1 | 1.5144 | 61.15 | 2 | 37.4 | 0.0 | 101.7 | 2.4 |
| 1 0 10 | 1.5071 | 61.48 | 2 | 6.6 | 0.0 | 194.3 | 8.6 |
| 3 2 8 | 1.5039 | 61.62 | 2 | 20.4 | 0.0 | 189.5 | 8.2 |
| 0 4 10 | 1.5036 | 61.63 | 2 | 12.1 | 0.0 | 188.6 | 8.1 |
| 1 −6 4 | 1.5023 | 61.69 | 2 | 5.1 | 0.0 | 196.4 | 8.7 |
| 2 6 8 | 1.5010 | 61.75 | 2 | 20.1 | 0.0 | 181.4 | 7.4 |
| 3 −4 2 | 1.5005 | 61.78 | 2 | 17.8 | 0.0 | 197.4 | 8.8 |
| 1 7 −3 | 1.4986 | 61.86 | 2 | 97.5 | 0.2 | 86.6 | 1.7 |
| −2 6 4 | 1.4983 | 61.88 | 2 | 17.3 | 0.0 | 192.0 | 8.3 |
| 0 8 2 | 1.4981 | 61.88 | 2 | 11.2 | 0.0 | 187.8 | 8.0 |
| 4 3 −1 | 1.4965 | 61.96 | 2 | 71.0 | 0.1 | 81.2 | 1.5 |
| 0 8 1 | 1.4860 | 62.44 | 2 | 17.9 | 0.0 | 97.2 | 2.1 |
| 2 8 3 | 1.4633 | 63.53 | 2 | 186.7 | 0.6 | 113.9 | 2.8 |
| 0 4 −8 | 1.4592 | 63.73 | 2 | 497.1 | 4.1 | 341.2 | 25.2 |
| 4 0 4 | 1.4547 | 63.95 | 2 | 528.6 | 4.6 | 352.0 | 26.6 |
| −2 4 8 | 1.4543 | 63.97 | 2 | 501.6 | 4.1 | 336.0 | 24.3 |
| 2 8 4 | 1.4518 | 64.09 | 2 | 474.5 | 3.7 | 316.5 | 21.5 |
| −2 5 7 | 1.4511 | 64.12 | 2 | 143.0 | 0.3 | 120.1 | 3.1 |
| 3 1 −7 | 1.4419 | 64.58 | 2 | 44.0 | 0.0 | 84.8 | 1.5 |
| 2 8 5 | 1.4281 | 65.29 | 2 | 193.3 | 0.6 | 162.8 | 5.5 |
| 1 1 −10 | 1.4272 | 65.33 | 2 | 331.1 | 1.7 | 167.2 | 5.8 |
| 1 7 −4 | 1.4231 | 65.54 | 2 | 320.0 | 1.6 | 159.1 | 5.3 |
| 0 3 11 | 1.4172 | 65.85 | 2 | 5.3 | 0.0 | 70.1 | 1.0 |
| −2 3 9 | 1.4157 | 65.93 | 2 | 132.0 | 0.3 | 74.2 | 1.1 |
| 4 3 −3 | 1.4074 | 66.37 | 2 | 32.5 | 0.0 | 72.2 | 1.1 |
| 4 0 5 | 1.4055 | 66.47 | 2 | 65.2 | 0.1 | 75.6 | 1.2 |
| 2 −3 8 | 1.3935 | 67.12 | 2 | 337.9 | 1.7 | 176.8 | 6.3 |
| −2 4 9 | 1.3641 | 68.76 | 2 | 142.9 | 0.3 | 127.9 | 3.2 |
| 4 4 −3 | 1.3558 | 69.24 | 2 | 65.9 | 0.1 | 79.6 | 1.2 |

### Ordering S1056

DFT's static cell, in P1, has a = 10.472, b = 10.830 and c = 12.202 Å, with α = 107.6°, β = 106.8° and γ = 108.6°. The thermal strain comes from the learned potential's phonons in twelve strained cells. To first order it is the elastic compliance times Σ E·γ/V, where E is a mode's energy with its zero-point part, γ its Grüneisen tensor and V the volume. At 300 K that gives 0.46%, 0.92% and 0.91% along a, b and c. The cell then has a = 10.520, b = 10.931 and c = 12.314 Å, with α = 107.8°, β = 106.8° and γ = 108.5°, which is 2.2% larger in volume. The fractional coordinates are left as DFT's.

#### Thermal motion

An atom of mass m has U = Σ E·e·e*/(m·ω²), averaged over the mesh's wave vectors and summed over the branches, where E is a mode's energy with its zero-point part and e the atom's part of its eigenvector. These come from the learned potential's harmonic phonons, on a mesh of 8×6×6. A finite mesh misses a little of the longest waves' motion. At 300 K the distinct sites have the following, in Å², with B = 8π²U for the mean.

| Element and Wyckoff letter | x | y | z | Least U | Middle | Greatest | Mean U | B |
| --- | --- | --- | --- | --- | --- | --- | --- | --- |
| Cl a | 0.0961 | 0.1010 | 0.1602 | 0.0126 | 0.0134 | 0.0181 | 0.0147 | 1.16 |
| Cl a | 0.2704 | 0.2600 | 0.5087 | 0.0122 | 0.0164 | 0.0212 | 0.0166 | 1.31 |
| Cl a | 0.0871 | 0.4186 | 0.3251 | 0.0118 | 0.0128 | 0.0172 | 0.0139 | 1.10 |
| Cl a | 0.2481 | 0.5829 | 0.6713 | 0.0136 | 0.0155 | 0.0177 | 0.0156 | 1.23 |
| Cl a | 0.0730 | 0.7255 | 0.4902 | 0.0118 | 0.0143 | 0.0173 | 0.0145 | 1.14 |
| Cl a | 0.2482 | 0.9215 | 0.8485 | 0.0125 | 0.0145 | 0.0185 | 0.0152 | 1.20 |
| Cl a | 0.0838 | 0.0759 | 0.6537 | 0.0125 | 0.0149 | 0.0183 | 0.0152 | 1.20 |
| Cl a | 0.2632 | 0.2732 | 0.0138 | 0.0114 | 0.0134 | 0.0167 | 0.0138 | 1.09 |
| Cl a | 0.0841 | 0.4147 | 0.8308 | 0.0137 | 0.0155 | 0.0178 | 0.0157 | 1.24 |
| Cl a | 0.2510 | 0.5809 | 0.1788 | 0.0114 | 0.0123 | 0.0166 | 0.0134 | 1.06 |
| Cl a | 0.0626 | 0.7383 | 0.9936 | 0.0122 | 0.0164 | 0.0215 | 0.0167 | 1.32 |
| Cl a | 0.2370 | 0.8971 | 0.3414 | 0.0126 | 0.0134 | 0.0181 | 0.0147 | 1.16 |
| Cl a | 0.4080 | 0.0948 | 0.1587 | 0.0123 | 0.0140 | 0.0178 | 0.0147 | 1.16 |
| Cl a | 0.5669 | 0.2320 | 0.5047 | 0.0124 | 0.0152 | 0.0189 | 0.0155 | 1.22 |
| Cl a | 0.4181 | 0.4259 | 0.3254 | 0.0114 | 0.0123 | 0.0164 | 0.0134 | 1.06 |
| Cl a | 0.6086 | 0.6008 | 0.6805 | 0.0122 | 0.0165 | 0.0199 | 0.0162 | 1.28 |
| Cl a | 0.4101 | 0.7406 | 0.4895 | 0.0113 | 0.0129 | 0.0174 | 0.0139 | 1.10 |
| Cl a | 0.5874 | 0.9247 | 0.8410 | 0.0132 | 0.0143 | 0.0178 | 0.0151 | 1.19 |
| Cl a | 0.3921 | 0.0584 | 0.6520 | 0.0122 | 0.0151 | 0.0189 | 0.0154 | 1.22 |
| Cl a | 0.5811 | 0.2490 | 0.0094 | 0.0118 | 0.0138 | 0.0174 | 0.0144 | 1.13 |
| Cl a | 0.4248 | 0.4182 | 0.8252 | 0.0124 | 0.0158 | 0.0184 | 0.0155 | 1.23 |
| Cl a | 0.5862 | 0.5800 | 0.1780 | 0.0119 | 0.0130 | 0.0172 | 0.0141 | 1.11 |
| Cl a | 0.4256 | 0.7652 | 0.0044 | 0.0137 | 0.0151 | 0.0181 | 0.0156 | 1.24 |
| Cl a | 0.5755 | 0.9014 | 0.3383 | 0.0129 | 0.0137 | 0.0174 | 0.0146 | 1.16 |
| Cl a | 0.7546 | 0.0890 | 0.1615 | 0.0136 | 0.0138 | 0.0182 | 0.0152 | 1.20 |
| Cl a | 0.9064 | 0.2334 | 0.4977 | 0.0137 | 0.0150 | 0.0181 | 0.0156 | 1.23 |
| Cl a | 0.7386 | 0.4091 | 0.3248 | 0.0120 | 0.0139 | 0.0182 | 0.0147 | 1.16 |
| Cl a | 0.9074 | 0.5795 | 0.6769 | 0.0124 | 0.0156 | 0.0186 | 0.0155 | 1.23 |
| Cl a | 0.7442 | 0.7491 | 0.4928 | 0.0119 | 0.0135 | 0.0175 | 0.0143 | 1.13 |
| Cl a | 0.9397 | 0.9380 | 0.8489 | 0.0123 | 0.0150 | 0.0191 | 0.0155 | 1.22 |
| Cl a | 0.7447 | 0.0731 | 0.6599 | 0.0133 | 0.0140 | 0.0179 | 0.0151 | 1.19 |
| Cl a | 0.9244 | 0.2551 | 0.0091 | 0.0120 | 0.0134 | 0.0179 | 0.0144 | 1.14 |
| Cl a | 0.7233 | 0.3959 | 0.8215 | 0.0122 | 0.0164 | 0.0202 | 0.0162 | 1.28 |
| Cl a | 0.9177 | 0.5754 | 0.1748 | 0.0122 | 0.0137 | 0.0179 | 0.0146 | 1.15 |
| Cl a | 0.7651 | 0.7647 | 0.9967 | 0.0123 | 0.0153 | 0.0192 | 0.0156 | 1.23 |
| Cl a | 0.9268 | 0.9109 | 0.3443 | 0.0123 | 0.0151 | 0.0189 | 0.0154 | 1.22 |
| Mn a | 0.1666 | 0.3296 | 0.6603 | 0.0109 | 0.0129 | 0.0288 | 0.0175 | 1.38 |
| Mn a | 0.1656 | 0.6678 | 0.8419 | 0.0109 | 0.0129 | 0.0288 | 0.0175 | 1.38 |
| Mn a | 0.5059 | 0.6721 | 0.8329 | 0.0109 | 0.0129 | 0.0289 | 0.0176 | 1.39 |
| Mn a | 0.8260 | 0.3255 | 0.6690 | 0.0109 | 0.0128 | 0.0290 | 0.0176 | 1.39 |
| Ni a | 0.1721 | 0.3405 | 0.1665 | 0.0093 | 0.0105 | 0.0183 | 0.0127 | 1.01 |
| Ni a | 0.1623 | 0.6579 | 0.3349 | 0.0093 | 0.0106 | 0.0184 | 0.0128 | 1.01 |
| Ni a | 0.4985 | 0.3381 | 0.1668 | 0.0092 | 0.0109 | 0.0182 | 0.0128 | 1.01 |
| Ni a | 0.4979 | 0.6630 | 0.3335 | 0.0093 | 0.0104 | 0.0182 | 0.0126 | 1.00 |
| Cu a | 0.1717 | 0.0146 | 0.0028 | 0.0096 | 0.0133 | 0.0232 | 0.0154 | 1.21 |
| Cu a | 0.1611 | 0.9850 | 0.4988 | 0.0096 | 0.0135 | 0.0235 | 0.0155 | 1.23 |
| Cu a | 0.4966 | 0.3273 | 0.6650 | 0.0100 | 0.0140 | 0.0243 | 0.0161 | 1.27 |
| Cu a | 0.8357 | 0.6702 | 0.8371 | 0.0100 | 0.0140 | 0.0244 | 0.0161 | 1.27 |
| Zn a | 0.5040 | 0.0072 | 0.0036 | 0.0117 | 0.0136 | 0.0296 | 0.0183 | 1.45 |
| Zn a | 0.4924 | 0.9864 | 0.5040 | 0.0116 | 0.0138 | 0.0296 | 0.0183 | 1.45 |
| Zn a | 0.8401 | 0.0107 | 0.9969 | 0.0117 | 0.0140 | 0.0305 | 0.0187 | 1.48 |
| Zn a | 0.8340 | 0.3341 | 0.1680 | 0.0118 | 0.0129 | 0.0293 | 0.0180 | 1.42 |
| Zn a | 0.8332 | 0.6565 | 0.3384 | 0.0110 | 0.0141 | 0.0311 | 0.0187 | 1.48 |
| Zn a | 0.8283 | 0.9909 | 0.4971 | 0.0117 | 0.0136 | 0.0297 | 0.0183 | 1.45 |

| T (K) | Mean U of Cl | Mean U of Mn | Mean U of Ni | Mean U of Cu | Mean U of Zn |
| --- | --- | --- | --- | --- | --- |
| 0 | 0.0031 | 0.0028 | 0.0022 | 0.0025 | 0.0028 |
| 100 | 0.0059 | 0.0064 | 0.0048 | 0.0058 | 0.0066 |
| 200 | 0.0103 | 0.0119 | 0.0087 | 0.0107 | 0.0124 |
| 300 | 0.0150 | 0.0176 | 0.0127 | 0.0158 | 0.0184 |
| 400 | 0.0198 | 0.0233 | 0.0168 | 0.0209 | 0.0244 |
| 600 | 0.0295 | 0.0347 | 0.0251 | 0.0312 | 0.0365 |
| 900 | 0.0441 | 0.0520 | 0.0376 | 0.0468 | 0.0546 |

#### The strongest X-ray line, worked through

For 0 1 −2, d = 5.8334 Å, so 2θ = 15.18° and sin θ/λ = 0.0857 per Å. Each element's sum is over its atoms in the calculated cell of 54, and holds their phases and thermal factors.

| Element | f (electrons) | Sum, real part | Imaginary part |
| --- | --- | --- | --- |
| Cl | 15.66 | 3.489 | −0.063 |
| Mn | 23.14 | 3.924 | −0.081 |
| Ni | 26.31 | 3.953 | −0.022 |
| Cu | 27.54 | 3.944 | −0.064 |
| Zn | 28.42 | 5.875 | −0.187 |

Adding f times each sum gives |F| = 525.1 electrons. The line's strength is |F|² times the number of equivalent reflections, 2, times the Lorentz and polarisation factor (1 + cos²2θ)/(sin²θ·cos θ) = 111.7. Neutrons have the same form without the factor 1 + cos²2θ.

#### Lines

From 2θ = 3.1° to 70°, 121 distinct reflections reach 1% of the strongest for X-rays or for neutrons. Reflections that overlap are listed apart.

| h k l | d (Å) | 2θ (°) | Equivalents | X-ray F (electrons) | X-ray strength (strongest = 100) | Neutron F (fm) | Neutron strength (strongest = 100) |
| --- | --- | --- | --- | --- | --- | --- | --- |
| 0 0 1 | 10.6008 | 8.33 | 2 | 20.4 | 0.5 | 48.7 | 23.9 |
| 0 1 −1 | 9.3041 | 9.50 | 2 | 45.3 | 1.9 | 58.3 | 26.4 |
| 1 0 −1 | 9.0328 | 9.78 | 2 | 16.3 | 0.2 | 28.5 | 6.0 |
| 1 −1 0 | 8.6987 | 10.16 | 2 | 11.4 | 0.1 | 27.0 | 5.0 |
| −1 1 1 | 6.7356 | 13.13 | 2 | 9.8 | 0.0 | 19.8 | 1.6 |
| 1 −1 1 | 6.7135 | 13.18 | 2 | 13.8 | 0.1 | 29.6 | 3.6 |
| 0 1 −2 | 5.8334 | 15.18 | 2 | 525.1 | 100.0 | 123.3 | 46.8 |
| 1 0 −2 | 5.7717 | 15.34 | 2 | 25.9 | 0.2 | 28.3 | 2.4 |
| 1 −2 1 | 5.1793 | 17.11 | 2 | 6.9 | 0.0 | 20.9 | 1.1 |
| −2 1 1 | 5.0384 | 17.59 | 2 | 18.3 | 0.1 | 27.9 | 1.8 |
| 2 −2 0 | 4.3493 | 20.40 | 2 | 17.2 | 0.1 | 31.1 | 1.7 |
| 1 −2 2 | 4.2568 | 20.85 | 2 | 2.4 | 0.0 | 26.9 | 1.2 |
| 1 2 −1 | 4.0237 | 22.07 | 2 | 28.0 | 0.1 | 28.9 | 1.2 |
| 2 1 −1 | 3.9521 | 22.48 | 2 | 16.7 | 0.0 | 36.8 | 1.9 |
| 0 1 −3 | 3.9217 | 22.66 | 2 | 10.7 | 0.0 | 46.6 | 3.1 |
| 0 2 1 | 3.7095 | 23.97 | 2 | 7.9 | 0.0 | 56.1 | 4.0 |
| 0 2 −3 | 3.7017 | 24.02 | 2 | 32.9 | 0.2 | 45.9 | 2.6 |
| 1 2 0 | 3.5462 | 25.09 | 2 | 37.4 | 0.2 | 39.1 | 1.8 |
| 3 0 −1 | 3.2842 | 27.13 | 2 | 5.6 | 0.0 | 49.2 | 2.4 |
| −3 2 1 | 3.2798 | 27.17 | 2 | 11.4 | 0.0 | 48.1 | 2.3 |
| 2 2 −2 | 3.1313 | 28.48 | 2 | 54.6 | 0.3 | 69.9 | 4.4 |
| 0 3 0 | 3.1065 | 28.71 | 2 | 420.6 | 17.1 | 93.4 | 7.8 |
| −3 2 2 | 3.0072 | 29.68 | 2 | 387.4 | 13.5 | 68.9 | 4.0 |
| 3 0 0 | 3.0067 | 29.69 | 2 | 388.9 | 13.6 | 70.2 | 4.1 |
| −1 3 1 | 3.0057 | 29.70 | 2 | 26.4 | 0.1 | 34.9 | 1.0 |
| 2 2 −3 | 3.0029 | 29.73 | 2 | 20.6 | 0.0 | 40.9 | 1.4 |
| 1 3 −2 | 2.9848 | 29.91 | 2 | 81.2 | 0.6 | 65.2 | 3.5 |
| −3 1 3 | 2.9281 | 30.50 | 2 | 8.3 | 0.0 | 39.4 | 1.2 |
| 0 2 2 | 2.9224 | 30.57 | 2 | 29.8 | 0.1 | 236.5 | 44.4 |
| 3 −1 1 | 2.9210 | 30.58 | 2 | 4.4 | 0.0 | 36.2 | 1.0 |
| 0 2 −4 | 2.9167 | 30.63 | 2 | 38.2 | 0.1 | 236.1 | 44.1 |
| 3 1 −2 | 2.9090 | 30.71 | 2 | 27.3 | 0.1 | 234.3 | 43.2 |
| 0 1 3 | 2.9089 | 30.71 | 2 | 15.0 | 0.0 | 55.0 | 2.4 |
| 3 −3 0 | 2.8996 | 30.81 | 2 | 36.4 | 0.1 | 242.7 | 46.0 |
| 3 1 −3 | 2.8060 | 31.87 | 2 | 4.5 | 0.0 | 46.2 | 1.6 |
| 3 −3 1 | 2.7944 | 32.00 | 2 | 4.8 | 0.0 | 48.5 | 1.7 |
| −3 2 3 | 2.6172 | 34.23 | 2 | 35.7 | 0.1 | 54.8 | 1.9 |
| 3 0 1 | 2.6143 | 34.27 | 2 | 55.6 | 0.2 | 65.2 | 2.7 |
| 0 4 −2 | 2.5913 | 34.59 | 2 | 778.2 | 39.1 | 398.3 | 100.0 |
| −1 3 2 | 2.5397 | 35.31 | 2 | 38.6 | 0.1 | 45.7 | 1.3 |
| 0 4 −1 | 2.5184 | 35.62 | 2 | 105.4 | 0.7 | 88.2 | 4.6 |
| −3 1 4 | 2.4923 | 36.01 | 2 | 785.6 | 36.5 | 409.1 | 98.0 |
| 3 −1 2 | 2.4858 | 36.10 | 2 | 782.8 | 36.0 | 406.7 | 96.3 |
| 3 2 −4 | 2.3281 | 38.64 | 2 | 309.4 | 4.8 | 40.6 | 0.9 |
| 3 −4 2 | 2.3182 | 38.82 | 2 | 312.8 | 4.9 | 41.2 | 0.9 |
| 0 1 4 | 2.2982 | 39.17 | 2 | 284.4 | 4.0 | 17.0 | 0.1 |
| 3 0 −5 | 2.2412 | 40.20 | 2 | 37.7 | 0.1 | 56.0 | 1.5 |
| 3 −2 3 | 2.2335 | 40.35 | 2 | 20.4 | 0.0 | 47.9 | 1.1 |
| −3 1 5 | 2.1170 | 42.68 | 2 | 28.8 | 0.0 | 55.0 | 1.3 |
| 3 −1 3 | 2.1116 | 42.79 | 2 | 41.9 | 0.1 | 61.6 | 1.6 |
| 4 −2 2 | 2.0869 | 43.32 | 2 | 39.5 | 0.1 | 51.6 | 1.1 |
| 0 5 −3 | 2.0628 | 43.85 | 2 | 125.9 | 0.6 | 107.6 | 4.8 |
| 0 5 −4 | 1.9881 | 45.59 | 2 | 378.9 | 5.0 | 132.1 | 6.7 |
| 0 3 −6 | 1.9445 | 46.68 | 2 | 218.4 | 1.6 | 9.8 | 0.0 |
| 3 3 −5 | 1.9422 | 46.73 | 2 | 77.2 | 0.2 | 70.7 | 1.8 |
| 3 −5 3 | 1.9345 | 46.93 | 2 | 64.1 | 0.1 | 65.4 | 1.6 |
| 3 0 −6 | 1.9239 | 47.20 | 2 | 413.9 | 5.5 | 162.5 | 9.6 |
| 3 −2 4 | 1.9180 | 47.36 | 2 | 414.7 | 5.5 | 161.8 | 9.4 |
| 0 1 5 | 1.8957 | 47.95 | 2 | 40.3 | 0.1 | 54.6 | 1.1 |
| 0 5 −5 | 1.8608 | 48.91 | 2 | 6.0 | 0.0 | 55.4 | 1.0 |
| 3 3 0 | 1.7974 | 50.75 | 2 | 617.5 | 10.4 | 367.2 | 43.2 |
| 3 3 −6 | 1.7972 | 50.76 | 2 | 596.6 | 9.7 | 361.9 | 41.9 |
| −3 5 2 | 1.7954 | 50.81 | 2 | 638.9 | 11.1 | 386.1 | 47.7 |
| 3 −5 4 | 1.7903 | 50.97 | 2 | 614.0 | 10.2 | 376.1 | 45.0 |
| 3 4 −3 | 1.7810 | 51.25 | 2 | 12.7 | 0.0 | 56.4 | 1.0 |
| 3 −6 1 | 1.7760 | 51.41 | 2 | 1.1 | 0.0 | 65.1 | 1.3 |
| 0 0 6 | 1.7668 | 51.70 | 2 | 610.7 | 9.8 | 373.8 | 43.4 |
| 5 −3 2 | 1.7573 | 52.00 | 2 | 51.3 | 0.1 | 63.7 | 1.3 |
| −6 2 2 | 1.7533 | 52.12 | 2 | 639.3 | 10.5 | 389.4 | 46.5 |
| 4 2 −6 | 1.7486 | 52.27 | 2 | 95.2 | 0.2 | 78.4 | 1.9 |
| 4 2 0 | 1.7477 | 52.31 | 2 | 79.7 | 0.2 | 81.7 | 2.0 |
| 3 4 −2 | 1.7329 | 52.78 | 2 | 311.9 | 2.4 | 87.3 | 2.3 |
| 3 −6 0 | 1.7290 | 52.91 | 2 | 313.5 | 2.4 | 86.0 | 2.2 |
| −6 1 3 | 1.7243 | 53.07 | 2 | 53.2 | 0.1 | 69.2 | 1.4 |
| 0 5 1 | 1.7124 | 53.47 | 2 | 0.4 | 0.0 | 69.6 | 1.4 |
| −3 4 4 | 1.7032 | 53.78 | 2 | 366.8 | 3.2 | 136.8 | 5.5 |
| 3 2 2 | 1.7029 | 53.79 | 2 | 360.7 | 3.1 | 131.6 | 5.0 |
| −6 1 4 | 1.6810 | 54.55 | 2 | 343.6 | 2.7 | 114.9 | 3.8 |
| 6 −3 0 | 1.6772 | 54.68 | 2 | 343.5 | 2.7 | 112.7 | 3.6 |
| 3 4 −1 | 1.6472 | 55.76 | 2 | 124.3 | 0.3 | 113.0 | 3.5 |
| −3 6 1 | 1.6445 | 55.86 | 2 | 105.0 | 0.2 | 99.8 | 2.7 |
| 0 6 −1 | 1.6435 | 55.90 | 2 | 12.0 | 0.0 | 62.0 | 1.1 |
| 5 1 −6 | 1.6420 | 55.96 | 2 | 45.6 | 0.0 | 86.3 | 2.0 |
| 5 1 0 | 1.6402 | 56.02 | 2 | 71.7 | 0.1 | 99.5 | 2.7 |
| 3 3 1 | 1.6400 | 56.03 | 2 | 112.4 | 0.3 | 106.8 | 3.1 |
| −3 5 3 | 1.6391 | 56.06 | 2 | 97.6 | 0.2 | 97.7 | 2.6 |
| 4 1 2 | 1.6324 | 56.31 | 2 | 51.0 | 0.1 | 62.2 | 1.0 |
| 0 5 2 | 1.5579 | 59.27 | 2 | 249.7 | 1.2 | 41.8 | 0.4 |
| 0 6 0 | 1.5533 | 59.46 | 2 | 17.8 | 0.0 | 194.5 | 9.4 |
| 3 5 −4 | 1.5518 | 59.52 | 2 | 18.4 | 0.0 | 185.2 | 8.5 |
| 0 6 −6 | 1.5507 | 59.57 | 2 | 0.3 | 0.0 | 193.4 | 9.3 |
| 3 −7 2 | 1.5475 | 59.70 | 2 | 1.9 | 0.0 | 206.6 | 10.6 |
| 3 4 −7 | 1.5389 | 60.07 | 2 | 106.4 | 0.2 | 103.9 | 2.6 |
| 2 2 4 | 1.5388 | 60.08 | 2 | 61.1 | 0.1 | 74.9 | 1.4 |
| 3 −6 5 | 1.5336 | 60.30 | 2 | 87.6 | 0.1 | 90.9 | 2.0 |
| 5 3 −4 | 1.5301 | 60.45 | 2 | 108.5 | 0.2 | 73.9 | 1.3 |
| 6 1 −2 | 1.5282 | 60.54 | 2 | 290.4 | 1.5 | 83.6 | 1.7 |
| −6 5 2 | 1.5256 | 60.65 | 2 | 299.0 | 1.6 | 89.4 | 1.9 |
| −3 3 6 | 1.5110 | 61.30 | 2 | 11.7 | 0.0 | 204.0 | 9.9 |
| 3 1 −8 | 1.5108 | 61.31 | 2 | 5.4 | 0.0 | 196.1 | 9.1 |
| 3 1 4 | 1.5094 | 61.37 | 2 | 22.5 | 0.0 | 192.9 | 8.8 |
| 3 −3 6 | 1.5065 | 61.50 | 2 | 5.5 | 0.0 | 199.1 | 9.4 |
| 6 0 −6 | 1.5055 | 61.55 | 2 | 15.3 | 0.0 | 198.2 | 9.3 |
| −6 4 4 | 1.5036 | 61.63 | 2 | 10.3 | 0.0 | 213.4 | 10.7 |
| 6 0 0 | 1.5034 | 61.65 | 2 | 26.9 | 0.0 | 194.6 | 8.9 |
| 6 −4 2 | 1.5000 | 61.80 | 2 | 9.7 | 0.0 | 208.8 | 10.2 |
| −7 3 2 | 1.4954 | 62.01 | 2 | 64.9 | 0.1 | 69.8 | 1.1 |
| 2 6 −4 | 1.4924 | 62.15 | 2 | 52.4 | 0.0 | 95.4 | 2.1 |
| 0 4 4 | 1.4612 | 63.63 | 2 | 522.5 | 4.5 | 348.9 | 27.4 |
| 0 4 −8 | 1.4583 | 63.77 | 2 | 485.2 | 3.9 | 334.6 | 25.1 |
| 6 2 −4 | 1.4545 | 63.96 | 2 | 510.8 | 4.2 | 340.2 | 25.9 |
| 6 −6 0 | 1.4498 | 64.19 | 2 | 544.4 | 4.8 | 371.9 | 30.7 |
| 6 2 −3 | 1.4408 | 64.64 | 2 | 91.2 | 0.1 | 91.7 | 1.9 |
| −6 6 1 | 1.4371 | 64.83 | 2 | 66.7 | 0.1 | 77.5 | 1.3 |
| 3 4 −8 | 1.4235 | 65.52 | 2 | 317.1 | 1.6 | 160.2 | 5.5 |
| 3 −6 6 | 1.4189 | 65.76 | 2 | 324.0 | 1.6 | 164.1 | 5.8 |
| 0 5 3 | 1.4130 | 66.07 | 2 | 100.5 | 0.2 | 98.0 | 2.0 |
| 1 −7 0 | 1.4109 | 66.18 | 2 | 41.7 | 0.0 | 73.8 | 1.2 |
| 1 7 −4 | 1.4015 | 66.68 | 2 | 75.8 | 0.1 | 77.8 | 1.3 |
| 0 1 −8 | 1.4001 | 66.76 | 2 | 349.9 | 1.8 | 190.9 | 7.7 |
| 7 1 −4 | 1.3550 | 69.29 | 2 | 94.1 | 0.1 | 93.5 | 1.7 |

### Ordering F2-932

DFT's static cell, in P1, has a = 7.104, b = 9.307 and c = 17.865 Å, with α = 99.4°, β = 98.0° and γ = 99.8°. The thermal strain comes from the learned potential's phonons in twelve strained cells. To first order it is the elastic compliance times Σ E·γ/V, where E is a mode's energy with its zero-point part, γ its Grüneisen tensor and V the volume. At 300 K that gives 0.90%, 0.69% and 0.74% along a, b and c. The cell then has a = 7.168, b = 9.372 and c = 17.997 Å, with α = 99.4°, β = 98.3° and γ = 99.9°, which is 2.2% larger in volume. The fractional coordinates are left as DFT's.

#### Thermal motion

An atom of mass m has U = Σ E·e·e*/(m·ω²), averaged over the mesh's wave vectors and summed over the branches, where E is a mode's energy with its zero-point part and e the atom's part of its eigenvector. These come from the learned potential's harmonic phonons, on a mesh of 10×8×4. A finite mesh misses a little of the longest waves' motion. At 300 K the distinct sites have the following, in Å², with B = 8π²U for the mean.

| Element and Wyckoff letter | x | y | z | Least U | Middle | Greatest | Mean U | B |
| --- | --- | --- | --- | --- | --- | --- | --- | --- |
| Cl a | 0.0871 | 0.9046 | 0.4242 | 0.0116 | 0.0144 | 0.0181 | 0.0147 | 1.16 |
| Cl a | 0.9195 | 0.5867 | 0.0895 | 0.0139 | 0.0142 | 0.0181 | 0.0154 | 1.21 |
| Cl a | 0.9269 | 0.4299 | 0.2591 | 0.0126 | 0.0141 | 0.0176 | 0.0148 | 1.17 |
| Cl a | 0.1049 | 0.0774 | 0.2563 | 0.0119 | 0.0144 | 0.0185 | 0.0149 | 1.18 |
| Cl a | 0.0704 | 0.2310 | 0.0806 | 0.0122 | 0.0159 | 0.0205 | 0.0162 | 1.28 |
| Cl a | 0.9179 | 0.2592 | 0.4227 | 0.0125 | 0.0142 | 0.0181 | 0.0149 | 1.18 |
| Cl a | 0.4270 | 0.2416 | 0.4104 | 0.0123 | 0.0150 | 0.0180 | 0.0151 | 1.20 |
| Cl a | 0.2265 | 0.9145 | 0.0843 | 0.0124 | 0.0155 | 0.0188 | 0.0156 | 1.23 |
| Cl a | 0.2407 | 0.7621 | 0.2614 | 0.0121 | 0.0146 | 0.0181 | 0.0149 | 1.18 |
| Cl a | 0.4281 | 0.4195 | 0.2493 | 0.0134 | 0.0149 | 0.0184 | 0.0156 | 1.23 |
| Cl a | 0.4119 | 0.5653 | 0.0739 | 0.0126 | 0.0148 | 0.0182 | 0.0152 | 1.20 |
| Cl a | 0.2428 | 0.5994 | 0.4248 | 0.0117 | 0.0143 | 0.0180 | 0.0146 | 1.16 |
| Cl a | 0.7614 | 0.5815 | 0.4132 | 0.0124 | 0.0136 | 0.0178 | 0.0146 | 1.15 |
| Cl a | 0.5647 | 0.2517 | 0.0758 | 0.0127 | 0.0149 | 0.0185 | 0.0154 | 1.21 |
| Cl a | 0.6008 | 0.0982 | 0.2484 | 0.0132 | 0.0163 | 0.0181 | 0.0158 | 1.25 |
| Cl a | 0.7669 | 0.7514 | 0.2542 | 0.0126 | 0.0139 | 0.0177 | 0.0147 | 1.16 |
| Cl a | 0.7450 | 0.9092 | 0.0887 | 0.0134 | 0.0163 | 0.0183 | 0.0160 | 1.26 |
| Cl a | 0.5782 | 0.9288 | 0.4112 | 0.0121 | 0.0157 | 0.0187 | 0.0155 | 1.22 |
| Cl a | 0.1073 | 0.4121 | 0.9120 | 0.0117 | 0.0139 | 0.0176 | 0.0144 | 1.14 |
| Cl a | 0.8978 | 0.0803 | 0.5867 | 0.0121 | 0.0135 | 0.0171 | 0.0142 | 1.12 |
| Cl a | 0.9109 | 0.9308 | 0.7489 | 0.0119 | 0.0128 | 0.0166 | 0.0138 | 1.09 |
| Cl a | 0.0995 | 0.5832 | 0.7472 | 0.0126 | 0.0134 | 0.0176 | 0.0145 | 1.15 |
| Cl a | 0.0737 | 0.7384 | 0.5891 | 0.0118 | 0.0144 | 0.0175 | 0.0146 | 1.15 |
| Cl a | 0.9278 | 0.7739 | 0.9226 | 0.0122 | 0.0146 | 0.0181 | 0.0149 | 1.18 |
| Cl a | 0.4245 | 0.7542 | 0.9104 | 0.0137 | 0.0147 | 0.0179 | 0.0154 | 1.22 |
| Cl a | 0.2390 | 0.4236 | 0.5883 | 0.0120 | 0.0140 | 0.0174 | 0.0145 | 1.14 |
| Cl a | 0.2369 | 0.2519 | 0.7504 | 0.0125 | 0.0130 | 0.0175 | 0.0144 | 1.13 |
| Cl a | 0.4228 | 0.9191 | 0.7400 | 0.0123 | 0.0130 | 0.0168 | 0.0140 | 1.11 |
| Cl a | 0.4224 | 0.0725 | 0.5780 | 0.0118 | 0.0136 | 0.0178 | 0.0144 | 1.14 |
| Cl a | 0.2587 | 0.1052 | 0.9136 | 0.0120 | 0.0143 | 0.0190 | 0.0151 | 1.19 |
| Cl a | 0.7849 | 0.0942 | 0.9146 | 0.0123 | 0.0138 | 0.0178 | 0.0146 | 1.16 |
| Cl a | 0.5550 | 0.7579 | 0.5848 | 0.0114 | 0.0135 | 0.0167 | 0.0139 | 1.10 |
| Cl a | 0.5728 | 0.5906 | 0.7450 | 0.0122 | 0.0141 | 0.0175 | 0.0146 | 1.15 |
| Cl a | 0.7617 | 0.2431 | 0.7466 | 0.0117 | 0.0134 | 0.0162 | 0.0138 | 1.09 |
| Cl a | 0.7480 | 0.4068 | 0.5805 | 0.0128 | 0.0142 | 0.0177 | 0.0149 | 1.18 |
| Cl a | 0.5985 | 0.4311 | 0.9087 | 0.0132 | 0.0156 | 0.0182 | 0.0157 | 1.24 |
| Ni a | 0.0036 | 0.6729 | 0.3389 | 0.0096 | 0.0111 | 0.0188 | 0.0131 | 1.04 |
| Cu a | 0.3417 | 0.0021 | 0.3346 | 0.0094 | 0.0138 | 0.0240 | 0.0157 | 1.24 |
| Zn a | 0.6779 | 0.3327 | 0.3329 | 0.0116 | 0.0144 | 0.0297 | 0.0185 | 1.46 |
| Zn a | 0.9932 | 0.5054 | 0.5042 | 0.0112 | 0.0142 | 0.0311 | 0.0188 | 1.49 |
| Zn a | 0.9912 | 0.8358 | 0.1702 | 0.0116 | 0.0142 | 0.0301 | 0.0186 | 1.47 |
| Zn a | 0.9965 | 0.3339 | 0.6659 | 0.0115 | 0.0134 | 0.0291 | 0.0180 | 1.42 |
| Cu a | 0.3382 | 0.3330 | 0.9934 | 0.0099 | 0.0132 | 0.0240 | 0.0157 | 1.24 |
| Mn a | 0.6712 | 0.6695 | 0.9990 | 0.0108 | 0.0131 | 0.0272 | 0.0170 | 1.34 |
| Ni a | 0.0094 | 0.1707 | 0.8309 | 0.0095 | 0.0107 | 0.0183 | 0.0128 | 1.01 |
| Ni a | 0.3256 | 0.6691 | 0.6659 | 0.0095 | 0.0109 | 0.0180 | 0.0128 | 1.01 |
| Zn a | 0.3472 | 0.5009 | 0.8291 | 0.0116 | 0.0138 | 0.0293 | 0.0182 | 1.44 |
| Mn a | 0.6690 | 0.8421 | 0.8304 | 0.0108 | 0.0119 | 0.0278 | 0.0168 | 1.33 |
| Cu a | 0.0003 | 0.0046 | 0.0016 | 0.0100 | 0.0135 | 0.0246 | 0.0160 | 1.26 |
| Mn a | 0.3356 | 0.1661 | 0.1664 | 0.0106 | 0.0132 | 0.0296 | 0.0178 | 1.41 |
| Cu a | 0.3233 | 0.8346 | 0.5031 | 0.0095 | 0.0128 | 0.0234 | 0.0153 | 1.20 |
| Mn a | 0.6717 | 0.4995 | 0.1678 | 0.0113 | 0.0121 | 0.0283 | 0.0172 | 1.36 |
| Zn a | 0.6712 | 0.1626 | 0.4974 | 0.0112 | 0.0143 | 0.0317 | 0.0191 | 1.50 |
| Ni a | 0.6636 | 0.0023 | 0.6650 | 0.0095 | 0.0105 | 0.0178 | 0.0126 | 0.99 |

| T (K) | Mean U of Cl | Mean U of Ni | Mean U of Cu | Mean U of Zn | Mean U of Mn |
| --- | --- | --- | --- | --- | --- |
| 0 | 0.0031 | 0.0022 | 0.0025 | 0.0028 | 0.0028 |
| 100 | 0.0058 | 0.0048 | 0.0057 | 0.0067 | 0.0063 |
| 200 | 0.0102 | 0.0087 | 0.0106 | 0.0125 | 0.0117 |
| 300 | 0.0149 | 0.0128 | 0.0157 | 0.0185 | 0.0172 |
| 400 | 0.0196 | 0.0170 | 0.0208 | 0.0246 | 0.0228 |
| 600 | 0.0292 | 0.0253 | 0.0310 | 0.0368 | 0.0341 |
| 900 | 0.0436 | 0.0379 | 0.0465 | 0.0551 | 0.0510 |

#### The strongest X-ray line, worked through

For −1 1 1, d = 5.8378 Å, so 2θ = 15.16° and sin θ/λ = 0.0856 per Å. Each element's sum is over its atoms in the calculated cell of 54, and holds their phases and thermal factors.

| Element | f (electrons) | Sum, real part | Imaginary part |
| --- | --- | --- | --- |
| Cl | 15.66 | 3.469 | 0.021 |
| Ni | 26.32 | 3.954 | 0.085 |
| Cu | 27.54 | 3.941 | 0.022 |
| Zn | 28.42 | 5.877 | −0.038 |
| Mn | 23.14 | 3.934 | −0.041 |

Adding f times each sum gives |F| = 525.0 electrons. The line's strength is |F|² times the number of equivalent reflections, 2, times the Lorentz and polarisation factor (1 + cos²2θ)/(sin²θ·cos θ) = 111.9. Neutrons have the same form without the factor 1 + cos²2θ.

#### Lines

From 2θ = 3.1° to 70°, 100 distinct reflections reach 1% of the strongest for X-rays or for neutrons. Reflections that overlap are listed apart.

| h k l | d (Å) | 2θ (°) | Equivalents | X-ray F (electrons) | X-ray strength (strongest = 100) | Neutron F (fm) | Neutron strength (strongest = 100) |
| --- | --- | --- | --- | --- | --- | --- | --- |
| 0 0 1 | 17.4784 | 5.05 | 2 | 22.1 | 1.6 | 35.6 | 34.0 |
| 0 1 0 | 9.0613 | 9.75 | 2 | 10.3 | 0.1 | 14.4 | 1.5 |
| 0 1 −1 | 8.7615 | 10.09 | 2 | 7.9 | 0.1 | 22.5 | 3.4 |
| 0 1 1 | 7.4789 | 11.82 | 2 | 22.7 | 0.3 | 36.0 | 6.4 |
| 0 1 −2 | 6.9978 | 12.64 | 2 | 10.3 | 0.1 | 15.7 | 1.1 |
| 1 0 0 | 6.9511 | 12.72 | 2 | 18.3 | 0.2 | 35.4 | 5.3 |
| 1 −1 0 | 6.1373 | 14.42 | 2 | 18.1 | 0.1 | 32.8 | 3.6 |
| 1 0 1 | 6.0999 | 14.51 | 2 | 20.5 | 0.2 | 32.9 | 3.6 |
| 1 0 −2 | 5.9783 | 14.81 | 2 | 7.5 | 0.0 | 19.1 | 1.2 |
| −1 1 1 | 5.8378 | 15.16 | 2 | 525.0 | 100.0 | 123.1 | 45.6 |
| 0 0 3 | 5.8261 | 15.20 | 2 | 16.7 | 0.1 | 39.1 | 4.6 |
| 0 1 2 | 5.7616 | 15.37 | 2 | 17.6 | 0.1 | 31.3 | 2.9 |
| −1 1 2 | 5.0844 | 17.43 | 2 | 26.1 | 0.2 | 37.2 | 3.2 |
| 1 1 0 | 5.0506 | 17.55 | 2 | 22.4 | 0.1 | 34.9 | 2.8 |
| 1 −1 2 | 4.9629 | 17.86 | 2 | 5.8 | 0.0 | 32.3 | 2.3 |
| 1 1 1 | 4.5736 | 19.39 | 2 | 20.9 | 0.1 | 37.6 | 2.6 |
| 0 2 −2 | 4.3808 | 20.25 | 2 | 8.4 | 0.0 | 25.7 | 1.1 |
| 0 1 −4 | 4.2698 | 20.79 | 2 | 15.6 | 0.0 | 33.4 | 1.8 |
| 0 2 1 | 4.1944 | 21.17 | 2 | 12.7 | 0.0 | 27.6 | 1.2 |
| −1 2 2 | 3.6824 | 24.15 | 2 | 18.0 | 0.0 | 29.8 | 1.1 |
| −1 1 4 | 3.6036 | 24.69 | 2 | 9.6 | 0.0 | 33.2 | 1.3 |
| 1 2 −1 | 3.5901 | 24.78 | 2 | 8.1 | 0.0 | 33.3 | 1.3 |
| 0 0 5 | 3.4957 | 25.46 | 2 | 19.5 | 0.0 | 43.4 | 2.1 |
| 0 1 −5 | 3.4946 | 25.47 | 2 | 11.2 | 0.0 | 34.4 | 1.3 |
| −2 1 1 | 3.4879 | 25.52 | 2 | 12.0 | 0.0 | 33.5 | 1.2 |
| 2 0 0 | 3.4755 | 25.61 | 2 | 17.7 | 0.0 | 32.2 | 1.1 |
| 1 1 −5 | 3.2550 | 27.38 | 2 | 55.6 | 0.3 | 49.7 | 2.4 |
| 2 1 −1 | 3.1211 | 28.58 | 2 | 33.6 | 0.1 | 34.0 | 1.0 |
| 1 2 −4 | 3.1096 | 28.68 | 2 | 421.5 | 17.1 | 92.5 | 7.5 |
| 2 1 −2 | 3.0973 | 28.80 | 2 | 31.9 | 0.1 | 49.5 | 2.1 |
| 0 3 −2 | 3.0408 | 29.35 | 2 | 15.6 | 0.0 | 40.4 | 1.4 |
| 1 2 2 | 3.0059 | 29.70 | 2 | 381.9 | 13.1 | 64.5 | 3.4 |
| 1 −1 5 | 3.0045 | 29.71 | 2 | 397.2 | 14.1 | 76.2 | 4.7 |
| 2 1 −3 | 2.9831 | 29.93 | 2 | 69.1 | 0.4 | 41.2 | 1.4 |
| 0 3 −3 | 2.9205 | 30.59 | 2 | 30.3 | 0.1 | 237.7 | 43.8 |
| −2 2 2 | 2.9189 | 30.60 | 2 | 37.4 | 0.1 | 236.1 | 43.1 |
| 0 0 6 | 2.9131 | 30.67 | 2 | 31.7 | 0.1 | 238.6 | 43.9 |
| 2 1 1 | 2.8973 | 30.84 | 2 | 31.4 | 0.1 | 239.3 | 43.7 |
| 1 0 −6 | 2.8735 | 31.10 | 2 | 26.3 | 0.1 | 48.4 | 1.8 |
| 2 1 −5 | 2.5970 | 34.51 | 2 | 786.8 | 40.1 | 402.1 | 100.0 |
| 0 3 3 | 2.4930 | 36.00 | 2 | 783.5 | 36.3 | 406.7 | 94.7 |
| 2 −2 4 | 2.4814 | 36.17 | 2 | 783.6 | 35.9 | 408.2 | 94.6 |
| 2 1 −6 | 2.3833 | 37.71 | 2 | 66.6 | 0.2 | 61.7 | 2.0 |
| −1 1 7 | 2.3339 | 38.54 | 2 | 304.8 | 4.7 | 34.4 | 0.6 |
| 3 0 0 | 2.3170 | 38.84 | 2 | 319.3 | 5.1 | 46.3 | 1.1 |
| 1 −4 2 | 2.2956 | 39.21 | 2 | 287.5 | 4.0 | 19.2 | 0.2 |
| 0 3 4 | 2.2876 | 39.36 | 2 | 34.2 | 0.1 | 45.6 | 1.0 |
| 2 −2 5 | 2.2773 | 39.54 | 2 | 53.4 | 0.1 | 53.9 | 1.4 |
| 3 0 −6 | 1.9928 | 45.48 | 2 | 387.0 | 5.3 | 135.4 | 6.9 |
| −3 3 3 | 1.9459 | 46.64 | 2 | 219.9 | 1.6 | 9.8 | 0.0 |
| 3 −2 4 | 1.9431 | 46.71 | 2 | 39.5 | 0.1 | 56.7 | 1.2 |
| −1 4 4 | 1.9251 | 47.17 | 2 | 418.3 | 5.7 | 165.2 | 9.7 |
| 0 3 6 | 1.9205 | 47.29 | 2 | 36.5 | 0.0 | 58.2 | 1.2 |
| 3 −3 3 | 1.9149 | 47.44 | 2 | 405.9 | 5.3 | 154.8 | 8.4 |
| −1 2 8 | 1.8837 | 48.28 | 2 | 60.7 | 0.1 | 57.9 | 1.1 |
| −2 2 8 | 1.8018 | 50.62 | 2 | 606.9 | 10.1 | 367.3 | 42.4 |
| 0 3 −9 | 1.7982 | 50.73 | 2 | 636.4 | 11.1 | 381.7 | 45.7 |
| 2 4 −2 | 1.7951 | 50.82 | 2 | 638.4 | 11.1 | 382.8 | 45.8 |
| −4 1 1 | 1.7900 | 50.98 | 2 | 609.8 | 10.1 | 371.3 | 42.9 |
| 2 4 −4 | 1.7717 | 51.54 | 2 | 79.3 | 0.2 | 62.3 | 1.2 |
| 2 −5 1 | 1.7651 | 51.75 | 2 | 610.9 | 9.8 | 373.9 | 42.4 |
| 2 1 7 | 1.7523 | 52.16 | 2 | 637.3 | 10.4 | 387.6 | 45.0 |
| 1 2 −10 | 1.7359 | 52.68 | 2 | 326.3 | 2.7 | 95.9 | 2.7 |
| 3 3 −3 | 1.7295 | 52.90 | 2 | 316.6 | 2.5 | 85.5 | 2.1 |
| 1 −3 9 | 1.7223 | 53.14 | 2 | 64.8 | 0.1 | 72.1 | 1.5 |
| 1 5 −1 | 1.7024 | 53.81 | 2 | 371.3 | 3.3 | 139.0 | 5.5 |
| 1 −4 8 | 1.7016 | 53.83 | 2 | 358.6 | 3.1 | 127.8 | 4.6 |
| 2 4 1 | 1.6975 | 53.97 | 2 | 42.7 | 0.0 | 67.3 | 1.3 |
| 1 2 8 | 1.6816 | 54.52 | 2 | 352.9 | 2.9 | 122.7 | 4.2 |
| 3 0 6 | 1.6751 | 54.76 | 2 | 331.6 | 2.5 | 101.9 | 2.9 |
| −2 2 9 | 1.6604 | 55.28 | 2 | 62.0 | 0.1 | 64.7 | 1.1 |
| 0 3 −10 | 1.6571 | 55.40 | 2 | 81.3 | 0.1 | 78.2 | 1.7 |
| 1 −2 10 | 1.6560 | 55.44 | 2 | 41.3 | 0.0 | 66.9 | 1.2 |
| 2 1 8 | 1.6158 | 56.94 | 2 | 59.7 | 0.1 | 66.4 | 1.1 |
| 1 5 −7 | 1.5580 | 59.26 | 2 | 259.2 | 1.3 | 46.8 | 0.5 |
| 2 1 −11 | 1.5559 | 59.35 | 2 | 12.7 | 0.0 | 198.0 | 9.6 |
| 2 4 −8 | 1.5548 | 59.40 | 2 | 19.1 | 0.0 | 199.5 | 9.7 |
| −4 1 7 | 1.5541 | 59.43 | 2 | 3.3 | 0.0 | 195.1 | 9.3 |
| 4 2 −4 | 1.5486 | 59.66 | 2 | 12.3 | 0.0 | 200.0 | 9.7 |
| 1 −1 11 | 1.5287 | 60.51 | 2 | 284.4 | 1.5 | 74.7 | 1.3 |
| 3 3 3 | 1.5245 | 60.70 | 2 | 306.6 | 1.7 | 96.5 | 2.2 |
| 4 2 0 | 1.5241 | 60.72 | 2 | 83.9 | 0.1 | 70.9 | 1.2 |
| −2 5 5 | 1.5120 | 61.26 | 2 | 7.4 | 0.0 | 196.0 | 8.9 |
| 0 6 0 | 1.5102 | 61.34 | 2 | 18.2 | 0.0 | 199.3 | 9.2 |
| 2 −5 7 | 1.5073 | 61.47 | 2 | 15.2 | 0.0 | 201.3 | 9.4 |
| 0 3 9 | 1.5071 | 61.48 | 2 | 14.5 | 0.0 | 201.7 | 9.4 |
| 4 −4 2 | 1.5046 | 61.59 | 2 | 4.5 | 0.0 | 199.1 | 9.2 |
| 2 4 4 | 1.5030 | 61.66 | 2 | 20.2 | 0.0 | 204.2 | 9.6 |
| 2 −2 10 | 1.5022 | 61.70 | 2 | 17.3 | 0.0 | 205.6 | 9.7 |
| 4 −1 5 | 1.4977 | 61.91 | 2 | 11.5 | 0.0 | 205.4 | 9.7 |
| 3 1 7 | 1.4812 | 62.67 | 2 | 52.5 | 0.0 | 69.5 | 1.1 |
| 0 6 −6 | 1.4603 | 63.67 | 2 | 533.3 | 4.7 | 357.1 | 28.0 |
| −4 4 4 | 1.4594 | 63.71 | 2 | 485.6 | 3.9 | 333.0 | 24.4 |
| 0 0 12 | 1.4565 | 63.86 | 2 | 528.9 | 4.6 | 354.9 | 27.6 |
| 4 2 2 | 1.4486 | 64.25 | 2 | 533.6 | 4.6 | 359.7 | 28.1 |
| −3 3 9 | 1.4269 | 65.35 | 2 | 327.9 | 1.7 | 166.8 | 5.9 |
| −5 2 2 | 1.4190 | 65.75 | 2 | 319.7 | 1.6 | 158.1 | 5.3 |
| 3 −6 0 | 1.3991 | 66.81 | 2 | 347.0 | 1.8 | 187.4 | 7.2 |
| 1 0 12 | 1.3776 | 67.99 | 2 | 69.8 | 0.1 | 80.4 | 1.3 |
| 0 0 13 | 1.3445 | 69.91 | 2 | 78.9 | 0.1 | 84.1 | 1.4 |

### Limits

As a test, six supercells were drawn from the harmonic phonons' own distribution of displacements, with zero-point motion. This is the rms force that the harmonic constants miss in them, as a share of the whole, at the first of 100, 300 and 600 K where it passes 40%. The test's supercell is smaller than the phonons', and has harmonic constants of its own. A large share need not shift an element's mean frequency much.

| T (K) | All atoms of ordering S469 | Cl | Mn | Ni | Cu | Zn |
| --- | --- | --- | --- | --- | --- | --- |
| 300 | 35% | 33% | 32% | 33% | 30% | 48% |
| 600 | 44% | 43% | 46% | 39% | 39% | 54% |

| T (K) | All atoms of ordering S1056 | Cl | Mn | Ni | Cu | Zn |
| --- | --- | --- | --- | --- | --- | --- |
| 300 | 34% | 32% | 32% | 34% | 31% | 45% |
| 600 | 43% | 42% | 41% | 37% | 40% | 54% |

| T (K) | All atoms of ordering F2-932 | Cl | Ni | Cu | Zn | Mn |
| --- | --- | --- | --- | --- | --- | --- |
| 300 | 33% | 32% | 30% | 33% | 42% | 32% |
| 600 | 42% | 41% | 37% | 46% | 52% | 36% |

Texture, absorption, anomalous scattering and diffuse scattering are left out. Each ordering is periodic, so lines that come only from its order would be weaker, broader or absent in a disordered sample. The neutron pattern is the nuclei's alone, with no magnetic lines. In ordering S469 44% of the rms force at 600 K isn't harmonic, so its values at that temperature and above are rough. For Zn in ordering S469 48% of the rms force isn't harmonic at 300 K, so that element's motion is rough from there. In ordering S1056 43% of the rms force at 600 K isn't harmonic, so its values at that temperature and above are rough. For Zn in ordering S1056 45% of the rms force isn't harmonic at 300 K, so that element's motion is rough from there. In ordering F2-932 42% of the rms force at 600 K isn't harmonic, so its values at that temperature and above are rough. For Zn in ordering F2-932 42% of the rms force isn't harmonic at 300 K, so that element's motion is rough from there. No separate long-range electric term is added to the phonons, so the splitting of longitudinal from transverse optical modes is missing at Γ and rough near it. Fluorescence from Mn would raise the background at this wavelength (copper Kα₁).

## Local structure and the atoms' vibrations of polymorph F2

The phonons here are calculated in the learned interatomic potential that was used for the structure search.

Total scattering and X-ray absorption fine structure see distances between atoms, blurred by vibration. Neighbours tend to move together, so the blur is less than their separate motions would give. For two atoms joined by the unit vector d, the mean square relative displacement is σ² = d·U₁·d + d·U₂·d − 2⟨(d·u₁)(d·u₂)⟩, where U is an atom's own mean square displacement and the last term is summed over all the phonons with their phases.

Polymorph F2 is an ensemble of orderings. This covers ordering S469 (P1, 54 atoms), ordering S1056 (P1, 54 atoms) and ordering F2-932 (P1, 54 atoms), which stand for 75%, 18% and 6% of its weight at 300 K, each for itself and for any uncalculated orderings that are assigned to it.

### Ordering S469

The phonons are the learned potential's, from a supercell of 1998 atoms and a mesh of 12×6×4 wave vectors. Distances are those of its static structure, with no thermal expansion.

#### Near contacts

Each row is a set of contacts that symmetry makes equal, in the first shell of its two elements. Two elements are listed if their shortest distance is within 1.25 times the larger of their nearest-neighbour distances. A shell ends at the widest gap in their distances that begins within 1.35 times the shortest. σ² is in Å². The last column is the share of the two atoms' separate motion at 300 K that their moving together removes.

| Pair | Length (Å) | In the primitive cell | σ² at 20 K | σ² at 100 K | σ² at 200 K | σ² at 300 K | σ² at 450 K | σ² at 600 K | Correlation |
| --- | --- | --- | --- | --- | --- | --- | --- | --- | --- |
| Mn–Cl | 2.511 | 1 | 0.0037 | 0.0043 | 0.0062 | 0.0086 | 0.0125 | 0.0164 | 73% |
| Mn–Cl | 2.514 | 1 | 0.0037 | 0.0043 | 0.0063 | 0.0088 | 0.0126 | 0.0166 | 73% |
| Mn–Cl | 2.514 | 1 | 0.0037 | 0.0043 | 0.0063 | 0.0087 | 0.0126 | 0.0165 | 72% |
| Mn–Cl | 2.516 | 1 | 0.0037 | 0.0043 | 0.0064 | 0.0088 | 0.0127 | 0.0167 | 73% |
| Mn–Cl | 2.517 | 1 | 0.0037 | 0.0044 | 0.0064 | 0.0089 | 0.0128 | 0.0168 | 72% |
| Mn–Cl | 2.518 | 1 | 0.0037 | 0.0043 | 0.0062 | 0.0086 | 0.0124 | 0.0163 | 73% |
| Mn–Cl | 2.518 | 1 | 0.0037 | 0.0043 | 0.0062 | 0.0086 | 0.0124 | 0.0163 | 74% |
| Mn–Cl | 2.519 | 1 | 0.0038 | 0.0044 | 0.0065 | 0.0089 | 0.0129 | 0.0170 | 73% |
| Mn–Cl | 2.521 | 1 | 0.0037 | 0.0043 | 0.0063 | 0.0087 | 0.0125 | 0.0165 | 73% |
| Mn–Cl | 2.521 | 1 | 0.0038 | 0.0044 | 0.0065 | 0.0090 | 0.0130 | 0.0170 | 72% |
| Mn–Cl | 2.523 | 1 | 0.0038 | 0.0044 | 0.0065 | 0.0090 | 0.0130 | 0.0171 | 72% |
| Mn–Cl | 2.524 | 1 | 0.0037 | 0.0044 | 0.0064 | 0.0088 | 0.0127 | 0.0167 | 73% |
| Mn–Cl | 2.525 | 1 | 0.0038 | 0.0044 | 0.0064 | 0.0089 | 0.0128 | 0.0168 | 72% |
| Mn–Cl | 2.525 | 1 | 0.0038 | 0.0045 | 0.0066 | 0.0091 | 0.0132 | 0.0173 | 71% |
| Mn–Cl | 2.526 | 1 | 0.0038 | 0.0044 | 0.0064 | 0.0089 | 0.0129 | 0.0169 | 72% |
| Mn–Cl | 2.526 | 1 | 0.0038 | 0.0045 | 0.0066 | 0.0092 | 0.0133 | 0.0175 | 71% |
| Mn–Cl | 2.527 | 1 | 0.0038 | 0.0044 | 0.0065 | 0.0089 | 0.0129 | 0.0170 | 72% |
| Mn–Cl | 2.528 | 1 | 0.0038 | 0.0044 | 0.0065 | 0.0090 | 0.0130 | 0.0171 | 71% |
| Mn–Cl | 2.529 | 1 | 0.0038 | 0.0044 | 0.0065 | 0.0091 | 0.0131 | 0.0173 | 72% |
| Mn–Cl | 2.529 | 1 | 0.0038 | 0.0044 | 0.0065 | 0.0090 | 0.0130 | 0.0171 | 71% |
| Mn–Cl | 2.530 | 1 | 0.0038 | 0.0045 | 0.0067 | 0.0094 | 0.0136 | 0.0178 | 71% |
| Mn–Cl | 2.530 | 1 | 0.0038 | 0.0044 | 0.0065 | 0.0091 | 0.0131 | 0.0172 | 72% |
| Mn–Cl | 2.531 | 1 | 0.0039 | 0.0046 | 0.0068 | 0.0094 | 0.0136 | 0.0179 | 71% |
| Mn–Cl | 2.533 | 1 | 0.0038 | 0.0045 | 0.0066 | 0.0092 | 0.0133 | 0.0175 | 72% |
| Ni–Cl | 2.342 | 1 | 0.0029 | 0.0031 | 0.0041 | 0.0055 | 0.0078 | 0.0102 | 78% |
| Ni–Cl | 2.349 | 1 | 0.0030 | 0.0032 | 0.0043 | 0.0057 | 0.0081 | 0.0105 | 78% |
| Ni–Cl | 2.382 | 1 | 0.0032 | 0.0035 | 0.0049 | 0.0066 | 0.0094 | 0.0123 | 73% |
| Ni–Cl | 2.384 | 1 | 0.0032 | 0.0035 | 0.0049 | 0.0066 | 0.0095 | 0.0124 | 73% |
| Ni–Cl | 2.387 | 1 | 0.0033 | 0.0037 | 0.0051 | 0.0070 | 0.0100 | 0.0131 | 72% |
| Ni–Cl | 2.389 | 1 | 0.0033 | 0.0037 | 0.0052 | 0.0071 | 0.0101 | 0.0133 | 73% |
| Ni–Cl | 2.392 | 1 | 0.0033 | 0.0037 | 0.0053 | 0.0072 | 0.0103 | 0.0135 | 72% |
| Ni–Cl | 2.392 | 1 | 0.0033 | 0.0037 | 0.0053 | 0.0072 | 0.0103 | 0.0135 | 72% |
| Ni–Cl | 2.398 | 1 | 0.0034 | 0.0038 | 0.0053 | 0.0073 | 0.0104 | 0.0136 | 71% |
| Ni–Cl | 2.401 | 1 | 0.0034 | 0.0038 | 0.0055 | 0.0075 | 0.0107 | 0.0140 | 71% |
| Ni–Cl | 2.404 | 1 | 0.0034 | 0.0038 | 0.0054 | 0.0075 | 0.0107 | 0.0140 | 70% |
| Ni–Cl | 2.406 | 1 | 0.0035 | 0.0039 | 0.0056 | 0.0077 | 0.0111 | 0.0145 | 71% |
| Ni–Cl | 2.406 | 1 | 0.0035 | 0.0039 | 0.0056 | 0.0076 | 0.0110 | 0.0144 | 72% |
| Ni–Cl | 2.406 | 1 | 0.0035 | 0.0039 | 0.0056 | 0.0076 | 0.0110 | 0.0144 | 72% |
| Ni–Cl | 2.413 | 1 | 0.0036 | 0.0040 | 0.0058 | 0.0079 | 0.0114 | 0.0150 | 70% |
| Ni–Cl | 2.415 | 1 | 0.0036 | 0.0040 | 0.0058 | 0.0080 | 0.0115 | 0.0151 | 70% |
| Ni–Cl | 2.415 | 1 | 0.0036 | 0.0040 | 0.0058 | 0.0080 | 0.0115 | 0.0151 | 70% |
| Ni–Cl | 2.416 | 1 | 0.0036 | 0.0041 | 0.0059 | 0.0081 | 0.0116 | 0.0152 | 70% |
| Ni–Cl | 2.437 | 1 | 0.0038 | 0.0044 | 0.0065 | 0.0090 | 0.0131 | 0.0172 | 68% |
| Ni–Cl | 2.442 | 1 | 0.0038 | 0.0045 | 0.0067 | 0.0093 | 0.0135 | 0.0177 | 67% |
| Ni–Cl | 2.450 | 1 | 0.0039 | 0.0046 | 0.0069 | 0.0096 | 0.0139 | 0.0183 | 66% |
| Ni–Cl | 2.453 | 1 | 0.0040 | 0.0047 | 0.0070 | 0.0098 | 0.0142 | 0.0186 | 66% |
| Ni–Cl | 2.473 | 1 | 0.0042 | 0.0050 | 0.0077 | 0.0108 | 0.0157 | 0.0207 | 63% |
| Ni–Cl | 2.474 | 1 | 0.0042 | 0.0051 | 0.0077 | 0.0109 | 0.0158 | 0.0208 | 63% |
| Cu–Cl | 2.289 | 1 | 0.0028 | 0.0030 | 0.0040 | 0.0053 | 0.0075 | 0.0098 | 80% |
| Cu–Cl | 2.292 | 1 | 0.0028 | 0.0030 | 0.0040 | 0.0054 | 0.0076 | 0.0099 | 80% |
| Cu–Cl | 2.298 | 1 | 0.0028 | 0.0031 | 0.0042 | 0.0056 | 0.0079 | 0.0103 | 80% |
| Cu–Cl | 2.298 | 1 | 0.0029 | 0.0031 | 0.0042 | 0.0056 | 0.0079 | 0.0104 | 80% |
| Cu–Cl | 2.298 | 1 | 0.0028 | 0.0031 | 0.0041 | 0.0055 | 0.0078 | 0.0102 | 80% |
| Cu–Cl | 2.300 | 1 | 0.0028 | 0.0031 | 0.0041 | 0.0055 | 0.0078 | 0.0102 | 80% |
| Cu–Cl | 2.300 | 1 | 0.0029 | 0.0031 | 0.0042 | 0.0056 | 0.0079 | 0.0103 | 80% |
| Cu–Cl | 2.301 | 1 | 0.0029 | 0.0032 | 0.0043 | 0.0057 | 0.0081 | 0.0106 | 79% |
| Cu–Cl | 2.303 | 1 | 0.0029 | 0.0031 | 0.0042 | 0.0056 | 0.0079 | 0.0104 | 80% |
| Cu–Cl | 2.305 | 1 | 0.0029 | 0.0031 | 0.0042 | 0.0057 | 0.0080 | 0.0105 | 80% |
| Cu–Cl | 2.306 | 1 | 0.0029 | 0.0032 | 0.0044 | 0.0059 | 0.0083 | 0.0109 | 80% |
| Cu–Cl | 2.307 | 1 | 0.0029 | 0.0032 | 0.0043 | 0.0057 | 0.0081 | 0.0106 | 80% |
| Cu–Cl | 2.327 | 1 | 0.0031 | 0.0035 | 0.0050 | 0.0067 | 0.0096 | 0.0126 | 75% |
| Cu–Cl | 2.331 | 1 | 0.0031 | 0.0035 | 0.0048 | 0.0066 | 0.0094 | 0.0123 | 75% |
| Cu–Cl | 2.332 | 1 | 0.0032 | 0.0036 | 0.0051 | 0.0070 | 0.0100 | 0.0131 | 75% |
| Cu–Cl | 2.340 | 1 | 0.0032 | 0.0036 | 0.0051 | 0.0069 | 0.0099 | 0.0129 | 74% |
| Cu–Cl | 2.686 | 1 | 0.0058 | 0.0086 | 0.0147 | 0.0214 | 0.0316 | 0.0419 | 43% |
| Cu–Cl | 2.695 | 1 | 0.0059 | 0.0088 | 0.0151 | 0.0219 | 0.0323 | 0.0429 | 43% |
| Cu–Cl | 2.696 | 1 | 0.0059 | 0.0089 | 0.0154 | 0.0224 | 0.0331 | 0.0439 | 42% |
| Cu–Cl | 2.701 | 1 | 0.0060 | 0.0091 | 0.0158 | 0.0229 | 0.0339 | 0.0450 | 41% |
| Cu–Cl | 2.718 | 1 | 0.0059 | 0.0088 | 0.0151 | 0.0219 | 0.0323 | 0.0429 | 43% |
| Cu–Cl | 2.718 | 1 | 0.0059 | 0.0088 | 0.0151 | 0.0220 | 0.0324 | 0.0430 | 42% |
| Cu–Cl | 2.722 | 1 | 0.0059 | 0.0088 | 0.0151 | 0.0219 | 0.0324 | 0.0429 | 42% |
| Cu–Cl | 2.725 | 1 | 0.0060 | 0.0089 | 0.0153 | 0.0223 | 0.0329 | 0.0437 | 42% |
| Zn–Cl | 2.376 | 1 | 0.0032 | 0.0037 | 0.0054 | 0.0074 | 0.0106 | 0.0139 | 76% |
| Zn–Cl | 2.386 | 1 | 0.0033 | 0.0039 | 0.0056 | 0.0078 | 0.0112 | 0.0147 | 76% |
| Zn–Cl | 2.417 | 1 | 0.0036 | 0.0045 | 0.0068 | 0.0095 | 0.0138 | 0.0182 | 69% |
| Zn–Cl | 2.428 | 1 | 0.0038 | 0.0048 | 0.0074 | 0.0104 | 0.0151 | 0.0198 | 65% |
| Zn–Cl | 2.430 | 1 | 0.0037 | 0.0047 | 0.0073 | 0.0102 | 0.0148 | 0.0195 | 67% |
| Zn–Cl | 2.433 | 1 | 0.0038 | 0.0047 | 0.0072 | 0.0101 | 0.0147 | 0.0193 | 68% |
| Zn–Cl | 2.433 | 1 | 0.0037 | 0.0046 | 0.0069 | 0.0097 | 0.0140 | 0.0185 | 69% |
| Zn–Cl | 2.435 | 1 | 0.0038 | 0.0047 | 0.0073 | 0.0102 | 0.0148 | 0.0195 | 67% |
| Zn–Cl | 2.441 | 1 | 0.0039 | 0.0049 | 0.0076 | 0.0107 | 0.0156 | 0.0205 | 66% |
| Zn–Cl | 2.441 | 1 | 0.0039 | 0.0050 | 0.0077 | 0.0109 | 0.0158 | 0.0209 | 66% |
| Zn–Cl | 2.441 | 1 | 0.0038 | 0.0047 | 0.0071 | 0.0100 | 0.0146 | 0.0192 | 68% |
| Zn–Cl | 2.443 | 1 | 0.0039 | 0.0050 | 0.0077 | 0.0108 | 0.0158 | 0.0208 | 67% |
| Zn–Cl | 2.443 | 1 | 0.0039 | 0.0051 | 0.0079 | 0.0112 | 0.0163 | 0.0216 | 63% |
| Zn–Cl | 2.444 | 1 | 0.0039 | 0.0050 | 0.0077 | 0.0109 | 0.0159 | 0.0210 | 66% |
| Zn–Cl | 2.445 | 1 | 0.0040 | 0.0050 | 0.0078 | 0.0110 | 0.0160 | 0.0212 | 66% |
| Zn–Cl | 2.447 | 1 | 0.0040 | 0.0051 | 0.0079 | 0.0112 | 0.0163 | 0.0215 | 65% |
| Zn–Cl | 2.449 | 1 | 0.0040 | 0.0050 | 0.0078 | 0.0110 | 0.0160 | 0.0211 | 65% |
| Zn–Cl | 2.451 | 1 | 0.0040 | 0.0051 | 0.0079 | 0.0112 | 0.0163 | 0.0215 | 66% |
| Zn–Cl | 2.454 | 1 | 0.0041 | 0.0051 | 0.0080 | 0.0112 | 0.0164 | 0.0216 | 66% |
| Zn–Cl | 2.454 | 1 | 0.0040 | 0.0051 | 0.0080 | 0.0112 | 0.0164 | 0.0216 | 66% |
| Zn–Cl | 2.455 | 1 | 0.0041 | 0.0053 | 0.0083 | 0.0117 | 0.0171 | 0.0226 | 63% |
| Zn–Cl | 2.460 | 1 | 0.0042 | 0.0054 | 0.0085 | 0.0121 | 0.0176 | 0.0233 | 64% |
| Zn–Cl | 2.467 | 1 | 0.0042 | 0.0056 | 0.0088 | 0.0125 | 0.0183 | 0.0242 | 63% |
| Zn–Cl | 2.469 | 1 | 0.0042 | 0.0055 | 0.0086 | 0.0123 | 0.0179 | 0.0236 | 64% |
| Zn–Cl | 2.470 | 1 | 0.0042 | 0.0055 | 0.0087 | 0.0123 | 0.0180 | 0.0238 | 63% |
| Zn–Cl | 2.470 | 1 | 0.0043 | 0.0056 | 0.0090 | 0.0128 | 0.0187 | 0.0247 | 63% |
| Zn–Cl | 2.475 | 1 | 0.0043 | 0.0058 | 0.0092 | 0.0132 | 0.0192 | 0.0254 | 62% |
| Zn–Cl | 2.475 | 1 | 0.0043 | 0.0057 | 0.0091 | 0.0129 | 0.0189 | 0.0250 | 62% |
| Zn–Cl | 2.476 | 1 | 0.0044 | 0.0058 | 0.0093 | 0.0132 | 0.0194 | 0.0256 | 61% |
| Zn–Cl | 2.486 | 1 | 0.0044 | 0.0060 | 0.0097 | 0.0138 | 0.0202 | 0.0267 | 61% |
| Zn–Cl | 2.490 | 1 | 0.0045 | 0.0061 | 0.0098 | 0.0141 | 0.0206 | 0.0273 | 59% |
| Zn–Cl | 2.501 | 1 | 0.0046 | 0.0064 | 0.0104 | 0.0149 | 0.0219 | 0.0290 | 58% |
| Zn–Cl | 2.502 | 1 | 0.0047 | 0.0066 | 0.0109 | 0.0156 | 0.0230 | 0.0304 | 59% |
| Zn–Cl | 2.515 | 1 | 0.0048 | 0.0069 | 0.0114 | 0.0165 | 0.0242 | 0.0321 | 57% |
| Zn–Cl | 2.558 | 1 | 0.0056 | 0.0088 | 0.0152 | 0.0221 | 0.0327 | 0.0434 | 49% |
| Zn–Cl | 2.558 | 1 | 0.0056 | 0.0088 | 0.0152 | 0.0220 | 0.0326 | 0.0432 | 50% |

Where a shell is narrow, a measurement sees its thermal σ² and the static variance of its lengths added together. By kind, and split at any gap of over 0.2 Å, these are:

| Pair | Contacts in the primitive cell | Mean length (Å) | Static variance (Å²) | Thermal σ² at 20 K (Å²) | At 300 K | Range of lengths (Å) | Range of σ² at 300 K |
| --- | --- | --- | --- | --- | --- | --- | --- |
| Mn–Cl | 24 | 2.523 | 0.0000 | 0.0038 | 0.0089 | 2.511 to 2.533 | 0.0086 to 0.0094 |
| Ni–Cl | 24 | 2.409 | 0.0010 | 0.0035 | 0.0079 | 2.342 to 2.474 | 0.0055 to 0.0109 |
| Cu–Cl from 2.29 Å | 16 | 2.308 | 0.0002 | 0.0029 | 0.0059 | 2.289 to 2.340 | 0.0053 to 0.0070 |
| Cu–Cl from 2.69 Å | 8 | 2.708 | 0.0002 | 0.0059 | 0.0221 | 2.686 to 2.725 | 0.0214 to 0.0229 |
| Zn–Cl | 36 | 2.459 | 0.0014 | 0.0041 | 0.0122 | 2.376 to 2.558 | 0.0074 to 0.0221 |

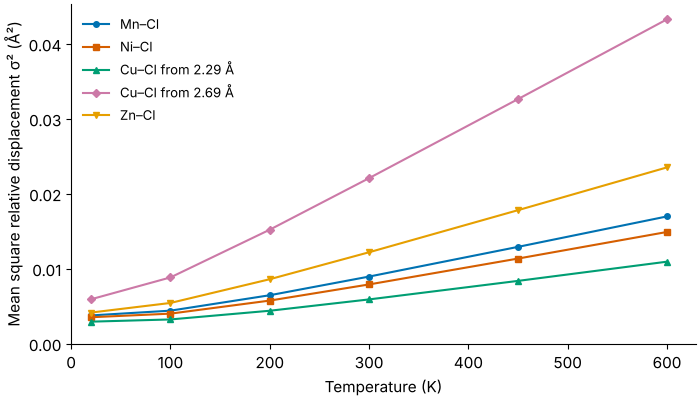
The mean σ² of each kind of near contact in ordering S469. A stiff bond has a small value that rises slowly.

#### Pair distribution

Every pair within 13.5 Å adds a Gaussian of variance σ² at its distance. With ρᵢⱼ(r) the pairs of two elements per Å and per atom, each counted from both of its atoms, ρ the atoms per Å³ and w an element's weight, G(r) = Σ wᵢ·wⱼ·ρᵢⱼ(r)/(⟨w⟩²·r) − 4πr·ρ. Here ρ = 1/21.039. For X-rays w is taken as the atomic number, and for neutrons it is the natural element's scattering length in pymatgen's table. That length is negative for Mn, whose pairs with the other elements give negative peaks. At 300 K, in 1/Å²:

| r (Å) | X-rays | neutrons |
| --- | --- | --- |
| 1.20 | −0.72 | −0.72 |
| 1.30 | −0.78 | −0.78 |
| 1.40 | −0.84 | −0.84 |
| 1.50 | −0.90 | −0.90 |
| 1.60 | −0.96 | −0.96 |
| 1.70 | −1.02 | −1.02 |
| 1.80 | −1.08 | −1.08 |
| 1.90 | −1.13 | −1.13 |
| 2.00 | −1.19 | −1.19 |
| 2.10 | −1.19 | −1.19 |
| 2.20 | −0.38 | −0.40 |
| 2.30 | 2.15 | 2.06 |
| 2.40 | 3.83 | 2.81 |
| 2.50 | 3.15 | 0.68 |
| 2.60 | 0.87 | −0.91 |
| 2.70 | −0.78 | −1.22 |
| 2.80 | −1.34 | −1.39 |
| 2.90 | −1.59 | −1.59 |
| 3.00 | −1.72 | −1.69 |
| 3.10 | −1.65 | −1.45 |
| 3.20 | −1.09 | −0.43 |
| 3.30 | 0.33 | 1.70 |
| 3.40 | 2.21 | 3.96 |
| 3.50 | 3.70 | 4.98 |
| 3.60 | 3.60 | 4.35 |
| 3.70 | 1.55 | 2.44 |
| 3.80 | −0.56 | 0.36 |
| 3.90 | −1.58 | −1.03 |
| 4.00 | −1.72 | −1.54 |
| 4.10 | −1.17 | −1.34 |
| 4.20 | −0.16 | −0.81 |
| 4.30 | 0.60 | −0.48 |
| 4.40 | 0.40 | −0.67 |
| 4.50 | −0.56 | −1.14 |
| 4.60 | −1.47 | −1.48 |
| 4.70 | −1.96 | −1.57 |
| 4.80 | −2.10 | −1.43 |
| 4.90 | −2.13 | −1.31 |
| 5.00 | −2.15 | −1.33 |
| 5.10 | −2.07 | −1.37 |
| 5.20 | −1.61 | −1.14 |
| 5.30 | −0.72 | −0.60 |
| 5.40 | 0.42 | −0.05 |
| 5.50 | 1.72 | 0.38 |
| 5.60 | 2.68 | 0.66 |
| 5.70 | 2.75 | 0.82 |
| 5.80 | 2.18 | 1.14 |
| 5.90 | 1.87 | 1.95 |
| 6.00 | 2.15 | 3.18 |
| 6.10 | 2.51 | 4.10 |
| 6.20 | 2.15 | 3.80 |
| 6.30 | 0.70 | 2.05 |
| 6.40 | −1.21 | −0.31 |
| 6.50 | −2.63 | −2.12 |
| 6.60 | −3.22 | −2.95 |
| 6.70 | −3.16 | −3.02 |
| 6.80 | −2.70 | −2.59 |
| 6.90 | −1.92 | −1.84 |
| 7.00 | −0.87 | −0.96 |
| 7.10 | 0.19 | −0.24 |
| 7.20 | 0.89 | 0.16 |
| 7.30 | 1.29 | 0.40 |
| 7.40 | 1.81 | 0.75 |
| 7.50 | 2.39 | 1.11 |
| 7.60 | 2.44 | 1.16 |
| 7.70 | 1.80 | 0.93 |
| 7.80 | 1.06 | 0.83 |
| 7.90 | 0.72 | 0.97 |
| 8.00 | 0.63 | 0.95 |

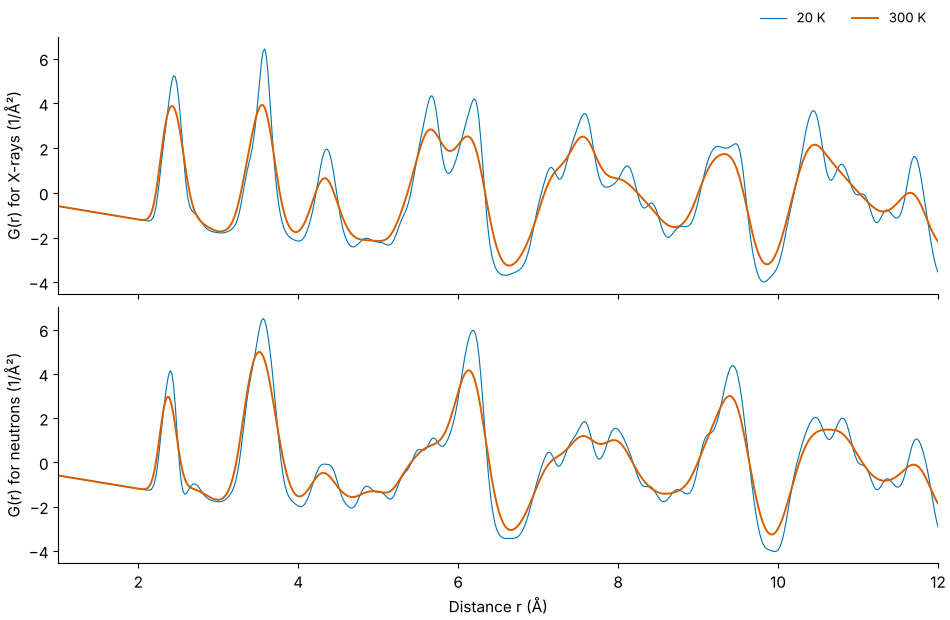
The reduced pair distribution function of ordering S469 at 20 and 300 K, weighted for X-rays and for neutrons. The peaks' widths come from harmonic vibration alone, with no instrument's blur.

#### Kinetic energies and isotopes

An atom's kinetic energy K is half of its share of every mode's energy, and its mean force constant is its mass times its mean square angular frequency. K exceeds the classical 3kT/2 by an amount that, when hot, goes as the force constant over the mass, so among one element's sites the stiffest draws the heavy isotopes most. Modes too soft to count elsewhere are given their classical energy here. For a nominal isotope one unit heavier than the element's mean mass m, whether or not it has one, ln β = (K/kT − 3/2)/(m + 1), to first order in the mass. For the first site below at 300 K that is (41.697/25.852 − 1.5)/(35.45 + 1) = 3.10×10⁻³. Between two phases at equilibrium the difference of their 1000 ln β is the vibrational part of the fractionation, per thousand. In the heaviest elements the nucleus's size matters more.

| Element | Atoms | Nearest neighbour (Å) | K at 20 K (meV) | K at 300 K | K at 600 K | Force constant (N/m) | 1000 ln β at 300 K | At 600 K |
| --- | --- | --- | --- | --- | --- | --- | --- | --- |
| Cl | 1 | 2.435 | 17.729 | 41.697 | 79.037 | 84 | 3.10 | 0.79 |
| Cl | 1 | 2.455 | 17.235 | 41.552 | 78.963 | 79 | 2.94 | 0.75 |
| Cl | 1 | 2.387 | 17.866 | 41.755 | 79.067 | 85 | 3.16 | 0.80 |
| Cl | 1 | 2.406 | 17.735 | 41.704 | 79.040 | 84 | 3.10 | 0.79 |
| Cl | 1 | 2.433 | 17.802 | 41.721 | 79.049 | 84 | 3.12 | 0.79 |
| Cl | 1 | 2.469 | 17.053 | 41.494 | 78.933 | 78 | 2.88 | 0.73 |
| Cl | 1 | 2.301 | 17.876 | 41.856 | 79.121 | 88 | 3.27 | 0.83 |
| Cl | 1 | 2.416 | 17.577 | 41.651 | 79.013 | 82 | 3.05 | 0.77 |
| Cl | 1 | 2.415 | 17.636 | 41.670 | 79.023 | 83 | 3.07 | 0.78 |
| Cl | 1 | 2.327 | 17.760 | 41.755 | 79.068 | 85 | 3.16 | 0.80 |
| Cl | 1 | 2.406 | 17.606 | 41.660 | 79.017 | 83 | 3.06 | 0.78 |
| Cl | 1 | 2.415 | 17.575 | 41.649 | 79.012 | 82 | 3.05 | 0.77 |
| Cl | 1 | 2.470 | 17.068 | 41.500 | 78.936 | 78 | 2.89 | 0.73 |
| Cl | 1 | 2.441 | 17.416 | 41.611 | 78.993 | 81 | 3.01 | 0.76 |
| Cl | 1 | 2.460 | 17.239 | 41.556 | 78.965 | 80 | 2.95 | 0.75 |
| Cl | 1 | 2.406 | 17.587 | 41.654 | 79.014 | 82 | 3.05 | 0.77 |
| Cl | 1 | 2.454 | 17.227 | 41.549 | 78.961 | 79 | 2.94 | 0.75 |
| Cl | 1 | 2.401 | 17.971 | 41.780 | 79.079 | 86 | 3.19 | 0.81 |
| Cl | 1 | 2.392 | 17.871 | 41.746 | 79.062 | 85 | 3.15 | 0.80 |
| Cl | 1 | 2.389 | 17.743 | 41.712 | 79.045 | 84 | 3.11 | 0.79 |
| Cl | 1 | 2.447 | 17.399 | 41.605 | 78.989 | 81 | 3.00 | 0.76 |
| Cl | 1 | 2.404 | 18.099 | 41.808 | 79.093 | 87 | 3.22 | 0.82 |
| Cl | 1 | 2.392 | 17.730 | 41.703 | 79.040 | 84 | 3.10 | 0.79 |
| Cl | 1 | 2.332 | 17.836 | 41.782 | 79.082 | 86 | 3.19 | 0.81 |
| Cl | 1 | 2.413 | 17.597 | 41.657 | 79.016 | 82 | 3.06 | 0.77 |
| Cl | 1 | 2.292 | 18.454 | 42.090 | 79.243 | 95 | 3.51 | 0.90 |
| Cl | 1 | 2.298 | 18.417 | 42.077 | 79.237 | 95 | 3.50 | 0.89 |
| Cl | 1 | 2.454 | 17.263 | 41.561 | 78.967 | 80 | 2.95 | 0.75 |
| Cl | 1 | 2.306 | 17.974 | 41.887 | 79.137 | 89 | 3.30 | 0.84 |
| Cl | 1 | 2.298 | 18.292 | 42.036 | 79.215 | 94 | 3.46 | 0.88 |
| Cl | 1 | 2.300 | 18.539 | 42.069 | 79.231 | 95 | 3.49 | 0.89 |
| Cl | 1 | 2.331 | 18.726 | 42.041 | 79.214 | 94 | 3.46 | 0.88 |
| Cl | 1 | 2.340 | 18.580 | 41.992 | 79.189 | 92 | 3.41 | 0.87 |
| Cl | 1 | 2.289 | 18.400 | 42.073 | 79.235 | 95 | 3.50 | 0.89 |
| Cl | 1 | 2.298 | 18.400 | 42.023 | 79.207 | 93 | 3.44 | 0.88 |
| Cl | 1 | 2.398 | 18.064 | 41.796 | 79.087 | 87 | 3.20 | 0.81 |
| Mn | 1 | 2.514 | 14.551 | 41.009 | 78.688 | 99 | 1.54 | 0.39 |
| Mn | 1 | 2.518 | 14.504 | 40.987 | 78.677 | 98 | 1.53 | 0.39 |
| Mn | 1 | 2.516 | 14.527 | 40.993 | 78.680 | 98 | 1.53 | 0.39 |
| Mn | 1 | 2.511 | 14.540 | 41.007 | 78.687 | 99 | 1.54 | 0.39 |
| Ni | 1 | 2.387 | 16.213 | 41.405 | 78.890 | 125 | 1.70 | 0.43 |
| Ni | 1 | 2.406 | 15.966 | 41.322 | 78.847 | 121 | 1.65 | 0.42 |
| Ni | 1 | 2.342 | 16.164 | 41.416 | 78.897 | 125 | 1.71 | 0.43 |
| Ni | 1 | 2.382 | 16.176 | 41.386 | 78.880 | 124 | 1.69 | 0.43 |
| Cu | 1 | 2.292 | 14.626 | 41.177 | 78.778 | 124 | 1.44 | 0.37 |
| Cu | 1 | 2.301 | 14.860 | 41.261 | 78.822 | 128 | 1.49 | 0.38 |
| Cu | 1 | 2.298 | 14.902 | 41.275 | 78.830 | 129 | 1.50 | 0.38 |
| Cu | 1 | 2.289 | 14.496 | 41.122 | 78.750 | 121 | 1.41 | 0.36 |
| Zn | 1 | 2.417 | 11.949 | 40.323 | 78.338 | 81 | 0.90 | 0.23 |
| Zn | 1 | 2.441 | 11.848 | 40.279 | 78.315 | 79 | 0.87 | 0.22 |
| Zn | 1 | 2.441 | 11.788 | 40.263 | 78.307 | 78 | 0.87 | 0.22 |
| Zn | 1 | 2.433 | 11.810 | 40.266 | 78.309 | 78 | 0.87 | 0.22 |
| Zn | 1 | 2.444 | 11.840 | 40.276 | 78.314 | 79 | 0.87 | 0.22 |
| Zn | 1 | 2.376 | 11.925 | 40.362 | 78.359 | 84 | 0.92 | 0.23 |

### Ordering S1056

The phonons are the learned potential's, from a supercell of 1944 atoms and a mesh of 8×6×6 wave vectors. Distances are those of its static structure, with no thermal expansion.

#### Near contacts

Each row is a set of contacts that symmetry makes equal, in the first shell of its two elements. Two elements are listed if their shortest distance is within 1.25 times the larger of their nearest-neighbour distances. A shell ends at the widest gap in their distances that begins within 1.35 times the shortest. σ² is in Å². The last column is the share of the two atoms' separate motion at 300 K that their moving together removes.

| Pair | Length (Å) | In the primitive cell | σ² at 20 K | σ² at 100 K | σ² at 200 K | σ² at 300 K | σ² at 450 K | σ² at 600 K | Correlation |
| --- | --- | --- | --- | --- | --- | --- | --- | --- | --- |
| Mn–Cl | 2.455 | 1 | 0.0032 | 0.0036 | 0.0049 | 0.0066 | 0.0094 | 0.0123 | 78% |
| Mn–Cl | 2.458 | 1 | 0.0032 | 0.0036 | 0.0050 | 0.0067 | 0.0096 | 0.0125 | 78% |
| Mn–Cl | 2.461 | 1 | 0.0032 | 0.0036 | 0.0050 | 0.0068 | 0.0097 | 0.0128 | 78% |
| Mn–Cl | 2.462 | 1 | 0.0032 | 0.0036 | 0.0051 | 0.0069 | 0.0098 | 0.0128 | 78% |
| Mn–Cl | 2.502 | 1 | 0.0036 | 0.0041 | 0.0059 | 0.0082 | 0.0117 | 0.0154 | 74% |
| Mn–Cl | 2.502 | 1 | 0.0036 | 0.0041 | 0.0060 | 0.0083 | 0.0119 | 0.0156 | 73% |
| Mn–Cl | 2.504 | 1 | 0.0036 | 0.0041 | 0.0060 | 0.0082 | 0.0118 | 0.0155 | 74% |
| Mn–Cl | 2.506 | 1 | 0.0036 | 0.0042 | 0.0061 | 0.0084 | 0.0121 | 0.0159 | 72% |
| Mn–Cl | 2.509 | 1 | 0.0036 | 0.0042 | 0.0061 | 0.0084 | 0.0120 | 0.0158 | 73% |
| Mn–Cl | 2.510 | 1 | 0.0036 | 0.0042 | 0.0061 | 0.0084 | 0.0121 | 0.0159 | 73% |
| Mn–Cl | 2.515 | 1 | 0.0037 | 0.0043 | 0.0062 | 0.0086 | 0.0124 | 0.0163 | 73% |
| Mn–Cl | 2.516 | 1 | 0.0037 | 0.0043 | 0.0062 | 0.0086 | 0.0125 | 0.0164 | 73% |
| Mn–Cl | 2.517 | 1 | 0.0036 | 0.0042 | 0.0062 | 0.0085 | 0.0123 | 0.0161 | 73% |
| Mn–Cl | 2.518 | 1 | 0.0036 | 0.0042 | 0.0062 | 0.0085 | 0.0123 | 0.0162 | 73% |
| Mn–Cl | 2.526 | 1 | 0.0038 | 0.0045 | 0.0066 | 0.0091 | 0.0132 | 0.0174 | 71% |
| Mn–Cl | 2.528 | 1 | 0.0038 | 0.0045 | 0.0067 | 0.0093 | 0.0134 | 0.0176 | 71% |
| Mn–Cl | 2.549 | 1 | 0.0040 | 0.0049 | 0.0074 | 0.0103 | 0.0150 | 0.0197 | 70% |
| Mn–Cl | 2.550 | 1 | 0.0041 | 0.0049 | 0.0074 | 0.0103 | 0.0149 | 0.0197 | 70% |
| Mn–Cl | 2.552 | 1 | 0.0041 | 0.0049 | 0.0074 | 0.0103 | 0.0150 | 0.0198 | 70% |
| Mn–Cl | 2.555 | 1 | 0.0041 | 0.0050 | 0.0076 | 0.0106 | 0.0154 | 0.0203 | 69% |
| Mn–Cl | 2.562 | 1 | 0.0042 | 0.0051 | 0.0077 | 0.0108 | 0.0157 | 0.0208 | 69% |
| Mn–Cl | 2.563 | 1 | 0.0042 | 0.0051 | 0.0078 | 0.0109 | 0.0158 | 0.0209 | 69% |
| Mn–Cl | 2.566 | 1 | 0.0042 | 0.0051 | 0.0079 | 0.0111 | 0.0161 | 0.0212 | 68% |
| Mn–Cl | 2.568 | 1 | 0.0042 | 0.0051 | 0.0079 | 0.0111 | 0.0161 | 0.0213 | 68% |
| Ni–Cl | 2.348 | 1 | 0.0030 | 0.0032 | 0.0043 | 0.0057 | 0.0081 | 0.0105 | 77% |
| Ni–Cl | 2.363 | 1 | 0.0031 | 0.0034 | 0.0046 | 0.0062 | 0.0087 | 0.0114 | 76% |
| Ni–Cl | 2.375 | 1 | 0.0032 | 0.0035 | 0.0048 | 0.0066 | 0.0093 | 0.0122 | 75% |
| Ni–Cl | 2.390 | 1 | 0.0033 | 0.0037 | 0.0052 | 0.0071 | 0.0101 | 0.0132 | 72% |
| Ni–Cl | 2.394 | 1 | 0.0033 | 0.0036 | 0.0051 | 0.0069 | 0.0099 | 0.0129 | 72% |
| Ni–Cl | 2.395 | 1 | 0.0033 | 0.0037 | 0.0052 | 0.0071 | 0.0102 | 0.0134 | 72% |
| Ni–Cl | 2.399 | 1 | 0.0034 | 0.0038 | 0.0053 | 0.0073 | 0.0104 | 0.0136 | 71% |
| Ni–Cl | 2.400 | 1 | 0.0034 | 0.0038 | 0.0054 | 0.0074 | 0.0106 | 0.0139 | 70% |
| Ni–Cl | 2.401 | 1 | 0.0034 | 0.0038 | 0.0053 | 0.0072 | 0.0103 | 0.0135 | 71% |
| Ni–Cl | 2.401 | 1 | 0.0033 | 0.0037 | 0.0052 | 0.0072 | 0.0102 | 0.0134 | 72% |
| Ni–Cl | 2.401 | 1 | 0.0034 | 0.0038 | 0.0053 | 0.0072 | 0.0103 | 0.0135 | 73% |
| Ni–Cl | 2.404 | 1 | 0.0034 | 0.0039 | 0.0055 | 0.0075 | 0.0108 | 0.0142 | 71% |
| Ni–Cl | 2.405 | 1 | 0.0034 | 0.0038 | 0.0054 | 0.0073 | 0.0105 | 0.0137 | 71% |
| Ni–Cl | 2.405 | 1 | 0.0034 | 0.0039 | 0.0055 | 0.0075 | 0.0107 | 0.0141 | 70% |
| Ni–Cl | 2.407 | 1 | 0.0035 | 0.0039 | 0.0055 | 0.0076 | 0.0109 | 0.0143 | 70% |
| Ni–Cl | 2.407 | 1 | 0.0035 | 0.0039 | 0.0056 | 0.0077 | 0.0110 | 0.0145 | 70% |
| Ni–Cl | 2.410 | 1 | 0.0035 | 0.0040 | 0.0057 | 0.0078 | 0.0112 | 0.0147 | 69% |
| Ni–Cl | 2.411 | 1 | 0.0035 | 0.0040 | 0.0057 | 0.0078 | 0.0112 | 0.0147 | 71% |
| Ni–Cl | 2.412 | 1 | 0.0035 | 0.0039 | 0.0056 | 0.0076 | 0.0110 | 0.0144 | 72% |
| Ni–Cl | 2.422 | 1 | 0.0036 | 0.0042 | 0.0061 | 0.0084 | 0.0121 | 0.0159 | 69% |
| Ni–Cl | 2.430 | 1 | 0.0037 | 0.0043 | 0.0062 | 0.0086 | 0.0124 | 0.0163 | 69% |
| Ni–Cl | 2.434 | 1 | 0.0038 | 0.0044 | 0.0064 | 0.0089 | 0.0128 | 0.0169 | 69% |
| Ni–Cl | 2.436 | 1 | 0.0038 | 0.0044 | 0.0065 | 0.0090 | 0.0130 | 0.0171 | 68% |
| Ni–Cl | 2.468 | 1 | 0.0041 | 0.0050 | 0.0076 | 0.0106 | 0.0154 | 0.0203 | 64% |
| Cu–Cl | 2.285 | 1 | 0.0028 | 0.0030 | 0.0040 | 0.0053 | 0.0075 | 0.0098 | 80% |
| Cu–Cl | 2.286 | 1 | 0.0028 | 0.0030 | 0.0040 | 0.0053 | 0.0075 | 0.0098 | 80% |
| Cu–Cl | 2.286 | 1 | 0.0028 | 0.0030 | 0.0040 | 0.0053 | 0.0075 | 0.0098 | 80% |
| Cu–Cl | 2.287 | 1 | 0.0028 | 0.0030 | 0.0040 | 0.0054 | 0.0076 | 0.0099 | 80% |
| Cu–Cl | 2.291 | 1 | 0.0028 | 0.0031 | 0.0041 | 0.0055 | 0.0078 | 0.0102 | 79% |
| Cu–Cl | 2.292 | 1 | 0.0028 | 0.0031 | 0.0041 | 0.0055 | 0.0078 | 0.0102 | 79% |
| Cu–Cl | 2.321 | 1 | 0.0031 | 0.0034 | 0.0048 | 0.0065 | 0.0093 | 0.0122 | 76% |
| Cu–Cl | 2.328 | 1 | 0.0031 | 0.0035 | 0.0049 | 0.0066 | 0.0094 | 0.0124 | 75% |
| Cu–Cl | 2.336 | 1 | 0.0032 | 0.0036 | 0.0051 | 0.0070 | 0.0101 | 0.0132 | 74% |
| Cu–Cl | 2.337 | 1 | 0.0032 | 0.0037 | 0.0052 | 0.0071 | 0.0102 | 0.0134 | 74% |
| Cu–Cl | 2.339 | 1 | 0.0032 | 0.0037 | 0.0052 | 0.0071 | 0.0102 | 0.0134 | 74% |
| Cu–Cl | 2.341 | 1 | 0.0032 | 0.0037 | 0.0053 | 0.0073 | 0.0104 | 0.0137 | 73% |
| Cu–Cl | 2.349 | 1 | 0.0033 | 0.0038 | 0.0055 | 0.0075 | 0.0108 | 0.0142 | 72% |
| Cu–Cl | 2.353 | 1 | 0.0034 | 0.0039 | 0.0056 | 0.0077 | 0.0111 | 0.0146 | 72% |
| Cu–Cl | 2.353 | 1 | 0.0033 | 0.0038 | 0.0055 | 0.0076 | 0.0109 | 0.0142 | 73% |
| Cu–Cl | 2.354 | 1 | 0.0034 | 0.0038 | 0.0055 | 0.0076 | 0.0109 | 0.0143 | 72% |
| Cu–Cl | 2.602 | 1 | 0.0050 | 0.0068 | 0.0112 | 0.0161 | 0.0236 | 0.0313 | 54% |
| Cu–Cl | 2.625 | 1 | 0.0053 | 0.0074 | 0.0124 | 0.0179 | 0.0263 | 0.0349 | 50% |
| Cu–Cl | 2.703 | 1 | 0.0060 | 0.0092 | 0.0159 | 0.0232 | 0.0342 | 0.0454 | 41% |
| Cu–Cl | 2.707 | 1 | 0.0061 | 0.0093 | 0.0161 | 0.0235 | 0.0347 | 0.0461 | 40% |
| Cu–Cl | 2.748 | 1 | 0.0066 | 0.0105 | 0.0185 | 0.0270 | 0.0399 | 0.0530 | 35% |
| Cu–Cl | 2.754 | 1 | 0.0066 | 0.0106 | 0.0187 | 0.0273 | 0.0404 | 0.0536 | 34% |
| Cu–Cl | 2.784 | 1 | 0.0068 | 0.0109 | 0.0194 | 0.0284 | 0.0421 | 0.0558 | 31% |
| Cu–Cl | 2.803 | 1 | 0.0069 | 0.0112 | 0.0199 | 0.0291 | 0.0432 | 0.0573 | 29% |
| Zn–Cl | 2.366 | 1 | 0.0032 | 0.0036 | 0.0052 | 0.0071 | 0.0101 | 0.0133 | 76% |
| Zn–Cl | 2.393 | 1 | 0.0034 | 0.0041 | 0.0060 | 0.0083 | 0.0120 | 0.0158 | 73% |
| Zn–Cl | 2.396 | 1 | 0.0035 | 0.0041 | 0.0061 | 0.0084 | 0.0121 | 0.0160 | 73% |
| Zn–Cl | 2.429 | 1 | 0.0037 | 0.0046 | 0.0071 | 0.0099 | 0.0144 | 0.0190 | 67% |
| Zn–Cl | 2.437 | 1 | 0.0039 | 0.0049 | 0.0075 | 0.0105 | 0.0153 | 0.0202 | 67% |
| Zn–Cl | 2.437 | 1 | 0.0039 | 0.0049 | 0.0075 | 0.0106 | 0.0155 | 0.0204 | 66% |
| Zn–Cl | 2.439 | 1 | 0.0038 | 0.0046 | 0.0071 | 0.0099 | 0.0144 | 0.0190 | 66% |
| Zn–Cl | 2.439 | 1 | 0.0039 | 0.0050 | 0.0078 | 0.0110 | 0.0160 | 0.0211 | 66% |
| Zn–Cl | 2.440 | 1 | 0.0039 | 0.0049 | 0.0076 | 0.0107 | 0.0156 | 0.0206 | 67% |
| Zn–Cl | 2.441 | 1 | 0.0039 | 0.0049 | 0.0076 | 0.0106 | 0.0155 | 0.0204 | 66% |
| Zn–Cl | 2.443 | 1 | 0.0040 | 0.0050 | 0.0078 | 0.0110 | 0.0160 | 0.0211 | 65% |
| Zn–Cl | 2.443 | 1 | 0.0039 | 0.0049 | 0.0076 | 0.0106 | 0.0155 | 0.0204 | 66% |
| Zn–Cl | 2.443 | 1 | 0.0039 | 0.0049 | 0.0075 | 0.0105 | 0.0153 | 0.0202 | 69% |
| Zn–Cl | 2.446 | 1 | 0.0039 | 0.0051 | 0.0079 | 0.0112 | 0.0163 | 0.0216 | 64% |
| Zn–Cl | 2.450 | 1 | 0.0039 | 0.0049 | 0.0076 | 0.0108 | 0.0157 | 0.0206 | 67% |
| Zn–Cl | 2.452 | 1 | 0.0039 | 0.0048 | 0.0074 | 0.0104 | 0.0152 | 0.0200 | 66% |
| Zn–Cl | 2.452 | 1 | 0.0040 | 0.0052 | 0.0081 | 0.0114 | 0.0166 | 0.0219 | 66% |
| Zn–Cl | 2.452 | 1 | 0.0040 | 0.0051 | 0.0080 | 0.0112 | 0.0164 | 0.0216 | 65% |
| Zn–Cl | 2.453 | 1 | 0.0040 | 0.0052 | 0.0081 | 0.0115 | 0.0168 | 0.0222 | 67% |
| Zn–Cl | 2.455 | 1 | 0.0040 | 0.0050 | 0.0078 | 0.0109 | 0.0159 | 0.0210 | 68% |
| Zn–Cl | 2.456 | 1 | 0.0040 | 0.0051 | 0.0080 | 0.0113 | 0.0164 | 0.0217 | 64% |
| Zn–Cl | 2.460 | 1 | 0.0041 | 0.0053 | 0.0083 | 0.0118 | 0.0172 | 0.0227 | 66% |
| Zn–Cl | 2.461 | 1 | 0.0041 | 0.0052 | 0.0082 | 0.0116 | 0.0169 | 0.0223 | 63% |
| Zn–Cl | 2.463 | 1 | 0.0042 | 0.0056 | 0.0088 | 0.0126 | 0.0184 | 0.0243 | 61% |
| Zn–Cl | 2.470 | 1 | 0.0041 | 0.0053 | 0.0083 | 0.0117 | 0.0171 | 0.0226 | 62% |
| Zn–Cl | 2.471 | 1 | 0.0042 | 0.0054 | 0.0085 | 0.0121 | 0.0177 | 0.0234 | 62% |
| Zn–Cl | 2.473 | 1 | 0.0042 | 0.0056 | 0.0089 | 0.0126 | 0.0184 | 0.0244 | 61% |
| Zn–Cl | 2.473 | 1 | 0.0043 | 0.0058 | 0.0093 | 0.0133 | 0.0195 | 0.0257 | 65% |
| Zn–Cl | 2.474 | 1 | 0.0043 | 0.0057 | 0.0092 | 0.0131 | 0.0191 | 0.0253 | 62% |
| Zn–Cl | 2.476 | 1 | 0.0041 | 0.0053 | 0.0084 | 0.0120 | 0.0175 | 0.0231 | 62% |
| Zn–Cl | 2.481 | 1 | 0.0042 | 0.0055 | 0.0086 | 0.0123 | 0.0179 | 0.0237 | 62% |
| Zn–Cl | 2.489 | 1 | 0.0045 | 0.0060 | 0.0097 | 0.0138 | 0.0202 | 0.0268 | 61% |
| Zn–Cl | 2.492 | 1 | 0.0046 | 0.0061 | 0.0099 | 0.0142 | 0.0208 | 0.0275 | 61% |
| Zn–Cl | 2.518 | 1 | 0.0049 | 0.0067 | 0.0111 | 0.0160 | 0.0235 | 0.0312 | 57% |
| Zn–Cl | 2.520 | 1 | 0.0049 | 0.0068 | 0.0113 | 0.0163 | 0.0240 | 0.0317 | 57% |
| Zn–Cl | 2.577 | 1 | 0.0057 | 0.0088 | 0.0152 | 0.0222 | 0.0328 | 0.0434 | 45% |

Where a shell is narrow, a measurement sees its thermal σ² and the static variance of its lengths added together. By kind, and split at any gap of over 0.2 Å, these are:

| Pair | Contacts in the primitive cell | Mean length (Å) | Static variance (Å²) | Thermal σ² at 20 K (Å²) | At 300 K | Range of lengths (Å) | Range of σ² at 300 K |
| --- | --- | --- | --- | --- | --- | --- | --- |
| Mn–Cl | 24 | 2.519 | 0.0012 | 0.0037 | 0.0090 | 2.455 to 2.568 | 0.0066 to 0.0111 |
| Ni–Cl | 24 | 2.405 | 0.0006 | 0.0034 | 0.0076 | 2.348 to 2.468 | 0.0057 to 0.0106 |
| Cu–Cl from 2.29 Å | 16 | 2.321 | 0.0007 | 0.0031 | 0.0065 | 2.285 to 2.354 | 0.0053 to 0.0077 |
| Cu–Cl from 2.60 Å | 8 | 2.716 | 0.0045 | 0.0061 | 0.0240 | 2.602 to 2.803 | 0.0161 to 0.0291 |
| Zn–Cl | 36 | 2.457 | 0.0013 | 0.0041 | 0.0118 | 2.366 to 2.577 | 0.0071 to 0.0222 |

#### Pair distribution

Every pair within 13.5 Å adds a Gaussian of variance σ² at its distance. With ρᵢⱼ(r) the pairs of two elements per Å and per atom, each counted from both of its atoms, ρ the atoms per Å³ and w an element's weight, G(r) = Σ wᵢ·wⱼ·ρᵢⱼ(r)/(⟨w⟩²·r) − 4πr·ρ. Here ρ = 1/21.084. For X-rays w is taken as the atomic number, and for neutrons it is the natural element's scattering length in pymatgen's table. That length is negative for Mn, whose pairs with the other elements give negative peaks. At 300 K, in 1/Å²:

| r (Å) | X-rays | neutrons |
| --- | --- | --- |
| 1.20 | −0.72 | −0.72 |
| 1.30 | −0.77 | −0.77 |
| 1.40 | −0.83 | −0.83 |
| 1.50 | −0.89 | −0.89 |
| 1.60 | −0.95 | −0.95 |
| 1.70 | −1.01 | −1.01 |
| 1.80 | −1.07 | −1.07 |
| 1.90 | −1.13 | −1.13 |
| 2.00 | −1.19 | −1.19 |
| 2.10 | −1.19 | −1.19 |
| 2.20 | −0.46 | −0.47 |
| 2.30 | 2.06 | 1.93 |
| 2.40 | 4.15 | 3.01 |
| 2.50 | 3.19 | 0.79 |
| 2.60 | 0.72 | −0.93 |
| 2.70 | −0.83 | −1.29 |
| 2.80 | −1.36 | −1.42 |
| 2.90 | −1.57 | −1.58 |
| 3.00 | −1.70 | −1.68 |
| 3.10 | −1.65 | −1.46 |
| 3.20 | −1.10 | −0.35 |
| 3.30 | 0.24 | 1.74 |
| 3.40 | 2.34 | 3.91 |
| 3.50 | 3.87 | 5.04 |
| 3.60 | 3.27 | 4.23 |
| 3.70 | 1.37 | 2.33 |
| 3.80 | −0.40 | 0.48 |
| 3.90 | −1.44 | −0.86 |
| 4.00 | −1.66 | −1.43 |
| 4.10 | −1.07 | −1.15 |
| 4.20 | −0.02 | −0.49 |
| 4.30 | 0.56 | −0.33 |
| 4.40 | 0.17 | −0.89 |
| 4.50 | −0.74 | −1.52 |
| 4.60 | −1.52 | −1.80 |
| 4.70 | −1.94 | −1.71 |
| 4.80 | −2.03 | −1.39 |
| 4.90 | −2.02 | −1.13 |
| 5.00 | −2.07 | −1.12 |
| 5.10 | −2.15 | −1.39 |
| 5.20 | −1.97 | −1.62 |
| 5.30 | −1.07 | −1.21 |
| 5.40 | 0.68 | 0.06 |
| 5.50 | 2.42 | 1.23 |
| 5.60 | 3.03 | 1.26 |
| 5.70 | 2.49 | 0.66 |
| 5.80 | 1.80 | 0.75 |
| 5.90 | 1.85 | 1.95 |
| 6.00 | 2.54 | 3.47 |
| 6.10 | 2.79 | 4.03 |
| 6.20 | 1.85 | 3.13 |
| 6.30 | 0.21 | 1.36 |
| 6.40 | −1.36 | −0.49 |
| 6.50 | −2.50 | −1.97 |
| 6.60 | −3.16 | −2.88 |
| 6.70 | −3.27 | −3.11 |
| 6.80 | −2.73 | −2.63 |
| 6.90 | −1.64 | −1.65 |
| 7.00 | −0.58 | −0.79 |
| 7.10 | −0.02 | −0.49 |
| 7.20 | 0.39 | −0.39 |
| 7.30 | 1.14 | 0.02 |
| 7.40 | 1.95 | 0.56 |
| 7.50 | 2.30 | 0.88 |
| 7.60 | 2.16 | 1.04 |
| 7.70 | 1.85 | 1.28 |
| 7.80 | 1.47 | 1.47 |
| 7.90 | 1.04 | 1.36 |
| 8.00 | 0.72 | 0.97 |

#### Kinetic energies and isotopes

An atom's kinetic energy K is half of its share of every mode's energy, and its mean force constant is its mass times its mean square angular frequency. K exceeds the classical 3kT/2 by an amount that, when hot, goes as the force constant over the mass, so among one element's sites the stiffest draws the heavy isotopes most. Modes too soft to count elsewhere are given their classical energy here. For a nominal isotope one unit heavier than the element's mean mass m, whether or not it has one, ln β = (K/kT − 3/2)/(m + 1), to first order in the mass. For the first site below at 300 K that is (41.825/25.852 − 1.5)/(35.45 + 1) = 3.23×10⁻³. Between two phases at equilibrium the difference of their 1000 ln β is the vibrational part of the fractionation, per thousand. In the heaviest elements the nucleus's size matters more.

| Element | Atoms | Nearest neighbour (Å) | K at 20 K (meV) | K at 300 K | K at 600 K | Force constant (N/m) | 1000 ln β at 300 K | At 600 K |
| --- | --- | --- | --- | --- | --- | --- | --- | --- |
| Cl | 1 | 2.337 | 18.058 | 41.825 | 79.103 | 87 | 3.23 | 0.82 |
| Cl | 1 | 2.286 | 17.441 | 41.797 | 79.093 | 87 | 3.20 | 0.82 |
| Cl | 1 | 2.399 | 18.517 | 41.940 | 79.161 | 91 | 3.36 | 0.85 |
| Cl | 1 | 2.502 | 17.161 | 41.530 | 78.951 | 79 | 2.92 | 0.74 |
| Cl | 1 | 2.366 | 18.106 | 41.867 | 79.125 | 89 | 3.28 | 0.83 |
| Cl | 1 | 2.336 | 17.678 | 41.711 | 79.045 | 84 | 3.11 | 0.79 |
| Cl | 1 | 2.339 | 17.561 | 41.675 | 79.026 | 83 | 3.07 | 0.78 |
| Cl | 1 | 2.348 | 18.712 | 42.053 | 79.221 | 94 | 3.48 | 0.88 |
| Cl | 1 | 2.504 | 17.148 | 41.525 | 78.949 | 79 | 2.92 | 0.74 |
| Cl | 1 | 2.401 | 18.940 | 42.074 | 79.230 | 95 | 3.50 | 0.89 |
| Cl | 1 | 2.287 | 17.403 | 41.792 | 79.090 | 87 | 3.20 | 0.81 |
| Cl | 1 | 2.341 | 18.069 | 41.827 | 79.104 | 87 | 3.24 | 0.82 |
| Cl | 1 | 2.328 | 17.959 | 41.801 | 79.091 | 87 | 3.21 | 0.81 |
| Cl | 1 | 2.353 | 17.449 | 41.657 | 79.017 | 83 | 3.06 | 0.78 |
| Cl | 1 | 2.394 | 19.075 | 42.123 | 79.256 | 96 | 3.55 | 0.90 |
| Cl | 1 | 2.286 | 17.663 | 41.847 | 79.118 | 88 | 3.26 | 0.83 |
| Cl | 1 | 2.395 | 18.645 | 41.983 | 79.184 | 92 | 3.40 | 0.86 |
| Cl | 1 | 2.437 | 17.409 | 41.599 | 78.986 | 81 | 2.99 | 0.76 |
| Cl | 1 | 2.291 | 17.892 | 41.868 | 79.128 | 89 | 3.28 | 0.83 |
| Cl | 1 | 2.400 | 18.090 | 41.811 | 79.095 | 87 | 3.22 | 0.82 |
| Cl | 1 | 2.354 | 17.514 | 41.662 | 79.020 | 83 | 3.06 | 0.78 |
| Cl | 1 | 2.407 | 18.222 | 41.845 | 79.113 | 88 | 3.25 | 0.83 |
| Cl | 1 | 2.492 | 16.931 | 41.465 | 78.918 | 77 | 2.85 | 0.72 |
| Cl | 1 | 2.422 | 17.628 | 41.664 | 79.020 | 83 | 3.06 | 0.78 |
| Cl | 1 | 2.439 | 17.290 | 41.567 | 78.970 | 80 | 2.96 | 0.75 |
| Cl | 1 | 2.489 | 16.951 | 41.467 | 78.919 | 77 | 2.85 | 0.72 |
| Cl | 1 | 2.390 | 17.987 | 41.778 | 79.079 | 86 | 3.18 | 0.81 |
| Cl | 1 | 2.353 | 17.517 | 41.663 | 79.020 | 83 | 3.06 | 0.78 |
| Cl | 1 | 2.407 | 18.173 | 41.838 | 79.109 | 88 | 3.25 | 0.82 |
| Cl | 1 | 2.292 | 17.911 | 41.874 | 79.131 | 89 | 3.29 | 0.84 |
| Cl | 1 | 2.437 | 17.503 | 41.628 | 79.001 | 82 | 3.02 | 0.77 |
| Cl | 1 | 2.410 | 18.146 | 41.824 | 79.102 | 87 | 3.23 | 0.82 |
| Cl | 1 | 2.285 | 17.649 | 41.846 | 79.118 | 88 | 3.26 | 0.83 |
| Cl | 1 | 2.404 | 18.184 | 41.843 | 79.112 | 88 | 3.25 | 0.83 |
| Cl | 1 | 2.349 | 17.487 | 41.673 | 79.026 | 83 | 3.07 | 0.78 |
| Cl | 1 | 2.321 | 17.490 | 41.688 | 79.034 | 83 | 3.09 | 0.78 |
| Mn | 1 | 2.458 | 14.569 | 41.030 | 78.700 | 100 | 1.56 | 0.40 |
| Mn | 1 | 2.455 | 14.603 | 41.042 | 78.706 | 101 | 1.57 | 0.40 |
| Mn | 1 | 2.462 | 14.562 | 41.028 | 78.698 | 100 | 1.56 | 0.39 |
| Mn | 1 | 2.461 | 14.596 | 41.038 | 78.703 | 100 | 1.56 | 0.40 |
| Ni | 1 | 2.363 | 16.343 | 41.428 | 78.902 | 126 | 1.72 | 0.44 |
| Ni | 1 | 2.375 | 16.346 | 41.432 | 78.904 | 126 | 1.72 | 0.44 |
| Ni | 1 | 2.348 | 16.359 | 41.455 | 78.916 | 127 | 1.73 | 0.44 |
| Ni | 1 | 2.395 | 16.325 | 41.415 | 78.895 | 125 | 1.71 | 0.43 |
| Cu | 1 | 2.292 | 14.558 | 41.124 | 78.751 | 121 | 1.41 | 0.36 |
| Cu | 1 | 2.291 | 14.535 | 41.127 | 78.752 | 121 | 1.41 | 0.36 |
| Cu | 1 | 2.285 | 14.394 | 41.134 | 78.757 | 122 | 1.41 | 0.36 |
| Cu | 1 | 2.286 | 14.423 | 41.142 | 78.761 | 122 | 1.42 | 0.36 |
| Zn | 1 | 2.437 | 11.846 | 40.275 | 78.313 | 79 | 0.87 | 0.22 |
| Zn | 1 | 2.396 | 11.846 | 40.276 | 78.314 | 79 | 0.87 | 0.22 |
| Zn | 1 | 2.393 | 11.836 | 40.284 | 78.318 | 79 | 0.88 | 0.22 |
| Zn | 1 | 2.443 | 12.034 | 40.317 | 78.335 | 81 | 0.90 | 0.23 |
| Zn | 1 | 2.366 | 12.070 | 40.367 | 78.361 | 84 | 0.93 | 0.23 |
| Zn | 1 | 2.440 | 11.871 | 40.281 | 78.316 | 79 | 0.88 | 0.22 |

### Ordering F2-932

The phonons are the learned potential's, from a supercell of 1998 atoms and a mesh of 10×8×4 wave vectors. Distances are those of its static structure, with no thermal expansion.

#### Near contacts

Each row is a set of contacts that symmetry makes equal, in the first shell of its two elements. Two elements are listed if their shortest distance is within 1.25 times the larger of their nearest-neighbour distances. A shell ends at the widest gap in their distances that begins within 1.35 times the shortest. σ² is in Å². The last column is the share of the two atoms' separate motion at 300 K that their moving together removes.

| Pair | Length (Å) | In the primitive cell | σ² at 20 K | σ² at 100 K | σ² at 200 K | σ² at 300 K | σ² at 450 K | σ² at 600 K | Correlation |
| --- | --- | --- | --- | --- | --- | --- | --- | --- | --- |
| Mn–Cl | 2.462 | 1 | 0.0033 | 0.0037 | 0.0051 | 0.0070 | 0.0099 | 0.0130 | 77% |
| Mn–Cl | 2.464 | 1 | 0.0033 | 0.0037 | 0.0051 | 0.0070 | 0.0100 | 0.0131 | 77% |
| Mn–Cl | 2.467 | 1 | 0.0033 | 0.0037 | 0.0052 | 0.0071 | 0.0102 | 0.0134 | 77% |
| Mn–Cl | 2.486 | 1 | 0.0034 | 0.0039 | 0.0056 | 0.0076 | 0.0109 | 0.0143 | 75% |
| Mn–Cl | 2.491 | 1 | 0.0034 | 0.0039 | 0.0055 | 0.0075 | 0.0107 | 0.0140 | 75% |
| Mn–Cl | 2.495 | 1 | 0.0035 | 0.0040 | 0.0057 | 0.0079 | 0.0113 | 0.0148 | 74% |
| Mn–Cl | 2.500 | 1 | 0.0035 | 0.0041 | 0.0059 | 0.0081 | 0.0117 | 0.0154 | 74% |
| Mn–Cl | 2.506 | 1 | 0.0036 | 0.0042 | 0.0061 | 0.0084 | 0.0120 | 0.0158 | 73% |
| Mn–Cl | 2.506 | 1 | 0.0036 | 0.0042 | 0.0061 | 0.0085 | 0.0122 | 0.0160 | 74% |
| Mn–Cl | 2.510 | 1 | 0.0036 | 0.0042 | 0.0061 | 0.0084 | 0.0121 | 0.0159 | 73% |
| Mn–Cl | 2.511 | 1 | 0.0037 | 0.0043 | 0.0062 | 0.0086 | 0.0123 | 0.0162 | 73% |
| Mn–Cl | 2.511 | 1 | 0.0037 | 0.0043 | 0.0062 | 0.0086 | 0.0123 | 0.0162 | 72% |
| Mn–Cl | 2.515 | 1 | 0.0037 | 0.0043 | 0.0064 | 0.0088 | 0.0127 | 0.0167 | 73% |
| Mn–Cl | 2.515 | 1 | 0.0036 | 0.0042 | 0.0060 | 0.0083 | 0.0120 | 0.0157 | 72% |
| Mn–Cl | 2.517 | 1 | 0.0037 | 0.0043 | 0.0063 | 0.0087 | 0.0126 | 0.0166 | 73% |
| Mn–Cl | 2.522 | 1 | 0.0036 | 0.0042 | 0.0062 | 0.0085 | 0.0123 | 0.0161 | 72% |
| Mn–Cl | 2.528 | 1 | 0.0038 | 0.0045 | 0.0066 | 0.0092 | 0.0132 | 0.0174 | 71% |
| Mn–Cl | 2.529 | 1 | 0.0037 | 0.0043 | 0.0063 | 0.0088 | 0.0126 | 0.0166 | 71% |
| Mn–Cl | 2.538 | 1 | 0.0039 | 0.0046 | 0.0068 | 0.0095 | 0.0137 | 0.0180 | 70% |
| Mn–Cl | 2.547 | 1 | 0.0039 | 0.0047 | 0.0070 | 0.0097 | 0.0141 | 0.0185 | 69% |
| Mn–Cl | 2.565 | 1 | 0.0042 | 0.0050 | 0.0077 | 0.0107 | 0.0156 | 0.0205 | 68% |
| Mn–Cl | 2.567 | 1 | 0.0042 | 0.0051 | 0.0078 | 0.0110 | 0.0160 | 0.0210 | 69% |
| Mn–Cl | 2.574 | 1 | 0.0042 | 0.0051 | 0.0078 | 0.0110 | 0.0160 | 0.0211 | 67% |
| Mn–Cl | 2.575 | 1 | 0.0042 | 0.0052 | 0.0080 | 0.0112 | 0.0163 | 0.0215 | 68% |
| Ni–Cl | 2.347 | 1 | 0.0030 | 0.0032 | 0.0043 | 0.0057 | 0.0081 | 0.0106 | 77% |
| Ni–Cl | 2.367 | 1 | 0.0031 | 0.0034 | 0.0047 | 0.0063 | 0.0090 | 0.0117 | 75% |
| Ni–Cl | 2.377 | 1 | 0.0032 | 0.0036 | 0.0049 | 0.0067 | 0.0095 | 0.0124 | 74% |
| Ni–Cl | 2.389 | 1 | 0.0033 | 0.0037 | 0.0052 | 0.0071 | 0.0102 | 0.0133 | 72% |
| Ni–Cl | 2.395 | 1 | 0.0033 | 0.0038 | 0.0053 | 0.0073 | 0.0104 | 0.0136 | 71% |
| Ni–Cl | 2.399 | 1 | 0.0034 | 0.0039 | 0.0055 | 0.0075 | 0.0107 | 0.0141 | 71% |
| Ni–Cl | 2.399 | 1 | 0.0034 | 0.0038 | 0.0054 | 0.0074 | 0.0107 | 0.0140 | 70% |
| Ni–Cl | 2.401 | 1 | 0.0034 | 0.0039 | 0.0055 | 0.0076 | 0.0109 | 0.0143 | 71% |
| Ni–Cl | 2.401 | 1 | 0.0034 | 0.0038 | 0.0054 | 0.0074 | 0.0106 | 0.0140 | 70% |
| Ni–Cl | 2.403 | 1 | 0.0034 | 0.0038 | 0.0054 | 0.0074 | 0.0106 | 0.0139 | 70% |
| Ni–Cl | 2.405 | 1 | 0.0035 | 0.0039 | 0.0056 | 0.0076 | 0.0110 | 0.0144 | 70% |
| Ni–Cl | 2.407 | 1 | 0.0035 | 0.0039 | 0.0056 | 0.0077 | 0.0110 | 0.0145 | 69% |
| Ni–Cl | 2.408 | 1 | 0.0035 | 0.0039 | 0.0056 | 0.0076 | 0.0110 | 0.0144 | 70% |
| Ni–Cl | 2.413 | 1 | 0.0036 | 0.0041 | 0.0059 | 0.0081 | 0.0116 | 0.0153 | 70% |
| Ni–Cl | 2.413 | 1 | 0.0035 | 0.0040 | 0.0057 | 0.0079 | 0.0113 | 0.0149 | 69% |
| Ni–Cl | 2.415 | 1 | 0.0036 | 0.0041 | 0.0059 | 0.0082 | 0.0117 | 0.0154 | 71% |
| Ni–Cl | 2.421 | 1 | 0.0036 | 0.0041 | 0.0059 | 0.0082 | 0.0118 | 0.0155 | 70% |
| Ni–Cl | 2.423 | 1 | 0.0036 | 0.0041 | 0.0059 | 0.0082 | 0.0117 | 0.0154 | 68% |
| Ni–Cl | 2.424 | 1 | 0.0036 | 0.0041 | 0.0059 | 0.0081 | 0.0116 | 0.0153 | 67% |
| Ni–Cl | 2.436 | 1 | 0.0038 | 0.0044 | 0.0066 | 0.0091 | 0.0132 | 0.0174 | 68% |
| Ni–Cl | 2.439 | 1 | 0.0039 | 0.0045 | 0.0067 | 0.0093 | 0.0134 | 0.0177 | 68% |
| Ni–Cl | 2.445 | 1 | 0.0039 | 0.0046 | 0.0069 | 0.0096 | 0.0139 | 0.0183 | 66% |
| Ni–Cl | 2.462 | 1 | 0.0042 | 0.0050 | 0.0077 | 0.0108 | 0.0157 | 0.0207 | 64% |
| Ni–Cl | 2.466 | 1 | 0.0041 | 0.0048 | 0.0073 | 0.0103 | 0.0149 | 0.0196 | 64% |
| Cu–Cl | 2.275 | 1 | 0.0027 | 0.0029 | 0.0038 | 0.0051 | 0.0071 | 0.0093 | 81% |
| Cu–Cl | 2.287 | 1 | 0.0028 | 0.0030 | 0.0040 | 0.0053 | 0.0075 | 0.0098 | 80% |
| Cu–Cl | 2.288 | 1 | 0.0028 | 0.0031 | 0.0041 | 0.0054 | 0.0077 | 0.0100 | 80% |
| Cu–Cl | 2.292 | 1 | 0.0028 | 0.0031 | 0.0041 | 0.0055 | 0.0077 | 0.0101 | 79% |
| Cu–Cl | 2.311 | 1 | 0.0030 | 0.0033 | 0.0045 | 0.0060 | 0.0086 | 0.0112 | 78% |
| Cu–Cl | 2.321 | 1 | 0.0030 | 0.0034 | 0.0047 | 0.0064 | 0.0091 | 0.0119 | 76% |
| Cu–Cl | 2.329 | 1 | 0.0031 | 0.0035 | 0.0049 | 0.0066 | 0.0095 | 0.0124 | 76% |
| Cu–Cl | 2.332 | 1 | 0.0031 | 0.0035 | 0.0048 | 0.0065 | 0.0093 | 0.0122 | 74% |
| Cu–Cl | 2.333 | 1 | 0.0032 | 0.0036 | 0.0050 | 0.0068 | 0.0098 | 0.0128 | 74% |
| Cu–Cl | 2.334 | 1 | 0.0032 | 0.0036 | 0.0051 | 0.0070 | 0.0100 | 0.0131 | 74% |
| Cu–Cl | 2.334 | 1 | 0.0032 | 0.0036 | 0.0051 | 0.0069 | 0.0099 | 0.0130 | 73% |
| Cu–Cl | 2.335 | 1 | 0.0032 | 0.0036 | 0.0051 | 0.0069 | 0.0099 | 0.0130 | 74% |
| Cu–Cl | 2.336 | 1 | 0.0032 | 0.0036 | 0.0050 | 0.0069 | 0.0098 | 0.0129 | 74% |
| Cu–Cl | 2.339 | 1 | 0.0032 | 0.0037 | 0.0053 | 0.0073 | 0.0104 | 0.0137 | 73% |
| Cu–Cl | 2.362 | 1 | 0.0034 | 0.0040 | 0.0057 | 0.0079 | 0.0114 | 0.0150 | 71% |
| Cu–Cl | 2.363 | 1 | 0.0035 | 0.0042 | 0.0062 | 0.0085 | 0.0123 | 0.0162 | 70% |
| Cu–Cl | 2.641 | 1 | 0.0054 | 0.0077 | 0.0131 | 0.0189 | 0.0278 | 0.0369 | 47% |
| Cu–Cl | 2.679 | 1 | 0.0060 | 0.0090 | 0.0155 | 0.0226 | 0.0334 | 0.0443 | 41% |
| Cu–Cl | 2.693 | 1 | 0.0061 | 0.0094 | 0.0162 | 0.0236 | 0.0350 | 0.0464 | 38% |
| Cu–Cl | 2.693 | 1 | 0.0062 | 0.0097 | 0.0170 | 0.0248 | 0.0367 | 0.0487 | 37% |
| Cu–Cl | 2.713 | 1 | 0.0060 | 0.0091 | 0.0157 | 0.0229 | 0.0339 | 0.0449 | 39% |
| Cu–Cl | 2.724 | 1 | 0.0062 | 0.0096 | 0.0168 | 0.0245 | 0.0363 | 0.0481 | 38% |
| Cu–Cl | 2.731 | 1 | 0.0061 | 0.0094 | 0.0163 | 0.0237 | 0.0350 | 0.0465 | 37% |
| Cu–Cl | 2.749 | 1 | 0.0066 | 0.0104 | 0.0184 | 0.0268 | 0.0397 | 0.0528 | 34% |
| Zn–Cl | 2.367 | 1 | 0.0033 | 0.0038 | 0.0054 | 0.0074 | 0.0106 | 0.0139 | 76% |
| Zn–Cl | 2.369 | 1 | 0.0033 | 0.0038 | 0.0054 | 0.0074 | 0.0106 | 0.0140 | 76% |
| Zn–Cl | 2.370 | 1 | 0.0032 | 0.0037 | 0.0053 | 0.0073 | 0.0104 | 0.0137 | 76% |
| Zn–Cl | 2.379 | 1 | 0.0034 | 0.0040 | 0.0058 | 0.0080 | 0.0115 | 0.0151 | 76% |
| Zn–Cl | 2.383 | 1 | 0.0033 | 0.0039 | 0.0056 | 0.0078 | 0.0112 | 0.0147 | 74% |
| Zn–Cl | 2.417 | 1 | 0.0036 | 0.0044 | 0.0067 | 0.0093 | 0.0135 | 0.0177 | 69% |
| Zn–Cl | 2.424 | 1 | 0.0038 | 0.0047 | 0.0072 | 0.0102 | 0.0148 | 0.0195 | 67% |
| Zn–Cl | 2.425 | 1 | 0.0037 | 0.0045 | 0.0069 | 0.0097 | 0.0140 | 0.0185 | 67% |
| Zn–Cl | 2.426 | 1 | 0.0037 | 0.0045 | 0.0069 | 0.0097 | 0.0140 | 0.0185 | 69% |
| Zn–Cl | 2.429 | 1 | 0.0038 | 0.0048 | 0.0074 | 0.0104 | 0.0152 | 0.0200 | 67% |
| Zn–Cl | 2.435 | 1 | 0.0038 | 0.0048 | 0.0074 | 0.0104 | 0.0152 | 0.0200 | 65% |
| Zn–Cl | 2.436 | 1 | 0.0039 | 0.0049 | 0.0077 | 0.0108 | 0.0157 | 0.0208 | 65% |
| Zn–Cl | 2.437 | 1 | 0.0039 | 0.0050 | 0.0078 | 0.0110 | 0.0160 | 0.0210 | 64% |
| Zn–Cl | 2.438 | 1 | 0.0038 | 0.0048 | 0.0073 | 0.0103 | 0.0150 | 0.0198 | 65% |
| Zn–Cl | 2.444 | 1 | 0.0039 | 0.0049 | 0.0076 | 0.0107 | 0.0156 | 0.0205 | 65% |
| Zn–Cl | 2.445 | 1 | 0.0039 | 0.0049 | 0.0075 | 0.0106 | 0.0154 | 0.0203 | 66% |
| Zn–Cl | 2.447 | 1 | 0.0039 | 0.0050 | 0.0078 | 0.0110 | 0.0160 | 0.0212 | 64% |
| Zn–Cl | 2.452 | 1 | 0.0040 | 0.0050 | 0.0078 | 0.0111 | 0.0161 | 0.0213 | 67% |
| Zn–Cl | 2.454 | 1 | 0.0040 | 0.0051 | 0.0081 | 0.0114 | 0.0166 | 0.0219 | 64% |
| Zn–Cl | 2.455 | 1 | 0.0041 | 0.0052 | 0.0081 | 0.0114 | 0.0167 | 0.0220 | 68% |
| Zn–Cl | 2.459 | 1 | 0.0041 | 0.0052 | 0.0082 | 0.0116 | 0.0170 | 0.0224 | 63% |
| Zn–Cl | 2.476 | 1 | 0.0042 | 0.0055 | 0.0088 | 0.0125 | 0.0182 | 0.0241 | 61% |
| Zn–Cl | 2.480 | 1 | 0.0044 | 0.0058 | 0.0093 | 0.0132 | 0.0193 | 0.0255 | 61% |
| Zn–Cl | 2.480 | 1 | 0.0043 | 0.0057 | 0.0090 | 0.0128 | 0.0188 | 0.0248 | 64% |
| Zn–Cl | 2.484 | 1 | 0.0046 | 0.0063 | 0.0103 | 0.0147 | 0.0216 | 0.0286 | 61% |
| Zn–Cl | 2.486 | 1 | 0.0043 | 0.0057 | 0.0090 | 0.0129 | 0.0188 | 0.0248 | 61% |
| Zn–Cl | 2.487 | 1 | 0.0044 | 0.0059 | 0.0095 | 0.0136 | 0.0199 | 0.0263 | 62% |
| Zn–Cl | 2.487 | 1 | 0.0044 | 0.0058 | 0.0094 | 0.0133 | 0.0195 | 0.0258 | 61% |
| Zn–Cl | 2.491 | 1 | 0.0044 | 0.0059 | 0.0095 | 0.0136 | 0.0199 | 0.0263 | 61% |
| Zn–Cl | 2.500 | 1 | 0.0045 | 0.0061 | 0.0100 | 0.0143 | 0.0210 | 0.0278 | 55% |
| Zn–Cl | 2.501 | 1 | 0.0047 | 0.0067 | 0.0111 | 0.0159 | 0.0234 | 0.0310 | 57% |
| Zn–Cl | 2.531 | 1 | 0.0051 | 0.0073 | 0.0122 | 0.0176 | 0.0259 | 0.0344 | 52% |
| Zn–Cl | 2.533 | 1 | 0.0049 | 0.0068 | 0.0113 | 0.0163 | 0.0239 | 0.0317 | 55% |
| Zn–Cl | 2.535 | 1 | 0.0052 | 0.0075 | 0.0126 | 0.0182 | 0.0268 | 0.0355 | 52% |
| Zn–Cl | 2.548 | 1 | 0.0052 | 0.0075 | 0.0127 | 0.0184 | 0.0271 | 0.0359 | 53% |
| Zn–Cl | 2.550 | 1 | 0.0052 | 0.0076 | 0.0128 | 0.0185 | 0.0273 | 0.0361 | 52% |

Where a shell is narrow, a measurement sees its thermal σ² and the static variance of its lengths added together. By kind, and split at any gap of over 0.2 Å, these are:

| Pair | Contacts in the primitive cell | Mean length (Å) | Static variance (Å²) | Thermal σ² at 20 K (Å²) | At 300 K | Range of lengths (Å) | Range of σ² at 300 K |
| --- | --- | --- | --- | --- | --- | --- | --- |
| Mn–Cl | 24 | 2.517 | 0.0010 | 0.0037 | 0.0087 | 2.462 to 2.575 | 0.0070 to 0.0112 |
| Ni–Cl | 24 | 2.411 | 0.0007 | 0.0035 | 0.0080 | 2.347 to 2.466 | 0.0057 to 0.0108 |
| Cu–Cl from 2.27 Å | 16 | 2.323 | 0.0006 | 0.0031 | 0.0066 | 2.275 to 2.363 | 0.0051 to 0.0085 |
| Cu–Cl from 2.64 Å | 8 | 2.703 | 0.0010 | 0.0061 | 0.0235 | 2.641 to 2.749 | 0.0189 to 0.0268 |
| Zn–Cl | 36 | 2.457 | 0.0024 | 0.0041 | 0.0120 | 2.367 to 2.550 | 0.0073 to 0.0185 |

#### Pair distribution

Every pair within 13.5 Å adds a Gaussian of variance σ² at its distance. With ρᵢⱼ(r) the pairs of two elements per Å and per atom, each counted from both of its atoms, ρ the atoms per Å³ and w an element's weight, G(r) = Σ wᵢ·wⱼ·ρᵢⱼ(r)/(⟨w⟩²·r) − 4πr·ρ. Here ρ = 1/21.039. For X-rays w is taken as the atomic number, and for neutrons it is the natural element's scattering length in pymatgen's table. That length is negative for Mn, whose pairs with the other elements give negative peaks. At 300 K, in 1/Å²:

| r (Å) | X-rays | neutrons |
| --- | --- | --- |
| 1.20 | −0.72 | −0.72 |
| 1.30 | −0.78 | −0.78 |
| 1.40 | −0.84 | −0.84 |
| 1.50 | −0.90 | −0.90 |
| 1.60 | −0.96 | −0.96 |
| 1.70 | −1.02 | −1.02 |
| 1.80 | −1.08 | −1.08 |
| 1.90 | −1.13 | −1.13 |
| 2.00 | −1.19 | −1.19 |
| 2.10 | −1.20 | −1.20 |
| 2.20 | −0.46 | −0.49 |
| 2.30 | 2.08 | 1.91 |
| 2.40 | 4.08 | 2.92 |
| 2.50 | 3.15 | 0.75 |
| 2.60 | 0.76 | −0.86 |
| 2.70 | −0.77 | −1.21 |
| 2.80 | −1.34 | −1.40 |
| 2.90 | −1.59 | −1.59 |
| 3.00 | −1.73 | −1.71 |
| 3.10 | −1.67 | −1.49 |
| 3.20 | −1.12 | −0.38 |
| 3.30 | 0.19 | 1.67 |
| 3.40 | 2.24 | 3.76 |
| 3.50 | 3.92 | 4.77 |
| 3.60 | 3.56 | 4.22 |
| 3.70 | 1.46 | 2.48 |
| 3.80 | −0.50 | 0.50 |
| 3.90 | −1.52 | −0.95 |
| 4.00 | −1.71 | −1.61 |
| 4.10 | −1.16 | −1.48 |
| 4.20 | −0.11 | −0.80 |
| 4.30 | 0.62 | −0.28 |
| 4.40 | 0.32 | −0.55 |
| 4.50 | −0.68 | −1.28 |
| 4.60 | −1.57 | −1.74 |
| 4.70 | −2.00 | −1.72 |
| 4.80 | −2.07 | −1.43 |
| 4.90 | −2.05 | −1.17 |
| 5.00 | −2.08 | −1.14 |
| 5.10 | −2.16 | −1.36 |
| 5.20 | −1.99 | −1.52 |
| 5.30 | −1.09 | −1.18 |
| 5.40 | 0.61 | −0.28 |
| 5.50 | 2.41 | 0.77 |
| 5.60 | 3.24 | 1.30 |
| 5.70 | 2.75 | 1.14 |
| 5.80 | 1.87 | 1.12 |
| 5.90 | 1.75 | 2.05 |
| 6.00 | 2.40 | 3.48 |
| 6.10 | 2.76 | 4.12 |
| 6.20 | 1.98 | 3.31 |
| 6.30 | 0.33 | 1.49 |
| 6.40 | −1.39 | −0.53 |
| 6.50 | −2.64 | −2.13 |
| 6.60 | −3.30 | −3.05 |
| 6.70 | −3.37 | −3.23 |
| 6.80 | −2.83 | −2.71 |
| 6.90 | −1.77 | −1.70 |
| 7.00 | −0.56 | −0.60 |
| 7.10 | 0.28 | 0.08 |
| 7.20 | 0.67 | 0.19 |
| 7.30 | 1.05 | 0.13 |
| 7.40 | 1.76 | 0.39 |
| 7.50 | 2.42 | 0.89 |
| 7.60 | 2.49 | 1.31 |
| 7.70 | 2.01 | 1.57 |
| 7.80 | 1.40 | 1.66 |
| 7.90 | 0.90 | 1.48 |
| 8.00 | 0.59 | 1.02 |

#### Kinetic energies and isotopes

An atom's kinetic energy K is half of its share of every mode's energy, and its mean force constant is its mass times its mean square angular frequency. K exceeds the classical 3kT/2 by an amount that, when hot, goes as the force constant over the mass, so among one element's sites the stiffest draws the heavy isotopes most. Modes too soft to count elsewhere are given their classical energy here. For a nominal isotope one unit heavier than the element's mean mass m, whether or not it has one, ln β = (K/kT − 3/2)/(m + 1), to first order in the mass. For the first site below at 300 K that is (41.956/25.852 − 1.5)/(35.45 + 1) = 3.37×10⁻³. Between two phases at equilibrium the difference of their 1000 ln β is the vibrational part of the fractionation, per thousand. In the heaviest elements the nucleus's size matters more.

| Element | Atoms | Nearest neighbour (Å) | K at 20 K (meV) | K at 300 K | K at 600 K | Force constant (N/m) | 1000 ln β at 300 K | At 600 K |
| --- | --- | --- | --- | --- | --- | --- | --- | --- |
| Cl | 1 | 2.292 | 18.183 | 41.956 | 79.173 | 91 | 3.37 | 0.86 |
| Cl | 1 | 2.452 | 17.394 | 41.605 | 78.989 | 81 | 3.00 | 0.76 |
| Cl | 1 | 2.401 | 17.749 | 41.708 | 79.042 | 84 | 3.11 | 0.79 |
| Cl | 1 | 2.321 | 18.125 | 41.862 | 79.122 | 89 | 3.27 | 0.83 |
| Cl | 1 | 2.275 | 17.523 | 41.798 | 79.093 | 87 | 3.21 | 0.82 |
| Cl | 1 | 2.429 | 17.633 | 41.675 | 79.026 | 83 | 3.07 | 0.78 |
| Cl | 1 | 2.339 | 17.486 | 41.665 | 79.022 | 83 | 3.06 | 0.78 |
| Cl | 1 | 2.363 | 17.325 | 41.629 | 79.003 | 82 | 3.03 | 0.77 |
| Cl | 1 | 2.335 | 17.651 | 41.708 | 79.043 | 84 | 3.11 | 0.79 |
| Cl | 1 | 2.491 | 17.296 | 41.584 | 78.979 | 80 | 2.98 | 0.76 |
| Cl | 1 | 2.329 | 17.624 | 41.691 | 79.034 | 83 | 3.09 | 0.78 |
| Cl | 1 | 2.334 | 18.024 | 41.834 | 79.108 | 88 | 3.24 | 0.82 |
| Cl | 1 | 2.425 | 17.916 | 41.761 | 79.069 | 85 | 3.17 | 0.80 |
| Cl | 1 | 2.336 | 17.560 | 41.671 | 79.024 | 83 | 3.07 | 0.78 |
| Cl | 1 | 2.367 | 17.230 | 41.640 | 79.010 | 82 | 3.04 | 0.77 |
| Cl | 1 | 2.399 | 18.056 | 41.805 | 79.092 | 87 | 3.21 | 0.82 |
| Cl | 1 | 2.379 | 17.089 | 41.593 | 78.985 | 81 | 2.99 | 0.76 |
| Cl | 1 | 2.288 | 17.944 | 41.907 | 79.148 | 90 | 3.32 | 0.84 |
| Cl | 1 | 2.333 | 18.121 | 41.859 | 79.121 | 88 | 3.27 | 0.83 |
| Cl | 1 | 2.413 | 18.046 | 41.801 | 79.090 | 87 | 3.21 | 0.81 |
| Cl | 1 | 2.403 | 18.377 | 41.895 | 79.138 | 89 | 3.31 | 0.84 |
| Cl | 1 | 2.435 | 17.763 | 41.709 | 79.043 | 84 | 3.11 | 0.79 |
| Cl | 1 | 2.347 | 18.332 | 41.965 | 79.177 | 92 | 3.38 | 0.86 |
| Cl | 1 | 2.311 | 17.988 | 41.821 | 79.101 | 87 | 3.23 | 0.82 |
| Cl | 1 | 2.487 | 17.149 | 41.531 | 78.952 | 79 | 2.92 | 0.74 |
| Cl | 1 | 2.405 | 17.839 | 41.736 | 79.057 | 85 | 3.14 | 0.80 |
| Cl | 1 | 2.415 | 18.294 | 41.881 | 79.131 | 89 | 3.29 | 0.84 |
| Cl | 1 | 2.421 | 18.291 | 41.876 | 79.129 | 89 | 3.29 | 0.83 |
| Cl | 1 | 2.334 | 17.989 | 41.813 | 79.097 | 87 | 3.22 | 0.82 |
| Cl | 1 | 2.287 | 18.038 | 41.921 | 79.155 | 90 | 3.33 | 0.85 |
| Cl | 1 | 2.362 | 17.932 | 41.783 | 79.081 | 86 | 3.19 | 0.81 |
| Cl | 1 | 2.332 | 18.352 | 41.910 | 79.147 | 90 | 3.32 | 0.84 |
| Cl | 1 | 2.389 | 17.919 | 41.764 | 79.071 | 86 | 3.17 | 0.80 |
| Cl | 1 | 2.407 | 18.040 | 41.786 | 79.082 | 86 | 3.19 | 0.81 |
| Cl | 1 | 2.424 | 17.514 | 41.638 | 79.007 | 82 | 3.04 | 0.77 |
| Cl | 1 | 2.369 | 17.242 | 41.633 | 79.006 | 82 | 3.03 | 0.77 |
| Mn | 1 | 2.462 | 14.725 | 41.089 | 78.730 | 103 | 1.60 | 0.41 |
| Mn | 1 | 2.491 | 14.738 | 41.060 | 78.715 | 101 | 1.58 | 0.40 |
| Mn | 1 | 2.467 | 14.663 | 41.072 | 78.721 | 102 | 1.59 | 0.40 |
| Mn | 1 | 2.506 | 14.552 | 41.009 | 78.689 | 99 | 1.54 | 0.39 |
| Ni | 1 | 2.367 | 16.057 | 41.360 | 78.867 | 123 | 1.67 | 0.42 |
| Ni | 1 | 2.377 | 16.086 | 41.349 | 78.861 | 122 | 1.67 | 0.42 |
| Ni | 1 | 2.347 | 16.129 | 41.389 | 78.882 | 124 | 1.69 | 0.43 |
| Ni | 1 | 2.399 | 16.024 | 41.317 | 78.844 | 120 | 1.65 | 0.42 |
| Cu | 1 | 2.288 | 14.487 | 41.131 | 78.755 | 122 | 1.41 | 0.36 |
| Cu | 1 | 2.287 | 14.425 | 41.108 | 78.743 | 120 | 1.40 | 0.36 |
| Cu | 1 | 2.275 | 14.228 | 41.063 | 78.720 | 118 | 1.37 | 0.35 |
| Cu | 1 | 2.292 | 14.514 | 41.101 | 78.739 | 120 | 1.39 | 0.35 |
| Zn | 1 | 2.367 | 11.908 | 40.325 | 78.339 | 82 | 0.90 | 0.23 |
| Zn | 1 | 2.370 | 12.038 | 40.368 | 78.361 | 84 | 0.93 | 0.23 |
| Zn | 1 | 2.379 | 11.836 | 40.292 | 78.322 | 80 | 0.88 | 0.22 |
| Zn | 1 | 2.424 | 11.878 | 40.284 | 78.318 | 79 | 0.88 | 0.22 |
| Zn | 1 | 2.369 | 11.942 | 40.325 | 78.339 | 82 | 0.90 | 0.23 |
| Zn | 1 | 2.383 | 11.993 | 40.352 | 78.353 | 83 | 0.92 | 0.23 |

### Limits

As a test, six supercells were drawn from the harmonic phonons' own distribution of displacements, with zero-point motion. This is the rms force that the harmonic constants miss in them, as a share of the whole, at the first of 100, 300 and 600 K where it passes 40%. The test's supercell is smaller than the phonons', and has harmonic constants of its own. A large share need not shift an element's mean frequency much.

| T (K) | All atoms of ordering S469 | Cl | Mn | Ni | Cu | Zn |
| --- | --- | --- | --- | --- | --- | --- |
| 300 | 35% | 33% | 32% | 33% | 30% | 48% |
| 600 | 44% | 43% | 46% | 39% | 39% | 54% |

| T (K) | All atoms of ordering S1056 | Cl | Mn | Ni | Cu | Zn |
| --- | --- | --- | --- | --- | --- | --- |
| 300 | 34% | 32% | 32% | 34% | 31% | 45% |
| 600 | 43% | 42% | 41% | 37% | 40% | 54% |

| T (K) | All atoms of ordering F2-932 | Cl | Ni | Cu | Zn | Mn |
| --- | --- | --- | --- | --- | --- | --- |
| 300 | 33% | 32% | 30% | 33% | 42% | 32% |
| 600 | 42% | 41% | 37% | 46% | 52% | 36% |

The motion is harmonic, so the peaks are symmetric. These values have no error bar of their own. The potential has no spins, so magnetic order, its heat capacity and its coupling to the lattice are left out. In ordering S469 44% of the rms force at 600 K isn't harmonic, so its values at that temperature and above are rough. For Zn in ordering S469 48% of the rms force isn't harmonic at 300 K, so that element's motion is rough from there. In ordering S1056 43% of the rms force at 600 K isn't harmonic, so its values at that temperature and above are rough. For Zn in ordering S1056 45% of the rms force isn't harmonic at 300 K, so that element's motion is rough from there. In ordering F2-932 42% of the rms force at 600 K isn't harmonic, so its values at that temperature and above are rough. For Zn in ordering F2-932 42% of the rms force isn't harmonic at 300 K, so that element's motion is rough from there. No separate long-range electric term is added to the phonons, so the splitting of longitudinal from transverse optical modes is missing at Γ and rough near it.
